# Simulated properties of K2Na5Li19Cu4Ag2Cl32, polymorph F2 (part 2 of 7)

The nominal charges in K2Na5Li19Cu4Ag2Cl32 are K +1, Na +1, Li +1, Cu +1, Ag +1 and Cl -1. A structure search gave the polymorphs and their orderings their names. “The learned potential” is the interatomic potential of that search. Our DFT code, like VASP, is a plane-wave DFT code. These logs supplement a report on the compound, whose other calculations supply the inputs that aren't derived here.

F2-210, an ordering of polymorph F2, as relaxed in r²SCAN+rVV10 with no U, in fractional coordinates:
P1; a 9.771, b 10.372, c 13.228, α 67.9, β 78.3, γ 74.7
K 0.579 0.049 0.467
K 0.907 0.454 0.526
Na 0.196 0.700 0.394
Na 0.313 0.807 0.594
Na 0.165 0.192 0.400
Na 0.057 0.558 0.724
Na 0.185 0.682 0.914
Li 0.067 0.083 0.195
Li 0.692 0.200 0.148
Li 0.320 0.316 0.088
Li 0.434 0.453 0.263
Li 0.937 0.435 0.032
Li 0.068 0.560 0.204
Li 0.687 0.690 0.148
Li 0.316 0.817 0.089
Li 0.944 0.939 0.028
Li 0.558 0.064 0.969
Li 0.436 0.420 0.797
Li 0.559 0.562 0.970
Li 0.185 0.187 0.903
Li 0.802 0.807 0.859
Li 0.807 0.302 0.857
Li 0.667 0.659 0.689
Li 0.686 0.174 0.686
Li 0.431 0.932 0.798
Li 0.056 0.057 0.731
Cu 0.436 0.987 0.244
Cu 0.770 0.337 0.319
Cu 0.530 0.581 0.444
Cu 0.915 0.924 0.582
Ag 0.817 0.817 0.336
Ag 0.312 0.308 0.589
Cl 0.439 0.680 0.792
Cl 0.187 0.943 0.910
Cl 0.054 0.812 0.736
Cl 0.317 0.569 0.093
Cl 0.676 0.918 0.689
Cl 0.438 0.175 0.794
Cl 0.296 0.056 0.612
Cl 0.557 0.812 0.975
Cl 0.926 0.148 0.556
Cl 0.672 0.408 0.700
Cl 0.585 0.342 0.467
Cl 0.807 0.050 0.861
Cl 0.197 0.447 0.386
Cl 0.943 0.740 0.525
Cl 0.830 0.553 0.304
Cl 0.049 0.294 0.738
Cl 0.453 0.679 0.268
Cl 0.251 0.942 0.379
Cl 0.066 0.826 0.201
Cl 0.314 0.551 0.598
Cl 0.669 0.944 0.161
Cl 0.447 0.216 0.259
Cl 0.312 0.065 0.083
Cl 0.599 0.739 0.494
Cl 0.934 0.189 0.027
Cl 0.688 0.448 0.137
Cl 0.558 0.307 0.976
Cl 0.838 0.107 0.312
Cl 0.193 0.423 0.908
Cl 0.927 0.693 0.031
Cl 0.804 0.559 0.853
Cl 0.084 0.323 0.190
K has 6 Cl at 2.90–3.07 Å; Na has 6 Cl at 2.62–3.01 Å; Li has 5 or 6 Cl at 2.37–2.90 Å (uncounted ones from 2.98); Cu has 4 Cl at 2.24–2.62 Å; Ag has 6 Cl at 2.56–2.96 Å.
By those neighbours, no two K share an anion; the Na polyhedra share corners and edges with one another and form chains; the Li polyhedra share corners and edges with one another and form sheets; the Cu polyhedra share corners with one another and form isolated groups; no two Ag share an anion. All the bonds between cations and anions together form a three-dimensional network.

F2-1, one ordering of polymorph F2, as relaxed in r²SCAN+rVV10 with no U, in fractional coordinates:
P1; a 9.729, b 10.345, c 13.326, α 68.0, β 78.9, γ 74.9
K 0.152 0.194 0.905
K 0.814 0.809 0.837
Na 0.930 0.925 0.053
Na 0.555 0.060 0.975
Na 0.452 0.444 0.778
Na 0.560 0.556 0.975
Na 0.070 0.568 0.712
Li 0.204 0.687 0.398
Li 0.431 0.939 0.279
Li 0.058 0.057 0.231
Li 0.676 0.182 0.167
Li 0.812 0.312 0.343
Li 0.313 0.303 0.111
Li 0.434 0.434 0.286
Li 0.915 0.413 0.066
Li 0.058 0.554 0.234
Li 0.675 0.681 0.172
Li 0.313 0.800 0.112
Li 0.563 0.571 0.458
Li 0.809 0.815 0.344
Li 0.569 0.071 0.458
Li 0.941 0.436 0.518
Li 0.316 0.831 0.566
Li 0.319 0.323 0.570
Li 0.943 0.957 0.517
Li 0.191 0.193 0.397
Cu 0.802 0.334 0.810
Cu 0.165 0.657 0.965
Cu 0.692 0.729 0.619
Cu 0.656 0.209 0.632
Ag 0.398 0.947 0.769
Ag 0.047 0.074 0.704
Cl 0.512 0.698 0.752
Cl 0.188 0.883 0.926
Cl 0.088 0.832 0.684
Cl 0.306 0.550 0.120
Cl 0.701 0.985 0.626
Cl 0.443 0.185 0.771
Cl 0.329 0.076 0.564
Cl 0.549 0.799 0.997
Cl 0.954 0.203 0.499
Cl 0.704 0.407 0.644
Cl 0.558 0.327 0.454
Cl 0.826 0.094 0.859
Cl 0.189 0.446 0.401
Cl 0.914 0.695 0.535
Cl 0.809 0.563 0.349
Cl 0.081 0.326 0.678
Cl 0.436 0.686 0.286
Cl 0.188 0.936 0.400
Cl 0.062 0.799 0.237
Cl 0.326 0.571 0.578
Cl 0.675 0.927 0.176
Cl 0.435 0.186 0.284
Cl 0.300 0.051 0.113
Cl 0.559 0.818 0.458
Cl 0.918 0.172 0.079
Cl 0.681 0.430 0.175
Cl 0.541 0.304 0.992
Cl 0.809 0.059 0.350
Cl 0.197 0.474 0.906
Cl 0.925 0.660 0.061
Cl 0.841 0.493 0.870
Cl 0.066 0.311 0.222
K has 6 Cl at 2.91–3.10 Å; Na has 6 Cl at 2.59–2.87 Å; Li has 5 or 6 Cl at 2.41–2.90 Å; Cu has 3 or 4 Cl at 2.22–2.49 Å; Ag has 4 or 5 Cl at 2.54–3.00 Å.
By those neighbours, no two K share an anion; the Na polyhedra share corners and edges with one another and form sheets; the Li polyhedra share corners and edges with one another and form sheets; the Cu polyhedra share corners with one another and form isolated groups; the Ag polyhedra share corners with one another and form isolated groups. All the bonds between cations and anions together form a three-dimensional network.

A calculation below may use another cell or other axes, or relax the structure again.

## Vibrations at the zone centre, in DFT: polymorph F2 of K2Na5Li19Cu4Ag2Cl32

Polymorph F2 of K2Na5Li19Cu4Ag2Cl32 has several orderings, and each that is calculated stands for those nearest to it. At 300 K, ordering F2-210 (P1) stands for 75% and ordering F2-1 (P1) stands for 25% of the polymorph.

### Ordering F2-210 (P1)

#### The relaxed cell

Frequencies are curvatures of the energy at its minimum, and a low one moves a lot with a small error in the structure. So the cell and the atoms were relaxed again with the settings that give the forces: r²SCAN+rVV10 in our DFT code, with projector-augmented waves up to 500 eV and a mesh of 3×3×2 k-points through Γ. All the runs here are without spin polarisation or spin–orbit coupling. Our DFT code's steps follow, between which the energy can also shift slightly as the basis follows the cell. The aim was forces under 0.004 eV/Å and stresses under 0.01 GPa.

| Step | Energy above the lowest (meV/atom) | Largest force component (eV/Å) | Pressure (GPa) |
| --- | --- | --- | --- |
| 1 | 0.082 | 0.0339 | 0.063 |
| 2 | 0.030 | 0.0262 | -0.009 |
| 3 | 0.012 | 0.0154 | -0.007 |
| 4 | 0.001 | 0.0034 | 0.002 |
| 5 | 0.000 | 0.0017 | 0.000 |

The volume went from 18.591 to 18.641 Å³ per atom. The total energy at rest is -1420.4852 eV per atom, which compares only with runs of the same build and settings. The space group is P1 and the point group 1. The gap on this mesh is 2.50 eV. The primitive cell that it returned, averaged over that symmetry, has these vectors, as rows in Å. They fix the Cartesian axes x, y and z of every tensor below:

```
 9.7814  -0.0042  -0.0013
 2.7400  10.0086  -0.0014
 2.6723   4.4340  12.1839
```

| Atom | Fractional coordinates in the primitive cell |
| --- | --- |
| Na1 | 0.19468 0.70101 0.39320 |
| Na2 | 0.31409 0.80579 0.59475 |
| Na3 | 0.16419 0.19304 0.39955 |
| Na4 | 0.05791 0.55801 0.72364 |
| Na5 | 0.18528 0.68164 0.91440 |
| Cu1 | 0.43736 0.98556 0.24438 |
| Cu2 | 0.76890 0.33722 0.31943 |
| Cu3 | 0.52772 0.57972 0.44701 |
| Cu4 | 0.91476 0.92393 0.58220 |
| Li1 | 0.06568 0.08439 0.19370 |
| Li2 | 0.69094 0.19994 0.14856 |
| Li3 | 0.31920 0.31532 0.08823 |
| Li4 | 0.43122 0.45398 0.26217 |
| Li5 | 0.93633 0.43512 0.03248 |
| Li6 | 0.06776 0.56057 0.20331 |
| Li7 | 0.68646 0.68897 0.14916 |
| Li8 | 0.31665 0.81759 0.08909 |
| Li9 | 0.94886 0.94016 0.02412 |
| Li10 | 0.55753 0.06278 0.96910 |
| Li11 | 0.43692 0.41717 0.79943 |
| Li12 | 0.55983 0.56245 0.96933 |
| Li13 | 0.18474 0.18786 0.90263 |
| Li14 | 0.80237 0.80614 0.85959 |
| Li15 | 0.80659 0.30105 0.85759 |
| Li16 | 0.66761 0.65967 0.68935 |
| Li17 | 0.68524 0.17371 0.68663 |
| Li18 | 0.43092 0.93265 0.79715 |
| Li19 | 0.05587 0.05724 0.73032 |
| Ag1 | 0.81719 0.81662 0.33550 |
| Ag2 | 0.31266 0.30754 0.58869 |
| K1 | 0.57942 0.04841 0.46601 |
| K2 | 0.90533 0.45477 0.52582 |
| Cl1 | 0.43957 0.67946 0.79246 |
| Cl2 | 0.18738 0.94375 0.90978 |
| Cl3 | 0.05496 0.81233 0.73563 |
| Cl4 | 0.31650 0.56942 0.09312 |
| Cl5 | 0.67628 0.91801 0.68967 |
| Cl6 | 0.43911 0.17447 0.79406 |
| Cl7 | 0.29749 0.05576 0.61241 |
| Cl8 | 0.55721 0.81210 0.97511 |
| Cl9 | 0.92606 0.14759 0.55704 |
| Cl10 | 0.67157 0.40862 0.70141 |
| Cl11 | 0.58516 0.34084 0.46720 |
| Cl12 | 0.80738 0.05035 0.86050 |
| Cl13 | 0.19549 0.44726 0.38565 |
| Cl14 | 0.94311 0.74023 0.52432 |
| Cl15 | 0.82977 0.55272 0.30392 |
| Cl16 | 0.05009 0.29393 0.73725 |
| Cl17 | 0.45359 0.67776 0.26890 |
| Cl18 | 0.25231 0.94196 0.37917 |
| Cl19 | 0.06527 0.82674 0.20099 |
| Cl20 | 0.31408 0.55085 0.59698 |
| Cl21 | 0.66774 0.94422 0.16248 |
| Cl22 | 0.44622 0.21663 0.25932 |
| Cl23 | 0.31127 0.06511 0.08314 |
| Cl24 | 0.60018 0.73782 0.49432 |
| Cl25 | 0.93403 0.18903 0.02640 |
| Cl26 | 0.68780 0.44782 0.13687 |
| Cl27 | 0.55794 0.30674 0.97681 |
| Cl28 | 0.83827 0.10764 0.31157 |
| Cl29 | 0.19419 0.42260 0.90825 |
| Cl30 | 0.92668 0.69449 0.03020 |
| Cl31 | 0.80428 0.55925 0.85329 |
| Cl32 | 0.08307 0.32339 0.18944 |

#### Displaced cells and force constants

Each atom that symmetry doesn't relate to an earlier one was moved by 0.015 Å, in as many directions as its site's symmetry needs, and in both senses unless symmetry turns one into the other. That takes 384 cells, where there would be 384 without symmetry. Our DFT code returned these energies in eV (at zero smearing) and forces along x, y and z in eV/Å, with the shifts in Å:

```
at rest; energy -90911.054112
Na1 0.00058 -0.00026 0.00003
Na2 0.00027 0.00005 0.00068
Na3 -0.00017 0.00036 -0.00021
Na4 -0.00036 -0.00004 0.00086
Na5 -0.00010 0.00006 -0.00007
Cu1 -0.00039 -0.00010 -0.00087
Cu2 -0.00030 -0.00018 -0.00078
Cu3 -0.00036 0.00032 -0.00010
Cu4 -0.00057 0.00013 0.00086
Li1 -0.00005 0.00013 -0.00084
Li2 0.00030 0.00035 -0.00116
Li3 0.00009 -0.00008 -0.00087
Li4 -0.00035 0.00032 -0.00068
Li5 -0.00001 0.00010 -0.00077
Li6 -0.00021 -0.00012 -0.00093
Li7 -0.00026 -0.00014 -0.00137
Li8 0.00012 0.00019 -0.00095
Li9 0.00003 0.00008 -0.00090
Li10 0.00003 -0.00013 -0.00070
Li11 -0.00005 -0.00007 -0.00010
Li12 0.00035 -0.00005 -0.00036
Li13 -0.00023 -0.00001 0.00005
Li14 -0.00005 -0.00003 0.00031
Li15 0.00023 0.00008 0.00002
Li16 0.00013 -0.00022 0.00105
Li17 -0.00016 0.00009 0.00050
Li18 0.00014 0.00023 0.00033
Li19 -0.00003 0.00005 0.00102
Ag1 0.00008 0.00014 -0.00026
Ag2 -0.00007 -0.00052 0.00111
K1 -0.00030 -0.00006 0.00020
K2 0.00051 0.00008 0.00037
Cl1 -0.00016 0.00007 -0.00027
Cl2 0.00020 -0.00032 0.00012
Cl3 -0.00004 -0.00001 -0.00047
Cl4 -0.00016 -0.00004 0.00062
Cl5 0.00053 -0.00022 -0.00087
Cl6 -0.00017 0.00014 -0.00043
Cl7 -0.00022 -0.00001 -0.00080
Cl8 -0.00022 -0.00011 0.00011
Cl9 -0.00011 0.00020 -0.00051
Cl10 -0.00006 -0.00003 -0.00038
Cl11 -0.00067 -0.00065 -0.00037
Cl12 -0.00024 0.00013 -0.00002
Cl13 0.00003 -0.00012 0.00032
Cl14 0.00013 0.00008 -0.00052
Cl15 0.00052 0.00038 0.00101
Cl16 0.00045 0.00013 -0.00120
Cl17 0.00061 -0.00044 0.00148
Cl18 -0.00005 0.00004 0.00007
Cl19 -0.00044 -0.00014 0.00076
Cl20 -0.00020 0.00047 -0.00018
Cl21 0.00039 -0.00027 0.00076
Cl22 -0.00026 0.00006 0.00069
Cl23 0.00072 0.00018 0.00167
Cl24 -0.00023 -0.00007 -0.00031
Cl25 -0.00009 -0.00002 0.00078
Cl26 -0.00009 -0.00019 0.00116
Cl27 -0.00006 -0.00008 0.00048
Cl28 0.00018 -0.00004 0.00009
Cl29 0.00016 0.00008 0.00013
Cl30 0.00025 0.00013 0.00056
Cl31 -0.00018 0.00001 -0.00050
Cl32 0.00056 -0.00004 0.00051

Na1 moved by 0.01500 -0.00001 0.00000; energy -90911.053809
Na1 -0.04102 -0.00851 0.00571
Na2 0.00083 0.00152 0.00257
Na3 -0.00019 0.00157 -0.00005
Na4 -0.00163 0.00047 -0.00001
Na5 -0.00026 0.00033 -0.00005
Cu1 0.00065 0.00118 -0.00193
Cu2 0.00032 -0.00063 -0.00091
Cu3 0.00435 -0.00140 0.00161
Cu4 -0.00092 -0.00134 -0.00032
Li1 -0.00124 -0.00096 -0.00087
Li2 0.00065 0.00019 -0.00106
Li3 0.00007 0.00009 -0.00092
Li4 -0.00161 -0.00155 -0.00081
Li5 -0.00004 0.00009 -0.00089
Li6 0.00045 0.00142 0.00005
Li7 0.00149 -0.00045 -0.00225
Li8 -0.00193 0.00059 -0.00201
Li9 0.00085 -0.00011 0.00006
Li10 0.00026 -0.00008 -0.00078
Li11 0.00042 -0.00016 0.00055
Li12 0.00040 -0.00018 -0.00049
Li13 -0.00060 -0.00013 0.00000
Li14 0.00014 -0.00016 0.00007
Li15 0.00043 0.00009 0.00010
Li16 0.00120 -0.00013 0.00077
Li17 0.00011 -0.00023 0.00064
Li18 0.00013 0.00018 0.00020
Li19 -0.00014 -0.00002 0.00106
Ag1 0.00404 -0.00034 0.00060
Ag2 -0.00108 -0.00136 0.00074
K1 0.00037 -0.00034 0.00030
K2 0.00285 0.00171 -0.00082
Cl1 -0.00034 -0.00013 -0.00042
Cl2 0.00058 -0.00031 -0.00032
Cl3 0.00070 -0.00002 0.00006
Cl4 0.00059 -0.00013 0.00067
Cl5 -0.00029 0.00037 -0.00021
Cl6 -0.00029 0.00046 -0.00063
Cl7 -0.00025 -0.00049 -0.00099
Cl8 -0.00037 -0.00004 0.00084
Cl9 -0.00015 0.00010 -0.00038
Cl10 -0.00063 -0.00002 -0.00041
Cl11 -0.00111 0.00024 -0.00047
Cl12 -0.00042 0.00023 0.00001
Cl13 0.00295 0.00505 0.00066
Cl14 0.00891 -0.00306 -0.00704
Cl15 -0.00109 -0.00014 0.00091
Cl16 0.00085 0.00001 -0.00112
Cl17 0.01104 -0.00428 -0.00523
Cl18 0.00558 0.01104 -0.00044
Cl19 0.00370 -0.00084 0.00544
Cl20 0.00286 0.00058 0.00204
Cl21 -0.00060 -0.00050 0.00089
Cl22 -0.00041 -0.00049 0.00065
Cl23 0.00127 0.00009 0.00216
Cl24 -0.00209 -0.00036 -0.00044
Cl25 -0.00018 0.00042 0.00052
Cl26 -0.00068 0.00048 0.00127
Cl27 -0.00018 -0.00008 0.00051
Cl28 -0.00005 0.00108 -0.00012
Cl29 0.00040 -0.00003 -0.00012
Cl30 -0.00014 -0.00013 0.00044
Cl31 -0.00036 -0.00001 -0.00009
Cl32 0.00076 -0.00038 0.00050

Na1 moved by -0.01500 0.00001 0.00000; energy -90911.053792
Na1 0.04196 0.00775 -0.00550
Na2 -0.00031 -0.00140 -0.00119
Na3 -0.00015 -0.00086 -0.00037
Na4 0.00091 -0.00056 0.00173
Na5 0.00005 -0.00020 -0.00008
Cu1 -0.00142 -0.00137 0.00019
Cu2 -0.00091 0.00027 -0.00064
Cu3 -0.00495 0.00198 -0.00178
Cu4 -0.00022 0.00160 0.00205
Li1 0.00114 0.00121 -0.00080
Li2 -0.00006 0.00051 -0.00127
Li3 0.00011 -0.00025 -0.00081
Li4 0.00090 0.00219 -0.00055
Li5 0.00002 0.00010 -0.00065
Li6 -0.00086 -0.00166 -0.00192
Li7 -0.00201 0.00017 -0.00049
Li8 0.00217 -0.00021 0.00012
Li9 -0.00080 0.00027 -0.00184
Li10 -0.00020 -0.00018 -0.00062
Li11 -0.00052 0.00003 -0.00075
Li12 0.00029 0.00009 -0.00023
Li13 0.00013 0.00011 0.00010
Li14 -0.00024 0.00009 0.00055
Li15 0.00004 0.00006 -0.00006
Li16 -0.00094 -0.00030 0.00133
Li17 -0.00044 0.00042 0.00037
Li18 0.00015 0.00027 0.00047
Li19 0.00009 0.00012 0.00099
Ag1 -0.00392 0.00064 -0.00114
Ag2 0.00092 0.00032 0.00148
K1 -0.00097 0.00022 0.00011
K2 -0.00184 -0.00157 0.00158
Cl1 0.00002 0.00027 -0.00013
Cl2 -0.00017 -0.00033 0.00056
Cl3 -0.00078 0.00001 -0.00100
Cl4 -0.00091 0.00004 0.00056
Cl5 0.00136 -0.00082 -0.00152
Cl6 -0.00004 -0.00019 -0.00023
Cl7 -0.00018 0.00048 -0.00060
Cl8 -0.00007 -0.00017 -0.00063
Cl9 -0.00006 0.00029 -0.00063
Cl10 0.00051 -0.00004 -0.00036
Cl11 -0.00021 -0.00154 -0.00028
Cl12 -0.00007 0.00004 -0.00005
Cl13 -0.00283 -0.00530 -0.00002
Cl14 -0.00910 0.00349 0.00644
Cl15 0.00214 0.00091 0.00112
Cl16 0.00004 0.00025 -0.00129
Cl17 -0.00924 0.00315 0.00770
Cl18 -0.00566 -0.01067 0.00054
Cl19 -0.00467 0.00060 -0.00415
Cl20 -0.00321 0.00033 -0.00227
Cl21 0.00138 -0.00004 0.00063
Cl22 -0.00010 0.00061 0.00072
Cl23 0.00017 0.00026 0.00117
Cl24 0.00163 0.00021 -0.00017
Cl25 0.00000 -0.00046 0.00105
Cl26 0.00050 -0.00085 0.00104
Cl27 0.00006 -0.00007 0.00045
Cl28 0.00041 -0.00116 0.00030
Cl29 -0.00008 0.00020 0.00038
Cl30 0.00064 0.00038 0.00069
Cl31 0.00001 0.00003 -0.00092
Cl32 0.00035 0.00031 0.00052

Na1 moved by 0.00396 0.01447 0.00000; energy -90911.053669
Na1 -0.01848 -0.05603 -0.00099
Na2 0.00191 0.00045 0.00368
Na3 0.00043 0.00402 -0.00005
Na4 -0.00021 -0.00067 0.00079
Na5 0.00008 -0.00002 0.00017
Cu1 0.00126 0.00032 -0.00327
Cu2 -0.00036 0.00036 -0.00057
Cu3 -0.00093 -0.00045 -0.00018
Cu4 -0.00098 0.00052 0.00116
Li1 -0.00135 0.00125 -0.00296
Li2 0.00031 0.00049 -0.00139
Li3 0.00012 0.00055 -0.00099
Li4 -0.00268 0.00203 0.00133
Li5 0.00001 0.00011 -0.00073
Li6 0.00144 0.00008 0.00154
Li7 -0.00029 -0.00024 -0.00103
Li8 -0.00002 -0.00073 -0.00093
Li9 0.00013 0.00014 -0.00100
Li10 0.00021 -0.00020 -0.00105
Li11 -0.00012 -0.00001 -0.00035
Li12 0.00012 0.00003 -0.00021
Li13 -0.00048 0.00008 -0.00044
Li14 -0.00011 -0.00001 0.00045
Li15 0.00035 0.00004 -0.00018
Li16 -0.00011 -0.00031 0.00141
Li17 -0.00028 0.00028 0.00037
Li18 0.00007 0.00026 0.00032
Li19 0.00012 0.00037 0.00099
Ag1 -0.00005 -0.00064 -0.00052
Ag2 -0.00130 0.00058 -0.00160
K1 -0.00002 0.00060 0.00046
K2 0.00296 0.00013 -0.00118
Cl1 -0.00007 0.00016 -0.00039
Cl2 0.00023 -0.00026 0.00021
Cl3 0.00001 -0.00010 -0.00069
Cl4 0.00004 -0.00022 -0.00028
Cl5 0.00058 -0.00034 -0.00090
Cl6 -0.00014 0.00008 -0.00017
Cl7 -0.00050 -0.00145 -0.00087
Cl8 -0.00016 0.00006 0.00005
Cl9 -0.00023 -0.00068 -0.00047
Cl10 -0.00013 0.00011 -0.00022
Cl11 -0.00002 -0.00101 -0.00036
Cl12 -0.00027 0.00005 0.00005
Cl13 0.00648 0.02043 0.00181
Cl14 -0.00115 0.00241 0.00082
Cl15 -0.00019 0.00067 0.00063
Cl16 0.00029 0.00004 -0.00062
Cl17 0.00045 0.00107 0.00177
Cl18 0.01171 0.02509 -0.00071
Cl19 0.00004 0.00165 0.00078
Cl20 0.00016 0.00281 -0.00073
Cl21 0.00050 -0.00018 0.00082
Cl22 -0.00069 -0.00223 0.00064
Cl23 0.00085 0.00014 0.00290
Cl24 -0.00053 0.00044 -0.00051
Cl25 -0.00007 -0.00001 0.00094
Cl26 -0.00011 -0.00037 0.00116
Cl27 -0.00009 -0.00026 0.00060
Cl28 0.00072 -0.00060 0.00016
Cl29 0.00014 0.00000 0.00025
Cl30 0.00025 0.00027 0.00045
Cl31 -0.00015 0.00010 -0.00060
Cl32 0.00027 -0.00125 0.00040

Na1 moved by -0.00396 -0.01447 0.00000; energy -90911.053673
Na1 0.01920 0.05552 0.00120
Na2 -0.00136 -0.00035 -0.00229
Na3 -0.00077 -0.00331 -0.00037
Na4 -0.00051 0.00058 0.00092
Na5 -0.00029 0.00015 -0.00030
Cu1 -0.00202 -0.00053 0.00151
Cu2 -0.00024 -0.00072 -0.00099
Cu3 0.00018 0.00110 -0.00004
Cu4 -0.00017 -0.00028 0.00055
Li1 0.00123 -0.00098 0.00126
Li2 0.00029 0.00021 -0.00094
Li3 0.00005 -0.00071 -0.00075
Li4 0.00201 -0.00140 -0.00271
Li5 -0.00004 0.00009 -0.00081
Li6 -0.00188 -0.00031 -0.00342
Li7 -0.00023 -0.00004 -0.00170
Li8 0.00026 0.00111 -0.00095
Li9 -0.00007 0.00002 -0.00078
Li10 -0.00014 -0.00006 -0.00035
Li11 0.00002 -0.00012 0.00015
Li12 0.00058 -0.00013 -0.00051
Li13 0.00001 -0.00010 0.00054
Li14 0.00001 -0.00005 0.00017
Li15 0.00011 0.00012 0.00022
Li16 0.00037 -0.00013 0.00068
Li17 -0.00004 -0.00009 0.00064
Li18 0.00020 0.00019 0.00035
Li19 -0.00017 -0.00028 0.00106
Ag1 0.00023 0.00092 0.00001
Ag2 0.00117 -0.00162 0.00384
K1 -0.00056 -0.00072 -0.00006
K2 -0.00196 0.00004 0.00194
Cl1 -0.00024 -0.00002 -0.00015
Cl2 0.00018 -0.00038 0.00003
Cl3 -0.00009 0.00009 -0.00024
Cl4 -0.00037 0.00013 0.00152
Cl5 0.00049 -0.00011 -0.00083
Cl6 -0.00019 0.00019 -0.00070
Cl7 0.00006 0.00144 -0.00073
Cl8 -0.00028 -0.00027 0.00016
Cl9 0.00001 0.00107 -0.00054
Cl10 0.00001 -0.00018 -0.00055
Cl11 -0.00132 -0.00029 -0.00038
Cl12 -0.00021 0.00022 -0.00009
Cl13 -0.00690 -0.02239 -0.00125
Cl14 0.00146 -0.00230 -0.00190
Cl15 0.00125 0.00008 0.00139
Cl16 0.00061 0.00022 -0.00179
Cl17 0.00067 -0.00190 0.00125
Cl18 -0.01089 -0.02331 0.00071
Cl19 -0.00087 -0.00194 0.00082
Cl20 -0.00058 -0.00185 0.00034
Cl21 0.00028 -0.00036 0.00070
Cl22 0.00018 0.00235 0.00073
Cl23 0.00059 0.00021 0.00044
Cl24 0.00008 -0.00058 -0.00010
Cl25 -0.00011 -0.00003 0.00063
Cl26 -0.00007 -0.00001 0.00115
Cl27 -0.00003 0.00010 0.00035
Cl28 -0.00034 0.00052 0.00001
Cl29 0.00018 0.00017 0.00001
Cl30 0.00026 -0.00002 0.00068
Cl31 -0.00020 -0.00009 -0.00040
Cl32 0.00085 0.00118 0.00062

Na1 moved by 0.00303 0.00502 0.01381; energy -90911.053837
Na1 -0.00528 -0.02296 -0.03025
Na2 0.00263 0.00256 0.00262
Na3 0.00012 0.00163 -0.00049
Na4 -0.00128 -0.00008 0.00317
Na5 0.00006 0.00032 0.00089
Cu1 -0.00001 -0.00074 -0.00208
Cu2 0.00002 -0.00001 -0.00122
Cu3 0.00148 -0.00055 -0.00339
Cu4 -0.00071 0.00127 0.00149
Li1 -0.00063 -0.00184 -0.00119
Li2 0.00040 0.00020 -0.00121
Li3 0.00016 0.00017 -0.00065
Li4 -0.00139 0.00239 -0.00035
Li5 -0.00012 0.00014 -0.00035
Li6 0.00133 0.00202 0.00008
Li7 -0.00072 0.00006 -0.00067
Li8 -0.00126 0.00020 0.00205
Li9 0.00099 -0.00017 0.00106
Li10 0.00002 -0.00021 -0.00009
Li11 0.00063 -0.00025 0.00147
Li12 0.00008 0.00011 0.00038
Li13 -0.00040 -0.00028 0.00075
Li14 -0.00016 0.00006 0.00111
Li15 0.00027 0.00001 0.00068
Li16 -0.00024 -0.00017 0.00163
Li17 -0.00009 0.00005 0.00059
Li18 -0.00012 0.00027 0.00085
Li19 0.00013 0.00016 0.00138
Ag1 0.00163 -0.00075 -0.00299
Ag2 -0.00084 -0.00232 -0.00006
K1 -0.00036 0.00027 -0.00028
K2 0.00046 -0.00070 -0.00078
Cl1 -0.00039 -0.00026 -0.00104
Cl2 0.00033 -0.00027 -0.00104
Cl3 0.00005 -0.00067 -0.00130
Cl4 0.00006 -0.00101 -0.00040
Cl5 0.00088 -0.00057 -0.00137
Cl6 -0.00029 0.00061 -0.00126
Cl7 -0.00036 -0.00077 -0.00061
Cl8 -0.00008 -0.00011 -0.00064
Cl9 -0.00018 -0.00017 -0.00034
Cl10 -0.00043 0.00021 -0.00064
Cl11 -0.00098 -0.00055 0.00084
Cl12 -0.00032 0.00016 -0.00063
Cl13 0.00276 0.00824 0.00261
Cl14 -0.00529 0.00284 0.00557
Cl15 -0.00003 -0.00015 0.00156
Cl16 0.00083 0.00061 -0.00181
Cl17 -0.00371 0.00188 0.00676
Cl18 0.00384 0.00825 0.00083
Cl19 0.00340 -0.00055 0.00982
Cl20 0.00210 0.00162 0.00554
Cl21 0.00014 0.00013 0.00053
Cl22 -0.00047 -0.00079 0.00094
Cl23 0.00135 0.00080 0.00157
Cl24 -0.00025 0.00002 0.00040
Cl25 -0.00023 0.00068 0.00006
Cl26 0.00001 -0.00055 0.00094
Cl27 -0.00008 -0.00010 -0.00002
Cl28 0.00011 0.00039 0.00082
Cl29 0.00023 0.00007 -0.00086
Cl30 -0.00020 -0.00035 -0.00023
Cl31 -0.00013 -0.00001 -0.00126
Cl32 0.00049 -0.00046 0.00051

Na1 moved by -0.00303 -0.00502 -0.01381; energy -90911.053835
Na1 0.00664 0.02245 0.03047
Na2 -0.00204 -0.00242 -0.00122
Na3 -0.00046 -0.00092 0.00007
Na4 0.00054 -0.00001 -0.00142
Na5 -0.00027 -0.00019 -0.00102
Cu1 -0.00076 0.00053 0.00036
Cu2 -0.00062 -0.00035 -0.00033
Cu3 -0.00221 0.00119 0.00316
Cu4 -0.00044 -0.00102 0.00023
Li1 0.00052 0.00212 -0.00048
Li2 0.00019 0.00051 -0.00111
Li3 0.00001 -0.00033 -0.00108
Li4 0.00070 -0.00176 -0.00100
Li5 0.00010 0.00005 -0.00118
Li6 -0.00178 -0.00229 -0.00195
Li7 0.00019 -0.00034 -0.00207
Li8 0.00153 0.00018 -0.00398
Li9 -0.00094 0.00032 -0.00285
Li10 0.00004 -0.00005 -0.00131
Li11 -0.00072 0.00012 -0.00167
Li12 0.00062 -0.00020 -0.00110
Li13 -0.00006 0.00026 -0.00065
Li14 0.00006 -0.00013 -0.00048
Li15 0.00020 0.00015 -0.00064
Li16 0.00050 -0.00026 0.00046
Li17 -0.00024 0.00014 0.00042
Li18 0.00039 0.00018 -0.00019
Li19 -0.00018 -0.00006 0.00067
Ag1 -0.00147 0.00104 0.00249
Ag2 0.00068 0.00126 0.00227
K1 -0.00023 -0.00039 0.00069
K2 0.00057 0.00087 0.00151
Cl1 0.00007 0.00039 0.00050
Cl2 0.00008 -0.00037 0.00129
Cl3 -0.00012 0.00065 0.00036
Cl4 -0.00039 0.00093 0.00164
Cl5 0.00019 0.00013 -0.00036
Cl6 -0.00004 -0.00033 0.00039
Cl7 -0.00008 0.00076 -0.00098
Cl8 -0.00036 -0.00010 0.00085
Cl9 -0.00004 0.00056 -0.00067
Cl10 0.00032 -0.00027 -0.00012
Cl11 -0.00035 -0.00074 -0.00157
Cl12 -0.00016 0.00011 0.00059
Cl13 -0.00273 -0.00865 -0.00190
Cl14 0.00531 -0.00260 -0.00650
Cl15 0.00108 0.00090 0.00046
Cl16 0.00007 -0.00035 -0.00060
Cl17 0.00510 -0.00279 -0.00386
Cl18 -0.00391 -0.00812 -0.00079
Cl19 -0.00469 0.00042 -0.00894
Cl20 -0.00226 -0.00079 -0.00544
Cl21 0.00064 -0.00066 0.00098
Cl22 -0.00004 0.00091 0.00042
Cl23 0.00009 -0.00046 0.00176
Cl24 -0.00020 -0.00016 -0.00101
Cl25 0.00005 -0.00073 0.00151
Cl26 -0.00019 0.00017 0.00136
Cl27 -0.00004 -0.00005 0.00097
Cl28 0.00026 -0.00047 -0.00064
Cl29 0.00009 0.00010 0.00111
Cl30 0.00071 0.00060 0.00136
Cl31 -0.00022 0.00003 0.00025
Cl32 0.00062 0.00039 0.00050

Na2 moved by 0.01500 -0.00001 0.00000; energy -90911.053926
Na1 0.00116 0.00127 0.00187
Na2 -0.02510 -0.00984 -0.00069
Na3 -0.00075 -0.00045 0.00005
Na4 0.00153 0.00222 -0.00042
Na5 -0.00183 0.00042 -0.00099
Cu1 -0.00117 -0.00011 -0.00036
Cu2 -0.00030 -0.00036 -0.00070
Cu3 -0.00239 -0.00101 -0.00025
Cu4 0.00199 -0.00069 0.00182
Li1 0.00023 0.00007 -0.00059
Li2 0.00042 0.00039 -0.00111
Li3 -0.00018 -0.00020 -0.00086
Li4 -0.00037 0.00027 -0.00062
Li5 0.00016 0.00019 -0.00085
Li6 -0.00026 -0.00011 -0.00104
Li7 -0.00012 -0.00024 -0.00153
Li8 0.00001 0.00044 -0.00094
Li9 -0.00001 -0.00008 -0.00106
Li10 0.00003 -0.00015 -0.00083
Li11 -0.00103 -0.00107 -0.00018
Li12 0.00121 -0.00024 0.00056
Li13 -0.00019 0.00008 0.00010
Li14 0.00161 -0.00032 -0.00044
Li15 0.00048 -0.00010 0.00017
Li16 0.00369 -0.00124 0.00248
Li17 0.00019 -0.00021 0.00041
Li18 0.00075 0.00174 0.00127
Li19 -0.00109 -0.00184 0.00092
Ag1 0.00184 0.00037 -0.00116
Ag2 0.00037 0.00055 0.00116
K1 0.00235 0.00229 -0.00162
K2 0.00117 -0.00038 0.00047
Cl1 0.00330 -0.00046 0.00276
Cl2 0.00082 -0.00039 0.00013
Cl3 0.00481 -0.00084 -0.00447
Cl4 0.00010 -0.00009 0.00021
Cl5 -0.00161 -0.00062 -0.00094
Cl6 -0.00005 -0.00007 -0.00038
Cl7 0.00151 0.00471 -0.00049
Cl8 -0.00055 -0.00037 -0.00006
Cl9 -0.00042 0.00132 -0.00074
Cl10 -0.00025 0.00097 -0.00063
Cl11 -0.00037 -0.00092 -0.00055
Cl12 -0.00069 0.00079 0.00027
Cl13 0.00005 -0.00033 0.00025
Cl14 -0.00221 -0.00061 -0.00163
Cl15 0.00028 0.00097 0.00142
Cl16 0.00050 -0.00013 -0.00129
Cl17 0.00105 -0.00065 0.00170
Cl18 0.00283 -0.00034 0.00308
Cl19 -0.00043 -0.00027 0.00054
Cl20 0.00203 0.00650 -0.00065
Cl21 0.00037 -0.00026 0.00133
Cl22 0.00015 0.00042 0.00079
Cl23 0.00076 0.00013 0.00122
Cl24 0.00432 -0.00114 -0.00098
Cl25 -0.00017 0.00000 0.00080
Cl26 -0.00016 -0.00015 0.00117
Cl27 -0.00011 0.00031 0.00023
Cl28 -0.00027 -0.00013 0.00003
Cl29 0.00060 -0.00015 0.00046
Cl30 0.00010 0.00017 0.00126
Cl31 -0.00119 -0.00019 -0.00043
Cl32 0.00049 0.00014 0.00048

Na2 moved by -0.01500 0.00001 0.00000; energy -90911.053918
Na1 0.00001 -0.00181 -0.00182
Na2 0.02552 0.01006 0.00175
Na3 0.00042 0.00116 -0.00047
Na4 -0.00227 -0.00234 0.00217
Na5 0.00163 -0.00029 0.00085
Cu1 0.00039 -0.00010 -0.00137
Cu2 -0.00030 0.00000 -0.00086
Cu3 0.00164 0.00165 0.00005
Cu4 -0.00315 0.00095 -0.00010
Li1 -0.00034 0.00020 -0.00108
Li2 0.00017 0.00031 -0.00122
Li3 0.00036 0.00004 -0.00087
Li4 -0.00033 0.00037 -0.00074
Li5 -0.00018 0.00000 -0.00069
Li6 -0.00016 -0.00012 -0.00082
Li7 -0.00040 -0.00004 -0.00121
Li8 0.00024 -0.00005 -0.00095
Li9 0.00006 0.00023 -0.00073
Li10 0.00003 -0.00011 -0.00057
Li11 0.00092 0.00094 -0.00003
Li12 -0.00052 0.00015 -0.00129
Li13 -0.00027 -0.00010 0.00000
Li14 -0.00170 0.00026 0.00107
Li15 -0.00001 0.00025 -0.00013
Li16 -0.00339 0.00078 -0.00036
Li17 -0.00051 0.00040 0.00060
Li18 -0.00048 -0.00128 -0.00060
Li19 0.00105 0.00194 0.00113
Ag1 -0.00168 -0.00009 0.00064
Ag2 -0.00052 -0.00160 0.00106
K1 -0.00292 -0.00238 0.00199
K2 -0.00014 0.00054 0.00027
Cl1 -0.00354 0.00056 -0.00312
Cl2 -0.00042 -0.00026 0.00012
Cl3 -0.00526 0.00096 0.00389
Cl4 -0.00043 0.00000 0.00102
Cl5 0.00268 0.00016 -0.00081
Cl6 -0.00027 0.00034 -0.00048
Cl7 -0.00201 -0.00475 -0.00110
Cl8 0.00011 0.00016 0.00026
Cl9 0.00020 -0.00094 -0.00027
Cl10 0.00014 -0.00103 -0.00014
Cl11 -0.00095 -0.00039 -0.00019
Cl12 0.00020 -0.00052 -0.00032
Cl13 0.00000 0.00009 0.00038
Cl14 0.00250 0.00078 0.00059
Cl15 0.00077 -0.00022 0.00061
Cl16 0.00038 0.00039 -0.00111
Cl17 0.00017 -0.00023 0.00126
Cl18 -0.00290 0.00042 -0.00300
Cl19 -0.00045 -0.00001 0.00099
Cl20 -0.00235 -0.00556 0.00030
Cl21 0.00041 -0.00028 0.00019
Cl22 -0.00066 -0.00030 0.00059
Cl23 0.00068 0.00022 0.00211
Cl24 -0.00432 0.00077 0.00013
Cl25 -0.00001 -0.00005 0.00077
Cl26 -0.00002 -0.00023 0.00114
Cl27 -0.00001 -0.00047 0.00072
Cl28 0.00063 0.00005 0.00015
Cl29 -0.00029 0.00031 -0.00021
Cl30 0.00041 0.00009 -0.00014
Cl31 0.00084 0.00020 -0.00059
Cl32 0.00062 -0.00021 0.00053

Na2 moved by 0.00396 0.01447 0.00000; energy -90911.053634
Na1 0.00213 0.00016 0.00280
Na2 -0.01598 -0.06176 -0.00051
Na3 -0.00123 0.00161 -0.00245
Na4 0.00225 0.00031 -0.00092
Na5 -0.00023 -0.00059 -0.00003
Cu1 -0.00027 -0.00034 -0.00102
Cu2 -0.00041 0.00002 -0.00069
Cu3 -0.00253 0.00162 0.00219
Cu4 -0.00056 -0.00053 0.00051
Li1 -0.00013 0.00018 -0.00095
Li2 0.00038 0.00032 -0.00126
Li3 -0.00010 -0.00001 -0.00115
Li4 -0.00020 0.00071 -0.00059
Li5 0.00011 0.00007 -0.00086
Li6 -0.00027 -0.00011 -0.00084
Li7 -0.00040 -0.00011 -0.00112
Li8 0.00035 0.00006 -0.00055
Li9 -0.00018 0.00012 -0.00068
Li10 0.00006 -0.00013 -0.00061
Li11 -0.00110 0.00084 -0.00223
Li12 0.00041 0.00003 -0.00033
Li13 -0.00012 0.00050 0.00010
Li14 0.00000 -0.00004 0.00064
Li15 0.00005 0.00017 -0.00017
Li16 -0.00009 -0.00108 0.00065
Li17 -0.00024 0.00073 0.00058
Li18 0.00174 0.00034 0.00280
Li19 -0.00221 0.00120 0.00278
Ag1 -0.00017 0.00006 0.00037
Ag2 0.00150 0.00463 0.00084
K1 0.00291 0.00058 -0.00187
K2 0.00042 0.00069 0.00035
Cl1 0.00027 0.00199 -0.00037
Cl2 0.00037 -0.00045 -0.00081
Cl3 0.00017 0.00200 -0.00027
Cl4 -0.00020 -0.00006 0.00055
Cl5 -0.00033 0.00008 -0.00115
Cl6 -0.00057 -0.00101 -0.00054
Cl7 0.00516 0.02355 0.00115
Cl8 -0.00023 -0.00001 -0.00011
Cl9 0.00084 -0.00021 -0.00046
Cl10 0.00054 -0.00042 -0.00009
Cl11 -0.00054 -0.00188 -0.00050
Cl12 -0.00021 0.00002 -0.00011
Cl13 -0.00026 -0.00116 0.00031
Cl14 -0.00050 0.00063 -0.00056
Cl15 0.00065 0.00018 0.00088
Cl16 0.00040 -0.00123 -0.00128
Cl17 0.00063 -0.00034 0.00077
Cl18 0.00028 0.00193 -0.00035
Cl19 -0.00037 -0.00005 0.00054
Cl20 0.00721 0.02421 -0.00120
Cl21 0.00036 -0.00014 0.00059
Cl22 -0.00028 0.00003 0.00120
Cl23 0.00069 0.00010 0.00173
Cl24 -0.00056 0.00221 0.00006
Cl25 -0.00009 -0.00015 0.00076
Cl26 -0.00013 -0.00029 0.00108
Cl27 -0.00005 -0.00006 0.00060
Cl28 0.00009 0.00005 0.00023
Cl29 -0.00003 -0.00003 0.00090
Cl30 0.00029 0.00021 0.00044
Cl31 -0.00016 0.00021 -0.00047
Cl32 0.00060 -0.00013 0.00068

Na2 moved by -0.00396 -0.01447 0.00000; energy -90911.053630
Na1 -0.00099 -0.00069 -0.00276
Na2 0.01665 0.06199 0.00173
Na3 0.00087 -0.00089 0.00201
Na4 -0.00300 -0.00040 0.00266
Na5 0.00003 0.00072 -0.00011
Cu1 -0.00050 0.00013 -0.00071
Cu2 -0.00018 -0.00038 -0.00086
Cu3 0.00184 -0.00099 -0.00242
Cu4 -0.00056 0.00077 0.00121
Li1 0.00003 0.00008 -0.00072
Li2 0.00021 0.00038 -0.00107
Li3 0.00028 -0.00015 -0.00059
Li4 -0.00050 -0.00007 -0.00077
Li5 -0.00014 0.00013 -0.00067
Li6 -0.00015 -0.00013 -0.00102
Li7 -0.00012 -0.00016 -0.00162
Li8 -0.00010 0.00032 -0.00135
Li9 0.00023 0.00004 -0.00111
Li10 0.00001 -0.00013 -0.00079
Li11 0.00101 -0.00098 0.00206
Li12 0.00029 -0.00012 -0.00040
Li13 -0.00035 -0.00052 0.00000
Li14 -0.00009 -0.00003 -0.00002
Li15 0.00042 -0.00001 0.00021
Li16 0.00032 0.00065 0.00144
Li17 -0.00008 -0.00054 0.00043
Li18 -0.00145 0.00011 -0.00210
Li19 0.00214 -0.00110 -0.00071
Ag1 0.00033 0.00022 -0.00088
Ag2 -0.00165 -0.00567 0.00139
K1 -0.00347 -0.00070 0.00225
K2 0.00060 -0.00053 0.00040
Cl1 -0.00062 -0.00184 -0.00023
Cl2 0.00004 -0.00019 0.00104
Cl3 -0.00020 -0.00203 -0.00071
Cl4 -0.00013 -0.00002 0.00069
Cl5 0.00139 -0.00052 -0.00059
Cl6 0.00024 0.00129 -0.00032
Cl7 -0.00519 -0.02172 -0.00259
Cl8 -0.00021 -0.00020 0.00033
Cl9 -0.00105 0.00061 -0.00056
Cl10 -0.00066 0.00035 -0.00068
Cl11 -0.00079 0.00058 -0.00024
Cl12 -0.00028 0.00025 0.00007
Cl13 0.00032 0.00092 0.00032
Cl14 0.00077 -0.00048 -0.00048
Cl15 0.00039 0.00057 0.00114
Cl16 0.00049 0.00149 -0.00112
Cl17 0.00058 -0.00053 0.00219
Cl18 -0.00035 -0.00187 0.00056
Cl19 -0.00050 -0.00022 0.00099
Cl20 -0.00816 -0.02522 0.00087
Cl21 0.00042 -0.00039 0.00093
Cl22 -0.00023 0.00009 0.00018
Cl23 0.00075 0.00025 0.00159
Cl24 0.00009 -0.00234 -0.00067
Cl25 -0.00009 0.00010 0.00081
Cl26 -0.00005 -0.00008 0.00123
Cl27 -0.00008 -0.00010 0.00036
Cl28 0.00027 -0.00014 -0.00005
Cl29 0.00035 0.00020 -0.00066
Cl30 0.00022 0.00004 0.00069
Cl31 -0.00019 -0.00019 -0.00054
Cl32 0.00051 0.00006 0.00034

Na2 moved by 0.00303 0.00502 0.01381; energy -90911.053847
Na1 0.00290 0.00241 0.00186
Na2 -0.00929 -0.02337 -0.02856
Na3 -0.00024 -0.00162 -0.00103
Na4 -0.00040 -0.00107 -0.00046
Na5 -0.00130 0.00014 0.00288
Cu1 -0.00156 -0.00039 0.00133
Cu2 -0.00020 -0.00022 -0.00066
Cu3 -0.00095 0.00180 0.00061
Cu4 -0.00083 -0.00011 -0.00120
Li1 0.00097 -0.00020 0.00056
Li2 0.00016 0.00022 -0.00051
Li3 -0.00001 -0.00051 0.00004
Li4 -0.00012 0.00038 -0.00032
Li5 0.00000 -0.00002 0.00000
Li6 -0.00038 -0.00011 -0.00049
Li7 -0.00050 0.00007 -0.00055
Li8 0.00034 0.00060 0.00019
Li9 -0.00023 0.00026 -0.00005
Li10 -0.00019 -0.00004 -0.00007
Li11 -0.00066 -0.00216 -0.00067
Li12 0.00141 -0.00034 0.00185
Li13 -0.00004 0.00010 0.00044
Li14 -0.00062 0.00031 0.00115
Li15 0.00029 -0.00011 0.00009
Li16 0.00226 -0.00147 -0.00121
Li17 -0.00020 0.00041 0.00015
Li18 0.00176 0.00267 0.00166
Li19 -0.00095 0.00188 0.00130
Ag1 -0.00036 0.00018 0.00031
Ag2 0.00074 0.00166 0.00078
K1 -0.00071 -0.00089 -0.00124
K2 0.00034 0.00061 -0.00010
Cl1 0.00326 -0.00008 0.00685
Cl2 0.00031 -0.00128 -0.00101
Cl3 -0.00192 0.00118 0.00360
Cl4 -0.00012 -0.00007 -0.00063
Cl5 -0.00019 -0.00058 -0.00014
Cl6 -0.00021 -0.00037 -0.00038
Cl7 0.00210 0.01009 0.00122
Cl8 -0.00060 -0.00069 -0.00089
Cl9 0.00002 -0.00007 0.00050
Cl10 -0.00014 0.00047 0.00043
Cl11 -0.00082 -0.00099 -0.00001
Cl12 -0.00009 -0.00029 -0.00036
Cl13 -0.00001 -0.00057 0.00069
Cl14 -0.00018 0.00033 0.00049
Cl15 0.00064 0.00004 0.00076
Cl16 0.00036 -0.00036 -0.00097
Cl17 0.00067 -0.00129 0.00059
Cl18 0.00382 -0.00067 0.00986
Cl19 -0.00082 -0.00053 -0.00001
Cl20 0.00255 0.00952 0.00053
Cl21 0.00045 -0.00024 0.00003
Cl22 0.00038 0.00113 0.00020
Cl23 0.00044 0.00015 0.00000
Cl24 -0.00155 0.00126 0.00200
Cl25 -0.00013 0.00002 0.00021
Cl26 -0.00009 -0.00016 0.00041
Cl27 -0.00014 0.00066 -0.00034
Cl28 -0.00006 0.00030 0.00004
Cl29 0.00055 0.00091 -0.00040
Cl30 0.00034 0.00004 -0.00028
Cl31 -0.00069 0.00052 -0.00082
Cl32 0.00043 0.00055 -0.00024

Na2 moved by -0.00303 -0.00502 -0.01381; energy -90911.053825
Na1 -0.00178 -0.00298 -0.00182
Na2 0.00987 0.02329 0.03010
Na3 -0.00010 0.00234 0.00062
Na4 -0.00032 0.00098 0.00217
Na5 0.00107 -0.00001 -0.00297
Cu1 0.00079 0.00019 -0.00308
Cu2 -0.00040 -0.00014 -0.00089
Cu3 0.00024 -0.00118 -0.00081
Cu4 -0.00029 0.00036 0.00291
Li1 -0.00108 0.00046 -0.00224
Li2 0.00044 0.00048 -0.00182
Li3 0.00019 0.00035 -0.00178
Li4 -0.00057 0.00025 -0.00103
Li5 -0.00003 0.00021 -0.00153
Li6 -0.00004 -0.00013 -0.00136
Li7 -0.00001 -0.00035 -0.00219
Li8 -0.00010 -0.00022 -0.00208
Li9 0.00028 -0.00010 -0.00174
Li10 0.00026 -0.00023 -0.00134
Li11 0.00056 0.00202 0.00046
Li12 -0.00071 0.00025 -0.00257
Li13 -0.00042 -0.00011 -0.00035
Li14 0.00052 -0.00037 -0.00053
Li15 0.00018 0.00027 -0.00005
Li16 -0.00201 0.00103 0.00329
Li17 -0.00012 -0.00022 0.00086
Li18 -0.00147 -0.00219 -0.00098
Li19 0.00089 -0.00178 0.00074
Ag1 0.00051 0.00011 -0.00081
Ag2 -0.00089 -0.00270 0.00145
K1 0.00011 0.00076 0.00166
K2 0.00069 -0.00045 0.00085
Cl1 -0.00323 0.00010 -0.00682
Cl2 0.00010 0.00063 0.00125
Cl3 0.00170 -0.00116 -0.00444
Cl4 -0.00021 -0.00001 0.00186
Cl5 0.00125 0.00013 -0.00159
Cl6 -0.00012 0.00065 -0.00047
Cl7 -0.00249 -0.00986 -0.00290
Cl8 0.00016 0.00048 0.00110
Cl9 -0.00023 0.00046 -0.00151
Cl10 0.00003 -0.00053 -0.00119
Cl11 -0.00051 -0.00031 -0.00073
Cl12 -0.00040 0.00056 0.00032
Cl13 0.00007 0.00033 -0.00006
Cl14 0.00046 -0.00018 -0.00154
Cl15 0.00041 0.00071 0.00126
Cl16 0.00053 0.00062 -0.00142
Cl17 0.00054 0.00041 0.00238
Cl18 -0.00419 0.00093 -0.01056
Cl19 -0.00004 0.00025 0.00153
Cl20 -0.00297 -0.00870 -0.00079
Cl21 0.00033 -0.00030 0.00149
Cl22 -0.00090 -0.00102 0.00117
Cl23 0.00100 0.00020 0.00333
Cl24 0.00117 -0.00143 -0.00264
Cl25 -0.00005 -0.00007 0.00136
Cl26 -0.00010 -0.00022 0.00190
Cl27 0.00002 -0.00082 0.00129
Cl28 0.00043 -0.00038 0.00014
Cl29 -0.00023 -0.00074 0.00065
Cl30 0.00017 0.00022 0.00141
Cl31 0.00034 -0.00051 -0.00019
Cl32 0.00068 -0.00062 0.00126

Na3 moved by 0.01500 -0.00001 0.00000; energy -90911.053977
Na1 0.00056 0.00036 0.00013
Na2 -0.00032 -0.00088 0.00107
Na3 -0.01781 -0.00369 0.00117
Na4 -0.00049 0.00023 0.00090
Na5 -0.00047 -0.00005 -0.00014
Cu1 -0.00092 -0.00235 -0.00113
Cu2 0.00118 -0.00093 -0.00021
Cu3 -0.00013 0.00025 -0.00017
Cu4 0.00019 0.00164 -0.00033
Li1 0.00002 0.00182 0.00060
Li2 0.00230 -0.00010 -0.00151
Li3 -0.00178 0.00027 -0.00199
Li4 0.00116 0.00203 -0.00149
Li5 0.00059 -0.00002 -0.00022
Li6 -0.00151 -0.00099 -0.00123
Li7 0.00010 -0.00039 -0.00119
Li8 0.00014 0.00025 -0.00096
Li9 -0.00012 0.00010 -0.00102
Li10 0.00021 -0.00035 -0.00082
Li11 -0.00008 0.00000 -0.00015
Li12 0.00064 0.00004 -0.00042
Li13 -0.00039 0.00026 0.00013
Li14 0.00013 0.00004 0.00013
Li15 0.00032 -0.00006 -0.00006
Li16 0.00039 -0.00023 0.00103
Li17 0.00132 -0.00051 -0.00036
Li18 0.00096 -0.00004 0.00104
Li19 -0.00210 0.00026 0.00023
Ag1 0.00037 0.00028 -0.00007
Ag2 0.00097 0.00077 0.00238
K1 0.00347 -0.00117 0.00104
K2 0.00007 -0.00199 -0.00021
Cl1 -0.00031 0.00030 -0.00036
Cl2 0.00051 -0.00037 -0.00022
Cl3 0.00067 -0.00042 0.00007
Cl4 0.00021 -0.00029 0.00111
Cl5 -0.00074 -0.00038 -0.00049
Cl6 -0.00057 0.00006 -0.00067
Cl7 0.00119 -0.00022 -0.00169
Cl8 -0.00041 -0.00005 0.00018
Cl9 0.00582 -0.00085 -0.00505
Cl10 -0.00035 0.00037 -0.00009
Cl11 -0.00197 -0.00067 -0.00039
Cl12 -0.00039 0.00029 0.00064
Cl13 0.00392 0.00763 -0.00035
Cl14 0.00021 -0.00033 -0.00047
Cl15 0.00028 0.00155 0.00069
Cl16 0.00119 0.00001 -0.00136
Cl17 0.00026 -0.00051 0.00149
Cl18 0.00041 -0.00113 -0.00003
Cl19 -0.00002 -0.00054 0.00073
Cl20 -0.00031 0.00034 -0.00033
Cl21 -0.00026 0.00046 0.00083
Cl22 0.00089 0.00107 0.00140
Cl23 0.00123 0.00008 0.00179
Cl24 -0.00060 0.00030 -0.00016
Cl25 -0.00027 -0.00022 0.00049
Cl26 -0.00095 -0.00034 0.00111
Cl27 -0.00027 0.00000 0.00125
Cl28 -0.00207 -0.00087 -0.00058
Cl29 0.00047 -0.00009 -0.00030
Cl30 0.00021 0.00041 0.00046
Cl31 -0.00030 -0.00005 -0.00045
Cl32 0.00327 -0.00036 0.00460

Na3 moved by -0.01500 0.00001 0.00000; energy -90911.053982
Na1 0.00060 -0.00089 -0.00006
Na2 0.00085 0.00098 0.00029
Na3 0.01752 0.00408 -0.00184
Na4 -0.00023 -0.00032 0.00082
Na5 0.00026 0.00018 0.00000
Cu1 0.00013 0.00212 -0.00060
Cu2 -0.00179 0.00059 -0.00135
Cu3 -0.00060 0.00040 -0.00004
Cu4 -0.00133 -0.00139 0.00206
Li1 -0.00011 -0.00156 -0.00228
Li2 -0.00171 0.00081 -0.00083
Li3 0.00193 -0.00043 0.00025
Li4 -0.00186 -0.00137 0.00013
Li5 -0.00060 0.00021 -0.00131
Li6 0.00109 0.00074 -0.00062
Li7 -0.00062 0.00011 -0.00155
Li8 0.00010 0.00013 -0.00093
Li9 0.00017 0.00006 -0.00077
Li10 -0.00015 0.00008 -0.00058
Li11 -0.00002 -0.00013 -0.00005
Li12 0.00005 -0.00014 -0.00031
Li13 -0.00008 -0.00027 -0.00003
Li14 -0.00023 -0.00010 0.00050
Li15 0.00015 0.00021 0.00009
Li16 -0.00014 -0.00020 0.00106
Li17 -0.00164 0.00069 0.00137
Li18 -0.00069 0.00049 -0.00037
Li19 0.00206 -0.00017 0.00181
Ag1 -0.00021 0.00000 -0.00044
Ag2 -0.00113 -0.00181 -0.00016
K1 -0.00402 0.00103 -0.00061
K2 0.00097 0.00215 0.00096
Cl1 -0.00001 -0.00017 -0.00018
Cl2 -0.00010 -0.00028 0.00047
Cl3 -0.00075 0.00041 -0.00101
Cl4 -0.00054 0.00020 0.00013
Cl5 0.00181 -0.00007 -0.00124
Cl6 0.00025 0.00021 -0.00019
Cl7 -0.00157 0.00020 0.00017
Cl8 -0.00003 -0.00016 0.00003
Cl9 -0.00638 0.00129 0.00445
Cl10 0.00023 -0.00043 -0.00068
Cl11 0.00064 -0.00064 -0.00036
Cl12 -0.00010 -0.00002 -0.00068
Cl13 -0.00388 -0.00775 0.00097
Cl14 0.00006 0.00048 -0.00058
Cl15 0.00077 -0.00081 0.00134
Cl16 -0.00030 0.00024 -0.00104
Cl17 0.00096 -0.00037 0.00146
Cl18 -0.00052 0.00139 0.00018
Cl19 -0.00086 0.00026 0.00080
Cl20 -0.00009 0.00060 -0.00002
Cl21 0.00104 -0.00099 0.00070
Cl22 -0.00117 -0.00098 -0.00017
Cl23 0.00021 0.00027 0.00154
Cl24 0.00015 -0.00044 -0.00045
Cl25 0.00009 0.00017 0.00108
Cl26 0.00077 -0.00004 0.00121
Cl27 0.00015 -0.00016 -0.00029
Cl28 0.00245 0.00080 0.00078
Cl29 -0.00015 0.00026 0.00055
Cl30 0.00030 -0.00015 0.00067
Cl31 -0.00005 0.00007 -0.00056
Cl32 -0.00215 0.00031 -0.00370

Na3 moved by 0.00396 0.01447 0.00000; energy -90911.053656
Na1 0.00175 0.00324 -0.00008
Na2 -0.00066 0.00126 -0.00164
Na3 -0.00906 -0.06086 -0.00137
Na4 -0.00039 0.00039 0.00092
Na5 -0.00028 0.00012 -0.00031
Cu1 -0.00209 -0.00048 0.00156
Cu2 -0.00028 -0.00102 -0.00087
Cu3 -0.00026 0.00082 -0.00015
Cu4 0.00001 0.00014 0.00042
Li1 0.00159 0.00046 0.00191
Li2 0.00059 0.00015 -0.00089
Li3 -0.00004 -0.00076 -0.00092
Li4 0.00206 0.00009 -0.00242
Li5 -0.00003 0.00017 -0.00083
Li6 -0.00145 0.00101 -0.00384
Li7 -0.00046 0.00010 -0.00169
Li8 0.00030 0.00078 -0.00091
Li9 -0.00008 0.00014 -0.00085
Li10 -0.00010 -0.00011 -0.00038
Li11 -0.00002 -0.00005 0.00004
Li12 0.00055 -0.00009 -0.00050
Li13 0.00001 -0.00011 0.00053
Li14 0.00001 -0.00001 0.00013
Li15 0.00010 0.00008 0.00021
Li16 0.00017 -0.00008 0.00086
Li17 0.00021 -0.00014 0.00044
Li18 0.00024 0.00024 0.00033
Li19 -0.00036 -0.00039 0.00091
Ag1 0.00004 0.00084 -0.00018
Ag2 0.00168 -0.00067 0.00393
K1 -0.00049 -0.00091 0.00000
K2 -0.00183 0.00241 0.00244
Cl1 -0.00020 0.00005 -0.00016
Cl2 0.00017 -0.00038 0.00006
Cl3 -0.00010 -0.00001 -0.00025
Cl4 -0.00041 -0.00003 0.00146
Cl5 0.00046 -0.00013 -0.00082
Cl6 -0.00019 0.00029 -0.00067
Cl7 0.00044 0.00243 -0.00067
Cl8 -0.00027 -0.00027 0.00011
Cl9 0.00111 0.00195 -0.00131
Cl10 0.00009 -0.00005 -0.00054
Cl11 -0.00140 -0.00042 -0.00040
Cl12 -0.00022 0.00023 0.00002
Cl13 0.00764 0.02216 -0.00151
Cl14 -0.00016 -0.00102 -0.00053
Cl15 0.00153 -0.00032 0.00160
Cl16 0.00060 0.00020 -0.00186
Cl17 0.00010 -0.00197 0.00165
Cl18 -0.00041 0.02805 0.00193
Cl19 -0.00071 -0.00131 0.00084
Cl20 -0.00074 -0.00086 -0.00028
Cl21 0.00029 -0.00021 0.00069
Cl22 0.00005 0.00260 0.00090
Cl23 0.00057 0.00024 0.00050
Cl24 0.00025 -0.00066 -0.00008
Cl25 -0.00005 0.00010 0.00056
Cl26 -0.00007 0.00003 0.00114
Cl27 -0.00005 0.00009 0.00045
Cl28 -0.00103 0.00026 -0.00024
Cl29 0.00015 0.00012 0.00007
Cl30 0.00029 0.00010 0.00076
Cl31 -0.00019 -0.00010 -0.00047
Cl32 0.00094 0.00211 0.00020

Na3 moved by -0.00396 -0.01447 0.00000; energy -90911.053647
Na1 -0.00059 -0.00377 0.00014
Na2 0.00120 -0.00117 0.00302
Na3 0.00782 0.06187 0.00126
Na4 -0.00033 -0.00048 0.00081
Na5 0.00007 0.00001 0.00018
Cu1 0.00132 0.00028 -0.00332
Cu2 -0.00031 0.00066 -0.00068
Cu3 -0.00047 -0.00018 -0.00006
Cu4 -0.00115 0.00012 0.00129
Li1 -0.00171 -0.00019 -0.00362
Li2 0.00000 0.00056 -0.00144
Li3 0.00021 0.00060 -0.00081
Li4 -0.00273 0.00054 0.00105
Li5 0.00002 0.00002 -0.00070
Li6 0.00102 -0.00124 0.00195
Li7 -0.00006 -0.00037 -0.00105
Li8 -0.00006 -0.00040 -0.00098
Li9 0.00013 0.00001 -0.00095
Li10 0.00017 -0.00015 -0.00102
Li11 -0.00008 -0.00008 -0.00024
Li12 0.00015 -0.00001 -0.00022
Li13 -0.00047 0.00009 -0.00043
Li14 -0.00010 -0.00005 0.00049
Li15 0.00036 0.00008 -0.00017
Li16 0.00008 -0.00035 0.00124
Li17 -0.00052 0.00032 0.00056
Li18 0.00003 0.00022 0.00033
Li19 0.00030 0.00049 0.00113
Ag1 0.00012 -0.00055 -0.00033
Ag2 -0.00181 -0.00039 -0.00169
K1 -0.00011 0.00080 0.00040
K2 0.00283 -0.00223 -0.00168
Cl1 -0.00011 0.00008 -0.00038
Cl2 0.00024 -0.00026 0.00018
Cl3 0.00003 0.00000 -0.00068
Cl4 0.00008 -0.00005 -0.00022
Cl5 0.00061 -0.00032 -0.00091
Cl6 -0.00014 -0.00001 -0.00019
Cl7 -0.00088 -0.00244 -0.00094
Cl8 -0.00017 0.00006 0.00010
Cl9 -0.00129 -0.00156 0.00027
Cl10 -0.00020 -0.00001 -0.00023
Cl11 0.00006 -0.00087 -0.00035
Cl12 -0.00027 0.00004 -0.00006
Cl13 -0.00693 -0.02076 0.00201
Cl14 0.00043 0.00117 -0.00052
Cl15 -0.00047 0.00107 0.00043
Cl16 0.00029 0.00006 -0.00055
Cl17 0.00112 0.00109 0.00131
Cl18 0.00049 -0.02992 -0.00200
Cl19 -0.00016 0.00104 0.00069
Cl20 0.00033 0.00180 -0.00007
Cl21 0.00049 -0.00034 0.00082
Cl22 -0.00059 -0.00248 0.00049
Cl23 0.00087 0.00011 0.00284
Cl24 -0.00070 0.00052 -0.00053
Cl25 -0.00013 -0.00015 0.00101
Cl26 -0.00011 -0.00041 0.00117
Cl27 -0.00007 -0.00025 0.00050
Cl28 0.00141 -0.00036 0.00042
Cl29 0.00017 0.00005 0.00017
Cl30 0.00022 0.00016 0.00037
Cl31 -0.00016 0.00012 -0.00054
Cl32 0.00020 -0.00219 0.00090

Na3 moved by 0.00303 0.00502 0.01381; energy -90911.053880
Na1 0.00113 0.00113 -0.00035
Na2 0.00012 -0.00183 -0.00017
Na3 -0.00351 -0.02299 -0.02419
Na4 -0.00027 0.00007 0.00120
Na5 -0.00025 -0.00033 0.00083
Cu1 -0.00095 0.00117 -0.00008
Cu2 0.00070 -0.00087 -0.00202
Cu3 -0.00028 0.00061 -0.00064
Cu4 -0.00092 -0.00112 0.00096
Li1 0.00205 0.00297 0.00115
Li2 -0.00005 0.00057 -0.00037
Li3 -0.00157 0.00010 0.00161
Li4 0.00010 -0.00081 -0.00189
Li5 0.00135 -0.00024 0.00126
Li6 -0.00100 -0.00264 -0.00178
Li7 -0.00011 -0.00022 -0.00135
Li8 0.00024 0.00039 -0.00063
Li9 -0.00017 0.00016 -0.00033
Li10 -0.00018 0.00004 0.00023
Li11 -0.00025 0.00008 0.00049
Li12 0.00035 -0.00016 0.00039
Li13 -0.00002 0.00037 0.00129
Li14 -0.00006 -0.00014 0.00117
Li15 0.00001 0.00025 0.00090
Li16 0.00018 -0.00041 0.00100
Li17 -0.00072 0.00057 0.00127
Li18 0.00095 -0.00002 0.00221
Li19 -0.00094 0.00011 0.00355
Ag1 0.00000 0.00048 -0.00087
Ag2 0.00188 0.00168 0.00203
K1 0.00071 -0.00077 -0.00169
K2 -0.00101 0.00271 0.00044
Cl1 -0.00023 0.00068 -0.00097
Cl2 0.00025 -0.00039 -0.00115
Cl3 0.00020 0.00074 -0.00127
Cl4 0.00033 0.00075 0.00036
Cl5 0.00067 0.00026 -0.00144
Cl6 -0.00054 -0.00032 -0.00153
Cl7 -0.00046 0.00027 0.00000
Cl8 -0.00024 -0.00009 -0.00056
Cl9 -0.00329 0.00182 0.00371
Cl10 0.00015 -0.00040 -0.00073
Cl11 -0.00105 -0.00089 0.00065
Cl12 -0.00017 0.00007 -0.00100
Cl13 0.00264 0.00701 0.00142
Cl14 0.00011 -0.00025 -0.00009
Cl15 0.00045 0.00096 0.00191
Cl16 0.00063 -0.00072 -0.00247
Cl17 0.00039 -0.00099 0.00196
Cl18 -0.00017 0.01233 0.00198
Cl19 -0.00049 -0.00071 0.00087
Cl20 -0.00040 0.00012 0.00008
Cl21 0.00046 -0.00063 0.00050
Cl22 0.00009 0.00051 0.00227
Cl23 0.00092 -0.00074 0.00066
Cl24 -0.00009 -0.00003 0.00038
Cl25 -0.00056 -0.00059 -0.00021
Cl26 -0.00026 0.00025 0.00092
Cl27 0.00007 -0.00014 -0.00034
Cl28 -0.00112 -0.00044 0.00093
Cl29 0.00031 -0.00005 -0.00137
Cl30 0.00007 0.00090 -0.00018
Cl31 -0.00025 0.00007 -0.00119
Cl32 0.00405 -0.00027 0.01027

Na3 moved by -0.00303 -0.00502 -0.01381; energy -90911.053881
Na1 0.00003 -0.00166 0.00042
Na2 0.00041 0.00192 0.00152
Na3 0.00349 0.02374 0.02427
Na4 -0.00046 -0.00016 0.00051
Na5 0.00004 0.00046 -0.00096
Cu1 0.00018 -0.00138 -0.00165
Cu2 -0.00130 0.00051 0.00047
Cu3 -0.00045 0.00003 0.00043
Cu4 -0.00021 0.00137 0.00075
Li1 -0.00219 -0.00274 -0.00285
Li2 0.00064 0.00014 -0.00195
Li3 0.00177 -0.00026 -0.00337
Li4 -0.00080 0.00144 0.00054
Li5 -0.00137 0.00043 -0.00280
Li6 0.00059 0.00241 -0.00006
Li7 -0.00040 -0.00006 -0.00139
Li8 0.00001 -0.00001 -0.00126
Li9 0.00022 0.00000 -0.00146
Li10 0.00025 -0.00030 -0.00163
Li11 0.00015 -0.00021 -0.00069
Li12 0.00035 0.00006 -0.00111
Li13 -0.00044 -0.00038 -0.00119
Li14 -0.00004 0.00008 -0.00055
Li15 0.00045 -0.00009 -0.00086
Li16 0.00008 -0.00002 0.00109
Li17 0.00040 -0.00039 -0.00026
Li18 -0.00067 0.00047 -0.00153
Li19 0.00087 -0.00002 -0.00148
Ag1 0.00016 -0.00020 0.00036
Ag2 -0.00200 -0.00270 0.00019
K1 -0.00131 0.00065 0.00209
K2 0.00202 -0.00254 0.00029
Cl1 -0.00008 -0.00054 0.00042
Cl2 0.00016 -0.00025 0.00139
Cl3 -0.00027 -0.00075 0.00034
Cl4 -0.00066 -0.00084 0.00087
Cl5 0.00039 -0.00071 -0.00029
Cl6 0.00021 0.00059 0.00067
Cl7 0.00016 -0.00032 -0.00135
Cl8 -0.00020 -0.00012 0.00077
Cl9 0.00288 -0.00142 -0.00459
Cl10 -0.00026 0.00034 -0.00004
Cl11 -0.00029 -0.00041 -0.00138
Cl12 -0.00031 0.00020 0.00095
Cl13 -0.00256 -0.00719 -0.00087
Cl14 0.00015 0.00041 -0.00096
Cl15 0.00059 -0.00021 0.00011
Cl16 0.00027 0.00097 0.00006
Cl17 0.00083 0.00012 0.00100
Cl18 0.00011 -0.01247 -0.00175
Cl19 -0.00038 0.00043 0.00066
Cl20 0.00000 0.00083 -0.00042
Cl21 0.00033 0.00009 0.00102
Cl22 -0.00057 -0.00040 -0.00094
Cl23 0.00052 0.00110 0.00267
Cl24 -0.00036 -0.00011 -0.00099
Cl25 0.00039 0.00054 0.00178
Cl26 0.00008 -0.00063 0.00139
Cl27 -0.00019 -0.00002 0.00129
Cl28 0.00150 0.00036 -0.00076
Cl29 0.00000 0.00021 0.00162
Cl30 0.00045 -0.00066 0.00131
Cl31 -0.00011 -0.00006 0.00018
Cl32 -0.00328 0.00035 -0.01006

Na4 moved by 0.01500 -0.00001 0.00000; energy -90911.053792
Na1 -0.00070 0.00024 -0.00086
Na2 0.00218 0.00227 -0.00059
Na3 -0.00030 0.00036 -0.00008
Na4 -0.04228 -0.00250 0.00602
Na5 0.00064 0.00194 0.00141
Cu1 -0.00020 -0.00007 -0.00085
Cu2 -0.00023 -0.00029 -0.00120
Cu3 0.00154 0.00000 -0.00169
Cu4 -0.00151 -0.00066 -0.00013
Li1 -0.00045 -0.00001 -0.00086
Li2 0.00053 0.00048 -0.00127
Li3 0.00099 -0.00027 0.00006
Li4 -0.00017 0.00014 -0.00087
Li5 -0.00225 0.00058 -0.00196
Li6 -0.00037 0.00015 -0.00099
Li7 -0.00019 -0.00033 -0.00162
Li8 0.00009 0.00018 -0.00113
Li9 0.00004 0.00020 -0.00087
Li10 0.00030 -0.00030 -0.00057
Li11 0.00349 -0.00121 0.00082
Li12 0.00234 -0.00047 -0.00119
Li13 -0.00157 -0.00139 -0.00016
Li14 -0.00108 -0.00217 0.00013
Li15 0.00175 0.00233 -0.00099
Li16 0.00422 -0.00133 0.00209
Li17 0.00019 0.00007 0.00052
Li18 0.00043 0.00010 0.00036
Li19 0.00035 0.00129 0.00102
Ag1 0.00077 0.00028 0.00038
Ag2 -0.00102 -0.00249 0.00097
K1 0.00002 -0.00031 0.00030
K2 0.00164 0.00179 0.00264
Cl1 -0.00213 -0.00027 -0.00062
Cl2 0.00034 -0.00069 0.00019
Cl3 0.00278 0.00420 0.00000
Cl4 -0.00047 -0.00027 0.00048
Cl5 0.00020 0.00077 -0.00103
Cl6 -0.00070 0.00105 -0.00062
Cl7 -0.00020 -0.00058 -0.00092
Cl8 -0.00067 0.00056 0.00043
Cl9 -0.00006 -0.00029 -0.00029
Cl10 -0.00202 -0.00078 -0.00054
Cl11 -0.00142 0.00010 0.00013
Cl12 -0.00022 -0.00018 -0.00004
Cl13 0.00065 -0.00012 0.00065
Cl14 0.00263 -0.00044 0.00120
Cl15 0.00032 0.00023 0.00095
Cl16 0.00360 0.00456 -0.00161
Cl17 0.00043 -0.00039 0.00205
Cl18 0.00014 -0.00021 0.00028
Cl19 -0.00011 -0.00029 0.00053
Cl20 0.01135 -0.00151 -0.00675
Cl21 0.00028 -0.00027 0.00086
Cl22 -0.00045 0.00008 0.00072
Cl23 0.00062 0.00063 0.00142
Cl24 -0.00153 -0.00036 -0.00024
Cl25 0.00042 -0.00039 0.00126
Cl26 -0.00031 -0.00010 0.00211
Cl27 -0.00115 -0.00027 0.00062
Cl28 0.00018 0.00032 0.00002
Cl29 0.00593 -0.00130 0.00636
Cl30 0.00096 0.00019 0.00070
Cl31 0.01048 -0.00250 -0.00708
Cl32 0.00089 -0.00007 -0.00009

Na4 moved by -0.01500 0.00001 0.00000; energy -90911.053803
Na1 0.00184 -0.00077 0.00093
Na2 -0.00163 -0.00214 0.00193
Na3 -0.00004 0.00035 -0.00034
Na4 0.04147 0.00248 -0.00450
Na5 -0.00085 -0.00179 -0.00153
Cu1 -0.00057 -0.00014 -0.00089
Cu2 -0.00036 -0.00007 -0.00035
Cu3 -0.00227 0.00064 0.00149
Cu4 0.00038 0.00090 0.00185
Li1 0.00034 0.00027 -0.00082
Li2 0.00006 0.00023 -0.00106
Li3 -0.00082 0.00011 -0.00180
Li4 -0.00052 0.00050 -0.00049
Li5 0.00223 -0.00039 0.00042
Li6 -0.00005 -0.00039 -0.00087
Li7 -0.00033 0.00006 -0.00112
Li8 0.00016 0.00020 -0.00076
Li9 0.00001 -0.00004 -0.00092
Li10 -0.00023 0.00004 -0.00082
Li11 -0.00355 0.00105 -0.00099
Li12 -0.00164 0.00037 0.00048
Li13 0.00110 0.00138 0.00025
Li14 0.00099 0.00211 0.00050
Li15 -0.00129 -0.00220 0.00105
Li16 -0.00402 0.00092 -0.00001
Li17 -0.00051 0.00011 0.00049
Li18 -0.00016 0.00036 0.00031
Li19 -0.00040 -0.00120 0.00103
Ag1 -0.00061 0.00001 -0.00088
Ag2 0.00086 0.00144 0.00125
K1 -0.00061 0.00019 0.00010
K2 -0.00062 -0.00165 -0.00192
Cl1 0.00180 0.00039 0.00008
Cl2 0.00008 0.00004 0.00005
Cl3 -0.00290 -0.00421 -0.00094
Cl4 0.00015 0.00018 0.00075
Cl5 0.00087 -0.00122 -0.00070
Cl6 0.00037 -0.00076 -0.00025
Cl7 -0.00022 0.00056 -0.00068
Cl8 0.00023 -0.00078 -0.00022
Cl9 -0.00016 0.00068 -0.00072
Cl10 0.00192 0.00073 -0.00023
Cl11 0.00009 -0.00140 -0.00087
Cl12 -0.00027 0.00045 0.00000
Cl13 -0.00059 -0.00012 -0.00001
Cl14 -0.00240 0.00063 -0.00235
Cl15 0.00072 0.00053 0.00107
Cl16 -0.00266 -0.00433 -0.00079
Cl17 0.00078 -0.00049 0.00091
Cl18 -0.00024 0.00029 -0.00015
Cl19 -0.00075 0.00001 0.00100
Cl20 -0.01112 0.00224 0.00585
Cl21 0.00050 -0.00026 0.00066
Cl22 -0.00006 0.00004 0.00065
Cl23 0.00082 -0.00027 0.00191
Cl24 0.00108 0.00022 -0.00036
Cl25 -0.00060 0.00035 0.00031
Cl26 0.00013 -0.00027 0.00020
Cl27 0.00103 0.00011 0.00033
Cl28 0.00019 -0.00041 0.00015
Cl29 -0.00549 0.00140 -0.00582
Cl30 -0.00045 0.00006 0.00043
Cl31 -0.01147 0.00272 0.00663
Cl32 0.00022 0.00000 0.00111

Na4 moved by 0.00396 0.01447 0.00000; energy -90911.053734
Na1 0.00074 -0.00089 -0.00007
Na2 0.00298 0.00039 -0.00113
Na3 0.00006 0.00072 -0.00025
Na4 -0.01382 -0.04827 0.00160
Na5 0.00183 0.00049 0.00259
Cu1 -0.00036 -0.00006 -0.00105
Cu2 -0.00041 -0.00008 -0.00078
Cu3 -0.00055 0.00023 0.00006
Cu4 -0.00244 0.00170 -0.00188
Li1 -0.00020 0.00022 -0.00121
Li2 0.00045 0.00030 -0.00142
Li3 0.00005 0.00001 -0.00106
Li4 -0.00049 0.00035 -0.00051
Li5 -0.00011 -0.00067 -0.00085
Li6 0.00002 -0.00026 -0.00058
Li7 -0.00046 -0.00013 -0.00120
Li8 0.00012 0.00020 -0.00099
Li9 0.00019 0.00066 -0.00098
Li10 -0.00010 -0.00003 -0.00096
Li11 -0.00014 -0.00085 -0.00028
Li12 0.00047 -0.00007 -0.00014
Li13 -0.00188 0.00127 -0.00273
Li14 -0.00221 0.00118 0.00209
Li15 0.00274 0.00001 -0.00180
Li16 0.00018 -0.00131 0.00104
Li17 -0.00031 0.00091 0.00076
Li18 -0.00007 0.00088 0.00050
Li19 0.00132 0.00490 0.00111
Ag1 -0.00031 0.00009 -0.00078
Ag2 -0.00220 0.00069 0.00294
K1 -0.00060 0.00020 0.00003
K2 0.00255 0.00062 0.00323
Cl1 -0.00090 0.00040 -0.00049
Cl2 -0.00007 -0.00174 0.00030
Cl3 0.00615 0.01901 0.00160
Cl4 -0.00017 0.00005 0.00049
Cl5 0.00146 -0.00074 -0.00094
Cl6 0.00049 -0.00041 -0.00028
Cl7 -0.00053 -0.00187 -0.00075
Cl8 -0.00014 -0.00021 0.00003
Cl9 -0.00035 -0.00153 -0.00015
Cl10 -0.00107 0.00020 -0.00030
Cl11 -0.00057 -0.00067 -0.00046
Cl12 -0.00051 -0.00132 -0.00004
Cl13 0.00013 -0.00013 -0.00029
Cl14 0.00014 0.00256 -0.00144
Cl15 0.00049 0.00056 0.00064
Cl16 0.00630 0.01698 -0.00243
Cl17 0.00066 -0.00034 0.00143
Cl18 -0.00029 0.00001 0.00045
Cl19 -0.00060 -0.00016 0.00102
Cl20 -0.00011 0.00246 -0.00004
Cl21 0.00040 -0.00037 0.00078
Cl22 -0.00025 -0.00010 0.00072
Cl23 0.00079 0.00016 0.00186
Cl24 0.00025 0.00029 -0.00045
Cl25 -0.00032 -0.00009 0.00179
Cl26 -0.00005 -0.00009 0.00119
Cl27 -0.00002 0.00007 0.00059
Cl28 0.00020 -0.00018 0.00041
Cl29 0.00028 0.00214 -0.00042
Cl30 0.00042 -0.00002 -0.00032
Cl31 0.00018 0.00174 -0.00049
Cl32 0.00051 0.00001 0.00062

Na4 moved by -0.00396 -0.01447 0.00000; energy -90911.053739
Na1 0.00042 0.00036 0.00014
Na2 -0.00242 -0.00029 0.00247
Na3 -0.00040 -0.00001 -0.00018
Na4 0.01317 0.04812 0.00000
Na5 -0.00202 -0.00036 -0.00270
Cu1 -0.00041 -0.00015 -0.00069
Cu2 -0.00019 -0.00028 -0.00078
Cu3 -0.00019 0.00041 -0.00026
Cu4 0.00128 -0.00144 0.00357
Li1 0.00009 0.00005 -0.00047
Li2 0.00014 0.00041 -0.00091
Li3 0.00012 -0.00017 -0.00069
Li4 -0.00021 0.00028 -0.00085
Li5 0.00009 0.00087 -0.00071
Li6 -0.00044 0.00002 -0.00128
Li7 -0.00005 -0.00015 -0.00153
Li8 0.00013 0.00018 -0.00090
Li9 -0.00014 -0.00050 -0.00081
Li10 0.00016 -0.00024 -0.00043
Li11 0.00003 0.00072 0.00009
Li12 0.00023 -0.00003 -0.00058
Li13 0.00143 -0.00129 0.00286
Li14 0.00209 -0.00123 -0.00145
Li15 -0.00229 0.00016 0.00185
Li16 0.00009 0.00088 0.00106
Li17 -0.00001 -0.00073 0.00025
Li18 0.00035 -0.00043 0.00017
Li19 -0.00137 -0.00481 0.00094
Ag1 0.00047 0.00020 0.00027
Ag2 0.00207 -0.00174 -0.00073
K1 0.00001 -0.00033 0.00037
K2 -0.00154 -0.00045 -0.00251
Cl1 0.00057 -0.00026 -0.00005
Cl2 0.00047 0.00110 -0.00006
Cl3 -0.00580 -0.01747 -0.00244
Cl4 -0.00016 -0.00014 0.00075
Cl5 -0.00039 0.00030 -0.00080
Cl6 -0.00082 0.00069 -0.00059
Cl7 0.00010 0.00187 -0.00084
Cl8 -0.00030 0.00000 0.00018
Cl9 0.00014 0.00192 -0.00086
Cl10 0.00097 -0.00027 -0.00047
Cl11 -0.00076 -0.00063 -0.00028
Cl12 0.00002 0.00159 0.00000
Cl13 -0.00007 -0.00011 0.00093
Cl14 0.00013 -0.00241 0.00041
Cl15 0.00055 0.00020 0.00138
Cl16 -0.00587 -0.01825 0.00014
Cl17 0.00056 -0.00054 0.00153
Cl18 0.00019 0.00007 -0.00031
Cl19 -0.00027 -0.00012 0.00051
Cl20 -0.00038 -0.00149 -0.00026
Cl21 0.00038 -0.00017 0.00074
Cl22 -0.00026 0.00022 0.00065
Cl23 0.00065 0.00019 0.00147
Cl24 -0.00070 -0.00043 -0.00016
Cl25 0.00014 0.00004 -0.00022
Cl26 -0.00013 -0.00028 0.00113
Cl27 -0.00010 -0.00024 0.00036
Cl28 0.00016 0.00010 -0.00023
Cl29 -0.00001 -0.00195 0.00058
Cl30 0.00009 0.00028 0.00144
Cl31 -0.00044 -0.00175 -0.00059
Cl32 0.00060 -0.00008 0.00041

Na4 moved by 0.00303 0.00502 0.01381; energy -90911.053832
Na1 -0.00030 -0.00027 0.00230
Na2 0.00022 -0.00098 -0.00062
Na3 -0.00007 0.00052 0.00012
Na4 -0.00498 -0.01764 -0.03377
Na5 0.00206 0.00273 0.00160
Cu1 -0.00033 -0.00020 -0.00030
Cu2 -0.00030 -0.00020 -0.00019
Cu3 -0.00097 0.00057 0.00096
Cu4 -0.00148 -0.00122 -0.00181
Li1 -0.00023 -0.00018 -0.00010
Li2 0.00031 0.00025 -0.00045
Li3 0.00105 -0.00029 0.00109
Li4 -0.00051 0.00048 0.00008
Li5 -0.00132 0.00013 0.00241
Li6 -0.00002 0.00014 0.00012
Li7 -0.00054 0.00002 -0.00062
Li8 -0.00002 0.00022 -0.00052
Li9 0.00017 0.00024 -0.00068
Li10 0.00011 -0.00036 -0.00075
Li11 0.00170 -0.00100 -0.00240
Li12 -0.00021 0.00034 0.00050
Li13 -0.00111 -0.00244 -0.00086
Li14 -0.00108 0.00201 0.00052
Li15 0.00041 -0.00122 -0.00124
Li16 0.00094 -0.00082 -0.00132
Li17 -0.00010 0.00033 0.00008
Li18 0.00018 0.00058 -0.00002
Li19 0.00046 0.00184 0.00081
Ag1 0.00093 0.00032 0.00153
Ag2 -0.00092 0.00133 0.00129
K1 -0.00007 -0.00031 0.00024
K2 0.00319 0.00236 0.00236
Cl1 -0.00048 -0.00025 0.00064
Cl2 0.00017 -0.00087 0.00036
Cl3 0.00265 0.00745 0.00200
Cl4 -0.00049 -0.00052 -0.00022
Cl5 0.00033 -0.00025 0.00033
Cl6 -0.00017 0.00051 0.00063
Cl7 -0.00040 -0.00058 -0.00036
Cl8 -0.00007 -0.00051 -0.00008
Cl9 -0.00012 -0.00067 0.00025
Cl10 -0.00038 0.00016 0.00069
Cl11 -0.00041 -0.00095 -0.00067
Cl12 -0.00033 -0.00037 0.00035
Cl13 0.00010 -0.00079 -0.00077
Cl14 0.00229 -0.00001 0.00458
Cl15 0.00037 0.00005 0.00017
Cl16 0.00264 0.00597 0.00024
Cl17 0.00067 -0.00049 0.00074
Cl18 0.00024 0.00044 -0.00055
Cl19 -0.00027 -0.00021 -0.00030
Cl20 -0.00564 0.00218 0.00503
Cl21 0.00036 -0.00024 0.00027
Cl22 -0.00027 0.00009 0.00014
Cl23 0.00052 0.00089 0.00085
Cl24 -0.00067 0.00019 -0.00023
Cl25 0.00030 0.00083 0.00039
Cl26 -0.00004 -0.00022 0.00017
Cl27 -0.00060 0.00047 0.00021
Cl28 0.00025 0.00058 -0.00060
Cl29 0.00660 -0.00128 0.01140
Cl30 0.00036 -0.00095 -0.00055
Cl31 -0.00538 0.00212 0.00541
Cl32 0.00065 -0.00005 -0.00088

Na4 moved by -0.00303 -0.00502 -0.01381; energy -90911.053813
Na1 0.00147 -0.00025 -0.00226
Na2 0.00031 0.00107 0.00200
Na3 -0.00027 0.00018 -0.00053
Na4 0.00397 0.01747 0.03519
Na5 -0.00223 -0.00256 -0.00172
Cu1 -0.00044 -0.00001 -0.00144
Cu2 -0.00029 -0.00016 -0.00136
Cu3 0.00023 0.00007 -0.00116
Cu4 0.00035 0.00147 0.00354
Li1 0.00012 0.00044 -0.00158
Li2 0.00028 0.00046 -0.00188
Li3 -0.00088 0.00012 -0.00283
Li4 -0.00018 0.00015 -0.00144
Li5 0.00128 0.00006 -0.00391
Li6 -0.00040 -0.00038 -0.00197
Li7 0.00002 -0.00030 -0.00212
Li8 0.00026 0.00016 -0.00137
Li9 -0.00012 -0.00009 -0.00112
Li10 -0.00005 0.00010 -0.00065
Li11 -0.00180 0.00087 0.00219
Li12 0.00091 -0.00043 -0.00123
Li13 0.00064 0.00242 0.00095
Li14 0.00097 -0.00207 0.00010
Li15 0.00007 0.00138 0.00127
Li16 -0.00068 0.00039 0.00342
Li17 -0.00022 -0.00014 0.00093
Li18 0.00009 -0.00012 0.00069
Li19 -0.00051 -0.00174 0.00124
Ag1 -0.00077 -0.00004 -0.00204
Ag2 0.00078 -0.00238 0.00094
K1 -0.00052 0.00019 0.00017
K2 -0.00221 -0.00223 -0.00164
Cl1 0.00016 0.00038 -0.00117
Cl2 0.00024 0.00022 -0.00011
Cl3 -0.00269 -0.00728 -0.00300
Cl4 0.00015 0.00044 0.00145
Cl5 0.00074 -0.00020 -0.00207
Cl6 -0.00016 -0.00023 -0.00149
Cl7 -0.00003 0.00057 -0.00124
Cl8 -0.00037 0.00030 0.00029
Cl9 -0.00009 0.00106 -0.00127
Cl10 0.00027 -0.00022 -0.00146
Cl11 -0.00093 -0.00035 -0.00007
Cl12 -0.00016 0.00063 -0.00038
Cl13 -0.00005 0.00055 0.00141
Cl14 -0.00222 0.00033 -0.00603
Cl15 0.00068 0.00071 0.00186
Cl16 -0.00176 -0.00578 -0.00258
Cl17 0.00055 -0.00039 0.00222
Cl18 -0.00033 -0.00037 0.00068
Cl19 -0.00060 -0.00007 0.00183
Cl20 0.00543 -0.00126 -0.00545
Cl21 0.00043 -0.00030 0.00125
Cl22 -0.00025 0.00003 0.00124
Cl23 0.00092 -0.00054 0.00248
Cl24 0.00022 -0.00034 -0.00038
Cl25 -0.00047 -0.00087 0.00118
Cl26 -0.00014 -0.00015 0.00215
Cl27 0.00047 -0.00063 0.00075
Cl28 0.00012 -0.00066 0.00078
Cl29 -0.00580 0.00124 -0.01047
Cl30 0.00016 0.00119 0.00167
Cl31 0.00483 -0.00208 -0.00634
Cl32 0.00046 -0.00002 0.00190

Na5 moved by 0.01500 -0.00001 0.00000; energy -90911.053696
Na1 0.00042 -0.00003 0.00016
Na2 -0.00146 0.00039 -0.00035
Na3 -0.00053 0.00028 -0.00026
Na4 0.00039 0.00174 0.00237
Na5 -0.05534 0.00310 -0.00530
Cu1 -0.00031 -0.00027 -0.00084
Cu2 -0.00003 -0.00008 -0.00082
Cu3 -0.00033 0.00017 -0.00008
Cu4 0.00079 -0.00024 0.00182
Li1 -0.00005 0.00031 -0.00077
Li2 0.00059 0.00026 -0.00097
Li3 -0.00114 -0.00149 -0.00082
Li4 0.00064 0.00003 0.00039
Li5 0.00191 0.00272 -0.00189
Li6 -0.00275 0.00033 -0.00232
Li7 0.00183 -0.00053 -0.00223
Li8 0.00097 0.00220 0.00037
Li9 -0.00134 -0.00240 -0.00101
Li10 0.00033 -0.00024 -0.00077
Li11 -0.00120 -0.00227 -0.00013
Li12 0.00449 -0.00125 0.00086
Li13 0.00028 0.00120 0.00005
Li14 0.00363 -0.00111 0.00150
Li15 0.00053 -0.00005 0.00003
Li16 0.00235 -0.00078 0.00024
Li17 0.00013 -0.00016 0.00063
Li18 0.00201 0.00281 -0.00069
Li19 -0.00124 -0.00121 0.00086
Ag1 0.00022 0.00001 -0.00038
Ag2 0.00001 -0.00043 0.00119
K1 -0.00004 -0.00001 0.00008
K2 0.00054 0.00003 0.00025
Cl1 0.01384 -0.00336 -0.00925
Cl2 0.00316 0.00387 -0.00010
Cl3 0.00743 -0.00235 0.01002
Cl4 0.00860 -0.00192 0.01198
Cl5 -0.00079 -0.00052 -0.00064
Cl6 -0.00016 -0.00022 -0.00049
Cl7 0.00027 -0.00034 -0.00038
Cl8 -0.00233 -0.00062 -0.00029
Cl9 -0.00028 0.00083 -0.00087
Cl10 -0.00058 0.00086 -0.00019
Cl11 -0.00088 -0.00062 -0.00030
Cl12 -0.00069 0.00126 -0.00028
Cl13 0.00034 -0.00015 -0.00019
Cl14 -0.00031 -0.00023 -0.00101
Cl15 0.00029 0.00032 0.00201
Cl16 0.00057 -0.00026 -0.00115
Cl17 0.00014 -0.00066 0.00114
Cl18 0.00021 0.00000 -0.00004
Cl19 0.00045 -0.00022 0.00071
Cl20 0.00030 0.00047 -0.00017
Cl21 -0.00005 0.00026 0.00104
Cl22 -0.00038 0.00067 0.00039
Cl23 0.00075 -0.00021 0.00160
Cl24 -0.00059 0.00015 0.00045
Cl25 -0.00004 -0.00036 0.00070
Cl26 -0.00122 -0.00039 0.00124
Cl27 -0.00041 0.00105 0.00029
Cl28 0.00005 -0.00004 0.00002
Cl29 0.00303 0.00399 0.00015
Cl30 0.01401 -0.00336 -0.00771
Cl31 -0.00232 -0.00044 -0.00098
Cl32 0.00121 -0.00043 0.00111

Na5 moved by -0.01500 0.00001 0.00000; energy -90911.053699
Na1 0.00074 -0.00050 -0.00009
Na2 0.00199 -0.00029 0.00172
Na3 0.00019 0.00043 -0.00016
Na4 -0.00110 -0.00184 -0.00066
Na5 0.05511 -0.00305 0.00513
Cu1 -0.00047 0.00007 -0.00090
Cu2 -0.00056 -0.00029 -0.00073
Cu3 -0.00040 0.00047 -0.00013
Cu4 -0.00192 0.00048 -0.00009
Li1 -0.00006 -0.00004 -0.00090
Li2 0.00001 0.00044 -0.00135
Li3 0.00130 0.00134 -0.00092
Li4 -0.00134 0.00061 -0.00175
Li5 -0.00195 -0.00256 0.00037
Li6 0.00234 -0.00057 0.00045
Li7 -0.00234 0.00025 -0.00050
Li8 -0.00073 -0.00181 -0.00225
Li9 0.00141 0.00256 -0.00078
Li10 -0.00027 -0.00003 -0.00063
Li11 0.00109 0.00213 -0.00007
Li12 -0.00374 0.00113 -0.00156
Li13 -0.00075 -0.00121 0.00005
Li14 -0.00377 0.00107 -0.00089
Li15 -0.00006 0.00020 0.00001
Li16 -0.00210 0.00035 0.00184
Li17 -0.00045 0.00035 0.00038
Li18 -0.00173 -0.00233 0.00134
Li19 0.00119 0.00130 0.00119
Ag1 -0.00006 0.00028 -0.00013
Ag2 -0.00016 -0.00061 0.00104
K1 -0.00055 -0.00011 0.00033
K2 0.00049 0.00013 0.00049
Cl1 -0.01336 0.00324 0.00806
Cl2 -0.00280 -0.00451 0.00034
Cl3 -0.00764 0.00244 -0.01137
Cl4 -0.00876 0.00176 -0.01029
Cl5 0.00186 0.00008 -0.00108
Cl6 -0.00016 0.00049 -0.00037
Cl7 -0.00070 0.00032 -0.00122
Cl8 0.00188 0.00039 0.00050
Cl9 0.00006 -0.00043 -0.00015
Cl10 0.00046 -0.00092 -0.00057
Cl11 -0.00046 -0.00068 -0.00044
Cl12 0.00021 -0.00099 0.00024
Cl13 -0.00028 -0.00009 0.00082
Cl14 0.00057 0.00038 -0.00005
Cl15 0.00075 0.00044 0.00001
Cl16 0.00031 0.00052 -0.00126
Cl17 0.00107 -0.00021 0.00182
Cl18 -0.00031 0.00008 0.00017
Cl19 -0.00132 -0.00006 0.00082
Cl20 -0.00070 0.00048 -0.00018
Cl21 0.00083 -0.00080 0.00048
Cl22 -0.00014 -0.00055 0.00099
Cl23 0.00070 0.00056 0.00173
Cl24 0.00014 -0.00029 -0.00106
Cl25 -0.00014 0.00032 0.00087
Cl26 0.00104 0.00002 0.00106
Cl27 0.00029 -0.00119 0.00066
Cl28 0.00032 -0.00004 0.00015
Cl29 -0.00267 -0.00380 0.00010
Cl30 -0.01435 0.00391 0.00948
Cl31 0.00199 0.00046 -0.00002
Cl32 -0.00010 0.00036 -0.00009

Na5 moved by 0.00396 0.01447 0.00000; energy -90911.053759
Na1 0.00079 -0.00035 0.00034
Na2 0.00015 -0.00060 0.00070
Na3 -0.00038 0.00042 -0.00065
Na4 0.00162 0.00036 0.00365
Na5 -0.01176 -0.04553 -0.00021
Cu1 -0.00039 -0.00008 -0.00085
Cu2 -0.00022 -0.00020 -0.00086
Cu3 -0.00057 0.00036 0.00011
Cu4 -0.00063 0.00016 0.00071
Li1 0.00015 0.00085 -0.00087
Li2 0.00015 0.00041 -0.00142
Li3 -0.00161 0.00129 -0.00377
Li4 -0.00026 0.00040 -0.00063
Li5 0.00300 0.00018 -0.00265
Li6 -0.00045 -0.00116 -0.00105
Li7 -0.00014 -0.00012 -0.00107
Li8 0.00219 0.00055 0.00188
Li9 -0.00272 0.00209 0.00117
Li10 -0.00004 0.00055 -0.00055
Li11 -0.00267 0.00153 0.00177
Li12 0.00032 -0.00099 -0.00055
Li13 0.00120 0.00516 0.00006
Li14 -0.00007 -0.00085 0.00017
Li15 0.00014 0.00068 0.00019
Li16 0.00032 -0.00018 0.00128
Li17 -0.00029 0.00020 0.00026
Li18 0.00317 0.00027 -0.00158
Li19 -0.00155 0.00116 -0.00159
Ag1 -0.00020 0.00021 -0.00007
Ag2 0.00009 0.00001 0.00109
K1 -0.00019 -0.00007 0.00009
K2 0.00049 0.00009 0.00039
Cl1 0.00019 0.00150 -0.00039
Cl2 0.00526 0.01777 -0.00013
Cl3 -0.00048 0.00109 -0.00146
Cl4 0.00038 0.00111 0.00104
Cl5 0.00060 -0.00001 -0.00082
Cl6 -0.00046 -0.00148 -0.00043
Cl7 -0.00041 -0.00018 0.00016
Cl8 -0.00116 0.00017 -0.00014
Cl9 -0.00005 0.00033 -0.00045
Cl10 0.00000 -0.00017 -0.00048
Cl11 -0.00064 -0.00077 -0.00039
Cl12 0.00061 -0.00034 0.00013
Cl13 0.00006 -0.00007 0.00033
Cl14 0.00018 0.00029 -0.00057
Cl15 0.00056 0.00063 0.00099
Cl16 0.00009 -0.00148 -0.00112
Cl17 0.00062 -0.00034 0.00136
Cl18 -0.00005 0.00002 0.00012
Cl19 -0.00015 -0.00037 -0.00037
Cl20 -0.00007 0.00029 -0.00110
Cl21 0.00042 -0.00039 0.00075
Cl22 -0.00020 0.00011 0.00081
Cl23 0.00029 -0.00134 0.00163
Cl24 -0.00016 0.00001 -0.00032
Cl25 -0.00034 -0.00157 0.00079
Cl26 -0.00010 0.00005 0.00124
Cl27 0.00095 -0.00064 0.00074
Cl28 0.00006 -0.00029 0.00015
Cl29 0.00460 0.01718 0.00059
Cl30 0.00044 0.00202 0.00069
Cl31 -0.00107 0.00032 -0.00072
Cl32 0.00035 -0.00024 0.00188

Na5 moved by -0.00396 -0.01447 0.00000; energy -90911.053758
Na1 0.00037 -0.00018 -0.00027
Na2 0.00039 0.00071 0.00069
Na3 0.00004 0.00029 0.00023
Na4 -0.00237 -0.00045 -0.00196
Na5 0.01153 0.04576 0.00017
Cu1 -0.00038 -0.00013 -0.00089
Cu2 -0.00038 -0.00015 -0.00069
Cu3 -0.00016 0.00028 -0.00032
Cu4 -0.00050 0.00009 0.00102
Li1 -0.00026 -0.00059 -0.00080
Li2 0.00045 0.00030 -0.00091
Li3 0.00180 -0.00146 0.00206
Li4 -0.00044 0.00024 -0.00073
Li5 -0.00306 0.00001 0.00113
Li6 0.00004 0.00092 -0.00083
Li7 -0.00037 -0.00016 -0.00167
Li8 -0.00192 -0.00017 -0.00374
Li9 0.00274 -0.00191 -0.00294
Li10 0.00011 -0.00081 -0.00085
Li11 0.00260 -0.00168 -0.00198
Li12 0.00036 0.00090 -0.00018
Li13 -0.00167 -0.00518 0.00004
Li14 -0.00001 0.00078 0.00046
Li15 0.00033 -0.00052 -0.00016
Li16 -0.00007 -0.00025 0.00081
Li17 -0.00003 -0.00001 0.00074
Li18 -0.00287 0.00018 0.00223
Li19 0.00148 -0.00106 0.00361
Ag1 0.00036 0.00007 -0.00044
Ag2 -0.00024 -0.00106 0.00113
K1 -0.00039 -0.00005 0.00032
K2 0.00053 0.00007 0.00035
Cl1 -0.00062 -0.00134 -0.00007
Cl2 -0.00444 -0.01692 0.00033
Cl3 0.00050 -0.00114 0.00067
Cl4 -0.00080 -0.00118 0.00005
Cl5 0.00047 -0.00043 -0.00091
Cl6 0.00013 0.00176 -0.00043
Cl7 -0.00003 0.00017 -0.00174
Cl8 0.00071 -0.00037 0.00035
Cl9 -0.00017 0.00007 -0.00057
Cl10 -0.00012 0.00011 -0.00028
Cl11 -0.00069 -0.00053 -0.00035
Cl12 -0.00109 0.00061 -0.00017
Cl13 0.00000 -0.00018 0.00030
Cl14 0.00008 -0.00014 -0.00048
Cl15 0.00049 0.00013 0.00104
Cl16 0.00081 0.00174 -0.00128
Cl17 0.00060 -0.00054 0.00160
Cl18 -0.00005 0.00007 0.00001
Cl19 -0.00071 0.00010 0.00188
Cl20 -0.00033 0.00065 0.00076
Cl21 0.00036 -0.00015 0.00077
Cl22 -0.00032 0.00000 0.00056
Cl23 0.00115 0.00169 0.00170
Cl24 -0.00029 -0.00016 -0.00029
Cl25 0.00016 0.00152 0.00078
Cl26 -0.00008 -0.00043 0.00107
Cl27 -0.00108 0.00048 0.00021
Cl28 0.00031 0.00021 0.00002
Cl29 -0.00466 -0.01855 -0.00039
Cl30 0.00018 -0.00180 0.00036
Cl31 0.00072 -0.00031 -0.00028
Cl32 0.00076 0.00016 -0.00088

Na5 moved by 0.00303 0.00502 0.01381; energy -90911.053674
Na1 0.00065 -0.00005 0.00103
Na2 -0.00080 0.00013 0.00356
Na3 -0.00035 0.00016 0.00062
Na4 0.00175 0.00243 0.00257
Na5 -0.01510 -0.01430 -0.05484
Cu1 -0.00059 -0.00025 -0.00070
Cu2 -0.00041 -0.00030 -0.00015
Cu3 -0.00051 0.00043 0.00081
Cu4 0.00089 -0.00034 0.00294
Li1 -0.00005 0.00028 -0.00085
Li2 0.00041 0.00012 -0.00134
Li3 -0.00058 -0.00251 -0.00193
Li4 0.00069 0.00004 0.00138
Li5 0.00021 -0.00108 -0.00237
Li6 -0.00196 -0.00022 0.00300
Li7 -0.00073 0.00015 -0.00066
Li8 0.00220 0.00298 0.00026
Li9 -0.00119 0.00249 -0.00087
Li10 0.00009 0.00022 -0.00107
Li11 -0.00116 0.00195 0.00004
Li12 0.00194 -0.00097 -0.00318
Li13 0.00035 0.00198 -0.00009
Li14 0.00122 -0.00079 -0.00238
Li15 0.00027 0.00040 -0.00037
Li16 -0.00042 0.00026 0.00183
Li17 -0.00003 -0.00016 0.00031
Li18 0.00051 -0.00103 -0.00123
Li19 -0.00085 -0.00213 0.00008
Ag1 -0.00016 0.00034 0.00071
Ag2 -0.00001 -0.00048 0.00152
K1 -0.00020 -0.00018 0.00090
K2 0.00046 0.00009 0.00085
Cl1 -0.00655 0.00226 0.00584
Cl2 0.00203 0.00578 0.00182
Cl3 0.01006 -0.00309 0.01621
Cl4 0.01164 -0.00237 0.01925
Cl5 0.00010 0.00030 -0.00083
Cl6 -0.00032 -0.00040 0.00004
Cl7 0.00023 0.00097 -0.00117
Cl8 -0.00065 -0.00035 0.00113
Cl9 -0.00023 0.00122 -0.00136
Cl10 0.00008 -0.00050 -0.00043
Cl11 -0.00056 -0.00063 -0.00099
Cl12 -0.00021 0.00026 0.00110
Cl13 0.00001 -0.00004 -0.00116
Cl14 -0.00038 -0.00038 -0.00171
Cl15 0.00075 0.00036 0.00030
Cl16 0.00038 -0.00048 -0.00083
Cl17 0.00007 -0.00083 0.00046
Cl18 0.00006 0.00006 -0.00070
Cl19 -0.00006 -0.00134 -0.00052
Cl20 -0.00008 -0.00063 -0.00139
Cl21 0.00048 -0.00050 0.00072
Cl22 -0.00042 0.00092 0.00006
Cl23 0.00060 -0.00042 0.00200
Cl24 -0.00021 -0.00026 -0.00096
Cl25 -0.00019 -0.00056 0.00125
Cl26 -0.00058 0.00037 0.00102
Cl27 0.00004 0.00017 0.00144
Cl28 0.00026 -0.00003 -0.00042
Cl29 0.00213 0.00698 0.00213
Cl30 -0.00571 0.00258 0.00646
Cl31 -0.00047 -0.00015 0.00052
Cl32 0.00112 0.00111 0.00032

Na5 moved by -0.00303 -0.00502 -0.01381; energy -90911.053676
Na1 0.00051 -0.00048 -0.00096
Na2 0.00135 -0.00003 -0.00223
Na3 0.00000 0.00055 -0.00103
Na4 -0.00251 -0.00255 -0.00087
Na5 0.01481 0.01443 0.05465
Cu1 -0.00018 0.00004 -0.00104
Cu2 -0.00019 -0.00006 -0.00140
Cu3 -0.00021 0.00020 -0.00102
Cu4 -0.00202 0.00059 -0.00120
Li1 -0.00006 -0.00001 -0.00083
Li2 0.00018 0.00059 -0.00099
Li3 0.00076 0.00234 0.00018
Li4 -0.00138 0.00060 -0.00275
Li5 -0.00022 0.00128 0.00083
Li6 0.00151 -0.00002 -0.00480
Li7 0.00022 -0.00043 -0.00209
Li8 -0.00191 -0.00257 -0.00214
Li9 0.00123 -0.00232 -0.00093
Li10 -0.00002 -0.00049 -0.00033
Li11 0.00107 -0.00210 -0.00023
Li12 -0.00124 0.00087 0.00245
Li13 -0.00081 -0.00199 0.00019
Li14 -0.00132 0.00073 0.00301
Li15 0.00020 -0.00024 0.00041
Li16 0.00067 -0.00069 0.00027
Li17 -0.00029 0.00034 0.00070
Li18 -0.00024 0.00148 0.00191
Li19 0.00080 0.00223 0.00198
Ag1 0.00032 -0.00005 -0.00122
Ag2 -0.00014 -0.00057 0.00071
K1 -0.00039 0.00006 -0.00050
K2 0.00056 0.00007 -0.00010
Cl1 0.00642 -0.00215 -0.00643
Cl2 -0.00161 -0.00634 -0.00163
Cl3 -0.01083 0.00341 -0.01809
Cl4 -0.01119 0.00202 -0.01697
Cl5 0.00097 -0.00075 -0.00090
Cl6 -0.00001 0.00067 -0.00090
Cl7 -0.00067 -0.00099 -0.00043
Cl8 0.00021 0.00014 -0.00092
Cl9 0.00002 -0.00082 0.00034
Cl10 -0.00020 0.00044 -0.00033
Cl11 -0.00077 -0.00066 0.00025
Cl12 -0.00028 0.00001 -0.00115
Cl13 0.00005 -0.00020 0.00179
Cl14 0.00064 0.00053 0.00065
Cl15 0.00030 0.00039 0.00172
Cl16 0.00051 0.00074 -0.00159
Cl17 0.00114 -0.00004 0.00250
Cl18 -0.00016 0.00002 0.00083
Cl19 -0.00080 0.00105 0.00204
Cl20 -0.00032 0.00159 0.00105
Cl21 0.00031 -0.00003 0.00080
Cl22 -0.00009 -0.00080 0.00131
Cl23 0.00084 0.00077 0.00133
Cl24 -0.00024 0.00012 0.00035
Cl25 0.00001 0.00051 0.00032
Cl26 0.00039 -0.00075 0.00129
Cl27 -0.00016 -0.00033 -0.00048
Cl28 0.00010 -0.00006 0.00059
Cl29 -0.00184 -0.00695 -0.00182
Cl30 0.00606 -0.00231 -0.00530
Cl31 0.00012 0.00017 -0.00153
Cl32 -0.00001 -0.00118 0.00070

Cu1 moved by 0.01500 -0.00001 0.00000; energy -90911.053632
Na1 0.00161 0.00116 -0.00030
Na2 -0.00052 0.00038 -0.00054
Na3 -0.00070 -0.00127 -0.00012
Na4 -0.00018 -0.00006 0.00089
Na5 -0.00002 0.00004 -0.00030
Cu1 -0.06374 0.01094 0.03262
Cu2 -0.00036 -0.00012 -0.00066
Cu3 -0.00090 0.00050 -0.00039
Cu4 -0.00037 0.00008 0.00082
Li1 0.00323 -0.00078 -0.00083
Li2 0.00240 0.00268 -0.00224
Li3 -0.00164 -0.00193 -0.00158
Li4 0.00012 0.00221 -0.00053
Li5 0.00038 -0.00020 -0.00079
Li6 -0.00007 -0.00034 -0.00088
Li7 -0.00136 -0.00233 -0.00137
Li8 0.00084 0.00251 -0.00057
Li9 0.00254 -0.00035 -0.00224
Li10 -0.00312 0.00046 -0.00176
Li11 -0.00049 -0.00018 -0.00022
Li12 0.00036 0.00014 -0.00057
Li13 0.00129 -0.00050 0.00204
Li14 -0.00017 -0.00022 0.00003
Li15 0.00048 0.00023 -0.00014
Li16 0.00022 -0.00016 0.00121
Li17 -0.00042 0.00011 0.00040
Li18 -0.00004 0.00051 0.00033
Li19 0.00031 -0.00008 0.00096
Ag1 0.00216 -0.00041 0.00208
Ag2 -0.00008 -0.00054 0.00141
K1 0.00016 0.00044 0.00186
K2 0.00064 -0.00004 0.00058
Cl1 0.00001 -0.00004 -0.00020
Cl2 -0.00051 -0.00094 -0.00024
Cl3 -0.00026 0.00007 -0.00033
Cl4 0.00002 -0.00058 0.00089
Cl5 0.00051 -0.00026 -0.00089
Cl6 0.00033 0.00007 -0.00110
Cl7 0.00012 0.00032 -0.00064
Cl8 0.00076 -0.00037 0.00030
Cl9 -0.00037 0.00047 -0.00037
Cl10 0.00001 0.00002 -0.00034
Cl11 -0.00053 -0.00098 -0.00063
Cl12 -0.00039 0.00019 0.00105
Cl13 0.00017 -0.00047 0.00005
Cl14 -0.00027 -0.00008 -0.00049
Cl15 0.00045 0.00119 0.00070
Cl16 0.00018 0.00017 -0.00125
Cl17 0.00077 -0.00147 0.00152
Cl18 0.02804 -0.00153 -0.02925
Cl19 -0.00285 -0.00065 0.00080
Cl20 -0.00006 0.00013 -0.00009
Cl21 0.02993 -0.01347 -0.01438
Cl22 -0.00053 0.00310 0.00212
Cl23 0.00409 0.00090 0.00951
Cl24 0.00031 -0.00019 -0.00038
Cl25 -0.00169 -0.00023 0.00106
Cl26 -0.00035 -0.00052 0.00138
Cl27 0.00081 -0.00035 0.00124
Cl28 -0.00121 -0.00054 -0.00025
Cl29 0.00008 0.00084 -0.00021
Cl30 -0.00025 0.00105 0.00099
Cl31 -0.00023 0.00002 -0.00036
Cl32 0.00029 0.00128 0.00059

Cu1 moved by -0.01500 0.00001 0.00000; energy -90911.053649
Na1 -0.00046 -0.00168 0.00037
Na2 0.00104 -0.00028 0.00191
Na3 0.00035 0.00198 -0.00029
Na4 -0.00054 -0.00002 0.00083
Na5 -0.00019 0.00009 0.00016
Cu1 0.06194 -0.01023 -0.03435
Cu2 -0.00023 -0.00025 -0.00090
Cu3 0.00017 0.00014 0.00018
Cu4 -0.00076 0.00017 0.00090
Li1 -0.00335 0.00105 -0.00084
Li2 -0.00180 -0.00199 -0.00009
Li3 0.00181 0.00178 -0.00017
Li4 -0.00081 -0.00156 -0.00082
Li5 -0.00040 0.00040 -0.00074
Li6 -0.00035 0.00011 -0.00097
Li7 0.00085 0.00207 -0.00137
Li8 -0.00059 -0.00215 -0.00132
Li9 -0.00251 0.00051 0.00047
Li10 0.00320 -0.00073 0.00036
Li11 0.00039 0.00004 0.00002
Li12 0.00033 -0.00023 -0.00015
Li13 -0.00177 0.00048 -0.00195
Li14 0.00007 0.00016 0.00059
Li15 -0.00001 -0.00007 0.00018
Li16 0.00004 -0.00027 0.00089
Li17 0.00010 0.00008 0.00061
Li18 0.00032 -0.00005 0.00033
Li19 -0.00037 0.00017 0.00109
Ag1 -0.00201 0.00071 -0.00261
Ag2 -0.00007 -0.00051 0.00082
K1 -0.00073 -0.00055 -0.00142
K2 0.00038 0.00020 0.00017
Cl1 -0.00033 0.00017 -0.00034
Cl2 0.00093 0.00030 0.00048
Cl3 0.00019 -0.00008 -0.00060
Cl4 -0.00035 0.00048 0.00035
Cl5 0.00056 -0.00018 -0.00084
Cl6 -0.00066 0.00021 0.00024
Cl7 -0.00054 -0.00032 -0.00095
Cl8 -0.00121 0.00016 -0.00009
Cl9 0.00015 -0.00007 -0.00064
Cl10 -0.00013 -0.00008 -0.00043
Cl11 -0.00080 -0.00032 -0.00011
Cl12 -0.00010 0.00008 -0.00109
Cl13 -0.00011 0.00023 0.00059
Cl14 0.00053 0.00023 -0.00056
Cl15 0.00060 -0.00044 0.00132
Cl16 0.00071 0.00008 -0.00116
Cl17 0.00044 0.00058 0.00144
Cl18 -0.02929 0.00181 0.03140
Cl19 0.00200 0.00038 0.00073
Cl20 -0.00034 0.00081 -0.00026
Cl21 -0.02670 0.01168 0.01437
Cl22 -0.00009 -0.00289 -0.00069
Cl23 -0.00279 -0.00053 -0.00679
Cl24 -0.00079 0.00005 -0.00022
Cl25 0.00152 0.00019 0.00050
Cl26 0.00016 0.00014 0.00093
Cl27 -0.00093 0.00020 -0.00029
Cl28 0.00157 0.00046 0.00043
Cl29 0.00024 -0.00068 0.00046
Cl30 0.00076 -0.00081 0.00014
Cl31 -0.00012 0.00000 -0.00064
Cl32 0.00082 -0.00135 0.00042

Cu1 moved by 0.00396 0.01447 0.00000; energy -90911.054012
Na1 0.00207 0.00022 -0.00101
Na2 0.00005 -0.00010 0.00013
Na3 -0.00247 0.00012 0.00155
Na4 -0.00029 -0.00001 0.00075
Na5 -0.00025 0.00013 -0.00027
Cu1 -0.00703 -0.01183 -0.00283
Cu2 -0.00007 0.00021 -0.00044
Cu3 -0.00107 0.00106 -0.00195
Cu4 -0.00047 0.00003 0.00083
Li1 0.00050 -0.00082 -0.00086
Li2 0.00367 -0.00110 -0.00336
Li3 -0.00236 0.00069 -0.00466
Li4 0.00139 0.00713 -0.00054
Li5 0.00002 0.00003 -0.00122
Li6 -0.00056 0.00057 -0.00091
Li7 -0.00171 0.00139 -0.00023
Li8 0.00152 0.00100 0.00077
Li9 -0.00043 0.00035 -0.00031
Li10 -0.00020 -0.00083 0.00000
Li11 -0.00032 -0.00004 -0.00050
Li12 0.00056 0.00052 -0.00077
Li13 0.00009 0.00004 0.00053
Li14 -0.00017 0.00008 0.00042
Li15 0.00053 -0.00010 -0.00014
Li16 0.00008 -0.00019 0.00077
Li17 -0.00012 0.00005 0.00058
Li18 0.00031 0.00021 0.00060
Li19 -0.00017 0.00004 0.00111
Ag1 -0.00043 -0.00005 -0.00079
Ag2 0.00007 -0.00025 0.00145
K1 0.00116 -0.00059 0.00276
K2 0.00034 0.00024 0.00039
Cl1 -0.00018 -0.00003 -0.00009
Cl2 0.00025 -0.00036 0.00007
Cl3 -0.00003 0.00004 -0.00040
Cl4 -0.00017 -0.00179 0.00119
Cl5 0.00041 -0.00016 -0.00113
Cl6 -0.00010 0.00022 -0.00058
Cl7 0.00007 0.00016 -0.00123
Cl8 -0.00023 -0.00064 -0.00065
Cl9 -0.00013 0.00037 -0.00054
Cl10 -0.00008 -0.00005 -0.00011
Cl11 -0.00102 -0.00173 -0.00045
Cl12 -0.00022 0.00024 -0.00024
Cl13 0.00031 -0.00177 -0.00023
Cl14 0.00008 0.00004 -0.00048
Cl15 0.00093 -0.00037 0.00104
Cl16 0.00045 0.00011 -0.00124
Cl17 0.00014 -0.00245 0.00198
Cl18 0.00172 0.00151 -0.00153
Cl19 -0.00098 -0.00038 0.00071
Cl20 -0.00037 0.00018 0.00021
Cl21 0.00048 0.00110 0.00082
Cl22 0.00160 0.00614 0.00138
Cl23 0.00299 0.00113 0.00435
Cl24 -0.00004 0.00045 -0.00025
Cl25 -0.00011 0.00052 0.00075
Cl26 -0.00112 -0.00151 0.00154
Cl27 -0.00028 0.00040 0.00191
Cl28 -0.00084 0.00060 -0.00005
Cl29 0.00028 0.00040 0.00024
Cl30 0.00032 -0.00026 0.00058
Cl31 -0.00025 -0.00011 -0.00035
Cl32 0.00183 -0.00019 0.00092

Cu1 moved by -0.00396 -0.01447 0.00000; energy -90911.054025
Na1 -0.00094 -0.00071 0.00110
Na2 0.00047 0.00021 0.00122
Na3 0.00211 0.00056 -0.00196
Na4 -0.00044 -0.00007 0.00098
Na5 0.00004 0.00000 0.00014
Cu1 0.00578 0.01046 0.00094
Cu2 -0.00051 -0.00058 -0.00111
Cu3 0.00036 -0.00043 0.00180
Cu4 -0.00066 0.00022 0.00089
Li1 -0.00059 0.00107 -0.00081
Li2 -0.00308 0.00177 0.00102
Li3 0.00251 -0.00087 0.00290
Li4 -0.00211 -0.00653 -0.00083
Li5 -0.00004 0.00016 -0.00032
Li6 0.00013 -0.00080 -0.00095
Li7 0.00125 -0.00166 -0.00255
Li8 -0.00130 -0.00060 -0.00271
Li9 0.00045 -0.00019 -0.00147
Li10 0.00027 0.00057 -0.00137
Li11 0.00022 -0.00010 0.00031
Li12 0.00014 -0.00062 0.00004
Li13 -0.00055 -0.00006 -0.00041
Li14 0.00007 -0.00014 0.00021
Li15 -0.00006 0.00025 0.00018
Li16 0.00018 -0.00024 0.00132
Li17 -0.00020 0.00013 0.00043
Li18 -0.00003 0.00024 0.00007
Li19 0.00011 0.00005 0.00094
Ag1 0.00058 0.00035 0.00024
Ag2 -0.00022 -0.00080 0.00078
K1 -0.00174 0.00046 -0.00234
K2 0.00069 -0.00008 0.00036
Cl1 -0.00013 0.00016 -0.00045
Cl2 0.00016 -0.00029 0.00016
Cl3 -0.00004 -0.00006 -0.00053
Cl4 -0.00014 0.00171 0.00007
Cl5 0.00066 -0.00028 -0.00060
Cl6 -0.00023 0.00006 -0.00029
Cl7 -0.00049 -0.00017 -0.00037
Cl8 -0.00022 0.00042 0.00087
Cl9 -0.00009 0.00003 -0.00047
Cl10 -0.00003 -0.00001 -0.00066
Cl11 -0.00033 0.00045 -0.00031
Cl12 -0.00027 0.00002 0.00018
Cl13 -0.00023 0.00153 0.00085
Cl14 0.00017 0.00010 -0.00057
Cl15 0.00010 0.00112 0.00098
Cl16 0.00045 0.00015 -0.00117
Cl17 0.00110 0.00167 0.00096
Cl18 -0.00178 -0.00150 0.00160
Cl19 0.00013 0.00008 0.00082
Cl20 -0.00002 0.00075 -0.00058
Cl21 0.00027 -0.00171 0.00071
Cl22 -0.00170 -0.00477 0.00011
Cl23 -0.00147 -0.00079 -0.00090
Cl24 -0.00042 -0.00060 -0.00037
Cl25 -0.00008 -0.00056 0.00082
Cl26 0.00092 0.00115 0.00079
Cl27 0.00016 -0.00053 -0.00096
Cl28 0.00120 -0.00067 0.00023
Cl29 0.00004 -0.00023 0.00001
Cl30 0.00019 0.00049 0.00055
Cl31 -0.00011 0.00012 -0.00065
Cl32 -0.00071 0.00014 0.00010

Cu1 moved by 0.00303 0.00502 0.01381; energy -90911.053816
Na1 0.00024 -0.00195 -0.00064
Na2 0.00056 -0.00024 0.00256
Na3 -0.00127 0.00249 0.00038
Na4 -0.00030 -0.00021 0.00145
Na5 -0.00012 0.00010 -0.00001
Cu1 0.02194 -0.01315 -0.04178
Cu2 -0.00019 0.00005 -0.00093
Cu3 -0.00077 0.00029 -0.00095
Cu4 -0.00080 0.00022 0.00131
Li1 0.00153 -0.00071 -0.00407
Li2 0.00152 -0.00067 -0.00288
Li3 -0.00148 -0.00294 -0.00268
Li4 0.00042 0.00303 -0.00077
Li5 0.00020 -0.00025 -0.00112
Li6 -0.00037 0.00011 -0.00124
Li7 -0.00082 0.00084 -0.00149
Li8 0.00146 0.00335 -0.00085
Li9 0.00022 0.00039 -0.00076
Li10 -0.00233 0.00028 0.00172
Li11 -0.00028 -0.00031 0.00050
Li12 0.00044 0.00013 -0.00055
Li13 0.00158 -0.00063 0.00322
Li14 -0.00037 0.00008 0.00079
Li15 0.00027 0.00004 0.00050
Li16 0.00015 -0.00024 0.00171
Li17 -0.00049 0.00022 0.00105
Li18 0.00019 0.00052 0.00125
Li19 0.00001 0.00017 0.00180
Ag1 -0.00019 0.00017 -0.00145
Ag2 0.00007 -0.00043 0.00168
K1 0.00147 0.00065 0.00208
K2 0.00050 0.00000 0.00052
Cl1 -0.00018 0.00006 -0.00078
Cl2 -0.00061 -0.00126 -0.00084
Cl3 -0.00007 -0.00002 -0.00109
Cl4 -0.00008 -0.00088 0.00133
Cl5 0.00066 -0.00039 -0.00153
Cl6 0.00009 0.00007 -0.00204
Cl7 -0.00040 -0.00064 -0.00198
Cl8 0.00018 -0.00155 -0.00072
Cl9 0.00014 -0.00014 -0.00094
Cl10 0.00003 0.00012 -0.00080
Cl11 -0.00078 -0.00116 -0.00038
Cl12 -0.00014 0.00004 -0.00036
Cl13 0.00022 -0.00079 0.00031
Cl14 0.00055 0.00037 -0.00086
Cl15 0.00058 0.00024 0.00138
Cl16 0.00039 0.00013 -0.00186
Cl17 0.00032 -0.00181 0.00241
Cl18 -0.01743 0.00140 0.02035
Cl19 -0.00106 -0.00053 0.00197
Cl20 -0.00018 0.00104 -0.00073
Cl21 -0.01586 0.00731 0.00952
Cl22 0.00198 0.00376 0.00120
Cl23 0.00899 0.00039 0.01090
Cl24 -0.00044 0.00029 0.00020
Cl25 -0.00101 0.00048 0.00083
Cl26 -0.00052 -0.00066 0.00180
Cl27 0.00061 0.00089 0.00069
Cl28 0.00004 0.00010 0.00058
Cl29 0.00003 0.00120 -0.00054
Cl30 0.00027 -0.00005 0.00066
Cl31 -0.00016 0.00005 -0.00081
Cl32 0.00081 0.00059 0.00182

Cu1 moved by -0.00303 -0.00502 -0.01381; energy -90911.053843
Na1 0.00092 0.00144 0.00071
Na2 -0.00005 0.00034 -0.00120
Na3 0.00092 -0.00179 -0.00079
Na4 -0.00042 0.00012 0.00027
Na5 -0.00009 0.00003 -0.00013
Cu1 -0.02133 0.01271 0.03995
Cu2 -0.00040 -0.00041 -0.00062
Cu3 0.00004 0.00035 0.00075
Cu4 -0.00033 0.00003 0.00040
Li1 -0.00163 0.00097 0.00240
Li2 -0.00092 0.00137 0.00055
Li3 0.00166 0.00278 0.00095
Li4 -0.00111 -0.00238 -0.00058
Li5 -0.00022 0.00045 -0.00041
Li6 -0.00006 -0.00034 -0.00062
Li7 0.00031 -0.00112 -0.00124
Li8 -0.00122 -0.00297 -0.00104
Li9 -0.00018 -0.00023 -0.00102
Li10 0.00240 -0.00054 -0.00312
Li11 0.00018 0.00018 -0.00069
Li12 0.00026 -0.00023 -0.00017
Li13 -0.00205 0.00061 -0.00313
Li14 0.00027 -0.00015 -0.00017
Li15 0.00020 0.00012 -0.00046
Li16 0.00012 -0.00019 0.00040
Li17 0.00017 -0.00004 -0.00004
Li18 0.00009 -0.00007 -0.00058
Li19 -0.00007 -0.00008 0.00025
Ag1 0.00036 0.00012 0.00091
Ag2 -0.00022 -0.00062 0.00055
K1 -0.00202 -0.00073 -0.00161
K2 0.00053 0.00015 0.00023
Cl1 -0.00014 0.00007 0.00023
Cl2 0.00103 0.00062 0.00108
Cl3 0.00000 0.00001 0.00016
Cl4 -0.00024 0.00079 -0.00008
Cl5 0.00041 -0.00006 -0.00020
Cl6 -0.00042 0.00021 0.00117
Cl7 -0.00003 0.00063 0.00038
Cl8 -0.00062 0.00134 0.00093
Cl9 -0.00036 0.00054 -0.00006
Cl10 -0.00014 -0.00018 0.00003
Cl11 -0.00056 -0.00013 -0.00036
Cl12 -0.00034 0.00023 0.00032
Cl13 -0.00015 0.00055 0.00032
Cl14 -0.00030 -0.00022 -0.00019
Cl15 0.00047 0.00051 0.00065
Cl16 0.00051 0.00013 -0.00054
Cl17 0.00091 0.00096 0.00055
Cl18 0.01621 -0.00139 -0.01932
Cl19 0.00020 0.00025 -0.00045
Cl20 -0.00022 -0.00010 0.00038
Cl21 0.01716 -0.00790 -0.00777
Cl22 -0.00236 -0.00350 0.00012
Cl23 -0.00851 0.00010 -0.00857
Cl24 -0.00002 -0.00042 -0.00083
Cl25 0.00083 -0.00052 0.00074
Cl26 0.00034 0.00029 0.00051
Cl27 -0.00074 -0.00105 0.00026
Cl28 0.00033 -0.00018 -0.00040
Cl29 0.00029 -0.00104 0.00080
Cl30 0.00023 0.00029 0.00046
Cl31 -0.00019 -0.00003 -0.00020
Cl32 0.00030 -0.00066 -0.00080

Cu2 moved by 0.01500 -0.00001 0.00000; energy -90911.054004
Na1 0.00119 -0.00050 0.00033
Na2 0.00027 -0.00007 0.00083
Na3 0.00133 -0.00003 0.00070
Na4 -0.00030 -0.00017 0.00089
Na5 0.00016 0.00008 -0.00025
Cu1 -0.00045 0.00014 -0.00083
Cu2 -0.01406 -0.00497 0.00200
Cu3 -0.00085 -0.00230 0.00089
Cu4 -0.00069 0.00002 0.00144
Li1 -0.00010 -0.00104 -0.00118
Li2 0.00032 0.00266 -0.00140
Li3 0.00167 -0.00035 -0.00155
Li4 0.00282 -0.00047 0.00005
Li5 -0.00222 0.00048 -0.00148
Li6 0.00206 0.00056 -0.00196
Li7 -0.00254 -0.00138 -0.00291
Li8 0.00063 -0.00011 -0.00105
Li9 0.00010 0.00024 -0.00137
Li10 -0.00016 -0.00006 -0.00124
Li11 0.00010 -0.00028 -0.00036
Li12 0.00180 -0.00045 0.00096
Li13 -0.00010 -0.00013 -0.00027
Li14 -0.00046 -0.00020 0.00019
Li15 0.00006 0.00040 -0.00012
Li16 0.00016 -0.00034 0.00143
Li17 -0.00139 0.00077 -0.00059
Li18 0.00024 0.00036 0.00027
Li19 0.00039 0.00007 0.00124
Ag1 0.00029 0.00180 0.00031
Ag2 0.00231 -0.00082 0.00017
K1 0.00003 0.00208 -0.00006
K2 0.00064 0.00028 0.00198
Cl1 -0.00028 0.00015 -0.00034
Cl2 0.00002 -0.00034 0.00038
Cl3 -0.00028 0.00018 -0.00062
Cl4 -0.00125 -0.00003 0.00077
Cl5 0.00092 -0.00049 -0.00096
Cl6 -0.00027 0.00008 0.00038
Cl7 -0.00080 -0.00051 -0.00068
Cl8 -0.00020 0.00052 -0.00001
Cl9 0.00018 0.00016 -0.00154
Cl10 0.00046 0.00024 -0.00018
Cl11 0.00323 -0.00307 -0.00583
Cl12 -0.00004 -0.00003 0.00010
Cl13 -0.00167 0.00003 -0.00046
Cl14 -0.00014 0.00002 -0.00123
Cl15 0.00402 0.00138 0.00142
Cl16 0.00024 0.00006 -0.00120
Cl17 0.00064 0.00061 0.00098
Cl18 -0.00053 0.00033 -0.00003
Cl19 -0.00158 -0.00029 0.00144
Cl20 -0.00072 0.00186 0.00019
Cl21 0.00135 -0.00096 0.00171
Cl22 -0.00119 -0.00068 0.00052
Cl23 0.00038 0.00054 0.00205
Cl24 0.00041 -0.00034 -0.00133
Cl25 0.00039 -0.00041 0.00121
Cl26 0.00013 -0.00065 0.00239
Cl27 -0.00049 -0.00062 0.00042
Cl28 0.00260 0.00529 0.00096
Cl29 -0.00002 0.00022 0.00080
Cl30 0.00069 0.00018 0.00161
Cl31 0.00028 0.00001 -0.00137
Cl32 0.00019 0.00033 0.00137

Cu2 moved by -0.01500 0.00001 0.00000; energy -90911.054012
Na1 -0.00004 -0.00004 -0.00026
Na2 0.00027 0.00017 0.00053
Na3 -0.00165 0.00074 -0.00110
Na4 -0.00043 0.00008 0.00083
Na5 -0.00037 0.00006 0.00011
Cu1 -0.00032 -0.00035 -0.00091
Cu2 0.01355 0.00373 -0.00406
Cu3 0.00014 0.00292 -0.00111
Cu4 -0.00045 0.00023 0.00028
Li1 -0.00003 0.00128 -0.00049
Li2 0.00028 -0.00196 -0.00093
Li3 -0.00147 0.00018 -0.00021
Li4 -0.00354 0.00113 -0.00141
Li5 0.00218 -0.00028 -0.00008
Li6 -0.00248 -0.00075 0.00011
Li7 0.00203 0.00109 0.00019
Li8 -0.00039 0.00049 -0.00084
Li9 -0.00005 -0.00008 -0.00042
Li10 0.00023 -0.00021 -0.00016
Li11 -0.00020 0.00014 0.00016
Li12 -0.00111 0.00035 -0.00167
Li13 -0.00036 0.00011 0.00036
Li14 0.00036 0.00013 0.00043
Li15 0.00041 -0.00024 0.00016
Li16 0.00009 -0.00010 0.00066
Li17 0.00106 -0.00058 0.00160
Li18 0.00003 0.00009 0.00039
Li19 -0.00043 0.00002 0.00081
Ag1 -0.00013 -0.00153 -0.00082
Ag2 -0.00244 -0.00023 0.00204
K1 -0.00064 -0.00223 0.00049
K2 0.00039 -0.00011 -0.00123
Cl1 -0.00004 -0.00001 -0.00020
Cl2 0.00039 -0.00030 -0.00014
Cl3 0.00020 -0.00019 -0.00031
Cl4 0.00091 -0.00006 0.00046
Cl5 0.00015 0.00004 -0.00077
Cl6 -0.00006 0.00019 -0.00124
Cl7 0.00037 0.00049 -0.00092
Cl8 -0.00024 -0.00073 0.00021
Cl9 -0.00041 0.00023 0.00051
Cl10 -0.00058 -0.00031 -0.00059
Cl11 -0.00492 0.00201 0.00575
Cl12 -0.00045 0.00030 -0.00014
Cl13 0.00172 -0.00028 0.00109
Cl14 0.00041 0.00014 0.00018
Cl15 -0.00275 -0.00011 0.00058
Cl16 0.00065 0.00019 -0.00120
Cl17 0.00056 -0.00147 0.00197
Cl18 0.00043 -0.00024 0.00016
Cl19 0.00072 0.00002 0.00008
Cl20 0.00032 -0.00091 -0.00053
Cl21 -0.00057 0.00043 -0.00020
Cl22 0.00064 0.00078 0.00085
Cl23 0.00105 -0.00018 0.00128
Cl24 -0.00086 0.00021 0.00072
Cl25 -0.00056 0.00037 0.00036
Cl26 -0.00026 0.00026 -0.00019
Cl27 0.00036 0.00046 0.00054
Cl28 -0.00218 -0.00517 -0.00078
Cl29 0.00034 -0.00005 -0.00054
Cl30 -0.00018 0.00006 -0.00048
Cl31 -0.00063 0.00001 0.00037
Cl32 0.00091 -0.00042 -0.00036

Cu2 moved by 0.00396 0.01447 0.00000; energy -90911.053690
Na1 0.00030 0.00034 0.00015
Na2 0.00009 0.00027 0.00063
Na3 -0.00052 -0.00039 -0.00030
Na4 -0.00045 0.00005 0.00082
Na5 0.00007 0.00001 -0.00024
Cu1 -0.00034 0.00033 -0.00077
Cu2 -0.00894 -0.05540 -0.00471
Cu3 -0.00172 0.00133 0.00128
Cu4 -0.00078 0.00028 0.00028
Li1 -0.00274 0.00118 0.00125
Li2 0.00257 0.00044 0.00171
Li3 0.00020 -0.00015 -0.00064
Li4 -0.00049 -0.00052 -0.00096
Li5 -0.00019 -0.00074 -0.00074
Li6 0.00255 -0.00070 -0.00260
Li7 -0.00202 0.00120 -0.00413
Li8 -0.00009 0.00035 -0.00120
Li9 0.00020 0.00075 -0.00088
Li10 0.00003 -0.00006 -0.00064
Li11 -0.00008 -0.00007 0.00006
Li12 0.00040 -0.00004 -0.00041
Li13 -0.00047 0.00006 0.00027
Li14 -0.00024 0.00003 -0.00010
Li15 0.00046 0.00000 0.00039
Li16 0.00032 -0.00006 0.00118
Li17 -0.00001 -0.00018 0.00058
Li18 0.00016 0.00023 0.00021
Li19 -0.00012 0.00003 0.00085
Ag1 0.00214 0.00653 -0.00015
Ag2 -0.00020 -0.00072 0.00149
K1 0.00161 0.00060 -0.00171
K2 0.00130 0.00015 0.00221
Cl1 -0.00016 0.00001 -0.00031
Cl2 0.00021 -0.00048 0.00013
Cl3 0.00001 -0.00007 -0.00025
Cl4 -0.00018 0.00016 0.00072
Cl5 0.00046 -0.00027 -0.00061
Cl6 -0.00014 0.00019 -0.00045
Cl7 -0.00029 0.00011 -0.00067
Cl8 -0.00013 -0.00017 0.00034
Cl9 0.00004 0.00107 -0.00037
Cl10 0.00002 -0.00001 -0.00066
Cl11 -0.00479 -0.00044 0.00482
Cl12 -0.00030 0.00000 0.00003
Cl13 -0.00080 0.00025 0.00001
Cl14 0.00012 -0.00099 -0.00008
Cl15 0.01425 0.02069 -0.00142
Cl16 0.00046 0.00023 -0.00153
Cl17 0.00139 -0.00068 0.00172
Cl18 0.00047 -0.00039 0.00016
Cl19 -0.00076 -0.00213 0.00067
Cl20 -0.00012 0.00039 -0.00036
Cl21 -0.00010 -0.00175 0.00068
Cl22 -0.00097 0.00048 0.00053
Cl23 0.00082 0.00002 0.00159
Cl24 -0.00025 -0.00136 -0.00092
Cl25 0.00011 -0.00025 -0.00056
Cl26 -0.00047 -0.00178 0.00098
Cl27 -0.00013 0.00002 0.00030
Cl28 -0.00262 0.03025 0.00041
Cl29 0.00021 0.00021 0.00006
Cl30 -0.00003 0.00001 0.00193
Cl31 -0.00018 0.00010 -0.00047
Cl32 0.00078 0.00147 0.00041

Cu2 moved by -0.00396 -0.01447 0.00000; energy -90911.053694
Na1 0.00085 -0.00086 -0.00008
Na2 0.00044 -0.00017 0.00074
Na3 0.00017 0.00110 -0.00012
Na4 -0.00028 -0.00014 0.00090
Na5 -0.00027 0.00011 0.00011
Cu1 -0.00043 -0.00054 -0.00097
Cu2 0.00681 0.05634 0.00363
Cu3 0.00099 -0.00068 -0.00149
Cu4 -0.00036 -0.00003 0.00143
Li1 0.00263 -0.00092 -0.00292
Li2 -0.00198 0.00026 -0.00405
Li3 -0.00003 -0.00001 -0.00109
Li4 -0.00022 0.00116 -0.00041
Li5 0.00017 0.00093 -0.00079
Li6 -0.00297 0.00046 0.00073
Li7 0.00150 -0.00147 0.00137
Li8 0.00033 0.00003 -0.00070
Li9 -0.00015 -0.00059 -0.00091
Li10 0.00003 -0.00021 -0.00075
Li11 -0.00002 -0.00006 -0.00025
Li12 0.00030 -0.00005 -0.00030
Li13 0.00000 -0.00007 -0.00017
Li14 0.00014 -0.00009 0.00073
Li15 0.00001 0.00015 -0.00035
Li16 -0.00006 -0.00037 0.00091
Li17 -0.00030 0.00036 0.00044
Li18 0.00012 0.00022 0.00046
Li19 0.00006 0.00006 0.00119
Ag1 -0.00198 -0.00622 -0.00036
Ag2 0.00004 -0.00033 0.00074
K1 -0.00224 -0.00077 0.00216
K2 -0.00027 0.00002 -0.00146
Cl1 -0.00016 0.00013 -0.00023
Cl2 0.00020 -0.00016 0.00011
Cl3 -0.00008 0.00006 -0.00068
Cl4 -0.00015 -0.00024 0.00052
Cl5 0.00060 -0.00017 -0.00112
Cl6 -0.00019 0.00009 -0.00042
Cl7 -0.00014 -0.00012 -0.00092
Cl8 -0.00031 -0.00004 -0.00013
Cl9 -0.00024 -0.00067 -0.00063
Cl10 -0.00013 -0.00005 -0.00011
Cl11 0.00343 -0.00100 -0.00567
Cl12 -0.00018 0.00027 -0.00008
Cl13 0.00087 -0.00049 0.00063
Cl14 0.00014 0.00114 -0.00097
Cl15 -0.01174 -0.01755 0.00315
Cl16 0.00043 0.00003 -0.00088
Cl17 -0.00018 -0.00020 0.00125
Cl18 -0.00057 0.00046 -0.00003
Cl19 -0.00011 0.00185 0.00086
Cl20 -0.00028 0.00054 0.00001
Cl21 0.00087 0.00122 0.00083
Cl22 0.00045 -0.00035 0.00084
Cl23 0.00062 0.00033 0.00174
Cl24 -0.00021 0.00120 0.00031
Cl25 -0.00029 0.00021 0.00214
Cl26 0.00027 0.00142 0.00140
Cl27 0.00000 -0.00018 0.00065
Cl28 0.00316 -0.03386 -0.00039
Cl29 0.00011 -0.00004 0.00018
Cl30 0.00054 0.00024 -0.00079
Cl31 -0.00017 -0.00009 -0.00054
Cl32 0.00036 -0.00155 0.00059

Cu2 moved by 0.00303 0.00502 0.01381; energy -90911.053831
Na1 0.00043 0.00015 -0.00040
Na2 0.00028 0.00018 0.00076
Na3 0.00041 -0.00018 -0.00142
Na4 -0.00078 0.00008 0.00148
Na5 -0.00006 -0.00002 0.00052
Cu1 -0.00027 0.00037 -0.00112
Cu2 -0.00117 -0.02495 -0.03035
Cu3 -0.00157 0.00354 -0.00060
Cu4 -0.00078 -0.00057 0.00126
Li1 -0.00086 0.00128 -0.00062
Li2 0.00214 0.00398 -0.00047
Li3 0.00003 0.00022 -0.00052
Li4 0.00140 -0.00076 -0.00393
Li5 -0.00256 0.00051 0.00160
Li6 0.00066 -0.00102 -0.00242
Li7 -0.00162 -0.00318 -0.00292
Li8 0.00022 -0.00011 -0.00130
Li9 0.00010 0.00029 -0.00086
Li10 0.00003 -0.00006 -0.00037
Li11 0.00001 0.00009 0.00089
Li12 0.00267 -0.00074 0.00302
Li13 -0.00057 0.00016 0.00074
Li14 -0.00030 -0.00041 0.00110
Li15 0.00036 0.00047 0.00111
Li16 0.00043 -0.00016 0.00174
Li17 -0.00004 -0.00011 0.00254
Li18 0.00018 0.00003 0.00109
Li19 0.00035 0.00002 0.00213
Ag1 0.00085 0.00239 -0.00068
Ag2 -0.00220 -0.00026 0.00261
K1 -0.00046 -0.00118 -0.00086
K2 0.00184 0.00127 0.00149
Cl1 -0.00035 0.00012 -0.00105
Cl2 0.00024 -0.00030 -0.00037
Cl3 -0.00008 0.00037 -0.00127
Cl4 -0.00111 0.00058 0.00077
Cl5 0.00076 0.00028 -0.00161
Cl6 -0.00020 0.00018 -0.00158
Cl7 -0.00014 0.00050 -0.00110
Cl8 -0.00043 0.00110 -0.00064
Cl9 -0.00079 0.00120 -0.00178
Cl10 -0.00029 -0.00065 -0.00146
Cl11 -0.00904 0.00344 0.01386
Cl12 -0.00027 0.00010 -0.00087
Cl13 0.00015 -0.00007 0.00126
Cl14 0.00017 -0.00040 -0.00041
Cl15 0.00508 0.00469 0.00185
Cl16 0.00051 -0.00010 -0.00205
Cl17 0.00078 -0.00019 0.00354
Cl18 -0.00003 -0.00020 0.00072
Cl19 -0.00071 -0.00073 0.00125
Cl20 0.00028 -0.00080 -0.00088
Cl21 0.00045 -0.00094 0.00122
Cl22 -0.00106 -0.00033 0.00184
Cl23 0.00081 -0.00012 0.00169
Cl24 -0.00021 -0.00066 -0.00027
Cl25 0.00034 -0.00142 -0.00026
Cl26 0.00438 -0.00227 0.01274
Cl27 -0.00090 -0.00106 -0.00051
Cl28 0.00005 0.01504 0.00137
Cl29 0.00031 -0.00003 -0.00056
Cl30 0.00095 0.00110 0.00062
Cl31 0.00010 -0.00004 -0.00248
Cl32 0.00105 0.00031 0.00120

Cu2 moved by -0.00303 -0.00502 -0.01381; energy -90911.053854
Na1 0.00073 -0.00068 0.00047
Na2 0.00026 -0.00008 0.00061
Na3 -0.00072 0.00089 0.00099
Na4 0.00005 -0.00017 0.00024
Na5 -0.00015 0.00015 -0.00064
Cu1 -0.00050 -0.00058 -0.00062
Cu2 0.00176 0.02424 0.02908
Cu3 0.00085 -0.00290 0.00038
Cu4 -0.00037 0.00080 0.00045
Li1 0.00073 -0.00103 -0.00104
Li2 -0.00155 -0.00329 -0.00185
Li3 0.00015 -0.00039 -0.00121
Li4 -0.00209 0.00139 0.00259
Li5 0.00254 -0.00032 -0.00315
Li6 -0.00109 0.00080 0.00057
Li7 0.00111 0.00290 0.00020
Li8 0.00003 0.00049 -0.00059
Li9 -0.00004 -0.00014 -0.00093
Li10 0.00004 -0.00020 -0.00103
Li11 -0.00011 -0.00023 -0.00109
Li12 -0.00197 0.00065 -0.00374
Li13 0.00011 -0.00018 -0.00064
Li14 0.00020 0.00034 -0.00047
Li15 0.00011 -0.00031 -0.00107
Li16 -0.00017 -0.00027 0.00035
Li17 -0.00030 0.00031 -0.00152
Li18 0.00009 0.00042 -0.00042
Li19 -0.00039 0.00007 -0.00007
Ag1 -0.00069 -0.00211 0.00017
Ag2 0.00206 -0.00079 -0.00039
K1 -0.00013 0.00107 0.00125
K2 -0.00080 -0.00107 -0.00073
Cl1 0.00003 0.00001 0.00051
Cl2 0.00017 -0.00034 0.00061
Cl3 0.00001 -0.00037 0.00032
Cl4 0.00078 -0.00067 0.00047
Cl5 0.00032 -0.00073 -0.00013
Cl6 -0.00013 0.00010 0.00072
Cl7 -0.00030 -0.00052 -0.00050
Cl8 -0.00001 -0.00132 0.00084
Cl9 0.00056 -0.00079 0.00070
Cl10 0.00017 0.00058 0.00070
Cl11 0.00682 -0.00446 -0.01367
Cl12 -0.00022 0.00017 0.00082
Cl13 -0.00009 -0.00018 -0.00062
Cl14 0.00010 0.00055 -0.00063
Cl15 -0.00382 -0.00374 0.00004
Cl16 0.00038 0.00036 -0.00036
Cl17 0.00043 -0.00069 -0.00058
Cl18 -0.00006 0.00028 -0.00058
Cl19 -0.00015 0.00045 0.00027
Cl20 -0.00068 0.00174 0.00054
Cl21 0.00033 0.00040 0.00030
Cl22 0.00054 0.00045 -0.00047
Cl23 0.00063 0.00048 0.00164
Cl24 -0.00024 0.00051 -0.00033
Cl25 -0.00052 0.00139 0.00183
Cl26 -0.00518 0.00226 -0.01177
Cl27 0.00078 0.00090 0.00146
Cl28 0.00042 -0.01564 -0.00092
Cl29 0.00001 0.00020 0.00081
Cl30 -0.00045 -0.00085 0.00051
Cl31 -0.00045 0.00006 0.00147
Cl32 0.00005 -0.00037 -0.00016

Cu3 moved by 0.01500 -0.00001 0.00000; energy -90911.053937
Na1 0.00518 -0.00209 0.00167
Na2 -0.00174 -0.00166 0.00110
Na3 0.00007 0.00040 -0.00019
Na4 0.00154 -0.00075 0.00004
Na5 -0.00007 -0.00016 -0.00016
Cu1 -0.00092 -0.00070 -0.00097
Cu2 -0.00081 -0.00147 -0.00152
Cu3 -0.02298 -0.02317 -0.01173
Cu4 -0.00025 0.00001 0.00109
Li1 0.00023 -0.00001 -0.00101
Li2 0.00025 0.00043 -0.00145
Li3 -0.00002 0.00001 -0.00121
Li4 -0.00033 0.00190 -0.00063
Li5 0.00016 -0.00007 -0.00105
Li6 0.00124 -0.00034 -0.00140
Li7 -0.00226 0.00029 -0.00189
Li8 0.00122 -0.00029 -0.00001
Li9 0.00018 0.00013 -0.00104
Li10 -0.00027 -0.00023 -0.00094
Li11 -0.00156 0.00021 -0.00141
Li12 0.00023 0.00017 -0.00032
Li13 -0.00011 0.00020 -0.00019
Li14 -0.00005 -0.00004 0.00044
Li15 0.00059 -0.00002 0.00010
Li16 0.00089 -0.00033 0.00335
Li17 -0.00027 0.00008 0.00100
Li18 0.00008 0.00043 0.00067
Li19 0.00008 0.00015 0.00122
Ag1 0.00231 0.00119 -0.00200
Ag2 0.00075 0.00281 0.00114
K1 -0.00033 0.00081 -0.00002
K2 0.00325 -0.00088 0.00149
Cl1 0.00050 0.00027 -0.00076
Cl2 0.00010 -0.00036 0.00015
Cl3 -0.00048 0.00067 -0.00046
Cl4 -0.00053 -0.00041 0.00035
Cl5 0.00017 -0.00061 -0.00156
Cl6 0.00030 -0.00040 -0.00016
Cl7 0.00024 -0.00011 -0.00106
Cl8 0.00014 -0.00018 -0.00067
Cl9 -0.00036 0.00042 -0.00072
Cl10 0.00074 0.00023 -0.00053
Cl11 -0.00012 0.00790 -0.00260
Cl12 -0.00034 0.00015 -0.00006
Cl13 -0.00113 -0.00066 -0.00025
Cl14 -0.00153 0.00042 -0.00118
Cl15 0.00048 0.00070 0.00158
Cl16 -0.00043 -0.00031 -0.00087
Cl17 0.00393 -0.00234 0.00672
Cl18 0.00031 0.00069 0.00010
Cl19 -0.00114 -0.00007 0.00087
Cl20 -0.00253 -0.00073 0.00165
Cl21 0.00103 -0.00032 0.00146
Cl22 0.00008 -0.00007 0.00093
Cl23 0.00075 0.00042 0.00173
Cl24 0.01318 0.01800 0.00524
Cl25 -0.00022 -0.00004 0.00101
Cl26 0.00051 -0.00052 0.00157
Cl27 0.00016 -0.00013 0.00051
Cl28 -0.00003 -0.00027 0.00034
Cl29 0.00002 0.00015 0.00110
Cl30 0.00017 0.00015 0.00112
Cl31 -0.00042 0.00008 -0.00061
Cl32 0.00012 0.00028 0.00090

Cu3 moved by -0.01500 0.00001 0.00000; energy -90911.053952
Na1 -0.00412 0.00161 -0.00164
Na2 0.00229 0.00176 0.00026
Na3 -0.00041 0.00031 -0.00023
Na4 -0.00227 0.00067 0.00167
Na5 -0.00014 0.00028 0.00003
Cu1 0.00014 0.00049 -0.00076
Cu2 0.00019 0.00108 -0.00004
Cu3 0.02162 0.02223 0.01128
Cu4 -0.00089 0.00024 0.00062
Li1 -0.00034 0.00027 -0.00066
Li2 0.00034 0.00028 -0.00088
Li3 0.00020 -0.00018 -0.00052
Li4 -0.00036 -0.00125 -0.00072
Li5 -0.00019 0.00026 -0.00049
Li6 -0.00164 0.00010 -0.00047
Li7 0.00173 -0.00056 -0.00086
Li8 -0.00097 0.00067 -0.00186
Li9 -0.00013 0.00003 -0.00075
Li10 0.00034 -0.00003 -0.00046
Li11 0.00147 -0.00035 0.00122
Li12 0.00046 -0.00027 -0.00040
Li13 -0.00036 -0.00021 0.00029
Li14 -0.00005 -0.00002 0.00018
Li15 -0.00013 0.00017 -0.00006
Li16 -0.00064 -0.00009 -0.00128
Li17 -0.00005 0.00011 0.00000
Li18 0.00019 0.00002 0.00000
Li19 -0.00013 -0.00006 0.00082
Ag1 -0.00216 -0.00087 0.00151
Ag2 -0.00089 -0.00386 0.00106
K1 -0.00026 -0.00094 0.00043
K2 -0.00216 0.00104 -0.00071
Cl1 -0.00082 -0.00014 0.00022
Cl2 0.00031 -0.00028 0.00009
Cl3 0.00041 -0.00068 -0.00047
Cl4 0.00019 0.00032 0.00088
Cl5 0.00091 0.00017 -0.00016
Cl6 -0.00063 0.00068 -0.00071
Cl7 -0.00067 0.00011 -0.00053
Cl8 -0.00058 -0.00003 0.00088
Cl9 0.00015 -0.00003 -0.00030
Cl10 -0.00085 -0.00031 -0.00021
Cl11 -0.00104 -0.00898 0.00179
Cl12 -0.00014 0.00012 0.00002
Cl13 0.00116 0.00040 0.00088
Cl14 0.00182 -0.00028 0.00014
Cl15 0.00054 0.00003 0.00046
Cl16 0.00133 0.00057 -0.00153
Cl17 -0.00266 0.00148 -0.00403
Cl18 -0.00042 -0.00059 0.00003
Cl19 0.00026 -0.00022 0.00066
Cl20 0.00199 0.00174 -0.00177
Cl21 -0.00024 -0.00022 0.00004
Cl22 -0.00060 0.00020 0.00044
Cl23 0.00069 -0.00006 0.00160
Cl24 -0.01302 -0.01688 -0.00547
Cl25 0.00004 -0.00001 0.00056
Cl26 -0.00068 0.00014 0.00074
Cl27 -0.00028 -0.00002 0.00044
Cl28 0.00041 0.00019 -0.00017
Cl29 0.00030 0.00002 -0.00086
Cl30 0.00034 0.00010 0.00002
Cl31 0.00007 -0.00006 -0.00039
Cl32 0.00099 -0.00034 0.00012

Cu3 moved by 0.00396 0.01447 0.00000; energy -90911.053521
Na1 0.00015 -0.00108 0.00004
Na2 -0.00155 0.00127 0.00204
Na3 -0.00018 0.00089 -0.00007
Na4 -0.00017 -0.00024 0.00097
Na5 -0.00024 0.00009 0.00003
Cu1 -0.00035 0.00044 -0.00122
Cu2 -0.00295 0.00118 0.00234
Cu3 -0.02952 -0.07382 -0.01254
Cu4 -0.00043 0.00065 0.00086
Li1 -0.00037 0.00037 -0.00090
Li2 0.00046 0.00078 -0.00100
Li3 0.00008 0.00000 -0.00077
Li4 0.00084 -0.00004 0.00132
Li5 -0.00014 0.00012 -0.00056
Li6 -0.00026 -0.00022 -0.00061
Li7 -0.00009 -0.00068 -0.00135
Li8 0.00001 0.00024 -0.00115
Li9 0.00013 0.00006 -0.00106
Li10 -0.00012 -0.00006 -0.00109
Li11 -0.00021 -0.00045 -0.00015
Li12 0.00058 -0.00016 -0.00001
Li13 -0.00019 -0.00001 -0.00017
Li14 0.00000 -0.00004 0.00037
Li15 0.00033 0.00006 -0.00001
Li16 0.00116 -0.00043 0.00388
Li17 -0.00099 0.00052 -0.00137
Li18 0.00011 0.00063 0.00024
Li19 -0.00003 0.00015 0.00075
Ag1 0.00242 0.00040 -0.00251
Ag2 0.00295 -0.00025 -0.00078
K1 0.00042 0.00284 -0.00013
K2 0.00064 -0.00135 0.00026
Cl1 0.00002 -0.00005 -0.00107
Cl2 0.00022 -0.00042 0.00023
Cl3 -0.00006 -0.00020 -0.00050
Cl4 -0.00006 0.00016 0.00049
Cl5 0.00023 -0.00128 -0.00097
Cl6 -0.00016 0.00008 0.00024
Cl7 -0.00046 -0.00104 -0.00061
Cl8 -0.00026 -0.00009 0.00020
Cl9 0.00056 -0.00032 -0.00024
Cl10 0.00027 0.00126 -0.00050
Cl11 -0.00251 0.03662 -0.00630
Cl12 -0.00028 0.00010 0.00014
Cl13 -0.00058 0.00027 0.00000
Cl14 -0.00118 0.00012 -0.00080
Cl15 0.00081 0.00165 0.00085
Cl16 0.00031 0.00020 -0.00105
Cl17 0.00127 -0.00375 0.00545
Cl18 0.00047 -0.00022 0.00022
Cl19 -0.00021 -0.00008 0.00070
Cl20 -0.00031 -0.00024 -0.00120
Cl21 0.00016 -0.00046 0.00156
Cl22 -0.00067 -0.00073 0.00033
Cl23 0.00081 0.00005 0.00193
Cl24 0.02798 0.03802 0.01363
Cl25 -0.00010 -0.00015 0.00076
Cl26 -0.00001 -0.00018 0.00041
Cl27 -0.00008 -0.00013 0.00045
Cl28 0.00042 -0.00133 -0.00028
Cl29 0.00021 0.00017 0.00014
Cl30 0.00028 0.00024 0.00048
Cl31 -0.00027 0.00009 -0.00078
Cl32 0.00065 -0.00020 0.00041

Cu3 moved by -0.00396 -0.01447 0.00000; energy -90911.053516
Na1 0.00096 0.00056 0.00003
Na2 0.00208 -0.00115 -0.00065
Na3 -0.00016 -0.00017 -0.00034
Na4 -0.00056 0.00015 0.00075
Na5 0.00003 0.00004 -0.00016
Cu1 -0.00041 -0.00064 -0.00052
Cu2 0.00235 -0.00154 -0.00388
Cu3 0.02615 0.07502 0.01033
Cu4 -0.00071 -0.00040 0.00085
Li1 0.00025 -0.00010 -0.00077
Li2 0.00013 -0.00008 -0.00133
Li3 0.00009 -0.00016 -0.00097
Li4 -0.00154 0.00064 -0.00268
Li5 0.00011 0.00007 -0.00098
Li6 -0.00017 -0.00001 -0.00124
Li7 -0.00039 0.00039 -0.00139
Li8 0.00022 0.00015 -0.00076
Li9 -0.00008 0.00010 -0.00073
Li10 0.00019 -0.00020 -0.00031
Li11 0.00012 0.00031 -0.00005
Li12 0.00012 0.00006 -0.00071
Li13 -0.00028 -0.00001 0.00027
Li14 -0.00010 -0.00002 0.00025
Li15 0.00014 0.00010 0.00004
Li16 -0.00091 0.00000 -0.00180
Li17 0.00066 -0.00033 0.00237
Li18 0.00016 -0.00018 0.00042
Li19 -0.00003 -0.00005 0.00130
Ag1 -0.00227 -0.00011 0.00201
Ag2 -0.00309 -0.00080 0.00300
K1 -0.00100 -0.00295 0.00054
K2 0.00037 0.00151 0.00048
Cl1 -0.00034 0.00018 0.00053
Cl2 0.00020 -0.00023 0.00002
Cl3 -0.00001 0.00019 -0.00043
Cl4 -0.00026 -0.00023 0.00076
Cl5 0.00084 0.00083 -0.00075
Cl6 -0.00017 0.00020 -0.00110
Cl7 0.00003 0.00103 -0.00098
Cl8 -0.00018 -0.00012 0.00003
Cl9 -0.00077 0.00071 -0.00077
Cl10 -0.00038 -0.00132 -0.00024
Cl11 0.00131 -0.04179 0.00607
Cl12 -0.00021 0.00017 -0.00018
Cl13 0.00064 -0.00051 0.00062
Cl14 0.00145 0.00003 -0.00025
Cl15 0.00028 -0.00091 0.00113
Cl16 0.00059 0.00006 -0.00135
Cl17 0.00002 0.00295 -0.00221
Cl18 -0.00058 0.00030 -0.00009
Cl19 -0.00064 -0.00020 0.00083
Cl20 -0.00015 0.00126 0.00084
Cl21 0.00061 -0.00008 -0.00005
Cl22 0.00015 0.00084 0.00104
Cl23 0.00063 0.00030 0.00140
Cl24 -0.02593 -0.03502 -0.01300
Cl25 -0.00007 0.00010 0.00081
Cl26 -0.00018 -0.00019 0.00190
Cl27 -0.00004 -0.00003 0.00051
Cl28 -0.00004 0.00123 0.00045
Cl29 0.00011 0.00000 0.00011
Cl30 0.00023 0.00001 0.00064
Cl31 -0.00008 -0.00007 -0.00023
Cl32 0.00046 0.00012 0.00061

Cu3 moved by 0.00303 0.00502 0.01381; energy -90911.053781
Na1 0.00252 -0.00124 -0.00322
Na2 -0.00072 0.00253 0.00112
Na3 -0.00021 0.00052 -0.00067
Na4 -0.00155 0.00037 0.00199
Na5 -0.00012 0.00025 0.00080
Cu1 -0.00070 -0.00171 -0.00117
Cu2 -0.00035 0.00122 -0.00086
Cu3 -0.02311 -0.03693 -0.02916
Cu4 -0.00051 0.00045 0.00080
Li1 0.00013 -0.00006 -0.00094
Li2 0.00029 0.00052 -0.00106
Li3 0.00010 0.00009 -0.00044
Li4 0.00128 0.00360 -0.00042
Li5 -0.00033 0.00031 -0.00007
Li6 -0.00056 0.00006 -0.00068
Li7 -0.00273 0.00016 0.00127
Li8 0.00220 -0.00086 0.00230
Li9 0.00002 -0.00005 -0.00032
Li10 -0.00010 -0.00049 0.00006
Li11 0.00011 -0.00032 0.00192
Li12 0.00045 0.00032 0.00081
Li13 -0.00023 -0.00021 0.00079
Li14 -0.00031 0.00007 0.00107
Li15 0.00056 -0.00002 0.00108
Li16 0.00113 0.00044 0.00284
Li17 -0.00023 -0.00060 0.00019
Li18 0.00025 0.00031 0.00099
Li19 -0.00005 -0.00002 0.00119
Ag1 0.00118 -0.00052 -0.00278
Ag2 -0.00087 -0.00284 0.00037
K1 -0.00013 0.00102 -0.00042
K2 0.00121 -0.00085 -0.00080
Cl1 -0.00033 -0.00063 -0.00167
Cl2 0.00009 -0.00022 -0.00058
Cl3 0.00019 -0.00056 -0.00088
Cl4 -0.00108 -0.00108 -0.00055
Cl5 0.00032 -0.00066 -0.00133
Cl6 -0.00015 0.00080 -0.00131
Cl7 -0.00020 -0.00067 -0.00061
Cl8 0.00006 -0.00008 -0.00186
Cl9 -0.00007 0.00018 -0.00011
Cl10 -0.00036 0.00060 -0.00049
Cl11 -0.00221 0.01412 -0.00246
Cl12 -0.00024 0.00044 -0.00067
Cl13 -0.00038 -0.00042 0.00208
Cl14 -0.00033 -0.00020 -0.00011
Cl15 0.00139 0.00031 0.00124
Cl16 0.00076 0.00056 -0.00172
Cl17 0.00767 -0.00318 0.02107
Cl18 -0.00016 0.00052 0.00167
Cl19 -0.00126 0.00035 0.00073
Cl20 -0.00205 0.00105 0.00206
Cl21 0.00142 0.00044 0.00069
Cl22 -0.00027 -0.00028 0.00097
Cl23 0.00066 0.00089 0.00112
Cl24 0.01666 0.02439 0.00762
Cl25 -0.00006 -0.00001 0.00030
Cl26 0.00038 -0.00142 0.00026
Cl27 -0.00009 -0.00013 -0.00038
Cl28 0.00004 -0.00007 0.00058
Cl29 0.00025 0.00004 -0.00102
Cl30 0.00040 0.00008 -0.00019
Cl31 -0.00030 -0.00027 -0.00138
Cl32 0.00058 -0.00039 0.00035

Cu3 moved by -0.00303 -0.00502 -0.01381; energy -90911.053779
Na1 -0.00135 0.00072 0.00328
Na2 0.00126 -0.00241 0.00024
Na3 -0.00013 0.00019 0.00025
Na4 0.00082 -0.00045 -0.00027
Na5 -0.00008 -0.00012 -0.00093
Cu1 -0.00007 0.00148 -0.00057
Cu2 -0.00025 -0.00158 -0.00070
Cu3 0.02235 0.03572 0.03056
Cu4 -0.00063 -0.00020 0.00092
Li1 -0.00024 0.00032 -0.00073
Li2 0.00030 0.00018 -0.00126
Li3 0.00007 -0.00025 -0.00129
Li4 -0.00197 -0.00295 -0.00094
Li5 0.00030 -0.00012 -0.00147
Li6 0.00015 -0.00030 -0.00118
Li7 0.00220 -0.00043 -0.00401
Li8 -0.00194 0.00124 -0.00417
Li9 0.00003 0.00020 -0.00147
Li10 0.00017 0.00022 -0.00145
Li11 -0.00022 0.00019 -0.00209
Li12 0.00024 -0.00041 -0.00153
Li13 -0.00023 0.00019 -0.00069
Li14 0.00021 -0.00013 -0.00045
Li15 -0.00008 0.00018 -0.00102
Li16 -0.00087 -0.00084 -0.00076
Li17 -0.00009 0.00076 0.00081
Li18 0.00003 0.00014 -0.00032
Li19 0.00000 0.00012 0.00085
Ag1 -0.00104 0.00081 0.00228
Ag2 0.00072 0.00178 0.00184
K1 -0.00046 -0.00116 0.00083
K2 -0.00016 0.00101 0.00154
Cl1 0.00001 0.00074 0.00112
Cl2 0.00031 -0.00042 0.00081
Cl3 -0.00026 0.00055 -0.00005
Cl4 0.00074 0.00099 0.00178
Cl5 0.00075 0.00022 -0.00040
Cl6 -0.00018 -0.00052 0.00044
Cl7 -0.00023 0.00066 -0.00098
Cl8 -0.00049 -0.00013 0.00206
Cl9 -0.00014 0.00022 -0.00090
Cl10 0.00024 -0.00068 -0.00028
Cl11 0.00097 -0.01541 0.00208
Cl12 -0.00025 -0.00017 0.00062
Cl13 0.00043 0.00017 -0.00144
Cl14 0.00062 0.00034 -0.00093
Cl15 -0.00032 0.00044 0.00080
Cl16 0.00013 -0.00030 -0.00069
Cl17 -0.00746 0.00275 -0.02038
Cl18 0.00005 -0.00043 -0.00153
Cl19 0.00038 -0.00062 0.00080
Cl20 0.00142 -0.00015 -0.00223
Cl21 -0.00063 -0.00098 0.00081
Cl22 -0.00025 0.00040 0.00040
Cl23 0.00078 -0.00054 0.00220
Cl24 -0.01598 -0.02310 -0.00812
Cl25 -0.00012 -0.00004 0.00127
Cl26 -0.00056 0.00105 0.00206
Cl27 -0.00003 -0.00002 0.00132
Cl28 0.00033 0.00000 -0.00040
Cl29 0.00007 0.00012 0.00127
Cl30 0.00011 0.00017 0.00132
Cl31 -0.00006 0.00028 0.00036
Cl32 0.00053 0.00032 0.00067

Cu4 moved by 0.01500 -0.00001 0.00000; energy -90911.053896
Na1 0.00022 -0.00060 0.00008
Na2 0.00286 -0.00066 0.00009
Na3 0.00059 0.00077 -0.00090
Na4 -0.00131 -0.00171 0.00067
Na5 0.00125 -0.00038 0.00137
Cu1 -0.00019 -0.00006 -0.00119
Cu2 -0.00041 -0.00036 -0.00090
Cu3 -0.00004 0.00038 -0.00013
Cu4 -0.02821 -0.02271 -0.00720
Li1 -0.00037 0.00019 -0.00090
Li2 0.00044 0.00035 -0.00104
Li3 0.00024 -0.00010 -0.00079
Li4 -0.00025 0.00031 -0.00067
Li5 -0.00034 -0.00006 -0.00080
Li6 -0.00011 -0.00011 -0.00082
Li7 -0.00067 -0.00004 -0.00154
Li8 0.00050 0.00006 -0.00098
Li9 -0.00005 0.00037 -0.00076
Li10 -0.00017 -0.00043 -0.00095
Li11 0.00008 -0.00026 -0.00008
Li12 0.00050 0.00025 -0.00058
Li13 0.00001 -0.00005 -0.00005
Li14 -0.00380 0.00076 -0.00122
Li15 0.00022 0.00025 0.00013
Li16 0.00123 0.00258 0.00064
Li17 -0.00215 -0.00260 0.00097
Li18 0.00376 -0.00076 -0.00144
Li19 0.00135 0.00264 0.00207
Ag1 0.00016 0.00046 0.00011
Ag2 0.00022 -0.00063 0.00126
K1 0.00282 -0.00099 0.00278
K2 0.00077 0.00076 0.00026
Cl1 -0.00191 -0.00066 0.00013
Cl2 -0.00061 -0.00076 -0.00026
Cl3 0.00825 -0.00341 0.00964
Cl4 -0.00041 -0.00006 0.00060
Cl5 0.00720 -0.00169 -0.00388
Cl6 -0.00077 0.00142 -0.00006
Cl7 -0.00229 -0.00028 -0.00083
Cl8 -0.00035 -0.00003 0.00153
Cl9 0.00571 0.01629 -0.00462
Cl10 0.00017 -0.00042 -0.00057
Cl11 -0.00055 -0.00017 -0.00051
Cl12 0.00102 0.00006 -0.00003
Cl13 -0.00006 -0.00032 0.00039
Cl14 0.00316 0.01240 0.00386
Cl15 0.00065 0.00025 0.00096
Cl16 0.00034 -0.00010 -0.00131
Cl17 0.00046 -0.00030 0.00152
Cl18 -0.00042 0.00026 0.00064
Cl19 -0.00036 -0.00020 0.00064
Cl20 -0.00052 0.00122 0.00017
Cl21 0.00047 -0.00031 0.00071
Cl22 -0.00056 -0.00005 0.00056
Cl23 0.00061 0.00028 0.00188
Cl24 -0.00080 -0.00087 -0.00083
Cl25 0.00006 -0.00010 0.00070
Cl26 -0.00006 -0.00016 0.00119
Cl27 -0.00008 -0.00009 0.00052
Cl28 0.00048 0.00011 -0.00056
Cl29 -0.00010 0.00074 -0.00012
Cl30 0.00074 0.00001 -0.00020
Cl31 0.00069 -0.00069 0.00010
Cl32 0.00065 -0.00001 0.00054

Cu4 moved by -0.01500 0.00001 0.00000; energy -90911.053911
Na1 0.00092 0.00006 -0.00001
Na2 -0.00228 0.00075 0.00129
Na3 -0.00093 -0.00003 0.00049
Na4 0.00058 0.00162 0.00104
Na5 -0.00146 0.00051 -0.00151
Cu1 -0.00058 -0.00015 -0.00056
Cu2 -0.00018 0.00001 -0.00064
Cu3 -0.00069 0.00026 -0.00008
Cu4 0.02738 0.02254 0.00804
Li1 0.00026 0.00007 -0.00078
Li2 0.00015 0.00036 -0.00130
Li3 -0.00007 -0.00006 -0.00095
Li4 -0.00045 0.00033 -0.00068
Li5 0.00032 0.00025 -0.00074
Li6 -0.00032 -0.00013 -0.00103
Li7 0.00015 -0.00024 -0.00119
Li8 -0.00026 0.00032 -0.00091
Li9 0.00010 -0.00021 -0.00103
Li10 0.00024 0.00016 -0.00045
Li11 -0.00018 0.00012 -0.00012
Li12 0.00019 -0.00035 -0.00014
Li13 -0.00047 0.00004 0.00014
Li14 0.00371 -0.00083 0.00185
Li15 0.00025 -0.00009 -0.00009
Li16 -0.00097 -0.00303 0.00145
Li17 0.00184 0.00278 0.00003
Li18 -0.00350 0.00121 0.00211
Li19 -0.00142 -0.00254 -0.00004
Ag1 0.00001 -0.00018 -0.00060
Ag2 -0.00038 -0.00042 0.00096
K1 -0.00350 0.00089 -0.00242
K2 0.00026 -0.00060 0.00049
Cl1 0.00160 0.00079 -0.00067
Cl2 0.00102 0.00011 0.00051
Cl3 -0.00798 0.00319 -0.00999
Cl4 0.00008 -0.00003 0.00063
Cl5 -0.00694 0.00150 0.00272
Cl6 0.00044 -0.00115 -0.00080
Cl7 0.00186 0.00026 -0.00076
Cl8 -0.00009 -0.00018 -0.00133
Cl9 -0.00601 -0.01559 0.00342
Cl10 -0.00029 0.00035 -0.00019
Cl11 -0.00079 -0.00113 -0.00023
Cl12 -0.00151 0.00021 0.00000
Cl13 0.00013 0.00007 0.00024
Cl14 -0.00258 -0.01220 -0.00502
Cl15 0.00039 0.00051 0.00106
Cl16 0.00056 0.00036 -0.00108
Cl17 0.00075 -0.00057 0.00143
Cl18 0.00030 -0.00017 -0.00048
Cl19 -0.00051 -0.00007 0.00089
Cl20 0.00013 -0.00027 -0.00052
Cl21 0.00031 -0.00023 0.00081
Cl22 0.00005 0.00015 0.00081
Cl23 0.00083 0.00007 0.00146
Cl24 0.00035 0.00074 0.00023
Cl25 -0.00024 0.00006 0.00088
Cl26 -0.00012 -0.00022 0.00112
Cl27 -0.00004 -0.00006 0.00043
Cl28 -0.00010 -0.00020 0.00078
Cl29 0.00042 -0.00057 0.00037
Cl30 -0.00023 0.00024 0.00132
Cl31 -0.00104 0.00071 -0.00111
Cl32 0.00046 -0.00007 0.00048

Cu4 moved by 0.00396 0.01447 0.00000; energy -90911.053236
Na1 -0.00094 0.00044 0.00127
Na2 0.00017 -0.00057 0.00060
Na3 0.00149 0.00008 -0.00187
Na4 -0.00136 0.00127 -0.00107
Na5 -0.00009 0.00008 -0.00014
Cu1 -0.00038 -0.00018 -0.00081
Cu2 -0.00042 -0.00004 -0.00157
Cu3 -0.00039 0.00089 0.00005
Cu4 -0.03028 -0.11299 -0.00830
Li1 -0.00003 -0.00016 -0.00082
Li2 0.00023 0.00031 -0.00122
Li3 0.00011 -0.00009 -0.00093
Li4 -0.00044 0.00039 -0.00083
Li5 -0.00013 0.00016 -0.00102
Li6 -0.00014 0.00011 -0.00096
Li7 -0.00030 -0.00007 -0.00137
Li8 0.00003 0.00021 -0.00080
Li9 0.00025 -0.00002 -0.00050
Li10 -0.00019 -0.00011 -0.00049
Li11 -0.00023 0.00008 -0.00019
Li12 0.00047 -0.00005 -0.00052
Li13 -0.00014 0.00002 0.00022
Li14 -0.00024 -0.00061 0.00007
Li15 0.00029 0.00054 0.00018
Li16 0.00164 0.00017 -0.00004
Li17 -0.00261 0.00113 0.00230
Li18 0.00053 0.00007 0.00037
Li19 0.00204 -0.00007 0.00381
Ag1 0.00144 0.00034 0.00194
Ag2 0.00004 0.00002 0.00111
K1 -0.00017 -0.00096 0.00027
K2 0.00120 0.00264 0.00005
Cl1 -0.00023 0.00008 -0.00019
Cl2 0.00012 -0.00020 -0.00011
Cl3 -0.00014 -0.00354 0.00009
Cl4 -0.00016 -0.00012 0.00063
Cl5 0.00010 -0.00253 -0.00116
Cl6 -0.00009 0.00014 -0.00051
Cl7 -0.00139 0.00028 -0.00101
Cl8 -0.00019 0.00001 0.00015
Cl9 0.01938 0.06378 -0.01358
Cl10 0.00001 -0.00106 -0.00053
Cl11 0.00008 -0.00127 0.00006
Cl12 -0.00002 0.00014 -0.00112
Cl13 -0.00012 -0.00097 0.00042
Cl14 0.00964 0.05371 0.01969
Cl15 0.00039 -0.00026 0.00114
Cl16 -0.00009 -0.00091 -0.00149
Cl17 0.00065 -0.00060 0.00146
Cl18 0.00010 0.00067 0.00000
Cl19 -0.00032 -0.00020 0.00016
Cl20 0.00051 -0.00033 0.00000
Cl21 0.00045 -0.00025 0.00067
Cl22 -0.00023 0.00017 0.00073
Cl23 0.00073 0.00023 0.00160
Cl24 -0.00146 -0.00035 -0.00042
Cl25 -0.00014 -0.00008 0.00073
Cl26 -0.00014 -0.00022 0.00129
Cl27 -0.00004 -0.00020 0.00044
Cl28 0.00044 0.00099 0.00022
Cl29 0.00017 -0.00005 0.00024
Cl30 0.00024 0.00021 0.00058
Cl31 -0.00035 -0.00022 0.00028
Cl32 0.00057 -0.00007 0.00074

Cu4 moved by -0.00396 -0.01447 0.00000; energy -90911.053241
Na1 0.00208 -0.00098 -0.00120
Na2 0.00039 0.00066 0.00075
Na3 -0.00184 0.00065 0.00146
Na4 0.00064 -0.00140 0.00280
Na5 -0.00011 0.00005 0.00002
Cu1 -0.00039 -0.00003 -0.00093
Cu2 -0.00016 -0.00031 0.00002
Cu3 -0.00034 -0.00025 -0.00026
Cu4 0.02823 0.11260 0.01308
Li1 -0.00008 0.00042 -0.00086
Li2 0.00036 0.00039 -0.00110
Li3 0.00006 -0.00007 -0.00080
Li4 -0.00025 0.00024 -0.00052
Li5 0.00010 0.00003 -0.00052
Li6 -0.00028 -0.00034 -0.00089
Li7 -0.00022 -0.00021 -0.00136
Li8 0.00021 0.00017 -0.00108
Li9 -0.00020 0.00018 -0.00129
Li10 0.00025 -0.00015 -0.00091
Li11 0.00013 -0.00022 -0.00001
Li12 0.00022 -0.00005 -0.00019
Li13 -0.00032 -0.00003 -0.00012
Li14 0.00014 0.00055 0.00059
Li15 0.00017 -0.00039 -0.00015
Li16 -0.00138 -0.00062 0.00212
Li17 0.00230 -0.00092 -0.00130
Li18 -0.00027 0.00039 0.00031
Li19 -0.00209 0.00020 -0.00177
Ag1 -0.00127 -0.00006 -0.00244
Ag2 -0.00019 -0.00106 0.00110
K1 -0.00043 0.00084 0.00012
K2 -0.00017 -0.00249 0.00070
Cl1 -0.00009 0.00006 -0.00035
Cl2 0.00029 -0.00045 0.00035
Cl3 -0.00009 0.00355 -0.00114
Cl4 -0.00016 0.00003 0.00060
Cl5 0.00110 0.00207 -0.00060
Cl6 -0.00024 0.00012 -0.00035
Cl7 0.00097 -0.00031 -0.00058
Cl8 -0.00025 -0.00022 0.00005
Cl9 -0.01788 -0.05795 0.01158
Cl10 -0.00013 0.00100 -0.00023
Cl11 -0.00143 -0.00003 -0.00080
Cl12 -0.00047 0.00013 0.00108
Cl13 0.00019 0.00073 0.00021
Cl14 -0.01016 -0.05835 -0.02270
Cl15 0.00065 0.00101 0.00088
Cl16 0.00099 0.00117 -0.00090
Cl17 0.00056 -0.00027 0.00150
Cl18 -0.00019 -0.00059 0.00013
Cl19 -0.00054 -0.00008 0.00135
Cl20 -0.00091 0.00128 -0.00034
Cl21 0.00033 -0.00029 0.00084
Cl22 -0.00029 -0.00005 0.00064
Cl23 0.00071 0.00012 0.00173
Cl24 0.00100 0.00021 -0.00018
Cl25 -0.00004 0.00004 0.00084
Cl26 -0.00005 -0.00015 0.00102
Cl27 -0.00008 0.00004 0.00051
Cl28 -0.00009 -0.00106 -0.00006
Cl29 0.00015 0.00022 0.00001
Cl30 0.00027 0.00004 0.00054
Cl31 0.00000 0.00024 -0.00128
Cl32 0.00055 0.00000 0.00027

Cu4 moved by 0.00303 0.00502 0.01381; energy -90911.053808
Na1 -0.00108 0.00053 0.00113
Na2 0.00140 -0.00082 -0.00144
Na3 -0.00060 0.00019 -0.00047
Na4 -0.00173 -0.00211 -0.00146
Na5 0.00092 -0.00036 0.00208
Cu1 -0.00040 -0.00015 -0.00042
Cu2 0.00018 -0.00084 -0.00053
Cu3 -0.00012 0.00047 -0.00014
Cu4 -0.02091 -0.04849 -0.02236
Li1 -0.00055 0.00013 0.00006
Li2 0.00076 0.00025 -0.00024
Li3 0.00009 -0.00014 -0.00031
Li4 -0.00036 0.00031 -0.00037
Li5 -0.00017 -0.00019 -0.00007
Li6 -0.00017 -0.00001 -0.00024
Li7 -0.00034 -0.00013 -0.00061
Li8 -0.00006 0.00030 -0.00015
Li9 0.00020 0.00039 0.00015
Li10 -0.00019 0.00008 -0.00007
Li11 0.00017 -0.00036 -0.00043
Li12 0.00041 -0.00021 0.00035
Li13 -0.00046 0.00014 0.00014
Li14 -0.00175 0.00010 0.00340
Li15 0.00037 0.00022 -0.00015
Li16 0.00106 -0.00156 -0.00071
Li17 0.00010 0.00180 -0.00018
Li18 -0.00070 0.00081 0.00123
Li19 0.00106 0.00351 0.00069
Ag1 0.00177 0.00073 0.00198
Ag2 -0.00018 0.00007 0.00053
K1 0.00176 -0.00090 -0.00056
K2 0.00105 0.00106 0.00020
Cl1 -0.00075 0.00090 -0.00036
Cl2 -0.00029 -0.00113 -0.00077
Cl3 0.00977 -0.00476 0.01200
Cl4 -0.00021 -0.00002 -0.00003
Cl5 -0.00292 -0.00100 0.00180
Cl6 -0.00001 -0.00053 -0.00045
Cl7 -0.00063 -0.00095 0.00025
Cl8 -0.00011 -0.00016 -0.00070
Cl9 0.00730 0.02467 -0.00485
Cl10 -0.00042 -0.00009 0.00034
Cl11 -0.00097 -0.00064 0.00017
Cl12 -0.00010 -0.00128 -0.00093
Cl13 0.00045 -0.00076 0.00020
Cl14 0.00498 0.02837 0.01095
Cl15 0.00022 0.00010 0.00046
Cl16 0.00074 -0.00032 -0.00043
Cl17 0.00064 -0.00057 0.00113
Cl18 0.00051 0.00025 0.00008
Cl19 -0.00009 -0.00050 -0.00056
Cl20 0.00021 0.00078 0.00086
Cl21 0.00020 -0.00039 0.00016
Cl22 -0.00031 0.00020 0.00048
Cl23 0.00068 0.00014 0.00101
Cl24 -0.00155 0.00005 0.00030
Cl25 -0.00012 -0.00009 0.00004
Cl26 -0.00027 0.00011 0.00033
Cl27 -0.00010 -0.00005 0.00011
Cl28 -0.00012 0.00055 -0.00054
Cl29 0.00014 0.00089 -0.00040
Cl30 0.00041 0.00011 -0.00086
Cl31 0.00033 0.00117 -0.00071
Cl32 0.00079 0.00016 -0.00015

Cu4 moved by -0.00303 -0.00502 -0.01381; energy -90911.053783
Na1 0.00222 -0.00107 -0.00105
Na2 -0.00086 0.00092 0.00282
Na3 0.00027 0.00053 0.00006
Na4 0.00100 0.00203 0.00317
Na5 -0.00114 0.00050 -0.00222
Cu1 -0.00037 -0.00006 -0.00133
Cu2 -0.00077 0.00050 -0.00103
Cu3 -0.00061 0.00017 -0.00007
Cu4 0.01958 0.05131 0.02406
Li1 0.00045 0.00013 -0.00175
Li2 -0.00019 0.00046 -0.00211
Li3 0.00008 -0.00002 -0.00143
Li4 -0.00034 0.00033 -0.00099
Li5 0.00014 0.00039 -0.00148
Li6 -0.00025 -0.00022 -0.00161
Li7 -0.00018 -0.00015 -0.00213
Li8 0.00030 0.00008 -0.00174
Li9 -0.00014 -0.00023 -0.00195
Li10 0.00026 -0.00035 -0.00134
Li11 -0.00027 0.00022 0.00023
Li12 0.00028 0.00012 -0.00107
Li13 -0.00001 -0.00016 -0.00004
Li14 0.00164 -0.00017 -0.00278
Li15 0.00009 -0.00006 0.00018
Li16 -0.00079 0.00113 0.00279
Li17 -0.00042 -0.00162 0.00120
Li18 0.00098 -0.00036 -0.00057
Li19 -0.00112 -0.00342 0.00136
Ag1 -0.00161 -0.00047 -0.00247
Ag2 0.00003 -0.00111 0.00169
K1 -0.00240 0.00079 0.00097
K2 -0.00002 -0.00089 0.00054
Cl1 0.00043 -0.00077 -0.00018
Cl2 0.00070 0.00050 0.00101
Cl3 -0.00898 0.00433 -0.01203
Cl4 -0.00012 -0.00007 0.00127
Cl5 0.00381 0.00056 -0.00357
Cl6 -0.00032 0.00081 -0.00041
Cl7 0.00019 0.00093 -0.00185
Cl8 -0.00033 -0.00005 0.00092
Cl9 -0.00761 -0.02429 0.00339
Cl10 0.00030 0.00002 -0.00111
Cl11 -0.00037 -0.00067 -0.00092
Cl12 -0.00038 0.00156 0.00090
Cl13 -0.00039 0.00051 0.00043
Cl14 -0.00507 -0.03040 -0.01245
Cl15 0.00082 0.00065 0.00156
Cl16 0.00015 0.00058 -0.00198
Cl17 0.00057 -0.00031 0.00183
Cl18 -0.00062 -0.00016 0.00005
Cl19 -0.00077 0.00023 0.00208
Cl20 -0.00061 0.00016 -0.00121
Cl21 0.00058 -0.00015 0.00136
Cl22 -0.00020 -0.00008 0.00090
Cl23 0.00076 0.00021 0.00232
Cl24 0.00108 -0.00019 -0.00092
Cl25 -0.00007 0.00004 0.00154
Cl26 0.00009 -0.00050 0.00199
Cl27 -0.00002 -0.00011 0.00085
Cl28 0.00051 -0.00062 0.00077
Cl29 0.00018 -0.00073 0.00065
Cl30 0.00010 0.00015 0.00199
Cl31 -0.00068 -0.00116 -0.00028
Cl32 0.00031 -0.00024 0.00117

Li1 moved by 0.01500 -0.00001 0.00000; energy -90911.053926
Na1 -0.00062 -0.00127 0.00003
Na2 0.00055 -0.00011 0.00179
Na3 -0.00011 0.00205 0.00146
Na4 -0.00076 -0.00009 0.00077
Na5 -0.00010 0.00027 -0.00014
Cu1 0.00291 -0.00044 0.00025
Cu2 -0.00033 -0.00295 -0.00063
Cu3 -0.00008 -0.00008 0.00018
Cu4 -0.00088 0.00024 0.00034
Li1 -0.02465 0.00097 0.00538
Li2 0.00421 -0.00050 -0.00047
Li3 0.00208 0.00237 -0.00187
Li4 0.00004 0.00033 -0.00069
Li5 -0.00182 -0.00165 -0.00112
Li6 0.00034 0.00181 -0.00074
Li7 0.00000 -0.00055 -0.00126
Li8 -0.00127 -0.00224 -0.00086
Li9 0.00083 0.00224 0.00016
Li10 0.00258 -0.00058 -0.00199
Li11 0.00023 0.00008 -0.00025
Li12 0.00072 -0.00030 -0.00019
Li13 -0.00303 0.00051 -0.00116
Li14 0.00008 -0.00009 0.00007
Li15 0.00169 -0.00023 0.00149
Li16 0.00038 -0.00023 0.00113
Li17 0.00015 -0.00003 0.00033
Li18 0.00010 0.00000 0.00012
Li19 -0.00027 0.00031 0.00100
Ag1 0.00185 0.00196 -0.00103
Ag2 -0.00012 -0.00049 0.00096
K1 0.00114 0.00010 -0.00028
K2 0.00049 0.00011 0.00040
Cl1 -0.00028 0.00009 -0.00023
Cl2 0.00123 -0.00042 0.00017
Cl3 0.00025 -0.00010 -0.00039
Cl4 -0.00022 -0.00051 0.00056
Cl5 0.00034 -0.00013 -0.00065
Cl6 -0.00040 0.00021 0.00067
Cl7 -0.00043 -0.00039 -0.00106
Cl8 -0.00077 0.00098 0.00052
Cl9 0.00041 0.00030 -0.00024
Cl10 -0.00032 0.00002 -0.00037
Cl11 -0.00144 0.00024 0.00026
Cl12 -0.00088 -0.00030 -0.00025
Cl13 0.00006 -0.00059 0.00019
Cl14 0.00051 -0.00025 -0.00006
Cl15 0.00054 -0.00014 0.00079
Cl16 0.00097 0.00000 -0.00199
Cl17 0.00035 0.00048 0.00125
Cl18 -0.00135 0.00100 -0.00315
Cl19 0.00197 -0.00094 0.00092
Cl20 -0.00021 0.00091 -0.00025
Cl21 -0.00168 -0.00046 0.00032
Cl22 -0.00203 -0.00073 0.00040
Cl23 0.00443 -0.00057 -0.00076
Cl24 -0.00095 0.00004 -0.00038
Cl25 0.00368 -0.00018 0.00251
Cl26 -0.00075 0.00099 0.00064
Cl27 -0.00158 -0.00046 0.00072
Cl28 0.00756 -0.00150 -0.00483
Cl29 0.00077 -0.00028 0.00078
Cl30 0.00033 -0.00036 0.00068
Cl31 -0.00035 0.00063 -0.00082
Cl32 0.00384 0.00096 0.00085

Li1 moved by -0.01500 0.00001 0.00000; energy -90911.053927
Na1 0.00176 0.00075 0.00002
Na2 -0.00002 0.00021 -0.00042
Na3 -0.00025 -0.00133 -0.00188
Na4 0.00003 0.00000 0.00095
Na5 -0.00010 -0.00014 0.00001
Cu1 -0.00367 0.00023 -0.00198
Cu2 -0.00026 0.00260 -0.00093
Cu3 -0.00064 0.00072 -0.00039
Cu4 -0.00025 0.00001 0.00138
Li1 0.02472 -0.00088 -0.00691
Li2 -0.00365 0.00123 -0.00187
Li3 -0.00190 -0.00250 0.00012
Li4 -0.00074 0.00031 -0.00067
Li5 0.00181 0.00183 -0.00040
Li6 -0.00076 -0.00205 -0.00112
Li7 -0.00051 0.00027 -0.00147
Li8 0.00150 0.00261 -0.00103
Li9 -0.00077 -0.00210 -0.00196
Li10 -0.00251 0.00031 0.00059
Li11 -0.00033 -0.00021 0.00006
Li12 -0.00002 0.00021 -0.00053
Li13 0.00256 -0.00052 0.00126
Li14 -0.00017 0.00003 0.00055
Li15 -0.00123 0.00039 -0.00144
Li16 -0.00013 -0.00020 0.00096
Li17 -0.00048 0.00021 0.00068
Li18 0.00018 0.00045 0.00055
Li19 0.00022 -0.00021 0.00105
Ag1 -0.00168 -0.00169 0.00052
Ag2 -0.00003 -0.00055 0.00126
K1 -0.00173 -0.00021 0.00069
K2 0.00054 0.00005 0.00034
Cl1 -0.00004 0.00004 -0.00031
Cl2 -0.00082 -0.00022 0.00007
Cl3 -0.00032 0.00009 -0.00054
Cl4 -0.00010 0.00042 0.00067
Cl5 0.00073 -0.00031 -0.00108
Cl6 0.00007 0.00007 -0.00152
Cl7 0.00000 0.00038 -0.00053
Cl8 0.00033 -0.00118 -0.00030
Cl9 -0.00062 0.00009 -0.00077
Cl10 0.00021 -0.00008 -0.00039
Cl11 0.00010 -0.00154 -0.00100
Cl12 0.00039 0.00057 0.00021
Cl13 0.00001 0.00035 0.00045
Cl14 -0.00025 0.00041 -0.00099
Cl15 0.00050 0.00090 0.00124
Cl16 -0.00007 0.00026 -0.00041
Cl17 0.00086 -0.00135 0.00171
Cl18 0.00129 -0.00091 0.00328
Cl19 -0.00286 0.00064 0.00061
Cl20 -0.00019 0.00003 -0.00010
Cl21 0.00246 -0.00007 0.00120
Cl22 0.00151 0.00084 0.00097
Cl23 -0.00253 0.00076 0.00376
Cl24 0.00050 -0.00018 -0.00023
Cl25 -0.00402 0.00017 -0.00118
Cl26 0.00057 -0.00137 0.00167
Cl27 0.00145 0.00030 0.00024
Cl28 -0.00771 0.00167 0.00547
Cl29 -0.00045 0.00045 -0.00053
Cl30 0.00018 0.00061 0.00044
Cl31 -0.00001 -0.00061 -0.00019
Cl32 -0.00273 -0.00098 0.00017

Li1 moved by 0.00396 0.01447 0.00000; energy -90911.053950
Na1 -0.00077 0.00087 -0.00231
Na2 0.00028 0.00007 0.00062
Na3 0.00148 0.00068 0.00293
Na4 -0.00060 0.00006 0.00050
Na5 0.00006 0.00079 -0.00022
Cu1 -0.00041 -0.00090 -0.00101
Cu2 -0.00143 0.00044 0.00023
Cu3 -0.00043 0.00049 -0.00030
Cu4 -0.00059 -0.00015 0.00082
Li1 -0.00585 -0.02097 -0.00200
Li2 0.00031 -0.00039 -0.00159
Li3 0.00338 -0.00074 -0.00283
Li4 -0.00032 0.00089 -0.00053
Li5 -0.00239 0.00143 -0.00402
Li6 0.00119 0.00634 -0.00060
Li7 -0.00033 0.00036 -0.00128
Li8 -0.00236 0.00167 0.00073
Li9 0.00212 0.00030 0.00207
Li10 0.00001 -0.00002 -0.00043
Li11 0.00027 -0.00018 -0.00030
Li12 0.00031 -0.00003 -0.00060
Li13 -0.00049 -0.00092 0.00020
Li14 -0.00007 -0.00003 0.00029
Li15 0.00038 0.00021 0.00010
Li16 0.00021 -0.00022 0.00088
Li17 -0.00023 0.00012 0.00062
Li18 -0.00011 0.00031 0.00050
Li19 0.00019 -0.00001 0.00135
Ag1 0.00292 -0.00024 -0.00224
Ag2 -0.00007 -0.00052 0.00118
K1 -0.00030 -0.00028 0.00039
K2 0.00058 0.00049 0.00038
Cl1 -0.00021 -0.00008 -0.00020
Cl2 0.00046 -0.00044 -0.00088
Cl3 -0.00001 -0.00006 -0.00039
Cl4 -0.00073 -0.00195 0.00067
Cl5 0.00050 -0.00012 -0.00087
Cl6 -0.00013 0.00031 -0.00050
Cl7 -0.00020 0.00005 -0.00099
Cl8 -0.00019 -0.00020 0.00012
Cl9 0.00003 0.00016 -0.00086
Cl10 -0.00008 -0.00007 -0.00035
Cl11 -0.00090 -0.00065 -0.00015
Cl12 -0.00026 0.00023 -0.00009
Cl13 -0.00038 -0.00161 0.00017
Cl14 0.00011 0.00026 0.00033
Cl15 0.00023 -0.00205 0.00080
Cl16 0.00049 0.00023 -0.00126
Cl17 0.00125 -0.00089 0.00167
Cl18 0.00062 0.00221 0.00003
Cl19 -0.00183 -0.00034 0.00139
Cl20 -0.00019 0.00039 0.00002
Cl21 -0.00032 0.00010 0.00066
Cl22 -0.00098 0.00062 0.00052
Cl23 0.00120 0.00287 0.00177
Cl24 -0.00018 -0.00008 -0.00035
Cl25 0.00089 0.00302 0.00102
Cl26 0.00037 -0.00047 0.00106
Cl27 -0.00015 0.00023 0.00054
Cl28 0.00060 0.00325 0.00049
Cl29 -0.00012 0.00032 0.00137
Cl30 -0.00013 -0.00170 0.00052
Cl31 -0.00011 0.00011 -0.00039
Cl32 0.00335 0.00647 0.00062

Li1 moved by -0.00396 -0.01447 0.00000; energy -90911.053949
Na1 0.00195 -0.00140 0.00240
Na2 0.00025 0.00003 0.00074
Na3 -0.00181 0.00002 -0.00332
Na4 -0.00012 -0.00015 0.00123
Na5 -0.00027 -0.00066 0.00008
Cu1 -0.00038 0.00069 -0.00074
Cu2 0.00082 -0.00081 -0.00177
Cu3 -0.00030 0.00015 0.00009
Cu4 -0.00054 0.00040 0.00089
Li1 0.00544 0.02079 0.00028
Li2 0.00031 0.00109 -0.00074
Li3 -0.00318 0.00056 0.00107
Li4 -0.00037 -0.00025 -0.00083
Li5 0.00234 -0.00124 0.00244
Li6 -0.00161 -0.00658 -0.00126
Li7 -0.00020 -0.00063 -0.00146
Li8 0.00264 -0.00129 -0.00264
Li9 -0.00209 -0.00012 -0.00390
Li10 0.00005 -0.00024 -0.00097
Li11 -0.00036 0.00004 0.00011
Li12 0.00039 -0.00007 -0.00013
Li13 0.00002 0.00090 -0.00008
Li14 -0.00003 -0.00003 0.00033
Li15 0.00009 -0.00006 -0.00005
Li16 0.00004 -0.00021 0.00121
Li17 -0.00010 0.00007 0.00039
Li18 0.00039 0.00015 0.00017
Li19 -0.00024 0.00011 0.00070
Ag1 -0.00279 0.00054 0.00175
Ag2 -0.00007 -0.00053 0.00104
K1 -0.00029 0.00016 0.00001
K2 0.00044 -0.00032 0.00038
Cl1 -0.00011 0.00022 -0.00034
Cl2 -0.00006 -0.00021 0.00114
Cl3 -0.00006 0.00005 -0.00054
Cl4 0.00039 0.00187 0.00057
Cl5 0.00057 -0.00032 -0.00086
Cl6 -0.00020 -0.00003 -0.00037
Cl7 -0.00024 -0.00006 -0.00061
Cl8 -0.00025 -0.00002 0.00009
Cl9 -0.00024 0.00023 -0.00015
Cl10 -0.00003 0.00001 -0.00041
Cl11 -0.00044 -0.00064 -0.00059
Cl12 -0.00023 0.00003 0.00005
Cl13 0.00044 0.00138 0.00045
Cl14 0.00016 -0.00011 -0.00139
Cl15 0.00083 0.00280 0.00122
Cl16 0.00040 0.00003 -0.00115
Cl17 -0.00004 0.00001 0.00128
Cl18 -0.00071 -0.00214 0.00012
Cl19 0.00081 -0.00053 0.00015
Cl20 -0.00021 0.00055 -0.00037
Cl21 0.00111 -0.00064 0.00086
Cl22 0.00045 -0.00049 0.00085
Cl23 0.00019 -0.00249 0.00161
Cl24 -0.00027 -0.00007 -0.00026
Cl25 -0.00103 -0.00306 0.00061
Cl26 -0.00055 0.00010 0.00125
Cl27 0.00002 -0.00038 0.00042
Cl28 -0.00015 -0.00337 -0.00038
Cl29 0.00044 -0.00014 -0.00110
Cl30 0.00065 0.00195 0.00062
Cl31 -0.00024 -0.00009 -0.00062
Cl32 -0.00188 -0.00549 0.00037

Li1 moved by 0.00303 0.00502 0.01381; energy -90911.053945
Na1 -0.00006 -0.00199 -0.00041
Na2 0.00053 -0.00013 0.00220
Na3 0.00175 0.00295 0.00195
Na4 -0.00051 -0.00036 0.00160
Na5 0.00001 0.00029 -0.00012
Cu1 -0.00002 -0.00044 -0.00404
Cu2 -0.00101 0.00181 -0.00089
Cu3 -0.00051 0.00032 -0.00021
Cu4 -0.00067 0.00007 0.00169
Li1 0.00118 -0.00976 -0.01997
Li2 0.00168 -0.00062 -0.00460
Li3 0.00074 -0.00146 -0.00262
Li4 -0.00039 0.00065 -0.00098
Li5 -0.00121 -0.00268 -0.00224
Li6 0.00038 0.00210 -0.00085
Li7 -0.00028 0.00010 -0.00183
Li8 -0.00073 0.00205 -0.00114
Li9 0.00180 0.00312 -0.00004
Li10 -0.00064 0.00032 -0.00011
Li11 -0.00006 -0.00016 0.00055
Li12 0.00045 -0.00033 -0.00067
Li13 -0.00193 0.00019 0.00322
Li14 -0.00016 0.00004 0.00057
Li15 0.00174 -0.00028 0.00266
Li16 0.00018 -0.00034 0.00176
Li17 -0.00027 0.00025 0.00134
Li18 -0.00019 0.00042 0.00102
Li19 0.00014 0.00038 0.00209
Ag1 0.00036 -0.00111 -0.00148
Ag2 -0.00033 -0.00044 0.00171
K1 -0.00047 0.00002 0.00093
K2 0.00064 0.00015 0.00077
Cl1 -0.00016 0.00012 -0.00073
Cl2 0.00053 -0.00141 -0.00087
Cl3 -0.00010 -0.00003 -0.00116
Cl4 -0.00046 -0.00071 0.00111
Cl5 0.00063 -0.00026 -0.00158
Cl6 -0.00008 0.00006 -0.00127
Cl7 -0.00032 -0.00056 -0.00176
Cl8 -0.00003 -0.00062 0.00011
Cl9 0.00000 -0.00028 -0.00150
Cl10 -0.00019 0.00004 -0.00102
Cl11 -0.00044 -0.00116 -0.00071
Cl12 -0.00086 -0.00062 -0.00093
Cl13 -0.00002 -0.00071 0.00046
Cl14 0.00034 0.00061 -0.00091
Cl15 0.00040 -0.00043 0.00122
Cl16 0.00073 0.00004 -0.00274
Cl17 0.00074 -0.00025 0.00226
Cl18 -0.00382 0.00202 -0.00198
Cl19 -0.00052 -0.00024 0.00415
Cl20 -0.00008 0.00092 -0.00083
Cl21 0.00065 -0.00046 0.00206
Cl22 -0.00042 -0.00017 0.00161
Cl23 0.00120 0.00125 0.00506
Cl24 -0.00047 0.00034 -0.00064
Cl25 0.00186 0.00081 0.00590
Cl26 -0.00004 -0.00001 0.00263
Cl27 -0.00072 0.00060 0.00050
Cl28 -0.00334 0.00248 0.00605
Cl29 0.00066 0.00100 0.00004
Cl30 0.00026 -0.00062 0.00100
Cl31 -0.00035 0.00093 -0.00118
Cl32 0.00221 0.00224 0.00376

Li1 moved by -0.00303 -0.00502 -0.01381; energy -90911.053965
Na1 0.00121 0.00145 0.00047
Na2 0.00001 0.00023 -0.00082
Na3 -0.00206 -0.00220 -0.00235
Na4 -0.00022 0.00027 0.00012
Na5 -0.00022 -0.00016 0.00000
Cu1 -0.00075 0.00023 0.00227
Cu2 0.00042 -0.00217 -0.00066
Cu3 -0.00021 0.00032 0.00000
Cu4 -0.00047 0.00018 0.00002
Li1 -0.00075 0.00979 0.01881
Li2 -0.00109 0.00133 0.00229
Li3 -0.00058 0.00129 0.00090
Li4 -0.00030 -0.00001 -0.00038
Li5 0.00119 0.00288 0.00072
Li6 -0.00081 -0.00234 -0.00101
Li7 -0.00023 -0.00038 -0.00090
Li8 0.00098 -0.00167 -0.00074
Li9 -0.00177 -0.00300 -0.00175
Li10 0.00069 -0.00058 -0.00128
Li11 -0.00004 0.00003 -0.00074
Li12 0.00024 0.00023 -0.00005
Li13 0.00149 -0.00020 -0.00316
Li14 0.00006 -0.00010 0.00005
Li15 -0.00128 0.00044 -0.00263
Li16 0.00007 -0.00009 0.00033
Li17 -0.00005 -0.00006 -0.00033
Li18 0.00047 0.00003 -0.00035
Li19 -0.00019 -0.00029 -0.00004
Ag1 -0.00019 0.00140 0.00096
Ag2 0.00019 -0.00060 0.00051
K1 -0.00011 -0.00014 -0.00053
K2 0.00039 0.00001 -0.00003
Cl1 -0.00016 0.00001 0.00018
Cl2 -0.00012 0.00078 0.00112
Cl3 0.00003 0.00002 0.00022
Cl4 0.00014 0.00062 0.00012
Cl5 0.00044 -0.00019 -0.00015
Cl6 -0.00025 0.00021 0.00040
Cl7 -0.00012 0.00055 0.00016
Cl8 -0.00041 0.00041 0.00010
Cl9 -0.00021 0.00067 0.00048
Cl10 0.00007 -0.00010 0.00025
Cl11 -0.00090 -0.00014 -0.00003
Cl12 0.00038 0.00089 0.00088
Cl13 0.00008 0.00047 0.00018
Cl14 -0.00007 -0.00045 -0.00014
Cl15 0.00064 0.00119 0.00081
Cl16 0.00016 0.00022 0.00033
Cl17 0.00048 -0.00062 0.00071
Cl18 0.00371 -0.00191 0.00213
Cl19 -0.00037 -0.00008 -0.00263
Cl20 -0.00032 0.00004 0.00048
Cl21 0.00013 -0.00007 -0.00054
Cl22 -0.00010 0.00029 -0.00023
Cl23 0.00033 -0.00092 -0.00178
Cl24 0.00001 -0.00048 0.00003
Cl25 -0.00245 -0.00076 -0.00489
Cl26 -0.00015 -0.00037 -0.00032
Cl27 0.00060 -0.00076 0.00045
Cl28 0.00346 -0.00249 -0.00576
Cl29 -0.00034 -0.00083 0.00021
Cl30 0.00025 0.00087 0.00012
Cl31 0.00000 -0.00092 0.00017
Cl32 -0.00107 -0.00223 -0.00276

Li2 moved by 0.01500 -0.00001 0.00000; energy -90911.053953
Na1 0.00093 -0.00035 0.00010
Na2 0.00040 0.00011 0.00048
Na3 0.00183 0.00012 -0.00094
Na4 -0.00013 0.00005 0.00079
Na5 0.00019 -0.00017 0.00008
Cu1 0.00171 0.00281 -0.00107
Cu2 -0.00028 0.00217 0.00036
Cu3 -0.00041 0.00050 -0.00017
Cu4 -0.00043 0.00002 0.00138
Li1 0.00389 -0.00095 0.00021
Li2 -0.02139 0.00009 -0.00037
Li3 0.00382 -0.00101 0.00023
Li4 -0.00162 -0.00210 -0.00058
Li5 0.00187 0.00280 -0.00168
Li6 0.00023 -0.00026 -0.00091
Li7 0.00020 0.00163 -0.00125
Li8 0.00048 0.00008 -0.00084
Li9 -0.00107 -0.00229 -0.00093
Li10 0.00074 0.00175 0.00037
Li11 0.00124 -0.00032 0.00139
Li12 -0.00107 -0.00156 -0.00061
Li13 0.00228 -0.00049 -0.00103
Li14 -0.00008 0.00010 0.00038
Li15 -0.00276 0.00068 -0.00130
Li16 -0.00030 -0.00037 0.00101
Li17 -0.00035 0.00041 0.00066
Li18 0.00022 0.00019 0.00019
Li19 0.00005 -0.00018 0.00092
Ag1 -0.00140 -0.00093 -0.00061
Ag2 0.00000 -0.00063 0.00087
K1 -0.00209 0.00019 -0.00081
K2 0.00049 0.00015 0.00034
Cl1 -0.00021 0.00061 -0.00062
Cl2 -0.00047 0.00056 0.00045
Cl3 -0.00018 0.00003 -0.00051
Cl4 -0.00050 0.00108 0.00041
Cl5 0.00084 -0.00029 -0.00085
Cl6 -0.00062 -0.00027 -0.00083
Cl7 -0.00034 0.00015 -0.00038
Cl8 -0.00016 -0.00060 0.00007
Cl9 -0.00044 -0.00015 -0.00093
Cl10 0.00048 -0.00021 -0.00126
Cl11 0.00000 -0.00093 -0.00064
Cl12 0.00071 0.00010 -0.00001
Cl13 -0.00055 0.00081 0.00079
Cl14 -0.00003 0.00056 -0.00084
Cl15 0.00056 -0.00016 0.00104
Cl16 0.00016 0.00020 -0.00006
Cl17 0.00074 -0.00099 0.00142
Cl18 -0.00128 -0.00055 0.00045
Cl19 -0.00078 0.00094 0.00044
Cl20 -0.00031 0.00035 -0.00016
Cl21 0.00281 -0.00095 0.00114
Cl22 0.00399 -0.00147 -0.00073
Cl23 -0.00123 -0.00018 0.00119
Cl24 0.00002 -0.00017 -0.00020
Cl25 0.00220 0.00002 0.00078
Cl26 0.00272 0.00103 0.00066
Cl27 0.00259 0.00001 0.00072
Cl28 0.00423 -0.00053 0.00101
Cl29 -0.00134 -0.00014 0.00025
Cl30 0.00032 -0.00017 0.00047
Cl31 0.00046 -0.00036 0.00000
Cl32 -0.00162 -0.00051 0.00006

Li2 moved by -0.01500 0.00001 0.00000; energy -90911.053944
Na1 0.00022 -0.00017 -0.00003
Na2 0.00014 -0.00001 0.00089
Na3 -0.00218 0.00059 0.00052
Na4 -0.00060 -0.00014 0.00093
Na5 -0.00040 0.00030 -0.00021
Cu1 -0.00248 -0.00304 -0.00067
Cu2 -0.00032 -0.00253 -0.00192
Cu3 -0.00032 0.00014 -0.00004
Cu4 -0.00071 0.00023 0.00033
Li1 -0.00397 0.00120 -0.00187
Li2 0.02210 0.00060 -0.00208
Li3 -0.00367 0.00087 -0.00199
Li4 0.00095 0.00275 -0.00078
Li5 -0.00189 -0.00258 0.00013
Li6 -0.00065 0.00003 -0.00095
Li7 -0.00072 -0.00191 -0.00149
Li8 -0.00023 0.00029 -0.00105
Li9 0.00111 0.00243 -0.00086
Li10 -0.00067 -0.00203 -0.00177
Li11 -0.00134 0.00018 -0.00158
Li12 0.00178 0.00146 -0.00010
Li13 -0.00274 0.00047 0.00113
Li14 -0.00002 -0.00017 0.00025
Li15 0.00321 -0.00052 0.00134
Li16 0.00055 -0.00006 0.00108
Li17 0.00003 -0.00023 0.00034
Li18 0.00005 0.00026 0.00048
Li19 -0.00011 0.00028 0.00113
Ag1 0.00155 0.00122 0.00009
Ag2 -0.00014 -0.00042 0.00136
K1 0.00151 -0.00031 0.00121
K2 0.00054 0.00002 0.00040
Cl1 -0.00011 -0.00048 0.00008
Cl2 0.00088 -0.00120 -0.00020
Cl3 0.00011 -0.00005 -0.00043
Cl4 0.00017 -0.00117 0.00082
Cl5 0.00023 -0.00015 -0.00088
Cl6 0.00029 0.00054 -0.00003
Cl7 -0.00009 -0.00016 -0.00122
Cl8 -0.00028 0.00039 0.00014
Cl9 0.00022 0.00054 -0.00008
Cl10 -0.00059 0.00015 0.00049
Cl11 -0.00133 -0.00037 -0.00010
Cl12 -0.00119 0.00018 -0.00004
Cl13 0.00062 -0.00106 -0.00016
Cl14 0.00029 -0.00041 -0.00020
Cl15 0.00049 0.00092 0.00099
Cl16 0.00073 0.00006 -0.00234
Cl17 0.00047 0.00012 0.00154
Cl18 0.00119 0.00063 -0.00032
Cl19 -0.00009 -0.00122 0.00109
Cl20 -0.00009 0.00059 -0.00019
Cl21 -0.00204 0.00038 0.00038
Cl22 -0.00500 0.00176 0.00244
Cl23 0.00267 0.00054 0.00214
Cl24 -0.00047 0.00003 -0.00041
Cl25 -0.00202 -0.00017 0.00055
Cl26 -0.00292 -0.00142 0.00165
Cl27 -0.00285 -0.00014 0.00005
Cl28 -0.00366 0.00042 -0.00060
Cl29 0.00165 0.00031 0.00001
Cl30 0.00019 0.00043 0.00065
Cl31 -0.00081 0.00037 -0.00101
Cl32 0.00273 0.00043 0.00096

Li2 moved by 0.00396 0.01447 0.00000; energy -90911.053951
Na1 0.00052 -0.00010 -0.00014
Na2 0.00034 0.00003 0.00050
Na3 -0.00008 0.00021 -0.00005
Na4 -0.00018 -0.00011 0.00074
Na5 -0.00011 0.00008 -0.00028
Cu1 0.00241 -0.00137 -0.00174
Cu2 0.00195 -0.00009 0.00305
Cu3 -0.00030 0.00078 -0.00010
Cu4 -0.00054 0.00006 0.00090
Li1 0.00014 -0.00066 -0.00122
Li2 -0.00577 -0.02112 -0.00095
Li3 0.00019 -0.00090 -0.00108
Li4 -0.00274 0.00140 0.00102
Li5 0.00303 -0.00039 -0.00268
Li6 -0.00013 0.00030 -0.00078
Li7 0.00102 0.00574 -0.00087
Li8 0.00007 0.00088 -0.00074
Li9 -0.00171 0.00135 0.00049
Li10 0.00158 0.00008 0.00167
Li11 0.00007 0.00006 0.00003
Li12 -0.00148 0.00074 -0.00315
Li13 -0.00019 0.00009 0.00043
Li14 0.00009 0.00053 0.00017
Li15 0.00002 -0.00067 0.00025
Li16 -0.00016 -0.00021 0.00065
Li17 0.00002 0.00003 0.00087
Li18 0.00007 0.00025 0.00031
Li19 -0.00018 0.00010 0.00120
Ag1 -0.00169 0.00133 -0.00283
Ag2 -0.00024 -0.00049 0.00127
K1 -0.00056 -0.00083 -0.00018
K2 0.00055 0.00026 0.00044
Cl1 -0.00007 0.00017 -0.00016
Cl2 0.00019 -0.00043 0.00006
Cl3 -0.00008 -0.00010 -0.00043
Cl4 0.00067 -0.00041 0.00069
Cl5 0.00053 -0.00031 -0.00084
Cl6 -0.00016 0.00018 -0.00059
Cl7 -0.00018 0.00010 -0.00081
Cl8 -0.00045 -0.00177 0.00017
Cl9 -0.00016 0.00022 -0.00068
Cl10 0.00000 -0.00001 -0.00045
Cl11 -0.00064 -0.00077 -0.00096
Cl12 -0.00012 -0.00011 -0.00087
Cl13 -0.00004 -0.00013 0.00030
Cl14 0.00007 0.00018 -0.00052
Cl15 -0.00039 -0.00164 0.00059
Cl16 0.00046 0.00024 -0.00132
Cl17 0.00041 -0.00233 0.00135
Cl18 0.00001 0.00036 -0.00014
Cl19 0.00022 -0.00059 0.00085
Cl20 -0.00022 0.00029 -0.00018
Cl21 0.00002 -0.00010 0.00216
Cl22 0.00088 0.00306 0.00050
Cl23 -0.00019 0.00047 0.00117
Cl24 -0.00036 -0.00028 0.00035
Cl25 0.00063 0.00305 0.00076
Cl26 0.00154 0.00777 -0.00075
Cl27 0.00072 0.00280 0.00052
Cl28 0.00112 0.00328 0.00027
Cl29 0.00012 0.00039 0.00012
Cl30 -0.00029 -0.00134 0.00068
Cl31 -0.00032 0.00008 0.00057
Cl32 0.00001 0.00037 0.00037

Li2 moved by -0.00396 -0.01447 0.00000; energy -90911.053941
Na1 0.00064 -0.00042 0.00021
Na2 0.00019 0.00008 0.00087
Na3 -0.00026 0.00050 -0.00037
Na4 -0.00054 0.00002 0.00098
Na5 -0.00009 0.00005 0.00015
Cu1 -0.00320 0.00120 0.00000
Cu2 -0.00253 -0.00030 -0.00457
Cu3 -0.00043 -0.00014 -0.00010
Cu4 -0.00060 0.00019 0.00081
Li1 -0.00027 0.00093 -0.00046
Li2 0.00625 0.02130 -0.00132
Li3 0.00000 0.00073 -0.00066
Li4 0.00202 -0.00077 -0.00236
Li5 -0.00302 0.00057 0.00112
Li6 -0.00029 -0.00054 -0.00108
Li7 -0.00154 -0.00602 -0.00187
Li8 0.00017 -0.00050 -0.00115
Li9 0.00179 -0.00119 -0.00230
Li10 -0.00153 -0.00033 -0.00309
Li11 -0.00016 -0.00020 -0.00021
Li12 0.00216 -0.00085 0.00240
Li13 -0.00029 -0.00010 -0.00033
Li14 -0.00019 -0.00060 0.00044
Li15 0.00044 0.00083 -0.00019
Li16 0.00042 -0.00023 0.00145
Li17 -0.00035 0.00016 0.00013
Li18 0.00020 0.00021 0.00035
Li19 0.00012 -0.00001 0.00084
Ag1 0.00187 -0.00104 0.00235
Ag2 0.00009 -0.00056 0.00095
K1 -0.00002 0.00072 0.00057
K2 0.00047 -0.00010 0.00031
Cl1 -0.00024 -0.00004 -0.00038
Cl2 0.00022 -0.00022 0.00019
Cl3 0.00000 0.00009 -0.00050
Cl4 -0.00099 0.00033 0.00054
Cl5 0.00054 -0.00013 -0.00089
Cl6 -0.00017 0.00009 -0.00028
Cl7 -0.00025 -0.00011 -0.00078
Cl8 0.00002 0.00156 0.00005
Cl9 -0.00005 0.00018 -0.00032
Cl10 -0.00011 -0.00006 -0.00033
Cl11 -0.00069 -0.00052 0.00021
Cl12 -0.00038 0.00037 0.00083
Cl13 0.00010 -0.00010 0.00033
Cl14 0.00019 -0.00004 -0.00053
Cl15 0.00143 0.00239 0.00143
Cl16 0.00043 0.00002 -0.00109
Cl17 0.00081 0.00145 0.00160
Cl18 -0.00010 -0.00029 0.00028
Cl19 -0.00110 0.00031 0.00069
Cl20 -0.00018 0.00065 -0.00017
Cl21 0.00058 -0.00096 -0.00063
Cl22 -0.00134 -0.00297 0.00084
Cl23 0.00164 -0.00013 0.00217
Cl24 -0.00009 0.00013 -0.00097
Cl25 -0.00084 -0.00309 0.00084
Cl26 -0.00146 -0.00707 0.00298
Cl27 -0.00081 -0.00296 0.00047
Cl28 -0.00078 -0.00336 -0.00012
Cl29 0.00019 -0.00021 0.00013
Cl30 0.00079 0.00160 0.00046
Cl31 -0.00003 -0.00006 -0.00157
Cl32 0.00109 -0.00043 0.00065

Li2 moved by 0.00303 0.00502 0.01381; energy -90911.053934
Na1 0.00069 -0.00046 0.00000
Na2 0.00036 -0.00006 0.00128
Na3 -0.00023 0.00062 0.00050
Na4 -0.00037 -0.00027 0.00162
Na5 0.00010 -0.00025 -0.00023
Cu1 -0.00016 -0.00205 -0.00203
Cu2 0.00027 0.00293 0.00038
Cu3 -0.00061 0.00073 -0.00004
Cu4 -0.00042 0.00000 0.00187
Li1 0.00109 -0.00085 -0.00424
Li2 -0.00341 -0.00708 -0.02140
Li3 0.00184 -0.00100 -0.00419
Li4 -0.00122 0.00214 -0.00071
Li5 0.00025 -0.00153 -0.00250
Li6 -0.00001 0.00017 -0.00134
Li7 0.00009 0.00166 -0.00147
Li8 0.00013 0.00052 -0.00137
Li9 -0.00061 0.00217 -0.00107
Li10 0.00165 0.00261 -0.00008
Li11 0.00128 -0.00030 0.00258
Li12 -0.00072 -0.00263 -0.00152
Li13 -0.00109 0.00054 0.00099
Li14 0.00002 0.00016 0.00037
Li15 -0.00122 0.00029 0.00348
Li16 -0.00008 -0.00055 0.00184
Li17 -0.00011 0.00047 0.00165
Li18 -0.00002 0.00028 0.00065
Li19 -0.00016 0.00031 0.00186
Ag1 -0.00093 -0.00151 -0.00099
Ag2 -0.00033 -0.00040 0.00201
K1 -0.00132 -0.00048 0.00327
K2 0.00052 0.00018 0.00106
Cl1 -0.00022 0.00094 -0.00103
Cl2 0.00041 -0.00088 -0.00001
Cl3 -0.00014 0.00005 -0.00107
Cl4 -0.00016 0.00018 0.00170
Cl5 0.00062 -0.00023 -0.00169
Cl6 -0.00069 -0.00056 -0.00142
Cl7 -0.00011 -0.00010 -0.00156
Cl8 -0.00018 -0.00076 0.00054
Cl9 -0.00036 -0.00027 -0.00164
Cl10 0.00019 -0.00015 -0.00197
Cl11 -0.00032 -0.00154 -0.00135
Cl12 -0.00015 -0.00107 -0.00110
Cl13 0.00013 -0.00054 0.00009
Cl14 0.00001 0.00068 -0.00131
Cl15 0.00054 -0.00031 0.00122
Cl16 0.00067 -0.00002 -0.00218
Cl17 0.00051 -0.00104 0.00186
Cl18 -0.00008 0.00070 -0.00020
Cl19 -0.00054 -0.00008 0.00190
Cl20 -0.00015 0.00041 -0.00088
Cl21 0.00064 -0.00015 0.00406
Cl22 -0.00015 0.00185 0.00441
Cl23 0.00055 -0.00013 0.00279
Cl24 -0.00001 0.00021 -0.00062
Cl25 0.00106 0.00090 0.00366
Cl26 0.00083 0.00259 0.00341
Cl27 0.00017 0.00113 0.00346
Cl28 0.00153 0.00069 0.00434
Cl29 -0.00055 0.00072 -0.00004
Cl30 0.00005 -0.00038 0.00111
Cl31 0.00021 0.00098 -0.00076
Cl32 0.00038 -0.00017 0.00203

Li2 moved by -0.00303 -0.00502 -0.01381; energy -90911.053961
Na1 0.00046 -0.00007 0.00007
Na2 0.00018 0.00016 0.00009
Na3 -0.00010 0.00009 -0.00092
Na4 -0.00035 0.00018 0.00010
Na5 -0.00031 0.00038 0.00010
Cu1 -0.00059 0.00185 0.00029
Cu2 -0.00086 -0.00327 -0.00194
Cu3 -0.00012 -0.00009 -0.00017
Cu4 -0.00072 0.00025 -0.00015
Li1 -0.00121 0.00111 0.00255
Li2 0.00399 0.00778 0.01915
Li3 -0.00167 0.00085 0.00247
Li4 0.00052 -0.00151 -0.00066
Li5 -0.00029 0.00172 0.00097
Li6 -0.00041 -0.00040 -0.00052
Li7 -0.00061 -0.00194 -0.00127
Li8 0.00012 -0.00014 -0.00052
Li9 0.00067 -0.00202 -0.00071
Li10 -0.00161 -0.00290 -0.00132
Li11 -0.00139 0.00017 -0.00278
Li12 0.00142 0.00254 0.00081
Li13 0.00062 -0.00055 -0.00088
Li14 -0.00012 -0.00023 0.00026
Li15 0.00172 -0.00014 -0.00347
Li16 0.00034 0.00012 0.00026
Li17 -0.00021 -0.00028 -0.00064
Li18 0.00030 0.00017 0.00002
Li19 0.00012 -0.00021 0.00019
Ag1 0.00109 0.00180 0.00047
Ag2 0.00018 -0.00065 0.00021
K1 0.00071 0.00035 -0.00283
K2 0.00051 -0.00001 -0.00031
Cl1 -0.00010 -0.00081 0.00049
Cl2 0.00000 0.00023 0.00025
Cl3 0.00006 -0.00006 0.00014
Cl4 -0.00017 -0.00027 -0.00047
Cl5 0.00045 -0.00021 -0.00005
Cl6 0.00037 0.00083 0.00056
Cl7 -0.00032 0.00009 -0.00004
Cl8 -0.00026 0.00055 -0.00034
Cl9 0.00014 0.00066 0.00062
Cl10 -0.00031 0.00008 0.00121
Cl11 -0.00101 0.00024 0.00061
Cl12 -0.00035 0.00135 0.00106
Cl13 -0.00007 0.00030 0.00055
Cl14 0.00025 -0.00053 0.00026
Cl15 0.00051 0.00106 0.00081
Cl16 0.00022 0.00028 -0.00022
Cl17 0.00070 0.00016 0.00110
Cl18 -0.00002 -0.00062 0.00033
Cl19 -0.00033 -0.00020 -0.00037
Cl20 -0.00025 0.00053 0.00054
Cl21 0.00013 -0.00042 -0.00256
Cl22 -0.00046 -0.00171 -0.00298
Cl23 0.00089 0.00048 0.00053
Cl24 -0.00044 -0.00036 0.00001
Cl25 -0.00115 -0.00097 -0.00217
Cl26 -0.00100 -0.00294 -0.00111
Cl27 -0.00060 -0.00122 -0.00296
Cl28 -0.00082 -0.00081 -0.00374
Cl29 0.00088 -0.00056 0.00029
Cl30 0.00046 0.00063 0.00001
Cl31 -0.00057 -0.00096 -0.00025
Cl32 0.00073 0.00009 -0.00100

Li3 moved by 0.01500 -0.00001 0.00000; energy -90911.053870
Na1 0.00056 -0.00022 0.00011
Na2 0.00000 -0.00008 0.00068
Na3 -0.00202 0.00073 -0.00176
Na4 0.00055 -0.00033 0.00182
Na5 -0.00132 -0.00138 0.00000
Cu1 -0.00212 -0.00215 -0.00146
Cu2 0.00127 -0.00049 -0.00107
Cu3 -0.00047 0.00034 -0.00007
Cu4 -0.00041 0.00011 0.00084
Li1 0.00193 0.00297 -0.00159
Li2 0.00406 -0.00058 0.00026
Li3 -0.03221 0.00518 0.00704
Li4 0.00030 0.00228 0.00039
Li5 0.00372 -0.00083 0.00056
Li6 -0.00158 -0.00299 -0.00108
Li7 0.00014 -0.00027 -0.00134
Li8 0.00074 0.00181 -0.00100
Li9 0.00029 -0.00008 -0.00083
Li10 -0.00152 -0.00268 -0.00069
Li11 -0.00318 0.00050 -0.00153
Li12 0.00209 0.00272 -0.00125
Li13 0.00056 0.00185 0.00101
Li14 0.00020 -0.00022 0.00052
Li15 0.00293 -0.00053 -0.00117
Li16 0.00033 0.00004 0.00090
Li17 -0.00024 -0.00021 0.00029
Li18 0.00015 0.00038 0.00042
Li19 0.00003 0.00004 0.00092
Ag1 0.00040 -0.00004 -0.00009
Ag2 -0.00018 -0.00028 0.00123
K1 0.00026 -0.00028 0.00084
K2 0.00068 -0.00006 0.00007
Cl1 0.00036 -0.00034 0.00028
Cl2 0.00021 -0.00070 0.00009
Cl3 -0.00016 0.00047 -0.00070
Cl4 0.00266 -0.00086 0.00038
Cl5 0.00037 -0.00022 -0.00090
Cl6 0.00075 0.00007 -0.00039
Cl7 -0.00001 -0.00009 -0.00097
Cl8 -0.00013 -0.00055 -0.00004
Cl9 -0.00028 0.00028 -0.00021
Cl10 -0.00032 0.00008 0.00095
Cl11 -0.00082 -0.00089 -0.00053
Cl12 -0.00081 0.00106 0.00028
Cl13 0.00092 -0.00018 0.00035
Cl14 0.00007 0.00008 -0.00049
Cl15 -0.00009 0.00166 0.00133
Cl16 -0.00008 -0.00024 -0.00150
Cl17 0.00057 -0.00067 0.00137
Cl18 0.00086 0.00001 0.00037
Cl19 -0.00037 -0.00057 0.00067
Cl20 0.00009 0.00040 -0.00072
Cl21 0.00005 0.00091 0.00044
Cl22 0.00361 0.00037 0.00228
Cl23 0.00341 -0.00081 0.00184
Cl24 -0.00023 0.00006 -0.00017
Cl25 -0.00234 -0.00049 0.00027
Cl26 -0.00201 -0.00071 0.00063
Cl27 0.00636 -0.00109 -0.00251
Cl28 -0.00147 -0.00078 0.00037
Cl29 0.00266 -0.00014 -0.00081
Cl30 -0.00022 0.00129 0.00029
Cl31 -0.00144 -0.00034 -0.00036
Cl32 0.01189 -0.00233 -0.00490

Li3 moved by -0.01500 0.00001 0.00000; energy -90911.053866
Na1 0.00060 -0.00030 -0.00004
Na2 0.00054 0.00018 0.00069
Na3 0.00169 -0.00003 0.00134
Na4 -0.00127 0.00024 -0.00009
Na5 0.00112 0.00150 -0.00012
Cu1 0.00133 0.00195 -0.00030
Cu2 -0.00187 0.00013 -0.00048
Cu3 -0.00025 0.00029 -0.00014
Cu4 -0.00072 0.00014 0.00088
Li1 -0.00205 -0.00274 -0.00008
Li2 -0.00343 0.00127 -0.00257
Li3 0.03266 -0.00541 -0.00909
Li4 -0.00101 -0.00164 -0.00175
Li5 -0.00377 0.00103 -0.00211
Li6 0.00118 0.00276 -0.00078
Li7 -0.00066 0.00000 -0.00140
Li8 -0.00049 -0.00143 -0.00089
Li9 -0.00024 0.00023 -0.00097
Li10 0.00157 0.00240 -0.00070
Li11 0.00307 -0.00064 0.00133
Li12 -0.00139 -0.00279 0.00052
Li13 -0.00102 -0.00188 -0.00091
Li14 -0.00030 0.00016 0.00010
Li15 -0.00246 0.00069 0.00121
Li16 -0.00008 -0.00047 0.00119
Li17 -0.00008 0.00040 0.00071
Li18 0.00012 0.00007 0.00025
Li19 -0.00008 0.00006 0.00113
Ag1 -0.00024 0.00032 -0.00042
Ag2 0.00004 -0.00077 0.00099
K1 -0.00085 0.00016 -0.00044
K2 0.00034 0.00022 0.00067
Cl1 -0.00067 0.00047 -0.00082
Cl2 0.00019 0.00006 0.00015
Cl3 0.00009 -0.00048 -0.00024
Cl4 -0.00298 0.00077 0.00086
Cl5 0.00070 -0.00022 -0.00083
Cl6 -0.00108 0.00021 -0.00047
Cl7 -0.00043 0.00008 -0.00063
Cl8 -0.00030 0.00034 0.00024
Cl9 0.00007 0.00011 -0.00080
Cl10 0.00021 -0.00014 -0.00171
Cl11 -0.00051 -0.00040 -0.00021
Cl12 0.00032 -0.00079 -0.00032
Cl13 -0.00086 -0.00006 0.00028
Cl14 0.00019 0.00008 -0.00056
Cl15 0.00114 -0.00091 0.00069
Cl16 0.00097 0.00050 -0.00090
Cl17 0.00065 -0.00021 0.00159
Cl18 -0.00096 0.00007 -0.00024
Cl19 -0.00051 0.00030 0.00086
Cl20 -0.00049 0.00054 0.00037
Cl21 0.00073 -0.00144 0.00108
Cl22 -0.00399 -0.00028 -0.00070
Cl23 -0.00198 0.00116 0.00150
Cl24 -0.00022 -0.00020 -0.00044
Cl25 0.00217 0.00046 0.00130
Cl26 0.00183 0.00032 0.00167
Cl27 -0.00590 0.00075 0.00305
Cl28 0.00184 0.00069 -0.00019
Cl29 -0.00243 0.00032 0.00095
Cl30 0.00073 -0.00104 0.00084
Cl31 0.00109 0.00035 -0.00064
Cl32 -0.01166 0.00252 0.00652

Li3 moved by 0.00396 0.01447 0.00000; energy -90911.053999
Na1 0.00074 0.00034 0.00007
Na2 0.00008 0.00012 0.00022
Na3 -0.00032 -0.00031 -0.00023
Na4 -0.00030 0.00002 0.00089
Na5 -0.00180 0.00144 -0.00295
Cu1 -0.00261 0.00063 -0.00407
Cu2 -0.00013 -0.00027 -0.00048
Cu3 -0.00030 0.00038 0.00005
Cu4 -0.00055 0.00011 0.00079
Li1 0.00281 -0.00039 -0.00252
Li2 0.00037 -0.00046 -0.00135
Li3 -0.00339 -0.01459 -0.00025
Li4 0.00178 0.00025 0.00245
Li5 0.00007 -0.00055 -0.00096
Li6 -0.00311 0.00094 0.00099
Li7 -0.00022 0.00046 -0.00120
Li8 0.00178 0.00661 -0.00103
Li9 -0.00002 0.00065 -0.00077
Li10 -0.00245 0.00119 0.00112
Li11 -0.00029 -0.00082 -0.00002
Li12 0.00337 -0.00033 -0.00234
Li13 0.00143 -0.00009 0.00251
Li14 -0.00014 0.00000 0.00008
Li15 0.00036 0.00018 0.00023
Li16 0.00037 -0.00033 0.00085
Li17 -0.00036 0.00014 0.00063
Li18 0.00025 0.00080 0.00031
Li19 -0.00003 0.00005 0.00105
Ag1 -0.00018 0.00024 -0.00051
Ag2 0.00017 -0.00060 0.00156
K1 -0.00038 -0.00016 0.00012
K2 0.00039 0.00014 0.00047
Cl1 -0.00039 0.00007 0.00075
Cl2 -0.00027 -0.00184 0.00001
Cl3 0.00000 0.00003 -0.00036
Cl4 -0.00048 -0.00095 0.00006
Cl5 0.00048 -0.00037 -0.00085
Cl6 0.00001 0.00001 -0.00140
Cl7 -0.00021 0.00002 -0.00080
Cl8 -0.00063 -0.00188 0.00014
Cl9 -0.00011 0.00026 -0.00051
Cl10 -0.00002 0.00008 -0.00040
Cl11 -0.00069 -0.00063 -0.00047
Cl12 -0.00024 0.00007 -0.00004
Cl13 0.00016 -0.00013 -0.00081
Cl14 0.00008 0.00000 -0.00052
Cl15 0.00048 0.00031 0.00095
Cl16 0.00047 0.00020 -0.00130
Cl17 -0.00010 -0.00174 0.00098
Cl18 0.00009 0.00007 0.00104
Cl19 -0.00071 -0.00187 0.00073
Cl20 -0.00022 0.00041 -0.00022
Cl21 0.00129 -0.00052 0.00115
Cl22 0.00047 0.00325 0.00067
Cl23 0.00103 -0.00031 0.00247
Cl24 -0.00023 -0.00019 -0.00007
Cl25 -0.00085 0.00030 0.00064
Cl26 -0.00101 0.00021 0.00091
Cl27 0.00045 0.00299 0.00052
Cl28 0.00023 0.00036 0.00005
Cl29 0.00111 0.00304 0.00041
Cl30 0.00105 -0.00030 0.00072
Cl31 -0.00022 0.00022 -0.00045
Cl32 0.00156 0.00307 0.00026

Li3 moved by -0.00396 -0.01447 0.00000; energy -90911.054001
Na1 0.00042 -0.00087 0.00001
Na2 0.00046 -0.00002 0.00115
Na3 -0.00001 0.00103 -0.00021
Na4 -0.00042 -0.00011 0.00084
Na5 0.00157 -0.00131 0.00278
Cu1 0.00187 -0.00083 0.00237
Cu2 -0.00045 -0.00010 -0.00108
Cu3 -0.00043 0.00026 -0.00025
Cu4 -0.00059 0.00014 0.00092
Li1 -0.00295 0.00068 0.00086
Li2 0.00020 0.00117 -0.00098
Li3 0.00355 0.01443 -0.00144
Li4 -0.00245 0.00037 -0.00377
Li5 -0.00007 0.00073 -0.00057
Li6 0.00265 -0.00118 -0.00283
Li7 -0.00029 -0.00074 -0.00153
Li8 -0.00153 -0.00623 -0.00086
Li9 0.00007 -0.00048 -0.00103
Li10 0.00255 -0.00145 -0.00255
Li11 0.00019 0.00068 -0.00015
Li12 -0.00264 0.00022 0.00160
Li13 -0.00190 0.00010 -0.00244
Li14 0.00005 -0.00007 0.00054
Li15 0.00009 -0.00001 -0.00019
Li16 -0.00011 -0.00011 0.00124
Li17 0.00004 0.00005 0.00038
Li18 0.00003 -0.00035 0.00035
Li19 -0.00003 0.00005 0.00099
Ag1 0.00033 0.00005 0.00000
Ag2 -0.00032 -0.00044 0.00066
K1 -0.00021 0.00004 0.00028
K2 0.00063 0.00002 0.00028
Cl1 0.00007 0.00007 -0.00128
Cl2 0.00068 0.00119 0.00024
Cl3 -0.00007 -0.00003 -0.00058
Cl4 0.00029 0.00138 0.00119
Cl5 0.00059 -0.00008 -0.00088
Cl6 -0.00034 0.00025 0.00055
Cl7 -0.00023 -0.00003 -0.00080
Cl8 0.00017 0.00168 0.00009
Cl9 -0.00010 0.00013 -0.00050
Cl10 -0.00010 -0.00015 -0.00037
Cl11 -0.00064 -0.00067 -0.00027
Cl12 -0.00025 0.00019 0.00000
Cl13 -0.00010 -0.00010 0.00143
Cl14 0.00019 0.00015 -0.00053
Cl15 0.00057 0.00046 0.00107
Cl16 0.00043 0.00005 -0.00111
Cl17 0.00131 0.00086 0.00196
Cl18 -0.00019 0.00000 -0.00091
Cl19 -0.00015 0.00159 0.00078
Cl20 -0.00018 0.00054 -0.00013
Cl21 -0.00052 -0.00003 0.00036
Cl22 -0.00102 -0.00313 0.00066
Cl23 0.00025 0.00012 0.00084
Cl24 -0.00023 0.00004 -0.00054
Cl25 0.00068 -0.00035 0.00094
Cl26 0.00082 -0.00057 0.00140
Cl27 -0.00065 -0.00312 0.00048
Cl28 0.00014 -0.00046 0.00013
Cl29 -0.00078 -0.00288 -0.00013
Cl30 -0.00054 0.00056 0.00041
Cl31 -0.00013 -0.00020 -0.00056
Cl32 -0.00033 -0.00317 0.00068

Li3 moved by 0.00303 0.00502 0.01381; energy -90911.053930
Na1 0.00058 -0.00015 0.00031
Na2 0.00018 -0.00021 0.00153
Na3 -0.00147 0.00040 0.00226
Na4 0.00061 -0.00046 0.00289
Na5 -0.00078 -0.00241 -0.00109
Cu1 -0.00201 -0.00351 -0.00249
Cu2 -0.00068 0.00014 -0.00037
Cu3 -0.00067 0.00053 0.00038
Cu4 -0.00047 0.00003 0.00141
Li1 0.00026 -0.00135 -0.00248
Li2 0.00176 -0.00051 -0.00446
Li3 0.00264 -0.00598 -0.02384
Li4 0.00139 0.00318 0.00039
Li5 0.00123 -0.00067 -0.00399
Li6 -0.00135 0.00182 -0.00076
Li7 -0.00022 0.00006 -0.00179
Li8 0.00077 0.00269 -0.00116
Li9 0.00010 0.00045 -0.00139
Li10 -0.00091 0.00207 -0.00075
Li11 -0.00181 0.00025 0.00333
Li12 0.00066 -0.00161 -0.00203
Li13 0.00142 0.00275 0.00084
Li14 0.00005 -0.00028 0.00011
Li15 -0.00054 0.00057 0.00086
Li16 0.00008 -0.00037 0.00179
Li17 -0.00042 0.00035 0.00121
Li18 0.00022 0.00041 0.00043
Li19 -0.00016 0.00019 0.00139
Ag1 0.00016 -0.00003 -0.00015
Ag2 0.00004 -0.00028 0.00246
K1 0.00028 -0.00048 0.00177
K2 0.00041 0.00018 0.00116
Cl1 0.00028 0.00100 -0.00063
Cl2 0.00014 -0.00098 0.00047
Cl3 -0.00023 0.00075 -0.00116
Cl4 0.00002 -0.00035 0.00351
Cl5 0.00058 -0.00022 -0.00148
Cl6 -0.00004 -0.00106 -0.00159
Cl7 -0.00015 -0.00006 -0.00175
Cl8 -0.00041 -0.00075 0.00063
Cl9 -0.00003 0.00023 -0.00118
Cl10 0.00016 -0.00014 -0.00123
Cl11 -0.00086 -0.00111 -0.00110
Cl12 -0.00009 -0.00039 -0.00006
Cl13 0.00019 -0.00109 -0.00100
Cl14 0.00007 0.00012 -0.00112
Cl15 0.00069 -0.00017 0.00088
Cl16 0.00001 -0.00062 -0.00212
Cl17 0.00046 -0.00084 0.00154
Cl18 0.00066 0.00102 -0.00029
Cl19 -0.00069 -0.00076 0.00124
Cl20 -0.00004 0.00033 -0.00162
Cl21 0.00037 0.00026 0.00203
Cl22 0.00185 0.00173 0.00609
Cl23 0.00118 -0.00019 0.00483
Cl24 -0.00017 0.00016 -0.00080
Cl25 -0.00021 -0.00023 0.00200
Cl26 -0.00053 -0.00025 0.00237
Cl27 -0.00115 0.00133 0.00469
Cl28 -0.00008 0.00063 -0.00004
Cl29 -0.00044 0.00101 0.00165
Cl30 0.00033 0.00026 0.00156
Cl31 -0.00061 0.00065 -0.00057
Cl32 -0.00267 0.00198 0.00647

Li3 moved by -0.00303 -0.00502 -0.01381; energy -90911.053955
Na1 0.00058 -0.00037 -0.00025
Na2 0.00036 0.00031 -0.00016
Na3 0.00111 0.00031 -0.00266
Na4 -0.00134 0.00038 -0.00118
Na5 0.00058 0.00254 0.00098
Cu1 0.00123 0.00330 0.00073
Cu2 0.00009 -0.00050 -0.00119
Cu3 -0.00005 0.00011 -0.00059
Cu4 -0.00067 0.00022 0.00031
Li1 -0.00035 0.00162 0.00080
Li2 -0.00116 0.00122 0.00211
Li3 -0.00261 0.00586 0.02197
Li4 -0.00207 -0.00251 -0.00175
Li5 -0.00126 0.00087 0.00247
Li6 0.00092 -0.00206 -0.00111
Li7 -0.00030 -0.00033 -0.00095
Li8 -0.00052 -0.00231 -0.00073
Li9 -0.00004 -0.00029 -0.00040
Li10 0.00098 -0.00234 -0.00064
Li11 0.00174 -0.00039 -0.00356
Li12 0.00002 0.00151 0.00133
Li13 -0.00190 -0.00279 -0.00074
Li14 -0.00015 0.00022 0.00052
Li15 0.00099 -0.00041 -0.00082
Li16 0.00018 -0.00006 0.00030
Li17 0.00010 -0.00016 -0.00020
Li18 0.00005 0.00004 0.00025
Li19 0.00011 -0.00009 0.00067
Ag1 0.00000 0.00031 -0.00037
Ag2 -0.00018 -0.00077 -0.00024
K1 -0.00087 0.00036 -0.00136
K2 0.00061 -0.00001 -0.00042
Cl1 -0.00060 -0.00087 0.00009
Cl2 0.00027 0.00034 -0.00023
Cl3 0.00015 -0.00077 0.00023
Cl4 -0.00033 0.00032 -0.00226
Cl5 0.00049 -0.00023 -0.00025
Cl6 -0.00030 0.00135 0.00073
Cl7 -0.00029 0.00005 0.00015
Cl8 -0.00003 0.00054 -0.00042
Cl9 -0.00018 0.00016 0.00017
Cl10 -0.00028 0.00007 0.00045
Cl11 -0.00048 -0.00019 0.00036
Cl12 -0.00040 0.00066 0.00001
Cl13 -0.00013 0.00084 0.00164
Cl14 0.00020 0.00003 0.00007
Cl15 0.00036 0.00093 0.00114
Cl16 0.00089 0.00088 -0.00028
Cl17 0.00076 -0.00004 0.00143
Cl18 -0.00075 -0.00094 0.00042
Cl19 -0.00019 0.00048 0.00029
Cl20 -0.00036 0.00061 0.00127
Cl21 0.00041 -0.00079 -0.00051
Cl22 -0.00199 -0.00168 -0.00417
Cl23 0.00025 0.00048 -0.00151
Cl24 -0.00028 -0.00030 0.00020
Cl25 0.00003 0.00019 -0.00043
Cl26 0.00035 -0.00013 -0.00006
Cl27 0.00114 -0.00151 -0.00379
Cl28 0.00044 -0.00072 0.00022
Cl29 0.00052 -0.00081 -0.00178
Cl30 0.00018 -0.00001 -0.00044
Cl31 0.00027 -0.00064 -0.00044
Cl32 0.00368 -0.00204 -0.00544

Li4 moved by 0.01500 -0.00001 0.00000; energy -90911.053963
Na1 -0.00067 -0.00235 -0.00007
Na2 0.00025 0.00021 0.00087
Na3 0.00134 0.00242 -0.00080
Na4 -0.00018 -0.00024 0.00071
Na5 0.00089 -0.00011 0.00091
Cu1 0.00008 0.00159 -0.00076
Cu2 0.00290 -0.00120 0.00080
Cu3 -0.00035 0.00155 0.00120
Cu4 -0.00047 0.00000 0.00087
Li1 0.00034 0.00005 -0.00094
Li2 -0.00100 -0.00177 -0.00105
Li3 0.00075 0.00193 0.00013
Li4 -0.01941 -0.00604 -0.00335
Li5 0.00244 -0.00046 -0.00169
Li6 0.00385 -0.00107 0.00018
Li7 0.00144 0.00211 -0.00221
Li8 -0.00130 -0.00132 -0.00143
Li9 0.00031 -0.00011 -0.00080
Li10 0.00005 -0.00001 -0.00071
Li11 -0.00021 0.00017 -0.00001
Li12 -0.00248 0.00059 -0.00145
Li13 -0.00022 -0.00005 -0.00014
Li14 0.00013 0.00017 0.00020
Li15 0.00026 -0.00018 -0.00016
Li16 -0.00011 -0.00012 0.00105
Li17 0.00021 -0.00015 0.00133
Li18 -0.00028 0.00013 0.00023
Li19 0.00027 0.00011 0.00106
Ag1 0.00048 0.00005 -0.00035
Ag2 -0.00225 -0.00015 -0.00042
K1 -0.00110 -0.00066 0.00033
K2 0.00211 -0.00013 -0.00013
Cl1 0.00025 -0.00007 -0.00089
Cl2 0.00007 0.00021 -0.00012
Cl3 -0.00024 -0.00001 -0.00048
Cl4 0.00507 -0.00088 0.00473
Cl5 0.00050 -0.00012 -0.00082
Cl6 0.00009 0.00009 -0.00058
Cl7 0.00000 -0.00052 -0.00043
Cl8 0.00047 -0.00040 0.00062
Cl9 -0.00086 0.00012 -0.00054
Cl10 -0.00029 -0.00021 -0.00058
Cl11 -0.00053 -0.00075 -0.00348
Cl12 -0.00033 0.00014 -0.00001
Cl13 0.00412 -0.00064 0.00042
Cl14 -0.00014 0.00062 -0.00045
Cl15 -0.00139 -0.00020 0.00059
Cl16 0.00018 0.00025 -0.00074
Cl17 0.00512 0.00501 0.00138
Cl18 0.00006 -0.00066 -0.00021
Cl19 -0.00099 0.00098 0.00078
Cl20 0.00071 0.00069 -0.00033
Cl21 0.00056 -0.00096 0.00071
Cl22 0.00220 0.00143 0.00068
Cl23 0.00085 -0.00012 0.00175
Cl24 -0.00019 -0.00026 -0.00057
Cl25 -0.00057 0.00081 0.00111
Cl26 -0.00072 0.00072 0.00252
Cl27 0.00080 -0.00019 0.00042
Cl28 -0.00016 0.00105 -0.00010
Cl29 -0.00022 -0.00022 -0.00012
Cl30 -0.00094 -0.00021 0.00070
Cl31 -0.00029 0.00003 0.00049
Cl32 -0.00130 -0.00071 0.00012

Li4 moved by -0.01500 0.00001 0.00000; energy -90911.053972
Na1 0.00185 0.00183 0.00013
Na2 0.00029 -0.00011 0.00049
Na3 -0.00168 -0.00173 0.00039
Na4 -0.00054 0.00015 0.00101
Na5 -0.00110 0.00024 -0.00103
Cu1 -0.00084 -0.00178 -0.00098
Cu2 -0.00346 0.00082 -0.00233
Cu3 -0.00039 -0.00091 -0.00143
Cu4 -0.00066 0.00025 0.00085
Li1 -0.00045 0.00021 -0.00073
Li2 0.00157 0.00246 -0.00127
Li3 -0.00056 -0.00209 -0.00187
Li4 0.01902 0.00639 0.00206
Li5 -0.00245 0.00065 0.00015
Li6 -0.00430 0.00085 -0.00206
Li7 -0.00196 -0.00236 -0.00053
Li8 0.00156 0.00169 -0.00045
Li9 -0.00026 0.00026 -0.00099
Li10 0.00002 -0.00025 -0.00068
Li11 0.00011 -0.00031 -0.00019
Li12 0.00316 -0.00068 0.00073
Li13 -0.00025 0.00003 0.00025
Li14 -0.00023 -0.00023 0.00042
Li15 0.00021 0.00033 0.00020
Li16 0.00036 -0.00031 0.00104
Li17 -0.00053 0.00033 -0.00032
Li18 0.00055 0.00032 0.00044
Li19 -0.00032 -0.00001 0.00099
Ag1 -0.00032 0.00024 -0.00017
Ag2 0.00212 -0.00090 0.00264
K1 0.00050 0.00054 0.00007
K2 -0.00109 0.00029 0.00088
Cl1 -0.00057 0.00020 0.00035
Cl2 0.00034 -0.00085 0.00036
Cl3 0.00016 0.00000 -0.00045
Cl4 -0.00552 0.00085 -0.00377
Cl5 0.00057 -0.00033 -0.00091
Cl6 -0.00042 0.00019 -0.00028
Cl7 -0.00043 0.00051 -0.00117
Cl8 -0.00091 0.00018 -0.00041
Cl9 0.00065 0.00027 -0.00048
Cl10 0.00018 0.00014 -0.00019
Cl11 -0.00076 -0.00055 0.00274
Cl12 -0.00015 0.00013 -0.00004
Cl13 -0.00450 0.00051 0.00053
Cl14 0.00041 -0.00047 -0.00060
Cl15 0.00243 0.00094 0.00144
Cl16 0.00072 0.00001 -0.00166
Cl17 -0.00393 -0.00579 0.00159
Cl18 -0.00017 0.00073 0.00035
Cl19 0.00011 -0.00127 0.00075
Cl20 -0.00112 0.00025 -0.00002
Cl21 0.00024 0.00041 0.00080
Cl22 -0.00269 -0.00126 0.00069
Cl23 0.00059 0.00048 0.00158
Cl24 -0.00026 0.00011 -0.00003
Cl25 0.00039 -0.00085 0.00047
Cl26 0.00075 -0.00115 -0.00033
Cl27 -0.00092 0.00004 0.00052
Cl28 0.00053 -0.00112 0.00027
Cl29 0.00054 0.00039 0.00037
Cl30 0.00145 0.00046 0.00043
Cl31 -0.00007 -0.00002 -0.00149
Cl32 0.00241 0.00065 0.00091

Li4 moved by 0.00396 0.01447 0.00000; energy -90911.053795
Na1 -0.00157 0.00140 0.00179
Na2 0.00021 0.00050 0.00067
Na3 0.00185 0.00024 -0.00165
Na4 -0.00049 -0.00001 0.00100
Na5 -0.00012 0.00017 -0.00010
Cu1 0.00155 0.00667 -0.00071
Cu2 -0.00024 -0.00107 -0.00110
Cu3 0.00117 -0.00012 0.00363
Cu4 -0.00055 0.00017 0.00082
Li1 0.00005 0.00068 -0.00073
Li2 -0.00237 0.00152 0.00065
Li3 0.00214 -0.00012 0.00216
Li4 -0.01164 -0.04092 -0.00084
Li5 0.00016 0.00009 -0.00047
Li6 -0.00013 -0.00093 -0.00099
Li7 0.00265 -0.00031 -0.00336
Li8 -0.00139 0.00151 -0.00366
Li9 -0.00012 0.00018 -0.00105
Li10 0.00015 0.00046 -0.00055
Li11 0.00018 -0.00016 0.00039
Li12 0.00024 -0.00083 -0.00031
Li13 -0.00023 0.00000 0.00020
Li14 0.00015 -0.00008 0.00018
Li15 0.00002 0.00013 0.00029
Li16 0.00022 -0.00022 0.00130
Li17 -0.00006 0.00005 0.00069
Li18 -0.00008 0.00031 0.00005
Li19 0.00007 0.00002 0.00096
Ag1 0.00015 0.00067 -0.00040
Ag2 -0.00036 -0.00100 0.00109
K1 -0.00141 0.00104 -0.00194
K2 0.00072 0.00001 0.00049
Cl1 -0.00014 0.00010 -0.00034
Cl2 0.00022 -0.00033 0.00015
Cl3 -0.00005 -0.00009 -0.00048
Cl4 0.00058 0.00274 0.00065
Cl5 0.00057 -0.00027 -0.00062
Cl6 -0.00017 0.00006 -0.00056
Cl7 -0.00032 0.00004 -0.00033
Cl8 -0.00040 -0.00018 0.00106
Cl9 -0.00024 0.00033 -0.00045
Cl10 -0.00009 0.00002 -0.00072
Cl11 -0.00018 0.00132 -0.00058
Cl12 -0.00028 0.00000 -0.00009
Cl13 0.00107 0.00318 0.00014
Cl14 0.00004 -0.00004 -0.00057
Cl15 -0.00034 0.00085 0.00104
Cl16 0.00047 0.00021 -0.00128
Cl17 0.00566 0.01544 0.00129
Cl18 -0.00087 -0.00229 0.00041
Cl19 0.00040 -0.00061 0.00094
Cl20 0.00012 0.00055 -0.00092
Cl21 0.00029 -0.00266 0.00064
Cl22 0.00204 0.01077 0.00002
Cl23 0.00023 -0.00108 0.00143
Cl24 -0.00081 -0.00078 -0.00078
Cl25 -0.00005 -0.00010 0.00070
Cl26 0.00046 0.00232 0.00121
Cl27 0.00014 -0.00016 -0.00075
Cl28 0.00087 -0.00034 0.00024
Cl29 0.00016 0.00022 -0.00010
Cl30 0.00026 0.00031 0.00061
Cl31 -0.00017 0.00012 -0.00059
Cl32 -0.00046 0.00038 0.00012

Li4 moved by -0.00396 -0.01447 0.00000; energy -90911.053789
Na1 0.00270 -0.00192 -0.00170
Na2 0.00032 -0.00039 0.00071
Na3 -0.00222 0.00049 0.00125
Na4 -0.00024 -0.00008 0.00072
Na5 -0.00009 -0.00004 -0.00003
Cu1 -0.00233 -0.00688 -0.00103
Cu2 -0.00038 0.00071 -0.00046
Cu3 -0.00188 0.00074 -0.00381
Cu4 -0.00059 0.00008 0.00089
Li1 -0.00017 -0.00041 -0.00095
Li2 0.00299 -0.00081 -0.00300
Li3 -0.00199 -0.00003 -0.00393
Li4 0.01056 0.04150 -0.00064
Li5 -0.00020 0.00011 -0.00106
Li6 -0.00027 0.00069 -0.00087
Li7 -0.00314 0.00002 0.00060
Li8 0.00162 -0.00113 0.00174
Li9 0.00018 -0.00003 -0.00075
Li10 -0.00009 -0.00073 -0.00085
Li11 -0.00028 0.00003 -0.00059
Li12 0.00045 0.00073 -0.00039
Li13 -0.00024 -0.00001 -0.00010
Li14 -0.00025 0.00002 0.00045
Li15 0.00045 0.00003 -0.00025
Li16 0.00003 -0.00021 0.00080
Li17 -0.00026 0.00014 0.00032
Li18 0.00036 0.00014 0.00062
Li19 -0.00012 0.00008 0.00109
Ag1 0.00001 -0.00039 -0.00011
Ag2 0.00021 -0.00005 0.00112
K1 0.00083 -0.00116 0.00236
K2 0.00031 0.00015 0.00025
Cl1 -0.00017 0.00003 -0.00021
Cl2 0.00019 -0.00031 0.00009
Cl3 -0.00002 0.00008 -0.00046
Cl4 -0.00083 -0.00285 0.00071
Cl5 0.00049 -0.00018 -0.00112
Cl6 -0.00016 0.00021 -0.00030
Cl7 -0.00011 -0.00006 -0.00127
Cl8 -0.00004 -0.00002 -0.00085
Cl9 0.00002 0.00006 -0.00056
Cl10 -0.00003 -0.00008 -0.00004
Cl11 -0.00115 -0.00261 -0.00015
Cl12 -0.00021 0.00027 0.00005
Cl13 -0.00094 -0.00344 0.00045
Cl14 0.00023 0.00019 -0.00048
Cl15 0.00138 -0.00008 0.00098
Cl16 0.00042 0.00005 -0.00112
Cl17 -0.00387 -0.01477 0.00171
Cl18 0.00077 0.00236 -0.00028
Cl19 -0.00126 0.00034 0.00059
Cl20 -0.00051 0.00041 0.00056
Cl21 0.00049 0.00212 0.00088
Cl22 -0.00286 -0.01209 0.00133
Cl23 0.00122 0.00143 0.00191
Cl24 0.00036 0.00064 0.00016
Cl25 -0.00013 0.00005 0.00088
Cl26 -0.00066 -0.00269 0.00112
Cl27 -0.00026 0.00000 0.00171
Cl28 -0.00051 0.00025 -0.00006
Cl29 0.00016 -0.00006 0.00036
Cl30 0.00024 -0.00005 0.00052
Cl31 -0.00018 -0.00011 -0.00042
Cl32 0.00158 -0.00046 0.00091

Li4 moved by 0.00303 0.00502 0.01381; energy -90911.053927
Na1 -0.00042 0.00205 0.00026
Na2 0.00030 0.00030 0.00101
Na3 -0.00004 -0.00091 -0.00130
Na4 -0.00056 0.00016 0.00162
Na5 0.00099 -0.00014 0.00196
Cu1 0.00047 0.00255 -0.00096
Cu2 0.00075 -0.00105 -0.00398
Cu3 0.00021 0.00221 0.00088
Cu4 -0.00055 -0.00002 0.00121
Li1 0.00002 0.00046 -0.00116
Li2 -0.00068 0.00212 -0.00114
Li3 0.00185 0.00281 0.00017
Li4 -0.00850 -0.01424 -0.01887
Li5 -0.00068 0.00052 -0.00001
Li6 0.00173 -0.00085 -0.00419
Li7 0.00034 -0.00139 -0.00320
Li8 -0.00107 -0.00242 -0.00228
Li9 0.00017 -0.00020 -0.00103
Li10 0.00015 0.00003 -0.00051
Li11 0.00007 0.00026 0.00108
Li12 -0.00144 0.00020 0.00272
Li13 -0.00034 0.00002 0.00050
Li14 -0.00009 -0.00014 0.00102
Li15 -0.00001 0.00026 0.00082
Li16 0.00005 -0.00005 0.00175
Li17 0.00030 -0.00027 0.00209
Li18 -0.00001 -0.00011 0.00115
Li19 -0.00001 -0.00007 0.00179
Ag1 0.00030 0.00048 -0.00082
Ag2 -0.00087 -0.00084 0.00377
K1 -0.00056 -0.00136 -0.00035
K2 0.00038 0.00044 0.00100
Cl1 -0.00001 0.00001 -0.00173
Cl2 0.00007 0.00055 -0.00072
Cl3 -0.00012 0.00008 -0.00118
Cl4 0.00461 -0.00038 0.01018
Cl5 0.00065 0.00007 -0.00145
Cl6 -0.00020 0.00018 -0.00146
Cl7 -0.00005 0.00073 -0.00138
Cl8 0.00036 0.00081 -0.00010
Cl9 -0.00040 0.00083 -0.00086
Cl10 -0.00021 -0.00049 -0.00146
Cl11 -0.00308 -0.00019 -0.00304
Cl12 -0.00024 0.00021 -0.00061
Cl13 -0.00058 0.00147 0.00375
Cl14 0.00017 -0.00036 -0.00066
Cl15 0.00041 0.00049 0.00230
Cl16 0.00060 0.00014 -0.00209
Cl17 0.00307 0.00616 0.00451
Cl18 -0.00051 -0.00093 0.00063
Cl19 -0.00052 0.00021 0.00190
Cl20 -0.00003 -0.00033 -0.00127
Cl21 0.00020 -0.00118 0.00117
Cl22 0.00105 0.00402 0.00300
Cl23 0.00073 -0.00030 0.00196
Cl24 -0.00026 -0.00035 -0.00034
Cl25 0.00004 -0.00048 0.00065
Cl26 0.00241 0.00000 0.00286
Cl27 0.00014 -0.00126 -0.00052
Cl28 0.00024 -0.00017 0.00104
Cl29 -0.00025 -0.00054 -0.00075
Cl30 -0.00029 0.00074 0.00048
Cl31 -0.00009 -0.00010 -0.00134
Cl32 -0.00018 -0.00042 0.00150

Li4 moved by -0.00303 -0.00502 -0.01381; energy -90911.053941
Na1 0.00157 -0.00257 -0.00020
Na2 0.00023 -0.00020 0.00035
Na3 -0.00029 0.00163 0.00087
Na4 -0.00016 -0.00025 0.00010
Na5 -0.00120 0.00027 -0.00209
Cu1 -0.00124 -0.00274 -0.00078
Cu2 -0.00134 0.00068 0.00240
Cu3 -0.00094 -0.00155 -0.00111
Cu4 -0.00059 0.00027 0.00051
Li1 -0.00013 -0.00020 -0.00052
Li2 0.00127 -0.00141 -0.00118
Li3 -0.00170 -0.00300 -0.00191
Li4 0.00843 0.01456 0.01831
Li5 0.00065 -0.00033 -0.00152
Li6 -0.00215 0.00062 0.00235
Li7 -0.00087 0.00110 0.00048
Li8 0.00133 0.00281 0.00040
Li9 -0.00012 0.00036 -0.00076
Li10 -0.00008 -0.00030 -0.00088
Li11 -0.00017 -0.00039 -0.00127
Li12 0.00216 -0.00030 -0.00347
Li13 -0.00013 -0.00004 -0.00040
Li14 -0.00001 0.00008 -0.00039
Li15 0.00048 -0.00010 -0.00078
Li16 0.00020 -0.00038 0.00034
Li17 -0.00062 0.00045 -0.00107
Li18 0.00029 0.00056 -0.00049
Li19 -0.00004 0.00017 0.00026
Ag1 -0.00014 -0.00019 0.00030
Ag2 0.00070 -0.00020 -0.00154
K1 -0.00003 0.00124 0.00074
K2 0.00065 -0.00027 -0.00026
Cl1 -0.00030 0.00012 0.00119
Cl2 0.00034 -0.00119 0.00097
Cl3 0.00005 -0.00009 0.00024
Cl4 -0.00545 0.00049 -0.00973
Cl5 0.00042 -0.00052 -0.00028
Cl6 -0.00013 0.00010 0.00059
Cl7 -0.00038 -0.00074 -0.00021
Cl8 -0.00080 -0.00103 0.00031
Cl9 0.00018 -0.00043 -0.00015
Cl10 0.00009 0.00043 0.00069
Cl11 0.00173 -0.00109 0.00231
Cl12 -0.00025 0.00006 0.00056
Cl13 0.00050 -0.00168 -0.00303
Cl14 0.00010 0.00051 -0.00039
Cl15 0.00063 0.00026 -0.00027
Cl16 0.00029 0.00012 -0.00032
Cl17 -0.00180 -0.00686 -0.00160
Cl18 0.00040 0.00101 -0.00049
Cl19 -0.00035 -0.00050 -0.00038
Cl20 -0.00037 0.00127 0.00092
Cl21 0.00060 0.00063 0.00034
Cl22 -0.00159 -0.00401 -0.00160
Cl23 0.00070 0.00065 0.00136
Cl24 -0.00019 0.00020 -0.00026
Cl25 -0.00022 0.00043 0.00092
Cl26 -0.00256 -0.00039 -0.00059
Cl27 -0.00027 0.00112 0.00147
Cl28 0.00013 0.00009 -0.00085
Cl29 0.00057 0.00071 0.00100
Cl30 0.00080 -0.00049 0.00065
Cl31 -0.00026 0.00011 0.00032
Cl32 0.00129 0.00035 -0.00049

Li5 moved by 0.01500 -0.00001 0.00000; energy -90911.053954
Na1 0.00055 -0.00023 -0.00009
Na2 0.00043 0.00013 0.00063
Na3 0.00043 0.00017 0.00120
Na4 -0.00261 0.00047 -0.00024
Na5 0.00183 0.00270 -0.00121
Cu1 0.00000 -0.00018 -0.00070
Cu2 -0.00249 0.00024 -0.00322
Cu3 -0.00019 0.00014 -0.00042
Cu4 -0.00090 0.00010 0.00077
Li1 -0.00187 -0.00182 -0.00104
Li2 0.00218 0.00296 -0.00223
Li3 0.00384 -0.00104 0.00002
Li4 0.00210 -0.00016 -0.00176
Li5 -0.02094 0.00041 -0.00360
Li6 0.00062 0.00234 0.00044
Li7 -0.00164 -0.00251 -0.00138
Li8 0.00037 0.00002 -0.00092
Li9 0.00072 0.00167 -0.00089
Li10 0.00038 -0.00028 -0.00068
Li11 0.00266 -0.00062 -0.00122
Li12 0.00381 -0.00100 0.00078
Li13 -0.00173 -0.00241 0.00007
Li14 -0.00132 -0.00148 -0.00008
Li15 0.00107 0.00194 0.00114
Li16 0.00153 -0.00046 0.00224
Li17 -0.00009 0.00011 0.00031
Li18 0.00037 -0.00001 0.00047
Li19 -0.00003 0.00016 0.00104
Ag1 0.00013 0.00026 -0.00018
Ag2 0.00005 -0.00070 0.00095
K1 -0.00006 0.00002 0.00013
K2 0.00032 0.00030 0.00058
Cl1 -0.00145 -0.00022 -0.00015
Cl2 0.00035 -0.00068 0.00000
Cl3 0.00047 -0.00034 -0.00001
Cl4 -0.00234 -0.00053 0.00030
Cl5 0.00043 0.00046 -0.00121
Cl6 -0.00076 0.00112 0.00000
Cl7 -0.00031 -0.00002 -0.00083
Cl8 -0.00054 0.00101 -0.00005
Cl9 0.00018 0.00011 -0.00055
Cl10 -0.00069 -0.00053 -0.00057
Cl11 -0.00089 -0.00048 0.00033
Cl12 -0.00022 -0.00033 0.00009
Cl13 -0.00046 -0.00053 -0.00006
Cl14 0.00040 0.00006 -0.00077
Cl15 0.00172 0.00041 0.00100
Cl16 0.00130 0.00007 -0.00124
Cl17 0.00006 0.00049 0.00195
Cl18 -0.00033 0.00051 -0.00018
Cl19 -0.00026 -0.00058 0.00077
Cl20 -0.00041 0.00060 0.00068
Cl21 0.00034 -0.00051 0.00066
Cl22 -0.00187 -0.00043 0.00085
Cl23 0.00029 0.00137 0.00148
Cl24 -0.00043 -0.00007 -0.00036
Cl25 0.00287 -0.00034 0.00089
Cl26 0.00471 -0.00086 0.00104
Cl27 -0.00229 -0.00052 0.00003
Cl28 0.00117 -0.00052 0.00062
Cl29 -0.00091 0.00152 0.00233
Cl30 0.00318 -0.00128 0.00055
Cl31 0.00149 0.00027 -0.00189
Cl32 0.00561 -0.00043 0.00338

Li5 moved by -0.01500 0.00001 0.00000; energy -90911.053954
Na1 0.00060 -0.00030 0.00016
Na2 0.00010 -0.00003 0.00073
Na3 -0.00077 0.00055 -0.00162
Na4 0.00187 -0.00056 0.00197
Na5 -0.00203 -0.00253 0.00107
Cu1 -0.00077 -0.00003 -0.00104
Cu2 0.00191 -0.00060 0.00167
Cu3 -0.00054 0.00050 0.00021
Cu4 -0.00023 0.00015 0.00094
Li1 0.00175 0.00209 -0.00065
Li2 -0.00159 -0.00228 -0.00009
Li3 -0.00364 0.00086 -0.00174
Li4 -0.00280 0.00080 0.00041
Li5 0.02111 -0.00027 0.00162
Li6 -0.00105 -0.00257 -0.00229
Li7 0.00114 0.00224 -0.00136
Li8 -0.00013 0.00037 -0.00097
Li9 -0.00067 -0.00152 -0.00091
Li10 -0.00031 0.00001 -0.00072
Li11 -0.00275 0.00048 0.00101
Li12 -0.00313 0.00092 -0.00152
Li13 0.00125 0.00238 0.00004
Li14 0.00123 0.00141 0.00072
Li15 -0.00060 -0.00180 -0.00110
Li16 -0.00127 0.00003 -0.00014
Li17 -0.00023 0.00007 0.00071
Li18 -0.00009 0.00046 0.00020
Li19 -0.00002 -0.00006 0.00101
Ag1 0.00003 0.00002 -0.00034
Ag2 -0.00020 -0.00035 0.00127
K1 -0.00053 -0.00014 0.00028
K2 0.00071 -0.00014 0.00017
Cl1 0.00113 0.00035 -0.00038
Cl2 0.00006 0.00004 0.00024
Cl3 -0.00054 0.00032 -0.00092
Cl4 0.00201 0.00044 0.00093
Cl5 0.00063 -0.00091 -0.00053
Cl6 0.00042 -0.00084 -0.00085
Cl7 -0.00012 0.00000 -0.00077
Cl8 0.00009 -0.00122 0.00026
Cl9 -0.00040 0.00028 -0.00046
Cl10 0.00057 0.00046 -0.00019
Cl11 -0.00045 -0.00082 -0.00107
Cl12 -0.00028 0.00060 -0.00014
Cl13 0.00052 0.00029 0.00070
Cl14 -0.00013 0.00009 -0.00028
Cl15 -0.00067 0.00034 0.00102
Cl16 -0.00040 0.00019 -0.00117
Cl17 0.00115 -0.00137 0.00100
Cl18 0.00024 -0.00043 0.00031
Cl19 -0.00060 0.00030 0.00077
Cl20 0.00001 0.00035 -0.00102
Cl21 0.00043 -0.00003 0.00086
Cl22 0.00136 0.00055 0.00052
Cl23 0.00116 -0.00101 0.00184
Cl24 -0.00002 -0.00007 -0.00025
Cl25 -0.00305 0.00029 0.00068
Cl26 -0.00544 0.00065 0.00161
Cl27 0.00217 0.00038 0.00093
Cl28 -0.00081 0.00045 -0.00044
Cl29 0.00143 -0.00140 -0.00218
Cl30 -0.00266 0.00154 0.00058
Cl31 -0.00194 -0.00023 0.00078
Cl32 -0.00428 0.00029 -0.00203

Li5 moved by 0.00396 0.01447 0.00000; energy -90911.053982
Na1 0.00057 -0.00025 0.00005
Na2 0.00040 0.00002 0.00055
Na3 -0.00013 0.00041 -0.00021
Na4 -0.00049 -0.00081 0.00084
Na5 0.00297 0.00014 -0.00195
Cu1 -0.00057 -0.00010 -0.00113
Cu2 -0.00052 -0.00100 -0.00074
Cu3 -0.00048 0.00034 0.00005
Cu4 -0.00080 0.00023 0.00052
Li1 -0.00220 0.00141 -0.00407
Li2 0.00337 -0.00014 -0.00328
Li3 0.00017 -0.00072 -0.00110
Li4 -0.00023 0.00032 -0.00046
Li5 -0.00521 -0.01662 -0.00037
Li6 0.00205 -0.00024 0.00209
Li7 -0.00305 0.00099 0.00066
Li8 0.00001 0.00077 -0.00080
Li9 0.00190 0.00679 -0.00094
Li10 -0.00001 0.00053 -0.00056
Li11 0.00001 0.00002 0.00021
Li12 0.00029 -0.00081 -0.00047
Li13 -0.00281 0.00127 0.00195
Li14 -0.00189 0.00110 -0.00269
Li15 0.00244 0.00008 0.00309
Li16 0.00013 -0.00011 0.00097
Li17 -0.00019 0.00011 0.00052
Li18 -0.00004 0.00032 0.00011
Li19 0.00015 0.00065 0.00103
Ag1 0.00024 0.00076 -0.00028
Ag2 -0.00029 -0.00048 0.00131
K1 -0.00021 -0.00005 0.00007
K2 0.00066 0.00003 0.00068
Cl1 -0.00011 0.00027 -0.00023
Cl2 0.00009 -0.00197 0.00007
Cl3 -0.00023 -0.00012 0.00059
Cl4 -0.00098 0.00028 0.00039
Cl5 0.00059 -0.00017 -0.00079
Cl6 -0.00013 0.00005 -0.00046
Cl7 -0.00025 -0.00021 -0.00079
Cl8 0.00079 -0.00057 0.00030
Cl9 -0.00009 0.00009 -0.00042
Cl10 -0.00003 0.00012 -0.00050
Cl11 -0.00057 -0.00049 -0.00044
Cl12 -0.00076 -0.00186 0.00003
Cl13 0.00000 -0.00001 0.00020
Cl14 0.00018 0.00008 -0.00041
Cl15 0.00075 0.00051 -0.00024
Cl16 0.00067 -0.00005 -0.00242
Cl17 0.00064 -0.00044 0.00142
Cl18 -0.00005 0.00008 0.00016
Cl19 -0.00089 -0.00191 0.00082
Cl20 -0.00014 0.00062 -0.00025
Cl21 0.00022 -0.00148 0.00078
Cl22 -0.00023 0.00026 0.00071
Cl23 0.00161 -0.00023 0.00193
Cl24 -0.00020 -0.00018 -0.00036
Cl25 0.00025 0.00120 0.00089
Cl26 0.00041 0.00262 0.00116
Cl27 -0.00101 0.00030 0.00032
Cl28 -0.00001 0.00020 0.00127
Cl29 0.00082 0.00303 0.00016
Cl30 0.00032 -0.00110 0.00042
Cl31 0.00061 0.00280 -0.00045
Cl32 0.00146 0.00335 0.00046

Li5 moved by -0.00396 -0.01447 0.00000; energy -90911.053978
Na1 0.00059 -0.00028 0.00003
Na2 0.00013 0.00008 0.00082
Na3 -0.00021 0.00030 -0.00022
Na4 -0.00024 0.00072 0.00090
Na5 -0.00314 -0.00002 0.00180
Cu1 -0.00020 -0.00010 -0.00060
Cu2 -0.00008 0.00064 -0.00084
Cu3 -0.00025 0.00030 -0.00025
Cu4 -0.00033 0.00002 0.00119
Li1 0.00212 -0.00115 0.00243
Li2 -0.00281 0.00086 0.00097
Li3 -0.00001 0.00057 -0.00063
Li4 -0.00045 0.00031 -0.00091
Li5 0.00526 0.01704 -0.00107
Li6 -0.00245 -0.00002 -0.00391
Li7 0.00250 -0.00127 -0.00337
Li8 0.00024 -0.00039 -0.00109
Li9 -0.00184 -0.00663 -0.00086
Li10 0.00007 -0.00079 -0.00084
Li11 -0.00013 -0.00015 -0.00040
Li12 0.00043 0.00070 -0.00025
Li13 0.00238 -0.00129 -0.00188
Li14 0.00176 -0.00116 0.00327
Li15 -0.00199 0.00010 -0.00309
Li16 0.00014 -0.00032 0.00113
Li17 -0.00014 0.00007 0.00048
Li18 0.00032 0.00013 0.00055
Li19 -0.00020 -0.00056 0.00101
Ag1 -0.00008 -0.00047 -0.00022
Ag2 0.00015 -0.00057 0.00090
K1 -0.00038 -0.00007 0.00034
K2 0.00037 0.00013 0.00006
Cl1 -0.00021 -0.00013 -0.00031
Cl2 0.00031 0.00133 0.00018
Cl3 0.00016 0.00012 -0.00151
Cl4 0.00064 -0.00036 0.00084
Cl5 0.00048 -0.00027 -0.00095
Cl6 -0.00020 0.00022 -0.00040
Cl7 -0.00018 0.00020 -0.00081
Cl8 -0.00122 0.00036 -0.00009
Cl9 -0.00013 0.00030 -0.00059
Cl10 -0.00009 -0.00019 -0.00027
Cl11 -0.00076 -0.00081 -0.00030
Cl12 0.00028 0.00212 -0.00005
Cl13 0.00006 -0.00023 0.00043
Cl14 0.00008 0.00007 -0.00064
Cl15 0.00031 0.00026 0.00225
Cl16 0.00022 0.00030 0.00002
Cl17 0.00057 -0.00043 0.00153
Cl18 -0.00005 -0.00001 -0.00002
Cl19 0.00001 0.00163 0.00069
Cl20 -0.00026 0.00032 -0.00011
Cl21 0.00057 0.00094 0.00072
Cl22 -0.00028 -0.00015 0.00067
Cl23 -0.00017 0.00058 0.00140
Cl24 -0.00025 0.00004 -0.00025
Cl25 -0.00064 -0.00199 0.00066
Cl26 -0.00053 -0.00301 0.00112
Cl27 0.00090 -0.00047 0.00064
Cl28 0.00037 -0.00030 -0.00111
Cl29 -0.00050 -0.00286 0.00010
Cl30 0.00033 0.00189 0.00070
Cl31 -0.00095 -0.00279 -0.00054
Cl32 -0.00041 -0.00341 0.00048

Li5 moved by 0.00303 0.00502 0.01381; energy -90911.053948
Na1 0.00046 -0.00018 0.00043
Na2 0.00026 -0.00002 0.00144
Na3 0.00042 0.00015 0.00194
Na4 -0.00173 -0.00002 0.00402
Na5 0.00012 -0.00114 -0.00166
Cu1 -0.00043 -0.00054 -0.00114
Cu2 -0.00127 -0.00022 0.00141
Cu3 -0.00065 0.00058 0.00057
Cu4 -0.00071 -0.00007 0.00153
Li1 -0.00134 -0.00263 -0.00231
Li2 0.00075 -0.00111 -0.00300
Li3 0.00176 -0.00093 -0.00417
Li4 -0.00088 0.00078 0.00003
Li5 -0.00667 -0.00464 -0.01980
Li6 0.00181 0.00276 0.00031
Li7 -0.00138 0.00166 -0.00134
Li8 0.00016 0.00053 -0.00138
Li9 0.00077 0.00266 -0.00107
Li10 0.00011 0.00023 -0.00119
Li11 -0.00085 0.00042 0.00077
Li12 0.00192 -0.00089 -0.00352
Li13 -0.00127 0.00210 0.00019
Li14 -0.00108 -0.00250 -0.00105
Li15 0.00214 0.00274 0.00107
Li16 0.00174 -0.00046 0.00365
Li17 -0.00029 0.00019 0.00091
Li18 0.00025 -0.00004 0.00014
Li19 0.00007 0.00031 0.00118
Ag1 0.00018 0.00041 0.00009
Ag2 -0.00036 -0.00041 0.00212
K1 -0.00032 -0.00025 0.00101
K2 0.00061 0.00036 0.00167
Cl1 -0.00084 0.00073 -0.00047
Cl2 0.00015 -0.00094 0.00058
Cl3 0.00023 0.00083 -0.00087
Cl4 -0.00059 -0.00041 0.00166
Cl5 0.00054 0.00077 -0.00169
Cl6 -0.00008 -0.00039 -0.00057
Cl7 -0.00015 0.00002 -0.00141
Cl8 -0.00015 0.00011 0.00123
Cl9 -0.00001 0.00028 -0.00135
Cl10 -0.00069 -0.00093 -0.00115
Cl11 -0.00053 -0.00071 -0.00110
Cl12 -0.00031 -0.00069 0.00042
Cl13 -0.00048 -0.00062 -0.00072
Cl14 0.00014 0.00018 -0.00166
Cl15 0.00065 -0.00095 -0.00001
Cl16 0.00068 -0.00105 -0.00239
Cl17 0.00076 -0.00083 0.00127
Cl18 -0.00019 0.00065 -0.00055
Cl19 -0.00055 -0.00086 0.00128
Cl20 -0.00002 0.00028 -0.00115
Cl21 0.00032 -0.00065 0.00137
Cl22 -0.00078 0.00076 0.00057
Cl23 0.00077 0.00053 0.00284
Cl24 -0.00020 -0.00019 -0.00110
Cl25 0.00059 0.00053 0.00396
Cl26 -0.00097 0.00108 0.00414
Cl27 -0.00032 -0.00023 0.00171
Cl28 0.00084 0.00124 -0.00010
Cl29 0.00286 0.00030 0.00169
Cl30 0.00071 -0.00043 0.00357
Cl31 -0.00142 0.00150 -0.00004
Cl32 0.00471 0.00029 0.00716

Li5 moved by -0.00303 -0.00502 -0.01381; energy -90911.053969
Na1 0.00070 -0.00034 -0.00037
Na2 0.00028 0.00012 -0.00007
Na3 -0.00075 0.00056 -0.00236
Na4 0.00103 -0.00007 -0.00234
Na5 -0.00035 0.00127 0.00154
Cu1 -0.00034 0.00033 -0.00060
Cu2 0.00066 -0.00014 -0.00297
Cu3 -0.00008 0.00006 -0.00078
Cu4 -0.00042 0.00033 0.00019
Li1 0.00122 0.00289 0.00062
Li2 -0.00015 0.00183 0.00066
Li3 -0.00158 0.00077 0.00242
Li4 0.00020 -0.00014 -0.00139
Li5 0.00643 0.00497 0.01811
Li6 -0.00220 -0.00297 -0.00217
Li7 0.00085 -0.00194 -0.00141
Li8 0.00009 -0.00015 -0.00052
Li9 -0.00072 -0.00251 -0.00072
Li10 -0.00004 -0.00050 -0.00021
Li11 0.00074 -0.00056 -0.00096
Li12 -0.00122 0.00079 0.00282
Li13 0.00081 -0.00212 -0.00008
Li14 0.00099 0.00245 0.00169
Li15 -0.00170 -0.00261 -0.00103
Li16 -0.00149 0.00003 -0.00156
Li17 -0.00004 -0.00001 0.00010
Li18 0.00002 0.00049 0.00053
Li19 -0.00012 -0.00022 0.00087
Ag1 -0.00002 -0.00012 -0.00061
Ag2 0.00022 -0.00064 0.00010
K1 -0.00027 0.00013 -0.00061
K2 0.00041 -0.00020 -0.00093
Cl1 0.00054 -0.00060 -0.00007
Cl2 0.00026 0.00029 -0.00034
Cl3 -0.00030 -0.00084 -0.00007
Cl4 0.00026 0.00032 -0.00042
Cl5 0.00053 -0.00122 -0.00003
Cl6 -0.00025 0.00066 -0.00030
Cl7 -0.00028 -0.00003 -0.00018
Cl8 -0.00029 -0.00033 -0.00103
Cl9 -0.00020 0.00011 0.00033
Cl10 0.00058 0.00086 0.00038
Cl11 -0.00080 -0.00059 0.00036
Cl12 -0.00018 0.00096 -0.00047
Cl13 0.00054 0.00038 0.00136
Cl14 0.00012 -0.00003 0.00062
Cl15 0.00040 0.00170 0.00204
Cl16 0.00021 0.00132 -0.00001
Cl17 0.00045 -0.00004 0.00170
Cl18 0.00009 -0.00057 0.00068
Cl19 -0.00031 0.00058 0.00026
Cl20 -0.00038 0.00067 0.00080
Cl21 0.00046 0.00012 0.00015
Cl22 0.00026 -0.00065 0.00081
Cl23 0.00067 -0.00017 0.00050
Cl24 -0.00025 0.00005 0.00049
Cl25 -0.00079 -0.00067 -0.00240
Cl26 0.00070 -0.00144 -0.00179
Cl27 0.00019 0.00008 -0.00076
Cl28 -0.00047 -0.00132 0.00028
Cl29 -0.00251 -0.00016 -0.00149
Cl30 -0.00019 0.00073 -0.00243
Cl31 0.00088 -0.00143 -0.00129
Cl32 -0.00314 -0.00050 -0.00562

Li6 moved by 0.01500 -0.00001 0.00000; energy -90911.053913
Na1 0.00123 0.00128 0.00102
Na2 0.00022 0.00000 0.00052
Na3 -0.00147 -0.00057 -0.00046
Na4 -0.00052 0.00023 0.00100
Na5 -0.00265 0.00051 -0.00155
Cu1 -0.00025 -0.00050 -0.00093
Cu2 0.00197 0.00205 -0.00113
Cu3 0.00107 -0.00012 -0.00064
Cu4 -0.00046 0.00017 0.00087
Li1 0.00049 0.00143 -0.00078
Li2 0.00074 0.00032 -0.00104
Li3 -0.00130 -0.00270 -0.00085
Li4 0.00375 -0.00073 0.00093
Li5 0.00083 0.00219 0.00046
Li6 -0.02619 0.00143 0.00637
Li7 0.00321 -0.00120 -0.00033
Li8 0.00167 0.00293 -0.00152
Li9 -0.00132 -0.00130 -0.00119
Li10 0.00026 -0.00032 -0.00058
Li11 -0.00006 -0.00029 -0.00025
Li12 0.00314 -0.00075 -0.00163
Li13 -0.00019 0.00013 0.00015
Li14 0.00127 -0.00032 0.00168
Li15 0.00027 0.00004 -0.00009
Li16 0.00039 -0.00034 0.00082
Li17 0.00001 0.00008 0.00044
Li18 0.00042 0.00038 0.00025
Li19 -0.00049 -0.00009 0.00100
Ag1 -0.00112 -0.00185 -0.00032
Ag2 0.00119 -0.00083 0.00258
K1 0.00011 -0.00023 0.00019
K2 -0.00087 0.00022 -0.00077
Cl1 -0.00042 0.00016 0.00075
Cl2 0.00075 -0.00077 0.00054
Cl3 0.00038 -0.00007 -0.00101
Cl4 0.00278 0.00000 0.00021
Cl5 0.00031 -0.00022 -0.00086
Cl6 -0.00031 0.00015 -0.00038
Cl7 -0.00022 0.00055 -0.00107
Cl8 -0.00178 -0.00052 0.00028
Cl9 0.00012 0.00012 -0.00032
Cl10 -0.00023 0.00007 -0.00018
Cl11 -0.00234 -0.00104 0.00050
Cl12 -0.00043 0.00083 -0.00040
Cl13 0.00192 0.00036 -0.00188
Cl14 0.00043 -0.00008 -0.00058
Cl15 0.01080 -0.00140 -0.00411
Cl16 0.00083 0.00000 -0.00139
Cl17 -0.00156 -0.00077 0.00081
Cl18 0.00008 -0.00010 0.00002
Cl19 0.00226 -0.00180 0.00055
Cl20 -0.00071 0.00002 -0.00035
Cl21 -0.00010 0.00065 0.00067
Cl22 -0.00070 0.00143 0.00051
Cl23 0.00076 -0.00028 0.00147
Cl24 -0.00070 0.00065 0.00046
Cl25 -0.00002 -0.00041 0.00080
Cl26 -0.00230 -0.00054 0.00036
Cl27 -0.00059 0.00083 0.00074
Cl28 0.00004 -0.00041 -0.00004
Cl29 0.00093 0.00011 0.00007
Cl30 0.00195 0.00046 -0.00043
Cl31 -0.00071 -0.00035 -0.00084
Cl32 0.00340 0.00118 0.00085

Li6 moved by -0.01500 0.00001 0.00000; energy -90911.053918
Na1 -0.00008 -0.00180 -0.00095
Na2 0.00032 0.00010 0.00084
Na3 0.00113 0.00129 0.00002
Na4 -0.00020 -0.00032 0.00073
Na5 0.00243 -0.00038 0.00142
Cu1 -0.00053 0.00029 -0.00082
Cu2 -0.00257 -0.00243 -0.00042
Cu3 -0.00180 0.00076 0.00044
Cu4 -0.00067 0.00008 0.00085
Li1 -0.00060 -0.00116 -0.00089
Li2 -0.00014 0.00039 -0.00129
Li3 0.00145 0.00253 -0.00088
Li4 -0.00440 0.00135 -0.00226
Li5 -0.00084 -0.00201 -0.00200
Li6 0.02612 -0.00180 -0.00852
Li7 -0.00375 0.00094 -0.00242
Li8 -0.00142 -0.00252 -0.00037
Li9 0.00138 0.00146 -0.00059
Li10 -0.00020 0.00006 -0.00082
Li11 -0.00004 0.00015 0.00005
Li12 -0.00243 0.00066 0.00091
Li13 -0.00027 -0.00014 -0.00005
Li14 -0.00137 0.00026 -0.00105
Li15 0.00020 0.00012 0.00013
Li16 -0.00014 -0.00009 0.00127
Li17 -0.00033 0.00011 0.00057
Li18 -0.00015 0.00007 0.00041
Li19 0.00044 0.00018 0.00104
Ag1 0.00130 0.00214 -0.00020
Ag2 -0.00134 -0.00022 -0.00036
K1 -0.00070 0.00011 0.00022
K2 0.00189 -0.00006 0.00151
Cl1 0.00011 -0.00002 -0.00129
Cl2 -0.00034 0.00012 -0.00030
Cl3 -0.00046 0.00006 0.00007
Cl4 -0.00263 -0.00018 0.00074
Cl5 0.00076 -0.00023 -0.00087
Cl6 -0.00002 0.00013 -0.00049
Cl7 -0.00021 -0.00057 -0.00052
Cl8 0.00134 0.00031 -0.00007
Cl9 -0.00033 0.00028 -0.00069
Cl10 0.00011 -0.00013 -0.00058
Cl11 0.00101 -0.00025 -0.00124
Cl12 -0.00006 -0.00056 0.00035
Cl13 -0.00176 -0.00062 0.00262
Cl14 -0.00016 0.00024 -0.00046
Cl15 -0.01063 0.00233 0.00671
Cl16 0.00007 0.00026 -0.00102
Cl17 0.00276 -0.00011 0.00214
Cl18 -0.00017 0.00017 0.00011
Cl19 -0.00312 0.00153 0.00098
Cl20 0.00032 0.00093 0.00000
Cl21 0.00088 -0.00119 0.00085
Cl22 0.00019 -0.00130 0.00086
Cl23 0.00069 0.00063 0.00185
Cl24 0.00025 -0.00080 -0.00107
Cl25 -0.00017 0.00037 0.00076
Cl26 0.00212 0.00018 0.00195
Cl27 0.00047 -0.00098 0.00021
Cl28 0.00032 0.00033 0.00022
Cl29 -0.00060 0.00006 0.00018
Cl30 -0.00154 -0.00018 0.00144
Cl31 0.00036 0.00036 -0.00017
Cl32 -0.00226 -0.00122 0.00017

Li6 moved by 0.00396 0.01447 0.00000; energy -90911.053967
Na1 0.00225 -0.00008 0.00232
Na2 0.00026 0.00004 0.00065
Na3 -0.00134 0.00146 -0.00321
Na4 -0.00014 -0.00018 0.00119
Na5 -0.00035 -0.00098 -0.00023
Cu1 -0.00056 0.00053 -0.00087
Cu2 0.00093 -0.00033 -0.00169
Cu3 -0.00019 0.00015 0.00000
Cu4 -0.00053 0.00036 0.00089
Li1 0.00196 0.00643 -0.00107
Li2 0.00027 0.00081 -0.00097
Li3 -0.00303 0.00105 0.00111
Li4 -0.00021 -0.00051 -0.00062
Li5 0.00256 -0.00010 0.00230
Li6 -0.00552 -0.01821 -0.00118
Li7 -0.00030 -0.00067 -0.00119
Li8 0.00276 0.00018 -0.00248
Li9 -0.00149 0.00122 -0.00353
Li10 -0.00011 -0.00004 -0.00081
Li11 -0.00036 -0.00001 0.00010
Li12 0.00066 -0.00008 -0.00032
Li13 -0.00005 0.00067 0.00015
Li14 -0.00011 0.00013 0.00014
Li15 0.00022 0.00007 0.00009
Li16 0.00006 -0.00023 0.00115
Li17 -0.00012 0.00010 0.00041
Li18 0.00036 0.00019 0.00018
Li19 -0.00022 0.00013 0.00074
Ag1 -0.00247 0.00127 0.00167
Ag2 -0.00001 -0.00051 0.00119
K1 -0.00034 0.00014 0.00004
K2 0.00030 -0.00043 0.00037
Cl1 -0.00013 0.00022 -0.00023
Cl2 -0.00010 -0.00051 0.00105
Cl3 -0.00008 0.00004 -0.00046
Cl4 0.00067 0.00284 0.00052
Cl5 0.00057 -0.00031 -0.00086
Cl6 -0.00018 -0.00006 -0.00046
Cl7 -0.00020 0.00008 -0.00066
Cl8 -0.00017 -0.00003 0.00009
Cl9 -0.00025 0.00016 -0.00017
Cl10 -0.00003 0.00002 -0.00041
Cl11 -0.00042 -0.00063 -0.00063
Cl12 -0.00019 0.00013 0.00003
Cl13 0.00095 0.00301 0.00031
Cl14 0.00011 -0.00010 -0.00129
Cl15 0.00176 0.00344 0.00068
Cl16 0.00042 -0.00001 -0.00123
Cl17 -0.00021 -0.00016 0.00123
Cl18 -0.00031 -0.00102 0.00023
Cl19 -0.00015 -0.00355 0.00033
Cl20 -0.00018 0.00059 -0.00031
Cl21 0.00113 -0.00067 0.00087
Cl22 0.00058 -0.00037 0.00086
Cl23 0.00054 -0.00170 0.00166
Cl24 -0.00026 0.00007 -0.00017
Cl25 -0.00066 -0.00176 0.00075
Cl26 -0.00062 0.00014 0.00123
Cl27 0.00005 -0.00006 0.00041
Cl28 -0.00068 -0.00217 0.00036
Cl29 0.00044 -0.00008 -0.00111
Cl30 0.00104 0.00312 0.00054
Cl31 -0.00018 0.00019 -0.00059
Cl32 0.00155 0.00662 0.00088

Li6 moved by -0.00396 -0.01447 0.00000; energy -90911.053968
Na1 -0.00107 -0.00046 -0.00222
Na2 0.00028 0.00006 0.00072
Na3 0.00102 -0.00075 0.00282
Na4 -0.00058 0.00009 0.00053
Na5 0.00014 0.00111 0.00012
Cu1 -0.00021 -0.00074 -0.00087
Cu2 -0.00153 -0.00001 0.00014
Cu3 -0.00053 0.00048 -0.00021
Cu4 -0.00060 -0.00011 0.00083
Li1 -0.00207 -0.00615 -0.00061
Li2 0.00032 -0.00009 -0.00136
Li3 0.00324 -0.00121 -0.00286
Li4 -0.00051 0.00116 -0.00074
Li5 -0.00261 0.00031 -0.00386
Li6 0.00519 0.01880 -0.00057
Li7 -0.00020 0.00039 -0.00155
Li8 -0.00248 0.00018 0.00057
Li9 0.00152 -0.00107 0.00170
Li10 0.00018 -0.00023 -0.00060
Li11 0.00026 -0.00012 -0.00030
Li12 0.00003 -0.00001 -0.00039
Li13 -0.00041 -0.00068 -0.00006
Li14 0.00002 -0.00019 0.00050
Li15 0.00024 0.00008 -0.00006
Li16 0.00019 -0.00020 0.00094
Li17 -0.00021 0.00009 0.00059
Li18 -0.00008 0.00026 0.00049
Li19 0.00017 -0.00003 0.00131
Ag1 0.00259 -0.00099 -0.00216
Ag2 -0.00015 -0.00054 0.00101
K1 -0.00025 -0.00026 0.00038
K2 0.00072 0.00059 0.00036
Cl1 -0.00019 -0.00008 -0.00032
Cl2 0.00051 -0.00012 -0.00080
Cl3 0.00000 -0.00005 -0.00048
Cl4 -0.00104 -0.00293 0.00074
Cl5 0.00050 -0.00013 -0.00088
Cl6 -0.00015 0.00033 -0.00040
Cl7 -0.00024 -0.00010 -0.00094
Cl8 -0.00028 -0.00017 0.00012
Cl9 0.00003 0.00023 -0.00085
Cl10 -0.00008 -0.00008 -0.00036
Cl11 -0.00092 -0.00068 -0.00011
Cl12 -0.00029 0.00015 -0.00008
Cl13 -0.00089 -0.00325 0.00031
Cl14 0.00016 0.00026 0.00023
Cl15 -0.00061 -0.00270 0.00128
Cl16 0.00047 0.00026 -0.00117
Cl17 0.00141 -0.00071 0.00173
Cl18 0.00021 0.00110 -0.00011
Cl19 -0.00062 0.00360 0.00119
Cl20 -0.00022 0.00037 -0.00004
Cl21 -0.00034 0.00014 0.00065
Cl22 -0.00110 0.00047 0.00051
Cl23 0.00089 0.00206 0.00168
Cl24 -0.00019 -0.00020 -0.00044
Cl25 0.00049 0.00171 0.00083
Cl26 0.00045 -0.00052 0.00108
Cl27 -0.00017 -0.00010 0.00055
Cl28 0.00106 0.00209 -0.00019
Cl29 -0.00012 0.00024 0.00137
Cl30 -0.00052 -0.00287 0.00061
Cl31 -0.00017 -0.00018 -0.00041
Cl32 -0.00069 -0.00782 0.00006

Li6 moved by 0.00303 0.00502 0.01381; energy -90911.053952
Na1 0.00215 0.00211 0.00098
Na2 0.00016 0.00016 0.00107
Na3 -0.00101 -0.00205 -0.00111
Na4 -0.00036 0.00029 0.00192
Na5 -0.00173 0.00000 0.00378
Cu1 -0.00039 0.00008 -0.00120
Cu2 -0.00057 -0.00131 -0.00194
Cu3 -0.00057 0.00063 0.00006
Cu4 -0.00045 0.00015 0.00156
Li1 0.00088 0.00272 -0.00097
Li2 0.00036 0.00065 -0.00155
Li3 -0.00129 0.00189 -0.00064
Li4 0.00119 -0.00043 -0.00387
Li5 0.00222 0.00276 0.00048
Li6 0.00191 -0.00848 -0.01945
Li7 0.00118 -0.00060 -0.00443
Li8 0.00057 -0.00112 -0.00239
Li9 -0.00113 -0.00226 -0.00201
Li10 0.00019 -0.00044 -0.00081
Li11 -0.00029 0.00014 0.00070
Li12 -0.00026 0.00046 0.00041
Li13 -0.00010 0.00022 0.00034
Li14 0.00128 -0.00031 0.00291
Li15 0.00006 0.00009 0.00041
Li16 0.00013 -0.00012 0.00182
Li17 -0.00001 -0.00003 0.00126
Li18 0.00020 0.00005 0.00116
Li19 -0.00032 -0.00022 0.00186
Ag1 -0.00085 0.00178 0.00004
Ag2 0.00113 -0.00100 0.00410
K1 -0.00016 -0.00029 0.00016
K2 -0.00083 0.00033 0.00286
Cl1 -0.00009 0.00003 -0.00111
Cl2 0.00057 0.00045 -0.00027
Cl3 0.00003 0.00006 -0.00195
Cl4 0.00084 0.00084 0.00360
Cl5 0.00058 -0.00018 -0.00160
Cl6 -0.00025 0.00017 -0.00113
Cl7 -0.00012 0.00109 -0.00172
Cl8 -0.00082 0.00052 -0.00008
Cl9 0.00017 0.00080 -0.00110
Cl10 0.00001 -0.00010 -0.00110
Cl11 -0.00093 -0.00039 -0.00074
Cl12 -0.00039 0.00114 -0.00096
Cl13 -0.00131 0.00173 -0.00005
Cl14 0.00013 -0.00072 -0.00130
Cl15 -0.00233 0.00219 0.00596
Cl16 0.00066 0.00010 -0.00232
Cl17 0.00033 -0.00065 0.00271
Cl18 -0.00004 -0.00045 0.00047
Cl19 -0.00005 -0.00152 0.00358
Cl20 -0.00072 -0.00048 -0.00116
Cl21 0.00046 -0.00015 0.00175
Cl22 -0.00015 0.00035 0.00185
Cl23 0.00068 -0.00049 0.00203
Cl24 -0.00013 -0.00034 -0.00054
Cl25 -0.00022 -0.00073 0.00103
Cl26 -0.00002 -0.00043 0.00272
Cl27 0.00012 -0.00049 0.00041
Cl28 -0.00034 -0.00091 0.00064
Cl29 0.00038 -0.00099 -0.00103
Cl30 -0.00119 0.00189 0.00141
Cl31 -0.00071 -0.00060 -0.00136
Cl32 0.00150 0.00245 0.00383

Li6 moved by -0.00303 -0.00502 -0.01381; energy -90911.053980
Na1 -0.00097 -0.00261 -0.00091
Na2 0.00038 -0.00006 0.00030
Na3 0.00066 0.00275 0.00068
Na4 -0.00037 -0.00038 -0.00020
Na5 0.00155 0.00013 -0.00396
Cu1 -0.00038 -0.00029 -0.00054
Cu2 -0.00002 0.00096 0.00038
Cu3 -0.00015 0.00001 -0.00028
Cu4 -0.00069 0.00010 0.00016
Li1 -0.00099 -0.00246 -0.00071
Li2 0.00024 0.00006 -0.00078
Li3 0.00147 -0.00205 -0.00108
Li4 -0.00188 0.00106 0.00249
Li5 -0.00227 -0.00260 -0.00202
Li6 -0.00229 0.00834 0.01759
Li7 -0.00170 0.00032 0.00171
Li8 -0.00033 0.00149 0.00051
Li9 0.00119 0.00243 0.00023
Li10 -0.00012 0.00018 -0.00059
Li11 0.00019 -0.00028 -0.00090
Li12 0.00095 -0.00055 -0.00112
Li13 -0.00036 -0.00024 -0.00024
Li14 -0.00138 0.00025 -0.00229
Li15 0.00041 0.00006 -0.00037
Li16 0.00012 -0.00031 0.00027
Li17 -0.00031 0.00022 -0.00025
Li18 0.00008 0.00040 -0.00049
Li19 0.00027 0.00031 0.00019
Ag1 0.00101 -0.00150 -0.00056
Ag2 -0.00127 -0.00005 -0.00186
K1 -0.00043 0.00017 0.00025
K2 0.00183 -0.00017 -0.00209
Cl1 -0.00023 0.00010 0.00056
Cl2 -0.00016 -0.00109 0.00051
Cl3 -0.00011 -0.00007 0.00101
Cl4 -0.00112 -0.00094 -0.00241
Cl5 0.00049 -0.00026 -0.00013
Cl6 -0.00009 0.00010 0.00026
Cl7 -0.00031 -0.00110 0.00012
Cl8 0.00039 -0.00073 0.00029
Cl9 -0.00038 -0.00040 0.00009
Cl10 -0.00012 0.00004 0.00033
Cl11 -0.00041 -0.00091 0.00000
Cl12 -0.00009 -0.00088 0.00092
Cl13 0.00155 -0.00200 0.00100
Cl14 0.00014 0.00087 0.00026
Cl15 0.00330 -0.00144 -0.00394
Cl16 0.00023 0.00016 -0.00009
Cl17 0.00087 -0.00023 0.00025
Cl18 -0.00006 0.00053 -0.00033
Cl19 -0.00081 0.00128 -0.00203
Cl20 0.00032 0.00142 0.00081
Cl21 0.00032 -0.00039 -0.00024
Cl22 -0.00036 -0.00023 -0.00047
Cl23 0.00076 0.00084 0.00129
Cl24 -0.00031 0.00020 -0.00007
Cl25 0.00003 0.00069 0.00053
Cl26 -0.00016 0.00006 -0.00041
Cl27 -0.00025 0.00033 0.00054
Cl28 0.00070 0.00083 -0.00046
Cl29 -0.00006 0.00116 0.00128
Cl30 0.00152 -0.00159 -0.00057
Cl31 0.00036 0.00062 0.00035
Cl32 -0.00043 -0.00267 -0.00281

Li7 moved by 0.01500 -0.00001 0.00000; energy -90911.053907
Na1 0.00232 -0.00077 -0.00066
Na2 0.00040 -0.00013 0.00045
Na3 0.00019 0.00005 -0.00002
Na4 -0.00029 -0.00028 0.00063
Na5 0.00199 -0.00039 -0.00088
Cu1 -0.00148 -0.00134 -0.00079
Cu2 -0.00259 -0.00138 -0.00133
Cu3 -0.00235 0.00102 -0.00259
Cu4 -0.00098 0.00020 0.00084
Li1 0.00020 0.00000 -0.00087
Li2 0.00076 0.00155 -0.00133
Li3 0.00049 -0.00016 -0.00089
Li4 0.00135 0.00284 -0.00131
Li5 -0.00141 -0.00240 -0.00077
Li6 0.00328 -0.00113 0.00025
Li7 -0.02708 0.00259 -0.00204
Li8 0.00372 -0.00096 -0.00001
Li9 0.00157 0.00268 -0.00162
Li10 -0.00109 -0.00156 -0.00083
Li11 0.00000 -0.00011 -0.00030
Li12 0.00102 0.00182 0.00070
Li13 -0.00001 -0.00018 0.00014
Li14 -0.00311 0.00063 -0.00115
Li15 0.00022 0.00023 0.00005
Li16 -0.00004 0.00001 0.00105
Li17 -0.00058 0.00005 0.00038
Li18 0.00134 -0.00008 0.00167
Li19 0.00021 0.00022 0.00091
Ag1 0.00070 0.00183 0.00099
Ag2 0.00010 -0.00038 0.00110
K1 -0.00042 0.00006 0.00036
K2 0.00071 0.00011 0.00113
Cl1 -0.00055 -0.00028 -0.00059
Cl2 -0.00112 -0.00055 0.00033
Cl3 -0.00025 0.00003 0.00052
Cl4 -0.00221 -0.00053 0.00024
Cl5 0.00108 -0.00033 -0.00158
Cl6 -0.00029 0.00072 -0.00077
Cl7 -0.00036 0.00003 -0.00076
Cl8 0.00253 -0.00019 0.00000
Cl9 0.00002 0.00035 -0.00061
Cl10 0.00024 -0.00013 -0.00038
Cl11 0.00037 -0.00125 -0.00023
Cl12 0.00047 -0.00040 0.00053
Cl13 -0.00136 -0.00049 0.00047
Cl14 0.00007 -0.00006 -0.00065
Cl15 0.00643 -0.00080 0.00540
Cl16 0.00026 0.00015 -0.00121
Cl17 0.00714 -0.00145 -0.00029
Cl18 -0.00051 0.00094 0.00056
Cl19 -0.00226 -0.00061 0.00037
Cl20 -0.00048 0.00046 0.00053
Cl21 0.00294 -0.00088 0.00034
Cl22 -0.00030 -0.00065 0.00057
Cl23 0.00047 0.00106 0.00180
Cl24 0.00058 -0.00021 -0.00043
Cl25 0.00004 -0.00043 0.00070
Cl26 0.00271 -0.00003 0.00158
Cl27 -0.00005 -0.00040 0.00047
Cl28 0.00045 -0.00062 0.00027
Cl29 -0.00035 0.00082 0.00047
Cl30 0.00436 -0.00003 -0.00088
Cl31 0.00074 0.00003 -0.00042
Cl32 0.00000 0.00114 0.00036

Li7 moved by -0.01500 0.00001 0.00000; energy -90911.053914
Na1 -0.00117 0.00025 0.00073
Na2 0.00013 0.00023 0.00091
Na3 -0.00053 0.00066 -0.00040
Na4 -0.00044 0.00019 0.00109
Na5 -0.00219 0.00052 0.00074
Cu1 0.00073 0.00112 -0.00095
Cu2 0.00198 0.00102 -0.00025
Cu3 0.00164 -0.00038 0.00239
Cu4 -0.00016 0.00005 0.00088
Li1 -0.00031 0.00027 -0.00081
Li2 -0.00017 -0.00084 -0.00100
Li3 -0.00031 -0.00001 -0.00085
Li4 -0.00205 -0.00223 -0.00004
Li5 0.00137 0.00259 -0.00077
Li6 -0.00368 0.00088 -0.00208
Li7 0.02661 -0.00281 -0.00096
Li8 -0.00350 0.00136 -0.00190
Li9 -0.00151 -0.00250 -0.00018
Li10 0.00117 0.00129 -0.00056
Li11 -0.00010 -0.00003 0.00010
Li12 -0.00032 -0.00192 -0.00142
Li13 -0.00046 0.00017 -0.00004
Li14 0.00300 -0.00069 0.00178
Li15 0.00025 -0.00008 -0.00001
Li16 0.00029 -0.00044 0.00105
Li17 0.00026 0.00014 0.00063
Li18 -0.00107 0.00053 -0.00100
Li19 -0.00027 -0.00012 0.00113
Ag1 -0.00055 -0.00154 -0.00151
Ag2 -0.00025 -0.00067 0.00112
K1 -0.00017 -0.00018 0.00004
K2 0.00032 0.00005 -0.00039
Cl1 0.00024 0.00041 0.00005
Cl2 0.00152 -0.00009 -0.00009
Cl3 0.00017 -0.00004 -0.00145
Cl4 0.00188 0.00045 0.00099
Cl5 -0.00001 -0.00011 -0.00015
Cl6 -0.00004 -0.00044 -0.00009
Cl7 -0.00007 -0.00005 -0.00083
Cl8 -0.00308 0.00001 0.00006
Cl9 -0.00023 0.00004 -0.00040
Cl10 -0.00035 0.00006 -0.00039
Cl11 -0.00171 -0.00004 -0.00052
Cl12 -0.00096 0.00067 -0.00058
Cl13 0.00143 0.00025 0.00016
Cl14 0.00020 0.00021 -0.00040
Cl15 -0.00520 0.00145 -0.00307
Cl16 0.00064 0.00010 -0.00119
Cl17 -0.00646 0.00070 0.00366
Cl18 0.00041 -0.00086 -0.00043
Cl19 0.00139 0.00032 0.00115
Cl20 0.00008 0.00049 -0.00088
Cl21 -0.00215 0.00034 0.00118
Cl22 -0.00022 0.00077 0.00081
Cl23 0.00096 -0.00071 0.00153
Cl24 -0.00103 0.00007 -0.00018
Cl25 -0.00022 0.00038 0.00086
Cl26 -0.00289 -0.00035 0.00074
Cl27 -0.00008 0.00025 0.00047
Cl28 -0.00008 0.00054 -0.00008
Cl29 0.00066 -0.00064 -0.00021
Cl30 -0.00340 0.00018 0.00169
Cl31 -0.00108 -0.00001 -0.00059
Cl32 0.00111 -0.00120 0.00066

Li7 moved by 0.00396 0.01447 0.00000; energy -90911.053982
Na1 0.00075 -0.00042 0.00013
Na2 0.00021 0.00005 0.00085
Na3 -0.00031 0.00058 -0.00030
Na4 -0.00053 -0.00005 0.00099
Na5 0.00007 0.00007 0.00007
Cu1 -0.00282 0.00168 -0.00012
Cu2 -0.00208 0.00117 -0.00444
Cu3 -0.00048 -0.00014 -0.00032
Cu4 -0.00058 0.00019 0.00083
Li1 -0.00038 0.00070 -0.00073
Li2 0.00213 0.00608 -0.00167
Li3 0.00006 0.00054 -0.00087
Li4 0.00224 0.00024 -0.00234
Li5 -0.00265 0.00120 0.00097
Li6 -0.00033 -0.00063 -0.00079
Li7 -0.00470 -0.01643 -0.00005
Li8 -0.00001 -0.00062 -0.00096
Li9 0.00203 0.00006 -0.00221
Li10 -0.00120 0.00087 -0.00311
Li11 -0.00004 -0.00009 -0.00007
Li12 0.00227 -0.00022 0.00235
Li13 -0.00043 0.00009 -0.00021
Li14 -0.00022 -0.00079 0.00019
Li15 0.00037 0.00061 0.00008
Li16 0.00039 -0.00028 0.00143
Li17 -0.00035 0.00020 0.00014
Li18 0.00014 0.00037 0.00021
Li19 0.00013 0.00004 0.00084
Ag1 0.00225 -0.00014 0.00240
Ag2 0.00007 -0.00053 0.00095
K1 -0.00007 0.00049 0.00043
K2 0.00050 -0.00006 0.00028
Cl1 -0.00016 0.00022 -0.00036
Cl2 0.00028 -0.00021 0.00019
Cl3 -0.00002 0.00007 -0.00043
Cl4 -0.00103 0.00029 0.00050
Cl5 0.00053 -0.00016 -0.00083
Cl6 -0.00015 0.00016 -0.00028
Cl7 -0.00025 -0.00014 -0.00079
Cl8 0.00054 0.00269 0.00016
Cl9 -0.00006 0.00011 -0.00031
Cl10 -0.00011 -0.00008 -0.00038
Cl11 -0.00070 -0.00060 0.00018
Cl12 -0.00046 0.00007 0.00081
Cl13 0.00021 -0.00007 0.00035
Cl14 0.00020 0.00011 -0.00053
Cl15 0.00059 0.00323 0.00001
Cl16 0.00045 -0.00003 -0.00116
Cl17 0.00094 0.00165 0.00160
Cl18 -0.00002 0.00000 0.00022
Cl19 -0.00114 0.00020 0.00068
Cl20 -0.00019 0.00066 -0.00014
Cl21 0.00055 -0.00071 -0.00085
Cl22 -0.00093 -0.00245 0.00074
Cl23 0.00169 -0.00021 0.00218
Cl24 -0.00007 0.00020 -0.00090
Cl25 -0.00014 -0.00154 0.00072
Cl26 0.00148 0.00286 0.00293
Cl27 -0.00065 -0.00168 0.00045
Cl28 -0.00004 -0.00215 0.00046
Cl29 0.00020 0.00001 0.00012
Cl30 0.00096 0.00309 0.00054
Cl31 -0.00002 0.00002 -0.00151
Cl32 0.00110 -0.00043 0.00067

Li7 moved by -0.00396 -0.01447 0.00000; energy -90911.053986
Na1 0.00042 -0.00011 -0.00007
Na2 0.00033 0.00005 0.00052
Na3 -0.00003 0.00014 -0.00012
Na4 -0.00019 -0.00004 0.00073
Na5 -0.00028 0.00007 -0.00019
Cu1 0.00201 -0.00188 -0.00161
Cu2 0.00151 -0.00152 0.00292
Cu3 -0.00025 0.00078 0.00009
Cu4 -0.00056 0.00006 0.00089
Li1 0.00028 -0.00044 -0.00095
Li2 -0.00153 -0.00538 -0.00066
Li3 0.00011 -0.00069 -0.00087
Li4 -0.00296 0.00042 0.00100
Li5 0.00266 -0.00100 -0.00253
Li6 -0.00011 0.00040 -0.00107
Li7 0.00430 0.01648 -0.00261
Li8 0.00028 0.00099 -0.00093
Li9 -0.00196 0.00008 0.00040
Li10 0.00124 -0.00115 0.00168
Li11 -0.00006 -0.00005 -0.00013
Li12 -0.00159 0.00014 -0.00310
Li13 -0.00003 -0.00011 0.00030
Li14 0.00012 0.00073 0.00046
Li15 0.00010 -0.00046 -0.00005
Li16 -0.00014 -0.00015 0.00066
Li17 0.00002 -0.00001 0.00087
Li18 0.00014 0.00008 0.00048
Li19 -0.00018 0.00006 0.00121
Ag1 -0.00207 0.00041 -0.00289
Ag2 -0.00021 -0.00052 0.00127
K1 -0.00052 -0.00061 -0.00001
K2 0.00053 0.00022 0.00046
Cl1 -0.00015 -0.00010 -0.00018
Cl2 0.00012 -0.00043 0.00005
Cl3 -0.00005 -0.00009 -0.00051
Cl4 0.00071 -0.00039 0.00073
Cl5 0.00055 -0.00029 -0.00091
Cl6 -0.00018 0.00012 -0.00058
Cl7 -0.00018 0.00013 -0.00081
Cl8 -0.00096 -0.00291 0.00009
Cl9 -0.00015 0.00028 -0.00070
Cl10 0.00000 0.00002 -0.00039
Cl11 -0.00063 -0.00071 -0.00092
Cl12 -0.00003 0.00021 -0.00085
Cl13 -0.00015 -0.00018 0.00028
Cl14 0.00006 0.00004 -0.00052
Cl15 0.00041 -0.00244 0.00195
Cl16 0.00045 0.00028 -0.00125
Cl17 0.00034 -0.00255 0.00131
Cl18 -0.00007 0.00008 -0.00009
Cl19 0.00026 -0.00046 0.00085
Cl20 -0.00021 0.00028 -0.00020
Cl21 0.00035 0.00066 0.00238
Cl22 0.00043 0.00256 0.00063
Cl23 -0.00024 0.00057 0.00116
Cl24 -0.00037 -0.00034 0.00028
Cl25 -0.00005 0.00150 0.00086
Cl26 -0.00190 -0.00406 -0.00068
Cl27 0.00054 0.00152 0.00051
Cl28 0.00040 0.00207 -0.00029
Cl29 0.00011 0.00015 0.00013
Cl30 -0.00049 -0.00284 0.00063
Cl31 -0.00033 -0.00001 0.00052
Cl32 0.00000 0.00034 0.00035

Li7 moved by 0.00303 0.00502 0.01381; energy -90911.053907
Na1 0.00002 0.00017 0.00067
Na2 0.00011 0.00031 0.00146
Na3 -0.00001 0.00005 -0.00011
Na4 -0.00064 0.00015 0.00160
Na5 -0.00061 0.00052 0.00059
Cu1 -0.00134 0.00148 -0.00113
Cu2 -0.00261 -0.00207 -0.00256
Cu3 -0.00110 0.00039 0.00224
Cu4 -0.00078 0.00019 0.00163
Li1 -0.00004 0.00038 -0.00131
Li2 0.00110 0.00293 -0.00164
Li3 0.00015 0.00027 -0.00135
Li4 -0.00003 -0.00111 -0.00239
Li5 -0.00110 0.00213 -0.00082
Li6 0.00109 -0.00050 -0.00401
Li7 -0.00533 -0.00410 -0.02556
Li8 0.00180 -0.00067 -0.00406
Li9 0.00012 -0.00136 -0.00232
Li10 -0.00077 -0.00269 -0.00183
Li11 -0.00011 -0.00005 0.00027
Li12 0.00217 0.00262 0.00067
Li13 -0.00015 -0.00031 -0.00009
Li14 -0.00161 0.00007 0.00376
Li15 0.00030 0.00022 0.00014
Li16 0.00038 0.00005 0.00231
Li17 -0.00024 -0.00019 0.00142
Li18 0.00141 -0.00015 0.00295
Li19 -0.00007 -0.00006 0.00180
Ag1 0.00205 0.00222 0.00106
Ag2 -0.00022 -0.00077 0.00208
K1 -0.00028 0.00011 0.00064
K2 0.00086 0.00001 0.00194
Cl1 -0.00063 -0.00060 -0.00127
Cl2 -0.00037 0.00036 -0.00005
Cl3 0.00000 -0.00005 -0.00146
Cl4 -0.00056 -0.00024 0.00194
Cl5 0.00089 -0.00030 -0.00242
Cl6 -0.00036 0.00112 -0.00141
Cl7 -0.00023 0.00014 -0.00147
Cl8 0.00003 0.00090 0.00276
Cl9 0.00000 0.00065 -0.00124
Cl10 -0.00006 -0.00004 -0.00115
Cl11 0.00005 0.00001 -0.00122
Cl12 0.00021 0.00107 -0.00051
Cl13 -0.00033 0.00042 -0.00001
Cl14 -0.00004 -0.00036 -0.00126
Cl15 0.00592 -0.00064 0.00892
Cl16 0.00052 0.00022 -0.00186
Cl17 -0.00160 0.00078 0.00554
Cl18 0.00013 -0.00052 -0.00002
Cl19 -0.00073 -0.00014 0.00205
Cl20 0.00000 0.00042 -0.00108
Cl21 0.00063 -0.00059 0.00286
Cl22 -0.00062 -0.00082 0.00114
Cl23 0.00089 0.00064 0.00293
Cl24 -0.00013 -0.00071 -0.00151
Cl25 -0.00012 -0.00056 0.00125
Cl26 0.00083 0.00064 0.00478
Cl27 -0.00018 -0.00077 0.00085
Cl28 0.00029 -0.00113 0.00061
Cl29 0.00032 -0.00033 0.00006
Cl30 0.00042 0.00114 0.00401
Cl31 -0.00011 -0.00106 -0.00160
Cl32 0.00042 0.00013 0.00178

Li7 moved by -0.00303 -0.00502 -0.01381; energy -90911.053948
Na1 0.00115 -0.00069 -0.00061
Na2 0.00042 -0.00021 -0.00010
Na3 -0.00033 0.00066 -0.00031
Na4 -0.00008 -0.00024 0.00013
Na5 0.00040 -0.00039 -0.00072
Cu1 0.00057 -0.00170 -0.00061
Cu2 0.00200 0.00172 0.00099
Cu3 0.00036 0.00026 -0.00245
Cu4 -0.00036 0.00006 0.00009
Li1 -0.00007 -0.00011 -0.00036
Li2 -0.00050 -0.00222 -0.00069
Li3 0.00003 -0.00044 -0.00039
Li4 -0.00066 0.00175 0.00103
Li5 0.00108 -0.00194 -0.00071
Li6 -0.00151 0.00026 0.00214
Li7 0.00472 0.00401 0.02276
Li8 -0.00155 0.00105 0.00219
Li9 -0.00007 0.00151 0.00054
Li10 0.00084 0.00244 0.00044
Li11 0.00001 -0.00008 -0.00047
Li12 -0.00150 -0.00275 -0.00140
Li13 -0.00031 0.00029 0.00019
Li14 0.00154 -0.00013 -0.00317
Li15 0.00017 -0.00007 -0.00010
Li16 -0.00012 -0.00048 -0.00022
Li17 -0.00008 0.00038 -0.00042
Li18 -0.00114 0.00060 -0.00229
Li19 0.00002 0.00015 0.00025
Ag1 -0.00188 -0.00192 -0.00157
Ag2 0.00008 -0.00027 0.00014
K1 -0.00031 -0.00023 -0.00024
K2 0.00017 0.00016 -0.00119
Cl1 0.00031 0.00074 0.00073
Cl2 0.00079 -0.00101 0.00029
Cl3 -0.00007 0.00003 0.00052
Cl4 0.00023 0.00016 -0.00071
Cl5 0.00018 -0.00015 0.00069
Cl6 0.00003 -0.00085 0.00055
Cl7 -0.00020 -0.00015 -0.00013
Cl8 -0.00073 -0.00103 -0.00296
Cl9 -0.00022 -0.00025 0.00022
Cl10 -0.00006 -0.00003 0.00038
Cl11 -0.00137 -0.00131 0.00048
Cl12 -0.00070 -0.00081 0.00047
Cl13 0.00039 -0.00066 0.00064
Cl14 0.00030 0.00051 0.00021
Cl15 -0.00445 0.00116 -0.00641
Cl16 0.00037 0.00004 -0.00054
Cl17 0.00268 -0.00165 -0.00251
Cl18 -0.00023 0.00060 0.00015
Cl19 -0.00014 -0.00014 -0.00052
Cl20 -0.00040 0.00053 0.00074
Cl21 0.00016 0.00012 -0.00133
Cl22 0.00010 0.00094 0.00023
Cl23 0.00056 -0.00029 0.00040
Cl24 -0.00031 0.00057 0.00090
Cl25 -0.00005 0.00051 0.00031
Cl26 -0.00103 -0.00112 -0.00247
Cl27 0.00006 0.00061 0.00010
Cl28 0.00007 0.00105 -0.00043
Cl29 0.00000 0.00049 0.00019
Cl30 0.00018 -0.00091 -0.00293
Cl31 -0.00025 0.00108 0.00060
Cl32 0.00069 -0.00020 -0.00076

Li8 moved by 0.01500 -0.00001 0.00000; energy -90911.053959
Na1 -0.00147 0.00015 -0.00118
Na2 0.00015 0.00031 0.00085
Na3 -0.00015 0.00054 -0.00015
Na4 -0.00040 -0.00004 0.00072
Na5 0.00075 0.00196 0.00128
Cu1 0.00032 0.00117 -0.00004
Cu2 0.00021 -0.00054 -0.00066
Cu3 0.00074 -0.00009 0.00205
Cu4 -0.00019 -0.00007 0.00065
Li1 -0.00143 -0.00208 -0.00066
Li2 0.00065 0.00020 -0.00118
Li3 0.00070 0.00146 -0.00086
Li4 -0.00178 -0.00085 -0.00125
Li5 0.00024 -0.00009 -0.00072
Li6 0.00134 0.00216 -0.00161
Li7 0.00337 -0.00128 0.00008
Li8 -0.02044 -0.00089 0.00351
Li9 0.00365 -0.00087 0.00047
Li10 0.00170 0.00264 -0.00154
Li11 -0.00002 0.00005 0.00002
Li12 -0.00113 -0.00245 -0.00016
Li13 -0.00150 -0.00150 -0.00022
Li14 0.00265 -0.00061 -0.00089
Li15 0.00054 -0.00011 0.00023
Li16 0.00013 -0.00041 0.00092
Li17 0.00008 0.00023 0.00048
Li18 -0.00279 0.00090 -0.00103
Li19 0.00118 -0.00018 0.00228
Ag1 0.00309 -0.00049 -0.00182
Ag2 -0.00056 -0.00070 0.00106
K1 -0.00025 -0.00011 0.00007
K2 0.00081 0.00018 0.00021
Cl1 0.00064 0.00010 -0.00023
Cl2 0.00244 0.00015 -0.00125
Cl3 -0.00045 -0.00030 -0.00068
Cl4 0.00293 0.00005 0.00056
Cl5 0.00014 -0.00010 0.00033
Cl6 0.00049 -0.00029 0.00010
Cl7 0.00009 -0.00008 -0.00140
Cl8 0.00486 -0.00073 -0.00170
Cl9 -0.00036 0.00016 -0.00045
Cl10 -0.00018 0.00000 -0.00041
Cl11 -0.00100 0.00025 -0.00074
Cl12 -0.00166 -0.00023 0.00013
Cl13 0.00060 -0.00049 0.00085
Cl14 0.00017 0.00027 0.00056
Cl15 -0.00073 -0.00034 0.00108
Cl16 0.00029 0.00079 -0.00163
Cl17 0.00208 -0.00035 -0.00052
Cl18 0.00063 -0.00022 -0.00022
Cl19 0.00043 0.00023 0.00189
Cl20 0.00015 0.00046 -0.00056
Cl21 -0.00167 -0.00062 -0.00012
Cl22 -0.00015 -0.00046 0.00084
Cl23 0.00338 0.00101 0.00117
Cl24 -0.00057 -0.00022 -0.00074
Cl25 -0.00045 0.00112 0.00052
Cl26 -0.00047 0.00090 0.00070
Cl27 -0.00001 -0.00050 0.00034
Cl28 -0.00016 0.00115 0.00027
Cl29 0.00025 -0.00031 0.00013
Cl30 -0.00199 -0.00029 0.00005
Cl31 -0.00068 0.00090 -0.00019
Cl32 0.00068 -0.00059 0.00037

Li8 moved by -0.01500 0.00001 0.00000; energy -90911.053956
Na1 0.00264 -0.00068 0.00125
Na2 0.00038 -0.00021 0.00052
Na3 -0.00019 0.00017 -0.00027
Na4 -0.00032 -0.00005 0.00101
Na5 -0.00095 -0.00184 -0.00142
Cu1 -0.00111 -0.00137 -0.00171
Cu2 -0.00081 0.00018 -0.00090
Cu3 -0.00146 0.00073 -0.00227
Cu4 -0.00095 0.00032 0.00107
Li1 0.00134 0.00236 -0.00102
Li2 -0.00006 0.00051 -0.00115
Li3 -0.00053 -0.00162 -0.00088
Li4 0.00108 0.00150 -0.00012
Li5 -0.00026 0.00028 -0.00082
Li6 -0.00176 -0.00243 -0.00024
Li7 -0.00386 0.00099 -0.00280
Li8 0.02057 0.00133 -0.00522
Li9 -0.00363 0.00105 -0.00229
Li10 -0.00163 -0.00288 0.00013
Li11 -0.00008 -0.00019 -0.00021
Li12 0.00180 0.00235 -0.00055
Li13 0.00104 0.00148 0.00032
Li14 -0.00274 0.00055 0.00151
Li15 -0.00008 0.00027 -0.00019
Li16 0.00013 -0.00003 0.00117
Li17 -0.00041 -0.00004 0.00053
Li18 0.00305 -0.00044 0.00170
Li19 -0.00123 0.00027 -0.00023
Ag1 -0.00294 0.00077 0.00131
Ag2 0.00041 -0.00035 0.00116
K1 -0.00034 -0.00001 0.00034
K2 0.00021 -0.00002 0.00054
Cl1 -0.00095 0.00004 -0.00032
Cl2 -0.00213 -0.00077 0.00138
Cl3 0.00037 0.00028 -0.00026
Cl4 -0.00326 -0.00014 0.00067
Cl5 0.00093 -0.00034 -0.00206
Cl6 -0.00082 0.00056 -0.00096
Cl7 -0.00052 0.00006 -0.00019
Cl8 -0.00478 0.00037 0.00155
Cl9 0.00015 0.00023 -0.00056
Cl10 0.00006 -0.00006 -0.00036
Cl11 -0.00033 -0.00155 0.00000
Cl12 0.00117 0.00050 -0.00018
Cl13 -0.00054 0.00025 -0.00021
Cl14 0.00009 -0.00012 -0.00161
Cl15 0.00178 0.00109 0.00094
Cl16 0.00060 -0.00053 -0.00078
Cl17 -0.00079 -0.00055 0.00356
Cl18 -0.00073 0.00029 0.00036
Cl19 -0.00169 -0.00040 -0.00013
Cl20 -0.00055 0.00048 0.00021
Cl21 0.00245 0.00008 0.00163
Cl22 -0.00036 0.00058 0.00054
Cl23 -0.00195 -0.00067 0.00216
Cl24 0.00012 0.00008 0.00013
Cl25 0.00026 -0.00117 0.00106
Cl26 0.00029 -0.00127 0.00161
Cl27 -0.00010 0.00034 0.00061
Cl28 0.00053 -0.00124 -0.00009
Cl29 0.00007 0.00048 0.00011
Cl30 0.00250 0.00055 0.00108
Cl31 0.00032 -0.00088 -0.00082
Cl32 0.00042 0.00052 0.00066

Li8 moved by 0.00396 0.01447 0.00000; energy -90911.053925
Na1 0.00042 -0.00118 0.00000
Na2 0.00047 -0.00008 0.00118
Na3 -0.00011 0.00097 -0.00020
Na4 -0.00038 -0.00003 0.00085
Na5 0.00204 0.00040 0.00282
Cu1 0.00206 0.00041 0.00212
Cu2 -0.00045 -0.00004 -0.00108
Cu3 -0.00054 0.00038 -0.00061
Cu4 -0.00059 0.00013 0.00093
Li1 -0.00277 0.00167 0.00091
Li2 0.00029 0.00103 -0.00106
Li3 0.00181 0.00632 -0.00077
Li4 -0.00216 0.00172 -0.00385
Li5 -0.00012 0.00067 -0.00059
Li6 0.00281 -0.00023 -0.00278
Li7 -0.00044 -0.00094 -0.00146
Li8 -0.00638 -0.02431 -0.00086
Li9 0.00005 -0.00074 -0.00102
Li10 0.00299 -0.00046 -0.00267
Li11 0.00011 0.00051 -0.00017
Li12 -0.00239 0.00135 0.00164
Li13 -0.00182 0.00076 -0.00259
Li14 0.00008 0.00005 0.00058
Li15 0.00012 0.00012 -0.00023
Li16 -0.00013 -0.00012 0.00122
Li17 0.00005 0.00005 0.00036
Li18 -0.00003 -0.00059 0.00038
Li19 -0.00002 0.00016 0.00097
Ag1 0.00032 0.00008 0.00005
Ag2 -0.00032 -0.00041 0.00063
K1 -0.00018 0.00006 0.00034
K2 0.00062 0.00003 0.00026
Cl1 0.00006 -0.00006 -0.00132
Cl2 0.00089 0.00264 -0.00005
Cl3 -0.00003 0.00011 -0.00057
Cl4 0.00097 0.00327 0.00086
Cl5 0.00058 -0.00008 -0.00090
Cl6 -0.00038 0.00017 0.00064
Cl7 -0.00023 -0.00006 -0.00082
Cl8 0.00049 0.00296 0.00017
Cl9 -0.00010 0.00012 -0.00051
Cl10 -0.00011 -0.00020 -0.00035
Cl11 -0.00064 -0.00063 -0.00027
Cl12 -0.00019 0.00038 0.00001
Cl13 -0.00015 -0.00027 0.00151
Cl14 0.00021 0.00017 -0.00053
Cl15 0.00061 0.00066 0.00111
Cl16 0.00047 0.00022 -0.00111
Cl17 0.00153 0.00150 0.00212
Cl18 -0.00012 0.00001 -0.00113
Cl19 0.00022 0.00271 0.00077
Cl20 -0.00019 0.00052 -0.00010
Cl21 -0.00071 0.00009 0.00035
Cl22 -0.00058 -0.00216 0.00096
Cl23 0.00160 0.00700 0.00065
Cl24 -0.00010 0.00019 -0.00043
Cl25 0.00073 -0.00044 0.00098
Cl26 0.00084 -0.00074 0.00141
Cl27 -0.00048 -0.00195 0.00056
Cl28 0.00023 -0.00028 0.00006
Cl29 -0.00017 -0.00159 0.00027
Cl30 -0.00062 0.00048 0.00038
Cl31 -0.00011 -0.00006 -0.00055
Cl32 0.00000 -0.00242 0.00055

Li8 moved by -0.00396 -0.01447 0.00000; energy -90911.053919
Na1 0.00074 0.00065 0.00005
Na2 0.00006 0.00017 0.00020
Na3 -0.00023 -0.00026 -0.00021
Na4 -0.00035 -0.00005 0.00087
Na5 -0.00227 -0.00026 -0.00299
Cu1 -0.00281 -0.00063 -0.00383
Cu2 -0.00014 -0.00032 -0.00047
Cu3 -0.00020 0.00026 0.00038
Cu4 -0.00055 0.00012 0.00079
Li1 0.00263 -0.00140 -0.00256
Li2 0.00031 -0.00032 -0.00127
Li3 -0.00164 -0.00648 -0.00097
Li4 0.00149 -0.00108 0.00253
Li5 0.00009 -0.00048 -0.00095
Li6 -0.00326 0.00001 0.00094
Li7 -0.00010 0.00067 -0.00128
Li8 0.00663 0.02455 -0.00102
Li9 0.00003 0.00089 -0.00077
Li10 -0.00289 0.00018 0.00125
Li11 -0.00021 -0.00064 -0.00003
Li12 0.00312 -0.00144 -0.00238
Li13 0.00133 -0.00079 0.00267
Li14 -0.00019 -0.00011 0.00006
Li15 0.00035 0.00003 0.00026
Li16 0.00039 -0.00031 0.00087
Li17 -0.00037 0.00013 0.00065
Li18 0.00030 0.00104 0.00031
Li19 -0.00002 -0.00007 0.00110
Ag1 -0.00015 0.00020 -0.00057
Ag2 0.00017 -0.00064 0.00160
K1 -0.00041 -0.00018 0.00007
K2 0.00040 0.00014 0.00049
Cl1 -0.00038 0.00019 0.00078
Cl2 -0.00046 -0.00329 0.00032
Cl3 -0.00005 -0.00013 -0.00037
Cl4 -0.00154 -0.00424 0.00039
Cl5 0.00049 -0.00037 -0.00083
Cl6 0.00005 0.00011 -0.00149
Cl7 -0.00020 0.00005 -0.00078
Cl8 -0.00100 -0.00315 0.00009
Cl9 -0.00011 0.00028 -0.00051
Cl10 -0.00001 0.00014 -0.00041
Cl11 -0.00069 -0.00068 -0.00046
Cl12 -0.00030 -0.00010 -0.00005
Cl13 0.00021 0.00002 -0.00089
Cl14 0.00006 -0.00001 -0.00052
Cl15 0.00044 0.00008 0.00091
Cl16 0.00043 0.00005 -0.00130
Cl17 -0.00032 -0.00237 0.00083
Cl18 0.00003 0.00008 0.00125
Cl19 -0.00105 -0.00300 0.00073
Cl20 -0.00021 0.00043 -0.00025
Cl21 0.00147 -0.00061 0.00116
Cl22 0.00006 0.00228 0.00041
Cl23 0.00009 -0.00563 0.00264
Cl24 -0.00035 -0.00033 -0.00018
Cl25 -0.00090 0.00040 0.00059
Cl26 -0.00103 0.00036 0.00090
Cl27 0.00035 0.00180 0.00040
Cl28 0.00014 0.00021 0.00012
Cl29 0.00050 0.00175 -0.00001
Cl30 0.00114 -0.00024 0.00075
Cl31 -0.00024 0.00007 -0.00046
Cl32 0.00112 0.00234 0.00046

Li8 moved by 0.00303 0.00502 0.01381; energy -90911.053972
Na1 -0.00069 -0.00026 0.00304
Na2 0.00034 0.00041 0.00187
Na3 -0.00017 0.00063 0.00010
Na4 -0.00054 -0.00003 0.00130
Na5 0.00193 0.00272 0.00116
Cu1 0.00089 0.00179 -0.00030
Cu2 -0.00039 -0.00038 -0.00112
Cu3 0.00055 -0.00012 0.00316
Cu4 -0.00056 0.00025 0.00161
Li1 -0.00107 0.00201 -0.00101
Li2 0.00043 0.00074 -0.00164
Li3 0.00070 0.00225 -0.00101
Li4 -0.00159 -0.00178 -0.00220
Li5 0.00000 0.00041 -0.00118
Li6 0.00049 -0.00121 -0.00251
Li7 0.00095 -0.00080 -0.00448
Li8 -0.00037 -0.00942 -0.01580
Li9 0.00179 -0.00080 -0.00405
Li10 0.00044 -0.00177 -0.00230
Li11 0.00006 0.00008 0.00005
Li12 -0.00068 0.00212 -0.00026
Li13 -0.00129 -0.00259 -0.00105
Li14 -0.00088 0.00049 0.00130
Li15 0.00040 -0.00021 -0.00016
Li16 -0.00011 0.00000 0.00198
Li17 -0.00014 -0.00007 0.00137
Li18 -0.00153 0.00033 0.00377
Li19 0.00132 -0.00018 0.00356
Ag1 -0.00054 0.00054 0.00067
Ag2 -0.00046 -0.00097 0.00212
K1 -0.00031 0.00006 0.00075
K2 0.00066 -0.00013 0.00109
Cl1 0.00002 -0.00105 -0.00145
Cl2 -0.00066 0.00162 0.00083
Cl3 -0.00062 -0.00060 -0.00145
Cl4 0.00048 0.00084 0.00383
Cl5 0.00081 -0.00035 -0.00179
Cl6 0.00028 0.00112 -0.00091
Cl7 -0.00006 0.00003 -0.00225
Cl8 -0.00050 0.00122 0.00366
Cl9 -0.00019 0.00031 -0.00117
Cl10 -0.00007 0.00003 -0.00091
Cl11 -0.00073 0.00051 -0.00151
Cl12 -0.00072 0.00078 -0.00017
Cl13 0.00042 0.00064 0.00000
Cl14 0.00005 -0.00015 -0.00142
Cl15 0.00014 0.00118 0.00119
Cl16 0.00037 0.00120 -0.00217
Cl17 -0.00034 0.00068 0.00107
Cl18 -0.00007 -0.00096 -0.00094
Cl19 0.00077 0.00073 0.00336
Cl20 0.00002 0.00055 -0.00134
Cl21 0.00012 -0.00045 0.00186
Cl22 -0.00029 -0.00088 0.00119
Cl23 0.00132 0.00263 0.00398
Cl24 -0.00073 -0.00043 -0.00131
Cl25 -0.00010 0.00026 0.00189
Cl26 0.00007 -0.00018 0.00243
Cl27 -0.00026 -0.00071 0.00096
Cl28 0.00024 -0.00065 0.00011
Cl29 0.00015 -0.00056 0.00049
Cl30 0.00015 -0.00009 0.00166
Cl31 -0.00002 -0.00046 -0.00061
Cl32 0.00022 -0.00084 0.00106

Li8 moved by -0.00303 -0.00502 -0.01381; energy -90911.053995
Na1 0.00183 -0.00027 -0.00293
Na2 0.00020 -0.00031 -0.00050
Na3 -0.00018 0.00009 -0.00052
Na4 -0.00019 -0.00005 0.00042
Na5 -0.00217 -0.00263 -0.00130
Cu1 -0.00166 -0.00198 -0.00145
Cu2 -0.00020 0.00002 -0.00043
Cu3 -0.00128 0.00076 -0.00337
Cu4 -0.00058 0.00000 0.00011
Li1 0.00095 -0.00174 -0.00067
Li2 0.00016 -0.00003 -0.00069
Li3 -0.00053 -0.00241 -0.00073
Li4 0.00089 0.00241 0.00083
Li5 -0.00003 -0.00021 -0.00035
Li6 -0.00090 0.00098 0.00065
Li7 -0.00147 0.00052 0.00172
Li8 0.00066 0.00982 0.01405
Li9 -0.00174 0.00096 0.00228
Li10 -0.00039 0.00150 0.00091
Li11 -0.00016 -0.00022 -0.00024
Li12 0.00138 -0.00221 -0.00045
Li13 0.00084 0.00259 0.00117
Li14 0.00077 -0.00055 -0.00067
Li15 0.00006 0.00037 0.00021
Li16 0.00037 -0.00043 0.00011
Li17 -0.00019 0.00025 -0.00036
Li18 0.00183 0.00013 -0.00313
Li19 -0.00138 0.00028 -0.00152
Ag1 0.00071 -0.00026 -0.00119
Ag2 0.00031 -0.00008 0.00010
K1 -0.00028 -0.00018 -0.00035
K2 0.00036 0.00030 -0.00035
Cl1 -0.00034 0.00119 0.00092
Cl2 0.00087 -0.00221 -0.00092
Cl3 0.00055 0.00059 0.00052
Cl4 -0.00083 -0.00099 -0.00260
Cl5 0.00026 -0.00009 0.00005
Cl6 -0.00061 -0.00085 0.00005
Cl7 -0.00038 -0.00005 0.00066
Cl8 0.00017 -0.00146 -0.00351
Cl9 -0.00002 0.00008 0.00015
Cl10 -0.00005 -0.00009 0.00014
Cl11 -0.00061 -0.00180 0.00077
Cl12 0.00024 -0.00051 0.00013
Cl13 -0.00035 -0.00088 0.00063
Cl14 0.00022 0.00031 0.00038
Cl15 0.00090 -0.00042 0.00083
Cl16 0.00052 -0.00095 -0.00024
Cl17 0.00169 -0.00161 0.00213
Cl18 -0.00002 0.00103 0.00107
Cl19 -0.00170 -0.00099 -0.00178
Cl20 -0.00043 0.00040 0.00099
Cl21 0.00066 -0.00009 -0.00034
Cl22 -0.00023 0.00100 0.00019
Cl23 0.00014 -0.00220 -0.00067
Cl24 0.00028 0.00029 0.00070
Cl25 -0.00008 -0.00031 -0.00032
Cl26 -0.00024 -0.00020 -0.00012
Cl27 0.00014 0.00055 -0.00001
Cl28 0.00013 0.00057 0.00007
Cl29 0.00017 0.00073 -0.00024
Cl30 0.00037 0.00034 -0.00054
Cl31 -0.00033 0.00047 -0.00040
Cl32 0.00088 0.00077 -0.00004

Li9 moved by 0.01500 -0.00001 0.00000; energy -90911.053959
Na1 0.00140 -0.00039 0.00094
Na2 0.00023 -0.00015 0.00049
Na3 -0.00032 0.00029 -0.00036
Na4 -0.00035 0.00012 0.00096
Na5 -0.00149 -0.00239 -0.00019
Cu1 0.00213 -0.00125 -0.00079
Cu2 -0.00022 -0.00002 -0.00078
Cu3 -0.00021 0.00038 -0.00017
Cu4 -0.00064 0.00038 0.00097
Li1 0.00074 0.00210 0.00021
Li2 -0.00079 -0.00116 -0.00108
Li3 0.00035 -0.00020 -0.00081
Li4 -0.00006 0.00008 -0.00050
Li5 0.00068 0.00184 -0.00075
Li6 -0.00157 -0.00131 -0.00146
Li7 0.00128 0.00150 -0.00220
Li8 0.00378 -0.00080 0.00054
Li9 -0.02040 0.00020 -0.00414
Li10 0.00336 -0.00099 -0.00032
Li11 0.00024 -0.00023 0.00002
Li12 0.00070 -0.00023 -0.00034
Li13 0.00143 0.00296 -0.00081
Li14 0.00111 0.00200 0.00150
Li15 -0.00114 -0.00165 -0.00023
Li16 0.00022 -0.00034 0.00090
Li17 0.00128 -0.00031 0.00209
Li18 0.00298 -0.00043 -0.00093
Li19 -0.00310 0.00058 -0.00016
Ag1 -0.00245 0.00072 -0.00093
Ag2 0.00019 -0.00032 0.00101
K1 -0.00023 -0.00024 -0.00005
K2 0.00018 -0.00003 0.00047
Cl1 -0.00067 0.00096 0.00007
Cl2 0.00558 -0.00126 -0.00189
Cl3 0.00086 -0.00010 -0.00061
Cl4 -0.00053 0.00110 0.00035
Cl5 -0.00001 -0.00067 -0.00124
Cl6 -0.00178 -0.00025 -0.00021
Cl7 -0.00034 -0.00002 0.00024
Cl8 -0.00240 -0.00040 -0.00021
Cl9 0.00025 0.00006 -0.00114
Cl10 -0.00025 0.00076 -0.00070
Cl11 -0.00081 -0.00066 -0.00037
Cl12 0.00355 -0.00016 0.00116
Cl13 -0.00008 0.00036 0.00009
Cl14 0.00017 -0.00006 -0.00114
Cl15 0.00090 0.00032 0.00150
Cl16 0.00121 -0.00036 -0.00065
Cl17 -0.00029 -0.00084 0.00154
Cl18 -0.00047 -0.00003 -0.00026
Cl19 0.00367 -0.00045 0.00121
Cl20 -0.00035 0.00046 -0.00015
Cl21 -0.00228 0.00118 0.00438
Cl22 -0.00051 0.00122 0.00088
Cl23 -0.00143 -0.00038 0.00083
Cl24 -0.00042 -0.00008 0.00018
Cl25 0.00287 -0.00018 0.00091
Cl26 -0.00012 -0.00060 0.00115
Cl27 -0.00043 0.00088 0.00044
Cl28 0.00067 -0.00031 -0.00012
Cl29 0.00022 -0.00030 0.00000
Cl30 0.00345 0.00009 0.00058
Cl31 -0.00026 -0.00044 -0.00055
Cl32 0.00067 -0.00053 0.00065

Li9 moved by -0.01500 0.00001 0.00000; energy -90911.053961
Na1 -0.00025 -0.00014 -0.00088
Na2 0.00030 0.00025 0.00088
Na3 -0.00002 0.00043 -0.00006
Na4 -0.00038 -0.00021 0.00077
Na5 0.00126 0.00252 0.00006
Cu1 -0.00292 0.00105 -0.00095
Cu2 -0.00037 -0.00034 -0.00078
Cu3 -0.00052 0.00025 -0.00004
Cu4 -0.00049 -0.00013 0.00075
Li1 -0.00086 -0.00183 -0.00188
Li2 0.00140 0.00187 -0.00126
Li3 -0.00018 0.00004 -0.00093
Li4 -0.00063 0.00055 -0.00086
Li5 -0.00071 -0.00165 -0.00079
Li6 0.00114 0.00108 -0.00041
Li7 -0.00179 -0.00180 -0.00053
Li8 -0.00350 0.00117 -0.00241
Li9 0.02003 0.00016 0.00286
Li10 -0.00332 0.00073 -0.00110
Li11 -0.00035 0.00009 -0.00021
Li12 0.00000 0.00014 -0.00038
Li13 -0.00189 -0.00294 0.00090
Li14 -0.00120 -0.00208 -0.00088
Li15 0.00162 0.00180 0.00028
Li16 0.00004 -0.00009 0.00119
Li17 -0.00160 0.00050 -0.00108
Li18 -0.00270 0.00089 0.00160
Li19 0.00304 -0.00048 0.00221
Ag1 0.00263 -0.00044 0.00042
Ag2 -0.00034 -0.00072 0.00121
K1 -0.00035 0.00012 0.00046
K2 0.00085 0.00019 0.00027
Cl1 0.00035 -0.00082 -0.00060
Cl2 -0.00460 0.00047 0.00174
Cl3 -0.00093 0.00009 -0.00033
Cl4 0.00021 -0.00118 0.00088
Cl5 0.00107 0.00022 -0.00049
Cl6 0.00144 0.00052 -0.00065
Cl7 -0.00009 0.00001 -0.00183
Cl8 0.00197 0.00019 0.00042
Cl9 -0.00047 0.00034 0.00013
Cl10 0.00014 -0.00083 -0.00006
Cl11 -0.00052 -0.00063 -0.00037
Cl12 -0.00422 0.00048 -0.00147
Cl13 0.00015 -0.00060 0.00055
Cl14 0.00009 0.00021 0.00009
Cl15 0.00014 0.00045 0.00053
Cl16 -0.00031 0.00061 -0.00176
Cl17 0.00151 -0.00003 0.00142
Cl18 0.00038 0.00011 0.00039
Cl19 -0.00443 0.00014 0.00050
Cl20 -0.00005 0.00049 -0.00020
Cl21 0.00303 -0.00173 -0.00287
Cl22 0.00000 -0.00112 0.00050
Cl23 0.00288 0.00073 0.00250
Cl24 -0.00003 -0.00007 -0.00079
Cl25 -0.00305 0.00012 0.00066
Cl26 -0.00007 0.00022 0.00117
Cl27 0.00031 -0.00105 0.00052
Cl28 -0.00031 0.00023 0.00030
Cl29 0.00010 0.00047 0.00024
Cl30 -0.00296 0.00010 0.00055
Cl31 -0.00010 0.00045 -0.00046
Cl32 0.00045 0.00045 0.00038

Li9 moved by 0.00396 0.01447 0.00000; energy -90911.053954
Na1 0.00061 -0.00018 0.00001
Na2 0.00011 0.00008 0.00083
Na3 -0.00019 0.00039 -0.00019
Na4 -0.00024 0.00055 0.00083
Na5 -0.00284 0.00207 0.00196
Cu1 -0.00012 -0.00003 -0.00058
Cu2 -0.00013 0.00049 -0.00081
Cu3 -0.00027 0.00030 -0.00025
Cu4 -0.00031 0.00002 0.00121
Li1 0.00226 0.00028 0.00234
Li2 -0.00228 0.00185 0.00088
Li3 0.00001 0.00049 -0.00065
Li4 -0.00045 0.00041 -0.00094
Li5 0.00171 0.00685 -0.00068
Li6 -0.00189 0.00108 -0.00377
Li7 0.00263 -0.00039 -0.00338
Li8 0.00015 -0.00063 -0.00107
Li9 -0.00525 -0.02049 -0.00120
Li10 0.00009 -0.00094 -0.00089
Li11 -0.00012 -0.00004 -0.00039
Li12 0.00032 0.00060 -0.00020
Li13 0.00284 -0.00032 -0.00201
Li14 0.00220 -0.00015 0.00338
Li15 -0.00184 0.00110 -0.00314
Li16 0.00011 -0.00019 0.00105
Li17 -0.00006 0.00019 0.00056
Li18 0.00041 0.00028 0.00054
Li19 -0.00031 -0.00079 0.00104
Ag1 -0.00007 -0.00054 -0.00025
Ag2 0.00017 -0.00057 0.00090
K1 -0.00036 -0.00008 0.00033
K2 0.00036 0.00012 0.00007
Cl1 -0.00015 0.00000 -0.00030
Cl2 0.00109 0.00278 -0.00012
Cl3 0.00012 -0.00005 -0.00158
Cl4 0.00069 -0.00052 0.00085
Cl5 0.00051 -0.00011 -0.00094
Cl6 -0.00016 0.00040 -0.00041
Cl7 -0.00018 0.00019 -0.00079
Cl8 -0.00131 0.00029 -0.00013
Cl9 -0.00011 0.00031 -0.00061
Cl10 0.00000 0.00009 -0.00028
Cl11 -0.00076 -0.00080 -0.00030
Cl12 0.00059 0.00300 0.00007
Cl13 0.00009 -0.00010 0.00046
Cl14 0.00006 0.00003 -0.00063
Cl15 0.00029 0.00016 0.00229
Cl16 0.00017 0.00020 0.00006
Cl17 0.00057 -0.00027 0.00159
Cl18 0.00001 0.00010 -0.00006
Cl19 0.00033 0.00295 0.00067
Cl20 -0.00027 0.00030 -0.00011
Cl21 0.00073 0.00140 0.00070
Cl22 -0.00019 0.00003 0.00063
Cl23 -0.00025 0.00055 0.00140
Cl24 -0.00024 0.00003 -0.00027
Cl25 0.00074 0.00381 0.00090
Cl26 -0.00046 -0.00209 0.00118
Cl27 0.00091 -0.00056 0.00068
Cl28 0.00034 -0.00035 -0.00110
Cl29 -0.00029 -0.00138 0.00024
Cl30 0.00045 0.00156 0.00048
Cl31 -0.00066 -0.00178 -0.00056
Cl32 0.00005 -0.00192 0.00047

Li9 moved by -0.00396 -0.01447 0.00000; energy -90911.053952
Na1 0.00054 -0.00034 0.00005
Na2 0.00043 0.00002 0.00054
Na3 -0.00015 0.00032 -0.00023
Na4 -0.00048 -0.00064 0.00088
Na5 0.00266 -0.00195 -0.00212
Cu1 -0.00063 -0.00019 -0.00117
Cu2 -0.00047 -0.00085 -0.00074
Cu3 -0.00046 0.00034 0.00004
Cu4 -0.00083 0.00023 0.00050
Li1 -0.00235 -0.00003 -0.00398
Li2 0.00285 -0.00114 -0.00318
Li3 0.00017 -0.00066 -0.00108
Li4 -0.00025 0.00023 -0.00042
Li5 -0.00174 -0.00666 -0.00086
Li6 0.00149 -0.00131 0.00194
Li7 -0.00318 0.00012 0.00066
Li8 0.00008 0.00101 -0.00083
Li9 0.00543 0.02051 -0.00064
Li10 0.00000 0.00067 -0.00051
Li11 0.00002 -0.00010 0.00019
Li12 0.00037 -0.00069 -0.00053
Li13 -0.00327 0.00028 0.00208
Li14 -0.00232 0.00011 -0.00278
Li15 0.00228 -0.00095 0.00314
Li16 0.00014 -0.00024 0.00104
Li17 -0.00026 0.00000 0.00047
Li18 -0.00015 0.00018 0.00014
Li19 0.00026 0.00088 0.00103
Ag1 0.00024 0.00082 -0.00028
Ag2 -0.00031 -0.00048 0.00132
K1 -0.00023 -0.00004 0.00008
K2 0.00066 0.00005 0.00068
Cl1 -0.00017 0.00013 -0.00024
Cl2 -0.00073 -0.00341 0.00041
Cl3 -0.00020 0.00003 0.00066
Cl4 -0.00103 0.00043 0.00038
Cl5 0.00056 -0.00035 -0.00079
Cl6 -0.00017 -0.00011 -0.00045
Cl7 -0.00025 -0.00020 -0.00081
Cl8 0.00088 -0.00051 0.00035
Cl9 -0.00010 0.00008 -0.00041
Cl10 -0.00011 -0.00015 -0.00048
Cl11 -0.00057 -0.00050 -0.00045
Cl12 -0.00103 -0.00275 -0.00005
Cl13 -0.00003 -0.00015 0.00017
Cl14 0.00021 0.00013 -0.00042
Cl15 0.00076 0.00059 -0.00028
Cl16 0.00072 0.00007 -0.00246
Cl17 0.00065 -0.00061 0.00137
Cl18 -0.00010 -0.00001 0.00019
Cl19 -0.00125 -0.00321 0.00080
Cl20 -0.00014 0.00064 -0.00023
Cl21 0.00004 -0.00193 0.00083
Cl22 -0.00032 0.00010 0.00074
Cl23 0.00168 -0.00018 0.00192
Cl24 -0.00021 -0.00017 -0.00034
Cl25 -0.00073 -0.00298 0.00068
Cl26 0.00029 0.00171 0.00112
Cl27 -0.00102 0.00041 0.00028
Cl28 0.00003 0.00027 0.00126
Cl29 0.00060 0.00155 0.00002
Cl30 -0.00020 -0.00206 0.00066
Cl31 0.00031 0.00180 -0.00043
Cl32 0.00105 0.00185 0.00054

Li9 moved by 0.00303 0.00502 0.01381; energy -90911.053924
Na1 0.00156 -0.00060 0.00202
Na2 0.00006 0.00029 0.00150
Na3 -0.00031 0.00044 0.00034
Na4 -0.00030 0.00009 0.00111
Na5 -0.00131 0.00247 -0.00003
Cu1 -0.00127 0.00070 -0.00068
Cu2 -0.00066 0.00020 -0.00071
Cu3 -0.00045 0.00020 0.00049
Cu4 -0.00037 0.00046 0.00189
Li1 0.00182 0.00300 0.00008
Li2 -0.00074 0.00205 -0.00112
Li3 0.00015 0.00021 -0.00133
Li4 -0.00026 0.00016 -0.00085
Li5 0.00067 0.00259 -0.00090
Li6 -0.00122 -0.00226 -0.00217
Li7 0.00026 -0.00111 -0.00306
Li8 0.00180 -0.00067 -0.00411
Li9 -0.00734 -0.00642 -0.02240
Li10 0.00187 -0.00113 -0.00350
Li11 0.00017 -0.00039 -0.00029
Li12 0.00038 0.00035 -0.00085
Li13 0.00017 -0.00169 -0.00163
Li14 0.00183 0.00271 0.00127
Li15 -0.00093 -0.00252 -0.00140
Li16 -0.00002 -0.00021 0.00154
Li17 0.00113 -0.00034 0.00322
Li18 -0.00063 0.00076 0.00132
Li19 -0.00149 0.00012 0.00448
Ag1 -0.00173 0.00027 0.00287
Ag2 -0.00014 -0.00077 0.00208
K1 -0.00037 0.00018 0.00108
K2 0.00037 -0.00033 0.00133
Cl1 -0.00004 -0.00039 -0.00039
Cl2 -0.00026 0.00110 0.00397
Cl3 -0.00009 -0.00111 -0.00186
Cl4 -0.00025 0.00023 0.00176
Cl5 0.00016 -0.00102 -0.00181
Cl6 -0.00082 0.00090 -0.00076
Cl7 -0.00003 0.00000 -0.00171
Cl8 -0.00062 -0.00045 0.00125
Cl9 0.00002 0.00014 -0.00190
Cl10 -0.00016 0.00117 -0.00106
Cl11 -0.00049 -0.00066 -0.00112
Cl12 0.00134 0.00088 0.00401
Cl13 -0.00012 0.00069 -0.00059
Cl14 -0.00003 -0.00020 -0.00199
Cl15 0.00106 0.00143 0.00123
Cl16 0.00098 0.00119 -0.00158
Cl17 0.00012 0.00021 0.00134
Cl18 -0.00051 -0.00043 -0.00048
Cl19 0.00256 0.00035 0.00535
Cl20 -0.00014 0.00053 -0.00085
Cl21 0.00287 -0.00045 0.00093
Cl22 -0.00023 -0.00061 0.00069
Cl23 0.00040 0.00008 0.00314
Cl24 -0.00020 -0.00001 -0.00104
Cl25 0.00072 0.00128 0.00397
Cl26 -0.00019 -0.00092 0.00187
Cl27 0.00001 0.00027 0.00151
Cl28 0.00031 -0.00146 -0.00073
Cl29 -0.00009 -0.00038 0.00066
Cl30 0.00078 0.00039 0.00368
Cl31 -0.00019 -0.00073 -0.00008
Cl32 0.00040 -0.00079 0.00098

Li9 moved by -0.00303 -0.00502 -0.01381; energy -90911.053948
Na1 -0.00040 0.00007 -0.00195
Na2 0.00048 -0.00018 -0.00013
Na3 -0.00003 0.00027 -0.00076
Na4 -0.00043 -0.00018 0.00061
Na5 0.00111 -0.00235 -0.00009
Cu1 0.00050 -0.00090 -0.00106
Cu2 0.00007 -0.00056 -0.00085
Cu3 -0.00028 0.00044 -0.00070
Cu4 -0.00077 -0.00021 -0.00017
Li1 -0.00191 -0.00270 -0.00175
Li2 0.00134 -0.00134 -0.00122
Li3 0.00002 -0.00037 -0.00041
Li4 -0.00043 0.00048 -0.00051
Li5 -0.00070 -0.00240 -0.00064
Li6 0.00080 0.00202 0.00029
Li7 -0.00077 0.00083 0.00031
Li8 -0.00156 0.00105 0.00220
Li9 0.00728 0.00657 0.02055
Li10 -0.00180 0.00086 0.00211
Li11 -0.00027 0.00026 0.00010
Li12 0.00032 -0.00044 0.00013
Li13 -0.00065 0.00167 0.00173
Li14 -0.00195 -0.00280 -0.00064
Li15 0.00141 0.00268 0.00145
Li16 0.00027 -0.00022 0.00056
Li17 -0.00146 0.00052 -0.00221
Li18 0.00089 -0.00030 -0.00064
Li19 0.00146 -0.00002 -0.00246
Ag1 0.00188 0.00001 -0.00336
Ag2 0.00000 -0.00028 0.00014
K1 -0.00022 -0.00030 -0.00068
K2 0.00065 0.00049 -0.00059
Cl1 -0.00028 0.00052 -0.00015
Cl2 0.00078 -0.00176 -0.00378
Cl3 0.00001 0.00111 0.00093
Cl4 -0.00007 -0.00031 -0.00052
Cl5 0.00092 0.00057 0.00008
Cl6 0.00050 -0.00062 -0.00010
Cl7 -0.00040 -0.00001 0.00011
Cl8 0.00018 0.00024 -0.00104
Cl9 -0.00024 0.00025 0.00089
Cl10 0.00005 -0.00124 0.00030
Cl11 -0.00084 -0.00064 0.00038
Cl12 -0.00219 -0.00051 -0.00453
Cl13 0.00018 -0.00093 0.00122
Cl14 0.00030 0.00036 0.00094
Cl15 -0.00001 -0.00067 0.00080
Cl16 -0.00010 -0.00094 -0.00083
Cl17 0.00108 -0.00108 0.00162
Cl18 0.00041 0.00051 0.00061
Cl19 -0.00306 -0.00074 -0.00326
Cl20 -0.00026 0.00042 0.00049
Cl21 -0.00210 -0.00008 0.00061
Cl22 -0.00028 0.00073 0.00069
Cl23 0.00104 0.00027 0.00020
Cl24 -0.00025 -0.00013 0.00043
Cl25 -0.00088 -0.00125 -0.00240
Cl26 0.00000 0.00055 0.00045
Cl27 -0.00013 -0.00043 -0.00056
Cl28 0.00006 0.00137 0.00091
Cl29 0.00041 0.00055 -0.00041
Cl30 -0.00028 -0.00018 -0.00256
Cl31 -0.00017 0.00074 -0.00094
Cl32 0.00071 0.00072 0.00005

Li10 moved by 0.01500 -0.00001 0.00000; energy -90911.053956
Na1 0.00081 -0.00015 -0.00007
Na2 0.00027 0.00008 0.00043
Na3 0.00001 0.00017 -0.00041
Na4 -0.00010 -0.00025 0.00096
Na5 0.00020 -0.00010 -0.00002
Cu1 -0.00354 0.00052 -0.00298
Cu2 -0.00050 -0.00012 -0.00076
Cu3 -0.00067 0.00024 -0.00016
Cu4 -0.00078 -0.00005 0.00072
Li1 0.00249 -0.00059 -0.00185
Li2 0.00100 0.00178 -0.00006
Li3 -0.00145 -0.00224 -0.00077
Li4 -0.00033 0.00044 -0.00060
Li5 0.00033 -0.00004 -0.00072
Li6 0.00002 -0.00034 -0.00073
Li7 -0.00139 -0.00109 -0.00165
Li8 0.00179 0.00277 -0.00180
Li9 0.00338 -0.00080 0.00069
Li10 -0.02085 -0.00013 0.00048
Li11 -0.00155 -0.00154 -0.00041
Li12 0.00103 0.00161 -0.00033
Li13 0.00316 -0.00092 0.00125
Li14 -0.00160 -0.00262 0.00041
Li15 0.00211 0.00285 -0.00087
Li16 0.00017 -0.00001 0.00110
Li17 -0.00317 0.00070 -0.00124
Li18 0.00095 0.00216 0.00151
Li19 0.00260 -0.00044 -0.00031
Ag1 0.00118 -0.00026 0.00070
Ag2 0.00092 -0.00080 0.00235
K1 -0.00052 0.00021 0.00039
K2 0.00067 0.00014 0.00019
Cl1 -0.00009 -0.00040 -0.00026
Cl2 -0.00201 -0.00070 -0.00030
Cl3 -0.00056 0.00091 -0.00001
Cl4 -0.00011 -0.00050 0.00048
Cl5 0.00150 -0.00029 -0.00084
Cl6 0.00369 -0.00007 0.00037
Cl7 -0.00077 -0.00048 -0.00097
Cl8 0.00277 -0.00022 -0.00004
Cl9 -0.00030 0.00038 0.00041
Cl10 0.00065 -0.00055 0.00022
Cl11 -0.00023 -0.00074 -0.00071
Cl12 0.00308 -0.00003 -0.00015
Cl13 -0.00007 -0.00011 0.00032
Cl14 0.00011 0.00009 -0.00040
Cl15 0.00054 0.00090 0.00084
Cl16 -0.00097 -0.00029 -0.00085
Cl17 0.00104 -0.00056 0.00185
Cl18 0.00000 0.00002 0.00123
Cl19 -0.00185 -0.00050 0.00109
Cl20 -0.00021 0.00108 -0.00043
Cl21 0.00195 -0.00028 -0.00147
Cl22 0.00038 -0.00012 0.00052
Cl23 0.00399 0.00000 0.00219
Cl24 0.00018 -0.00011 -0.00064
Cl25 -0.00217 -0.00054 0.00020
Cl26 -0.00001 -0.00067 0.00120
Cl27 0.00316 -0.00009 0.00042
Cl28 -0.00019 -0.00042 0.00003
Cl29 -0.00011 0.00119 -0.00004
Cl30 0.00000 0.00128 0.00012
Cl31 -0.00013 -0.00038 -0.00062
Cl32 0.00005 0.00105 0.00077

Li10 moved by -0.01500 0.00001 0.00000; energy -90911.053955
Na1 0.00035 -0.00038 0.00014
Na2 0.00027 0.00002 0.00094
Na3 -0.00035 0.00055 -0.00001
Na4 -0.00063 0.00016 0.00076
Na5 -0.00040 0.00022 -0.00011
Cu1 0.00278 -0.00073 0.00123
Cu2 -0.00010 -0.00023 -0.00080
Cu3 -0.00006 0.00040 -0.00005
Cu4 -0.00036 0.00030 0.00100
Li1 -0.00261 0.00085 0.00018
Li2 -0.00042 -0.00106 -0.00226
Li3 0.00165 0.00209 -0.00097
Li4 -0.00036 0.00020 -0.00076
Li5 -0.00036 0.00023 -0.00082
Li6 -0.00044 0.00010 -0.00113
Li7 0.00087 0.00082 -0.00109
Li8 -0.00154 -0.00242 -0.00009
Li9 -0.00330 0.00094 -0.00247
Li10 0.02093 -0.00013 -0.00174
Li11 0.00146 0.00139 0.00022
Li12 -0.00033 -0.00171 -0.00039
Li13 -0.00365 0.00092 -0.00117
Li14 0.00148 0.00255 0.00022
Li15 -0.00164 -0.00266 0.00090
Li16 0.00008 -0.00042 0.00099
Li17 0.00284 -0.00051 0.00225
Li18 -0.00066 -0.00171 -0.00085
Li19 -0.00264 0.00054 0.00236
Ag1 -0.00103 0.00054 -0.00121
Ag2 -0.00106 -0.00025 -0.00013
K1 -0.00007 -0.00033 0.00002
K2 0.00035 0.00002 0.00055
Cl1 -0.00023 0.00053 -0.00029
Cl2 0.00242 0.00007 0.00054
Cl3 0.00048 -0.00091 -0.00092
Cl4 -0.00022 0.00041 0.00076
Cl5 -0.00042 -0.00016 -0.00090
Cl6 -0.00413 0.00037 -0.00143
Cl7 0.00033 0.00046 -0.00063
Cl8 -0.00321 0.00001 0.00024
Cl9 0.00008 0.00002 -0.00142
Cl10 -0.00076 0.00048 -0.00099
Cl11 -0.00110 -0.00056 -0.00003
Cl12 -0.00310 0.00017 -0.00018
Cl13 0.00013 -0.00013 0.00032
Cl14 0.00016 0.00007 -0.00065
Cl15 0.00051 -0.00014 0.00118
Cl16 0.00186 0.00054 -0.00155
Cl17 0.00017 -0.00031 0.00111
Cl18 -0.00009 0.00006 -0.00111
Cl19 0.00098 0.00022 0.00044
Cl20 -0.00020 -0.00013 0.00008
Cl21 -0.00111 -0.00027 0.00306
Cl22 -0.00090 0.00023 0.00085
Cl23 -0.00298 0.00046 0.00143
Cl24 -0.00063 -0.00003 0.00003
Cl25 0.00198 0.00048 0.00137
Cl26 -0.00017 0.00029 0.00111
Cl27 -0.00327 -0.00006 0.00054
Cl28 0.00056 0.00034 0.00015
Cl29 0.00043 -0.00102 0.00029
Cl30 0.00051 -0.00103 0.00100
Cl31 -0.00021 0.00039 -0.00039
Cl32 0.00106 -0.00113 0.00025

Li10 moved by 0.00396 0.01447 0.00000; energy -90911.053950
Na1 0.00069 -0.00031 -0.00006
Na2 0.00024 0.00007 0.00072
Na3 -0.00033 0.00038 -0.00007
Na4 -0.00046 0.00005 0.00062
Na5 -0.00013 0.00073 0.00008
Cu1 -0.00064 -0.00080 -0.00082
Cu2 -0.00028 -0.00011 -0.00073
Cu3 -0.00054 0.00040 -0.00050
Cu4 -0.00090 0.00018 0.00107
Li1 0.00019 0.00017 -0.00063
Li2 0.00232 0.00042 0.00174
Li3 -0.00279 0.00134 0.00130
Li4 -0.00023 0.00091 -0.00071
Li5 -0.00006 0.00076 -0.00060
Li6 -0.00034 -0.00003 -0.00121
Li7 -0.00192 0.00099 -0.00432
Li8 0.00321 -0.00016 -0.00307
Li9 0.00007 -0.00073 -0.00113
Li10 -0.00552 -0.02075 -0.00079
Li11 -0.00191 0.00109 -0.00341
Li12 0.00212 0.00661 -0.00037
Li13 -0.00022 -0.00088 -0.00011
Li14 -0.00284 0.00143 0.00234
Li15 0.00331 -0.00028 -0.00198
Li16 0.00029 0.00049 0.00098
Li17 -0.00038 -0.00086 0.00047
Li18 0.00221 0.00022 0.00345
Li19 0.00007 0.00008 0.00130
Ag1 0.00016 0.00019 -0.00023
Ag2 -0.00004 -0.00055 0.00114
K1 -0.00015 -0.00014 0.00050
K2 0.00064 0.00006 0.00019
Cl1 -0.00062 -0.00168 -0.00031
Cl2 -0.00076 0.00015 -0.00006
Cl3 -0.00002 -0.00005 -0.00050
Cl4 -0.00063 -0.00186 0.00070
Cl5 0.00082 -0.00037 -0.00202
Cl6 0.00073 0.00346 -0.00037
Cl7 -0.00017 0.00014 -0.00090
Cl8 0.00027 0.00219 0.00004
Cl9 -0.00001 0.00036 -0.00057
Cl10 -0.00041 0.00001 0.00091
Cl11 -0.00062 -0.00072 -0.00029
Cl12 0.00046 0.00322 -0.00002
Cl13 0.00000 -0.00027 0.00034
Cl14 0.00017 -0.00009 -0.00059
Cl15 0.00056 0.00034 0.00115
Cl16 0.00043 0.00044 -0.00116
Cl17 0.00052 -0.00047 0.00253
Cl18 0.00002 0.00019 0.00007
Cl19 -0.00042 0.00011 0.00082
Cl20 -0.00018 0.00056 -0.00003
Cl21 0.00093 0.00207 0.00077
Cl22 -0.00009 0.00003 -0.00045
Cl23 0.00140 0.00286 0.00167
Cl24 -0.00019 -0.00019 -0.00021
Cl25 -0.00116 0.00038 0.00061
Cl26 -0.00061 -0.00206 0.00109
Cl27 0.00090 0.00285 0.00055
Cl28 0.00016 0.00000 -0.00006
Cl29 0.00123 -0.00031 0.00039
Cl30 0.00127 -0.00039 0.00076
Cl31 -0.00050 -0.00171 -0.00051
Cl32 0.00062 -0.00010 0.00044

Li10 moved by -0.00396 -0.01447 0.00000; energy -90911.053953
Na1 0.00047 -0.00021 0.00012
Na2 0.00029 0.00004 0.00065
Na3 -0.00001 0.00033 -0.00035
Na4 -0.00027 -0.00014 0.00109
Na5 -0.00008 -0.00060 -0.00021
Cu1 -0.00013 0.00059 -0.00094
Cu2 -0.00031 -0.00025 -0.00081
Cu3 -0.00018 0.00024 0.00029
Cu4 -0.00023 0.00007 0.00064
Li1 -0.00029 0.00009 -0.00106
Li2 -0.00170 0.00027 -0.00403
Li3 0.00293 -0.00150 -0.00301
Li4 -0.00047 -0.00028 -0.00064
Li5 0.00004 -0.00057 -0.00094
Li6 -0.00009 -0.00020 -0.00064
Li7 0.00142 -0.00127 0.00161
Li8 -0.00299 0.00056 0.00120
Li9 -0.00003 0.00089 -0.00067
Li10 0.00556 0.02049 -0.00068
Li11 0.00179 -0.00123 0.00317
Li12 -0.00142 -0.00671 -0.00035
Li13 -0.00023 0.00086 0.00021
Li14 0.00278 -0.00149 -0.00174
Li15 -0.00282 0.00042 0.00199
Li16 -0.00003 -0.00092 0.00110
Li17 0.00005 0.00104 0.00056
Li18 -0.00196 0.00025 -0.00282
Li19 -0.00014 0.00002 0.00075
Ag1 -0.00001 0.00010 -0.00030
Ag2 -0.00010 -0.00050 0.00110
K1 -0.00045 0.00002 -0.00010
K2 0.00038 0.00010 0.00056
Cl1 0.00031 0.00181 -0.00022
Cl2 0.00119 -0.00080 0.00031
Cl3 -0.00006 0.00003 -0.00043
Cl4 0.00031 0.00177 0.00052
Cl5 0.00024 -0.00008 0.00030
Cl6 -0.00102 -0.00319 -0.00044
Cl7 -0.00026 -0.00016 -0.00070
Cl8 -0.00093 -0.00321 0.00019
Cl9 -0.00020 0.00003 -0.00044
Cl10 0.00029 -0.00007 -0.00166
Cl11 -0.00071 -0.00057 -0.00045
Cl12 -0.00099 -0.00293 0.00001
Cl13 0.00006 0.00002 0.00029
Cl14 0.00010 0.00025 -0.00046
Cl15 0.00049 0.00041 0.00087
Cl16 0.00046 -0.00018 -0.00124
Cl17 0.00070 -0.00041 0.00042
Cl18 -0.00011 -0.00011 0.00007
Cl19 -0.00045 -0.00039 0.00071
Cl20 -0.00022 0.00039 -0.00032
Cl21 -0.00016 -0.00261 0.00073
Cl22 -0.00042 0.00010 0.00181
Cl23 0.00009 -0.00252 0.00163
Cl24 -0.00026 0.00005 -0.00040
Cl25 0.00096 -0.00041 0.00095
Cl26 0.00043 0.00169 0.00121
Cl27 -0.00080 -0.00220 0.00042
Cl28 0.00021 -0.00007 0.00023
Cl29 -0.00090 0.00048 -0.00014
Cl30 -0.00077 0.00064 0.00036
Cl31 0.00014 0.00173 -0.00049
Cl32 0.00049 0.00004 0.00058

Li10 moved by 0.00303 0.00502 0.01381; energy -90911.053948
Na1 0.00057 -0.00059 0.00074
Na2 0.00014 0.00018 0.00129
Na3 -0.00031 0.00068 0.00065
Na4 -0.00025 -0.00032 0.00082
Na5 -0.00014 0.00044 -0.00042
Cu1 -0.00181 0.00065 0.00122
Cu2 -0.00081 0.00004 -0.00039
Cu3 -0.00068 0.00003 0.00067
Cu4 -0.00094 0.00039 0.00151
Li1 -0.00087 0.00065 -0.00024
Li2 0.00207 0.00255 -0.00037
Li3 -0.00107 0.00192 -0.00080
Li4 -0.00032 0.00068 -0.00055
Li5 0.00003 0.00044 -0.00124
Li6 -0.00012 -0.00024 -0.00110
Li7 -0.00109 -0.00211 -0.00273
Li8 0.00062 -0.00131 -0.00262
Li9 0.00077 -0.00058 -0.00359
Li10 -0.00307 -0.00767 -0.01947
Li11 -0.00107 -0.00281 -0.00150
Li12 0.00108 0.00250 -0.00053
Li13 0.00135 -0.00090 -0.00288
Li14 -0.00108 0.00205 0.00040
Li15 0.00072 -0.00137 -0.00172
Li16 0.00027 -0.00008 0.00133
Li17 -0.00205 0.00015 0.00392
Li18 0.00206 0.00308 0.00139
Li19 -0.00058 0.00046 0.00189
Ag1 0.00183 -0.00055 0.00228
Ag2 0.00104 -0.00099 0.00384
K1 -0.00017 0.00043 0.00160
K2 0.00059 -0.00019 0.00115
Cl1 -0.00023 -0.00065 0.00008
Cl2 -0.00012 -0.00046 0.00139
Cl3 0.00003 -0.00048 -0.00070
Cl4 -0.00037 -0.00074 0.00109
Cl5 0.00090 -0.00154 -0.00201
Cl6 0.00123 0.00114 0.00361
Cl7 -0.00081 -0.00099 -0.00173
Cl8 0.00025 0.00055 0.00311
Cl9 0.00006 0.00008 -0.00132
Cl10 0.00056 0.00130 -0.00044
Cl11 -0.00025 -0.00063 -0.00160
Cl12 0.00049 0.00116 0.00302
Cl13 0.00003 -0.00012 -0.00040
Cl14 0.00015 -0.00002 -0.00111
Cl15 0.00065 0.00138 0.00059
Cl16 0.00001 0.00074 -0.00126
Cl17 0.00092 0.00042 0.00121
Cl18 0.00006 -0.00003 -0.00060
Cl19 -0.00092 0.00054 0.00100
Cl20 -0.00006 0.00160 -0.00112
Cl21 -0.00022 0.00062 -0.00011
Cl22 -0.00027 -0.00133 -0.00016
Cl23 0.00011 0.00139 0.00444
Cl24 0.00007 0.00010 -0.00169
Cl25 -0.00031 -0.00002 0.00192
Cl26 -0.00018 -0.00100 0.00164
Cl27 0.00070 0.00110 0.00348
Cl28 -0.00023 -0.00101 -0.00047
Cl29 0.00023 0.00045 0.00134
Cl30 0.00045 0.00006 0.00161
Cl31 -0.00035 -0.00057 0.00003
Cl32 0.00068 -0.00065 0.00064

Li10 moved by -0.00303 -0.00502 -0.01381; energy -90911.053967
Na1 0.00059 0.00006 -0.00067
Na2 0.00040 -0.00008 0.00008
Na3 -0.00003 0.00003 -0.00107
Na4 -0.00047 0.00023 0.00090
Na5 -0.00007 -0.00031 0.00029
Cu1 0.00102 -0.00085 -0.00295
Cu2 0.00021 -0.00040 -0.00116
Cu3 -0.00005 0.00061 -0.00088
Cu4 -0.00019 -0.00014 0.00021
Li1 0.00077 -0.00039 -0.00144
Li2 -0.00146 -0.00182 -0.00196
Li3 0.00124 -0.00208 -0.00095
Li4 -0.00037 -0.00005 -0.00081
Li5 -0.00005 -0.00025 -0.00030
Li6 -0.00030 0.00001 -0.00077
Li7 0.00057 0.00182 -0.00002
Li8 -0.00036 0.00169 0.00072
Li9 -0.00072 0.00074 0.00178
Li10 0.00337 0.00730 0.01840
Li11 0.00098 0.00269 0.00132
Li12 -0.00038 -0.00259 -0.00018
Li13 -0.00182 0.00089 0.00300
Li14 0.00098 -0.00211 0.00024
Li15 -0.00027 0.00152 0.00177
Li16 -0.00002 -0.00035 0.00077
Li17 0.00176 0.00004 -0.00295
Li18 -0.00181 -0.00266 -0.00073
Li19 0.00052 -0.00037 0.00017
Ag1 -0.00166 0.00083 -0.00278
Ag2 -0.00118 -0.00006 -0.00162
K1 -0.00041 -0.00055 -0.00119
K2 0.00043 0.00036 -0.00041
Cl1 -0.00009 0.00078 -0.00063
Cl2 0.00053 -0.00018 -0.00115
Cl3 -0.00010 0.00046 -0.00025
Cl4 0.00004 0.00066 0.00015
Cl5 0.00017 0.00110 0.00028
Cl6 -0.00192 -0.00077 -0.00505
Cl7 0.00038 0.00097 0.00013
Cl8 -0.00070 -0.00082 -0.00291
Cl9 -0.00028 0.00031 0.00031
Cl10 -0.00068 -0.00137 -0.00033
Cl11 -0.00108 -0.00067 0.00086
Cl12 -0.00092 -0.00091 -0.00311
Cl13 0.00003 -0.00012 0.00104
Cl14 0.00011 0.00017 0.00006
Cl15 0.00040 -0.00061 0.00143
Cl16 0.00089 -0.00048 -0.00115
Cl17 0.00030 -0.00129 0.00175
Cl18 -0.00015 0.00011 0.00074
Cl19 0.00004 -0.00082 0.00054
Cl20 -0.00034 -0.00065 0.00077
Cl21 0.00114 -0.00119 0.00191
Cl22 -0.00024 0.00144 0.00153
Cl23 0.00125 -0.00102 -0.00106
Cl24 -0.00052 -0.00024 0.00108
Cl25 0.00013 -0.00003 -0.00034
Cl26 0.00000 0.00062 0.00068
Cl27 -0.00080 -0.00116 -0.00252
Cl28 0.00059 0.00092 0.00065
Cl29 0.00008 -0.00029 -0.00109
Cl30 0.00006 0.00019 -0.00048
Cl31 0.00001 0.00058 -0.00105
Cl32 0.00043 0.00058 0.00039

Li11 moved by 0.01500 -0.00001 0.00000; energy -90911.053863
Na1 0.00105 -0.00047 0.00074
Na2 -0.00071 -0.00078 0.00054
Na3 -0.00020 0.00039 -0.00043
Na4 0.00314 -0.00109 0.00236
Na5 -0.00124 -0.00235 -0.00014
Cu1 -0.00082 -0.00027 -0.00096
Cu2 -0.00015 -0.00025 -0.00072
Cu3 -0.00188 0.00056 0.00032
Cu4 -0.00044 -0.00010 0.00115
Li1 0.00023 0.00038 -0.00100
Li2 0.00158 0.00012 0.00009
Li3 -0.00303 0.00052 -0.00234
Li4 -0.00051 0.00060 -0.00062
Li5 0.00269 -0.00057 -0.00198
Li6 -0.00022 -0.00044 -0.00107
Li7 -0.00021 -0.00014 -0.00145
Li8 0.00015 0.00035 -0.00089
Li9 0.00032 -0.00008 -0.00067
Li10 -0.00148 -0.00164 -0.00094
Li11 -0.03315 0.00388 0.01161
Li12 0.00110 0.00189 0.00083
Li13 0.00182 0.00305 -0.00069
Li14 0.00018 -0.00015 0.00037
Li15 0.00413 -0.00095 0.00168
Li16 0.00187 0.00298 0.00011
Li17 -0.00179 -0.00292 0.00044
Li18 0.00080 0.00186 0.00033
Li19 0.00037 -0.00011 0.00099
Ag1 0.00039 0.00014 -0.00034
Ag2 0.00052 0.00083 0.00228
K1 -0.00032 0.00009 0.00028
K2 0.00179 -0.00008 -0.00084
Cl1 0.00235 -0.00156 -0.00040
Cl2 0.00020 -0.00070 0.00002
Cl3 -0.00041 0.00097 -0.00078
Cl4 0.00062 -0.00009 0.00057
Cl5 0.00061 -0.00073 -0.00097
Cl6 0.00307 0.00097 -0.00080
Cl7 -0.00021 -0.00036 -0.00075
Cl8 -0.00014 -0.00056 0.00009
Cl9 -0.00045 0.00092 -0.00026
Cl10 0.01380 -0.00291 -0.00837
Cl11 0.00016 -0.00072 -0.00027
Cl12 -0.00061 0.00140 -0.00041
Cl13 -0.00032 -0.00025 0.00009
Cl14 -0.00044 0.00000 -0.00056
Cl15 0.00048 0.00052 0.00124
Cl16 -0.00180 -0.00024 -0.00164
Cl17 0.00083 -0.00049 0.00120
Cl18 0.00008 0.00026 0.00000
Cl19 -0.00056 -0.00012 0.00080
Cl20 0.00071 0.00042 -0.00379
Cl21 0.00037 0.00020 0.00042
Cl22 0.00017 -0.00002 -0.00008
Cl23 0.00138 -0.00031 0.00226
Cl24 0.00027 -0.00052 0.00056
Cl25 -0.00158 -0.00040 0.00091
Cl26 -0.00057 -0.00054 0.00081
Cl27 0.00296 -0.00002 0.00071
Cl28 -0.00005 -0.00010 0.00011
Cl29 0.00526 -0.00062 -0.00118
Cl30 -0.00027 0.00096 0.00072
Cl31 -0.00236 -0.00065 -0.00120
Cl32 0.00042 -0.00001 0.00193

Li11 moved by -0.01500 0.00001 0.00000; energy -90911.053867
Na1 0.00011 -0.00006 -0.00067
Na2 0.00125 0.00087 0.00083
Na3 -0.00014 0.00032 0.00002
Na4 -0.00390 0.00101 -0.00066
Na5 0.00105 0.00249 0.00001
Cu1 0.00005 0.00006 -0.00078
Cu2 -0.00045 -0.00011 -0.00083
Cu3 0.00115 0.00008 -0.00053
Cu4 -0.00070 0.00035 0.00057
Li1 -0.00034 -0.00012 -0.00067
Li2 -0.00099 0.00059 -0.00242
Li3 0.00322 -0.00069 0.00060
Li4 -0.00019 0.00003 -0.00074
Li5 -0.00272 0.00076 0.00044
Li6 -0.00020 0.00020 -0.00078
Li7 -0.00031 -0.00014 -0.00129
Li8 0.00010 0.00003 -0.00101
Li9 -0.00027 0.00023 -0.00112
Li10 0.00154 0.00138 -0.00047
Li11 0.03256 -0.00387 -0.01164
Li12 -0.00041 -0.00198 -0.00155
Li13 -0.00229 -0.00310 0.00080
Li14 -0.00028 0.00009 0.00026
Li15 -0.00364 0.00109 -0.00163
Li16 -0.00161 -0.00338 0.00197
Li17 0.00145 0.00309 0.00058
Li18 -0.00052 -0.00141 0.00034
Li19 -0.00042 0.00020 0.00106
Ag1 -0.00023 0.00015 -0.00018
Ag2 -0.00066 -0.00189 -0.00006
K1 -0.00027 -0.00021 0.00013
K2 -0.00076 0.00024 0.00158
Cl1 -0.00265 0.00169 -0.00014
Cl2 0.00021 0.00006 0.00023
Cl3 0.00034 -0.00099 -0.00015
Cl4 -0.00096 0.00000 0.00067
Cl5 0.00047 0.00029 -0.00076
Cl6 -0.00339 -0.00069 -0.00006
Cl7 -0.00022 0.00035 -0.00085
Cl8 -0.00030 0.00035 0.00012
Cl9 0.00024 -0.00052 -0.00075
Cl10 -0.01294 0.00255 0.00692
Cl11 -0.00149 -0.00057 -0.00047
Cl12 0.00013 -0.00113 0.00037
Cl13 0.00038 0.00000 0.00054
Cl14 0.00070 0.00015 -0.00049
Cl15 0.00057 0.00023 0.00079
Cl16 0.00270 0.00050 -0.00076
Cl17 0.00038 -0.00038 0.00177
Cl18 -0.00018 -0.00018 0.00013
Cl19 -0.00031 -0.00015 0.00073
Cl20 -0.00116 0.00053 0.00343
Cl21 0.00042 -0.00074 0.00110
Cl22 -0.00069 0.00014 0.00145
Cl23 0.00006 0.00066 0.00107
Cl24 -0.00072 0.00037 -0.00117
Cl25 0.00140 0.00036 0.00066
Cl26 0.00040 0.00016 0.00151
Cl27 -0.00298 -0.00016 0.00039
Cl28 0.00042 0.00002 0.00006
Cl29 -0.00553 0.00095 0.00183
Cl30 0.00078 -0.00072 0.00040
Cl31 0.00201 0.00065 0.00019
Cl32 0.00069 -0.00007 -0.00091

Li11 moved by 0.00396 0.01447 0.00000; energy -90911.053974
Na1 0.00061 -0.00024 0.00002
Na2 -0.00097 0.00101 -0.00178
Na3 -0.00012 0.00037 -0.00013
Na4 -0.00052 -0.00081 0.00070
Na5 -0.00255 0.00161 0.00172
Cu1 -0.00061 -0.00009 -0.00115
Cu2 -0.00046 -0.00015 -0.00057
Cu3 -0.00050 -0.00007 -0.00015
Cu4 -0.00072 0.00026 0.00060
Li1 0.00016 0.00005 -0.00096
Li2 0.00039 0.00049 -0.00111
Li3 -0.00019 -0.00082 -0.00073
Li4 -0.00016 0.00024 -0.00032
Li5 0.00018 0.00014 -0.00054
Li6 -0.00043 -0.00009 -0.00074
Li7 -0.00028 -0.00015 -0.00136
Li8 0.00025 0.00078 -0.00099
Li9 -0.00005 0.00011 -0.00116
Li10 -0.00177 0.00102 -0.00388
Li11 -0.00490 -0.01751 -0.00021
Li12 0.00250 0.00013 0.00269
Li13 0.00281 -0.00041 -0.00183
Li14 -0.00008 0.00057 0.00045
Li15 0.00034 -0.00065 -0.00015
Li16 0.00353 -0.00067 -0.00104
Li17 -0.00316 0.00123 0.00237
Li18 0.00187 0.00679 0.00034
Li19 0.00004 0.00059 0.00115
Ag1 0.00023 0.00015 -0.00047
Ag2 0.00152 -0.00068 0.00381
K1 -0.00028 0.00035 0.00020
K2 0.00067 -0.00003 0.00046
Cl1 -0.00131 -0.00211 -0.00005
Cl2 -0.00025 -0.00186 0.00030
Cl3 0.00073 -0.00057 -0.00026
Cl4 0.00002 -0.00025 -0.00040
Cl5 0.00012 -0.00225 -0.00086
Cl6 0.00077 0.00421 -0.00112
Cl7 -0.00077 -0.00186 -0.00081
Cl8 -0.00064 -0.00181 0.00014
Cl9 -0.00014 -0.00001 -0.00047
Cl10 0.00097 0.00304 -0.00046
Cl11 -0.00041 -0.00051 -0.00096
Cl12 0.00064 -0.00022 0.00016
Cl13 0.00007 -0.00003 0.00016
Cl14 0.00008 0.00010 -0.00048
Cl15 0.00058 0.00055 0.00096
Cl16 -0.00033 0.00040 -0.00130
Cl17 0.00058 -0.00047 0.00144
Cl18 -0.00003 0.00002 0.00026
Cl19 -0.00047 -0.00028 0.00079
Cl20 0.00065 0.00316 0.00016
Cl21 0.00047 -0.00019 0.00083
Cl22 -0.00024 0.00014 0.00061
Cl23 0.00055 0.00020 0.00266
Cl24 -0.00051 0.00024 0.00054
Cl25 -0.00009 0.00022 0.00080
Cl26 -0.00009 -0.00008 0.00101
Cl27 0.00075 0.00304 0.00051
Cl28 0.00019 -0.00013 0.00008
Cl29 0.00105 0.00335 0.00013
Cl30 0.00029 0.00000 0.00052
Cl31 -0.00121 0.00036 -0.00065
Cl32 0.00058 0.00011 0.00050

Li11 moved by -0.00396 -0.01447 0.00000; energy -90911.053974
Na1 0.00055 -0.00029 0.00006
Na2 0.00149 -0.00091 0.00312
Na3 -0.00023 0.00035 -0.00029
Na4 -0.00019 0.00071 0.00103
Na5 0.00230 -0.00148 -0.00182
Cu1 -0.00016 -0.00012 -0.00059
Cu2 -0.00013 -0.00021 -0.00099
Cu3 -0.00024 0.00071 -0.00005
Cu4 -0.00042 -0.00001 0.00111
Li1 -0.00027 0.00022 -0.00072
Li2 0.00019 0.00022 -0.00124
Li3 0.00037 0.00066 -0.00104
Li4 -0.00054 0.00040 -0.00104
Li5 -0.00019 0.00004 -0.00100
Li6 0.00000 -0.00015 -0.00111
Li7 -0.00023 -0.00013 -0.00137
Li8 0.00000 -0.00040 -0.00089
Li9 0.00010 0.00005 -0.00062
Li10 0.00186 -0.00128 0.00252
Li11 0.00501 0.01786 0.00006
Li12 -0.00178 -0.00024 -0.00337
Li13 -0.00330 0.00041 0.00195
Li14 -0.00001 -0.00064 0.00018
Li15 0.00011 0.00081 0.00018
Li16 -0.00324 0.00022 0.00311
Li17 0.00287 -0.00103 -0.00138
Li18 -0.00159 -0.00633 0.00033
Li19 -0.00010 -0.00049 0.00089
Ag1 -0.00007 0.00013 -0.00005
Ag2 -0.00168 -0.00035 -0.00161
K1 -0.00031 -0.00047 0.00020
K2 0.00035 0.00020 0.00030
Cl1 0.00111 0.00267 -0.00051
Cl2 0.00068 0.00121 -0.00007
Cl3 -0.00079 0.00056 -0.00067
Cl4 -0.00034 0.00017 0.00162
Cl5 0.00094 0.00180 -0.00087
Cl6 -0.00135 -0.00487 0.00024
Cl7 0.00035 0.00185 -0.00077
Cl8 0.00019 0.00160 0.00006
Cl9 -0.00008 0.00040 -0.00054
Cl10 -0.00124 -0.00307 -0.00022
Cl11 -0.00092 -0.00079 0.00022
Cl12 -0.00114 0.00048 -0.00021
Cl13 -0.00001 -0.00021 0.00047
Cl14 0.00018 0.00006 -0.00057
Cl15 0.00047 0.00021 0.00106
Cl16 0.00124 -0.00015 -0.00111
Cl17 0.00064 -0.00041 0.00152
Cl18 -0.00006 0.00007 -0.00012
Cl19 -0.00040 0.00000 0.00073
Cl20 -0.00105 -0.00222 -0.00053
Cl21 0.00031 -0.00036 0.00068
Cl22 -0.00028 -0.00002 0.00077
Cl23 0.00089 0.00014 0.00066
Cl24 0.00006 -0.00037 -0.00114
Cl25 -0.00009 -0.00027 0.00077
Cl26 -0.00009 -0.00029 0.00130
Cl27 -0.00090 -0.00320 0.00041
Cl28 0.00018 0.00004 0.00010
Cl29 -0.00066 -0.00320 0.00008
Cl30 0.00022 0.00026 0.00060
Cl31 0.00084 -0.00033 -0.00036
Cl32 0.00053 -0.00018 0.00052

Li11 moved by 0.00303 0.00502 0.01381; energy -90911.053980
Na1 0.00124 -0.00068 0.00168
Na2 -0.00033 -0.00173 0.00002
Na3 -0.00020 0.00051 0.00034
Na4 0.00080 -0.00083 -0.00135
Na5 -0.00110 0.00213 0.00002
Cu1 -0.00062 -0.00047 -0.00023
Cu2 -0.00057 0.00004 0.00026
Cu3 -0.00178 0.00050 0.00209
Cu4 -0.00059 0.00006 0.00050
Li1 -0.00009 -0.00003 -0.00016
Li2 0.00184 0.00012 0.00147
Li3 -0.00168 0.00015 0.00262
Li4 -0.00021 0.00077 0.00045
Li5 -0.00067 0.00061 0.00006
Li6 -0.00043 0.00009 -0.00013
Li7 -0.00045 -0.00006 -0.00099
Li8 0.00028 0.00032 -0.00080
Li9 0.00014 -0.00024 -0.00107
Li10 -0.00106 -0.00296 -0.00208
Li11 0.00514 -0.00876 -0.01696
Li12 0.00228 0.00285 0.00061
Li13 0.00031 -0.00163 -0.00171
Li14 -0.00009 0.00031 -0.00001
Li15 0.00170 -0.00073 -0.00332
Li16 0.00052 -0.00178 -0.00051
Li17 -0.00143 0.00215 0.00067
Li18 0.00084 0.00272 0.00026
Li19 0.00011 0.00040 0.00066
Ag1 0.00006 0.00001 0.00062
Ag2 0.00153 0.00169 0.00255
K1 -0.00024 0.00009 0.00061
K2 0.00027 0.00023 0.00108
Cl1 -0.00034 -0.00086 0.00296
Cl2 -0.00010 -0.00083 0.00068
Cl3 0.00003 -0.00005 0.00039
Cl4 -0.00003 -0.00124 -0.00054
Cl5 0.00027 -0.00096 -0.00048
Cl6 0.00054 0.00213 0.00229
Cl7 -0.00030 -0.00063 -0.00061
Cl8 -0.00025 -0.00081 0.00048
Cl9 -0.00003 -0.00025 -0.00052
Cl10 -0.00493 0.00262 0.00528
Cl11 -0.00015 -0.00138 -0.00154
Cl12 -0.00013 0.00031 0.00115
Cl13 -0.00034 -0.00056 -0.00095
Cl14 -0.00027 0.00063 -0.00065
Cl15 0.00062 0.00033 0.00031
Cl16 0.00028 0.00010 0.00001
Cl17 0.00063 -0.00042 0.00032
Cl18 0.00003 0.00058 -0.00071
Cl19 -0.00042 -0.00006 0.00025
Cl20 -0.00187 0.00120 -0.00359
Cl21 0.00024 0.00062 -0.00019
Cl22 -0.00006 -0.00001 -0.00082
Cl23 0.00109 0.00112 0.00129
Cl24 0.00036 0.00064 -0.00078
Cl25 -0.00068 0.00066 0.00066
Cl26 -0.00069 -0.00094 0.00008
Cl27 0.00039 0.00124 0.00384
Cl28 0.00017 -0.00007 -0.00056
Cl29 -0.00044 0.00169 0.00388
Cl30 0.00040 -0.00034 0.00046
Cl31 -0.00035 -0.00010 0.00069
Cl32 0.00075 -0.00017 -0.00032

Li11 moved by -0.00303 -0.00502 -0.01381; energy -90911.053986
Na1 -0.00008 0.00015 -0.00163
Na2 0.00087 0.00184 0.00137
Na3 -0.00014 0.00020 -0.00076
Na4 -0.00153 0.00074 0.00309
Na5 0.00089 -0.00200 -0.00016
Cu1 -0.00015 0.00026 -0.00151
Cu2 -0.00002 -0.00040 -0.00182
Cu3 0.00107 0.00014 -0.00231
Cu4 -0.00055 0.00019 0.00122
Li1 -0.00002 0.00029 -0.00151
Li2 -0.00124 0.00059 -0.00380
Li3 0.00183 -0.00031 -0.00432
Li4 -0.00048 -0.00013 -0.00181
Li5 0.00066 -0.00042 -0.00160
Li6 0.00000 -0.00032 -0.00173
Li7 -0.00007 -0.00022 -0.00175
Li8 -0.00003 0.00006 -0.00110
Li9 -0.00009 0.00039 -0.00072
Li10 0.00111 0.00269 0.00066
Li11 -0.00554 0.00876 0.01628
Li12 -0.00156 -0.00291 -0.00133
Li13 -0.00076 0.00162 0.00180
Li14 -0.00001 -0.00037 0.00063
Li15 -0.00123 0.00088 0.00334
Li16 -0.00028 0.00134 0.00261
Li17 0.00111 -0.00197 0.00035
Li18 -0.00056 -0.00227 0.00041
Li19 -0.00016 -0.00030 0.00139
Ag1 0.00010 0.00027 -0.00114
Ag2 -0.00170 -0.00276 -0.00033
K1 -0.00035 -0.00021 -0.00020
K2 0.00075 -0.00007 -0.00033
Cl1 0.00004 0.00103 -0.00347
Cl2 0.00051 0.00019 -0.00043
Cl3 -0.00011 0.00004 -0.00133
Cl4 -0.00029 0.00115 0.00178
Cl5 0.00080 0.00051 -0.00126
Cl6 -0.00090 -0.00197 -0.00314
Cl7 -0.00013 0.00062 -0.00099
Cl8 -0.00019 0.00060 -0.00026
Cl9 -0.00018 0.00064 -0.00050
Cl10 0.00495 -0.00270 -0.00603
Cl11 -0.00119 0.00009 0.00080
Cl12 -0.00035 -0.00004 -0.00118
Cl13 0.00041 0.00032 0.00158
Cl14 0.00054 -0.00048 -0.00040
Cl15 0.00042 0.00043 0.00171
Cl16 0.00062 0.00016 -0.00242
Cl17 0.00058 -0.00046 0.00264
Cl18 -0.00013 -0.00051 0.00085
Cl19 -0.00045 -0.00022 0.00128
Cl20 0.00143 -0.00026 0.00313
Cl21 0.00054 -0.00115 0.00171
Cl22 -0.00045 0.00013 0.00220
Cl23 0.00035 -0.00077 0.00205
Cl24 -0.00081 -0.00079 0.00016
Cl25 0.00050 -0.00071 0.00091
Cl26 0.00051 0.00056 0.00223
Cl27 -0.00020 -0.00146 -0.00240
Cl28 0.00019 -0.00001 0.00073
Cl29 0.00067 -0.00151 -0.00358
Cl30 0.00011 0.00059 0.00067
Cl31 -0.00001 0.00011 -0.00169
Cl32 0.00036 0.00010 0.00135

Li12 moved by 0.01500 -0.00001 0.00000; energy -90911.053945
Na1 0.00063 -0.00052 -0.00018
Na2 0.00113 -0.00013 0.00171
Na3 0.00013 0.00048 -0.00032
Na4 0.00163 -0.00047 -0.00003
Na5 0.00399 -0.00107 0.00116
Cu1 -0.00037 0.00011 -0.00085
Cu2 0.00116 -0.00053 0.00154
Cu3 -0.00048 0.00059 -0.00006
Cu4 -0.00041 0.00021 0.00086
Li1 0.00032 -0.00001 -0.00075
Li2 -0.00113 -0.00114 -0.00148
Li3 0.00183 0.00254 -0.00186
Li4 -0.00316 0.00098 -0.00225
Li5 0.00347 -0.00093 0.00056
Li6 0.00257 -0.00055 -0.00204
Li7 0.00041 0.00168 -0.00018
Li8 -0.00133 -0.00226 -0.00085
Li9 0.00037 -0.00005 -0.00089
Li10 0.00072 0.00151 -0.00066
Li11 0.00071 0.00194 0.00109
Li12 -0.02259 0.00170 -0.00383
Li13 0.00009 -0.00012 0.00009
Li14 0.00168 0.00279 -0.00049
Li15 -0.00119 -0.00232 0.00016
Li16 -0.00341 0.00050 -0.00029
Li17 -0.00013 0.00023 0.00063
Li18 -0.00119 -0.00128 0.00006
Li19 0.00025 -0.00014 0.00120
Ag1 0.00002 0.00008 -0.00041
Ag2 -0.00022 -0.00054 0.00088
K1 -0.00070 -0.00018 0.00029
K2 0.00060 -0.00006 0.00014
Cl1 0.00361 -0.00006 -0.00037
Cl2 -0.00016 0.00075 -0.00008
Cl3 -0.00121 -0.00031 -0.00031
Cl4 0.00149 0.00040 0.00182
Cl5 0.00123 -0.00066 -0.00032
Cl6 -0.00006 -0.00030 -0.00045
Cl7 -0.00033 0.00057 -0.00104
Cl8 0.00274 -0.00068 0.00003
Cl9 -0.00024 0.00020 -0.00057
Cl10 0.00104 -0.00001 -0.00051
Cl11 -0.00039 -0.00080 -0.00087
Cl12 -0.00017 -0.00030 -0.00015
Cl13 -0.00017 -0.00011 0.00141
Cl14 0.00000 0.00007 0.00007
Cl15 -0.00025 -0.00030 0.00061
Cl16 -0.00012 0.00108 -0.00090
Cl17 0.00156 -0.00055 0.00157
Cl18 -0.00019 0.00001 0.00007
Cl19 -0.00119 0.00085 0.00120
Cl20 -0.00047 0.00012 -0.00044
Cl21 0.00053 -0.00071 0.00082
Cl22 0.00049 -0.00040 0.00125
Cl23 0.00080 -0.00025 0.00157
Cl24 0.00026 -0.00027 -0.00085
Cl25 -0.00040 0.00113 0.00056
Cl26 0.00419 -0.00073 0.00315
Cl27 0.00285 -0.00108 0.00050
Cl28 -0.00010 0.00099 -0.00030
Cl29 -0.00190 -0.00042 -0.00024
Cl30 -0.00175 -0.00046 0.00003
Cl31 0.00367 -0.00026 -0.00091
Cl32 -0.00075 -0.00058 0.00068

Li12 moved by -0.01500 0.00001 0.00000; energy -90911.053935
Na1 0.00052 -0.00001 0.00025
Na2 -0.00059 0.00022 -0.00034
Na3 -0.00046 0.00023 -0.00010
Na4 -0.00235 0.00038 0.00175
Na5 -0.00425 0.00122 -0.00132
Cu1 -0.00040 -0.00032 -0.00089
Cu2 -0.00176 0.00017 -0.00311
Cu3 -0.00025 0.00005 -0.00015
Cu4 -0.00072 0.00004 0.00085
Li1 -0.00042 0.00027 -0.00092
Li2 0.00171 0.00185 -0.00086
Li3 -0.00166 -0.00273 0.00013
Li4 0.00248 -0.00034 0.00090
Li5 -0.00347 0.00111 -0.00208
Li6 -0.00300 0.00032 0.00018
Li7 -0.00093 -0.00195 -0.00255
Li8 0.00160 0.00265 -0.00105
Li9 -0.00033 0.00020 -0.00090
Li10 -0.00065 -0.00178 -0.00074
Li11 -0.00080 -0.00208 -0.00129
Li12 0.02320 -0.00177 0.00309
Li13 -0.00055 0.00010 0.00001
Li14 -0.00177 -0.00282 0.00110
Li15 0.00164 0.00247 -0.00011
Li16 0.00365 -0.00093 0.00239
Li17 -0.00020 -0.00004 0.00038
Li18 0.00148 0.00173 0.00062
Li19 -0.00031 0.00023 0.00085
Ag1 0.00014 0.00021 -0.00011
Ag2 0.00008 -0.00051 0.00134
K1 0.00011 0.00006 0.00012
K2 0.00042 0.00022 0.00061
Cl1 -0.00403 0.00022 -0.00033
Cl2 0.00056 -0.00140 0.00033
Cl3 0.00113 0.00030 -0.00063
Cl4 -0.00216 -0.00039 -0.00036
Cl5 -0.00016 0.00020 -0.00142
Cl6 -0.00028 0.00058 -0.00041
Cl7 -0.00010 -0.00058 -0.00055
Cl8 -0.00317 0.00047 0.00018
Cl9 0.00003 0.00019 -0.00045
Cl10 -0.00115 -0.00005 -0.00026
Cl11 -0.00094 -0.00050 0.00013
Cl12 -0.00031 0.00056 0.00011
Cl13 0.00023 -0.00013 -0.00078
Cl14 0.00027 0.00008 -0.00112
Cl15 0.00131 0.00106 0.00141
Cl16 0.00101 -0.00082 -0.00150
Cl17 -0.00035 -0.00033 0.00139
Cl18 0.00009 0.00007 0.00006
Cl19 0.00032 -0.00114 0.00032
Cl20 0.00007 0.00082 0.00009
Cl21 0.00026 0.00017 0.00070
Cl22 -0.00101 0.00053 0.00012
Cl23 0.00063 0.00060 0.00177
Cl24 -0.00071 0.00012 0.00024
Cl25 0.00022 -0.00117 0.00101
Cl26 -0.00424 0.00031 -0.00059
Cl27 -0.00298 0.00092 0.00046
Cl28 0.00047 -0.00108 0.00048
Cl29 0.00222 0.00059 0.00050
Cl30 0.00226 0.00070 0.00109
Cl31 -0.00358 0.00016 -0.00040
Cl32 0.00186 0.00051 0.00033

Li12 moved by 0.00396 0.01447 0.00000; energy -90911.053990
Na1 0.00046 -0.00022 0.00013
Na2 0.00031 0.00013 0.00065
Na3 0.00000 0.00033 -0.00035
Na4 -0.00025 -0.00006 0.00108
Na5 -0.00015 -0.00087 -0.00022
Cu1 -0.00020 0.00047 -0.00090
Cu2 -0.00031 -0.00016 -0.00086
Cu3 -0.00018 0.00022 0.00030
Cu4 -0.00024 0.00007 0.00065
Li1 -0.00021 0.00019 -0.00108
Li2 -0.00152 0.00116 -0.00405
Li3 0.00319 -0.00038 -0.00297
Li4 -0.00048 -0.00046 -0.00063
Li5 -0.00003 -0.00067 -0.00092
Li6 -0.00015 -0.00008 -0.00061
Li7 0.00173 -0.00034 0.00163
Li8 -0.00259 0.00157 0.00113
Li9 -0.00006 0.00074 -0.00069
Li10 0.00182 0.00652 -0.00064
Li11 0.00201 0.00015 0.00292
Li12 -0.00402 -0.01585 -0.00041
Li13 -0.00028 0.00068 0.00021
Li14 0.00305 -0.00025 -0.00171
Li15 -0.00240 0.00151 0.00194
Li16 -0.00012 -0.00116 0.00121
Li17 0.00001 0.00079 0.00050
Li18 -0.00153 0.00134 -0.00262
Li19 -0.00013 0.00012 0.00078
Ag1 0.00003 0.00015 -0.00028
Ag2 -0.00009 -0.00049 0.00111
K1 -0.00045 0.00001 -0.00010
K2 0.00039 0.00009 0.00054
Cl1 0.00066 0.00324 -0.00028
Cl2 0.00114 -0.00091 0.00031
Cl3 -0.00003 0.00018 -0.00042
Cl4 0.00056 0.00288 0.00059
Cl5 0.00022 -0.00018 0.00026
Cl6 -0.00059 -0.00165 -0.00039
Cl7 -0.00020 0.00001 -0.00068
Cl8 0.00007 0.00082 -0.00002
Cl9 -0.00021 0.00001 -0.00045
Cl10 0.00023 -0.00026 -0.00162
Cl11 -0.00071 -0.00059 -0.00045
Cl12 -0.00064 -0.00159 0.00002
Cl13 0.00006 0.00001 0.00027
Cl14 0.00010 0.00024 -0.00046
Cl15 0.00065 0.00068 0.00096
Cl16 0.00051 -0.00001 -0.00126
Cl17 0.00069 -0.00042 0.00042
Cl18 -0.00013 -0.00013 0.00011
Cl19 -0.00040 -0.00024 0.00071
Cl20 -0.00018 0.00055 -0.00032
Cl21 0.00004 -0.00180 0.00077
Cl22 -0.00044 0.00006 0.00181
Cl23 0.00041 -0.00164 0.00162
Cl24 -0.00027 0.00002 -0.00039
Cl25 0.00088 -0.00051 0.00097
Cl26 0.00040 0.00204 0.00109
Cl27 -0.00009 -0.00038 0.00066
Cl28 0.00021 0.00017 0.00016
Cl29 -0.00092 0.00033 -0.00014
Cl30 -0.00074 0.00051 0.00034
Cl31 0.00054 0.00307 -0.00048
Cl32 0.00056 0.00025 0.00058

Li12 moved by -0.00396 -0.01447 0.00000; energy -90911.053988
Na1 0.00069 -0.00032 -0.00006
Na2 0.00023 -0.00003 0.00073
Na3 -0.00034 0.00039 -0.00007
Na4 -0.00049 -0.00003 0.00064
Na5 -0.00003 0.00099 0.00009
Cu1 -0.00057 -0.00068 -0.00083
Cu2 -0.00030 -0.00020 -0.00072
Cu3 -0.00055 0.00042 -0.00051
Cu4 -0.00090 0.00018 0.00107
Li1 0.00009 0.00008 -0.00059
Li2 0.00214 -0.00044 0.00176
Li3 -0.00305 0.00023 0.00126
Li4 -0.00022 0.00109 -0.00074
Li5 -0.00001 0.00087 -0.00062
Li6 -0.00026 -0.00016 -0.00126
Li7 -0.00223 0.00005 -0.00433
Li8 0.00280 -0.00119 -0.00300
Li9 0.00011 -0.00058 -0.00109
Li10 -0.00175 -0.00679 -0.00076
Li11 -0.00213 -0.00027 -0.00316
Li12 0.00475 0.01572 -0.00032
Li13 -0.00019 -0.00069 -0.00012
Li14 -0.00312 0.00017 0.00231
Li15 0.00290 -0.00135 -0.00192
Li16 0.00037 0.00073 0.00091
Li17 -0.00033 -0.00060 0.00050
Li18 0.00178 -0.00089 0.00326
Li19 0.00008 -0.00003 0.00126
Ag1 0.00013 0.00013 -0.00023
Ag2 -0.00006 -0.00055 0.00110
K1 -0.00014 -0.00013 0.00051
K2 0.00064 0.00007 0.00020
Cl1 -0.00095 -0.00312 -0.00021
Cl2 -0.00072 0.00027 -0.00007
Cl3 -0.00005 -0.00018 -0.00051
Cl4 -0.00086 -0.00297 0.00063
Cl5 0.00085 -0.00026 -0.00198
Cl6 0.00027 0.00192 -0.00045
Cl7 -0.00023 -0.00002 -0.00091
Cl8 -0.00033 -0.00037 0.00025
Cl9 -0.00001 0.00038 -0.00056
Cl10 -0.00035 0.00018 0.00087
Cl11 -0.00062 -0.00071 -0.00028
Cl12 0.00014 0.00186 -0.00005
Cl13 0.00000 -0.00026 0.00037
Cl14 0.00017 -0.00008 -0.00059
Cl15 0.00040 0.00009 0.00106
Cl16 0.00039 0.00026 -0.00115
Cl17 0.00053 -0.00045 0.00253
Cl18 0.00004 0.00021 0.00002
Cl19 -0.00046 -0.00004 0.00082
Cl20 -0.00023 0.00039 -0.00003
Cl21 0.00073 0.00126 0.00073
Cl22 -0.00007 0.00005 -0.00044
Cl23 0.00104 0.00198 0.00170
Cl24 -0.00018 -0.00016 -0.00023
Cl25 -0.00107 0.00046 0.00060
Cl26 -0.00063 -0.00240 0.00115
Cl27 -0.00020 -0.00041 0.00032
Cl28 0.00016 -0.00027 0.00002
Cl29 0.00125 -0.00018 0.00040
Cl30 0.00123 -0.00024 0.00078
Cl31 -0.00093 -0.00304 -0.00049
Cl32 0.00056 -0.00034 0.00044

Li12 moved by 0.00303 0.00502 0.01381; energy -90911.053919
Na1 0.00043 -0.00010 0.00074
Na2 0.00123 -0.00014 0.00288
Na3 -0.00013 0.00024 0.00053
Na4 -0.00087 0.00032 0.00172
Na5 0.00144 -0.00086 -0.00286
Cu1 -0.00052 -0.00021 -0.00090
Cu2 0.00107 -0.00059 0.00271
Cu3 -0.00028 0.00064 0.00109
Cu4 -0.00064 0.00001 0.00158
Li1 0.00009 -0.00013 -0.00116
Li2 -0.00074 -0.00212 -0.00238
Li3 0.00056 -0.00155 -0.00262
Li4 -0.00172 0.00044 0.00238
Li5 0.00143 -0.00068 -0.00394
Li6 -0.00105 0.00020 -0.00005
Li7 0.00149 0.00234 -0.00023
Li8 -0.00079 0.00227 -0.00084
Li9 0.00005 0.00045 -0.00137
Li10 0.00076 0.00235 -0.00085
Li11 0.00184 0.00280 0.00087
Li12 -0.00695 -0.00449 -0.02444
Li13 -0.00020 0.00040 -0.00036
Li14 0.00038 -0.00156 -0.00147
Li15 -0.00079 0.00218 -0.00007
Li16 -0.00172 0.00016 0.00505
Li17 -0.00004 0.00038 0.00070
Li18 -0.00088 -0.00239 -0.00103
Li19 0.00009 -0.00018 0.00088
Ag1 -0.00015 0.00022 0.00039
Ag2 -0.00030 -0.00056 0.00176
K1 -0.00051 -0.00040 0.00120
K2 0.00039 0.00026 0.00134
Cl1 0.00108 0.00116 0.00278
Cl2 0.00023 -0.00012 0.00124
Cl3 -0.00059 0.00066 -0.00073
Cl4 0.00066 0.00083 0.00332
Cl5 0.00120 0.00081 -0.00118
Cl6 -0.00028 -0.00058 0.00000
Cl7 -0.00027 0.00101 -0.00161
Cl8 0.00026 0.00016 0.00315
Cl9 -0.00008 0.00034 -0.00114
Cl10 0.00009 -0.00162 -0.00142
Cl11 -0.00057 -0.00071 -0.00162
Cl12 -0.00043 -0.00050 0.00057
Cl13 0.00006 -0.00009 -0.00079
Cl14 0.00013 0.00011 -0.00141
Cl15 -0.00027 -0.00071 0.00008
Cl16 0.00063 -0.00037 -0.00130
Cl17 0.00065 -0.00137 0.00010
Cl18 0.00004 0.00005 -0.00057
Cl19 -0.00033 -0.00065 0.00073
Cl20 -0.00048 -0.00032 -0.00126
Cl21 0.00035 -0.00082 0.00120
Cl22 0.00028 0.00115 0.00050
Cl23 0.00055 -0.00044 0.00211
Cl24 0.00000 -0.00039 -0.00179
Cl25 0.00001 0.00017 0.00194
Cl26 0.00327 -0.00006 0.00688
Cl27 0.00033 -0.00031 0.00356
Cl28 -0.00004 0.00151 -0.00078
Cl29 -0.00033 -0.00026 0.00118
Cl30 -0.00005 -0.00003 0.00173
Cl31 0.00048 0.00107 0.00268
Cl32 0.00040 0.00065 0.00059

Li12 moved by -0.00303 -0.00502 -0.01381; energy -90911.053928
Na1 0.00073 -0.00043 -0.00068
Na2 -0.00070 0.00024 -0.00151
Na3 -0.00021 0.00047 -0.00095
Na4 0.00014 -0.00041 0.00001
Na5 -0.00165 0.00100 0.00274
Cu1 -0.00025 0.00000 -0.00084
Cu2 -0.00167 0.00024 -0.00426
Cu3 -0.00045 0.00000 -0.00129
Cu4 -0.00050 0.00023 0.00014
Li1 -0.00020 0.00039 -0.00052
Li2 0.00132 0.00282 0.00004
Li3 -0.00037 0.00139 0.00087
Li4 0.00100 0.00020 -0.00371
Li5 -0.00145 0.00087 0.00239
Li6 0.00064 -0.00044 -0.00181
Li7 -0.00199 -0.00259 -0.00250
Li8 0.00104 -0.00188 -0.00106
Li9 0.00000 -0.00029 -0.00042
Li10 -0.00069 -0.00261 -0.00055
Li11 -0.00196 -0.00297 -0.00107
Li12 0.00753 0.00442 0.02365
Li13 -0.00026 -0.00042 0.00046
Li14 -0.00049 0.00149 0.00211
Li15 0.00126 -0.00202 0.00012
Li16 0.00200 -0.00059 -0.00300
Li17 -0.00028 -0.00020 0.00031
Li18 0.00116 0.00285 0.00172
Li19 -0.00014 0.00027 0.00117
Ag1 0.00031 0.00006 -0.00090
Ag2 0.00015 -0.00049 0.00046
K1 -0.00008 0.00028 -0.00079
K2 0.00063 -0.00010 -0.00060
Cl1 -0.00169 -0.00094 -0.00382
Cl2 0.00017 -0.00052 -0.00101
Cl3 0.00052 -0.00067 -0.00021
Cl4 -0.00107 -0.00089 -0.00202
Cl5 -0.00014 -0.00126 -0.00056
Cl6 -0.00006 0.00086 -0.00087
Cl7 -0.00016 -0.00103 0.00002
Cl8 -0.00068 -0.00031 -0.00293
Cl9 -0.00013 0.00005 0.00012
Cl10 -0.00021 0.00156 0.00066
Cl11 -0.00076 -0.00059 0.00088
Cl12 -0.00006 0.00076 -0.00062
Cl13 0.00000 -0.00015 0.00143
Cl14 0.00013 0.00004 0.00035
Cl15 0.00132 0.00147 0.00194
Cl16 0.00026 0.00063 -0.00111
Cl17 0.00057 0.00049 0.00285
Cl18 -0.00014 0.00003 0.00070
Cl19 -0.00054 0.00037 0.00080
Cl20 0.00009 0.00127 0.00091
Cl21 0.00043 0.00028 0.00032
Cl22 -0.00079 -0.00103 0.00088
Cl23 0.00088 0.00080 0.00123
Cl24 -0.00045 0.00025 0.00118
Cl25 -0.00019 -0.00021 -0.00037
Cl26 -0.00305 -0.00046 -0.00399
Cl27 -0.00046 0.00011 -0.00261
Cl28 0.00041 -0.00160 0.00096
Cl29 0.00065 0.00043 -0.00093
Cl30 0.00056 0.00028 -0.00060
Cl31 -0.00076 -0.00108 -0.00375
Cl32 0.00071 -0.00073 0.00043

Li13 moved by 0.01500 -0.00001 0.00000; energy -90911.053966
Na1 0.00021 -0.00042 -0.00001
Na2 0.00031 0.00016 0.00084
Na3 -0.00032 0.00065 -0.00006
Na4 -0.00169 -0.00140 0.00070
Na5 0.00041 0.00141 -0.00004
Cu1 0.00114 -0.00019 0.00079
Cu2 -0.00017 -0.00046 -0.00107
Cu3 -0.00024 0.00033 -0.00014
Cu4 -0.00032 0.00015 0.00055
Li1 -0.00284 0.00063 -0.00227
Li2 0.00280 -0.00028 -0.00241
Li3 0.00087 0.00144 0.00021
Li4 -0.00033 0.00032 -0.00080
Li5 -0.00149 -0.00218 -0.00074
Li6 -0.00017 0.00006 -0.00086
Li7 -0.00003 -0.00041 -0.00123
Li8 -0.00115 -0.00109 -0.00136
Li9 0.00169 0.00277 -0.00180
Li10 0.00346 -0.00107 0.00062
Li11 0.00201 0.00256 -0.00091
Li12 0.00066 -0.00018 -0.00035
Li13 -0.01922 -0.00408 -0.00292
Li14 0.00027 -0.00015 0.00035
Li15 0.00404 -0.00092 0.00116
Li16 0.00039 -0.00039 0.00124
Li17 0.00259 -0.00037 -0.00054
Li18 -0.00143 -0.00225 0.00049
Li19 0.00082 0.00220 0.00218
Ag1 0.00040 0.00026 -0.00036
Ag2 -0.00252 -0.00007 0.00012
K1 -0.00012 -0.00015 0.00001
K2 0.00113 -0.00013 0.00116
Cl1 -0.00017 -0.00032 -0.00037
Cl2 0.00354 0.00090 -0.00005
Cl3 -0.00002 -0.00045 -0.00044
Cl4 -0.00012 -0.00046 0.00063
Cl5 -0.00013 0.00085 -0.00054
Cl6 0.00178 0.00036 0.00056
Cl7 0.00065 -0.00021 -0.00092
Cl8 -0.00047 0.00096 -0.00010
Cl9 -0.00052 -0.00020 -0.00065
Cl10 -0.00173 -0.00056 -0.00020
Cl11 -0.00097 -0.00058 0.00021
Cl12 -0.00246 -0.00035 -0.00051
Cl13 0.00026 -0.00018 0.00007
Cl14 0.00014 0.00039 -0.00056
Cl15 0.00036 0.00036 0.00094
Cl16 0.00521 -0.00015 0.00023
Cl17 0.00053 -0.00009 0.00134
Cl18 0.00022 -0.00003 -0.00090
Cl19 0.00010 -0.00052 0.00137
Cl20 0.00030 0.00031 0.00026
Cl21 -0.00088 -0.00038 0.00085
Cl22 -0.00067 -0.00029 0.00051
Cl23 0.00229 0.00028 0.00076
Cl24 -0.00037 -0.00002 -0.00029
Cl25 -0.00010 0.00064 0.00238
Cl26 -0.00060 0.00065 0.00148
Cl27 -0.00217 -0.00050 0.00001
Cl28 0.00005 0.00019 0.00116
Cl29 0.00370 0.00195 0.00002
Cl30 0.00025 -0.00025 0.00051
Cl31 -0.00055 0.00111 -0.00072
Cl32 0.00140 -0.00014 0.00038

Li13 moved by -0.01500 0.00001 0.00000; energy -90911.053973
Na1 0.00095 -0.00011 0.00008
Na2 0.00023 -0.00006 0.00053
Na3 -0.00002 0.00006 -0.00036
Na4 0.00098 0.00130 0.00103
Na5 -0.00062 -0.00128 -0.00009
Cu1 -0.00192 -0.00002 -0.00255
Cu2 -0.00043 0.00010 -0.00048
Cu3 -0.00049 0.00031 -0.00007
Cu4 -0.00081 0.00010 0.00117
Li1 0.00275 -0.00037 0.00059
Li2 -0.00222 0.00099 0.00009
Li3 -0.00070 -0.00159 -0.00195
Li4 -0.00036 0.00032 -0.00056
Li5 0.00149 0.00238 -0.00080
Li6 -0.00025 -0.00029 -0.00100
Li7 -0.00048 0.00013 -0.00150
Li8 0.00139 0.00148 -0.00054
Li9 -0.00163 -0.00265 0.00001
Li10 -0.00336 0.00079 -0.00200
Li11 -0.00210 -0.00266 0.00071
Li12 0.00003 0.00008 -0.00037
Li13 0.01874 0.00405 0.00325
Li14 -0.00037 0.00009 0.00028
Li15 -0.00360 0.00109 -0.00114
Li16 -0.00014 -0.00004 0.00085
Li17 -0.00290 0.00055 0.00154
Li18 0.00169 0.00270 0.00019
Li19 -0.00086 -0.00212 -0.00013
Ag1 -0.00024 0.00002 -0.00016
Ag2 0.00237 -0.00098 0.00210
K1 -0.00047 0.00003 0.00039
K2 -0.00010 0.00029 -0.00042
Cl1 -0.00013 0.00045 -0.00018
Cl2 -0.00311 -0.00152 0.00030
Cl3 -0.00006 0.00044 -0.00050
Cl4 -0.00021 0.00037 0.00061
Cl5 0.00120 -0.00129 -0.00119
Cl6 -0.00172 -0.00019 -0.00165
Cl7 -0.00108 0.00021 -0.00068
Cl8 0.00003 -0.00117 0.00030
Cl9 0.00030 0.00059 -0.00037
Cl10 0.00161 0.00049 -0.00056
Cl11 -0.00036 -0.00072 -0.00094
Cl12 0.00197 0.00063 0.00047
Cl13 -0.00020 -0.00006 0.00057
Cl14 0.00013 -0.00023 -0.00049
Cl15 0.00069 0.00040 0.00109
Cl16 -0.00449 0.00045 -0.00290
Cl17 0.00069 -0.00079 0.00161
Cl18 -0.00032 0.00011 0.00103
Cl19 -0.00097 0.00024 0.00016
Cl20 -0.00070 0.00063 -0.00061
Cl21 0.00167 -0.00016 0.00066
Cl22 0.00015 0.00041 0.00086
Cl23 -0.00077 0.00006 0.00269
Cl24 -0.00008 -0.00013 -0.00032
Cl25 -0.00036 -0.00062 -0.00064
Cl26 0.00042 -0.00103 0.00082
Cl27 0.00205 0.00034 0.00094
Cl28 0.00032 -0.00028 -0.00100
Cl29 -0.00340 -0.00177 0.00024
Cl30 0.00025 0.00050 0.00062
Cl31 0.00020 -0.00110 -0.00029
Cl32 -0.00029 0.00006 0.00064

Li13 moved by 0.00396 0.01447 0.00000; energy -90911.053861
Na1 0.00037 -0.00018 -0.00028
Na2 0.00036 0.00057 0.00064
Na3 0.00004 0.00026 0.00023
Na4 -0.00206 0.00124 -0.00205
Na5 0.00119 0.00527 0.00000
Cu1 -0.00046 0.00005 -0.00105
Cu2 -0.00038 -0.00016 -0.00069
Cu3 -0.00013 0.00026 -0.00035
Cu4 -0.00055 0.00017 0.00093
Li1 -0.00029 -0.00078 -0.00075
Li2 0.00050 0.00040 -0.00091
Li3 0.00210 -0.00028 0.00216
Li4 -0.00038 0.00033 -0.00067
Li5 -0.00273 0.00141 0.00127
Li6 -0.00007 0.00057 -0.00092
Li7 -0.00037 -0.00006 -0.00166
Li8 -0.00164 0.00102 -0.00386
Li9 0.00329 -0.00028 -0.00311
Li10 0.00004 -0.00100 -0.00087
Li11 0.00348 -0.00061 -0.00223
Li12 0.00033 0.00063 -0.00017
Li13 -0.00922 -0.03202 0.00020
Li14 -0.00009 0.00060 0.00049
Li15 0.00031 -0.00074 -0.00020
Li16 0.00000 -0.00019 0.00078
Li17 -0.00005 0.00014 0.00079
Li18 -0.00293 0.00178 0.00243
Li19 0.00215 0.00001 0.00405
Ag1 0.00034 0.00007 -0.00045
Ag2 -0.00031 -0.00124 0.00118
K1 -0.00042 -0.00005 0.00032
K2 0.00054 0.00011 0.00037
Cl1 -0.00054 -0.00172 -0.00020
Cl2 0.00239 0.00782 0.00016
Cl3 -0.00052 -0.00160 -0.00060
Cl4 -0.00053 -0.00172 0.00066
Cl5 0.00054 -0.00030 -0.00090
Cl6 0.00053 0.00321 -0.00044
Cl7 -0.00003 0.00004 -0.00188
Cl8 0.00076 -0.00057 0.00037
Cl9 -0.00015 0.00023 -0.00061
Cl10 -0.00007 0.00032 -0.00029
Cl11 -0.00069 -0.00053 -0.00036
Cl12 -0.00122 0.00051 -0.00019
Cl13 0.00000 -0.00018 0.00027
Cl14 0.00016 0.00000 -0.00037
Cl15 0.00048 0.00011 0.00101
Cl16 0.00161 0.00372 -0.00100
Cl17 0.00064 -0.00046 0.00164
Cl18 -0.00006 0.00001 0.00005
Cl19 -0.00078 -0.00007 0.00195
Cl20 -0.00036 0.00060 0.00087
Cl21 0.00041 -0.00010 0.00078
Cl22 -0.00027 0.00019 0.00054
Cl23 0.00145 0.00280 0.00165
Cl24 -0.00030 -0.00017 -0.00027
Cl25 0.00065 0.00319 0.00073
Cl26 -0.00008 -0.00029 0.00107
Cl27 -0.00123 0.00039 0.00017
Cl28 0.00029 0.00017 0.00005
Cl29 0.00257 0.00919 0.00012
Cl30 -0.00011 -0.00153 0.00062
Cl31 0.00073 -0.00045 -0.00026
Cl32 0.00071 -0.00012 -0.00093

Li13 moved by -0.00396 -0.01447 0.00000; energy -90911.053864
Na1 0.00079 -0.00034 0.00035
Na2 0.00017 -0.00047 0.00072
Na3 -0.00038 0.00045 -0.00065
Na4 0.00131 -0.00133 0.00374
Na5 -0.00140 -0.00514 -0.00013
Cu1 -0.00032 -0.00026 -0.00071
Cu2 -0.00022 -0.00020 -0.00086
Cu3 -0.00059 0.00037 0.00014
Cu4 -0.00059 0.00008 0.00078
Li1 0.00019 0.00105 -0.00095
Li2 0.00010 0.00030 -0.00143
Li3 -0.00191 0.00010 -0.00387
Li4 -0.00031 0.00030 -0.00068
Li5 0.00268 -0.00121 -0.00279
Li6 -0.00035 -0.00080 -0.00093
Li7 -0.00015 -0.00021 -0.00107
Li8 0.00190 -0.00064 0.00200
Li9 -0.00327 0.00045 0.00134
Li10 0.00001 0.00074 -0.00053
Li11 -0.00354 0.00046 0.00201
Li12 0.00037 -0.00073 -0.00055
Li13 0.00869 0.03200 -0.00020
Li14 -0.00001 -0.00066 0.00013
Li15 0.00018 0.00089 0.00024
Li16 0.00026 -0.00024 0.00131
Li17 -0.00029 0.00005 0.00023
Li18 0.00324 -0.00133 -0.00178
Li19 -0.00223 0.00010 -0.00203
Ag1 -0.00019 0.00022 -0.00006
Ag2 0.00016 0.00019 0.00106
K1 -0.00017 -0.00007 0.00009
K2 0.00048 0.00005 0.00038
Cl1 0.00021 0.00185 -0.00034
Cl2 -0.00228 -0.00963 0.00013
Cl3 0.00045 0.00159 -0.00032
Cl4 0.00020 0.00164 0.00057
Cl5 0.00053 -0.00015 -0.00083
Cl6 -0.00090 -0.00292 -0.00040
Cl7 -0.00040 -0.00006 0.00030
Cl8 -0.00121 0.00035 -0.00017
Cl9 -0.00007 0.00015 -0.00040
Cl10 -0.00005 -0.00038 -0.00048
Cl11 -0.00064 -0.00077 -0.00038
Cl12 0.00075 -0.00025 0.00015
Cl13 0.00006 -0.00006 0.00036
Cl14 0.00011 0.00015 -0.00067
Cl15 0.00057 0.00064 0.00101
Cl16 -0.00066 -0.00348 -0.00133
Cl17 0.00058 -0.00042 0.00131
Cl18 -0.00003 0.00007 0.00009
Cl19 -0.00009 -0.00022 -0.00044
Cl20 -0.00004 0.00036 -0.00121
Cl21 0.00037 -0.00044 0.00074
Cl22 -0.00024 -0.00007 0.00083
Cl23 -0.00003 -0.00243 0.00164
Cl24 -0.00015 0.00002 -0.00034
Cl25 -0.00080 -0.00324 0.00083
Cl26 -0.00010 -0.00008 0.00124
Cl27 0.00110 -0.00054 0.00078
Cl28 0.00008 -0.00026 0.00013
Cl29 -0.00189 -0.00786 0.00016
Cl30 0.00062 0.00178 0.00050
Cl31 -0.00107 0.00047 -0.00075
Cl32 0.00041 0.00006 0.00194

Li13 moved by 0.00303 0.00502 0.01381; energy -90911.053945
Na1 0.00042 -0.00071 0.00080
Na2 0.00035 0.00028 0.00106
Na3 -0.00004 0.00079 0.00103
Na4 -0.00128 -0.00236 -0.00007
Na5 0.00041 0.00203 -0.00018
Cu1 0.00160 -0.00011 0.00205
Cu2 -0.00060 0.00009 -0.00014
Cu3 -0.00049 0.00015 0.00065
Cu4 -0.00062 0.00033 0.00089
Li1 -0.00157 0.00031 0.00233
Li2 -0.00035 0.00094 -0.00029
Li3 0.00176 0.00215 0.00012
Li4 -0.00054 0.00052 -0.00027
Li5 -0.00111 0.00213 -0.00060
Li6 -0.00007 0.00022 -0.00068
Li7 -0.00019 -0.00041 -0.00152
Li8 -0.00088 -0.00211 -0.00218
Li9 0.00057 -0.00148 -0.00265
Li10 0.00152 -0.00100 -0.00364
Li11 0.00070 -0.00159 -0.00193
Li12 0.00041 0.00032 -0.00077
Li13 -0.00817 -0.01065 -0.01848
Li14 -0.00001 0.00031 -0.00010
Li15 0.00162 -0.00073 -0.00334
Li16 0.00023 -0.00055 0.00097
Li17 -0.00084 0.00056 0.00130
Li18 -0.00102 0.00232 0.00032
Li19 0.00188 0.00296 0.00204
Ag1 0.00017 -0.00004 0.00063
Ag2 -0.00161 -0.00059 0.00419
K1 -0.00038 0.00020 0.00109
K2 0.00120 -0.00030 0.00205
Cl1 -0.00040 -0.00057 0.00022
Cl2 0.00114 0.00233 0.00311
Cl3 -0.00015 -0.00073 -0.00016
Cl4 -0.00024 -0.00076 0.00089
Cl5 0.00068 -0.00078 -0.00091
Cl6 0.00064 0.00110 0.00183
Cl7 -0.00005 -0.00132 -0.00188
Cl8 -0.00016 0.00016 0.00120
Cl9 -0.00053 -0.00052 -0.00117
Cl10 -0.00062 0.00080 -0.00024
Cl11 -0.00043 -0.00062 -0.00121
Cl12 -0.00052 -0.00003 0.00130
Cl13 0.00000 -0.00011 -0.00090
Cl14 0.00011 0.00050 -0.00110
Cl15 0.00056 0.00043 0.00041
Cl16 0.00366 0.00077 0.00384
Cl17 0.00054 0.00020 0.00077
Cl18 0.00005 0.00001 -0.00172
Cl19 -0.00001 0.00079 0.00052
Cl20 0.00037 0.00150 -0.00062
Cl21 -0.00066 0.00039 0.00045
Cl22 -0.00067 -0.00067 -0.00002
Cl23 -0.00010 0.00122 0.00263
Cl24 -0.00023 0.00009 -0.00090
Cl25 0.00173 0.00078 0.00294
Cl26 0.00001 -0.00070 0.00102
Cl27 -0.00043 -0.00029 0.00152
Cl28 0.00040 -0.00025 -0.00077
Cl29 0.00153 0.00395 0.00314
Cl30 0.00013 -0.00048 0.00100
Cl31 -0.00006 0.00024 0.00065
Cl32 0.00060 -0.00135 -0.00053

Li13 moved by -0.00303 -0.00502 -0.01381; energy -90911.053944
Na1 0.00074 0.00018 -0.00073
Na2 0.00018 -0.00018 0.00031
Na3 -0.00030 -0.00008 -0.00144
Na4 0.00056 0.00227 0.00180
Na5 -0.00061 -0.00190 0.00004
Cu1 -0.00237 -0.00009 -0.00378
Cu2 0.00000 -0.00045 -0.00142
Cu3 -0.00023 0.00049 -0.00086
Cu4 -0.00052 -0.00008 0.00083
Li1 0.00144 -0.00005 -0.00397
Li2 0.00095 -0.00023 -0.00204
Li3 -0.00157 -0.00229 -0.00186
Li4 -0.00016 0.00012 -0.00109
Li5 0.00108 -0.00193 -0.00095
Li6 -0.00035 -0.00045 -0.00118
Li7 -0.00033 0.00013 -0.00123
Li8 0.00112 0.00248 0.00028
Li9 -0.00050 0.00164 0.00085
Li10 -0.00145 0.00073 0.00222
Li11 -0.00082 0.00145 0.00175
Li12 0.00028 -0.00042 0.00004
Li13 0.00793 0.01052 0.01876
Li14 -0.00008 -0.00037 0.00072
Li15 -0.00115 0.00089 0.00339
Li16 0.00002 0.00012 0.00112
Li17 0.00051 -0.00037 -0.00029
Li18 0.00130 -0.00187 0.00036
Li19 -0.00196 -0.00289 0.00001
Ag1 -0.00001 0.00032 -0.00114
Ag2 0.00148 -0.00046 -0.00198
K1 -0.00021 -0.00032 -0.00069
K2 -0.00018 0.00046 -0.00131
Cl1 0.00009 0.00070 -0.00076
Cl2 -0.00074 -0.00301 -0.00284
Cl3 0.00007 0.00072 -0.00078
Cl4 -0.00009 0.00067 0.00035
Cl5 0.00039 0.00033 -0.00083
Cl6 -0.00091 -0.00085 -0.00274
Cl7 -0.00039 0.00132 0.00028
Cl8 -0.00028 -0.00037 -0.00098
Cl9 0.00032 0.00092 0.00016
Cl10 0.00052 -0.00086 -0.00053
Cl11 -0.00091 -0.00067 0.00047
Cl12 0.00004 0.00030 -0.00135
Cl13 0.00006 -0.00013 0.00154
Cl14 0.00016 -0.00035 0.00005
Cl15 0.00049 0.00033 0.00162
Cl16 -0.00319 -0.00041 -0.00680
Cl17 0.00067 -0.00107 0.00219
Cl18 -0.00015 0.00007 0.00185
Cl19 -0.00086 -0.00106 0.00101
Cl20 -0.00078 -0.00056 0.00026
Cl21 0.00144 -0.00092 0.00107
Cl22 0.00016 0.00079 0.00139
Cl23 0.00174 -0.00092 0.00103
Cl24 -0.00022 -0.00024 0.00029
Cl25 -0.00197 -0.00080 -0.00131
Cl26 -0.00019 0.00033 0.00129
Cl27 0.00031 0.00013 -0.00056
Cl28 -0.00003 0.00017 0.00095
Cl29 -0.00118 -0.00367 -0.00291
Cl30 0.00038 0.00074 0.00013
Cl31 -0.00029 -0.00023 -0.00166
Cl32 0.00051 0.00127 0.00155

Li14 moved by 0.01500 -0.00001 0.00000; energy -90911.053954
Na1 0.00077 -0.00038 -0.00009
Na2 0.00193 -0.00035 -0.00015
Na3 0.00001 0.00036 -0.00026
Na4 -0.00141 -0.00199 0.00068
Na5 0.00362 -0.00099 0.00090
Cu1 -0.00050 -0.00020 -0.00115
Cu2 -0.00071 -0.00027 -0.00093
Cu3 -0.00036 0.00037 -0.00041
Cu4 -0.00433 0.00096 -0.00046
Li1 0.00007 0.00008 -0.00097
Li2 0.00027 0.00050 -0.00114
Li3 0.00034 -0.00025 -0.00075
Li4 -0.00017 0.00048 -0.00082
Li5 -0.00129 -0.00144 -0.00106
Li6 0.00111 -0.00055 0.00038
Li7 -0.00331 0.00052 -0.00265
Li8 0.00281 -0.00041 -0.00222
Li9 0.00118 0.00210 0.00017
Li10 -0.00149 -0.00262 -0.00058
Li11 0.00018 -0.00017 -0.00015
Li12 0.00207 0.00266 -0.00125
Li13 0.00009 -0.00014 0.00007
Li14 -0.02090 -0.00005 -0.00517
Li15 0.00091 0.00180 -0.00002
Li16 0.00095 0.00150 0.00198
Li17 -0.00165 -0.00115 0.00010
Li18 0.00364 -0.00083 0.00166
Li19 0.00151 0.00237 0.00021
Ag1 -0.00016 0.00039 -0.00017
Ag2 0.00017 -0.00062 0.00128
K1 -0.00004 -0.00015 0.00094
K2 0.00047 0.00022 0.00049
Cl1 -0.00200 -0.00051 -0.00076
Cl2 -0.00192 -0.00063 -0.00024
Cl3 0.00079 0.00023 0.00228
Cl4 -0.00152 -0.00044 0.00090
Cl5 0.00531 -0.00065 0.00066
Cl6 -0.00051 0.00131 -0.00073
Cl7 -0.00137 -0.00042 -0.00062
Cl8 0.00244 0.00000 0.00001
Cl9 0.00074 -0.00021 0.00000
Cl10 0.00001 -0.00068 -0.00028
Cl11 -0.00058 -0.00045 -0.00045
Cl12 0.00290 0.00062 0.00003
Cl13 -0.00015 -0.00013 0.00036
Cl14 0.00104 -0.00003 -0.00036
Cl15 0.00102 0.00046 0.00006
Cl16 0.00043 -0.00034 -0.00130
Cl17 0.00053 -0.00044 0.00247
Cl18 -0.00025 0.00012 0.00040
Cl19 -0.00098 -0.00050 0.00046
Cl20 -0.00055 0.00116 0.00015
Cl21 0.00115 -0.00026 0.00084
Cl22 -0.00040 0.00002 0.00063
Cl23 0.00020 0.00113 0.00210
Cl24 -0.00031 -0.00041 -0.00058
Cl25 -0.00011 -0.00051 0.00084
Cl26 0.00057 -0.00059 0.00178
Cl27 0.00003 -0.00051 0.00039
Cl28 0.00044 -0.00016 0.00013
Cl29 -0.00023 0.00106 0.00005
Cl30 0.00431 -0.00026 0.00262
Cl31 0.00280 -0.00029 -0.00050
Cl32 0.00033 0.00059 0.00020

Li14 moved by -0.01500 0.00001 0.00000; energy -90911.053955
Na1 0.00039 -0.00015 0.00015
Na2 -0.00138 0.00046 0.00152
Na3 -0.00035 0.00035 -0.00016
Na4 0.00066 0.00190 0.00105
Na5 -0.00379 0.00110 -0.00101
Cu1 -0.00027 -0.00001 -0.00058
Cu2 0.00011 -0.00009 -0.00063
Cu3 -0.00036 0.00027 0.00020
Cu4 0.00317 -0.00070 0.00218
Li1 -0.00018 0.00019 -0.00071
Li2 0.00033 0.00020 -0.00119
Li3 -0.00016 0.00009 -0.00099
Li4 -0.00053 0.00016 -0.00054
Li5 0.00126 0.00164 -0.00049
Li6 -0.00154 0.00032 -0.00224
Li7 0.00280 -0.00080 -0.00009
Li8 -0.00258 0.00079 0.00033
Li9 -0.00114 -0.00194 -0.00195
Li10 0.00158 0.00237 -0.00082
Li11 -0.00028 0.00003 -0.00004
Li12 -0.00138 -0.00279 0.00054
Li13 -0.00056 0.00013 0.00003
Li14 0.02096 -0.00009 0.00564
Li15 -0.00044 -0.00164 0.00006
Li16 -0.00068 -0.00194 0.00011
Li17 0.00134 0.00133 0.00092
Li18 -0.00339 0.00130 -0.00101
Li19 -0.00156 -0.00225 0.00184
Ag1 0.00032 -0.00010 -0.00035
Ag2 -0.00032 -0.00043 0.00094
K1 -0.00055 0.00003 -0.00054
K2 0.00055 -0.00006 0.00026
Cl1 0.00168 0.00065 0.00023
Cl2 0.00233 -0.00002 0.00047
Cl3 -0.00061 -0.00029 -0.00336
Cl4 0.00120 0.00035 0.00033
Cl5 -0.00437 0.00024 -0.00262
Cl6 0.00018 -0.00104 -0.00013
Cl7 0.00093 0.00041 -0.00097
Cl8 -0.00331 -0.00010 0.00048
Cl9 -0.00096 0.00059 -0.00101
Cl10 -0.00013 0.00061 -0.00049
Cl11 -0.00076 -0.00084 -0.00029
Cl12 -0.00339 -0.00033 -0.00007
Cl13 0.00021 -0.00011 0.00027
Cl14 -0.00077 0.00018 -0.00069
Cl15 0.00002 0.00029 0.00197
Cl16 0.00048 0.00060 -0.00111
Cl17 0.00068 -0.00044 0.00049
Cl18 0.00015 -0.00004 -0.00027
Cl19 0.00012 0.00023 0.00107
Cl20 0.00015 -0.00020 -0.00050
Cl21 -0.00037 -0.00028 0.00067
Cl22 -0.00012 0.00010 0.00075
Cl23 0.00124 -0.00078 0.00123
Cl24 -0.00015 0.00027 -0.00003
Cl25 -0.00006 0.00047 0.00074
Cl26 -0.00075 0.00022 0.00053
Cl27 -0.00016 0.00035 0.00056
Cl28 -0.00007 0.00008 0.00005
Cl29 0.00055 -0.00089 0.00020
Cl30 -0.00367 0.00047 -0.00126
Cl31 -0.00317 0.00030 -0.00051
Cl32 0.00078 -0.00067 0.00082

Li14 moved by 0.00396 0.01447 0.00000; energy -90911.053946
Na1 0.00051 -0.00024 0.00011
Na2 0.00042 0.00002 0.00086
Na3 -0.00006 0.00036 -0.00035
Na4 -0.00268 0.00121 0.00275
Na5 -0.00019 -0.00074 -0.00019
Cu1 -0.00060 0.00003 -0.00084
Cu2 -0.00056 -0.00010 -0.00121
Cu3 -0.00037 0.00033 -0.00008
Cu4 -0.00079 -0.00044 0.00078
Li1 -0.00008 0.00013 -0.00079
Li2 0.00042 0.00092 -0.00117
Li3 -0.00003 -0.00004 -0.00108
Li4 -0.00011 0.00026 -0.00083
Li5 -0.00173 0.00120 -0.00366
Li6 -0.00015 0.00001 -0.00091
Li7 -0.00043 -0.00090 -0.00142
Li8 0.00029 0.00027 -0.00071
Li9 0.00231 -0.00007 0.00210
Li10 -0.00288 0.00136 0.00129
Li11 -0.00011 0.00054 0.00004
Li12 0.00349 -0.00027 -0.00243
Li13 -0.00026 0.00062 0.00019
Li14 -0.00562 -0.02132 0.00018
Li15 0.00195 0.00676 -0.00013
Li16 0.00239 -0.00021 0.00392
Li17 -0.00196 0.00134 -0.00259
Li18 0.00017 -0.00057 0.00015
Li19 0.00266 -0.00027 -0.00094
Ag1 0.00029 0.00008 0.00005
Ag2 -0.00011 -0.00044 0.00088
K1 -0.00026 -0.00003 0.00021
K2 0.00057 0.00048 0.00047
Cl1 -0.00120 0.00045 -0.00059
Cl2 -0.00078 -0.00003 -0.00003
Cl3 0.00068 0.00292 -0.00049
Cl4 -0.00016 0.00017 0.00064
Cl5 0.00148 0.00280 -0.00074
Cl6 0.00078 -0.00035 -0.00009
Cl7 -0.00023 0.00020 -0.00076
Cl8 0.00053 0.00289 0.00008
Cl9 -0.00027 0.00042 0.00040
Cl10 -0.00074 -0.00245 -0.00040
Cl11 -0.00066 -0.00067 -0.00023
Cl12 0.00100 0.00458 -0.00003
Cl13 0.00001 -0.00017 0.00035
Cl14 0.00029 0.00024 -0.00113
Cl15 0.00062 0.00047 0.00103
Cl16 -0.00001 -0.00170 -0.00105
Cl17 0.00060 -0.00028 0.00148
Cl18 -0.00004 0.00008 0.00008
Cl19 -0.00039 -0.00002 0.00065
Cl20 -0.00020 0.00034 -0.00023
Cl21 0.00058 -0.00040 -0.00011
Cl22 -0.00035 -0.00016 0.00072
Cl23 0.00073 0.00015 0.00165
Cl24 -0.00027 -0.00006 -0.00047
Cl25 -0.00067 -0.00192 0.00069
Cl26 -0.00028 -0.00024 0.00242
Cl27 -0.00032 -0.00182 0.00052
Cl28 0.00022 -0.00019 0.00015
Cl29 0.00100 -0.00046 0.00024
Cl30 0.00104 0.00337 0.00059
Cl31 -0.00013 0.00155 -0.00059
Cl32 0.00060 0.00001 0.00060

Li14 moved by -0.00396 -0.01447 0.00000; energy -90911.053948
Na1 0.00065 -0.00029 -0.00004
Na2 0.00011 0.00009 0.00052
Na3 -0.00028 0.00035 -0.00007
Na4 0.00199 -0.00130 -0.00105
Na5 -0.00004 0.00087 0.00006
Cu1 -0.00018 -0.00024 -0.00089
Cu2 -0.00003 -0.00026 -0.00034
Cu3 -0.00036 0.00031 -0.00013
Cu4 -0.00035 0.00069 0.00096
Li1 -0.00003 0.00013 -0.00088
Li2 0.00017 -0.00022 -0.00115
Li3 0.00020 -0.00012 -0.00065
Li4 -0.00058 0.00038 -0.00052
Li5 0.00173 -0.00101 0.00216
Li6 -0.00028 -0.00024 -0.00097
Li7 -0.00008 0.00062 -0.00134
Li8 -0.00002 0.00011 -0.00119
Li9 -0.00224 0.00020 -0.00386
Li10 0.00291 -0.00162 -0.00266
Li11 0.00001 -0.00068 -0.00024
Li12 -0.00283 0.00020 0.00173
Li13 -0.00020 -0.00064 -0.00009
Li14 0.00543 0.02111 0.00049
Li15 -0.00149 -0.00660 0.00017
Li16 -0.00216 -0.00021 -0.00186
Li17 0.00162 -0.00116 0.00357
Li18 0.00013 0.00101 0.00052
Li19 -0.00268 0.00034 0.00297
Ag1 -0.00013 0.00020 -0.00056
Ag2 -0.00003 -0.00061 0.00134
K1 -0.00033 -0.00009 0.00020
K2 0.00045 -0.00032 0.00027
Cl1 0.00090 -0.00033 0.00005
Cl2 0.00117 -0.00060 0.00027
Cl3 -0.00077 -0.00293 -0.00044
Cl4 -0.00016 -0.00027 0.00059
Cl5 -0.00035 -0.00326 -0.00092
Cl6 -0.00110 0.00063 -0.00077
Cl7 -0.00020 -0.00020 -0.00084
Cl8 -0.00093 -0.00311 0.00010
Cl9 0.00005 -0.00001 -0.00140
Cl10 0.00064 0.00239 -0.00036
Cl11 -0.00068 -0.00063 -0.00051
Cl12 -0.00123 -0.00343 -0.00001
Cl13 0.00005 -0.00007 0.00029
Cl14 -0.00003 -0.00010 0.00008
Cl15 0.00042 0.00028 0.00100
Cl16 0.00089 0.00197 -0.00134
Cl17 0.00061 -0.00060 0.00149
Cl18 -0.00006 0.00000 0.00005
Cl19 -0.00048 -0.00025 0.00088
Cl20 -0.00020 0.00060 -0.00012
Cl21 0.00021 -0.00014 0.00162
Cl22 -0.00017 0.00028 0.00066
Cl23 0.00071 0.00021 0.00168
Cl24 -0.00018 -0.00009 -0.00014
Cl25 0.00048 0.00188 0.00087
Cl26 0.00010 -0.00015 -0.00012
Cl27 0.00021 0.00166 0.00043
Cl28 0.00014 0.00011 0.00002
Cl29 -0.00069 0.00063 0.00001
Cl30 -0.00058 -0.00310 0.00046
Cl31 -0.00042 -0.00229 -0.00044
Cl32 0.00051 -0.00009 0.00041

Li14 moved by 0.00303 0.00502 0.01381; energy -90911.053917
Na1 0.00035 -0.00007 0.00082
Na2 -0.00019 0.00050 0.00146
Na3 -0.00028 0.00024 0.00068
Na4 -0.00145 0.00191 0.00112
Na5 0.00138 -0.00077 -0.00278
Cu1 -0.00073 0.00010 -0.00042
Cu2 -0.00055 -0.00053 0.00000
Cu3 -0.00024 0.00035 0.00060
Cu4 -0.00246 0.00016 0.00403
Li1 -0.00027 0.00017 -0.00054
Li2 0.00039 0.00042 -0.00107
Li3 0.00027 -0.00036 -0.00108
Li4 -0.00035 0.00021 0.00002
Li5 -0.00113 -0.00244 -0.00210
Li6 0.00122 -0.00064 0.00174
Li7 -0.00202 -0.00009 0.00216
Li8 -0.00063 0.00070 0.00002
Li9 0.00205 0.00290 0.00001
Li10 -0.00105 0.00203 -0.00065
Li11 0.00001 0.00025 -0.00043
Li12 0.00091 -0.00154 -0.00219
Li13 -0.00018 0.00036 -0.00038
Li14 -0.00924 -0.00617 -0.02421
Li15 0.00097 0.00275 -0.00012
Li16 0.00197 0.00227 0.00196
Li17 -0.00124 -0.00230 -0.00092
Li18 0.00174 -0.00066 -0.00284
Li19 0.00033 -0.00139 -0.00066
Ag1 0.00034 0.00047 0.00115
Ag2 -0.00003 -0.00084 0.00121
K1 0.00023 -0.00025 0.00200
K2 0.00060 0.00019 0.00077
Cl1 -0.00072 -0.00021 0.00088
Cl2 -0.00010 -0.00059 0.00133
Cl3 0.00114 0.00093 0.00116
Cl4 -0.00065 0.00059 0.00039
Cl5 0.00416 0.00010 0.00462
Cl6 -0.00016 0.00049 0.00083
Cl7 -0.00048 0.00081 -0.00102
Cl8 0.00039 0.00090 0.00319
Cl9 0.00050 0.00124 -0.00094
Cl10 -0.00018 -0.00099 -0.00002
Cl11 -0.00057 -0.00013 -0.00110
Cl12 0.00061 0.00147 0.00324
Cl13 -0.00006 -0.00005 -0.00047
Cl14 0.00026 -0.00076 -0.00192
Cl15 0.00082 0.00052 -0.00064
Cl16 0.00018 -0.00050 -0.00066
Cl17 0.00066 -0.00044 0.00048
Cl18 0.00009 -0.00003 -0.00067
Cl19 -0.00083 -0.00088 -0.00030
Cl20 -0.00008 -0.00006 -0.00038
Cl21 0.00056 -0.00116 -0.00032
Cl22 -0.00033 0.00006 0.00009
Cl23 0.00082 -0.00029 0.00154
Cl24 -0.00058 -0.00071 -0.00111
Cl25 -0.00012 -0.00080 0.00114
Cl26 0.00031 0.00079 0.00087
Cl27 -0.00024 -0.00068 0.00094
Cl28 0.00026 0.00001 -0.00070
Cl29 0.00018 0.00026 0.00108
Cl30 0.00270 0.00072 0.00655
Cl31 0.00028 0.00053 0.00283
Cl32 0.00043 0.00095 -0.00020

Li14 moved by -0.00303 -0.00502 -0.01381; energy -90911.053909
Na1 0.00081 -0.00046 -0.00075
Na2 0.00072 -0.00039 -0.00009
Na3 -0.00006 0.00048 -0.00109
Na4 0.00073 -0.00201 0.00061
Na5 -0.00159 0.00090 0.00264
Cu1 -0.00004 -0.00031 -0.00132
Cu2 -0.00005 0.00017 -0.00155
Cu3 -0.00049 0.00029 -0.00081
Cu4 0.00135 0.00009 -0.00232
Li1 0.00016 0.00010 -0.00114
Li2 0.00020 0.00028 -0.00126
Li3 -0.00009 0.00020 -0.00066
Li4 -0.00035 0.00042 -0.00138
Li5 0.00110 0.00262 0.00055
Li6 -0.00164 0.00040 -0.00359
Li7 0.00147 -0.00019 -0.00487
Li8 0.00089 -0.00032 -0.00192
Li9 -0.00198 -0.00272 -0.00181
Li10 0.00112 -0.00229 -0.00076
Li11 -0.00011 -0.00039 0.00024
Li12 -0.00020 0.00146 0.00146
Li13 -0.00029 -0.00038 0.00048
Li14 0.00917 0.00611 0.02483
Li15 -0.00051 -0.00260 0.00016
Li16 -0.00173 -0.00273 0.00013
Li17 0.00093 0.00250 0.00195
Li18 -0.00147 0.00111 0.00352
Li19 -0.00039 0.00148 0.00272
Ag1 -0.00018 -0.00019 -0.00166
Ag2 -0.00011 -0.00020 0.00101
K1 -0.00083 0.00013 -0.00160
K2 0.00042 -0.00002 -0.00002
Cl1 0.00040 0.00035 -0.00142
Cl2 0.00051 -0.00006 -0.00108
Cl3 -0.00117 -0.00096 -0.00215
Cl4 0.00032 -0.00068 0.00085
Cl5 -0.00349 -0.00042 -0.00692
Cl6 -0.00017 -0.00021 -0.00170
Cl7 0.00006 -0.00082 -0.00058
Cl8 -0.00091 -0.00109 -0.00292
Cl9 -0.00072 -0.00085 -0.00008
Cl10 0.00006 0.00092 -0.00075
Cl11 -0.00077 -0.00117 0.00036
Cl12 -0.00107 -0.00113 -0.00328
Cl13 0.00012 -0.00020 0.00110
Cl14 0.00000 0.00092 0.00087
Cl15 0.00022 0.00024 0.00267
Cl16 0.00071 0.00075 -0.00175
Cl17 0.00056 -0.00044 0.00248
Cl18 -0.00019 0.00011 0.00081
Cl19 -0.00004 0.00060 0.00183
Cl20 -0.00032 0.00101 0.00003
Cl21 0.00023 0.00062 0.00183
Cl22 -0.00018 0.00006 0.00128
Cl23 0.00062 0.00065 0.00180
Cl24 0.00013 0.00056 0.00050
Cl25 -0.00006 0.00076 0.00044
Cl26 -0.00049 -0.00117 0.00144
Cl27 0.00011 0.00053 0.00002
Cl28 0.00011 -0.00009 0.00088
Cl29 0.00014 -0.00009 -0.00083
Cl30 -0.00179 -0.00058 -0.00484
Cl31 -0.00065 -0.00059 -0.00385
Cl32 0.00068 -0.00102 0.00122

Li15 moved by 0.01500 -0.00001 0.00000; energy -90911.053928
Na1 0.00078 -0.00019 0.00001
Na2 0.00051 -0.00021 0.00078
Na3 -0.00008 0.00019 -0.00041
Na4 0.00116 0.00216 -0.00009
Na5 0.00019 -0.00012 -0.00003
Cu1 -0.00014 0.00013 -0.00097
Cu2 -0.00047 0.00010 -0.00071
Cu3 0.00000 0.00032 0.00016
Cu4 -0.00058 0.00019 0.00099
Li1 0.00140 -0.00012 0.00057
Li2 -0.00268 0.00095 -0.00233
Li3 0.00278 -0.00068 -0.00207
Li4 -0.00032 0.00009 -0.00087
Li5 0.00082 0.00217 0.00038
Li6 -0.00018 -0.00013 -0.00112
Li7 -0.00027 0.00001 -0.00135
Li8 0.00043 -0.00001 -0.00076
Li9 -0.00136 -0.00167 -0.00123
Li10 0.00190 0.00252 -0.00154
Li11 0.00382 -0.00100 0.00097
Li12 -0.00106 -0.00240 -0.00031
Li13 0.00361 -0.00100 0.00108
Li14 0.00062 0.00157 0.00038
Li15 -0.02467 0.00202 -0.00938
Li16 -0.00128 -0.00210 0.00079
Li17 0.00073 0.00242 0.00180
Li18 0.00053 0.00008 0.00038
Li19 -0.00143 -0.00235 0.00112
Ag1 -0.00046 0.00005 -0.00017
Ag2 0.00231 -0.00088 -0.00018
K1 -0.00033 -0.00014 0.00006
K2 -0.00127 0.00046 -0.00005
Cl1 -0.00041 0.00132 -0.00045
Cl2 -0.00029 0.00083 -0.00013
Cl3 0.00010 -0.00036 -0.00063
Cl4 -0.00063 0.00082 0.00100
Cl5 0.00063 -0.00069 -0.00084
Cl6 -0.00230 -0.00047 -0.00099
Cl7 -0.00069 0.00131 -0.00049
Cl8 -0.00022 -0.00048 0.00001
Cl9 0.00053 0.00016 -0.00066
Cl10 0.00778 -0.00122 0.00607
Cl11 -0.00097 -0.00100 -0.00075
Cl12 0.00266 -0.00028 0.00005
Cl13 -0.00004 -0.00011 0.00086
Cl14 0.00030 -0.00011 -0.00030
Cl15 0.00073 0.00031 0.00105
Cl16 0.00285 0.00028 -0.00062
Cl17 0.00052 -0.00045 0.00151
Cl18 -0.00026 0.00006 0.00015
Cl19 -0.00057 0.00048 0.00034
Cl20 -0.00140 -0.00018 -0.00004
Cl21 0.00086 -0.00063 0.00125
Cl22 -0.00040 0.00013 0.00184
Cl23 -0.00061 -0.00016 0.00183
Cl24 -0.00026 0.00056 -0.00093
Cl25 0.00401 -0.00029 0.00309
Cl26 0.00080 -0.00027 0.00116
Cl27 0.00076 0.00039 0.00116
Cl28 0.00056 -0.00028 -0.00073
Cl29 -0.00218 -0.00034 -0.00029
Cl30 0.00035 -0.00037 0.00069
Cl31 0.00276 -0.00094 -0.00039
Cl32 -0.00005 -0.00039 0.00022

Li15 moved by -0.01500 0.00001 0.00000; energy -90911.053921
Na1 0.00038 -0.00033 0.00006
Na2 0.00002 0.00031 0.00059
Na3 -0.00026 0.00052 -0.00001
Na4 -0.00188 -0.00222 0.00180
Na5 -0.00040 0.00025 -0.00011
Cu1 -0.00063 -0.00034 -0.00077
Cu2 -0.00013 -0.00046 -0.00085
Cu3 -0.00072 0.00032 -0.00037
Cu4 -0.00056 0.00006 0.00073
Li1 -0.00152 0.00038 -0.00225
Li2 0.00329 -0.00024 0.00000
Li3 -0.00261 0.00052 0.00034
Li4 -0.00037 0.00055 -0.00049
Li5 -0.00085 -0.00197 -0.00192
Li6 -0.00024 -0.00010 -0.00074
Li7 -0.00024 -0.00029 -0.00139
Li8 -0.00018 0.00039 -0.00114
Li9 0.00140 0.00184 -0.00057
Li10 -0.00184 -0.00281 0.00015
Li11 -0.00395 0.00088 -0.00119
Li12 0.00177 0.00232 -0.00042
Li13 -0.00404 0.00096 -0.00097
Li14 -0.00072 -0.00163 0.00024
Li15 0.02517 -0.00188 0.00967
Li16 0.00154 0.00166 0.00131
Li17 -0.00104 -0.00225 -0.00080
Li18 -0.00025 0.00037 0.00029
Li19 0.00136 0.00243 0.00094
Ag1 0.00062 0.00024 -0.00034
Ag2 -0.00245 -0.00017 0.00240
K1 -0.00026 0.00002 0.00035
K2 0.00228 -0.00029 0.00080
Cl1 0.00009 -0.00119 -0.00009
Cl2 0.00070 -0.00146 0.00037
Cl3 -0.00016 0.00034 -0.00031
Cl4 0.00031 -0.00091 0.00023
Cl5 0.00043 0.00024 -0.00090
Cl6 0.00197 0.00076 0.00014
Cl7 0.00025 -0.00132 -0.00110
Cl8 -0.00022 0.00027 0.00020
Cl9 -0.00075 0.00023 -0.00035
Cl10 -0.00814 0.00124 -0.00726
Cl11 -0.00036 -0.00029 0.00001
Cl12 -0.00316 0.00055 -0.00009
Cl13 0.00010 -0.00013 -0.00023
Cl14 -0.00004 0.00026 -0.00075
Cl15 0.00032 0.00045 0.00098
Cl16 -0.00158 -0.00013 -0.00204
Cl17 0.00069 -0.00042 0.00145
Cl18 0.00017 0.00002 -0.00002
Cl19 -0.00030 -0.00076 0.00119
Cl20 0.00099 0.00112 -0.00031
Cl21 -0.00008 0.00010 0.00027
Cl22 -0.00011 -0.00001 -0.00048
Cl23 0.00206 0.00052 0.00150
Cl24 -0.00019 -0.00070 0.00032
Cl25 -0.00405 0.00020 -0.00128
Cl26 -0.00099 -0.00011 0.00115
Cl27 -0.00120 -0.00046 -0.00001
Cl28 -0.00019 0.00020 0.00090
Cl29 0.00249 0.00050 0.00054
Cl30 0.00016 0.00062 0.00044
Cl31 -0.00310 0.00096 -0.00062
Cl32 0.00117 0.00032 0.00080

Li15 moved by 0.00396 0.01447 0.00000; energy -90911.053982
Na1 0.00065 -0.00029 -0.00003
Na2 0.00017 0.00012 0.00050
Na3 -0.00028 0.00035 -0.00007
Na4 0.00224 -0.00015 -0.00100
Na5 -0.00015 0.00065 0.00007
Cu1 -0.00018 -0.00025 -0.00089
Cu2 -0.00003 -0.00027 -0.00036
Cu3 -0.00036 0.00032 -0.00012
Cu4 -0.00041 0.00056 0.00085
Li1 0.00002 0.00028 -0.00086
Li2 0.00009 -0.00040 -0.00105
Li3 0.00022 0.00001 -0.00064
Li4 -0.00059 0.00037 -0.00053
Li5 0.00202 0.00013 0.00215
Li6 -0.00024 -0.00012 -0.00095
Li7 -0.00011 0.00039 -0.00142
Li8 0.00002 0.00024 -0.00120
Li9 -0.00199 0.00110 -0.00386
Li10 0.00316 -0.00049 -0.00262
Li11 0.00000 -0.00078 -0.00027
Li12 -0.00235 0.00139 0.00162
Li13 -0.00020 -0.00081 -0.00011
Li14 0.00179 0.00662 0.00050
Li15 -0.00446 -0.01682 0.00012
Li16 -0.00201 0.00068 -0.00190
Li17 0.00207 -0.00004 0.00366
Li18 0.00006 0.00083 0.00053
Li19 -0.00255 0.00118 0.00302
Ag1 -0.00013 0.00019 -0.00055
Ag2 -0.00008 -0.00058 0.00136
K1 -0.00032 -0.00005 0.00019
K2 0.00042 -0.00045 0.00020
Cl1 0.00080 -0.00037 0.00004
Cl2 0.00113 -0.00066 0.00027
Cl3 -0.00026 -0.00165 -0.00055
Cl4 -0.00010 -0.00012 0.00058
Cl5 0.00005 -0.00214 -0.00082
Cl6 -0.00105 0.00055 -0.00076
Cl7 -0.00020 -0.00005 -0.00082
Cl8 -0.00064 -0.00180 0.00014
Cl9 0.00004 -0.00009 -0.00142
Cl10 0.00097 0.00357 -0.00030
Cl11 -0.00064 -0.00057 -0.00045
Cl12 0.00008 0.00180 -0.00014
Cl13 0.00004 -0.00007 0.00028
Cl14 -0.00002 -0.00012 0.00007
Cl15 0.00042 0.00024 0.00098
Cl16 0.00115 0.00350 -0.00126
Cl17 0.00061 -0.00061 0.00148
Cl18 -0.00006 0.00001 0.00006
Cl19 -0.00042 -0.00003 0.00087
Cl20 -0.00015 0.00072 -0.00014
Cl21 0.00019 -0.00019 0.00160
Cl22 -0.00018 0.00025 0.00066
Cl23 0.00073 0.00040 0.00168
Cl24 -0.00016 0.00007 -0.00025
Cl25 0.00071 0.00293 0.00075
Cl26 0.00006 -0.00031 -0.00008
Cl27 0.00058 0.00292 0.00041
Cl28 0.00014 0.00008 0.00003
Cl29 -0.00069 0.00048 0.00002
Cl30 -0.00016 -0.00187 0.00066
Cl31 -0.00006 -0.00082 -0.00038
Cl32 0.00057 0.00008 0.00042

Li15 moved by -0.00396 -0.01447 0.00000; energy -90911.053977
Na1 0.00051 -0.00024 0.00010
Na2 0.00037 -0.00002 0.00087
Na3 -0.00006 0.00036 -0.00035
Na4 -0.00293 0.00004 0.00269
Na5 -0.00006 -0.00053 -0.00020
Cu1 -0.00060 0.00005 -0.00085
Cu2 -0.00056 -0.00010 -0.00119
Cu3 -0.00037 0.00031 -0.00009
Cu4 -0.00073 -0.00031 0.00086
Li1 -0.00015 -0.00002 -0.00083
Li2 0.00051 0.00111 -0.00130
Li3 -0.00003 -0.00018 -0.00111
Li4 -0.00011 0.00026 -0.00082
Li5 -0.00202 0.00004 -0.00365
Li6 -0.00018 -0.00012 -0.00090
Li7 -0.00041 -0.00067 -0.00131
Li8 0.00022 0.00015 -0.00069
Li9 0.00207 -0.00094 0.00211
Li10 -0.00313 0.00025 0.00124
Li11 -0.00008 0.00064 0.00007
Li12 0.00301 -0.00149 -0.00232
Li13 -0.00028 0.00080 0.00021
Li14 -0.00189 -0.00668 0.00012
Li15 0.00496 0.01722 -0.00013
Li16 0.00224 -0.00112 0.00396
Li17 -0.00241 0.00024 -0.00269
Li18 0.00021 -0.00037 0.00014
Li19 0.00253 -0.00108 -0.00099
Ag1 0.00029 0.00009 0.00003
Ag2 -0.00008 -0.00047 0.00087
K1 -0.00027 -0.00006 0.00021
K2 0.00060 0.00061 0.00056
Cl1 -0.00110 0.00051 -0.00057
Cl2 -0.00073 0.00001 -0.00002
Cl3 0.00018 0.00165 -0.00037
Cl4 -0.00023 0.00004 0.00065
Cl5 0.00102 0.00169 -0.00090
Cl6 0.00074 -0.00029 -0.00010
Cl7 -0.00023 0.00003 -0.00077
Cl8 0.00022 0.00159 0.00006
Cl9 -0.00026 0.00047 0.00041
Cl10 -0.00099 -0.00366 -0.00034
Cl11 -0.00070 -0.00073 -0.00029
Cl12 -0.00077 -0.00228 0.00010
Cl13 0.00002 -0.00017 0.00035
Cl14 0.00029 0.00027 -0.00111
Cl15 0.00063 0.00052 0.00103
Cl16 -0.00029 -0.00323 -0.00113
Cl17 0.00060 -0.00027 0.00148
Cl18 -0.00003 0.00007 0.00008
Cl19 -0.00045 -0.00025 0.00066
Cl20 -0.00025 0.00023 -0.00022
Cl21 0.00059 -0.00036 -0.00009
Cl22 -0.00034 -0.00013 0.00072
Cl23 0.00071 -0.00005 0.00165
Cl24 -0.00028 -0.00020 -0.00037
Cl25 -0.00094 -0.00297 0.00074
Cl26 -0.00024 -0.00006 0.00237
Cl27 -0.00069 -0.00308 0.00052
Cl28 0.00023 -0.00016 0.00016
Cl29 0.00100 -0.00030 0.00023
Cl30 0.00066 0.00212 0.00045
Cl31 -0.00015 0.00137 -0.00064
Cl32 0.00054 -0.00014 0.00060

Li15 moved by 0.00303 0.00502 0.01381; energy -90911.053875
Na1 0.00070 -0.00048 0.00073
Na2 0.00040 -0.00017 0.00075
Na3 -0.00027 0.00054 0.00064
Na4 -0.00024 -0.00132 -0.00039
Na5 -0.00008 0.00041 -0.00046
Cu1 -0.00044 -0.00024 -0.00033
Cu2 -0.00035 0.00021 0.00036
Cu3 -0.00025 0.00028 0.00097
Cu4 -0.00041 0.00041 0.00064
Li1 0.00148 -0.00014 0.00177
Li2 -0.00133 0.00070 0.00231
Li3 -0.00066 0.00039 -0.00002
Li4 -0.00059 0.00061 0.00008
Li5 0.00183 0.00302 0.00022
Li6 -0.00032 -0.00002 -0.00058
Li7 -0.00018 0.00012 -0.00129
Li8 0.00032 -0.00010 -0.00114
Li9 -0.00107 -0.00270 -0.00228
Li10 0.00052 -0.00163 -0.00242
Li11 0.00191 -0.00099 -0.00349
Li12 -0.00062 0.00200 -0.00046
Li13 0.00126 -0.00090 -0.00331
Li14 0.00063 0.00232 0.00030
Li15 -0.01282 -0.00313 -0.03041
Li16 -0.00100 -0.00303 0.00000
Li17 0.00182 0.00319 0.00182
Li18 0.00019 0.00058 -0.00005
Li19 -0.00096 0.00213 0.00122
Ag1 -0.00024 -0.00012 0.00075
Ag2 -0.00083 -0.00015 0.00222
K1 -0.00038 -0.00003 0.00080
K2 -0.00031 -0.00010 0.00335
Cl1 -0.00014 0.00055 0.00089
Cl2 0.00013 -0.00004 0.00138
Cl3 -0.00019 -0.00062 -0.00007
Cl4 -0.00006 -0.00055 0.00050
Cl5 0.00046 -0.00103 -0.00049
Cl6 -0.00076 -0.00021 0.00080
Cl7 -0.00005 -0.00070 -0.00103
Cl8 -0.00046 -0.00068 0.00060
Cl9 -0.00008 -0.00088 -0.00141
Cl10 0.00643 -0.00024 0.01106
Cl11 -0.00083 -0.00113 -0.00147
Cl12 0.00038 0.00062 0.00322
Cl13 0.00008 -0.00018 -0.00066
Cl14 0.00021 0.00056 -0.00083
Cl15 0.00046 0.00028 0.00024
Cl16 0.00167 0.00102 0.00165
Cl17 0.00062 -0.00041 0.00084
Cl18 -0.00013 0.00015 -0.00056
Cl19 -0.00053 0.00086 -0.00008
Cl20 -0.00044 0.00107 -0.00067
Cl21 0.00070 0.00046 0.00028
Cl22 -0.00011 -0.00005 -0.00009
Cl23 0.00010 0.00085 0.00151
Cl24 -0.00013 0.00080 -0.00145
Cl25 0.00261 0.00055 0.00685
Cl26 0.00003 -0.00138 -0.00008
Cl27 0.00132 0.00068 0.00316
Cl28 0.00036 -0.00025 -0.00146
Cl29 -0.00015 -0.00001 0.00143
Cl30 0.00030 -0.00072 0.00101
Cl31 0.00041 -0.00019 0.00287
Cl32 0.00001 -0.00079 -0.00027

Li15 moved by -0.00303 -0.00502 -0.01381; energy -90911.053871
Na1 0.00046 -0.00005 -0.00066
Na2 0.00014 0.00028 0.00062
Na3 -0.00007 0.00017 -0.00106
Na4 -0.00049 0.00123 0.00212
Na5 -0.00013 -0.00028 0.00033
Cu1 -0.00033 0.00003 -0.00141
Cu2 -0.00024 -0.00057 -0.00191
Cu3 -0.00048 0.00036 -0.00118
Cu4 -0.00072 -0.00017 0.00108
Li1 -0.00159 0.00041 -0.00344
Li2 0.00190 0.00001 -0.00461
Li3 0.00084 -0.00055 -0.00172
Li4 -0.00011 0.00002 -0.00144
Li5 -0.00183 -0.00280 -0.00175
Li6 -0.00010 -0.00022 -0.00127
Li7 -0.00034 -0.00039 -0.00145
Li8 -0.00007 0.00048 -0.00076
Li9 0.00111 0.00285 0.00048
Li10 -0.00044 0.00138 0.00101
Li11 -0.00201 0.00086 0.00330
Li12 0.00131 -0.00209 -0.00027
Li13 -0.00172 0.00088 0.00340
Li14 -0.00073 -0.00238 0.00032
Li15 0.01350 0.00321 0.03065
Li16 0.00126 0.00261 0.00211
Li17 -0.00217 -0.00304 -0.00082
Li18 0.00009 -0.00012 0.00072
Li19 0.00091 -0.00204 0.00084
Ag1 0.00040 0.00041 -0.00126
Ag2 0.00067 -0.00090 0.00000
K1 -0.00021 -0.00009 -0.00039
K2 0.00134 0.00027 -0.00263
Cl1 -0.00018 -0.00042 -0.00144
Cl2 0.00028 -0.00060 -0.00114
Cl3 0.00012 0.00061 -0.00087
Cl4 -0.00027 0.00047 0.00074
Cl5 0.00061 0.00059 -0.00125
Cl6 0.00044 0.00049 -0.00166
Cl7 -0.00038 0.00069 -0.00057
Cl8 0.00001 0.00047 -0.00039
Cl9 -0.00014 0.00128 0.00040
Cl10 -0.00716 0.00037 -0.01258
Cl11 -0.00050 -0.00017 0.00073
Cl12 -0.00089 -0.00040 -0.00328
Cl13 -0.00003 -0.00006 0.00129
Cl14 0.00006 -0.00041 -0.00022
Cl15 0.00059 0.00048 0.00178
Cl16 -0.00070 -0.00079 -0.00412
Cl17 0.00060 -0.00047 0.00211
Cl18 0.00003 -0.00007 0.00069
Cl19 -0.00034 -0.00113 0.00160
Cl20 0.00004 -0.00012 0.00032
Cl21 0.00008 -0.00100 0.00124
Cl22 -0.00040 0.00017 0.00147
Cl23 0.00133 -0.00050 0.00182
Cl24 -0.00031 -0.00094 0.00084
Cl25 -0.00239 -0.00072 -0.00471
Cl26 -0.00021 0.00100 0.00238
Cl27 -0.00150 -0.00082 -0.00216
Cl28 0.00000 0.00017 0.00164
Cl29 0.00047 0.00018 -0.00118
Cl30 0.00022 0.00097 0.00013
Cl31 -0.00075 0.00025 -0.00386
Cl32 0.00110 0.00072 0.00129

Li16 moved by 0.01500 -0.00001 0.00000; energy -90911.053888
Na1 0.00166 -0.00081 -0.00041
Na2 0.00379 -0.00112 0.00265
Na3 0.00009 0.00033 -0.00020
Na4 0.00378 -0.00114 0.00124
Na5 0.00212 -0.00034 -0.00100
Cu1 -0.00030 -0.00018 -0.00085
Cu2 -0.00027 0.00001 -0.00052
Cu3 0.00041 0.00119 0.00050
Cu4 0.00053 0.00140 0.00116
Li1 0.00020 0.00015 -0.00084
Li2 -0.00013 0.00017 -0.00123
Li3 0.00029 0.00011 -0.00104
Li4 -0.00058 0.00048 -0.00077
Li5 0.00139 -0.00029 0.00081
Li6 0.00005 -0.00026 -0.00093
Li7 -0.00042 0.00018 -0.00118
Li8 0.00013 -0.00008 -0.00110
Li9 0.00012 0.00004 -0.00106
Li10 0.00008 0.00002 -0.00061
Li11 0.00169 0.00295 -0.00114
Li12 -0.00318 0.00067 -0.00187
Li13 0.00003 -0.00021 0.00018
Li14 0.00076 0.00211 0.00137
Li15 -0.00118 -0.00174 -0.00024
Li16 -0.02986 0.00735 0.00397
Li17 0.00042 0.00173 0.00064
Li18 -0.00147 -0.00232 0.00053
Li19 0.00033 -0.00007 0.00118
Ag1 -0.00187 -0.00008 -0.00062
Ag2 0.00013 -0.00050 0.00103
K1 -0.00125 -0.00052 0.00016
K2 -0.00021 -0.00183 -0.00080
Cl1 0.01472 -0.00410 -0.00764
Cl2 -0.00038 0.00059 0.00045
Cl3 -0.00183 -0.00024 -0.00082
Cl4 -0.00036 0.00003 0.00163
Cl5 0.00275 -0.00118 -0.00076
Cl6 0.00002 -0.00035 -0.00057
Cl7 -0.00047 0.00103 -0.00113
Cl8 0.00080 -0.00017 0.00008
Cl9 -0.00018 -0.00007 -0.00066
Cl10 0.00339 0.00035 -0.00079
Cl11 -0.00061 -0.00104 -0.00053
Cl12 -0.00018 -0.00040 0.00001
Cl13 -0.00029 0.00012 0.00037
Cl14 -0.00192 -0.00045 0.00372
Cl15 0.00078 0.00004 0.00082
Cl16 -0.00001 0.00120 -0.00114
Cl17 0.00045 -0.00052 0.00121
Cl18 -0.00074 0.00006 0.00013
Cl19 -0.00080 0.00008 0.00129
Cl20 -0.00151 -0.00008 -0.00068
Cl21 0.00045 -0.00024 0.00031
Cl22 -0.00020 0.00004 0.00077
Cl23 0.00063 0.00018 0.00171
Cl24 0.00339 -0.00065 -0.00096
Cl25 -0.00025 0.00066 0.00047
Cl26 0.00035 -0.00033 0.00024
Cl27 0.00060 -0.00051 0.00101
Cl28 0.00036 -0.00021 0.00027
Cl29 -0.00129 -0.00024 0.00039
Cl30 -0.00030 -0.00037 0.00013
Cl31 0.00494 -0.00050 0.00118
Cl32 0.00032 -0.00009 0.00048

Li16 moved by -0.01500 0.00001 0.00000; energy -90911.053880
Na1 -0.00049 0.00028 0.00047
Na2 -0.00329 0.00124 -0.00130
Na3 -0.00043 0.00038 -0.00021
Na4 -0.00446 0.00103 0.00050
Na5 -0.00233 0.00047 0.00087
Cu1 -0.00047 -0.00003 -0.00089
Cu2 -0.00033 -0.00037 -0.00103
Cu3 -0.00112 -0.00054 -0.00071
Cu4 -0.00168 -0.00113 0.00057
Li1 -0.00031 0.00012 -0.00084
Li2 0.00072 0.00054 -0.00110
Li3 -0.00012 -0.00027 -0.00070
Li4 -0.00011 0.00016 -0.00059
Li5 -0.00141 0.00049 -0.00236
Li6 -0.00048 0.00002 -0.00093
Li7 -0.00010 -0.00046 -0.00156
Li8 0.00012 0.00046 -0.00079
Li9 -0.00007 0.00012 -0.00073
Li10 -0.00001 -0.00028 -0.00079
Li11 -0.00179 -0.00312 0.00096
Li12 0.00389 -0.00077 0.00115
Li13 -0.00049 0.00020 -0.00008
Li14 -0.00087 -0.00216 -0.00074
Li15 0.00164 0.00190 0.00027
Li16 0.03089 -0.00814 -0.00290
Li17 -0.00074 -0.00154 0.00038
Li18 0.00176 0.00278 0.00013
Li19 -0.00039 0.00016 0.00087
Ag1 0.00201 0.00036 0.00010
Ag2 -0.00027 -0.00055 0.00119
K1 0.00066 0.00039 0.00026
K2 0.00121 0.00199 0.00155
Cl1 -0.01599 0.00462 0.00784
Cl2 0.00079 -0.00123 -0.00021
Cl3 0.00175 0.00022 -0.00012
Cl4 0.00003 -0.00011 -0.00040
Cl5 -0.00166 0.00077 -0.00097
Cl6 -0.00037 0.00062 -0.00029
Cl7 0.00004 -0.00105 -0.00046
Cl8 -0.00124 -0.00005 0.00013
Cl9 -0.00002 0.00046 -0.00035
Cl10 -0.00351 -0.00041 0.00003
Cl11 -0.00073 -0.00026 -0.00022
Cl12 -0.00030 0.00067 -0.00005
Cl13 0.00035 -0.00036 0.00026
Cl14 0.00218 0.00059 -0.00472
Cl15 0.00027 0.00072 0.00120
Cl16 0.00091 -0.00093 -0.00127
Cl17 0.00075 -0.00035 0.00175
Cl18 0.00064 0.00002 0.00001
Cl19 -0.00008 -0.00035 0.00025
Cl20 0.00111 0.00104 0.00033
Cl21 0.00033 -0.00030 0.00121
Cl22 -0.00032 0.00008 0.00060
Cl23 0.00081 0.00017 0.00162
Cl24 -0.00388 0.00050 0.00028
Cl25 0.00007 -0.00071 0.00110
Cl26 -0.00053 -0.00005 0.00207
Cl27 -0.00073 0.00036 -0.00005
Cl28 0.00001 0.00013 -0.00009
Cl29 0.00161 0.00041 -0.00015
Cl30 0.00081 0.00062 0.00100
Cl31 -0.00509 0.00047 -0.00189
Cl32 0.00079 0.00002 0.00054

Li16 moved by 0.00396 0.01447 0.00000; energy -90911.053997
Na1 0.00094 -0.00052 -0.00001
Na2 0.00024 -0.00087 0.00033
Na3 -0.00011 0.00048 -0.00047
Na4 -0.00037 -0.00113 0.00086
Na5 -0.00005 0.00014 0.00024
Cu1 -0.00031 -0.00012 -0.00091
Cu2 -0.00040 0.00005 -0.00069
Cu3 -0.00028 0.00037 0.00082
Cu4 0.00244 0.00011 -0.00095
Li1 0.00000 0.00013 -0.00096
Li2 0.00003 0.00036 -0.00152
Li3 0.00038 -0.00020 -0.00106
Li4 -0.00031 0.00033 -0.00054
Li5 0.00012 0.00016 -0.00063
Li6 -0.00026 -0.00013 -0.00081
Li7 -0.00009 -0.00018 -0.00104
Li8 -0.00006 0.00026 -0.00078
Li9 -0.00007 0.00013 -0.00093
Li10 0.00024 0.00056 -0.00081
Li11 0.00346 -0.00054 -0.00220
Li12 0.00011 -0.00099 -0.00012
Li13 -0.00034 0.00001 -0.00025
Li14 0.00183 0.00007 0.00303
Li15 -0.00194 0.00100 -0.00310
Li16 -0.00044 -0.01545 -0.00050
Li17 0.00148 0.00659 0.00089
Li18 -0.00226 0.00174 0.00208
Li19 -0.00003 0.00082 0.00133
Ag1 -0.00060 -0.00005 -0.00035
Ag2 0.00000 0.00009 0.00125
K1 -0.00109 0.00085 -0.00232
K2 -0.00166 0.00178 0.00331
Cl1 -0.00063 0.00301 0.00028
Cl2 0.00022 -0.00051 0.00012
Cl3 -0.00081 0.00012 -0.00071
Cl4 -0.00014 0.00008 0.00052
Cl5 -0.00136 -0.00231 -0.00064
Cl6 -0.00083 -0.00194 -0.00040
Cl7 0.00038 -0.00075 -0.00066
Cl8 -0.00005 -0.00034 -0.00089
Cl9 -0.00085 -0.00140 -0.00024
Cl10 0.00067 0.00331 -0.00017
Cl11 -0.00096 -0.00161 -0.00073
Cl12 -0.00058 -0.00183 0.00005
Cl13 0.00014 -0.00019 0.00017
Cl14 -0.00010 0.00189 0.00042
Cl15 0.00047 0.00038 0.00072
Cl16 0.00150 -0.00045 -0.00103
Cl17 0.00067 -0.00039 0.00140
Cl18 -0.00035 0.00018 0.00023
Cl19 -0.00049 -0.00009 0.00091
Cl20 -0.00085 0.00079 -0.00057
Cl21 0.00037 -0.00036 0.00060
Cl22 -0.00022 0.00000 0.00105
Cl23 0.00066 0.00002 0.00172
Cl24 0.00094 0.00319 -0.00036
Cl25 0.00002 0.00009 0.00091
Cl26 -0.00003 -0.00011 0.00107
Cl27 -0.00033 0.00005 0.00172
Cl28 0.00016 -0.00011 0.00038
Cl29 0.00008 0.00041 0.00015
Cl30 0.00026 0.00016 0.00044
Cl31 0.00084 0.00298 -0.00019
Cl32 0.00053 -0.00007 0.00054

Li16 moved by -0.00396 -0.01447 0.00000; energy -90911.054000
Na1 0.00021 -0.00001 0.00008
Na2 0.00032 0.00096 0.00105
Na3 -0.00023 0.00022 0.00004
Na4 -0.00038 0.00104 0.00087
Na5 -0.00014 -0.00001 -0.00037
Cu1 -0.00046 -0.00009 -0.00083
Cu2 -0.00019 -0.00041 -0.00087
Cu3 -0.00044 0.00028 -0.00103
Cu4 -0.00355 0.00013 0.00265
Li1 -0.00011 0.00013 -0.00071
Li2 0.00056 0.00035 -0.00081
Li3 -0.00021 0.00005 -0.00067
Li4 -0.00038 0.00031 -0.00082
Li5 -0.00015 0.00003 -0.00093
Li6 -0.00016 -0.00010 -0.00105
Li7 -0.00043 -0.00010 -0.00170
Li8 0.00031 0.00012 -0.00111
Li9 0.00012 0.00003 -0.00085
Li10 -0.00018 -0.00082 -0.00058
Li11 -0.00359 0.00043 0.00203
Li12 0.00059 0.00089 -0.00063
Li13 -0.00013 -0.00002 0.00036
Li14 -0.00191 -0.00015 -0.00237
Li15 0.00243 -0.00083 0.00317
Li16 0.00069 0.01561 0.00267
Li17 -0.00180 -0.00640 0.00012
Li18 0.00250 -0.00129 -0.00139
Li19 -0.00002 -0.00073 0.00073
Ag1 0.00075 0.00033 -0.00015
Ag2 -0.00014 -0.00113 0.00096
K1 0.00049 -0.00097 0.00270
K2 0.00271 -0.00161 -0.00259
Cl1 0.00046 -0.00294 -0.00091
Cl2 0.00019 -0.00012 0.00012
Cl3 0.00072 -0.00012 -0.00024
Cl4 -0.00019 -0.00017 0.00073
Cl5 0.00253 0.00228 -0.00108
Cl6 0.00051 0.00221 -0.00047
Cl7 -0.00080 0.00074 -0.00094
Cl8 -0.00039 0.00014 0.00109
Cl9 0.00062 0.00179 -0.00076
Cl10 -0.00103 -0.00432 -0.00055
Cl11 -0.00037 0.00031 0.00000
Cl12 0.00009 0.00210 -0.00011
Cl13 -0.00008 -0.00006 0.00047
Cl14 0.00038 -0.00172 -0.00149
Cl15 0.00057 0.00037 0.00130
Cl16 -0.00061 0.00071 -0.00138
Cl17 0.00054 -0.00048 0.00156
Cl18 0.00025 -0.00009 -0.00010
Cl19 -0.00038 -0.00019 0.00062
Cl20 0.00045 0.00014 0.00022
Cl21 0.00041 -0.00017 0.00091
Cl22 -0.00030 0.00012 0.00032
Cl23 0.00079 0.00033 0.00161
Cl24 -0.00136 -0.00334 -0.00021
Cl25 -0.00020 -0.00014 0.00066
Cl26 -0.00015 -0.00027 0.00125
Cl27 0.00021 -0.00022 -0.00078
Cl28 0.00021 0.00003 -0.00020
Cl29 0.00025 -0.00026 0.00010
Cl30 0.00025 0.00010 0.00069
Cl31 -0.00124 -0.00296 -0.00088
Cl32 0.00058 0.00000 0.00048

Li16 moved by 0.00303 0.00502 0.01381; energy -90911.053936
Na1 0.00057 0.00000 0.00046
Na2 0.00195 -0.00113 -0.00148
Na3 -0.00014 0.00022 -0.00027
Na4 0.00105 -0.00081 -0.00159
Na5 -0.00057 0.00047 0.00072
Cu1 -0.00020 -0.00042 -0.00015
Cu2 0.00002 -0.00005 -0.00012
Cu3 0.00187 0.00255 0.00084
Cu4 0.00021 -0.00067 -0.00106
Li1 0.00007 -0.00004 -0.00012
Li2 0.00012 -0.00004 -0.00036
Li3 0.00008 -0.00025 -0.00012
Li4 -0.00035 0.00058 -0.00002
Li5 0.00129 -0.00030 0.00196
Li6 -0.00040 0.00002 -0.00013
Li7 -0.00022 0.00025 -0.00010
Li8 -0.00006 0.00039 -0.00002
Li9 -0.00013 0.00013 -0.00043
Li10 0.00016 0.00005 -0.00043
Li11 0.00052 -0.00165 -0.00169
Li12 -0.00138 0.00019 0.00370
Li13 -0.00006 -0.00033 -0.00005
Li14 0.00156 0.00277 0.00117
Li15 -0.00093 -0.00254 -0.00111
Li16 -0.00023 -0.00707 -0.02376
Li17 0.00044 0.00224 0.00045
Li18 -0.00056 0.00228 0.00041
Li19 -0.00007 0.00037 0.00070
Ag1 -0.00173 -0.00003 0.00240
Ag2 0.00020 -0.00006 0.00064
K1 -0.00060 -0.00199 -0.00002
K2 -0.00137 0.00318 0.00137
Cl1 -0.00635 0.00309 0.00678
Cl2 0.00035 -0.00079 -0.00009
Cl3 -0.00009 -0.00045 0.00075
Cl4 -0.00006 -0.00022 -0.00030
Cl5 0.00011 -0.00127 0.00218
Cl6 -0.00041 -0.00055 0.00000
Cl7 -0.00023 -0.00011 0.00006
Cl8 -0.00009 -0.00132 -0.00110
Cl9 -0.00050 -0.00054 0.00015
Cl10 0.00038 0.00185 0.00251
Cl11 -0.00099 -0.00107 -0.00033
Cl12 -0.00023 -0.00063 0.00027
Cl13 0.00014 -0.00042 0.00008
Cl14 0.00250 0.00116 -0.00028
Cl15 0.00062 -0.00063 -0.00001
Cl16 0.00046 0.00055 -0.00021
Cl17 0.00003 -0.00084 0.00002
Cl18 -0.00061 0.00057 -0.00031
Cl19 -0.00045 -0.00018 0.00002
Cl20 -0.00107 0.00021 0.00109
Cl21 0.00027 -0.00016 -0.00066
Cl22 -0.00021 0.00036 0.00022
Cl23 0.00061 0.00024 0.00099
Cl24 0.00165 -0.00019 0.00324
Cl25 -0.00019 0.00094 -0.00006
Cl26 -0.00005 -0.00022 -0.00070
Cl27 0.00032 0.00099 0.00018
Cl28 0.00037 0.00058 -0.00040
Cl29 -0.00038 0.00081 -0.00004
Cl30 -0.00028 -0.00068 -0.00049
Cl31 0.00264 0.00063 0.00487
Cl32 0.00055 0.00001 -0.00022

Li16 moved by -0.00303 -0.00502 -0.01381; energy -90911.053908
Na1 0.00059 -0.00053 -0.00039
Na2 -0.00142 0.00123 0.00287
Na3 -0.00020 0.00049 -0.00014
Na4 -0.00179 0.00073 0.00330
Na5 0.00038 -0.00034 -0.00086
Cu1 -0.00057 0.00021 -0.00159
Cu2 -0.00062 -0.00031 -0.00144
Cu3 -0.00261 -0.00193 -0.00105
Cu4 -0.00136 0.00092 0.00278
Li1 -0.00018 0.00031 -0.00155
Li2 0.00047 0.00074 -0.00197
Li3 0.00010 0.00009 -0.00162
Li4 -0.00034 0.00006 -0.00133
Li5 -0.00131 0.00049 -0.00350
Li6 -0.00001 -0.00025 -0.00173
Li7 -0.00030 -0.00053 -0.00264
Li8 0.00030 -0.00001 -0.00188
Li9 0.00018 0.00002 -0.00137
Li10 -0.00009 -0.00032 -0.00097
Li11 -0.00060 0.00152 0.00148
Li12 0.00204 -0.00028 -0.00438
Li13 -0.00040 0.00031 0.00014
Li14 -0.00164 -0.00281 -0.00055
Li15 0.00138 0.00269 0.00114
Li16 0.00056 0.00674 0.02593
Li17 -0.00076 -0.00205 0.00056
Li18 0.00083 -0.00183 0.00025
Li19 0.00002 -0.00028 0.00135
Ag1 0.00190 0.00031 -0.00293
Ag2 -0.00035 -0.00099 0.00158
K1 0.00001 0.00188 0.00044
K2 0.00242 -0.00305 -0.00062
Cl1 0.00583 -0.00293 -0.00727
Cl2 0.00005 0.00015 0.00034
Cl3 0.00001 0.00044 -0.00169
Cl4 -0.00027 0.00013 0.00154
Cl5 0.00098 0.00086 -0.00390
Cl6 0.00007 0.00083 -0.00086
Cl7 -0.00020 0.00010 -0.00166
Cl8 -0.00035 0.00110 0.00131
Cl9 0.00029 0.00093 -0.00116
Cl10 -0.00050 -0.00196 -0.00327
Cl11 -0.00035 -0.00022 -0.00041
Cl12 -0.00026 0.00089 -0.00030
Cl13 -0.00008 0.00018 0.00056
Cl14 -0.00224 -0.00102 -0.00079
Cl15 0.00042 0.00139 0.00204
Cl16 0.00044 -0.00029 -0.00219
Cl17 0.00118 -0.00003 0.00294
Cl18 0.00052 -0.00049 0.00044
Cl19 -0.00042 -0.00010 0.00151
Cl20 0.00067 0.00074 -0.00145
Cl21 0.00051 -0.00038 0.00218
Cl22 -0.00030 -0.00024 0.00115
Cl23 0.00083 0.00012 0.00234
Cl24 -0.00240 0.00003 -0.00457
Cl25 0.00001 -0.00098 0.00163
Cl26 -0.00013 -0.00015 0.00301
Cl27 -0.00044 -0.00114 0.00078
Cl28 0.00000 -0.00067 0.00058
Cl29 0.00069 -0.00064 0.00030
Cl30 0.00079 0.00093 0.00162
Cl31 -0.00258 -0.00070 -0.00532
Cl32 0.00056 -0.00008 0.00124

Li17 moved by 0.01500 -0.00001 0.00000; energy -90911.053958
Na1 0.00085 -0.00046 0.00013
Na2 0.00062 -0.00013 0.00063
Na3 0.00131 0.00033 -0.00114
Na4 -0.00001 -0.00029 0.00094
Na5 0.00019 -0.00015 0.00009
Cu1 -0.00065 0.00001 -0.00121
Cu2 -0.00152 0.00031 -0.00054
Cu3 -0.00047 -0.00051 0.00014
Cu4 -0.00258 -0.00187 0.00231
Li1 0.00026 -0.00002 -0.00097
Li2 0.00011 0.00060 -0.00116
Li3 0.00001 -0.00027 -0.00106
Li4 0.00003 0.00032 -0.00026
Li5 0.00006 0.00005 -0.00091
Li6 -0.00004 -0.00012 -0.00080
Li7 -0.00068 -0.00022 -0.00133
Li8 0.00037 0.00034 -0.00103
Li9 0.00146 -0.00021 0.00030
Li10 -0.00296 0.00046 -0.00233
Li11 -0.00165 -0.00275 -0.00015
Li12 0.00038 0.00012 -0.00030
Li13 0.00251 -0.00063 -0.00106
Li14 -0.00155 -0.00147 -0.00002
Li15 0.00111 0.00217 0.00123
Li16 0.00070 0.00132 0.00101
Li17 -0.02029 -0.00135 0.00218
Li18 0.00182 0.00293 -0.00044
Li19 0.00403 -0.00098 0.00196
Ag1 0.00001 0.00006 -0.00025
Ag2 0.00272 -0.00114 0.00276
K1 -0.00018 0.00108 0.00153
K2 0.00177 0.00224 -0.00129
Cl1 -0.00013 -0.00051 -0.00037
Cl2 -0.00129 -0.00070 0.00039
Cl3 -0.00044 0.00108 -0.00088
Cl4 -0.00027 -0.00006 0.00062
Cl5 0.00353 -0.00177 -0.00108
Cl6 0.00415 -0.00013 -0.00200
Cl7 -0.00204 -0.00063 -0.00125
Cl8 0.00044 -0.00051 0.00061
Cl9 0.00139 0.00162 0.00026
Cl10 0.00311 0.00071 -0.00086
Cl11 0.00042 0.00019 -0.00292
Cl12 0.00338 -0.00026 0.00084
Cl13 -0.00063 -0.00022 0.00027
Cl14 0.00039 -0.00017 -0.00086
Cl15 0.00106 0.00046 0.00100
Cl16 -0.00177 -0.00039 -0.00137
Cl17 0.00047 -0.00009 0.00110
Cl18 -0.00044 0.00036 0.00041
Cl19 -0.00067 -0.00009 0.00077
Cl20 -0.00039 0.00148 -0.00039
Cl21 0.00080 -0.00036 0.00028
Cl22 -0.00037 -0.00012 0.00054
Cl23 0.00058 0.00024 0.00276
Cl24 -0.00010 -0.00039 -0.00026
Cl25 -0.00065 -0.00043 0.00053
Cl26 0.00008 -0.00031 0.00097
Cl27 0.00083 -0.00011 0.00045
Cl28 0.00073 -0.00010 0.00037
Cl29 -0.00043 0.00110 0.00055
Cl30 0.00013 0.00084 0.00013
Cl31 -0.00007 -0.00046 -0.00038
Cl32 0.00043 0.00001 0.00077

Li17 moved by -0.01500 0.00001 0.00000; energy -90911.053961
Na1 0.00030 -0.00007 -0.00006
Na2 -0.00008 0.00022 0.00074
Na3 -0.00165 0.00038 0.00071
Na4 -0.00072 0.00021 0.00078
Na5 -0.00039 0.00028 -0.00022
Cu1 -0.00012 -0.00021 -0.00053
Cu2 0.00093 -0.00067 -0.00101
Cu3 -0.00025 0.00114 -0.00035
Cu4 0.00142 0.00212 -0.00058
Li1 -0.00037 0.00029 -0.00070
Li2 0.00049 0.00011 -0.00117
Li3 0.00017 0.00011 -0.00067
Li4 -0.00072 0.00031 -0.00109
Li5 -0.00009 0.00014 -0.00063
Li6 -0.00038 -0.00012 -0.00105
Li7 0.00016 -0.00006 -0.00141
Li8 -0.00012 0.00004 -0.00086
Li9 -0.00142 0.00037 -0.00210
Li10 0.00305 -0.00073 0.00092
Li11 0.00158 0.00262 -0.00005
Li12 0.00032 -0.00021 -0.00042
Li13 -0.00298 0.00062 0.00116
Li14 0.00144 0.00142 0.00063
Li15 -0.00066 -0.00200 -0.00119
Li16 -0.00045 -0.00176 0.00109
Li17 0.02024 0.00157 -0.00154
Li18 -0.00155 -0.00251 0.00112
Li19 -0.00405 0.00105 0.00010
Ag1 0.00015 0.00023 -0.00026
Ag2 -0.00288 0.00010 -0.00056
K1 -0.00040 -0.00120 -0.00113
K2 -0.00075 -0.00205 0.00202
Cl1 -0.00019 0.00065 -0.00017
Cl2 0.00171 0.00006 -0.00015
Cl3 0.00037 -0.00109 -0.00006
Cl4 -0.00006 -0.00002 0.00061
Cl5 -0.00247 0.00131 -0.00066
Cl6 -0.00505 0.00055 0.00151
Cl7 0.00161 0.00063 -0.00034
Cl8 -0.00088 0.00030 -0.00040
Cl9 -0.00135 -0.00132 -0.00146
Cl10 -0.00324 -0.00080 0.00009
Cl11 -0.00178 -0.00148 0.00217
Cl12 -0.00375 0.00049 -0.00069
Cl13 0.00069 -0.00002 0.00037
Cl14 -0.00012 0.00033 -0.00020
Cl15 -0.00001 0.00029 0.00103
Cl16 0.00266 0.00064 -0.00104
Cl17 0.00074 -0.00078 0.00185
Cl18 0.00034 -0.00028 -0.00028
Cl19 -0.00020 -0.00019 0.00076
Cl20 -0.00002 -0.00054 0.00005
Cl21 -0.00002 -0.00018 0.00124
Cl22 -0.00014 0.00024 0.00083
Cl23 0.00086 0.00011 0.00057
Cl24 -0.00035 0.00025 -0.00036
Cl25 0.00048 0.00038 0.00104
Cl26 -0.00027 -0.00007 0.00134
Cl27 -0.00096 -0.00005 0.00051
Cl28 -0.00036 0.00002 -0.00019
Cl29 0.00075 -0.00094 -0.00030
Cl30 0.00038 -0.00059 0.00100
Cl31 -0.00028 0.00048 -0.00062
Cl32 0.00068 -0.00008 0.00025

Li17 moved by 0.00396 0.01447 0.00000; energy -90911.053937
Na1 0.00034 -0.00004 -0.00002
Na2 0.00007 0.00072 0.00081
Na3 -0.00036 0.00028 0.00020
Na4 -0.00028 0.00071 0.00083
Na5 -0.00028 0.00018 -0.00029
Cu1 -0.00044 -0.00012 -0.00081
Cu2 0.00002 -0.00050 -0.00091
Cu3 -0.00041 0.00053 -0.00091
Cu4 -0.00367 0.00134 0.00296
Li1 -0.00009 0.00015 -0.00070
Li2 0.00056 0.00027 -0.00078
Li3 -0.00023 -0.00001 -0.00063
Li4 -0.00048 0.00034 -0.00090
Li5 0.00003 0.00010 -0.00071
Li6 -0.00018 -0.00011 -0.00103
Li7 -0.00041 -0.00004 -0.00169
Li8 0.00032 0.00016 -0.00114
Li9 0.00001 0.00021 -0.00103
Li10 -0.00017 -0.00109 -0.00081
Li11 -0.00339 0.00115 0.00199
Li12 0.00049 0.00065 -0.00030
Li13 0.00006 -0.00001 0.00027
Li14 -0.00163 0.00117 -0.00259
Li15 0.00273 -0.00014 0.00340
Li16 0.00186 0.00625 0.00073
Li17 -0.00701 -0.02235 -0.00084
Li18 0.00289 -0.00005 -0.00143
Li19 -0.00024 -0.00095 0.00066
Ag1 0.00041 0.00034 -0.00018
Ag2 -0.00020 -0.00130 0.00113
K1 0.00091 0.00030 0.00274
K2 0.00307 0.00059 -0.00228
Cl1 -0.00051 -0.00219 -0.00021
Cl2 0.00029 -0.00009 0.00015
Cl3 0.00076 -0.00036 -0.00023
Cl4 -0.00016 -0.00020 0.00064
Cl5 0.00137 -0.00171 -0.00121
Cl6 0.00087 0.00313 -0.00063
Cl7 -0.00073 0.00049 -0.00089
Cl8 -0.00047 -0.00014 0.00111
Cl9 0.00048 0.00338 -0.00037
Cl10 0.00193 0.00869 -0.00045
Cl11 0.00006 0.00134 0.00034
Cl12 0.00034 0.00308 -0.00023
Cl13 0.00002 0.00002 0.00043
Cl14 0.00032 -0.00114 -0.00106
Cl15 0.00052 0.00034 0.00129
Cl16 -0.00073 0.00065 -0.00134
Cl17 0.00055 -0.00049 0.00157
Cl18 0.00012 -0.00011 -0.00009
Cl19 -0.00041 -0.00019 0.00070
Cl20 0.00038 0.00014 0.00020
Cl21 0.00038 -0.00017 0.00084
Cl22 -0.00025 0.00022 0.00033
Cl23 0.00076 0.00033 0.00165
Cl24 -0.00060 -0.00166 0.00029
Cl25 -0.00011 0.00019 0.00065
Cl26 -0.00015 -0.00028 0.00120
Cl27 0.00024 -0.00010 -0.00085
Cl28 0.00020 0.00006 -0.00023
Cl29 0.00025 0.00006 0.00009
Cl30 0.00027 0.00017 0.00068
Cl31 -0.00088 -0.00214 -0.00058
Cl32 0.00057 0.00003 0.00043

Li17 moved by -0.00396 -0.01447 0.00000; energy -90911.053940
Na1 0.00082 -0.00048 0.00008
Na2 0.00047 -0.00062 0.00056
Na3 0.00001 0.00043 -0.00061
Na4 -0.00044 -0.00080 0.00089
Na5 0.00006 -0.00005 0.00017
Cu1 -0.00033 -0.00009 -0.00093
Cu2 -0.00063 0.00014 -0.00064
Cu3 -0.00032 0.00010 0.00069
Cu4 0.00257 -0.00107 -0.00126
Li1 -0.00002 0.00012 -0.00097
Li2 0.00004 0.00044 -0.00155
Li3 0.00040 -0.00015 -0.00110
Li4 -0.00021 0.00030 -0.00045
Li5 -0.00005 0.00009 -0.00083
Li6 -0.00024 -0.00013 -0.00083
Li7 -0.00010 -0.00024 -0.00104
Li8 -0.00007 0.00023 -0.00076
Li9 0.00003 -0.00005 -0.00078
Li10 0.00024 0.00082 -0.00061
Li11 0.00326 -0.00129 -0.00217
Li12 0.00021 -0.00075 -0.00041
Li13 -0.00051 -0.00001 -0.00018
Li14 0.00155 -0.00123 0.00324
Li15 -0.00224 0.00028 -0.00333
Li16 -0.00161 -0.00669 0.00136
Li17 0.00654 0.02181 0.00185
Li18 -0.00264 0.00052 0.00212
Li19 0.00016 0.00105 0.00139
Ag1 -0.00025 -0.00005 -0.00034
Ag2 0.00007 0.00025 0.00110
K1 -0.00151 -0.00041 -0.00236
K2 -0.00202 -0.00043 0.00300
Cl1 0.00020 0.00232 -0.00034
Cl2 0.00012 -0.00056 0.00010
Cl3 -0.00084 0.00034 -0.00071
Cl4 -0.00016 0.00012 0.00059
Cl5 -0.00047 0.00075 -0.00051
Cl6 -0.00114 -0.00286 -0.00028
Cl7 0.00031 -0.00051 -0.00071
Cl8 0.00003 -0.00008 -0.00091
Cl9 -0.00071 -0.00299 -0.00064
Cl10 -0.00177 -0.00754 -0.00022
Cl11 -0.00139 -0.00263 -0.00110
Cl12 -0.00086 -0.00279 0.00013
Cl13 0.00004 -0.00026 0.00020
Cl14 -0.00006 0.00130 0.00002
Cl15 0.00053 0.00042 0.00073
Cl16 0.00161 -0.00038 -0.00107
Cl17 0.00066 -0.00038 0.00138
Cl18 -0.00022 0.00019 0.00023
Cl19 -0.00046 -0.00009 0.00083
Cl20 -0.00077 0.00082 -0.00055
Cl21 0.00040 -0.00037 0.00069
Cl22 -0.00026 -0.00010 0.00105
Cl23 0.00068 0.00002 0.00168
Cl24 0.00015 0.00152 -0.00088
Cl25 -0.00007 -0.00023 0.00092
Cl26 -0.00003 -0.00010 0.00111
Cl27 -0.00035 -0.00004 0.00179
Cl28 0.00017 -0.00015 0.00041
Cl29 0.00007 0.00011 0.00016
Cl30 0.00023 0.00008 0.00045
Cl31 0.00053 0.00216 -0.00044
Cl32 0.00054 -0.00010 0.00059

Li17 moved by 0.00303 0.00502 0.01381; energy -90911.053988
Na1 0.00065 -0.00037 0.00014
Na2 0.00015 0.00035 0.00035
Na3 -0.00087 0.00049 0.00072
Na4 -0.00028 0.00043 0.00034
Na5 -0.00002 -0.00018 -0.00026
Cu1 -0.00054 0.00000 -0.00036
Cu2 -0.00132 0.00010 0.00132
Cu3 0.00007 -0.00160 -0.00007
Cu4 -0.00144 0.00193 0.00039
Li1 -0.00019 0.00027 0.00001
Li2 0.00051 0.00066 -0.00003
Li3 -0.00022 0.00010 -0.00012
Li4 0.00041 0.00030 0.00071
Li5 -0.00017 0.00016 -0.00035
Li6 -0.00024 -0.00019 -0.00016
Li7 -0.00047 -0.00043 -0.00042
Li8 0.00020 0.00006 -0.00011
Li9 0.00164 -0.00027 0.00172
Li10 -0.00199 0.00000 0.00274
Li11 -0.00145 0.00186 0.00013
Li12 0.00051 0.00018 -0.00016
Li13 -0.00078 0.00045 0.00081
Li14 -0.00115 -0.00261 -0.00106
Li15 0.00240 0.00295 0.00140
Li16 0.00091 0.00254 0.00073
Li17 -0.00322 -0.00942 -0.01440
Li18 0.00074 -0.00113 -0.00122
Li19 0.00131 -0.00098 -0.00218
Ag1 0.00028 0.00014 0.00024
Ag2 0.00122 -0.00102 -0.00097
K1 0.00134 0.00188 0.00192
K2 0.00010 -0.00124 -0.00084
Cl1 -0.00033 -0.00081 0.00014
Cl2 -0.00035 0.00026 -0.00004
Cl3 0.00024 0.00016 0.00107
Cl4 -0.00019 -0.00006 0.00005
Cl5 0.00119 -0.00064 0.00200
Cl6 0.00001 0.00126 0.00292
Cl7 -0.00010 0.00019 0.00017
Cl8 0.00028 0.00079 -0.00025
Cl9 0.00022 0.00076 0.00197
Cl10 0.00058 0.00286 0.00209
Cl11 -0.00217 0.00200 -0.00386
Cl12 0.00135 0.00071 0.00433
Cl13 -0.00020 0.00013 0.00002
Cl14 0.00018 -0.00031 -0.00032
Cl15 0.00109 0.00101 0.00025
Cl16 -0.00028 -0.00010 -0.00003
Cl17 0.00027 0.00032 0.00015
Cl18 0.00014 -0.00015 -0.00029
Cl19 -0.00042 -0.00009 -0.00002
Cl20 -0.00037 0.00056 0.00097
Cl21 0.00050 -0.00029 -0.00054
Cl22 -0.00051 -0.00033 -0.00021
Cl23 0.00078 0.00015 0.00085
Cl24 -0.00041 -0.00070 0.00025
Cl25 -0.00071 -0.00077 -0.00021
Cl26 -0.00013 -0.00024 0.00003
Cl27 0.00017 -0.00120 -0.00067
Cl28 0.00028 -0.00076 -0.00092
Cl29 0.00035 -0.00040 -0.00002
Cl30 0.00010 0.00128 -0.00036
Cl31 -0.00032 -0.00092 -0.00026
Cl32 0.00060 -0.00008 -0.00024

Li17 moved by -0.00303 -0.00502 -0.01381; energy -90911.053976
Na1 0.00050 -0.00016 -0.00007
Na2 0.00038 -0.00025 0.00102
Na3 0.00053 0.00022 -0.00113
Na4 -0.00045 -0.00052 0.00138
Na5 -0.00019 0.00031 0.00012
Cu1 -0.00024 -0.00021 -0.00138
Cu2 0.00074 -0.00047 -0.00289
Cu3 -0.00080 0.00226 -0.00014
Cu4 0.00030 -0.00167 0.00134
Li1 0.00008 0.00000 -0.00168
Li2 0.00008 0.00004 -0.00230
Li3 0.00040 -0.00026 -0.00161
Li4 -0.00111 0.00034 -0.00208
Li5 0.00015 0.00003 -0.00119
Li6 -0.00018 -0.00005 -0.00170
Li7 -0.00005 0.00015 -0.00232
Li8 0.00005 0.00032 -0.00179
Li9 -0.00159 0.00042 -0.00351
Li10 0.00203 -0.00027 -0.00411
Li11 0.00135 -0.00200 -0.00034
Li12 0.00018 -0.00028 -0.00057
Li13 0.00033 -0.00047 -0.00072
Li14 0.00104 0.00254 0.00167
Li15 -0.00191 -0.00276 -0.00136
Li16 -0.00066 -0.00297 0.00137
Li17 0.00256 0.00971 0.01500
Li18 -0.00045 0.00159 0.00188
Li19 -0.00137 0.00108 0.00421
Ag1 -0.00012 0.00014 -0.00075
Ag2 -0.00137 -0.00002 0.00322
K1 -0.00196 -0.00204 -0.00153
K2 0.00091 0.00140 0.00160
Cl1 0.00001 0.00095 -0.00067
Cl2 0.00075 -0.00091 0.00029
Cl3 -0.00031 -0.00017 -0.00200
Cl4 -0.00014 -0.00003 0.00119
Cl5 -0.00013 0.00013 -0.00374
Cl6 -0.00041 -0.00097 -0.00374
Cl7 -0.00034 -0.00020 -0.00177
Cl8 -0.00072 -0.00100 0.00046
Cl9 -0.00032 -0.00043 -0.00307
Cl10 -0.00067 -0.00278 -0.00287
Cl11 0.00083 -0.00333 0.00308
Cl12 -0.00152 -0.00056 -0.00386
Cl13 0.00027 -0.00037 0.00061
Cl14 0.00008 0.00046 -0.00073
Cl15 -0.00005 -0.00026 0.00178
Cl16 0.00117 0.00035 -0.00238
Cl17 0.00094 -0.00120 0.00281
Cl18 -0.00023 0.00022 0.00042
Cl19 -0.00045 -0.00019 0.00155
Cl20 -0.00003 0.00039 -0.00133
Cl21 0.00028 -0.00025 0.00206
Cl22 0.00000 0.00045 0.00159
Cl23 0.00066 0.00020 0.00248
Cl24 -0.00004 0.00055 -0.00086
Cl25 0.00053 0.00073 0.00178
Cl26 -0.00005 -0.00013 0.00229
Cl27 -0.00029 0.00104 0.00162
Cl28 0.00009 0.00068 0.00110
Cl29 -0.00003 0.00058 0.00027
Cl30 0.00041 -0.00102 0.00149
Cl31 -0.00003 0.00094 -0.00074
Cl32 0.00051 0.00001 0.00126

Li18 moved by 0.01500 -0.00001 0.00000; energy -90911.053943
Na1 0.00057 -0.00033 -0.00022
Na2 0.00089 0.00153 0.00176
Na3 0.00066 0.00023 0.00053
Na4 -0.00007 -0.00034 0.00095
Na5 0.00176 0.00267 -0.00102
Cu1 -0.00057 0.00012 -0.00086
Cu2 -0.00019 -0.00019 -0.00075
Cu3 -0.00042 0.00031 0.00003
Cu4 0.00306 -0.00046 -0.00064
Li1 -0.00009 -0.00011 -0.00109
Li2 0.00038 0.00027 -0.00133
Li3 0.00010 0.00003 -0.00082
Li4 -0.00076 0.00020 -0.00071
Li5 0.00022 -0.00016 -0.00060
Li6 0.00007 0.00003 -0.00098
Li7 0.00094 -0.00047 -0.00013
Li8 -0.00279 0.00082 -0.00236
Li9 0.00286 -0.00041 -0.00217
Li10 0.00083 0.00182 0.00052
Li11 0.00061 0.00154 -0.00007
Li12 -0.00099 -0.00140 -0.00069
Li13 -0.00178 -0.00278 0.00014
Li14 0.00348 -0.00098 0.00164
Li15 0.00062 -0.00010 0.00005
Li16 -0.00149 -0.00224 0.00138
Li17 0.00153 0.00251 -0.00010
Li18 -0.02264 0.00009 0.00590
Li19 0.00364 -0.00076 0.00252
Ag1 0.00026 -0.00001 -0.00062
Ag2 -0.00139 -0.00200 0.00097
K1 -0.00176 0.00028 -0.00082
K2 0.00074 -0.00009 0.00047
Cl1 0.00286 -0.00081 -0.00041
Cl2 0.00386 -0.00046 -0.00058
Cl3 -0.00224 -0.00042 -0.00114
Cl4 0.00047 -0.00041 0.00108
Cl5 0.00458 -0.00105 -0.00227
Cl6 0.00307 0.00100 -0.00031
Cl7 0.00140 0.00127 -0.00328
Cl8 0.00237 -0.00008 -0.00033
Cl9 -0.00179 -0.00051 -0.00010
Cl10 -0.00006 -0.00059 -0.00054
Cl11 -0.00033 -0.00082 -0.00024
Cl12 -0.00243 -0.00037 -0.00057
Cl13 -0.00011 0.00027 -0.00006
Cl14 -0.00044 0.00123 0.00030
Cl15 0.00031 0.00037 0.00101
Cl16 -0.00002 0.00135 -0.00151
Cl17 0.00094 -0.00048 0.00092
Cl18 -0.00028 -0.00030 -0.00017
Cl19 -0.00081 -0.00004 0.00202
Cl20 -0.00015 0.00002 -0.00024
Cl21 0.00007 -0.00060 0.00043
Cl22 0.00001 -0.00006 0.00062
Cl23 0.00171 0.00018 0.00175
Cl24 0.00027 0.00006 -0.00033
Cl25 -0.00070 0.00100 0.00115
Cl26 -0.00021 0.00038 0.00083
Cl27 -0.00004 -0.00048 0.00044
Cl28 0.00009 0.00006 0.00034
Cl29 0.00031 -0.00032 -0.00006
Cl30 -0.00109 -0.00018 0.00062
Cl31 -0.00041 0.00119 -0.00084
Cl32 0.00046 -0.00002 0.00053

Li18 moved by -0.01500 0.00001 0.00000; energy -90911.053939
Na1 0.00059 -0.00020 0.00028
Na2 -0.00034 -0.00143 -0.00040
Na3 -0.00100 0.00048 -0.00095
Na4 -0.00065 0.00025 0.00077
Na5 -0.00198 -0.00257 0.00090
Cu1 -0.00020 -0.00033 -0.00088
Cu2 -0.00041 -0.00017 -0.00081
Cu3 -0.00031 0.00033 -0.00024
Cu4 -0.00420 0.00071 0.00235
Li1 -0.00001 0.00038 -0.00058
Li2 0.00021 0.00044 -0.00100
Li3 0.00008 -0.00019 -0.00092
Li4 0.00007 0.00043 -0.00065
Li5 -0.00024 0.00035 -0.00093
Li6 -0.00049 -0.00027 -0.00088
Li7 -0.00146 0.00019 -0.00262
Li8 0.00305 -0.00044 0.00047
Li9 -0.00281 0.00056 0.00038
Li10 -0.00078 -0.00207 -0.00192
Li11 -0.00071 -0.00168 -0.00013
Li12 0.00168 0.00131 -0.00004
Li13 0.00134 0.00277 -0.00004
Li14 -0.00355 0.00091 -0.00100
Li15 -0.00016 0.00026 -0.00001
Li16 0.00173 0.00180 0.00071
Li17 -0.00185 -0.00230 0.00110
Li18 0.02293 0.00036 -0.00532
Li19 -0.00372 0.00087 -0.00049
Ag1 -0.00011 0.00029 0.00011
Ag2 0.00125 0.00095 0.00126
K1 0.00116 -0.00040 0.00123
K2 0.00028 0.00025 0.00028
Cl1 -0.00319 0.00094 -0.00013
Cl2 -0.00393 -0.00004 0.00116
Cl3 0.00217 0.00042 0.00021
Cl4 -0.00080 0.00032 0.00016
Cl5 -0.00299 0.00044 0.00019
Cl6 -0.00341 -0.00071 -0.00055
Cl7 -0.00191 -0.00127 0.00161
Cl8 -0.00271 -0.00016 0.00068
Cl9 0.00158 0.00090 -0.00091
Cl10 -0.00005 0.00053 -0.00023
Cl11 -0.00101 -0.00048 -0.00050
Cl12 0.00194 0.00063 0.00052
Cl13 0.00017 -0.00051 0.00069
Cl14 0.00071 -0.00108 -0.00135
Cl15 0.00074 0.00038 0.00101
Cl16 0.00091 -0.00110 -0.00089
Cl17 0.00027 -0.00039 0.00204
Cl18 0.00018 0.00038 0.00031
Cl19 -0.00006 -0.00024 -0.00050
Cl20 -0.00025 0.00092 -0.00012
Cl21 0.00071 0.00007 0.00108
Cl22 -0.00053 0.00018 0.00075
Cl23 -0.00028 0.00017 0.00158
Cl24 -0.00072 -0.00020 -0.00029
Cl25 0.00052 -0.00105 0.00042
Cl26 0.00003 -0.00076 0.00148
Cl27 -0.00007 0.00032 0.00052
Cl28 0.00028 -0.00015 -0.00016
Cl29 0.00001 0.00049 0.00032
Cl30 0.00160 0.00043 0.00050
Cl31 0.00006 -0.00117 -0.00017
Cl32 0.00065 -0.00005 0.00049

Li18 moved by 0.00396 0.01447 0.00000; energy -90911.053946
Na1 0.00053 -0.00024 0.00001
Na2 0.00188 0.00017 0.00329
Na3 -0.00020 0.00040 -0.00024
Na4 -0.00041 0.00056 0.00103
Na5 0.00285 0.00013 -0.00193
Cu1 -0.00016 -0.00013 -0.00059
Cu2 -0.00014 -0.00021 -0.00099
Cu3 -0.00018 0.00066 -0.00015
Cu4 -0.00057 0.00007 0.00125
Li1 -0.00028 0.00021 -0.00070
Li2 0.00029 0.00036 -0.00115
Li3 0.00024 0.00048 -0.00088
Li4 -0.00055 0.00039 -0.00105
Li5 -0.00018 0.00018 -0.00100
Li6 0.00001 -0.00015 -0.00113
Li7 -0.00024 0.00000 -0.00146
Li8 0.00000 -0.00064 -0.00101
Li9 0.00015 0.00017 -0.00062
Li10 0.00212 -0.00015 0.00243
Li11 0.00170 0.00648 -0.00005
Li12 -0.00144 0.00111 -0.00341
Li13 -0.00305 0.00147 0.00200
Li14 -0.00016 -0.00078 0.00014
Li15 0.00020 0.00067 0.00020
Li16 -0.00274 0.00144 0.00302
Li17 0.00292 -0.00028 -0.00130
Li18 -0.00609 -0.02160 0.00012
Li19 -0.00007 -0.00072 0.00087
Ag1 -0.00005 0.00013 -0.00006
Ag2 -0.00151 0.00030 -0.00173
K1 -0.00036 -0.00061 0.00031
K2 0.00040 0.00021 0.00024
Cl1 0.00048 -0.00044 -0.00035
Cl2 0.00083 0.00269 0.00003
Cl3 -0.00085 0.00038 -0.00069
Cl4 -0.00039 -0.00004 0.00167
Cl5 0.00095 0.00244 -0.00078
Cl6 0.00213 0.00693 0.00028
Cl7 0.00055 0.00327 -0.00098
Cl8 0.00058 0.00294 0.00007
Cl9 0.00007 0.00064 -0.00060
Cl10 -0.00070 -0.00247 -0.00038
Cl11 -0.00093 -0.00074 0.00026
Cl12 -0.00114 0.00053 -0.00023
Cl13 0.00002 -0.00011 0.00047
Cl14 0.00016 0.00013 -0.00053
Cl15 0.00047 0.00022 0.00107
Cl16 0.00120 -0.00019 -0.00107
Cl17 0.00062 -0.00041 0.00157
Cl18 -0.00004 0.00011 -0.00011
Cl19 -0.00040 -0.00001 0.00073
Cl20 -0.00062 -0.00123 -0.00016
Cl21 0.00036 -0.00015 0.00068
Cl22 -0.00028 -0.00006 0.00072
Cl23 0.00087 0.00011 0.00065
Cl24 0.00000 -0.00047 -0.00117
Cl25 -0.00008 -0.00008 0.00076
Cl26 -0.00004 -0.00015 0.00131
Cl27 -0.00052 -0.00178 0.00044
Cl28 0.00018 0.00004 0.00008
Cl29 -0.00009 -0.00180 0.00000
Cl30 0.00030 0.00036 0.00062
Cl31 0.00084 -0.00049 -0.00033
Cl32 0.00053 -0.00022 0.00052

Li18 moved by -0.00396 -0.01447 0.00000; energy -90911.053941
Na1 0.00062 -0.00029 0.00006
Na2 -0.00136 -0.00005 -0.00195
Na3 -0.00013 0.00031 -0.00017
Na4 -0.00032 -0.00065 0.00069
Na5 -0.00309 0.00002 0.00183
Cu1 -0.00061 -0.00008 -0.00115
Cu2 -0.00046 -0.00015 -0.00057
Cu3 -0.00055 -0.00003 -0.00006
Cu4 -0.00059 0.00018 0.00048
Li1 0.00017 0.00006 -0.00097
Li2 0.00031 0.00035 -0.00117
Li3 -0.00007 -0.00064 -0.00085
Li4 -0.00015 0.00024 -0.00030
Li5 0.00015 0.00001 -0.00053
Li6 -0.00043 -0.00008 -0.00072
Li7 -0.00029 -0.00028 -0.00129
Li8 0.00025 0.00102 -0.00091
Li9 -0.00008 -0.00002 -0.00118
Li10 -0.00204 -0.00013 -0.00380
Li11 -0.00180 -0.00662 -0.00015
Li12 0.00216 -0.00121 0.00273
Li13 0.00255 -0.00148 -0.00188
Li14 0.00004 0.00073 0.00048
Li15 0.00027 -0.00051 -0.00015
Li16 0.00303 -0.00187 -0.00095
Li17 -0.00322 0.00045 0.00229
Li18 0.00623 0.02162 0.00060
Li19 0.00003 0.00081 0.00118
Ag1 0.00022 0.00015 -0.00046
Ag2 0.00134 -0.00136 0.00392
K1 -0.00023 0.00049 0.00011
K2 0.00063 -0.00005 0.00050
Cl1 -0.00095 -0.00004 -0.00020
Cl2 -0.00036 -0.00335 0.00017
Cl3 0.00079 -0.00040 -0.00024
Cl4 0.00007 -0.00006 -0.00045
Cl5 0.00006 -0.00286 -0.00091
Cl6 -0.00214 -0.00562 -0.00114
Cl7 -0.00097 -0.00327 -0.00061
Cl8 -0.00104 -0.00314 0.00010
Cl9 -0.00029 -0.00024 -0.00041
Cl10 0.00058 0.00241 -0.00038
Cl11 -0.00041 -0.00055 -0.00099
Cl12 0.00064 -0.00024 0.00018
Cl13 0.00004 -0.00013 0.00016
Cl14 0.00011 0.00002 -0.00052
Cl15 0.00058 0.00053 0.00095
Cl16 -0.00030 0.00046 -0.00133
Cl17 0.00059 -0.00047 0.00140
Cl18 -0.00005 -0.00003 0.00024
Cl19 -0.00047 -0.00027 0.00080
Cl20 0.00023 0.00218 -0.00018
Cl21 0.00043 -0.00038 0.00084
Cl22 -0.00024 0.00018 0.00065
Cl23 0.00057 0.00025 0.00267
Cl24 -0.00045 0.00032 0.00057
Cl25 -0.00010 0.00004 0.00081
Cl26 -0.00014 -0.00023 0.00100
Cl27 0.00039 0.00163 0.00050
Cl28 0.00018 -0.00012 0.00009
Cl29 0.00042 0.00196 0.00024
Cl30 0.00022 -0.00011 0.00051
Cl31 -0.00121 0.00050 -0.00069
Cl32 0.00059 0.00015 0.00050

Li18 moved by 0.00303 0.00502 0.01381; energy -90911.053985
Na1 0.00044 -0.00024 0.00054
Na2 0.00175 0.00234 0.00207
Na3 0.00055 0.00018 0.00165
Na4 -0.00033 0.00028 0.00052
Na5 0.00021 -0.00119 -0.00163
Cu1 -0.00033 0.00016 0.00005
Cu2 -0.00029 -0.00030 -0.00005
Cu3 0.00000 0.00027 0.00054
Cu4 -0.00181 0.00052 0.00192
Li1 -0.00033 0.00034 -0.00016
Li2 0.00017 0.00037 -0.00085
Li3 0.00022 0.00009 -0.00078
Li4 -0.00056 0.00008 0.00012
Li5 0.00008 -0.00015 -0.00096
Li6 -0.00018 -0.00024 -0.00012
Li7 0.00111 -0.00059 0.00126
Li8 -0.00150 0.00035 0.00249
Li9 -0.00078 0.00057 0.00011
Li10 0.00195 0.00278 0.00036
Li11 0.00063 0.00239 -0.00016
Li12 -0.00069 -0.00253 -0.00179
Li13 -0.00124 0.00217 -0.00004
Li14 0.00153 -0.00091 -0.00288
Li15 0.00031 0.00044 -0.00038
Li16 -0.00086 0.00174 0.00123
Li17 0.00037 -0.00127 -0.00103
Li18 0.00060 -0.00890 -0.01578
Li19 0.00135 -0.00075 -0.00199
Ag1 0.00005 0.00019 0.00066
Ag2 -0.00119 -0.00304 0.00053
K1 -0.00136 0.00010 0.00285
K2 0.00066 -0.00014 0.00042
Cl1 0.00044 -0.00011 0.00297
Cl2 0.00009 0.00070 0.00337
Cl3 -0.00017 -0.00012 0.00063
Cl4 0.00031 0.00087 0.00017
Cl5 0.00022 0.00101 0.00238
Cl6 0.00085 0.00204 0.00283
Cl7 -0.00138 0.00316 -0.00181
Cl8 -0.00035 0.00110 0.00211
Cl9 -0.00053 0.00079 -0.00067
Cl10 -0.00041 -0.00092 -0.00002
Cl11 -0.00033 -0.00009 -0.00093
Cl12 -0.00052 -0.00007 0.00118
Cl13 -0.00011 0.00050 -0.00086
Cl14 0.00027 -0.00030 -0.00096
Cl15 0.00047 0.00048 0.00036
Cl16 0.00022 0.00032 0.00015
Cl17 0.00067 -0.00038 -0.00006
Cl18 -0.00019 -0.00048 -0.00111
Cl19 -0.00022 -0.00019 -0.00014
Cl20 -0.00029 -0.00042 -0.00004
Cl21 -0.00009 -0.00082 -0.00017
Cl22 -0.00024 -0.00002 -0.00019
Cl23 0.00076 -0.00093 0.00044
Cl24 -0.00016 -0.00087 -0.00119
Cl25 0.00009 -0.00053 0.00069
Cl26 -0.00026 0.00074 0.00033
Cl27 -0.00010 -0.00078 0.00082
Cl28 0.00028 -0.00006 -0.00061
Cl29 -0.00003 -0.00058 0.00053
Cl30 -0.00040 0.00078 0.00044
Cl31 -0.00001 0.00015 0.00064
Cl32 0.00058 -0.00005 0.00001

Li18 moved by -0.00303 -0.00502 -0.01381; energy -90911.053973
Na1 0.00072 -0.00028 -0.00047
Na2 -0.00123 -0.00227 -0.00071
Na3 -0.00090 0.00053 -0.00207
Na4 -0.00040 -0.00037 0.00120
Na5 -0.00040 0.00132 0.00148
Cu1 -0.00044 -0.00037 -0.00179
Cu2 -0.00031 -0.00006 -0.00151
Cu3 -0.00073 0.00037 -0.00075
Cu4 0.00065 -0.00027 -0.00019
Li1 0.00022 -0.00008 -0.00151
Li2 0.00043 0.00034 -0.00148
Li3 -0.00004 -0.00025 -0.00096
Li4 -0.00014 0.00055 -0.00148
Li5 -0.00011 0.00034 -0.00058
Li6 -0.00025 0.00000 -0.00174
Li7 -0.00163 0.00031 -0.00399
Li8 0.00173 0.00003 -0.00435
Li9 0.00085 -0.00041 -0.00191
Li10 -0.00186 -0.00302 -0.00176
Li11 -0.00073 -0.00253 -0.00004
Li12 0.00138 0.00243 0.00106
Li13 0.00077 -0.00219 0.00013
Li14 -0.00163 0.00085 0.00348
Li15 0.00016 -0.00028 0.00042
Li16 0.00112 -0.00217 0.00087
Li17 -0.00070 0.00145 0.00205
Li18 -0.00042 0.00940 0.01631
Li19 -0.00141 0.00084 0.00406
Ag1 0.00012 0.00009 -0.00117
Ag2 0.00106 0.00201 0.00171
K1 0.00078 -0.00022 -0.00247
K2 0.00036 0.00030 0.00033
Cl1 -0.00077 0.00018 -0.00353
Cl2 0.00023 -0.00132 -0.00307
Cl3 0.00010 0.00011 -0.00156
Cl4 -0.00063 -0.00096 0.00107
Cl5 0.00095 -0.00147 -0.00416
Cl6 -0.00117 -0.00169 -0.00371
Cl7 0.00082 -0.00317 -0.00002
Cl8 0.00015 -0.00137 -0.00151
Cl9 0.00033 -0.00039 -0.00034
Cl10 0.00030 0.00085 -0.00075
Cl11 -0.00100 -0.00121 0.00019
Cl12 0.00003 0.00034 -0.00122
Cl13 0.00017 -0.00074 0.00149
Cl14 -0.00001 0.00045 -0.00010
Cl15 0.00058 0.00027 0.00166
Cl16 0.00067 -0.00007 -0.00257
Cl17 0.00055 -0.00049 0.00302
Cl18 0.00010 0.00056 0.00125
Cl19 -0.00065 -0.00008 0.00167
Cl20 -0.00011 0.00136 -0.00032
Cl21 0.00087 0.00028 0.00169
Cl22 -0.00027 0.00014 0.00156
Cl23 0.00068 0.00128 0.00289
Cl24 -0.00029 0.00073 0.00058
Cl25 -0.00027 0.00049 0.00088
Cl26 0.00007 -0.00111 0.00198
Cl27 -0.00002 0.00062 0.00014
Cl28 0.00008 -0.00002 0.00079
Cl29 0.00035 0.00075 -0.00027
Cl30 0.00090 -0.00053 0.00069
Cl31 -0.00034 -0.00013 -0.00164
Cl32 0.00053 -0.00003 0.00101

Li19 moved by 0.01500 -0.00001 0.00000; energy -90911.053969
Na1 0.00047 -0.00009 0.00016
Na2 -0.00081 -0.00192 0.00064
Na3 -0.00225 0.00058 -0.00082
Na4 0.00001 0.00124 0.00084
Na5 -0.00132 -0.00117 -0.00024
Cu1 -0.00005 -0.00034 -0.00082
Cu2 0.00011 -0.00039 -0.00039
Cu3 -0.00026 0.00029 -0.00015
Cu4 0.00082 0.00189 0.00110
Li1 -0.00030 0.00042 -0.00071
Li2 0.00038 0.00018 -0.00127
Li3 0.00014 -0.00009 -0.00102
Li4 -0.00005 0.00033 -0.00073
Li5 -0.00001 0.00028 -0.00073
Li6 -0.00068 -0.00019 -0.00112
Li7 -0.00002 -0.00005 -0.00150
Li8 0.00133 -0.00014 0.00037
Li9 -0.00304 0.00062 -0.00203
Li10 0.00265 -0.00074 -0.00165
Li11 0.00034 -0.00010 -0.00002
Li12 0.00063 -0.00023 -0.00023
Li13 0.00060 0.00204 0.00121
Li14 0.00149 0.00230 -0.00049
Li15 -0.00115 -0.00217 0.00013
Li16 0.00049 -0.00032 0.00096
Li17 0.00386 -0.00121 0.00154
Li18 0.00383 -0.00084 0.00142
Li19 -0.01904 -0.00320 0.00101
Ag1 0.00001 0.00028 -0.00019
Ag2 0.00181 0.00222 -0.00008
K1 0.00130 -0.00039 -0.00041
K2 -0.00027 -0.00088 0.00051
Cl1 -0.00058 0.00107 -0.00041
Cl2 0.00221 -0.00016 -0.00148
Cl3 0.00273 0.00165 -0.00089
Cl4 -0.00031 0.00045 0.00041
Cl5 -0.00151 -0.00065 -0.00103
Cl6 -0.00234 -0.00020 -0.00105
Cl7 0.00377 -0.00158 -0.00177
Cl8 -0.00162 -0.00039 0.00028
Cl9 0.00325 -0.00050 -0.00029
Cl10 -0.00035 0.00118 -0.00051
Cl11 -0.00179 -0.00061 -0.00015
Cl12 -0.00049 0.00086 0.00227
Cl13 0.00052 -0.00050 0.00098
Cl14 -0.00001 -0.00024 -0.00063
Cl15 0.00051 0.00055 0.00103
Cl16 0.00353 0.00197 -0.00102
Cl17 0.00040 -0.00044 0.00149
Cl18 0.00050 0.00027 0.00030
Cl19 0.00013 -0.00030 0.00002
Cl20 -0.00022 0.00024 -0.00019
Cl21 0.00012 -0.00015 0.00155
Cl22 -0.00044 0.00024 0.00110
Cl23 0.00016 -0.00020 0.00131
Cl24 -0.00064 0.00030 -0.00013
Cl25 0.00084 -0.00005 0.00071
Cl26 -0.00021 -0.00016 0.00118
Cl27 -0.00058 0.00072 0.00077
Cl28 -0.00025 -0.00034 -0.00031
Cl29 0.00019 -0.00036 0.00012
Cl30 0.00081 -0.00037 0.00116
Cl31 -0.00016 -0.00044 -0.00056
Cl32 0.00080 -0.00009 0.00045

Li19 moved by -0.01500 0.00001 0.00000; energy -90911.053970
Na1 0.00069 -0.00044 -0.00009
Na2 0.00133 0.00201 0.00073
Na3 0.00191 0.00013 0.00041
Na4 -0.00074 -0.00133 0.00089
Na5 0.00111 0.00130 0.00010
Cu1 -0.00073 0.00014 -0.00092
Cu2 -0.00071 0.00003 -0.00116
Cu3 -0.00047 0.00035 -0.00006
Cu4 -0.00194 -0.00164 0.00063
Li1 0.00019 -0.00016 -0.00096
Li2 0.00022 0.00053 -0.00106
Li3 0.00003 -0.00007 -0.00072
Li4 -0.00065 0.00030 -0.00063
Li5 -0.00001 -0.00008 -0.00081
Li6 0.00026 -0.00005 -0.00074
Li7 -0.00050 -0.00023 -0.00123
Li8 -0.00108 0.00052 -0.00227
Li9 0.00310 -0.00047 0.00023
Li10 -0.00259 0.00048 0.00025
Li11 -0.00044 -0.00003 -0.00017
Li12 0.00007 0.00014 -0.00049
Li13 -0.00107 -0.00204 -0.00111
Li14 -0.00159 -0.00239 0.00112
Li15 0.00164 0.00234 -0.00009
Li16 -0.00023 -0.00011 0.00113
Li17 -0.00422 0.00142 -0.00055
Li18 -0.00353 0.00128 -0.00073
Li19 0.01888 0.00337 0.00127
Ag1 0.00016 0.00001 -0.00032
Ag2 -0.00196 -0.00325 0.00229
K1 -0.00188 0.00026 0.00081
K2 0.00130 0.00104 0.00025
Cl1 0.00026 -0.00093 -0.00013
Cl2 -0.00170 -0.00050 0.00184
Cl3 -0.00279 -0.00166 -0.00005
Cl4 -0.00002 -0.00054 0.00082
Cl5 0.00258 0.00021 -0.00070
Cl6 0.00201 0.00047 0.00018
Cl7 -0.00375 0.00143 -0.00015
Cl8 0.00119 0.00018 -0.00007
Cl9 -0.00361 0.00090 -0.00091
Cl10 0.00024 -0.00125 -0.00026
Cl11 0.00045 -0.00068 -0.00059
Cl12 -0.00023 -0.00054 -0.00217
Cl13 -0.00045 0.00026 -0.00035
Cl14 0.00027 0.00039 -0.00043
Cl15 0.00054 0.00020 0.00099
Cl16 -0.00266 -0.00173 -0.00138
Cl17 0.00081 -0.00044 0.00147
Cl18 -0.00059 -0.00018 -0.00017
Cl19 -0.00100 0.00002 0.00151
Cl20 -0.00017 0.00071 -0.00016
Cl21 0.00066 -0.00039 -0.00004
Cl22 -0.00008 -0.00012 0.00027
Cl23 0.00128 0.00055 0.00203
Cl24 0.00019 -0.00045 -0.00048
Cl25 -0.00103 0.00000 0.00086
Cl26 0.00002 -0.00021 0.00113
Cl27 0.00046 -0.00088 0.00018
Cl28 0.00061 0.00025 0.00048
Cl29 0.00014 0.00052 0.00014
Cl30 -0.00030 0.00063 -0.00003
Cl31 -0.00020 0.00046 -0.00044
Cl32 0.00031 0.00002 0.00057

Li19 moved by 0.00396 0.01447 0.00000; energy -90911.053872
Na1 0.00048 0.00013 0.00007
Na2 -0.00182 0.00118 0.00238
Na3 -0.00051 -0.00008 -0.00016
Na4 0.00094 0.00482 0.00082
Na5 -0.00163 0.00119 -0.00264
Cu1 -0.00042 -0.00014 -0.00071
Cu2 -0.00017 -0.00026 -0.00070
Cu3 -0.00023 0.00038 -0.00024
Cu4 0.00229 -0.00021 0.00429
Li1 0.00013 0.00008 -0.00046
Li2 0.00010 0.00042 -0.00091
Li3 0.00009 -0.00009 -0.00076
Li4 -0.00021 0.00028 -0.00082
Li5 0.00009 0.00072 -0.00071
Li6 -0.00046 -0.00002 -0.00127
Li7 -0.00003 -0.00017 -0.00153
Li8 0.00022 0.00028 -0.00086
Li9 -0.00027 -0.00076 -0.00089
Li10 0.00026 -0.00013 -0.00047
Li11 -0.00009 0.00050 0.00011
Li12 0.00024 0.00003 -0.00056
Li13 0.00208 -0.00009 0.00320
Li14 0.00257 -0.00032 -0.00155
Li15 -0.00245 0.00125 0.00211
Li16 0.00011 0.00056 0.00109
Li17 -0.00006 -0.00099 0.00019
Li18 0.00031 -0.00060 0.00016
Li19 -0.00823 -0.03098 0.00061
Ag1 0.00025 0.00018 -0.00001
Ag2 0.00276 -0.00081 -0.00111
K1 0.00000 -0.00021 0.00037
K2 -0.00068 0.00095 -0.00190
Cl1 0.00056 -0.00043 -0.00009
Cl2 0.00093 0.00261 -0.00001
Cl3 0.00061 0.00692 -0.00203
Cl4 -0.00014 0.00001 0.00072
Cl5 -0.00052 0.00015 -0.00086
Cl6 -0.00098 0.00060 -0.00058
Cl7 0.00055 0.00346 -0.00090
Cl8 -0.00029 0.00010 0.00017
Cl9 0.00108 0.00345 -0.00022
Cl10 0.00095 -0.00051 -0.00040
Cl11 -0.00084 -0.00049 -0.00030
Cl12 0.00042 0.00299 -0.00001
Cl13 -0.00005 -0.00015 0.00090
Cl14 -0.00057 -0.00109 -0.00132
Cl15 0.00057 0.00033 0.00134
Cl16 0.00209 0.01066 -0.00023
Cl17 0.00055 -0.00052 0.00151
Cl18 0.00019 0.00001 -0.00029
Cl19 -0.00031 -0.00010 0.00060
Cl20 -0.00071 -0.00130 -0.00003
Cl21 0.00038 -0.00017 0.00075
Cl22 -0.00026 0.00019 0.00065
Cl23 0.00069 0.00031 0.00151
Cl24 -0.00043 -0.00031 -0.00023
Cl25 0.00015 -0.00008 -0.00037
Cl26 -0.00013 -0.00031 0.00112
Cl27 -0.00004 -0.00011 0.00037
Cl28 0.00016 -0.00002 -0.00023
Cl29 -0.00042 -0.00154 -0.00012
Cl30 0.00004 0.00014 0.00153
Cl31 -0.00048 -0.00176 -0.00052
Cl32 0.00057 -0.00012 0.00043

Li19 moved by -0.00396 -0.01447 0.00000; energy -90911.053872
Na1 0.00068 -0.00065 -0.00001
Na2 0.00238 -0.00108 -0.00103
Na3 0.00017 0.00079 -0.00024
Na4 -0.00166 -0.00491 0.00090
Na5 0.00144 -0.00106 0.00254
Cu1 -0.00036 -0.00007 -0.00103
Cu2 -0.00043 -0.00010 -0.00085
Cu3 -0.00049 0.00026 0.00003
Cu4 -0.00344 0.00049 -0.00260
Li1 -0.00024 0.00019 -0.00121
Li2 0.00050 0.00029 -0.00141
Li3 0.00008 -0.00008 -0.00098
Li4 -0.00048 0.00036 -0.00054
Li5 -0.00012 -0.00053 -0.00082
Li6 0.00004 -0.00021 -0.00059
Li7 -0.00049 -0.00011 -0.00121
Li8 0.00002 0.00010 -0.00104
Li9 0.00033 0.00091 -0.00093
Li10 -0.00018 -0.00014 -0.00093
Li11 0.00000 -0.00064 -0.00031
Li12 0.00045 -0.00012 -0.00015
Li13 -0.00253 0.00006 -0.00307
Li14 -0.00270 0.00027 0.00220
Li15 0.00289 -0.00109 -0.00205
Li16 0.00014 -0.00099 0.00099
Li17 -0.00024 0.00117 0.00083
Li18 -0.00005 0.00106 0.00051
Li19 0.00816 0.03084 0.00133
Ag1 -0.00009 0.00011 -0.00051
Ag2 -0.00289 -0.00026 0.00331
K1 -0.00060 0.00009 0.00004
K2 0.00169 -0.00079 0.00263
Cl1 -0.00088 0.00055 -0.00046
Cl2 -0.00054 -0.00325 0.00023
Cl3 -0.00095 -0.00797 0.00113
Cl4 -0.00019 -0.00010 0.00051
Cl5 0.00160 -0.00061 -0.00087
Cl6 0.00064 -0.00031 -0.00028
Cl7 -0.00103 -0.00345 -0.00066
Cl8 -0.00015 -0.00032 0.00004
Cl9 -0.00127 -0.00306 -0.00075
Cl10 -0.00105 0.00045 -0.00037
Cl11 -0.00049 -0.00080 -0.00044
Cl12 -0.00089 -0.00273 -0.00005
Cl13 0.00011 -0.00009 -0.00026
Cl14 0.00084 0.00124 0.00029
Cl15 0.00048 0.00043 0.00068
Cl16 -0.00089 -0.00914 -0.00213
Cl17 0.00066 -0.00036 0.00145
Cl18 -0.00029 0.00007 0.00042
Cl19 -0.00056 -0.00018 0.00094
Cl20 0.00030 0.00224 -0.00031
Cl21 0.00040 -0.00037 0.00078
Cl22 -0.00026 -0.00008 0.00072
Cl23 0.00076 0.00005 0.00183
Cl24 -0.00002 0.00016 -0.00038
Cl25 -0.00032 0.00004 0.00193
Cl26 -0.00005 -0.00006 0.00119
Cl27 -0.00008 -0.00004 0.00058
Cl28 0.00021 -0.00007 0.00040
Cl29 0.00073 0.00170 0.00036
Cl30 0.00047 0.00010 -0.00041
Cl31 0.00014 0.00178 -0.00050
Cl32 0.00054 0.00004 0.00059

Li19 moved by 0.00303 0.00502 0.01381; energy -90911.053977
Na1 0.00056 -0.00015 0.00043
Na2 -0.00067 0.00192 0.00096
Na3 -0.00124 0.00033 0.00236
Na4 0.00013 0.00187 0.00060
Na5 -0.00093 -0.00212 -0.00102
Cu1 -0.00042 -0.00004 -0.00006
Cu2 -0.00001 -0.00045 0.00043
Cu3 -0.00012 0.00003 0.00009
Cu4 0.00155 0.00258 0.00067
Li1 -0.00004 0.00046 0.00026
Li2 0.00014 0.00055 -0.00030
Li3 0.00000 -0.00002 -0.00049
Li4 -0.00024 0.00024 0.00005
Li5 0.00004 0.00033 -0.00060
Li6 -0.00037 -0.00036 -0.00013
Li7 -0.00025 -0.00029 -0.00059
Li8 0.00145 -0.00019 0.00166
Li9 -0.00152 0.00015 0.00260
Li10 -0.00083 0.00040 0.00018
Li11 -0.00006 0.00026 -0.00042
Li12 0.00051 -0.00032 -0.00050
Li13 0.00174 0.00282 0.00110
Li14 0.00029 -0.00153 -0.00136
Li15 -0.00077 0.00213 0.00023
Li16 0.00030 0.00029 0.00061
Li17 0.00117 -0.00100 -0.00266
Li18 0.00199 -0.00070 -0.00275
Li19 -0.00506 -0.01138 -0.01527
Ag1 0.00007 0.00027 0.00051
Ag2 0.00028 -0.00213 -0.00021
K1 -0.00021 0.00023 0.00095
K2 0.00016 -0.00166 -0.00013
Cl1 -0.00018 0.00021 0.00073
Cl2 -0.00072 0.00098 0.00085
Cl3 0.00063 0.00277 0.00178
Cl4 -0.00028 0.00074 -0.00017
Cl5 -0.00027 -0.00029 0.00073
Cl6 -0.00037 -0.00005 0.00099
Cl7 -0.00015 0.00205 0.00243
Cl8 -0.00080 0.00058 -0.00007
Cl9 0.00060 0.00013 0.00320
Cl10 0.00012 -0.00013 0.00052
Cl11 -0.00117 0.00008 -0.00082
Cl12 0.00193 0.00074 0.00190
Cl13 0.00022 0.00041 -0.00036
Cl14 -0.00007 -0.00036 -0.00048
Cl15 0.00062 0.00085 0.00040
Cl16 0.00140 0.00404 0.00228
Cl17 0.00049 -0.00035 0.00076
Cl18 0.00022 -0.00047 -0.00096
Cl19 -0.00007 -0.00020 -0.00084
Cl20 -0.00051 -0.00027 0.00026
Cl21 0.00037 -0.00033 -0.00006
Cl22 -0.00029 0.00002 -0.00003
Cl23 0.00003 -0.00048 0.00057
Cl24 -0.00037 -0.00039 -0.00035
Cl25 0.00008 -0.00118 -0.00038
Cl26 -0.00010 -0.00013 0.00054
Cl27 0.00010 -0.00057 0.00032
Cl28 -0.00007 -0.00065 -0.00120
Cl29 0.00004 -0.00061 0.00033
Cl30 0.00064 0.00108 0.00026
Cl31 -0.00032 -0.00067 -0.00008
Cl32 0.00057 -0.00005 -0.00029

Li19 moved by -0.00303 -0.00502 -0.01381; energy -90911.053948
Na1 0.00060 -0.00038 -0.00036
Na2 0.00121 -0.00182 0.00042
Na3 0.00091 0.00039 -0.00280
Na4 -0.00085 -0.00196 0.00112
Na5 0.00071 0.00224 0.00088
Cu1 -0.00035 -0.00017 -0.00168
Cu2 -0.00059 0.00009 -0.00198
Cu3 -0.00060 0.00061 -0.00030
Cu4 -0.00269 -0.00235 0.00107
Li1 -0.00007 -0.00020 -0.00194
Li2 0.00045 0.00015 -0.00202
Li3 0.00018 -0.00014 -0.00125
Li4 -0.00046 0.00040 -0.00141
Li5 -0.00006 -0.00014 -0.00094
Li6 -0.00005 0.00012 -0.00172
Li7 -0.00026 0.00001 -0.00215
Li8 -0.00119 0.00057 -0.00355
Li9 0.00154 0.00001 -0.00436
Li10 0.00090 -0.00067 -0.00159
Li11 -0.00004 -0.00040 0.00023
Li12 0.00019 0.00022 -0.00022
Li13 -0.00218 -0.00280 -0.00100
Li14 -0.00038 0.00148 0.00197
Li15 0.00123 -0.00197 -0.00020
Li16 -0.00005 -0.00072 0.00148
Li17 -0.00149 0.00119 0.00368
Li18 -0.00171 0.00115 0.00340
Li19 0.00507 0.01140 0.01744
Ag1 0.00009 0.00001 -0.00103
Ag2 -0.00044 0.00107 0.00244
K1 -0.00038 -0.00035 -0.00054
K2 0.00087 0.00183 0.00088
Cl1 -0.00014 -0.00008 -0.00127
Cl2 0.00133 -0.00166 -0.00029
Cl3 -0.00072 -0.00283 -0.00270
Cl4 -0.00005 -0.00083 0.00140
Cl5 0.00134 -0.00016 -0.00246
Cl6 0.00004 0.00032 -0.00185
Cl7 -0.00019 -0.00208 -0.00409
Cl8 0.00035 -0.00079 0.00028
Cl9 -0.00114 0.00030 -0.00469
Cl10 -0.00024 0.00006 -0.00129
Cl11 -0.00015 -0.00138 0.00008
Cl12 -0.00247 -0.00045 -0.00188
Cl13 -0.00017 -0.00066 0.00099
Cl14 0.00033 0.00051 -0.00057
Cl15 0.00043 -0.00010 0.00163
Cl16 -0.00047 -0.00367 -0.00471
Cl17 0.00073 -0.00053 0.00220
Cl18 -0.00032 0.00056 0.00110
Cl19 -0.00080 -0.00008 0.00236
Cl20 0.00011 0.00122 -0.00062
Cl21 0.00041 -0.00021 0.00158
Cl22 -0.00022 0.00010 0.00141
Cl23 0.00141 0.00083 0.00276
Cl24 -0.00008 0.00024 -0.00026
Cl25 -0.00026 0.00113 0.00195
Cl26 -0.00008 -0.00024 0.00177
Cl27 -0.00022 0.00042 0.00063
Cl28 0.00044 0.00056 0.00137
Cl29 0.00028 0.00078 -0.00007
Cl30 -0.00013 -0.00082 0.00087
Cl31 -0.00004 0.00069 -0.00093
Cl32 0.00054 -0.00002 0.00131

Ag1 moved by 0.01500 -0.00001 0.00000; energy -90911.053860
Na1 0.00458 -0.00151 0.00130
Na2 0.00203 -0.00069 0.00010
Na3 0.00012 0.00024 -0.00032
Na4 0.00033 -0.00063 0.00185
Na5 0.00003 -0.00026 -0.00024
Cu1 0.00170 -0.00120 -0.00122
Cu2 -0.00009 0.00190 -0.00074
Cu3 0.00187 0.00213 -0.00006
Cu4 -0.00049 0.00151 0.00217
Li1 0.00171 0.00262 -0.00183
Li2 -0.00117 -0.00109 -0.00141
Li3 0.00040 -0.00043 -0.00073
Li4 0.00006 0.00028 -0.00052
Li5 0.00004 0.00025 -0.00072
Li6 -0.00143 -0.00242 -0.00084
Li7 0.00037 0.00192 -0.00013
Li8 0.00314 -0.00039 -0.00208
Li9 -0.00252 0.00061 -0.00249
Li10 0.00114 -0.00035 0.00104
Li11 0.00026 0.00001 -0.00021
Li12 0.00029 -0.00009 -0.00058
Li13 0.00008 0.00018 0.00001
Li14 -0.00029 0.00025 0.00054
Li15 -0.00031 0.00000 -0.00018
Li16 -0.00181 -0.00039 -0.00043
Li17 -0.00023 0.00046 0.00061
Li18 0.00032 0.00004 0.00032
Li19 -0.00010 0.00025 0.00096
Ag1 -0.03364 0.00286 0.00128
Ag2 0.00029 -0.00049 0.00123
K1 -0.00108 -0.00241 -0.00061
K2 -0.00111 -0.00026 0.00034
Cl1 -0.00039 0.00036 0.00050
Cl2 -0.00018 -0.00036 0.00118
Cl3 -0.00062 -0.00027 -0.00118
Cl4 -0.00085 0.00092 0.00093
Cl5 0.00147 -0.00043 -0.00119
Cl6 -0.00038 0.00000 -0.00044
Cl7 -0.00050 0.00035 -0.00059
Cl8 -0.00071 -0.00054 -0.00035
Cl9 -0.00006 -0.00009 -0.00076
Cl10 0.00023 -0.00063 0.00011
Cl11 -0.00074 -0.00121 -0.00050
Cl12 0.00022 -0.00010 -0.00053
Cl13 -0.00050 0.00100 -0.00007
Cl14 0.00420 0.00058 0.00499
Cl15 0.00143 0.00204 0.00137
Cl16 0.00041 0.00024 -0.00116
Cl17 -0.00130 -0.00091 0.00092
Cl18 -0.00205 -0.00001 -0.00010
Cl19 0.01080 -0.00282 -0.00820
Cl20 -0.00170 0.00027 0.00021
Cl21 0.00670 -0.00246 0.01111
Cl22 -0.00050 0.00117 0.00083
Cl23 -0.00109 -0.00019 0.00168
Cl24 0.00750 0.00058 -0.00855
Cl25 0.00051 -0.00057 0.00143
Cl26 0.00014 -0.00070 0.00131
Cl27 -0.00018 0.00059 0.00016
Cl28 0.00175 0.00032 0.00004
Cl29 -0.00005 0.00017 0.00016
Cl30 0.00124 0.00018 0.00051
Cl31 0.00022 0.00001 -0.00073
Cl32 0.00040 -0.00036 0.00049

Ag1 moved by -0.01500 0.00001 0.00000; energy -90911.053859
Na1 -0.00338 0.00096 -0.00122
Na2 -0.00150 0.00079 0.00128
Na3 -0.00047 0.00048 -0.00010
Na4 -0.00105 0.00055 -0.00013
Na5 -0.00024 0.00039 0.00010
Cu1 -0.00247 0.00099 -0.00051
Cu2 -0.00049 -0.00226 -0.00081
Cu3 -0.00260 -0.00151 -0.00015
Cu4 -0.00065 -0.00126 -0.00045
Li1 -0.00182 -0.00233 0.00015
Li2 0.00177 0.00180 -0.00091
Li3 -0.00023 0.00027 -0.00101
Li4 -0.00075 0.00035 -0.00084
Li5 -0.00006 -0.00005 -0.00081
Li6 0.00099 0.00217 -0.00102
Li7 -0.00088 -0.00221 -0.00261
Li8 -0.00289 0.00077 0.00018
Li9 0.00256 -0.00046 0.00070
Li10 -0.00107 0.00008 -0.00244
Li11 -0.00036 -0.00014 0.00002
Li12 0.00041 -0.00001 -0.00013
Li13 -0.00055 -0.00020 0.00009
Li14 0.00019 -0.00031 0.00008
Li15 0.00077 0.00015 0.00022
Li16 0.00207 -0.00005 0.00253
Li17 -0.00009 -0.00027 0.00040
Li18 -0.00005 0.00042 0.00034
Li19 0.00005 -0.00015 0.00109
Ag1 0.03354 -0.00250 -0.00148
Ag2 -0.00043 -0.00056 0.00099
K1 0.00050 0.00230 0.00102
K2 0.00213 0.00044 0.00039
Cl1 0.00007 -0.00023 -0.00105
Cl2 0.00059 -0.00028 -0.00093
Cl3 0.00055 0.00026 0.00024
Cl4 0.00052 -0.00100 0.00031
Cl5 -0.00040 -0.00002 -0.00054
Cl6 0.00005 0.00027 -0.00042
Cl7 0.00006 -0.00036 -0.00101
Cl8 0.00027 0.00033 0.00056
Cl9 -0.00016 0.00048 -0.00024
Cl10 -0.00034 0.00057 -0.00088
Cl11 -0.00060 -0.00008 -0.00023
Cl12 -0.00071 0.00037 0.00048
Cl13 0.00056 -0.00124 0.00070
Cl14 -0.00385 -0.00042 -0.00566
Cl15 -0.00037 -0.00136 0.00065
Cl16 0.00048 0.00002 -0.00125
Cl17 0.00251 0.00004 0.00204
Cl18 0.00195 0.00008 0.00022
Cl19 -0.01100 0.00232 0.00899
Cl20 0.00130 0.00068 -0.00057
Cl21 -0.00610 0.00206 -0.01017
Cl22 -0.00002 -0.00106 0.00054
Cl23 0.00253 0.00054 0.00165
Cl24 -0.00833 -0.00074 0.00858
Cl25 -0.00068 0.00052 0.00014
Cl26 -0.00033 0.00033 0.00099
Cl27 0.00005 -0.00075 0.00079
Cl28 -0.00138 -0.00032 0.00012
Cl29 0.00037 0.00000 0.00009
Cl30 -0.00073 0.00007 0.00062
Cl31 -0.00057 0.00000 -0.00028
Cl32 0.00072 0.00029 0.00052

Ag1 moved by 0.00396 0.01447 0.00000; energy -90911.054008
Na1 0.00115 -0.00123 -0.00024
Na2 0.00096 -0.00029 0.00057
Na3 0.00005 0.00098 -0.00015
Na4 -0.00005 -0.00029 0.00131
Na5 -0.00020 0.00008 0.00008
Cu1 -0.00037 -0.00045 -0.00080
Cu2 0.00134 0.00632 -0.00092
Cu3 0.00122 0.00080 -0.00099
Cu4 -0.00024 0.00060 0.00172
Li1 0.00219 -0.00010 -0.00250
Li2 -0.00115 0.00143 -0.00329
Li3 0.00000 -0.00003 -0.00103
Li4 -0.00034 0.00086 -0.00046
Li5 0.00012 0.00072 -0.00073
Li6 -0.00243 0.00094 0.00062
Li7 0.00152 -0.00030 0.00101
Li8 0.00030 0.00015 -0.00073
Li9 -0.00008 -0.00061 -0.00099
Li10 -0.00006 -0.00004 -0.00092
Li11 0.00003 -0.00004 -0.00027
Li12 0.00027 -0.00003 -0.00034
Li13 -0.00003 -0.00007 -0.00014
Li14 0.00012 -0.00008 0.00071
Li15 0.00000 0.00013 -0.00032
Li16 -0.00060 -0.00039 0.00056
Li17 -0.00026 0.00041 0.00048
Li18 0.00004 0.00020 0.00040
Li19 0.00008 0.00010 0.00112
Ag1 -0.00618 -0.01274 0.00140
Ag2 0.00001 -0.00040 0.00079
K1 -0.00290 0.00247 0.00278
K2 -0.00066 0.00199 -0.00290
Cl1 -0.00017 0.00017 0.00001
Cl2 0.00017 -0.00020 0.00012
Cl3 -0.00015 -0.00006 -0.00068
Cl4 -0.00017 -0.00014 0.00055
Cl5 0.00078 -0.00028 -0.00121
Cl6 -0.00017 0.00005 -0.00033
Cl7 -0.00019 -0.00012 -0.00086
Cl8 -0.00020 0.00003 -0.00001
Cl9 -0.00040 -0.00063 -0.00073
Cl10 -0.00012 -0.00018 -0.00003
Cl11 -0.00126 -0.00202 0.00002
Cl12 -0.00021 0.00020 -0.00001
Cl13 0.00083 -0.00054 0.00056
Cl14 0.00145 0.00103 0.00092
Cl15 0.00068 0.00415 0.00208
Cl16 0.00045 0.00013 -0.00091
Cl17 -0.00021 -0.00019 0.00113
Cl18 -0.00084 0.00032 -0.00001
Cl19 0.00073 -0.00005 -0.00018
Cl20 -0.00058 0.00058 -0.00001
Cl21 0.00074 -0.00058 0.00134
Cl22 0.00042 -0.00041 0.00087
Cl23 0.00076 0.00030 0.00170
Cl24 0.00280 0.00074 -0.00313
Cl25 -0.00031 -0.00010 0.00180
Cl26 -0.00056 -0.00183 0.00102
Cl27 0.00000 -0.00015 0.00062
Cl28 0.00126 0.00041 -0.00003
Cl29 0.00008 -0.00001 0.00016
Cl30 0.00040 0.00005 -0.00057
Cl31 -0.00010 -0.00006 -0.00064
Cl32 0.00019 -0.00166 0.00060

Ag1 moved by -0.00396 -0.01447 0.00000; energy -90911.054002
Na1 -0.00001 0.00071 0.00030
Na2 -0.00041 0.00038 0.00080
Na3 -0.00037 -0.00028 -0.00026
Na4 -0.00068 0.00021 0.00040
Na5 -0.00001 0.00005 -0.00022
Cu1 -0.00039 0.00023 -0.00094
Cu2 -0.00199 -0.00666 -0.00062
Cu3 -0.00195 -0.00013 0.00081
Cu4 -0.00090 -0.00037 0.00000
Li1 -0.00226 0.00033 0.00079
Li2 0.00171 -0.00074 0.00092
Li3 0.00018 -0.00013 -0.00072
Li4 -0.00036 -0.00022 -0.00090
Li5 -0.00014 -0.00052 -0.00083
Li6 0.00205 -0.00117 -0.00250
Li7 -0.00206 0.00005 -0.00379
Li8 -0.00008 0.00024 -0.00115
Li9 0.00013 0.00077 -0.00077
Li10 0.00013 -0.00022 -0.00046
Li11 -0.00013 -0.00010 0.00007
Li12 0.00042 -0.00006 -0.00039
Li13 -0.00043 0.00005 0.00024
Li14 -0.00022 0.00002 -0.00009
Li15 0.00046 0.00002 0.00036
Li16 0.00085 -0.00004 0.00151
Li17 -0.00006 -0.00022 0.00054
Li18 0.00023 0.00025 0.00027
Li19 -0.00013 -0.00001 0.00094
Ag1 0.00641 0.01327 -0.00194
Ag2 -0.00016 -0.00064 0.00144
K1 0.00225 -0.00257 -0.00232
K2 0.00170 -0.00185 0.00371
Cl1 -0.00014 -0.00004 -0.00054
Cl2 0.00024 -0.00044 0.00012
Cl3 0.00008 0.00005 -0.00025
Cl4 -0.00015 0.00004 0.00068
Cl5 0.00029 -0.00016 -0.00052
Cl6 -0.00017 0.00023 -0.00053
Cl7 -0.00024 0.00012 -0.00074
Cl8 -0.00024 -0.00025 0.00022
Cl9 0.00018 0.00102 -0.00029
Cl10 0.00000 0.00010 -0.00074
Cl11 -0.00005 0.00072 -0.00079
Cl12 -0.00028 0.00007 -0.00004
Cl13 -0.00079 0.00028 0.00006
Cl14 -0.00119 -0.00091 -0.00197
Cl15 0.00024 -0.00406 -0.00018
Cl16 0.00044 0.00013 -0.00150
Cl17 0.00144 -0.00071 0.00183
Cl18 0.00073 -0.00023 0.00014
Cl19 -0.00162 -0.00023 0.00173
Cl20 0.00017 0.00035 -0.00034
Cl21 0.00007 0.00003 0.00023
Cl22 -0.00092 0.00054 0.00051
Cl23 0.00068 0.00007 0.00163
Cl24 -0.00328 -0.00082 0.00256
Cl25 0.00013 0.00007 -0.00021
Cl26 0.00040 0.00145 0.00132
Cl27 -0.00012 0.00000 0.00034
Cl28 -0.00073 -0.00010 0.00015
Cl29 0.00024 0.00018 0.00009
Cl30 0.00010 0.00019 0.00172
Cl31 -0.00025 0.00008 -0.00035
Cl32 0.00089 0.00159 0.00044

Ag1 moved by 0.00303 0.00502 0.01381; energy -90911.053795
Na1 0.00202 -0.00121 -0.00268
Na2 -0.00012 0.00067 0.00102
Na3 0.00010 0.00059 -0.00086
Na4 0.00041 -0.00086 0.00303
Na5 -0.00024 0.00024 0.00089
Cu1 0.00200 -0.00142 -0.00214
Cu2 0.00082 0.00225 -0.00134
Cu3 -0.00118 -0.00103 -0.00196
Cu4 -0.00012 0.00246 0.00274
Li1 0.00020 -0.00138 -0.00196
Li2 -0.00068 -0.00181 -0.00171
Li3 0.00024 -0.00038 -0.00073
Li4 -0.00038 0.00039 -0.00109
Li5 0.00012 0.00028 -0.00039
Li6 -0.00117 0.00183 -0.00073
Li7 0.00158 0.00223 -0.00014
Li8 -0.00093 0.00080 0.00001
Li9 -0.00090 0.00008 0.00207
Li10 0.00100 -0.00033 0.00182
Li11 -0.00006 -0.00023 0.00079
Li12 0.00018 -0.00004 0.00030
Li13 -0.00022 -0.00017 0.00094
Li14 0.00007 0.00025 0.00177
Li15 0.00017 -0.00021 0.00098
Li16 -0.00068 -0.00031 0.00346
Li17 -0.00020 0.00032 0.00097
Li18 -0.00021 0.00048 0.00124
Li19 0.00006 0.00031 0.00173
Ag1 -0.00445 -0.00288 -0.04377
Ag2 -0.00003 -0.00082 0.00090
K1 -0.00239 0.00351 0.00032
K2 0.00028 -0.00271 -0.00003
Cl1 -0.00003 0.00000 -0.00135
Cl2 0.00029 -0.00045 -0.00103
Cl3 -0.00080 -0.00064 -0.00214
Cl4 0.00008 -0.00051 0.00033
Cl5 0.00115 -0.00123 -0.00228
Cl6 -0.00014 0.00013 -0.00122
Cl7 -0.00016 -0.00049 -0.00091
Cl8 -0.00064 -0.00072 -0.00098
Cl9 -0.00018 -0.00015 -0.00061
Cl10 0.00013 0.00061 -0.00123
Cl11 -0.00106 -0.00111 0.00060
Cl12 -0.00019 0.00006 -0.00152
Cl13 0.00016 -0.00002 0.00160
Cl14 0.00800 0.00057 0.01033
Cl15 0.00076 0.00305 0.00269
Cl16 0.00043 0.00058 -0.00195
Cl17 0.00029 -0.00097 0.00292
Cl18 -0.00035 -0.00004 0.00125
Cl19 -0.00824 0.00175 0.00667
Cl20 -0.00026 0.00150 -0.00058
Cl21 0.01121 -0.00372 0.01522
Cl22 -0.00023 0.00114 0.00155
Cl23 0.00016 0.00077 0.00109
Cl24 -0.00660 0.00001 0.00666
Cl25 0.00026 0.00096 0.00013
Cl26 -0.00020 -0.00081 0.00122
Cl27 -0.00016 0.00076 -0.00052
Cl28 0.00033 -0.00054 0.00134
Cl29 0.00014 0.00023 -0.00061
Cl30 0.00025 -0.00107 -0.00097
Cl31 -0.00016 0.00007 -0.00187
Cl32 0.00043 -0.00058 0.00075

Ag1 moved by -0.00303 -0.00502 -0.01381; energy -90911.053801
Na1 -0.00086 0.00068 0.00272
Na2 0.00067 -0.00057 0.00034
Na3 -0.00045 0.00012 0.00044
Na4 -0.00112 0.00077 -0.00129
Na5 0.00003 -0.00011 -0.00102
Cu1 -0.00278 0.00122 0.00041
Cu2 -0.00141 -0.00262 -0.00021
Cu3 0.00046 0.00167 0.00175
Cu4 -0.00102 -0.00218 -0.00100
Li1 -0.00032 0.00164 0.00029
Li2 0.00128 0.00252 -0.00061
Li3 -0.00007 0.00022 -0.00101
Li4 -0.00031 0.00025 -0.00027
Li5 -0.00014 -0.00009 -0.00114
Li6 0.00076 -0.00207 -0.00112
Li7 -0.00211 -0.00253 -0.00260
Li8 0.00116 -0.00042 -0.00189
Li9 0.00097 0.00008 -0.00387
Li10 -0.00094 0.00007 -0.00322
Li11 -0.00004 0.00009 -0.00099
Li12 0.00052 -0.00006 -0.00101
Li13 -0.00025 0.00015 -0.00084
Li14 -0.00017 -0.00031 -0.00114
Li15 0.00030 0.00036 -0.00094
Li16 0.00091 -0.00013 -0.00136
Li17 -0.00012 -0.00013 0.00004
Li18 0.00048 -0.00003 -0.00057
Li19 -0.00011 -0.00021 0.00032
Ag1 0.00481 0.00306 0.04305
Ag2 -0.00011 -0.00023 0.00132
K1 0.00177 -0.00358 0.00009
K2 0.00074 0.00286 0.00077
Cl1 -0.00028 0.00013 0.00081
Cl2 0.00012 -0.00020 0.00127
Cl3 0.00072 0.00063 0.00120
Cl4 -0.00041 0.00042 0.00091
Cl5 -0.00007 0.00078 0.00054
Cl6 -0.00019 0.00015 0.00036
Cl7 -0.00028 0.00048 -0.00068
Cl8 0.00020 0.00051 0.00118
Cl9 -0.00004 0.00054 -0.00040
Cl10 -0.00024 -0.00067 0.00046
Cl11 -0.00028 -0.00019 -0.00133
Cl12 -0.00030 0.00020 0.00148
Cl13 -0.00010 -0.00023 -0.00096
Cl14 -0.00705 -0.00045 -0.01052
Cl15 0.00025 -0.00249 -0.00062
Cl16 0.00047 -0.00032 -0.00045
Cl17 0.00093 0.00010 0.00003
Cl18 0.00024 0.00012 -0.00111
Cl19 0.00774 -0.00206 -0.00524
Cl20 -0.00015 -0.00055 0.00023
Cl21 -0.01121 0.00355 -0.01451
Cl22 -0.00028 -0.00102 -0.00018
Cl23 0.00129 -0.00041 0.00224
Cl24 0.00575 -0.00020 -0.00704
Cl25 -0.00045 -0.00101 0.00144
Cl26 0.00002 0.00044 0.00109
Cl27 0.00004 -0.00092 0.00147
Cl28 0.00005 0.00050 -0.00118
Cl29 0.00018 -0.00006 0.00086
Cl30 0.00025 0.00133 0.00210
Cl31 -0.00019 -0.00005 0.00086
Cl32 0.00068 0.00050 0.00027

Ag2 moved by 0.01500 -0.00001 0.00000; energy -90911.053939
Na1 -0.00042 -0.00127 -0.00020
Na2 0.00071 0.00156 0.00092
Na3 0.00089 0.00187 0.00111
Na4 -0.00129 -0.00199 0.00085
Na5 -0.00002 0.00021 -0.00007
Cu1 -0.00039 0.00005 -0.00076
Cu2 0.00209 -0.00096 -0.00335
Cu3 0.00045 0.00325 -0.00221
Cu4 -0.00027 0.00016 0.00067
Li1 -0.00010 0.00014 -0.00111
Li2 0.00037 0.00016 -0.00139
Li3 -0.00002 0.00020 -0.00083
Li4 -0.00254 0.00062 -0.00116
Li5 0.00011 -0.00016 -0.00101
Li6 0.00105 -0.00039 0.00020
Li7 -0.00008 -0.00004 -0.00161
Li8 -0.00036 0.00007 -0.00121
Li9 0.00029 0.00025 -0.00109
Li10 0.00103 -0.00037 0.00037
Li11 0.00054 0.00144 0.00098
Li12 0.00020 -0.00002 -0.00058
Li13 -0.00267 0.00041 -0.00124
Li14 0.00020 -0.00014 0.00034
Li15 0.00260 -0.00057 -0.00107
Li16 0.00033 -0.00019 0.00129
Li17 0.00265 -0.00082 0.00164
Li18 -0.00119 -0.00089 -0.00021
Li19 0.00186 0.00244 0.00012
Ag1 0.00044 0.00013 -0.00028
Ag2 -0.02300 -0.02373 0.00406
K1 -0.00097 -0.00181 0.00007
K2 0.00370 -0.00074 0.00141
Cl1 -0.00003 -0.00042 -0.00022
Cl2 0.00075 -0.00070 0.00083
Cl3 -0.00021 -0.00038 -0.00049
Cl4 0.00024 -0.00010 0.00015
Cl5 0.00013 0.00065 -0.00090
Cl6 0.00163 -0.00035 0.00160
Cl7 0.00332 0.01319 -0.00256
Cl8 -0.00026 0.00030 0.00002
Cl9 -0.00199 -0.00019 -0.00082
Cl10 -0.00210 -0.00054 -0.00086
Cl11 0.00565 -0.00177 -0.00271
Cl12 -0.00149 -0.00013 0.00020
Cl13 0.00169 -0.00072 0.00189
Cl14 -0.00001 0.00074 -0.00069
Cl15 -0.00132 -0.00051 0.00154
Cl16 0.00374 -0.00078 -0.00314
Cl17 0.00138 -0.00084 0.00234
Cl18 -0.00003 -0.00043 -0.00016
Cl19 -0.00065 0.00024 0.00077
Cl20 0.00233 0.01363 0.00075
Cl21 0.00033 -0.00035 0.00091
Cl22 0.00039 -0.00015 0.00062
Cl23 0.00108 0.00008 0.00128
Cl24 -0.00020 -0.00030 -0.00032
Cl25 -0.00030 0.00009 0.00182
Cl26 -0.00019 -0.00007 0.00177
Cl27 -0.00038 -0.00037 0.00026
Cl28 -0.00025 0.00084 0.00056
Cl29 0.00095 0.00003 0.00011
Cl30 0.00007 0.00012 0.00073
Cl31 -0.00062 0.00065 -0.00023
Cl32 0.00015 -0.00028 0.00031

Ag2 moved by -0.01500 0.00001 0.00000; energy -90911.053942
Na1 0.00158 0.00074 0.00028
Na2 -0.00018 -0.00146 0.00045
Na3 -0.00121 -0.00117 -0.00153
Na4 0.00059 0.00192 0.00086
Na5 -0.00019 -0.00008 -0.00007
Cu1 -0.00039 -0.00026 -0.00097
Cu2 -0.00266 0.00059 0.00176
Cu3 -0.00119 -0.00256 0.00199
Cu4 -0.00087 0.00009 0.00105
Li1 -0.00001 0.00012 -0.00056
Li2 0.00022 0.00054 -0.00094
Li3 0.00020 -0.00036 -0.00091
Li4 0.00183 0.00001 -0.00020
Li5 -0.00013 0.00036 -0.00052
Li6 -0.00147 0.00015 -0.00206
Li7 -0.00044 -0.00024 -0.00113
Li8 0.00061 0.00031 -0.00068
Li9 -0.00024 -0.00010 -0.00070
Li10 -0.00096 0.00011 -0.00177
Li11 -0.00065 -0.00156 -0.00118
Li12 0.00049 -0.00007 -0.00014
Li13 0.00222 -0.00043 0.00135
Li14 -0.00029 0.00007 0.00028
Li15 -0.00216 0.00073 0.00112
Li16 -0.00008 -0.00023 0.00080
Li17 -0.00295 0.00099 -0.00061
Li18 0.00145 0.00134 0.00085
Li19 -0.00191 -0.00239 0.00192
Ag1 -0.00028 0.00015 -0.00022
Ag2 0.02265 0.02267 -0.00179
K1 0.00035 0.00168 0.00035
K2 -0.00271 0.00092 -0.00068
Cl1 -0.00028 0.00054 -0.00030
Cl2 -0.00034 0.00007 -0.00058
Cl3 0.00012 0.00037 -0.00043
Cl4 -0.00057 0.00002 0.00109
Cl5 0.00095 -0.00108 -0.00083
Cl6 -0.00195 0.00060 -0.00235
Cl7 -0.00364 -0.01346 0.00101
Cl8 -0.00018 -0.00051 0.00019
Cl9 0.00177 0.00060 -0.00019
Cl10 0.00198 0.00046 0.00008
Cl11 -0.00650 0.00040 0.00163
Cl12 0.00100 0.00041 -0.00024
Cl13 -0.00164 0.00052 -0.00135
Cl14 0.00027 -0.00059 -0.00036
Cl15 0.00236 0.00125 0.00050
Cl16 -0.00307 0.00113 0.00098
Cl17 -0.00016 -0.00005 0.00062
Cl18 -0.00007 0.00051 0.00028
Cl19 -0.00022 -0.00052 0.00076
Cl20 -0.00286 -0.01244 -0.00108
Cl21 0.00045 -0.00018 0.00060
Cl22 -0.00090 0.00027 0.00075
Cl23 0.00036 0.00027 0.00205
Cl24 -0.00024 0.00015 -0.00029
Cl25 0.00012 -0.00014 -0.00026
Cl26 0.00001 -0.00031 0.00054
Cl27 0.00026 0.00021 0.00069
Cl28 0.00062 -0.00091 -0.00038
Cl29 -0.00064 0.00013 0.00015
Cl30 0.00044 0.00013 0.00040
Cl31 0.00027 -0.00064 -0.00078
Cl32 0.00096 0.00021 0.00071

Ag2 moved by 0.00396 0.01447 0.00000; energy -90911.053444
Na1 -0.00050 0.00079 -0.00222
Na2 0.00142 0.00532 0.00103
Na3 0.00135 0.00028 0.00232
Na4 -0.00252 0.00117 0.00260
Na5 0.00000 0.00062 -0.00023
Cu1 -0.00040 0.00021 -0.00084
Cu2 0.00004 -0.00050 -0.00106
Cu3 0.00309 0.00048 -0.00358
Cu4 -0.00059 0.00070 0.00124
Li1 -0.00004 0.00013 -0.00083
Li2 0.00021 0.00037 -0.00110
Li3 0.00030 -0.00015 -0.00060
Li4 -0.00056 -0.00018 -0.00101
Li5 -0.00015 0.00012 -0.00071
Li6 -0.00017 -0.00009 -0.00110
Li7 -0.00007 -0.00016 -0.00171
Li8 -0.00017 0.00032 -0.00151
Li9 0.00029 0.00002 -0.00121
Li10 0.00002 -0.00014 -0.00087
Li11 0.00142 -0.00020 0.00243
Li12 0.00030 -0.00001 -0.00046
Li13 -0.00044 -0.00073 -0.00016
Li14 -0.00008 0.00005 -0.00003
Li15 0.00053 -0.00006 0.00018
Li16 0.00020 0.00039 0.00137
Li17 -0.00003 -0.00075 0.00063
Li18 -0.00162 0.00115 -0.00257
Li19 0.00310 -0.00031 -0.00110
Ag1 0.00021 0.00025 -0.00062
Ag2 -0.02847 -0.08390 0.00831
K1 -0.00240 0.00123 0.00196
K2 0.00060 -0.00064 0.00048
Cl1 -0.00039 -0.00152 -0.00017
Cl2 -0.00004 -0.00030 0.00144
Cl3 -0.00069 -0.00151 -0.00030
Cl4 -0.00012 -0.00006 0.00077
Cl5 0.00151 -0.00080 -0.00063
Cl6 -0.00019 0.00037 -0.00067
Cl7 0.01258 0.03904 -0.00587
Cl8 -0.00014 -0.00017 0.00046
Cl9 -0.00147 0.00041 -0.00068
Cl10 -0.00098 0.00021 -0.00081
Cl11 0.00238 -0.00111 -0.00219
Cl12 -0.00037 0.00033 0.00013
Cl13 -0.00060 -0.00009 -0.00086
Cl14 0.00082 -0.00080 -0.00045
Cl15 0.00030 0.00052 0.00119
Cl16 0.00081 0.00049 -0.00162
Cl17 0.00049 -0.00057 0.00247
Cl18 -0.00039 -0.00130 -0.00026
Cl19 -0.00045 -0.00019 0.00108
Cl20 0.01131 0.04263 0.00304
Cl21 0.00038 -0.00039 0.00092
Cl22 -0.00017 0.00004 0.00005
Cl23 0.00077 0.00025 0.00174
Cl24 -0.00113 -0.00114 -0.00008
Cl25 -0.00010 0.00014 0.00089
Cl26 -0.00007 -0.00007 0.00130
Cl27 -0.00009 -0.00003 0.00033
Cl28 0.00026 -0.00004 -0.00002
Cl29 0.00036 0.00001 -0.00084
Cl30 0.00020 0.00000 0.00073
Cl31 -0.00018 -0.00017 -0.00051
Cl32 0.00051 0.00009 0.00035

Ag2 moved by -0.00396 -0.01447 0.00000; energy -90911.053459
Na1 0.00164 -0.00132 0.00227
Na2 -0.00089 -0.00522 0.00034
Na3 -0.00170 0.00044 -0.00277
Na4 0.00177 -0.00126 -0.00086
Na5 -0.00021 -0.00049 0.00010
Cu1 -0.00037 -0.00042 -0.00090
Cu2 -0.00064 0.00014 -0.00048
Cu3 -0.00378 0.00016 0.00333
Cu4 -0.00055 -0.00045 0.00047
Li1 -0.00007 0.00013 -0.00084
Li2 0.00038 0.00034 -0.00123
Li3 -0.00012 -0.00001 -0.00114
Li4 -0.00014 0.00081 -0.00034
Li5 0.00013 0.00007 -0.00083
Li6 -0.00025 -0.00014 -0.00075
Li7 -0.00045 -0.00012 -0.00103
Li8 0.00042 0.00006 -0.00038
Li9 -0.00024 0.00013 -0.00058
Li10 0.00004 -0.00012 -0.00054
Li11 -0.00151 0.00006 -0.00261
Li12 0.00040 -0.00009 -0.00025
Li13 -0.00003 0.00072 0.00024
Li14 -0.00002 -0.00011 0.00066
Li15 -0.00005 0.00021 -0.00015
Li16 0.00005 -0.00083 0.00072
Li17 -0.00031 0.00094 0.00038
Li18 0.00191 -0.00070 0.00326
Li19 -0.00317 0.00042 0.00316
Ag1 -0.00005 0.00004 0.00010
Ag2 0.02845 0.08301 -0.00667
K1 0.00184 -0.00136 -0.00158
K2 0.00043 0.00080 0.00027
Cl1 0.00007 0.00165 -0.00038
Cl2 0.00045 -0.00034 -0.00121
Cl3 0.00063 0.00150 -0.00064
Cl4 -0.00021 -0.00003 0.00046
Cl5 -0.00045 0.00035 -0.00111
Cl6 -0.00013 -0.00010 -0.00018
Cl7 -0.01401 -0.04213 0.00471
Cl8 -0.00030 -0.00004 -0.00025
Cl9 0.00127 -0.00002 -0.00033
Cl10 0.00086 -0.00027 0.00004
Cl11 -0.00369 -0.00024 0.00142
Cl12 -0.00011 -0.00006 -0.00017
Cl13 0.00066 -0.00017 0.00149
Cl14 -0.00054 0.00095 -0.00060
Cl15 0.00074 0.00024 0.00083
Cl16 0.00006 -0.00022 -0.00077
Cl17 0.00073 -0.00030 0.00050
Cl18 0.00030 0.00138 0.00040
Cl19 -0.00042 -0.00009 0.00045
Cl20 -0.01086 -0.03868 -0.00322
Cl21 0.00041 -0.00015 0.00060
Cl22 -0.00035 0.00007 0.00133
Cl23 0.00067 0.00011 0.00159
Cl24 0.00067 0.00100 -0.00053
Cl25 -0.00008 -0.00018 0.00069
Cl26 -0.00011 -0.00031 0.00101
Cl27 -0.00003 -0.00013 0.00062
Cl28 0.00011 -0.00005 0.00020
Cl29 -0.00004 0.00016 0.00108
Cl30 0.00031 0.00025 0.00039
Cl31 -0.00018 0.00019 -0.00050
Cl32 0.00059 -0.00016 0.00067

Ag2 moved by 0.00303 0.00502 0.01381; energy -90911.053945
Na1 -0.00024 -0.00250 -0.00094
Na2 0.00076 0.00177 0.00059
Na3 0.00163 0.00284 0.00063
Na4 -0.00133 0.00195 0.00101
Na5 0.00001 0.00024 0.00027
Cu1 -0.00012 0.00027 -0.00043
Cu2 -0.00079 0.00022 0.00032
Cu3 0.00094 -0.00112 -0.00160
Cu4 -0.00040 0.00030 0.00037
Li1 -0.00019 0.00024 -0.00027
Li2 0.00005 0.00055 -0.00029
Li3 0.00026 0.00032 0.00041
Li4 -0.00206 0.00055 0.00197
Li5 -0.00020 0.00031 0.00018
Li6 0.00129 -0.00042 0.00191
Li7 -0.00019 -0.00028 -0.00049
Li8 -0.00008 -0.00023 0.00001
Li9 0.00005 -0.00010 0.00003
Li10 0.00129 -0.00046 0.00196
Li11 0.00161 0.00236 0.00126
Li12 0.00010 0.00003 0.00025
Li13 -0.00150 0.00010 0.00302
Li14 0.00013 -0.00028 0.00035
Li15 -0.00059 0.00052 0.00112
Li16 0.00010 0.00016 0.00067
Li17 0.00173 -0.00071 -0.00162
Li18 -0.00077 -0.00225 -0.00034
Li19 0.00019 -0.00163 -0.00025
Ag1 0.00027 -0.00016 -0.00049
Ag2 -0.00977 -0.02583 -0.01347
K1 -0.00137 0.00174 0.00013
K2 0.00155 -0.00060 -0.00190
Cl1 -0.00019 -0.00054 -0.00018
Cl2 0.00067 0.00063 -0.00056
Cl3 -0.00016 -0.00052 -0.00001
Cl4 0.00010 -0.00008 -0.00098
Cl5 0.00027 0.00040 0.00005
Cl6 0.00260 -0.00054 0.00493
Cl7 0.00301 0.01008 -0.00262
Cl8 -0.00030 0.00073 -0.00083
Cl9 -0.00055 -0.00005 0.00057
Cl10 -0.00081 -0.00059 0.00037
Cl11 -0.00196 -0.00010 0.00063
Cl12 -0.00070 0.00074 -0.00041
Cl13 0.00226 -0.00095 0.00503
Cl14 0.00032 0.00026 0.00031
Cl15 0.00008 0.00109 0.00048
Cl16 -0.00214 0.00092 0.00183
Cl17 0.00116 0.00038 0.00081
Cl18 -0.00017 -0.00048 0.00026
Cl19 -0.00052 0.00070 -0.00010
Cl20 0.00395 0.01565 0.00016
Cl21 0.00039 -0.00029 0.00008
Cl22 -0.00003 -0.00129 -0.00072
Cl23 0.00081 0.00013 0.00021
Cl24 -0.00083 -0.00046 0.00026
Cl25 -0.00001 -0.00008 -0.00028
Cl26 -0.00001 -0.00028 0.00029
Cl27 -0.00051 -0.00073 -0.00061
Cl28 0.00033 -0.00046 -0.00023
Cl29 0.00032 -0.00116 -0.00142
Cl30 0.00014 0.00023 -0.00015
Cl31 -0.00004 -0.00049 -0.00087
Cl32 0.00008 -0.00073 -0.00071

Ag2 moved by -0.00303 -0.00502 -0.01381; energy -90911.053921
Na1 0.00141 0.00199 0.00104
Na2 -0.00023 -0.00167 0.00078
Na3 -0.00200 -0.00216 -0.00104
Na4 0.00061 -0.00203 0.00070
Na5 -0.00022 -0.00011 -0.00042
Cu1 -0.00065 -0.00048 -0.00130
Cu2 0.00018 -0.00058 -0.00186
Cu3 -0.00170 0.00175 0.00143
Cu4 -0.00073 -0.00005 0.00134
Li1 0.00008 0.00002 -0.00140
Li2 0.00055 0.00016 -0.00203
Li3 -0.00008 -0.00048 -0.00215
Li4 0.00139 0.00008 -0.00335
Li5 0.00017 -0.00012 -0.00172
Li6 -0.00172 0.00019 -0.00379
Li7 -0.00033 0.00000 -0.00225
Li8 0.00032 0.00061 -0.00190
Li9 0.00000 0.00025 -0.00182
Li10 -0.00121 0.00019 -0.00333
Li11 -0.00170 -0.00246 -0.00146
Li12 0.00059 -0.00013 -0.00097
Li13 0.00101 -0.00011 -0.00290
Li14 -0.00022 0.00021 0.00026
Li15 0.00106 -0.00036 -0.00108
Li16 0.00015 -0.00059 0.00141
Li17 -0.00204 0.00089 0.00261
Li18 0.00102 0.00267 0.00099
Li19 -0.00022 0.00172 0.00228
Ag1 -0.00011 0.00045 -0.00001
Ag2 0.00964 0.02439 0.01571
K1 0.00078 -0.00187 0.00028
K2 -0.00053 0.00076 0.00266
Cl1 -0.00011 0.00067 -0.00035
Cl2 -0.00025 -0.00126 0.00081
Cl3 0.00007 0.00051 -0.00091
Cl4 -0.00043 -0.00001 0.00222
Cl5 0.00080 -0.00084 -0.00177
Cl6 -0.00268 0.00068 -0.00541
Cl7 -0.00344 -0.01016 0.00122
Cl8 -0.00014 -0.00093 0.00104
Cl9 0.00033 0.00044 -0.00159
Cl10 0.00069 0.00051 -0.00113
Cl11 0.00068 -0.00119 -0.00137
Cl12 0.00020 -0.00047 0.00037
Cl13 -0.00246 0.00088 -0.00488
Cl14 -0.00006 -0.00010 -0.00137
Cl15 0.00098 -0.00033 0.00154
Cl16 0.00288 -0.00066 -0.00418
Cl17 0.00004 -0.00126 0.00214
Cl18 0.00007 0.00056 -0.00014
Cl19 -0.00035 -0.00099 0.00163
Cl20 -0.00424 -0.01427 -0.00072
Cl21 0.00039 -0.00024 0.00144
Cl22 -0.00049 0.00142 0.00210
Cl23 0.00063 0.00022 0.00311
Cl24 0.00039 0.00032 -0.00088
Cl25 -0.00016 0.00004 0.00185
Cl26 -0.00018 -0.00009 0.00202
Cl27 0.00038 0.00057 0.00156
Cl28 0.00004 0.00037 0.00040
Cl29 0.00000 0.00131 0.00167
Cl30 0.00037 0.00002 0.00128
Cl31 -0.00031 0.00050 -0.00013
Cl32 0.00104 0.00066 0.00173

K1 moved by 0.01500 -0.00001 0.00000; energy -90911.053798
Na1 0.00125 -0.00017 -0.00022
Na2 0.00290 0.00262 -0.00126
Na3 0.00355 -0.00085 0.00051
Na4 -0.00005 -0.00045 0.00119
Na5 0.00015 0.00010 -0.00003
Cu1 0.00006 0.00127 0.00041
Cu2 0.00004 0.00174 -0.00173
Cu3 -0.00039 0.00106 -0.00019
Cu4 0.00263 -0.00062 0.00272
Li1 0.00137 -0.00026 -0.00121
Li2 -0.00150 0.00056 -0.00195
Li3 0.00064 -0.00032 -0.00028
Li4 -0.00114 -0.00063 -0.00044
Li5 0.00022 0.00012 -0.00086
Li6 0.00019 -0.00028 -0.00082
Li7 -0.00038 0.00013 -0.00143
Li8 0.00017 0.00030 -0.00101
Li9 0.00009 -0.00001 -0.00096
Li10 -0.00019 0.00008 -0.00060
Li11 -0.00007 -0.00005 -0.00004
Li12 -0.00006 -0.00010 -0.00049
Li13 -0.00006 -0.00019 -0.00001
Li14 0.00020 -0.00006 0.00084
Li15 0.00020 0.00006 -0.00006
Li16 -0.00083 -0.00076 0.00112
Li17 -0.00006 0.00132 0.00183
Li18 -0.00131 0.00055 -0.00063
Li19 0.00157 -0.00008 0.00082
Ag1 -0.00072 -0.00232 -0.00146
Ag2 -0.00073 -0.00254 0.00083
K1 -0.04158 0.00158 0.00558
K2 0.00073 0.00008 0.00045
Cl1 0.00021 -0.00019 0.00010
Cl2 -0.00007 -0.00032 0.00060
Cl3 -0.00097 -0.00008 -0.00079
Cl4 -0.00023 0.00021 0.00043
Cl5 0.00436 -0.00117 0.00752
Cl6 0.00050 0.00006 -0.00026
Cl7 0.01025 -0.00237 -0.00812
Cl8 0.00002 -0.00026 -0.00011
Cl9 -0.00211 -0.00074 -0.00086
Cl10 0.00005 -0.00031 -0.00054
Cl11 0.00143 0.00299 -0.00089
Cl12 -0.00035 -0.00005 -0.00033
Cl13 -0.00054 0.00086 0.00000
Cl14 -0.00046 0.00172 -0.00058
Cl15 0.00062 0.00027 0.00102
Cl16 -0.00021 0.00060 -0.00086
Cl17 0.00087 -0.00089 0.00160
Cl18 -0.00257 -0.00106 -0.00060
Cl19 -0.00104 0.00019 0.00112
Cl20 -0.00023 0.00009 -0.00031
Cl21 0.00131 -0.00063 0.00078
Cl22 0.00516 -0.00316 0.00961
Cl23 0.00040 0.00007 0.00127
Cl24 0.00116 0.00251 -0.00114
Cl25 -0.00025 0.00011 0.00133
Cl26 0.00057 -0.00045 0.00166
Cl27 0.00022 -0.00009 0.00013
Cl28 0.01530 -0.00041 -0.01293
Cl29 0.00000 0.00020 0.00011
Cl30 0.00017 0.00008 0.00055
Cl31 -0.00015 0.00026 -0.00070
Cl32 -0.00032 0.00003 0.00057

K1 moved by -0.01500 0.00001 0.00000; energy -90911.053807
Na1 -0.00009 -0.00036 0.00029
Na2 -0.00238 -0.00255 0.00266
Na3 -0.00393 0.00158 -0.00094
Na4 -0.00068 0.00035 0.00054
Na5 -0.00036 0.00003 -0.00010
Cu1 -0.00083 -0.00149 -0.00218
Cu2 -0.00063 -0.00207 0.00016
Cu3 -0.00032 -0.00042 -0.00002
Cu4 -0.00369 0.00084 -0.00095
Li1 -0.00149 0.00053 -0.00047
Li2 0.00209 0.00014 -0.00037
Li3 -0.00046 0.00016 -0.00146
Li4 0.00045 0.00126 -0.00091
Li5 -0.00024 0.00007 -0.00068
Li6 -0.00062 0.00004 -0.00104
Li7 -0.00014 -0.00040 -0.00131
Li8 0.00008 0.00008 -0.00088
Li9 -0.00003 0.00016 -0.00083
Li10 0.00026 -0.00035 -0.00080
Li11 -0.00002 -0.00009 -0.00015
Li12 0.00075 0.00000 -0.00023
Li13 -0.00041 0.00017 0.00011
Li14 -0.00031 0.00000 -0.00022
Li15 0.00027 0.00010 0.00010
Li16 0.00108 0.00034 0.00096
Li17 -0.00028 -0.00113 -0.00081
Li18 0.00160 -0.00010 0.00130
Li19 -0.00161 0.00017 0.00124
Ag1 0.00086 0.00259 0.00094
Ag2 0.00059 0.00150 0.00140
K1 0.04091 -0.00196 -0.00492
K2 0.00029 0.00009 0.00030
Cl1 -0.00053 0.00032 -0.00064
Cl2 0.00048 -0.00032 -0.00036
Cl3 0.00090 0.00007 -0.00015
Cl4 -0.00010 -0.00030 0.00080
Cl5 -0.00329 0.00071 -0.00910
Cl6 -0.00083 0.00021 -0.00060
Cl7 -0.01120 0.00255 0.00700
Cl8 -0.00046 0.00005 0.00032
Cl9 0.00188 0.00111 -0.00016
Cl10 -0.00016 0.00024 -0.00023
Cl11 -0.00279 -0.00428 0.00014
Cl12 -0.00013 0.00032 0.00028
Cl13 0.00060 -0.00111 0.00064
Cl14 0.00073 -0.00155 -0.00047
Cl15 0.00043 0.00049 0.00100
Cl16 0.00111 -0.00034 -0.00155
Cl17 0.00034 0.00002 0.00136
Cl18 0.00250 0.00116 0.00075
Cl19 0.00017 -0.00046 0.00041
Cl20 -0.00018 0.00086 -0.00004
Cl21 -0.00053 0.00009 0.00073
Cl22 -0.00571 0.00334 -0.00848
Cl23 0.00104 0.00028 0.00207
Cl24 -0.00157 -0.00262 0.00052
Cl25 0.00007 -0.00015 0.00024
Cl26 -0.00075 0.00007 0.00065
Cl27 -0.00034 -0.00007 0.00082
Cl28 -0.01431 0.00030 0.01244
Cl29 0.00031 -0.00003 0.00014
Cl30 0.00034 0.00017 0.00058
Cl31 -0.00020 -0.00024 -0.00030
Cl32 0.00144 -0.00010 0.00045

K1 moved by 0.00396 0.01447 0.00000; energy -90911.053823
Na1 0.00049 0.00050 0.00010
Na2 0.00320 0.00077 -0.00119
Na3 -0.00024 -0.00053 -0.00032
Na4 -0.00052 0.00018 0.00062
Na5 0.00001 0.00005 -0.00019
Cu1 0.00020 -0.00039 0.00032
Cu2 0.00189 0.00045 -0.00273
Cu3 0.00048 0.00317 -0.00013
Cu4 -0.00065 -0.00072 0.00090
Li1 0.00047 -0.00023 -0.00079
Li2 0.00006 -0.00043 -0.00155
Li3 0.00002 -0.00019 -0.00108
Li4 -0.00115 0.00133 -0.00232
Li5 0.00013 0.00009 -0.00101
Li6 -0.00027 0.00009 -0.00119
Li7 -0.00018 0.00045 -0.00142
Li8 0.00009 0.00035 -0.00087
Li9 -0.00013 0.00009 -0.00064
Li10 0.00024 -0.00023 -0.00016
Li11 0.00009 0.00031 -0.00009
Li12 0.00012 0.00004 -0.00076
Li13 -0.00027 -0.00002 0.00031
Li14 -0.00007 0.00002 0.00025
Li15 0.00015 0.00010 0.00004
Li16 -0.00056 0.00067 -0.00123
Li17 0.00097 0.00047 0.00266
Li18 0.00008 -0.00033 0.00040
Li19 0.00008 -0.00005 0.00137
Ag1 -0.00237 0.00262 0.00247
Ag2 -0.00195 0.00070 0.00267
K1 -0.00956 -0.03708 0.00710
K2 0.00044 0.00122 0.00042
Cl1 -0.00031 0.00002 0.00048
Cl2 0.00021 -0.00024 0.00001
Cl3 0.00000 0.00023 -0.00042
Cl4 -0.00014 -0.00015 0.00082
Cl5 0.00081 0.00026 -0.00055
Cl6 -0.00013 0.00010 -0.00109
Cl7 -0.00067 0.00137 -0.00055
Cl8 -0.00025 -0.00020 0.00010
Cl9 -0.00098 0.00038 -0.00080
Cl10 -0.00029 -0.00101 -0.00034
Cl11 0.00373 0.01385 -0.00043
Cl12 -0.00020 0.00021 -0.00024
Cl13 0.00063 -0.00069 0.00060
Cl14 0.00110 -0.00027 -0.00010
Cl15 0.00007 -0.00104 0.00115
Cl16 0.00053 0.00006 -0.00132
Cl17 0.00050 -0.00145 0.00171
Cl18 -0.00146 0.00015 -0.00051
Cl19 -0.00051 -0.00022 0.00070
Cl20 -0.00043 -0.00079 -0.00010
Cl21 0.00040 -0.00031 -0.00026
Cl22 -0.00124 0.00116 -0.00126
Cl23 0.00060 0.00033 0.00133
Cl24 0.00319 0.01424 -0.00265
Cl25 -0.00009 0.00015 0.00087
Cl26 -0.00019 -0.00029 0.00166
Cl27 -0.00005 0.00001 0.00055
Cl28 0.00304 0.00066 -0.00243
Cl29 0.00012 0.00000 0.00013
Cl30 0.00024 -0.00005 0.00060
Cl31 -0.00012 -0.00003 -0.00025
Cl32 0.00053 0.00011 0.00061

K1 moved by -0.00396 -0.01447 0.00000; energy -90911.053827
Na1 0.00067 -0.00102 -0.00003
Na2 -0.00270 -0.00066 0.00258
Na3 -0.00009 0.00124 -0.00009
Na4 -0.00020 -0.00027 0.00111
Na5 -0.00022 0.00008 0.00006
Cu1 -0.00098 0.00019 -0.00207
Cu2 -0.00244 -0.00079 0.00113
Cu3 -0.00119 -0.00255 -0.00006
Cu4 -0.00051 0.00097 0.00082
Li1 -0.00058 0.00050 -0.00089
Li2 0.00053 0.00114 -0.00077
Li3 0.00016 0.00002 -0.00065
Li4 0.00044 -0.00069 0.00094
Li5 -0.00015 0.00010 -0.00053
Li6 -0.00015 -0.00032 -0.00067
Li7 -0.00034 -0.00073 -0.00132
Li8 0.00016 0.00003 -0.00102
Li9 0.00018 0.00007 -0.00116
Li10 -0.00017 -0.00004 -0.00124
Li11 -0.00019 -0.00044 -0.00010
Li12 0.00057 -0.00014 0.00004
Li13 -0.00019 0.00000 -0.00021
Li14 -0.00003 -0.00008 0.00037
Li15 0.00032 0.00006 0.00000
Li16 0.00083 -0.00110 0.00335
Li17 -0.00128 -0.00029 -0.00163
Li18 0.00020 0.00078 0.00026
Li19 -0.00013 0.00014 0.00068
Ag1 0.00258 -0.00237 -0.00303
Ag2 0.00177 -0.00174 -0.00042
K1 0.00885 0.03711 -0.00677
K2 0.00058 -0.00106 0.00033
Cl1 0.00000 0.00011 -0.00103
Cl2 0.00020 -0.00040 0.00023
Cl3 -0.00008 -0.00024 -0.00052
Cl4 -0.00019 0.00007 0.00041
Cl5 0.00022 -0.00070 -0.00130
Cl6 -0.00020 0.00018 0.00023
Cl7 0.00031 -0.00140 -0.00110
Cl8 -0.00019 -0.00001 0.00012
Cl9 0.00076 0.00002 -0.00022
Cl10 0.00018 0.00095 -0.00043
Cl11 -0.00476 -0.01408 -0.00033
Cl12 -0.00029 0.00006 0.00020
Cl13 -0.00057 0.00045 0.00003
Cl14 -0.00085 0.00041 -0.00096
Cl15 0.00098 0.00180 0.00088
Cl16 0.00036 0.00021 -0.00109
Cl17 0.00072 0.00057 0.00126
Cl18 0.00137 -0.00008 0.00064
Cl19 -0.00036 -0.00006 0.00083
Cl20 0.00002 0.00173 -0.00025
Cl21 0.00039 -0.00024 0.00179
Cl22 0.00077 -0.00109 0.00271
Cl23 0.00084 0.00002 0.00200
Cl24 -0.00387 -0.01547 0.00217
Cl25 -0.00009 -0.00020 0.00070
Cl26 0.00001 -0.00008 0.00065
Cl27 -0.00007 -0.00017 0.00040
Cl28 -0.00276 -0.00076 0.00268
Cl29 0.00019 0.00017 0.00012
Cl30 0.00027 0.00030 0.00053
Cl31 -0.00023 0.00004 -0.00076
Cl32 0.00058 -0.00018 0.00041

K1 moved by 0.00303 0.00502 0.01381; energy -90911.053736
Na1 0.00071 0.00023 -0.00055
Na2 -0.00007 -0.00093 -0.00073
Na3 0.00098 -0.00049 -0.00208
Na4 -0.00029 -0.00020 0.00089
Na5 -0.00015 -0.00002 0.00065
Cu1 0.00136 0.00196 0.00045
Cu2 0.00023 -0.00153 -0.00190
Cu3 -0.00028 0.00113 -0.00061
Cu4 0.00216 -0.00084 -0.00001
Li1 -0.00016 0.00027 -0.00014
Li2 -0.00090 0.00001 0.00188
Li3 0.00072 -0.00037 0.00065
Li4 -0.00059 -0.00152 -0.00103
Li5 0.00000 -0.00001 0.00001
Li6 -0.00020 -0.00022 -0.00099
Li7 -0.00010 0.00026 -0.00104
Li8 -0.00001 0.00042 -0.00041
Li9 -0.00026 0.00026 0.00005
Li10 0.00025 0.00010 0.00076
Li11 0.00006 0.00005 0.00030
Li12 0.00030 -0.00033 0.00058
Li13 -0.00041 0.00013 0.00100
Li14 0.00065 -0.00020 0.00206
Li15 0.00006 0.00012 0.00063
Li16 -0.00027 -0.00236 0.00090
Li17 0.00149 0.00247 0.00209
Li18 -0.00099 0.00042 0.00300
Li19 -0.00037 0.00031 0.00187
Ag1 -0.00160 0.00336 -0.00011
Ag2 -0.00092 0.00141 0.00094
K1 -0.00329 -0.00757 -0.05106
K2 0.00044 0.00059 -0.00020
Cl1 0.00025 0.00086 -0.00103
Cl2 0.00031 -0.00046 -0.00080
Cl3 -0.00035 0.00038 -0.00086
Cl4 -0.00023 0.00047 -0.00002
Cl5 0.00760 -0.00195 0.01722
Cl6 -0.00001 -0.00082 -0.00170
Cl7 -0.00617 0.00163 0.00458
Cl8 -0.00026 -0.00022 -0.00114
Cl9 -0.00104 -0.00032 0.00035
Cl10 -0.00013 -0.00042 -0.00040
Cl11 0.00075 0.00512 0.00105
Cl12 -0.00058 -0.00029 -0.00113
Cl13 0.00002 0.00010 0.00152
Cl14 0.00015 0.00067 0.00091
Cl15 0.00012 -0.00018 0.00149
Cl16 0.00068 -0.00023 -0.00167
Cl17 0.00067 -0.00100 0.00205
Cl18 -0.00158 -0.00050 0.00110
Cl19 -0.00029 -0.00051 0.00054
Cl20 -0.00030 0.00026 0.00026
Cl21 0.00059 -0.00150 -0.00083
Cl22 0.00750 -0.00476 0.01530
Cl23 0.00025 -0.00011 0.00060
Cl24 0.00073 0.00469 0.00013
Cl25 0.00002 -0.00003 -0.00010
Cl26 0.00017 0.00045 0.00047
Cl27 -0.00009 0.00002 -0.00076
Cl28 -0.00781 0.00053 0.00699
Cl29 0.00019 0.00012 -0.00054
Cl30 0.00025 0.00008 -0.00008
Cl31 -0.00030 0.00064 -0.00140
Cl32 0.00032 0.00042 0.00003

K1 moved by -0.00303 -0.00502 -0.01381; energy -90911.053735
Na1 0.00045 -0.00076 0.00063
Na2 0.00063 0.00103 0.00208
Na3 -0.00131 0.00120 0.00167
Na4 -0.00044 0.00011 0.00083
Na5 -0.00006 0.00015 -0.00078
Cu1 -0.00217 -0.00219 -0.00223
Cu2 -0.00084 0.00117 0.00036
Cu3 -0.00044 -0.00049 0.00041
Cu4 -0.00327 0.00108 0.00171
Li1 0.00005 0.00000 -0.00153
Li2 0.00151 0.00071 -0.00425
Li3 -0.00054 0.00022 -0.00238
Li4 -0.00010 0.00215 -0.00032
Li5 -0.00002 0.00021 -0.00154
Li6 -0.00022 -0.00001 -0.00086
Li7 -0.00042 -0.00055 -0.00169
Li8 0.00026 -0.00004 -0.00148
Li9 0.00031 -0.00010 -0.00184
Li10 -0.00019 -0.00036 -0.00217
Li11 -0.00016 -0.00018 -0.00051
Li12 0.00039 0.00024 -0.00130
Li13 -0.00006 -0.00014 -0.00090
Li14 -0.00075 0.00013 -0.00144
Li15 0.00040 0.00004 -0.00059
Li16 0.00052 0.00191 0.00118
Li17 -0.00178 -0.00225 -0.00106
Li18 0.00125 0.00003 -0.00231
Li19 0.00033 -0.00022 0.00017
Ag1 0.00179 -0.00312 -0.00040
Ag2 0.00077 -0.00244 0.00128
K1 0.00257 0.00720 0.05122
K2 0.00058 -0.00043 0.00094
Cl1 -0.00057 -0.00073 0.00049
Cl2 0.00010 -0.00019 0.00104
Cl3 0.00027 -0.00039 -0.00008
Cl4 -0.00010 -0.00055 0.00125
Cl5 -0.00607 0.00132 -0.01796
Cl6 -0.00031 0.00109 0.00083
Cl7 0.00557 -0.00161 -0.00611
Cl8 -0.00018 0.00001 0.00135
Cl9 0.00081 0.00071 -0.00136
Cl10 0.00001 0.00035 -0.00036
Cl11 -0.00207 -0.00632 -0.00184
Cl12 0.00009 0.00056 0.00109
Cl13 0.00004 -0.00034 -0.00089
Cl14 0.00012 -0.00052 -0.00195
Cl15 0.00093 0.00094 0.00053
Cl16 0.00021 0.00049 -0.00073
Cl17 0.00054 0.00013 0.00090
Cl18 0.00149 0.00058 -0.00099
Cl19 -0.00058 0.00023 0.00099
Cl20 -0.00011 0.00069 -0.00060
Cl21 0.00018 0.00098 0.00236
Cl22 -0.00844 0.00519 -0.01463
Cl23 0.00119 0.00046 0.00273
Cl24 -0.00117 -0.00484 -0.00070
Cl25 -0.00020 -0.00001 0.00166
Cl26 -0.00035 -0.00083 0.00184
Cl27 -0.00003 -0.00018 0.00171
Cl28 0.00838 -0.00059 -0.00687
Cl29 0.00013 0.00004 0.00080
Cl30 0.00026 0.00018 0.00121
Cl31 -0.00005 -0.00062 0.00040
Cl32 0.00079 -0.00049 0.00099

K2 moved by 0.01500 -0.00001 0.00000; energy -90911.053833
Na1 0.00293 0.00166 -0.00124
Na2 0.00092 -0.00022 0.00045
Na3 -0.00063 -0.00194 -0.00093
Na4 0.00076 0.00178 0.00290
Na5 -0.00008 0.00004 -0.00011
Cu1 -0.00026 -0.00032 -0.00084
Cu2 -0.00016 0.00060 0.00033
Cu3 0.00232 -0.00027 0.00025
Cu4 -0.00031 0.00076 0.00115
Li1 -0.00008 0.00022 -0.00073
Li2 0.00027 0.00040 -0.00117
Li3 0.00025 -0.00025 -0.00095
Li4 0.00125 0.00010 -0.00109
Li5 -0.00021 0.00030 -0.00069
Li6 -0.00160 0.00004 -0.00213
Li7 -0.00006 -0.00021 -0.00101
Li8 0.00042 0.00022 -0.00086
Li9 -0.00031 0.00002 -0.00096
Li10 0.00020 -0.00004 -0.00068
Li11 0.00123 -0.00025 -0.00057
Li12 0.00043 -0.00020 -0.00045
Li13 0.00038 -0.00014 0.00071
Li14 -0.00009 0.00004 0.00039
Li15 -0.00154 0.00047 -0.00063
Li16 -0.00057 -0.00229 -0.00010
Li17 0.00110 0.00237 -0.00104
Li18 0.00037 0.00004 0.00052
Li19 -0.00081 -0.00096 0.00117
Ag1 -0.00153 -0.00065 0.00014
Ag2 0.00315 -0.00132 0.00183
K1 -0.00007 -0.00020 0.00012
K2 -0.03772 -0.00120 0.00713
Cl1 -0.00055 0.00065 0.00007
Cl2 0.00007 -0.00005 -0.00011
Cl3 -0.00001 -0.00025 -0.00058
Cl4 -0.00044 0.00001 0.00111
Cl5 0.00088 -0.00040 -0.00101
Cl6 -0.00102 -0.00005 -0.00038
Cl7 -0.00060 0.00104 -0.00098
Cl8 -0.00032 -0.00008 0.00004
Cl9 0.00096 0.00350 -0.00136
Cl10 0.01322 -0.00216 -0.01547
Cl11 -0.00309 -0.00180 -0.00068
Cl12 0.00023 -0.00015 0.00024
Cl13 0.00972 -0.00281 -0.00678
Cl14 0.00273 0.00438 -0.00021
Cl15 0.00456 0.00040 0.01269
Cl16 0.00476 -0.00122 0.00479
Cl17 -0.00020 -0.00051 0.00130
Cl18 -0.00039 0.00015 0.00012
Cl19 -0.00019 -0.00047 0.00117
Cl20 -0.00225 -0.00010 -0.00011
Cl21 0.00029 -0.00008 0.00047
Cl22 -0.00072 0.00051 0.00094
Cl23 0.00055 0.00020 0.00163
Cl24 -0.00001 0.00146 -0.00060
Cl25 0.00017 -0.00011 0.00046
Cl26 -0.00022 -0.00025 0.00085
Cl27 -0.00027 -0.00003 0.00098
Cl28 0.00031 -0.00042 -0.00002
Cl29 -0.00015 -0.00006 -0.00007
Cl30 0.00045 0.00010 0.00037
Cl31 0.00050 0.00002 -0.00052
Cl32 0.00104 0.00004 0.00069

K2 moved by -0.01500 0.00001 0.00000; energy -90911.053818
Na1 -0.00175 -0.00216 0.00129
Na2 -0.00039 0.00033 0.00092
Na3 0.00027 0.00265 0.00051
Na4 -0.00150 -0.00185 -0.00115
Na5 -0.00013 0.00009 -0.00002
Cu1 -0.00051 0.00011 -0.00090
Cu2 -0.00042 -0.00096 -0.00191
Cu3 -0.00310 0.00093 -0.00049
Cu4 -0.00082 -0.00051 0.00056
Li1 -0.00003 0.00005 -0.00095
Li2 0.00032 0.00031 -0.00116
Li3 -0.00008 0.00009 -0.00079
Li4 -0.00195 0.00054 -0.00027
Li5 0.00018 -0.00011 -0.00085
Li6 0.00116 -0.00028 0.00027
Li7 -0.00045 -0.00007 -0.00172
Li8 -0.00018 0.00016 -0.00104
Li9 0.00036 0.00014 -0.00084
Li10 -0.00013 -0.00022 -0.00072
Li11 -0.00132 0.00011 0.00038
Li12 0.00026 0.00011 -0.00027
Li13 -0.00085 0.00013 -0.00062
Li14 -0.00001 -0.00010 0.00023
Li15 0.00201 -0.00032 0.00067
Li16 0.00085 0.00186 0.00220
Li17 -0.00142 -0.00221 0.00207
Li18 -0.00009 0.00041 0.00015
Li19 0.00075 0.00106 0.00087
Ag1 0.00170 0.00091 -0.00064
Ag2 -0.00326 0.00026 0.00041
K1 -0.00051 0.00007 0.00028
K2 0.03856 0.00132 -0.00667
Cl1 0.00023 -0.00052 -0.00062
Cl2 0.00034 -0.00059 0.00035
Cl3 -0.00006 0.00024 -0.00035
Cl4 0.00012 -0.00010 0.00012
Cl5 0.00018 -0.00004 -0.00072
Cl6 0.00068 0.00032 -0.00049
Cl7 0.00017 -0.00104 -0.00062
Cl8 -0.00013 -0.00013 0.00018
Cl9 -0.00115 -0.00307 0.00035
Cl10 -0.01375 0.00220 0.01536
Cl11 0.00177 0.00053 -0.00005
Cl12 -0.00072 0.00043 -0.00029
Cl13 -0.00913 0.00239 0.00698
Cl14 -0.00248 -0.00414 -0.00084
Cl15 -0.00346 0.00035 -0.01081
Cl16 -0.00380 0.00142 -0.00699
Cl17 0.00141 -0.00037 0.00167
Cl18 0.00030 -0.00007 0.00001
Cl19 -0.00067 0.00018 0.00035
Cl20 0.00183 0.00103 -0.00025
Cl21 0.00049 -0.00045 0.00105
Cl22 0.00021 -0.00039 0.00044
Cl23 0.00090 0.00015 0.00170
Cl24 -0.00049 -0.00158 -0.00001
Cl25 -0.00035 0.00006 0.00111
Cl26 0.00003 -0.00013 0.00146
Cl27 0.00015 -0.00013 -0.00002
Cl28 0.00005 0.00034 0.00019
Cl29 0.00048 0.00023 0.00032
Cl30 0.00006 0.00016 0.00076
Cl31 -0.00085 0.00000 -0.00048
Cl32 0.00008 -0.00011 0.00033

K2 moved by 0.00396 0.01447 0.00000; energy -90911.053812
Na1 0.00279 -0.00015 -0.00133
Na2 0.00000 0.00071 0.00101
Na3 -0.00227 0.00261 0.00173
Na4 0.00160 0.00051 0.00342
Na5 -0.00014 0.00008 -0.00006
Cu1 -0.00047 0.00003 -0.00098
Cu2 -0.00008 0.00005 0.00068
Cu3 -0.00057 -0.00102 -0.00035
Cu4 0.00017 0.00268 0.00093
Li1 -0.00003 0.00055 -0.00089
Li2 0.00035 0.00053 -0.00114
Li3 -0.00001 -0.00003 -0.00080
Li4 -0.00013 0.00024 -0.00036
Li5 0.00015 0.00004 -0.00046
Li6 -0.00044 -0.00063 -0.00081
Li7 -0.00017 -0.00031 -0.00130
Li8 0.00030 0.00012 -0.00114
Li9 -0.00017 0.00013 -0.00135
Li10 0.00014 -0.00015 -0.00098
Li11 0.00014 -0.00019 -0.00001
Li12 0.00024 -0.00005 -0.00018
Li13 -0.00027 0.00004 -0.00016
Li14 0.00007 0.00035 0.00028
Li15 0.00012 -0.00044 -0.00020
Li16 -0.00192 0.00144 0.00362
Li17 0.00223 0.00065 -0.00171
Li18 0.00003 0.00036 0.00012
Li19 -0.00115 0.00090 -0.00096
Ag1 -0.00070 0.00197 -0.00376
Ag2 -0.00004 -0.00123 0.00094
K1 -0.00024 0.00105 0.00030
K2 -0.01092 -0.03860 0.00190
Cl1 -0.00006 0.00000 -0.00046
Cl2 0.00023 -0.00035 0.00036
Cl3 -0.00024 -0.00108 -0.00045
Cl4 -0.00015 0.00008 0.00060
Cl5 0.00027 -0.00138 -0.00089
Cl6 -0.00020 0.00023 -0.00027
Cl7 0.00046 -0.00055 -0.00057
Cl8 -0.00024 -0.00018 0.00015
Cl9 0.00275 0.01661 -0.00250
Cl10 0.00134 0.00017 -0.00200
Cl11 -0.00196 -0.00047 -0.00085
Cl12 -0.00036 0.00009 0.00074
Cl13 -0.00001 0.00104 0.00032
Cl14 0.00588 0.01332 0.00007
Cl15 0.00176 0.00036 0.00422
Cl16 0.00025 0.00148 -0.00215
Cl17 0.00059 -0.00011 0.00153
Cl18 -0.00003 -0.00058 0.00017
Cl19 -0.00069 -0.00009 0.00153
Cl20 -0.00079 0.00115 -0.00042
Cl21 0.00040 -0.00025 0.00098
Cl22 -0.00032 -0.00015 0.00062
Cl23 0.00072 0.00007 0.00179
Cl24 0.00109 -0.00018 -0.00014
Cl25 -0.00008 -0.00006 0.00087
Cl26 0.00002 -0.00016 0.00101
Cl27 -0.00007 -0.00003 0.00055
Cl28 -0.00012 -0.00133 -0.00012
Cl29 0.00017 0.00018 0.00003
Cl30 0.00027 0.00012 0.00054
Cl31 -0.00006 -0.00009 -0.00142
Cl32 0.00053 -0.00011 0.00014

K2 moved by -0.00396 -0.01447 0.00000; energy -90911.053806
Na1 -0.00161 -0.00038 0.00139
Na2 0.00054 -0.00061 0.00036
Na3 0.00196 -0.00192 -0.00218
Na4 -0.00231 -0.00061 -0.00168
Na5 -0.00006 0.00005 -0.00007
Cu1 -0.00031 -0.00023 -0.00076
Cu2 -0.00052 -0.00040 -0.00226
Cu3 -0.00015 0.00165 0.00014
Cu4 -0.00128 -0.00242 0.00076
Li1 -0.00008 -0.00029 -0.00079
Li2 0.00024 0.00018 -0.00119
Li3 0.00018 -0.00013 -0.00094
Li4 -0.00057 0.00040 -0.00099
Li5 -0.00017 0.00015 -0.00107
Li6 0.00001 0.00039 -0.00103
Li7 -0.00034 0.00003 -0.00143
Li8 -0.00005 0.00026 -0.00075
Li9 0.00022 0.00003 -0.00045
Li10 -0.00007 -0.00012 -0.00042
Li11 -0.00023 0.00005 -0.00019
Li12 0.00046 -0.00005 -0.00054
Li13 -0.00019 -0.00006 0.00025
Li14 -0.00017 -0.00041 0.00034
Li15 0.00034 0.00060 0.00023
Li16 0.00214 -0.00187 -0.00150
Li17 -0.00258 -0.00046 0.00275
Li18 0.00024 0.00010 0.00055
Li19 0.00111 -0.00081 0.00303
Ag1 0.00083 -0.00165 0.00319
Ag2 -0.00012 0.00018 0.00128
K1 -0.00035 -0.00117 0.00011
K2 0.01171 0.03888 -0.00132
Cl1 -0.00026 0.00013 -0.00008
Cl2 0.00018 -0.00030 -0.00012
Cl3 0.00017 0.00106 -0.00048
Cl4 -0.00017 -0.00016 0.00063
Cl5 0.00080 0.00094 -0.00084
Cl6 -0.00013 0.00004 -0.00059
Cl7 -0.00090 0.00053 -0.00103
Cl8 -0.00020 -0.00004 0.00006
Cl9 -0.00320 -0.01745 0.00167
Cl10 -0.00134 -0.00024 0.00111
Cl11 0.00064 -0.00084 0.00011
Cl12 -0.00012 0.00018 -0.00079
Cl13 0.00001 -0.00126 0.00036
Cl14 -0.00522 -0.01219 -0.00110
Cl15 -0.00066 0.00043 -0.00205
Cl16 0.00061 -0.00120 -0.00032
Cl17 0.00062 -0.00077 0.00143
Cl18 -0.00007 0.00066 -0.00004
Cl19 -0.00019 -0.00019 0.00001
Cl20 0.00038 -0.00019 0.00007
Cl21 0.00038 -0.00029 0.00054
Cl22 -0.00020 0.00027 0.00076
Cl23 0.00072 0.00029 0.00154
Cl24 -0.00154 0.00007 -0.00047
Cl25 -0.00010 0.00001 0.00070
Cl26 -0.00020 -0.00022 0.00130
Cl27 -0.00005 -0.00013 0.00041
Cl28 0.00049 0.00125 0.00030
Cl29 0.00015 -0.00001 0.00022
Cl30 0.00024 0.00013 0.00058
Cl31 -0.00029 0.00011 0.00040
Cl32 0.00058 0.00003 0.00089

K2 moved by 0.00303 0.00502 0.01381; energy -90911.053664
Na1 0.00049 -0.00121 -0.00104
Na2 0.00034 0.00020 0.00029
Na3 -0.00148 0.00299 -0.00018
Na4 0.00257 0.00253 0.00273
Na5 -0.00023 0.00012 0.00041
Cu1 -0.00021 -0.00012 -0.00079
Cu2 0.00126 0.00132 0.00015
Cu3 0.00087 -0.00059 -0.00140
Cu4 -0.00039 0.00080 0.00087
Li1 -0.00002 0.00028 -0.00044
Li2 0.00028 0.00049 -0.00049
Li3 -0.00020 0.00009 -0.00006
Li4 -0.00056 0.00051 0.00003
Li5 0.00021 0.00034 0.00052
Li6 -0.00149 0.00002 0.00157
Li7 0.00049 -0.00048 0.00020
Li8 0.00007 0.00010 -0.00022
Li9 0.00001 -0.00023 -0.00001
Li10 -0.00008 -0.00026 0.00007
Li11 -0.00096 0.00025 0.00069
Li12 0.00010 0.00016 0.00063
Li13 0.00055 -0.00021 0.00165
Li14 0.00009 0.00018 0.00065
Li15 -0.00040 -0.00013 0.00299
Li16 -0.00175 0.00326 0.00190
Li17 -0.00070 -0.00156 -0.00057
Li18 0.00021 0.00010 0.00036
Li19 -0.00039 -0.00197 0.00061
Ag1 -0.00038 -0.00246 -0.00066
Ag2 0.00125 -0.00102 -0.00130
K1 -0.00018 0.00033 -0.00037
K2 -0.00100 -0.01373 -0.05997
Cl1 0.00015 -0.00052 -0.00052
Cl2 0.00008 0.00023 -0.00067
Cl3 -0.00002 -0.00039 -0.00024
Cl4 -0.00002 -0.00010 -0.00013
Cl5 0.00045 -0.00059 -0.00055
Cl6 -0.00006 0.00063 -0.00065
Cl7 -0.00038 0.00024 0.00006
Cl8 -0.00022 -0.00008 -0.00055
Cl9 0.00046 0.00517 -0.00019
Cl10 -0.01159 0.00190 0.01189
Cl11 -0.00188 -0.00093 0.00091
Cl12 0.00002 0.00096 -0.00072
Cl13 -0.00391 0.00141 0.00488
Cl14 0.00247 0.00511 0.00112
Cl15 0.01058 0.00039 0.02743
Cl16 0.00523 -0.00133 0.00857
Cl17 0.00037 -0.00002 0.00129
Cl18 -0.00009 -0.00012 0.00041
Cl19 0.00001 0.00046 0.00011
Cl20 -0.00083 0.00054 0.00095
Cl21 0.00017 0.00017 0.00004
Cl22 -0.00022 -0.00035 0.00037
Cl23 0.00072 0.00017 0.00108
Cl24 0.00009 0.00019 0.00159
Cl25 -0.00014 0.00000 -0.00041
Cl26 -0.00054 -0.00052 -0.00020
Cl27 0.00009 -0.00016 -0.00053
Cl28 0.00005 -0.00046 0.00011
Cl29 -0.00016 -0.00029 -0.00073
Cl30 0.00016 0.00018 -0.00066
Cl31 -0.00021 -0.00113 -0.00229
Cl32 0.00074 -0.00085 -0.00059

K2 moved by -0.00303 -0.00502 -0.01381; energy -90911.053646
Na1 0.00066 0.00067 0.00112
Na2 0.00020 -0.00010 0.00107
Na3 0.00116 -0.00230 -0.00023
Na4 -0.00324 -0.00258 -0.00099
Na5 0.00002 0.00001 -0.00054
Cu1 -0.00056 -0.00009 -0.00095
Cu2 -0.00188 -0.00170 -0.00172
Cu3 -0.00160 0.00124 0.00120
Cu4 -0.00074 -0.00055 0.00083
Li1 -0.00009 -0.00002 -0.00123
Li2 0.00031 0.00021 -0.00184
Li3 0.00038 -0.00025 -0.00167
Li4 -0.00014 0.00013 -0.00139
Li5 -0.00023 -0.00015 -0.00205
Li6 0.00108 -0.00025 -0.00345
Li7 -0.00101 0.00020 -0.00294
Li8 0.00018 0.00028 -0.00167
Li9 0.00004 0.00038 -0.00179
Li10 0.00015 -0.00001 -0.00147
Li11 0.00087 -0.00039 -0.00089
Li12 0.00059 -0.00025 -0.00135
Li13 -0.00102 0.00019 -0.00155
Li14 -0.00019 -0.00023 -0.00003
Li15 0.00085 0.00028 -0.00292
Li16 0.00198 -0.00365 0.00019
Li17 0.00039 0.00175 0.00156
Li18 0.00006 0.00035 0.00031
Li19 0.00033 0.00205 0.00143
Ag1 0.00055 0.00275 0.00017
Ag2 -0.00140 -0.00003 0.00352
K1 -0.00041 -0.00046 0.00078
K2 0.00259 0.01386 0.06145
Cl1 -0.00046 0.00065 -0.00002
Cl2 0.00032 -0.00088 0.00092
Cl3 -0.00005 0.00037 -0.00069
Cl4 -0.00031 0.00001 0.00136
Cl5 0.00061 0.00014 -0.00118
Cl6 -0.00027 -0.00035 -0.00021
Cl7 -0.00005 -0.00025 -0.00166
Cl8 -0.00022 -0.00013 0.00076
Cl9 -0.00067 -0.00477 -0.00079
Cl10 0.01104 -0.00195 -0.01236
Cl11 0.00055 -0.00037 -0.00166
Cl12 -0.00050 -0.00069 0.00068
Cl13 0.00409 -0.00167 -0.00429
Cl14 -0.00218 -0.00486 -0.00221
Cl15 -0.01018 0.00046 -0.02691
Cl16 -0.00400 0.00140 -0.01044
Cl17 0.00085 -0.00086 0.00167
Cl18 -0.00001 0.00020 -0.00029
Cl19 -0.00089 -0.00074 0.00142
Cl20 0.00042 0.00040 -0.00130
Cl21 0.00062 -0.00071 0.00147
Cl22 -0.00029 0.00046 0.00100
Cl23 0.00072 0.00018 0.00225
Cl24 -0.00054 -0.00033 -0.00221
Cl25 -0.00004 -0.00004 0.00198
Cl26 0.00036 0.00014 0.00252
Cl27 -0.00021 0.00000 0.00148
Cl28 0.00032 0.00039 0.00006
Cl29 0.00048 0.00046 0.00099
Cl30 0.00035 0.00007 0.00178
Cl31 -0.00014 0.00113 0.00127
Cl32 0.00037 0.00078 0.00162

Cl1 moved by 0.01500 -0.00001 0.00000; energy -90911.053621
Na1 0.00040 -0.00013 -0.00022
Na2 0.00365 -0.00041 0.00354
Na3 -0.00032 0.00035 -0.00025
Na4 -0.00233 -0.00026 0.00103
Na5 0.01310 -0.00312 -0.00857
Cu1 -0.00021 -0.00018 -0.00090
Cu2 -0.00042 -0.00015 -0.00097
Cu3 0.00029 0.00033 -0.00044
Cu4 -0.00232 0.00054 0.00046
Li1 -0.00018 0.00011 -0.00080
Li2 0.00025 0.00045 -0.00125
Li3 0.00060 -0.00046 -0.00036
Li4 0.00007 0.00022 -0.00057
Li5 -0.00130 0.00050 -0.00139
Li6 -0.00048 -0.00001 -0.00083
Li7 -0.00065 -0.00004 -0.00183
Li8 0.00092 0.00020 -0.00092
Li9 -0.00049 0.00023 -0.00071
Li10 0.00011 -0.00063 -0.00061
Li11 0.00244 -0.00202 -0.00015
Li12 0.00422 -0.00028 0.00049
Li13 -0.00025 -0.00038 -0.00008
Li14 -0.00188 -0.00062 0.00032
Li15 -0.00001 0.00114 -0.00028
Li16 0.01595 -0.00519 -0.00759
Li17 -0.00013 -0.00029 0.00045
Li18 0.00317 0.00016 0.00036
Li19 -0.00045 0.00090 0.00078
Ag1 -0.00015 0.00019 -0.00009
Ag2 0.00005 -0.00079 0.00114
K1 0.00008 -0.00032 0.00066
K2 0.00012 0.00029 0.00072
Cl1 -0.06533 0.01044 0.01406
Cl2 0.00058 -0.00280 -0.00097
Cl3 0.00599 -0.00189 0.00079
Cl4 -0.00086 -0.00012 -0.00099
Cl5 0.00717 0.00483 -0.00417
Cl6 -0.00081 0.00083 -0.00044
Cl7 -0.00066 -0.00143 0.00006
Cl8 0.00146 0.00280 0.00297
Cl9 0.00065 0.00010 -0.00061
Cl10 0.00000 -0.00370 -0.00147
Cl11 -0.00106 -0.00043 -0.00032
Cl12 0.00038 -0.00003 0.00012
Cl13 0.00026 -0.00013 0.00052
Cl14 0.00080 0.00004 -0.00068
Cl15 0.00065 0.00030 0.00097
Cl16 0.00112 -0.00022 -0.00126
Cl17 0.00032 -0.00046 0.00165
Cl18 -0.00005 0.00002 0.00030
Cl19 -0.00029 -0.00024 0.00060
Cl20 0.00096 0.00271 0.00219
Cl21 0.00051 -0.00015 0.00094
Cl22 -0.00046 0.00017 0.00071
Cl23 0.00032 0.00047 0.00155
Cl24 -0.00067 -0.00043 -0.00159
Cl25 0.00048 -0.00035 0.00077
Cl26 0.00002 -0.00032 0.00185
Cl27 -0.00086 -0.00097 0.00108
Cl28 0.00030 -0.00006 0.00008
Cl29 0.00431 0.00330 -0.00211
Cl30 0.00117 0.00010 0.00045
Cl31 0.00898 -0.00263 0.00159
Cl32 0.00074 -0.00002 0.00022

Cl1 moved by -0.01500 0.00001 0.00000; energy -90911.053627
Na1 0.00076 -0.00040 0.00030
Na2 -0.00319 0.00054 -0.00236
Na3 -0.00002 0.00036 -0.00016
Na4 0.00160 0.00018 0.00070
Na5 -0.01410 0.00350 0.00910
Cu1 -0.00056 -0.00003 -0.00084
Cu2 -0.00018 -0.00021 -0.00058
Cu3 -0.00103 0.00031 0.00023
Cu4 0.00119 -0.00029 0.00127
Li1 0.00007 0.00015 -0.00088
Li2 0.00035 0.00025 -0.00107
Li3 -0.00043 0.00030 -0.00138
Li4 -0.00076 0.00042 -0.00078
Li5 0.00128 -0.00031 -0.00016
Li6 0.00005 -0.00022 -0.00103
Li7 0.00014 -0.00024 -0.00091
Li8 -0.00067 0.00019 -0.00096
Li9 0.00054 -0.00007 -0.00108
Li10 -0.00004 0.00037 -0.00079
Li11 -0.00256 0.00186 -0.00005
Li12 -0.00342 0.00014 -0.00099
Li13 -0.00021 0.00038 0.00018
Li14 0.00179 0.00055 0.00030
Li15 0.00049 -0.00097 0.00033
Li16 -0.01477 0.00436 0.00893
Li17 -0.00019 0.00046 0.00056
Li18 -0.00288 0.00034 0.00030
Li19 0.00039 -0.00082 0.00127
Ag1 0.00031 0.00010 -0.00043
Ag2 -0.00020 -0.00025 0.00108
K1 -0.00066 0.00020 -0.00026
K2 0.00091 -0.00013 0.00003
Cl1 0.06469 -0.01021 -0.01453
Cl2 -0.00015 0.00216 0.00121
Cl3 -0.00621 0.00193 -0.00177
Cl4 0.00055 0.00003 0.00219
Cl5 -0.00599 -0.00516 0.00236
Cl6 0.00048 -0.00056 -0.00043
Cl7 0.00025 0.00140 -0.00164
Cl8 -0.00189 -0.00298 -0.00273
Cl9 -0.00086 0.00031 -0.00041
Cl10 -0.00014 0.00365 0.00070
Cl11 -0.00027 -0.00086 -0.00042
Cl12 -0.00086 0.00031 -0.00016
Cl13 -0.00020 -0.00011 0.00011
Cl14 -0.00054 0.00011 -0.00037
Cl15 0.00039 0.00045 0.00105
Cl16 -0.00023 0.00047 -0.00115
Cl17 0.00089 -0.00042 0.00131
Cl18 -0.00005 0.00006 -0.00017
Cl19 -0.00058 -0.00004 0.00093
Cl20 -0.00137 -0.00179 -0.00257
Cl21 0.00027 -0.00039 0.00058
Cl22 -0.00006 -0.00005 0.00066
Cl23 0.00112 -0.00012 0.00178
Cl24 0.00020 0.00030 0.00101
Cl25 -0.00066 0.00030 0.00080
Cl26 -0.00020 -0.00006 0.00047
Cl27 0.00073 0.00084 -0.00014
Cl28 0.00007 -0.00002 0.00010
Cl29 -0.00405 -0.00320 0.00241
Cl30 -0.00066 0.00016 0.00068
Cl31 -0.00909 0.00256 -0.00254
Cl32 0.00038 -0.00005 0.00080

Cl1 moved by 0.00396 0.01447 0.00000; energy -90911.053868
Na1 0.00034 -0.00008 -0.00038
Na2 0.00069 0.00197 0.00075
Na3 0.00002 0.00028 0.00040
Na4 -0.00120 0.00031 0.00049
Na5 0.00035 0.00147 -0.00025
Cu1 -0.00044 -0.00019 -0.00084
Cu2 -0.00025 -0.00025 -0.00076
Cu3 0.00000 0.00015 -0.00089
Cu4 -0.00174 0.00044 0.00171
Li1 -0.00007 -0.00003 -0.00072
Li2 0.00081 0.00034 -0.00038
Li3 -0.00017 -0.00008 0.00029
Li4 -0.00037 0.00036 -0.00071
Li5 -0.00062 0.00048 -0.00027
Li6 -0.00020 0.00004 -0.00100
Li7 -0.00070 0.00014 -0.00221
Li8 0.00036 0.00006 -0.00208
Li9 0.00075 -0.00018 -0.00141
Li10 -0.00040 -0.00189 -0.00074
Li11 -0.00102 -0.00277 -0.00003
Li12 0.00122 0.00311 -0.00021
Li13 -0.00061 -0.00179 0.00005
Li14 -0.00109 0.00037 -0.00005
Li15 0.00138 -0.00042 0.00046
Li16 -0.00006 0.00267 0.00147
Li17 -0.00071 -0.00210 0.00046
Li18 0.00017 0.00056 0.00038
Li19 0.00083 -0.00048 0.00117
Ag1 0.00030 0.00018 -0.00036
Ag2 -0.00050 -0.00205 0.00112
K1 -0.00044 -0.00010 0.00120
K2 0.00097 -0.00009 -0.00019
Cl1 -0.00747 -0.03164 -0.00123
Cl2 -0.00229 0.00360 0.00236
Cl3 -0.00001 -0.00092 -0.00039
Cl4 -0.00037 -0.00101 0.00062
Cl5 0.00785 0.00348 -0.00429
Cl6 0.00046 0.00244 -0.00040
Cl7 -0.00139 0.00359 -0.00382
Cl8 0.00331 0.00276 0.00424
Cl9 0.00014 0.00104 -0.00073
Cl10 -0.00393 0.00772 0.00248
Cl11 -0.00060 -0.00016 -0.00024
Cl12 -0.00027 0.00110 -0.00009
Cl13 0.00008 0.00018 0.00031
Cl14 0.00026 -0.00048 -0.00069
Cl15 0.00052 0.00034 0.00112
Cl16 0.00018 0.00095 -0.00116
Cl17 0.00055 -0.00048 0.00191
Cl18 -0.00003 -0.00016 -0.00006
Cl19 -0.00050 -0.00011 0.00103
Cl20 0.00179 0.00232 0.00278
Cl21 0.00052 0.00028 0.00082
Cl22 -0.00021 0.00007 0.00022
Cl23 0.00088 0.00092 0.00166
Cl24 -0.00068 -0.00082 0.00027
Cl25 -0.00021 0.00067 0.00071
Cl26 -0.00018 -0.00056 0.00111
Cl27 -0.00138 0.00380 -0.00301
Cl28 0.00021 0.00001 -0.00007
Cl29 0.00453 0.00245 -0.00223
Cl30 0.00043 -0.00032 0.00065
Cl31 -0.00041 -0.00134 -0.00046
Cl32 0.00059 -0.00007 0.00011

Cl1 moved by -0.00396 -0.01447 0.00000; energy -90911.053869
Na1 0.00082 -0.00045 0.00045
Na2 -0.00014 -0.00188 0.00066
Na3 -0.00036 0.00044 -0.00082
Na4 0.00048 -0.00041 0.00123
Na5 -0.00047 -0.00136 0.00005
Cu1 -0.00033 -0.00002 -0.00091
Cu2 -0.00034 -0.00011 -0.00079
Cu3 -0.00074 0.00048 0.00069
Cu4 0.00059 -0.00018 0.00001
Li1 -0.00004 0.00029 -0.00096
Li2 -0.00022 0.00036 -0.00196
Li3 0.00034 -0.00009 -0.00203
Li4 -0.00032 0.00027 -0.00064
Li5 0.00061 -0.00029 -0.00126
Li6 -0.00023 -0.00027 -0.00085
Li7 0.00018 -0.00041 -0.00053
Li8 -0.00011 0.00033 0.00018
Li9 -0.00069 0.00034 -0.00039
Li10 0.00046 0.00163 -0.00066
Li11 0.00079 0.00217 -0.00015
Li12 -0.00053 -0.00321 -0.00051
Li13 0.00015 0.00178 0.00005
Li14 0.00099 -0.00042 0.00068
Li15 -0.00091 0.00056 -0.00042
Li16 0.00023 -0.00306 0.00068
Li17 0.00039 0.00229 0.00055
Li18 0.00026 0.00054 0.00031
Li19 -0.00088 0.00058 0.00087
Ag1 -0.00014 0.00011 -0.00016
Ag2 0.00036 0.00101 0.00110
K1 -0.00015 -0.00001 -0.00080
K2 0.00005 0.00024 0.00094
Cl1 0.00698 0.03160 0.00066
Cl2 0.00266 -0.00419 -0.00208
Cl3 -0.00004 0.00090 -0.00054
Cl4 0.00005 0.00092 0.00058
Cl5 -0.00664 -0.00388 0.00249
Cl6 -0.00079 -0.00216 -0.00046
Cl7 0.00093 -0.00356 0.00218
Cl8 -0.00369 -0.00294 -0.00395
Cl9 -0.00036 -0.00065 -0.00029
Cl10 0.00390 -0.00792 -0.00331
Cl11 -0.00073 -0.00114 -0.00050
Cl12 -0.00021 -0.00084 0.00005
Cl13 -0.00002 -0.00042 0.00032
Cl14 0.00001 0.00063 -0.00035
Cl15 0.00053 0.00042 0.00090
Cl16 0.00071 -0.00069 -0.00124
Cl17 0.00066 -0.00039 0.00105
Cl18 -0.00006 0.00024 0.00019
Cl19 -0.00037 -0.00017 0.00050
Cl20 -0.00222 -0.00139 -0.00318
Cl21 0.00026 -0.00082 0.00070
Cl22 -0.00030 0.00005 0.00115
Cl23 0.00057 -0.00057 0.00168
Cl24 0.00022 0.00069 -0.00085
Cl25 0.00003 -0.00071 0.00086
Cl26 0.00000 0.00018 0.00119
Cl27 0.00129 -0.00401 0.00402
Cl28 0.00016 -0.00009 0.00025
Cl29 -0.00428 -0.00231 0.00253
Cl30 0.00008 0.00057 0.00047
Cl31 0.00000 0.00137 -0.00056
Cl32 0.00052 0.00000 0.00091

Cl1 moved by 0.00303 0.00502 0.01381; energy -90911.053766
Na1 0.00034 -0.00027 -0.00085
Na2 0.00332 -0.00008 0.00727
Na3 -0.00021 0.00046 -0.00073
Na4 -0.00119 -0.00007 0.00176
Na5 -0.00653 0.00223 0.00608
Cu1 -0.00032 0.00001 -0.00144
Cu2 -0.00036 -0.00022 -0.00155
Cu3 -0.00061 -0.00038 -0.00147
Cu4 -0.00080 0.00025 0.00094
Li1 -0.00003 0.00013 -0.00128
Li2 0.00015 0.00055 -0.00166
Li3 0.00056 0.00071 -0.00118
Li4 -0.00089 0.00042 -0.00205
Li5 -0.00026 0.00028 -0.00088
Li6 0.00071 -0.00027 -0.00191
Li7 -0.00075 -0.00004 -0.00265
Li8 0.00034 -0.00087 -0.00216
Li9 0.00053 -0.00011 -0.00120
Li10 -0.00010 -0.00085 -0.00033
Li11 -0.00022 -0.00092 0.00306
Li12 0.00122 0.00094 0.00335
Li13 -0.00045 -0.00058 0.00051
Li14 -0.00107 -0.00014 0.00151
Li15 0.00044 0.00036 0.00122
Li16 -0.00523 0.00275 0.00792
Li17 -0.00044 -0.00062 0.00088
Li18 0.00034 0.00023 0.00364
Li19 0.00009 0.00017 0.00200
Ag1 0.00084 0.00022 -0.00153
Ag2 -0.00017 -0.00099 0.00116
K1 0.00004 0.00052 -0.00047
K2 0.00094 -0.00022 -0.00001
Cl1 0.00328 -0.01429 -0.04531
Cl2 -0.00166 0.00306 0.00073
Cl3 0.00174 -0.00082 -0.00136
Cl4 -0.00184 0.00021 0.00704
Cl5 0.00041 -0.00088 -0.00239
Cl6 -0.00002 0.00098 -0.00150
Cl7 0.00001 -0.00244 -0.00039
Cl8 0.00418 0.00449 0.00393
Cl9 -0.00006 0.00039 -0.00045
Cl10 -0.00259 0.00547 0.00015
Cl11 -0.00081 -0.00043 0.00022
Cl12 -0.00018 0.00043 -0.00092
Cl13 0.00019 -0.00005 0.00171
Cl14 -0.00010 -0.00016 -0.00056
Cl15 0.00046 0.00077 0.00172
Cl16 0.00054 0.00023 -0.00211
Cl17 0.00093 -0.00021 0.00281
Cl18 0.00009 -0.00016 0.00088
Cl19 -0.00062 0.00016 0.00142
Cl20 0.00243 0.00373 0.00247
Cl21 0.00078 -0.00019 0.00176
Cl22 -0.00024 -0.00030 0.00133
Cl23 0.00069 0.00049 0.00212
Cl24 -0.00227 0.00112 0.00498
Cl25 -0.00012 0.00009 0.00087
Cl26 0.00054 -0.00053 0.00227
Cl27 0.00019 -0.00271 0.00102
Cl28 0.00011 -0.00023 0.00058
Cl29 0.00023 -0.00033 -0.00101
Cl30 0.00021 0.00014 0.00064
Cl31 0.00292 -0.00130 -0.00147
Cl32 0.00029 -0.00027 0.00089

Cl1 moved by -0.00303 -0.00502 -0.01381; energy -90911.053774
Na1 0.00082 -0.00026 0.00092
Na2 -0.00314 0.00031 -0.00648
Na3 -0.00013 0.00025 0.00031
Na4 0.00047 -0.00003 -0.00005
Na5 0.00611 -0.00208 -0.00616
Cu1 -0.00045 -0.00022 -0.00030
Cu2 -0.00024 -0.00013 -0.00001
Cu3 -0.00011 0.00102 0.00127
Cu4 -0.00034 0.00000 0.00077
Li1 -0.00008 0.00014 -0.00040
Li2 0.00044 0.00015 -0.00066
Li3 -0.00039 -0.00086 -0.00055
Li4 0.00019 0.00022 0.00068
Li5 0.00024 -0.00009 -0.00064
Li6 -0.00112 0.00003 0.00005
Li7 0.00023 -0.00024 -0.00010
Li8 -0.00009 0.00124 0.00027
Li9 -0.00048 0.00027 -0.00059
Li10 0.00016 0.00057 -0.00106
Li11 0.00010 0.00072 -0.00326
Li12 -0.00020 -0.00115 -0.00356
Li13 -0.00001 0.00056 -0.00041
Li14 0.00097 0.00008 -0.00087
Li15 0.00003 -0.00021 -0.00118
Li16 0.00573 -0.00322 -0.00588
Li17 0.00012 0.00081 0.00013
Li18 -0.00004 0.00033 -0.00297
Li19 -0.00015 -0.00007 0.00005
Ag1 -0.00069 0.00006 0.00102
Ag2 0.00003 -0.00004 0.00106
K1 -0.00063 -0.00064 0.00087
K2 0.00008 0.00039 0.00075
Cl1 -0.00365 0.01440 0.04476
Cl2 0.00205 -0.00366 -0.00049
Cl3 -0.00179 0.00080 0.00044
Cl4 0.00146 -0.00030 -0.00566
Cl5 0.00061 0.00040 0.00068
Cl6 -0.00031 -0.00070 0.00064
Cl7 -0.00044 0.00242 -0.00119
Cl8 -0.00451 -0.00459 -0.00363
Cl9 -0.00016 0.00000 -0.00056
Cl10 0.00251 -0.00558 -0.00091
Cl11 -0.00052 -0.00087 -0.00095
Cl12 -0.00031 -0.00016 0.00087
Cl13 -0.00013 -0.00019 -0.00107
Cl14 0.00037 0.00031 -0.00048
Cl15 0.00059 -0.00002 0.00030
Cl16 0.00035 0.00003 -0.00029
Cl17 0.00029 -0.00067 0.00016
Cl18 -0.00019 0.00024 -0.00075
Cl19 -0.00025 -0.00043 0.00010
Cl20 -0.00289 -0.00285 -0.00288
Cl21 0.00001 -0.00034 -0.00024
Cl22 -0.00027 0.00042 0.00005
Cl23 0.00075 -0.00013 0.00121
Cl24 0.00187 -0.00129 -0.00571
Cl25 -0.00006 -0.00013 0.00070
Cl26 -0.00072 0.00015 0.00004
Cl27 -0.00032 0.00257 -0.00009
Cl28 0.00025 0.00015 -0.00040
Cl29 0.00011 0.00052 0.00125
Cl30 0.00030 0.00011 0.00048
Cl31 -0.00330 0.00132 0.00044
Cl32 0.00082 0.00020 0.00012

Cl2 moved by 0.01500 -0.00001 0.00000; energy -90911.053776
Na1 0.00096 -0.00034 0.00012
Na2 0.00089 0.00005 0.00067
Na3 0.00014 0.00024 -0.00019
Na4 -0.00023 -0.00036 0.00091
Na5 0.00290 0.00425 -0.00027
Cu1 -0.00110 0.00014 -0.00169
Cu2 -0.00048 -0.00012 -0.00072
Cu3 -0.00047 0.00036 -0.00021
Cu4 -0.00138 0.00026 0.00045
Li1 0.00097 0.00013 -0.00070
Li2 -0.00038 0.00052 -0.00085
Li3 0.00010 -0.00058 -0.00076
Li4 -0.00048 0.00038 -0.00081
Li5 0.00013 -0.00005 -0.00081
Li6 0.00033 -0.00058 -0.00048
Li7 -0.00158 0.00030 -0.00188
Li8 0.00246 0.00024 -0.00223
Li9 0.00484 -0.00030 -0.00221
Li10 -0.00218 -0.00054 -0.00043
Li11 -0.00005 -0.00055 -0.00025
Li12 -0.00001 0.00102 -0.00064
Li13 0.00308 0.00152 -0.00021
Li14 -0.00218 -0.00046 0.00061
Li15 -0.00026 0.00117 -0.00035
Li16 -0.00046 -0.00004 0.00128
Li17 -0.00166 0.00059 0.00006
Li18 0.00428 -0.00030 -0.00062
Li19 0.00188 0.00029 -0.00068
Ag1 -0.00031 0.00021 -0.00010
Ag2 0.00048 -0.00093 0.00164
K1 -0.00056 0.00002 0.00035
K2 0.00038 0.00014 0.00025
Cl1 0.00020 -0.00260 -0.00140
Cl2 -0.04504 -0.00571 0.00444
Cl3 0.00218 0.00301 0.00272
Cl4 -0.00081 -0.00120 0.00150
Cl5 0.00183 -0.00042 -0.00137
Cl6 0.00593 0.00437 -0.00376
Cl7 -0.00113 0.00011 -0.00241
Cl8 0.00793 -0.00239 0.00209
Cl9 0.00010 0.00015 0.00002
Cl10 0.00080 -0.00027 -0.00046
Cl11 -0.00043 -0.00071 -0.00055
Cl12 0.00745 -0.00178 0.00127
Cl13 -0.00018 0.00004 0.00033
Cl14 0.00041 0.00019 -0.00031
Cl15 0.00073 0.00046 0.00073
Cl16 -0.00024 -0.00228 0.00067
Cl17 0.00074 -0.00054 0.00197
Cl18 -0.00032 -0.00003 0.00044
Cl19 -0.00120 -0.00016 -0.00154
Cl20 -0.00052 0.00068 -0.00026
Cl21 0.00133 -0.00038 0.00056
Cl22 0.00001 0.00014 0.00085
Cl23 0.00381 0.00421 0.00614
Cl24 -0.00003 -0.00016 -0.00045
Cl25 0.00066 -0.00388 -0.00090
Cl26 0.00053 -0.00055 0.00110
Cl27 0.00064 -0.00031 0.00052
Cl28 0.00031 -0.00020 -0.00007
Cl29 -0.00042 0.00072 0.00017
Cl30 0.00413 0.00287 -0.00127
Cl31 0.00050 -0.00029 -0.00044
Cl32 0.00006 0.00027 0.00039

Cl2 moved by -0.01500 0.00001 0.00000; energy -90911.053770
Na1 0.00020 -0.00019 -0.00005
Na2 -0.00036 0.00005 0.00070
Na3 -0.00048 0.00047 -0.00024
Na4 -0.00049 0.00027 0.00081
Na5 -0.00307 -0.00415 0.00014
Cu1 0.00033 -0.00035 -0.00005
Cu2 -0.00011 -0.00024 -0.00084
Cu3 -0.00026 0.00028 0.00001
Cu4 0.00025 -0.00001 0.00127
Li1 -0.00108 0.00014 -0.00097
Li2 0.00097 0.00018 -0.00148
Li3 0.00008 0.00041 -0.00097
Li4 -0.00021 0.00026 -0.00054
Li5 -0.00016 0.00025 -0.00073
Li6 -0.00076 0.00034 -0.00138
Li7 0.00106 -0.00058 -0.00088
Li8 -0.00211 0.00010 0.00049
Li9 -0.00534 0.00060 0.00084
Li10 0.00226 0.00027 -0.00098
Li11 -0.00004 0.00041 0.00005
Li12 0.00071 -0.00111 -0.00008
Li13 -0.00357 -0.00149 0.00031
Li14 0.00208 0.00041 0.00002
Li15 0.00072 -0.00102 0.00039
Li16 0.00072 -0.00039 0.00082
Li17 0.00134 -0.00040 0.00096
Li18 -0.00351 0.00060 0.00092
Li19 -0.00203 -0.00017 0.00258
Ag1 0.00046 0.00007 -0.00041
Ag2 -0.00061 -0.00011 0.00058
K1 -0.00002 -0.00014 0.00005
K2 0.00064 0.00002 0.00050
Cl1 -0.00053 0.00274 0.00086
Cl2 0.04540 0.00502 -0.00427
Cl3 -0.00227 -0.00306 -0.00370
Cl4 0.00047 0.00114 -0.00028
Cl5 -0.00075 -0.00003 -0.00037
Cl6 -0.00616 -0.00399 0.00282
Cl7 0.00068 -0.00013 0.00086
Cl8 -0.00817 0.00211 -0.00182
Cl9 -0.00031 0.00024 -0.00103
Cl10 -0.00090 0.00022 -0.00031
Cl11 -0.00090 -0.00059 -0.00019
Cl12 -0.00813 0.00211 -0.00135
Cl13 0.00024 -0.00028 0.00030
Cl14 -0.00015 -0.00004 -0.00074
Cl15 0.00032 0.00030 0.00129
Cl16 0.00116 0.00251 -0.00306
Cl17 0.00047 -0.00033 0.00099
Cl18 0.00023 0.00011 -0.00031
Cl19 0.00036 -0.00012 0.00302
Cl20 0.00011 0.00027 -0.00010
Cl21 -0.00055 -0.00015 0.00097
Cl22 -0.00052 -0.00002 0.00053
Cl23 -0.00235 -0.00380 -0.00275
Cl24 -0.00042 0.00002 -0.00016
Cl25 -0.00082 0.00384 0.00247
Cl26 -0.00071 0.00017 0.00121
Cl27 -0.00076 0.00016 0.00043
Cl28 0.00006 0.00011 0.00025
Cl29 0.00074 -0.00055 0.00008
Cl30 -0.00367 -0.00268 0.00243
Cl31 -0.00085 0.00030 -0.00057
Cl32 0.00106 -0.00035 0.00063

Cl2 moved by 0.00396 0.01447 0.00000; energy -90911.053635
Na1 0.00069 -0.00023 0.00009
Na2 0.00037 -0.00006 -0.00027
Na3 -0.00013 0.00028 -0.00025
Na4 -0.00068 -0.00145 0.00086
Na5 0.00453 0.01666 -0.00055
Cu1 -0.00118 0.00009 -0.00199
Cu2 -0.00036 -0.00032 -0.00068
Cu3 -0.00043 0.00024 0.00001
Cu4 -0.00120 0.00040 -0.00010
Li1 0.00012 0.00004 -0.00190
Li2 0.00096 0.00006 -0.00172
Li3 -0.00028 -0.00163 -0.00094
Li4 0.00013 0.00019 0.00014
Li5 -0.00032 -0.00150 -0.00078
Li6 -0.00049 -0.00032 0.00012
Li7 -0.00083 0.00015 -0.00079
Li8 0.00118 0.00305 -0.00043
Li9 0.00056 0.00329 -0.00084
Li10 -0.00093 0.00034 -0.00090
Li11 -0.00042 -0.00163 -0.00007
Li12 0.00129 -0.00064 -0.00013
Li13 0.00197 0.00938 -0.00056
Li14 -0.00090 0.00021 0.00004
Li15 0.00121 -0.00026 0.00021
Li16 0.00085 -0.00061 0.00058
Li17 -0.00093 0.00057 0.00096
Li18 0.00095 0.00319 0.00012
Li19 0.00066 0.00300 0.00089
Ag1 -0.00006 0.00029 -0.00038
Ag2 -0.00030 -0.00051 0.00228
K1 -0.00036 0.00004 0.00007
K2 0.00074 0.00000 0.00090
Cl1 -0.00243 0.00388 0.00181
Cl2 -0.01690 -0.06100 0.00019
Cl3 0.00354 0.00253 0.00344
Cl4 -0.00144 0.00339 -0.00265
Cl5 0.00068 -0.00072 -0.00081
Cl6 0.00531 0.00250 -0.00343
Cl7 -0.00049 -0.00119 -0.00058
Cl8 -0.00064 -0.00110 0.00005
Cl9 -0.00015 -0.00029 -0.00037
Cl10 -0.00004 0.00081 -0.00042
Cl11 -0.00059 -0.00062 -0.00056
Cl12 0.00005 -0.00102 0.00011
Cl13 0.00007 -0.00009 -0.00011
Cl14 0.00038 0.00056 -0.00019
Cl15 0.00057 0.00044 0.00061
Cl16 -0.00159 0.00539 -0.00621
Cl17 0.00047 -0.00069 0.00131
Cl18 -0.00015 0.00000 0.00060
Cl19 -0.00058 -0.00128 0.00034
Cl20 -0.00001 0.00116 -0.00024
Cl21 0.00077 -0.00070 0.00086
Cl22 -0.00013 0.00077 0.00068
Cl23 0.00558 0.00352 0.00714
Cl24 -0.00021 0.00000 -0.00009
Cl25 -0.00334 0.00472 0.00359
Cl26 -0.00020 0.00052 0.00109
Cl27 -0.00011 0.00067 0.00042
Cl28 0.00016 -0.00002 0.00045
Cl29 0.00071 0.00213 0.00019
Cl30 0.00382 0.00186 -0.00123
Cl31 -0.00029 0.00082 -0.00052
Cl32 0.00073 0.00078 0.00054

Cl2 moved by -0.00396 -0.01447 0.00000; energy -90911.053641
Na1 0.00047 -0.00030 -0.00002
Na2 0.00016 0.00016 0.00164
Na3 -0.00021 0.00043 -0.00017
Na4 -0.00004 0.00136 0.00086
Na5 -0.00516 -0.01803 0.00045
Cu1 0.00039 -0.00030 0.00025
Cu2 -0.00023 -0.00004 -0.00087
Cu3 -0.00030 0.00039 -0.00022
Cu4 0.00007 -0.00016 0.00182
Li1 -0.00023 0.00023 0.00022
Li2 -0.00037 0.00065 -0.00061
Li3 0.00045 0.00147 -0.00080
Li4 -0.00082 0.00045 -0.00150
Li5 0.00030 0.00169 -0.00076
Li6 0.00007 0.00008 -0.00197
Li7 0.00032 -0.00043 -0.00194
Li8 -0.00093 -0.00267 -0.00146
Li9 -0.00046 -0.00313 -0.00098
Li10 0.00099 -0.00060 -0.00050
Li11 0.00032 0.00150 -0.00012
Li12 -0.00059 0.00054 -0.00059
Li13 -0.00214 -0.00823 0.00061
Li14 0.00081 -0.00028 0.00058
Li15 -0.00074 0.00042 -0.00017
Li16 -0.00060 0.00017 0.00151
Li17 0.00060 -0.00038 0.00005
Li18 -0.00071 -0.00273 0.00056
Li19 -0.00071 -0.00289 0.00116
Ag1 0.00021 0.00000 -0.00013
Ag2 0.00016 -0.00053 -0.00005
K1 -0.00023 -0.00016 0.00033
K2 0.00029 0.00016 -0.00015
Cl1 0.00216 -0.00380 -0.00238
Cl2 0.01740 0.06057 0.00009
Cl3 -0.00367 -0.00257 -0.00445
Cl4 0.00114 -0.00352 0.00393
Cl5 0.00038 0.00028 -0.00092
Cl6 -0.00555 -0.00220 0.00252
Cl7 0.00006 0.00118 -0.00098
Cl8 0.00016 0.00090 0.00015
Cl9 -0.00007 0.00068 -0.00064
Cl10 -0.00007 -0.00087 -0.00035
Cl11 -0.00074 -0.00067 -0.00018
Cl12 -0.00050 0.00128 -0.00015
Cl13 -0.00001 -0.00015 0.00074
Cl14 -0.00011 -0.00040 -0.00087
Cl15 0.00048 0.00032 0.00141
Cl16 0.00244 -0.00505 0.00372
Cl17 0.00074 -0.00018 0.00165
Cl18 0.00005 0.00008 -0.00046
Cl19 -0.00028 0.00100 0.00115
Cl20 -0.00039 -0.00021 -0.00011
Cl21 0.00001 0.00016 0.00065
Cl22 -0.00038 -0.00066 0.00070
Cl23 -0.00405 -0.00312 -0.00370
Cl24 -0.00024 -0.00014 -0.00052
Cl25 0.00310 -0.00470 -0.00197
Cl26 0.00002 -0.00089 0.00122
Cl27 -0.00001 -0.00083 0.00053
Cl28 0.00021 -0.00007 -0.00027
Cl29 -0.00039 -0.00195 0.00006
Cl30 -0.00337 -0.00163 0.00238
Cl31 -0.00006 -0.00080 -0.00049
Cl32 0.00038 -0.00086 0.00048

Cl2 moved by 0.00303 0.00502 0.01381; energy -90911.053792
Na1 0.00025 -0.00006 -0.00109
Na2 0.00037 -0.00087 -0.00046
Na3 -0.00044 0.00034 -0.00143
Na4 -0.00039 -0.00041 0.00103
Na5 0.00169 0.00633 0.00160
Cu1 -0.00108 0.00004 -0.00226
Cu2 -0.00010 -0.00027 -0.00126
Cu3 -0.00037 0.00039 -0.00081
Cu4 -0.00123 0.00011 -0.00029
Li1 0.00017 -0.00088 -0.00184
Li2 0.00075 0.00013 -0.00147
Li3 -0.00006 -0.00078 -0.00048
Li4 -0.00041 0.00037 -0.00124
Li5 -0.00021 -0.00050 -0.00029
Li6 0.00014 0.00054 -0.00127
Li7 -0.00041 0.00003 -0.00144
Li8 -0.00035 0.00131 0.00034
Li9 -0.00098 0.00136 0.00316
Li10 -0.00093 -0.00008 0.00064
Li11 -0.00027 -0.00046 0.00040
Li12 0.00045 0.00009 0.00077
Li13 0.00070 0.00332 0.00278
Li14 -0.00091 -0.00005 0.00154
Li15 0.00029 0.00029 0.00128
Li16 0.00062 -0.00042 0.00065
Li17 -0.00034 0.00026 0.00040
Li18 0.00012 0.00135 0.00348
Li19 -0.00121 0.00142 0.00142
Ag1 0.00097 -0.00007 -0.00155
Ag2 0.00055 0.00052 0.00034
K1 0.00009 -0.00024 -0.00076
K2 0.00037 0.00034 -0.00031
Cl1 -0.00190 0.00348 0.00029
Cl2 -0.00673 -0.02308 -0.03647
Cl3 0.00445 0.00407 0.00317
Cl4 0.00014 -0.00229 0.00110
Cl5 0.00033 -0.00017 -0.00086
Cl6 -0.00081 -0.00075 -0.00150
Cl7 -0.00177 -0.00042 0.00661
Cl8 0.00215 -0.00109 -0.00087
Cl9 0.00042 -0.00002 0.00032
Cl10 -0.00007 0.00010 -0.00035
Cl11 -0.00092 -0.00081 0.00030
Cl12 0.00189 -0.00070 -0.00121
Cl13 0.00016 -0.00058 0.00137
Cl14 0.00052 0.00045 0.00085
Cl15 0.00027 -0.00001 0.00138
Cl16 0.00115 -0.00385 0.00000
Cl17 0.00098 -0.00072 0.00231
Cl18 0.00009 0.00034 0.00133
Cl19 -0.00306 0.00003 0.00898
Cl20 -0.00032 0.00074 0.00032
Cl21 0.00049 -0.00037 0.00078
Cl22 0.00002 0.00038 0.00139
Cl23 0.00697 0.00582 0.00710
Cl24 -0.00023 0.00010 0.00030
Cl25 -0.00267 0.00445 0.00177
Cl26 -0.00015 0.00002 0.00120
Cl27 0.00001 0.00012 -0.00033
Cl28 0.00003 0.00044 0.00079
Cl29 0.00029 0.00076 -0.00078
Cl30 0.00004 -0.00036 -0.00033
Cl31 -0.00015 0.00017 -0.00136
Cl32 0.00047 0.00036 0.00076

Cl2 moved by -0.00303 -0.00502 -0.01381; energy -90911.053791
Na1 0.00090 -0.00047 0.00115
Na2 0.00016 0.00098 0.00182
Na3 0.00010 0.00036 0.00101
Na4 -0.00033 0.00033 0.00069
Na5 -0.00192 -0.00631 -0.00167
Cu1 0.00030 -0.00024 0.00051
Cu2 -0.00049 -0.00009 -0.00029
Cu3 -0.00036 0.00025 0.00060
Cu4 0.00010 0.00013 0.00201
Li1 -0.00027 0.00114 0.00017
Li2 -0.00016 0.00058 -0.00086
Li3 0.00024 0.00061 -0.00125
Li4 -0.00028 0.00027 -0.00011
Li5 0.00019 0.00069 -0.00125
Li6 -0.00056 -0.00077 -0.00058
Li7 -0.00011 -0.00030 -0.00129
Li8 0.00083 -0.00100 -0.00188
Li9 0.00088 -0.00118 -0.00488
Li10 0.00100 -0.00018 -0.00203
Li11 0.00017 0.00033 -0.00059
Li12 0.00025 -0.00020 -0.00149
Li13 -0.00114 -0.00324 -0.00273
Li14 0.00081 -0.00002 -0.00093
Li15 0.00018 -0.00012 -0.00124
Li16 -0.00037 -0.00001 0.00143
Li17 0.00002 -0.00008 0.00059
Li18 0.00029 -0.00092 -0.00288
Li19 0.00093 -0.00128 0.00028
Ag1 -0.00079 0.00035 0.00103
Ag2 -0.00070 -0.00158 0.00187
K1 -0.00069 0.00012 0.00116
K2 0.00066 -0.00018 0.00105
Cl1 0.00161 -0.00339 -0.00083
Cl2 0.00714 0.02241 0.03660
Cl3 -0.00464 -0.00418 -0.00419
Cl4 -0.00048 0.00221 0.00011
Cl5 0.00073 -0.00027 -0.00087
Cl6 0.00044 0.00100 0.00067
Cl7 0.00138 0.00042 -0.00839
Cl8 -0.00262 0.00089 0.00106
Cl9 -0.00064 0.00041 -0.00134
Cl10 -0.00004 -0.00017 -0.00042
Cl11 -0.00041 -0.00049 -0.00104
Cl12 -0.00235 0.00096 0.00118
Cl13 -0.00010 0.00034 -0.00074
Cl14 -0.00026 -0.00030 -0.00189
Cl15 0.00077 0.00076 0.00064
Cl16 -0.00026 0.00411 -0.00238
Cl17 0.00023 -0.00016 0.00065
Cl18 -0.00019 -0.00026 -0.00120
Cl19 0.00212 -0.00031 -0.00725
Cl20 -0.00008 0.00020 -0.00066
Cl21 0.00029 -0.00017 0.00073
Cl22 -0.00053 -0.00025 -0.00002
Cl23 -0.00537 -0.00532 -0.00364
Cl24 -0.00023 -0.00025 -0.00091
Cl25 0.00245 -0.00444 -0.00020
Cl26 -0.00003 -0.00039 0.00111
Cl27 -0.00013 -0.00028 0.00127
Cl28 0.00033 -0.00052 -0.00062
Cl29 0.00003 -0.00060 0.00103
Cl30 0.00049 0.00063 0.00145
Cl31 -0.00020 -0.00015 0.00035
Cl32 0.00064 -0.00043 0.00026

Cl3 moved by 0.01500 -0.00001 0.00000; energy -90911.053719
Na1 0.00132 -0.00042 0.00002
Na2 0.00549 -0.00120 -0.00213
Na3 0.00054 0.00010 -0.00001
Na4 0.00250 0.00535 0.00118
Na5 0.00749 -0.00256 0.01078
Cu1 -0.00061 -0.00004 -0.00088
Cu2 -0.00054 -0.00007 -0.00082
Cu3 -0.00080 0.00041 0.00020
Cu4 0.00737 -0.00202 0.00968
Li1 0.00023 0.00008 -0.00096
Li2 0.00015 0.00035 -0.00124
Li3 -0.00004 -0.00001 -0.00108
Li4 -0.00055 0.00036 -0.00074
Li5 0.00049 -0.00025 -0.00047
Li6 0.00021 -0.00028 -0.00088
Li7 -0.00047 -0.00006 -0.00131
Li8 -0.00028 0.00031 -0.00153
Li9 0.00092 0.00000 -0.00112
Li10 -0.00049 0.00003 -0.00057
Li11 -0.00042 0.00083 -0.00026
Li12 -0.00082 0.00028 -0.00083
Li13 -0.00021 -0.00052 0.00012
Li14 0.00052 0.00056 0.00130
Li15 0.00036 -0.00018 -0.00008
Li16 -0.00167 -0.00052 0.00150
Li17 -0.00058 0.00104 0.00055
Li18 -0.00206 -0.00003 0.00076
Li19 0.00273 0.00011 0.00114
Ag1 -0.00051 0.00018 -0.00097
Ag2 -0.00024 -0.00117 0.00126
K1 -0.00123 0.00024 -0.00004
K2 0.00053 -0.00013 0.00047
Cl1 0.00601 -0.00162 0.00093
Cl2 0.00244 0.00283 0.00345
Cl3 -0.05236 0.00038 -0.02575
Cl4 -0.00003 -0.00012 0.00112
Cl5 0.01010 -0.00264 -0.00025
Cl6 0.00061 -0.00018 -0.00030
Cl7 0.00475 0.00460 -0.00383
Cl8 0.00070 -0.00022 -0.00017
Cl9 -0.00107 -0.00578 0.00354
Cl10 0.00046 -0.00034 -0.00043
Cl11 0.00005 -0.00090 -0.00069
Cl12 0.00024 -0.00309 -0.00158
Cl13 -0.00045 0.00018 -0.00002
Cl14 0.00371 0.00572 0.00676
Cl15 0.00072 0.00052 0.00099
Cl16 -0.00019 0.00085 -0.00115
Cl17 0.00075 -0.00048 0.00144
Cl18 -0.00031 0.00002 -0.00040
Cl19 -0.00095 -0.00006 0.00142
Cl20 -0.00011 -0.00163 -0.00129
Cl21 0.00052 -0.00034 0.00066
Cl22 -0.00008 0.00002 0.00066
Cl23 0.00101 0.00027 0.00196
Cl24 0.00077 -0.00019 -0.00075
Cl25 -0.00051 0.00023 0.00082
Cl26 0.00011 -0.00021 0.00103
Cl27 0.00046 -0.00034 0.00045
Cl28 0.00026 -0.00020 0.00036
Cl29 -0.00036 -0.00101 0.00088
Cl30 -0.00055 0.00009 -0.00117
Cl31 0.00358 0.00281 -0.00238
Cl32 0.00033 0.00006 0.00067

Cl3 moved by -0.01500 0.00001 0.00000; energy -90911.053719
Na1 -0.00016 -0.00012 0.00005
Na2 -0.00459 0.00117 0.00315
Na3 -0.00087 0.00062 -0.00041
Na4 -0.00318 -0.00546 0.00055
Na5 -0.00758 0.00259 -0.01048
Cu1 -0.00016 -0.00017 -0.00086
Cu2 -0.00006 -0.00029 -0.00074
Cu3 0.00008 0.00022 -0.00041
Cu4 -0.00886 0.00247 -0.00875
Li1 -0.00034 0.00018 -0.00072
Li2 0.00044 0.00035 -0.00109
Li3 0.00021 -0.00015 -0.00066
Li4 -0.00015 0.00028 -0.00061
Li5 -0.00052 0.00044 -0.00107
Li6 -0.00063 0.00004 -0.00097
Li7 -0.00005 -0.00021 -0.00143
Li8 0.00053 0.00007 -0.00036
Li9 -0.00087 0.00016 -0.00067
Li10 0.00055 -0.00030 -0.00083
Li11 0.00033 -0.00096 0.00007
Li12 0.00152 -0.00037 0.00009
Li13 -0.00025 0.00050 -0.00002
Li14 -0.00088 -0.00056 -0.00048
Li15 0.00010 0.00035 0.00012
Li16 0.00191 0.00009 0.00061
Li17 0.00024 -0.00085 0.00047
Li18 0.00234 0.00047 -0.00010
Li19 -0.00279 0.00002 0.00091
Ag1 0.00067 0.00010 0.00045
Ag2 0.00009 0.00011 0.00096
K1 0.00063 -0.00036 0.00045
K2 0.00049 0.00030 0.00028
Cl1 -0.00618 0.00169 -0.00143
Cl2 -0.00201 -0.00342 -0.00316
Cl3 0.05243 -0.00047 0.02539
Cl4 -0.00031 0.00004 0.00012
Cl5 -0.00929 0.00227 -0.00151
Cl6 -0.00094 0.00046 -0.00056
Cl7 -0.00510 -0.00451 0.00217
Cl8 -0.00114 0.00001 0.00039
Cl9 0.00088 0.00614 -0.00455
Cl10 -0.00057 0.00027 -0.00034
Cl11 -0.00137 -0.00039 -0.00006
Cl12 -0.00071 0.00337 0.00154
Cl13 0.00050 -0.00042 0.00065
Cl14 -0.00345 -0.00562 -0.00789
Cl15 0.00033 0.00023 0.00103
Cl16 0.00108 -0.00060 -0.00126
Cl17 0.00047 -0.00039 0.00153
Cl18 0.00020 0.00006 0.00053
Cl19 0.00008 -0.00021 0.00011
Cl20 -0.00030 0.00258 0.00094
Cl21 0.00027 -0.00020 0.00086
Cl22 -0.00043 0.00009 0.00072
Cl23 0.00043 0.00009 0.00138
Cl24 -0.00122 0.00004 0.00014
Cl25 0.00034 -0.00027 0.00076
Cl26 -0.00029 -0.00016 0.00129
Cl27 -0.00059 0.00018 0.00051
Cl28 0.00011 0.00011 -0.00017
Cl29 0.00066 0.00119 -0.00063
Cl30 0.00108 0.00016 0.00227
Cl31 -0.00399 -0.00287 0.00142
Cl32 0.00078 -0.00013 0.00035

Cl3 moved by 0.00396 0.01447 0.00000; energy -90911.053691
Na1 0.00076 -0.00040 -0.00062
Na2 0.00071 0.00200 0.00060
Na3 -0.00039 0.00039 0.00068
Na4 0.00425 0.01773 0.00149
Na5 -0.00046 0.00116 -0.00085
Cu1 -0.00037 -0.00006 -0.00092
Cu2 -0.00018 -0.00026 -0.00040
Cu3 0.00017 -0.00003 -0.00061
Cu4 -0.00155 -0.00316 0.00026
Li1 -0.00007 0.00009 -0.00086
Li2 0.00030 0.00025 -0.00110
Li3 0.00051 -0.00016 -0.00019
Li4 -0.00041 0.00025 -0.00058
Li5 -0.00019 -0.00003 0.00027
Li6 -0.00016 -0.00010 -0.00085
Li7 -0.00028 -0.00005 -0.00143
Li8 -0.00026 0.00042 -0.00173
Li9 0.00017 0.00004 -0.00210
Li10 0.00077 -0.00037 -0.00125
Li11 0.00080 -0.00066 -0.00010
Li12 -0.00025 0.00029 0.00019
Li13 -0.00066 -0.00162 -0.00006
Li14 0.00039 0.00298 0.00044
Li15 -0.00007 -0.00155 -0.00001
Li16 -0.00057 -0.00012 0.00068
Li17 0.00078 -0.00029 0.00069
Li18 -0.00085 0.00067 0.00024
Li19 0.00245 0.00758 0.00107
Ag1 -0.00033 0.00017 -0.00106
Ag2 -0.00048 -0.00210 0.00120
K1 -0.00061 0.00027 0.00046
K2 0.00028 -0.00098 0.00041
Cl1 -0.00040 -0.00077 -0.00026
Cl2 0.00375 0.00227 0.00407
Cl3 -0.01341 -0.05440 0.00096
Cl4 -0.00022 -0.00032 0.00058
Cl5 0.00076 -0.00140 -0.00076
Cl6 -0.00021 0.00078 -0.00041
Cl7 0.00451 0.00291 -0.00358
Cl8 -0.00006 -0.00060 0.00018
Cl9 -0.00228 0.00863 -0.00747
Cl10 -0.00007 0.00079 -0.00036
Cl11 -0.00093 -0.00005 -0.00047
Cl12 -0.00364 0.00496 0.00314
Cl13 0.00011 0.00032 0.00018
Cl14 0.00372 0.00384 0.00537
Cl15 0.00057 0.00069 0.00092
Cl16 0.00094 0.00222 -0.00118
Cl17 0.00059 -0.00044 0.00163
Cl18 -0.00013 -0.00032 0.00006
Cl19 -0.00067 -0.00012 0.00134
Cl20 -0.00165 0.00331 0.00166
Cl21 0.00034 -0.00027 0.00098
Cl22 -0.00025 0.00007 0.00054
Cl23 0.00091 0.00075 0.00178
Cl24 0.00000 -0.00025 -0.00034
Cl25 0.00007 0.00068 0.00084
Cl26 -0.00003 -0.00020 0.00085
Cl27 -0.00021 0.00062 0.00042
Cl28 0.00013 -0.00035 -0.00002
Cl29 -0.00097 0.00325 -0.00240
Cl30 0.00008 -0.00101 0.00024
Cl31 0.00388 0.00210 -0.00258
Cl32 0.00057 -0.00001 0.00011

Cl3 moved by -0.00396 -0.01447 0.00000; energy -90911.053690
Na1 0.00040 -0.00014 0.00069
Na2 -0.00021 -0.00188 0.00080
Na3 0.00005 0.00032 -0.00110
Na4 -0.00540 -0.01938 0.00012
Na5 0.00018 -0.00098 0.00059
Cu1 -0.00040 -0.00015 -0.00082
Cu2 -0.00042 -0.00009 -0.00116
Cu3 -0.00090 0.00067 0.00040
Cu4 0.00053 0.00337 0.00158
Li1 -0.00004 0.00018 -0.00082
Li2 0.00030 0.00046 -0.00123
Li3 -0.00034 -0.00001 -0.00155
Li4 -0.00029 0.00039 -0.00078
Li5 0.00017 0.00022 -0.00181
Li6 -0.00025 -0.00014 -0.00100
Li7 -0.00024 -0.00023 -0.00131
Li8 0.00051 -0.00004 -0.00016
Li9 -0.00012 0.00012 0.00030
Li10 -0.00070 0.00011 -0.00015
Li11 -0.00090 0.00052 -0.00010
Li12 0.00095 -0.00039 -0.00091
Li13 0.00019 0.00161 0.00016
Li14 -0.00049 -0.00303 0.00018
Li15 0.00054 0.00171 0.00005
Li16 0.00082 -0.00032 0.00141
Li17 -0.00110 0.00049 0.00032
Li18 0.00112 -0.00021 0.00043
Li19 -0.00222 -0.00646 0.00093
Ag1 0.00049 0.00012 0.00054
Ag2 0.00033 0.00105 0.00102
K1 0.00002 -0.00039 -0.00006
K2 0.00074 0.00114 0.00033
Cl1 0.00006 0.00091 -0.00029
Cl2 -0.00328 -0.00288 -0.00376
Cl3 0.01350 0.05474 -0.00172
Cl4 -0.00011 0.00023 0.00066
Cl5 0.00036 0.00094 -0.00096
Cl6 -0.00012 -0.00050 -0.00046
Cl7 -0.00485 -0.00288 0.00193
Cl8 -0.00037 0.00039 0.00003
Cl9 0.00200 -0.00819 0.00635
Cl10 -0.00005 -0.00085 -0.00041
Cl11 -0.00040 -0.00125 -0.00027
Cl12 0.00309 -0.00461 -0.00312
Cl13 -0.00005 -0.00056 0.00045
Cl14 -0.00348 -0.00367 -0.00647
Cl15 0.00048 0.00007 0.00110
Cl16 -0.00004 -0.00195 -0.00122
Cl17 0.00063 -0.00044 0.00133
Cl18 0.00004 0.00040 0.00008
Cl19 -0.00020 -0.00016 0.00019
Cl20 0.00127 -0.00239 -0.00203
Cl21 0.00044 -0.00027 0.00054
Cl22 -0.00026 0.00005 0.00084
Cl23 0.00054 -0.00039 0.00155
Cl24 -0.00045 0.00011 -0.00027
Cl25 -0.00025 -0.00073 0.00074
Cl26 -0.00015 -0.00017 0.00146
Cl27 0.00009 -0.00077 0.00054
Cl28 0.00024 0.00027 0.00020
Cl29 0.00131 -0.00312 0.00269
Cl30 0.00044 0.00126 0.00085
Cl31 -0.00430 -0.00211 0.00161
Cl32 0.00054 -0.00006 0.00091

Cl3 moved by 0.00303 0.00502 0.01381; energy -90911.053589
Na1 0.00121 -0.00068 -0.00101
Na2 -0.00278 0.00184 0.00472
Na3 0.00033 0.00041 -0.00082
Na4 0.00204 0.00870 0.00292
Na5 0.01081 -0.00373 0.01766
Cu1 -0.00028 -0.00005 -0.00155
Cu2 -0.00043 0.00005 -0.00151
Cu3 -0.00022 0.00017 -0.00065
Cu4 0.00853 -0.00291 0.01185
Li1 0.00004 0.00016 -0.00158
Li2 0.00025 0.00036 -0.00176
Li3 0.00001 0.00006 -0.00136
Li4 -0.00040 0.00029 -0.00135
Li5 0.00040 0.00091 -0.00118
Li6 -0.00065 0.00002 -0.00232
Li7 0.00062 -0.00031 -0.00250
Li8 -0.00025 0.00024 -0.00221
Li9 0.00005 -0.00098 -0.00233
Li10 0.00065 -0.00034 -0.00114
Li11 -0.00009 0.00010 0.00070
Li12 0.00016 0.00011 -0.00051
Li13 -0.00035 -0.00077 0.00038
Li14 0.00275 0.00034 0.00184
Li15 -0.00001 -0.00056 0.00044
Li16 -0.00064 -0.00035 0.00231
Li17 -0.00026 0.00040 0.00208
Li18 -0.00107 0.00031 0.00160
Li19 0.00071 0.00112 0.00388
Ag1 -0.00078 0.00012 -0.00212
Ag2 -0.00026 -0.00097 0.00156
K1 -0.00080 0.00021 -0.00011
K2 0.00033 -0.00026 0.00062
Cl1 0.00161 -0.00066 -0.00121
Cl2 0.00469 0.00393 0.00385
Cl3 -0.03384 -0.01116 -0.06369
Cl4 0.00024 -0.00026 0.00144
Cl5 0.00393 -0.00133 -0.00224
Cl6 -0.00012 0.00023 -0.00134
Cl7 -0.00048 -0.00064 -0.00183
Cl8 -0.00044 -0.00013 0.00023
Cl9 0.00082 -0.01017 0.00378
Cl10 0.00002 0.00003 -0.00123
Cl11 -0.00059 -0.00062 -0.00011
Cl12 -0.00318 0.00520 0.00145
Cl13 -0.00012 0.00013 0.00090
Cl14 0.00824 0.00979 0.01046
Cl15 0.00057 0.00052 0.00232
Cl16 0.00061 0.00091 -0.00227
Cl17 0.00061 -0.00034 0.00218
Cl18 -0.00044 -0.00008 0.00106
Cl19 -0.00074 0.00019 0.00237
Cl20 -0.00125 0.00296 0.00030
Cl21 0.00035 -0.00008 0.00145
Cl22 -0.00028 -0.00007 0.00118
Cl23 0.00114 0.00039 0.00257
Cl24 0.00051 -0.00007 -0.00056
Cl25 -0.00013 0.00031 0.00126
Cl26 -0.00018 -0.00043 0.00184
Cl27 -0.00012 0.00013 0.00065
Cl28 0.00022 -0.00028 0.00083
Cl29 0.00034 -0.00160 0.00020
Cl30 -0.00160 0.00021 0.00772
Cl31 -0.00058 -0.00064 -0.00140
Cl32 0.00053 -0.00033 0.00128

Cl3 moved by -0.00303 -0.00502 -0.01381; energy -90911.053602
Na1 -0.00006 0.00015 0.00108
Na2 0.00348 -0.00177 -0.00343
Na3 -0.00067 0.00030 0.00040
Na4 -0.00280 -0.00899 -0.00112
Na5 -0.01032 0.00352 -0.01686
Cu1 -0.00049 -0.00016 -0.00019
Cu2 -0.00017 -0.00041 -0.00005
Cu3 -0.00051 0.00047 0.00044
Cu4 -0.01061 0.00363 -0.01116
Li1 -0.00015 0.00010 -0.00010
Li2 0.00034 0.00035 -0.00057
Li3 0.00017 -0.00022 -0.00037
Li4 -0.00029 0.00035 0.00000
Li5 -0.00042 -0.00071 -0.00035
Li6 0.00022 -0.00025 0.00046
Li7 -0.00113 0.00003 -0.00024
Li8 0.00049 0.00014 0.00032
Li9 0.00001 0.00113 0.00053
Li10 -0.00059 0.00008 -0.00026
Li11 -0.00001 -0.00024 -0.00090
Li12 0.00054 -0.00020 -0.00020
Li13 -0.00012 0.00074 -0.00027
Li14 -0.00291 -0.00039 -0.00115
Li15 0.00047 0.00071 -0.00040
Li16 0.00089 -0.00009 -0.00022
Li17 -0.00007 -0.00020 -0.00106
Li18 0.00134 0.00015 -0.00092
Li19 -0.00074 -0.00095 -0.00186
Ag1 0.00094 0.00015 0.00162
Ag2 0.00012 -0.00007 0.00067
K1 0.00020 -0.00033 0.00051
K2 0.00069 0.00043 0.00012
Cl1 -0.00193 0.00079 0.00066
Cl2 -0.00416 -0.00446 -0.00351
Cl3 0.03415 0.01118 0.06280
Cl4 -0.00057 0.00017 -0.00021
Cl5 -0.00285 0.00089 0.00051
Cl6 -0.00020 0.00005 0.00048
Cl7 0.00002 0.00060 0.00025
Cl8 0.00001 -0.00008 -0.00002
Cl9 -0.00104 0.01065 -0.00479
Cl10 -0.00014 -0.00010 0.00047
Cl11 -0.00075 -0.00068 -0.00063
Cl12 0.00264 -0.00486 -0.00149
Cl13 0.00019 -0.00038 -0.00027
Cl14 -0.00819 -0.00988 -0.01177
Cl15 0.00048 0.00023 -0.00029
Cl16 0.00028 -0.00065 -0.00014
Cl17 0.00060 -0.00053 0.00078
Cl18 0.00034 0.00016 -0.00094
Cl19 -0.00013 -0.00047 -0.00084
Cl20 0.00087 -0.00206 -0.00066
Cl21 0.00043 -0.00046 0.00007
Cl22 -0.00024 0.00018 0.00020
Cl23 0.00031 -0.00003 0.00076
Cl24 -0.00097 -0.00007 -0.00005
Cl25 -0.00005 -0.00035 0.00031
Cl26 0.00000 0.00005 0.00047
Cl27 0.00000 -0.00028 0.00030
Cl28 0.00015 0.00019 -0.00064
Cl29 -0.00003 0.00178 0.00004
Cl30 0.00205 0.00003 -0.00642
Cl31 0.00025 0.00067 0.00038
Cl32 0.00058 0.00025 -0.00026

Cl4 moved by 0.01500 -0.00001 0.00000; energy -90911.053734
Na1 0.00133 -0.00026 0.00012
Na2 0.00053 -0.00006 0.00071
Na3 0.00020 0.00000 0.00038
Na4 -0.00067 0.00004 0.00055
Na5 0.00849 -0.00166 0.01082
Cu1 -0.00020 -0.00018 -0.00080
Cu2 -0.00137 0.00010 -0.00167
Cu3 -0.00072 0.00053 -0.00109
Cu4 -0.00081 0.00019 0.00084
Li1 -0.00012 -0.00043 -0.00095
Li2 -0.00003 0.00131 -0.00143
Li3 0.00290 -0.00127 -0.00087
Li4 0.00501 -0.00043 0.00404
Li5 -0.00219 -0.00015 -0.00066
Li6 0.00226 0.00007 -0.00036
Li7 -0.00230 -0.00049 -0.00123
Li8 0.00321 0.00066 -0.00108
Li9 -0.00035 0.00107 -0.00128
Li10 0.00009 -0.00064 -0.00075
Li11 0.00074 -0.00010 -0.00012
Li12 0.00235 0.00013 -0.00004
Li13 -0.00019 -0.00039 0.00010
Li14 -0.00141 0.00034 -0.00004
Li15 -0.00023 0.00028 0.00016
Li16 -0.00007 -0.00014 0.00117
Li17 -0.00026 0.00012 0.00049
Li18 0.00077 -0.00018 0.00086
Li19 -0.00017 0.00012 0.00090
Ag1 -0.00061 0.00032 0.00009
Ag2 0.00033 -0.00059 0.00134
K1 -0.00036 -0.00002 0.00013
K2 0.00023 0.00017 0.00056
Cl1 -0.00087 0.00004 -0.00188
Cl2 -0.00043 -0.00149 0.00103
Cl3 0.00010 -0.00010 -0.00002
Cl4 -0.05016 0.00090 -0.01428
Cl5 0.00077 -0.00021 -0.00117
Cl6 -0.00059 0.00045 -0.00056
Cl7 -0.00036 0.00021 -0.00080
Cl8 0.00535 0.00428 -0.00287
Cl9 0.00007 0.00017 -0.00057
Cl10 0.00006 -0.00015 -0.00051
Cl11 -0.00055 -0.00079 -0.00005
Cl12 0.00043 -0.00007 -0.00007
Cl13 -0.00078 -0.00005 -0.00223
Cl14 0.00023 0.00001 -0.00068
Cl15 0.00189 0.00043 0.00060
Cl16 0.00069 0.00015 -0.00105
Cl17 0.00380 0.00282 0.00636
Cl18 -0.00061 0.00033 0.00013
Cl19 0.00028 -0.00395 -0.00089
Cl20 -0.00052 0.00034 0.00007
Cl21 0.00105 -0.00043 0.00083
Cl22 -0.00099 -0.00193 0.00193
Cl23 0.00013 0.00088 0.00176
Cl24 0.00006 0.00005 -0.00017
Cl25 0.00057 -0.00029 0.00092
Cl26 0.00879 -0.00298 0.00288
Cl27 0.00001 -0.00278 -0.00048
Cl28 0.00100 -0.00050 0.00001
Cl29 0.00120 0.00221 0.00209
Cl30 0.00599 -0.00142 0.00193
Cl31 0.00076 -0.00013 -0.00087
Cl32 0.00619 0.00561 -0.00231

Cl4 moved by -0.01500 0.00001 0.00000; energy -90911.053739
Na1 -0.00017 -0.00027 -0.00005
Na2 0.00000 0.00016 0.00066
Na3 -0.00055 0.00071 -0.00080
Na4 -0.00005 -0.00012 0.00117
Na5 -0.00887 0.00187 -0.01144
Cu1 -0.00057 -0.00004 -0.00094
Cu2 0.00078 -0.00046 0.00010
Cu3 0.00000 0.00011 0.00088
Cu4 -0.00032 0.00006 0.00088
Li1 0.00001 0.00070 -0.00073
Li2 0.00063 -0.00060 -0.00090
Li3 -0.00274 0.00108 -0.00086
Li4 -0.00559 0.00101 -0.00508
Li5 0.00216 0.00035 -0.00086
Li6 -0.00316 -0.00022 -0.00119
Li7 0.00179 0.00020 -0.00152
Li8 -0.00297 -0.00023 -0.00081
Li9 0.00039 -0.00092 -0.00052
Li10 -0.00002 0.00037 -0.00065
Li11 -0.00084 -0.00004 -0.00008
Li12 -0.00130 -0.00034 -0.00095
Li13 -0.00028 0.00039 0.00000
Li14 0.00131 -0.00040 0.00068
Li15 0.00071 -0.00012 -0.00012
Li16 0.00033 -0.00029 0.00092
Li17 -0.00006 0.00007 0.00052
Li18 -0.00049 0.00064 -0.00019
Li19 0.00012 -0.00002 0.00115
Ag1 0.00076 -0.00003 -0.00061
Ag2 -0.00047 -0.00046 0.00089
K1 -0.00023 -0.00010 0.00027
K2 0.00079 0.00000 0.00018
Cl1 0.00054 0.00009 0.00138
Cl2 0.00085 0.00083 -0.00077
Cl3 -0.00017 0.00009 -0.00092
Cl4 0.04991 -0.00099 0.01557
Cl5 0.00030 -0.00023 -0.00056
Cl6 0.00025 -0.00017 -0.00030
Cl7 -0.00007 -0.00022 -0.00079
Cl8 -0.00570 -0.00440 0.00301
Cl9 -0.00029 0.00022 -0.00044
Cl10 -0.00017 0.00008 -0.00026
Cl11 -0.00079 -0.00051 -0.00068
Cl12 -0.00092 0.00035 0.00003
Cl13 0.00086 -0.00019 0.00282
Cl14 0.00003 0.00014 -0.00037
Cl15 -0.00084 0.00034 0.00143
Cl16 0.00020 0.00011 -0.00136
Cl17 -0.00256 -0.00365 -0.00333
Cl18 0.00051 -0.00025 0.00000
Cl19 -0.00112 0.00368 0.00241
Cl20 0.00012 0.00061 -0.00042
Cl21 -0.00028 -0.00010 0.00069
Cl22 0.00045 0.00208 -0.00058
Cl23 0.00131 -0.00053 0.00158
Cl24 -0.00052 -0.00019 -0.00044
Cl25 -0.00075 0.00024 0.00065
Cl26 -0.00873 0.00251 -0.00052
Cl27 -0.00015 0.00263 0.00144
Cl28 -0.00064 0.00040 0.00017
Cl29 -0.00088 -0.00207 -0.00186
Cl30 -0.00561 0.00171 -0.00084
Cl31 -0.00112 0.00015 -0.00015
Cl32 -0.00517 -0.00581 0.00339

Cl4 moved by 0.00396 0.01447 0.00000; energy -90911.053803
Na1 0.00069 -0.00041 -0.00089
Na2 0.00029 0.00002 0.00067
Na3 -0.00031 0.00033 0.00081
Na4 -0.00066 0.00013 0.00027
Na5 0.00045 0.00123 0.00043
Cu1 -0.00085 -0.00174 -0.00103
Cu2 -0.00056 0.00009 -0.00043
Cu3 -0.00081 0.00067 -0.00148
Cu4 -0.00065 0.00007 0.00091
Li1 -0.00052 -0.00180 -0.00081
Li2 0.00130 -0.00007 -0.00099
Li3 -0.00003 -0.00162 -0.00071
Li4 0.00020 0.00316 -0.00087
Li5 -0.00105 0.00047 -0.00119
Li6 0.00060 0.00278 -0.00095
Li7 -0.00127 0.00024 -0.00161
Li8 0.00116 0.00449 -0.00141
Li9 0.00103 -0.00043 -0.00067
Li10 -0.00039 -0.00196 -0.00074
Li11 0.00011 -0.00027 -0.00127
Li12 0.00121 0.00284 -0.00045
Li13 -0.00062 -0.00168 -0.00002
Li14 -0.00079 0.00039 0.00084
Li15 0.00094 -0.00018 -0.00055
Li16 0.00014 -0.00009 0.00084
Li17 -0.00021 -0.00005 0.00054
Li18 -0.00005 0.00023 0.00147
Li19 0.00042 -0.00001 0.00174
Ag1 0.00083 -0.00015 -0.00073
Ag2 -0.00002 -0.00054 0.00115
K1 -0.00006 -0.00023 0.00073
K2 0.00049 0.00021 0.00031
Cl1 -0.00042 -0.00089 -0.00006
Cl2 -0.00110 0.00316 -0.00315
Cl3 -0.00008 -0.00029 -0.00047
Cl4 -0.01257 -0.03918 0.00238
Cl5 0.00056 -0.00026 -0.00122
Cl6 -0.00001 0.00089 -0.00042
Cl7 -0.00015 -0.00002 -0.00119
Cl8 0.00542 0.00279 -0.00287
Cl9 -0.00005 0.00020 -0.00064
Cl10 -0.00013 0.00000 0.00003
Cl11 -0.00073 -0.00103 -0.00019
Cl12 -0.00025 0.00084 -0.00006
Cl13 -0.00020 -0.00120 0.00000
Cl14 0.00022 0.00010 -0.00023
Cl15 0.00070 -0.00043 0.00093
Cl16 0.00054 0.00076 -0.00123
Cl17 0.00549 0.00224 0.00735
Cl18 0.00025 0.00081 -0.00010
Cl19 -0.00404 0.00511 0.00376
Cl20 -0.00031 0.00043 0.00026
Cl21 0.00018 0.00067 0.00073
Cl22 -0.00244 0.00640 -0.00440
Cl23 0.00122 0.00227 0.00172
Cl24 0.00011 0.00024 -0.00002
Cl25 -0.00016 0.00083 0.00079
Cl26 -0.00045 -0.00118 0.00106
Cl27 -0.00271 0.00468 0.00275
Cl28 0.00044 0.00089 -0.00013
Cl29 0.00248 0.00220 0.00284
Cl30 0.00039 -0.00091 0.00064
Cl31 -0.00009 -0.00044 -0.00039
Cl32 0.00682 0.00423 -0.00241

Cl4 moved by -0.00396 -0.01447 0.00000; energy -90911.053808
Na1 0.00046 -0.00011 0.00096
Na2 0.00024 0.00008 0.00070
Na3 -0.00003 0.00037 -0.00123
Na4 -0.00006 -0.00022 0.00145
Na5 -0.00058 -0.00111 -0.00044
Cu1 0.00008 0.00153 -0.00071
Cu2 -0.00003 -0.00045 -0.00112
Cu3 0.00008 -0.00002 0.00126
Cu4 -0.00049 0.00018 0.00081
Li1 0.00041 0.00207 -0.00087
Li2 -0.00071 0.00077 -0.00134
Li3 0.00005 0.00090 -0.00104
Li4 -0.00092 -0.00251 -0.00054
Li5 0.00103 -0.00029 -0.00035
Li6 -0.00101 -0.00301 -0.00091
Li7 0.00075 -0.00051 -0.00113
Li8 -0.00067 -0.00321 -0.00051
Li9 -0.00098 0.00059 -0.00112
Li10 0.00045 0.00170 -0.00066
Li11 -0.00021 0.00013 0.00108
Li12 -0.00052 -0.00293 -0.00026
Li13 0.00016 0.00167 0.00012
Li14 0.00069 -0.00045 -0.00022
Li15 -0.00048 0.00033 0.00059
Li16 0.00011 -0.00034 0.00125
Li17 -0.00012 0.00024 0.00047
Li18 0.00032 0.00023 -0.00080
Li19 -0.00047 0.00011 0.00031
Ag1 -0.00066 0.00044 0.00021
Ag2 -0.00012 -0.00051 0.00108
K1 -0.00053 0.00011 -0.00032
K2 0.00053 -0.00004 0.00044
Cl1 0.00010 0.00102 -0.00045
Cl2 0.00149 -0.00376 0.00334
Cl3 0.00000 0.00027 -0.00046
Cl4 0.01207 0.03878 -0.00129
Cl5 0.00051 -0.00019 -0.00051
Cl6 -0.00032 -0.00062 -0.00044
Cl7 -0.00028 0.00001 -0.00041
Cl8 -0.00576 -0.00296 0.00303
Cl9 -0.00017 0.00020 -0.00038
Cl10 0.00001 -0.00006 -0.00080
Cl11 -0.00060 -0.00027 -0.00055
Cl12 -0.00023 -0.00057 0.00001
Cl13 0.00027 0.00096 0.00058
Cl14 0.00005 0.00006 -0.00082
Cl15 0.00035 0.00118 0.00109
Cl16 0.00035 -0.00050 -0.00118
Cl17 -0.00420 -0.00309 -0.00429
Cl18 -0.00035 -0.00073 0.00023
Cl19 0.00310 -0.00532 -0.00218
Cl20 -0.00009 0.00051 -0.00061
Cl21 0.00060 -0.00121 0.00079
Cl22 0.00198 -0.00638 0.00588
Cl23 0.00022 -0.00191 0.00162
Cl24 -0.00056 -0.00038 -0.00059
Cl25 -0.00002 -0.00087 0.00078
Cl26 0.00023 0.00082 0.00124
Cl27 0.00264 -0.00491 -0.00184
Cl28 -0.00008 -0.00097 0.00031
Cl29 -0.00220 -0.00206 -0.00263
Cl30 0.00014 0.00115 0.00049
Cl31 -0.00026 0.00046 -0.00062
Cl32 -0.00583 -0.00436 0.00348

Cl4 moved by 0.00303 0.00502 0.01381; energy -90911.053657
Na1 0.00075 -0.00119 -0.00099
Na2 -0.00007 0.00006 -0.00049
Na3 0.00027 0.00099 -0.00039
Na4 -0.00062 -0.00007 -0.00015
Na5 0.01089 -0.00193 0.01750
Cu1 -0.00028 -0.00022 -0.00043
Cu2 -0.00037 0.00000 -0.00065
Cu3 -0.00081 0.00040 -0.00178
Cu4 -0.00064 0.00013 0.00022
Li1 -0.00027 -0.00055 -0.00036
Li2 0.00042 0.00043 -0.00005
Li3 0.00016 -0.00117 0.00229
Li4 0.00461 0.00001 0.00965
Li5 -0.00090 0.00006 0.00025
Li6 0.00008 0.00087 0.00221
Li7 -0.00118 -0.00006 -0.00002
Li8 0.00075 0.00186 0.00201
Li9 0.00008 0.00030 0.00023
Li10 -0.00024 -0.00069 -0.00026
Li11 0.00004 -0.00109 -0.00131
Li12 0.00191 0.00067 0.00218
Li13 -0.00035 -0.00059 0.00028
Li14 -0.00020 0.00011 0.00018
Li15 0.00078 -0.00012 -0.00031
Li16 0.00104 -0.00052 0.00000
Li17 -0.00019 0.00007 -0.00006
Li18 0.00057 0.00107 -0.00009
Li19 -0.00008 0.00018 0.00046
Ag1 0.00054 -0.00008 -0.00068
Ag2 -0.00045 -0.00027 -0.00046
K1 -0.00039 0.00013 -0.00031
K2 0.00093 0.00000 -0.00042
Cl1 -0.00177 0.00016 0.00606
Cl2 0.00051 -0.00262 0.00064
Cl3 0.00042 -0.00027 0.00037
Cl4 -0.02363 -0.00802 -0.05831
Cl5 0.00021 -0.00043 -0.00037
Cl6 -0.00019 0.00040 0.00006
Cl7 -0.00022 -0.00066 0.00004
Cl8 -0.00077 -0.00104 -0.00095
Cl9 -0.00021 -0.00007 0.00002
Cl10 -0.00024 0.00033 0.00035
Cl11 -0.00041 -0.00087 0.00032
Cl12 -0.00032 0.00028 0.00011
Cl13 -0.00150 -0.00061 0.00823
Cl14 0.00017 0.00036 0.00015
Cl15 0.00032 0.00017 0.00086
Cl16 0.00054 0.00026 -0.00036
Cl17 0.00689 0.00405 0.00735
Cl18 -0.00030 0.00035 0.00044
Cl19 -0.00301 0.00434 0.00166
Cl20 -0.00001 0.00101 0.00102
Cl21 0.00058 -0.00015 -0.00018
Cl22 0.00015 -0.00320 0.00111
Cl23 0.00082 0.00090 0.00076
Cl24 0.00004 0.00037 0.00072
Cl25 -0.00009 0.00021 0.00005
Cl26 0.00174 -0.00110 -0.00014
Cl27 -0.00214 0.00426 0.00119
Cl28 0.00027 0.00029 0.00006
Cl29 0.00297 0.00325 0.00240
Cl30 0.00194 -0.00067 -0.00023
Cl31 -0.00050 0.00004 -0.00041
Cl32 0.00090 -0.00013 -0.00128

Cl4 moved by -0.00303 -0.00502 -0.01381; energy -90911.053640
Na1 0.00041 0.00065 0.00106
Na2 0.00061 0.00004 0.00186
Na3 -0.00061 -0.00028 -0.00002
Na4 -0.00010 -0.00003 0.00187
Na5 -0.01189 0.00232 -0.01868
Cu1 -0.00050 0.00000 -0.00130
Cu2 -0.00023 -0.00036 -0.00089
Cu3 0.00008 0.00024 0.00156
Cu4 -0.00050 0.00012 0.00150
Li1 0.00016 0.00081 -0.00132
Li2 0.00017 0.00027 -0.00228
Li3 0.00000 0.00093 -0.00403
Li4 -0.00478 0.00041 -0.01024
Li5 0.00088 0.00013 -0.00179
Li6 -0.00059 -0.00110 -0.00401
Li7 0.00066 -0.00021 -0.00271
Li8 -0.00047 -0.00138 -0.00392
Li9 -0.00004 -0.00014 -0.00202
Li10 0.00031 0.00044 -0.00114
Li11 -0.00015 0.00096 0.00112
Li12 -0.00110 -0.00080 -0.00297
Li13 -0.00011 0.00059 -0.00019
Li14 0.00010 -0.00018 0.00043
Li15 -0.00032 0.00028 0.00035
Li16 -0.00079 0.00009 0.00209
Li17 -0.00014 0.00012 0.00107
Li18 -0.00029 -0.00062 0.00074
Li19 0.00003 -0.00009 0.00158
Ag1 -0.00039 0.00036 0.00017
Ag2 0.00029 -0.00077 0.00267
K1 -0.00020 -0.00025 0.00072
K2 0.00010 0.00016 0.00117
Cl1 0.00149 -0.00002 -0.00675
Cl2 -0.00009 0.00196 -0.00037
Cl3 -0.00050 0.00027 -0.00130
Cl4 0.02346 0.00781 0.05974
Cl5 0.00086 -0.00001 -0.00136
Cl6 -0.00014 -0.00013 -0.00092
Cl7 -0.00021 0.00065 -0.00163
Cl8 0.00029 0.00080 0.00119
Cl9 -0.00001 0.00046 -0.00103
Cl10 0.00013 -0.00040 -0.00112
Cl11 -0.00092 -0.00043 -0.00106
Cl12 -0.00016 -0.00002 -0.00014
Cl13 0.00152 0.00035 -0.00740
Cl14 0.00010 -0.00020 -0.00120
Cl15 0.00073 0.00058 0.00115
Cl16 0.00035 0.00000 -0.00204
Cl17 -0.00551 -0.00480 -0.00425
Cl18 0.00021 -0.00027 -0.00031
Cl19 0.00210 -0.00457 -0.00013
Cl20 -0.00039 -0.00006 -0.00137
Cl21 0.00021 -0.00039 0.00170
Cl22 -0.00068 0.00334 0.00023
Cl23 0.00062 -0.00056 0.00257
Cl24 -0.00048 -0.00051 -0.00134
Cl25 -0.00009 -0.00025 0.00152
Cl26 -0.00195 0.00073 0.00243
Cl27 0.00205 -0.00446 -0.00024
Cl28 0.00010 -0.00037 0.00011
Cl29 -0.00271 -0.00315 -0.00220
Cl30 -0.00140 0.00092 0.00137
Cl31 0.00015 -0.00003 -0.00059
Cl32 0.00025 0.00009 0.00228

Cl5 moved by 0.01500 -0.00001 0.00000; energy -90911.053698
Na1 -0.00025 0.00001 0.00049
Na2 -0.00187 -0.00025 0.00049
Na3 -0.00145 0.00064 0.00013
Na4 -0.00069 0.00100 0.00033
Na5 -0.00143 0.00049 -0.00041
Cu1 -0.00041 -0.00023 -0.00069
Cu2 0.00009 -0.00036 -0.00056
Cu3 -0.00073 0.00011 -0.00018
Cu4 0.00701 -0.00247 -0.00387
Li1 -0.00025 0.00015 -0.00069
Li2 0.00060 0.00026 -0.00111
Li3 -0.00008 -0.00009 -0.00078
Li4 -0.00038 0.00037 -0.00056
Li5 -0.00011 0.00018 -0.00077
Li6 -0.00044 -0.00002 -0.00086
Li7 0.00029 -0.00030 -0.00105
Li8 -0.00028 0.00034 -0.00062
Li9 -0.00051 0.00020 -0.00124
Li10 0.00100 -0.00009 -0.00053
Li11 0.00002 -0.00050 -0.00024
Li12 0.00104 -0.00057 0.00040
Li13 -0.00090 0.00018 0.00029
Li14 0.00485 -0.00043 0.00369
Li15 0.00034 -0.00046 0.00011
Li16 0.00231 -0.00285 0.00105
Li17 0.00284 0.00025 0.00052
Li18 0.00367 -0.00027 -0.00051
Li19 -0.00207 -0.00049 0.00079
Ag1 0.00102 0.00013 0.00020
Ag2 -0.00048 0.00060 0.00050
K1 0.00353 -0.00079 0.00699
K2 0.00086 -0.00029 0.00034
Cl1 0.00636 0.00570 -0.00385
Cl2 0.00149 -0.00052 -0.00030
Cl3 0.00979 -0.00249 0.00202
Cl4 0.00007 -0.00008 0.00023
Cl5 -0.05583 0.00516 0.00347
Cl6 0.00038 -0.00428 -0.00215
Cl7 0.00535 -0.00200 0.00094
Cl8 -0.00112 -0.00023 -0.00293
Cl9 0.00958 0.00894 -0.00634
Cl10 -0.00065 0.00082 -0.00019
Cl11 -0.00115 -0.00093 -0.00010
Cl12 0.00196 0.00346 0.00341
Cl13 0.00059 -0.00042 0.00025
Cl14 0.00225 -0.00764 -0.00601
Cl15 0.00018 0.00047 0.00096
Cl16 0.00118 0.00001 -0.00111
Cl17 0.00078 -0.00046 0.00141
Cl18 0.00063 0.00005 -0.00022
Cl19 -0.00013 -0.00022 0.00031
Cl20 0.00044 0.00023 0.00003
Cl21 0.00013 -0.00026 0.00087
Cl22 0.00003 0.00003 0.00110
Cl23 0.00085 0.00009 0.00133
Cl24 -0.00014 0.00155 0.00121
Cl25 0.00020 0.00013 0.00092
Cl26 -0.00033 -0.00004 0.00104
Cl27 -0.00053 0.00026 0.00028
Cl28 -0.00034 0.00007 -0.00009
Cl29 0.00092 -0.00019 -0.00007
Cl30 0.00035 -0.00003 0.00110
Cl31 -0.00120 -0.00155 0.00051
Cl32 0.00071 -0.00007 0.00032

Cl5 moved by -0.01500 0.00001 0.00000; energy -90911.053686
Na1 0.00141 -0.00054 -0.00043
Na2 0.00242 0.00036 0.00089
Na3 0.00111 0.00008 -0.00054
Na4 -0.00002 -0.00109 0.00140
Na5 0.00123 -0.00036 0.00026
Cu1 -0.00036 0.00002 -0.00106
Cu2 -0.00068 0.00000 -0.00100
Cu3 0.00001 0.00054 -0.00003
Cu4 -0.00713 0.00243 0.00477
Li1 0.00014 0.00012 -0.00099
Li2 -0.00001 0.00044 -0.00123
Li3 0.00026 -0.00007 -0.00096
Li4 -0.00032 0.00027 -0.00079
Li5 0.00009 0.00001 -0.00076
Li6 0.00002 -0.00022 -0.00100
Li7 -0.00080 0.00002 -0.00169
Li8 0.00052 0.00004 -0.00127
Li9 0.00057 -0.00004 -0.00056
Li10 -0.00093 -0.00017 -0.00087
Li11 -0.00012 0.00038 0.00004
Li12 -0.00035 0.00047 -0.00113
Li13 0.00043 -0.00020 -0.00019
Li14 -0.00483 0.00032 -0.00277
Li15 0.00013 0.00061 -0.00007
Li16 -0.00209 0.00239 0.00105
Li17 -0.00316 -0.00001 0.00050
Li18 -0.00389 0.00088 0.00154
Li19 0.00203 0.00058 0.00125
Ag1 -0.00086 0.00015 -0.00072
Ag2 0.00033 -0.00166 0.00172
K1 -0.00411 0.00069 -0.00672
K2 0.00016 0.00045 0.00040
Cl1 -0.00680 -0.00571 0.00340
Cl2 -0.00109 -0.00012 0.00056
Cl3 -0.00959 0.00240 -0.00289
Cl4 -0.00040 0.00000 0.00101
Cl5 0.05603 -0.00548 -0.00486
Cl6 -0.00068 0.00456 0.00129
Cl7 -0.00593 0.00205 -0.00259
Cl8 0.00071 0.00002 0.00311
Cl9 -0.00965 -0.00838 0.00520
Cl10 0.00054 -0.00089 -0.00058
Cl11 -0.00018 -0.00037 -0.00064
Cl12 -0.00242 -0.00314 -0.00340
Cl13 -0.00053 0.00018 0.00038
Cl14 -0.00198 0.00773 0.00491
Cl15 0.00087 0.00029 0.00106
Cl16 -0.00029 0.00025 -0.00129
Cl17 0.00043 -0.00042 0.00155
Cl18 -0.00073 0.00003 0.00035
Cl19 -0.00074 -0.00006 0.00122
Cl20 -0.00084 0.00071 -0.00039
Cl21 0.00066 -0.00028 0.00064
Cl22 -0.00055 0.00008 0.00028
Cl23 0.00059 0.00026 0.00200
Cl24 -0.00031 -0.00170 -0.00183
Cl25 -0.00038 -0.00018 0.00065
Cl26 0.00015 -0.00034 0.00127
Cl27 0.00042 -0.00042 0.00068
Cl28 0.00071 -0.00016 0.00027
Cl29 -0.00061 0.00035 0.00032
Cl30 0.00015 0.00028 0.00003
Cl31 0.00083 0.00159 -0.00154
Cl32 0.00039 0.00000 0.00070

Cl5 moved by 0.00396 0.01447 0.00000; energy -90911.053891
Na1 0.00094 -0.00046 -0.00024
Na2 -0.00067 0.00037 0.00019
Na3 -0.00065 0.00056 0.00037
Na4 0.00050 -0.00055 0.00077
Na5 -0.00074 0.00047 0.00036
Cu1 -0.00043 -0.00007 -0.00101
Cu2 -0.00045 -0.00021 -0.00014
Cu3 -0.00083 -0.00069 -0.00016
Cu4 -0.00030 -0.00240 -0.00005
Li1 -0.00002 0.00021 -0.00088
Li2 0.00031 0.00026 -0.00112
Li3 0.00004 -0.00023 -0.00079
Li4 -0.00025 0.00026 -0.00033
Li5 0.00062 -0.00001 0.00017
Li6 -0.00027 -0.00019 -0.00083
Li7 -0.00022 -0.00009 -0.00137
Li8 0.00013 0.00034 -0.00106
Li9 -0.00055 0.00035 -0.00181
Li10 0.00023 -0.00025 -0.00198
Li11 -0.00052 -0.00208 -0.00011
Li12 0.00012 -0.00004 0.00096
Li13 0.00062 -0.00031 -0.00056
Li14 0.00080 0.00301 0.00038
Li15 -0.00019 -0.00185 -0.00005
Li16 -0.00030 -0.00316 0.00088
Li17 -0.00076 -0.00042 0.00073
Li18 0.00043 0.00291 0.00047
Li19 -0.00098 0.00040 0.00081
Ag1 0.00013 0.00013 -0.00115
Ag2 0.00066 -0.00103 0.00171
K1 -0.00017 0.00047 0.00027
K2 0.00043 -0.00113 0.00043
Cl1 0.00634 0.00391 -0.00378
Cl2 0.00036 -0.00082 0.00026
Cl3 0.00013 -0.00117 -0.00028
Cl4 -0.00009 -0.00009 0.00030
Cl5 -0.00912 -0.02797 -0.00011
Cl6 -0.00432 0.00692 0.00319
Cl7 -0.00012 -0.00103 -0.00069
Cl8 -0.00053 -0.00139 0.00005
Cl9 0.00661 0.00440 -0.00453
Cl10 0.00049 0.00238 -0.00034
Cl11 -0.00086 0.00045 -0.00166
Cl12 0.00403 0.00344 0.00472
Cl13 0.00007 0.00021 0.00016
Cl14 -0.00237 0.00416 0.00313
Cl15 0.00058 0.00083 0.00097
Cl16 0.00042 0.00086 -0.00116
Cl17 0.00069 -0.00024 0.00150
Cl18 0.00003 -0.00021 0.00014
Cl19 -0.00047 -0.00016 0.00099
Cl20 -0.00010 0.00125 -0.00028
Cl21 0.00035 -0.00029 0.00112
Cl22 -0.00024 0.00004 0.00065
Cl23 0.00069 0.00017 0.00202
Cl24 0.00105 0.00192 0.00176
Cl25 0.00010 0.00079 0.00081
Cl26 -0.00001 -0.00020 0.00066
Cl27 0.00013 0.00075 0.00046
Cl28 0.00009 -0.00042 -0.00004
Cl29 0.00005 0.00102 0.00016
Cl30 0.00015 -0.00037 0.00056
Cl31 -0.00236 0.00626 -0.00599
Cl32 0.00054 0.00003 0.00038

Cl5 moved by -0.00396 -0.01447 0.00000; energy -90911.053893
Na1 0.00022 -0.00007 0.00031
Na2 0.00122 -0.00027 0.00117
Na3 0.00031 0.00015 -0.00079
Na4 -0.00123 0.00046 0.00095
Na5 0.00054 -0.00034 -0.00048
Cu1 -0.00034 -0.00014 -0.00073
Cu2 -0.00015 -0.00015 -0.00141
Cu3 0.00011 0.00133 -0.00005
Cu4 -0.00095 0.00265 0.00183
Li1 -0.00009 0.00005 -0.00079
Li2 0.00029 0.00045 -0.00121
Li3 0.00013 0.00007 -0.00095
Li4 -0.00044 0.00038 -0.00102
Li5 -0.00065 0.00020 -0.00172
Li6 -0.00015 -0.00005 -0.00102
Li7 -0.00029 -0.00019 -0.00136
Li8 0.00011 0.00004 -0.00083
Li9 0.00060 -0.00019 0.00002
Li10 -0.00016 -0.00001 0.00058
Li11 0.00043 0.00194 -0.00009
Li12 0.00058 -0.00007 -0.00168
Li13 -0.00108 0.00030 0.00066
Li14 -0.00090 -0.00308 0.00023
Li15 0.00066 0.00201 0.00009
Li16 0.00042 0.00230 0.00122
Li17 0.00061 0.00116 0.00028
Li18 -0.00013 -0.00248 0.00017
Li19 0.00093 -0.00030 0.00124
Ag1 0.00003 0.00015 0.00063
Ag2 -0.00080 -0.00001 0.00051
K1 -0.00038 -0.00060 0.00022
K2 0.00059 0.00129 0.00032
Cl1 -0.00678 -0.00383 0.00331
Cl2 0.00005 0.00018 -0.00002
Cl3 -0.00025 0.00117 -0.00066
Cl4 -0.00024 0.00000 0.00093
Cl5 0.01019 0.02746 -0.00191
Cl6 0.00390 -0.00654 -0.00398
Cl7 -0.00029 0.00101 -0.00089
Cl8 0.00011 0.00118 0.00010
Cl9 -0.00674 -0.00401 0.00346
Cl10 -0.00061 -0.00244 -0.00042
Cl11 -0.00047 -0.00173 0.00090
Cl12 -0.00444 -0.00312 -0.00467
Cl13 -0.00001 -0.00045 0.00047
Cl14 0.00268 -0.00400 -0.00421
Cl15 0.00047 -0.00008 0.00105
Cl16 0.00047 -0.00061 -0.00125
Cl17 0.00052 -0.00064 0.00144
Cl18 -0.00013 0.00029 0.00000
Cl19 -0.00040 -0.00012 0.00054
Cl20 -0.00031 -0.00030 -0.00007
Cl21 0.00043 -0.00025 0.00040
Cl22 -0.00027 0.00007 0.00073
Cl23 0.00075 0.00018 0.00131
Cl24 -0.00153 -0.00209 -0.00241
Cl25 -0.00028 -0.00084 0.00076
Cl26 -0.00017 -0.00017 0.00165
Cl27 -0.00025 -0.00091 0.00050
Cl28 0.00028 0.00034 0.00022
Cl29 0.00027 -0.00085 0.00010
Cl30 0.00036 0.00062 0.00057
Cl31 0.00206 -0.00635 0.00511
Cl32 0.00057 -0.00010 0.00064

Cl5 moved by 0.00303 0.00502 0.01381; energy -90911.053700
Na1 0.00121 -0.00050 -0.00057
Na2 -0.00035 -0.00012 0.00132
Na3 -0.00013 0.00041 -0.00061
Na4 -0.00025 -0.00013 0.00201
Na5 -0.00027 0.00024 0.00004
Cu1 -0.00043 -0.00035 -0.00147
Cu2 -0.00040 0.00006 -0.00135
Cu3 -0.00121 0.00002 -0.00048
Cu4 -0.00262 -0.00044 0.00319
Li1 0.00013 0.00010 -0.00157
Li2 0.00035 0.00033 -0.00197
Li3 0.00002 -0.00011 -0.00145
Li4 -0.00028 0.00053 -0.00122
Li5 -0.00012 0.00023 -0.00126
Li6 -0.00025 -0.00012 -0.00163
Li7 -0.00085 0.00008 -0.00282
Li8 0.00119 -0.00008 -0.00199
Li9 -0.00058 0.00021 -0.00213
Li10 0.00024 -0.00129 -0.00187
Li11 -0.00030 -0.00079 0.00028
Li12 0.00085 0.00083 -0.00057
Li13 0.00029 -0.00021 -0.00020
Li14 0.00250 0.00058 0.00654
Li15 0.00012 -0.00062 0.00037
Li16 0.00034 -0.00130 0.00393
Li17 -0.00025 -0.00041 0.00360
Li18 -0.00054 0.00148 0.00367
Li19 -0.00074 0.00017 0.00254
Ag1 -0.00010 -0.00010 -0.00177
Ag2 0.00010 -0.00033 0.00208
K1 0.00758 -0.00160 0.01702
K2 0.00039 -0.00036 0.00073
Cl1 -0.00014 -0.00035 -0.00191
Cl2 -0.00006 -0.00034 0.00016
Cl3 0.00166 -0.00074 -0.00163
Cl4 -0.00040 -0.00032 0.00111
Cl5 -0.00520 -0.00953 -0.05424
Cl6 -0.00309 0.00562 0.00057
Cl7 0.00127 -0.00098 -0.00148
Cl8 -0.00268 0.00012 0.00954
Cl9 -0.00301 -0.00297 -0.00055
Cl10 0.00016 0.00082 -0.00122
Cl11 -0.00055 -0.00141 -0.00029
Cl12 0.00478 0.00497 0.00403
Cl13 -0.00011 0.00001 0.00064
Cl14 -0.00350 0.00815 0.00393
Cl15 0.00054 0.00060 0.00165
Cl16 0.00061 0.00021 -0.00210
Cl17 0.00074 -0.00042 0.00281
Cl18 -0.00012 0.00006 0.00052
Cl19 -0.00057 -0.00004 0.00163
Cl20 -0.00017 0.00085 -0.00092
Cl21 0.00055 0.00001 0.00178
Cl22 0.00021 -0.00013 0.00196
Cl23 0.00064 0.00053 0.00243
Cl24 0.00127 0.00222 0.00119
Cl25 0.00028 0.00025 0.00154
Cl26 0.00001 -0.00057 0.00200
Cl27 -0.00017 0.00027 0.00086
Cl28 -0.00020 -0.00023 0.00090
Cl29 0.00009 0.00041 0.00023
Cl30 0.00092 -0.00027 0.00150
Cl31 0.00003 -0.00307 -0.00015
Cl32 0.00054 -0.00011 0.00109

Cl5 moved by -0.00303 -0.00502 -0.01381; energy -90911.053722
Na1 -0.00005 -0.00002 0.00064
Na2 0.00090 0.00022 0.00004
Na3 -0.00020 0.00030 0.00018
Na4 -0.00048 0.00004 -0.00029
Na5 0.00006 -0.00011 -0.00016
Cu1 -0.00034 0.00014 -0.00027
Cu2 -0.00020 -0.00042 -0.00021
Cu3 0.00049 0.00063 0.00027
Cu4 0.00165 0.00073 -0.00149
Li1 -0.00024 0.00017 -0.00011
Li2 0.00025 0.00037 -0.00036
Li3 0.00015 -0.00005 -0.00028
Li4 -0.00042 0.00011 -0.00014
Li5 0.00009 -0.00004 -0.00027
Li6 -0.00017 -0.00011 -0.00023
Li7 0.00032 -0.00035 0.00008
Li8 -0.00093 0.00045 0.00010
Li9 0.00062 -0.00005 0.00033
Li10 -0.00016 0.00102 0.00047
Li11 0.00020 0.00065 -0.00048
Li12 -0.00015 -0.00092 -0.00014
Li13 -0.00075 0.00020 0.00030
Li14 -0.00218 -0.00079 -0.00534
Li15 0.00034 0.00077 -0.00033
Li16 -0.00010 0.00081 -0.00185
Li17 -0.00004 0.00067 -0.00259
Li18 0.00070 -0.00101 -0.00296
Li19 0.00068 -0.00006 -0.00048
Ag1 0.00026 0.00039 0.00126
Ag2 -0.00025 -0.00071 0.00014
K1 -0.00864 0.00167 -0.01760
K2 0.00063 0.00053 0.00002
Cl1 -0.00013 0.00052 0.00135
Cl2 0.00047 -0.00031 0.00008
Cl3 -0.00177 0.00074 0.00066
Cl4 0.00007 0.00024 0.00012
Cl5 0.00621 0.00892 0.05264
Cl6 0.00272 -0.00528 -0.00144
Cl7 -0.00169 0.00096 -0.00010
Cl8 0.00217 -0.00033 -0.00908
Cl9 0.00276 0.00333 -0.00042
Cl10 -0.00028 -0.00089 0.00046
Cl11 -0.00078 0.00010 -0.00044
Cl12 -0.00514 -0.00458 -0.00398
Cl13 0.00017 -0.00025 -0.00001
Cl14 0.00384 -0.00811 -0.00502
Cl15 0.00051 0.00016 0.00038
Cl16 0.00029 0.00004 -0.00031
Cl17 0.00047 -0.00046 0.00015
Cl18 0.00002 0.00002 -0.00039
Cl19 -0.00030 -0.00024 -0.00010
Cl20 -0.00023 0.00009 0.00057
Cl21 0.00023 -0.00055 -0.00027
Cl22 -0.00073 0.00025 -0.00060
Cl23 0.00080 -0.00017 0.00090
Cl24 -0.00175 -0.00242 -0.00184
Cl25 -0.00046 -0.00029 0.00003
Cl26 -0.00019 0.00019 0.00031
Cl27 0.00005 -0.00042 0.00009
Cl28 0.00058 0.00015 -0.00072
Cl29 0.00023 -0.00023 0.00002
Cl30 -0.00041 0.00051 -0.00037
Cl31 -0.00039 0.00310 -0.00088
Cl32 0.00057 0.00004 -0.00007

Cl6 moved by 0.01500 -0.00001 0.00000; energy -90911.053765
Na1 0.00045 -0.00020 -0.00010
Na2 0.00038 -0.00040 0.00077
Na3 -0.00058 0.00044 -0.00056
Na4 -0.00090 0.00078 0.00068
Na5 -0.00010 -0.00024 -0.00012
Cu1 0.00011 -0.00017 -0.00067
Cu2 -0.00040 -0.00012 -0.00081
Cu3 0.00010 0.00020 -0.00015
Cu4 -0.00117 0.00037 0.00107
Li1 -0.00029 0.00023 -0.00073
Li2 -0.00016 0.00049 -0.00169
Li3 0.00100 -0.00015 -0.00090
Li4 -0.00009 0.00025 -0.00075
Li5 -0.00060 0.00030 -0.00062
Li6 -0.00036 -0.00009 -0.00099
Li7 -0.00038 -0.00009 -0.00157
Li8 0.00077 -0.00022 -0.00046
Li9 -0.00158 0.00052 -0.00143
Li10 0.00400 -0.00032 0.00033
Li11 0.00318 0.00017 -0.00011
Li12 0.00046 -0.00053 -0.00033
Li13 0.00132 0.00031 0.00054
Li14 -0.00039 0.00104 0.00001
Li15 -0.00190 -0.00027 -0.00004
Li16 0.00032 -0.00097 0.00101
Li17 0.00473 -0.00019 -0.00039
Li18 0.00338 0.00152 0.00024
Li19 -0.00220 -0.00020 0.00137
Ag1 -0.00013 0.00020 -0.00020
Ag2 0.00170 -0.00103 0.00370
K1 0.00037 -0.00021 0.00027
K2 -0.00034 0.00028 0.00061
Cl1 -0.00080 0.00089 -0.00027
Cl2 0.00620 0.00360 -0.00329
Cl3 0.00074 -0.00026 -0.00050
Cl4 -0.00058 0.00023 0.00059
Cl5 0.00105 -0.00462 -0.00254
Cl6 -0.04613 -0.00301 -0.00058
Cl7 0.00268 0.00483 0.00202
Cl8 -0.00105 -0.00148 0.00114
Cl9 0.00089 -0.00007 -0.00107
Cl10 0.00775 0.00682 -0.00362
Cl11 -0.00150 -0.00047 -0.00068
Cl12 0.00820 -0.00224 0.00211
Cl13 0.00010 -0.00021 0.00048
Cl14 0.00046 -0.00018 -0.00075
Cl15 0.00062 0.00033 0.00103
Cl16 0.00650 -0.00138 -0.00083
Cl17 0.00040 -0.00033 0.00155
Cl18 0.00007 0.00014 0.00014
Cl19 -0.00019 -0.00017 0.00046
Cl20 -0.00104 -0.00253 0.00088
Cl21 0.00040 -0.00032 0.00133
Cl22 -0.00053 0.00007 0.00102
Cl23 -0.00015 0.00014 -0.00055
Cl24 -0.00065 0.00016 -0.00064
Cl25 0.00097 -0.00012 0.00055
Cl26 0.00015 -0.00010 0.00146
Cl27 0.00164 0.00289 0.00338
Cl28 0.00027 -0.00007 0.00005
Cl29 0.00071 -0.00378 -0.00167
Cl30 0.00088 -0.00020 0.00065
Cl31 0.00054 -0.00008 -0.00017
Cl32 0.00067 -0.00011 0.00034

Cl6 moved by -0.01500 0.00001 0.00000; energy -90911.053772
Na1 0.00071 -0.00032 0.00017
Na2 0.00015 0.00050 0.00060
Na3 0.00024 0.00027 0.00014
Na4 0.00017 -0.00087 0.00105
Na5 -0.00011 0.00038 -0.00001
Cu1 -0.00088 -0.00004 -0.00106
Cu2 -0.00019 -0.00023 -0.00074
Cu3 -0.00083 0.00044 -0.00006
Cu4 0.00004 -0.00012 0.00065
Li1 0.00018 0.00004 -0.00095
Li2 0.00076 0.00022 -0.00064
Li3 -0.00082 -0.00001 -0.00083
Li4 -0.00060 0.00039 -0.00061
Li5 0.00058 -0.00010 -0.00092
Li6 -0.00007 -0.00014 -0.00087
Li7 -0.00013 -0.00019 -0.00117
Li8 -0.00053 0.00059 -0.00143
Li9 0.00164 -0.00037 -0.00038
Li10 -0.00382 0.00001 -0.00149
Li11 -0.00328 -0.00026 -0.00010
Li12 0.00024 0.00043 -0.00039
Li13 -0.00218 -0.00021 -0.00019
Li14 0.00030 -0.00110 0.00062
Li15 0.00237 0.00042 0.00007
Li16 -0.00007 0.00053 0.00108
Li17 -0.00447 0.00024 0.00102
Li18 -0.00310 -0.00112 0.00043
Li19 0.00214 0.00030 0.00069
Ag1 0.00029 0.00008 -0.00031
Ag2 -0.00188 0.00002 -0.00162
K1 -0.00096 0.00009 0.00013
K2 0.00136 -0.00011 0.00015
Cl1 0.00049 -0.00075 -0.00027
Cl2 -0.00590 -0.00434 0.00361
Cl3 -0.00081 0.00025 -0.00044
Cl4 0.00026 -0.00032 0.00065
Cl5 -0.00001 0.00419 0.00081
Cl6 0.04545 0.00332 -0.00023
Cl7 -0.00314 -0.00491 -0.00367
Cl8 0.00060 0.00130 -0.00095
Cl9 -0.00110 0.00045 0.00005
Cl10 -0.00773 -0.00674 0.00278
Cl11 0.00016 -0.00083 -0.00005
Cl12 -0.00849 0.00244 -0.00209
Cl13 -0.00004 -0.00004 0.00016
Cl14 -0.00020 0.00034 -0.00030
Cl15 0.00043 0.00043 0.00100
Cl16 -0.00576 0.00168 -0.00160
Cl17 0.00081 -0.00055 0.00140
Cl18 -0.00016 -0.00006 -0.00002
Cl19 -0.00068 -0.00011 0.00107
Cl20 0.00065 0.00348 -0.00122
Cl21 0.00037 -0.00022 0.00019
Cl22 0.00001 0.00005 0.00036
Cl23 0.00161 0.00021 0.00384
Cl24 0.00020 -0.00030 0.00003
Cl25 -0.00116 0.00008 0.00103
Cl26 -0.00033 -0.00027 0.00085
Cl27 -0.00175 -0.00301 -0.00239
Cl28 0.00010 -0.00002 0.00013
Cl29 -0.00037 0.00395 0.00192
Cl30 -0.00037 0.00044 0.00048
Cl31 -0.00089 0.00011 -0.00084
Cl32 0.00045 0.00004 0.00068

Cl6 moved by 0.00396 0.01447 0.00000; energy -90911.053734
Na1 0.00086 -0.00039 0.00047
Na2 0.00010 -0.00116 0.00062
Na3 -0.00035 0.00054 -0.00082
Na4 0.00037 -0.00061 0.00130
Na5 -0.00044 -0.00154 -0.00001
Cu1 -0.00032 -0.00002 -0.00091
Cu2 -0.00038 -0.00010 -0.00076
Cu3 -0.00076 0.00037 0.00066
Cu4 0.00051 -0.00014 0.00006
Li1 -0.00005 0.00031 -0.00096
Li2 -0.00021 0.00054 -0.00200
Li3 0.00027 -0.00020 -0.00209
Li4 -0.00033 0.00024 -0.00062
Li5 0.00078 -0.00020 -0.00136
Li6 -0.00024 -0.00031 -0.00084
Li7 0.00027 -0.00026 -0.00047
Li8 -0.00012 0.00022 0.00025
Li9 -0.00077 0.00055 -0.00028
Li10 0.00085 0.00321 -0.00065
Li11 0.00174 0.00478 0.00032
Li12 -0.00005 -0.00184 -0.00041
Li13 0.00050 0.00305 0.00001
Li14 0.00100 -0.00056 0.00064
Li15 -0.00092 0.00057 -0.00045
Li16 -0.00029 -0.00236 0.00113
Li17 0.00071 0.00312 0.00044
Li18 0.00166 0.00610 -0.00010
Li19 -0.00092 0.00052 0.00079
Ag1 -0.00011 0.00010 -0.00020
Ag2 -0.00005 -0.00031 0.00117
K1 -0.00019 -0.00013 -0.00075
K2 0.00011 0.00028 0.00093
Cl1 0.00034 0.00240 -0.00031
Cl2 0.00579 0.00196 -0.00302
Cl3 -0.00014 0.00065 -0.00058
Cl4 0.00002 0.00070 0.00058
Cl5 -0.00355 0.00646 0.00243
Cl6 -0.01535 -0.04812 -0.00040
Cl7 0.00292 0.00226 0.00258
Cl8 -0.00185 0.00446 -0.00430
Cl9 -0.00008 -0.00033 -0.00039
Cl10 0.00823 0.00504 -0.00364
Cl11 -0.00068 -0.00121 -0.00062
Cl12 -0.00033 -0.00108 0.00000
Cl13 0.00003 -0.00025 0.00030
Cl14 -0.00011 0.00090 -0.00023
Cl15 0.00054 0.00047 0.00089
Cl16 0.00057 -0.00095 -0.00117
Cl17 0.00065 -0.00040 0.00101
Cl18 -0.00003 0.00034 0.00023
Cl19 -0.00037 -0.00020 0.00045
Cl20 -0.00090 0.00334 -0.00309
Cl21 0.00034 -0.00062 0.00072
Cl22 -0.00031 0.00001 0.00117
Cl23 0.00045 -0.00094 0.00165
Cl24 -0.00003 0.00056 -0.00053
Cl25 0.00007 -0.00058 0.00088
Cl26 0.00007 0.00051 0.00118
Cl27 0.00336 0.00271 0.00438
Cl28 0.00016 -0.00012 0.00024
Cl29 -0.00360 0.00584 0.00354
Cl30 0.00014 0.00081 0.00046
Cl31 -0.00016 0.00106 -0.00051
Cl32 0.00051 -0.00005 0.00098

Cl6 moved by -0.00396 -0.01447 0.00000; energy -90911.053731
Na1 0.00030 -0.00014 -0.00040
Na2 0.00043 0.00127 0.00075
Na3 0.00001 0.00017 0.00040
Na4 -0.00109 0.00053 0.00042
Na5 0.00024 0.00167 -0.00012
Cu1 -0.00045 -0.00019 -0.00082
Cu2 -0.00022 -0.00026 -0.00080
Cu3 0.00003 0.00027 -0.00087
Cu4 -0.00166 0.00039 0.00166
Li1 -0.00006 -0.00004 -0.00071
Li2 0.00080 0.00017 -0.00033
Li3 -0.00009 0.00004 0.00035
Li4 -0.00037 0.00040 -0.00074
Li5 -0.00080 0.00039 -0.00018
Li6 -0.00018 0.00007 -0.00102
Li7 -0.00079 -0.00002 -0.00227
Li8 0.00036 0.00015 -0.00214
Li9 0.00083 -0.00040 -0.00150
Li10 -0.00080 -0.00347 -0.00077
Li11 -0.00158 -0.00397 -0.00049
Li12 0.00075 0.00175 -0.00032
Li13 -0.00096 -0.00307 0.00008
Li14 -0.00110 0.00048 -0.00002
Li15 0.00139 -0.00040 0.00048
Li16 0.00054 0.00193 0.00097
Li17 -0.00106 -0.00294 0.00058
Li18 -0.00171 -0.00670 0.00079
Li19 0.00087 -0.00043 0.00125
Ag1 0.00027 0.00018 -0.00031
Ag2 -0.00008 -0.00075 0.00110
K1 -0.00040 0.00000 0.00116
K2 0.00092 -0.00011 -0.00019
Cl1 -0.00066 -0.00227 -0.00023
Cl2 -0.00547 -0.00263 0.00331
Cl3 0.00007 -0.00066 -0.00036
Cl4 -0.00035 -0.00079 0.00066
Cl5 0.00470 -0.00701 -0.00423
Cl6 0.01499 0.04852 -0.00052
Cl7 -0.00340 -0.00228 -0.00424
Cl8 0.00144 -0.00474 0.00459
Cl9 -0.00014 0.00072 -0.00062
Cl10 -0.00819 -0.00504 0.00281
Cl11 -0.00066 -0.00009 -0.00010
Cl12 -0.00020 0.00137 -0.00005
Cl13 0.00003 0.00001 0.00034
Cl14 0.00038 -0.00075 -0.00082
Cl15 0.00050 0.00028 0.00114
Cl16 0.00034 0.00120 -0.00124
Cl17 0.00056 -0.00047 0.00195
Cl18 -0.00007 -0.00026 -0.00011
Cl19 -0.00050 -0.00007 0.00108
Cl20 0.00048 -0.00238 0.00270
Cl21 0.00044 0.00008 0.00079
Cl22 -0.00020 0.00011 0.00020
Cl23 0.00100 0.00129 0.00164
Cl24 -0.00042 -0.00070 -0.00009
Cl25 -0.00024 0.00053 0.00069
Cl26 -0.00025 -0.00089 0.00113
Cl27 -0.00342 -0.00284 -0.00336
Cl28 0.00021 0.00004 -0.00006
Cl29 0.00384 -0.00559 -0.00323
Cl30 0.00037 -0.00055 0.00066
Cl31 -0.00019 -0.00105 -0.00050
Cl32 0.00060 -0.00002 0.00004

Cl6 moved by 0.00303 0.00502 0.01381; energy -90911.053786
Na1 0.00047 0.00001 -0.00072
Na2 0.00027 -0.00054 0.00075
Na3 -0.00050 0.00026 -0.00145
Na4 -0.00034 0.00005 0.00202
Na5 -0.00028 -0.00052 0.00042
Cu1 -0.00093 -0.00005 -0.00235
Cu2 0.00040 -0.00036 -0.00200
Cu3 -0.00020 0.00089 -0.00099
Cu4 0.00009 -0.00011 0.00057
Li1 0.00093 -0.00014 -0.00180
Li2 -0.00030 0.00039 -0.00241
Li3 0.00029 -0.00107 -0.00212
Li4 -0.00045 0.00019 -0.00163
Li5 0.00059 -0.00012 -0.00112
Li6 -0.00019 -0.00022 -0.00160
Li7 -0.00040 0.00005 -0.00207
Li8 0.00060 0.00104 -0.00138
Li9 -0.00023 0.00026 -0.00110
Li10 0.00177 0.00076 0.00394
Li11 0.00056 0.00098 0.00302
Li12 0.00020 -0.00070 0.00006
Li13 0.00118 0.00080 0.00227
Li14 0.00000 0.00030 0.00157
Li15 -0.00093 0.00004 0.00126
Li16 -0.00012 -0.00097 0.00150
Li17 -0.00091 0.00138 0.00396
Li18 0.00118 0.00318 0.00319
Li19 -0.00114 0.00019 0.00251
Ag1 -0.00002 0.00023 -0.00106
Ag2 0.00182 -0.00117 0.00623
K1 -0.00004 -0.00077 -0.00118
K2 0.00033 0.00031 0.00031
Cl1 -0.00006 0.00100 -0.00136
Cl2 -0.00018 -0.00108 -0.00106
Cl3 0.00013 0.00019 -0.00144
Cl4 -0.00027 0.00029 0.00110
Cl5 -0.00240 0.00545 0.00006
Cl6 -0.01068 -0.01689 -0.03833
Cl7 0.00537 0.00735 0.00242
Cl8 0.00011 -0.00324 0.00098
Cl9 -0.00011 0.00021 -0.00049
Cl10 0.00035 -0.00030 -0.00218
Cl11 -0.00252 -0.00090 0.00314
Cl12 0.00257 -0.00102 -0.00097
Cl13 0.00010 -0.00020 0.00104
Cl14 0.00009 0.00028 -0.00019
Cl15 0.00017 0.00002 0.00170
Cl16 0.00296 -0.00075 -0.00299
Cl17 0.00071 -0.00082 0.00252
Cl18 -0.00004 0.00015 0.00168
Cl19 -0.00074 -0.00042 0.00132
Cl20 -0.00050 -0.00494 0.00074
Cl21 0.00094 -0.00057 0.00181
Cl22 -0.00013 0.00044 0.00181
Cl23 -0.00134 0.00027 0.01009
Cl24 -0.00036 0.00010 0.00008
Cl25 -0.00022 -0.00005 0.00084
Cl26 0.00029 0.00004 0.00213
Cl27 0.00426 0.00447 0.00415
Cl28 0.00001 0.00027 0.00082
Cl29 -0.00271 0.00518 0.00139
Cl30 0.00024 0.00023 0.00069
Cl31 -0.00017 0.00030 -0.00141
Cl32 0.00036 0.00039 0.00128

Cl6 moved by -0.00303 -0.00502 -0.01381; energy -90911.053799
Na1 0.00068 -0.00053 0.00079
Na2 0.00027 0.00065 0.00062
Na3 0.00016 0.00044 0.00104
Na4 -0.00039 -0.00013 -0.00030
Na5 0.00007 0.00064 -0.00056
Cu1 0.00015 -0.00015 0.00060
Cu2 -0.00100 0.00000 0.00046
Cu3 -0.00053 -0.00026 0.00078
Cu4 -0.00122 0.00036 0.00115
Li1 -0.00103 0.00040 0.00013
Li2 0.00089 0.00032 0.00007
Li3 -0.00011 0.00091 0.00038
Li4 -0.00024 0.00044 0.00027
Li5 -0.00061 0.00032 -0.00041
Li6 -0.00024 -0.00001 -0.00026
Li7 -0.00011 -0.00033 -0.00066
Li8 -0.00035 -0.00066 -0.00050
Li9 0.00028 -0.00010 -0.00068
Li10 -0.00132 -0.00114 -0.00474
Li11 -0.00062 -0.00099 -0.00324
Li12 0.00049 0.00059 -0.00077
Li13 -0.00174 -0.00079 -0.00212
Li14 -0.00010 -0.00037 -0.00095
Li15 0.00139 0.00012 -0.00121
Li16 0.00038 0.00055 0.00059
Li17 0.00069 -0.00122 -0.00300
Li18 -0.00093 -0.00284 -0.00250
Li19 0.00109 -0.00011 -0.00048
Ag1 0.00018 0.00005 0.00054
Ag2 -0.00223 0.00026 -0.00446
K1 -0.00056 0.00065 0.00159
K2 0.00069 -0.00015 0.00043
Cl1 -0.00025 -0.00087 0.00083
Cl2 0.00064 0.00047 0.00128
Cl3 -0.00020 -0.00020 0.00051
Cl4 -0.00006 -0.00037 0.00014
Cl5 0.00352 -0.00596 -0.00178
Cl6 0.01030 0.01716 0.03716
Cl7 -0.00596 -0.00755 -0.00410
Cl8 -0.00055 0.00304 -0.00080
Cl9 -0.00010 0.00018 -0.00051
Cl10 -0.00052 0.00019 0.00144
Cl11 0.00124 -0.00040 -0.00396
Cl12 -0.00308 0.00129 0.00091
Cl13 -0.00003 -0.00005 -0.00038
Cl14 0.00017 -0.00013 -0.00086
Cl15 0.00089 0.00074 0.00032
Cl16 -0.00207 0.00101 0.00061
Cl17 0.00051 -0.00005 0.00044
Cl18 -0.00006 -0.00007 -0.00155
Cl19 -0.00013 0.00014 0.00020
Cl20 0.00011 0.00595 -0.00109
Cl21 -0.00016 0.00002 -0.00029
Cl22 -0.00039 -0.00031 -0.00044
Cl23 0.00272 0.00008 -0.00655
Cl24 -0.00008 -0.00025 -0.00068
Cl25 0.00004 0.00000 0.00073
Cl26 -0.00046 -0.00041 0.00018
Cl27 -0.00428 -0.00452 -0.00311
Cl28 0.00036 -0.00036 -0.00065
Cl29 0.00299 -0.00496 -0.00114
Cl30 0.00027 0.00003 0.00043
Cl31 -0.00018 -0.00028 0.00039
Cl32 0.00075 -0.00046 -0.00027

Cl7 moved by 0.01500 -0.00001 0.00000; energy -90911.053791
Na1 0.00055 -0.00054 -0.00001
Na2 0.00206 0.00493 0.00102
Na3 0.00118 0.00067 -0.00100
Na4 -0.00035 -0.00037 0.00077
Na5 0.00038 -0.00027 0.00044
Cu1 -0.00006 0.00009 -0.00122
Cu2 -0.00088 -0.00010 -0.00059
Cu3 0.00009 -0.00006 -0.00005
Cu4 -0.00265 -0.00052 0.00111
Li1 -0.00027 0.00022 -0.00093
Li2 0.00018 0.00043 -0.00105
Li3 0.00030 -0.00013 -0.00082
Li4 -0.00013 0.00015 -0.00048
Li5 -0.00011 0.00009 -0.00068
Li6 -0.00022 -0.00009 -0.00083
Li7 -0.00040 -0.00013 -0.00136
Li8 0.00043 0.00009 -0.00080
Li9 -0.00010 0.00015 -0.00069
Li10 -0.00051 0.00006 -0.00130
Li11 -0.00004 -0.00065 0.00002
Li12 0.00023 0.00000 -0.00041
Li13 0.00064 -0.00005 0.00006
Li14 -0.00120 0.00027 0.00015
Li15 -0.00024 0.00023 0.00025
Li16 -0.00012 0.00047 0.00084
Li17 -0.00198 0.00005 0.00104
Li18 0.00183 0.00056 -0.00129
Li19 0.00352 -0.00010 0.00046
Ag1 -0.00020 0.00024 -0.00016
Ag2 0.00333 0.01233 -0.00081
K1 0.01068 -0.00361 -0.00751
K2 0.00012 0.00089 -0.00002
Cl1 -0.00062 -0.00100 0.00046
Cl2 -0.00069 -0.00036 -0.00139
Cl3 0.00485 0.00346 -0.00307
Cl4 -0.00031 0.00006 0.00061
Cl5 0.00624 -0.00171 0.00005
Cl6 0.00274 0.00264 0.00420
Cl7 -0.04256 -0.01397 0.01034
Cl8 -0.00009 -0.00024 0.00050
Cl9 0.00840 -0.00113 0.00045
Cl10 0.00044 -0.00015 -0.00045
Cl11 0.00232 0.00016 -0.00212
Cl12 0.00070 -0.00006 -0.00045
Cl13 -0.00083 -0.00020 0.00011
Cl14 0.00059 -0.00004 -0.00042
Cl15 0.00095 0.00054 0.00083
Cl16 0.00045 -0.00301 -0.00251
Cl17 0.00038 -0.00017 0.00139
Cl18 0.00001 0.00149 0.00211
Cl19 -0.00032 -0.00011 0.00068
Cl20 -0.00113 -0.00029 -0.00017
Cl21 0.00047 -0.00034 0.00066
Cl22 -0.00074 -0.00007 0.00033
Cl23 0.00051 0.00014 0.00206
Cl24 -0.00030 -0.00073 -0.00058
Cl25 0.00000 -0.00010 0.00056
Cl26 -0.00001 -0.00019 0.00102
Cl27 0.00019 0.00003 0.00063
Cl28 0.00115 -0.00013 -0.00033
Cl29 -0.00025 0.00038 0.00004
Cl30 0.00040 0.00012 0.00025
Cl31 0.00035 -0.00019 -0.00061
Cl32 0.00064 -0.00008 0.00065

Cl7 moved by -0.01500 0.00001 0.00000; energy -90911.053797
Na1 0.00061 0.00002 0.00008
Na2 -0.00146 -0.00480 0.00036
Na3 -0.00158 0.00006 0.00050
Na4 -0.00037 0.00029 0.00095
Na5 -0.00060 0.00040 -0.00057
Cu1 -0.00071 -0.00030 -0.00052
Cu2 0.00029 -0.00026 -0.00096
Cu3 -0.00082 0.00069 -0.00016
Cu4 0.00151 0.00079 0.00062
Li1 0.00016 0.00005 -0.00075
Li2 0.00042 0.00028 -0.00128
Li3 -0.00012 -0.00003 -0.00092
Li4 -0.00056 0.00049 -0.00088
Li5 0.00009 0.00011 -0.00086
Li6 -0.00020 -0.00014 -0.00103
Li7 -0.00012 -0.00014 -0.00138
Li8 -0.00018 0.00029 -0.00109
Li9 0.00015 0.00001 -0.00110
Li10 0.00058 -0.00033 -0.00010
Li11 -0.00006 0.00051 -0.00022
Li12 0.00047 -0.00009 -0.00031
Li13 -0.00110 0.00004 0.00004
Li14 0.00110 -0.00033 0.00046
Li15 0.00070 -0.00007 -0.00021
Li16 0.00038 -0.00089 0.00125
Li17 0.00167 0.00013 -0.00005
Li18 -0.00148 -0.00012 0.00207
Li19 -0.00400 0.00032 0.00192
Ag1 0.00036 0.00005 -0.00035
Ag2 -0.00363 -0.01328 0.00303
K1 -0.01077 0.00329 0.00746
K2 0.00089 -0.00073 0.00076
Cl1 0.00029 0.00115 -0.00102
Cl2 0.00112 -0.00029 0.00160
Cl3 -0.00500 -0.00355 0.00219
Cl4 -0.00002 -0.00015 0.00063
Cl5 -0.00504 0.00121 -0.00175
Cl6 -0.00306 -0.00232 -0.00502
Cl7 0.04224 0.01386 -0.01191
Cl8 -0.00035 0.00003 -0.00028
Cl9 -0.00885 0.00158 -0.00151
Cl10 -0.00056 0.00009 -0.00031
Cl11 -0.00364 -0.00144 0.00137
Cl12 -0.00119 0.00033 0.00042
Cl13 0.00091 -0.00006 0.00056
Cl14 -0.00032 0.00019 -0.00063
Cl15 0.00010 0.00022 0.00119
Cl16 0.00048 0.00328 0.00010
Cl17 0.00083 -0.00071 0.00157
Cl18 -0.00008 -0.00141 -0.00199
Cl19 -0.00055 -0.00017 0.00085
Cl20 0.00073 0.00126 -0.00018
Cl21 0.00031 -0.00020 0.00086
Cl22 0.00022 0.00019 0.00105
Cl23 0.00093 0.00021 0.00127
Cl24 -0.00015 0.00059 -0.00003
Cl25 -0.00017 0.00005 0.00101
Cl26 -0.00017 -0.00019 0.00129
Cl27 -0.00032 -0.00019 0.00032
Cl28 -0.00077 0.00005 0.00049
Cl29 0.00057 -0.00021 0.00021
Cl30 0.00011 0.00013 0.00088
Cl31 -0.00071 0.00020 -0.00040
Cl32 0.00047 0.00001 0.00037

Cl7 moved by 0.00396 0.01447 0.00000; energy -90911.053438
Na1 0.00010 -0.00165 -0.00020
Na2 0.00512 0.02182 0.00237
Na3 0.00000 0.00292 -0.00095
Na4 -0.00092 -0.00185 0.00098
Na5 -0.00029 -0.00011 0.00119
Cu1 0.00001 0.00003 -0.00173
Cu2 -0.00093 0.00010 -0.00018
Cu3 -0.00034 -0.00079 -0.00040
Cu4 -0.00138 0.00032 -0.00013
Li1 -0.00048 0.00031 -0.00142
Li2 0.00041 0.00044 -0.00129
Li3 0.00006 -0.00005 -0.00092
Li4 -0.00079 0.00046 0.00018
Li5 -0.00005 -0.00011 -0.00065
Li6 0.00033 -0.00017 0.00014
Li7 -0.00026 -0.00028 -0.00117
Li8 0.00014 0.00012 -0.00084
Li9 -0.00002 0.00030 -0.00090
Li10 -0.00057 0.00020 -0.00189
Li11 -0.00039 -0.00198 0.00000
Li12 0.00087 -0.00017 0.00062
Li13 -0.00020 0.00009 -0.00133
Li14 -0.00075 0.00036 0.00110
Li15 0.00138 -0.00027 -0.00079
Li16 0.00106 -0.00105 0.00104
Li17 -0.00125 0.00075 0.00075
Li18 0.00180 0.00324 0.00188
Li19 -0.00048 0.00384 0.00191
Ag1 0.00035 -0.00005 -0.00074
Ag2 0.01427 0.04153 -0.00532
K1 0.00013 0.00108 -0.00026
K2 0.00141 -0.00052 0.00061
Cl1 -0.00163 0.00370 -0.00373
Cl2 0.00008 -0.00155 -0.00032
Cl3 0.00560 0.00259 -0.00336
Cl4 0.00000 -0.00008 -0.00009
Cl5 0.00006 -0.00109 -0.00104
Cl6 0.00535 0.00179 0.00728
Cl7 -0.02515 -0.08641 0.00012
Cl8 -0.00034 -0.00053 -0.00002
Cl9 0.00063 -0.00150 -0.00019
Cl10 -0.00033 0.00084 -0.00040
Cl11 0.00391 0.00029 -0.00316
Cl12 -0.00003 -0.00060 -0.00005
Cl13 -0.00238 0.00310 -0.00594
Cl14 0.00028 0.00067 -0.00027
Cl15 0.00067 0.00117 0.00063
Cl16 -0.00653 0.00619 0.00541
Cl17 0.00071 0.00022 0.00138
Cl18 0.00141 0.00190 0.00399
Cl19 -0.00030 0.00029 0.00066
Cl20 -0.00088 -0.00179 -0.00045
Cl21 0.00041 -0.00031 0.00089
Cl22 -0.00041 -0.00068 0.00074
Cl23 0.00069 0.00011 0.00250
Cl24 -0.00119 0.00138 0.00059
Cl25 -0.00012 -0.00008 0.00129
Cl26 -0.00009 -0.00018 0.00098
Cl27 0.00008 0.00058 0.00058
Cl28 0.00023 -0.00044 0.00026
Cl29 0.00039 0.00093 0.00013
Cl30 0.00031 0.00011 0.00011
Cl31 -0.00032 0.00093 -0.00064
Cl32 0.00051 -0.00037 0.00047

Cl7 moved by -0.00396 -0.01447 0.00000; energy -90911.053448
Na1 0.00105 0.00113 0.00026
Na2 -0.00497 -0.02352 -0.00116
Na3 -0.00033 -0.00222 0.00054
Na4 0.00018 0.00177 0.00075
Na5 0.00008 0.00024 -0.00133
Cu1 -0.00078 -0.00024 -0.00001
Cu2 0.00034 -0.00045 -0.00137
Cu3 -0.00037 0.00143 0.00018
Cu4 0.00025 -0.00008 0.00186
Li1 0.00037 -0.00004 -0.00026
Li2 0.00018 0.00027 -0.00104
Li3 0.00011 -0.00012 -0.00082
Li4 0.00009 0.00018 -0.00154
Li5 0.00002 0.00030 -0.00089
Li6 -0.00075 -0.00007 -0.00200
Li7 -0.00026 0.00000 -0.00157
Li8 0.00011 0.00026 -0.00105
Li9 0.00007 -0.00014 -0.00089
Li10 0.00063 -0.00046 0.00049
Li11 0.00029 0.00185 -0.00018
Li12 -0.00017 0.00007 -0.00135
Li13 -0.00026 -0.00010 0.00143
Li14 0.00066 -0.00042 -0.00048
Li15 -0.00091 0.00043 0.00082
Li16 -0.00081 0.00062 0.00106
Li17 0.00093 -0.00056 0.00027
Li18 -0.00152 -0.00280 -0.00120
Li19 0.00044 -0.00375 0.00013
Ag1 -0.00019 0.00033 0.00023
Ag2 -0.01333 -0.03936 0.00708
K1 -0.00080 -0.00117 0.00073
K2 -0.00039 0.00068 0.00014
Cl1 0.00134 -0.00362 0.00324
Cl2 0.00033 0.00091 0.00052
Cl3 -0.00579 -0.00265 0.00249
Cl4 -0.00033 0.00000 0.00133
Cl5 0.00099 0.00065 -0.00070
Cl6 -0.00558 -0.00150 -0.00800
Cl7 0.02420 0.08503 -0.00131
Cl8 -0.00010 0.00032 0.00023
Cl9 -0.00081 0.00189 -0.00081
Cl10 0.00021 -0.00091 -0.00037
Cl11 -0.00517 -0.00157 0.00238
Cl12 -0.00045 0.00087 0.00000
Cl13 0.00240 -0.00329 0.00648
Cl14 -0.00001 -0.00052 -0.00078
Cl15 0.00038 -0.00041 0.00139
Cl16 0.00728 -0.00583 -0.00769
Cl17 0.00050 -0.00110 0.00158
Cl18 -0.00152 -0.00184 -0.00391
Cl19 -0.00057 -0.00057 0.00086
Cl20 0.00045 0.00263 0.00009
Cl21 0.00037 -0.00023 0.00063
Cl22 -0.00011 0.00079 0.00064
Cl23 0.00075 0.00024 0.00084
Cl24 0.00074 -0.00154 -0.00121
Cl25 -0.00006 0.00003 0.00028
Cl26 -0.00009 -0.00019 0.00134
Cl27 -0.00020 -0.00073 0.00038
Cl28 0.00013 0.00036 -0.00008
Cl29 -0.00007 -0.00076 0.00012
Cl30 0.00020 0.00015 0.00102
Cl31 -0.00003 -0.00092 -0.00036
Cl32 0.00060 0.00029 0.00055

Cl7 moved by 0.00303 0.00502 0.01381; energy -90911.053836
Na1 0.00023 -0.00079 0.00017
Na2 0.00247 0.01004 0.00276
Na3 -0.00088 0.00166 0.00006
Na4 -0.00066 -0.00064 0.00133
Na5 0.00027 0.00077 -0.00031
Cu1 -0.00008 -0.00049 -0.00224
Cu2 -0.00047 0.00001 -0.00091
Cu3 -0.00055 0.00014 -0.00005
Cu4 -0.00112 -0.00007 0.00167
Li1 -0.00047 0.00008 -0.00191
Li2 0.00071 0.00027 -0.00200
Li3 -0.00005 -0.00003 -0.00181
Li4 -0.00014 0.00070 -0.00115
Li5 -0.00006 0.00004 -0.00133
Li6 -0.00028 0.00007 -0.00149
Li7 -0.00024 -0.00019 -0.00198
Li8 -0.00040 0.00029 -0.00228
Li9 0.00095 -0.00009 -0.00190
Li10 -0.00039 -0.00005 -0.00206
Li11 -0.00012 -0.00083 0.00014
Li12 0.00029 0.00008 -0.00085
Li13 -0.00024 -0.00099 -0.00111
Li14 -0.00026 0.00013 0.00032
Li15 0.00086 -0.00013 -0.00049
Li16 0.00012 -0.00022 0.00187
Li17 -0.00116 0.00035 0.00171
Li18 -0.00127 0.00173 0.00025
Li19 -0.00059 0.00145 0.00468
Ag1 0.00033 -0.00002 -0.00053
Ag2 0.00344 0.01032 -0.00122
K1 -0.00581 0.00211 0.00525
K2 0.00062 0.00023 0.00121
Cl1 0.00005 -0.00185 -0.00006
Cl2 -0.00146 -0.00015 0.00751
Cl3 -0.00026 -0.00057 -0.00153
Cl4 -0.00013 -0.00041 0.00134
Cl5 0.00261 -0.00103 -0.00175
Cl6 0.00472 0.00356 0.00453
Cl7 -0.00323 -0.03334 -0.02629
Cl8 0.00022 -0.00041 0.00091
Cl9 0.00302 -0.00062 -0.00170
Cl10 0.00002 0.00020 -0.00096
Cl11 -0.00022 -0.00088 -0.00113
Cl12 -0.00041 0.00001 0.00010
Cl13 0.00015 -0.00144 0.00071
Cl14 0.00020 0.00008 -0.00107
Cl15 0.00059 0.00045 0.00117
Cl16 -0.00333 0.00504 0.00116
Cl17 0.00049 -0.00007 0.00194
Cl18 0.00224 0.00364 0.00441
Cl19 -0.00036 -0.00001 0.00185
Cl20 -0.00028 0.00028 -0.00125
Cl21 0.00035 -0.00012 0.00136
Cl22 -0.00077 -0.00011 0.00237
Cl23 0.00103 0.00045 0.00312
Cl24 -0.00075 0.00093 -0.00034
Cl25 -0.00021 0.00028 0.00158
Cl26 -0.00018 -0.00031 0.00172
Cl27 0.00015 0.00016 0.00132
Cl28 -0.00016 -0.00004 0.00067
Cl29 0.00011 0.00044 0.00054
Cl30 0.00013 -0.00010 0.00098
Cl31 -0.00022 0.00027 -0.00032
Cl32 0.00079 -0.00026 0.00132

Cl7 moved by -0.00303 -0.00502 -0.01381; energy -90911.053860
Na1 0.00093 0.00027 -0.00011
Na2 -0.00198 -0.01018 -0.00130
Na3 0.00041 -0.00091 -0.00072
Na4 -0.00007 0.00055 0.00039
Na5 -0.00048 -0.00064 0.00019
Cu1 -0.00070 0.00028 0.00051
Cu2 -0.00012 -0.00037 -0.00065
Cu3 -0.00017 0.00050 -0.00016
Cu4 -0.00002 0.00032 0.00004
Li1 0.00037 0.00018 0.00024
Li2 -0.00012 0.00044 -0.00033
Li3 0.00023 -0.00013 0.00008
Li4 -0.00056 -0.00007 -0.00021
Li5 0.00004 0.00015 -0.00021
Li6 -0.00014 -0.00031 -0.00038
Li7 -0.00028 -0.00009 -0.00076
Li8 0.00064 0.00009 0.00038
Li9 -0.00089 0.00024 0.00011
Li10 0.00046 -0.00021 0.00065
Li11 0.00002 0.00069 -0.00033
Li12 0.00041 -0.00018 0.00013
Li13 -0.00022 0.00097 0.00122
Li14 0.00016 -0.00019 0.00031
Li15 -0.00040 0.00028 0.00053
Li16 0.00014 -0.00022 0.00022
Li17 0.00083 -0.00016 -0.00069
Li18 0.00171 -0.00131 0.00068
Li19 0.00039 -0.00132 -0.00256
Ag1 -0.00017 0.00031 0.00002
Ag2 -0.00361 -0.01139 0.00329
K1 0.00541 -0.00226 -0.00492
K2 0.00040 -0.00006 -0.00046
Cl1 -0.00037 0.00199 -0.00050
Cl2 0.00183 -0.00050 -0.00708
Cl3 0.00022 0.00059 0.00058
Cl4 -0.00020 0.00033 -0.00010
Cl5 -0.00155 0.00059 0.00001
Cl6 -0.00495 -0.00320 -0.00531
Cl7 0.00279 0.03348 0.02455
Cl8 -0.00066 0.00019 -0.00070
Cl9 -0.00322 0.00102 0.00071
Cl10 -0.00013 -0.00027 0.00019
Cl11 -0.00114 -0.00042 0.00041
Cl12 -0.00007 0.00026 -0.00015
Cl13 -0.00007 0.00120 -0.00003
Cl14 0.00006 0.00007 0.00002
Cl15 0.00045 0.00030 0.00086
Cl16 0.00419 -0.00473 -0.00357
Cl17 0.00073 -0.00081 0.00102
Cl18 -0.00239 -0.00365 -0.00438
Cl19 -0.00052 -0.00028 -0.00032
Cl20 -0.00012 0.00069 0.00089
Cl21 0.00044 -0.00042 0.00015
Cl22 0.00026 0.00023 -0.00101
Cl23 0.00041 -0.00010 0.00021
Cl24 0.00031 -0.00107 -0.00027
Cl25 0.00003 -0.00032 -0.00001
Cl26 0.00000 -0.00006 0.00059
Cl27 -0.00026 -0.00032 -0.00037
Cl28 0.00053 -0.00004 -0.00049
Cl29 0.00020 -0.00027 -0.00030
Cl30 0.00038 0.00034 0.00015
Cl31 -0.00013 -0.00025 -0.00069
Cl32 0.00032 0.00019 -0.00030

Cl8 moved by 0.01500 -0.00001 0.00000; energy -90911.053771
Na1 0.00042 -0.00016 0.00018
Na2 -0.00007 0.00014 0.00031
Na3 -0.00036 0.00035 -0.00019
Na4 -0.00081 0.00016 0.00105
Na5 -0.00221 -0.00032 0.00008
Cu1 0.00060 -0.00037 -0.00055
Cu2 -0.00027 -0.00010 -0.00104
Cu3 0.00000 0.00018 0.00017
Cu4 -0.00070 0.00019 0.00098
Li1 -0.00061 0.00031 -0.00057
Li2 0.00035 0.00009 -0.00104
Li3 0.00017 -0.00051 -0.00093
Li4 0.00034 -0.00005 -0.00007
Li5 -0.00032 0.00123 -0.00103
Li6 -0.00177 0.00037 -0.00143
Li7 0.00260 -0.00016 -0.00148
Li8 0.00468 -0.00028 -0.00197
Li9 -0.00216 -0.00046 -0.00066
Li10 0.00302 -0.00030 -0.00077
Li11 0.00003 -0.00052 0.00002
Li12 0.00330 -0.00067 -0.00028
Li13 -0.00049 0.00107 -0.00023
Li14 0.00304 -0.00013 0.00024
Li15 0.00023 -0.00037 -0.00007
Li16 0.00114 -0.00032 0.00100
Li17 0.00051 -0.00035 0.00106
Li18 0.00263 0.00038 -0.00063
Li19 -0.00143 0.00036 0.00060
Ag1 -0.00041 0.00029 -0.00066
Ag2 -0.00011 -0.00043 0.00100
K1 -0.00006 -0.00016 0.00015
K2 0.00042 0.00008 0.00039
Cl1 0.00151 0.00322 0.00290
Cl2 0.00816 -0.00290 0.00187
Cl3 0.00088 -0.00010 -0.00089
Cl4 0.00531 0.00419 -0.00270
Cl5 -0.00039 -0.00030 -0.00324
Cl6 -0.00098 -0.00136 0.00066
Cl7 -0.00008 -0.00016 -0.00029
Cl8 -0.04514 0.00198 0.00363
Cl9 0.00006 0.00019 -0.00073
Cl10 -0.00059 0.00033 -0.00050
Cl11 -0.00092 -0.00044 -0.00032
Cl12 0.00517 0.00408 -0.00302
Cl13 0.00020 -0.00013 0.00005
Cl14 0.00018 -0.00002 -0.00070
Cl15 0.00069 0.00016 0.00168
Cl16 0.00113 -0.00017 -0.00125
Cl17 -0.00044 -0.00035 -0.00019
Cl18 0.00003 0.00002 -0.00017
Cl19 0.00078 -0.00028 0.00025
Cl20 -0.00005 0.00055 -0.00003
Cl21 0.00192 0.00255 0.00394
Cl22 -0.00069 0.00054 0.00055
Cl23 0.00115 -0.00367 -0.00011
Cl24 -0.00059 -0.00008 -0.00003
Cl25 0.00056 -0.00029 0.00086
Cl26 -0.00080 -0.00192 0.00226
Cl27 -0.00061 0.00064 0.00048
Cl28 0.00043 0.00002 0.00017
Cl29 0.00075 -0.00015 0.00015
Cl30 0.00934 -0.00246 0.00251
Cl31 -0.00003 -0.00289 -0.00186
Cl32 0.00129 -0.00032 0.00043

Cl8 moved by -0.01500 0.00001 0.00000; energy -90911.053778
Na1 0.00073 -0.00036 -0.00011
Na2 0.00060 -0.00003 0.00106
Na3 0.00002 0.00036 -0.00024
Na4 0.00009 -0.00025 0.00067
Na5 0.00200 0.00046 -0.00020
Cu1 -0.00137 0.00017 -0.00118
Cu2 -0.00032 -0.00026 -0.00051
Cu3 -0.00072 0.00046 -0.00037
Cu4 -0.00043 0.00006 0.00073
Li1 0.00050 -0.00005 -0.00110
Li2 0.00024 0.00061 -0.00129
Li3 0.00000 0.00036 -0.00080
Li4 -0.00104 0.00069 -0.00129
Li5 0.00031 -0.00103 -0.00050
Li6 0.00135 -0.00060 -0.00044
Li7 -0.00301 -0.00017 -0.00106
Li8 -0.00496 0.00082 0.00048
Li9 0.00221 0.00061 -0.00114
Li10 -0.00295 0.00009 -0.00063
Li11 -0.00013 0.00039 -0.00021
Li12 -0.00261 0.00053 -0.00044
Li13 0.00001 -0.00110 0.00033
Li14 -0.00270 -0.00006 0.00007
Li15 0.00023 0.00052 0.00011
Li16 -0.00089 -0.00012 0.00109
Li17 -0.00082 0.00054 -0.00005
Li18 -0.00246 0.00011 0.00113
Li19 0.00138 -0.00026 0.00147
Ag1 0.00057 -0.00001 0.00014
Ag2 -0.00004 -0.00061 0.00122
K1 -0.00053 0.00004 0.00026
K2 0.00061 0.00008 0.00035
Cl1 -0.00184 -0.00312 -0.00348
Cl2 -0.00795 0.00234 -0.00168
Cl3 -0.00096 0.00008 -0.00006
Cl4 -0.00573 -0.00438 0.00401
Cl5 0.00143 -0.00014 0.00157
Cl6 0.00067 0.00160 -0.00150
Cl7 -0.00035 0.00015 -0.00131
Cl8 0.04476 -0.00221 -0.00353
Cl9 -0.00028 0.00020 -0.00029
Cl10 0.00048 -0.00040 -0.00027
Cl11 -0.00041 -0.00086 -0.00042
Cl12 -0.00557 -0.00373 0.00291
Cl13 -0.00013 -0.00011 0.00059
Cl14 0.00009 0.00018 -0.00034
Cl15 0.00035 0.00060 0.00035
Cl16 -0.00023 0.00043 -0.00116
Cl17 0.00166 -0.00053 0.00310
Cl18 -0.00012 0.00006 0.00030
Cl19 -0.00165 0.00001 0.00128
Cl20 -0.00035 0.00040 -0.00033
Cl21 -0.00113 -0.00306 -0.00239
Cl22 0.00018 -0.00042 0.00083
Cl23 0.00031 0.00402 0.00344
Cl24 0.00014 -0.00007 -0.00058
Cl25 -0.00074 0.00025 0.00072
Cl26 0.00060 0.00157 0.00002
Cl27 0.00049 -0.00080 0.00047
Cl28 -0.00006 -0.00009 0.00000
Cl29 -0.00043 0.00031 0.00010
Cl30 -0.00860 0.00263 -0.00132
Cl31 -0.00034 0.00291 0.00085
Cl32 -0.00019 0.00024 0.00059

Cl8 moved by 0.00396 0.01447 0.00000; energy -90911.053794
Na1 0.00060 -0.00009 0.00000
Na2 -0.00007 0.00024 -0.00003
Na3 -0.00016 0.00018 -0.00014
Na4 0.00016 -0.00027 0.00045
Na5 -0.00115 0.00036 -0.00033
Cu1 -0.00038 -0.00063 -0.00208
Cu2 0.00031 -0.00039 0.00037
Cu3 -0.00034 0.00032 0.00000
Cu4 -0.00053 0.00024 0.00078
Li1 0.00084 -0.00019 -0.00140
Li2 -0.00017 -0.00125 -0.00115
Li3 -0.00032 -0.00186 -0.00086
Li4 -0.00044 0.00021 0.00051
Li5 0.00098 -0.00037 -0.00057
Li6 -0.00102 0.00019 -0.00038
Li7 0.00039 0.00269 -0.00142
Li8 0.00088 0.00324 -0.00091
Li9 -0.00084 0.00042 -0.00130
Li10 0.00083 0.00297 -0.00098
Li11 -0.00046 -0.00178 -0.00013
Li12 0.00049 0.00020 -0.00025
Li13 0.00073 -0.00046 0.00030
Li14 0.00075 0.00295 0.00028
Li15 -0.00013 -0.00163 0.00005
Li16 0.00033 -0.00047 -0.00014
Li17 -0.00038 0.00006 0.00165
Li18 0.00085 0.00329 0.00028
Li19 -0.00067 0.00041 0.00158
Ag1 -0.00047 0.00044 -0.00102
Ag2 0.00031 -0.00067 0.00193
K1 -0.00038 -0.00014 0.00011
K2 0.00051 0.00001 0.00043
Cl1 0.00305 0.00297 0.00392
Cl2 0.00018 -0.00143 0.00018
Cl3 0.00009 -0.00049 -0.00041
Cl4 0.00543 0.00280 -0.00274
Cl5 0.00017 -0.00149 -0.00076
Cl6 -0.00174 0.00475 -0.00499
Cl7 -0.00031 -0.00044 -0.00080
Cl8 -0.01009 -0.04107 0.00205
Cl9 -0.00013 0.00008 -0.00076
Cl10 0.00021 0.00096 -0.00039
Cl11 -0.00059 -0.00064 -0.00073
Cl12 0.00501 0.00261 -0.00293
Cl13 0.00005 -0.00011 -0.00006
Cl14 0.00005 0.00002 -0.00040
Cl15 0.00030 -0.00010 0.00087
Cl16 0.00044 0.00082 -0.00130
Cl17 0.00041 -0.00137 0.00099
Cl18 -0.00004 0.00004 0.00036
Cl19 -0.00033 -0.00067 0.00077
Cl20 -0.00006 0.00107 -0.00019
Cl21 0.00345 0.00235 0.00508
Cl22 -0.00003 0.00106 0.00061
Cl23 -0.00293 0.00597 0.00496
Cl24 -0.00037 -0.00009 0.00018
Cl25 -0.00019 0.00079 0.00079
Cl26 -0.00194 0.00509 -0.00352
Cl27 0.00049 0.00219 0.00046
Cl28 0.00021 0.00100 -0.00011
Cl29 0.00010 0.00094 0.00009
Cl30 0.00021 -0.00112 0.00060
Cl31 -0.00278 0.00435 0.00208
Cl32 0.00063 0.00098 0.00046

Cl8 moved by -0.00396 -0.01447 0.00000; energy -90911.053799
Na1 0.00055 -0.00043 0.00007
Na2 0.00061 -0.00014 0.00140
Na3 -0.00017 0.00053 -0.00028
Na4 -0.00089 0.00018 0.00128
Na5 0.00094 -0.00024 0.00019
Cu1 -0.00039 0.00043 0.00034
Cu2 -0.00091 0.00003 -0.00193
Cu3 -0.00038 0.00032 -0.00020
Cu4 -0.00060 0.00001 0.00093
Li1 -0.00095 0.00046 -0.00028
Li2 0.00076 0.00196 -0.00118
Li3 0.00050 0.00170 -0.00088
Li4 -0.00025 0.00041 -0.00187
Li5 -0.00101 0.00056 -0.00097
Li6 0.00061 -0.00043 -0.00147
Li7 -0.00091 -0.00296 -0.00133
Li8 -0.00061 -0.00286 -0.00099
Li9 0.00089 -0.00025 -0.00049
Li10 -0.00054 -0.00240 -0.00045
Li11 0.00037 0.00164 -0.00006
Li12 0.00003 -0.00098 -0.00049
Li13 -0.00119 0.00045 -0.00020
Li14 -0.00086 -0.00301 0.00035
Li15 0.00060 0.00179 -0.00001
Li16 -0.00008 0.00003 0.00224
Li17 0.00006 0.00014 -0.00063
Li18 -0.00057 -0.00284 0.00038
Li19 0.00062 -0.00031 0.00046
Ag1 0.00062 -0.00015 0.00050
Ag2 -0.00045 -0.00038 0.00029
K1 -0.00021 0.00002 0.00029
K2 0.00051 0.00016 0.00032
Cl1 -0.00342 -0.00288 -0.00454
Cl2 0.00027 0.00077 0.00007
Cl3 -0.00017 0.00048 -0.00052
Cl4 -0.00586 -0.00292 0.00404
Cl5 0.00089 0.00105 -0.00093
Cl6 0.00138 -0.00441 0.00405
Cl7 -0.00012 0.00042 -0.00079
Cl8 0.00965 0.04072 -0.00182
Cl9 -0.00009 0.00031 -0.00025
Cl10 -0.00032 -0.00103 -0.00038
Cl11 -0.00074 -0.00065 -0.00001
Cl12 -0.00541 -0.00231 0.00284
Cl13 0.00001 -0.00014 0.00070
Cl14 0.00021 0.00013 -0.00064
Cl15 0.00074 0.00086 0.00115
Cl16 0.00045 -0.00056 -0.00110
Cl17 0.00081 0.00049 0.00193
Cl18 -0.00005 0.00004 -0.00023
Cl19 -0.00054 0.00039 0.00075
Cl20 -0.00034 -0.00012 -0.00017
Cl21 -0.00262 -0.00285 -0.00349
Cl22 -0.00049 -0.00094 0.00077
Cl23 0.00430 -0.00553 -0.00157
Cl24 -0.00008 -0.00005 -0.00079
Cl25 0.00001 -0.00084 0.00078
Cl26 0.00181 -0.00555 0.00593
Cl27 -0.00061 -0.00235 0.00049
Cl28 0.00016 -0.00109 0.00030
Cl29 0.00022 -0.00077 0.00016
Cl30 0.00026 0.00139 0.00052
Cl31 0.00248 -0.00440 -0.00314
Cl32 0.00048 -0.00105 0.00056

Cl8 moved by 0.00303 0.00502 0.01381; energy -90911.053790
Na1 0.00125 -0.00043 -0.00077
Na2 -0.00003 -0.00005 -0.00051
Na3 -0.00012 0.00028 -0.00086
Na4 0.00007 -0.00025 0.00054
Na5 -0.00106 -0.00001 0.00100
Cu1 -0.00010 -0.00109 -0.00184
Cu2 -0.00018 0.00001 -0.00121
Cu3 -0.00104 0.00058 -0.00195
Cu4 0.00074 -0.00014 -0.00014
Li1 0.00057 -0.00005 -0.00105
Li2 0.00011 -0.00017 -0.00072
Li3 -0.00017 -0.00069 -0.00034
Li4 0.00017 0.00103 -0.00078
Li5 0.00016 0.00028 0.00035
Li6 -0.00051 -0.00001 -0.00098
Li7 0.00040 0.00083 0.00166
Li8 -0.00065 0.00165 0.00272
Li9 -0.00080 -0.00001 0.00026
Li10 0.00048 0.00078 0.00224
Li11 -0.00020 -0.00066 0.00026
Li12 0.00067 -0.00008 0.00279
Li13 -0.00011 0.00027 0.00113
Li14 0.00040 0.00104 0.00336
Li15 0.00002 -0.00050 0.00051
Li16 0.00029 -0.00125 -0.00023
Li17 0.00030 0.00087 0.00019
Li18 0.00007 0.00146 0.00188
Li19 -0.00024 0.00022 0.00095
Ag1 -0.00059 0.00027 -0.00155
Ag2 -0.00002 -0.00020 0.00033
K1 -0.00049 -0.00005 -0.00105
K2 0.00044 0.00012 -0.00027
Cl1 0.00372 0.00457 0.00355
Cl2 0.00289 -0.00154 -0.00082
Cl3 -0.00015 -0.00004 -0.00036
Cl4 -0.00028 -0.00064 -0.00067
Cl5 -0.00243 0.00007 0.00842
Cl6 0.00016 -0.00294 0.00045
Cl7 0.00012 -0.00039 0.00006
Cl8 -0.00532 -0.01311 -0.04068
Cl9 -0.00052 -0.00026 0.00007
Cl10 -0.00015 0.00035 -0.00006
Cl11 -0.00068 -0.00128 0.00058
Cl12 -0.00038 -0.00044 -0.00125
Cl13 -0.00017 -0.00034 0.00091
Cl14 -0.00003 0.00061 0.00034
Cl15 0.00096 -0.00005 0.00173
Cl16 0.00039 0.00024 -0.00110
Cl17 -0.00057 -0.00101 0.00955
Cl18 -0.00023 0.00037 0.00078
Cl19 -0.00063 -0.00019 0.00073
Cl20 -0.00022 0.00066 0.00089
Cl21 0.00411 0.00382 0.00482
Cl22 -0.00030 0.00051 0.00097
Cl23 -0.00197 0.00506 0.00287
Cl24 -0.00007 0.00028 0.00096
Cl25 -0.00010 0.00009 -0.00002
Cl26 0.00014 -0.00289 0.00142
Cl27 0.00007 0.00078 -0.00046
Cl28 0.00041 0.00019 0.00060
Cl29 0.00028 0.00031 -0.00066
Cl30 0.00285 -0.00099 -0.00046
Cl31 -0.00225 0.00395 0.00039
Cl32 0.00048 0.00026 0.00049

Cl8 moved by -0.00303 -0.00502 -0.01381; energy -90911.053789
Na1 -0.00009 -0.00010 0.00084
Na2 0.00057 0.00014 0.00188
Na3 -0.00022 0.00043 0.00044
Na4 -0.00080 0.00016 0.00118
Na5 0.00086 0.00013 -0.00115
Cu1 -0.00067 0.00088 0.00010
Cu2 -0.00041 -0.00037 -0.00034
Cu3 0.00030 0.00006 0.00173
Cu4 -0.00189 0.00039 0.00186
Li1 -0.00068 0.00032 -0.00063
Li2 0.00048 0.00086 -0.00160
Li3 0.00035 0.00052 -0.00140
Li4 -0.00086 -0.00039 -0.00056
Li5 -0.00018 -0.00010 -0.00189
Li6 0.00008 -0.00022 -0.00086
Li7 -0.00062 -0.00122 -0.00396
Li8 0.00075 -0.00124 -0.00454
Li9 0.00085 0.00017 -0.00204
Li10 -0.00039 -0.00095 -0.00366
Li11 0.00010 0.00054 -0.00046
Li12 0.00000 -0.00012 -0.00351
Li13 -0.00036 -0.00027 -0.00103
Li14 -0.00038 -0.00113 -0.00280
Li15 0.00045 0.00067 -0.00047
Li16 -0.00004 0.00083 0.00232
Li17 -0.00062 -0.00069 0.00080
Li18 -0.00006 -0.00092 -0.00163
Li19 0.00019 -0.00013 0.00109
Ag1 0.00074 0.00002 0.00104
Ag2 -0.00013 -0.00084 0.00188
K1 -0.00009 -0.00007 0.00146
K2 0.00059 0.00005 0.00101
Cl1 -0.00414 -0.00455 -0.00418
Cl2 -0.00246 0.00089 0.00108
Cl3 0.00007 0.00003 -0.00057
Cl4 -0.00001 0.00058 0.00187
Cl5 0.00358 -0.00051 -0.01040
Cl6 -0.00049 0.00320 -0.00128
Cl7 -0.00056 0.00038 -0.00165
Cl8 0.00487 0.01294 0.04094
Cl9 0.00031 0.00066 -0.00108
Cl10 0.00003 -0.00043 -0.00070
Cl11 -0.00065 -0.00002 -0.00132
Cl12 -0.00015 0.00068 0.00123
Cl13 0.00023 0.00009 -0.00028
Cl14 0.00030 -0.00046 -0.00139
Cl15 0.00009 0.00080 0.00029
Cl16 0.00051 0.00001 -0.00130
Cl17 0.00175 0.00011 -0.00640
Cl18 0.00013 -0.00028 -0.00065
Cl19 -0.00024 -0.00009 0.00079
Cl20 -0.00018 0.00028 -0.00124
Cl21 -0.00324 -0.00425 -0.00321
Cl22 -0.00022 -0.00038 0.00040
Cl23 0.00337 -0.00465 0.00046
Cl24 -0.00038 -0.00043 -0.00157
Cl25 -0.00008 -0.00014 0.00159
Cl26 -0.00033 0.00254 0.00085
Cl27 -0.00019 -0.00093 0.00141
Cl28 -0.00004 -0.00027 -0.00043
Cl29 0.00004 -0.00014 0.00092
Cl30 -0.00237 0.00125 0.00157
Cl31 0.00193 -0.00398 -0.00141
Cl32 0.00063 -0.00033 0.00053

Cl9 moved by 0.01500 -0.00001 0.00000; energy -90911.053807
Na1 0.00053 -0.00038 0.00001
Na2 -0.00004 0.00112 0.00050
Na3 0.00610 -0.00009 -0.00495
Na4 -0.00031 -0.00031 0.00093
Na5 -0.00027 0.00017 -0.00020
Cu1 -0.00065 -0.00006 -0.00056
Cu2 0.00000 -0.00011 -0.00160
Cu3 -0.00062 0.00108 -0.00028
Cu4 0.00538 0.01770 0.00129
Li1 0.00046 0.00013 -0.00084
Li2 -0.00004 0.00039 -0.00138
Li3 -0.00009 -0.00004 -0.00076
Li4 -0.00110 0.00039 -0.00085
Li5 0.00028 0.00003 -0.00071
Li6 0.00002 -0.00032 -0.00060
Li7 -0.00014 -0.00013 -0.00128
Li8 -0.00013 0.00027 -0.00101
Li9 0.00039 -0.00003 -0.00079
Li10 -0.00016 0.00002 -0.00053
Li11 -0.00039 -0.00001 0.00004
Li12 0.00021 -0.00012 -0.00028
Li13 -0.00064 0.00006 -0.00035
Li14 0.00079 -0.00043 0.00093
Li15 0.00087 0.00006 -0.00008
Li16 0.00005 -0.00095 0.00090
Li17 0.00109 0.00038 0.00052
Li18 -0.00155 0.00087 0.00000
Li19 0.00347 0.00032 0.00122
Ag1 0.00013 -0.00017 -0.00023
Ag2 -0.00196 -0.00144 0.00137
K1 -0.00229 -0.00041 -0.00023
K2 0.00155 0.00285 -0.00026
Cl1 0.00060 0.00011 -0.00040
Cl2 0.00041 -0.00042 0.00069
Cl3 -0.00104 -0.00193 0.00143
Cl4 0.00001 -0.00003 0.00047
Cl5 0.01010 0.00401 -0.00762
Cl6 0.00083 -0.00010 -0.00056
Cl7 0.00853 -0.00165 0.00132
Cl8 -0.00005 -0.00017 -0.00036
Cl9 -0.04052 -0.01894 0.00515
Cl10 -0.00021 -0.00139 -0.00089
Cl11 0.00601 -0.00442 0.00244
Cl12 -0.00102 0.00003 -0.00158
Cl13 0.00125 0.00092 -0.00044
Cl14 -0.00090 0.00062 -0.00153
Cl15 0.00000 0.00009 0.00104
Cl16 0.00171 0.00234 0.00090
Cl17 0.00099 -0.00081 0.00176
Cl18 0.00031 -0.00097 -0.00065
Cl19 -0.00064 0.00003 0.00077
Cl20 0.00025 0.00018 -0.00040
Cl21 0.00052 -0.00026 0.00072
Cl22 0.00025 0.00006 0.00051
Cl23 0.00081 0.00010 0.00151
Cl24 0.00002 -0.00002 -0.00013
Cl25 -0.00037 -0.00002 0.00110
Cl26 -0.00008 -0.00024 0.00128
Cl27 0.00007 -0.00012 0.00033
Cl28 0.00106 0.00142 0.00304
Cl29 0.00042 0.00013 0.00020
Cl30 0.00005 0.00026 0.00057
Cl31 -0.00059 0.00038 -0.00065
Cl32 0.00021 -0.00002 0.00002

Cl9 moved by -0.01500 0.00001 0.00000; energy -90911.053812
Na1 0.00063 -0.00015 0.00006
Na2 0.00058 -0.00101 0.00087
Na3 -0.00610 0.00075 0.00413
Na4 -0.00042 0.00022 0.00079
Na5 0.00007 -0.00004 0.00008
Cu1 -0.00013 -0.00015 -0.00118
Cu2 -0.00060 -0.00024 0.00004
Cu3 -0.00011 -0.00045 0.00008
Cu4 -0.00633 -0.01763 0.00054
Li1 -0.00057 0.00013 -0.00084
Li2 0.00063 0.00032 -0.00095
Li3 0.00026 -0.00012 -0.00097
Li4 0.00041 0.00025 -0.00050
Li5 -0.00030 0.00016 -0.00083
Li6 -0.00043 0.00009 -0.00125
Li7 -0.00039 -0.00015 -0.00146
Li8 0.00038 0.00011 -0.00088
Li9 -0.00033 0.00018 -0.00100
Li10 0.00022 -0.00028 -0.00087
Li11 0.00029 -0.00013 -0.00023
Li12 0.00048 0.00002 -0.00044
Li13 0.00018 -0.00008 0.00045
Li14 -0.00091 0.00037 -0.00031
Li15 -0.00041 0.00010 0.00012
Li16 0.00021 0.00053 0.00119
Li17 -0.00165 -0.00009 0.00071
Li18 0.00182 -0.00042 0.00066
Li19 -0.00338 -0.00024 0.00105
Ag1 0.00003 0.00046 -0.00029
Ag2 0.00181 0.00037 0.00084
K1 0.00170 0.00030 0.00065
K2 -0.00056 -0.00272 0.00101
Cl1 -0.00092 0.00001 -0.00014
Cl2 -0.00001 -0.00022 -0.00045
Cl3 0.00091 0.00197 -0.00244
Cl4 -0.00034 -0.00006 0.00077
Cl5 -0.00912 -0.00456 0.00598
Cl6 -0.00116 0.00039 -0.00029
Cl7 -0.00872 0.00158 -0.00285
Cl8 -0.00039 -0.00004 0.00057
Cl9 0.03996 0.01951 -0.00627
Cl10 0.00010 0.00131 0.00012
Cl11 -0.00752 0.00326 -0.00328
Cl12 0.00055 0.00024 0.00151
Cl13 -0.00118 -0.00115 0.00106
Cl14 0.00119 -0.00049 0.00046
Cl15 0.00105 0.00066 0.00099
Cl16 -0.00081 -0.00206 -0.00328
Cl17 0.00022 -0.00006 0.00120
Cl18 -0.00041 0.00105 0.00078
Cl19 -0.00024 -0.00030 0.00076
Cl20 -0.00065 0.00077 0.00005
Cl21 0.00027 -0.00028 0.00080
Cl22 -0.00077 0.00006 0.00086
Cl23 0.00063 0.00025 0.00182
Cl24 -0.00047 -0.00013 -0.00049
Cl25 0.00019 -0.00003 0.00047
Cl26 -0.00010 -0.00014 0.00104
Cl27 -0.00019 -0.00004 0.00062
Cl28 -0.00068 -0.00152 -0.00288
Cl29 -0.00010 0.00005 0.00005
Cl30 0.00046 -0.00001 0.00055
Cl31 0.00024 -0.00037 -0.00035
Cl32 0.00090 -0.00005 0.00100

Cl9 moved by 0.00396 0.01447 0.00000; energy -90911.053307
Na1 0.00048 -0.00115 -0.00002
Na2 0.00128 -0.00038 0.00037
Na3 0.00038 0.00229 -0.00020
Na4 -0.00082 -0.00173 0.00066
Na5 0.00046 0.00006 0.00085
Cu1 -0.00019 0.00001 -0.00123
Cu2 -0.00025 0.00072 -0.00025
Cu3 -0.00021 -0.00006 -0.00001
Cu4 0.01554 0.05865 0.00303
Li1 0.00018 0.00007 -0.00134
Li2 -0.00013 0.00048 -0.00168
Li3 0.00012 -0.00002 -0.00084
Li4 -0.00062 0.00050 -0.00010
Li5 -0.00001 -0.00001 -0.00061
Li6 -0.00023 -0.00019 -0.00019
Li7 -0.00008 -0.00026 -0.00086
Li8 0.00002 0.00014 -0.00080
Li9 -0.00001 0.00020 -0.00095
Li10 0.00015 0.00002 -0.00085
Li11 0.00056 -0.00045 -0.00054
Li12 0.00032 -0.00025 -0.00012
Li13 -0.00073 0.00016 -0.00078
Li14 -0.00021 0.00018 0.00155
Li15 0.00037 -0.00019 -0.00104
Li16 -0.00015 -0.00195 0.00085
Li17 0.00163 0.00296 -0.00024
Li18 -0.00099 0.00103 0.00079
Li19 0.00021 0.00358 -0.00015
Ag1 -0.00019 -0.00069 -0.00028
Ag2 -0.00096 -0.00044 0.00089
K1 -0.00172 0.00027 -0.00042
K2 0.00407 0.01755 -0.00124
Cl1 -0.00006 0.00096 -0.00040
Cl2 0.00022 -0.00082 0.00023
Cl3 -0.00599 0.00940 -0.01314
Cl4 -0.00014 -0.00003 0.00030
Cl5 0.01135 0.00281 -0.00843
Cl6 -0.00015 -0.00039 -0.00023
Cl7 0.00074 -0.00177 -0.00034
Cl8 -0.00017 -0.00024 -0.00046
Cl9 -0.02852 -0.10281 0.01623
Cl10 -0.00132 0.00235 0.00115
Cl11 -0.00263 -0.00090 -0.00107
Cl12 -0.00058 -0.00082 0.00064
Cl13 0.00128 0.00040 -0.00060
Cl14 0.00162 0.00393 -0.00286
Cl15 0.00024 0.00114 -0.00007
Cl16 0.00328 0.00254 0.00183
Cl17 0.00069 -0.00004 0.00125
Cl18 -0.00121 0.00055 0.00112
Cl19 -0.00038 0.00016 0.00067
Cl20 -0.00017 0.00129 -0.00005
Cl21 0.00046 -0.00016 0.00076
Cl22 -0.00015 -0.00042 0.00068
Cl23 0.00076 0.00013 0.00185
Cl24 -0.00021 0.00060 -0.00028
Cl25 -0.00018 0.00003 0.00135
Cl26 -0.00008 -0.00039 0.00105
Cl27 -0.00012 -0.00001 0.00074
Cl28 0.00200 0.00008 0.00419
Cl29 0.00029 0.00087 0.00006
Cl30 0.00039 0.00001 -0.00013
Cl31 0.00000 0.00087 -0.00059
Cl32 0.00044 -0.00037 0.00028

Cl9 moved by -0.00396 -0.01447 0.00000; energy -90911.053277
Na1 0.00068 0.00061 0.00009
Na2 -0.00073 0.00048 0.00099
Na3 -0.00078 -0.00156 -0.00017
Na4 0.00010 0.00161 0.00107
Na5 -0.00066 0.00007 -0.00097
Cu1 -0.00058 -0.00021 -0.00051
Cu2 -0.00033 -0.00108 -0.00128
Cu3 -0.00051 0.00069 -0.00020
Cu4 -0.01841 -0.06400 -0.00051
Li1 -0.00029 0.00020 -0.00034
Li2 0.00072 0.00023 -0.00065
Li3 0.00005 -0.00014 -0.00090
Li4 -0.00008 0.00014 -0.00125
Li5 -0.00001 0.00020 -0.00092
Li6 -0.00019 -0.00005 -0.00166
Li7 -0.00044 -0.00002 -0.00187
Li8 0.00023 0.00024 -0.00108
Li9 0.00007 -0.00004 -0.00084
Li10 -0.00009 -0.00029 -0.00055
Li11 -0.00065 0.00031 0.00034
Li12 0.00038 0.00015 -0.00060
Li13 0.00026 -0.00017 0.00087
Li14 0.00011 -0.00025 -0.00091
Li15 0.00010 0.00035 0.00106
Li16 0.00040 0.00150 0.00125
Li17 -0.00193 -0.00276 0.00123
Li18 0.00126 -0.00057 -0.00012
Li19 -0.00026 -0.00345 0.00218
Ag1 0.00034 0.00097 -0.00025
Ag2 0.00080 -0.00060 0.00133
K1 0.00113 -0.00039 0.00081
K2 -0.00284 -0.01624 0.00183
Cl1 -0.00026 -0.00082 -0.00015
Cl2 0.00019 0.00017 0.00001
Cl3 0.00602 -0.00954 0.01241
Cl4 -0.00018 -0.00005 0.00093
Cl5 -0.01044 -0.00329 0.00682
Cl6 -0.00018 0.00065 -0.00063
Cl7 -0.00120 0.00175 -0.00126
Cl8 -0.00026 0.00003 0.00067
Cl9 0.02996 0.10788 -0.01827
Cl10 0.00118 -0.00237 -0.00189
Cl11 0.00131 -0.00041 0.00034
Cl12 0.00010 0.00108 -0.00071
Cl13 -0.00120 -0.00063 0.00122
Cl14 -0.00139 -0.00393 0.00183
Cl15 0.00080 -0.00037 0.00207
Cl16 -0.00233 -0.00223 -0.00417
Cl17 0.00052 -0.00083 0.00171
Cl18 0.00111 -0.00048 -0.00099
Cl19 -0.00049 -0.00044 0.00086
Cl20 -0.00023 -0.00034 -0.00030
Cl21 0.00032 -0.00037 0.00076
Cl22 -0.00036 0.00054 0.00070
Cl23 0.00068 0.00022 0.00148
Cl24 -0.00024 -0.00073 -0.00033
Cl25 0.00000 -0.00007 0.00023
Cl26 -0.00011 0.00001 0.00126
Cl27 0.00000 -0.00015 0.00021
Cl28 -0.00164 -0.00018 -0.00404
Cl29 0.00003 -0.00070 0.00019
Cl30 0.00012 0.00024 0.00125
Cl31 -0.00035 -0.00084 -0.00042
Cl32 0.00067 0.00030 0.00073

Cl9 moved by 0.00303 0.00502 0.01381; energy -90911.053864
Na1 0.00065 -0.00058 0.00015
Na2 0.00037 0.00012 0.00157
Na3 -0.00356 0.00141 0.00417
Na4 -0.00032 -0.00037 0.00141
Na5 -0.00026 0.00022 -0.00059
Cu1 -0.00022 -0.00013 -0.00140
Cu2 -0.00118 0.00052 -0.00186
Cu3 -0.00053 0.00058 0.00023
Cu4 0.00229 0.01241 0.00236
Li1 0.00033 -0.00029 -0.00190
Li2 -0.00027 0.00033 -0.00238
Li3 0.00035 -0.00013 -0.00156
Li4 -0.00055 0.00045 -0.00087
Li5 -0.00002 0.00015 -0.00157
Li6 -0.00002 0.00011 -0.00137
Li7 -0.00028 0.00003 -0.00197
Li8 0.00011 0.00017 -0.00157
Li9 -0.00053 0.00017 -0.00219
Li10 0.00090 -0.00036 -0.00163
Li11 0.00035 -0.00023 -0.00029
Li12 0.00027 -0.00005 -0.00091
Li13 -0.00058 -0.00001 -0.00090
Li14 0.00046 0.00073 0.00001
Li15 0.00021 -0.00086 -0.00093
Li16 -0.00012 -0.00061 0.00154
Li17 0.00134 0.00105 0.00266
Li18 -0.00007 0.00038 0.00028
Li19 0.00089 0.00145 0.00469
Ag1 -0.00024 -0.00032 -0.00026
Ag2 -0.00088 -0.00068 0.00224
K1 -0.00133 -0.00017 0.00093
K2 0.00103 0.00448 0.00086
Cl1 -0.00013 0.00020 -0.00019
Cl2 0.00072 -0.00051 0.00095
Cl3 0.00147 -0.00454 0.00150
Cl4 -0.00019 -0.00015 0.00107
Cl5 0.00010 -0.00104 -0.00234
Cl6 -0.00057 0.00018 -0.00035
Cl7 0.00196 -0.00075 -0.00183
Cl8 -0.00039 -0.00035 0.00054
Cl9 -0.00964 -0.02348 -0.02492
Cl10 -0.00090 0.00223 0.00010
Cl11 0.00213 -0.00243 -0.00112
Cl12 -0.00164 0.00038 0.00629
Cl13 -0.00026 -0.00050 -0.00002
Cl14 0.00090 0.00396 -0.00202
Cl15 0.00030 -0.00098 0.00144
Cl16 0.00337 0.00320 0.00080
Cl17 0.00064 -0.00038 0.00171
Cl18 -0.00107 0.00101 0.00065
Cl19 -0.00063 0.00011 0.00139
Cl20 -0.00004 0.00044 -0.00092
Cl21 0.00061 -0.00014 0.00172
Cl22 -0.00022 -0.00001 0.00097
Cl23 0.00074 0.00028 0.00236
Cl24 -0.00004 0.00009 -0.00088
Cl25 0.00004 0.00031 0.00199
Cl26 0.00001 -0.00041 0.00189
Cl27 -0.00014 0.00021 0.00114
Cl28 0.00352 0.00323 0.00543
Cl29 0.00033 0.00018 0.00079
Cl30 0.00030 -0.00028 0.00130
Cl31 -0.00025 0.00020 -0.00012
Cl32 0.00036 -0.00023 0.00166

Cl9 moved by -0.00303 -0.00502 -0.01381; energy -90911.053880
Na1 0.00050 0.00006 -0.00009
Na2 0.00017 -0.00003 -0.00020
Na3 0.00342 -0.00071 -0.00472
Na4 -0.00041 0.00027 0.00031
Na5 0.00005 -0.00009 0.00047
Cu1 -0.00055 -0.00008 -0.00034
Cu2 0.00061 -0.00088 0.00031
Cu3 -0.00019 0.00006 -0.00044
Cu4 -0.00337 -0.01207 -0.00034
Li1 -0.00044 0.00056 0.00023
Li2 0.00087 0.00037 0.00006
Li3 -0.00018 -0.00003 -0.00018
Li4 -0.00014 0.00019 -0.00049
Li5 0.00000 0.00004 0.00004
Li6 -0.00040 -0.00035 -0.00049
Li7 -0.00024 -0.00031 -0.00077
Li8 0.00013 0.00022 -0.00032
Li9 0.00058 -0.00001 0.00039
Li10 -0.00083 0.00009 0.00023
Li11 -0.00045 0.00009 0.00009
Li12 0.00043 -0.00004 0.00019
Li13 0.00011 -0.00001 0.00099
Li14 -0.00056 -0.00079 0.00062
Li15 0.00026 0.00100 0.00097
Li16 0.00037 0.00017 0.00055
Li17 -0.00179 -0.00081 -0.00156
Li18 0.00034 0.00008 0.00040
Li19 -0.00060 -0.00141 -0.00216
Ag1 0.00041 0.00061 -0.00026
Ag2 0.00073 -0.00036 -0.00001
K1 0.00074 0.00005 -0.00054
K2 -0.00002 -0.00432 -0.00016
Cl1 -0.00018 -0.00006 -0.00036
Cl2 -0.00030 -0.00014 -0.00070
Cl3 -0.00159 0.00453 -0.00253
Cl4 -0.00013 0.00006 0.00016
Cl5 0.00104 0.00061 0.00054
Cl6 0.00023 0.00009 -0.00052
Cl7 -0.00242 0.00073 0.00022
Cl8 -0.00005 0.00013 -0.00034
Cl9 0.00902 0.02385 0.02330
Cl10 0.00078 -0.00227 -0.00086
Cl11 -0.00346 0.00114 0.00042
Cl12 0.00111 -0.00011 -0.00619
Cl13 0.00032 0.00026 0.00066
Cl14 -0.00064 -0.00386 0.00095
Cl15 0.00075 0.00175 0.00058
Cl16 -0.00242 -0.00288 -0.00316
Cl17 0.00057 -0.00050 0.00126
Cl18 0.00098 -0.00094 -0.00052
Cl19 -0.00023 -0.00039 0.00013
Cl20 -0.00036 0.00051 0.00057
Cl21 0.00017 -0.00040 -0.00021
Cl22 -0.00029 0.00013 0.00041
Cl23 0.00070 0.00007 0.00097
Cl24 -0.00042 -0.00024 0.00027
Cl25 -0.00021 -0.00036 -0.00042
Cl26 -0.00018 0.00004 0.00042
Cl27 0.00002 -0.00036 -0.00019
Cl28 -0.00327 -0.00344 -0.00542
Cl29 -0.00001 -0.00001 -0.00054
Cl30 0.00021 0.00052 -0.00018
Cl31 -0.00010 -0.00018 -0.00089
Cl32 0.00075 0.00016 -0.00065

Cl10 moved by 0.01500 -0.00001 0.00000; energy -90911.053653
Na1 0.00001 -0.00018 -0.00027
Na2 0.00007 0.00073 0.00039
Na3 -0.00046 0.00059 -0.00001
Na4 -0.00233 -0.00057 0.00112
Na5 -0.00063 0.00027 0.00013
Cu1 -0.00032 -0.00015 -0.00078
Cu2 0.00022 -0.00024 -0.00112
Cu3 0.00043 0.00044 -0.00064
Cu4 -0.00034 0.00013 0.00042
Li1 -0.00032 0.00018 -0.00094
Li2 0.00083 0.00026 -0.00097
Li3 -0.00018 0.00004 -0.00062
Li4 -0.00058 0.00035 -0.00080
Li5 -0.00064 0.00030 -0.00140
Li6 -0.00038 -0.00005 -0.00085
Li7 0.00004 -0.00028 -0.00138
Li8 0.00000 0.00017 -0.00092
Li9 -0.00017 0.00019 -0.00101
Li10 0.00073 -0.00069 0.00002
Li11 0.01283 -0.00244 -0.00713
Li12 0.00144 -0.00004 -0.00044
Li13 -0.00190 0.00043 -0.00037
Li14 0.00002 -0.00077 0.00043
Li15 0.00832 -0.00114 0.00633
Li16 0.00357 -0.00027 0.00079
Li17 0.00301 0.00113 0.00011
Li18 0.00013 -0.00043 0.00019
Li19 -0.00031 0.00117 0.00088
Ag1 0.00037 0.00000 -0.00007
Ag2 -0.00211 -0.00092 0.00090
K1 -0.00019 -0.00033 0.00020
K2 0.01419 -0.00227 -0.01437
Cl1 -0.00008 -0.00402 -0.00157
Cl2 0.00105 -0.00055 0.00000
Cl3 0.00048 -0.00015 -0.00044
Cl4 -0.00005 -0.00015 0.00042
Cl5 -0.00006 0.00051 -0.00076
Cl6 0.00750 0.00645 -0.00393
Cl7 0.00028 -0.00042 -0.00068
Cl8 -0.00075 0.00031 -0.00003
Cl9 -0.00026 -0.00105 -0.00093
Cl10 -0.06098 0.00383 0.01498
Cl11 -0.00003 0.00092 0.00221
Cl12 -0.00116 -0.00166 0.00122
Cl13 0.00105 -0.00026 -0.00002
Cl14 0.00064 0.00069 -0.00105
Cl15 -0.00003 0.00036 0.00059
Cl16 0.00895 -0.00264 -0.00036
Cl17 0.00059 -0.00045 0.00162
Cl18 0.00010 -0.00009 0.00002
Cl19 -0.00025 -0.00016 0.00070
Cl20 0.00431 -0.00049 0.00221
Cl21 0.00022 -0.00013 0.00079
Cl22 -0.00017 0.00005 0.00050
Cl23 0.00090 0.00019 0.00133
Cl24 -0.00186 -0.00102 0.00040
Cl25 0.00019 -0.00022 0.00153
Cl26 -0.00042 -0.00023 0.00151
Cl27 -0.00131 -0.00026 -0.00307
Cl28 -0.00001 0.00016 0.00011
Cl29 0.00158 -0.00019 -0.00035
Cl30 0.00060 0.00027 0.00087
Cl31 0.00288 0.00491 0.00392
Cl32 0.00071 -0.00011 0.00044

Cl10 moved by -0.01500 0.00001 0.00000; energy -90911.053653
Na1 0.00115 -0.00035 0.00035
Na2 0.00046 -0.00063 0.00098
Na3 0.00012 0.00013 -0.00041
Na4 0.00161 0.00047 0.00059
Na5 0.00042 -0.00014 -0.00026
Cu1 -0.00046 -0.00006 -0.00096
Cu2 -0.00082 -0.00011 -0.00044
Cu3 -0.00117 0.00020 0.00044
Cu4 -0.00080 0.00011 0.00130
Li1 0.00021 0.00009 -0.00074
Li2 -0.00023 0.00044 -0.00135
Li3 0.00035 -0.00020 -0.00112
Li4 -0.00011 0.00029 -0.00055
Li5 0.00062 -0.00011 -0.00014
Li6 -0.00004 -0.00019 -0.00101
Li7 -0.00055 0.00000 -0.00135
Li8 0.00024 0.00021 -0.00097
Li9 0.00023 -0.00003 -0.00078
Li10 -0.00068 0.00042 -0.00142
Li11 -0.01391 0.00260 0.00766
Li12 -0.00074 -0.00005 -0.00028
Li13 0.00143 -0.00045 0.00046
Li14 -0.00012 0.00070 0.00019
Li15 -0.00761 0.00120 -0.00579
Li16 -0.00333 -0.00013 0.00130
Li17 -0.00334 -0.00096 0.00091
Li18 0.00014 0.00089 0.00048
Li19 0.00028 -0.00107 0.00117
Ag1 -0.00020 0.00028 -0.00044
Ag2 0.00196 -0.00012 0.00134
K1 -0.00040 0.00021 0.00020
K2 -0.01277 0.00234 0.01446
Cl1 -0.00022 0.00415 0.00103
Cl2 -0.00065 -0.00010 0.00025
Cl3 -0.00055 0.00015 -0.00050
Cl4 -0.00028 0.00006 0.00081
Cl5 0.00113 -0.00096 -0.00097
Cl6 -0.00797 -0.00634 0.00317
Cl7 -0.00072 0.00040 -0.00092
Cl8 0.00032 -0.00053 0.00024
Cl9 0.00004 0.00145 -0.00008
Cl10 0.06121 -0.00390 -0.01636
Cl11 -0.00129 -0.00224 -0.00298
Cl12 0.00065 0.00197 -0.00130
Cl13 -0.00098 0.00002 0.00065
Cl14 -0.00038 -0.00053 -0.00001
Cl15 0.00107 0.00040 0.00143
Cl16 -0.00784 0.00281 -0.00202
Cl17 0.00063 -0.00042 0.00134
Cl18 -0.00019 0.00018 0.00012
Cl19 -0.00062 -0.00012 0.00083
Cl20 -0.00485 0.00148 -0.00264
Cl21 0.00056 -0.00040 0.00073
Cl22 -0.00035 0.00006 0.00087
Cl23 0.00054 0.00016 0.00201
Cl24 0.00143 0.00084 -0.00097
Cl25 -0.00037 0.00017 0.00004
Cl26 0.00024 -0.00015 0.00080
Cl27 0.00123 0.00010 0.00396
Cl28 0.00037 -0.00024 0.00007
Cl29 -0.00126 0.00037 0.00061
Cl30 -0.00009 -0.00002 0.00025
Cl31 -0.00320 -0.00483 -0.00487
Cl32 0.00040 0.00004 0.00058

Cl10 moved by 0.00396 0.01447 0.00000; energy -90911.053748
Na1 0.00044 -0.00010 0.00015
Na2 0.00118 -0.00042 0.00116
Na3 0.00014 0.00029 -0.00058
Na4 -0.00161 0.00026 0.00113
Na5 0.00062 -0.00025 -0.00056
Cu1 -0.00032 -0.00015 -0.00068
Cu2 0.00010 -0.00025 -0.00155
Cu3 0.00012 0.00157 -0.00008
Cu4 -0.00088 -0.00080 0.00110
Li1 -0.00008 0.00009 -0.00078
Li2 0.00027 0.00040 -0.00121
Li3 0.00012 0.00004 -0.00096
Li4 -0.00057 0.00042 -0.00119
Li5 -0.00066 0.00044 -0.00187
Li6 -0.00016 -0.00008 -0.00101
Li7 -0.00027 -0.00020 -0.00135
Li8 0.00012 0.00001 -0.00082
Li9 0.00074 0.00001 0.00020
Li10 -0.00028 -0.00011 0.00093
Li11 0.00088 0.00304 -0.00008
Li12 0.00066 -0.00027 -0.00197
Li13 -0.00117 0.00059 0.00074
Li14 -0.00066 -0.00248 0.00030
Li15 0.00114 0.00371 0.00010
Li16 0.00152 0.00395 0.00152
Li17 0.00128 0.00767 0.00028
Li18 -0.00041 -0.00224 0.00032
Li19 0.00107 -0.00046 0.00092
Ag1 -0.00042 0.00012 0.00059
Ag2 -0.00109 -0.00026 0.00044
K1 -0.00053 -0.00104 0.00019
K2 0.00192 0.00025 -0.00120
Cl1 -0.00372 0.00784 0.00279
Cl2 0.00019 0.00053 -0.00005
Cl3 -0.00019 0.00086 -0.00066
Cl4 -0.00024 -0.00001 0.00095
Cl5 0.00120 0.00216 -0.00092
Cl6 0.00833 0.00504 -0.00420
Cl7 -0.00020 0.00079 -0.00082
Cl8 -0.00001 0.00091 0.00007
Cl9 -0.00144 0.00257 0.00103
Cl10 -0.01237 -0.04686 0.00385
Cl11 0.00101 0.00022 0.00319
Cl12 -0.00259 0.00665 -0.00555
Cl13 0.00019 -0.00030 0.00041
Cl14 0.00084 0.00053 -0.00113
Cl15 0.00039 -0.00007 0.00101
Cl16 0.00041 -0.00127 -0.00113
Cl17 0.00055 -0.00062 0.00149
Cl18 -0.00030 0.00027 -0.00001
Cl19 -0.00043 -0.00010 0.00064
Cl20 -0.00043 -0.00059 -0.00014
Cl21 0.00043 -0.00029 0.00020
Cl22 -0.00020 0.00017 0.00080
Cl23 0.00072 0.00011 0.00126
Cl24 -0.00165 0.00450 -0.00744
Cl25 -0.00020 -0.00059 0.00077
Cl26 -0.00020 -0.00022 0.00180
Cl27 -0.00058 -0.00203 0.00063
Cl28 0.00026 0.00037 0.00023
Cl29 0.00037 -0.00061 0.00010
Cl30 0.00050 0.00120 0.00055
Cl31 0.00557 0.00523 0.00548
Cl32 0.00057 -0.00009 0.00061

Cl10 moved by -0.00396 -0.01447 0.00000; energy -90911.053748
Na1 0.00072 -0.00043 -0.00008
Na2 -0.00065 0.00052 0.00021
Na3 -0.00048 0.00042 0.00016
Na4 0.00088 -0.00034 0.00059
Na5 -0.00083 0.00039 0.00042
Cu1 -0.00045 -0.00006 -0.00106
Cu2 -0.00070 -0.00011 0.00000
Cu3 -0.00083 -0.00093 -0.00013
Cu4 -0.00026 0.00105 0.00062
Li1 -0.00003 0.00017 -0.00089
Li2 0.00034 0.00030 -0.00110
Li3 0.00005 -0.00019 -0.00077
Li4 -0.00012 0.00021 -0.00017
Li5 0.00063 -0.00024 0.00033
Li6 -0.00027 -0.00016 -0.00085
Li7 -0.00025 -0.00008 -0.00139
Li8 0.00013 0.00037 -0.00108
Li9 -0.00069 0.00014 -0.00200
Li10 0.00034 -0.00017 -0.00233
Li11 -0.00092 -0.00319 -0.00016
Li12 0.00004 0.00019 0.00125
Li13 0.00072 -0.00062 -0.00064
Li14 0.00056 0.00241 0.00032
Li15 -0.00070 -0.00355 -0.00011
Li16 -0.00104 -0.00343 0.00052
Li17 -0.00187 -0.00871 0.00065
Li18 0.00068 0.00269 0.00034
Li19 -0.00112 0.00055 0.00113
Ag1 0.00058 0.00016 -0.00110
Ag2 0.00095 -0.00079 0.00178
K1 -0.00006 0.00092 0.00022
K2 -0.00100 -0.00010 0.00204
Cl1 0.00332 -0.00758 -0.00326
Cl2 0.00021 -0.00116 0.00030
Cl3 0.00012 -0.00087 -0.00028
Cl4 -0.00008 -0.00008 0.00028
Cl5 -0.00013 -0.00260 -0.00082
Cl6 -0.00884 -0.00484 0.00343
Cl7 -0.00023 -0.00080 -0.00077
Cl8 -0.00043 -0.00112 0.00014
Cl9 0.00124 -0.00220 -0.00206
Cl10 0.01250 0.04702 -0.00459
Cl11 -0.00236 -0.00151 -0.00398
Cl12 0.00216 -0.00648 0.00562
Cl13 -0.00014 0.00006 0.00023
Cl14 -0.00057 -0.00038 0.00007
Cl15 0.00066 0.00083 0.00102
Cl16 0.00044 0.00154 -0.00128
Cl17 0.00067 -0.00026 0.00147
Cl18 0.00020 -0.00019 0.00014
Cl19 -0.00044 -0.00018 0.00089
Cl20 0.00004 0.00153 -0.00020
Cl21 0.00035 -0.00024 0.00132
Cl22 -0.00031 -0.00005 0.00057
Cl23 0.00072 0.00025 0.00207
Cl24 0.00116 -0.00459 0.00671
Cl25 0.00001 0.00055 0.00080
Cl26 0.00002 -0.00016 0.00051
Cl27 0.00048 0.00186 0.00022
Cl28 0.00011 -0.00045 -0.00006
Cl29 -0.00004 0.00077 0.00014
Cl30 0.00002 -0.00095 0.00058
Cl31 -0.00582 -0.00514 -0.00637
Cl32 0.00054 0.00001 0.00041

Cl10 moved by 0.00303 0.00502 0.01381; energy -90911.053667
Na1 0.00044 -0.00003 -0.00028
Na2 0.00033 0.00031 0.00155
Na3 0.00018 0.00014 -0.00064
Na4 -0.00115 0.00012 0.00205
Na5 0.00027 -0.00017 -0.00025
Cu1 -0.00031 0.00013 -0.00131
Cu2 0.00008 -0.00052 -0.00208
Cu3 -0.00026 0.00068 -0.00020
Cu4 -0.00082 -0.00029 0.00169
Li1 -0.00008 0.00015 -0.00148
Li2 -0.00047 0.00052 -0.00264
Li3 0.00130 -0.00038 -0.00186
Li4 -0.00063 0.00008 -0.00180
Li5 -0.00048 0.00017 -0.00192
Li6 -0.00003 -0.00017 -0.00168
Li7 -0.00022 -0.00017 -0.00213
Li8 0.00008 0.00016 -0.00143
Li9 -0.00004 0.00025 -0.00120
Li10 0.00056 0.00089 -0.00061
Li11 -0.00539 0.00255 0.00564
Li12 0.00046 -0.00129 -0.00152
Li13 -0.00058 0.00030 0.00034
Li14 -0.00016 -0.00101 0.00068
Li15 0.00790 -0.00057 0.01219
Li16 0.00058 0.00139 0.00404
Li17 0.00029 0.00297 0.00299
Li18 -0.00019 -0.00067 0.00069
Li19 0.00021 0.00001 0.00189
Ag1 0.00039 0.00033 -0.00097
Ag2 -0.00108 -0.00077 0.00180
K1 -0.00051 -0.00034 0.00017
K2 -0.01145 0.00228 0.01244
Cl1 -0.00239 0.00535 0.00027
Cl2 0.00023 -0.00006 0.00010
Cl3 -0.00008 0.00031 -0.00138
Cl4 -0.00029 0.00039 0.00132
Cl5 0.00088 0.00067 -0.00174
Cl6 0.00074 0.00030 -0.00249
Cl7 -0.00022 0.00022 -0.00135
Cl8 -0.00031 0.00032 0.00041
Cl9 -0.00104 0.00245 -0.00001
Cl10 0.00288 -0.01575 -0.05903
Cl11 0.00227 0.00232 0.00427
Cl12 -0.00008 -0.00232 -0.00013
Cl13 -0.00040 0.00011 0.00098
Cl14 0.00009 -0.00028 -0.00103
Cl15 0.00046 0.00028 0.00197
Cl16 0.00193 -0.00075 -0.00246
Cl17 0.00069 -0.00061 0.00221
Cl18 -0.00002 -0.00009 0.00035
Cl19 -0.00047 -0.00022 0.00128
Cl20 0.00187 -0.00037 -0.00027
Cl21 0.00048 -0.00065 0.00156
Cl22 -0.00027 0.00028 0.00202
Cl23 0.00055 -0.00014 0.00205
Cl24 -0.00025 -0.00507 0.00263
Cl25 0.00058 -0.00046 0.00166
Cl26 0.00013 0.00014 0.00246
Cl27 -0.00357 0.00007 0.01353
Cl28 0.00014 0.00017 0.00072
Cl29 -0.00016 -0.00006 0.00007
Cl30 0.00058 0.00045 0.00126
Cl31 0.00529 0.00590 0.00350
Cl32 0.00047 0.00008 0.00112

Cl10 moved by -0.00303 -0.00502 -0.01381; energy -90911.053682
Na1 0.00071 -0.00050 0.00034
Na2 0.00020 -0.00020 -0.00018
Na3 -0.00052 0.00057 0.00022
Na4 0.00043 -0.00021 -0.00032
Na5 -0.00048 0.00030 0.00012
Cu1 -0.00046 -0.00034 -0.00043
Cu2 -0.00069 0.00017 0.00054
Cu3 -0.00047 -0.00005 -0.00002
Cu4 -0.00031 0.00054 0.00003
Li1 -0.00003 0.00012 -0.00020
Li2 0.00105 0.00019 0.00031
Li3 -0.00111 0.00021 0.00012
Li4 -0.00006 0.00055 0.00046
Li5 0.00045 0.00002 0.00038
Li6 -0.00040 -0.00007 -0.00018
Li7 -0.00029 -0.00011 -0.00061
Li8 0.00016 0.00022 -0.00046
Li9 0.00010 -0.00009 -0.00058
Li10 -0.00050 -0.00115 -0.00077
Li11 0.00510 -0.00268 -0.00584
Li12 0.00024 0.00119 0.00081
Li13 0.00012 -0.00031 -0.00023
Li14 0.00006 0.00094 -0.00005
Li15 -0.00676 0.00048 -0.01138
Li16 -0.00031 -0.00173 -0.00198
Li17 -0.00063 -0.00295 -0.00194
Li18 0.00047 0.00112 -0.00003
Li19 -0.00026 0.00008 0.00015
Ag1 -0.00023 -0.00005 0.00045
Ag2 0.00094 -0.00028 0.00041
K1 -0.00008 0.00023 0.00023
K2 0.01293 -0.00213 -0.01198
Cl1 0.00204 -0.00517 -0.00082
Cl2 0.00018 -0.00058 0.00014
Cl3 0.00000 -0.00033 0.00045
Cl4 -0.00004 -0.00047 -0.00009
Cl5 0.00019 -0.00112 0.00002
Cl6 -0.00103 0.00001 0.00161
Cl7 -0.00021 -0.00024 -0.00024
Cl8 -0.00013 -0.00053 -0.00021
Cl9 0.00084 -0.00208 -0.00101
Cl10 -0.00383 0.01584 0.05754
Cl11 -0.00371 -0.00374 -0.00516
Cl12 -0.00042 0.00262 0.00006
Cl13 0.00046 -0.00035 -0.00035
Cl14 0.00017 0.00043 -0.00001
Cl15 0.00058 0.00048 0.00006
Cl16 -0.00108 0.00102 0.00005
Cl17 0.00052 -0.00027 0.00075
Cl18 -0.00008 0.00017 -0.00021
Cl19 -0.00040 -0.00005 0.00025
Cl20 -0.00228 0.00133 -0.00007
Cl21 0.00031 0.00011 -0.00004
Cl22 -0.00024 -0.00017 -0.00064
Cl23 0.00089 0.00049 0.00128
Cl24 -0.00019 0.00501 -0.00323
Cl25 -0.00076 0.00041 -0.00009
Cl26 -0.00031 -0.00051 -0.00015
Cl27 0.00334 -0.00024 -0.01222
Cl28 0.00023 -0.00026 -0.00054
Cl29 0.00049 0.00022 0.00018
Cl30 -0.00006 -0.00019 -0.00014
Cl31 -0.00551 -0.00576 -0.00443
Cl32 0.00064 -0.00015 -0.00010

Cl11 moved by 0.01500 -0.00001 0.00000; energy -90911.053808
Na1 0.00013 0.00053 -0.00050
Na2 0.00055 0.00010 0.00044
Na3 -0.00147 -0.00004 -0.00018
Na4 -0.00112 0.00026 0.00120
Na5 -0.00032 0.00015 0.00006
Cu1 -0.00025 -0.00050 -0.00087
Cu2 0.00398 -0.00573 -0.00874
Cu3 0.00005 -0.00194 -0.00117
Cu4 -0.00044 0.00088 0.00023
Li1 -0.00082 0.00010 -0.00041
Li2 0.00096 0.00020 -0.00088
Li3 -0.00007 -0.00006 -0.00105
Li4 -0.00025 0.00079 -0.00349
Li5 -0.00023 0.00025 -0.00063
Li6 -0.00189 0.00060 -0.00110
Li7 0.00079 -0.00046 -0.00071
Li8 -0.00021 0.00031 -0.00098
Li9 -0.00012 0.00002 -0.00066
Li10 0.00047 -0.00021 -0.00031
Li11 0.00077 -0.00002 0.00027
Li12 0.00062 -0.00017 -0.00028
Li13 -0.00054 0.00005 0.00036
Li14 0.00004 -0.00005 0.00040
Li15 -0.00007 0.00019 -0.00013
Li16 0.00018 -0.00053 0.00080
Li17 0.00095 0.00054 -0.00151
Li18 0.00048 -0.00013 0.00075
Li19 -0.00114 0.00017 0.00066
Ag1 0.00001 -0.00048 -0.00044
Ag2 0.00576 0.00097 -0.00202
K1 0.00183 0.00375 -0.00011
K2 -0.00192 -0.00060 -0.00017
Cl1 -0.00055 0.00024 -0.00040
Cl2 0.00044 -0.00030 -0.00021
Cl3 0.00067 -0.00048 -0.00036
Cl4 -0.00004 -0.00014 0.00090
Cl5 0.00005 -0.00029 -0.00061
Cl6 -0.00099 0.00035 -0.00236
Cl7 0.00274 0.00385 -0.00235
Cl8 -0.00047 0.00004 0.00009
Cl9 0.00674 -0.00376 0.00250
Cl10 0.00057 0.00155 0.00216
Cl11 -0.03988 0.00434 0.02071
Cl12 -0.00026 0.00012 0.00018
Cl13 0.00514 -0.00163 0.00317
Cl14 0.00061 -0.00011 -0.00008
Cl15 0.01059 0.00932 -0.00614
Cl16 0.00104 0.00017 -0.00133
Cl17 0.00048 -0.00264 0.00505
Cl18 0.00033 -0.00002 0.00018
Cl19 0.00058 -0.00039 0.00032
Cl20 0.00174 -0.00743 -0.00362
Cl21 -0.00033 0.00012 0.00040
Cl22 0.00024 0.00147 0.00200
Cl23 0.00089 0.00020 0.00154
Cl24 -0.00007 0.00310 0.00093
Cl25 0.00005 -0.00001 0.00043
Cl26 0.00021 -0.00049 0.00062
Cl27 -0.00038 -0.00007 0.00064
Cl28 0.00160 -0.00600 -0.00295
Cl29 0.00032 -0.00004 -0.00021
Cl30 0.00035 0.00004 -0.00006
Cl31 -0.00005 0.00008 -0.00053
Cl32 0.00091 -0.00008 0.00056

Cl11 moved by -0.01500 0.00001 0.00000; energy -90911.053828
Na1 0.00103 -0.00106 0.00057
Na2 -0.00002 0.00000 0.00094
Na3 0.00114 0.00076 -0.00023
Na4 0.00040 -0.00035 0.00052
Na5 0.00011 -0.00002 -0.00019
Cu1 -0.00052 0.00029 -0.00086
Cu2 -0.00415 0.00503 0.00636
Cu3 -0.00086 0.00230 0.00096
Cu4 -0.00069 -0.00062 0.00149
Li1 0.00072 0.00016 -0.00127
Li2 -0.00037 0.00050 -0.00145
Li3 0.00025 -0.00010 -0.00069
Li4 -0.00048 -0.00015 0.00213
Li5 0.00021 -0.00006 -0.00091
Li6 0.00147 -0.00084 -0.00074
Li7 -0.00129 0.00019 -0.00203
Li8 0.00045 0.00007 -0.00091
Li9 0.00017 0.00013 -0.00114
Li10 -0.00040 -0.00006 -0.00109
Li11 -0.00087 -0.00011 -0.00047
Li12 0.00007 0.00008 -0.00045
Li13 0.00008 -0.00007 -0.00026
Li14 -0.00014 -0.00002 0.00022
Li15 0.00054 -0.00004 0.00017
Li16 0.00007 0.00011 0.00129
Li17 -0.00125 -0.00036 0.00256
Li18 -0.00021 0.00059 -0.00009
Li19 0.00109 -0.00008 0.00137
Ag1 0.00015 0.00075 -0.00007
Ag2 -0.00639 -0.00199 0.00461
K1 -0.00239 -0.00389 0.00053
K2 0.00294 0.00076 0.00091
Cl1 0.00024 -0.00011 -0.00013
Cl2 -0.00003 -0.00034 0.00046
Cl3 -0.00075 0.00046 -0.00057
Cl4 -0.00028 0.00006 0.00033
Cl5 0.00102 -0.00015 -0.00112
Cl6 0.00067 -0.00008 0.00152
Cl7 -0.00322 -0.00394 0.00079
Cl8 0.00004 -0.00025 0.00012
Cl9 -0.00679 0.00403 -0.00343
Cl10 -0.00069 -0.00160 -0.00291
Cl11 0.03844 -0.00510 -0.02102
Cl12 -0.00022 0.00015 -0.00022
Cl13 -0.00522 0.00143 -0.00262
Cl14 -0.00035 0.00027 -0.00097
Cl15 -0.00940 -0.00838 0.00801
Cl16 -0.00013 0.00008 -0.00109
Cl17 0.00078 0.00174 -0.00205
Cl18 -0.00043 0.00010 -0.00005
Cl19 -0.00145 0.00012 0.00120
Cl20 -0.00210 0.00851 0.00329
Cl21 0.00111 -0.00065 0.00111
Cl22 -0.00075 -0.00137 -0.00064
Cl23 0.00055 0.00015 0.00180
Cl24 -0.00036 -0.00324 -0.00153
Cl25 -0.00023 -0.00003 0.00115
Cl26 -0.00038 0.00010 0.00173
Cl27 0.00026 -0.00008 0.00031
Cl28 -0.00125 0.00590 0.00311
Cl29 0.00000 0.00020 0.00046
Cl30 0.00015 0.00021 0.00119
Cl31 -0.00030 -0.00006 -0.00047
Cl32 0.00019 0.00000 0.00046

Cl11 moved by 0.00396 0.01447 0.00000; energy -90911.053501
Na1 0.00131 -0.00064 0.00002
Na2 0.00009 -0.00109 0.00075
Na3 -0.00053 0.00048 -0.00054
Na4 0.00016 -0.00018 0.00056
Na5 -0.00013 -0.00004 0.00002
Cu1 -0.00067 -0.00120 -0.00098
Cu2 -0.00169 -0.00059 0.00161
Cu3 0.00792 0.03869 -0.00037
Cu4 -0.00007 -0.00042 0.00088
Li1 0.00059 -0.00012 -0.00136
Li2 0.00020 0.00026 -0.00194
Li3 -0.00019 0.00001 -0.00138
Li4 -0.00042 0.00242 -0.00165
Li5 0.00010 0.00025 -0.00087
Li6 -0.00104 0.00020 -0.00067
Li7 -0.00056 -0.00001 -0.00046
Li8 0.00090 0.00001 0.00014
Li9 -0.00003 -0.00008 -0.00079
Li10 0.00006 -0.00020 -0.00054
Li11 0.00010 0.00010 -0.00081
Li12 0.00028 0.00002 -0.00040
Li13 -0.00025 0.00011 0.00010
Li14 0.00016 -0.00011 0.00086
Li15 -0.00019 0.00028 -0.00051
Li16 -0.00023 -0.00116 0.00094
Li17 0.00093 0.00197 0.00194
Li18 0.00007 0.00008 0.00108
Li19 -0.00029 0.00023 0.00163
Ag1 -0.00048 -0.00124 -0.00023
Ag2 0.00052 -0.00027 0.00107
K1 0.00363 0.01345 0.00060
K2 -0.00125 0.00039 0.00001
Cl1 -0.00006 0.00054 -0.00028
Cl2 0.00021 -0.00028 -0.00014
Cl3 -0.00009 0.00053 -0.00060
Cl4 -0.00026 -0.00041 0.00061
Cl5 0.00014 0.00091 -0.00195
Cl6 -0.00021 -0.00041 -0.00102
Cl7 0.00133 0.00174 -0.00188
Cl8 -0.00008 -0.00012 -0.00058
Cl9 -0.00203 -0.00005 -0.00107
Cl10 0.00164 0.00084 0.00298
Cl11 -0.00633 -0.08236 0.00315
Cl12 -0.00029 -0.00004 -0.00018
Cl13 0.00084 -0.00114 0.00089
Cl14 -0.00013 0.00066 -0.00067
Cl15 0.00732 0.00280 -0.00408
Cl16 0.00054 -0.00028 -0.00117
Cl17 -0.00423 0.00633 -0.00957
Cl18 -0.00008 0.00070 0.00018
Cl19 -0.00070 0.00046 0.00085
Cl20 -0.00697 0.00556 0.00540
Cl21 0.00066 0.00033 0.00078
Cl22 0.00099 0.00110 0.00242
Cl23 0.00076 0.00059 0.00156
Cl24 -0.00064 0.00548 -0.00105
Cl25 -0.00012 -0.00001 0.00107
Cl26 -0.00035 -0.00081 0.00154
Cl27 -0.00015 -0.00011 0.00092
Cl28 -0.00169 0.00591 0.00245
Cl29 0.00011 0.00001 0.00038
Cl30 0.00028 0.00013 0.00011
Cl31 -0.00008 0.00033 -0.00046
Cl32 0.00061 -0.00048 0.00067

Cl11 moved by -0.00396 -0.01447 0.00000; energy -90911.053541
Na1 -0.00018 0.00012 0.00005
Na2 0.00045 0.00121 0.00063
Na3 0.00020 0.00023 0.00012
Na4 -0.00089 0.00009 0.00117
Na5 -0.00008 0.00017 -0.00016
Cu1 -0.00010 0.00101 -0.00077
Cu2 0.00106 0.00035 -0.00306
Cu3 -0.00863 -0.03415 -0.00029
Cu4 -0.00107 0.00068 0.00084
Li1 -0.00071 0.00038 -0.00032
Li2 0.00039 0.00044 -0.00038
Li3 0.00037 -0.00017 -0.00035
Li4 -0.00029 -0.00181 0.00029
Li5 -0.00012 -0.00006 -0.00067
Li6 0.00061 -0.00044 -0.00119
Li7 0.00005 -0.00027 -0.00229
Li8 -0.00066 0.00037 -0.00204
Li9 0.00008 0.00024 -0.00101
Li10 0.00000 -0.00006 -0.00086
Li11 -0.00019 -0.00024 0.00063
Li12 0.00042 -0.00012 -0.00032
Li13 -0.00022 -0.00013 0.00000
Li14 -0.00026 0.00005 -0.00025
Li15 0.00066 -0.00013 0.00055
Li16 0.00049 0.00073 0.00117
Li17 -0.00126 -0.00180 -0.00094
Li18 0.00021 0.00038 -0.00042
Li19 0.00024 -0.00013 0.00041
Ag1 0.00064 0.00153 -0.00029
Ag2 -0.00059 -0.00077 0.00111
K1 -0.00452 -0.01458 -0.00021
K2 0.00228 -0.00023 0.00074
Cl1 -0.00026 -0.00041 -0.00026
Cl2 0.00020 -0.00037 0.00038
Cl3 0.00002 -0.00055 -0.00034
Cl4 -0.00006 0.00033 0.00063
Cl5 0.00093 -0.00138 0.00023
Cl6 -0.00012 0.00069 0.00016
Cl7 -0.00179 -0.00176 0.00030
Cl8 -0.00036 -0.00009 0.00079
Cl9 0.00180 0.00047 0.00004
Cl10 -0.00174 -0.00089 -0.00372
Cl11 0.00533 0.07777 -0.00335
Cl12 -0.00020 0.00031 0.00014
Cl13 -0.00077 0.00091 -0.00025
Cl14 0.00039 -0.00051 -0.00039
Cl15 -0.00620 -0.00206 0.00603
Cl16 0.00035 0.00055 -0.00123
Cl17 0.00537 -0.00712 0.01238
Cl18 -0.00001 -0.00063 -0.00004
Cl19 -0.00017 -0.00074 0.00068
Cl20 0.00649 -0.00454 -0.00569
Cl21 0.00012 -0.00087 0.00074
Cl22 -0.00153 -0.00100 -0.00108
Cl23 0.00068 -0.00024 0.00177
Cl24 0.00022 -0.00548 0.00045
Cl25 -0.00006 -0.00004 0.00050
Cl26 0.00016 0.00045 0.00078
Cl27 0.00003 -0.00005 0.00003
Cl28 0.00209 -0.00602 -0.00230
Cl29 0.00021 0.00016 -0.00013
Cl30 0.00022 0.00013 0.00102
Cl31 -0.00027 -0.00032 -0.00054
Cl32 0.00050 0.00041 0.00035

Cl11 moved by 0.00303 0.00502 0.01381; energy -90911.053827
Na1 0.00070 -0.00027 0.00118
Na2 0.00007 -0.00043 0.00110
Na3 -0.00045 0.00033 0.00071
Na4 0.00019 -0.00027 0.00047
Na5 -0.00007 0.00000 -0.00064
Cu1 -0.00070 -0.00053 -0.00087
Cu2 -0.00516 0.00535 0.01133
Cu3 0.00049 0.00735 -0.00020
Cu4 -0.00051 0.00046 0.00121
Li1 0.00067 0.00009 -0.00146
Li2 0.00008 -0.00018 -0.00216
Li3 -0.00017 -0.00010 -0.00174
Li4 -0.00322 0.00168 -0.00358
Li5 0.00064 -0.00008 -0.00158
Li6 0.00013 -0.00040 -0.00124
Li7 -0.00012 0.00036 -0.00204
Li8 0.00001 0.00032 -0.00171
Li9 -0.00001 0.00009 -0.00161
Li10 -0.00023 0.00000 -0.00183
Li11 0.00018 -0.00059 -0.00128
Li12 -0.00011 0.00001 -0.00153
Li13 0.00026 -0.00010 -0.00081
Li14 -0.00004 0.00010 -0.00026
Li15 -0.00030 0.00019 -0.00122
Li16 -0.00013 -0.00090 0.00117
Li17 -0.00200 0.00214 -0.00262
Li18 0.00027 0.00070 -0.00015
Li19 -0.00004 0.00013 0.00070
Ag1 -0.00025 0.00002 0.00057
Ag2 -0.00122 -0.00146 0.00260
K1 0.00087 0.00527 0.00185
K2 -0.00066 -0.00026 0.00168
Cl1 -0.00012 0.00037 0.00024
Cl2 0.00007 -0.00044 0.00075
Cl3 -0.00027 0.00012 -0.00017
Cl4 0.00010 -0.00009 0.00124
Cl5 0.00059 -0.00112 -0.00073
Cl6 -0.00057 -0.00020 0.00285
Cl7 -0.00095 -0.00117 -0.00097
Cl8 -0.00015 -0.00045 0.00094
Cl9 0.00260 -0.00172 -0.00122
Cl10 0.00304 0.00326 0.00431
Cl11 0.01173 -0.02990 -0.03199
Cl12 0.00005 -0.00015 0.00082
Cl13 0.00107 -0.00047 -0.00092
Cl14 -0.00012 0.00032 -0.00127
Cl15 -0.00429 -0.00408 0.00242
Cl16 0.00044 0.00004 -0.00090
Cl17 0.00222 -0.00373 0.00479
Cl18 0.00009 0.00016 -0.00076
Cl19 -0.00088 0.00004 0.00123
Cl20 -0.00460 0.00758 0.00268
Cl21 0.00042 -0.00017 0.00130
Cl22 0.00148 0.00191 0.00223
Cl23 0.00077 0.00017 0.00246
Cl24 0.00089 0.00275 -0.00161
Cl25 -0.00016 0.00013 0.00162
Cl26 -0.00064 -0.00007 0.00671
Cl27 0.00009 0.00018 0.00166
Cl28 -0.00294 0.00723 0.00278
Cl29 0.00000 0.00027 0.00088
Cl30 0.00016 0.00003 0.00122
Cl31 0.00005 0.00031 0.00063
Cl32 0.00056 -0.00008 0.00070

Cl11 moved by -0.00303 -0.00502 -0.01381; energy -90911.053845
Na1 0.00045 -0.00025 -0.00111
Na2 0.00046 0.00053 0.00027
Na3 0.00012 0.00037 -0.00112
Na4 -0.00092 0.00018 0.00125
Na5 -0.00014 0.00013 0.00051
Cu1 -0.00007 0.00033 -0.00088
Cu2 0.00555 -0.00606 -0.01379
Cu3 -0.00132 -0.00676 -0.00018
Cu4 -0.00063 -0.00021 0.00051
Li1 -0.00078 0.00017 -0.00022
Li2 0.00050 0.00089 -0.00018
Li3 0.00035 -0.00006 0.00000
Li4 0.00252 -0.00106 0.00222
Li5 -0.00067 0.00027 0.00003
Li6 -0.00054 0.00016 -0.00063
Li7 -0.00040 -0.00064 -0.00071
Li8 0.00023 0.00006 -0.00019
Li9 0.00006 0.00007 -0.00019
Li10 0.00029 -0.00026 0.00042
Li11 -0.00027 0.00045 0.00108
Li12 0.00081 -0.00011 0.00081
Li13 -0.00072 0.00008 0.00090
Li14 -0.00006 -0.00016 0.00088
Li15 0.00076 -0.00002 0.00125
Li16 0.00039 0.00045 0.00093
Li17 0.00169 -0.00193 0.00369
Li18 0.00001 -0.00024 0.00082
Li19 -0.00001 -0.00004 0.00135
Ag1 0.00041 0.00027 -0.00108
Ag2 0.00104 0.00040 -0.00039
K1 -0.00148 -0.00547 -0.00140
K2 0.00168 0.00043 -0.00092
Cl1 -0.00019 -0.00023 -0.00079
Cl2 0.00034 -0.00020 -0.00051
Cl3 0.00019 -0.00013 -0.00076
Cl4 -0.00044 0.00001 -0.00001
Cl5 0.00048 0.00067 -0.00101
Cl6 0.00023 0.00047 -0.00366
Cl7 0.00052 0.00117 -0.00063
Cl8 -0.00029 0.00024 -0.00072
Cl9 -0.00282 0.00210 0.00018
Cl10 -0.00306 -0.00322 -0.00493
Cl11 -0.01399 0.02896 0.03212
Cl12 -0.00053 0.00042 -0.00085
Cl13 -0.00102 0.00023 0.00157
Cl14 0.00038 -0.00017 0.00021
Cl15 0.00532 0.00483 -0.00036
Cl16 0.00045 0.00022 -0.00151
Cl17 -0.00097 0.00288 -0.00176
Cl18 -0.00019 -0.00008 0.00089
Cl19 0.00001 -0.00032 0.00030
Cl20 0.00413 -0.00654 -0.00302
Cl21 0.00037 -0.00038 0.00022
Cl22 -0.00203 -0.00184 -0.00089
Cl23 0.00066 0.00018 0.00087
Cl24 -0.00130 -0.00287 0.00101
Cl25 -0.00002 -0.00018 -0.00004
Cl26 0.00046 -0.00030 -0.00454
Cl27 -0.00021 -0.00033 -0.00070
Cl28 0.00334 -0.00740 -0.00262
Cl29 0.00031 -0.00010 -0.00063
Cl30 0.00035 0.00022 -0.00008
Cl31 -0.00040 -0.00029 -0.00164
Cl32 0.00053 0.00002 0.00033

Cl12 moved by 0.01500 -0.00001 0.00000; energy -90911.053784
Na1 0.00041 -0.00025 -0.00002
Na2 -0.00018 0.00021 0.00090
Na3 -0.00031 0.00042 -0.00013
Na4 -0.00034 -0.00033 0.00087
Na5 -0.00055 0.00107 -0.00030
Cu1 -0.00053 -0.00004 -0.00076
Cu2 -0.00009 -0.00030 -0.00081
Cu3 -0.00047 0.00031 -0.00007
Cu4 0.00070 0.00001 0.00077
Li1 -0.00069 0.00029 -0.00143
Li2 0.00125 0.00023 -0.00122
Li3 -0.00048 0.00008 -0.00063
Li4 -0.00044 0.00031 -0.00065
Li5 0.00002 -0.00045 -0.00064
Li6 -0.00039 -0.00002 -0.00109
Li7 0.00045 -0.00056 -0.00088
Li8 -0.00129 0.00064 -0.00133
Li9 0.00401 -0.00017 0.00039
Li10 0.00288 -0.00015 -0.00043
Li11 -0.00043 0.00096 -0.00027
Li12 0.00042 -0.00047 -0.00042
Li13 -0.00244 -0.00043 0.00038
Li14 0.00309 0.00023 0.00043
Li15 0.00315 -0.00026 0.00020
Li16 0.00018 -0.00057 0.00118
Li17 0.00335 -0.00024 0.00129
Li18 -0.00205 -0.00009 0.00064
Li19 -0.00003 0.00073 0.00309
Ag1 0.00055 0.00005 -0.00027
Ag2 -0.00132 -0.00032 0.00083
K1 -0.00041 0.00002 -0.00017
K2 0.00099 -0.00017 0.00064
Cl1 0.00046 -0.00014 -0.00026
Cl2 0.00810 -0.00220 0.00141
Cl3 0.00043 -0.00363 -0.00242
Cl4 0.00051 -0.00024 0.00046
Cl5 0.00272 0.00354 0.00263
Cl6 0.00808 -0.00217 0.00163
Cl7 0.00073 -0.00005 -0.00118
Cl8 0.00511 0.00378 -0.00259
Cl9 -0.00090 0.00006 -0.00176
Cl10 -0.00095 -0.00227 0.00082
Cl11 -0.00068 -0.00069 -0.00003
Cl12 -0.04346 -0.00047 -0.00568
Cl13 0.00015 -0.00013 0.00019
Cl14 -0.00019 0.00026 -0.00052
Cl15 0.00032 0.00046 0.00112
Cl16 0.00570 0.00421 -0.00452
Cl17 0.00073 -0.00043 0.00126
Cl18 0.00010 -0.00002 -0.00001
Cl19 -0.00025 -0.00028 0.00153
Cl20 0.00029 0.00027 -0.00027
Cl21 -0.00023 -0.00032 -0.00077
Cl22 -0.00016 -0.00002 0.00055
Cl23 0.00180 0.00005 0.00129
Cl24 -0.00010 0.00000 -0.00010
Cl25 0.00268 0.00413 0.00440
Cl26 -0.00058 0.00013 0.00104
Cl27 0.00028 -0.00311 -0.00076
Cl28 -0.00009 -0.00001 0.00036
Cl29 0.00090 -0.00017 0.00009
Cl30 -0.00072 -0.00203 0.00185
Cl31 -0.00076 0.00073 -0.00062
Cl32 0.00092 0.00005 0.00077

Cl12 moved by -0.01500 0.00001 0.00000; energy -90911.053790
Na1 0.00075 -0.00028 0.00009
Na2 0.00072 -0.00011 0.00047
Na3 -0.00002 0.00029 -0.00029
Na4 -0.00039 0.00023 0.00086
Na5 0.00035 -0.00094 0.00016
Cu1 -0.00025 -0.00017 -0.00099
Cu2 -0.00050 -0.00006 -0.00075
Cu3 -0.00026 0.00032 -0.00014
Cu4 -0.00184 0.00024 0.00094
Li1 0.00058 -0.00003 -0.00025
Li2 -0.00065 0.00048 -0.00111
Li3 0.00065 -0.00024 -0.00110
Li4 -0.00026 0.00033 -0.00071
Li5 -0.00004 0.00064 -0.00089
Li6 -0.00003 -0.00022 -0.00076
Li7 -0.00098 0.00028 -0.00186
Li8 0.00154 -0.00026 -0.00058
Li9 -0.00377 0.00027 -0.00190
Li10 -0.00330 0.00004 -0.00066
Li11 0.00032 -0.00110 0.00008
Li12 0.00027 0.00039 -0.00030
Li13 0.00198 0.00040 -0.00029
Li14 -0.00319 -0.00035 0.00020
Li15 -0.00267 0.00046 -0.00016
Li16 0.00007 0.00015 0.00091
Li17 -0.00379 0.00047 -0.00051
Li18 0.00232 0.00056 0.00004
Li19 0.00023 -0.00070 -0.00122
Ag1 -0.00039 0.00023 -0.00024
Ag2 0.00117 -0.00073 0.00141
K1 -0.00019 -0.00014 0.00057
K2 0.00004 0.00034 0.00010
Cl1 -0.00078 0.00026 -0.00028
Cl2 -0.00749 0.00150 -0.00112
Cl3 -0.00052 0.00361 0.00148
Cl4 -0.00084 0.00015 0.00078
Cl5 -0.00167 -0.00404 -0.00441
Cl6 -0.00861 0.00252 -0.00256
Cl7 -0.00116 0.00003 -0.00043
Cl8 -0.00564 -0.00408 0.00287
Cl9 0.00067 0.00034 0.00078
Cl10 0.00086 0.00216 -0.00157
Cl11 -0.00064 -0.00060 -0.00071
Cl12 0.04314 0.00066 0.00544
Cl13 -0.00009 -0.00011 0.00044
Cl14 0.00045 -0.00011 -0.00053
Cl15 0.00073 0.00030 0.00090
Cl16 -0.00472 -0.00387 0.00204
Cl17 0.00048 -0.00045 0.00170
Cl18 -0.00020 0.00010 0.00015
Cl19 -0.00062 0.00000 0.00000
Cl20 -0.00069 0.00068 -0.00008
Cl21 0.00102 -0.00022 0.00226
Cl22 -0.00035 0.00014 0.00082
Cl23 -0.00036 0.00031 0.00205
Cl24 -0.00035 -0.00014 -0.00051
Cl25 -0.00284 -0.00411 -0.00278
Cl26 0.00040 -0.00051 0.00127
Cl27 -0.00038 0.00295 0.00171
Cl28 0.00046 -0.00007 -0.00018
Cl29 -0.00059 0.00035 0.00016
Cl30 0.00121 0.00232 -0.00075
Cl31 0.00041 -0.00072 -0.00038
Cl32 0.00019 -0.00012 0.00025

Cl12 moved by 0.00396 0.01447 0.00000; energy -90911.053750
Na1 0.00063 -0.00037 0.00007
Na2 0.00079 -0.00020 0.00026
Na3 -0.00006 0.00043 -0.00031
Na4 -0.00066 -0.00149 0.00091
Na5 0.00086 -0.00044 0.00005
Cu1 -0.00038 0.00001 -0.00098
Cu2 -0.00040 -0.00031 -0.00075
Cu3 -0.00037 0.00028 0.00024
Cu4 -0.00031 0.00011 -0.00065
Li1 -0.00064 0.00039 -0.00178
Li2 0.00051 0.00009 -0.00235
Li3 0.00083 -0.00034 -0.00144
Li4 -0.00037 0.00018 -0.00055
Li5 -0.00045 -0.00191 -0.00082
Li6 0.00041 -0.00028 0.00001
Li7 -0.00059 -0.00018 -0.00017
Li8 -0.00060 0.00064 -0.00041
Li9 0.00073 0.00298 -0.00088
Li10 0.00076 0.00294 -0.00069
Li11 0.00107 -0.00048 0.00002
Li12 -0.00005 -0.00177 -0.00036
Li13 -0.00129 0.00040 -0.00011
Li14 0.00111 0.00347 0.00019
Li15 0.00071 0.00252 -0.00010
Li16 -0.00037 -0.00214 0.00107
Li17 0.00043 0.00303 0.00040
Li18 -0.00092 0.00065 0.00011
Li19 0.00062 0.00291 0.00109
Ag1 -0.00003 0.00025 -0.00033
Ag2 -0.00067 -0.00020 0.00163
K1 -0.00050 0.00008 -0.00035
K2 0.00036 0.00005 0.00136
Cl1 -0.00016 0.00103 -0.00029
Cl2 0.00037 -0.00144 0.00023
Cl3 -0.00299 0.00464 0.00289
Cl4 -0.00019 0.00066 0.00050
Cl5 0.00427 0.00317 0.00345
Cl6 -0.00020 -0.00109 -0.00037
Cl7 -0.00016 -0.00070 -0.00074
Cl8 0.00492 0.00235 -0.00253
Cl9 -0.00042 -0.00076 -0.00022
Cl10 -0.00207 0.00647 -0.00488
Cl11 -0.00069 -0.00083 -0.00052
Cl12 -0.01223 -0.04670 0.00157
Cl13 0.00003 -0.00009 0.00009
Cl14 0.00023 0.00063 -0.00019
Cl15 0.00060 0.00044 0.00046
Cl16 0.00561 0.00268 -0.00435
Cl17 0.00065 -0.00045 0.00116
Cl18 -0.00014 0.00004 0.00021
Cl19 -0.00054 -0.00058 0.00080
Cl20 -0.00017 0.00115 -0.00035
Cl21 0.00024 -0.00099 0.00081
Cl22 -0.00029 0.00003 0.00105
Cl23 0.00090 -0.00032 0.00176
Cl24 -0.00007 0.00053 -0.00061
Cl25 0.00461 0.00380 0.00558
Cl26 0.00009 0.00060 0.00115
Cl27 -0.00291 0.00446 0.00284
Cl28 0.00012 0.00000 0.00056
Cl29 0.00009 0.00082 0.00009
Cl30 -0.00183 0.00616 -0.00463
Cl31 0.00040 0.00229 -0.00047
Cl32 0.00072 0.00075 0.00057

Cl12 moved by -0.00396 -0.01447 0.00000; energy -90911.053747
Na1 0.00053 -0.00016 0.00000
Na2 -0.00025 0.00030 0.00111
Na3 -0.00028 0.00028 -0.00011
Na4 -0.00006 0.00140 0.00082
Na5 -0.00107 0.00057 -0.00018
Cu1 -0.00040 -0.00022 -0.00076
Cu2 -0.00020 -0.00005 -0.00080
Cu3 -0.00035 0.00036 -0.00044
Cu4 -0.00083 0.00013 0.00237
Li1 0.00053 -0.00012 0.00010
Li2 0.00009 0.00062 0.00002
Li3 -0.00065 0.00018 -0.00030
Li4 -0.00033 0.00046 -0.00081
Li5 0.00043 0.00211 -0.00072
Li6 -0.00084 0.00005 -0.00187
Li7 0.00007 -0.00010 -0.00257
Li8 0.00085 -0.00027 -0.00147
Li9 -0.00070 -0.00282 -0.00093
Li10 -0.00068 -0.00321 -0.00071
Li11 -0.00117 0.00035 -0.00022
Li12 0.00074 0.00167 -0.00036
Li13 0.00083 -0.00040 0.00022
Li14 -0.00148 -0.00444 0.00043
Li15 -0.00004 -0.00158 0.00012
Li16 0.00063 0.00171 0.00103
Li17 -0.00074 -0.00285 0.00063
Li18 0.00120 -0.00021 0.00055
Li19 -0.00067 -0.00282 0.00095
Ag1 0.00019 0.00004 -0.00018
Ag2 0.00051 -0.00084 0.00059
K1 -0.00009 -0.00020 0.00076
K2 0.00067 0.00012 -0.00061
Cl1 -0.00016 -0.00089 -0.00025
Cl2 0.00001 0.00081 0.00001
Cl3 0.00298 -0.00472 -0.00388
Cl4 -0.00014 -0.00075 0.00073
Cl5 -0.00326 -0.00365 -0.00526
Cl6 -0.00009 0.00136 -0.00048
Cl7 -0.00028 0.00069 -0.00086
Cl8 -0.00545 -0.00259 0.00279
Cl9 0.00020 0.00116 -0.00077
Cl10 0.00191 -0.00644 0.00402
Cl11 -0.00064 -0.00047 -0.00022
Cl12 0.01178 0.04711 -0.00159
Cl13 0.00003 -0.00015 0.00054
Cl14 0.00003 -0.00048 -0.00086
Cl15 0.00044 0.00032 0.00157
Cl16 -0.00463 -0.00240 0.00189
Cl17 0.00057 -0.00043 0.00180
Cl18 0.00004 0.00004 -0.00008
Cl19 -0.00033 0.00030 0.00073
Cl20 -0.00023 -0.00021 0.00000
Cl21 0.00055 0.00045 0.00069
Cl22 -0.00023 0.00009 0.00032
Cl23 0.00055 0.00067 0.00157
Cl24 -0.00038 -0.00067 -0.00001
Cl25 -0.00470 -0.00379 -0.00392
Cl26 -0.00028 -0.00098 0.00117
Cl27 0.00273 -0.00456 -0.00185
Cl28 0.00025 -0.00009 -0.00038
Cl29 0.00023 -0.00065 0.00016
Cl30 0.00239 -0.00600 0.00585
Cl31 -0.00076 -0.00227 -0.00054
Cl32 0.00039 -0.00083 0.00046

Cl12 moved by 0.00303 0.00502 0.01381; energy -90911.053791
Na1 0.00061 -0.00024 -0.00060
Na2 0.00067 -0.00018 0.00022
Na3 0.00046 0.00026 -0.00130
Na4 -0.00049 -0.00059 0.00125
Na5 -0.00006 0.00021 0.00105
Cu1 0.00059 -0.00053 -0.00128
Cu2 -0.00020 -0.00022 -0.00165
Cu3 -0.00041 0.00047 -0.00068
Cu4 -0.00035 -0.00093 -0.00021
Li1 -0.00054 0.00023 -0.00208
Li2 0.00049 -0.00057 -0.00237
Li3 0.00056 -0.00025 -0.00110
Li4 -0.00035 0.00020 -0.00119
Li5 -0.00006 -0.00066 -0.00035
Li6 -0.00036 -0.00002 -0.00153
Li7 0.00022 0.00045 -0.00173
Li8 -0.00014 0.00039 -0.00098
Li9 0.00212 0.00072 0.00358
Li10 0.00058 0.00093 0.00241
Li11 -0.00006 0.00018 0.00107
Li12 0.00010 -0.00063 0.00023
Li13 -0.00129 0.00005 0.00147
Li14 0.00077 0.00129 0.00355
Li15 0.00076 0.00066 0.00328
Li16 -0.00001 -0.00084 0.00132
Li17 0.00097 0.00078 0.00437
Li18 -0.00097 0.00028 0.00161
Li19 0.00227 0.00057 0.00289
Ag1 -0.00037 0.00031 -0.00174
Ag2 -0.00021 -0.00030 0.00079
K1 -0.00066 -0.00014 -0.00102
K2 0.00075 0.00070 -0.00025
Cl1 0.00004 0.00027 -0.00116
Cl2 0.00231 -0.00112 -0.00109
Cl3 -0.00244 0.00457 0.00104
Cl4 -0.00014 0.00016 0.00070
Cl5 0.00516 0.00494 0.00299
Cl6 0.00268 -0.00105 -0.00135
Cl7 -0.00049 -0.00016 -0.00063
Cl8 -0.00053 -0.00081 -0.00105
Cl9 -0.00170 0.00087 0.00555
Cl10 0.00031 -0.00370 -0.00007
Cl11 -0.00049 -0.00092 0.00048
Cl12 -0.01433 -0.01330 -0.03851
Cl13 -0.00005 -0.00023 0.00098
Cl14 0.00015 0.00040 0.00011
Cl15 0.00044 0.00002 0.00168
Cl16 -0.00011 -0.00075 -0.00227
Cl17 0.00052 -0.00073 0.00204
Cl18 -0.00027 0.00020 0.00071
Cl19 0.00000 -0.00046 0.00177
Cl20 -0.00026 0.00066 0.00006
Cl21 -0.00127 0.00011 0.00618
Cl22 -0.00030 0.00052 0.00134
Cl23 0.00062 0.00010 0.00166
Cl24 -0.00012 0.00004 0.00064
Cl25 0.00544 0.00573 0.00495
Cl26 -0.00020 0.00014 0.00155
Cl27 -0.00230 0.00409 0.00118
Cl28 0.00033 0.00043 0.00122
Cl29 0.00029 0.00022 -0.00076
Cl30 0.00054 -0.00384 0.00138
Cl31 -0.00017 0.00088 -0.00163
Cl32 0.00092 0.00019 0.00122

Cl12 moved by -0.00303 -0.00502 -0.01381; energy -90911.053791
Na1 0.00055 -0.00029 0.00067
Na2 -0.00014 0.00028 0.00115
Na3 -0.00081 0.00045 0.00088
Na4 -0.00024 0.00051 0.00047
Na5 -0.00015 -0.00008 -0.00118
Cu1 -0.00135 0.00032 -0.00046
Cu2 -0.00040 -0.00015 0.00010
Cu3 -0.00031 0.00017 0.00047
Cu4 -0.00079 0.00119 0.00192
Li1 0.00043 0.00003 0.00041
Li2 0.00011 0.00127 0.00004
Li3 -0.00039 0.00009 -0.00064
Li4 -0.00034 0.00044 -0.00017
Li5 0.00003 0.00084 -0.00118
Li6 -0.00006 -0.00022 -0.00032
Li7 -0.00073 -0.00073 -0.00099
Li8 0.00039 -0.00001 -0.00090
Li9 -0.00166 -0.00069 -0.00489
Li10 -0.00063 -0.00116 -0.00375
Li11 -0.00004 -0.00031 -0.00126
Li12 0.00059 0.00053 -0.00095
Li13 0.00083 -0.00006 -0.00136
Li14 -0.00091 -0.00147 -0.00291
Li15 -0.00027 -0.00041 -0.00325
Li16 0.00027 0.00043 0.00077
Li17 -0.00164 -0.00045 -0.00389
Li18 0.00125 0.00017 -0.00096
Li19 -0.00224 -0.00050 -0.00091
Ag1 0.00053 -0.00002 0.00122
Ag2 0.00007 -0.00075 0.00142
K1 0.00007 0.00002 0.00143
K2 0.00027 -0.00054 0.00099
Cl1 -0.00036 -0.00014 0.00063
Cl2 -0.00193 0.00048 0.00132
Cl3 0.00240 -0.00464 -0.00199
Cl4 -0.00018 -0.00024 0.00053
Cl5 -0.00421 -0.00551 -0.00481
Cl6 -0.00298 0.00133 0.00051
Cl7 0.00006 0.00016 -0.00096
Cl8 0.00013 0.00062 0.00123
Cl9 0.00152 -0.00049 -0.00671
Cl10 -0.00042 0.00360 -0.00066
Cl11 -0.00084 -0.00038 -0.00123
Cl12 0.01380 0.01358 0.03853
Cl13 0.00011 -0.00001 -0.00034
Cl14 0.00012 -0.00025 -0.00115
Cl15 0.00061 0.00074 0.00034
Cl16 0.00097 0.00098 -0.00011
Cl17 0.00069 -0.00014 0.00091
Cl18 0.00017 -0.00012 -0.00058
Cl19 -0.00086 0.00018 -0.00024
Cl20 -0.00015 0.00028 -0.00041
Cl21 0.00201 -0.00064 -0.00454
Cl22 -0.00022 -0.00040 0.00003
Cl23 0.00082 0.00025 0.00166
Cl24 -0.00034 -0.00019 -0.00124
Cl25 -0.00548 -0.00563 -0.00329
Cl26 0.00002 -0.00051 0.00075
Cl27 0.00215 -0.00420 -0.00023
Cl28 0.00004 -0.00051 -0.00105
Cl29 0.00003 -0.00005 0.00101
Cl30 -0.00005 0.00411 -0.00029
Cl31 -0.00018 -0.00087 0.00062
Cl32 0.00019 -0.00025 -0.00020

Cl13 moved by 0.01500 -0.00001 0.00000; energy -90911.053794
Na1 0.00344 0.00588 0.00015
Na2 0.00029 -0.00026 0.00075
Na3 0.00375 0.00675 -0.00060
Na4 0.00026 -0.00011 0.00083
Na5 0.00020 0.00001 -0.00014
Cu1 -0.00025 0.00014 -0.00079
Cu2 -0.00199 -0.00057 -0.00012
Cu3 -0.00150 -0.00001 -0.00018
Cu4 -0.00067 0.00000 0.00139
Li1 -0.00003 -0.00030 -0.00074
Li2 -0.00029 0.00044 -0.00096
Li3 0.00098 -0.00019 -0.00085
Li4 0.00418 0.00012 -0.00235
Li5 -0.00050 0.00020 -0.00125
Li6 0.00158 0.00034 -0.00312
Li7 -0.00165 0.00043 -0.00166
Li8 0.00070 -0.00015 -0.00053
Li9 -0.00009 0.00017 -0.00107
Li10 -0.00006 -0.00013 -0.00068
Li11 -0.00040 0.00007 -0.00048
Li12 0.00015 0.00004 -0.00032
Li13 -0.00001 -0.00010 0.00001
Li14 -0.00023 0.00000 0.00024
Li15 0.00016 0.00011 0.00008
Li16 -0.00019 -0.00002 0.00116
Li17 -0.00082 0.00026 0.00033
Li18 0.00000 0.00026 0.00020
Li19 0.00046 -0.00017 0.00121
Ag1 -0.00045 0.00112 -0.00035
Ag2 0.00160 -0.00165 0.00379
K1 -0.00086 0.00072 0.00003
K2 0.00968 -0.00243 -0.00489
Cl1 0.00007 0.00006 -0.00014
Cl2 0.00000 -0.00022 0.00027
Cl3 -0.00051 0.00020 -0.00061
Cl4 -0.00100 -0.00006 -0.00081
Cl5 0.00110 -0.00033 -0.00110
Cl6 -0.00010 0.00012 -0.00038
Cl7 -0.00109 -0.00224 0.00032
Cl8 -0.00006 -0.00013 -0.00014
Cl9 0.00111 0.00114 -0.00143
Cl10 0.00095 -0.00014 -0.00103
Cl11 0.00457 -0.00124 -0.00015
Cl12 -0.00012 0.00010 -0.00012
Cl13 -0.04237 -0.01042 0.00577
Cl14 -0.00004 -0.00092 -0.00091
Cl15 0.00772 -0.00096 0.00304
Cl16 -0.00028 0.00028 -0.00130
Cl17 0.00605 0.00294 -0.00154
Cl18 -0.00057 0.00056 0.00017
Cl19 -0.00095 -0.00140 0.00166
Cl20 0.00171 0.00435 0.00235
Cl21 0.00119 -0.00061 0.00058
Cl22 0.00037 -0.00388 -0.00152
Cl23 0.00030 0.00040 0.00161
Cl24 0.00040 -0.00031 -0.00049
Cl25 0.00017 0.00005 0.00099
Cl26 0.00085 -0.00026 0.00113
Cl27 0.00005 -0.00012 0.00024
Cl28 0.00073 -0.00032 0.00001
Cl29 -0.00012 0.00012 0.00055
Cl30 0.00046 -0.00005 0.00109
Cl31 -0.00006 -0.00003 -0.00056
Cl32 0.00199 0.00237 0.00333

Cl13 moved by -0.01500 0.00001 0.00000; energy -90911.053792
Na1 -0.00234 -0.00638 -0.00008
Na2 0.00024 0.00035 0.00062
Na3 -0.00405 -0.00619 0.00019
Na4 -0.00098 0.00002 0.00089
Na5 -0.00042 0.00012 0.00001
Cu1 -0.00053 -0.00035 -0.00095
Cu2 0.00140 0.00023 -0.00142
Cu3 0.00079 0.00064 -0.00004
Cu4 -0.00047 0.00026 0.00033
Li1 -0.00008 0.00057 -0.00094
Li2 0.00088 0.00027 -0.00137
Li3 -0.00080 0.00003 -0.00089
Li4 -0.00444 0.00040 0.00062
Li5 0.00048 0.00000 -0.00028
Li6 -0.00209 -0.00056 0.00112
Li7 0.00113 -0.00071 -0.00107
Li8 -0.00044 0.00053 -0.00136
Li9 0.00014 -0.00001 -0.00072
Li10 0.00013 -0.00013 -0.00072
Li11 0.00030 -0.00020 0.00028
Li12 0.00055 -0.00013 -0.00040
Li13 -0.00046 0.00008 0.00010
Li14 0.00013 -0.00006 0.00038
Li15 0.00030 0.00005 -0.00004
Li16 0.00044 -0.00042 0.00093
Li17 0.00050 -0.00007 0.00067
Li18 0.00028 0.00020 0.00047
Li19 -0.00052 0.00026 0.00084
Ag1 0.00060 -0.00085 -0.00016
Ag2 -0.00172 0.00056 -0.00140
K1 0.00028 -0.00084 0.00037
K2 -0.00917 0.00276 0.00605
Cl1 -0.00039 0.00008 -0.00040
Cl2 0.00041 -0.00042 -0.00003
Cl3 0.00044 -0.00022 -0.00033
Cl4 0.00065 -0.00002 0.00209
Cl5 -0.00003 -0.00011 -0.00063
Cl6 -0.00024 0.00016 -0.00049
Cl7 0.00065 0.00224 -0.00192
Cl8 -0.00039 -0.00008 0.00034
Cl9 -0.00132 -0.00076 0.00043
Cl10 -0.00108 0.00008 0.00028
Cl11 -0.00579 -0.00008 -0.00057
Cl12 -0.00036 0.00017 0.00008
Cl13 0.04258 0.01018 -0.00514
Cl14 0.00031 0.00107 -0.00014
Cl15 -0.00684 0.00176 -0.00108
Cl16 0.00119 -0.00003 -0.00111
Cl17 -0.00474 -0.00373 0.00442
Cl18 0.00047 -0.00048 -0.00003
Cl19 0.00009 0.00110 -0.00012
Cl20 -0.00211 -0.00337 -0.00267
Cl21 -0.00041 0.00007 0.00093
Cl22 -0.00090 0.00398 0.00289
Cl23 0.00114 -0.00005 0.00172
Cl24 -0.00086 0.00018 -0.00012
Cl25 -0.00035 -0.00009 0.00058
Cl26 -0.00103 -0.00012 0.00117
Cl27 -0.00018 -0.00004 0.00071
Cl28 -0.00036 0.00023 0.00017
Cl29 0.00044 0.00005 -0.00030
Cl30 0.00006 0.00030 0.00003
Cl31 -0.00029 0.00005 -0.00045
Cl32 -0.00088 -0.00246 -0.00234

Cl13 moved by 0.00396 0.01447 0.00000; energy -90911.053594
Na1 0.00659 0.02225 0.00056
Na2 0.00007 -0.00102 0.00063
Na3 0.00796 0.02068 -0.00150
Na4 -0.00020 -0.00007 0.00016
Na5 -0.00005 0.00011 -0.00002
Cu1 -0.00069 -0.00160 -0.00091
Cu2 -0.00060 0.00004 -0.00070
Cu3 -0.00118 0.00077 -0.00051
Cu4 -0.00078 -0.00071 0.00066
Li1 -0.00050 -0.00135 -0.00083
Li2 0.00104 0.00011 -0.00165
Li3 0.00026 -0.00011 -0.00186
Li4 0.00023 0.00375 -0.00055
Li5 -0.00053 0.00034 -0.00141
Li6 0.00075 0.00300 -0.00073
Li7 -0.00099 0.00017 -0.00086
Li8 -0.00008 0.00006 0.00005
Li9 0.00046 0.00000 -0.00016
Li10 0.00002 -0.00028 -0.00064
Li11 -0.00026 0.00009 -0.00068
Li12 0.00031 0.00011 -0.00037
Li13 -0.00023 -0.00008 0.00008
Li14 -0.00010 -0.00007 0.00039
Li15 0.00023 0.00013 -0.00004
Li16 0.00027 -0.00029 0.00076
Li17 -0.00043 0.00030 0.00069
Li18 0.00047 0.00014 0.00090
Li19 -0.00027 0.00006 0.00169
Ag1 0.00102 -0.00030 -0.00015
Ag2 -0.00024 -0.00060 0.00086
K1 0.00051 -0.00069 0.00048
K2 0.00053 0.00123 0.00040
Cl1 -0.00011 0.00037 -0.00027
Cl2 0.00030 -0.00030 -0.00036
Cl3 0.00013 0.00041 -0.00044
Cl4 -0.00032 -0.00114 0.00014
Cl5 0.00039 0.00016 -0.00088
Cl6 -0.00023 0.00002 -0.00044
Cl7 -0.00050 0.00262 -0.00303
Cl8 -0.00019 -0.00010 -0.00019
Cl9 0.00120 0.00069 -0.00145
Cl10 0.00008 -0.00021 -0.00024
Cl11 -0.00079 -0.00142 -0.00013
Cl12 -0.00022 0.00016 -0.00017
Cl13 -0.02114 -0.06563 -0.00075
Cl14 -0.00061 0.00182 0.00041
Cl15 0.00088 -0.00096 0.00123
Cl16 0.00044 -0.00031 -0.00133
Cl17 0.00593 0.00177 -0.00123
Cl18 0.00038 0.00172 0.00004
Cl19 -0.00175 0.00307 -0.00220
Cl20 0.00202 0.00208 0.00254
Cl21 0.00026 0.00056 0.00074
Cl22 -0.00370 0.00535 0.00436
Cl23 0.00087 0.00077 0.00167
Cl24 -0.00016 0.00017 -0.00026
Cl25 0.00004 0.00053 0.00074
Cl26 -0.00010 -0.00062 0.00107
Cl27 -0.00011 -0.00010 0.00084
Cl28 0.00019 0.00060 0.00003
Cl29 0.00003 0.00006 0.00061
Cl30 0.00018 -0.00020 0.00051
Cl31 -0.00017 -0.00002 -0.00038
Cl32 0.00315 0.00194 0.00408

Cl13 moved by -0.00396 -0.01447 0.00000; energy -90911.053598
Na1 -0.00495 -0.02108 -0.00043
Na2 0.00047 0.00112 0.00073
Na3 -0.00896 -0.02160 0.00121
Na4 -0.00053 -0.00001 0.00156
Na5 -0.00016 0.00002 -0.00011
Cu1 -0.00008 0.00139 -0.00083
Cu2 0.00000 -0.00041 -0.00086
Cu3 0.00045 -0.00012 0.00030
Cu4 -0.00035 0.00096 0.00105
Li1 0.00039 0.00162 -0.00085
Li2 -0.00045 0.00059 -0.00067
Li3 -0.00009 -0.00006 0.00013
Li4 -0.00093 -0.00311 -0.00079
Li5 0.00051 -0.00015 -0.00013
Li6 -0.00117 -0.00323 -0.00113
Li7 0.00046 -0.00044 -0.00188
Li8 0.00033 0.00033 -0.00194
Li9 -0.00040 0.00016 -0.00163
Li10 0.00005 0.00001 -0.00076
Li11 0.00016 -0.00023 0.00048
Li12 0.00039 -0.00020 -0.00036
Li13 -0.00023 0.00006 0.00002
Li14 0.00000 0.00001 0.00023
Li15 0.00024 0.00003 0.00008
Li16 -0.00002 -0.00014 0.00133
Li17 0.00011 -0.00012 0.00032
Li18 -0.00020 0.00031 -0.00023
Li19 0.00021 0.00004 0.00036
Ag1 -0.00086 0.00059 -0.00036
Ag2 0.00007 -0.00042 0.00130
K1 -0.00110 0.00057 -0.00008
K2 0.00056 -0.00108 0.00030
Cl1 -0.00021 -0.00024 -0.00027
Cl2 0.00011 -0.00034 0.00060
Cl3 -0.00020 -0.00043 -0.00050
Cl4 -0.00002 0.00106 0.00114
Cl5 0.00068 -0.00060 -0.00085
Cl6 -0.00010 0.00025 -0.00042
Cl7 0.00008 -0.00263 0.00146
Cl8 -0.00025 -0.00012 0.00040
Cl9 -0.00143 -0.00030 0.00045
Cl10 -0.00019 0.00014 -0.00053
Cl11 -0.00057 0.00013 -0.00061
Cl12 -0.00027 0.00011 0.00013
Cl13 0.02124 0.06532 0.00138
Cl14 0.00087 -0.00165 -0.00145
Cl15 0.00019 0.00171 0.00080
Cl16 0.00046 0.00057 -0.00108
Cl17 -0.00462 -0.00262 0.00414
Cl18 -0.00047 -0.00165 0.00009
Cl19 0.00086 -0.00331 0.00368
Cl20 -0.00240 -0.00114 -0.00285
Cl21 0.00052 -0.00110 0.00078
Cl22 0.00326 -0.00531 -0.00305
Cl23 0.00057 -0.00041 0.00166
Cl24 -0.00029 -0.00032 -0.00035
Cl25 -0.00022 -0.00057 0.00083
Cl26 -0.00008 0.00025 0.00124
Cl27 -0.00001 -0.00005 0.00011
Cl28 0.00018 -0.00068 0.00015
Cl29 0.00029 0.00011 -0.00036
Cl30 0.00033 0.00045 0.00062
Cl31 -0.00018 0.00004 -0.00063
Cl32 -0.00208 -0.00204 -0.00311

Cl13 moved by 0.00303 0.00502 0.01381; energy -90911.053801
Na1 0.00324 0.00940 0.00186
Na2 0.00014 -0.00035 0.00106
Na3 0.00257 0.00685 0.00115
Na4 0.00007 -0.00073 -0.00030
Na5 -0.00051 0.00022 -0.00148
Cu1 -0.00072 -0.00104 -0.00066
Cu2 -0.00130 -0.00025 0.00046
Cu3 -0.00129 0.00029 0.00169
Cu4 -0.00058 -0.00010 0.00069
Li1 -0.00032 -0.00053 -0.00062
Li2 0.00093 0.00015 -0.00159
Li3 0.00028 -0.00118 -0.00215
Li4 0.00037 0.00134 0.00260
Li5 -0.00060 0.00018 -0.00200
Li6 -0.00185 0.00160 -0.00154
Li7 -0.00052 0.00002 -0.00159
Li8 0.00060 0.00111 -0.00135
Li9 -0.00005 0.00025 -0.00159
Li10 0.00002 -0.00016 -0.00141
Li11 -0.00037 -0.00009 -0.00153
Li12 0.00131 -0.00031 -0.00157
Li13 -0.00044 -0.00002 -0.00112
Li14 -0.00004 -0.00003 -0.00047
Li15 0.00073 -0.00007 -0.00102
Li16 0.00019 -0.00038 0.00077
Li17 -0.00037 0.00030 0.00022
Li18 -0.00010 0.00044 -0.00067
Li19 0.00056 0.00041 0.00033
Ag1 -0.00001 0.00043 0.00101
Ag2 0.00171 -0.00231 0.00680
K1 -0.00037 0.00016 0.00143
K2 -0.00486 0.00192 0.00516
Cl1 0.00008 0.00012 0.00111
Cl2 0.00023 -0.00072 0.00118
Cl3 -0.00034 0.00012 0.00019
Cl4 -0.00260 -0.00007 0.00838
Cl5 0.00049 -0.00023 -0.00051
Cl6 -0.00004 0.00004 0.00026
Cl7 -0.00063 -0.00524 0.00110
Cl8 -0.00044 -0.00040 0.00073
Cl9 -0.00020 -0.00020 -0.00089
Cl10 -0.00021 0.00006 0.00026
Cl11 0.00254 -0.00117 -0.00204
Cl12 -0.00034 -0.00004 0.00067
Cl13 -0.00711 -0.02633 -0.03420
Cl14 -0.00048 0.00159 -0.00063
Cl15 0.00399 -0.00038 0.00059
Cl16 -0.00084 0.00019 0.00156
Cl17 0.00000 -0.00105 0.00026
Cl18 0.00014 0.00070 -0.00104
Cl19 -0.00005 -0.00250 0.00126
Cl20 0.00483 0.00766 0.00354
Cl21 0.00015 0.00012 0.00098
Cl22 -0.00313 0.00528 0.00241
Cl23 0.00057 0.00052 0.00210
Cl24 0.00005 0.00000 -0.00102
Cl25 0.00018 0.00018 0.00175
Cl26 -0.00040 -0.00012 0.00128
Cl27 -0.00020 0.00028 0.00137
Cl28 0.00044 -0.00004 -0.00066
Cl29 0.00022 0.00043 0.00149
Cl30 0.00079 -0.00022 0.00146
Cl31 -0.00021 0.00020 0.00025
Cl32 0.00409 0.00371 0.00423

Cl13 moved by -0.00303 -0.00502 -0.01381; energy -90911.053793
Na1 -0.00204 -0.00973 -0.00188
Na2 0.00039 0.00044 0.00032
Na3 -0.00294 -0.00622 -0.00148
Na4 -0.00079 0.00064 0.00202
Na5 0.00031 -0.00009 0.00135
Cu1 -0.00005 0.00084 -0.00108
Cu2 0.00070 -0.00011 -0.00201
Cu3 0.00056 0.00036 -0.00188
Cu4 -0.00055 0.00035 0.00103
Li1 0.00021 0.00080 -0.00106
Li2 -0.00033 0.00056 -0.00074
Li3 -0.00011 0.00102 0.00041
Li4 -0.00090 -0.00073 -0.00406
Li5 0.00058 0.00001 0.00047
Li6 0.00122 -0.00179 -0.00065
Li7 0.00001 -0.00030 -0.00116
Li8 -0.00035 -0.00074 -0.00055
Li9 0.00010 -0.00010 -0.00021
Li10 0.00005 -0.00010 0.00001
Li11 0.00027 -0.00004 0.00133
Li12 -0.00063 0.00021 0.00085
Li13 -0.00003 0.00001 0.00122
Li14 -0.00005 -0.00004 0.00110
Li15 -0.00026 0.00023 0.00106
Li16 0.00006 -0.00005 0.00133
Li17 0.00005 -0.00012 0.00079
Li18 0.00038 0.00001 0.00134
Li19 -0.00061 -0.00031 0.00172
Ag1 0.00017 -0.00015 -0.00152
Ag2 -0.00154 0.00106 -0.00399
K1 -0.00022 -0.00028 -0.00102
K2 0.00573 -0.00174 -0.00436
Cl1 -0.00039 0.00002 -0.00165
Cl2 0.00018 0.00008 -0.00093
Cl3 0.00026 -0.00013 -0.00113
Cl4 0.00233 -0.00002 -0.00734
Cl5 0.00058 -0.00021 -0.00122
Cl6 -0.00030 0.00024 -0.00114
Cl7 0.00019 0.00517 -0.00269
Cl8 0.00000 0.00019 -0.00052
Cl9 0.00000 0.00060 -0.00013
Cl10 0.00009 -0.00013 -0.00103
Cl11 -0.00386 -0.00013 0.00127
Cl12 -0.00015 0.00031 -0.00071
Cl13 0.00695 0.02618 0.03476
Cl14 0.00074 -0.00143 -0.00042
Cl15 -0.00294 0.00113 0.00145
Cl16 0.00171 0.00007 -0.00392
Cl17 0.00118 0.00015 0.00272
Cl18 -0.00024 -0.00062 0.00117
Cl19 -0.00082 0.00222 0.00029
Cl20 -0.00511 -0.00654 -0.00380
Cl21 0.00063 -0.00066 0.00054
Cl22 0.00266 -0.00521 -0.00104
Cl23 0.00087 -0.00017 0.00123
Cl24 -0.00049 -0.00014 0.00040
Cl25 -0.00037 -0.00023 -0.00018
Cl26 0.00022 -0.00025 0.00103
Cl27 0.00008 -0.00044 -0.00042
Cl28 -0.00008 -0.00005 0.00084
Cl29 0.00010 -0.00027 -0.00124
Cl30 -0.00029 0.00048 -0.00033
Cl31 -0.00014 -0.00019 -0.00126
Cl32 -0.00306 -0.00387 -0.00329

Cl14 moved by 0.01500 -0.00001 0.00000; energy -90911.053788
Na1 0.00979 -0.00421 -0.00653
Na2 -0.00209 0.00003 0.00085
Na3 -0.00010 0.00003 -0.00013
Na4 0.00216 -0.00075 0.00306
Na5 -0.00054 0.00024 -0.00059
Cu1 -0.00079 -0.00004 -0.00034
Cu2 -0.00058 -0.00011 -0.00071
Cu3 -0.00204 -0.00057 0.00009
Cu4 0.00219 0.00946 0.00223
Li1 0.00033 0.00001 -0.00065
Li2 0.00013 0.00034 -0.00126
Li3 0.00003 -0.00012 -0.00091
Li4 -0.00062 0.00029 -0.00057
Li5 0.00026 0.00007 -0.00081
Li6 0.00008 -0.00023 -0.00096
Li7 -0.00033 -0.00005 -0.00157
Li8 0.00016 0.00025 -0.00107
Li9 0.00007 -0.00001 -0.00106
Li10 0.00001 -0.00009 -0.00069
Li11 -0.00062 0.00003 -0.00045
Li12 0.00021 -0.00004 -0.00033
Li13 -0.00023 0.00002 0.00001
Li14 0.00085 -0.00011 0.00028
Li15 0.00040 -0.00013 0.00014
Li16 -0.00193 0.00010 0.00395
Li17 0.00009 0.00022 0.00046
Li18 -0.00044 0.00041 0.00055
Li19 -0.00017 -0.00065 0.00109
Ag1 0.00406 0.00041 0.00675
Ag2 -0.00021 0.00022 0.00108
K1 -0.00089 0.00111 -0.00008
K2 0.00312 0.00507 0.00049
Cl1 0.00051 0.00001 -0.00065
Cl2 0.00049 -0.00014 0.00042
Cl3 0.00354 0.00276 0.00668
Cl4 -0.00006 0.00002 0.00061
Cl5 0.00268 -0.00341 -0.00416
Cl6 0.00017 -0.00021 -0.00042
Cl7 0.00024 0.00002 -0.00083
Cl8 -0.00017 -0.00020 -0.00005
Cl9 -0.00115 0.00206 -0.00012
Cl10 0.00045 0.00056 -0.00075
Cl11 -0.00018 -0.00105 -0.00060
Cl12 -0.00056 0.00033 0.00000
Cl13 -0.00015 -0.00084 -0.00005
Cl14 -0.04333 -0.01026 -0.01045
Cl15 0.00079 0.00149 0.00160
Cl16 0.00014 -0.00004 -0.00106
Cl17 0.00120 -0.00057 0.00169
Cl18 0.00302 0.00094 -0.00184
Cl19 -0.00210 0.00020 0.00171
Cl20 0.00591 -0.00239 0.00069
Cl21 -0.00023 -0.00005 0.00023
Cl22 0.00017 0.00041 0.00057
Cl23 0.00066 0.00012 0.00146
Cl24 0.01622 0.00111 -0.00105
Cl25 -0.00018 0.00005 0.00089
Cl26 0.00018 -0.00023 0.00140
Cl27 0.00006 -0.00003 0.00040
Cl28 -0.00058 -0.00195 0.00065
Cl29 0.00024 -0.00007 0.00044
Cl30 0.00004 0.00011 0.00097
Cl31 -0.00064 0.00002 -0.00135
Cl32 0.00022 0.00008 0.00060

Cl14 moved by -0.01500 0.00001 0.00000; energy -90911.053783
Na1 -0.00821 0.00342 0.00615
Na2 0.00262 0.00006 0.00051
Na3 -0.00024 0.00068 -0.00029
Na4 -0.00287 0.00062 -0.00124
Na5 0.00033 -0.00011 0.00045
Cu1 0.00001 -0.00017 -0.00139
Cu2 -0.00002 -0.00024 -0.00085
Cu3 0.00131 0.00124 -0.00028
Cu4 -0.00355 -0.00941 -0.00051
Li1 -0.00043 0.00026 -0.00102
Li2 0.00045 0.00037 -0.00107
Li3 0.00015 -0.00004 -0.00083
Li4 -0.00007 0.00034 -0.00079
Li5 -0.00028 0.00012 -0.00073
Li6 -0.00051 -0.00002 -0.00090
Li7 -0.00019 -0.00023 -0.00117
Li8 0.00009 0.00013 -0.00082
Li9 -0.00002 0.00016 -0.00074
Li10 0.00006 -0.00017 -0.00071
Li11 0.00052 -0.00017 0.00025
Li12 0.00048 -0.00005 -0.00039
Li13 -0.00024 -0.00003 0.00009
Li14 -0.00095 0.00005 0.00034
Li15 0.00006 0.00029 -0.00010
Li16 0.00217 -0.00053 -0.00187
Li17 -0.00041 -0.00003 0.00055
Li18 0.00071 0.00004 0.00012
Li19 0.00012 0.00074 0.00096
Ag1 -0.00399 -0.00013 -0.00762
Ag2 0.00007 -0.00126 0.00114
K1 0.00029 -0.00123 0.00049
K2 -0.00209 -0.00500 0.00025
Cl1 -0.00083 0.00012 0.00011
Cl2 -0.00008 -0.00050 -0.00018
Cl3 -0.00362 -0.00274 -0.00758
Cl4 -0.00027 -0.00011 0.00063
Cl5 -0.00155 0.00299 0.00242
Cl6 -0.00050 0.00048 -0.00044
Cl7 -0.00067 -0.00003 -0.00076
Cl8 -0.00027 -0.00001 0.00026
Cl9 0.00094 -0.00163 -0.00091
Cl10 -0.00056 -0.00062 -0.00002
Cl11 -0.00115 -0.00025 -0.00014
Cl12 0.00008 -0.00006 -0.00004
Cl13 0.00020 0.00060 0.00068
Cl14 0.04377 0.01104 0.01012
Cl15 0.00026 -0.00074 0.00042
Cl16 0.00075 0.00031 -0.00135
Cl17 0.00001 -0.00031 0.00125
Cl18 -0.00307 -0.00083 0.00192
Cl19 0.00121 -0.00047 -0.00017
Cl20 -0.00620 0.00325 -0.00100
Cl21 0.00103 -0.00049 0.00129
Cl22 -0.00068 -0.00029 0.00080
Cl23 0.00078 0.00023 0.00187
Cl24 -0.01718 -0.00130 0.00040
Cl25 0.00000 -0.00010 0.00068
Cl26 -0.00036 -0.00015 0.00091
Cl27 -0.00018 -0.00013 0.00055
Cl28 0.00096 0.00186 -0.00046
Cl29 0.00008 0.00024 -0.00019
Cl30 0.00047 0.00014 0.00016
Cl31 0.00030 -0.00001 0.00033
Cl32 0.00088 -0.00015 0.00042

Cl14 moved by 0.00396 0.01447 0.00000; energy -90911.053410
Na1 -0.00023 0.00197 0.00075
Na2 -0.00101 0.00078 0.00087
Na3 -0.00054 -0.00071 -0.00009
Na4 -0.00022 0.00240 0.00040
Na5 -0.00051 0.00041 -0.00071
Cu1 -0.00064 -0.00008 -0.00039
Cu2 -0.00043 -0.00121 -0.00086
Cu3 -0.00047 0.00003 -0.00040
Cu4 0.01251 0.05786 0.01115
Li1 -0.00027 0.00037 -0.00026
Li2 0.00072 0.00033 -0.00065
Li3 0.00007 -0.00016 -0.00080
Li4 0.00010 0.00005 -0.00112
Li5 0.00005 0.00010 -0.00066
Li6 -0.00029 -0.00028 -0.00168
Li7 -0.00040 -0.00005 -0.00187
Li8 0.00032 0.00024 -0.00127
Li9 -0.00009 0.00004 -0.00119
Li10 0.00004 -0.00029 -0.00073
Li11 -0.00027 0.00000 0.00039
Li12 0.00030 0.00011 -0.00037
Li13 0.00007 -0.00016 0.00047
Li14 0.00008 0.00014 -0.00061
Li15 0.00010 -0.00012 0.00065
Li16 -0.00092 0.00179 0.00236
Li17 -0.00034 -0.00102 0.00057
Li18 0.00110 0.00003 -0.00016
Li19 -0.00036 -0.00120 0.00105
Ag1 0.00165 0.00107 0.00180
Ag2 0.00053 -0.00138 0.00153
K1 0.00112 -0.00052 0.00068
K2 0.00513 0.01259 0.00050
Cl1 -0.00001 -0.00049 -0.00041
Cl2 0.00039 0.00017 0.00040
Cl3 0.00641 0.00299 0.00976
Cl4 -0.00020 0.00001 0.00091
Cl5 -0.00635 0.00507 0.00623
Cl6 -0.00033 0.00094 -0.00048
Cl7 -0.00021 0.00062 -0.00100
Cl8 -0.00030 -0.00016 0.00065
Cl9 0.00017 0.00455 0.00222
Cl10 0.00066 0.00041 -0.00108
Cl11 -0.00072 -0.00012 -0.00037
Cl12 -0.00015 0.00068 0.00010
Cl13 -0.00096 0.00167 0.00128
Cl14 -0.02193 -0.09192 -0.02959
Cl15 0.00121 0.00133 0.00196
Cl16 0.00020 0.00144 -0.00224
Cl17 0.00051 -0.00068 0.00184
Cl18 0.00238 0.00003 -0.00153
Cl19 -0.00106 -0.00062 0.00184
Cl20 -0.00170 0.00022 -0.00072
Cl21 0.00005 -0.00031 0.00058
Cl22 -0.00033 0.00072 0.00065
Cl23 0.00063 0.00018 0.00151
Cl24 0.00491 -0.00189 -0.00043
Cl25 -0.00001 -0.00005 0.00041
Cl26 -0.00008 0.00019 0.00102
Cl27 -0.00003 -0.00002 0.00030
Cl28 -0.00088 0.00229 -0.00354
Cl29 0.00008 -0.00013 0.00002
Cl30 0.00016 0.00008 0.00115
Cl31 -0.00017 -0.00068 -0.00128
Cl32 0.00071 0.00037 0.00055

Cl14 moved by -0.00396 -0.01447 0.00000; energy -90911.053428
Na1 0.00132 -0.00246 -0.00064
Na2 0.00156 -0.00069 0.00049
Na3 0.00021 0.00144 -0.00034
Na4 -0.00052 -0.00249 0.00130
Na5 0.00031 -0.00028 0.00059
Cu1 -0.00014 -0.00013 -0.00135
Cu2 -0.00016 0.00085 -0.00069
Cu3 -0.00026 0.00061 0.00019
Cu4 -0.01280 -0.05269 -0.00759
Li1 0.00016 -0.00011 -0.00141
Li2 -0.00013 0.00038 -0.00168
Li3 0.00010 0.00000 -0.00093
Li4 -0.00080 0.00059 -0.00023
Li5 -0.00007 0.00010 -0.00087
Li6 -0.00013 0.00005 -0.00016
Li7 -0.00011 -0.00023 -0.00086
Li8 -0.00008 0.00014 -0.00061
Li9 0.00014 0.00012 -0.00059
Li10 0.00003 0.00003 -0.00066
Li11 0.00018 -0.00014 -0.00059
Li12 0.00039 -0.00021 -0.00035
Li13 -0.00054 0.00014 -0.00038
Li14 -0.00019 -0.00021 0.00126
Li15 0.00037 0.00028 -0.00061
Li16 0.00117 -0.00225 -0.00027
Li17 0.00001 0.00123 0.00044
Li18 -0.00083 0.00043 0.00083
Li19 0.00032 0.00132 0.00101
Ag1 -0.00143 -0.00076 -0.00224
Ag2 -0.00068 0.00034 0.00069
K1 -0.00172 0.00040 -0.00028
K2 -0.00448 -0.01333 0.00024
Cl1 -0.00030 0.00063 -0.00013
Cl2 0.00002 -0.00082 -0.00016
Cl3 -0.00642 -0.00298 -0.01058
Cl4 -0.00013 -0.00010 0.00032
Cl5 0.00735 -0.00546 -0.00788
Cl6 0.00000 -0.00067 -0.00038
Cl7 -0.00023 -0.00064 -0.00059
Cl8 -0.00014 -0.00005 -0.00045
Cl9 -0.00035 -0.00399 -0.00319
Cl10 -0.00079 -0.00048 0.00033
Cl11 -0.00061 -0.00118 -0.00037
Cl12 -0.00034 -0.00042 -0.00015
Cl13 0.00104 -0.00195 -0.00066
Cl14 0.02172 0.08769 0.02643
Cl15 -0.00018 -0.00059 0.00005
Cl16 0.00070 -0.00121 -0.00015
Cl17 0.00071 -0.00019 0.00111
Cl18 -0.00246 0.00006 0.00165
Cl19 0.00019 0.00034 -0.00031
Cl20 0.00129 0.00075 0.00037
Cl21 0.00073 -0.00022 0.00093
Cl22 -0.00018 -0.00061 0.00073
Cl23 0.00081 0.00017 0.00182
Cl24 -0.00536 0.00179 -0.00019
Cl25 -0.00017 0.00000 0.00116
Cl26 -0.00010 -0.00056 0.00129
Cl27 -0.00009 -0.00013 0.00066
Cl28 0.00124 -0.00234 0.00368
Cl29 0.00024 0.00030 0.00023
Cl30 0.00035 0.00017 -0.00004
Cl31 -0.00018 0.00070 0.00027
Cl32 0.00040 -0.00044 0.00047

Cl14 moved by 0.00303 0.00502 0.01381; energy -90911.053563
Na1 -0.00478 0.00303 0.00582
Na2 -0.00145 0.00054 0.00192
Na3 -0.00023 -0.00007 0.00027
Na4 0.00171 -0.00070 0.00658
Na5 -0.00074 0.00028 -0.00146
Cu1 -0.00048 -0.00006 -0.00100
Cu2 -0.00102 0.00007 -0.00077
Cu3 -0.00119 0.00002 0.00039
Cu4 0.00840 0.04059 0.00825
Li1 0.00034 0.00090 -0.00135
Li2 0.00013 0.00043 -0.00174
Li3 0.00010 -0.00011 -0.00145
Li4 -0.00015 0.00016 -0.00095
Li5 -0.00019 0.00027 -0.00189
Li6 -0.00026 -0.00089 -0.00171
Li7 -0.00043 -0.00008 -0.00228
Li8 0.00119 -0.00006 -0.00209
Li9 -0.00057 0.00011 -0.00238
Li10 0.00014 -0.00028 -0.00129
Li11 -0.00022 0.00002 -0.00010
Li12 0.00087 -0.00008 -0.00133
Li13 -0.00016 0.00009 -0.00043
Li14 0.00025 -0.00060 -0.00121
Li15 0.00041 0.00050 -0.00028
Li16 0.00342 0.00037 0.00129
Li17 -0.00050 -0.00071 0.00095
Li18 0.00117 -0.00004 -0.00033
Li19 -0.00025 -0.00122 0.00138
Ag1 0.00566 0.00054 0.01015
Ag2 -0.00003 -0.00063 0.00208
K1 0.00007 0.00034 0.00162
K2 0.00274 0.00558 0.00187
Cl1 -0.00018 -0.00026 -0.00033
Cl2 0.00050 0.00014 0.00148
Cl3 0.00944 0.00521 0.01222
Cl4 -0.00031 0.00030 0.00131
Cl5 -0.00668 0.00617 0.00505
Cl6 -0.00039 0.00072 -0.00020
Cl7 -0.00007 0.00043 -0.00152
Cl8 -0.00041 0.00003 0.00112
Cl9 -0.00105 -0.00010 -0.00010
Cl10 -0.00023 -0.00025 -0.00091
Cl11 -0.00022 -0.00076 -0.00113
Cl12 -0.00024 0.00066 0.00053
Cl13 -0.00069 0.00140 0.00022
Cl14 -0.02186 -0.05748 -0.05347
Cl15 0.00169 0.00242 0.00184
Cl16 0.00044 -0.00058 -0.00133
Cl17 0.00038 -0.00038 0.00169
Cl18 -0.00015 -0.00059 -0.00058
Cl19 -0.00409 0.00099 0.00759
Cl20 0.00209 -0.00088 -0.00145
Cl21 -0.00041 0.00007 -0.00005
Cl22 -0.00029 0.00019 0.00082
Cl23 0.00044 -0.00001 0.00224
Cl24 0.00831 -0.00051 -0.00539
Cl25 0.00003 -0.00040 0.00157
Cl26 0.00031 -0.00031 0.00256
Cl27 -0.00012 -0.00015 0.00096
Cl28 -0.00033 -0.00419 0.00036
Cl29 0.00043 -0.00031 0.00085
Cl30 0.00043 0.00041 0.00193
Cl31 -0.00100 -0.00038 0.00243
Cl32 0.00025 0.00008 0.00114

Cl14 moved by -0.00303 -0.00502 -0.01381; energy -90911.053580
Na1 0.00617 -0.00365 -0.00587
Na2 0.00200 -0.00044 -0.00055
Na3 -0.00010 0.00079 -0.00070
Na4 -0.00222 0.00042 -0.00444
Na5 0.00053 -0.00015 0.00133
Cu1 -0.00029 -0.00015 -0.00074
Cu2 0.00043 -0.00043 -0.00079
Cu3 0.00047 0.00062 -0.00060
Cu4 -0.00921 -0.03804 -0.00625
Li1 -0.00045 -0.00064 -0.00032
Li2 0.00046 0.00028 -0.00059
Li3 0.00007 -0.00005 -0.00029
Li4 -0.00055 0.00047 -0.00041
Li5 0.00016 -0.00007 0.00035
Li6 -0.00016 0.00066 -0.00015
Li7 -0.00008 -0.00021 -0.00045
Li8 -0.00096 0.00044 0.00021
Li9 0.00063 0.00004 0.00059
Li10 -0.00008 0.00001 -0.00012
Li11 0.00012 -0.00015 -0.00009
Li12 -0.00017 -0.00001 0.00061
Li13 -0.00030 -0.00011 0.00053
Li14 -0.00035 0.00053 0.00185
Li15 0.00006 -0.00034 0.00033
Li16 -0.00317 -0.00080 0.00082
Li17 0.00017 0.00091 0.00006
Li18 -0.00090 0.00049 0.00100
Li19 0.00021 0.00130 0.00068
Ag1 -0.00612 -0.00023 -0.01151
Ag2 -0.00012 -0.00042 0.00014
K1 -0.00067 -0.00046 -0.00122
K2 -0.00175 -0.00549 -0.00110
Cl1 -0.00014 0.00039 -0.00021
Cl2 -0.00009 -0.00078 -0.00124
Cl3 -0.00930 -0.00508 -0.01291
Cl4 -0.00002 -0.00039 -0.00008
Cl5 0.00766 -0.00653 -0.00673
Cl6 0.00006 -0.00044 -0.00067
Cl7 -0.00037 -0.00045 -0.00008
Cl8 -0.00003 -0.00024 -0.00091
Cl9 0.00083 0.00050 -0.00094
Cl10 0.00011 0.00018 0.00014
Cl11 -0.00111 -0.00054 0.00040
Cl12 -0.00024 -0.00039 -0.00058
Cl13 0.00076 -0.00167 0.00041
Cl14 0.02187 0.05546 0.05234
Cl15 -0.00067 -0.00172 0.00017
Cl16 0.00045 0.00085 -0.00109
Cl17 0.00084 -0.00049 0.00127
Cl18 0.00004 0.00067 0.00073
Cl19 0.00331 -0.00129 -0.00622
Cl20 -0.00251 0.00183 0.00108
Cl21 0.00123 -0.00063 0.00162
Cl22 -0.00022 -0.00008 0.00055
Cl23 0.00101 0.00036 0.00110
Cl24 -0.00883 0.00038 0.00487
Cl25 -0.00021 0.00036 0.00000
Cl26 -0.00049 -0.00007 -0.00025
Cl27 0.00000 -0.00001 0.00000
Cl28 0.00071 0.00418 -0.00018
Cl29 -0.00011 0.00047 -0.00060
Cl30 0.00008 -0.00016 -0.00080
Cl31 0.00064 0.00039 -0.00339
Cl32 0.00087 -0.00016 -0.00012

Cl15 moved by 0.01500 -0.00001 0.00000; energy -90911.053709
Na1 -0.00103 -0.00057 -0.00011
Na2 0.00003 0.00025 0.00079
Na3 -0.00041 0.00147 -0.00063
Na4 -0.00056 -0.00002 0.00072
Na5 -0.00033 0.00017 0.00020
Cu1 -0.00047 0.00035 -0.00096
Cu2 0.00301 0.01204 -0.00123
Cu3 -0.00039 0.00060 0.00073
Cu4 -0.00044 -0.00005 0.00057
Li1 -0.00004 -0.00019 -0.00086
Li2 0.00033 -0.00060 -0.00081
Li3 -0.00053 0.00004 -0.00060
Li4 -0.00226 -0.00004 -0.00024
Li5 0.00118 0.00000 -0.00086
Li6 0.01094 -0.00191 -0.00603
Li7 0.00547 -0.00158 0.00335
Li8 -0.00113 0.00062 -0.00124
Li9 0.00041 -0.00027 -0.00027
Li10 0.00005 -0.00010 -0.00058
Li11 -0.00010 0.00001 -0.00001
Li12 -0.00043 0.00029 -0.00117
Li13 -0.00040 -0.00001 0.00013
Li14 0.00045 -0.00007 0.00054
Li15 0.00044 -0.00009 -0.00003
Li16 0.00038 -0.00034 0.00115
Li17 0.00037 -0.00006 0.00107
Li18 -0.00008 0.00023 0.00032
Li19 -0.00004 0.00010 0.00111
Ag1 0.00097 0.00011 -0.00017
Ag2 -0.00191 -0.00025 0.00091
K1 -0.00020 -0.00055 -0.00007
K2 0.00449 0.00024 0.01078
Cl1 -0.00003 0.00002 -0.00035
Cl2 0.00041 -0.00033 -0.00019
Cl3 0.00015 -0.00002 -0.00046
Cl4 0.00120 -0.00024 0.00016
Cl5 0.00019 -0.00007 -0.00083
Cl6 -0.00007 0.00013 -0.00084
Cl7 0.00020 0.00003 -0.00083
Cl8 -0.00005 -0.00038 0.00064
Cl9 -0.00063 0.00005 -0.00059
Cl10 -0.00061 -0.00003 -0.00033
Cl11 0.00926 0.00355 -0.00925
Cl12 -0.00045 0.00027 -0.00012
Cl13 0.00740 -0.00178 0.00312
Cl14 0.00040 0.00073 0.00046
Cl15 -0.05421 -0.00771 -0.00574
Cl16 0.00072 0.00003 -0.00086
Cl17 0.00817 -0.00273 0.00298
Cl18 0.00040 -0.00028 0.00010
Cl19 0.00352 0.00249 -0.00162
Cl20 0.00041 0.00016 -0.00049
Cl21 -0.00041 -0.00085 0.00066
Cl22 0.00029 0.00004 0.00055
Cl23 0.00130 -0.00003 0.00142
Cl24 -0.00153 -0.00275 -0.00141
Cl25 -0.00051 0.00042 0.00062
Cl26 0.00670 0.00483 0.01059
Cl27 0.00038 0.00031 0.00073
Cl28 0.00008 -0.00146 -0.00014
Cl29 0.00031 0.00001 -0.00015
Cl30 -0.00134 0.00021 -0.00269
Cl31 -0.00051 -0.00001 -0.00013
Cl32 0.00104 -0.00445 -0.00150

Cl15 moved by -0.01500 0.00001 0.00000; energy -90911.053695
Na1 0.00219 0.00004 0.00017
Na2 0.00051 -0.00015 0.00058
Na3 0.00008 -0.00075 0.00022
Na4 -0.00016 -0.00007 0.00100
Na5 0.00013 -0.00004 -0.00033
Cu1 -0.00031 -0.00056 -0.00078
Cu2 -0.00377 -0.01300 -0.00029
Cu3 -0.00033 0.00004 -0.00094
Cu4 -0.00070 0.00029 0.00115
Li1 -0.00007 0.00044 -0.00082
Li2 0.00026 0.00131 -0.00153
Li3 0.00071 -0.00020 -0.00114
Li4 0.00156 0.00069 -0.00111
Li5 -0.00121 0.00019 -0.00068
Li6 -0.01049 0.00150 0.00356
Li7 -0.00617 0.00143 -0.00646
Li8 0.00138 -0.00025 -0.00064
Li9 -0.00035 0.00043 -0.00152
Li10 0.00001 -0.00016 -0.00082
Li11 0.00000 -0.00014 -0.00019
Li12 0.00113 -0.00039 0.00045
Li13 -0.00007 -0.00001 -0.00003
Li14 -0.00055 0.00000 0.00008
Li15 0.00003 0.00025 0.00007
Li16 -0.00013 -0.00009 0.00095
Li17 -0.00070 0.00025 -0.00006
Li18 0.00035 0.00022 0.00035
Li19 -0.00001 -0.00001 0.00094
Ag1 -0.00083 0.00015 -0.00034
Ag2 0.00177 -0.00080 0.00129
K1 -0.00039 0.00044 0.00049
K2 -0.00352 -0.00007 -0.00989
Cl1 -0.00029 0.00011 -0.00019
Cl2 0.00000 -0.00031 0.00043
Cl3 -0.00023 0.00000 -0.00048
Cl4 -0.00153 0.00015 0.00106
Cl5 0.00088 -0.00038 -0.00090
Cl6 -0.00026 0.00014 -0.00002
Cl7 -0.00064 -0.00005 -0.00077
Cl8 -0.00039 0.00017 -0.00043
Cl9 0.00041 0.00035 -0.00043
Cl10 0.00049 -0.00004 -0.00044
Cl11 -0.01072 -0.00498 0.00868
Cl12 -0.00004 -0.00001 0.00008
Cl13 -0.00715 0.00149 -0.00241
Cl14 -0.00013 -0.00057 -0.00150
Cl15 0.05502 0.00925 0.00850
Cl16 0.00017 0.00023 -0.00155
Cl17 -0.00721 0.00194 -0.00009
Cl18 -0.00049 0.00036 0.00003
Cl19 -0.00434 -0.00270 0.00311
Cl20 -0.00080 0.00079 0.00014
Cl21 0.00121 0.00029 0.00088
Cl22 -0.00081 0.00007 0.00082
Cl23 0.00014 0.00039 0.00191
Cl24 0.00111 0.00264 0.00081
Cl25 0.00033 -0.00046 0.00096
Cl26 -0.00694 -0.00530 -0.00841
Cl27 -0.00050 -0.00047 0.00023
Cl28 0.00030 0.00140 0.00032
Cl29 0.00001 0.00016 0.00041
Cl30 0.00182 0.00003 0.00388
Cl31 0.00016 0.00002 -0.00088
Cl32 0.00004 0.00435 0.00251

Cl15 moved by 0.00396 0.01447 0.00000; energy -90911.053729
Na1 -0.00036 0.00010 -0.00060
Na2 0.00078 -0.00025 0.00036
Na3 0.00090 -0.00036 0.00041
Na4 -0.00056 0.00018 0.00043
Na5 -0.00022 0.00036 -0.00010
Cu1 0.00039 -0.00095 -0.00086
Cu2 0.00067 0.02076 -0.00337
Cu3 -0.00004 0.00159 -0.00046
Cu4 -0.00066 -0.00052 0.00074
Li1 -0.00055 -0.00224 -0.00075
Li2 -0.00023 -0.00178 -0.00100
Li3 0.00116 -0.00047 -0.00149
Li4 -0.00140 0.00084 -0.00055
Li5 0.00034 0.00018 -0.00223
Li6 0.00079 0.00300 -0.00118
Li7 0.00020 0.00259 -0.00190
Li8 -0.00090 0.00079 -0.00020
Li9 0.00007 -0.00021 0.00046
Li10 0.00054 -0.00030 0.00034
Li11 0.00008 0.00008 -0.00021
Li12 -0.00051 0.00051 -0.00175
Li13 -0.00029 -0.00027 0.00022
Li14 0.00016 0.00003 0.00047
Li15 0.00022 -0.00009 -0.00004
Li16 -0.00014 -0.00015 0.00005
Li17 0.00006 -0.00001 0.00132
Li18 0.00007 0.00007 0.00050
Li19 0.00014 -0.00003 0.00155
Ag1 0.00206 0.00413 0.00105
Ag2 -0.00140 -0.00008 0.00186
K1 -0.00039 -0.00159 0.00008
K2 0.00156 0.00007 0.00300
Cl1 -0.00020 0.00003 0.00014
Cl2 0.00033 -0.00028 -0.00040
Cl3 0.00016 0.00026 -0.00044
Cl4 0.00024 -0.00092 0.00057
Cl5 0.00053 0.00025 -0.00080
Cl6 -0.00019 0.00025 -0.00095
Cl7 0.00005 0.00075 -0.00104
Cl8 -0.00038 -0.00060 0.00000
Cl9 -0.00052 0.00098 -0.00219
Cl10 -0.00022 -0.00048 -0.00031
Cl11 0.01044 0.00057 -0.00926
Cl12 -0.00022 0.00021 -0.00046
Cl13 0.00062 -0.00153 0.00089
Cl14 0.00129 0.00093 0.00145
Cl15 -0.02137 -0.04718 -0.00239
Cl16 0.00056 0.00006 -0.00118
Cl17 0.00019 -0.00156 0.00159
Cl18 0.00000 0.00059 -0.00008
Cl19 0.00621 0.00227 -0.00345
Cl20 -0.00026 -0.00071 -0.00009
Cl21 -0.00261 0.00465 -0.00380
Cl22 -0.00020 0.00113 0.00063
Cl23 0.00058 0.00126 0.00129
Cl24 -0.00400 0.00260 0.00480
Cl25 0.00000 0.00100 0.00073
Cl26 0.01004 0.00408 0.01334
Cl27 0.00028 0.00094 0.00060
Cl28 0.00207 -0.00010 -0.00025
Cl29 0.00011 0.00006 0.00059
Cl30 -0.00005 -0.00189 -0.00159
Cl31 -0.00037 -0.00011 0.00014
Cl32 -0.00571 0.00649 0.00577

Cl15 moved by -0.00396 -0.01447 0.00000; energy -90911.053703
Na1 0.00151 -0.00062 0.00067
Na2 -0.00024 0.00035 0.00101
Na3 -0.00124 0.00107 -0.00083
Na4 -0.00017 -0.00027 0.00129
Na5 0.00002 -0.00023 -0.00004
Cu1 -0.00115 0.00073 -0.00088
Cu2 -0.00261 -0.02370 0.00212
Cu3 -0.00066 -0.00094 0.00025
Cu4 -0.00047 0.00076 0.00098
Li1 0.00045 0.00249 -0.00093
Li2 0.00081 0.00247 -0.00134
Li3 -0.00099 0.00030 -0.00025
Li4 0.00070 -0.00020 -0.00082
Li5 -0.00036 0.00000 0.00069
Li6 -0.00126 -0.00323 -0.00065
Li7 -0.00070 -0.00288 -0.00080
Li8 0.00114 -0.00040 -0.00168
Li9 -0.00001 0.00037 -0.00224
Li10 -0.00047 0.00004 -0.00172
Li11 -0.00018 -0.00022 0.00001
Li12 0.00121 -0.00061 0.00103
Li13 -0.00017 0.00025 -0.00012
Li14 -0.00027 -0.00009 0.00014
Li15 0.00024 0.00024 0.00008
Li16 0.00039 -0.00028 0.00204
Li17 -0.00038 0.00019 -0.00031
Li18 0.00020 0.00038 0.00017
Li19 -0.00019 0.00013 0.00050
Ag1 -0.00171 -0.00317 -0.00143
Ag2 0.00126 -0.00097 0.00037
K1 -0.00022 0.00145 0.00035
K2 -0.00060 0.00007 -0.00240
Cl1 -0.00012 0.00010 -0.00068
Cl2 0.00007 -0.00036 0.00064
Cl3 -0.00023 -0.00027 -0.00049
Cl4 -0.00057 0.00083 0.00067
Cl5 0.00054 -0.00069 -0.00093
Cl6 -0.00014 0.00003 0.00009
Cl7 -0.00048 -0.00076 -0.00056
Cl8 -0.00005 0.00038 0.00021
Cl9 0.00030 -0.00060 0.00119
Cl10 0.00011 0.00041 -0.00046
Cl11 -0.01191 -0.00187 0.00863
Cl12 -0.00026 0.00006 0.00041
Cl13 -0.00059 0.00129 -0.00027
Cl14 -0.00100 -0.00075 -0.00246
Cl15 0.02392 0.04990 0.00424
Cl16 0.00033 0.00019 -0.00123
Cl17 0.00106 0.00066 0.00137
Cl18 -0.00009 -0.00050 0.00021
Cl19 -0.00691 -0.00250 0.00487
Cl20 -0.00014 0.00165 -0.00026
Cl21 0.00331 -0.00508 0.00519
Cl22 -0.00030 -0.00100 0.00075
Cl23 0.00086 -0.00091 0.00204
Cl24 0.00345 -0.00270 -0.00530
Cl25 -0.00018 -0.00104 0.00084
Cl26 -0.01040 -0.00451 -0.01126
Cl27 -0.00040 -0.00109 0.00035
Cl28 -0.00176 -0.00005 0.00044
Cl29 0.00020 0.00011 -0.00034
Cl30 0.00054 0.00212 0.00280
Cl31 0.00002 0.00013 -0.00115
Cl32 0.00693 -0.00665 -0.00483

Cl15 moved by 0.00303 0.00502 0.01381; energy -90911.053582
Na1 -0.00002 -0.00051 0.00050
Na2 0.00079 -0.00026 0.00033
Na3 -0.00012 0.00087 0.00069
Na4 -0.00051 -0.00030 -0.00002
Na5 0.00075 -0.00010 -0.00086
Cu1 -0.00041 -0.00024 -0.00049
Cu2 0.00095 0.00656 -0.00006
Cu3 0.00026 0.00052 0.00006
Cu4 -0.00063 0.00002 0.00020
Li1 -0.00043 -0.00087 -0.00051
Li2 0.00014 -0.00089 -0.00072
Li3 0.00069 -0.00034 -0.00120
Li4 -0.00131 0.00060 0.00074
Li5 0.00023 -0.00107 -0.00188
Li6 -0.00357 0.00185 0.00410
Li7 0.00422 -0.00123 0.00628
Li8 -0.00030 0.00052 -0.00059
Li9 0.00053 0.00104 -0.00065
Li10 0.00006 -0.00001 -0.00078
Li11 0.00020 -0.00011 -0.00084
Li12 -0.00040 0.00023 -0.00180
Li13 -0.00034 -0.00008 -0.00048
Li14 -0.00080 0.00024 -0.00116
Li15 0.00029 -0.00003 -0.00077
Li16 -0.00011 -0.00044 -0.00020
Li17 -0.00004 0.00031 -0.00001
Li18 0.00009 0.00023 -0.00028
Li19 0.00005 0.00034 0.00048
Ag1 0.00118 0.00245 0.00140
Ag2 -0.00027 -0.00030 0.00070
K1 -0.00030 -0.00052 0.00056
K2 0.01248 0.00009 0.02798
Cl1 -0.00019 0.00017 0.00054
Cl2 0.00002 -0.00062 0.00045
Cl3 0.00004 0.00001 0.00088
Cl4 -0.00026 -0.00034 0.00048
Cl5 0.00045 -0.00007 -0.00018
Cl6 -0.00015 0.00005 0.00007
Cl7 -0.00024 -0.00006 -0.00058
Cl8 0.00035 -0.00061 0.00082
Cl9 -0.00029 -0.00058 -0.00031
Cl10 -0.00056 -0.00009 0.00065
Cl11 -0.00217 -0.00281 -0.00058
Cl12 -0.00016 -0.00038 0.00067
Cl13 0.00294 -0.00111 0.00008
Cl14 0.00111 0.00121 0.00071
Cl15 -0.02003 -0.01876 -0.06683
Cl16 0.00094 -0.00018 0.00011
Cl17 0.00190 -0.00107 0.00002
Cl18 -0.00008 0.00028 -0.00049
Cl19 0.00126 -0.00008 -0.00142
Cl20 -0.00033 0.00038 0.00022
Cl21 -0.00018 -0.00066 -0.00058
Cl22 -0.00013 0.00024 0.00000
Cl23 0.00065 0.00065 0.00161
Cl24 -0.00265 0.00428 0.00354
Cl25 -0.00017 0.00052 0.00103
Cl26 0.00950 0.00582 0.01067
Cl27 0.00036 0.00052 0.00115
Cl28 0.00073 -0.00015 -0.00105
Cl29 0.00002 0.00043 0.00082
Cl30 -0.00250 -0.00133 0.01358
Cl31 0.00000 0.00034 0.00066
Cl32 -0.00353 0.00544 0.00252

Cl15 moved by -0.00303 -0.00502 -0.01381; energy -90911.053551
Na1 0.00118 -0.00002 -0.00042
Na2 -0.00025 0.00036 0.00104
Na3 -0.00021 -0.00017 -0.00110
Na4 -0.00022 0.00021 0.00173
Na5 -0.00096 0.00023 0.00072
Cu1 -0.00036 0.00003 -0.00125
Cu2 -0.00169 -0.00705 -0.00135
Cu3 -0.00098 0.00013 -0.00028
Cu4 -0.00050 0.00023 0.00152
Li1 0.00033 0.00113 -0.00117
Li2 0.00045 0.00161 -0.00162
Li3 -0.00051 0.00017 -0.00054
Li4 0.00062 0.00004 -0.00210
Li5 -0.00026 0.00126 0.00033
Li6 0.00330 -0.00208 -0.00596
Li7 -0.00518 0.00120 -0.00949
Li8 0.00055 -0.00014 -0.00131
Li9 -0.00047 -0.00089 -0.00115
Li10 0.00001 -0.00026 -0.00062
Li11 -0.00029 -0.00003 0.00064
Li12 0.00110 -0.00033 0.00108
Li13 -0.00013 0.00007 0.00058
Li14 0.00070 -0.00030 0.00178
Li15 0.00018 0.00019 0.00081
Li16 0.00037 0.00000 0.00228
Li17 -0.00028 -0.00013 0.00102
Li18 0.00019 0.00022 0.00095
Li19 -0.00010 -0.00024 0.00157
Ag1 -0.00099 -0.00205 -0.00193
Ag2 0.00011 -0.00075 0.00153
K1 -0.00029 0.00039 -0.00015
K2 -0.01081 -0.00001 -0.02575
Cl1 -0.00012 -0.00003 -0.00108
Cl2 0.00040 -0.00002 -0.00020
Cl3 -0.00011 -0.00002 -0.00182
Cl4 -0.00007 0.00026 0.00076
Cl5 0.00062 -0.00037 -0.00155
Cl6 -0.00018 0.00022 -0.00094
Cl7 -0.00019 0.00005 -0.00102
Cl8 -0.00080 0.00040 -0.00061
Cl9 0.00007 0.00096 -0.00072
Cl10 0.00044 0.00002 -0.00142
Cl11 0.00089 0.00148 -0.00023
Cl12 -0.00033 0.00065 -0.00071
Cl13 -0.00288 0.00086 0.00053
Cl14 -0.00083 -0.00104 -0.00174
Cl15 0.02087 0.01954 0.06823
Cl16 -0.00003 0.00044 -0.00250
Cl17 -0.00065 0.00018 0.00295
Cl18 -0.00002 -0.00020 0.00061
Cl19 -0.00214 -0.00022 0.00295
Cl20 -0.00007 0.00055 -0.00057
Cl21 0.00097 0.00010 0.00211
Cl22 -0.00038 -0.00012 0.00138
Cl23 0.00079 -0.00030 0.00173
Cl24 0.00214 -0.00433 -0.00408
Cl25 -0.00001 -0.00056 0.00055
Cl26 -0.00990 -0.00636 -0.00852
Cl27 -0.00048 -0.00068 -0.00019
Cl28 -0.00036 0.00005 0.00124
Cl29 0.00030 -0.00026 -0.00056
Cl30 0.00311 0.00164 -0.01280
Cl31 -0.00035 -0.00032 -0.00166
Cl32 0.00468 -0.00557 -0.00149

Cl16 moved by 0.01500 -0.00001 0.00000; energy -90911.053796
Na1 0.00099 -0.00054 0.00046
Na2 0.00033 -0.00002 0.00060
Na3 0.00058 0.00031 -0.00017
Na4 0.00275 0.00542 0.00058
Na5 0.00003 -0.00035 -0.00002
Cu1 -0.00065 -0.00003 -0.00090
Cu2 -0.00050 -0.00011 -0.00068
Cu3 -0.00125 0.00041 0.00041
Cu4 -0.00068 -0.00041 0.00140
Li1 0.00047 0.00004 -0.00060
Li2 0.00001 0.00045 -0.00089
Li3 -0.00044 0.00009 -0.00129
Li4 -0.00062 0.00041 -0.00049
Li5 0.00084 0.00010 -0.00070
Li6 0.00017 -0.00025 -0.00073
Li7 -0.00045 -0.00009 -0.00127
Li8 -0.00002 0.00025 -0.00101
Li9 0.00078 -0.00042 -0.00030
Li10 -0.00138 0.00024 -0.00101
Li11 -0.00230 -0.00027 0.00027
Li12 -0.00022 0.00017 -0.00011
Li13 0.00470 -0.00019 0.00292
Li14 -0.00007 -0.00048 0.00020
Li15 0.00226 0.00028 0.00091
Li16 -0.00034 0.00100 0.00071
Li17 -0.00238 -0.00051 0.00043
Li18 -0.00032 0.00114 -0.00014
Li19 0.00308 0.00071 0.00111
Ag1 0.00004 0.00015 -0.00027
Ag2 0.00348 -0.00111 -0.00233
K1 -0.00095 0.00021 0.00050
K2 0.00476 -0.00126 0.00484
Cl1 0.00052 -0.00039 -0.00014
Cl2 -0.00051 -0.00221 0.00172
Cl3 -0.00067 0.00068 -0.00040
Cl4 0.00008 -0.00001 0.00066
Cl5 0.00127 -0.00046 -0.00077
Cl6 0.00604 -0.00145 0.00156
Cl7 -0.00025 -0.00720 -0.00228
Cl8 0.00046 -0.00030 -0.00004
Cl9 0.00115 0.00275 0.00142
Cl10 0.00823 -0.00230 0.00024
Cl11 -0.00009 -0.00071 -0.00048
Cl12 0.00493 0.00397 -0.00313
Cl13 -0.00071 0.00007 -0.00098
Cl14 -0.00017 -0.00010 -0.00040
Cl15 0.00080 0.00042 0.00146
Cl16 -0.04254 -0.00326 -0.00532
Cl17 0.00079 -0.00045 0.00123
Cl18 -0.00027 0.00012 -0.00017
Cl19 -0.00070 0.00005 0.00075
Cl20 0.00402 0.00590 -0.00219
Cl21 0.00061 -0.00030 0.00045
Cl22 -0.00008 -0.00004 0.00047
Cl23 0.00090 0.00005 0.00213
Cl24 0.00050 -0.00030 -0.00026
Cl25 -0.00110 -0.00009 -0.00164
Cl26 0.00006 -0.00029 0.00090
Cl27 0.00103 -0.00029 -0.00001
Cl28 0.00035 -0.00008 0.00003
Cl29 0.00254 0.00318 0.00338
Cl30 -0.00018 0.00045 0.00035
Cl31 0.00004 -0.00268 -0.00169
Cl32 0.00024 -0.00008 0.00069

Cl16 moved by -0.01500 0.00001 0.00000; energy -90911.053782
Na1 0.00018 0.00001 -0.00039
Na2 0.00021 0.00011 0.00077
Na3 -0.00092 0.00040 -0.00026
Na4 -0.00352 -0.00545 0.00114
Na5 -0.00023 0.00047 -0.00012
Cu1 -0.00012 -0.00018 -0.00084
Cu2 -0.00009 -0.00025 -0.00087
Cu3 0.00052 0.00023 -0.00061
Cu4 -0.00046 0.00066 0.00032
Li1 -0.00057 0.00023 -0.00107
Li2 0.00057 0.00026 -0.00144
Li3 0.00062 -0.00025 -0.00045
Li4 -0.00008 0.00022 -0.00087
Li5 -0.00086 0.00010 -0.00084
Li6 -0.00059 0.00001 -0.00113
Li7 -0.00007 -0.00019 -0.00147
Li8 0.00028 0.00013 -0.00087
Li9 -0.00074 0.00057 -0.00150
Li10 0.00145 -0.00050 -0.00041
Li11 0.00221 0.00013 -0.00048
Li12 0.00091 -0.00027 -0.00061
Li13 -0.00500 0.00012 -0.00250
Li14 -0.00002 0.00043 0.00043
Li15 -0.00218 0.00000 -0.00059
Li16 0.00058 -0.00144 0.00138
Li17 0.00206 0.00071 0.00059
Li18 0.00061 -0.00068 0.00080
Li19 -0.00311 -0.00066 0.00094
Ag1 0.00011 0.00013 -0.00024
Ag2 -0.00333 -0.00002 0.00423
K1 0.00036 -0.00033 -0.00010
K2 -0.00381 0.00147 -0.00430
Cl1 -0.00084 0.00053 -0.00039
Cl2 0.00090 0.00159 -0.00150
Cl3 0.00060 -0.00069 -0.00054
Cl4 -0.00041 -0.00008 0.00058
Cl5 -0.00020 0.00000 -0.00096
Cl6 -0.00622 0.00167 -0.00236
Cl7 -0.00021 0.00712 0.00068
Cl8 -0.00090 0.00008 0.00025
Cl9 -0.00137 -0.00238 -0.00246
Cl10 -0.00856 0.00232 -0.00103
Cl11 -0.00126 -0.00059 -0.00026
Cl12 -0.00549 -0.00379 0.00315
Cl13 0.00077 -0.00031 0.00161
Cl14 0.00044 0.00024 -0.00065
Cl15 0.00024 0.00034 0.00056
Cl16 0.04354 0.00346 0.00282
Cl17 0.00042 -0.00043 0.00173
Cl18 0.00017 -0.00004 0.00030
Cl19 -0.00017 -0.00033 0.00078
Cl20 -0.00436 -0.00485 0.00179
Cl21 0.00017 -0.00024 0.00107
Cl22 -0.00043 0.00016 0.00091
Cl23 0.00054 0.00030 0.00120
Cl24 -0.00095 0.00016 -0.00035
Cl25 0.00094 0.00005 0.00317
Cl26 -0.00024 -0.00009 0.00141
Cl27 -0.00116 0.00014 0.00098
Cl28 0.00002 -0.00001 0.00014
Cl29 -0.00220 -0.00296 -0.00308
Cl30 0.00069 -0.00021 0.00078
Cl31 -0.00037 0.00269 0.00068
Cl32 0.00087 0.00001 0.00033

Cl16 moved by 0.00396 0.01447 0.00000; energy -90911.053672
Na1 0.00057 -0.00040 0.00069
Na2 0.00003 -0.00125 0.00067
Na3 -0.00009 0.00044 -0.00109
Na4 0.00499 0.01859 -0.00003
Na5 -0.00045 -0.00155 -0.00006
Cu1 -0.00041 -0.00012 -0.00087
Cu2 -0.00041 -0.00005 -0.00102
Cu3 -0.00102 0.00054 0.00051
Cu4 -0.00082 -0.00099 0.00093
Li1 -0.00004 0.00024 -0.00089
Li2 0.00029 0.00047 -0.00129
Li3 -0.00041 0.00014 -0.00175
Li4 -0.00030 0.00039 -0.00066
Li5 0.00016 -0.00006 -0.00192
Li6 -0.00023 -0.00025 -0.00084
Li7 -0.00028 -0.00029 -0.00119
Li8 0.00072 0.00011 0.00005
Li9 -0.00024 0.00013 0.00041
Li10 -0.00074 0.00038 -0.00020
Li11 -0.00100 0.00025 -0.00009
Li12 0.00112 -0.00037 -0.00088
Li13 0.00075 0.00363 0.00010
Li14 -0.00051 -0.00186 0.00035
Li15 0.00102 0.00342 -0.00009
Li16 0.00104 -0.00075 0.00148
Li17 -0.00124 0.00058 0.00012
Li18 0.00120 -0.00018 0.00039
Li19 0.00243 0.00901 0.00125
Ag1 0.00018 0.00012 0.00020
Ag2 -0.00012 -0.00006 0.00107
K1 -0.00001 -0.00019 -0.00012
K2 0.00038 0.00140 -0.00016
Cl1 -0.00031 0.00085 -0.00039
Cl2 -0.00227 0.00499 -0.00520
Cl3 0.00049 0.00206 -0.00047
Cl4 -0.00008 0.00059 0.00054
Cl5 0.00061 0.00049 -0.00100
Cl6 -0.00004 -0.00094 -0.00027
Cl7 -0.00322 0.00492 0.00208
Cl8 -0.00033 0.00062 -0.00003
Cl9 0.00233 0.00266 0.00204
Cl10 -0.00045 -0.00134 -0.00032
Cl11 -0.00047 -0.00109 -0.00035
Cl12 0.00498 0.00262 -0.00312
Cl13 -0.00002 -0.00055 0.00019
Cl14 -0.00012 0.00141 -0.00171
Cl15 0.00050 0.00035 0.00084
Cl16 -0.01429 -0.05720 -0.00115
Cl17 0.00062 -0.00038 0.00127
Cl18 0.00002 0.00039 0.00019
Cl19 -0.00029 -0.00019 0.00027
Cl20 0.00284 0.00231 -0.00212
Cl21 0.00044 -0.00032 0.00050
Cl22 -0.00026 -0.00002 0.00084
Cl23 0.00062 -0.00027 0.00165
Cl24 -0.00006 0.00033 -0.00039
Cl25 -0.00044 -0.00138 0.00096
Cl26 -0.00015 -0.00018 0.00148
Cl27 0.00017 -0.00059 0.00060
Cl28 0.00025 0.00012 0.00029
Cl29 0.00419 0.00289 0.00423
Cl30 0.00044 0.00095 0.00047
Cl31 -0.00280 0.00455 0.00206
Cl32 0.00050 -0.00009 0.00095

Cl16 moved by -0.00396 -0.01447 0.00000; energy -90911.053665
Na1 0.00059 -0.00013 -0.00062
Na2 0.00050 0.00136 0.00070
Na3 -0.00026 0.00026 0.00068
Na4 -0.00526 -0.01716 0.00164
Na5 0.00024 0.00168 -0.00007
Cu1 -0.00036 -0.00009 -0.00086
Cu2 -0.00018 -0.00031 -0.00053
Cu3 0.00029 0.00011 -0.00071
Cu4 -0.00032 0.00124 0.00078
Li1 -0.00007 0.00002 -0.00078
Li2 0.00030 0.00024 -0.00103
Li3 0.00059 -0.00030 0.00001
Li4 -0.00039 0.00025 -0.00070
Li5 -0.00018 0.00026 0.00038
Li6 -0.00019 0.00002 -0.00102
Li7 -0.00023 0.00001 -0.00155
Li8 -0.00047 0.00026 -0.00195
Li9 0.00030 0.00001 -0.00221
Li10 0.00081 -0.00065 -0.00120
Li11 0.00090 -0.00038 -0.00011
Li12 -0.00042 0.00028 0.00016
Li13 -0.00123 -0.00365 -0.00002
Li14 0.00041 0.00180 0.00028
Li15 -0.00055 -0.00328 0.00012
Li16 -0.00078 0.00033 0.00061
Li17 0.00093 -0.00040 0.00089
Li18 -0.00093 0.00063 0.00028
Li19 -0.00279 -0.01016 0.00074
Ag1 -0.00002 0.00017 -0.00071
Ag2 -0.00007 -0.00099 0.00119
K1 -0.00058 0.00007 0.00053
K2 0.00067 -0.00126 0.00096
Cl1 0.00000 -0.00072 -0.00015
Cl2 0.00273 -0.00572 0.00554
Cl3 -0.00057 -0.00208 -0.00046
Cl4 -0.00025 -0.00067 0.00070
Cl5 0.00045 -0.00093 -0.00073
Cl6 -0.00032 0.00123 -0.00060
Cl7 0.00285 -0.00498 -0.00373
Cl8 -0.00011 -0.00083 0.00024
Cl9 -0.00259 -0.00230 -0.00310
Cl10 0.00037 0.00126 -0.00044
Cl11 -0.00086 -0.00021 -0.00039
Cl12 -0.00557 -0.00238 0.00314
Cl13 0.00008 0.00031 0.00046
Cl14 0.00038 -0.00125 0.00065
Cl15 0.00054 0.00041 0.00119
Cl16 0.01500 0.05734 -0.00125
Cl17 0.00059 -0.00049 0.00169
Cl18 -0.00012 -0.00032 -0.00006
Cl19 -0.00058 -0.00009 0.00126
Cl20 -0.00320 -0.00138 0.00174
Cl21 0.00034 -0.00021 0.00102
Cl22 -0.00026 0.00014 0.00054
Cl23 0.00082 0.00062 0.00168
Cl24 -0.00039 -0.00047 -0.00022
Cl25 0.00028 0.00133 0.00056
Cl26 -0.00003 -0.00020 0.00083
Cl27 -0.00028 0.00043 0.00035
Cl28 0.00012 -0.00020 -0.00012
Cl29 -0.00380 -0.00269 -0.00390
Cl30 0.00006 -0.00070 0.00066
Cl31 0.00240 -0.00447 -0.00303
Cl32 0.00061 0.00002 0.00007

Cl16 moved by 0.00303 0.00502 0.01381; energy -90911.053740
Na1 0.00070 0.00020 -0.00051
Na2 0.00011 -0.00046 0.00093
Na3 -0.00021 -0.00020 -0.00153
Na4 0.00139 0.00567 0.00241
Na5 -0.00016 -0.00049 0.00029
Cu1 -0.00046 -0.00013 -0.00152
Cu2 -0.00036 -0.00044 -0.00158
Cu3 -0.00038 0.00047 -0.00045
Cu4 -0.00077 -0.00057 0.00183
Li1 -0.00072 0.00031 -0.00226
Li2 0.00131 0.00001 -0.00225
Li3 -0.00042 0.00000 -0.00208
Li4 0.00006 0.00016 -0.00156
Li5 0.00011 -0.00112 -0.00192
Li6 -0.00035 -0.00016 -0.00196
Li7 -0.00030 -0.00014 -0.00197
Li8 -0.00008 0.00037 -0.00155
Li9 0.00053 0.00111 -0.00124
Li10 -0.00007 0.00004 -0.00066
Li11 -0.00103 0.00004 0.00125
Li12 0.00083 -0.00026 -0.00062
Li13 0.00231 0.00094 0.00573
Li14 -0.00030 -0.00056 0.00082
Li15 0.00134 0.00103 0.00294
Li16 0.00045 -0.00011 0.00208
Li17 -0.00093 0.00011 0.00160
Li18 0.00017 0.00038 0.00165
Li19 0.00137 0.00422 0.00429
Ag1 0.00015 0.00040 -0.00096
Ag2 -0.00154 -0.00031 0.00408
K1 0.00004 -0.00027 -0.00035
K2 0.00618 -0.00187 0.00960
Cl1 -0.00018 0.00034 -0.00122
Cl2 0.00097 -0.00388 0.00113
Cl3 0.00013 0.00079 -0.00154
Cl4 0.00003 0.00012 0.00142
Cl5 0.00072 0.00002 -0.00182
Cl6 0.00090 -0.00047 -0.00202
Cl7 -0.00245 0.00745 0.00028
Cl8 -0.00023 0.00004 0.00018
Cl9 0.00277 0.00364 0.00129
Cl10 0.00151 -0.00088 -0.00165
Cl11 -0.00065 -0.00075 -0.00006
Cl12 -0.00084 -0.00071 -0.00110
Cl13 -0.00015 -0.00034 0.00290
Cl14 0.00015 -0.00052 -0.00069
Cl15 0.00086 0.00031 0.00226
Cl16 -0.01319 -0.01904 -0.04297
Cl17 0.00055 -0.00057 0.00211
Cl18 -0.00002 0.00015 0.00081
Cl19 -0.00045 -0.00061 0.00163
Cl20 -0.00166 -0.00206 -0.00070
Cl21 0.00028 -0.00049 0.00128
Cl22 -0.00032 0.00026 0.00137
Cl23 0.00138 -0.00016 0.00259
Cl24 -0.00028 -0.00012 -0.00015
Cl25 -0.00231 0.00005 0.00994
Cl26 -0.00021 0.00020 0.00197
Cl27 -0.00025 -0.00011 0.00052
Cl28 0.00012 0.00020 0.00146
Cl29 0.00492 0.00424 0.00358
Cl30 0.00017 0.00039 0.00094
Cl31 -0.00209 0.00380 0.00011
Cl32 0.00076 0.00035 0.00162

Cl16 moved by -0.00303 -0.00502 -0.01381; energy -90911.053771
Na1 0.00046 -0.00073 0.00058
Na2 0.00043 0.00057 0.00044
Na3 -0.00013 0.00091 0.00111
Na4 -0.00210 -0.00569 -0.00075
Na5 -0.00005 0.00061 -0.00042
Cu1 -0.00031 -0.00008 -0.00022
Cu2 -0.00023 0.00008 0.00003
Cu3 -0.00034 0.00017 0.00023
Cu4 -0.00036 0.00083 -0.00012
Li1 0.00061 -0.00004 0.00058
Li2 -0.00071 0.00070 -0.00008
Li3 0.00059 -0.00015 0.00034
Li4 -0.00076 0.00047 0.00020
Li5 -0.00013 0.00130 0.00039
Li6 -0.00007 -0.00008 0.00010
Li7 -0.00022 -0.00014 -0.00077
Li8 0.00033 0.00001 -0.00033
Li9 -0.00048 -0.00095 -0.00054
Li10 0.00013 -0.00030 -0.00073
Li11 0.00093 -0.00017 -0.00143
Li12 -0.00013 0.00017 -0.00010
Li13 -0.00233 -0.00108 -0.00508
Li14 0.00020 0.00049 -0.00020
Li15 -0.00101 -0.00084 -0.00281
Li16 -0.00020 -0.00031 0.00001
Li17 0.00061 0.00007 -0.00060
Li18 0.00011 0.00006 -0.00098
Li19 -0.00145 -0.00429 -0.00220
Ag1 0.00001 -0.00012 0.00044
Ag2 0.00152 -0.00074 -0.00192
K1 -0.00063 0.00015 0.00075
K2 -0.00551 0.00222 -0.00937
Cl1 -0.00013 -0.00021 0.00067
Cl2 -0.00057 0.00324 -0.00091
Cl3 -0.00021 -0.00081 0.00061
Cl4 -0.00036 -0.00021 -0.00019
Cl5 0.00034 -0.00046 0.00009
Cl6 -0.00125 0.00075 0.00114
Cl7 0.00206 -0.00756 -0.00188
Cl8 -0.00021 -0.00025 0.00003
Cl9 -0.00306 -0.00332 -0.00235
Cl10 -0.00158 0.00081 0.00090
Cl11 -0.00069 -0.00055 -0.00067
Cl12 0.00039 0.00101 0.00103
Cl13 0.00022 0.00011 -0.00231
Cl14 0.00012 0.00067 -0.00035
Cl15 0.00018 0.00045 -0.00024
Cl16 0.01397 0.01931 0.04033
Cl17 0.00066 -0.00031 0.00085
Cl18 -0.00008 -0.00008 -0.00067
Cl19 -0.00042 0.00033 -0.00010
Cl20 0.00124 0.00300 0.00037
Cl21 0.00050 -0.00005 0.00023
Cl22 -0.00019 -0.00014 0.00001
Cl23 0.00007 0.00051 0.00074
Cl24 -0.00017 -0.00002 -0.00046
Cl25 0.00206 -0.00010 -0.00814
Cl26 0.00003 -0.00057 0.00034
Cl27 0.00013 -0.00005 0.00042
Cl28 0.00025 -0.00028 -0.00128
Cl29 -0.00449 -0.00398 -0.00325
Cl30 0.00034 -0.00013 0.00018
Cl31 0.00172 -0.00375 -0.00112
Cl32 0.00035 -0.00042 -0.00060

Cl17 moved by 0.01500 -0.00001 0.00000; energy -90911.053727
Na1 0.01043 -0.00303 -0.00568
Na2 0.00071 -0.00004 0.00069
Na3 -0.00052 -0.00007 -0.00022
Na4 -0.00054 0.00006 0.00093
Na5 -0.00057 0.00020 -0.00060
Cu1 -0.00022 -0.00065 -0.00103
Cu2 -0.00025 0.00062 -0.00089
Cu3 0.00294 0.00003 0.00766
Cu4 -0.00071 0.00021 0.00090
Li1 -0.00031 0.00087 -0.00091
Li2 0.00043 0.00010 -0.00121
Li3 0.00005 -0.00080 -0.00076
Li4 0.00418 0.00394 -0.00037
Li5 -0.00055 0.00028 -0.00055
Li6 -0.00237 -0.00036 -0.00065
Li7 0.00681 -0.00176 -0.00485
Li8 0.00154 0.00077 -0.00262
Li9 -0.00088 0.00028 -0.00129
Li10 0.00047 -0.00034 -0.00038
Li11 0.00018 -0.00016 -0.00009
Li12 0.00130 -0.00023 -0.00046
Li13 -0.00031 0.00004 -0.00002
Li14 -0.00012 -0.00002 0.00038
Li15 0.00015 0.00010 0.00004
Li16 -0.00002 -0.00010 0.00042
Li17 -0.00030 0.00007 0.00018
Li18 0.00047 0.00015 0.00035
Li19 -0.00023 0.00004 0.00094
Ag1 -0.00182 -0.00020 -0.00007
Ag2 0.00069 -0.00086 0.00167
K1 -0.00003 -0.00025 0.00029
K2 -0.00029 0.00029 0.00021
Cl1 -0.00044 0.00008 0.00013
Cl2 0.00034 -0.00049 0.00056
Cl3 0.00010 -0.00007 -0.00047
Cl4 0.00300 0.00407 0.00511
Cl5 0.00071 -0.00019 -0.00077
Cl6 -0.00037 0.00024 -0.00032
Cl7 -0.00044 0.00016 -0.00094
Cl8 -0.00127 -0.00003 -0.00093
Cl9 0.00028 0.00018 -0.00054
Cl10 -0.00008 -0.00009 -0.00027
Cl11 -0.00084 -0.00557 0.00318
Cl12 -0.00012 0.00014 -0.00015
Cl13 0.00538 0.00382 -0.00292
Cl14 0.00073 -0.00019 -0.00081
Cl15 0.00833 -0.00223 0.00165
Cl16 0.00064 0.00010 -0.00129
Cl17 -0.05189 0.00144 0.00044
Cl18 -0.00092 -0.00235 -0.00050
Cl19 0.00470 -0.00184 0.00166
Cl20 0.00015 0.00029 -0.00109
Cl21 0.00537 0.00375 -0.00167
Cl22 -0.00073 0.00078 0.00079
Cl23 0.00028 -0.00064 0.00211
Cl24 0.00316 0.00351 0.00426
Cl25 0.00039 -0.00034 0.00069
Cl26 0.00047 -0.00369 -0.00069
Cl27 -0.00051 0.00023 0.00040
Cl28 0.00053 -0.00031 0.00009
Cl29 0.00039 0.00021 0.00030
Cl30 0.00122 0.00004 0.00016
Cl31 -0.00010 -0.00005 -0.00063
Cl32 0.00122 -0.00015 0.00042

Cl17 moved by -0.01500 0.00001 0.00000; energy -90911.053709
Na1 -0.00985 0.00276 0.00624
Na2 -0.00017 0.00015 0.00068
Na3 0.00018 0.00080 -0.00020
Na4 -0.00019 -0.00014 0.00079
Na5 0.00036 -0.00008 0.00047
Cu1 -0.00055 0.00042 -0.00071
Cu2 -0.00032 -0.00098 -0.00067
Cu3 -0.00366 0.00053 -0.00748
Cu4 -0.00042 0.00004 0.00082
Li1 0.00020 -0.00061 -0.00077
Li2 0.00016 0.00059 -0.00112
Li3 0.00012 0.00064 -0.00097
Li4 -0.00486 -0.00343 -0.00100
Li5 0.00053 -0.00009 -0.00099
Li6 0.00195 0.00013 -0.00120
Li7 -0.00679 0.00134 0.00167
Li8 -0.00134 -0.00036 0.00063
Li9 0.00093 -0.00013 -0.00049
Li10 -0.00040 0.00008 -0.00101
Li11 -0.00027 0.00002 -0.00010
Li12 -0.00061 0.00013 -0.00026
Li13 -0.00015 -0.00006 0.00012
Li14 0.00002 -0.00005 0.00025
Li15 0.00032 0.00005 0.00000
Li16 0.00028 -0.00033 0.00168
Li17 -0.00002 0.00011 0.00083
Li18 -0.00020 0.00030 0.00031
Li19 0.00018 0.00005 0.00111
Ag1 0.00199 0.00047 -0.00046
Ag2 -0.00085 -0.00019 0.00055
K1 -0.00056 0.00012 0.00012
K2 0.00132 -0.00013 0.00053
Cl1 0.00012 0.00005 -0.00067
Cl2 0.00007 -0.00015 -0.00032
Cl3 -0.00017 0.00005 -0.00046
Cl4 -0.00336 -0.00423 -0.00395
Cl5 0.00036 -0.00026 -0.00096
Cl6 0.00004 0.00004 -0.00055
Cl7 0.00001 -0.00018 -0.00065
Cl8 0.00083 -0.00018 0.00118
Cl9 -0.00050 0.00021 -0.00047
Cl10 -0.00004 0.00002 -0.00050
Cl11 -0.00053 0.00430 -0.00394
Cl12 -0.00037 0.00013 0.00010
Cl13 -0.00541 -0.00416 0.00363
Cl14 -0.00046 0.00034 -0.00024
Cl15 -0.00705 0.00289 0.00040
Cl16 0.00026 0.00016 -0.00112
Cl17 0.05308 -0.00218 0.00224
Cl18 0.00085 0.00240 0.00062
Cl19 -0.00568 0.00161 -0.00016
Cl20 -0.00052 0.00065 0.00069
Cl21 -0.00451 -0.00418 0.00313
Cl22 0.00021 -0.00066 0.00059
Cl23 0.00117 0.00099 0.00122
Cl24 -0.00359 -0.00360 -0.00483
Cl25 -0.00057 0.00030 0.00088
Cl26 -0.00068 0.00332 0.00300
Cl27 0.00039 -0.00039 0.00055
Cl28 -0.00016 0.00024 0.00009
Cl29 -0.00008 -0.00004 -0.00005
Cl30 -0.00071 0.00020 0.00095
Cl31 -0.00025 0.00006 -0.00038
Cl32 -0.00011 0.00008 0.00060

Cl17 moved by 0.00396 0.01447 0.00000; energy -90911.053762
Na1 -0.00030 0.00142 0.00078
Na2 0.00018 0.00018 -0.00022
Na3 -0.00033 -0.00128 -0.00023
Na4 -0.00036 0.00007 0.00079
Na5 -0.00044 0.00026 -0.00063
Cu1 -0.00133 -0.00202 -0.00150
Cu2 0.00071 -0.00049 -0.00057
Cu3 -0.00137 -0.00262 0.00014
Cu4 -0.00047 -0.00005 0.00078
Li1 0.00076 -0.00036 -0.00061
Li2 -0.00021 -0.00146 -0.00105
Li3 -0.00014 -0.00151 -0.00076
Li4 0.00576 0.01420 0.00008
Li5 0.00074 -0.00011 -0.00123
Li6 -0.00110 0.00018 -0.00115
Li7 0.00048 0.00184 -0.00158
Li8 0.00060 0.00224 -0.00089
Li9 -0.00061 0.00041 -0.00034
Li10 0.00003 -0.00018 0.00031
Li11 -0.00004 -0.00011 -0.00006
Li12 0.00049 -0.00005 -0.00136
Li13 0.00008 -0.00011 0.00067
Li14 -0.00007 0.00013 0.00027
Li15 0.00020 -0.00008 0.00012
Li16 0.00001 -0.00012 0.00045
Li17 0.00013 -0.00006 0.00120
Li18 0.00018 0.00025 0.00039
Li19 -0.00008 -0.00003 0.00112
Ag1 -0.00088 0.00044 -0.00081
Ag2 -0.00025 -0.00065 0.00221
K1 -0.00066 -0.00100 0.00005
K2 0.00023 0.00048 0.00066
Cl1 -0.00025 0.00003 0.00009
Cl2 0.00014 -0.00060 0.00005
Cl3 -0.00004 -0.00001 -0.00037
Cl4 0.00377 0.00285 0.00508
Cl5 0.00056 -0.00001 -0.00088
Cl6 -0.00011 0.00017 -0.00083
Cl7 -0.00001 0.00062 -0.00072
Cl8 -0.00041 -0.00104 -0.00042
Cl9 -0.00037 0.00069 -0.00055
Cl10 -0.00008 -0.00022 -0.00046
Cl11 -0.00280 0.00535 -0.00506
Cl12 -0.00020 0.00012 -0.00036
Cl13 0.00463 0.00223 -0.00235
Cl14 0.00016 -0.00021 -0.00044
Cl15 0.00028 -0.00078 0.00119
Cl16 0.00049 0.00018 -0.00138
Cl17 -0.01119 -0.04474 -0.00211
Cl18 -0.00467 0.00820 0.00611
Cl19 -0.00062 -0.00088 0.00074
Cl20 -0.00026 -0.00031 -0.00022
Cl21 0.00885 0.00326 -0.00318
Cl22 0.00037 0.00238 0.00079
Cl23 -0.00040 0.00227 -0.00069
Cl24 0.00271 0.00242 0.00232
Cl25 -0.00007 0.00072 0.00068
Cl26 -0.00365 0.00515 0.00448
Cl27 0.00005 0.00067 0.00039
Cl28 0.00010 0.00089 0.00011
Cl29 0.00027 0.00054 0.00013
Cl30 0.00041 -0.00042 0.00059
Cl31 -0.00021 -0.00003 -0.00015
Cl32 0.00058 0.00073 0.00039

Cl17 moved by -0.00396 -0.01447 0.00000; energy -90911.053762
Na1 0.00151 -0.00198 -0.00075
Na2 0.00035 -0.00007 0.00158
Na3 -0.00001 0.00198 -0.00019
Na4 -0.00037 -0.00016 0.00094
Na5 0.00024 -0.00013 0.00050
Cu1 0.00056 0.00184 -0.00025
Cu2 -0.00131 0.00012 -0.00098
Cu3 0.00057 0.00321 -0.00053
Cu4 -0.00066 0.00030 0.00094
Li1 -0.00087 0.00063 -0.00107
Li2 0.00080 0.00216 -0.00128
Li3 0.00032 0.00135 -0.00097
Li4 -0.00707 -0.01511 -0.00151
Li5 -0.00077 0.00030 -0.00031
Li6 0.00068 -0.00042 -0.00071
Li7 -0.00104 -0.00211 -0.00113
Li8 -0.00035 -0.00187 -0.00100
Li9 0.00065 -0.00025 -0.00145
Li10 0.00005 -0.00007 -0.00170
Li11 -0.00005 -0.00003 -0.00013
Li12 0.00020 -0.00005 0.00063
Li13 -0.00055 0.00009 -0.00056
Li14 -0.00003 -0.00019 0.00035
Li15 0.00027 0.00024 -0.00008
Li16 0.00025 -0.00031 0.00165
Li17 -0.00046 0.00024 -0.00019
Li18 0.00009 0.00021 0.00027
Li19 0.00003 0.00013 0.00092
Ag1 0.00104 -0.00015 0.00028
Ag2 0.00010 -0.00041 0.00001
K1 0.00007 0.00088 0.00035
K2 0.00079 -0.00032 0.00009
Cl1 -0.00007 0.00010 -0.00063
Cl2 0.00027 -0.00005 0.00020
Cl3 -0.00003 0.00000 -0.00057
Cl4 -0.00415 -0.00296 -0.00390
Cl5 0.00051 -0.00044 -0.00085
Cl6 -0.00022 0.00010 -0.00003
Cl7 -0.00042 -0.00063 -0.00087
Cl8 -0.00003 0.00083 0.00066
Cl9 0.00015 -0.00029 -0.00046
Cl10 -0.00004 0.00016 -0.00030
Cl11 0.00150 -0.00665 0.00439
Cl12 -0.00029 0.00014 0.00032
Cl13 -0.00465 -0.00250 0.00302
Cl14 0.00010 0.00035 -0.00061
Cl15 0.00073 0.00155 0.00083
Cl16 0.00041 0.00008 -0.00102
Cl17 0.01309 0.04531 0.00537
Cl18 0.00440 -0.00789 -0.00578
Cl19 -0.00022 0.00059 0.00080
Cl20 -0.00014 0.00126 -0.00015
Cl21 -0.00781 -0.00372 0.00456
Cl22 -0.00089 -0.00228 0.00058
Cl23 0.00181 -0.00188 0.00396
Cl24 -0.00318 -0.00258 -0.00293
Cl25 -0.00011 -0.00076 0.00089
Cl26 0.00354 -0.00561 -0.00224
Cl27 -0.00018 -0.00082 0.00056
Cl28 0.00027 -0.00097 0.00006
Cl29 0.00005 -0.00037 0.00012
Cl30 0.00010 0.00067 0.00054
Cl31 -0.00014 0.00005 -0.00086
Cl32 0.00053 -0.00080 0.00063

Cl17 moved by 0.00303 0.00502 0.01381; energy -90911.053637
Na1 -0.00465 0.00190 0.00560
Na2 0.00048 -0.00064 -0.00030
Na3 -0.00025 -0.00010 0.00020
Na4 0.00014 -0.00018 0.00006
Na5 -0.00059 0.00012 -0.00125
Cu1 -0.00066 -0.00037 -0.00036
Cu2 -0.00040 0.00015 0.00131
Cu3 0.00514 0.00137 0.02083
Cu4 -0.00051 0.00004 0.00049
Li1 -0.00001 0.00029 -0.00003
Li2 0.00008 -0.00041 -0.00070
Li3 -0.00010 -0.00109 -0.00059
Li4 0.00224 0.00554 0.00280
Li5 0.00063 -0.00013 -0.00115
Li6 -0.00136 -0.00011 0.00041
Li7 -0.00099 0.00101 0.00235
Li8 -0.00149 0.00212 -0.00174
Li9 -0.00024 0.00030 -0.00093
Li10 0.00041 0.00073 -0.00099
Li11 -0.00029 -0.00006 -0.00120
Li12 0.00058 -0.00109 -0.00173
Li13 -0.00026 0.00015 -0.00050
Li14 0.00084 -0.00023 -0.00080
Li15 0.00024 0.00002 -0.00058
Li16 -0.00018 -0.00017 -0.00063
Li17 -0.00042 0.00022 -0.00061
Li18 -0.00032 0.00044 -0.00114
Li19 -0.00006 0.00005 0.00032
Ag1 -0.00098 0.00001 0.00121
Ag2 0.00074 0.00012 0.00046
K1 -0.00028 -0.00023 0.00064
K2 0.00016 0.00034 0.00027
Cl1 -0.00006 0.00042 0.00106
Cl2 0.00064 -0.00072 0.00097
Cl3 -0.00007 0.00014 0.00021
Cl4 0.00593 0.00568 0.00585
Cl5 0.00050 -0.00010 0.00046
Cl6 -0.00010 -0.00031 0.00063
Cl7 -0.00025 0.00016 -0.00029
Cl8 -0.00189 -0.00045 0.00801
Cl9 0.00010 0.00008 -0.00026
Cl10 0.00006 -0.00013 0.00030
Cl11 0.00185 -0.01052 0.00509
Cl12 -0.00042 -0.00012 0.00055
Cl13 -0.00049 -0.00066 -0.00096
Cl14 0.00041 0.00024 -0.00047
Cl15 0.00269 -0.00059 -0.00053
Cl16 0.00025 0.00000 -0.00055
Cl17 -0.01066 -0.01890 -0.06135
Cl18 -0.00247 0.00594 0.00181
Cl19 0.00145 -0.00101 -0.00010
Cl20 -0.00142 0.00016 0.00479
Cl21 0.00119 -0.00076 -0.00090
Cl22 -0.00005 0.00089 -0.00015
Cl23 0.00074 -0.00141 0.00177
Cl24 0.00680 0.00472 0.00658
Cl25 -0.00015 0.00027 0.00094
Cl26 -0.00332 0.00555 0.00276
Cl27 -0.00012 0.00036 0.00091
Cl28 0.00022 0.00004 -0.00070
Cl29 0.00035 0.00035 0.00104
Cl30 -0.00001 0.00007 0.00068
Cl31 -0.00026 0.00029 0.00035
Cl32 0.00082 0.00023 -0.00026

Cl17 moved by -0.00303 -0.00502 -0.01381; energy -90911.053607
Na1 0.00563 -0.00239 -0.00548
Na2 0.00005 0.00075 0.00167
Na3 -0.00009 0.00081 -0.00062
Na4 -0.00087 0.00010 0.00167
Na5 0.00038 0.00001 0.00113
Cu1 -0.00012 0.00013 -0.00138
Cu2 -0.00020 -0.00052 -0.00288
Cu3 -0.00483 -0.00114 -0.01867
Cu4 -0.00063 0.00021 0.00123
Li1 -0.00010 -0.00002 -0.00164
Li2 0.00051 0.00112 -0.00163
Li3 0.00027 0.00094 -0.00116
Li4 -0.00301 -0.00509 -0.00410
Li5 -0.00065 0.00032 -0.00039
Li6 0.00095 -0.00013 -0.00229
Li7 0.00061 -0.00129 -0.00516
Li8 0.00161 -0.00169 -0.00037
Li9 0.00029 -0.00015 -0.00087
Li10 -0.00035 -0.00101 -0.00041
Li11 0.00018 -0.00008 0.00101
Li12 0.00011 0.00101 0.00102
Li13 -0.00021 -0.00017 0.00060
Li14 -0.00095 0.00017 0.00143
Li15 0.00023 0.00013 0.00062
Li16 0.00043 -0.00025 0.00272
Li17 0.00010 -0.00004 0.00163
Li18 0.00060 0.00001 0.00182
Li19 0.00000 0.00005 0.00173
Ag1 0.00114 0.00027 -0.00172
Ag2 -0.00089 -0.00116 0.00178
K1 -0.00031 0.00010 -0.00023
K2 0.00088 -0.00017 0.00048
Cl1 -0.00025 -0.00029 -0.00160
Cl2 -0.00024 0.00008 -0.00074
Cl3 -0.00001 -0.00015 -0.00115
Cl4 -0.00644 -0.00593 -0.00475
Cl5 0.00057 -0.00035 -0.00220
Cl6 -0.00023 0.00059 -0.00150
Cl7 -0.00018 -0.00017 -0.00131
Cl8 0.00150 0.00025 -0.00802
Cl9 -0.00032 0.00032 -0.00076
Cl10 -0.00018 0.00007 -0.00109
Cl11 -0.00316 0.00913 -0.00580
Cl12 -0.00007 0.00039 -0.00060
Cl13 0.00058 0.00044 0.00157
Cl14 -0.00014 -0.00009 -0.00058
Cl15 -0.00167 0.00135 0.00255
Cl16 0.00064 0.00025 -0.00186
Cl17 0.01105 0.01864 0.06218
Cl18 0.00232 -0.00575 -0.00165
Cl19 -0.00231 0.00073 0.00164
Cl20 0.00098 0.00079 -0.00502
Cl21 -0.00043 0.00020 0.00242
Cl22 -0.00047 -0.00077 0.00153
Cl23 0.00071 0.00177 0.00157
Cl24 -0.00708 -0.00473 -0.00704
Cl25 -0.00003 -0.00032 0.00063
Cl26 0.00320 -0.00602 -0.00047
Cl27 0.00000 -0.00052 0.00004
Cl28 0.00014 -0.00012 0.00089
Cl29 -0.00004 -0.00019 -0.00079
Cl30 0.00052 0.00018 0.00045
Cl31 -0.00010 -0.00028 -0.00136
Cl32 0.00029 -0.00030 0.00129

Cl18 moved by 0.01500 -0.00001 0.00000; energy -90911.053749
Na1 0.00619 0.00976 -0.00068
Na2 0.00312 -0.00041 0.00459
Na3 0.00030 -0.00034 -0.00026
Na4 -0.00017 -0.00034 0.00124
Na5 0.00015 0.00000 0.00002
Cu1 0.02891 -0.00624 -0.02421
Cu2 -0.00077 0.00048 -0.00090
Cu3 0.00001 0.00076 -0.00046
Cu4 -0.00093 0.00037 0.00145
Li1 -0.00139 0.00118 -0.00501
Li2 -0.00094 0.00075 -0.00107
Li3 0.00100 -0.00018 -0.00026
Li4 -0.00023 -0.00056 -0.00088
Li5 -0.00030 0.00018 -0.00089
Li6 -0.00008 -0.00042 -0.00083
Li7 -0.00072 0.00001 -0.00113
Li8 0.00080 -0.00008 -0.00103
Li9 -0.00039 0.00025 -0.00136
Li10 0.00008 -0.00008 -0.00062
Li11 0.00008 -0.00009 -0.00003
Li12 0.00021 -0.00010 -0.00021
Li13 0.00003 -0.00010 0.00012
Li14 -0.00025 0.00003 0.00048
Li15 0.00002 0.00012 -0.00004
Li16 -0.00056 -0.00034 0.00062
Li17 -0.00055 0.00038 0.00069
Li18 -0.00009 0.00029 0.00020
Li19 0.00052 0.00014 0.00117
Ag1 -0.00192 -0.00012 -0.00003
Ag2 -0.00005 -0.00088 0.00110
K1 -0.00283 -0.00084 -0.00063
K2 0.00017 0.00020 0.00036
Cl1 -0.00016 0.00008 -0.00012
Cl2 -0.00007 -0.00035 0.00034
Cl3 -0.00029 -0.00002 -0.00083
Cl4 -0.00072 0.00042 0.00029
Cl5 0.00121 -0.00032 -0.00105
Cl6 -0.00005 0.00013 -0.00043
Cl7 -0.00018 0.00150 0.00116
Cl8 -0.00015 -0.00012 -0.00010
Cl9 0.00025 -0.00110 -0.00122
Cl10 0.00009 -0.00033 -0.00027
Cl11 -0.00029 -0.00078 -0.00025
Cl12 -0.00009 0.00000 -0.00024
Cl13 -0.00049 0.00046 0.00042
Cl14 0.00314 0.00172 -0.00188
Cl15 0.00097 0.00030 0.00091
Cl16 0.00023 0.00026 -0.00117
Cl17 -0.00028 -0.00489 0.00070
Cl18 -0.04849 -0.00937 0.02947
Cl19 0.00139 0.00181 0.00286
Cl20 -0.00084 0.00061 -0.00017
Cl21 0.00088 -0.00004 -0.00147
Cl22 0.00633 0.01124 -0.00384
Cl23 -0.00097 0.00036 -0.00100
Cl24 0.00425 -0.00268 0.00185
Cl25 0.00018 -0.00015 0.00116
Cl26 0.00081 -0.00027 0.00098
Cl27 0.00002 -0.00015 0.00011
Cl28 0.00301 -0.00111 0.00056
Cl29 -0.00003 0.00022 0.00016
Cl30 0.00055 0.00019 0.00067
Cl31 0.00001 0.00005 -0.00067
Cl32 0.00031 -0.00143 0.00155

Cl18 moved by -0.01500 0.00001 0.00000; energy -90911.053757
Na1 -0.00504 -0.01056 0.00077
Na2 -0.00262 0.00051 -0.00318
Na3 -0.00063 0.00086 -0.00017
Na4 -0.00056 0.00026 0.00048
Na5 -0.00036 0.00013 -0.00016
Cu1 -0.02842 0.00583 0.02056
Cu2 0.00018 -0.00085 -0.00065
Cu3 -0.00072 -0.00013 0.00026
Cu4 -0.00020 -0.00013 0.00025
Li1 0.00125 -0.00092 0.00335
Li2 0.00154 -0.00004 -0.00126
Li3 -0.00082 0.00003 -0.00148
Li4 -0.00047 0.00120 -0.00048
Li5 0.00027 0.00002 -0.00065
Li6 -0.00034 0.00019 -0.00102
Li7 0.00020 -0.00030 -0.00161
Li8 -0.00056 0.00045 -0.00087
Li9 0.00045 -0.00009 -0.00042
Li10 0.00000 -0.00019 -0.00079
Li11 -0.00018 -0.00005 -0.00017
Li12 0.00049 0.00000 -0.00051
Li13 -0.00051 0.00008 -0.00003
Li14 0.00015 -0.00010 0.00014
Li15 0.00045 0.00003 0.00007
Li16 0.00082 -0.00010 0.00146
Li17 0.00023 -0.00019 0.00032
Li18 0.00037 0.00016 0.00047
Li19 -0.00057 -0.00005 0.00088
Ag1 0.00209 0.00041 -0.00047
Ag2 -0.00010 -0.00016 0.00112
K1 0.00224 0.00071 0.00103
K2 0.00086 -0.00004 0.00038
Cl1 -0.00016 0.00005 -0.00042
Cl2 0.00048 -0.00029 -0.00010
Cl3 0.00022 0.00001 -0.00010
Cl4 0.00040 -0.00050 0.00094
Cl5 -0.00015 -0.00012 -0.00068
Cl6 -0.00028 0.00015 -0.00042
Cl7 -0.00027 -0.00151 -0.00275
Cl8 -0.00029 -0.00009 0.00031
Cl9 -0.00047 0.00151 0.00022
Cl10 -0.00020 0.00027 -0.00049
Cl11 -0.00105 -0.00051 -0.00049
Cl12 -0.00039 0.00027 0.00020
Cl13 0.00055 -0.00070 0.00021
Cl14 -0.00295 -0.00162 0.00088
Cl15 0.00008 0.00045 0.00112
Cl16 0.00067 -0.00001 -0.00124
Cl17 0.00148 0.00404 0.00226
Cl18 0.04708 0.01010 -0.02741
Cl19 -0.00229 -0.00213 -0.00137
Cl20 0.00044 0.00035 -0.00019
Cl21 -0.00004 -0.00053 0.00291
Cl22 -0.00678 -0.01098 0.00513
Cl23 0.00245 -0.00001 0.00439
Cl24 -0.00461 0.00248 -0.00242
Cl25 -0.00036 0.00010 0.00041
Cl26 -0.00099 -0.00010 0.00133
Cl27 -0.00014 -0.00001 0.00084
Cl28 -0.00270 0.00106 -0.00040
Cl29 0.00035 -0.00006 0.00010
Cl30 -0.00004 0.00006 0.00046
Cl31 -0.00036 -0.00004 -0.00034
Cl32 0.00080 0.00136 -0.00053

Cl18 moved by 0.00396 0.01447 0.00000; energy -90911.053502
Na1 0.01210 0.02291 -0.00156
Na2 0.00064 0.00194 0.00019
Na3 -0.00135 0.03048 0.00249
Na4 -0.00056 -0.00008 0.00142
Na5 -0.00008 0.00003 -0.00001
Cu1 0.00545 0.00024 -0.00560
Cu2 -0.00015 -0.00050 -0.00094
Cu3 0.00035 0.00000 0.00032
Cu4 -0.00046 0.00076 0.00097
Li1 0.00051 0.00233 -0.00079
Li2 -0.00060 0.00094 -0.00050
Li3 0.00030 -0.00006 0.00031
Li4 -0.00099 -0.00205 -0.00082
Li5 0.00036 0.00004 -0.00023
Li6 -0.00031 -0.00122 -0.00101
Li7 0.00049 -0.00038 -0.00198
Li8 0.00006 0.00015 -0.00197
Li9 -0.00015 0.00020 -0.00152
Li10 0.00002 0.00004 -0.00081
Li11 0.00019 -0.00016 0.00047
Li12 0.00028 -0.00022 -0.00024
Li13 -0.00023 -0.00004 0.00005
Li14 -0.00003 0.00000 0.00026
Li15 0.00019 0.00006 0.00013
Li16 -0.00003 -0.00012 0.00144
Li17 0.00005 -0.00007 0.00038
Li18 -0.00025 0.00040 -0.00024
Li19 0.00034 -0.00001 0.00051
Ag1 -0.00049 0.00036 -0.00038
Ag2 -0.00053 -0.00183 0.00111
K1 -0.00203 0.00015 -0.00050
K2 0.00053 -0.00054 0.00041
Cl1 -0.00018 -0.00013 -0.00037
Cl2 0.00006 -0.00035 0.00052
Cl3 -0.00012 -0.00036 -0.00056
Cl4 -0.00004 0.00077 0.00055
Cl5 0.00072 -0.00050 -0.00080
Cl6 -0.00004 0.00041 -0.00044
Cl7 0.00120 0.00189 0.00272
Cl8 -0.00022 -0.00010 0.00039
Cl9 -0.00099 0.00063 0.00025
Cl10 -0.00015 0.00015 -0.00056
Cl11 -0.00062 -0.00001 -0.00044
Cl12 -0.00026 0.00011 0.00010
Cl13 0.00039 0.00158 0.00037
Cl14 0.00178 0.00027 -0.00164
Cl15 0.00033 0.00099 0.00107
Cl16 0.00046 0.00050 -0.00121
Cl17 -0.00187 0.00698 0.00469
Cl18 -0.02151 -0.07841 0.00547
Cl19 0.00161 0.00095 0.00270
Cl20 -0.00044 0.00268 -0.00222
Cl21 -0.00081 -0.00109 0.00115
Cl22 0.00752 0.00896 -0.00395
Cl23 0.00028 -0.00114 0.00130
Cl24 -0.00095 -0.00053 -0.00055
Cl25 -0.00015 -0.00031 0.00079
Cl26 0.00024 0.00064 0.00113
Cl27 0.00002 -0.00017 0.00001
Cl28 0.00019 -0.00064 0.00009
Cl29 0.00021 0.00004 -0.00029
Cl30 0.00032 0.00056 0.00062
Cl31 -0.00016 0.00003 -0.00067
Cl32 -0.00054 0.00190 -0.00158

Cl18 moved by -0.00396 -0.01447 0.00000; energy -90911.053501
Na1 -0.01185 -0.02511 0.00177
Na2 -0.00014 -0.00182 0.00111
Na3 0.00082 -0.02783 -0.00269
Na4 -0.00017 -0.00001 0.00030
Na5 -0.00013 0.00010 -0.00013
Cu1 -0.00647 -0.00046 0.00400
Cu2 -0.00045 0.00015 -0.00061
Cu3 -0.00108 0.00063 -0.00053
Cu4 -0.00068 -0.00051 0.00074
Li1 -0.00064 -0.00206 -0.00090
Li2 0.00119 -0.00023 -0.00183
Li3 -0.00012 -0.00009 -0.00205
Li4 0.00029 0.00269 -0.00054
Li5 -0.00039 0.00016 -0.00130
Li6 -0.00011 0.00099 -0.00084
Li7 -0.00101 0.00009 -0.00075
Li8 0.00019 0.00022 0.00008
Li9 0.00020 -0.00004 -0.00027
Li10 0.00005 -0.00030 -0.00060
Li11 -0.00030 0.00002 -0.00067
Li12 0.00041 0.00013 -0.00048
Li13 -0.00024 0.00003 0.00004
Li14 -0.00007 -0.00006 0.00036
Li15 0.00027 0.00010 -0.00009
Li16 0.00029 -0.00031 0.00065
Li17 -0.00037 0.00026 0.00063
Li18 0.00052 0.00005 0.00090
Li19 -0.00039 0.00011 0.00154
Ag1 0.00066 -0.00008 -0.00013
Ag2 0.00038 0.00079 0.00111
K1 0.00144 -0.00026 0.00090
K2 0.00050 0.00070 0.00033
Cl1 -0.00014 0.00026 -0.00017
Cl2 0.00035 -0.00029 -0.00027
Cl3 0.00005 0.00035 -0.00038
Cl4 -0.00029 -0.00086 0.00069
Cl5 0.00035 0.00005 -0.00093
Cl6 -0.00029 -0.00014 -0.00042
Cl7 -0.00162 -0.00189 -0.00426
Cl8 -0.00022 -0.00011 -0.00018
Cl9 0.00077 -0.00024 -0.00126
Cl10 0.00003 -0.00021 -0.00021
Cl11 -0.00071 -0.00129 -0.00030
Cl12 -0.00023 0.00016 -0.00014
Cl13 -0.00033 -0.00182 0.00027
Cl14 -0.00154 -0.00012 0.00060
Cl15 0.00072 -0.00023 0.00095
Cl16 0.00043 -0.00024 -0.00119
Cl17 0.00317 -0.00801 -0.00183
Cl18 0.02259 0.07832 -0.00565
Cl19 -0.00251 -0.00123 -0.00120
Cl20 0.00005 -0.00176 0.00191
Cl21 0.00160 0.00053 0.00037
Cl22 -0.00788 -0.00877 0.00521
Cl23 0.00117 0.00149 0.00212
Cl24 0.00048 0.00041 -0.00007
Cl25 -0.00003 0.00027 0.00078
Cl26 -0.00041 -0.00102 0.00118
Cl27 -0.00014 0.00001 0.00094
Cl28 0.00019 0.00055 0.00009
Cl29 0.00011 0.00013 0.00054
Cl30 0.00019 -0.00031 0.00050
Cl31 -0.00019 -0.00002 -0.00034
Cl32 0.00163 -0.00195 0.00258

Cl18 moved by 0.00303 0.00502 0.01381; energy -90911.053701
Na1 0.00489 0.00860 0.00054
Na2 0.00365 -0.00064 0.01139
Na3 -0.00061 0.01241 0.00183
Na4 -0.00021 0.00022 0.00033
Na5 -0.00016 0.00013 -0.00081
Cu1 -0.02247 0.00552 0.01833
Cu2 -0.00038 -0.00010 -0.00022
Cu3 -0.00004 0.00040 0.00155
Cu4 -0.00005 0.00017 0.00094
Li1 -0.00297 0.00177 -0.00298
Li2 0.00021 0.00030 -0.00116
Li3 0.00054 0.00077 -0.00113
Li4 -0.00081 -0.00020 -0.00028
Li5 -0.00014 0.00023 -0.00122
Li6 -0.00027 -0.00036 -0.00060
Li7 0.00040 -0.00019 -0.00175
Li8 -0.00010 -0.00091 -0.00188
Li9 -0.00037 0.00009 -0.00163
Li10 0.00110 -0.00036 -0.00153
Li11 -0.00001 0.00010 -0.00073
Li12 0.00032 -0.00007 -0.00096
Li13 -0.00109 0.00019 -0.00161
Li14 0.00024 -0.00008 -0.00047
Li15 0.00028 0.00004 -0.00058
Li16 0.00005 -0.00005 0.00070
Li17 0.00019 -0.00017 0.00014
Li18 -0.00025 0.00019 -0.00098
Li19 0.00038 -0.00036 -0.00008
Ag1 -0.00048 0.00015 0.00095
Ag2 -0.00043 -0.00128 0.00145
K1 -0.00180 -0.00045 0.00120
K2 0.00053 -0.00004 0.00070
Cl1 0.00005 -0.00018 0.00055
Cl2 0.00047 0.00007 0.00132
Cl3 -0.00053 -0.00002 0.00052
Cl4 -0.00012 0.00012 0.00098
Cl5 0.00041 -0.00019 -0.00040
Cl6 -0.00003 0.00037 0.00111
Cl7 0.00220 0.00412 0.00347
Cl8 -0.00043 0.00024 0.00083
Cl9 -0.00104 0.00140 -0.00002
Cl10 -0.00012 -0.00006 -0.00012
Cl11 -0.00051 -0.00037 -0.00126
Cl12 -0.00031 0.00027 0.00060
Cl13 0.00019 0.00049 -0.00077
Cl14 -0.00068 -0.00072 -0.00097
Cl15 0.00054 0.00043 0.00052
Cl16 0.00021 0.00045 -0.00048
Cl17 -0.00086 0.00744 0.00225
Cl18 0.01250 -0.03005 -0.05132
Cl19 0.00243 0.00186 0.00220
Cl20 -0.00019 -0.00150 0.00025
Cl21 0.00134 -0.00169 0.00052
Cl22 -0.00203 -0.00354 -0.00033
Cl23 0.00255 -0.00039 0.01596
Cl24 0.00176 -0.00159 -0.00086
Cl25 0.00036 -0.00018 0.00133
Cl26 -0.00037 0.00006 0.00140
Cl27 -0.00031 -0.00028 0.00091
Cl28 0.00102 -0.00048 -0.00057
Cl29 0.00021 -0.00040 0.00090
Cl30 0.00046 0.00013 0.00110
Cl31 -0.00019 -0.00009 0.00005
Cl32 0.00084 -0.00170 0.00084

Cl18 moved by -0.00303 -0.00502 -0.01381; energy -90911.053700
Na1 -0.00376 -0.00920 -0.00036
Na2 -0.00286 0.00056 -0.00921
Na3 0.00023 -0.01149 -0.00235
Na4 -0.00052 -0.00031 0.00139
Na5 -0.00004 0.00000 0.00067
Cu1 0.02287 -0.00568 -0.02084
Cu2 -0.00021 -0.00025 -0.00133
Cu3 -0.00068 0.00024 -0.00176
Cu4 -0.00107 0.00008 0.00078
Li1 0.00284 -0.00152 0.00127
Li2 0.00040 0.00041 -0.00118
Li3 -0.00037 -0.00093 -0.00063
Li4 0.00012 0.00085 -0.00108
Li5 0.00012 -0.00004 -0.00033
Li6 -0.00015 0.00013 -0.00126
Li7 -0.00092 -0.00010 -0.00099
Li8 0.00034 0.00130 -0.00002
Li9 0.00044 0.00006 -0.00016
Li10 -0.00105 0.00010 0.00011
Li11 -0.00009 -0.00023 0.00053
Li12 0.00038 -0.00002 0.00023
Li13 0.00063 -0.00021 0.00171
Li14 -0.00034 0.00002 0.00109
Li15 0.00019 0.00011 0.00062
Li16 0.00020 -0.00038 0.00140
Li17 -0.00051 0.00036 0.00087
Li18 0.00051 0.00027 0.00163
Li19 -0.00042 0.00045 0.00212
Ag1 0.00065 0.00013 -0.00146
Ag2 0.00028 0.00022 0.00078
K1 0.00121 0.00033 -0.00077
K2 0.00049 0.00020 0.00005
Cl1 -0.00037 0.00031 -0.00109
Cl2 -0.00006 -0.00072 -0.00107
Cl3 0.00045 0.00001 -0.00144
Cl4 -0.00021 -0.00021 0.00026
Cl5 0.00066 -0.00025 -0.00133
Cl6 -0.00029 -0.00009 -0.00198
Cl7 -0.00257 -0.00403 -0.00497
Cl8 -0.00001 -0.00045 -0.00061
Cl9 0.00081 -0.00099 -0.00098
Cl10 0.00000 0.00000 -0.00065
Cl11 -0.00083 -0.00093 0.00051
Cl12 -0.00018 0.00000 -0.00064
Cl13 -0.00013 -0.00073 0.00139
Cl14 0.00095 0.00087 -0.00009
Cl15 0.00051 0.00033 0.00150
Cl16 0.00068 -0.00019 -0.00193
Cl17 0.00211 -0.00840 0.00070
Cl18 -0.01398 0.03022 0.05166
Cl19 -0.00336 -0.00218 -0.00071
Cl20 -0.00021 0.00244 -0.00061
Cl21 -0.00053 0.00116 0.00101
Cl22 0.00147 0.00357 0.00173
Cl23 -0.00111 0.00076 -0.01293
Cl24 -0.00220 0.00143 0.00023
Cl25 -0.00055 0.00014 0.00024
Cl26 0.00018 -0.00044 0.00091
Cl27 0.00019 0.00012 0.00005
Cl28 -0.00065 0.00040 0.00074
Cl29 0.00010 0.00057 -0.00064
Cl30 0.00005 0.00012 0.00003
Cl31 -0.00016 0.00011 -0.00105
Cl32 0.00028 0.00163 0.00018

Cl19 moved by 0.01500 -0.00001 0.00000; energy -90911.053772
Na1 0.00481 -0.00096 0.00387
Na2 0.00028 0.00012 0.00023
Na3 0.00025 -0.00004 -0.00021
Na4 -0.00004 -0.00030 0.00106
Na5 0.00078 0.00011 0.00013
Cu1 -0.00281 -0.00002 -0.00106
Cu2 -0.00144 -0.00020 -0.00082
Cu3 -0.00106 0.00073 -0.00100
Cu4 -0.00049 0.00022 0.00118
Li1 0.00237 -0.00188 -0.00072
Li2 -0.00006 0.00113 -0.00148
Li3 0.00016 -0.00040 -0.00104
Li4 -0.00089 0.00134 -0.00102
Li5 0.00016 -0.00041 -0.00075
Li6 0.00247 -0.00063 -0.00092
Li7 -0.00208 -0.00036 -0.00120
Li8 0.00138 0.00051 -0.00010
Li9 0.00403 -0.00020 0.00125
Li10 -0.00138 0.00027 -0.00105
Li11 -0.00017 -0.00007 -0.00005
Li12 -0.00040 0.00019 -0.00016
Li13 0.00031 -0.00051 0.00058
Li14 -0.00060 0.00017 -0.00006
Li15 0.00009 0.00013 -0.00007
Li16 -0.00023 -0.00017 0.00110
Li17 -0.00040 0.00019 0.00054
Li18 -0.00023 0.00036 0.00060
Li19 0.00054 0.00002 0.00131
Ag1 0.01062 -0.00153 -0.01030
Ag2 -0.00029 -0.00048 0.00105
K1 -0.00090 0.00003 0.00046
K2 0.00075 -0.00025 0.00092
Cl1 -0.00001 -0.00004 -0.00047
Cl2 -0.00059 -0.00026 -0.00252
Cl3 -0.00055 -0.00010 -0.00065
Cl4 0.00052 -0.00394 -0.00090
Cl5 0.00084 -0.00034 -0.00104
Cl6 0.00008 0.00013 -0.00081
Cl7 -0.00010 0.00010 -0.00077
Cl8 0.00100 -0.00033 -0.00030
Cl9 -0.00031 0.00031 -0.00072
Cl10 0.00013 -0.00008 -0.00044
Cl11 0.00035 -0.00120 -0.00087
Cl12 -0.00006 -0.00003 0.00046
Cl13 -0.00049 -0.00132 0.00129
Cl14 -0.00152 -0.00012 -0.00411
Cl15 0.00442 0.00605 -0.00007
Cl16 0.00018 0.00035 -0.00124
Cl17 0.00585 -0.00209 0.00300
Cl18 0.00180 0.00168 0.00223
Cl19 -0.04484 0.00453 0.00326
Cl20 -0.00021 0.00034 0.00009
Cl21 0.00871 -0.00283 0.00422
Cl22 0.00032 -0.00038 0.00069
Cl23 0.00730 0.00452 -0.00120
Cl24 -0.00079 -0.00025 0.00080
Cl25 -0.00091 -0.00151 0.00186
Cl26 0.00099 -0.00046 0.00187
Cl27 0.00069 -0.00032 0.00040
Cl28 -0.00038 -0.00400 -0.00032
Cl29 -0.00028 0.00039 -0.00003
Cl30 0.00245 0.00328 0.00361
Cl31 0.00014 0.00011 -0.00034
Cl32 -0.00029 0.00075 0.00077

Cl19 moved by -0.01500 0.00001 0.00000; energy -90911.053783
Na1 -0.00356 0.00039 -0.00356
Na2 0.00026 -0.00001 0.00113
Na3 -0.00059 0.00075 -0.00021
Na4 -0.00068 0.00022 0.00066
Na5 -0.00099 0.00002 -0.00026
Cu1 0.00204 -0.00020 -0.00069
Cu2 0.00085 -0.00015 -0.00073
Cu3 0.00033 -0.00010 0.00077
Cu4 -0.00064 0.00003 0.00054
Li1 -0.00246 0.00218 -0.00096
Li2 0.00064 -0.00043 -0.00085
Li3 0.00002 0.00022 -0.00070
Li4 0.00021 -0.00069 -0.00034
Li5 -0.00018 0.00061 -0.00079
Li6 -0.00291 0.00035 -0.00093
Li7 0.00156 0.00009 -0.00153
Li8 -0.00074 -0.00023 -0.00205
Li9 -0.00408 0.00039 -0.00328
Li10 0.00145 -0.00053 -0.00033
Li11 0.00007 -0.00006 -0.00015
Li12 0.00110 -0.00028 -0.00056
Li13 -0.00076 0.00050 -0.00048
Li14 0.00050 -0.00023 0.00069
Li15 0.00037 0.00003 0.00011
Li16 0.00049 -0.00026 0.00100
Li17 0.00007 0.00000 0.00047
Li18 0.00051 0.00009 0.00007
Li19 -0.00059 0.00008 0.00074
Ag1 -0.01119 0.00201 0.01057
Ag2 0.00014 -0.00057 0.00117
K1 0.00031 -0.00015 -0.00005
K2 0.00027 0.00040 -0.00018
Cl1 -0.00030 0.00017 -0.00007
Cl2 0.00097 -0.00038 0.00280
Cl3 0.00048 0.00009 -0.00029
Cl4 -0.00087 0.00385 0.00213
Cl5 0.00023 -0.00010 -0.00070
Cl6 -0.00041 0.00014 -0.00005
Cl7 -0.00033 -0.00011 -0.00082
Cl8 -0.00143 0.00012 0.00050
Cl9 0.00009 0.00008 -0.00029
Cl10 -0.00024 0.00002 -0.00032
Cl11 -0.00168 -0.00010 0.00013
Cl12 -0.00043 0.00030 -0.00051
Cl13 0.00054 0.00110 -0.00067
Cl14 0.00180 0.00028 0.00307
Cl15 -0.00343 -0.00540 0.00212
Cl16 0.00072 -0.00010 -0.00117
Cl17 -0.00453 0.00116 0.00001
Cl18 -0.00188 -0.00158 -0.00207
Cl19 0.04431 -0.00488 -0.00216
Cl20 -0.00019 0.00061 -0.00044
Cl21 -0.00812 0.00237 -0.00278
Cl22 -0.00084 0.00051 0.00069
Cl23 -0.00576 -0.00407 0.00446
Cl24 0.00037 0.00012 -0.00144
Cl25 0.00075 0.00144 -0.00027
Cl26 -0.00117 0.00008 0.00044
Cl27 -0.00080 0.00017 0.00055
Cl28 0.00076 0.00392 0.00049
Cl29 0.00059 -0.00022 0.00028
Cl30 -0.00196 -0.00308 -0.00253
Cl31 -0.00050 -0.00010 -0.00067
Cl32 0.00140 -0.00082 0.00025

Cl19 moved by 0.00396 0.01447 0.00000; energy -90911.053891
Na1 0.00097 0.00155 -0.00009
Na2 0.00015 0.00019 0.00014
Na3 -0.00044 -0.00082 -0.00034
Na4 -0.00042 -0.00010 0.00087
Na5 0.00005 -0.00014 -0.00117
Cu1 -0.00152 -0.00018 -0.00119
Cu2 -0.00075 -0.00214 -0.00067
Cu3 -0.00047 0.00047 0.00014
Cu4 -0.00061 0.00011 0.00059
Li1 -0.00010 0.00021 -0.00085
Li2 0.00125 -0.00017 -0.00115
Li3 -0.00032 -0.00178 -0.00089
Li4 0.00059 -0.00019 -0.00035
Li5 -0.00039 -0.00169 -0.00082
Li6 -0.00115 -0.00356 -0.00090
Li7 -0.00119 0.00025 -0.00139
Li8 0.00071 0.00306 -0.00086
Li9 0.00081 0.00316 -0.00080
Li10 -0.00069 0.00032 -0.00013
Li11 -0.00007 -0.00021 0.00004
Li12 0.00111 -0.00035 -0.00092
Li13 -0.00046 0.00004 0.00117
Li14 -0.00055 0.00023 -0.00056
Li15 0.00080 0.00004 0.00092
Li16 0.00024 -0.00021 0.00097
Li17 -0.00017 0.00005 0.00057
Li18 0.00014 0.00037 0.00029
Li19 -0.00004 0.00013 0.00104
Ag1 0.00054 0.00044 -0.00079
Ag2 0.00024 -0.00066 0.00195
K1 -0.00014 -0.00020 -0.00013
K2 0.00026 0.00013 0.00116
Cl1 -0.00022 0.00009 -0.00001
Cl2 -0.00003 -0.00144 0.00004
Cl3 -0.00010 -0.00003 -0.00019
Cl4 -0.00362 0.00512 0.00340
Cl5 0.00054 -0.00025 -0.00079
Cl6 -0.00013 0.00008 -0.00080
Cl7 -0.00016 0.00044 -0.00081
Cl8 -0.00004 -0.00066 0.00016
Cl9 0.00000 0.00048 -0.00042
Cl10 -0.00003 0.00000 -0.00050
Cl11 -0.00064 -0.00013 -0.00050
Cl12 -0.00033 -0.00031 -0.00005
Cl13 -0.00129 0.00306 -0.00289
Cl14 0.00001 -0.00054 -0.00015
Cl15 0.00403 0.00357 -0.00036
Cl16 0.00056 0.00009 -0.00171
Cl17 0.00030 -0.00114 0.00143
Cl18 0.00235 0.00105 0.00214
Cl19 -0.00774 -0.02813 0.00221
Cl20 -0.00031 0.00019 -0.00025
Cl21 0.00049 -0.00109 0.00083
Cl22 -0.00028 0.00096 0.00064
Cl23 0.00650 0.00279 -0.00141
Cl24 -0.00012 -0.00045 -0.00033
Cl25 -0.00195 0.00482 -0.00363
Cl26 -0.00017 0.00072 0.00109
Cl27 -0.00013 0.00072 0.00039
Cl28 -0.00166 0.00495 0.00183
Cl29 0.00033 0.00076 0.00004
Cl30 0.00431 0.00304 0.00463
Cl31 -0.00003 0.00068 -0.00045
Cl32 0.00114 0.00226 0.00052

Cl19 moved by -0.00396 -0.01447 0.00000; energy -90911.053900
Na1 0.00015 -0.00207 0.00011
Na2 0.00039 -0.00008 0.00122
Na3 0.00010 0.00153 -0.00009
Na4 -0.00030 0.00001 0.00086
Na5 -0.00026 0.00026 0.00104
Cu1 0.00074 -0.00003 -0.00055
Cu2 0.00016 0.00177 -0.00089
Cu3 -0.00025 0.00017 -0.00035
Cu4 -0.00052 0.00015 0.00113
Li1 0.00014 0.00068 -0.00085
Li2 -0.00065 0.00088 -0.00118
Li3 0.00049 0.00162 -0.00085
Li4 -0.00129 0.00082 -0.00100
Li5 0.00037 0.00188 -0.00071
Li6 0.00063 0.00297 -0.00095
Li7 0.00067 -0.00054 -0.00135
Li8 -0.00046 -0.00268 -0.00102
Li9 -0.00076 -0.00300 -0.00097
Li10 0.00075 -0.00058 -0.00127
Li11 -0.00003 0.00008 -0.00024
Li12 -0.00041 0.00025 0.00020
Li13 -0.00001 -0.00005 -0.00107
Li14 0.00045 -0.00030 0.00119
Li15 -0.00033 0.00012 -0.00088
Li16 0.00001 -0.00022 0.00112
Li17 -0.00015 0.00013 0.00043
Li18 0.00014 0.00009 0.00038
Li19 -0.00002 -0.00003 0.00101
Ag1 -0.00027 -0.00016 0.00019
Ag2 -0.00039 -0.00039 0.00026
K1 -0.00045 0.00008 0.00053
K2 0.00076 0.00003 -0.00042
Cl1 -0.00010 0.00004 -0.00053
Cl2 0.00042 0.00080 0.00025
Cl3 0.00003 0.00002 -0.00075
Cl4 0.00336 -0.00527 -0.00222
Cl5 0.00053 -0.00019 -0.00094
Cl6 -0.00020 0.00019 -0.00007
Cl7 -0.00028 -0.00046 -0.00078
Cl8 -0.00040 0.00045 0.00005
Cl9 -0.00021 -0.00009 -0.00059
Cl10 -0.00009 -0.00006 -0.00027
Cl11 -0.00069 -0.00117 -0.00024
Cl12 -0.00015 0.00058 0.00001
Cl13 0.00138 -0.00334 0.00358
Cl14 0.00025 0.00069 -0.00093
Cl15 -0.00305 -0.00285 0.00241
Cl16 0.00033 0.00017 -0.00070
Cl17 0.00089 0.00028 0.00152
Cl18 -0.00242 -0.00096 -0.00198
Cl19 0.00676 0.02761 -0.00047
Cl20 -0.00009 0.00076 -0.00010
Cl21 0.00033 0.00054 0.00070
Cl22 -0.00023 -0.00085 0.00073
Cl23 -0.00496 -0.00241 0.00469
Cl24 -0.00034 0.00031 -0.00027
Cl25 0.00173 -0.00480 0.00512
Cl26 -0.00001 -0.00109 0.00122
Cl27 0.00001 -0.00088 0.00056
Cl28 0.00198 -0.00497 -0.00161
Cl29 -0.00001 -0.00060 0.00021
Cl30 -0.00387 -0.00282 -0.00359
Cl31 -0.00032 -0.00066 -0.00056
Cl32 -0.00003 -0.00233 0.00050

Cl19 moved by 0.00303 0.00502 0.01381; energy -90911.053785
Na1 0.00581 -0.00102 0.00959
Na2 0.00002 -0.00005 -0.00022
Na3 -0.00025 -0.00002 -0.00017
Na4 -0.00057 0.00021 -0.00024
Na5 0.00000 -0.00106 -0.00131
Cu1 -0.00102 -0.00018 0.00024
Cu2 0.00004 -0.00113 -0.00030
Cu3 -0.00038 0.00033 -0.00014
Cu4 -0.00069 -0.00042 -0.00030
Li1 0.00032 0.00041 0.00233
Li2 0.00029 0.00042 -0.00005
Li3 -0.00013 -0.00070 -0.00040
Li4 -0.00006 0.00041 0.00047
Li5 -0.00013 -0.00051 -0.00030
Li6 -0.00043 -0.00170 0.00205
Li7 -0.00114 -0.00001 -0.00001
Li8 0.00142 0.00098 0.00161
Li9 0.00089 0.00102 0.00339
Li10 -0.00007 0.00004 -0.00037
Li11 -0.00004 -0.00010 -0.00057
Li12 0.00094 -0.00029 -0.00060
Li13 0.00031 0.00093 -0.00023
Li14 -0.00056 0.00005 -0.00103
Li15 0.00003 0.00027 -0.00051
Li16 0.00061 -0.00020 0.00018
Li17 -0.00019 0.00003 -0.00022
Li18 0.00125 -0.00006 -0.00068
Li19 -0.00065 0.00009 -0.00039
Ag1 -0.00663 0.00131 0.00569
Ag2 0.00002 -0.00027 0.00042
K1 0.00002 -0.00025 -0.00012
K2 0.00083 0.00069 -0.00025
Cl1 -0.00031 0.00036 0.00038
Cl2 -0.00202 -0.00051 0.00819
Cl3 0.00049 0.00036 0.00094
Cl4 -0.00280 0.00456 0.00147
Cl5 0.00015 0.00009 -0.00002
Cl6 -0.00041 -0.00011 0.00010
Cl7 -0.00026 0.00009 0.00033
Cl8 -0.00050 -0.00018 0.00011
Cl9 -0.00009 0.00022 0.00016
Cl10 -0.00008 -0.00013 0.00014
Cl11 -0.00095 -0.00033 0.00001
Cl12 0.00045 -0.00019 0.00093
Cl13 0.00032 -0.00217 0.00070
Cl14 0.00078 0.00063 0.00569
Cl15 0.00002 -0.00123 -0.00007
Cl16 0.00044 -0.00033 -0.00035
Cl17 0.00190 -0.00112 0.00066
Cl18 0.00296 0.00191 0.00158
Cl19 -0.00531 -0.00865 -0.04357
Cl20 0.00004 0.00023 0.00052
Cl21 0.00015 -0.00044 -0.00156
Cl22 -0.00024 0.00039 -0.00005
Cl23 0.00002 -0.00065 0.00047
Cl24 0.00017 -0.00013 -0.00085
Cl25 0.00031 -0.00327 0.00155
Cl26 -0.00035 0.00016 -0.00025
Cl27 -0.00011 0.00017 0.00045
Cl28 -0.00089 0.00511 0.00030
Cl29 0.00004 0.00031 0.00044
Cl30 0.00515 0.00474 0.00418
Cl31 0.00014 0.00015 0.00035
Cl32 0.00092 0.00075 -0.00052

Cl19 moved by -0.00303 -0.00502 -0.01381; energy -90911.053768
Na1 -0.00423 0.00033 -0.00888
Na2 0.00051 0.00016 0.00159
Na3 -0.00009 0.00072 -0.00025
Na4 -0.00016 -0.00030 0.00196
Na5 -0.00021 0.00119 0.00118
Cu1 0.00024 -0.00002 -0.00196
Cu2 -0.00064 0.00076 -0.00126
Cu3 -0.00034 0.00031 -0.00006
Cu4 -0.00045 0.00066 0.00201
Li1 -0.00041 -0.00007 -0.00401
Li2 0.00030 0.00030 -0.00228
Li3 0.00030 0.00055 -0.00134
Li4 -0.00063 0.00022 -0.00183
Li5 0.00010 0.00072 -0.00124
Li6 -0.00001 0.00140 -0.00392
Li7 0.00063 -0.00027 -0.00274
Li8 -0.00108 -0.00063 -0.00356
Li9 -0.00120 -0.00075 -0.00575
Li10 0.00014 -0.00031 -0.00104
Li11 -0.00006 -0.00004 0.00038
Li12 -0.00024 0.00020 -0.00012
Li13 -0.00077 -0.00096 0.00032
Li14 0.00047 -0.00011 0.00165
Li15 0.00044 -0.00012 0.00054
Li16 -0.00035 -0.00023 0.00192
Li17 -0.00013 0.00016 0.00124
Li18 -0.00098 0.00051 0.00135
Li19 0.00060 0.00000 0.00245
Ag1 0.00650 -0.00101 -0.00613
Ag2 -0.00016 -0.00078 0.00181
K1 -0.00061 0.00013 0.00053
K2 0.00019 -0.00052 0.00100
Cl1 0.00000 -0.00023 -0.00092
Cl2 0.00249 -0.00012 -0.00816
Cl3 -0.00056 -0.00037 -0.00188
Cl4 0.00251 -0.00469 -0.00024
Cl5 0.00092 -0.00053 -0.00171
Cl6 0.00008 0.00039 -0.00096
Cl7 -0.00017 -0.00010 -0.00193
Cl8 0.00006 -0.00003 0.00011
Cl9 -0.00012 0.00018 -0.00118
Cl10 -0.00003 0.00007 -0.00090
Cl11 -0.00038 -0.00096 -0.00076
Cl12 -0.00094 0.00047 -0.00098
Cl13 -0.00027 0.00194 -0.00009
Cl14 -0.00051 -0.00047 -0.00664
Cl15 0.00105 0.00201 0.00209
Cl16 0.00045 0.00059 -0.00206
Cl17 -0.00071 0.00025 0.00228
Cl18 -0.00300 -0.00180 -0.00142
Cl19 0.00458 0.00847 0.04514
Cl20 -0.00043 0.00071 -0.00088
Cl21 0.00065 -0.00011 0.00310
Cl22 -0.00028 -0.00027 0.00142
Cl23 0.00138 0.00098 0.00289
Cl24 -0.00063 -0.00002 0.00023
Cl25 -0.00048 0.00322 0.00005
Cl26 0.00017 -0.00054 0.00256
Cl27 -0.00001 -0.00033 0.00051
Cl28 0.00124 -0.00514 -0.00012
Cl29 0.00028 -0.00015 -0.00018
Cl30 -0.00476 -0.00460 -0.00314
Cl31 -0.00049 -0.00014 -0.00136
Cl32 0.00019 -0.00082 0.00154

Cl20 moved by 0.01500 -0.00001 0.00000; energy -90911.053784
Na1 0.00359 -0.00070 0.00183
Na2 0.00241 0.00741 0.00053
Na3 -0.00028 -0.00017 -0.00021
Na4 0.01056 -0.00287 -0.00627
Na5 0.00039 0.00006 -0.00005
Cu1 -0.00024 -0.00032 -0.00080
Cu2 -0.00082 0.00004 -0.00022
Cu3 -0.00249 0.00080 -0.00190
Cu4 -0.00090 0.00094 0.00107
Li1 -0.00006 0.00014 -0.00071
Li2 0.00018 0.00037 -0.00109
Li3 0.00038 -0.00019 -0.00072
Li4 0.00056 0.00039 -0.00073
Li5 -0.00022 0.00022 -0.00057
Li6 -0.00072 0.00004 -0.00144
Li7 -0.00054 -0.00005 -0.00113
Li8 0.00047 0.00010 -0.00075
Li9 -0.00012 0.00005 -0.00079
Li10 0.00003 -0.00011 -0.00055
Li11 0.00091 0.00055 -0.00230
Li12 0.00008 0.00005 -0.00065
Li13 0.00026 -0.00031 0.00067
Li14 -0.00040 0.00006 0.00048
Li15 -0.00096 0.00046 -0.00012
Li16 -0.00118 -0.00053 0.00050
Li17 -0.00034 0.00074 0.00012
Li18 0.00018 -0.00023 0.00039
Li19 -0.00005 -0.00047 0.00088
Ag1 -0.00142 0.00017 0.00001
Ag2 0.00260 0.01023 0.00107
K1 -0.00032 -0.00029 0.00019
K2 -0.00152 0.00003 0.00017
Cl1 0.00101 0.00183 0.00174
Cl2 -0.00011 -0.00004 -0.00004
Cl3 0.00006 -0.00155 -0.00108
Cl4 -0.00048 -0.00007 0.00091
Cl5 0.00117 -0.00029 -0.00094
Cl6 -0.00102 -0.00034 -0.00041
Cl7 -0.00114 -0.00046 -0.00052
Cl8 -0.00007 0.00000 0.00002
Cl9 0.00034 0.00010 -0.00039
Cl10 0.00459 -0.00155 0.00144
Cl11 0.00125 -0.00821 -0.00282
Cl12 0.00025 0.00002 -0.00015
Cl13 0.00194 0.00164 0.00463
Cl14 0.00613 -0.00309 0.00179
Cl15 0.00112 0.00015 0.00083
Cl16 0.00462 0.00209 -0.00440
Cl17 0.00095 -0.00060 0.00017
Cl18 -0.00069 -0.00005 0.00026
Cl19 -0.00045 -0.00025 0.00106
Cl20 -0.04348 -0.01255 0.01090
Cl21 0.00038 -0.00019 0.00034
Cl22 -0.00058 0.00020 0.00070
Cl23 0.00055 0.00030 0.00157
Cl24 0.01183 0.00726 -0.00376
Cl25 0.00008 -0.00005 0.00041
Cl26 0.00000 -0.00030 0.00093
Cl27 -0.00005 -0.00016 0.00076
Cl28 0.00050 -0.00053 -0.00004
Cl29 -0.00054 0.00005 -0.00100
Cl30 0.00039 0.00007 0.00039
Cl31 0.00058 -0.00013 -0.00073
Cl32 0.00079 0.00009 0.00050

Cl20 moved by -0.01500 0.00001 0.00000; energy -90911.053790
Na1 -0.00247 0.00020 -0.00189
Na2 -0.00196 -0.00730 0.00084
Na3 -0.00006 0.00088 -0.00021
Na4 -0.01191 0.00300 0.00855
Na5 -0.00060 0.00007 -0.00009
Cu1 -0.00053 0.00012 -0.00094
Cu2 0.00022 -0.00040 -0.00133
Cu3 0.00202 -0.00027 0.00128
Cu4 -0.00025 -0.00070 0.00064
Li1 -0.00005 0.00012 -0.00097
Li2 0.00041 0.00034 -0.00124
Li3 -0.00020 0.00002 -0.00102
Li4 -0.00126 0.00024 -0.00063
Li5 0.00020 -0.00003 -0.00097
Li6 0.00030 -0.00028 -0.00042
Li7 0.00003 -0.00023 -0.00162
Li8 -0.00023 0.00028 -0.00115
Li9 0.00017 0.00011 -0.00100
Li10 0.00004 -0.00015 -0.00085
Li11 -0.00096 -0.00070 0.00215
Li12 0.00062 -0.00015 -0.00008
Li13 -0.00073 0.00029 -0.00058
Li14 0.00030 -0.00013 0.00014
Li15 0.00143 -0.00030 0.00015
Li16 0.00144 0.00010 0.00159
Li17 0.00003 -0.00055 0.00089
Li18 0.00009 0.00068 0.00028
Li19 0.00000 0.00057 0.00117
Ag1 0.00158 0.00012 -0.00051
Ag2 -0.00259 -0.01127 0.00115
K1 -0.00027 0.00016 0.00022
K2 0.00256 0.00014 0.00059
Cl1 -0.00132 -0.00168 -0.00225
Cl2 0.00052 -0.00061 0.00029
Cl3 -0.00013 0.00153 0.00014
Cl4 0.00015 -0.00001 0.00033
Cl5 -0.00010 -0.00015 -0.00078
Cl6 0.00067 0.00063 -0.00048
Cl7 0.00071 0.00042 -0.00108
Cl8 -0.00037 -0.00021 0.00020
Cl9 -0.00056 0.00029 -0.00062
Cl10 -0.00457 0.00144 -0.00215
Cl11 -0.00259 0.00680 0.00205
Cl12 -0.00074 0.00024 0.00011
Cl13 -0.00188 -0.00190 -0.00403
Cl14 -0.00598 0.00332 -0.00289
Cl15 -0.00009 0.00060 0.00120
Cl16 -0.00376 -0.00188 0.00203
Cl17 0.00028 -0.00028 0.00281
Cl18 0.00059 0.00011 -0.00011
Cl19 -0.00042 -0.00003 0.00047
Cl20 0.04313 0.01332 -0.01124
Cl21 0.00040 -0.00035 0.00117
Cl22 0.00006 -0.00009 0.00067
Cl23 0.00089 0.00005 0.00176
Cl24 -0.01203 -0.00722 0.00305
Cl25 -0.00026 0.00001 0.00116
Cl26 -0.00019 -0.00007 0.00138
Cl27 -0.00008 0.00000 0.00020
Cl28 -0.00013 0.00046 0.00021
Cl29 0.00087 0.00012 0.00123
Cl30 0.00012 0.00018 0.00074
Cl31 -0.00093 0.00015 -0.00027
Cl32 0.00032 -0.00016 0.00052

Cl20 moved by 0.00396 0.01447 0.00000; energy -90911.053467
Na1 0.00151 0.00191 0.00094
Na2 0.00694 0.02608 0.00049
Na3 -0.00033 -0.00108 -0.00009
Na4 0.00084 0.00164 0.00017
Na5 0.00002 -0.00012 -0.00116
Cu1 -0.00067 -0.00036 -0.00011
Cu2 0.00090 -0.00056 -0.00208
Cu3 -0.00216 0.00003 0.00055
Cu4 0.00007 -0.00066 0.00145
Li1 0.00037 -0.00006 -0.00036
Li2 0.00015 0.00021 -0.00113
Li3 0.00010 -0.00016 -0.00094
Li4 0.00010 0.00035 -0.00158
Li5 0.00005 0.00024 -0.00099
Li6 -0.00079 0.00015 -0.00204
Li7 -0.00035 0.00008 -0.00143
Li8 0.00020 0.00021 -0.00083
Li9 -0.00003 -0.00009 -0.00075
Li10 0.00061 -0.00020 0.00041
Li11 0.00015 0.00280 -0.00088
Li12 -0.00006 0.00015 -0.00126
Li13 -0.00026 0.00008 0.00127
Li14 0.00051 -0.00032 -0.00023
Li15 -0.00070 0.00059 0.00059
Li16 -0.00076 0.00018 0.00057
Li17 0.00076 -0.00034 0.00050
Li18 -0.00028 -0.00148 0.00009
Li19 -0.00027 -0.00179 0.00088
Ag1 -0.00052 0.00032 0.00087
Ag2 0.01276 0.03798 0.00044
K1 -0.00067 -0.00128 0.00047
K2 -0.00057 0.00088 0.00021
Cl1 0.00234 0.00180 0.00279
Cl2 0.00032 0.00038 0.00009
Cl3 -0.00206 0.00301 0.00122
Cl4 -0.00038 -0.00006 0.00129
Cl5 0.00047 0.00060 -0.00075
Cl6 -0.00326 0.00363 -0.00676
Cl7 -0.00119 -0.00207 -0.00005
Cl8 -0.00011 0.00049 0.00006
Cl9 -0.00027 0.00106 -0.00078
Cl10 0.00019 -0.00123 -0.00030
Cl11 -0.00777 0.00450 0.00541
Cl12 -0.00031 0.00084 -0.00009
Cl13 0.00422 0.00093 0.00780
Cl14 -0.00098 -0.00030 -0.00090
Cl15 0.00038 -0.00077 0.00134
Cl16 0.00668 0.00107 -0.00596
Cl17 0.00052 -0.00122 0.00112
Cl18 -0.00009 0.00222 -0.00279
Cl19 -0.00057 -0.00042 0.00071
Cl20 -0.02409 -0.08281 -0.00090
Cl21 0.00034 -0.00017 0.00047
Cl22 -0.00004 0.00088 0.00075
Cl23 0.00067 0.00018 0.00089
Cl24 0.00682 0.00264 -0.00281
Cl25 -0.00006 -0.00005 0.00039
Cl26 -0.00011 -0.00021 0.00137
Cl27 -0.00009 -0.00044 0.00047
Cl28 0.00000 0.00099 0.00018
Cl29 -0.00014 -0.00089 0.00034
Cl30 0.00022 0.00014 0.00091
Cl31 -0.00001 -0.00051 -0.00028
Cl32 0.00067 0.00040 0.00069

Cl20 moved by -0.00396 -0.01447 0.00000; energy -90911.053449
Na1 -0.00034 -0.00245 -0.00084
Na2 -0.00588 -0.02405 0.00085
Na3 -0.00002 0.00179 -0.00034
Na4 -0.00148 -0.00175 0.00149
Na5 -0.00023 0.00025 0.00103
Cu1 -0.00010 0.00015 -0.00163
Cu2 -0.00150 0.00020 0.00054
Cu3 0.00141 0.00059 -0.00071
Cu4 -0.00120 0.00091 0.00027
Li1 -0.00048 0.00033 -0.00131
Li2 0.00044 0.00050 -0.00120
Li3 0.00008 0.00000 -0.00079
Li4 -0.00080 0.00028 0.00022
Li5 -0.00008 -0.00005 -0.00055
Li6 0.00037 -0.00039 0.00019
Li7 -0.00017 -0.00036 -0.00131
Li8 0.00004 0.00017 -0.00107
Li9 0.00008 0.00025 -0.00105
Li10 -0.00055 -0.00007 -0.00182
Li11 -0.00024 -0.00294 0.00070
Li12 0.00076 -0.00024 0.00054
Li13 -0.00021 -0.00010 -0.00117
Li14 -0.00061 0.00025 0.00086
Li15 0.00118 -0.00044 -0.00055
Li16 0.00101 -0.00061 0.00152
Li17 -0.00109 0.00053 0.00051
Li18 0.00056 0.00193 0.00059
Li19 0.00020 0.00189 0.00118
Ag1 0.00068 -0.00003 -0.00138
Ag2 -0.01381 -0.04212 0.00169
K1 0.00009 0.00115 -0.00007
K2 0.00159 -0.00072 0.00053
Cl1 -0.00262 -0.00164 -0.00329
Cl2 0.00009 -0.00103 0.00015
Cl3 0.00196 -0.00299 -0.00213
Cl4 0.00005 -0.00003 -0.00005
Cl5 0.00060 -0.00104 -0.00099
Cl6 0.00299 -0.00341 0.00602
Cl7 0.00080 0.00217 -0.00157
Cl8 -0.00033 -0.00071 0.00016
Cl9 0.00006 -0.00067 -0.00023
Cl10 -0.00033 0.00117 -0.00047
Cl11 0.00658 -0.00584 -0.00627
Cl12 -0.00018 -0.00057 0.00004
Cl13 -0.00424 -0.00118 -0.00730
Cl14 0.00126 0.00043 -0.00014
Cl15 0.00067 0.00153 0.00069
Cl16 -0.00590 -0.00082 0.00363
Cl17 0.00069 0.00034 0.00186
Cl18 0.00000 -0.00211 0.00289
Cl19 -0.00030 0.00014 0.00082
Cl20 0.02384 0.08489 0.00072
Cl21 0.00044 -0.00036 0.00105
Cl22 -0.00047 -0.00076 0.00063
Cl23 0.00077 0.00017 0.00244
Cl24 -0.00719 -0.00279 0.00215
Cl25 -0.00012 0.00000 0.00118
Cl26 -0.00006 -0.00016 0.00094
Cl27 -0.00003 0.00029 0.00048
Cl28 0.00037 -0.00107 0.00000
Cl29 0.00046 0.00106 -0.00011
Cl30 0.00028 0.00011 0.00022
Cl31 -0.00033 0.00053 -0.00073
Cl32 0.00044 -0.00048 0.00033

Cl20 moved by 0.00303 0.00502 0.01381; energy -90911.053832
Na1 0.00309 -0.00054 0.00576
Na2 0.00231 0.00875 0.00163
Na3 -0.00038 -0.00026 0.00014
Na4 -0.00462 0.00193 0.00575
Na5 0.00000 -0.00089 -0.00134
Cu1 -0.00039 0.00014 -0.00131
Cu2 0.00039 -0.00055 -0.00186
Cu3 0.00047 -0.00113 0.00217
Cu4 -0.00007 0.00002 0.00203
Li1 0.00003 0.00027 -0.00137
Li2 0.00025 0.00030 -0.00186
Li3 -0.00038 -0.00002 -0.00225
Li4 -0.00024 -0.00033 -0.00182
Li5 0.00078 -0.00012 -0.00187
Li6 -0.00062 -0.00010 -0.00229
Li7 0.00032 -0.00020 -0.00236
Li8 -0.00016 0.00035 -0.00203
Li9 0.00002 0.00006 -0.00153
Li10 0.00000 0.00005 -0.00126
Li11 -0.00318 0.00224 -0.00365
Li12 -0.00007 -0.00004 -0.00171
Li13 0.00022 0.00088 -0.00030
Li14 0.00040 -0.00025 -0.00008
Li15 -0.00010 0.00030 -0.00031
Li16 -0.00079 -0.00036 0.00230
Li17 -0.00006 0.00043 0.00150
Li18 -0.00006 -0.00040 0.00040
Li19 -0.00013 -0.00052 0.00135
Ag1 0.00007 0.00026 -0.00035
Ag2 0.00564 0.01716 0.00024
K1 -0.00055 -0.00040 0.00071
K2 -0.00002 0.00010 0.00149
Cl1 0.00306 0.00314 0.00241
Cl2 0.00013 -0.00008 0.00061
Cl3 -0.00176 0.00292 0.00001
Cl4 -0.00005 0.00030 0.00190
Cl5 0.00078 -0.00009 -0.00157
Cl6 -0.00038 -0.00172 -0.00086
Cl7 -0.00065 -0.00105 -0.00148
Cl8 -0.00002 0.00007 0.00113
Cl9 -0.00032 0.00066 -0.00135
Cl10 0.00278 -0.00120 -0.00054
Cl11 -0.00609 0.00644 0.00269
Cl12 -0.00030 0.00022 0.00025
Cl13 0.00398 0.00235 0.00582
Cl14 0.00120 -0.00114 -0.00156
Cl15 0.00025 0.00012 0.00151
Cl16 0.00128 -0.00066 -0.00288
Cl17 -0.00020 -0.00054 0.00617
Cl18 -0.00012 -0.00119 0.00026
Cl19 -0.00024 -0.00039 0.00148
Cl20 -0.00304 -0.03354 -0.02745
Cl21 0.00032 -0.00041 0.00131
Cl22 -0.00029 0.00037 0.00123
Cl23 0.00084 -0.00020 0.00244
Cl24 -0.00260 -0.00193 -0.00131
Cl25 -0.00026 -0.00023 0.00132
Cl26 -0.00017 0.00006 0.00201
Cl27 0.00041 -0.00037 0.00139
Cl28 -0.00002 0.00047 0.00044
Cl29 -0.00122 -0.00015 0.00570
Cl30 0.00015 0.00037 0.00135
Cl31 -0.00029 0.00005 -0.00018
Cl32 0.00063 0.00026 0.00180

Cl20 moved by -0.00303 -0.00502 -0.01381; energy -90911.053832
Na1 -0.00219 0.00015 -0.00615
Na2 -0.00175 -0.00853 -0.00035
Na3 0.00004 0.00098 -0.00056
Na4 0.00370 -0.00199 -0.00395
Na5 -0.00020 0.00101 0.00120
Cu1 -0.00038 -0.00035 -0.00044
Cu2 -0.00099 0.00019 0.00030
Cu3 -0.00094 0.00176 -0.00254
Cu4 -0.00107 0.00023 -0.00031
Li1 -0.00013 0.00000 -0.00031
Li2 0.00034 0.00041 -0.00048
Li3 0.00055 -0.00013 0.00050
Li4 -0.00046 0.00097 0.00046
Li5 -0.00079 0.00031 0.00032
Li6 0.00021 -0.00015 0.00044
Li7 -0.00085 -0.00008 -0.00038
Li8 0.00041 0.00002 0.00014
Li9 0.00003 0.00009 -0.00027
Li10 0.00006 -0.00031 -0.00013
Li11 0.00312 -0.00237 0.00356
Li12 0.00076 -0.00005 0.00098
Li13 -0.00068 -0.00088 0.00041
Li14 -0.00050 0.00019 0.00070
Li15 0.00056 -0.00014 0.00036
Li16 0.00104 -0.00007 -0.00019
Li17 -0.00026 -0.00024 -0.00049
Li18 0.00034 0.00084 0.00027
Li19 0.00007 0.00060 0.00070
Ag1 0.00010 0.00002 -0.00018
Ag2 -0.00584 -0.01851 0.00218
K1 -0.00004 0.00028 -0.00031
K2 0.00105 0.00006 -0.00075
Cl1 -0.00330 -0.00293 -0.00289
Cl2 0.00027 -0.00055 -0.00037
Cl3 0.00166 -0.00290 -0.00094
Cl4 -0.00028 -0.00039 -0.00066
Cl5 0.00030 -0.00035 -0.00017
Cl6 0.00004 0.00199 -0.00003
Cl7 0.00022 0.00104 -0.00011
Cl8 -0.00041 -0.00027 -0.00092
Cl9 0.00011 -0.00027 0.00034
Cl10 -0.00287 0.00112 -0.00024
Cl11 0.00483 -0.00782 -0.00345
Cl12 -0.00018 0.00005 -0.00029
Cl13 -0.00401 -0.00266 -0.00529
Cl14 -0.00091 0.00128 0.00053
Cl15 0.00079 0.00064 0.00052
Cl16 -0.00035 0.00092 0.00045
Cl17 0.00142 -0.00034 -0.00331
Cl18 0.00003 0.00127 -0.00011
Cl19 -0.00063 0.00011 0.00005
Cl20 0.00279 0.03463 0.02748
Cl21 0.00046 -0.00013 0.00021
Cl22 -0.00023 -0.00026 0.00014
Cl23 0.00060 0.00055 0.00090
Cl24 0.00211 0.00175 0.00071
Cl25 0.00008 0.00018 0.00025
Cl26 -0.00001 -0.00044 0.00030
Cl27 -0.00053 0.00020 -0.00043
Cl28 0.00039 -0.00055 -0.00026
Cl29 0.00150 0.00031 -0.00533
Cl30 0.00036 -0.00012 -0.00022
Cl31 -0.00006 -0.00004 -0.00083
Cl32 0.00047 -0.00033 -0.00078

Cl21 moved by 0.01500 -0.00001 0.00000; energy -90911.053623
Na1 -0.00042 0.00012 -0.00017
Na2 0.00025 0.00002 0.00077
Na3 -0.00083 0.00044 -0.00002
Na4 -0.00048 -0.00001 0.00083
Na5 -0.00054 0.00022 0.00007
Cu1 0.02669 -0.00717 -0.02144
Cu2 0.00067 -0.00095 -0.00065
Cu3 0.00027 -0.00009 0.00102
Cu4 -0.00049 0.00017 0.00062
Li1 -0.00214 -0.00005 -0.00005
Li2 0.00274 -0.00059 -0.00107
Li3 -0.00026 0.00095 -0.00120
Li4 -0.00018 0.00018 -0.00088
Li5 -0.00006 -0.00007 -0.00077
Li6 -0.00070 0.00078 -0.00107
Li7 0.00229 -0.00074 -0.00145
Li8 -0.00194 -0.00037 -0.00058
Li9 -0.00262 0.00116 0.00200
Li10 0.00155 0.00002 -0.00188
Li11 -0.00008 0.00002 -0.00029
Li12 0.00049 -0.00044 -0.00029
Li13 -0.00151 0.00036 -0.00094
Li14 0.00071 -0.00005 0.00033
Li15 0.00071 -0.00026 0.00038
Li16 0.00019 -0.00025 0.00092
Li17 0.00025 -0.00003 0.00058
Li18 -0.00018 0.00028 -0.00013
Li19 -0.00030 0.00011 0.00104
Ag1 0.00657 -0.00131 0.01129
Ag2 -0.00013 -0.00052 0.00113
K1 0.00063 -0.00030 0.00032
K2 0.00041 0.00012 0.00014
Cl1 -0.00003 0.00017 0.00008
Cl2 0.00115 -0.00019 -0.00003
Cl3 0.00009 -0.00009 -0.00051
Cl4 0.00050 -0.00045 0.00082
Cl5 0.00027 -0.00019 -0.00065
Cl6 -0.00015 0.00008 0.00018
Cl7 -0.00014 -0.00001 -0.00087
Cl8 0.00130 0.00260 0.00275
Cl9 0.00002 0.00023 -0.00031
Cl10 -0.00023 0.00005 -0.00028
Cl11 -0.00138 -0.00017 -0.00036
Cl12 -0.00088 0.00014 -0.00166
Cl13 0.00083 -0.00048 0.00001
Cl14 -0.00050 -0.00010 -0.00122
Cl15 -0.00030 -0.00247 0.00160
Cl16 0.00067 0.00012 -0.00137
Cl17 0.00552 0.00679 -0.00134
Cl18 0.00039 -0.00132 0.00150
Cl19 0.00808 -0.00239 -0.00055
Cl20 -0.00021 0.00042 -0.00023
Cl21 -0.06514 0.01510 0.00337
Cl22 -0.00075 -0.00940 -0.00108
Cl23 0.01484 -0.00329 0.00880
Cl24 -0.00201 0.00001 0.00107
Cl25 0.00363 0.00231 -0.00128
Cl26 -0.00095 0.00054 0.00085
Cl27 -0.00085 -0.00136 0.00135
Cl28 0.00244 0.00458 0.00156
Cl29 0.00065 -0.00035 0.00021
Cl30 0.00056 -0.00238 -0.00063
Cl31 -0.00052 0.00019 -0.00059
Cl32 0.00152 -0.00045 0.00025

Cl21 moved by -0.01500 0.00001 0.00000; energy -90911.053599
Na1 0.00157 -0.00066 0.00022
Na2 0.00029 0.00008 0.00061
Na3 0.00047 0.00029 -0.00039
Na4 -0.00025 -0.00009 0.00089
Na5 0.00034 -0.00009 -0.00020
Cu1 -0.02994 0.00815 0.02133
Cu2 -0.00126 0.00058 -0.00091
Cu3 -0.00099 0.00072 -0.00123
Cu4 -0.00065 0.00008 0.00110
Li1 0.00201 0.00030 -0.00165
Li2 -0.00212 0.00132 -0.00126
Li3 0.00042 -0.00110 -0.00056
Li4 -0.00051 0.00047 -0.00048
Li5 0.00003 0.00026 -0.00077
Li6 0.00028 -0.00101 -0.00079
Li7 -0.00281 0.00045 -0.00128
Li8 0.00217 0.00076 -0.00131
Li9 0.00269 -0.00100 -0.00378
Li10 -0.00152 -0.00027 0.00039
Li11 -0.00003 -0.00016 0.00010
Li12 0.00021 0.00035 -0.00043
Li13 0.00104 -0.00038 0.00105
Li14 -0.00081 -0.00002 0.00030
Li15 -0.00024 0.00041 -0.00033
Li16 0.00007 -0.00018 0.00118
Li17 -0.00057 0.00021 0.00043
Li18 0.00046 0.00018 0.00081
Li19 0.00025 -0.00001 0.00101
Ag1 -0.00623 0.00149 -0.01127
Ag2 -0.00001 -0.00052 0.00110
K1 -0.00121 0.00019 0.00010
K2 0.00062 0.00004 0.00061
Cl1 -0.00028 -0.00004 -0.00062
Cl2 -0.00073 -0.00046 0.00026
Cl3 -0.00016 0.00008 -0.00043
Cl4 -0.00083 0.00035 0.00042
Cl5 0.00080 -0.00025 -0.00109
Cl6 -0.00018 0.00020 -0.00105
Cl7 -0.00029 -0.00001 -0.00073
Cl8 -0.00176 -0.00285 -0.00257
Cl9 -0.00023 0.00016 -0.00070
Cl10 0.00012 -0.00012 -0.00048
Cl11 0.00005 -0.00112 -0.00038
Cl12 0.00037 0.00013 0.00163
Cl13 -0.00077 0.00023 0.00062
Cl14 0.00076 0.00025 0.00016
Cl15 0.00133 0.00322 0.00042
Cl16 0.00023 0.00014 -0.00104
Cl17 -0.00437 -0.00777 0.00436
Cl18 -0.00052 0.00143 -0.00133
Cl19 -0.00874 0.00205 0.00208
Cl20 -0.00019 0.00053 -0.00012
Cl21 0.06840 -0.01676 -0.00382
Cl22 0.00024 0.00950 0.00247
Cl23 -0.01371 0.00373 -0.00563
Cl24 0.00156 -0.00016 -0.00168
Cl25 -0.00374 -0.00228 0.00280
Cl26 0.00076 -0.00091 0.00147
Cl27 0.00074 0.00119 -0.00038
Cl28 -0.00204 -0.00459 -0.00135
Cl29 -0.00033 0.00052 0.00004
Cl30 -0.00007 0.00260 0.00175
Cl31 0.00016 -0.00018 -0.00042
Cl32 -0.00040 0.00038 0.00078

Cl21 moved by 0.00396 0.01447 0.00000; energy -90911.053863
Na1 0.00010 -0.00001 0.00039
Na2 0.00027 0.00016 0.00069
Na3 0.00036 0.00025 -0.00064
Na4 -0.00040 -0.00013 0.00093
Na5 0.00029 -0.00016 -0.00029
Cu1 -0.00494 0.00255 0.00232
Cu2 -0.00071 -0.00169 -0.00082
Cu3 -0.00025 0.00003 0.00101
Cu4 -0.00059 0.00016 0.00067
Li1 -0.00079 0.00051 -0.00094
Li2 0.00039 0.00098 -0.00109
Li3 0.00113 -0.00036 -0.00045
Li4 -0.00096 -0.00193 -0.00073
Li5 -0.00026 -0.00109 -0.00070
Li6 0.00055 -0.00053 -0.00080
Li7 -0.00023 -0.00107 -0.00145
Li8 -0.00075 0.00048 -0.00112
Li9 0.00072 0.00164 -0.00110
Li10 0.00043 0.00225 -0.00090
Li11 0.00040 -0.00008 0.00070
Li12 -0.00004 -0.00157 -0.00031
Li13 -0.00068 0.00029 0.00042
Li14 0.00016 -0.00017 -0.00057
Li15 0.00000 0.00017 0.00089
Li16 0.00017 -0.00033 0.00116
Li17 -0.00014 0.00018 0.00048
Li18 -0.00027 0.00044 -0.00037
Li19 0.00002 0.00013 0.00091
Ag1 -0.00046 0.00008 -0.00078
Ag2 -0.00017 -0.00062 0.00114
K1 -0.00040 -0.00006 -0.00102
K2 0.00066 0.00006 0.00074
Cl1 -0.00001 0.00061 -0.00032
Cl2 0.00034 -0.00068 0.00015
Cl3 -0.00007 -0.00001 -0.00027
Cl4 -0.00015 0.00083 0.00047
Cl5 0.00048 -0.00024 -0.00051
Cl6 -0.00021 -0.00021 -0.00044
Cl7 -0.00026 -0.00003 -0.00063
Cl8 0.00287 0.00246 0.00373
Cl9 -0.00007 0.00031 -0.00035
Cl10 0.00003 -0.00007 -0.00077
Cl11 -0.00048 -0.00003 -0.00052
Cl12 -0.00046 -0.00057 0.00021
Cl13 -0.00009 0.00071 0.00038
Cl14 0.00018 -0.00008 -0.00034
Cl15 -0.00023 0.00462 -0.00092
Cl16 0.00047 0.00008 -0.00145
Cl17 0.00567 0.00389 -0.00146
Cl18 0.00031 -0.00121 -0.00077
Cl19 -0.00074 -0.00085 0.00085
Cl20 -0.00012 0.00053 -0.00038
Cl21 -0.00191 -0.03374 -0.00033
Cl22 -0.00283 0.01087 0.00388
Cl23 0.00032 -0.00112 0.00154
Cl24 -0.00009 -0.00047 -0.00088
Cl25 0.00269 0.00098 -0.00090
Cl26 0.00046 0.00170 0.00113
Cl27 -0.00158 0.00397 -0.00356
Cl28 0.00303 0.00264 0.00202
Cl29 0.00002 0.00044 0.00000
Cl30 -0.00155 0.00290 0.00220
Cl31 -0.00005 0.00057 -0.00052
Cl32 0.00036 0.00064 0.00040

Cl21 moved by -0.00396 -0.01447 0.00000; energy -90911.053867
Na1 0.00106 -0.00052 -0.00032
Na2 0.00026 -0.00006 0.00068
Na3 -0.00070 0.00046 0.00022
Na4 -0.00033 0.00005 0.00079
Na5 -0.00050 0.00028 0.00016
Cu1 0.00435 -0.00287 -0.00421
Cu2 0.00012 0.00133 -0.00073
Cu3 -0.00049 0.00060 -0.00123
Cu4 -0.00055 0.00009 0.00105
Li1 0.00067 -0.00024 -0.00073
Li2 0.00039 0.00027 -0.00126
Li3 -0.00096 0.00021 -0.00129
Li4 0.00027 0.00257 -0.00063
Li5 0.00023 0.00129 -0.00083
Li6 -0.00097 0.00029 -0.00106
Li7 -0.00040 0.00029 -0.00131
Li8 0.00101 -0.00011 -0.00077
Li9 -0.00068 -0.00149 -0.00069
Li10 -0.00036 -0.00251 -0.00050
Li11 -0.00050 -0.00005 -0.00089
Li12 0.00074 0.00147 -0.00041
Li13 0.00021 -0.00030 -0.00033
Li14 -0.00026 0.00010 0.00119
Li15 0.00046 -0.00001 -0.00085
Li16 0.00008 -0.00010 0.00093
Li17 -0.00019 0.00000 0.00053
Li18 0.00055 0.00001 0.00104
Li19 -0.00007 -0.00004 0.00113
Ag1 0.00053 0.00024 0.00013
Ag2 0.00002 -0.00042 0.00108
K1 -0.00018 -0.00005 0.00142
K2 0.00036 0.00010 0.00000
Cl1 -0.00031 -0.00048 -0.00023
Cl2 0.00007 0.00005 0.00009
Cl3 -0.00001 0.00000 -0.00067
Cl4 -0.00018 -0.00092 0.00076
Cl5 0.00059 -0.00021 -0.00122
Cl6 -0.00012 0.00049 -0.00041
Cl7 -0.00017 0.00002 -0.00097
Cl8 -0.00336 -0.00270 -0.00359
Cl9 -0.00015 0.00008 -0.00065
Cl10 -0.00014 0.00000 0.00000
Cl11 -0.00085 -0.00127 -0.00022
Cl12 -0.00003 0.00084 -0.00024
Cl13 0.00015 -0.00095 0.00026
Cl14 0.00009 0.00023 -0.00070
Cl15 0.00130 -0.00391 0.00298
Cl16 0.00042 0.00018 -0.00095
Cl17 -0.00458 -0.00483 0.00449
Cl18 -0.00041 0.00127 0.00093
Cl19 -0.00016 0.00058 0.00069
Cl20 -0.00028 0.00041 0.00003
Cl21 0.00267 0.03325 0.00207
Cl22 0.00222 -0.01065 -0.00244
Cl23 0.00120 0.00146 0.00184
Cl24 -0.00035 0.00034 0.00024
Cl25 -0.00283 -0.00103 0.00245
Cl26 -0.00064 -0.00207 0.00118
Cl27 0.00143 -0.00407 0.00443
Cl28 -0.00261 -0.00271 -0.00181
Cl29 0.00030 -0.00028 0.00026
Cl30 0.00209 -0.00268 -0.00110
Cl31 -0.00030 -0.00055 -0.00049
Cl32 0.00076 -0.00072 0.00062

Cl21 moved by 0.00303 0.00502 0.01381; energy -90911.053810
Na1 0.00042 -0.00011 -0.00012
Na2 0.00080 -0.00022 -0.00004
Na3 0.00000 0.00025 -0.00058
Na4 -0.00029 -0.00008 0.00037
Na5 0.00024 -0.00007 -0.00020
Cu1 -0.01225 0.00369 0.00805
Cu2 0.00054 -0.00111 -0.00040
Cu3 0.00040 0.00077 -0.00001
Cu4 -0.00061 0.00008 0.00021
Li1 -0.00094 0.00026 0.00060
Li2 0.00092 0.00164 0.00165
Li3 0.00012 0.00040 0.00041
Li4 -0.00059 -0.00058 -0.00026
Li5 -0.00019 -0.00028 -0.00014
Li6 -0.00009 -0.00004 0.00006
Li7 -0.00034 -0.00192 0.00129
Li8 -0.00121 0.00006 0.00036
Li9 0.00331 -0.00024 -0.00087
Li10 -0.00181 0.00131 -0.00179
Li11 -0.00021 0.00009 -0.00079
Li12 0.00028 -0.00060 0.00009
Li13 -0.00044 0.00013 -0.00026
Li14 0.00018 -0.00093 -0.00077
Li15 0.00065 0.00076 -0.00047
Li16 -0.00027 -0.00029 -0.00024
Li17 -0.00055 0.00030 -0.00077
Li18 -0.00034 0.00031 -0.00082
Li19 0.00069 -0.00013 0.00009
Ag1 0.01079 -0.00235 0.01476
Ag2 0.00003 -0.00045 0.00037
K1 -0.00020 -0.00108 -0.00145
K2 0.00028 0.00036 -0.00028
Cl1 0.00007 0.00028 0.00071
Cl2 0.00017 -0.00028 0.00013
Cl3 -0.00012 0.00022 0.00022
Cl4 -0.00002 0.00017 -0.00034
Cl5 0.00059 0.00009 0.00017
Cl6 0.00034 -0.00017 0.00063
Cl7 -0.00032 0.00014 -0.00018
Cl8 0.00389 0.00432 0.00380
Cl9 -0.00011 0.00025 0.00054
Cl10 -0.00002 -0.00058 0.00049
Cl11 -0.00101 -0.00027 0.00014
Cl12 -0.00176 0.00033 0.00532
Cl13 -0.00008 0.00015 0.00055
Cl14 -0.00041 -0.00004 -0.00127
Cl15 0.00007 -0.00271 0.00062
Cl16 0.00020 -0.00006 -0.00066
Cl17 0.00074 -0.00119 0.00008
Cl18 -0.00191 0.00038 -0.00019
Cl19 0.00361 -0.00146 -0.00210
Cl20 -0.00056 0.00032 0.00044
Cl21 -0.00459 -0.01206 -0.03908
Cl22 -0.00212 0.00893 0.00138
Cl23 0.00438 -0.00097 0.00181
Cl24 -0.00283 -0.00089 0.00543
Cl25 -0.00079 -0.00089 0.00021
Cl26 -0.00022 0.00061 -0.00026
Cl27 0.00032 -0.00360 0.00159
Cl28 0.00377 0.00548 0.00111
Cl29 0.00017 0.00004 0.00020
Cl30 -0.00148 0.00330 0.00121
Cl31 -0.00022 0.00025 -0.00016
Cl32 0.00089 -0.00001 -0.00061

Cl21 moved by -0.00303 -0.00502 -0.01381; energy -90911.053791
Na1 0.00074 -0.00042 0.00019
Na2 -0.00026 0.00032 0.00141
Na3 -0.00034 0.00046 0.00017
Na4 -0.00043 -0.00001 0.00135
Na5 -0.00045 0.00020 0.00007
Cu1 0.01116 -0.00385 -0.00992
Cu2 -0.00113 0.00073 -0.00116
Cu3 -0.00112 -0.00013 -0.00019
Cu4 -0.00053 0.00018 0.00152
Li1 0.00083 0.00001 -0.00227
Li2 -0.00031 -0.00087 -0.00399
Li3 0.00006 -0.00055 -0.00215
Li4 -0.00011 0.00121 -0.00110
Li5 0.00017 0.00048 -0.00140
Li6 -0.00034 -0.00020 -0.00193
Li7 -0.00019 0.00156 -0.00404
Li8 0.00146 0.00031 -0.00227
Li9 -0.00327 0.00039 -0.00093
Li10 0.00174 -0.00154 0.00013
Li11 0.00011 -0.00023 0.00059
Li12 0.00041 0.00052 -0.00081
Li13 -0.00003 -0.00015 0.00035
Li14 -0.00029 0.00087 0.00140
Li15 -0.00019 -0.00061 0.00050
Li16 0.00052 -0.00014 0.00234
Li17 0.00023 -0.00012 0.00178
Li18 0.00062 0.00014 0.00150
Li19 -0.00075 0.00023 0.00197
Ag1 -0.00988 0.00233 -0.01441
Ag2 -0.00017 -0.00060 0.00185
K1 -0.00038 0.00095 0.00185
K2 0.00074 -0.00020 0.00103
Cl1 -0.00039 -0.00015 -0.00125
Cl2 0.00024 -0.00036 0.00012
Cl3 0.00005 -0.00023 -0.00116
Cl4 -0.00031 -0.00026 0.00159
Cl5 0.00048 -0.00054 -0.00191
Cl6 -0.00068 0.00045 -0.00150
Cl7 -0.00012 -0.00015 -0.00142
Cl8 -0.00444 -0.00466 -0.00369
Cl9 -0.00010 0.00014 -0.00155
Cl10 -0.00009 0.00052 -0.00126
Cl11 -0.00032 -0.00103 -0.00089
Cl12 0.00132 -0.00007 -0.00549
Cl13 0.00014 -0.00039 0.00008
Cl14 0.00067 0.00018 0.00019
Cl15 0.00098 0.00347 0.00139
Cl16 0.00070 0.00032 -0.00175
Cl17 0.00051 0.00036 0.00287
Cl18 0.00177 -0.00031 0.00036
Cl19 -0.00448 0.00117 0.00362
Cl20 0.00015 0.00063 -0.00080
Cl21 0.00514 0.01178 0.04020
Cl22 0.00156 -0.00877 -0.00002
Cl23 -0.00289 0.00132 0.00162
Cl24 0.00232 0.00073 -0.00594
Cl25 0.00060 0.00084 0.00138
Cl26 0.00004 -0.00099 0.00257
Cl27 -0.00044 0.00345 -0.00062
Cl28 -0.00332 -0.00546 -0.00092
Cl29 0.00015 0.00012 0.00006
Cl30 0.00201 -0.00310 -0.00009
Cl31 -0.00013 -0.00024 -0.00085
Cl32 0.00023 -0.00006 0.00163

Cl22 moved by 0.01500 -0.00001 0.00000; energy -90911.053788
Na1 0.00043 -0.00067 -0.00002
Na2 0.00067 -0.00009 0.00134
Na3 0.00074 0.00042 -0.00002
Na4 -0.00056 0.00001 0.00087
Na5 -0.00023 0.00016 -0.00025
Cu1 -0.00057 0.00162 0.00088
Cu2 -0.00121 -0.00067 -0.00127
Cu3 -0.00002 -0.00020 0.00000
Cu4 -0.00087 0.00024 0.00082
Li1 -0.00183 -0.00011 -0.00053
Li2 0.00503 0.00019 -0.00213
Li3 0.00382 -0.00034 0.00035
Li4 0.00209 0.00217 -0.00046
Li5 -0.00163 0.00056 -0.00115
Li6 -0.00066 0.00087 -0.00108
Li7 -0.00030 -0.00084 -0.00150
Li8 0.00023 -0.00017 -0.00087
Li9 -0.00022 0.00022 -0.00087
Li10 0.00067 -0.00014 -0.00085
Li11 0.00038 -0.00017 0.00005
Li12 0.00110 -0.00044 0.00020
Li13 -0.00064 0.00009 -0.00034
Li14 -0.00019 -0.00008 0.00028
Li15 0.00009 0.00020 0.00017
Li16 0.00019 -0.00019 0.00108
Li17 -0.00028 0.00013 0.00024
Li18 0.00041 0.00013 0.00033
Li19 -0.00021 0.00010 0.00101
Ag1 -0.00016 0.00090 -0.00045
Ag2 0.00057 -0.00060 0.00125
K1 0.00516 -0.00263 0.00870
K2 0.00005 0.00015 0.00049
Cl1 -0.00036 0.00017 -0.00025
Cl2 0.00047 -0.00026 0.00034
Cl3 0.00014 -0.00005 -0.00051
Cl4 -0.00088 -0.00215 0.00200
Cl5 0.00082 -0.00028 -0.00040
Cl6 -0.00043 0.00015 -0.00023
Cl7 -0.00069 -0.00003 -0.00125
Cl8 -0.00065 0.00025 0.00002
Cl9 0.00040 0.00017 -0.00057
Cl10 0.00003 0.00000 -0.00043
Cl11 -0.00017 0.00053 0.00101
Cl12 -0.00015 0.00008 -0.00006
Cl13 0.00068 -0.00391 -0.00159
Cl14 0.00056 -0.00012 -0.00058
Cl15 0.00107 0.00028 0.00107
Cl16 0.00062 0.00008 -0.00130
Cl17 0.00014 0.00034 0.00153
Cl18 0.00647 0.00617 -0.00549
Cl19 0.00014 -0.00033 0.00072
Cl20 -0.00052 0.00079 -0.00025
Cl21 -0.00013 -0.00274 -0.00022
Cl22 -0.04298 -0.00307 -0.00401
Cl23 0.00270 0.00253 0.00428
Cl24 -0.00058 -0.00019 -0.00030
Cl25 0.00091 -0.00025 0.00040
Cl26 0.00622 0.00439 -0.00273
Cl27 -0.00138 -0.00025 -0.00175
Cl28 0.00562 -0.00123 0.00085
Cl29 0.00028 0.00004 0.00067
Cl30 0.00089 0.00010 0.00051
Cl31 -0.00003 -0.00003 -0.00085
Cl32 0.00869 -0.00196 0.00309

Cl22 moved by -0.01500 0.00001 0.00000; energy -90911.053796
Na1 0.00073 0.00015 0.00009
Na2 -0.00014 0.00019 0.00003
Na3 -0.00132 0.00032 -0.00024
Na4 -0.00017 -0.00010 0.00085
Na5 0.00001 -0.00003 0.00012
Cu1 -0.00013 -0.00191 -0.00264
Cu2 0.00062 0.00030 -0.00029
Cu3 -0.00070 0.00084 -0.00021
Cu4 -0.00026 0.00001 0.00089
Li1 0.00171 0.00039 -0.00114
Li2 -0.00396 0.00035 -0.00055
Li3 -0.00378 0.00020 -0.00234
Li4 -0.00281 -0.00155 -0.00090
Li5 0.00160 -0.00037 -0.00037
Li6 0.00023 -0.00112 -0.00078
Li7 -0.00022 0.00055 -0.00124
Li8 0.00002 0.00055 -0.00102
Li9 0.00028 -0.00006 -0.00093
Li10 -0.00061 -0.00013 -0.00055
Li11 -0.00048 0.00003 -0.00025
Li12 -0.00040 0.00035 -0.00092
Li13 0.00018 -0.00010 0.00045
Li14 0.00009 0.00002 0.00034
Li15 0.00038 -0.00004 -0.00013
Li16 0.00007 -0.00024 0.00102
Li17 -0.00005 0.00006 0.00077
Li18 -0.00013 0.00032 0.00034
Li19 0.00015 0.00000 0.00104
Ag1 0.00032 -0.00061 -0.00006
Ag2 -0.00071 -0.00044 0.00098
K1 -0.00571 0.00243 -0.00806
K2 0.00097 0.00002 0.00026
Cl1 0.00004 -0.00003 -0.00029
Cl2 -0.00006 -0.00038 -0.00010
Cl3 -0.00021 0.00004 -0.00042
Cl4 0.00057 0.00204 -0.00074
Cl5 0.00025 -0.00016 -0.00133
Cl6 0.00010 0.00012 -0.00063
Cl7 0.00026 0.00002 -0.00035
Cl8 0.00021 -0.00046 0.00019
Cl9 -0.00062 0.00023 -0.00044
Cl10 -0.00015 -0.00007 -0.00033
Cl11 -0.00116 -0.00181 -0.00173
Cl12 -0.00034 0.00019 0.00002
Cl13 -0.00059 0.00367 0.00223
Cl14 -0.00029 0.00027 -0.00046
Cl15 -0.00003 0.00048 0.00096
Cl16 0.00027 0.00018 -0.00111
Cl17 0.00107 -0.00122 0.00143
Cl18 -0.00662 -0.00620 0.00569
Cl19 -0.00101 0.00004 0.00080
Cl20 0.00012 0.00016 -0.00010
Cl21 0.00085 0.00223 0.00176
Cl22 0.04236 0.00345 0.00562
Cl23 -0.00128 -0.00220 -0.00098
Cl24 0.00012 0.00005 -0.00031
Cl25 -0.00108 0.00020 0.00116
Cl26 -0.00629 -0.00466 0.00494
Cl27 0.00123 0.00010 0.00276
Cl28 -0.00511 0.00111 -0.00065
Cl29 0.00004 0.00012 -0.00043
Cl30 -0.00038 0.00016 0.00062
Cl31 -0.00032 0.00004 -0.00017
Cl32 -0.00782 0.00196 -0.00216

Cl22 moved by 0.00396 0.01447 0.00000; energy -90911.053648
Na1 0.00001 -0.00252 0.00003
Na2 0.00072 -0.00011 0.00195
Na3 0.00110 0.00264 -0.00075
Na4 -0.00039 -0.00020 0.00095
Na5 0.00045 -0.00001 0.00070
Cu1 0.00220 0.00425 0.00101
Cu2 -0.00125 0.00030 -0.00138
Cu3 -0.00040 -0.00057 -0.00013
Cu4 -0.00074 0.00029 0.00097
Li1 -0.00128 0.00083 -0.00111
Li2 -0.00007 0.00379 -0.00041
Li3 0.00141 0.00296 0.00008
Li4 0.00174 0.01260 -0.00072
Li5 -0.00092 0.00056 -0.00015
Li6 0.00099 -0.00063 -0.00067
Li7 -0.00095 -0.00264 -0.00134
Li8 -0.00036 -0.00200 -0.00104
Li9 0.00109 -0.00023 -0.00171
Li10 0.00004 -0.00013 -0.00216
Li11 -0.00002 0.00001 -0.00016
Li12 0.00010 -0.00002 0.00099
Li13 -0.00068 0.00024 -0.00083
Li14 -0.00012 -0.00026 0.00039
Li15 0.00026 0.00028 -0.00014
Li16 0.00012 -0.00027 0.00139
Li17 -0.00037 0.00031 -0.00001
Li18 0.00009 0.00012 0.00031
Li19 0.00010 0.00015 0.00091
Ag1 0.00109 -0.00043 0.00086
Ag2 -0.00010 -0.00050 -0.00025
K1 -0.00201 0.00129 -0.00287
K2 0.00083 -0.00023 0.00000
Cl1 -0.00010 0.00007 -0.00066
Cl2 0.00035 0.00039 0.00024
Cl3 -0.00002 0.00000 -0.00061
Cl4 -0.00231 0.00637 -0.00460
Cl5 0.00058 -0.00025 -0.00094
Cl6 -0.00023 0.00009 0.00003
Cl7 -0.00046 -0.00072 -0.00081
Cl8 0.00013 0.00087 0.00013
Cl9 0.00003 -0.00029 -0.00043
Cl10 -0.00004 0.00009 -0.00020
Cl11 0.00085 0.00034 0.00142
Cl12 -0.00030 0.00012 0.00047
Cl13 -0.00362 0.00529 0.00385
Cl14 0.00058 0.00060 -0.00068
Cl15 0.00065 0.00142 0.00083
Cl16 0.00040 0.00007 -0.00098
Cl17 0.00119 0.00193 0.00143
Cl18 0.01225 0.00754 -0.00954
Cl19 -0.00071 0.00084 0.00082
Cl20 -0.00014 0.00134 -0.00018
Cl21 -0.00874 0.01220 0.00687
Cl22 -0.01451 -0.06010 0.00438
Cl23 0.00433 0.00300 0.00549
Cl24 -0.00035 0.00032 -0.00074
Cl25 -0.00001 -0.00069 0.00089
Cl26 0.00681 0.00285 -0.00266
Cl27 -0.00045 -0.00164 0.00092
Cl28 0.00049 -0.00144 0.00009
Cl29 0.00008 -0.00031 0.00012
Cl30 0.00012 0.00129 0.00058
Cl31 -0.00010 0.00000 -0.00093
Cl32 0.00055 -0.00143 0.00064

Cl22 moved by -0.00396 -0.01447 0.00000; energy -90911.053647
Na1 0.00114 0.00199 0.00005
Na2 -0.00019 0.00021 -0.00058
Na3 -0.00143 -0.00192 0.00033
Na4 -0.00033 0.00011 0.00077
Na5 -0.00066 0.00015 -0.00082
Cu1 -0.00349 -0.00601 -0.00289
Cu2 0.00064 -0.00066 -0.00017
Cu3 -0.00032 0.00120 -0.00008
Cu4 -0.00039 -0.00004 0.00075
Li1 0.00116 -0.00057 -0.00056
Li2 0.00066 -0.00305 -0.00191
Li3 -0.00123 -0.00310 -0.00181
Li4 -0.00217 -0.01053 -0.00063
Li5 0.00089 -0.00036 -0.00139
Li6 -0.00141 0.00040 -0.00119
Li7 0.00044 0.00236 -0.00141
Li8 0.00059 0.00237 -0.00085
Li9 -0.00104 0.00038 -0.00008
Li10 0.00003 -0.00015 0.00076
Li11 -0.00009 -0.00015 -0.00004
Li12 0.00060 -0.00007 -0.00170
Li13 0.00022 -0.00026 0.00092
Li14 0.00003 0.00019 0.00023
Li15 0.00021 -0.00013 0.00017
Li16 0.00013 -0.00017 0.00070
Li17 0.00004 -0.00012 0.00102
Li18 0.00018 0.00034 0.00036
Li19 -0.00015 -0.00005 0.00114
Ag1 -0.00093 0.00071 -0.00138
Ag2 -0.00004 -0.00054 0.00246
K1 0.00139 -0.00134 0.00320
K2 0.00020 0.00039 0.00074
Cl1 -0.00021 0.00006 0.00012
Cl2 0.00005 -0.00103 0.00000
Cl3 -0.00005 -0.00002 -0.00032
Cl4 0.00193 -0.00635 0.00573
Cl5 0.00048 -0.00020 -0.00080
Cl6 -0.00010 0.00019 -0.00089
Cl7 0.00003 0.00070 -0.00079
Cl8 -0.00057 -0.00107 0.00008
Cl9 -0.00024 0.00068 -0.00059
Cl10 -0.00008 -0.00016 -0.00056
Cl11 -0.00216 -0.00162 -0.00213
Cl12 -0.00019 0.00016 -0.00052
Cl13 0.00362 -0.00545 -0.00316
Cl14 -0.00032 -0.00045 -0.00037
Cl15 0.00039 -0.00067 0.00119
Cl16 0.00049 0.00019 -0.00143
Cl17 0.00004 -0.00276 0.00153
Cl18 -0.01264 -0.00760 0.00989
Cl19 -0.00015 -0.00111 0.00071
Cl20 -0.00025 -0.00039 -0.00017
Cl21 0.00974 -0.01299 -0.00551
Cl22 0.01438 0.06038 -0.00275
Cl23 -0.00297 -0.00271 -0.00225
Cl24 -0.00010 -0.00045 0.00013
Cl25 -0.00018 0.00065 0.00069
Cl26 -0.00686 -0.00318 0.00488
Cl27 0.00032 0.00149 0.00010
Cl28 -0.00014 0.00136 0.00008
Cl29 0.00024 0.00047 0.00014
Cl30 0.00039 -0.00104 0.00054
Cl31 -0.00025 0.00002 -0.00008
Cl32 0.00060 0.00134 0.00039

Cl22 moved by 0.00303 0.00502 0.01381; energy -90911.053749
Na1 0.00033 -0.00113 0.00031
Na2 0.00056 0.00045 0.00053
Na3 0.00108 0.00116 0.00108
Na4 -0.00036 -0.00007 0.00033
Na5 -0.00020 0.00024 -0.00046
Cu1 0.00182 0.00199 0.00022
Cu2 -0.00088 -0.00017 0.00020
Cu3 -0.00011 -0.00045 0.00028
Cu4 -0.00078 0.00027 0.00068
Li1 -0.00093 0.00026 0.00011
Li2 -0.00072 0.00175 0.00290
Li3 0.00213 0.00062 0.00429
Li4 0.00061 0.00397 0.00184
Li5 -0.00035 0.00029 -0.00075
Li6 0.00000 0.00002 0.00027
Li7 -0.00062 -0.00100 -0.00092
Li8 0.00011 -0.00038 -0.00059
Li9 0.00054 -0.00011 -0.00118
Li10 -0.00005 -0.00116 -0.00166
Li11 -0.00069 0.00006 -0.00150
Li12 0.00086 0.00084 -0.00048
Li13 -0.00059 0.00000 -0.00093
Li14 -0.00015 -0.00007 -0.00027
Li15 0.00129 -0.00015 -0.00092
Li16 0.00021 0.00010 0.00057
Li17 -0.00038 -0.00014 -0.00046
Li18 0.00009 0.00023 -0.00056
Li19 0.00038 -0.00005 0.00023
Ag1 0.00054 0.00016 0.00090
Ag2 -0.00007 -0.00113 -0.00052
K1 0.00826 -0.00422 0.01507
K2 0.00080 -0.00015 -0.00006
Cl1 -0.00014 -0.00037 0.00040
Cl2 0.00043 -0.00012 0.00088
Cl3 -0.00004 -0.00014 0.00002
Cl4 0.00018 -0.00330 0.00108
Cl5 0.00097 -0.00038 0.00041
Cl6 0.00009 0.00050 0.00067
Cl7 -0.00069 -0.00012 0.00087
Cl8 -0.00028 0.00023 0.00044
Cl9 -0.00016 0.00006 -0.00018
Cl10 -0.00021 0.00017 0.00098
Cl11 0.00114 0.00118 0.00122
Cl12 -0.00037 0.00050 0.00069
Cl13 -0.00321 0.00546 0.00201
Cl14 0.00023 0.00023 -0.00042
Cl15 0.00051 0.00070 0.00030
Cl16 0.00025 0.00030 -0.00048
Cl17 0.00085 0.00054 0.00058
Cl18 0.00090 0.00013 -0.00290
Cl19 -0.00047 0.00014 0.00006
Cl20 -0.00021 0.00086 0.00034
Cl21 -0.00448 0.00726 0.00260
Cl22 -0.01446 -0.01638 -0.04408
Cl23 0.00428 0.00338 0.00461
Cl24 -0.00031 -0.00052 -0.00059
Cl25 -0.00037 -0.00006 0.00080
Cl26 -0.00039 -0.00094 -0.00025
Cl27 -0.00228 0.00055 0.01088
Cl28 0.00178 -0.00082 -0.00080
Cl29 0.00068 -0.00012 0.00086
Cl30 0.00020 0.00040 0.00065
Cl31 -0.00034 -0.00027 -0.00015
Cl32 0.00314 -0.00106 -0.00005

Cl22 moved by -0.00303 -0.00502 -0.01381; energy -90911.053729
Na1 0.00082 0.00059 -0.00023
Na2 -0.00002 -0.00034 0.00085
Na3 -0.00146 -0.00044 -0.00146
Na4 -0.00036 -0.00002 0.00139
Na5 -0.00001 -0.00011 0.00032
Cu1 -0.00269 -0.00245 -0.00186
Cu2 0.00028 -0.00018 -0.00173
Cu3 -0.00061 0.00108 -0.00048
Cu4 -0.00036 -0.00002 0.00104
Li1 0.00083 0.00000 -0.00179
Li2 0.00146 -0.00108 -0.00530
Li3 -0.00237 -0.00069 -0.00658
Li4 -0.00128 -0.00320 -0.00323
Li5 0.00033 -0.00010 -0.00080
Li6 -0.00042 -0.00026 -0.00212
Li7 0.00010 0.00072 -0.00181
Li8 0.00014 0.00077 -0.00131
Li9 -0.00049 0.00027 -0.00061
Li10 0.00011 0.00090 0.00026
Li11 0.00060 -0.00020 0.00130
Li12 -0.00017 -0.00095 -0.00025
Li13 0.00013 -0.00001 0.00103
Li14 0.00005 0.00001 0.00088
Li15 -0.00083 0.00031 0.00095
Li16 0.00004 -0.00053 0.00153
Li17 0.00006 0.00032 0.00147
Li18 0.00018 0.00022 0.00122
Li19 -0.00043 0.00015 0.00182
Ag1 -0.00038 0.00012 -0.00141
Ag2 -0.00008 0.00007 0.00274
K1 -0.00842 0.00378 -0.01398
K2 0.00022 0.00031 0.00081
Cl1 -0.00018 0.00050 -0.00093
Cl2 -0.00003 -0.00053 -0.00064
Cl3 -0.00004 0.00013 -0.00096
Cl4 -0.00050 0.00320 0.00018
Cl5 0.00011 -0.00006 -0.00213
Cl6 -0.00042 -0.00023 -0.00153
Cl7 0.00025 0.00011 -0.00245
Cl8 -0.00016 -0.00044 -0.00022
Cl9 -0.00005 0.00033 -0.00083
Cl10 0.00010 -0.00023 -0.00175
Cl11 -0.00243 -0.00244 -0.00193
Cl12 -0.00011 -0.00024 -0.00073
Cl13 0.00322 -0.00562 -0.00137
Cl14 0.00004 -0.00008 -0.00063
Cl15 0.00054 0.00005 0.00172
Cl16 0.00065 -0.00004 -0.00192
Cl17 0.00037 -0.00141 0.00237
Cl18 -0.00093 -0.00001 0.00298
Cl19 -0.00040 -0.00041 0.00147
Cl20 -0.00020 0.00009 -0.00069
Cl21 0.00531 -0.00787 -0.00108
Cl22 0.01385 0.01692 0.04561
Cl23 -0.00292 -0.00310 -0.00135
Cl24 -0.00014 0.00038 -0.00003
Cl25 0.00019 0.00001 0.00078
Cl26 0.00016 0.00053 0.00259
Cl27 0.00223 -0.00072 -0.01024
Cl28 -0.00144 0.00074 0.00096
Cl29 -0.00037 0.00029 -0.00061
Cl30 0.00031 -0.00016 0.00048
Cl31 -0.00001 0.00029 -0.00085
Cl32 -0.00201 0.00099 0.00108

Cl23 moved by 0.01500 -0.00001 0.00000; energy -90911.053753
Na1 0.00112 -0.00028 0.00060
Na2 0.00031 0.00001 0.00039
Na3 0.00034 0.00006 0.00001
Na4 -0.00047 0.00006 0.00063
Na5 -0.00008 -0.00039 -0.00004
Cu1 0.00317 0.00126 0.00774
Cu2 -0.00063 0.00002 -0.00067
Cu3 -0.00033 0.00040 -0.00020
Cu4 -0.00068 0.00016 0.00082
Li1 0.00319 -0.00021 -0.00082
Li2 -0.00165 -0.00007 -0.00078
Li3 0.00278 -0.00040 -0.00084
Li4 -0.00022 -0.00023 -0.00049
Li5 -0.00045 0.00113 -0.00100
Li6 -0.00017 -0.00030 -0.00091
Li7 -0.00050 0.00093 -0.00153
Li8 0.00279 0.00023 -0.00091
Li9 -0.00213 -0.00033 -0.00062
Li10 0.00374 -0.00047 -0.00215
Li11 0.00061 -0.00043 0.00029
Li12 0.00043 -0.00041 -0.00043
Li13 0.00126 0.00035 -0.00148
Li14 -0.00057 0.00012 0.00048
Li15 -0.00110 0.00046 -0.00048
Li16 0.00004 -0.00026 0.00097
Li17 -0.00030 0.00017 0.00057
Li18 0.00113 0.00011 0.00020
Li19 -0.00059 0.00016 0.00036
Ag1 -0.00173 0.00068 -0.00068
Ag2 0.00028 -0.00057 0.00115
K1 -0.00061 -0.00009 -0.00022
K2 0.00034 0.00013 0.00039
Cl1 -0.00056 0.00034 -0.00032
Cl2 0.00327 0.00379 0.00460
Cl3 0.00025 0.00011 -0.00012
Cl4 -0.00075 0.00064 0.00061
Cl5 0.00067 -0.00029 -0.00096
Cl6 -0.00106 0.00010 -0.00240
Cl7 -0.00042 0.00002 -0.00043
Cl8 0.00019 -0.00398 -0.00149
Cl9 -0.00001 0.00022 -0.00051
Cl10 0.00012 -0.00008 -0.00060
Cl11 -0.00050 -0.00065 -0.00034
Cl12 0.00084 0.00002 -0.00033
Cl13 -0.00039 0.00015 0.00015
Cl14 0.00008 0.00000 -0.00080
Cl15 0.00110 0.00007 0.00092
Cl16 0.00063 -0.00003 -0.00048
Cl17 0.00016 -0.00146 0.00196
Cl18 -0.00174 0.00005 0.00239
Cl19 0.00604 0.00396 -0.00288
Cl20 -0.00037 0.00047 0.00000
Cl21 0.01482 -0.00469 0.00321
Cl22 0.00174 0.00332 0.00301
Cl23 -0.04856 0.00126 -0.00676
Cl24 -0.00028 -0.00018 0.00000
Cl25 0.00714 -0.00202 0.00216
Cl26 0.00053 -0.00042 0.00121
Cl27 0.00498 0.00393 -0.00199
Cl28 0.00126 -0.00017 -0.00048
Cl29 -0.00066 -0.00167 0.00135
Cl30 0.00097 -0.00016 0.00060
Cl31 0.00040 -0.00027 -0.00055
Cl32 0.00071 -0.00437 -0.00109

Cl23 moved by -0.01500 0.00001 0.00000; energy -90911.053733
Na1 0.00002 -0.00025 -0.00054
Na2 0.00023 0.00009 0.00099
Na3 -0.00068 0.00066 -0.00042
Na4 -0.00026 -0.00015 0.00109
Na5 -0.00013 0.00052 -0.00009
Cu1 -0.00372 -0.00148 -0.00875
Cu2 0.00004 -0.00038 -0.00088
Cu3 -0.00039 0.00024 0.00000
Cu4 -0.00046 0.00009 0.00090
Li1 -0.00377 0.00065 -0.00053
Li2 0.00225 0.00077 -0.00157
Li3 -0.00260 0.00028 -0.00091
Li4 -0.00048 0.00087 -0.00087
Li5 0.00042 -0.00095 -0.00054
Li6 -0.00025 0.00008 -0.00095
Li7 -0.00001 -0.00121 -0.00121
Li8 -0.00254 0.00013 -0.00098
Li9 0.00218 0.00049 -0.00117
Li10 -0.00323 0.00009 0.00042
Li11 -0.00070 0.00029 -0.00048
Li12 0.00026 0.00030 -0.00029
Li13 -0.00180 -0.00034 0.00145
Li14 0.00047 -0.00018 0.00014
Li15 0.00157 -0.00030 0.00054
Li16 0.00021 -0.00017 0.00113
Li17 -0.00002 0.00001 0.00044
Li18 -0.00086 0.00034 0.00047
Li19 0.00053 -0.00007 0.00170
Ag1 0.00189 -0.00040 0.00014
Ag2 -0.00043 -0.00048 0.00107
K1 0.00003 -0.00003 0.00063
K2 0.00069 0.00003 0.00035
Cl1 0.00024 -0.00020 -0.00023
Cl2 -0.00289 -0.00451 -0.00443
Cl3 -0.00033 -0.00012 -0.00082
Cl4 0.00043 -0.00072 0.00062
Cl5 0.00040 -0.00015 -0.00078
Cl6 0.00070 0.00018 0.00159
Cl7 -0.00001 -0.00003 -0.00117
Cl8 -0.00065 0.00376 0.00170
Cl9 -0.00020 0.00018 -0.00051
Cl10 -0.00024 0.00002 -0.00018
Cl11 -0.00084 -0.00064 -0.00039
Cl12 -0.00133 0.00024 0.00028
Cl13 0.00045 -0.00039 0.00049
Cl14 0.00019 0.00015 -0.00025
Cl15 -0.00006 0.00068 0.00111
Cl16 0.00027 0.00029 -0.00194
Cl17 0.00105 0.00059 0.00099
Cl18 0.00167 0.00003 -0.00232
Cl19 -0.00701 -0.00434 0.00449
Cl20 -0.00003 0.00047 -0.00035
Cl21 -0.01373 0.00404 -0.00161
Cl22 -0.00224 -0.00315 -0.00159
Cl23 0.04973 -0.00089 0.00951
Cl24 -0.00018 0.00004 -0.00062
Cl25 -0.00751 0.00204 -0.00063
Cl26 -0.00072 0.00005 0.00111
Cl27 -0.00501 -0.00398 0.00289
Cl28 -0.00090 0.00009 0.00067
Cl29 0.00100 0.00181 -0.00108
Cl30 -0.00047 0.00040 0.00053
Cl31 -0.00075 0.00029 -0.00046
Cl32 0.00043 0.00428 0.00211

Cl23 moved by 0.00396 0.01447 0.00000; energy -90911.053794
Na1 0.00064 -0.00028 0.00086
Na2 0.00023 -0.00002 0.00061
Na3 -0.00013 0.00037 -0.00113
Na4 0.00005 -0.00015 0.00150
Na5 -0.00047 -0.00147 -0.00009
Cu1 0.00117 0.00100 0.00099
Cu2 -0.00004 -0.00037 -0.00105
Cu3 -0.00013 0.00015 0.00063
Cu4 -0.00049 0.00016 0.00078
Li1 0.00024 0.00287 -0.00064
Li2 -0.00057 0.00065 -0.00145
Li3 -0.00006 0.00015 -0.00100
Li4 -0.00060 -0.00100 -0.00064
Li5 0.00102 -0.00034 -0.00045
Li6 -0.00064 -0.00193 -0.00088
Li7 0.00053 -0.00048 -0.00089
Li8 0.00152 0.00578 -0.00078
Li9 -0.00108 0.00048 -0.00099
Li10 0.00072 0.00255 -0.00072
Li11 -0.00034 0.00000 0.00104
Li12 -0.00004 -0.00184 -0.00032
Li13 0.00028 0.00266 -0.00018
Li14 0.00074 -0.00028 -0.00023
Li15 -0.00045 0.00050 0.00055
Li16 0.00011 -0.00038 0.00115
Li17 -0.00013 0.00025 0.00043
Li18 0.00041 0.00012 -0.00084
Li19 -0.00053 0.00030 0.00016
Ag1 -0.00075 0.00049 0.00026
Ag2 -0.00007 -0.00044 0.00106
K1 -0.00048 0.00012 -0.00025
K2 0.00049 -0.00002 0.00041
Cl1 0.00002 0.00080 -0.00027
Cl2 0.00483 0.00302 0.00542
Cl3 0.00013 0.00057 -0.00037
Cl4 0.00036 0.00204 0.00054
Cl5 0.00048 -0.00022 -0.00051
Cl6 -0.00044 -0.00097 -0.00042
Cl7 -0.00030 -0.00006 -0.00038
Cl8 -0.00378 0.00559 0.00309
Cl9 -0.00015 0.00018 -0.00037
Cl10 0.00000 -0.00012 -0.00074
Cl11 -0.00060 -0.00025 -0.00052
Cl12 -0.00008 -0.00036 0.00002
Cl13 0.00014 0.00048 0.00039
Cl14 0.00007 0.00007 -0.00079
Cl15 0.00047 0.00144 0.00111
Cl16 0.00038 -0.00032 -0.00118
Cl17 -0.00028 0.00157 -0.00070
Cl18 -0.00032 -0.00132 0.00050
Cl19 0.00538 0.00241 -0.00248
Cl20 -0.00013 0.00044 -0.00053
Cl21 0.00074 -0.00177 0.00106
Cl22 0.00257 0.00315 0.00340
Cl23 -0.01111 -0.04114 -0.00300
Cl24 -0.00029 -0.00012 -0.00032
Cl25 -0.00002 -0.00109 0.00083
Cl26 -0.00002 0.00050 0.00114
Cl27 0.00524 0.00270 -0.00208
Cl28 0.00010 -0.00064 0.00021
Cl29 -0.00159 0.00501 -0.00455
Cl30 0.00015 0.00094 0.00045
Cl31 -0.00027 0.00072 -0.00058
Cl32 -0.00287 0.00718 0.00372

Cl23 moved by -0.00396 -0.01447 0.00000; energy -90911.053781
Na1 0.00051 -0.00025 -0.00080
Na2 0.00031 0.00012 0.00076
Na3 -0.00021 0.00035 0.00070
Na4 -0.00077 0.00006 0.00022
Na5 0.00026 0.00159 -0.00004
Cu1 -0.00202 -0.00127 -0.00282
Cu2 -0.00056 0.00002 -0.00051
Cu3 -0.00060 0.00048 -0.00085
Cu4 -0.00064 0.00009 0.00094
Li1 -0.00032 -0.00262 -0.00104
Li2 0.00116 0.00007 -0.00088
Li3 0.00041 0.00025 -0.00072
Li4 -0.00009 0.00164 -0.00072
Li5 -0.00104 0.00054 -0.00108
Li6 0.00022 0.00169 -0.00098
Li7 -0.00105 0.00020 -0.00185
Li8 -0.00152 -0.00643 -0.00108
Li9 0.00113 -0.00033 -0.00080
Li10 -0.00068 -0.00281 -0.00066
Li11 0.00025 -0.00013 -0.00123
Li12 0.00073 0.00174 -0.00040
Li13 -0.00075 -0.00269 0.00028
Li14 -0.00084 0.00022 0.00086
Li15 0.00091 -0.00033 -0.00051
Li16 0.00014 -0.00005 0.00095
Li17 -0.00018 -0.00006 0.00058
Li18 -0.00013 0.00032 0.00151
Li19 0.00048 -0.00021 0.00189
Ag1 0.00092 -0.00022 -0.00077
Ag2 -0.00008 -0.00061 0.00116
K1 -0.00011 -0.00024 0.00066
K2 0.00054 0.00018 0.00033
Cl1 -0.00033 -0.00067 -0.00028
Cl2 -0.00451 -0.00370 -0.00528
Cl3 -0.00020 -0.00058 -0.00057
Cl4 -0.00069 -0.00213 0.00070
Cl5 0.00058 -0.00022 -0.00122
Cl6 0.00010 0.00125 -0.00039
Cl7 -0.00013 0.00005 -0.00121
Cl8 0.00341 -0.00589 -0.00294
Cl9 -0.00006 0.00022 -0.00064
Cl10 -0.00012 0.00006 -0.00003
Cl11 -0.00074 -0.00105 -0.00021
Cl12 -0.00041 0.00063 -0.00006
Cl13 -0.00008 -0.00072 0.00025
Cl14 0.00020 0.00008 -0.00026
Cl15 0.00057 -0.00068 0.00091
Cl16 0.00052 0.00058 -0.00122
Cl17 0.00152 -0.00247 0.00370
Cl18 0.00023 0.00140 -0.00044
Cl19 -0.00635 -0.00272 0.00406
Cl20 -0.00027 0.00050 0.00018
Cl21 -0.00003 0.00126 0.00044
Cl22 -0.00304 -0.00301 -0.00198
Cl23 0.01282 0.04197 0.00648
Cl24 -0.00016 -0.00002 -0.00029
Cl25 -0.00013 0.00104 0.00075
Cl26 -0.00016 -0.00088 0.00117
Cl27 -0.00526 -0.00282 0.00298
Cl28 0.00027 0.00055 -0.00003
Cl29 0.00187 -0.00477 0.00471
Cl30 0.00036 -0.00069 0.00068
Cl31 -0.00008 -0.00070 -0.00044
Cl32 0.00389 -0.00713 -0.00263

Cl23 moved by 0.00303 0.00502 0.01381; energy -90911.053703
Na1 0.00112 0.00078 -0.00019
Na2 -0.00016 0.00020 -0.00102
Na3 0.00001 -0.00082 -0.00112
Na4 -0.00046 0.00018 0.00020
Na5 -0.00028 -0.00053 0.00028
Cu1 0.00861 0.00081 0.00923
Cu2 0.00011 -0.00039 -0.00085
Cu3 -0.00022 0.00050 -0.00049
Cu4 -0.00036 0.00002 0.00017
Li1 -0.00171 0.00169 0.00288
Li2 -0.00065 0.00005 0.00014
Li3 0.00047 0.00064 0.00194
Li4 -0.00034 -0.00045 -0.00027
Li5 0.00013 0.00036 0.00041
Li6 -0.00053 -0.00074 -0.00051
Li7 0.00012 0.00031 -0.00015
Li8 0.00048 0.00145 0.00184
Li9 -0.00136 0.00013 0.00075
Li10 0.00106 0.00068 0.00183
Li11 0.00047 0.00072 -0.00046
Li12 0.00013 -0.00072 0.00011
Li13 -0.00087 0.00124 0.00055
Li14 0.00057 -0.00022 -0.00004
Li15 0.00000 0.00024 -0.00003
Li16 0.00016 -0.00024 0.00038
Li17 0.00083 -0.00013 -0.00044
Li18 0.00041 -0.00080 -0.00097
Li19 -0.00059 0.00008 -0.00035
Ag1 -0.00039 0.00035 -0.00071
Ag2 -0.00038 -0.00034 -0.00032
K1 -0.00076 -0.00022 -0.00090
K2 0.00045 0.00018 -0.00024
Cl1 -0.00025 0.00037 0.00020
Cl2 0.00617 0.00527 0.00540
Cl3 0.00031 0.00024 0.00044
Cl4 0.00004 0.00078 -0.00034
Cl5 0.00022 0.00019 -0.00007
Cl6 -0.00234 0.00031 0.00779
Cl7 0.00010 0.00067 0.00051
Cl8 -0.00303 0.00500 0.00124
Cl9 -0.00026 0.00041 0.00018
Cl10 -0.00033 -0.00037 0.00003
Cl11 -0.00074 -0.00057 0.00042
Cl12 -0.00042 0.00014 -0.00003
Cl13 -0.00003 0.00013 0.00076
Cl14 -0.00009 -0.00003 0.00000
Cl15 0.00034 0.00042 0.00113
Cl16 0.00087 -0.00018 -0.00024
Cl17 0.00065 -0.00218 0.00162
Cl18 -0.00284 -0.00015 0.01556
Cl19 -0.00027 -0.00098 -0.00062
Cl20 -0.00028 -0.00025 0.00077
Cl21 0.00876 -0.00325 0.00048
Cl22 0.00341 0.00457 0.00325
Cl23 -0.01677 -0.01653 -0.05158
Cl24 -0.00006 -0.00033 0.00031
Cl25 0.00237 -0.00092 -0.00020
Cl26 -0.00002 0.00004 0.00021
Cl27 -0.00035 -0.00069 -0.00059
Cl28 -0.00004 0.00014 0.00013
Cl29 0.00051 -0.00334 0.00112
Cl30 0.00026 0.00026 -0.00031
Cl31 -0.00023 0.00017 -0.00042
Cl32 -0.00176 0.00567 0.00114

Cl23 moved by -0.00303 -0.00502 -0.01381; energy -90911.053656
Na1 0.00004 -0.00131 0.00027
Na2 0.00068 -0.00010 0.00239
Na3 -0.00036 0.00153 0.00071
Na4 -0.00027 -0.00027 0.00152
Na5 0.00008 0.00067 -0.00042
Cu1 -0.00828 -0.00119 -0.00976
Cu2 -0.00070 0.00003 -0.00070
Cu3 -0.00051 0.00013 0.00029
Cu4 -0.00077 0.00023 0.00155
Li1 0.00147 -0.00140 -0.00452
Li2 0.00125 0.00067 -0.00247
Li3 -0.00028 -0.00072 -0.00370
Li4 -0.00035 0.00108 -0.00109
Li5 -0.00016 -0.00016 -0.00195
Li6 0.00011 0.00049 -0.00135
Li7 -0.00063 -0.00060 -0.00259
Li8 -0.00025 -0.00115 -0.00372
Li9 0.00142 0.00002 -0.00256
Li10 -0.00090 -0.00096 -0.00328
Li11 -0.00057 -0.00086 0.00025
Li12 0.00057 0.00063 -0.00083
Li13 0.00021 -0.00119 -0.00077
Li14 -0.00067 0.00016 0.00066
Li15 0.00047 -0.00008 0.00006
Li16 0.00010 -0.00019 0.00172
Li17 -0.00117 0.00032 0.00146
Li18 -0.00014 0.00127 0.00164
Li19 0.00055 0.00001 0.00240
Ag1 0.00056 -0.00007 0.00020
Ag2 0.00024 -0.00072 0.00256
K1 0.00018 0.00011 0.00131
K2 0.00058 -0.00002 0.00099
Cl1 -0.00006 -0.00024 -0.00074
Cl2 -0.00594 -0.00608 -0.00531
Cl3 -0.00040 -0.00026 -0.00138
Cl4 -0.00036 -0.00087 0.00158
Cl5 0.00085 -0.00064 -0.00166
Cl6 0.00208 -0.00003 -0.00888
Cl7 -0.00053 -0.00068 -0.00211
Cl8 0.00263 -0.00527 -0.00103
Cl9 0.00004 -0.00002 -0.00120
Cl10 0.00022 0.00031 -0.00080
Cl11 -0.00059 -0.00072 -0.00117
Cl12 -0.00007 0.00013 -0.00001
Cl13 0.00009 -0.00037 -0.00013
Cl14 0.00035 0.00018 -0.00105
Cl15 0.00071 0.00034 0.00089
Cl16 0.00002 0.00044 -0.00217
Cl17 0.00056 0.00131 0.00133
Cl18 0.00268 0.00022 -0.01506
Cl19 -0.00057 0.00072 0.00213
Cl20 -0.00012 0.00120 -0.00112
Cl21 -0.00793 0.00269 0.00103
Cl22 -0.00383 -0.00435 -0.00181
Cl23 0.01738 0.01704 0.05392
Cl24 -0.00040 0.00019 -0.00093
Cl25 -0.00254 0.00087 0.00179
Cl26 -0.00017 -0.00042 0.00211
Cl27 0.00020 0.00051 0.00156
Cl28 0.00040 -0.00023 0.00005
Cl29 -0.00018 0.00351 -0.00085
Cl30 0.00024 -0.00001 0.00144
Cl31 -0.00012 -0.00016 -0.00059
Cl32 0.00283 -0.00566 -0.00011

Cl24 moved by 0.01500 -0.00001 0.00000; energy -90911.053649
Na1 -0.00128 -0.00007 0.00035
Na2 0.00439 -0.00137 -0.00108
Na3 -0.00055 0.00095 -0.00020
Na4 -0.00167 0.00080 0.00035
Na5 -0.00047 0.00023 -0.00003
Cu1 0.00016 -0.00006 -0.00123
Cu2 0.00034 -0.00037 -0.00083
Cu3 0.01249 0.02397 0.00568
Cu4 -0.00114 -0.00100 -0.00004
Li1 -0.00078 0.00038 -0.00102
Li2 0.00054 0.00015 -0.00091
Li3 0.00008 -0.00008 -0.00081
Li4 -0.00032 -0.00030 -0.00050
Li5 -0.00021 0.00017 -0.00073
Li6 -0.00068 -0.00003 -0.00076
Li7 0.00055 -0.00021 -0.00143
Li8 -0.00022 0.00042 -0.00150
Li9 -0.00017 0.00011 -0.00084
Li10 0.00044 -0.00020 -0.00044
Li11 0.00044 -0.00050 0.00059
Li12 0.00083 -0.00023 -0.00015
Li13 -0.00038 -0.00004 0.00009
Li14 -0.00013 -0.00005 -0.00005
Li15 0.00021 0.00015 0.00010
Li16 0.00378 -0.00002 0.00243
Li17 -0.00004 -0.00033 0.00043
Li18 0.00063 0.00033 0.00026
Li19 -0.00045 -0.00005 0.00100
Ag1 0.00821 0.00114 -0.00938
Ag2 -0.00006 -0.00145 0.00079
K1 0.00105 0.00319 -0.00025
K2 0.00078 0.00136 0.00019
Cl1 -0.00059 -0.00028 -0.00230
Cl2 0.00040 -0.00036 0.00009
Cl3 0.00096 -0.00004 0.00014
Cl4 0.00013 0.00022 0.00074
Cl5 0.00061 0.00110 0.00029
Cl6 -0.00059 0.00046 -0.00061
Cl7 -0.00029 -0.00099 -0.00100
Cl8 -0.00058 -0.00016 0.00038
Cl9 0.00013 0.00015 -0.00033
Cl10 -0.00171 -0.00102 0.00029
Cl11 -0.00051 -0.00113 0.00096
Cl12 -0.00012 0.00026 0.00002
Cl13 0.00066 -0.00023 0.00051
Cl14 0.01710 0.00085 0.00492
Cl15 -0.00082 -0.00314 -0.00003
Cl16 0.00117 0.00010 -0.00141
Cl17 0.00397 0.00168 0.00745
Cl18 0.00433 -0.00188 0.00193
Cl19 -0.00103 0.00014 0.00123
Cl20 0.01162 0.00441 -0.00673
Cl21 -0.00139 0.00035 -0.00188
Cl22 -0.00061 0.00002 0.00068
Cl23 0.00067 0.00012 0.00188
Cl24 -0.06149 -0.02871 0.00082
Cl25 0.00006 -0.00006 0.00064
Cl26 -0.00064 0.00005 0.00079
Cl27 -0.00027 0.00012 0.00039
Cl28 0.00080 0.00129 -0.00053
Cl29 0.00037 0.00004 -0.00021
Cl30 0.00037 0.00010 0.00051
Cl31 -0.00019 -0.00012 -0.00004
Cl32 0.00106 -0.00030 0.00032

Cl24 moved by -0.01500 0.00001 0.00000; energy -90911.053654
Na1 0.00244 -0.00045 -0.00027
Na2 -0.00423 0.00167 0.00266
Na3 0.00020 -0.00024 -0.00022
Na4 0.00095 -0.00089 0.00136
Na5 0.00026 -0.00010 -0.00010
Cu1 -0.00093 -0.00015 -0.00050
Cu2 -0.00093 0.00000 -0.00073
Cu3 -0.01372 -0.02467 -0.00630
Cu4 0.00001 0.00123 0.00175
Li1 0.00067 -0.00011 -0.00064
Li2 0.00005 0.00056 -0.00142
Li3 0.00009 -0.00008 -0.00093
Li4 -0.00038 0.00093 -0.00086
Li5 0.00019 0.00002 -0.00081
Li6 0.00026 -0.00021 -0.00110
Li7 -0.00106 -0.00007 -0.00132
Li8 0.00047 -0.00004 -0.00040
Li9 0.00022 0.00004 -0.00096
Li10 -0.00037 -0.00006 -0.00096
Li11 -0.00055 0.00037 -0.00079
Li12 -0.00013 0.00013 -0.00057
Li13 -0.00009 0.00003 0.00001
Li14 0.00003 -0.00001 0.00067
Li15 0.00027 0.00001 -0.00006
Li16 -0.00350 -0.00041 -0.00023
Li17 -0.00029 0.00051 0.00059
Li18 -0.00036 0.00013 0.00041
Li19 0.00039 0.00015 0.00105
Ag1 -0.00763 -0.00082 0.00823
Ag2 -0.00009 0.00042 0.00144
K1 -0.00168 -0.00336 0.00066
K2 0.00029 -0.00123 0.00056
Cl1 0.00028 0.00041 0.00175
Cl2 0.00001 -0.00028 0.00015
Cl3 -0.00103 0.00004 -0.00106
Cl4 -0.00045 -0.00031 0.00050
Cl5 0.00045 -0.00153 -0.00201
Cl6 0.00026 -0.00018 -0.00026
Cl7 -0.00014 0.00098 -0.00060
Cl8 0.00014 -0.00005 -0.00017
Cl9 -0.00035 0.00025 -0.00068
Cl10 0.00158 0.00099 -0.00111
Cl11 -0.00080 -0.00015 -0.00171
Cl12 -0.00037 0.00001 -0.00007
Cl13 -0.00060 -0.00001 0.00012
Cl14 -0.01631 -0.00066 -0.00584
Cl15 0.00183 0.00387 0.00205
Cl16 -0.00028 0.00016 -0.00099
Cl17 -0.00278 -0.00258 -0.00458
Cl18 -0.00453 0.00203 -0.00186
Cl19 0.00013 -0.00041 0.00031
Cl20 -0.01224 -0.00358 0.00653
Cl21 0.00218 -0.00089 0.00339
Cl22 0.00009 0.00010 0.00069
Cl23 0.00077 0.00023 0.00145
Cl24 0.06135 0.02971 -0.00081
Cl25 -0.00024 0.00001 0.00094
Cl26 0.00046 -0.00043 0.00152
Cl27 0.00015 -0.00028 0.00056
Cl28 -0.00043 -0.00135 0.00070
Cl29 -0.00004 0.00013 0.00047
Cl30 0.00014 0.00015 0.00062
Cl31 -0.00016 0.00014 -0.00097
Cl32 0.00005 0.00023 0.00069

Cl24 moved by 0.00396 0.01447 0.00000; energy -90911.053485
Na1 -0.00020 0.00037 0.00006
Na2 0.00051 0.00218 0.00087
Na3 0.00009 -0.00017 0.00001
Na4 -0.00099 0.00061 0.00091
Na5 0.00001 0.00014 -0.00031
Cu1 -0.00035 0.00047 -0.00077
Cu2 -0.00039 -0.00144 -0.00091
Cu3 0.01870 0.03703 0.01044
Cu4 -0.00150 -0.00024 0.00095
Li1 -0.00014 0.00017 -0.00047
Li2 0.00026 0.00012 -0.00071
Li3 0.00021 -0.00023 -0.00059
Li4 -0.00052 -0.00052 -0.00064
Li5 -0.00006 0.00000 -0.00084
Li6 0.00036 -0.00015 -0.00130
Li7 -0.00017 0.00015 -0.00214
Li8 -0.00011 0.00055 -0.00156
Li9 -0.00003 0.00019 -0.00085
Li10 0.00010 -0.00026 -0.00040
Li11 -0.00034 0.00023 0.00078
Li12 0.00029 0.00005 -0.00065
Li13 -0.00022 -0.00013 0.00026
Li14 -0.00040 0.00007 -0.00042
Li15 0.00083 0.00006 0.00083
Li16 0.00054 0.00326 0.00015
Li17 -0.00044 -0.00153 0.00044
Li18 0.00040 -0.00018 -0.00040
Li19 0.00023 -0.00031 0.00073
Ag1 0.00277 0.00098 -0.00280
Ag2 -0.00029 -0.00179 0.00104
K1 0.00265 0.01549 -0.00069
K2 0.00205 -0.00011 0.00047
Cl1 -0.00062 -0.00069 0.00077
Cl2 0.00017 -0.00023 0.00028
Cl3 0.00012 -0.00017 -0.00023
Cl4 0.00003 0.00031 0.00098
Cl5 0.00214 0.00172 0.00097
Cl6 -0.00005 0.00079 -0.00055
Cl7 -0.00088 0.00138 -0.00025
Cl8 -0.00032 -0.00014 0.00056
Cl9 0.00001 0.00084 -0.00054
Cl10 -0.00138 0.00446 -0.00697
Cl11 0.00241 0.00379 0.00056
Cl12 -0.00014 0.00075 -0.00012
Cl13 -0.00003 0.00016 0.00038
Cl14 0.00570 -0.00190 0.00096
Cl15 -0.00241 0.00280 0.00457
Cl16 0.00042 0.00058 -0.00143
Cl17 0.00491 0.00167 0.00668
Cl18 -0.00137 -0.00028 -0.00055
Cl19 -0.00076 -0.00040 0.00099
Cl20 0.00987 0.00233 -0.00565
Cl21 0.00000 -0.00054 -0.00065
Cl22 -0.00047 0.00047 0.00008
Cl23 0.00060 0.00014 0.00148
Cl24 -0.04342 -0.07407 -0.00611
Cl25 -0.00007 0.00003 0.00059
Cl26 -0.00005 0.00020 0.00125
Cl27 0.00004 -0.00009 -0.00002
Cl28 0.00089 0.00098 -0.00052
Cl29 0.00018 0.00001 -0.00011
Cl30 0.00025 0.00003 0.00095
Cl31 -0.00016 -0.00045 -0.00028
Cl32 0.00051 0.00050 0.00045

Cl24 moved by -0.00396 -0.01447 0.00000; energy -90911.053473
Na1 0.00133 -0.00089 0.00001
Na2 0.00006 -0.00208 0.00048
Na3 -0.00043 0.00088 -0.00042
Na4 0.00025 -0.00070 0.00081
Na5 -0.00022 -0.00001 0.00018
Cu1 -0.00041 -0.00067 -0.00096
Cu2 -0.00020 0.00108 -0.00064
Cu3 -0.02195 -0.03963 -0.01192
Cu4 0.00035 0.00049 0.00077
Li1 0.00003 0.00010 -0.00121
Li2 0.00033 0.00059 -0.00161
Li3 -0.00004 0.00007 -0.00115
Li4 -0.00018 0.00113 -0.00072
Li5 0.00004 0.00019 -0.00069
Li6 -0.00078 -0.00009 -0.00056
Li7 -0.00033 -0.00043 -0.00061
Li8 0.00035 -0.00017 -0.00035
Li9 0.00008 -0.00003 -0.00094
Li10 -0.00004 0.00000 -0.00100
Li11 0.00025 -0.00037 -0.00097
Li12 0.00041 -0.00014 -0.00007
Li13 -0.00025 0.00011 -0.00016
Li14 0.00030 -0.00013 0.00103
Li15 -0.00037 0.00009 -0.00079
Li16 -0.00028 -0.00368 0.00192
Li17 0.00011 0.00171 0.00057
Li18 -0.00012 0.00063 0.00106
Li19 -0.00028 0.00041 0.00132
Ag1 -0.00268 -0.00075 0.00235
Ag2 0.00013 0.00073 0.00119
K1 -0.00305 -0.01459 0.00097
K2 -0.00100 0.00025 0.00028
Cl1 0.00031 0.00081 -0.00132
Cl2 0.00024 -0.00041 -0.00004
Cl3 -0.00019 0.00015 -0.00071
Cl4 -0.00036 -0.00039 0.00025
Cl5 -0.00104 -0.00212 -0.00266
Cl6 -0.00028 -0.00051 -0.00032
Cl7 0.00043 -0.00138 -0.00133
Cl8 -0.00012 -0.00007 -0.00034
Cl9 -0.00023 -0.00044 -0.00048
Cl10 0.00128 -0.00459 0.00632
Cl11 -0.00379 -0.00523 -0.00131
Cl12 -0.00034 -0.00048 0.00008
Cl13 0.00010 -0.00040 0.00025
Cl14 -0.00544 0.00201 -0.00201
Cl15 0.00348 -0.00207 -0.00260
Cl16 0.00047 -0.00032 -0.00098
Cl17 -0.00374 -0.00257 -0.00376
Cl18 0.00127 0.00034 0.00068
Cl19 -0.00010 0.00012 0.00054
Cl20 -0.01040 -0.00139 0.00536
Cl21 0.00078 -0.00001 0.00217
Cl22 -0.00005 -0.00035 0.00128
Cl23 0.00084 0.00021 0.00185
Cl24 0.04548 0.07650 0.00679
Cl25 -0.00010 -0.00008 0.00097
Cl26 -0.00013 -0.00057 0.00106
Cl27 -0.00017 -0.00006 0.00097
Cl28 -0.00051 -0.00104 0.00069
Cl29 0.00014 0.00016 0.00036
Cl30 0.00026 0.00022 0.00018
Cl31 -0.00019 0.00046 -0.00073
Cl32 0.00061 -0.00057 0.00057

Cl24 moved by 0.00303 0.00502 0.01381; energy -90911.053710
Na1 -0.00002 -0.00018 0.00086
Na2 0.00030 0.00112 0.00281
Na3 0.00001 0.00041 0.00046
Na4 -0.00067 0.00013 0.00094
Na5 0.00060 -0.00009 -0.00088
Cu1 -0.00038 0.00018 -0.00037
Cu2 -0.00120 -0.00097 -0.00048
Cu3 0.01255 0.02690 0.00708
Cu4 -0.00145 -0.00010 0.00150
Li1 -0.00023 0.00014 -0.00104
Li2 0.00041 0.00085 -0.00153
Li3 0.00026 0.00006 -0.00136
Li4 -0.00065 -0.00042 -0.00050
Li5 -0.00010 0.00004 -0.00157
Li6 0.00064 -0.00018 -0.00141
Li7 -0.00026 -0.00057 -0.00263
Li8 -0.00040 0.00033 -0.00213
Li9 0.00043 0.00003 -0.00168
Li10 -0.00021 -0.00001 -0.00195
Li11 0.00070 0.00058 -0.00057
Li12 -0.00013 0.00003 -0.00184
Li13 -0.00023 -0.00003 -0.00048
Li14 -0.00044 -0.00009 -0.00070
Li15 -0.00014 0.00030 -0.00078
Li16 0.00024 0.00111 0.00522
Li17 -0.00019 0.00002 0.00083
Li18 0.00026 -0.00074 -0.00051
Li19 0.00017 -0.00006 0.00083
Ag1 -0.00582 0.00001 0.00658
Ag2 -0.00016 -0.00085 0.00155
K1 0.00007 0.00342 0.00119
K2 0.00080 0.00039 0.00226
Cl1 -0.00158 0.00063 0.00523
Cl2 0.00008 -0.00005 0.00072
Cl3 -0.00029 0.00001 -0.00051
Cl4 0.00006 0.00035 0.00168
Cl5 0.00252 0.00223 0.00053
Cl6 -0.00048 0.00028 0.00000
Cl7 -0.00071 0.00130 -0.00096
Cl8 -0.00004 0.00027 0.00137
Cl9 0.00013 0.00040 -0.00111
Cl10 -0.00008 -0.00552 0.00270
Cl11 0.00155 -0.00017 -0.00108
Cl12 -0.00001 0.00002 0.00097
Cl13 -0.00009 0.00006 -0.00034
Cl14 0.00324 -0.00046 -0.00445
Cl15 -0.00165 0.00588 0.00430
Cl16 0.00056 0.00019 -0.00113
Cl17 0.00660 0.00187 0.00928
Cl18 0.00193 -0.00104 -0.00062
Cl19 0.00041 -0.00051 0.00024
Cl20 0.00154 0.00005 -0.00262
Cl21 0.00133 -0.00117 0.00566
Cl22 -0.00037 -0.00022 0.00035
Cl23 0.00096 0.00007 0.00222
Cl24 -0.02141 -0.03499 -0.04032
Cl25 -0.00012 -0.00015 0.00133
Cl26 0.00018 0.00011 0.00199
Cl27 -0.00003 -0.00054 0.00138
Cl28 0.00002 -0.00087 -0.00019
Cl29 -0.00005 -0.00011 0.00059
Cl30 0.00020 0.00024 0.00144
Cl31 0.00057 -0.00018 0.00067
Cl32 0.00023 0.00029 0.00095

Cl24 moved by -0.00303 -0.00502 -0.01381; energy -90911.053719
Na1 0.00117 -0.00034 -0.00080
Na2 0.00020 -0.00100 -0.00142
Na3 -0.00035 0.00030 -0.00088
Na4 -0.00007 -0.00021 0.00079
Na5 -0.00079 0.00022 0.00075
Cu1 -0.00038 -0.00039 -0.00137
Cu2 0.00062 0.00061 -0.00109
Cu3 -0.01431 -0.02776 -0.00732
Cu4 0.00030 0.00035 0.00022
Li1 0.00012 0.00012 -0.00064
Li2 0.00018 -0.00014 -0.00080
Li3 -0.00008 -0.00022 -0.00038
Li4 -0.00004 0.00106 -0.00087
Li5 0.00008 0.00016 0.00003
Li6 -0.00106 -0.00006 -0.00045
Li7 -0.00025 0.00030 -0.00012
Li8 0.00065 0.00005 0.00024
Li9 -0.00038 0.00012 -0.00011
Li10 0.00028 -0.00026 0.00055
Li11 -0.00079 -0.00071 0.00039
Li12 0.00081 -0.00012 0.00111
Li13 -0.00023 0.00001 0.00058
Li14 0.00033 0.00003 0.00132
Li15 0.00060 -0.00014 0.00082
Li16 0.00028 -0.00152 -0.00245
Li17 -0.00013 0.00015 0.00019
Li18 0.00001 0.00118 0.00118
Li19 -0.00022 0.00016 0.00122
Ag1 0.00630 0.00031 -0.00725
Ag2 0.00001 -0.00021 0.00068
K1 -0.00067 -0.00357 -0.00081
K2 0.00022 -0.00023 -0.00151
Cl1 0.00123 -0.00049 -0.00564
Cl2 0.00033 -0.00059 -0.00048
Cl3 0.00021 -0.00002 -0.00043
Cl4 -0.00039 -0.00043 -0.00044
Cl5 -0.00141 -0.00261 -0.00223
Cl6 0.00015 0.00001 -0.00087
Cl7 0.00027 -0.00130 -0.00064
Cl8 -0.00040 -0.00048 -0.00115
Cl9 -0.00034 0.00000 0.00009
Cl10 -0.00004 0.00540 -0.00346
Cl11 -0.00289 -0.00115 0.00035
Cl12 -0.00047 0.00025 -0.00102
Cl13 0.00015 -0.00030 0.00098
Cl14 -0.00297 0.00060 0.00335
Cl15 0.00272 -0.00523 -0.00232
Cl16 0.00034 0.00007 -0.00128
Cl17 -0.00551 -0.00279 -0.00647
Cl18 -0.00205 0.00113 0.00078
Cl19 -0.00129 0.00023 0.00130
Cl20 -0.00185 0.00090 0.00220
Cl21 -0.00055 0.00065 -0.00424
Cl22 -0.00015 0.00034 0.00103
Cl23 0.00048 0.00029 0.00112
Cl24 0.02151 0.03642 0.03941
Cl25 -0.00005 0.00010 0.00024
Cl26 -0.00036 -0.00049 0.00032
Cl27 -0.00010 0.00038 -0.00043
Cl28 0.00035 0.00078 0.00038
Cl29 0.00036 0.00027 -0.00034
Cl30 0.00031 0.00001 -0.00031
Cl31 -0.00091 0.00019 -0.00167
Cl32 0.00088 -0.00037 0.00007

Cl25 moved by 0.01500 -0.00001 0.00000; energy -90911.053810
Na1 0.00049 -0.00022 -0.00011
Na2 0.00019 0.00007 0.00065
Na3 -0.00035 0.00045 -0.00072
Na4 0.00015 -0.00042 0.00130
Na5 -0.00005 -0.00022 -0.00009
Cu1 -0.00199 0.00032 -0.00168
Cu2 0.00018 -0.00010 -0.00044
Cu3 -0.00049 0.00034 -0.00005
Cu4 -0.00042 0.00004 0.00083
Li1 0.00387 0.00005 0.00082
Li2 0.00223 0.00060 -0.00035
Li3 -0.00216 -0.00026 -0.00045
Li4 -0.00083 0.00049 -0.00050
Li5 0.00295 -0.00023 -0.00054
Li6 -0.00014 -0.00074 -0.00086
Li7 -0.00013 -0.00022 -0.00141
Li8 -0.00023 0.00114 -0.00122
Li9 0.00299 0.00001 -0.00066
Li10 -0.00204 -0.00066 -0.00028
Li11 -0.00154 0.00034 -0.00055
Li12 0.00003 0.00104 -0.00058
Li13 0.00004 0.00067 0.00167
Li14 -0.00007 -0.00062 0.00050
Li15 0.00419 -0.00015 0.00179
Li16 -0.00003 -0.00006 0.00091
Li17 -0.00073 0.00022 -0.00009
Li18 -0.00047 0.00040 0.00060
Li19 0.00091 0.00003 0.00101
Ag1 0.00067 -0.00025 0.00014
Ag2 -0.00028 -0.00047 0.00122
K1 -0.00046 -0.00002 0.00034
K2 0.00077 0.00002 0.00028
Cl1 0.00042 -0.00022 -0.00033
Cl2 0.00093 -0.00387 -0.00153
Cl3 -0.00046 0.00028 -0.00052
Cl4 0.00050 -0.00029 0.00056
Cl5 0.00083 -0.00011 -0.00057
Cl6 0.00090 0.00000 -0.00076
Cl7 -0.00013 -0.00006 -0.00092
Cl8 0.00043 -0.00039 0.00005
Cl9 -0.00038 0.00018 -0.00030
Cl10 0.00023 -0.00022 0.00035
Cl11 -0.00053 -0.00072 -0.00046
Cl12 0.00251 0.00417 0.00379
Cl13 0.00029 -0.00005 0.00054
Cl14 0.00004 0.00019 -0.00042
Cl15 0.00010 0.00059 0.00094
Cl16 -0.00058 0.00004 -0.00329
Cl17 0.00108 -0.00055 0.00135
Cl18 0.00022 -0.00010 0.00055
Cl19 -0.00127 -0.00181 0.00198
Cl20 -0.00003 0.00046 -0.00039
Cl21 0.00405 0.00156 -0.00146
Cl22 0.00074 -0.00012 0.00024
Cl23 0.00813 -0.00180 0.00346
Cl24 -0.00008 -0.00010 -0.00037
Cl25 -0.04012 0.00126 -0.00596
Cl26 0.00028 -0.00336 -0.00029
Cl27 0.00824 -0.00245 0.00188
Cl28 -0.00120 -0.00023 -0.00171
Cl29 0.00538 0.00319 -0.00245
Cl30 -0.00025 0.00081 0.00041
Cl31 -0.00086 -0.00143 0.00034
Cl32 0.00334 0.00354 0.00378

Cl25 moved by -0.01500 0.00001 0.00000; energy -90911.053812
Na1 0.00067 -0.00030 0.00018
Na2 0.00034 0.00003 0.00072
Na3 0.00001 0.00026 0.00030
Na4 -0.00087 0.00033 0.00042
Na5 -0.00015 0.00033 -0.00005
Cu1 0.00122 -0.00053 -0.00008
Cu2 -0.00077 -0.00025 -0.00111
Cu3 -0.00024 0.00030 -0.00016
Cu4 -0.00071 0.00021 0.00089
Li1 -0.00382 0.00017 -0.00221
Li2 -0.00199 0.00023 -0.00169
Li3 0.00235 0.00009 -0.00130
Li4 0.00013 0.00015 -0.00086
Li5 -0.00297 0.00047 -0.00099
Li6 -0.00028 0.00050 -0.00100
Li7 -0.00039 -0.00005 -0.00133
Li8 0.00048 -0.00075 -0.00067
Li9 -0.00293 0.00012 -0.00113
Li10 0.00210 0.00040 -0.00110
Li11 0.00144 -0.00047 0.00037
Li12 0.00065 -0.00114 -0.00014
Li13 -0.00022 -0.00076 -0.00177
Li14 -0.00003 0.00056 0.00013
Li15 -0.00387 0.00035 -0.00204
Li16 0.00028 -0.00038 0.00118
Li17 0.00040 -0.00004 0.00110
Li18 0.00075 0.00005 0.00006
Li19 -0.00096 0.00006 0.00104
Ag1 -0.00052 0.00053 -0.00065
Ag2 0.00015 -0.00057 0.00100
K1 -0.00013 -0.00010 0.00006
K2 0.00025 0.00014 0.00046
Cl1 -0.00073 0.00035 -0.00021
Cl2 -0.00054 0.00322 0.00177
Cl3 0.00039 -0.00029 -0.00041
Cl4 -0.00082 0.00021 0.00067
Cl5 0.00024 -0.00034 -0.00116
Cl6 -0.00123 0.00027 -0.00011
Cl7 -0.00030 0.00005 -0.00067
Cl8 -0.00087 0.00017 0.00016
Cl9 0.00017 0.00021 -0.00071
Cl10 -0.00034 0.00015 -0.00112
Cl11 -0.00080 -0.00058 -0.00029
Cl12 -0.00302 -0.00396 -0.00389
Cl13 -0.00023 -0.00018 0.00010
Cl14 0.00023 -0.00003 -0.00063
Cl15 0.00095 0.00017 0.00108
Cl16 0.00145 0.00023 0.00094
Cl17 0.00013 -0.00033 0.00161
Cl18 -0.00032 0.00018 -0.00042
Cl19 0.00038 0.00155 -0.00048
Cl20 -0.00037 0.00048 0.00004
Cl21 -0.00331 -0.00214 0.00302
Cl22 -0.00125 0.00025 0.00115
Cl23 -0.00651 0.00209 -0.00008
Cl24 -0.00037 -0.00005 -0.00024
Cl25 0.04000 -0.00141 0.00750
Cl26 -0.00044 0.00298 0.00260
Cl27 -0.00858 0.00236 -0.00097
Cl28 0.00159 0.00013 0.00181
Cl29 -0.00499 -0.00294 0.00264
Cl30 0.00076 -0.00056 0.00072
Cl31 0.00052 0.00141 -0.00133
Cl32 -0.00220 -0.00355 -0.00271

Cl25 moved by 0.00396 0.01447 0.00000; energy -90911.053796
Na1 0.00098 -0.00036 0.00068
Na2 0.00027 -0.00008 0.00077
Na3 -0.00041 0.00056 -0.00096
Na4 -0.00058 -0.00011 0.00194
Na5 -0.00042 -0.00146 -0.00003
Cu1 -0.00101 0.00060 -0.00073
Cu2 -0.00055 -0.00028 -0.00204
Cu3 -0.00041 0.00021 -0.00003
Cu4 -0.00061 0.00006 0.00082
Li1 0.00079 0.00320 -0.00071
Li2 0.00094 0.00345 -0.00114
Li3 -0.00097 0.00033 -0.00104
Li4 0.00033 0.00007 -0.00118
Li5 0.00058 0.00206 -0.00060
Li6 -0.00057 -0.00191 -0.00098
Li7 -0.00062 -0.00157 -0.00134
Li8 0.00113 -0.00029 -0.00069
Li9 0.00057 0.00305 -0.00073
Li10 -0.00100 0.00025 -0.00067
Li11 -0.00081 0.00039 0.00045
Li12 0.00138 -0.00054 -0.00018
Li13 0.00042 0.00323 0.00009
Li14 -0.00053 -0.00196 0.00030
Li15 0.00107 0.00302 0.00017
Li16 0.00075 -0.00024 0.00190
Li17 -0.00070 0.00044 -0.00046
Li18 0.00096 -0.00006 -0.00022
Li19 0.00020 -0.00001 -0.00017
Ag1 -0.00029 0.00009 0.00097
Ag2 -0.00002 -0.00038 0.00100
K1 -0.00021 0.00009 0.00015
K2 0.00050 0.00005 0.00039
Cl1 -0.00032 0.00076 -0.00038
Cl2 -0.00329 0.00444 0.00305
Cl3 0.00009 0.00071 -0.00042
Cl4 -0.00025 0.00081 0.00057
Cl5 0.00076 0.00059 -0.00082
Cl6 0.00002 -0.00043 -0.00033
Cl7 -0.00027 -0.00005 -0.00049
Cl8 -0.00031 0.00071 -0.00006
Cl9 -0.00017 0.00024 -0.00012
Cl10 -0.00017 -0.00060 -0.00041
Cl11 -0.00062 -0.00066 -0.00023
Cl12 0.00442 0.00389 0.00504
Cl13 0.00017 0.00042 0.00038
Cl14 0.00018 0.00006 -0.00089
Cl15 0.00084 0.00134 0.00114
Cl16 0.00011 -0.00123 -0.00116
Cl17 0.00042 0.00036 0.00152
Cl18 -0.00010 -0.00025 0.00015
Cl19 -0.00205 0.00458 -0.00385
Cl20 -0.00019 0.00045 -0.00044
Cl21 0.00355 0.00062 -0.00135
Cl22 -0.00021 -0.00060 0.00080
Cl23 0.00068 -0.00086 0.00181
Cl24 -0.00022 -0.00001 -0.00047
Cl25 -0.00944 -0.04096 -0.00289
Cl26 -0.00309 0.00494 0.00430
Cl27 0.00000 -0.00129 0.00057
Cl28 -0.00032 -0.00162 0.00110
Cl29 0.00500 0.00184 -0.00241
Cl30 0.00087 0.00247 0.00050
Cl31 -0.00195 0.00442 -0.00451
Cl32 0.00465 0.00305 0.00458

Cl25 moved by -0.00396 -0.01447 0.00000; energy -90911.053797
Na1 0.00017 -0.00017 -0.00061
Na2 0.00027 0.00018 0.00060
Na3 0.00007 0.00015 0.00054
Na4 -0.00014 0.00003 -0.00021
Na5 0.00021 0.00159 -0.00010
Cu1 0.00025 -0.00082 -0.00101
Cu2 -0.00005 -0.00007 0.00048
Cu3 -0.00032 0.00043 -0.00018
Cu4 -0.00053 0.00019 0.00090
Li1 -0.00092 -0.00294 -0.00099
Li2 -0.00035 -0.00274 -0.00119
Li3 0.00114 -0.00048 -0.00069
Li4 -0.00102 0.00057 -0.00019
Li5 -0.00038 -0.00111 -0.00090
Li6 0.00015 0.00168 -0.00088
Li7 0.00010 0.00129 -0.00140
Li8 -0.00089 0.00066 -0.00120
Li9 -0.00070 -0.00379 -0.00108
Li10 0.00107 -0.00052 -0.00074
Li11 0.00071 -0.00052 -0.00065
Li12 -0.00068 0.00045 -0.00054
Li13 -0.00087 -0.00325 0.00000
Li14 0.00043 0.00190 0.00033
Li15 -0.00059 -0.00287 -0.00010
Li16 -0.00049 -0.00019 0.00019
Li17 0.00038 -0.00026 0.00148
Li18 -0.00069 0.00051 0.00089
Li19 -0.00025 0.00010 0.00222
Ag1 0.00045 0.00018 -0.00149
Ag2 -0.00012 -0.00067 0.00121
K1 -0.00038 -0.00021 0.00026
K2 0.00053 0.00011 0.00035
Cl1 0.00000 -0.00063 -0.00016
Cl2 0.00376 -0.00515 -0.00286
Cl3 -0.00017 -0.00072 -0.00052
Cl4 -0.00008 -0.00090 0.00067
Cl5 0.00031 -0.00103 -0.00092
Cl6 -0.00035 0.00071 -0.00053
Cl7 -0.00017 0.00004 -0.00111
Cl8 -0.00013 -0.00092 0.00027
Cl9 -0.00004 0.00015 -0.00089
Cl10 0.00006 0.00053 -0.00035
Cl11 -0.00072 -0.00064 -0.00050
Cl12 -0.00499 -0.00368 -0.00518
Cl13 -0.00011 -0.00067 0.00025
Cl14 0.00008 0.00009 -0.00016
Cl15 0.00021 -0.00058 0.00089
Cl16 0.00078 0.00149 -0.00120
Cl17 0.00079 -0.00123 0.00144
Cl18 0.00000 0.00033 -0.00002
Cl19 0.00122 -0.00492 0.00546
Cl20 -0.00022 0.00049 0.00009
Cl21 -0.00282 -0.00116 0.00290
Cl22 -0.00030 0.00072 0.00057
Cl23 0.00073 0.00122 0.00151
Cl24 -0.00023 -0.00013 -0.00014
Cl25 0.00919 0.04108 0.00449
Cl26 0.00285 -0.00524 -0.00193
Cl27 -0.00008 0.00112 0.00039
Cl28 0.00069 0.00152 -0.00098
Cl29 -0.00460 -0.00166 0.00262
Cl30 -0.00036 -0.00222 0.00063
Cl31 0.00156 -0.00434 0.00343
Cl32 -0.00347 -0.00308 -0.00349

Cl25 moved by 0.00303 0.00502 0.01381; energy -90911.053720
Na1 0.00047 -0.00008 -0.00051
Na2 0.00027 -0.00002 0.00014
Na3 -0.00055 0.00030 -0.00141
Na4 0.00006 0.00073 0.00048
Na5 -0.00029 -0.00047 0.00042
Cu1 -0.00053 0.00008 -0.00088
Cu2 0.00006 -0.00161 -0.00180
Cu3 -0.00018 0.00020 -0.00057
Cu4 -0.00065 0.00006 0.00012
Li1 0.00258 0.00087 0.00477
Li2 0.00079 0.00140 0.00187
Li3 -0.00100 0.00003 0.00045
Li4 0.00013 0.00008 -0.00097
Li5 0.00059 0.00074 0.00243
Li6 -0.00031 -0.00086 -0.00067
Li7 -0.00044 -0.00069 -0.00086
Li8 0.00019 0.00038 0.00018
Li9 0.00068 0.00128 0.00233
Li10 -0.00109 -0.00007 0.00060
Li11 -0.00036 0.00012 -0.00011
Li12 0.00046 0.00014 0.00080
Li13 0.00144 0.00076 0.00220
Li14 -0.00017 -0.00086 0.00070
Li15 0.00277 0.00060 0.00552
Li16 0.00003 -0.00001 0.00047
Li17 -0.00064 0.00016 -0.00082
Li18 0.00069 0.00003 0.00004
Li19 0.00008 -0.00104 -0.00015
Ag1 0.00061 0.00088 -0.00086
Ag2 0.00088 -0.00064 -0.00012
K1 0.00022 -0.00006 -0.00077
K2 0.00023 0.00023 -0.00082
Cl1 -0.00016 0.00020 -0.00020
Cl2 -0.00247 0.00401 0.00117
Cl3 -0.00001 0.00031 0.00000
Cl4 0.00001 0.00020 -0.00016
Cl5 0.00077 0.00006 -0.00009
Cl6 -0.00020 0.00008 -0.00038
Cl7 -0.00043 0.00051 -0.00006
Cl8 -0.00012 0.00014 -0.00077
Cl9 0.00013 0.00066 0.00063
Cl10 0.00062 -0.00045 0.00049
Cl11 -0.00096 -0.00030 0.00044
Cl12 0.00493 0.00546 0.00421
Cl13 0.00029 -0.00001 0.00132
Cl14 0.00024 -0.00030 0.00026
Cl15 0.00043 0.00073 0.00133
Cl16 -0.00196 0.00044 0.00769
Cl17 0.00051 -0.00025 0.00168
Cl18 0.00031 -0.00017 0.00065
Cl19 -0.00012 -0.00311 0.00142
Cl20 -0.00052 0.00019 0.00042
Cl21 0.00003 -0.00084 -0.00002
Cl22 -0.00048 0.00000 0.00069
Cl23 0.00278 -0.00071 0.00075
Cl24 -0.00035 -0.00020 0.00026
Cl25 -0.01392 -0.01595 -0.04864
Cl26 -0.00232 0.00407 0.00199
Cl27 0.00228 -0.00109 -0.00064
Cl28 -0.00178 0.00132 0.01114
Cl29 -0.00012 -0.00059 -0.00085
Cl30 0.00030 0.00110 -0.00040
Cl31 0.00004 -0.00251 -0.00014
Cl32 0.00518 0.00437 0.00364

Cl25 moved by -0.00303 -0.00502 -0.01381; energy -90911.053699
Na1 0.00069 -0.00045 0.00058
Na2 0.00026 0.00012 0.00123
Na3 0.00020 0.00042 0.00100
Na4 -0.00078 -0.00082 0.00123
Na5 0.00008 0.00060 -0.00055
Cu1 -0.00025 -0.00029 -0.00085
Cu2 -0.00065 0.00124 0.00025
Cu3 -0.00054 0.00044 0.00037
Cu4 -0.00049 0.00019 0.00160
Li1 -0.00226 -0.00071 -0.00589
Li2 -0.00033 -0.00066 -0.00412
Li3 0.00117 -0.00019 -0.00217
Li4 -0.00082 0.00055 -0.00038
Li5 -0.00058 -0.00044 -0.00398
Li6 -0.00012 0.00061 -0.00118
Li7 -0.00008 0.00041 -0.00188
Li8 0.00006 -0.00001 -0.00207
Li9 -0.00065 -0.00123 -0.00411
Li10 0.00116 -0.00020 -0.00202
Li11 0.00026 -0.00026 -0.00010
Li12 0.00023 -0.00023 -0.00151
Li13 -0.00182 -0.00079 -0.00217
Li14 0.00008 0.00081 -0.00008
Li15 -0.00273 -0.00030 -0.00607
Li16 0.00022 -0.00042 0.00162
Li17 0.00033 0.00002 0.00183
Li18 -0.00041 0.00042 0.00062
Li19 -0.00014 0.00115 0.00220
Ag1 -0.00045 -0.00059 0.00035
Ag2 -0.00103 -0.00041 0.00235
K1 -0.00081 -0.00006 0.00118
K2 0.00079 -0.00007 0.00157
Cl1 -0.00015 -0.00008 -0.00033
Cl2 0.00292 -0.00470 -0.00093
Cl3 -0.00006 -0.00033 -0.00093
Cl4 -0.00033 -0.00028 0.00139
Cl5 0.00030 -0.00051 -0.00164
Cl6 -0.00013 0.00020 -0.00048
Cl7 0.00000 -0.00053 -0.00153
Cl8 -0.00032 -0.00035 0.00098
Cl9 -0.00034 -0.00027 -0.00164
Cl10 -0.00074 0.00039 -0.00125
Cl11 -0.00037 -0.00100 -0.00118
Cl12 -0.00556 -0.00532 -0.00434
Cl13 -0.00023 -0.00022 -0.00069
Cl14 0.00003 0.00045 -0.00131
Cl15 0.00062 0.00003 0.00069
Cl16 0.00292 -0.00019 -0.01033
Cl17 0.00070 -0.00062 0.00128
Cl18 -0.00040 0.00025 -0.00052
Cl19 -0.00075 0.00284 0.00008
Cl20 0.00012 0.00076 -0.00077
Cl21 0.00077 0.00031 0.00152
Cl22 -0.00003 0.00011 0.00068
Cl23 -0.00137 0.00107 0.00257
Cl24 -0.00010 0.00005 -0.00087
Cl25 0.01379 0.01589 0.05017
Cl26 0.00210 -0.00440 0.00032
Cl27 -0.00237 0.00093 0.00161
Cl28 0.00209 -0.00137 -0.01065
Cl29 0.00041 0.00073 0.00112
Cl30 0.00021 -0.00084 0.00153
Cl31 -0.00039 0.00251 -0.00084
Cl32 -0.00396 -0.00435 -0.00255

Cl26 moved by 0.01500 -0.00001 0.00000; energy -90911.053768
Na1 -0.00001 -0.00012 0.00021
Na2 0.00020 0.00003 0.00071
Na3 -0.00103 0.00061 -0.00031
Na4 -0.00058 0.00005 0.00092
Na5 -0.00123 0.00036 -0.00045
Cu1 -0.00064 -0.00109 -0.00092
Cu2 -0.00010 -0.00064 0.00465
Cu3 0.00023 0.00025 0.00031
Cu4 -0.00054 0.00007 0.00068
Li1 -0.00071 0.00079 -0.00088
Li2 0.00313 0.00112 -0.00107
Li3 -0.00184 -0.00050 -0.00077
Li4 -0.00119 0.00112 0.00196
Li5 0.00534 -0.00089 -0.00264
Li6 -0.00241 -0.00007 -0.00040
Li7 0.00254 0.00086 -0.00133
Li8 -0.00026 0.00126 -0.00108
Li9 0.00000 -0.00031 -0.00086
Li10 0.00011 -0.00069 -0.00061
Li11 -0.00053 0.00006 -0.00069
Li12 0.00451 -0.00064 0.00223
Li13 -0.00074 0.00014 0.00022
Li14 0.00061 -0.00040 0.00074
Li15 0.00113 -0.00001 -0.00001
Li16 0.00057 -0.00027 0.00101
Li17 0.00001 -0.00002 0.00047
Li18 0.00002 0.00031 0.00015
Li19 -0.00014 0.00004 0.00105
Ag1 0.00032 -0.00042 -0.00022
Ag2 -0.00018 -0.00048 0.00121
K1 0.00036 -0.00035 0.00044
K2 0.00039 0.00023 -0.00014
Cl1 -0.00005 -0.00006 0.00043
Cl2 0.00083 -0.00060 0.00002
Cl3 0.00016 0.00001 -0.00062
Cl4 0.00847 -0.00275 0.00168
Cl5 0.00029 -0.00008 -0.00076
Cl6 0.00008 0.00024 -0.00012
Cl7 -0.00013 -0.00003 -0.00091
Cl8 -0.00091 -0.00187 0.00117
Cl9 -0.00010 0.00021 -0.00041
Cl10 -0.00039 -0.00006 -0.00006
Cl11 -0.00036 -0.00101 -0.00093
Cl12 -0.00073 0.00046 -0.00016
Cl13 0.00097 -0.00039 -0.00012
Cl14 0.00040 0.00002 -0.00012
Cl15 0.00738 0.00917 0.00693
Cl16 0.00059 0.00003 -0.00132
Cl17 0.00120 -0.00432 -0.00078
Cl18 0.00085 0.00012 -0.00046
Cl19 0.00064 -0.00051 0.00039
Cl20 -0.00010 0.00042 -0.00027
Cl21 -0.00047 0.00054 0.00051
Cl22 0.00593 0.00537 -0.00289
Cl23 0.00135 0.00008 0.00164
Cl24 -0.00078 0.00012 0.00004
Cl25 0.00026 -0.00320 -0.00054
Cl26 -0.04570 -0.00309 -0.01044
Cl27 0.00281 0.00409 0.00402
Cl28 0.00007 -0.00648 0.00288
Cl29 0.00116 -0.00008 -0.00015
Cl30 0.00517 0.00439 -0.00187
Cl31 -0.00132 0.00004 -0.00263
Cl32 0.00508 -0.00116 0.00124

Cl26 moved by -0.01500 0.00001 0.00000; energy -90911.053772
Na1 0.00117 -0.00041 -0.00015
Na2 0.00033 0.00007 0.00065
Na3 0.00069 0.00010 -0.00012
Na4 -0.00014 -0.00014 0.00080
Na5 0.00103 -0.00023 0.00033
Cu1 -0.00013 0.00089 -0.00082
Cu2 -0.00049 0.00024 -0.00596
Cu3 -0.00096 0.00040 -0.00052
Cu4 -0.00059 0.00018 0.00104
Li1 0.00061 -0.00052 -0.00080
Li2 -0.00252 -0.00043 -0.00126
Li3 0.00200 0.00035 -0.00096
Li4 0.00029 -0.00043 -0.00319
Li5 -0.00481 0.00091 0.00075
Li6 0.00200 -0.00017 -0.00148
Li7 -0.00306 -0.00110 -0.00141
Li8 0.00050 -0.00089 -0.00081
Li9 0.00005 0.00045 -0.00094
Li10 -0.00004 0.00043 -0.00079
Li11 0.00043 -0.00019 0.00050
Li12 -0.00392 0.00060 -0.00323
Li13 0.00028 -0.00016 -0.00012
Li14 -0.00070 0.00035 -0.00011
Li15 -0.00066 0.00017 0.00005
Li16 -0.00032 -0.00016 0.00108
Li17 -0.00034 0.00021 0.00055
Li18 0.00025 0.00014 0.00052
Li19 0.00009 0.00005 0.00100
Ag1 -0.00016 0.00070 -0.00029
Ag2 0.00003 -0.00057 0.00101
K1 -0.00096 0.00022 -0.00004
K2 0.00064 -0.00006 0.00089
Cl1 -0.00027 0.00019 -0.00098
Cl2 -0.00041 -0.00003 0.00022
Cl3 -0.00024 -0.00002 -0.00032
Cl4 -0.00905 0.00275 -0.00049
Cl5 0.00078 -0.00037 -0.00097
Cl6 -0.00041 0.00003 -0.00075
Cl7 -0.00030 0.00002 -0.00069
Cl8 0.00049 0.00164 -0.00094
Cl9 -0.00012 0.00018 -0.00061
Cl10 0.00028 -0.00001 -0.00071
Cl11 -0.00095 -0.00031 0.00014
Cl12 0.00024 -0.00019 0.00011
Cl13 -0.00091 0.00015 0.00077
Cl14 -0.00014 0.00014 -0.00092
Cl15 -0.00627 -0.00828 -0.00480
Cl16 0.00030 0.00023 -0.00108
Cl17 0.00004 0.00345 0.00374
Cl18 -0.00095 -0.00005 0.00060
Cl19 -0.00151 0.00024 0.00114
Cl20 -0.00029 0.00052 -0.00009
Cl21 0.00125 -0.00108 0.00100
Cl22 -0.00657 -0.00538 0.00436
Cl23 0.00010 0.00027 0.00169
Cl24 0.00033 -0.00026 -0.00065
Cl25 -0.00045 0.00315 0.00211
Cl26 0.04543 0.00275 0.01294
Cl27 -0.00296 -0.00432 -0.00313
Cl28 0.00026 0.00640 -0.00271
Cl29 -0.00084 0.00024 0.00039
Cl30 -0.00457 -0.00403 0.00294
Cl31 0.00095 -0.00003 0.00168
Cl32 -0.00386 0.00105 -0.00020

Cl26 moved by 0.00396 0.01447 0.00000; energy -90911.053718
Na1 0.00106 -0.00058 -0.00031
Na2 0.00029 -0.00007 0.00076
Na3 -0.00054 0.00068 0.00016
Na4 -0.00034 0.00005 0.00080
Na5 -0.00060 0.00044 0.00035
Cu1 -0.00077 -0.00161 -0.00086
Cu2 -0.00071 -0.00177 -0.00118
Cu3 -0.00053 0.00039 -0.00125
Cu4 -0.00054 0.00007 0.00114
Li1 0.00091 -0.00029 -0.00069
Li2 0.00209 0.00712 -0.00104
Li3 -0.00091 0.00033 -0.00099
Li4 0.00036 0.00278 -0.00081
Li5 0.00059 0.00288 -0.00082
Li6 -0.00114 0.00032 -0.00112
Li7 0.00076 0.00395 -0.00168
Li8 0.00107 -0.00036 -0.00090
Li9 -0.00038 -0.00181 -0.00091
Li10 -0.00041 -0.00203 -0.00079
Li11 -0.00052 0.00016 -0.00104
Li12 0.00098 0.00214 -0.00015
Li13 0.00044 -0.00029 -0.00050
Li14 -0.00027 -0.00006 0.00152
Li15 0.00039 -0.00005 -0.00118
Li16 0.00011 -0.00012 0.00099
Li17 -0.00023 0.00000 0.00049
Li18 0.00066 0.00014 0.00118
Li19 -0.00003 -0.00009 0.00113
Ag1 -0.00035 -0.00151 -0.00025
Ag2 0.00001 -0.00042 0.00098
K1 -0.00037 -0.00017 0.00100
K2 0.00042 0.00017 -0.00011
Cl1 -0.00025 -0.00030 -0.00028
Cl2 0.00002 0.00040 0.00009
Cl3 -0.00001 -0.00001 -0.00075
Cl4 -0.00048 -0.00106 0.00063
Cl5 0.00061 -0.00024 -0.00125
Cl6 -0.00002 0.00084 -0.00038
Cl7 -0.00019 -0.00001 -0.00096
Cl8 -0.00211 0.00525 -0.00424
Cl9 -0.00015 0.00001 -0.00064
Cl10 -0.00018 -0.00006 0.00006
Cl11 -0.00087 -0.00129 -0.00014
Cl12 -0.00006 0.00092 -0.00004
Cl13 0.00021 -0.00061 0.00043
Cl14 0.00016 0.00045 -0.00067
Cl15 0.00726 0.00565 0.00684
Cl16 0.00039 0.00014 -0.00082
Cl17 -0.00265 0.00488 0.00543
Cl18 0.00011 0.00092 -0.00011
Cl19 -0.00041 0.00073 0.00073
Cl20 -0.00029 0.00046 0.00009
Cl21 0.00086 0.00164 0.00077
Cl22 0.00570 0.00328 -0.00263
Cl23 0.00066 0.00090 0.00167
Cl24 -0.00014 0.00031 -0.00007
Cl25 -0.00302 0.00502 0.00336
Cl26 -0.01493 -0.05010 0.00037
Cl27 0.00465 0.00370 0.00507
Cl28 -0.00247 0.00698 -0.00476
Cl29 0.00035 -0.00034 0.00026
Cl30 0.00553 0.00329 -0.00195
Cl31 -0.00041 -0.00118 -0.00067
Cl32 0.00057 -0.00095 0.00062

Cl26 moved by -0.00396 -0.01447 0.00000; energy -90911.053723
Na1 0.00010 0.00005 0.00037
Na2 0.00025 0.00017 0.00061
Na3 0.00020 0.00003 -0.00058
Na4 -0.00038 -0.00015 0.00092
Na5 0.00039 -0.00031 -0.00048
Cu1 0.00000 0.00140 -0.00088
Cu2 0.00007 0.00142 -0.00052
Cu3 -0.00020 0.00025 0.00104
Cu4 -0.00060 0.00018 0.00058
Li1 -0.00102 0.00055 -0.00099
Li2 -0.00177 -0.00749 -0.00121
Li3 0.00109 -0.00050 -0.00075
Li4 -0.00106 -0.00214 -0.00054
Li5 -0.00064 -0.00268 -0.00070
Li6 0.00072 -0.00055 -0.00074
Li7 -0.00104 -0.00340 -0.00099
Li8 -0.00082 0.00074 -0.00099
Li9 0.00043 0.00197 -0.00088
Li10 0.00048 0.00177 -0.00061
Li11 0.00042 -0.00030 0.00084
Li12 -0.00024 -0.00224 -0.00052
Li13 -0.00091 0.00028 0.00061
Li14 0.00017 0.00001 -0.00089
Li15 0.00008 0.00020 0.00122
Li16 0.00014 -0.00031 0.00110
Li17 -0.00009 0.00018 0.00053
Li18 -0.00038 0.00032 -0.00051
Li19 -0.00002 0.00018 0.00092
Ag1 0.00051 0.00180 -0.00027
Ag2 -0.00016 -0.00062 0.00124
K1 -0.00022 0.00005 -0.00060
K2 0.00061 0.00000 0.00086
Cl1 -0.00006 0.00043 -0.00025
Cl2 0.00039 -0.00105 0.00015
Cl3 -0.00007 0.00000 -0.00018
Cl4 0.00019 0.00096 0.00061
Cl5 0.00046 -0.00021 -0.00048
Cl6 -0.00031 -0.00057 -0.00048
Cl7 -0.00024 -0.00001 -0.00064
Cl8 0.00163 -0.00538 0.00436
Cl9 -0.00006 0.00038 -0.00037
Cl10 0.00007 -0.00001 -0.00082
Cl11 -0.00046 0.00000 -0.00062
Cl12 -0.00043 -0.00065 0.00000
Cl13 -0.00015 0.00037 0.00020
Cl14 0.00010 -0.00029 -0.00037
Cl15 -0.00612 -0.00487 -0.00471
Cl16 0.00050 0.00012 -0.00159
Cl17 0.00380 -0.00568 -0.00240
Cl18 -0.00020 -0.00084 0.00024
Cl19 -0.00046 -0.00101 0.00080
Cl20 -0.00011 0.00048 -0.00043
Cl21 -0.00008 -0.00218 0.00075
Cl22 -0.00633 -0.00320 0.00407
Cl23 0.00078 -0.00055 0.00166
Cl24 -0.00031 -0.00045 -0.00054
Cl25 0.00290 -0.00515 -0.00184
Cl26 0.01482 0.04994 0.00179
Cl27 -0.00486 -0.00391 -0.00421
Cl28 0.00288 -0.00709 0.00501
Cl29 -0.00003 0.00051 -0.00001
Cl30 -0.00492 -0.00299 0.00303
Cl31 0.00005 0.00120 -0.00030
Cl32 0.00052 0.00088 0.00040

Cl26 moved by 0.00303 0.00502 0.01381; energy -90911.053663
Na1 0.00079 -0.00038 -0.00029
Na2 0.00028 -0.00007 0.00000
Na3 -0.00043 0.00049 -0.00031
Na4 0.00050 -0.00021 -0.00026
Na5 -0.00031 0.00028 -0.00014
Cu1 -0.00034 -0.00044 -0.00038
Cu2 0.00111 -0.00149 0.01262
Cu3 0.00003 -0.00048 -0.00115
Cu4 -0.00052 0.00022 0.00006
Li1 -0.00026 0.00009 0.00077
Li2 0.00081 0.00129 0.00185
Li3 -0.00095 -0.00009 0.00045
Li4 0.00110 0.00095 0.00113
Li5 0.00055 0.00104 0.00199
Li6 -0.00151 0.00032 0.00070
Li7 0.00076 0.00293 0.00145
Li8 -0.00001 0.00048 0.00030
Li9 -0.00012 -0.00059 -0.00020
Li10 -0.00007 -0.00091 -0.00023
Li11 -0.00058 -0.00002 -0.00147
Li12 0.00255 0.00022 0.00496
Li13 0.00025 -0.00025 -0.00026
Li14 0.00052 0.00097 -0.00003
Li15 0.00039 -0.00114 -0.00120
Li16 -0.00067 -0.00005 -0.00069
Li17 -0.00034 0.00014 -0.00063
Li18 0.00001 0.00044 -0.00024
Li19 -0.00002 -0.00004 0.00046
Ag1 0.00011 -0.00069 -0.00015
Ag2 0.00051 -0.00050 0.00010
K1 0.00022 0.00022 -0.00040
K2 0.00018 0.00008 -0.00113
Cl1 0.00045 -0.00028 0.00085
Cl2 0.00016 -0.00015 0.00017
Cl3 -0.00012 -0.00026 0.00022
Cl4 0.00226 -0.00122 -0.00069
Cl5 0.00043 -0.00065 0.00004
Cl6 0.00019 0.00034 0.00055
Cl7 -0.00032 -0.00015 -0.00022
Cl8 0.00009 -0.00325 0.00055
Cl9 -0.00001 0.00000 0.00021
Cl10 0.00019 0.00048 0.00084
Cl11 -0.00123 -0.00040 0.00529
Cl12 -0.00034 0.00046 0.00037
Cl13 0.00018 -0.00040 0.00046
Cl14 0.00040 0.00001 0.00089
Cl15 0.01249 0.01265 0.00803
Cl16 0.00021 0.00049 -0.00035
Cl17 -0.00217 0.00468 0.00326
Cl18 -0.00006 0.00038 0.00022
Cl19 0.00036 -0.00012 -0.00075
Cl20 -0.00043 0.00072 0.00071
Cl21 0.00018 0.00053 -0.00063
Cl22 -0.00099 -0.00084 -0.00058
Cl23 0.00081 0.00039 0.00072
Cl24 -0.00059 0.00026 0.00066
Cl25 -0.00239 0.00470 0.00145
Cl26 -0.02131 -0.01558 -0.05593
Cl27 0.00557 0.00574 0.00451
Cl28 0.00215 -0.01025 0.00283
Cl29 0.00003 0.00012 0.00025
Cl30 -0.00015 -0.00071 -0.00069
Cl31 -0.00233 0.00004 0.00980
Cl32 0.00172 -0.00052 -0.00072

Cl26 moved by -0.00303 -0.00502 -0.01381; energy -90911.053638
Na1 0.00037 -0.00015 0.00036
Na2 0.00026 0.00017 0.00137
Na3 0.00010 0.00022 -0.00010
Na4 -0.00123 0.00012 0.00198
Na5 0.00011 -0.00016 0.00000
Cu1 -0.00043 0.00022 -0.00136
Cu2 -0.00105 0.00077 -0.01269
Cu3 -0.00076 0.00112 0.00094
Cu4 -0.00062 0.00003 0.00166
Li1 0.00016 0.00016 -0.00245
Li2 -0.00024 -0.00064 -0.00416
Li3 0.00113 -0.00008 -0.00220
Li4 -0.00185 -0.00030 -0.00245
Li5 -0.00048 -0.00087 -0.00358
Li6 0.00109 -0.00054 -0.00254
Li7 -0.00126 -0.00307 -0.00422
Li8 0.00026 -0.00009 -0.00218
Li9 0.00018 0.00075 -0.00159
Li10 0.00014 0.00067 -0.00117
Li11 0.00049 -0.00012 0.00128
Li12 -0.00227 -0.00016 -0.00625
Li13 -0.00072 0.00024 0.00036
Li14 -0.00062 -0.00104 0.00064
Li15 0.00007 0.00131 0.00124
Li16 0.00093 -0.00039 0.00279
Li17 0.00001 0.00005 0.00164
Li18 0.00027 0.00001 0.00090
Li19 -0.00003 0.00013 0.00159
Ag1 0.00005 0.00095 -0.00036
Ag2 -0.00065 -0.00055 0.00213
K1 -0.00081 -0.00034 0.00082
K2 0.00084 0.00010 0.00188
Cl1 -0.00078 0.00042 -0.00140
Cl2 0.00025 -0.00050 0.00007
Cl3 0.00005 0.00025 -0.00115
Cl4 -0.00256 0.00112 0.00194
Cl5 0.00064 0.00021 -0.00178
Cl6 -0.00053 -0.00007 -0.00142
Cl7 -0.00011 0.00013 -0.00138
Cl8 -0.00052 0.00302 -0.00030
Cl9 -0.00021 0.00039 -0.00124
Cl10 -0.00030 -0.00055 -0.00162
Cl11 -0.00013 -0.00088 -0.00587
Cl12 -0.00014 -0.00020 -0.00042
Cl13 -0.00012 0.00015 0.00017
Cl14 -0.00013 0.00015 -0.00194
Cl15 -0.01115 -0.01161 -0.00584
Cl16 0.00068 -0.00024 -0.00205
Cl17 0.00334 -0.00547 -0.00027
Cl18 -0.00004 -0.00029 -0.00009
Cl19 -0.00122 -0.00016 0.00227
Cl20 0.00003 0.00022 -0.00106
Cl21 0.00061 -0.00107 0.00215
Cl22 0.00051 0.00099 0.00193
Cl23 0.00062 -0.00004 0.00262
Cl24 0.00014 -0.00040 -0.00127
Cl25 0.00224 -0.00480 0.00012
Cl26 0.02062 0.01525 0.05737
Cl27 -0.00584 -0.00605 -0.00365
Cl28 -0.00178 0.01009 -0.00266
Cl29 0.00028 0.00005 0.00001
Cl30 0.00063 0.00093 0.00183
Cl31 0.00205 -0.00002 -0.01110
Cl32 -0.00063 0.00045 0.00174

Cl27 moved by 0.01500 -0.00001 0.00000; energy -90911.053779
Na1 0.00045 -0.00026 0.00004
Na2 0.00021 0.00008 0.00060
Na3 -0.00038 0.00042 -0.00005
Na4 -0.00146 0.00029 0.00040
Na5 -0.00046 0.00121 -0.00030
Cu1 0.00048 -0.00058 -0.00016
Cu2 -0.00072 -0.00013 -0.00162
Cu3 -0.00014 0.00024 -0.00016
Cu4 -0.00059 0.00015 0.00081
Li1 -0.00157 0.00046 -0.00135
Li2 0.00308 0.00039 -0.00125
Li3 0.00592 -0.00109 -0.00283
Li4 0.00052 0.00030 -0.00064
Li5 -0.00224 -0.00029 -0.00043
Li6 -0.00074 0.00014 -0.00070
Li7 -0.00024 -0.00077 -0.00128
Li8 0.00017 -0.00024 -0.00101
Li9 -0.00034 0.00118 -0.00114
Li10 0.00324 -0.00016 -0.00059
Li11 0.00286 -0.00001 -0.00055
Li12 0.00327 -0.00077 -0.00030
Li13 -0.00235 -0.00063 0.00034
Li14 0.00004 -0.00034 0.00021
Li15 0.00138 0.00042 0.00107
Li16 0.00080 -0.00067 0.00148
Li17 0.00073 0.00015 0.00053
Li18 0.00015 -0.00024 0.00046
Li19 -0.00054 0.00021 0.00125
Ag1 -0.00003 0.00024 -0.00037
Ag2 -0.00039 -0.00047 0.00068
K1 -0.00002 -0.00012 0.00014
K2 0.00031 0.00013 0.00056
Cl1 -0.00095 -0.00111 0.00061
Cl2 0.00090 -0.00057 0.00013
Cl3 0.00049 -0.00030 -0.00054
Cl4 -0.00008 -0.00285 -0.00066
Cl5 0.00006 0.00010 -0.00100
Cl6 0.00153 0.00317 0.00270
Cl7 0.00004 0.00007 -0.00066
Cl8 -0.00077 0.00062 0.00011
Cl9 0.00002 0.00010 -0.00059
Cl10 -0.00135 -0.00023 -0.00374
Cl11 -0.00099 -0.00065 -0.00014
Cl12 0.00008 -0.00288 -0.00142
Cl13 0.00015 -0.00021 0.00017
Cl14 0.00025 0.00008 -0.00062
Cl15 0.00096 0.00061 0.00129
Cl16 0.00154 0.00006 -0.00163
Cl17 0.00015 -0.00019 0.00143
Cl18 0.00003 0.00010 -0.00025
Cl19 0.00031 -0.00042 0.00065
Cl20 -0.00018 0.00044 0.00034
Cl21 -0.00041 -0.00160 0.00183
Cl22 -0.00155 0.00002 -0.00150
Cl23 0.00567 0.00421 -0.00118
Cl24 -0.00043 0.00009 -0.00028
Cl25 0.00843 -0.00232 0.00232
Cl26 0.00281 0.00399 0.00524
Cl27 -0.04431 -0.00022 0.00283
Cl28 0.00048 -0.00014 0.00070
Cl29 0.00922 -0.00207 0.00229
Cl30 0.00086 -0.00010 0.00064
Cl31 0.00380 0.00324 -0.00288
Cl32 0.00181 -0.00020 -0.00008

Cl27 moved by -0.01500 0.00001 0.00000; energy -90911.053779
Na1 0.00070 -0.00027 0.00003
Na2 0.00032 0.00002 0.00077
Na3 0.00003 0.00029 -0.00037
Na4 0.00073 -0.00038 0.00133
Na5 0.00024 -0.00108 0.00016
Cu1 -0.00126 0.00036 -0.00159
Cu2 0.00013 -0.00023 0.00006
Cu3 -0.00058 0.00040 -0.00005
Cu4 -0.00055 0.00010 0.00091
Li1 0.00146 -0.00020 -0.00034
Li2 -0.00236 0.00029 -0.00086
Li3 -0.00634 0.00113 0.00156
Li4 -0.00121 0.00035 -0.00072
Li5 0.00222 0.00047 -0.00112
Li6 0.00032 -0.00038 -0.00115
Li7 -0.00028 0.00048 -0.00146
Li8 0.00008 0.00064 -0.00088
Li9 0.00040 -0.00102 -0.00065
Li10 -0.00318 -0.00016 -0.00081
Li11 -0.00308 -0.00009 0.00015
Li12 -0.00256 0.00072 -0.00042
Li13 0.00187 0.00063 -0.00023
Li14 -0.00014 0.00027 0.00041
Li15 -0.00057 -0.00036 -0.00127
Li16 -0.00053 0.00025 0.00061
Li17 -0.00106 0.00003 0.00047
Li18 0.00012 0.00070 0.00021
Li19 0.00049 -0.00012 0.00080
Ag1 0.00020 0.00005 -0.00014
Ag2 0.00024 -0.00058 0.00155
K1 -0.00057 0.00000 0.00027
K2 0.00072 0.00003 0.00018
Cl1 0.00064 0.00122 -0.00114
Cl2 -0.00049 -0.00008 0.00011
Cl3 -0.00056 0.00030 -0.00040
Cl4 -0.00023 0.00275 0.00189
Cl5 0.00101 -0.00055 -0.00073
Cl6 -0.00186 -0.00293 -0.00360
Cl7 -0.00047 -0.00009 -0.00094
Cl8 0.00033 -0.00083 0.00010
Cl9 -0.00023 0.00030 -0.00043
Cl10 0.00119 0.00017 0.00306
Cl11 -0.00034 -0.00065 -0.00060
Cl12 -0.00058 0.00315 0.00137
Cl13 -0.00008 -0.00004 0.00046
Cl14 0.00002 0.00008 -0.00043
Cl15 0.00008 0.00015 0.00074
Cl16 -0.00065 0.00019 -0.00079
Cl17 0.00106 -0.00068 0.00153
Cl18 -0.00013 -0.00002 0.00038
Cl19 -0.00118 0.00013 0.00088
Cl20 -0.00021 0.00051 -0.00070
Cl21 0.00118 0.00109 -0.00033
Cl22 0.00106 0.00010 0.00279
Cl23 -0.00431 -0.00395 0.00458
Cl24 -0.00002 -0.00024 -0.00033
Cl25 -0.00839 0.00220 -0.00070
Cl26 -0.00296 -0.00430 -0.00287
Cl27 0.04446 -0.00002 -0.00212
Cl28 -0.00011 0.00005 -0.00052
Cl29 -0.00913 0.00231 -0.00211
Cl30 -0.00035 0.00036 0.00049
Cl31 -0.00409 -0.00315 0.00181
Cl32 -0.00070 0.00014 0.00111

Cl27 moved by 0.00396 0.01447 0.00000; energy -90911.053817
Na1 0.00054 -0.00044 0.00007
Na2 0.00063 -0.00002 0.00139
Na3 -0.00015 0.00053 -0.00030
Na4 -0.00084 0.00025 0.00128
Na5 0.00088 -0.00048 0.00021
Cu1 -0.00042 0.00030 0.00019
Cu2 -0.00093 0.00008 -0.00201
Cu3 -0.00036 0.00026 -0.00015
Cu4 -0.00059 0.00001 0.00092
Li1 -0.00082 0.00063 -0.00032
Li2 0.00109 0.00323 -0.00104
Li3 0.00084 0.00292 -0.00098
Li4 -0.00023 0.00027 -0.00187
Li5 -0.00104 0.00051 -0.00093
Li6 0.00052 -0.00027 -0.00142
Li7 -0.00057 -0.00182 -0.00144
Li8 -0.00027 -0.00169 -0.00090
Li9 0.00086 -0.00038 -0.00053
Li10 0.00075 0.00198 -0.00042
Li11 0.00081 0.00305 0.00008
Li12 0.00025 0.00036 -0.00046
Li13 -0.00119 0.00039 -0.00022
Li14 -0.00044 -0.00173 0.00033
Li15 0.00090 0.00307 -0.00002
Li16 -0.00012 -0.00008 0.00228
Li17 0.00005 0.00008 -0.00065
Li18 -0.00024 -0.00150 0.00030
Li19 0.00061 -0.00016 0.00049
Ag1 0.00069 -0.00008 0.00054
Ag2 -0.00043 -0.00039 0.00033
K1 -0.00023 0.00001 0.00026
K2 0.00051 0.00013 0.00032
Cl1 -0.00125 0.00393 -0.00415
Cl2 0.00017 0.00042 0.00009
Cl3 -0.00015 0.00068 -0.00050
Cl4 -0.00278 0.00476 0.00344
Cl5 0.00074 0.00060 -0.00088
Cl6 0.00310 0.00292 0.00373
Cl7 -0.00004 0.00064 -0.00076
Cl8 0.00033 0.00217 0.00009
Cl9 -0.00011 0.00025 -0.00025
Cl10 -0.00057 -0.00198 -0.00035
Cl11 -0.00075 -0.00068 -0.00003
Cl12 -0.00305 0.00462 0.00263
Cl13 0.00002 -0.00016 0.00067
Cl14 0.00021 0.00012 -0.00065
Cl15 0.00102 0.00135 0.00130
Cl16 0.00053 -0.00034 -0.00113
Cl17 0.00079 0.00029 0.00162
Cl18 -0.00010 -0.00002 -0.00018
Cl19 -0.00047 0.00065 0.00074
Cl20 -0.00028 0.00012 -0.00019
Cl21 -0.00103 0.00370 -0.00392
Cl22 -0.00076 -0.00147 0.00134
Cl23 0.00581 0.00295 -0.00116
Cl24 -0.00009 -0.00010 -0.00079
Cl25 -0.00021 -0.00118 0.00084
Cl26 0.00477 0.00363 0.00658
Cl27 -0.01190 -0.03740 -0.00193
Cl28 0.00017 -0.00068 0.00019
Cl29 0.00005 -0.00127 0.00014
Cl30 0.00025 0.00097 0.00046
Cl31 0.00391 0.00219 -0.00292
Cl32 0.00057 -0.00065 0.00059

Cl27 moved by -0.00396 -0.01447 0.00000; energy -90911.053819
Na1 0.00062 -0.00008 -0.00001
Na2 -0.00009 0.00013 -0.00001
Na3 -0.00019 0.00018 -0.00011
Na4 0.00011 -0.00034 0.00044
Na5 -0.00109 0.00062 -0.00034
Cu1 -0.00035 -0.00053 -0.00194
Cu2 0.00033 -0.00043 0.00044
Cu3 -0.00037 0.00038 -0.00006
Cu4 -0.00055 0.00024 0.00080
Li1 0.00071 -0.00037 -0.00135
Li2 -0.00050 -0.00252 -0.00129
Li3 -0.00063 -0.00309 -0.00078
Li4 -0.00046 0.00038 0.00051
Li5 0.00101 -0.00030 -0.00061
Li6 -0.00094 0.00003 -0.00044
Li7 0.00005 0.00154 -0.00130
Li8 0.00052 0.00207 -0.00100
Li9 -0.00081 0.00053 -0.00126
Li10 -0.00092 -0.00308 -0.00102
Li11 -0.00090 -0.00318 -0.00027
Li12 0.00063 0.00019 -0.00028
Li13 0.00073 -0.00042 0.00032
Li14 0.00034 0.00167 0.00029
Li15 -0.00044 -0.00291 0.00006
Li16 0.00037 -0.00034 -0.00018
Li17 -0.00037 0.00010 0.00166
Li18 0.00052 0.00195 0.00037
Li19 -0.00066 0.00025 0.00156
Ag1 -0.00054 0.00037 -0.00106
Ag2 0.00029 -0.00066 0.00189
K1 -0.00036 -0.00014 0.00015
K2 0.00052 0.00003 0.00043
Cl1 0.00091 -0.00374 0.00355
Cl2 0.00024 -0.00106 0.00015
Cl3 0.00007 -0.00069 -0.00044
Cl4 0.00240 -0.00478 -0.00216
Cl5 0.00033 -0.00105 -0.00085
Cl6 -0.00349 -0.00268 -0.00466
Cl7 -0.00039 -0.00065 -0.00084
Cl8 -0.00077 -0.00238 0.00012
Cl9 -0.00010 0.00015 -0.00077
Cl10 0.00044 0.00192 -0.00034
Cl11 -0.00059 -0.00061 -0.00071
Cl12 0.00262 -0.00441 -0.00273
Cl13 0.00004 -0.00009 -0.00003
Cl14 0.00005 0.00003 -0.00040
Cl15 0.00003 -0.00060 0.00073
Cl16 0.00036 0.00060 -0.00127
Cl17 0.00043 -0.00116 0.00134
Cl18 0.00000 0.00010 0.00032
Cl19 -0.00040 -0.00093 0.00079
Cl20 -0.00012 0.00082 -0.00015
Cl21 0.00184 -0.00430 0.00552
Cl22 0.00026 0.00159 -0.00003
Cl23 -0.00446 -0.00263 0.00454
Cl24 -0.00036 -0.00005 0.00018
Cl25 -0.00001 0.00115 0.00072
Cl26 -0.00486 -0.00395 -0.00417
Cl27 0.01178 0.03742 0.00288
Cl28 0.00019 0.00060 -0.00002
Cl29 0.00031 0.00142 0.00013
Cl30 0.00026 -0.00072 0.00067
Cl31 -0.00419 -0.00214 0.00186
Cl32 0.00055 0.00057 0.00043

Cl27 moved by 0.00303 0.00502 0.01381; energy -90911.053720
Na1 0.00058 -0.00022 -0.00049
Na2 0.00016 0.00020 0.00009
Na3 0.00053 0.00021 -0.00112
Na4 -0.00051 0.00017 0.00062
Na5 0.00003 0.00031 0.00089
Cu1 0.00040 0.00117 -0.00078
Cu2 -0.00062 -0.00024 -0.00222
Cu3 -0.00030 0.00025 -0.00097
Cu4 -0.00054 0.00004 0.00051
Li1 -0.00027 0.00034 -0.00073
Li2 0.00135 0.00126 0.00225
Li3 -0.00162 0.00157 0.00343
Li4 -0.00026 -0.00087 -0.00165
Li5 -0.00103 0.00016 0.00056
Li6 0.00023 -0.00028 -0.00114
Li7 -0.00037 -0.00083 -0.00100
Li8 -0.00013 -0.00041 -0.00046
Li9 0.00024 0.00024 0.00018
Li10 0.00061 0.00076 0.00241
Li11 0.00057 0.00106 0.00276
Li12 0.00063 0.00009 0.00264
Li13 -0.00122 -0.00011 0.00118
Li14 -0.00025 -0.00059 0.00076
Li15 0.00116 0.00095 0.00272
Li16 0.00060 0.00083 0.00072
Li17 -0.00002 -0.00115 -0.00058
Li18 -0.00002 -0.00043 0.00069
Li19 0.00041 -0.00018 0.00071
Ag1 -0.00001 0.00029 -0.00099
Ag2 -0.00043 -0.00056 -0.00021
K1 -0.00056 0.00012 -0.00101
K2 0.00095 0.00004 -0.00071
Cl1 -0.00006 -0.00224 0.00021
Cl2 0.00031 -0.00015 -0.00067
Cl3 -0.00004 0.00015 -0.00029
Cl4 -0.00195 0.00375 0.00148
Cl5 0.00037 0.00013 -0.00047
Cl6 0.00378 0.00436 0.00330
Cl7 0.00001 0.00028 0.00002
Cl8 -0.00009 0.00074 -0.00083
Cl9 -0.00023 0.00049 0.00017
Cl10 -0.00356 0.00035 0.01225
Cl11 -0.00058 -0.00028 0.00078
Cl12 -0.00231 0.00390 0.00078
Cl13 -0.00018 0.00027 0.00122
Cl14 0.00010 -0.00006 -0.00003
Cl15 0.00098 0.00081 0.00174
Cl16 0.00014 0.00020 -0.00116
Cl17 0.00055 -0.00022 0.00199
Cl18 -0.00039 -0.00033 0.00057
Cl19 -0.00043 0.00004 0.00075
Cl20 0.00003 0.00028 0.00076
Cl21 0.00059 -0.00306 0.00162
Cl22 -0.00269 0.00049 0.01151
Cl23 0.00082 -0.00019 0.00042
Cl24 -0.00028 -0.00051 0.00061
Cl25 0.00209 -0.00095 -0.00035
Cl26 0.00526 0.00518 0.00559
Cl27 -0.00681 -0.01600 -0.04979
Cl28 0.00073 -0.00033 0.00086
Cl29 0.00341 -0.00112 -0.00071
Cl30 0.00033 0.00041 -0.00023
Cl31 -0.00039 -0.00056 -0.00150
Cl32 0.00015 -0.00002 0.00032

Cl27 moved by -0.00303 -0.00502 -0.01381; energy -90911.053708
Na1 0.00058 -0.00031 0.00056
Na2 0.00037 -0.00010 0.00128
Na3 -0.00086 0.00050 0.00070
Na4 -0.00021 -0.00026 0.00109
Na5 -0.00024 -0.00017 -0.00102
Cu1 -0.00117 -0.00136 -0.00095
Cu2 0.00002 -0.00012 0.00066
Cu3 -0.00042 0.00038 0.00076
Cu4 -0.00060 0.00021 0.00120
Li1 0.00016 -0.00007 -0.00093
Li2 -0.00042 -0.00063 -0.00412
Li3 0.00163 -0.00171 -0.00510
Li4 -0.00043 0.00150 0.00030
Li5 0.00100 0.00004 -0.00209
Li6 -0.00065 0.00004 -0.00071
Li7 -0.00015 0.00054 -0.00173
Li8 0.00038 0.00078 -0.00143
Li9 -0.00018 -0.00009 -0.00197
Li10 -0.00057 -0.00115 -0.00379
Li11 -0.00099 -0.00112 -0.00346
Li12 0.00009 -0.00011 -0.00336
Li13 0.00076 0.00009 -0.00109
Li14 0.00015 0.00053 -0.00014
Li15 -0.00060 -0.00081 -0.00274
Li16 -0.00035 -0.00127 0.00136
Li17 -0.00031 0.00135 0.00158
Li18 0.00030 0.00090 -0.00002
Li19 -0.00046 0.00027 0.00134
Ag1 0.00017 0.00000 0.00049
Ag2 0.00029 -0.00049 0.00244
K1 -0.00003 -0.00024 0.00141
K2 0.00007 0.00012 0.00145
Cl1 -0.00025 0.00236 -0.00072
Cl2 0.00010 -0.00049 0.00092
Cl3 -0.00003 -0.00016 -0.00064
Cl4 0.00159 -0.00380 -0.00024
Cl5 0.00070 -0.00058 -0.00126
Cl6 -0.00421 -0.00419 -0.00425
Cl7 -0.00045 -0.00030 -0.00162
Cl8 -0.00036 -0.00096 0.00104
Cl9 0.00001 -0.00010 -0.00118
Cl10 0.00355 -0.00041 -0.01338
Cl11 -0.00075 -0.00102 -0.00152
Cl12 0.00185 -0.00367 -0.00083
Cl13 0.00024 -0.00050 -0.00059
Cl14 0.00016 0.00021 -0.00102
Cl15 0.00008 -0.00004 0.00028
Cl16 0.00075 0.00006 -0.00124
Cl17 0.00067 -0.00066 0.00097
Cl18 0.00029 0.00040 -0.00044
Cl19 -0.00044 -0.00032 0.00078
Cl20 -0.00043 0.00067 -0.00111
Cl21 0.00018 0.00252 -0.00013
Cl22 0.00210 -0.00036 -0.00983
Cl23 0.00065 0.00057 0.00289
Cl24 -0.00017 0.00037 -0.00123
Cl25 -0.00231 0.00091 0.00190
Cl26 -0.00530 -0.00542 -0.00318
Cl27 0.00667 0.01583 0.05081
Cl28 -0.00035 0.00024 -0.00069
Cl29 -0.00307 0.00128 0.00099
Cl30 0.00018 -0.00016 0.00135
Cl31 0.00001 0.00055 0.00051
Cl32 0.00096 -0.00005 0.00069

Cl28 moved by 0.01500 -0.00001 0.00000; energy -90911.053760
Na1 0.00035 0.00035 -0.00022
Na2 -0.00018 0.00008 0.00050
Na3 -0.00243 -0.00030 -0.00091
Na4 -0.00037 -0.00002 0.00093
Na5 -0.00024 -0.00003 0.00008
Cu1 -0.00178 -0.00077 -0.00047
Cu2 0.00208 -0.00394 -0.00019
Cu3 -0.00058 0.00062 -0.00032
Cu4 -0.00028 0.00032 0.00038
Li1 0.00783 -0.00170 -0.00584
Li2 0.00414 0.00027 -0.00086
Li3 -0.00157 0.00042 -0.00096
Li4 -0.00070 0.00113 -0.00084
Li5 0.00099 -0.00037 -0.00010
Li6 -0.00035 -0.00098 -0.00115
Li7 0.00001 -0.00044 -0.00120
Li8 -0.00023 0.00033 -0.00086
Li9 0.00052 0.00010 -0.00088
Li10 -0.00034 -0.00005 -0.00109
Li11 -0.00028 0.00000 -0.00008
Li12 0.00005 0.00006 -0.00058
Li13 -0.00036 0.00013 0.00026
Li14 0.00020 -0.00006 0.00035
Li15 0.00060 -0.00007 0.00019
Li16 0.00031 -0.00029 0.00123
Li17 0.00038 -0.00004 0.00054
Li18 0.00004 0.00025 0.00045
Li19 -0.00045 0.00014 0.00080
Ag1 0.00165 0.00073 -0.00067
Ag2 -0.00051 -0.00033 0.00130
K1 0.01420 -0.00109 -0.01114
K2 0.00064 -0.00027 0.00033
Cl1 -0.00004 0.00006 -0.00037
Cl2 0.00033 -0.00038 -0.00005
Cl3 0.00004 -0.00009 -0.00041
Cl4 0.00066 0.00000 0.00051
Cl5 0.00001 -0.00018 -0.00119
Cl6 -0.00008 0.00009 -0.00063
Cl7 0.00074 -0.00021 -0.00130
Cl8 0.00003 -0.00015 0.00031
Cl9 0.00075 0.00185 0.00240
Cl10 -0.00025 0.00010 -0.00044
Cl11 0.00078 -0.00302 -0.00326
Cl12 -0.00051 0.00014 0.00019
Cl13 0.00058 -0.00027 0.00054
Cl14 -0.00064 -0.00081 -0.00060
Cl15 0.00042 0.00240 0.00090
Cl16 0.00061 0.00015 -0.00132
Cl17 0.00095 -0.00062 0.00151
Cl18 0.00284 -0.00076 0.00064
Cl19 -0.00101 -0.00187 0.00036
Cl20 0.00012 0.00019 -0.00037
Cl21 0.00262 0.00203 0.00326
Cl22 0.00504 -0.00106 0.00166
Cl23 0.00180 -0.00021 0.00133
Cl24 0.00039 0.00048 -0.00082
Cl25 -0.00150 -0.00016 -0.00093
Cl26 -0.00015 -0.00296 0.00435
Cl27 0.00024 -0.00017 0.00103
Cl28 -0.04699 0.00503 0.01934
Cl29 0.00035 -0.00001 -0.00039
Cl30 -0.00020 0.00044 0.00040
Cl31 -0.00039 0.00012 -0.00042
Cl32 0.00906 0.00568 -0.00523

Cl28 moved by -0.01500 0.00001 0.00000; energy -90911.053754
Na1 0.00081 -0.00087 0.00029
Na2 0.00072 0.00002 0.00086
Na3 0.00209 0.00099 0.00048
Na4 -0.00035 -0.00007 0.00079
Na5 0.00003 0.00015 -0.00021
Cu1 0.00101 0.00058 -0.00126
Cu2 -0.00269 0.00338 -0.00140
Cu3 -0.00014 0.00002 0.00011
Cu4 -0.00085 -0.00007 0.00134
Li1 -0.00744 0.00172 0.00366
Li2 -0.00375 0.00046 -0.00175
Li3 0.00174 -0.00058 -0.00076
Li4 -0.00001 -0.00050 -0.00052
Li5 -0.00099 0.00057 -0.00143
Li6 -0.00007 0.00074 -0.00071
Li7 -0.00052 0.00017 -0.00154
Li8 0.00047 0.00005 -0.00103
Li9 -0.00047 0.00005 -0.00091
Li10 0.00041 -0.00021 -0.00031
Li11 0.00018 -0.00013 -0.00011
Li12 0.00063 -0.00015 -0.00014
Li13 -0.00009 -0.00015 -0.00016
Li14 -0.00030 0.00000 0.00027
Li15 -0.00014 0.00023 -0.00015
Li16 -0.00005 -0.00014 0.00086
Li17 -0.00071 0.00023 0.00047
Li18 0.00024 0.00020 0.00021
Li19 0.00041 -0.00004 0.00124
Ag1 -0.00147 -0.00047 0.00016
Ag2 0.00036 -0.00072 0.00093
K1 -0.01541 0.00100 0.01220
K2 0.00038 0.00044 0.00042
Cl1 -0.00028 0.00007 -0.00017
Cl2 0.00008 -0.00026 0.00029
Cl3 -0.00012 0.00007 -0.00052
Cl4 -0.00098 -0.00008 0.00072
Cl5 0.00107 -0.00027 -0.00054
Cl6 -0.00025 0.00019 -0.00024
Cl7 -0.00118 0.00021 -0.00029
Cl8 -0.00046 -0.00007 -0.00010
Cl9 -0.00098 -0.00144 -0.00339
Cl10 0.00013 -0.00016 -0.00033
Cl11 -0.00207 0.00169 0.00248
Cl12 0.00003 0.00013 -0.00023
Cl13 -0.00052 0.00003 0.00010
Cl14 0.00090 0.00097 -0.00045
Cl15 0.00064 -0.00163 0.00113
Cl16 0.00028 0.00011 -0.00108
Cl17 0.00027 -0.00026 0.00145
Cl18 -0.00288 0.00081 -0.00049
Cl19 0.00013 0.00159 0.00117
Cl20 -0.00052 0.00075 0.00001
Cl21 -0.00185 -0.00260 -0.00177
Cl22 -0.00569 0.00122 -0.00031
Cl23 -0.00036 0.00056 0.00200
Cl24 -0.00084 -0.00063 0.00021
Cl25 0.00130 0.00012 0.00256
Cl26 0.00003 0.00254 -0.00197
Cl27 -0.00035 0.00002 -0.00008
Cl28 0.04752 -0.00483 -0.01893
Cl29 -0.00004 0.00018 0.00063
Cl30 0.00071 -0.00018 0.00072
Cl31 0.00004 -0.00011 -0.00058
Cl32 -0.00779 -0.00559 0.00610

Cl28 moved by 0.00396 0.01447 0.00000; energy -90911.053644
Na1 0.00159 -0.00096 0.00049
Na2 0.00007 0.00017 0.00097
Na3 -0.00157 0.00071 -0.00083
Na4 -0.00001 -0.00027 0.00153
Na5 -0.00014 -0.00021 0.00008
Cu1 -0.00123 0.00048 -0.00080
Cu2 0.00534 0.03139 0.00332
Cu3 -0.00065 -0.00081 0.00030
Cu4 -0.00034 0.00116 0.00094
Li1 0.00042 0.00342 -0.00049
Li2 0.00088 0.00377 -0.00141
Li3 -0.00106 0.00066 -0.00026
Li4 0.00060 -0.00004 -0.00088
Li5 -0.00021 0.00035 0.00070
Li6 -0.00060 -0.00237 -0.00108
Li7 -0.00075 -0.00217 -0.00164
Li8 0.00118 -0.00033 -0.00161
Li9 -0.00010 -0.00016 -0.00222
Li10 -0.00043 0.00002 -0.00178
Li11 -0.00017 -0.00012 -0.00008
Li12 0.00126 -0.00007 0.00101
Li13 -0.00004 0.00018 -0.00022
Li14 -0.00010 -0.00015 0.00044
Li15 0.00010 0.00022 -0.00017
Li16 0.00001 -0.00026 0.00179
Li17 -0.00007 0.00017 -0.00027
Li18 0.00021 0.00028 0.00030
Li19 -0.00042 0.00017 0.00036
Ag1 0.00072 0.00027 -0.00100
Ag2 0.00065 -0.00069 0.00062
K1 0.00331 0.00047 -0.00253
K2 0.00018 -0.00119 0.00043
Cl1 -0.00014 0.00012 -0.00051
Cl2 0.00009 -0.00027 0.00058
Cl3 -0.00016 -0.00029 -0.00057
Cl4 -0.00038 0.00101 0.00065
Cl5 0.00050 -0.00062 -0.00102
Cl6 -0.00017 0.00006 -0.00012
Cl7 -0.00005 -0.00044 -0.00078
Cl8 -0.00010 0.00091 0.00001
Cl9 0.00154 0.00037 0.00355
Cl10 0.00008 0.00036 -0.00035
Cl11 -0.00606 0.00631 0.00509
Cl12 -0.00028 0.00017 0.00051
Cl13 -0.00009 0.00055 0.00018
Cl14 -0.00188 0.00263 -0.00549
Cl15 -0.00088 0.00130 0.00105
Cl16 0.00046 0.00030 -0.00103
Cl17 0.00044 0.00051 0.00127
Cl18 -0.00034 -0.00047 0.00009
Cl19 -0.00434 0.00534 0.00463
Cl20 -0.00059 0.00156 -0.00001
Cl21 0.00534 0.00179 0.00558
Cl22 0.00004 -0.00133 0.00078
Cl23 0.00088 -0.00048 0.00201
Cl24 0.00119 0.00072 -0.00181
Cl25 -0.00063 -0.00158 0.00235
Cl26 -0.00637 0.00787 -0.01057
Cl27 -0.00007 -0.00071 0.00057
Cl28 -0.00746 -0.06320 0.00393
Cl29 0.00017 -0.00009 -0.00035
Cl30 0.00056 0.00108 0.00058
Cl31 0.00000 -0.00008 -0.00124
Cl32 0.01006 0.00253 -0.00561

Cl28 moved by -0.00396 -0.01447 0.00000; energy -90911.053660
Na1 -0.00045 0.00043 -0.00043
Na2 0.00047 -0.00008 0.00040
Na3 0.00123 0.00000 0.00041
Na4 -0.00071 0.00019 0.00018
Na5 -0.00007 0.00034 -0.00021
Cu1 0.00047 -0.00070 -0.00095
Cu2 -0.00602 -0.02803 -0.00465
Cu3 -0.00009 0.00146 -0.00050
Cu4 -0.00080 -0.00092 0.00076
Li1 -0.00056 -0.00314 -0.00115
Li2 -0.00029 -0.00308 -0.00092
Li3 0.00123 -0.00082 -0.00148
Li4 -0.00131 0.00069 -0.00048
Li5 0.00020 -0.00015 -0.00225
Li6 0.00019 0.00214 -0.00078
Li7 0.00023 0.00191 -0.00111
Li8 -0.00095 0.00072 -0.00028
Li9 0.00015 0.00031 0.00044
Li10 0.00051 -0.00029 0.00039
Li11 0.00007 -0.00002 -0.00011
Li12 -0.00057 -0.00002 -0.00173
Li13 -0.00042 -0.00020 0.00032
Li14 0.00000 0.00009 0.00018
Li15 0.00037 -0.00006 0.00021
Li16 0.00024 -0.00017 0.00029
Li17 -0.00025 0.00001 0.00128
Li18 0.00006 0.00017 0.00037
Li19 0.00037 -0.00008 0.00169
Ag1 -0.00073 -0.00038 0.00056
Ag2 -0.00081 -0.00035 0.00160
K1 -0.00382 -0.00058 0.00288
K2 0.00085 0.00137 0.00032
Cl1 -0.00017 0.00001 -0.00003
Cl2 0.00032 -0.00037 -0.00035
Cl3 0.00009 0.00029 -0.00036
Cl4 0.00006 -0.00111 0.00058
Cl5 0.00056 0.00018 -0.00071
Cl6 -0.00016 0.00022 -0.00074
Cl7 -0.00038 0.00043 -0.00082
Cl8 -0.00034 -0.00113 0.00019
Cl9 -0.00175 0.00002 -0.00453
Cl10 -0.00020 -0.00043 -0.00042
Cl11 0.00466 -0.00752 -0.00576
Cl12 -0.00020 0.00010 -0.00055
Cl13 0.00015 -0.00080 0.00046
Cl14 0.00221 -0.00253 0.00457
Cl15 0.00193 -0.00046 0.00097
Cl16 0.00044 -0.00004 -0.00137
Cl17 0.00078 -0.00139 0.00169
Cl18 0.00024 0.00056 0.00003
Cl19 0.00359 -0.00576 -0.00321
Cl20 0.00019 -0.00062 -0.00034
Cl21 -0.00469 -0.00236 -0.00420
Cl22 -0.00053 0.00145 0.00060
Cl23 0.00056 0.00084 0.00132
Cl24 -0.00168 -0.00089 0.00123
Cl25 0.00045 0.00155 -0.00072
Cl26 0.00610 -0.00815 0.01271
Cl27 -0.00004 0.00056 0.00039
Cl28 0.00803 0.05968 -0.00385
Cl29 0.00015 0.00026 0.00061
Cl30 -0.00005 -0.00084 0.00055
Cl31 -0.00035 0.00010 0.00024
Cl32 -0.00881 -0.00258 0.00654

Cl28 moved by 0.00303 0.00502 0.01381; energy -90911.053799
Na1 0.00072 -0.00032 0.00089
Na2 0.00009 0.00024 0.00067
Na3 -0.00153 0.00027 0.00054
Na4 -0.00030 0.00020 0.00031
Na5 -0.00019 0.00004 -0.00052
Cu1 -0.00114 -0.00003 -0.00022
Cu2 0.00272 0.01005 0.00149
Cu3 -0.00025 -0.00046 0.00060
Cu4 -0.00109 0.00081 0.00020
Li1 -0.00365 0.00276 0.00502
Li2 0.00149 0.00154 0.00247
Li3 -0.00023 0.00012 -0.00082
Li4 -0.00022 0.00047 0.00015
Li5 0.00052 0.00113 -0.00085
Li6 -0.00048 -0.00069 -0.00054
Li7 -0.00024 -0.00056 -0.00107
Li8 0.00062 -0.00005 -0.00116
Li9 -0.00016 -0.00107 -0.00174
Li10 -0.00023 -0.00019 -0.00162
Li11 -0.00009 -0.00010 -0.00073
Li12 0.00027 0.00012 -0.00076
Li13 0.00081 -0.00024 -0.00099
Li14 0.00000 -0.00002 -0.00046
Li15 -0.00052 0.00025 -0.00146
Li16 0.00027 0.00000 0.00072
Li17 0.00019 -0.00027 -0.00069
Li18 0.00038 0.00018 -0.00039
Li19 -0.00058 -0.00010 -0.00037
Ag1 0.00047 0.00024 0.00073
Ag2 0.00057 -0.00079 0.00064
K1 -0.00922 0.00075 0.00723
K2 0.00031 -0.00058 0.00050
Cl1 -0.00015 -0.00006 0.00018
Cl2 0.00003 0.00007 0.00086
Cl3 0.00017 -0.00029 0.00025
Cl4 -0.00022 0.00013 0.00068
Cl5 0.00030 -0.00043 -0.00008
Cl6 -0.00019 0.00026 0.00034
Cl7 -0.00043 0.00009 -0.00028
Cl8 -0.00007 0.00002 0.00068
Cl9 0.00335 0.00369 0.00497
Cl10 -0.00001 0.00026 0.00020
Cl11 -0.00518 0.00454 0.00342
Cl12 -0.00005 0.00053 0.00113
Cl13 -0.00003 0.00006 -0.00043
Cl14 -0.00015 -0.00273 -0.00083
Cl15 -0.00018 0.00064 0.00001
Cl16 0.00042 0.00041 0.00014
Cl17 0.00058 -0.00011 0.00061
Cl18 0.00060 -0.00035 -0.00057
Cl19 -0.00223 0.00332 0.00173
Cl20 -0.00041 0.00094 0.00019
Cl21 0.00368 0.00215 0.00291
Cl22 0.00113 -0.00073 -0.00014
Cl23 0.00037 0.00016 0.00181
Cl24 -0.00022 -0.00015 -0.00090
Cl25 -0.00202 0.00084 0.01170
Cl26 0.00033 -0.00308 0.00163
Cl27 0.00053 -0.00036 0.00124
Cl28 0.01003 -0.02207 -0.03939
Cl29 -0.00005 -0.00019 0.00049
Cl30 0.00025 0.00036 0.00083
Cl31 -0.00011 -0.00041 0.00017
Cl32 0.00058 -0.00120 -0.00130

Cl28 moved by -0.00303 -0.00502 -0.01381; energy -90911.053793
Na1 0.00044 -0.00021 -0.00082
Na2 0.00044 -0.00014 0.00070
Na3 0.00119 0.00045 -0.00094
Na4 -0.00043 -0.00029 0.00141
Na5 -0.00002 0.00009 0.00038
Cu1 0.00038 -0.00019 -0.00152
Cu2 -0.00337 -0.01007 -0.00323
Cu3 -0.00048 0.00109 -0.00080
Cu4 -0.00007 -0.00055 0.00150
Li1 0.00380 -0.00257 -0.00681
Li2 -0.00127 -0.00077 -0.00523
Li3 0.00041 -0.00029 -0.00093
Li4 -0.00048 0.00017 -0.00150
Li5 -0.00054 -0.00094 -0.00070
Li6 0.00006 0.00047 -0.00132
Li7 -0.00028 0.00029 -0.00167
Li8 -0.00037 0.00043 -0.00073
Li9 0.00021 0.00123 -0.00005
Li10 0.00030 -0.00007 0.00022
Li11 -0.00001 -0.00004 0.00054
Li12 0.00042 -0.00021 0.00003
Li13 -0.00129 0.00022 0.00109
Li14 -0.00010 -0.00004 0.00108
Li15 0.00099 -0.00010 0.00151
Li16 -0.00001 -0.00043 0.00138
Li17 -0.00050 0.00045 0.00170
Li18 -0.00011 0.00027 0.00106
Li19 0.00052 0.00020 0.00241
Ag1 -0.00031 0.00003 -0.00122
Ag2 -0.00071 -0.00026 0.00159
K1 0.00839 -0.00090 -0.00675
K2 0.00071 0.00073 0.00026
Cl1 -0.00016 0.00020 -0.00072
Cl2 0.00038 -0.00072 -0.00062
Cl3 -0.00024 0.00027 -0.00118
Cl4 -0.00011 -0.00023 0.00056
Cl5 0.00077 -0.00002 -0.00165
Cl6 -0.00014 0.00002 -0.00120
Cl7 0.00000 -0.00010 -0.00132
Cl8 -0.00037 -0.00024 -0.00046
Cl9 -0.00344 -0.00316 -0.00581
Cl10 -0.00010 -0.00032 -0.00097
Cl11 0.00381 -0.00580 -0.00414
Cl12 -0.00045 -0.00026 -0.00117
Cl13 0.00009 -0.00030 0.00106
Cl14 0.00041 0.00284 -0.00024
Cl15 0.00124 0.00013 0.00200
Cl16 0.00048 -0.00015 -0.00255
Cl17 0.00063 -0.00077 0.00235
Cl18 -0.00070 0.00043 0.00069
Cl19 0.00139 -0.00364 -0.00021
Cl20 0.00001 0.00001 -0.00054
Cl21 -0.00296 -0.00273 -0.00142
Cl22 -0.00163 0.00085 0.00151
Cl23 0.00107 0.00019 0.00152
Cl24 -0.00022 0.00001 0.00028
Cl25 0.00191 -0.00091 -0.01045
Cl26 -0.00047 0.00269 0.00076
Cl27 -0.00065 0.00021 -0.00029
Cl28 -0.00937 0.02170 0.04031
Cl29 0.00038 0.00036 -0.00023
Cl30 0.00025 -0.00011 0.00031
Cl31 -0.00024 0.00042 -0.00117
Cl32 0.00047 0.00110 0.00236

Cl29 moved by 0.01500 -0.00001 0.00000; energy -90911.053802
Na1 0.00082 -0.00035 0.00009
Na2 0.00072 -0.00026 0.00113
Na3 0.00014 0.00026 -0.00007
Na4 0.00528 -0.00142 0.00670
Na5 0.00273 0.00408 0.00000
Cu1 -0.00046 0.00005 -0.00105
Cu2 -0.00048 -0.00008 -0.00061
Cu3 -0.00050 0.00040 -0.00001
Cu4 -0.00083 0.00021 0.00086
Li1 0.00055 -0.00033 -0.00027
Li2 -0.00120 0.00073 -0.00176
Li3 0.00268 0.00019 -0.00197
Li4 -0.00073 0.00042 -0.00108
Li5 -0.00129 0.00113 0.00211
Li6 0.00056 -0.00003 -0.00088
Li7 -0.00076 0.00005 -0.00116
Li8 0.00021 -0.00018 -0.00084
Li9 0.00009 -0.00039 -0.00101
Li10 -0.00023 0.00105 -0.00099
Li11 0.00565 -0.00075 -0.00188
Li12 -0.00171 -0.00062 -0.00024
Li13 0.00332 0.00129 0.00025
Li14 -0.00045 0.00095 0.00006
Li15 -0.00210 -0.00016 0.00029
Li16 -0.00132 0.00009 0.00068
Li17 -0.00075 0.00035 0.00075
Li18 0.00029 -0.00009 0.00021
Li19 0.00000 -0.00055 0.00111
Ag1 -0.00013 0.00012 -0.00022
Ag2 0.00072 -0.00054 0.00111
K1 -0.00045 -0.00005 0.00026
K2 0.00020 0.00018 0.00006
Cl1 0.00405 0.00352 -0.00239
Cl2 -0.00037 0.00041 0.00012
Cl3 -0.00054 -0.00106 0.00023
Cl4 0.00088 0.00211 0.00270
Cl5 0.00130 -0.00054 -0.00100
Cl6 0.00036 -0.00387 -0.00219
Cl7 -0.00063 0.00034 -0.00088
Cl8 0.00037 -0.00033 0.00019
Cl9 0.00015 0.00026 -0.00040
Cl10 0.00137 -0.00022 -0.00099
Cl11 -0.00051 -0.00074 -0.00054
Cl12 0.00050 -0.00015 0.00005
Cl13 -0.00025 -0.00018 0.00046
Cl14 0.00021 -0.00003 -0.00021
Cl15 0.00067 0.00029 0.00086
Cl16 0.00281 0.00360 0.00209
Cl17 0.00084 -0.00039 0.00162
Cl18 -0.00024 0.00015 0.00013
Cl19 -0.00087 0.00015 0.00062
Cl20 -0.00091 0.00036 -0.00144
Cl21 0.00088 -0.00055 0.00076
Cl22 -0.00014 -0.00006 0.00128
Cl23 -0.00012 -0.00137 0.00278
Cl24 -0.00002 -0.00011 -0.00056
Cl25 0.00505 0.00349 -0.00190
Cl26 0.00091 -0.00026 0.00083
Cl27 0.00923 -0.00276 0.00298
Cl28 0.00038 -0.00008 -0.00017
Cl29 -0.04145 -0.00390 -0.00469
Cl30 0.00046 -0.00203 -0.00034
Cl31 0.00584 -0.00167 0.00083
Cl32 -0.00077 -0.00010 -0.00250

Cl29 moved by -0.01500 0.00001 0.00000; energy -90911.053800
Na1 0.00034 -0.00017 -0.00003
Na2 -0.00017 0.00037 0.00024
Na3 -0.00047 0.00045 -0.00034
Na4 -0.00614 0.00141 -0.00529
Na5 -0.00298 -0.00394 -0.00013
Cu1 -0.00030 -0.00026 -0.00069
Cu2 -0.00012 -0.00028 -0.00095
Cu3 -0.00022 0.00023 -0.00021
Cu4 -0.00031 0.00004 0.00086
Li1 -0.00067 0.00059 -0.00141
Li2 0.00179 -0.00002 -0.00059
Li3 -0.00241 -0.00038 0.00040
Li4 0.00003 0.00021 -0.00028
Li5 0.00105 -0.00088 -0.00351
Li6 -0.00097 -0.00020 -0.00097
Li7 0.00024 -0.00032 -0.00158
Li8 0.00003 0.00056 -0.00105
Li9 -0.00003 0.00056 -0.00078
Li10 0.00031 -0.00131 -0.00041
Li11 -0.00515 0.00043 0.00127
Li12 0.00241 0.00051 -0.00049
Li13 -0.00378 -0.00138 -0.00015
Li14 0.00034 -0.00102 0.00056
Li15 0.00256 0.00032 -0.00024
Li16 0.00158 -0.00052 0.00143
Li17 0.00043 -0.00016 0.00026
Li18 -0.00001 0.00053 0.00046
Li19 -0.00005 0.00065 0.00094
Ag1 0.00029 0.00017 -0.00029
Ag2 -0.00087 -0.00052 0.00111
K1 -0.00014 -0.00007 0.00014
K2 0.00083 -0.00002 0.00069
Cl1 -0.00431 -0.00332 0.00180
Cl2 0.00078 -0.00105 0.00012
Cl3 0.00048 0.00103 -0.00116
Cl4 -0.00120 -0.00218 -0.00145
Cl5 -0.00022 0.00010 -0.00074
Cl6 -0.00072 0.00415 0.00133
Cl7 0.00020 -0.00035 -0.00072
Cl8 -0.00081 0.00012 0.00002
Cl9 -0.00037 0.00013 -0.00062
Cl10 -0.00148 0.00014 0.00021
Cl11 -0.00083 -0.00055 -0.00020
Cl12 -0.00099 0.00041 -0.00010
Cl13 0.00031 -0.00006 0.00017
Cl14 0.00005 0.00018 -0.00084
Cl15 0.00038 0.00046 0.00117
Cl16 -0.00193 -0.00339 -0.00455
Cl17 0.00037 -0.00048 0.00134
Cl18 0.00014 -0.00007 0.00000
Cl19 0.00000 -0.00043 0.00091
Cl20 0.00050 0.00059 0.00113
Cl21 -0.00010 0.00001 0.00076
Cl22 -0.00038 0.00018 0.00010
Cl23 0.00154 0.00176 0.00052
Cl24 -0.00043 -0.00003 -0.00005
Cl25 -0.00532 -0.00362 0.00354
Cl26 -0.00109 -0.00011 0.00149
Cl27 -0.00912 0.00253 -0.00196
Cl28 -0.00001 0.00000 0.00035
Cl29 0.04140 0.00426 0.00539
Cl30 0.00006 0.00228 0.00147
Cl31 -0.00632 0.00174 -0.00187
Cl32 0.00191 0.00002 0.00345

Cl29 moved by 0.00396 0.01447 0.00000; energy -90911.053664
Na1 0.00053 -0.00034 0.00007
Na2 0.00016 -0.00009 0.00173
Na3 -0.00026 0.00041 -0.00030
Na4 -0.00014 0.00197 0.00057
Na5 0.00461 0.01873 0.00033
Cu1 0.00032 0.00005 0.00005
Cu2 -0.00022 -0.00006 -0.00091
Cu3 -0.00033 0.00041 -0.00016
Cu4 0.00000 -0.00016 0.00169
Li1 -0.00024 0.00033 0.00023
Li2 -0.00031 0.00081 -0.00073
Li3 0.00054 0.00301 -0.00128
Li4 -0.00074 0.00057 -0.00146
Li5 0.00109 0.00292 -0.00102
Li6 0.00001 -0.00026 -0.00199
Li7 0.00031 -0.00035 -0.00180
Li8 -0.00024 -0.00147 -0.00094
Li9 -0.00033 -0.00141 -0.00084
Li10 0.00102 -0.00051 -0.00037
Li11 0.00061 0.00326 0.00007
Li12 -0.00068 0.00019 -0.00073
Li13 0.00232 0.00780 0.00076
Li14 0.00078 -0.00057 0.00051
Li15 -0.00078 0.00051 -0.00010
Li16 -0.00057 0.00029 0.00162
Li17 0.00067 -0.00014 -0.00005
Li18 -0.00022 -0.00162 0.00034
Li19 -0.00045 -0.00161 0.00096
Ag1 0.00011 0.00002 -0.00007
Ag2 0.00008 -0.00059 -0.00015
K1 -0.00023 -0.00017 0.00028
K2 0.00029 0.00024 -0.00012
Cl1 0.00411 0.00251 -0.00253
Cl2 0.00067 0.00174 0.00002
Cl3 -0.00125 0.00321 -0.00311
Cl4 0.00219 0.00210 0.00351
Cl5 0.00047 0.00069 -0.00087
Cl6 -0.00371 0.00577 0.00276
Cl7 -0.00004 0.00085 -0.00079
Cl8 -0.00029 0.00075 0.00008
Cl9 0.00000 0.00099 -0.00067
Cl10 0.00004 -0.00069 -0.00040
Cl11 -0.00074 -0.00071 -0.00018
Cl12 -0.00030 0.00087 -0.00010
Cl13 -0.00001 -0.00017 0.00072
Cl14 0.00000 -0.00013 -0.00075
Cl15 0.00049 0.00035 0.00135
Cl16 0.00400 0.00302 0.00258
Cl17 0.00079 0.00000 0.00162
Cl18 0.00004 -0.00001 -0.00043
Cl19 -0.00026 0.00054 0.00069
Cl20 -0.00042 -0.00052 -0.00039
Cl21 0.00010 0.00013 0.00064
Cl22 -0.00027 -0.00035 0.00077
Cl23 -0.00116 0.00507 -0.00316
Cl24 -0.00021 -0.00014 -0.00054
Cl25 0.00420 0.00185 -0.00160
Cl26 0.00002 -0.00059 0.00127
Cl27 0.00023 -0.00154 0.00061
Cl28 0.00014 -0.00020 -0.00020
Cl29 -0.01476 -0.05804 0.00021
Cl30 -0.00151 0.00303 0.00209
Cl31 -0.00041 -0.00085 -0.00055
Cl32 0.00006 -0.00164 0.00112

Cl29 moved by -0.00396 -0.01447 0.00000; energy -90911.053661
Na1 0.00062 -0.00019 -0.00001
Na2 0.00037 0.00019 -0.00036
Na3 -0.00008 0.00029 -0.00011
Na4 -0.00055 -0.00209 0.00122
Na5 -0.00444 -0.01706 -0.00042
Cu1 -0.00110 -0.00026 -0.00180
Cu2 -0.00038 -0.00029 -0.00064
Cu3 -0.00039 0.00023 -0.00005
Cu4 -0.00113 0.00041 0.00004
Li1 0.00013 -0.00007 -0.00191
Li2 0.00091 -0.00011 -0.00160
Li3 -0.00036 -0.00318 -0.00046
Li4 0.00005 0.00007 0.00010
Li5 -0.00112 -0.00273 -0.00051
Li6 -0.00043 0.00003 0.00013
Li7 -0.00083 0.00008 -0.00094
Li8 0.00048 0.00185 -0.00095
Li9 0.00038 0.00157 -0.00096
Li10 -0.00096 0.00024 -0.00103
Li11 -0.00073 -0.00340 -0.00025
Li12 0.00138 -0.00028 0.00001
Li13 -0.00316 -0.00897 -0.00071
Li14 -0.00088 0.00052 0.00011
Li15 0.00126 -0.00036 0.00014
Li16 0.00082 -0.00071 0.00047
Li17 -0.00099 0.00032 0.00106
Li18 0.00049 0.00208 0.00033
Li19 0.00039 0.00171 0.00109
Ag1 0.00005 0.00027 -0.00045
Ag2 -0.00023 -0.00046 0.00237
K1 -0.00036 0.00005 0.00013
K2 0.00073 -0.00008 0.00087
Cl1 -0.00436 -0.00235 0.00196
Cl2 -0.00026 -0.00239 0.00022
Cl3 0.00115 -0.00319 0.00213
Cl4 -0.00249 -0.00216 -0.00223
Cl5 0.00060 -0.00114 -0.00086
Cl6 0.00346 -0.00558 -0.00368
Cl7 -0.00039 -0.00086 -0.00081
Cl8 -0.00015 -0.00097 0.00013
Cl9 -0.00022 -0.00060 -0.00035
Cl10 -0.00016 0.00063 -0.00036
Cl11 -0.00059 -0.00058 -0.00056
Cl12 -0.00019 -0.00060 0.00005
Cl13 0.00007 -0.00008 -0.00009
Cl14 0.00027 0.00028 -0.00030
Cl15 0.00056 0.00040 0.00067
Cl16 -0.00317 -0.00279 -0.00505
Cl17 0.00043 -0.00088 0.00134
Cl18 -0.00013 0.00009 0.00056
Cl19 -0.00061 -0.00082 0.00085
Cl20 0.00002 0.00147 0.00007
Cl21 0.00068 -0.00067 0.00088
Cl22 -0.00025 0.00047 0.00060
Cl23 0.00264 -0.00481 0.00659
Cl24 -0.00024 0.00000 -0.00007
Cl25 -0.00446 -0.00191 0.00321
Cl26 -0.00020 0.00022 0.00103
Cl27 -0.00040 0.00140 0.00033
Cl28 0.00023 0.00012 0.00037
Cl29 0.01505 0.05796 -0.00001
Cl30 0.00199 -0.00275 -0.00094
Cl31 0.00008 0.00086 -0.00045
Cl32 0.00106 0.00156 -0.00016

Cl29 moved by 0.00303 0.00502 0.01381; energy -90911.053742
Na1 0.00036 -0.00013 -0.00094
Na2 0.00059 0.00063 0.00026
Na3 -0.00056 0.00043 -0.00166
Na4 0.00570 -0.00139 0.01150
Na5 0.00182 0.00725 0.00184
Cu1 -0.00046 0.00016 -0.00124
Cu2 0.00033 -0.00035 -0.00155
Cu3 0.00053 0.00013 -0.00137
Cu4 -0.00063 0.00021 0.00060
Li1 0.00055 0.00117 -0.00098
Li2 0.00003 0.00052 -0.00125
Li3 -0.00016 0.00148 0.00077
Li4 -0.00075 0.00026 -0.00176
Li5 0.00228 0.00066 0.00082
Li6 -0.00010 -0.00133 -0.00201
Li7 0.00020 -0.00029 -0.00160
Li8 0.00002 -0.00030 -0.00062
Li9 -0.00020 -0.00036 -0.00038
Li10 0.00020 0.00016 0.00052
Li11 -0.00054 0.00142 0.00365
Li12 -0.00058 -0.00019 0.00072
Li13 0.00099 0.00298 0.00339
Li14 0.00013 0.00002 0.00128
Li15 -0.00076 0.00021 0.00138
Li16 -0.00003 -0.00005 0.00099
Li17 0.00045 -0.00010 0.00016
Li18 -0.00014 -0.00051 0.00079
Li19 -0.00018 -0.00082 0.00129
Ag1 0.00010 0.00012 -0.00093
Ag2 0.00005 -0.00145 -0.00053
K1 -0.00030 -0.00008 -0.00044
K2 0.00022 0.00010 -0.00064
Cl1 -0.00032 -0.00042 -0.00133
Cl2 0.00034 0.00053 -0.00085
Cl3 0.00019 -0.00164 -0.00041
Cl4 0.00261 0.00308 0.00300
Cl5 0.00042 0.00013 -0.00076
Cl6 -0.00298 0.00532 0.00078
Cl7 -0.00028 0.00036 -0.00038
Cl8 -0.00016 0.00013 -0.00068
Cl9 0.00003 0.00039 0.00013
Cl10 -0.00031 -0.00018 -0.00045
Cl11 -0.00098 -0.00036 0.00038
Cl12 -0.00021 0.00034 -0.00091
Cl13 0.00038 0.00021 0.00163
Cl14 0.00038 -0.00019 0.00017
Cl15 0.00027 0.00088 0.00167
Cl16 0.00487 0.00454 0.00210
Cl17 0.00086 -0.00032 0.00244
Cl18 -0.00001 -0.00037 0.00081
Cl19 -0.00056 0.00009 0.00108
Cl20 -0.00137 0.00062 0.00511
Cl21 0.00042 -0.00030 0.00082
Cl22 0.00026 -0.00025 0.00146
Cl23 0.00108 -0.00301 0.00255
Cl24 -0.00051 -0.00024 0.00018
Cl25 -0.00035 -0.00073 -0.00019
Cl26 -0.00019 -0.00014 0.00126
Cl27 0.00307 -0.00143 -0.00031
Cl28 -0.00028 -0.00044 0.00054
Cl29 -0.01410 -0.01918 -0.04363
Cl30 -0.00112 0.00271 0.00088
Cl31 0.00115 -0.00067 -0.00157
Cl32 -0.00183 0.00003 0.01239

Cl29 moved by -0.00303 -0.00502 -0.01381; energy -90911.053736
Na1 0.00080 -0.00041 0.00101
Na2 -0.00005 -0.00053 0.00110
Na3 0.00022 0.00029 0.00123
Na4 -0.00692 0.00154 -0.01046
Na5 -0.00200 -0.00696 -0.00204
Cu1 -0.00031 -0.00037 -0.00050
Cu2 -0.00092 -0.00001 -0.00001
Cu3 -0.00126 0.00051 0.00116
Cu4 -0.00051 0.00005 0.00110
Li1 -0.00066 -0.00089 -0.00068
Li2 0.00056 0.00019 -0.00107
Li3 0.00058 -0.00169 -0.00212
Li4 0.00005 0.00038 0.00040
Li5 -0.00237 -0.00044 -0.00229
Li6 -0.00032 0.00109 0.00015
Li7 -0.00071 0.00001 -0.00114
Li8 0.00023 0.00067 -0.00127
Li9 0.00025 0.00051 -0.00141
Li10 -0.00013 -0.00043 -0.00192
Li11 0.00057 -0.00158 -0.00389
Li12 0.00127 0.00010 -0.00143
Li13 -0.00149 -0.00315 -0.00325
Li14 -0.00023 -0.00007 -0.00065
Li15 0.00123 -0.00006 -0.00136
Li16 0.00028 -0.00038 0.00109
Li17 -0.00077 0.00028 0.00085
Li18 0.00042 0.00097 -0.00012
Li19 0.00013 0.00092 0.00076
Ag1 0.00006 0.00016 0.00042
Ag2 -0.00020 0.00041 0.00276
K1 -0.00029 -0.00003 0.00084
K2 0.00080 0.00006 0.00138
Cl1 -0.00002 0.00054 0.00080
Cl2 0.00007 -0.00117 0.00109
Cl3 -0.00025 0.00161 -0.00051
Cl4 -0.00288 -0.00310 -0.00171
Cl5 0.00065 -0.00059 -0.00096
Cl6 0.00269 -0.00510 -0.00165
Cl7 -0.00015 -0.00037 -0.00122
Cl8 -0.00028 -0.00034 0.00088
Cl9 -0.00025 -0.00001 -0.00114
Cl10 0.00019 0.00012 -0.00031
Cl11 -0.00035 -0.00094 -0.00112
Cl12 -0.00027 -0.00007 0.00087
Cl13 -0.00032 -0.00045 -0.00099
Cl14 -0.00012 0.00034 -0.00121
Cl15 0.00078 -0.00011 0.00035
Cl16 -0.00409 -0.00438 -0.00457
Cl17 0.00036 -0.00056 0.00052
Cl18 -0.00008 0.00045 -0.00068
Cl19 -0.00031 -0.00036 0.00045
Cl20 0.00099 0.00033 -0.00556
Cl21 0.00036 -0.00023 0.00069
Cl22 -0.00077 0.00036 -0.00009
Cl23 0.00035 0.00336 0.00076
Cl24 0.00006 0.00010 -0.00078
Cl25 0.00020 0.00070 0.00174
Cl26 0.00001 -0.00024 0.00105
Cl27 -0.00321 0.00127 0.00123
Cl28 0.00064 0.00035 -0.00037
Cl29 0.01468 0.01924 0.04400
Cl30 0.00162 -0.00243 0.00025
Cl31 -0.00147 0.00068 0.00058
Cl32 0.00286 -0.00011 -0.01105

Cl30 moved by 0.01500 -0.00001 0.00000; energy -90911.053725
Na1 0.00019 -0.00016 -0.00042
Na2 0.00011 0.00013 0.00078
Na3 -0.00021 0.00041 -0.00042
Na4 0.00034 -0.00007 0.00082
Na5 0.01450 -0.00383 -0.00854
Cu1 -0.00089 0.00010 -0.00081
Cu2 0.00013 -0.00060 0.00003
Cu3 -0.00045 0.00036 0.00006
Cu4 -0.00008 -0.00003 0.00097
Li1 0.00002 -0.00029 -0.00070
Li2 0.00036 -0.00022 -0.00119
Li3 -0.00038 0.00088 -0.00103
Li4 -0.00154 0.00066 -0.00114
Li5 0.00290 -0.00073 -0.00063
Li6 0.00159 0.00019 -0.00283
Li7 0.00340 -0.00040 -0.00180
Li8 -0.00212 -0.00011 -0.00047
Li9 0.00324 -0.00043 -0.00083
Li10 -0.00023 0.00099 -0.00084
Li11 -0.00057 0.00011 0.00011
Li12 -0.00166 -0.00051 -0.00008
Li13 -0.00023 -0.00039 0.00005
Li14 0.00387 -0.00026 0.00183
Li15 0.00033 -0.00036 0.00020
Li16 -0.00043 -0.00006 0.00053
Li17 -0.00029 0.00015 0.00034
Li18 -0.00121 0.00064 -0.00022
Li19 0.00053 -0.00032 0.00146
Ag1 0.00107 0.00003 -0.00043
Ag2 -0.00026 -0.00053 0.00103
K1 -0.00038 -0.00005 0.00021
K2 0.00071 0.00004 0.00024
Cl1 0.00075 0.00000 -0.00050
Cl2 0.00413 0.00237 -0.00197
Cl3 -0.00086 0.00003 -0.00226
Cl4 0.00570 -0.00152 0.00171
Cl5 0.00064 -0.00036 -0.00012
Cl6 0.00046 -0.00015 -0.00048
Cl7 -0.00007 0.00001 -0.00097
Cl8 0.00863 -0.00254 0.00185
Cl9 -0.00031 0.00039 -0.00049
Cl10 0.00029 0.00012 -0.00017
Cl11 -0.00057 -0.00064 -0.00049
Cl12 -0.00119 -0.00181 0.00123
Cl13 0.00023 -0.00025 0.00091
Cl14 -0.00008 0.00003 -0.00027
Cl15 -0.00104 0.00051 -0.00178
Cl16 0.00001 0.00045 -0.00132
Cl17 0.00157 -0.00054 0.00103
Cl18 0.00025 0.00003 0.00023
Cl19 0.00178 0.00352 0.00437
Cl20 -0.00006 0.00041 -0.00029
Cl21 0.00071 -0.00224 -0.00049
Cl22 0.00038 -0.00026 0.00060
Cl23 0.00144 -0.00012 0.00163
Cl24 -0.00010 -0.00011 -0.00038
Cl25 -0.00059 0.00076 0.00066
Cl26 0.00474 0.00385 -0.00179
Cl27 0.00054 -0.00025 0.00048
Cl28 -0.00027 0.00040 0.00003
Cl29 0.00035 -0.00178 -0.00073
Cl30 -0.05191 0.00333 0.00914
Cl31 0.00195 0.00314 0.00260
Cl32 0.00012 -0.00206 0.00172

Cl30 moved by -0.01500 0.00001 0.00000; energy -90911.053718
Na1 0.00097 -0.00037 0.00048
Na2 0.00043 -0.00003 0.00059
Na3 -0.00012 0.00030 0.00001
Na4 -0.00107 -0.00003 0.00090
Na5 -0.01386 0.00367 0.00776
Cu1 0.00012 -0.00031 -0.00093
Cu2 -0.00074 0.00023 -0.00160
Cu3 -0.00028 0.00027 -0.00027
Cu4 -0.00106 0.00028 0.00074
Li1 -0.00013 0.00055 -0.00098
Li2 0.00023 0.00093 -0.00113
Li3 0.00056 -0.00103 -0.00071
Li4 0.00085 -0.00002 -0.00023
Li5 -0.00294 0.00088 -0.00091
Li6 -0.00191 -0.00046 0.00112
Li7 -0.00436 0.00023 -0.00058
Li8 0.00237 0.00048 -0.00143
Li9 -0.00317 0.00066 -0.00096
Li10 0.00028 -0.00126 -0.00056
Li11 0.00048 -0.00024 -0.00031
Li12 0.00235 0.00043 -0.00063
Li13 -0.00024 0.00036 0.00005
Li14 -0.00411 0.00025 -0.00148
Li15 0.00014 0.00053 -0.00017
Li16 0.00068 -0.00037 0.00156
Li17 -0.00004 0.00004 0.00067
Li18 0.00148 -0.00018 0.00091
Li19 -0.00057 0.00042 0.00059
Ag1 -0.00091 0.00026 -0.00008
Ag2 0.00011 -0.00052 0.00119
K1 -0.00021 -0.00006 0.00019
K2 0.00031 0.00012 0.00050
Cl1 -0.00107 0.00013 -0.00005
Cl2 -0.00367 -0.00295 0.00217
Cl3 0.00077 -0.00004 0.00138
Cl4 -0.00590 0.00140 -0.00044
Cl5 0.00044 -0.00009 -0.00162
Cl6 -0.00079 0.00043 -0.00039
Cl7 -0.00036 -0.00002 -0.00063
Cl8 -0.00931 0.00241 -0.00170
Cl9 0.00009 0.00000 -0.00052
Cl10 -0.00041 -0.00019 -0.00060
Cl11 -0.00076 -0.00065 -0.00025
Cl12 0.00073 0.00204 -0.00124
Cl13 -0.00017 0.00001 -0.00027
Cl14 0.00035 0.00012 -0.00078
Cl15 0.00212 0.00025 0.00372
Cl16 0.00088 -0.00019 -0.00109
Cl17 -0.00036 -0.00034 0.00194
Cl18 -0.00034 0.00005 -0.00009
Cl19 -0.00264 -0.00375 -0.00279
Cl20 -0.00034 0.00054 -0.00006
Cl21 0.00008 0.00170 0.00201
Cl22 -0.00090 0.00037 0.00078
Cl23 0.00000 0.00048 0.00170
Cl24 -0.00034 -0.00004 -0.00023
Cl25 0.00041 -0.00080 0.00091
Cl26 -0.00501 -0.00432 0.00417
Cl27 -0.00066 0.00009 0.00046
Cl28 0.00064 -0.00048 0.00015
Cl29 -0.00005 0.00195 0.00098
Cl30 0.05219 -0.00295 -0.00758
Cl31 -0.00231 -0.00316 -0.00365
Cl32 0.00097 0.00200 -0.00071

Cl30 moved by 0.00396 0.01447 0.00000; energy -90911.053854
Na1 0.00023 -0.00002 -0.00061
Na2 0.00027 0.00015 0.00058
Na3 0.00009 0.00026 0.00053
Na4 -0.00012 -0.00022 -0.00022
Na5 0.00010 0.00196 0.00010
Cu1 0.00038 -0.00067 -0.00100
Cu2 -0.00013 -0.00043 0.00049
Cu3 -0.00036 0.00044 -0.00016
Cu4 -0.00055 0.00020 0.00085
Li1 -0.00050 -0.00167 -0.00086
Li2 0.00002 -0.00119 -0.00113
Li3 0.00109 -0.00057 -0.00075
Li4 -0.00098 0.00067 -0.00018
Li5 -0.00067 -0.00152 -0.00063
Li6 0.00056 0.00288 -0.00075
Li7 0.00067 0.00277 -0.00153
Li8 -0.00088 0.00059 -0.00112
Li9 0.00102 0.00213 -0.00125
Li10 0.00108 -0.00065 -0.00075
Li11 0.00062 -0.00037 -0.00058
Li12 -0.00074 0.00035 -0.00052
Li13 -0.00060 -0.00166 0.00006
Li14 0.00066 0.00323 0.00031
Li15 -0.00022 -0.00190 -0.00003
Li16 -0.00050 -0.00001 0.00011
Li17 0.00050 -0.00004 0.00157
Li18 -0.00052 0.00065 0.00082
Li19 -0.00036 0.00011 0.00219
Ag1 0.00040 0.00003 -0.00154
Ag2 -0.00013 -0.00065 0.00124
K1 -0.00036 -0.00022 0.00022
K2 0.00054 0.00008 0.00040
Cl1 0.00005 -0.00039 -0.00015
Cl2 0.00394 0.00140 -0.00192
Cl3 -0.00029 -0.00112 -0.00042
Cl4 -0.00015 -0.00104 0.00062
Cl5 0.00041 -0.00071 -0.00088
Cl6 -0.00031 0.00083 -0.00055
Cl7 -0.00018 -0.00002 -0.00107
Cl8 -0.00029 -0.00135 0.00015
Cl9 -0.00003 0.00009 -0.00089
Cl10 0.00017 0.00104 -0.00040
Cl11 -0.00072 -0.00062 -0.00050
Cl12 -0.00262 0.00632 -0.00588
Cl13 -0.00008 -0.00044 0.00024
Cl14 0.00006 0.00003 -0.00014
Cl15 0.00020 -0.00161 -0.00059
Cl16 0.00065 0.00095 -0.00130
Cl17 0.00079 -0.00099 0.00151
Cl18 0.00009 0.00045 -0.00005
Cl19 0.00325 0.00293 0.00521
Cl20 -0.00022 0.00048 0.00005
Cl21 -0.00195 0.00268 0.00307
Cl22 -0.00012 0.00115 0.00054
Cl23 0.00064 0.00098 0.00153
Cl24 -0.00022 -0.00017 -0.00016
Cl25 0.00044 0.00235 0.00083
Cl26 0.00520 0.00290 -0.00209
Cl27 -0.00013 0.00079 0.00049
Cl28 0.00036 0.00095 -0.00007
Cl29 -0.00185 0.00303 0.00178
Cl30 -0.01050 -0.03299 0.00444
Cl31 0.00388 0.00296 0.00393
Cl32 -0.00114 0.00447 -0.00321

Cl30 moved by -0.00396 -0.01447 0.00000; energy -90911.053850
Na1 0.00093 -0.00050 0.00067
Na2 0.00027 -0.00005 0.00079
Na3 -0.00043 0.00044 -0.00095
Na4 -0.00061 0.00012 0.00195
Na5 -0.00039 -0.00180 -0.00017
Cu1 -0.00115 0.00046 -0.00074
Cu2 -0.00047 0.00006 -0.00205
Cu3 -0.00036 0.00020 -0.00005
Cu4 -0.00059 0.00005 0.00086
Li1 0.00039 0.00194 -0.00082
Li2 0.00057 0.00190 -0.00120
Li3 -0.00091 0.00040 -0.00099
Li4 0.00029 -0.00004 -0.00118
Li5 0.00051 0.00115 -0.00090
Li6 -0.00098 -0.00311 -0.00110
Li7 -0.00118 -0.00304 -0.00121
Li8 0.00112 -0.00020 -0.00076
Li9 -0.00068 -0.00121 -0.00057
Li10 -0.00101 0.00040 -0.00065
Li11 -0.00072 0.00023 0.00038
Li12 0.00144 -0.00046 -0.00020
Li13 0.00013 0.00165 0.00004
Li14 -0.00075 -0.00330 0.00034
Li15 0.00069 0.00206 0.00007
Li16 0.00075 -0.00042 0.00199
Li17 -0.00082 0.00023 -0.00056
Li18 0.00079 -0.00019 -0.00015
Li19 0.00031 0.00000 -0.00013
Ag1 -0.00023 0.00026 0.00102
Ag2 -0.00002 -0.00040 0.00098
K1 -0.00023 0.00010 0.00018
K2 0.00049 0.00009 0.00035
Cl1 -0.00037 0.00053 -0.00039
Cl2 -0.00347 -0.00203 0.00213
Cl3 0.00020 0.00111 -0.00048
Cl4 -0.00020 0.00096 0.00060
Cl5 0.00066 0.00027 -0.00085
Cl6 -0.00002 -0.00055 -0.00031
Cl7 -0.00025 0.00001 -0.00053
Cl8 -0.00011 0.00112 0.00007
Cl9 -0.00018 0.00029 -0.00012
Cl10 -0.00029 -0.00111 -0.00037
Cl11 -0.00061 -0.00067 -0.00025
Cl12 0.00208 -0.00596 0.00572
Cl13 0.00014 0.00020 0.00039
Cl14 0.00021 0.00012 -0.00090
Cl15 0.00086 0.00238 0.00254
Cl16 0.00024 -0.00069 -0.00111
Cl17 0.00043 0.00011 0.00145
Cl18 -0.00019 -0.00037 0.00018
Cl19 -0.00406 -0.00317 -0.00361
Cl20 -0.00018 0.00046 -0.00040
Cl21 0.00269 -0.00318 -0.00152
Cl22 -0.00040 -0.00103 0.00084
Cl23 0.00080 -0.00063 0.00180
Cl24 -0.00023 0.00003 -0.00045
Cl25 -0.00062 -0.00240 0.00074
Cl26 -0.00549 -0.00332 0.00446
Cl27 0.00000 -0.00094 0.00046
Cl28 0.00000 -0.00104 0.00025
Cl29 0.00220 -0.00290 -0.00155
Cl30 0.01097 0.03298 -0.00332
Cl31 -0.00430 -0.00297 -0.00502
Cl32 0.00229 -0.00460 0.00429

Cl30 moved by 0.00303 0.00502 0.01381; energy -90911.053764
Na1 0.00029 -0.00025 -0.00098
Na2 0.00089 -0.00020 -0.00022
Na3 -0.00018 0.00055 -0.00078
Na4 -0.00008 -0.00097 -0.00034
Na5 -0.00627 0.00262 0.00583
Cu1 0.00022 -0.00037 -0.00086
Cu2 0.00077 0.00073 -0.00077
Cu3 0.00014 0.00015 -0.00089
Cu4 -0.00120 0.00034 -0.00048
Li1 -0.00010 -0.00062 -0.00039
Li2 0.00013 -0.00012 -0.00064
Li3 0.00013 0.00007 0.00013
Li4 -0.00057 0.00048 -0.00066
Li5 0.00008 -0.00063 0.00235
Li6 -0.00050 0.00112 0.00017
Li7 -0.00076 0.00113 0.00217
Li8 -0.00095 0.00025 0.00027
Li9 0.00070 0.00055 0.00214
Li10 -0.00004 0.00011 0.00029
Li11 0.00027 -0.00023 -0.00035
Li12 -0.00074 -0.00004 0.00091
Li13 -0.00041 -0.00055 0.00047
Li14 0.00221 0.00072 0.00565
Li15 0.00020 -0.00058 0.00041
Li16 -0.00055 -0.00014 -0.00030
Li17 -0.00034 0.00028 -0.00007
Li18 -0.00018 0.00045 0.00028
Li19 0.00047 0.00079 0.00076
Ag1 0.00025 -0.00099 -0.00185
Ag2 0.00004 -0.00045 0.00035
K1 -0.00034 -0.00008 -0.00045
K2 0.00036 0.00011 -0.00083
Cl1 -0.00009 0.00002 -0.00019
Cl2 0.00021 -0.00070 -0.00086
Cl3 -0.00177 -0.00024 0.00662
Cl4 0.00174 -0.00082 -0.00025
Cl5 0.00099 -0.00054 0.00009
Cl6 -0.00007 0.00023 -0.00032
Cl7 -0.00048 -0.00036 -0.00030
Cl8 0.00252 -0.00125 -0.00092
Cl9 -0.00010 -0.00048 0.00034
Cl10 0.00034 0.00026 0.00031
Cl11 -0.00125 -0.00092 0.00045
Cl12 0.00003 -0.00328 0.00063
Cl13 0.00050 -0.00043 0.00121
Cl14 0.00046 0.00052 0.00075
Cl15 -0.00284 -0.00160 0.01466
Cl16 0.00027 0.00041 -0.00081
Cl17 0.00041 -0.00051 0.00158
Cl18 0.00013 0.00021 0.00054
Cl19 0.00396 0.00453 0.00463
Cl20 -0.00036 0.00084 0.00057
Cl21 -0.00149 0.00242 0.00163
Cl22 -0.00019 0.00044 0.00070
Cl23 0.00081 0.00030 0.00078
Cl24 -0.00026 0.00027 0.00049
Cl25 -0.00010 0.00086 -0.00014
Cl26 0.00011 -0.00042 -0.00045
Cl27 0.00005 0.00008 -0.00028
Cl28 0.00005 0.00041 0.00030
Cl29 -0.00135 0.00257 0.00050
Cl30 -0.00143 -0.00940 -0.04735
Cl31 0.00447 0.00444 0.00332
Cl32 0.00073 -0.00207 0.00042

Cl30 moved by -0.00303 -0.00502 -0.01381; energy -90911.053745
Na1 0.00086 -0.00028 0.00104
Na2 -0.00036 0.00030 0.00159
Na3 -0.00016 0.00017 0.00037
Na4 -0.00065 0.00089 0.00206
Na5 0.00625 -0.00251 -0.00600
Cu1 -0.00099 0.00016 -0.00088
Cu2 -0.00136 -0.00108 -0.00077
Cu3 -0.00086 0.00048 0.00068
Cu4 0.00007 -0.00010 0.00220
Li1 -0.00002 0.00087 -0.00128
Li2 0.00047 0.00082 -0.00169
Li3 0.00005 -0.00024 -0.00187
Li4 -0.00012 0.00015 -0.00068
Li5 -0.00013 0.00074 -0.00389
Li6 0.00029 -0.00144 -0.00172
Li7 0.00010 -0.00138 -0.00484
Li8 0.00119 0.00014 -0.00215
Li9 -0.00062 -0.00031 -0.00394
Li10 0.00010 -0.00037 -0.00169
Li11 -0.00037 0.00010 0.00015
Li12 0.00144 -0.00007 -0.00164
Li13 -0.00006 0.00054 -0.00038
Li14 -0.00273 -0.00064 -0.00562
Li15 0.00027 0.00075 -0.00037
Li16 0.00081 -0.00030 0.00240
Li17 0.00002 -0.00009 0.00107
Li18 0.00046 0.00000 0.00038
Li19 -0.00052 -0.00071 0.00128
Ag1 -0.00009 0.00127 0.00134
Ag2 -0.00019 -0.00060 0.00186
K1 -0.00025 -0.00005 0.00086
K2 0.00066 0.00006 0.00157
Cl1 -0.00023 0.00012 -0.00034
Cl2 0.00018 0.00004 0.00112
Cl3 0.00175 0.00024 -0.00773
Cl4 -0.00209 0.00074 0.00147
Cl5 0.00007 0.00010 -0.00182
Cl6 -0.00026 0.00005 -0.00054
Cl7 0.00005 0.00035 -0.00129
Cl8 -0.00292 0.00104 0.00115
Cl9 -0.00012 0.00087 -0.00135
Cl10 -0.00046 -0.00034 -0.00107
Cl11 -0.00009 -0.00038 -0.00119
Cl12 -0.00051 0.00353 -0.00063
Cl13 -0.00044 0.00018 -0.00058
Cl14 -0.00019 -0.00037 -0.00180
Cl15 0.00378 0.00229 -0.01228
Cl16 0.00062 -0.00016 -0.00159
Cl17 0.00080 -0.00036 0.00137
Cl18 -0.00022 -0.00013 -0.00041
Cl19 -0.00471 -0.00469 -0.00302
Cl20 -0.00005 0.00011 -0.00092
Cl21 0.00224 -0.00292 -0.00011
Cl22 -0.00032 -0.00032 0.00067
Cl23 0.00063 0.00005 0.00255
Cl24 -0.00019 -0.00041 -0.00110
Cl25 -0.00008 -0.00091 0.00171
Cl26 -0.00025 0.00007 0.00274
Cl27 -0.00018 -0.00024 0.00124
Cl28 0.00032 -0.00049 -0.00012
Cl29 0.00169 -0.00243 -0.00025
Cl30 0.00213 0.00962 0.04854
Cl31 -0.00494 -0.00454 -0.00442
Cl32 0.00037 0.00203 0.00057

Cl31 moved by 0.01500 -0.00001 0.00000; energy -90911.053732
Na1 0.00039 -0.00019 0.00010
Na2 -0.00074 0.00035 0.00025
Na3 -0.00030 0.00038 -0.00027
Na4 0.01094 -0.00283 -0.00641
Na5 -0.00226 -0.00028 0.00021
Cu1 -0.00044 -0.00016 -0.00082
Cu2 0.00016 -0.00031 -0.00053
Cu3 -0.00061 0.00029 -0.00017
Cu4 0.00030 -0.00029 0.00137
Li1 -0.00022 0.00024 -0.00103
Li2 0.00092 0.00003 -0.00076
Li3 -0.00118 0.00022 -0.00119
Li4 -0.00046 0.00035 -0.00058
Li5 0.00175 0.00042 -0.00245
Li6 -0.00074 0.00003 -0.00145
Li7 0.00065 -0.00023 -0.00146
Li8 -0.00038 0.00039 -0.00074
Li9 -0.00005 -0.00041 -0.00072
Li10 0.00008 -0.00047 -0.00078
Li11 -0.00224 -0.00053 0.00037
Li12 0.00376 -0.00021 -0.00024
Li13 -0.00060 0.00103 -0.00012
Li14 0.00294 -0.00069 0.00041
Li15 0.00315 -0.00070 0.00028
Li16 0.00504 -0.00049 0.00273
Li17 -0.00006 -0.00066 0.00060
Li18 -0.00010 0.00135 0.00015
Li19 -0.00001 -0.00029 0.00099
Ag1 0.00047 0.00011 -0.00032
Ag2 -0.00052 -0.00040 0.00131
K1 -0.00027 -0.00001 0.00004
K2 0.00118 0.00001 0.00021
Cl1 0.00876 -0.00258 0.00207
Cl2 0.00088 -0.00062 0.00011
Cl3 0.00378 0.00323 -0.00294
Cl4 0.00077 -0.00021 0.00012
Cl5 -0.00047 -0.00226 0.00034
Cl6 0.00055 -0.00005 -0.00051
Cl7 0.00031 -0.00030 -0.00086
Cl8 -0.00006 -0.00288 -0.00119
Cl9 -0.00053 0.00050 -0.00061
Cl10 0.00297 0.00501 0.00294
Cl11 -0.00054 -0.00058 -0.00018
Cl12 -0.00083 0.00090 -0.00017
Cl13 0.00014 -0.00014 0.00027
Cl14 -0.00034 0.00021 -0.00135
Cl15 0.00019 0.00026 0.00132
Cl16 0.00064 -0.00262 -0.00231
Cl17 0.00068 -0.00050 0.00140
Cl18 0.00013 0.00000 0.00002
Cl19 -0.00012 -0.00008 0.00102
Cl20 0.00056 0.00043 -0.00045
Cl21 0.00005 -0.00005 0.00070
Cl22 -0.00011 0.00010 0.00047
Cl23 0.00130 -0.00009 0.00158
Cl24 -0.00024 -0.00005 0.00050
Cl25 -0.00079 -0.00164 0.00175
Cl26 -0.00122 -0.00011 -0.00103
Cl27 0.00386 0.00301 -0.00172
Cl28 -0.00003 0.00020 0.00012
Cl29 0.00631 -0.00186 0.00093
Cl30 0.00239 0.00381 0.00390
Cl31 -0.05046 0.00312 0.00361
Cl32 0.00086 -0.00020 0.00117

Cl31 moved by -0.01500 0.00001 0.00000; energy -90911.053737
Na1 0.00077 -0.00034 -0.00003
Na2 0.00128 -0.00024 0.00114
Na3 -0.00004 0.00033 -0.00015
Na4 -0.01101 0.00253 0.00756
Na5 0.00205 0.00040 -0.00035
Cu1 -0.00033 -0.00005 -0.00092
Cu2 -0.00075 -0.00005 -0.00102
Cu3 -0.00012 0.00035 -0.00004
Cu4 -0.00143 0.00054 0.00035
Li1 0.00012 0.00002 -0.00064
Li2 -0.00034 0.00067 -0.00157
Li3 0.00135 -0.00038 -0.00056
Li4 -0.00024 0.00028 -0.00078
Li5 -0.00168 -0.00025 0.00105
Li6 0.00032 -0.00026 -0.00041
Li7 -0.00117 -0.00005 -0.00128
Li8 0.00062 -0.00001 -0.00115
Li9 0.00010 0.00056 -0.00108
Li10 -0.00001 0.00021 -0.00062
Li11 0.00213 0.00040 -0.00056
Li12 -0.00349 0.00024 -0.00015
Li13 0.00015 -0.00104 0.00022
Li14 -0.00303 0.00066 0.00022
Li15 -0.00270 0.00082 -0.00024
Li16 -0.00499 0.00011 -0.00095
Li17 -0.00026 0.00085 0.00041
Li18 0.00037 -0.00090 0.00052
Li19 -0.00004 0.00037 0.00106
Ag1 -0.00032 0.00018 -0.00020
Ag2 0.00038 -0.00065 0.00091
K1 -0.00032 -0.00011 0.00036
K2 -0.00016 0.00015 0.00053
Cl1 -0.00932 0.00280 -0.00269
Cl2 -0.00047 -0.00002 0.00013
Cl3 -0.00380 -0.00318 0.00195
Cl4 -0.00111 0.00013 0.00112
Cl5 0.00156 0.00177 -0.00204
Cl6 -0.00088 0.00032 -0.00035
Cl7 -0.00074 0.00029 -0.00074
Cl8 -0.00037 0.00267 0.00140
Cl9 0.00031 -0.00010 -0.00041
Cl10 -0.00311 -0.00513 -0.00377
Cl11 -0.00079 -0.00072 -0.00057
Cl12 0.00034 -0.00063 0.00012
Cl13 -0.00008 -0.00010 0.00037
Cl14 0.00060 -0.00006 0.00032
Cl15 0.00085 0.00049 0.00071
Cl16 0.00023 0.00289 -0.00009
Cl17 0.00053 -0.00038 0.00156
Cl18 -0.00023 0.00007 0.00011
Cl19 -0.00076 -0.00020 0.00052
Cl20 -0.00096 0.00051 0.00010
Cl21 0.00073 -0.00049 0.00082
Cl22 -0.00040 0.00002 0.00091
Cl23 0.00014 0.00043 0.00176
Cl24 -0.00021 -0.00009 -0.00111
Cl25 0.00059 0.00162 -0.00020
Cl26 0.00106 -0.00026 0.00329
Cl27 -0.00404 -0.00323 0.00272
Cl28 0.00039 -0.00028 0.00006
Cl29 -0.00585 0.00198 -0.00065
Cl30 -0.00187 -0.00351 -0.00272
Cl31 0.05014 -0.00304 -0.00412
Cl32 0.00025 0.00013 -0.00015

Cl31 moved by 0.00396 0.01447 0.00000; energy -90911.053816
Na1 0.00051 -0.00014 0.00000
Na2 -0.00019 0.00038 0.00106
Na3 -0.00026 0.00027 -0.00011
Na4 -0.00001 0.00169 0.00091
Na5 -0.00111 0.00042 -0.00022
Cu1 -0.00039 -0.00024 -0.00077
Cu2 -0.00018 -0.00012 -0.00079
Cu3 -0.00036 0.00037 -0.00045
Cu4 -0.00101 -0.00002 0.00238
Li1 0.00050 0.00009 -0.00003
Li2 0.00011 0.00044 -0.00003
Li3 -0.00058 0.00030 -0.00031
Li4 -0.00035 0.00043 -0.00080
Li5 0.00068 0.00292 -0.00074
Li6 -0.00069 0.00020 -0.00173
Li7 0.00000 -0.00015 -0.00252
Li8 0.00085 -0.00005 -0.00146
Li9 -0.00042 -0.00172 -0.00092
Li10 -0.00033 -0.00184 -0.00066
Li11 -0.00125 0.00032 -0.00013
Li12 0.00111 0.00300 -0.00033
Li13 0.00074 -0.00049 0.00029
Li14 0.00056 0.00218 0.00028
Li15 0.00001 -0.00125 0.00038
Li16 0.00099 0.00281 0.00121
Li17 -0.00059 -0.00213 0.00040
Li18 0.00121 -0.00028 0.00048
Li19 -0.00045 -0.00169 0.00100
Ag1 0.00019 0.00006 -0.00019
Ag2 0.00043 -0.00085 0.00064
K1 -0.00005 -0.00014 0.00080
K2 0.00070 -0.00004 -0.00082
Cl1 -0.00025 -0.00132 -0.00022
Cl2 0.00010 0.00048 0.00003
Cl3 0.00374 0.00221 -0.00292
Cl4 -0.00005 -0.00050 0.00070
Cl5 -0.00127 0.00601 -0.00595
Cl6 -0.00007 0.00117 -0.00052
Cl7 -0.00027 0.00089 -0.00085
Cl8 -0.00300 0.00433 0.00268
Cl9 0.00015 0.00103 -0.00069
Cl10 0.00540 0.00517 0.00411
Cl11 -0.00057 -0.00033 -0.00013
Cl12 0.00030 0.00242 -0.00006
Cl13 0.00002 -0.00015 0.00052
Cl14 0.00002 -0.00058 -0.00090
Cl15 0.00042 0.00023 0.00148
Cl16 -0.00206 0.00459 0.00111
Cl17 0.00057 -0.00048 0.00178
Cl18 0.00004 0.00004 -0.00006
Cl19 -0.00025 0.00052 0.00073
Cl20 -0.00014 -0.00002 0.00000
Cl21 0.00048 0.00030 0.00077
Cl22 -0.00025 0.00007 0.00034
Cl23 0.00060 0.00089 0.00159
Cl24 -0.00035 -0.00049 -0.00011
Cl25 -0.00163 0.00427 -0.00299
Cl26 -0.00035 -0.00137 0.00102
Cl27 0.00402 0.00205 -0.00183
Cl28 0.00024 -0.00010 -0.00032
Cl29 0.00011 -0.00082 0.00013
Cl30 0.00389 0.00324 0.00474
Cl31 -0.01049 -0.03802 -0.00147
Cl32 0.00049 -0.00043 0.00046

Cl31 moved by -0.00396 -0.01447 0.00000; energy -90911.053818
Na1 0.00065 -0.00038 0.00007
Na2 0.00072 -0.00028 0.00031
Na3 -0.00008 0.00044 -0.00031
Na4 -0.00078 -0.00176 0.00086
Na5 0.00090 -0.00028 0.00009
Cu1 -0.00038 0.00003 -0.00097
Cu2 -0.00041 -0.00024 -0.00075
Cu3 -0.00036 0.00027 0.00024
Cu4 -0.00012 0.00028 -0.00066
Li1 -0.00061 0.00017 -0.00165
Li2 0.00048 0.00026 -0.00230
Li3 0.00076 -0.00047 -0.00142
Li4 -0.00035 0.00020 -0.00055
Li5 -0.00070 -0.00272 -0.00080
Li6 0.00027 -0.00043 -0.00013
Li7 -0.00051 -0.00012 -0.00022
Li8 -0.00060 0.00044 -0.00043
Li9 0.00048 0.00188 -0.00088
Li10 0.00039 0.00158 -0.00075
Li11 0.00115 -0.00046 -0.00007
Li12 -0.00040 -0.00310 -0.00039
Li13 -0.00120 0.00047 -0.00019
Li14 -0.00046 -0.00147 0.00037
Li15 0.00030 0.00084 -0.00033
Li16 -0.00072 -0.00323 0.00090
Li17 0.00027 0.00232 0.00062
Li18 -0.00094 0.00074 0.00019
Li19 0.00040 0.00179 0.00105
Ag1 -0.00003 0.00022 -0.00033
Ag2 -0.00058 -0.00020 0.00158
K1 -0.00054 0.00003 -0.00040
K2 0.00032 0.00019 0.00156
Cl1 -0.00002 0.00144 -0.00031
Cl2 0.00031 -0.00113 0.00022
Cl3 -0.00374 -0.00219 0.00194
Cl4 -0.00028 0.00041 0.00053
Cl5 0.00229 -0.00636 0.00412
Cl6 -0.00026 -0.00089 -0.00034
Cl7 -0.00016 -0.00091 -0.00075
Cl8 0.00250 -0.00448 -0.00243
Cl9 -0.00036 -0.00064 -0.00032
Cl10 -0.00562 -0.00530 -0.00498
Cl11 -0.00076 -0.00097 -0.00061
Cl12 -0.00079 -0.00215 0.00001
Cl13 0.00004 -0.00010 0.00011
Cl14 0.00024 0.00073 -0.00014
Cl15 0.00062 0.00052 0.00054
Cl16 0.00301 -0.00439 -0.00356
Cl17 0.00064 -0.00040 0.00118
Cl18 -0.00014 0.00004 0.00020
Cl19 -0.00062 -0.00080 0.00080
Cl20 -0.00026 0.00097 -0.00035
Cl21 0.00030 -0.00084 0.00075
Cl22 -0.00026 0.00005 0.00103
Cl23 0.00083 -0.00054 0.00175
Cl24 -0.00009 0.00035 -0.00050
Cl25 0.00148 -0.00437 0.00462
Cl26 0.00018 0.00099 0.00124
Cl27 -0.00422 -0.00224 0.00282
Cl28 0.00013 0.00002 0.00050
Cl29 0.00019 0.00100 0.00012
Cl30 -0.00332 -0.00296 -0.00354
Cl31 0.01017 0.03781 0.00045
Cl32 0.00062 0.00036 0.00056

Cl31 moved by 0.00303 0.00502 0.01381; energy -90911.053779
Na1 0.00091 -0.00041 -0.00074
Na2 0.00007 0.00021 0.00042
Na3 -0.00017 0.00035 -0.00088
Na4 -0.00521 0.00202 0.00667
Na5 -0.00113 0.00006 0.00107
Cu1 -0.00027 -0.00005 -0.00120
Cu2 -0.00102 0.00008 -0.00266
Cu3 -0.00049 0.00010 -0.00099
Cu4 -0.00007 0.00062 0.00088
Li1 -0.00017 0.00032 -0.00125
Li2 0.00076 0.00124 -0.00140
Li3 -0.00016 0.00010 -0.00080
Li4 0.00055 0.00003 -0.00162
Li5 -0.00070 0.00145 -0.00003
Li6 -0.00075 0.00001 -0.00205
Li7 0.00001 -0.00115 -0.00254
Li8 0.00061 0.00000 -0.00122
Li9 -0.00018 -0.00066 -0.00042
Li10 -0.00019 -0.00075 -0.00014
Li11 -0.00135 0.00005 0.00125
Li12 0.00071 0.00107 0.00292
Li13 -0.00013 0.00022 0.00121
Li14 0.00047 0.00051 0.00366
Li15 0.00060 -0.00032 0.00348
Li16 0.00216 0.00079 0.00583
Li17 -0.00019 -0.00085 0.00073
Li18 0.00018 0.00043 0.00148
Li19 -0.00023 -0.00058 0.00145
Ag1 -0.00004 0.00003 -0.00153
Ag2 0.00031 -0.00069 0.00057
K1 -0.00039 0.00021 -0.00058
K2 0.00063 -0.00082 -0.00152
Cl1 0.00272 -0.00119 -0.00118
Cl2 0.00030 -0.00010 -0.00078
Cl3 -0.00008 -0.00042 -0.00152
Cl4 -0.00035 -0.00002 0.00068
Cl5 0.00075 -0.00386 -0.00029
Cl6 0.00025 0.00039 -0.00140
Cl7 -0.00027 0.00016 -0.00058
Cl8 -0.00242 0.00397 0.00100
Cl9 -0.00020 0.00048 -0.00015
Cl10 0.00616 0.00682 0.00295
Cl11 -0.00065 -0.00049 0.00086
Cl12 -0.00023 0.00108 -0.00118
Cl13 -0.00001 0.00000 0.00110
Cl14 -0.00072 -0.00066 0.00250
Cl15 0.00080 0.00084 0.00210
Cl16 -0.00149 0.00409 -0.00065
Cl17 0.00049 -0.00009 0.00232
Cl18 -0.00015 -0.00008 0.00064
Cl19 -0.00018 0.00011 0.00159
Cl20 -0.00031 0.00057 0.00013
Cl21 0.00031 -0.00003 0.00111
Cl22 -0.00055 -0.00026 0.00108
Cl23 0.00070 0.00034 0.00174
Cl24 0.00016 -0.00011 0.00089
Cl25 0.00006 -0.00269 0.00119
Cl26 -0.00232 -0.00022 0.01177
Cl27 -0.00034 -0.00067 -0.00050
Cl28 0.00026 -0.00076 0.00086
Cl29 0.00205 -0.00083 -0.00100
Cl30 0.00468 0.00515 0.00438
Cl31 -0.00565 -0.01474 -0.04104
Cl32 0.00105 -0.00037 0.00127

Cl31 moved by -0.00303 -0.00502 -0.01381; energy -90911.053794
Na1 0.00024 -0.00011 0.00081
Na2 0.00046 -0.00011 0.00093
Na3 -0.00017 0.00036 0.00046
Na4 0.00471 -0.00214 -0.00503
Na5 0.00093 0.00007 -0.00119
Cu1 -0.00051 -0.00016 -0.00054
Cu2 0.00041 -0.00044 0.00109
Cu3 -0.00023 0.00054 0.00078
Cu4 -0.00107 -0.00037 0.00082
Li1 0.00006 -0.00006 -0.00041
Li2 -0.00017 -0.00053 -0.00092
Li3 0.00033 -0.00026 -0.00093
Li4 -0.00124 0.00060 0.00026
Li5 0.00089 -0.00133 -0.00117
Li6 0.00032 -0.00024 0.00019
Li7 -0.00052 0.00086 -0.00020
Li8 -0.00037 0.00038 -0.00067
Li9 0.00023 0.00080 -0.00136
Li10 0.00026 0.00048 -0.00126
Li11 0.00125 -0.00020 -0.00146
Li12 -0.00015 -0.00114 -0.00357
Li13 -0.00033 -0.00025 -0.00111
Li14 -0.00054 -0.00045 -0.00305
Li15 -0.00016 0.00039 -0.00345
Li16 -0.00237 -0.00112 -0.00430
Li17 -0.00013 0.00105 0.00028
Li18 0.00009 0.00003 -0.00081
Li19 0.00018 0.00068 0.00060
Ag1 0.00021 0.00026 0.00102
Ag2 -0.00045 -0.00035 0.00165
K1 -0.00020 -0.00033 0.00098
K2 0.00039 0.00100 0.00227
Cl1 -0.00300 0.00132 0.00067
Cl2 0.00011 -0.00054 0.00102
Cl3 -0.00002 0.00039 0.00061
Cl4 0.00002 -0.00007 0.00055
Cl5 0.00033 0.00339 -0.00141
Cl6 -0.00059 -0.00011 0.00055
Cl7 -0.00016 -0.00018 -0.00102
Cl8 0.00195 -0.00414 -0.00078
Cl9 -0.00001 -0.00009 -0.00086
Cl10 -0.00643 -0.00703 -0.00379
Cl11 -0.00069 -0.00081 -0.00160
Cl12 -0.00026 -0.00081 0.00114
Cl13 0.00007 -0.00024 -0.00046
Cl14 0.00101 0.00082 -0.00359
Cl15 0.00025 -0.00008 -0.00008
Cl16 0.00241 -0.00388 -0.00175
Cl17 0.00073 -0.00078 0.00064
Cl18 0.00005 0.00016 -0.00051
Cl19 -0.00069 -0.00038 -0.00007
Cl20 -0.00010 0.00038 -0.00048
Cl21 0.00047 -0.00050 0.00040
Cl22 0.00004 0.00037 0.00030
Cl23 0.00074 0.00001 0.00158
Cl24 -0.00061 -0.00003 -0.00150
Cl25 -0.00025 0.00266 0.00035
Cl26 0.00207 -0.00016 -0.00919
Cl27 0.00025 0.00054 0.00143
Cl28 0.00011 0.00068 -0.00069
Cl29 -0.00175 0.00100 0.00124
Cl30 -0.00406 -0.00478 -0.00316
Cl31 0.00553 0.01469 0.04001
Cl32 0.00007 0.00030 -0.00025

Cl32 moved by 0.01500 -0.00001 0.00000; energy -90911.053733
Na1 0.00078 -0.00062 0.00005
Na2 0.00020 0.00012 0.00054
Na3 0.00254 -0.00001 0.00336
Na4 -0.00004 -0.00018 0.00094
Na5 0.00056 -0.00033 0.00054
Cu1 -0.00065 0.00129 -0.00104
Cu2 -0.00067 0.00014 -0.00027
Cu3 -0.00080 0.00054 -0.00006
Cu4 -0.00048 0.00011 0.00110
Li1 0.00323 0.00190 -0.00044
Li2 -0.00188 0.00039 -0.00089
Li3 0.01231 -0.00246 -0.00642
Li4 -0.00220 -0.00023 -0.00088
Li5 0.00483 -0.00025 0.00237
Li6 0.00261 0.00028 -0.00065
Li7 -0.00081 0.00058 -0.00165
Li8 0.00025 -0.00043 -0.00111
Li9 0.00014 -0.00047 -0.00089
Li10 -0.00047 0.00007 -0.00052
Li11 -0.00018 0.00000 0.00012
Li12 -0.00096 0.00031 -0.00037
Li13 0.00061 -0.00008 -0.00006
Li14 -0.00028 0.00007 0.00019
Li15 -0.00038 0.00026 -0.00050
Li16 -0.00011 -0.00017 0.00108
Li17 -0.00029 0.00015 0.00057
Li18 0.00004 0.00022 0.00039
Li19 0.00022 -0.00001 0.00101
Ag1 -0.00008 -0.00017 -0.00024
Ag2 -0.00048 -0.00045 0.00066
K1 -0.00118 0.00015 0.00006
K2 0.00099 -0.00007 0.00053
Cl1 0.00002 0.00005 -0.00060
Cl2 -0.00029 0.00000 0.00002
Cl3 -0.00026 0.00007 -0.00048
Cl4 0.00556 0.00501 -0.00213
Cl5 0.00070 -0.00029 -0.00090
Cl6 -0.00006 0.00006 -0.00064
Cl7 -0.00013 -0.00008 -0.00054
Cl8 0.00052 -0.00023 -0.00010
Cl9 -0.00045 0.00017 -0.00064
Cl10 0.00009 -0.00006 -0.00050
Cl11 -0.00030 -0.00069 -0.00042
Cl12 0.00012 0.00021 0.00027
Cl13 0.00146 0.00221 0.00305
Cl14 -0.00020 0.00033 -0.00088
Cl15 0.00104 -0.00627 -0.00111
Cl16 0.00013 0.00016 -0.00092
Cl17 0.00127 -0.00059 0.00168
Cl18 -0.00030 -0.00101 0.00080
Cl19 -0.00128 0.00070 0.00104
Cl20 0.00003 0.00053 -0.00016
Cl21 0.00134 -0.00074 0.00107
Cl22 0.00811 -0.00226 0.00254
Cl23 0.00084 -0.00336 0.00043
Cl24 0.00027 -0.00026 -0.00069
Cl25 0.00266 0.00340 0.00386
Cl26 0.00432 -0.00136 0.00187
Cl27 0.00120 -0.00041 -0.00012
Cl28 0.00852 0.00732 -0.00435
Cl29 -0.00119 -0.00006 -0.00204
Cl30 -0.00016 -0.00155 0.00146
Cl31 0.00013 -0.00014 0.00002
Cl32 -0.05119 -0.00145 0.00156

Cl32 moved by -0.01500 0.00001 0.00000; energy -90911.053719
Na1 0.00037 0.00009 0.00002
Na2 0.00033 -0.00002 0.00083
Na3 -0.00288 0.00070 -0.00366
Na4 -0.00070 0.00009 0.00078
Na5 -0.00076 0.00046 -0.00068
Cu1 -0.00011 -0.00149 -0.00070
Cu2 0.00006 -0.00049 -0.00128
Cu3 0.00007 0.00010 -0.00015
Cu4 -0.00066 0.00014 0.00061
Li1 -0.00334 -0.00172 -0.00125
Li2 0.00247 0.00032 -0.00143
Li3 -0.01124 0.00203 0.00403
Li4 0.00151 0.00086 -0.00049
Li5 -0.00506 0.00052 -0.00427
Li6 -0.00305 -0.00049 -0.00122
Li7 0.00029 -0.00086 -0.00109
Li8 0.00000 0.00080 -0.00078
Li9 -0.00009 0.00063 -0.00090
Li10 0.00054 -0.00033 -0.00088
Li11 0.00009 -0.00014 -0.00032
Li12 0.00165 -0.00041 -0.00034
Li13 -0.00108 0.00006 0.00016
Li14 0.00017 -0.00014 0.00043
Li15 0.00084 -0.00010 0.00055
Li16 0.00036 -0.00026 0.00101
Li17 -0.00003 0.00004 0.00044
Li18 0.00023 0.00023 0.00028
Li19 -0.00027 0.00010 0.00104
Ag1 0.00024 0.00047 -0.00027
Ag2 0.00033 -0.00059 0.00157
K1 0.00059 -0.00027 0.00034
K2 0.00003 0.00024 0.00022
Cl1 -0.00034 0.00008 0.00005
Cl2 0.00070 -0.00064 0.00022
Cl3 0.00018 -0.00008 -0.00046
Cl4 -0.00580 -0.00499 0.00330
Cl5 0.00038 -0.00016 -0.00083
Cl6 -0.00028 0.00021 -0.00022
Cl7 -0.00030 0.00006 -0.00106
Cl8 -0.00096 0.00002 0.00030
Cl9 0.00024 0.00022 -0.00038
Cl10 -0.00021 -0.00001 -0.00027
Cl11 -0.00102 -0.00061 -0.00033
Cl12 -0.00061 0.00006 -0.00031
Cl13 -0.00140 -0.00243 -0.00239
Cl14 0.00047 -0.00018 -0.00017
Cl15 0.00005 0.00712 0.00316
Cl16 0.00077 0.00010 -0.00149
Cl17 -0.00006 -0.00028 0.00128
Cl18 0.00019 0.00111 -0.00068
Cl19 0.00042 -0.00098 0.00049
Cl20 -0.00044 0.00042 -0.00019
Cl21 -0.00057 0.00020 0.00044
Cl22 -0.00840 0.00231 -0.00111
Cl23 0.00057 0.00373 0.00290
Cl24 -0.00073 0.00012 0.00009
Cl25 -0.00287 -0.00351 -0.00234
Cl26 -0.00462 0.00103 0.00041
Cl27 -0.00132 0.00025 0.00107
Cl28 -0.00833 -0.00763 0.00466
Cl29 0.00149 0.00023 0.00235
Cl30 0.00068 0.00178 -0.00033
Cl31 -0.00048 0.00016 -0.00103
Cl32 0.05164 0.00172 0.00022

Cl32 moved by 0.00396 0.01447 0.00000; energy -90911.053720
Na1 0.00030 -0.00148 0.00008
Na2 0.00042 -0.00007 0.00127
Na3 0.00021 0.00250 -0.00038
Na4 -0.00031 -0.00002 0.00085
Na5 -0.00031 -0.00013 0.00141
Cu1 0.00081 -0.00026 -0.00035
Cu2 -0.00003 0.00132 -0.00087
Cu3 -0.00018 0.00014 -0.00044
Cu4 -0.00052 0.00008 0.00115
Li1 0.00156 0.00581 -0.00066
Li2 -0.00073 0.00088 -0.00132
Li3 0.00083 0.00309 -0.00098
Li4 -0.00150 0.00078 -0.00121
Li5 0.00095 0.00347 -0.00065
Li6 0.00182 0.00745 -0.00089
Li7 0.00072 -0.00064 -0.00127
Li8 -0.00038 -0.00221 -0.00091
Li9 -0.00042 -0.00183 -0.00094
Li10 0.00095 -0.00044 -0.00139
Li11 -0.00005 0.00008 -0.00024
Li12 -0.00052 0.00049 0.00032
Li13 -0.00011 -0.00010 -0.00131
Li14 0.00050 -0.00011 0.00122
Li15 -0.00027 0.00033 -0.00091
Li16 0.00002 -0.00023 0.00112
Li17 -0.00015 0.00016 0.00045
Li18 0.00013 0.00003 0.00040
Li19 -0.00001 -0.00003 0.00104
Ag1 -0.00027 -0.00148 -0.00019
Ag2 -0.00042 -0.00032 0.00024
K1 -0.00047 0.00012 0.00058
K2 0.00071 -0.00005 -0.00042
Cl1 -0.00010 0.00002 -0.00059
Cl2 0.00037 0.00050 0.00017
Cl3 0.00000 0.00002 -0.00080
Cl4 0.00691 0.00410 -0.00247
Cl5 0.00054 -0.00016 -0.00098
Cl6 -0.00021 0.00013 -0.00002
Cl7 -0.00024 -0.00034 -0.00084
Cl8 -0.00030 0.00095 0.00003
Cl9 -0.00018 -0.00015 -0.00063
Cl10 -0.00009 -0.00007 -0.00026
Cl11 -0.00061 -0.00110 -0.00027
Cl12 -0.00006 0.00092 -0.00001
Cl13 0.00276 0.00185 0.00403
Cl14 0.00016 0.00052 -0.00065
Cl15 -0.00363 0.00637 0.00437
Cl16 0.00032 0.00009 -0.00070
Cl17 0.00067 0.00031 0.00154
Cl18 -0.00145 0.00205 -0.00201
Cl19 0.00010 0.00217 0.00073
Cl20 -0.00002 0.00089 -0.00003
Cl21 0.00024 0.00040 0.00067
Cl22 0.00001 -0.00141 0.00082
Cl23 -0.00337 0.00747 0.00513
Cl24 -0.00035 0.00048 -0.00022
Cl25 0.00403 0.00300 0.00462
Cl26 0.00004 -0.00113 0.00130
Cl27 0.00010 -0.00073 0.00058
Cl28 0.00778 0.00299 -0.00385
Cl29 -0.00026 -0.00154 0.00024
Cl30 -0.00183 0.00479 -0.00280
Cl31 -0.00025 -0.00039 -0.00055
Cl32 -0.01444 -0.05031 -0.00135

Cl32 moved by -0.00396 -0.01447 0.00000; energy -90911.053717
Na1 0.00085 0.00096 -0.00001
Na2 0.00011 0.00017 0.00009
Na3 -0.00058 -0.00178 -0.00010
Na4 -0.00042 -0.00006 0.00087
Na5 0.00010 0.00027 -0.00154
Cu1 -0.00159 0.00004 -0.00139
Cu2 -0.00056 -0.00168 -0.00068
Cu3 -0.00055 0.00050 0.00023
Cu4 -0.00062 0.00017 0.00057
Li1 -0.00206 -0.00660 -0.00099
Li2 0.00132 -0.00018 -0.00101
Li3 -0.00071 -0.00324 -0.00072
Li4 0.00080 -0.00013 -0.00015
Li5 -0.00096 -0.00328 -0.00086
Li6 -0.00200 -0.00655 -0.00088
Li7 -0.00124 0.00037 -0.00147
Li8 0.00062 0.00259 -0.00099
Li9 0.00047 0.00198 -0.00085
Li10 -0.00089 0.00017 0.00000
Li11 -0.00004 -0.00022 0.00004
Li12 0.00122 -0.00058 -0.00103
Li13 -0.00036 0.00007 0.00141
Li14 -0.00060 0.00006 -0.00059
Li15 0.00074 -0.00017 0.00095
Li16 0.00024 -0.00020 0.00097
Li17 -0.00017 0.00002 0.00056
Li18 0.00015 0.00042 0.00027
Li19 -0.00004 0.00013 0.00101
Ag1 0.00044 0.00177 -0.00032
Ag2 0.00027 -0.00073 0.00198
K1 -0.00013 -0.00025 -0.00017
K2 0.00031 0.00022 0.00117
Cl1 -0.00022 0.00011 0.00005
Cl2 0.00004 -0.00114 0.00007
Cl3 -0.00007 -0.00003 -0.00014
Cl4 -0.00710 -0.00412 0.00364
Cl5 0.00053 -0.00028 -0.00076
Cl6 -0.00012 0.00015 -0.00084
Cl7 -0.00019 0.00033 -0.00075
Cl8 -0.00014 -0.00116 0.00018
Cl9 -0.00003 0.00054 -0.00039
Cl10 -0.00002 0.00001 -0.00050
Cl11 -0.00072 -0.00020 -0.00047
Cl12 -0.00043 -0.00065 -0.00003
Cl13 -0.00266 -0.00208 -0.00334
Cl14 0.00011 -0.00037 -0.00039
Cl15 0.00459 -0.00555 -0.00229
Cl16 0.00058 0.00017 -0.00171
Cl17 0.00054 -0.00119 0.00142
Cl18 0.00137 -0.00198 0.00217
Cl19 -0.00097 -0.00245 0.00080
Cl20 -0.00038 0.00005 -0.00031
Cl21 0.00054 -0.00093 0.00085
Cl22 -0.00057 0.00154 0.00054
Cl23 0.00490 -0.00724 -0.00188
Cl24 -0.00010 -0.00062 -0.00039
Cl25 -0.00428 -0.00308 -0.00312
Cl26 -0.00020 0.00075 0.00102
Cl27 -0.00023 0.00058 0.00038
Cl28 -0.00754 -0.00309 0.00410
Cl29 0.00056 0.00171 0.00008
Cl30 0.00230 -0.00447 0.00386
Cl31 -0.00010 0.00040 -0.00045
Cl32 0.01583 0.05011 0.00224

Cl32 moved by 0.00303 0.00502 0.01381; energy -90911.053727
Na1 0.00049 -0.00084 0.00010
Na2 0.00029 0.00018 0.00007
Na3 0.00426 -0.00041 0.01036
Na4 -0.00086 0.00019 -0.00049
Na5 0.00045 0.00112 -0.00023
Cu1 0.00008 0.00037 0.00045
Cu2 0.00056 0.00007 -0.00013
Cu3 0.00001 0.00009 -0.00039
Cu4 -0.00051 0.00033 0.00024
Li1 0.00123 0.00246 0.00246
Li2 -0.00071 0.00052 0.00042
Li3 -0.00350 0.00200 0.00515
Li4 -0.00131 0.00014 0.00030
Li5 0.00312 0.00061 0.00547
Li6 0.00109 0.00274 0.00224
Li7 -0.00012 -0.00004 -0.00013
Li8 -0.00017 -0.00063 -0.00040
Li9 0.00001 -0.00070 -0.00045
Li10 0.00054 -0.00035 -0.00080
Li11 0.00123 -0.00037 -0.00112
Li12 0.00007 0.00020 -0.00010
Li13 -0.00022 -0.00138 -0.00097
Li14 -0.00017 0.00012 -0.00010
Li15 -0.00027 0.00017 -0.00108
Li16 0.00004 -0.00018 0.00034
Li17 0.00007 -0.00002 -0.00026
Li18 0.00014 0.00017 -0.00014
Li19 -0.00005 -0.00005 0.00026
Ag1 -0.00008 -0.00038 -0.00002
Ag2 -0.00042 -0.00054 -0.00039
K1 -0.00040 0.00011 -0.00020
K2 0.00080 -0.00039 -0.00088
Cl1 -0.00038 -0.00026 0.00014
Cl2 0.00010 0.00005 0.00039
Cl3 0.00010 -0.00041 0.00031
Cl4 0.00025 -0.00018 -0.00118
Cl5 0.00038 -0.00028 -0.00027
Cl6 -0.00032 0.00061 0.00032
Cl7 -0.00009 -0.00020 0.00002
Cl8 -0.00024 0.00022 0.00006
Cl9 -0.00062 -0.00002 0.00073
Cl10 -0.00012 0.00006 0.00023
Cl11 -0.00056 -0.00067 -0.00022
Cl12 0.00010 0.00040 0.00068
Cl13 0.00379 0.00358 0.00414
Cl14 0.00018 0.00027 0.00000
Cl15 -0.00272 0.00733 0.00231
Cl16 0.00054 0.00050 -0.00006
Cl17 0.00062 -0.00028 0.00079
Cl18 0.00039 -0.00162 0.00035
Cl19 -0.00010 0.00070 -0.00028
Cl20 -0.00012 0.00080 0.00110
Cl21 0.00020 -0.00013 -0.00029
Cl22 0.00316 -0.00125 0.00003
Cl23 -0.00215 0.00574 0.00245
Cl24 -0.00038 0.00009 0.00016
Cl25 0.00459 0.00440 0.00377
Cl26 0.00111 -0.00072 -0.00006
Cl27 -0.00041 -0.00011 0.00030
Cl28 -0.00142 -0.00253 -0.00090
Cl29 -0.00282 0.00086 0.01158
Cl30 0.00061 -0.00235 0.00061
Cl31 0.00044 -0.00036 0.00024
Cl32 -0.00982 -0.01953 -0.04708

Cl32 moved by -0.00303 -0.00502 -0.01381; energy -90911.053710
Na1 0.00066 0.00030 -0.00003
Na2 0.00024 -0.00008 0.00131
Na3 -0.00426 0.00095 -0.00997
Na4 0.00014 -0.00029 0.00221
Na5 -0.00066 -0.00099 0.00008
Cu1 -0.00085 -0.00058 -0.00219
Cu2 -0.00114 -0.00043 -0.00142
Cu3 -0.00074 0.00055 0.00018
Cu4 -0.00062 -0.00008 0.00148
Li1 -0.00138 -0.00231 -0.00410
Li2 0.00131 0.00018 -0.00276
Li3 0.00387 -0.00218 -0.00692
Li4 0.00062 0.00050 -0.00164
Li5 -0.00362 -0.00026 -0.00752
Li6 -0.00148 -0.00281 -0.00411
Li7 -0.00040 -0.00023 -0.00260
Li8 0.00042 0.00101 -0.00149
Li9 0.00005 0.00087 -0.00135
Li10 -0.00047 0.00008 -0.00060
Li11 -0.00134 0.00024 0.00092
Li12 0.00064 -0.00030 -0.00063
Li13 -0.00025 0.00137 0.00106
Li14 0.00007 -0.00018 0.00072
Li15 0.00074 -0.00002 0.00112
Li16 0.00022 -0.00025 0.00175
Li17 -0.00039 0.00020 0.00127
Li18 0.00014 0.00029 0.00081
Li19 0.00000 0.00014 0.00179
Ag1 0.00024 0.00065 -0.00049
Ag2 0.00027 -0.00050 0.00260
K1 -0.00019 -0.00023 0.00061
K2 0.00023 0.00054 0.00162
Cl1 0.00007 0.00039 -0.00068
Cl2 0.00031 -0.00070 -0.00014
Cl3 -0.00017 0.00040 -0.00124
Cl4 -0.00063 0.00005 0.00243
Cl5 0.00069 -0.00016 -0.00147
Cl6 -0.00001 -0.00034 -0.00118
Cl7 -0.00034 0.00019 -0.00162
Cl8 -0.00020 -0.00043 0.00015
Cl9 0.00040 0.00041 -0.00173
Cl10 0.00000 -0.00013 -0.00099
Cl11 -0.00077 -0.00063 -0.00053
Cl12 -0.00059 -0.00013 -0.00072
Cl13 -0.00363 -0.00373 -0.00342
Cl14 0.00008 -0.00012 -0.00105
Cl15 0.00371 -0.00646 -0.00029
Cl16 0.00036 -0.00024 -0.00235
Cl17 0.00059 -0.00059 0.00216
Cl18 -0.00049 0.00170 -0.00024
Cl19 -0.00076 -0.00097 0.00180
Cl20 -0.00028 0.00015 -0.00145
Cl21 0.00058 -0.00041 0.00180
Cl22 -0.00368 0.00137 0.00132
Cl23 0.00363 -0.00545 0.00088
Cl24 -0.00007 -0.00023 -0.00077
Cl25 -0.00488 -0.00454 -0.00227
Cl26 -0.00128 0.00035 0.00238
Cl27 0.00029 -0.00004 0.00066
Cl28 0.00183 0.00245 0.00104
Cl29 0.00323 -0.00070 -0.01164
Cl30 -0.00009 0.00257 0.00054
Cl31 -0.00079 0.00038 -0.00125
Cl32 0.01081 0.01945 0.04815
```

The force constants are Φ(iα, jβ) = −ΔF(jβ)/Δu(iα), with the forces at rest taken off. In the first cell the force on Na1 changes by -0.04159 eV/Å along its shift, so its spring that way is 0.04159/0.015 = 2.773 eV/Å² from this one sense. The two senses are averaged, and symmetry supplies the other atoms.

An exact Φ is symmetric, and each row sums to zero over the atoms, since moving the whole crystal costs nothing. The raw one is asymmetric by 0.00012 eV/Å² in root mean square and 0.0035 at most, and its sums miss zero by up to 0.0013. Both faults were taken out. That repair, weighted by the masses and applied to a mode's eigenvector, measures the mode's noise, which is taken as no less than the root-mean-square asymmetry divided by the mode's mean mass, weighted by the squared displacements. For the lowest mode its size is 1.99e-05 eV/Å²/amu, which is worth 521.47 × √1.99e-05 = 2.3 cm⁻¹. A mode whose frequency is under its own noise can't be told from zero.

Each site's own block of Φ gives the springs that hold it when all other atoms stand still, and the frequencies at which it would rattle alone:

| Site | Atoms | Principal springs (eV/Å²) | Lone frequencies (cm⁻¹) |
| --- | --- | --- | --- |
| Na1 | 1 | 1.93 2.81 3.96 | 151 182 216 |
| Na2 | 1 | 1.51 2.09 4.27 | 134 157 225 |
| Na3 | 1 | 1.13 1.75 4.20 | 116 144 223 |
| Na4 | 1 | 2.29 3.00 3.34 | 165 188 199 |
| Na5 | 1 | 3.13 3.48 4.20 | 192 203 223 |
| Cu1 | 1 | 0.74 1.43 6.17 | 56 78 162 |
| Cu2 | 1 | 0.84 2.06 3.87 | 60 94 129 |
| Cu3 | 1 | 0.64 1.85 5.51 | 52 89 154 |
| Cu4 | 1 | 1.01 1.73 7.85 | 66 86 183 |
| Li1 | 1 | 1.07 1.45 2.01 | 205 238 281 |
| Li2 | 1 | 1.40 1.46 1.52 | 234 240 244 |
| Li3 | 1 | 0.99 1.40 2.61 | 197 234 320 |
| Li4 | 1 | 1.05 1.45 2.85 | 202 238 334 |
| Li5 | 1 | 1.14 1.23 1.57 | 211 219 248 |
| Li6 | 1 | 1.03 1.29 2.13 | 200 225 289 |
| Li7 | 1 | 1.13 1.75 1.88 | 210 262 271 |
| Li8 | 1 | 0.91 1.55 1.69 | 189 247 257 |
| Li9 | 1 | 1.18 1.41 1.69 | 215 235 257 |
| Li10 | 1 | 1.31 1.42 1.47 | 226 236 240 |
| Li11 | 1 | 0.84 1.22 2.71 | 181 219 326 |
| Li12 | 1 | 1.09 1.38 1.89 | 207 233 272 |
| Li13 | 1 | 1.03 1.49 2.22 | 201 241 295 |
| Li14 | 1 | 1.16 1.46 1.97 | 213 239 278 |
| Li15 | 1 | 1.18 1.22 2.61 | 215 219 320 |
| Li16 | 1 | 0.96 1.66 2.40 | 194 255 307 |
| Li17 | 1 | 0.96 1.38 1.56 | 194 233 247 |
| Li18 | 1 | 0.93 1.50 1.78 | 191 242 264 |
| Li19 | 1 | 1.17 1.21 2.13 | 214 218 289 |
| Ag1 | 1 | 0.92 2.26 3.21 | 48 75 90 |
| Ag2 | 1 | 0.97 1.22 5.95 | 49 55 122 |
| K1 | 1 | 2.37 2.81 4.09 | 128 140 169 |
| K2 | 1 | 2.41 2.68 4.60 | 129 137 179 |
| Cl1 | 1 | 2.16 2.78 5.12 | 129 146 198 |
| Cl2 | 1 | 2.47 3.11 4.21 | 138 155 180 |
| Cl3 | 1 | 2.12 3.74 5.82 | 128 169 211 |
| Cl4 | 1 | 2.50 2.83 4.92 | 139 147 194 |
| Cl5 | 1 | 1.94 3.58 4.14 | 122 166 178 |
| Cl6 | 1 | 2.73 2.93 3.41 | 145 150 162 |
| Cl7 | 1 | 1.44 3.06 5.95 | 105 153 214 |
| Cl8 | 1 | 2.66 2.97 3.26 | 143 151 158 |
| Cl9 | 1 | 1.96 2.34 7.54 | 123 134 240 |
| Cl10 | 1 | 3.05 3.46 5.34 | 153 163 202 |
| Cl11 | 1 | 1.20 3.92 5.69 | 96 173 209 |
| Cl12 | 1 | 2.42 3.13 3.35 | 136 155 160 |
| Cl13 | 1 | 2.14 2.94 4.61 | 128 150 188 |
| Cl14 | 1 | 2.07 2.85 7.03 | 126 148 232 |
| Cl15 | 1 | 2.79 3.82 4.98 | 146 171 195 |
| Cl16 | 1 | 2.61 3.20 3.94 | 141 157 174 |
| Cl17 | 1 | 3.06 3.54 4.42 | 153 165 184 |
| Cl18 | 1 | 1.59 5.14 5.78 | 111 199 211 |
| Cl19 | 1 | 1.91 2.98 3.36 | 121 151 161 |
| Cl20 | 1 | 1.51 3.18 5.82 | 108 156 211 |
| Cl21 | 1 | 2.12 2.83 4.97 | 128 147 195 |
| Cl22 | 1 | 2.60 3.42 4.23 | 141 162 180 |
| Cl23 | 1 | 2.72 3.04 4.04 | 144 153 176 |
| Cl24 | 1 | 2.19 2.93 6.38 | 130 150 221 |
| Cl25 | 1 | 2.42 2.89 3.65 | 136 149 167 |
| Cl26 | 1 | 2.53 3.47 4.43 | 139 163 184 |
| Cl27 | 1 | 2.54 2.93 3.68 | 140 150 168 |
| Cl28 | 1 | 1.86 4.09 4.67 | 119 177 189 |
| Cl29 | 1 | 2.51 3.33 4.00 | 139 160 175 |
| Cl30 | 1 | 2.26 3.06 4.12 | 132 153 178 |
| Cl31 | 1 | 2.60 2.82 3.54 | 141 147 165 |
| Cl32 | 1 | 3.23 3.46 3.58 | 157 163 166 |

#### The modes

Dividing Φ by the square roots of the two masses gives the dynamical matrix, whose eigenvalues are the squared frequencies. Three are the crystal's rigid translations, which leaves 189 optical modes. The matrix was first split by the point group's representations, so that each mode has a label however close two frequencies lie. By symmetry the optical modes are 189A, allowed in both Raman and infrared spectra.

For the highest mode the eigenvalue is 0.5287 eV/Å²/amu, and 521.47 × √0.5287 = 379.2 cm⁻¹. These are transverse frequencies, without the field of a long polar wave. The number of atoms that take part is the inverse of the sum of the squares of their shares of the kinetic energy.

| Mode | cm⁻¹ | THz | Symmetry | Allowed in | Atoms taking part | Kinetic energy and motion |
| --- | --- | --- | --- | --- | --- | --- |
| 1 | 34.0 | 1.02 | A | Raman and infrared | 4.1 | Cu 47%, Ag 27%, Cl 21% |
| 2 | 37.2 | 1.12 | A | Raman and infrared | 3.3 | Ag 63%, Cu 18% |
| 3 | 39.1 | 1.17 | A | Raman and infrared | 4.3 | Ag 53%, Cu 32% |
| 4 | 42.0 | 1.26 | A | Raman and infrared | 2.4 | Ag 66%, Cu 20% |
| 5 | 43.8 | 1.31 | A | Raman and infrared | 4.8 | Cu 55%, Cl 22%, Ag 16% |
| 6 | 45.2 | 1.35 | A | Raman and infrared | 6.1 | Cu 50%, Cl 35% |
| 7 | 46.1 | 1.38 | A | Raman and infrared | 15.2 | Cl 34%, Cu 32%, Ag 17% |
| 8 | 48.1 | 1.44 | A | Raman and infrared | 5.3 | Cu 49%, Cl 34% |
| 9 | 49.9 | 1.49 | A | Raman and infrared | 4.4 | Cu 51%, Ag 28%, Cl 17% |
| 10 | 52.8 | 1.58 | A | Raman and infrared | 7.1 | Cl 34%, Cu 33%, Ag 27% |
| 11 | 55.8 | 1.67 | A | Raman and infrared | 13.7 | Cu 44%, Cl 33% |
| 12 | 56.2 | 1.69 | A | Raman and infrared | 11.1 | Cl 35%, Cu 35%, Ag 16% |
| 13 | 59.5 | 1.78 | A | Raman and infrared | 13.6 | Cl 44%, Ag 31% |
| 14 | 60.5 | 1.81 | A | Raman and infrared | 6.0 | Cu 56%, Cl 29% |
| 15 | 61.4 | 1.84 | A | Raman and infrared | 7.2 | Cu 43%, Cl 29%, Ag 18% |
| 16 | 63.8 | 1.91 | A | Raman and infrared | 15.0 | Cl 35%, Cu 35%, Ag 21% |
| 17 | 64.9 | 1.95 | A | Raman and infrared | 10.5 | Cl 40%, Cu 38% |
| 18 | 67.8 | 2.03 | A | Raman and infrared | 14.4 | Cl 45%, Ag 24%, Cu 19% |
| 19 | 68.8 | 2.06 | A | Raman and infrared | 7.7 | Cu 51%, Cl 32% |
| 20 | 71.1 | 2.13 | A | Raman and infrared | 18.4 | Cl 55%, Cu 28% |
| 21 | 73.9 | 2.22 | A | Raman and infrared | 22.5 | Cl 58% |
| 22 | 74.3 | 2.23 | A | Raman and infrared | 13.9 | Cl 47%, Cu 25%, Na 17% |
| 23 | 78.2 | 2.34 | A | Raman and infrared | 21.3 | Cl 73% |
| 24 | 80.0 | 2.40 | A | Raman and infrared | 9.4 | Cl 65%, Cu 17% |
| 25 | 81.5 | 2.44 | A | Raman and infrared | 21.9 | Cl 65%, Cu 18% |
| 26 | 83.0 | 2.49 | A | Raman and infrared | 25.5 | Cl 62% |
| 27 | 84.4 | 2.53 | A | Raman and infrared | 20.8 | Cl 67% |
| 28 | 85.6 | 2.57 | A | Raman and infrared | 25.5 | Cl 75% |
| 29 | 87.8 | 2.63 | A | Raman and infrared | 27.0 | Cl 73% |
| 30 | 89.0 | 2.67 | A | Raman and infrared | 18.8 | Cl 71% |
| 31 | 91.8 | 2.75 | A | Raman and infrared | 25.1 | Cl 78% |
| 32 | 92.6 | 2.78 | A | Raman and infrared | 27.3 | Cl 75% |
| 33 | 93.6 | 2.80 | A | Raman and infrared | 21.7 | Cl 69% |
| 34 | 95.2 | 2.85 | A | Raman and infrared | 19.8 | Cl 77% |
| 35 | 96.0 | 2.88 | A | Raman and infrared | 18.3 | Cl 81% |
| 36 | 97.3 | 2.92 | A | Raman and infrared | 25.8 | Cl 80% |
| 37 | 98.9 | 2.97 | A | Raman and infrared | 27.3 | Cl 71% |
| 38 | 100.3 | 3.01 | A | Raman and infrared | 21.3 | Cl 81% |
| 39 | 101.3 | 3.04 | A | Raman and infrared | 25.5 | Cl 82% |
| 40 | 103.7 | 3.11 | A | Raman and infrared | 29.0 | Cl 77% |
| 41 | 104.3 | 3.13 | A | Raman and infrared | 29.1 | Cl 76% |
| 42 | 105.6 | 3.17 | A | Raman and infrared | 28.3 | Cl 80% |
| 43 | 107.6 | 3.22 | A | Raman and infrared | 22.6 | Cl 79% |
| 44 | 108.3 | 3.25 | A | Raman and infrared | 16.4 | Cl 81% |
| 45 | 109.7 | 3.29 | A | Raman and infrared | 22.3 | Cl 81% |
| 46 | 111.0 | 3.33 | A | Raman and infrared | 21.4 | Cl 73% |
| 47 | 112.4 | 3.37 | A | Raman and infrared | 21.4 | Cl 67%, Na 20% |
| 48 | 113.1 | 3.39 | A | Raman and infrared | 25.7 | Cl 73% |
| 49 | 115.1 | 3.45 | A | Raman and infrared | 22.2 | Cl 81% |
| 50 | 115.4 | 3.46 | A | Raman and infrared | 20.1 | Cl 83% |
| 51 | 117.4 | 3.52 | A | Raman and infrared | 27.8 | Cl 79% |
| 52 | 117.5 | 3.52 | A | Raman and infrared | 20.3 | Cl 79% |
| 53 | 118.1 | 3.54 | A | Raman and infrared | 22.0 | Cl 81% |
| 54 | 120.5 | 3.61 | A | Raman and infrared | 20.8 | Cl 77% |
| 55 | 121.1 | 3.63 | A | Raman and infrared | 29.2 | Cl 78% |
| 56 | 121.9 | 3.65 | A | Raman and infrared | 24.0 | Cl 82% |
| 57 | 122.4 | 3.67 | A | Raman and infrared | 29.2 | Cl 74% |
| 58 | 124.4 | 3.73 | A | Raman and infrared | 29.6 | Cl 78% |
| 59 | 126.3 | 3.79 | A | Raman and infrared | 28.2 | Cl 73%, Na 16% |
| 60 | 127.1 | 3.81 | A | Raman and infrared | 24.4 | Cl 71% |
| 61 | 129.0 | 3.87 | A | Raman and infrared | 33.1 | Cl 71% |
| 62 | 130.7 | 3.92 | A | Raman and infrared | 27.5 | Cl 72% |
| 63 | 131.3 | 3.94 | A | Raman and infrared | 25.4 | Cl 66% |
| 64 | 132.3 | 3.97 | A | Raman and infrared | 22.9 | Cl 68%, Na 18% |
| 65 | 134.0 | 4.02 | A | Raman and infrared | 31.6 | Cl 67% |
| 66 | 135.5 | 4.06 | A | Raman and infrared | 28.0 | Cl 72% |
| 67 | 137.0 | 4.11 | A | Raman and infrared | 23.8 | Cl 79% |
| 68 | 137.8 | 4.13 | A | Raman and infrared | 21.0 | Cl 77% |
| 69 | 139.3 | 4.18 | A | Raman and infrared | 30.3 | Cl 73% |
| 70 | 139.8 | 4.19 | A | Raman and infrared | 20.3 | Cl 83% |
| 71 | 141.1 | 4.23 | A | Raman and infrared | 24.2 | Cl 69% |
| 72 | 143.3 | 4.30 | A | Raman and infrared | 26.2 | Cl 68% |
| 73 | 144.6 | 4.33 | A | Raman and infrared | 25.8 | Cl 72% |
| 74 | 145.4 | 4.36 | A | Raman and infrared | 35.2 | Cl 66%, Li 18% |
| 75 | 146.0 | 4.38 | A | Raman and infrared | 21.2 | Cl 49%, Li 21%, K 17% |
| 76 | 147.1 | 4.41 | A | Raman and infrared | 27.5 | Cl 53%, Li 28% |
| 77 | 148.3 | 4.45 | A | Raman and infrared | 33.5 | Cl 71%, Li 19% |
| 78 | 149.8 | 4.49 | A | Raman and infrared | 32.7 | Cl 70%, Li 16% |
| 79 | 151.1 | 4.53 | A | Raman and infrared | 30.0 | Cl 68%, Li 21% |
| 80 | 152.3 | 4.56 | A | Raman and infrared | 26.4 | Cl 60%, Li 30% |
| 81 | 153.1 | 4.59 | A | Raman and infrared | 29.3 | Cl 53%, Li 26% |
| 82 | 153.9 | 4.61 | A | Raman and infrared | 23.2 | Cl 53%, Li 30% |
| 83 | 154.1 | 4.62 | A | Raman and infrared | 30.0 | Cl 59%, Li 30% |
| 84 | 155.9 | 4.67 | A | Raman and infrared | 21.8 | Cl 73%, Li 19% |
| 85 | 158.0 | 4.74 | A | Raman and infrared | 27.8 | Cl 70%, Li 18% |
| 86 | 159.0 | 4.77 | A | Raman and infrared | 21.0 | Cl 57%, Li 34% |
| 87 | 159.7 | 4.79 | A | Raman and infrared | 35.6 | Cl 58%, Li 25% |
| 88 | 160.3 | 4.80 | A | Raman and infrared | 34.6 | Cl 61%, Li 18% |
| 89 | 161.5 | 4.84 | A | Raman and infrared | 34.3 | Cl 58%, Li 27% |
| 90 | 161.9 | 4.85 | A | Raman and infrared | 24.6 | Li 46%, Cl 45% |
| 91 | 162.2 | 4.86 | A | Raman and infrared | 29.3 | Cl 70%, Li 24% |
| 92 | 163.2 | 4.89 | A | Raman and infrared | 24.2 | Cl 49%, Li 42% |
| 93 | 163.8 | 4.91 | A | Raman and infrared | 36.0 | Cl 67%, Li 24% |
| 94 | 164.8 | 4.94 | A | Raman and infrared | 29.7 | Cl 63%, Li 29% |
| 95 | 165.1 | 4.95 | A | Raman and infrared | 34.5 | Cl 60%, Li 31% |
| 96 | 167.0 | 5.01 | A | Raman and infrared | 35.4 | Cl 61%, Li 26% |
| 97 | 167.6 | 5.02 | A | Raman and infrared | 30.4 | Cl 55%, Li 31% |
| 98 | 168.8 | 5.06 | A | Raman and infrared | 31.7 | Cl 55%, Li 32% |
| 99 | 170.2 | 5.10 | A | Raman and infrared | 25.8 | Cl 59%, Li 29% |
| 100 | 171.1 | 5.13 | A | Raman and infrared | 25.4 | Li 45%, Cl 45% |
| 101 | 172.1 | 5.16 | A | Raman and infrared | 36.9 | Cl 54%, Li 34% |
| 102 | 172.9 | 5.18 | A | Raman and infrared | 34.3 | Cl 56%, Li 27% |
| 103 | 174.3 | 5.23 | A | Raman and infrared | 38.3 | Cl 52%, Li 32% |
| 104 | 175.8 | 5.27 | A | Raman and infrared | 30.2 | Cl 69%, Li 18% |
| 105 | 176.0 | 5.28 | A | Raman and infrared | 32.2 | Cl 59%, Li 25% |
| 106 | 177.5 | 5.32 | A | Raman and infrared | 26.9 | Cl 67%, Li 24% |
| 107 | 178.7 | 5.36 | A | Raman and infrared | 27.6 | Cl 64%, Li 28% |
| 108 | 179.2 | 5.37 | A | Raman and infrared | 25.2 | Li 46%, Cl 43% |
| 109 | 180.6 | 5.41 | A | Raman and infrared | 31.1 | Cl 54%, Li 37% |
| 110 | 182.0 | 5.45 | A | Raman and infrared | 28.1 | Cl 67%, Li 23% |
| 111 | 182.3 | 5.47 | A | Raman and infrared | 17.5 | Li 57%, Cl 37% |
| 112 | 183.4 | 5.50 | A | Raman and infrared | 31.2 | Cl 62%, Li 29% |
| 113 | 184.6 | 5.53 | A | Raman and infrared | 38.6 | Cl 56%, Li 33% |
| 114 | 185.8 | 5.57 | A | Raman and infrared | 28.1 | Cl 49%, Li 45% |
| 115 | 186.9 | 5.60 | A | Raman and infrared | 18.7 | Cl 47%, Li 44% |
| 116 | 188.1 | 5.64 | A | Raman and infrared | 22.7 | Li 55%, Cl 36% |
| 117 | 188.8 | 5.66 | A | Raman and infrared | 30.4 | Cl 52%, Li 29%, Na 17% |
| 118 | 189.3 | 5.68 | A | Raman and infrared | 35.1 | Cl 67%, Li 25% |
| 119 | 189.6 | 5.69 | A | Raman and infrared | 32.3 | Li 50%, Cl 44% |
| 120 | 192.0 | 5.76 | A | Raman and infrared | 36.1 | Cl 57%, Li 31% |
| 121 | 194.1 | 5.82 | A | Raman and infrared | 29.9 | Cl 50%, Li 33% |
| 122 | 194.9 | 5.84 | A | Raman and infrared | 29.7 | Cl 54%, Li 39% |
| 123 | 195.9 | 5.87 | A | Raman and infrared | 25.7 | Li 54%, Cl 37% |
| 124 | 196.7 | 5.90 | A | Raman and infrared | 28.8 | Cl 54%, Li 37% |
| 125 | 198.0 | 5.93 | A | Raman and infrared | 32.7 | Cl 50%, Li 38% |
| 126 | 198.5 | 5.95 | A | Raman and infrared | 29.4 | Li 43%, Cl 42% |
| 127 | 200.1 | 6.00 | A | Raman and infrared | 24.2 | Cl 45%, Li 44% |
| 128 | 201.7 | 6.05 | A | Raman and infrared | 25.3 | Li 61%, Cl 30% |
| 129 | 202.6 | 6.07 | A | Raman and infrared | 24.9 | Li 45%, Cl 40% |
| 130 | 203.9 | 6.11 | A | Raman and infrared | 29.0 | Cl 49%, Li 38% |
| 131 | 205.1 | 6.15 | A | Raman and infrared | 25.8 | Li 58%, Cl 31% |
| 132 | 205.1 | 6.15 | A | Raman and infrared | 26.3 | Cl 59%, Li 33% |
| 133 | 207.1 | 6.21 | A | Raman and infrared | 33.1 | Cl 51%, Li 36% |
| 134 | 209.0 | 6.27 | A | Raman and infrared | 22.2 | Li 52%, Cl 34% |
| 135 | 209.5 | 6.28 | A | Raman and infrared | 16.5 | Li 61%, Cl 34% |
| 136 | 210.7 | 6.32 | A | Raman and infrared | 25.4 | Li 52%, Cl 36% |
| 137 | 211.8 | 6.35 | A | Raman and infrared | 25.7 | Li 54%, Cl 34% |
| 138 | 212.1 | 6.36 | A | Raman and infrared | 25.3 | Li 43%, Cl 37%, Na 17% |
| 139 | 214.6 | 6.43 | A | Raman and infrared | 20.2 | Li 52%, Cl 35% |
| 140 | 215.9 | 6.47 | A | Raman and infrared | 26.9 | Li 42%, Cl 39% |
| 141 | 217.6 | 6.52 | A | Raman and infrared | 26.1 | Cl 44%, Li 32%, Na 17% |
| 142 | 218.3 | 6.55 | A | Raman and infrared | 21.9 | Cl 47%, Li 26%, Na 23% |
| 143 | 219.7 | 6.59 | A | Raman and infrared | 18.6 | Li 50%, Cl 32% |
| 144 | 221.6 | 6.64 | A | Raman and infrared | 25.5 | Li 57%, Cl 29% |
| 145 | 222.5 | 6.67 | A | Raman and infrared | 26.4 | Li 47%, Cl 42% |
| 146 | 223.4 | 6.70 | A | Raman and infrared | 22.9 | Cl 56%, Li 35% |
| 147 | 225.6 | 6.76 | A | Raman and infrared | 32.1 | Li 43%, Cl 42% |
| 148 | 225.9 | 6.77 | A | Raman and infrared | 29.2 | Cl 45%, Li 39% |
| 149 | 227.0 | 6.80 | A | Raman and infrared | 21.2 | Cl 47%, Li 37% |
| 150 | 230.1 | 6.90 | A | Raman and infrared | 17.9 | Li 42%, Cl 30%, Na 23% |
| 151 | 230.8 | 6.92 | A | Raman and infrared | 23.2 | Cl 51%, Li 40% |
| 152 | 232.7 | 6.98 | A | Raman and infrared | 21.1 | Cl 52%, Li 37% |
| 153 | 233.9 | 7.01 | A | Raman and infrared | 18.8 | Li 51%, Cl 26%, Na 21% |
| 154 | 236.0 | 7.07 | A | Raman and infrared | 15.0 | Cl 55%, Li 30% |
| 155 | 237.6 | 7.12 | A | Raman and infrared | 22.2 | Li 57%, Cl 28% |
| 156 | 239.6 | 7.18 | A | Raman and infrared | 27.0 | Li 50%, Cl 28%, Na 18% |
| 157 | 244.1 | 7.32 | A | Raman and infrared | 14.7 | Li 73%, Cl 20% |
| 158 | 245.5 | 7.36 | A | Raman and infrared | 21.5 | Cl 39%, Li 37% |
| 159 | 247.8 | 7.43 | A | Raman and infrared | 21.9 | Li 45%, Cl 37%, Na 15% |
| 160 | 249.4 | 7.48 | A | Raman and infrared | 20.2 | Cl 49%, Li 38% |
| 161 | 251.1 | 7.53 | A | Raman and infrared | 19.6 | Li 43%, Cl 40% |
| 162 | 252.5 | 7.57 | A | Raman and infrared | 12.4 | Cl 51%, Li 26%, Cu 15%; stretches Cu–Cl |
| 163 | 255.4 | 7.66 | A | Raman and infrared | 18.7 | Li 52%, Cl 37% |
| 164 | 256.9 | 7.70 | A | Raman and infrared | 16.2 | Li 60%, Cl 28% |
| 165 | 259.2 | 7.77 | A | Raman and infrared | 25.7 | Li 64%, Cl 20% |
| 166 | 264.8 | 7.94 | A | Raman and infrared | 12.4 | Li 67%, Cl 24% |
| 167 | 268.2 | 8.04 | A | Raman and infrared | 16.2 | Li 79% |
| 168 | 270.8 | 8.12 | A | Raman and infrared | 6.3 | Cl 46%, Na 45% |
| 169 | 272.7 | 8.17 | A | Raman and infrared | 14.3 | Cl 43%, Li 34%, Na 22% |
| 170 | 274.9 | 8.24 | A | Raman and infrared | 7.8 | Cl 45%, Na 43% |
| 171 | 275.7 | 8.27 | A | Raman and infrared | 23.0 | Li 72%, Cl 19% |
| 172 | 284.8 | 8.54 | A | Raman and infrared | 11.1 | Li 85% |
| 173 | 287.2 | 8.61 | A | Raman and infrared | 15.1 | Li 76%, Cl 18% |
| 174 | 287.6 | 8.62 | A | Raman and infrared | 5.6 | Cl 52%, Cu 23%, Li 23%; stretches Cu–Cl out of phase |
| 175 | 298.0 | 8.93 | A | Raman and infrared | 11.5 | Li 87% |
| 176 | 307.0 | 9.20 | A | Raman and infrared | 11.6 | Li 82% |
| 177 | 313.3 | 9.39 | A | Raman and infrared | 12.4 | Li 88% |
| 178 | 318.2 | 9.54 | A | Raman and infrared | 13.6 | Li 89% |
| 179 | 320.9 | 9.62 | A | Raman and infrared | 8.5 | Li 86% |
| 180 | 326.1 | 9.78 | A | Raman and infrared | 17.3 | Li 88% |
| 181 | 333.9 | 10.01 | A | Raman and infrared | 12.2 | Li 90% |
| 182 | 335.2 | 10.05 | A | Raman and infrared | 14.2 | Li 91% |
| 183 | 342.9 | 10.28 | A | Raman and infrared | 15.0 | Li 93% |
| 184 | 346.3 | 10.38 | A | Raman and infrared | 14.5 | Li 91% |
| 185 | 351.5 | 10.54 | A | Raman and infrared | 9.0 | Li 92% |
| 186 | 354.8 | 10.64 | A | Raman and infrared | 3.2 | Li 93% |
| 187 | 360.3 | 10.80 | A | Raman and infrared | 13.6 | Li 89% |
| 188 | 368.8 | 11.06 | A | Raman and infrared | 6.0 | Li 95% |
| 189 | 379.2 | 11.37 | A | Raman and infrared | 5.6 | Li 94% |

The eigenvectors of the lowest and highest modes follow, weighted by mass and of unit length, with one partner of any degenerate set:

| Atom | 34 cm⁻¹ (A) | 37 cm⁻¹ (A) | 39 cm⁻¹ (A) | 369 cm⁻¹ (A) | 379 cm⁻¹ (A) |
| --- | --- | --- | --- | --- | --- |
| Na1 | -0.040 0.064 -0.063 | -0.082 0.019 -0.015 | -0.070 -0.027 -0.031 | -0.015 0.008 -0.017 | 0.003 -0.007 -0.013 |
| Na2 | 0.037 0.003 0.013 | -0.025 0.020 -0.032 | 0.011 -0.032 -0.012 | 0.001 0.014 0.006 | 0.000 0.004 0.020 |
| Na3 | 0.040 0.016 -0.054 | 0.020 0.027 0.041 | 0.007 -0.034 -0.025 | 0.021 -0.006 0.042 | -0.010 0.005 -0.002 |
| Na4 | -0.003 0.028 -0.014 | -0.012 -0.007 -0.014 | -0.001 -0.040 -0.002 | -0.031 0.023 0.019 | 0.031 0.001 0.052 |
| Na5 | 0.019 0.029 -0.018 | 0.000 0.006 0.009 | 0.002 -0.034 -0.003 | 0.002 -0.007 -0.055 | 0.012 -0.071 -0.021 |
| Cu1 | 0.049 -0.002 -0.011 | -0.081 0.182 -0.006 | -0.054 -0.290 0.086 | -0.002 -0.001 -0.013 | -0.005 -0.017 -0.014 |
| Cu2 | -0.064 -0.008 0.138 | 0.147 -0.053 -0.109 | 0.119 0.170 -0.025 | -0.012 0.015 0.007 | 0.005 -0.007 -0.002 |
| Cu3 | -0.503 0.014 0.427 | -0.274 0.163 0.022 | -0.322 0.130 0.232 | 0.005 -0.003 0.002 | -0.007 0.003 -0.013 |
| Cu4 | 0.071 0.035 -0.080 | -0.025 -0.043 0.032 | 0.018 -0.046 0.050 | 0.004 -0.006 0.003 | -0.011 0.001 0.014 |
| Li1 | -0.012 0.019 -0.027 | 0.020 -0.002 0.026 | -0.005 0.000 -0.015 | -0.006 -0.203 -0.083 | -0.026 0.007 -0.132 |
| Li2 | 0.019 0.010 0.013 | 0.013 0.001 0.006 | -0.017 0.005 -0.003 | -0.094 -0.011 -0.183 | 0.113 -0.074 -0.114 |
| Li3 | 0.011 0.001 -0.004 | 0.006 0.019 0.006 | -0.005 -0.028 0.012 | 0.470 -0.218 -0.319 | -0.087 0.001 -0.131 |
| Li4 | -0.007 0.015 -0.031 | 0.012 0.014 0.045 | -0.013 -0.021 -0.023 | 0.036 -0.027 0.059 | 0.011 0.132 -0.016 |
| Li5 | 0.000 0.020 -0.005 | 0.004 0.006 0.004 | -0.010 -0.005 -0.008 | -0.144 -0.029 -0.168 | 0.050 -0.173 -0.070 |
| Li6 | -0.008 -0.002 -0.025 | 0.026 -0.002 0.022 | -0.018 0.009 -0.012 | -0.045 0.181 0.104 | 0.043 -0.026 0.006 |
| Li7 | 0.000 0.000 0.013 | -0.009 0.001 0.000 | -0.001 0.006 0.011 | 0.050 -0.009 0.143 | -0.062 0.038 0.024 |
| Li8 | 0.004 0.018 -0.012 | 0.003 0.001 0.018 | -0.014 -0.005 -0.006 | -0.104 0.150 0.103 | 0.021 0.024 0.036 |
| Li9 | 0.005 0.016 -0.024 | 0.006 0.003 0.004 | -0.003 -0.013 -0.015 | 0.064 0.062 0.109 | 0.021 0.170 0.048 |
| Li10 | 0.011 0.004 -0.019 | 0.011 0.000 0.036 | -0.004 -0.012 -0.009 | 0.003 0.288 0.058 | -0.020 0.016 0.071 |
| Li11 | 0.035 -0.002 0.051 | 0.027 0.011 0.047 | 0.019 -0.016 0.033 | 0.156 -0.026 0.083 | -0.436 0.176 0.290 |
| Li12 | 0.020 0.019 0.001 | 0.001 0.003 0.001 | 0.002 -0.004 -0.003 | 0.022 -0.256 -0.092 | -0.030 0.000 -0.050 |
| Li13 | 0.021 0.013 -0.020 | -0.017 0.009 0.011 | 0.000 -0.015 -0.018 | 0.021 0.018 0.062 | -0.019 0.229 0.110 |
| Li14 | 0.012 0.022 -0.011 | 0.001 -0.006 0.009 | 0.001 -0.010 -0.001 | 0.032 -0.136 -0.101 | -0.064 -0.017 -0.099 |
| Li15 | 0.012 0.002 -0.003 | 0.020 0.008 -0.013 | 0.015 -0.015 -0.013 | -0.124 0.151 0.073 | 0.285 -0.041 0.431 |
| Li16 | 0.012 0.014 -0.005 | -0.006 -0.001 -0.017 | 0.006 0.005 -0.011 | 0.062 -0.068 0.063 | -0.048 0.200 0.079 |
| Li17 | -0.023 0.022 -0.073 | 0.034 -0.020 0.060 | 0.002 0.006 -0.027 | -0.016 0.071 -0.030 | -0.041 -0.201 -0.029 |
| Li18 | 0.012 0.019 -0.025 | 0.005 -0.010 0.026 | -0.001 -0.013 -0.002 | -0.044 0.004 -0.091 | 0.056 -0.087 -0.044 |
| Li19 | 0.014 0.006 -0.012 | 0.013 0.003 -0.004 | 0.004 -0.013 -0.010 | 0.028 -0.054 -0.040 | -0.008 -0.034 -0.023 |
| Ag1 | -0.128 -0.433 -0.033 | -0.199 -0.251 -0.042 | 0.054 0.644 0.043 | 0.006 -0.008 -0.008 | 0.002 0.003 -0.008 |
| Ag2 | -0.178 0.002 -0.174 | 0.662 -0.189 0.231 | 0.174 -0.195 -0.216 | 0.003 -0.006 -0.001 | -0.004 0.000 -0.003 |
| K1 | 0.017 -0.100 -0.039 | 0.086 0.033 0.019 | 0.028 0.076 0.031 | -0.009 0.003 0.004 | 0.010 -0.004 0.015 |
| K2 | -0.041 0.026 -0.010 | 0.001 -0.052 0.002 | -0.061 -0.022 -0.046 | -0.009 0.008 0.012 | 0.013 -0.009 -0.019 |
| Cl1 | 0.039 0.024 0.007 | -0.013 -0.009 -0.010 | 0.006 -0.034 0.005 | -0.024 0.039 0.013 | 0.042 -0.018 -0.030 |
| Cl2 | 0.024 0.037 -0.019 | 0.005 -0.002 -0.012 | -0.004 -0.030 -0.009 | 0.005 -0.018 -0.005 | -0.003 -0.025 -0.010 |
| Cl3 | 0.031 0.009 -0.025 | -0.001 -0.004 -0.008 | 0.023 -0.054 -0.003 | 0.007 0.013 0.009 | 0.000 0.017 -0.001 |
| Cl4 | 0.016 0.060 -0.015 | 0.011 -0.008 0.018 | -0.015 -0.013 0.002 | -0.017 0.009 0.001 | 0.006 0.005 0.018 |
| Cl5 | 0.051 0.036 -0.027 | -0.016 0.033 0.048 | 0.013 -0.031 0.013 | -0.002 0.014 0.018 | 0.009 0.009 0.001 |
| Cl6 | 0.014 0.043 -0.021 | 0.026 0.006 0.043 | 0.004 -0.021 -0.025 | -0.011 -0.034 -0.008 | 0.020 0.000 -0.020 |
| Cl7 | 0.081 -0.024 0.034 | -0.019 0.010 -0.055 | 0.015 -0.057 0.020 | -0.002 0.009 -0.001 | -0.002 0.013 0.000 |
| Cl8 | 0.025 0.035 0.014 | -0.007 0.002 0.004 | -0.012 -0.016 0.013 | 0.004 -0.007 -0.003 | 0.007 0.002 0.002 |
| Cl9 | 0.130 -0.001 -0.031 | -0.067 -0.016 0.016 | 0.050 -0.051 -0.001 | 0.000 -0.002 -0.002 | 0.004 0.032 0.002 |
| Cl10 | 0.028 0.039 0.037 | -0.025 -0.010 -0.024 | 0.010 0.009 0.009 | -0.006 -0.023 -0.020 | 0.048 -0.011 -0.142 |
| Cl11 | 0.123 -0.075 0.222 | -0.026 0.064 -0.179 | 0.153 0.017 0.100 | -0.001 -0.006 -0.002 | 0.006 0.012 0.008 |
| Cl12 | 0.021 0.031 -0.043 | 0.017 0.009 0.031 | -0.001 -0.020 -0.024 | 0.002 -0.038 -0.007 | -0.008 0.006 -0.024 |
| Cl13 | 0.001 0.046 -0.013 | 0.020 0.008 0.036 | 0.001 -0.049 0.012 | -0.003 -0.019 -0.015 | -0.004 -0.005 0.008 |
| Cl14 | -0.003 0.030 -0.032 | -0.118 -0.002 0.012 | -0.012 -0.030 0.027 | 0.003 0.007 -0.003 | -0.009 -0.017 -0.003 |
| Cl15 | 0.021 -0.058 -0.022 | 0.014 0.001 -0.016 | 0.022 0.101 -0.044 | 0.004 -0.033 -0.043 | -0.002 -0.002 0.009 |
| Cl16 | 0.032 0.031 -0.040 | 0.024 -0.011 -0.016 | 0.020 -0.039 -0.051 | 0.006 -0.014 -0.007 | -0.028 -0.010 -0.037 |
| Cl17 | 0.057 -0.035 0.124 | -0.043 0.077 -0.044 | -0.014 -0.049 0.066 | 0.004 -0.009 -0.022 | 0.004 -0.025 0.008 |
| Cl18 | 0.093 0.015 0.022 | -0.146 0.041 -0.046 | -0.063 -0.043 -0.007 | -0.005 0.016 0.001 | 0.001 0.009 0.000 |
| Cl19 | -0.004 0.058 -0.033 | -0.045 -0.002 -0.013 | -0.038 -0.007 -0.018 | -0.007 -0.007 -0.005 | -0.006 -0.020 0.009 |
| Cl20 | -0.018 0.010 -0.067 | -0.065 0.032 -0.089 | -0.015 -0.040 -0.058 | 0.000 -0.007 0.005 | 0.016 -0.014 -0.013 |
| Cl21 | 0.023 0.032 -0.008 | -0.050 0.034 -0.005 | -0.032 -0.024 -0.010 | 0.001 -0.024 0.003 | -0.007 -0.003 0.013 |
| Cl22 | 0.019 0.053 0.004 | 0.012 0.000 0.030 | -0.021 -0.051 0.020 | -0.017 0.023 0.021 | 0.000 -0.004 0.019 |
| Cl23 | 0.025 0.020 0.001 | -0.018 0.015 -0.018 | -0.014 -0.022 -0.002 | -0.012 -0.015 0.011 | 0.023 -0.019 0.013 |
| Cl24 | 0.018 -0.073 0.023 | -0.085 0.065 -0.013 | 0.003 0.042 -0.012 | -0.005 0.007 -0.007 | -0.001 -0.027 0.010 |
| Cl25 | 0.022 0.041 -0.039 | 0.018 0.015 -0.004 | -0.017 -0.022 -0.011 | 0.031 -0.002 0.019 | -0.034 -0.012 -0.022 |
| Cl26 | 0.010 0.025 0.022 | 0.000 0.016 -0.026 | -0.021 -0.006 0.012 | 0.022 0.030 0.023 | -0.006 0.018 0.020 |
| Cl27 | 0.027 0.025 0.021 | 0.007 0.013 0.008 | -0.006 -0.024 0.010 | -0.050 0.006 0.040 | 0.006 -0.006 -0.012 |
| Cl28 | 0.025 0.018 -0.015 | 0.010 -0.014 -0.027 | 0.001 0.064 -0.008 | 0.015 0.033 0.012 | -0.018 0.013 0.028 |
| Cl29 | 0.038 0.030 -0.038 | 0.003 0.013 -0.011 | 0.005 -0.042 -0.012 | -0.024 0.019 0.015 | 0.034 -0.015 -0.033 |
| Cl30 | 0.022 0.037 -0.015 | -0.009 0.000 -0.007 | -0.011 -0.026 -0.034 | -0.002 -0.008 0.009 | -0.005 0.010 0.011 |
| Cl31 | 0.029 0.042 0.007 | -0.013 -0.005 -0.026 | 0.007 -0.027 0.007 | 0.014 0.038 -0.001 | -0.021 0.001 -0.023 |
| Cl32 | 0.035 0.012 -0.052 | 0.015 0.015 0.016 | -0.021 0.002 -0.014 | -0.065 0.037 0.066 | 0.010 0.023 0.036 |

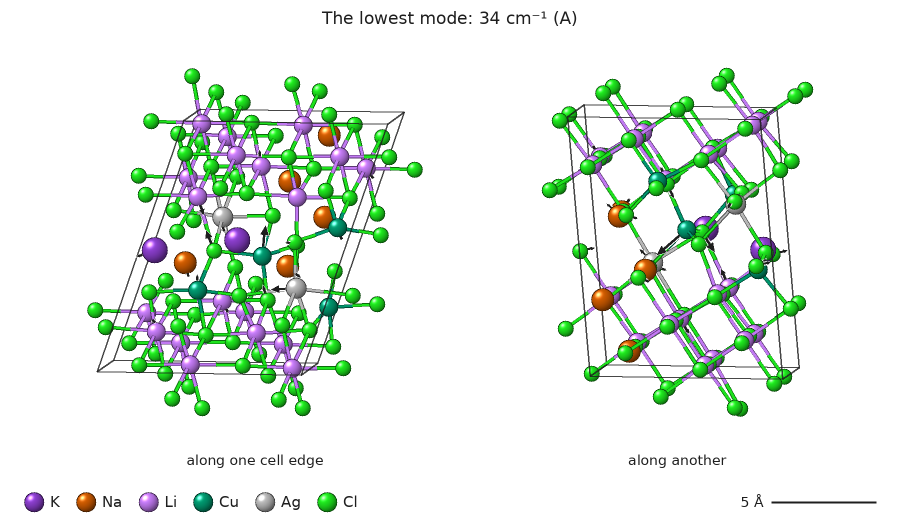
The lowest mode of ordering F2-210 (P1), at 34 cm⁻¹ (A). Its kinetic energy and motion: Cu 47%, Ag 27%, Cl 21%. The arrows give the atoms' displacements, much enlarged and seen along two edges of the cell. Those under 15% of the largest are left out.

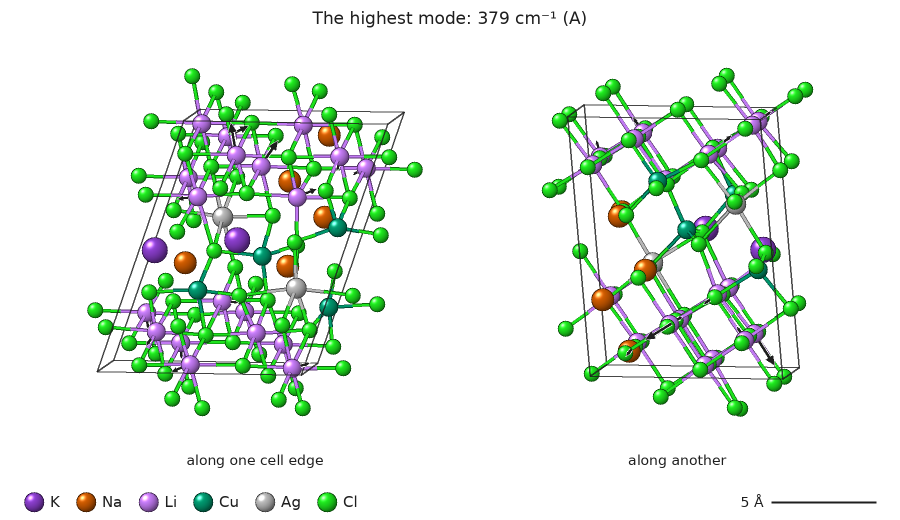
The highest mode of ordering F2-210 (P1), at 379 cm⁻¹ (A). Its kinetic energy and motion: Li 94%. The arrows give the atoms' displacements, much enlarged and seen along two edges of the cell. Those under 15% of the largest are left out.

#### Convergence and error bars

To test the settings, a mode was frozen in, by 0.03 Å for the atom that moves most, in both senses. The table has its normal coordinate Q in Å √amu, and the returned forces projected on it, in eV/(Å √amu). The frequency is 521.47 times the root of (F₋ − F₊)/2Q.

| Mode | k-mesh | Cutoff (eV) | Q | F₊ | F₋ | cm⁻¹ |
| --- | --- | --- | --- | --- | --- | --- |
| 37 cm⁻¹ (A) | 3×3×2 | 500 | 0.42912 | -0.002199 | 0.002181 | 37.25 |
| 37 cm⁻¹ (A) | 4×4×3 | 500 | 0.42912 | -0.002199 | 0.002181 | 37.25 |
| 37 cm⁻¹ (A) | 3×3×2 | 650 | 0.42912 | -0.002216 | 0.002157 | 37.22 |
| 379 cm⁻¹ (A) | 3×3×2 | 500 | 0.14302 | -0.074750 | 0.076679 | 379.42 |
| 379 cm⁻¹ (A) | 4×4×3 | 500 | 0.14302 | -0.074750 | 0.076679 | 379.42 |
| 379 cm⁻¹ (A) | 3×3×2 | 650 | 0.14302 | -0.074815 | 0.076542 | 379.33 |

So the mode at 37 cm⁻¹ (A) moves by 0.00 for the finer mesh, 0.03 for the higher cutoff, 0.01 for freezing the mode in place of single atoms and 0.08 for the noise in the force constants, which add in quadrature to ±0.1 cm⁻¹.

So the mode at 379 cm⁻¹ (A) moves by 0.00 for the finer mesh, 0.09 for the higher cutoff, 0.27 for freezing the mode in place of single atoms and 0.03 for the noise in the force constants, which add in quadrature to ±0.3 cm⁻¹.

The error bars are numerical, and rounded up. They leave out the functional's own error, which is usually the larger, and all effects of temperature.

#### Against the learned potential

The search kept no frequencies for this cell, so they can't be compared.

### Ordering F2-1 (P1)

#### The relaxed cell

Frequencies are curvatures of the energy at its minimum, and a low one moves a lot with a small error in the structure. So the cell and the atoms were relaxed again with the settings that give the forces: r²SCAN+rVV10 in our DFT code, with projector-augmented waves up to 500 eV and a mesh of 3×3×2 k-points through Γ. All the runs here are without spin polarisation or spin–orbit coupling. Our DFT code's steps follow, between which the energy can also shift slightly as the basis follows the cell. The aim was forces under 0.004 eV/Å and stresses under 0.01 GPa.

| Step | Energy above the lowest (meV/atom) | Largest force component (eV/Å) | Pressure (GPa) |
| --- | --- | --- | --- |
| 1 | 0.062 | 0.0271 | 0.045 |
| 2 | 0.022 | 0.0174 | -0.004 |
| 3 | 0.009 | 0.0093 | -0.006 |
| 4 | 0.002 | 0.0056 | 0.003 |
| 5 | 0.000 | 0.0021 | 0.000 |

The volume went from 18.653 to 18.686 Å³ per atom. The total energy at rest is -1420.4884 eV per atom, which compares only with runs of the same build and settings. The space group is P1 and the point group 1. The gap on this mesh is 2.39 eV. The primitive cell that it returned, averaged over that symmetry, has these vectors, as rows in Å. They fix the Cartesian axes x, y and z of every tensor below:

```
 9.7278   0.0013   0.0014
 2.6941   9.9887  -0.0005
 2.5782   4.4723  12.3079
```

| Atom | Fractional coordinates in the primitive cell |
| --- | --- |
| Li1 | 0.20320 0.68807 0.39768 |
| Li2 | 0.43141 0.94032 0.27931 |
| Li3 | 0.05750 0.05592 0.23140 |
| Li4 | 0.67517 0.18277 0.16700 |
| Li5 | 0.81148 0.31140 0.34380 |
| Li6 | 0.31295 0.30245 0.11282 |
| Li7 | 0.43447 0.43507 0.28560 |
| Li8 | 0.91453 0.41303 0.06643 |
| Li9 | 0.05763 0.55375 0.23339 |
| Li10 | 0.67543 0.68083 0.17163 |
| Li11 | 0.31420 0.79937 0.11308 |
| Li12 | 0.56311 0.57037 0.45748 |
| Li13 | 0.80845 0.81498 0.34415 |
| Li14 | 0.56899 0.07188 0.45758 |
| Li15 | 0.94052 0.43612 0.51666 |
| Li16 | 0.31579 0.83050 0.56424 |
| Li17 | 0.31725 0.32477 0.56760 |
| Li18 | 0.94198 0.95827 0.51682 |
| Li19 | 0.19021 0.19314 0.39670 |
| Na1 | 0.93071 0.92501 0.05344 |
| Na2 | 0.55643 0.05978 0.97513 |
| Na3 | 0.45251 0.44434 0.77720 |
| Na4 | 0.55940 0.55650 0.97491 |
| Na5 | 0.06909 0.56854 0.71150 |
| Cl1 | 0.51208 0.69828 0.75219 |
| Cl2 | 0.18849 0.88189 0.92593 |
| Cl3 | 0.08795 0.83316 0.68263 |
| Cl4 | 0.30511 0.54975 0.12069 |
| Cl5 | 0.70015 0.98409 0.62583 |
| Cl6 | 0.44469 0.18268 0.77181 |
| Cl7 | 0.32955 0.07602 0.56329 |
| Cl8 | 0.54918 0.79866 0.99864 |
| Cl9 | 0.95431 0.20228 0.49914 |
| Cl10 | 0.70468 0.40698 0.64360 |
| Cl11 | 0.55773 0.32696 0.45471 |
| Cl12 | 0.82805 0.09403 0.85868 |
| Cl13 | 0.18859 0.44594 0.40121 |
| Cl14 | 0.91361 0.69402 0.53431 |
| Cl15 | 0.80909 0.56304 0.34861 |
| Cl16 | 0.08172 0.32575 0.67775 |
| Cl17 | 0.43643 0.68567 0.28622 |
| Cl18 | 0.18810 0.93620 0.39946 |
| Cl19 | 0.06166 0.79836 0.23779 |
| Cl20 | 0.32655 0.57070 0.57726 |
| Cl21 | 0.67546 0.92667 0.17634 |
| Cl22 | 0.43520 0.18569 0.28405 |
| Cl23 | 0.29988 0.05000 0.11363 |
| Cl24 | 0.55896 0.81832 0.45826 |
| Cl25 | 0.91743 0.17188 0.08003 |
| Cl26 | 0.68054 0.42957 0.17551 |
| Cl27 | 0.53987 0.30328 0.99409 |
| Cl28 | 0.80844 0.05849 0.35005 |
| Cl29 | 0.19728 0.47511 0.90475 |
| Cl30 | 0.92457 0.65908 0.06127 |
| Cl31 | 0.84058 0.49295 0.87028 |
| Cl32 | 0.06668 0.31125 0.22184 |
| K1 | 0.15243 0.19402 0.90561 |
| K2 | 0.81460 0.80920 0.83694 |
| Cu1 | 0.80523 0.33473 0.80726 |
| Cu2 | 0.16583 0.65614 0.96541 |
| Cu3 | 0.69112 0.73117 0.61791 |
| Cu4 | 0.65396 0.20849 0.63338 |
| Ag1 | 0.39458 0.94775 0.76767 |
| Ag2 | 0.05157 0.07345 0.70461 |

#### Displaced cells and force constants

Each atom that symmetry doesn't relate to an earlier one was moved by 0.015 Å, in as many directions as its site's symmetry needs, and in both senses unless symmetry turns one into the other. That takes 384 cells, where there would be 384 without symmetry. Our DFT code returned these energies in eV (at zero smearing) and forces along x, y and z in eV/Å, with the shifts in Å:

```
at rest; energy -90911.256241
Li1 -0.00025 -0.00003 0.00073
Li2 -0.00014 -0.00006 0.00038
Li3 0.00011 0.00018 0.00073
Li4 0.00008 0.00019 0.00019
Li5 -0.00015 0.00009 0.00018
Li6 -0.00003 0.00002 -0.00038
Li7 0.00001 0.00002 0.00076
Li8 0.00004 0.00034 -0.00047
Li9 0.00000 -0.00008 0.00082
Li10 -0.00012 0.00004 -0.00011
Li11 0.00033 0.00002 -0.00051
Li12 -0.00020 -0.00007 0.00107
Li13 0.00006 -0.00012 0.00120
Li14 0.00039 -0.00014 0.00129
Li15 0.00025 0.00015 0.00065
Li16 0.00009 0.00017 0.00158
Li17 -0.00035 0.00004 0.00088
Li18 -0.00045 0.00004 0.00088
Li19 -0.00035 0.00023 0.00077
Na1 -0.00021 0.00019 -0.00082
Na2 0.00061 -0.00027 -0.00083
Na3 0.00028 -0.00034 -0.00037
Na4 -0.00007 -0.00002 -0.00118
Na5 -0.00011 0.00012 -0.00008
Cl1 0.00045 -0.00055 0.00047
Cl2 -0.00073 -0.00013 0.00209
Cl3 0.00013 -0.00078 -0.00045
Cl4 -0.00004 0.00028 -0.00010
Cl5 0.00012 -0.00018 -0.00045
Cl6 -0.00078 -0.00054 0.00112
Cl7 -0.00022 0.00010 -0.00152
Cl8 0.00012 -0.00001 0.00048
Cl9 -0.00042 0.00001 -0.00045
Cl10 0.00032 -0.00029 0.00006
Cl11 -0.00042 -0.00005 -0.00096
Cl12 -0.00094 -0.00024 0.00180
Cl13 -0.00011 0.00031 -0.00098
Cl14 0.00001 -0.00016 -0.00008
Cl15 -0.00022 0.00006 -0.00072
Cl16 -0.00003 -0.00031 -0.00037
Cl17 -0.00007 0.00008 -0.00060
Cl18 -0.00004 -0.00016 -0.00135
Cl19 0.00029 -0.00017 -0.00071
Cl20 0.00017 0.00003 -0.00098
Cl21 0.00000 -0.00003 -0.00048
Cl22 -0.00011 -0.00012 -0.00032
Cl23 -0.00018 -0.00006 0.00012
Cl24 -0.00051 0.00014 -0.00130
Cl25 -0.00005 -0.00025 0.00038
Cl26 0.00000 0.00002 -0.00032
Cl27 0.00003 0.00011 0.00047
Cl28 -0.00015 0.00007 -0.00045
Cl29 -0.00027 -0.00035 0.00080
Cl30 -0.00015 0.00028 0.00082
Cl31 0.00113 0.00071 0.00094
Cl32 0.00011 -0.00008 -0.00041
K1 0.00088 -0.00026 -0.00065
K2 -0.00058 0.00009 -0.00089
Cu1 -0.00193 -0.00051 -0.00189
Cu2 0.00078 0.00018 -0.00059
Cu3 0.00055 0.00050 0.00023
Cu4 0.00138 -0.00014 0.00046
Ag1 0.00068 0.00156 0.00008
Ag2 0.00097 0.00018 -0.00068

Li1 moved by 0.01500 0.00000 0.00000; energy -90911.256060
Li1 -0.02391 -0.00071 0.00037
Li2 0.00147 0.00286 -0.00051
Li3 -0.00120 -0.00154 0.00042
Li4 0.00032 0.00002 0.00029
Li5 0.00021 -0.00008 0.00023
Li6 0.00001 0.00016 -0.00026
Li7 -0.00171 -0.00251 0.00089
Li8 0.00016 0.00021 -0.00062
Li9 0.00107 0.00204 0.00200
Li10 0.00268 -0.00055 -0.00137
Li11 -0.00291 0.00064 -0.00190
Li12 0.00397 -0.00125 0.00250
Li13 0.00341 -0.00103 0.00169
Li14 0.00062 -0.00027 0.00129
Li15 0.00177 0.00192 -0.00015
Li16 0.00085 0.00235 0.00267
Li17 -0.00191 -0.00137 0.00028
Li18 -0.00151 -0.00140 0.00095
Li19 0.00034 0.00186 0.00079
Na1 0.00082 -0.00005 0.00035
Na2 0.00080 -0.00008 -0.00093
Na3 0.00113 -0.00047 0.00064
Na4 -0.00013 -0.00024 -0.00138
Na5 -0.00198 0.00046 -0.00070
Cl1 0.00003 -0.00062 0.00015
Cl2 -0.00044 -0.00026 0.00158
Cl3 0.00078 -0.00105 -0.00064
Cl4 0.00093 0.00019 -0.00020
Cl5 -0.00009 0.00085 -0.00033
Cl6 -0.00091 -0.00006 0.00103
Cl7 -0.00009 -0.00035 -0.00140
Cl8 -0.00005 0.00004 0.00169
Cl9 -0.00042 -0.00053 -0.00050
Cl10 -0.00049 -0.00056 0.00003
Cl11 -0.00071 0.00122 -0.00137
Cl12 -0.00107 -0.00024 0.00176
Cl13 0.00342 0.00126 -0.00100
Cl14 -0.00349 0.00154 0.00276
Cl15 -0.00243 -0.00027 -0.00102
Cl16 0.00043 -0.00046 0.00012
Cl17 0.00840 -0.00147 -0.00458
Cl18 0.00305 -0.00021 -0.00116
Cl19 0.00533 -0.00082 0.00172
Cl20 0.00266 0.00030 -0.00214
Cl21 -0.00148 -0.00047 -0.00027
Cl22 0.00004 -0.00054 -0.00048
Cl23 0.00058 -0.00048 0.00061
Cl24 -0.00280 -0.00047 -0.00219
Cl25 -0.00025 0.00049 0.00012
Cl26 -0.00057 0.00101 0.00003
Cl27 -0.00006 0.00009 0.00046
Cl28 -0.00053 0.00109 -0.00049
Cl29 -0.00009 -0.00047 0.00040
Cl30 -0.00062 -0.00011 0.00048
Cl31 0.00108 0.00074 0.00123
Cl32 0.00009 -0.00049 -0.00046
K1 0.00057 -0.00037 -0.00052
K2 -0.00049 -0.00010 -0.00115
Cu1 -0.00180 -0.00047 -0.00188
Cu2 0.00071 0.00041 -0.00050
Cu3 0.00312 -0.00069 0.00045
Cu4 0.00180 -0.00043 0.00072
Ag1 0.00045 0.00148 0.00001
Ag2 0.00104 0.00034 -0.00065

Li1 moved by -0.01500 0.00000 0.00000; energy -90911.256071
Li1 0.02283 0.00089 0.00184
Li2 -0.00175 -0.00296 0.00127
Li3 0.00143 0.00190 0.00104
Li4 -0.00015 0.00036 0.00008
Li5 -0.00050 0.00026 0.00013
Li6 -0.00007 -0.00012 -0.00049
Li7 0.00171 0.00255 0.00062
Li8 -0.00007 0.00047 -0.00031
Li9 -0.00107 -0.00222 -0.00036
Li10 -0.00290 0.00063 0.00116
Li11 0.00356 -0.00060 0.00088
Li12 -0.00433 0.00108 -0.00033
Li13 -0.00331 0.00081 0.00068
Li14 0.00015 -0.00001 0.00129
Li15 -0.00127 -0.00165 0.00145
Li16 -0.00069 -0.00200 0.00049
Li17 0.00119 0.00146 0.00146
Li18 0.00062 0.00148 0.00080
Li19 -0.00105 -0.00140 0.00075
Na1 -0.00124 0.00042 -0.00198
Na2 0.00042 -0.00045 -0.00074
Na3 -0.00056 -0.00020 -0.00137
Na4 -0.00001 0.00019 -0.00098
Na5 0.00176 -0.00023 0.00055
Cl1 0.00089 -0.00049 0.00080
Cl2 -0.00103 -0.00001 0.00261
Cl3 -0.00053 -0.00050 -0.00026
Cl4 -0.00100 0.00036 0.00000
Cl5 0.00034 -0.00122 -0.00058
Cl6 -0.00066 -0.00102 0.00120
Cl7 -0.00035 0.00055 -0.00163
Cl8 0.00030 -0.00006 -0.00072
Cl9 -0.00043 0.00054 -0.00040
Cl10 0.00113 -0.00001 0.00008
Cl11 -0.00013 -0.00131 -0.00056
Cl12 -0.00081 -0.00025 0.00184
Cl13 -0.00364 -0.00069 -0.00097
Cl14 0.00351 -0.00187 -0.00294
Cl15 0.00199 0.00040 -0.00041
Cl16 -0.00050 -0.00015 -0.00086
Cl17 -0.00788 0.00142 0.00287
Cl18 -0.00314 -0.00014 -0.00155
Cl19 -0.00495 0.00053 -0.00347
Cl20 -0.00222 -0.00027 0.00029
Cl21 0.00147 0.00041 -0.00068
Cl22 -0.00026 0.00031 -0.00018
Cl23 -0.00093 0.00035 -0.00037
Cl24 0.00179 0.00073 -0.00041
Cl25 0.00015 -0.00099 0.00065
Cl26 0.00058 -0.00098 -0.00067
Cl27 0.00012 0.00012 0.00048
Cl28 0.00023 -0.00095 -0.00040
Cl29 -0.00045 -0.00023 0.00121
Cl30 0.00030 0.00068 0.00115
Cl31 0.00118 0.00068 0.00064
Cl32 0.00013 0.00033 -0.00036
K1 0.00120 -0.00014 -0.00077
K2 -0.00066 0.00027 -0.00063
Cu1 -0.00206 -0.00054 -0.00190
Cu2 0.00085 -0.00004 -0.00067
Cu3 -0.00205 0.00171 0.00002
Cu4 0.00096 0.00015 0.00020
Ag1 0.00091 0.00165 0.00015
Ag2 0.00090 0.00001 -0.00072

Li1 moved by 0.00391 0.01448 0.00000; energy -90911.256049
Li1 -0.00704 -0.02450 0.00067
Li2 0.00312 -0.00027 -0.00179
Li3 -0.00191 0.00118 -0.00235
Li4 -0.00003 0.00024 -0.00006
Li5 -0.00022 0.00073 0.00035
Li6 0.00013 0.00068 -0.00040
Li7 -0.00287 0.00162 0.00290
Li8 0.00003 0.00039 -0.00047
Li9 0.00220 -0.00021 0.00389
Li10 0.00008 0.00013 0.00012
Li11 0.00010 -0.00087 -0.00048
Li12 -0.00020 -0.00100 0.00092
Li13 0.00007 -0.00089 0.00099
Li14 0.00031 0.00051 0.00148
Li15 0.00318 0.00009 -0.00123
Li16 0.00253 0.00042 0.00496
Li17 -0.00224 0.00139 -0.00234
Li18 -0.00301 0.00166 0.00279
Li19 0.00142 0.00692 0.00084
Na1 -0.00018 0.00024 -0.00083
Na2 0.00082 -0.00031 -0.00100
Na3 0.00033 -0.00029 -0.00038
Na4 -0.00023 0.00001 -0.00103
Na5 -0.00026 -0.00060 -0.00003
Cl1 0.00048 -0.00055 0.00034
Cl2 -0.00076 -0.00002 0.00197
Cl3 0.00032 -0.00111 -0.00171
Cl4 0.00005 0.00019 -0.00132
Cl5 0.00022 -0.00036 -0.00049
Cl6 -0.00076 -0.00056 0.00122
Cl7 -0.00069 -0.00172 -0.00154
Cl8 0.00015 0.00013 0.00046
Cl9 -0.00095 -0.00235 -0.00043
Cl10 0.00030 -0.00015 0.00018
Cl11 0.00064 -0.00056 -0.00068
Cl12 -0.00101 -0.00037 0.00188
Cl13 0.00152 0.00506 -0.00138
Cl14 0.00023 0.00135 -0.00013
Cl15 -0.00121 0.00045 -0.00091
Cl16 -0.00036 -0.00050 0.00092
Cl17 0.00052 0.00293 -0.00064
Cl18 0.00104 0.00488 -0.00098
Cl19 0.00112 0.00284 -0.00066
Cl20 0.00105 0.00349 -0.00105
Cl21 0.00000 0.00026 -0.00044
Cl22 -0.00050 -0.00188 -0.00030
Cl23 -0.00038 -0.00006 0.00137
Cl24 -0.00159 0.00049 -0.00164
Cl25 0.00001 -0.00021 0.00051
Cl26 0.00002 -0.00004 -0.00035
Cl27 -0.00003 -0.00007 0.00052
Cl28 0.00086 -0.00046 -0.00028
Cl29 -0.00034 -0.00041 0.00070
Cl30 -0.00018 0.00036 0.00075
Cl31 0.00112 0.00084 0.00100
Cl32 -0.00034 -0.00182 -0.00047
K1 0.00073 -0.00020 -0.00097
K2 -0.00068 0.00011 -0.00075
Cu1 -0.00175 -0.00055 -0.00210
Cu2 0.00105 0.00009 -0.00023
Cu3 0.00088 0.00069 0.00057
Cu4 0.00125 0.00000 0.00011
Ag1 0.00068 0.00162 0.00010
Ag2 0.00113 0.00093 -0.00069

Li1 moved by -0.00391 -0.01448 0.00000; energy -90911.256051
Li1 0.00669 0.02447 0.00065
Li2 -0.00336 0.00012 0.00254
Li3 0.00211 -0.00082 0.00377
Li4 0.00020 0.00013 0.00043
Li5 -0.00007 -0.00054 0.00000
Li6 -0.00019 -0.00064 -0.00036
Li7 0.00292 -0.00157 -0.00141
Li8 0.00005 0.00030 -0.00047
Li9 -0.00223 0.00006 -0.00227
Li10 -0.00032 -0.00005 -0.00032
Li11 0.00056 0.00090 -0.00051
Li12 -0.00021 0.00085 0.00122
Li13 0.00007 0.00065 0.00141
Li14 0.00047 -0.00079 0.00111
Li15 -0.00271 0.00022 0.00254
Li16 -0.00233 -0.00009 -0.00177
Li17 0.00155 -0.00131 0.00413
Li18 0.00207 -0.00158 -0.00102
Li19 -0.00212 -0.00645 0.00070
Na1 -0.00024 0.00013 -0.00079
Na2 0.00040 -0.00022 -0.00066
Na3 0.00024 -0.00038 -0.00036
Na4 0.00009 -0.00005 -0.00132
Na5 0.00004 0.00083 -0.00013
Cl1 0.00042 -0.00056 0.00061
Cl2 -0.00071 -0.00025 0.00222
Cl3 -0.00005 -0.00043 0.00079
Cl4 -0.00012 0.00035 0.00113
Cl5 0.00003 0.00001 -0.00041
Cl6 -0.00081 -0.00052 0.00101
Cl7 0.00025 0.00192 -0.00151
Cl8 0.00010 -0.00016 0.00050
Cl9 0.00013 0.00236 -0.00048
Cl10 0.00034 -0.00044 -0.00006
Cl11 -0.00149 0.00046 -0.00125
Cl12 -0.00087 -0.00012 0.00172
Cl13 -0.00205 -0.00542 -0.00056
Cl14 -0.00022 -0.00166 -0.00003
Cl15 0.00078 -0.00035 -0.00052
Cl16 0.00029 -0.00012 -0.00168
Cl17 -0.00076 -0.00276 -0.00049
Cl18 -0.00092 -0.00425 -0.00173
Cl19 -0.00048 -0.00320 -0.00067
Cl20 -0.00074 -0.00342 -0.00095
Cl21 -0.00001 -0.00032 -0.00052
Cl22 0.00027 0.00165 -0.00035
Cl23 0.00003 -0.00005 -0.00111
Cl24 0.00056 -0.00021 -0.00096
Cl25 -0.00011 -0.00029 0.00026
Cl26 -0.00001 0.00006 -0.00029
Cl27 0.00009 0.00029 0.00042
Cl28 -0.00114 0.00062 -0.00061
Cl29 -0.00020 -0.00029 0.00092
Cl30 -0.00013 0.00020 0.00088
Cl31 0.00115 0.00057 0.00088
Cl32 0.00057 0.00165 -0.00034
K1 0.00103 -0.00031 -0.00032
K2 -0.00047 0.00006 -0.00104
Cu1 -0.00211 -0.00046 -0.00168
Cu2 0.00050 0.00028 -0.00095
Cu3 0.00022 0.00031 -0.00010
Cu4 0.00150 -0.00028 0.00081
Ag1 0.00068 0.00150 0.00006
Ag2 0.00080 -0.00058 -0.00068

Li1 moved by 0.00290 0.00503 0.01383; energy -90911.256075
Li1 -0.00572 -0.00844 -0.02026
Li2 0.00032 -0.00170 -0.00142
Li3 -0.00106 -0.00229 -0.00076
Li4 0.00028 -0.00009 0.00002
Li5 -0.00012 0.00048 -0.00032
Li6 0.00001 0.00020 -0.00025
Li7 -0.00104 0.00233 0.00078
Li8 -0.00010 0.00035 -0.00005
Li9 0.00179 0.00269 0.00177
Li10 -0.00090 0.00056 0.00095
Li11 -0.00121 0.00017 0.00306
Li12 0.00166 -0.00106 -0.00247
Li13 0.00190 -0.00112 -0.00167
Li14 0.00048 0.00019 0.00083
Li15 0.00077 -0.00070 -0.00104
Li16 0.00207 0.00337 0.00260
Li17 -0.00157 -0.00254 -0.00059
Li18 -0.00148 0.00167 0.00084
Li19 0.00034 0.00271 0.00063
Na1 0.00069 -0.00008 0.00129
Na2 0.00058 -0.00040 -0.00004
Na3 0.00124 -0.00062 0.00177
Na4 -0.00026 0.00017 -0.00039
Na5 -0.00157 0.00021 0.00277
Cl1 0.00007 -0.00119 0.00000
Cl2 -0.00059 -0.00016 0.00066
Cl3 0.00036 -0.00230 -0.00146
Cl4 -0.00016 -0.00086 -0.00135
Cl5 0.00018 -0.00082 -0.00037
Cl6 -0.00070 0.00023 0.00036
Cl7 -0.00035 -0.00064 -0.00104
Cl8 0.00029 -0.00006 -0.00054
Cl9 -0.00065 -0.00088 0.00026
Cl10 -0.00021 0.00034 -0.00007
Cl11 -0.00035 0.00017 0.00043
Cl12 -0.00082 -0.00015 0.00104
Cl13 0.00101 0.00192 0.00205
Cl14 0.00271 -0.00051 -0.00002
Cl15 -0.00062 -0.00028 0.00052
Cl16 0.00059 0.00070 -0.00042
Cl17 -0.00228 0.00170 0.00437
Cl18 0.00086 0.00154 0.00208
Cl19 0.00317 0.00021 0.00511
Cl20 -0.00009 0.00161 0.00098
Cl21 -0.00046 0.00072 -0.00061
Cl22 -0.00032 -0.00071 0.00023
Cl23 0.00029 0.00104 -0.00013
Cl24 -0.00090 -0.00010 0.00019
Cl25 -0.00016 0.00073 -0.00020
Cl26 0.00014 -0.00048 -0.00037
Cl27 0.00008 0.00010 -0.00020
Cl28 -0.00008 0.00040 0.00058
Cl29 -0.00027 -0.00066 -0.00046
Cl30 -0.00043 -0.00038 -0.00004
Cl31 0.00115 0.00073 0.00019
Cl32 0.00007 -0.00079 0.00004
K1 0.00075 -0.00050 0.00030
K2 -0.00065 0.00021 -0.00004
Cu1 -0.00196 -0.00056 -0.00128
Cu2 0.00096 0.00044 0.00036
Cu3 -0.00017 0.00128 0.00048
Cu4 0.00126 -0.00025 0.00015
Ag1 0.00030 0.00165 0.00060
Ag2 0.00090 0.00052 -0.00044

Li1 moved by -0.00290 -0.00503 -0.01383; energy -90911.256056
Li1 0.00522 0.00831 0.02190
Li2 -0.00062 0.00156 0.00220
Li3 0.00129 0.00267 0.00222
Li4 -0.00011 0.00047 0.00035
Li5 -0.00017 -0.00029 0.00068
Li6 -0.00007 -0.00016 -0.00050
Li7 0.00107 -0.00228 0.00074
Li8 0.00018 0.00033 -0.00088
Li9 -0.00181 -0.00288 -0.00012
Li10 0.00066 -0.00048 -0.00115
Li11 0.00190 -0.00013 -0.00410
Li12 -0.00205 0.00090 0.00460
Li13 -0.00178 0.00088 0.00407
Li14 0.00030 -0.00046 0.00175
Li15 -0.00026 0.00100 0.00232
Li16 -0.00187 -0.00300 0.00056
Li17 0.00086 0.00261 0.00233
Li18 0.00057 -0.00159 0.00091
Li19 -0.00105 -0.00224 0.00092
Na1 -0.00111 0.00045 -0.00292
Na2 0.00065 -0.00014 -0.00162
Na3 -0.00066 -0.00005 -0.00250
Na4 0.00012 -0.00021 -0.00197
Na5 0.00133 0.00002 -0.00289
Cl1 0.00083 0.00008 0.00095
Cl2 -0.00088 -0.00011 0.00353
Cl3 -0.00009 0.00074 0.00055
Cl4 0.00008 0.00142 0.00115
Cl5 0.00007 0.00046 -0.00054
Cl6 -0.00086 -0.00130 0.00187
Cl7 -0.00008 0.00083 -0.00199
Cl8 -0.00004 0.00003 0.00150
Cl9 -0.00019 0.00090 -0.00115
Cl10 0.00085 -0.00092 0.00019
Cl11 -0.00048 -0.00027 -0.00235
Cl12 -0.00106 -0.00033 0.00256
Cl13 -0.00124 -0.00137 -0.00400
Cl14 -0.00268 0.00019 -0.00012
Cl15 0.00018 0.00040 -0.00195
Cl16 -0.00065 -0.00131 -0.00033
Cl17 0.00228 -0.00157 -0.00563
Cl18 -0.00093 -0.00178 -0.00479
Cl19 -0.00300 -0.00043 -0.00707
Cl20 0.00068 -0.00160 -0.00254
Cl21 0.00045 -0.00079 -0.00035
Cl22 0.00010 0.00047 -0.00088
Cl23 -0.00065 -0.00116 0.00037
Cl24 -0.00011 0.00036 -0.00278
Cl25 0.00006 -0.00124 0.00097
Cl26 -0.00013 0.00051 -0.00027
Cl27 -0.00002 0.00011 0.00114
Cl28 -0.00021 -0.00026 -0.00148
Cl29 -0.00027 -0.00004 0.00207
Cl30 0.00012 0.00095 0.00167
Cl31 0.00111 0.00068 0.00169
Cl32 0.00015 0.00062 -0.00086
K1 0.00101 -0.00001 -0.00159
K2 -0.00050 -0.00004 -0.00174
Cu1 -0.00190 -0.00046 -0.00250
Cu2 0.00060 -0.00007 -0.00153
Cu3 0.00128 -0.00027 -0.00001
Cu4 0.00150 -0.00003 0.00076
Ag1 0.00106 0.00148 -0.00045
Ag2 0.00104 -0.00016 -0.00093

Li2 moved by 0.01500 0.00000 0.00000; energy -90911.256051
Li1 0.00136 0.00288 -0.00015
Li2 -0.02516 0.00098 0.00133
Li3 0.00414 -0.00096 0.00192
Li4 0.00193 0.00304 -0.00074
Li5 0.00019 -0.00005 0.00020
Li6 -0.00163 -0.00155 -0.00078
Li7 0.00068 0.00164 0.00078
Li8 0.00032 0.00016 -0.00026
Li9 0.00032 -0.00021 0.00083
Li10 -0.00169 -0.00263 0.00001
Li11 0.00102 0.00234 0.00070
Li12 -0.00151 -0.00137 0.00074
Li13 0.00365 -0.00105 0.00274
Li14 0.00115 0.00151 0.00240
Li15 0.00047 -0.00018 0.00082
Li16 -0.00287 0.00071 0.00000
Li17 -0.00032 0.00018 0.00094
Li18 0.00214 -0.00073 -0.00030
Li19 -0.00183 -0.00216 0.00081
Na1 0.00197 -0.00019 -0.00171
Na2 -0.00174 0.00022 -0.00200
Na3 -0.00007 -0.00048 -0.00043
Na4 -0.00004 0.00006 -0.00103
Na5 0.00018 0.00024 -0.00015
Cl1 0.00068 -0.00072 -0.00050
Cl2 -0.00095 -0.00046 0.00192
Cl3 -0.00006 -0.00055 0.00071
Cl4 0.00005 -0.00019 -0.00003
Cl5 -0.00020 -0.00056 -0.00060
Cl6 -0.00051 -0.00064 0.00081
Cl7 0.00059 0.00003 -0.00158
Cl8 0.00116 -0.00010 0.00047
Cl9 -0.00094 0.00105 -0.00017
Cl10 0.00034 -0.00002 0.00001
Cl11 -0.00033 -0.00051 -0.00089
Cl12 -0.00132 -0.00029 0.00250
Cl13 -0.00007 -0.00013 -0.00106
Cl14 -0.00132 -0.00023 0.00002
Cl15 -0.00060 0.00122 -0.00101
Cl16 -0.00021 -0.00032 -0.00042
Cl17 0.00287 -0.00037 -0.00069
Cl18 0.00188 -0.00012 -0.00094
Cl19 -0.00195 -0.00079 -0.00113
Cl20 0.00085 -0.00035 -0.00045
Cl21 0.00679 -0.00100 -0.00322
Cl22 0.00305 -0.00009 -0.00040
Cl23 0.00451 -0.00036 0.00212
Cl24 0.00114 0.00026 -0.00231
Cl25 -0.00166 -0.00063 0.00055
Cl26 0.00005 -0.00036 -0.00044
Cl27 0.00078 -0.00017 0.00102
Cl28 -0.00239 -0.00040 -0.00093
Cl29 -0.00024 -0.00002 0.00075
Cl30 -0.00076 0.00122 0.00111
Cl31 0.00101 0.00076 0.00093
Cl32 -0.00023 0.00111 -0.00059
K1 0.00160 -0.00043 0.00019
K2 -0.00040 -0.00002 -0.00111
Cu1 -0.00182 -0.00045 -0.00199
Cu2 0.00101 0.00014 -0.00088
Cu3 0.00213 0.00039 0.00198
Cu4 0.00122 -0.00009 0.00042
Ag1 0.00052 0.00189 0.00019
Ag2 0.00105 -0.00015 -0.00100

Li2 moved by -0.01500 0.00000 0.00000; energy -90911.256056
Li1 -0.00186 -0.00297 0.00163
Li2 0.02472 -0.00105 -0.00025
Li3 -0.00396 0.00134 -0.00049
Li4 -0.00176 -0.00263 0.00111
Li5 -0.00049 0.00024 0.00016
Li6 0.00158 0.00158 0.00004
Li7 -0.00066 -0.00160 0.00074
Li8 -0.00024 0.00052 -0.00067
Li9 -0.00033 0.00004 0.00082
Li10 0.00144 0.00270 -0.00022
Li11 -0.00035 -0.00231 -0.00172
Li12 0.00110 0.00122 0.00140
Li13 -0.00350 0.00080 -0.00032
Li14 -0.00038 -0.00177 0.00019
Li15 0.00003 0.00048 0.00048
Li16 0.00306 -0.00037 0.00315
Li17 -0.00039 -0.00011 0.00081
Li18 -0.00306 0.00080 0.00206
Li19 0.00114 0.00263 0.00072
Na1 -0.00238 0.00056 0.00008
Na2 0.00296 -0.00075 0.00034
Na3 0.00064 -0.00019 -0.00030
Na4 -0.00010 -0.00010 -0.00132
Na5 -0.00040 -0.00001 -0.00001
Cl1 0.00023 -0.00039 0.00145
Cl2 -0.00052 0.00020 0.00227
Cl3 0.00032 -0.00100 -0.00163
Cl4 -0.00013 0.00075 -0.00018
Cl5 0.00045 0.00021 -0.00030
Cl6 -0.00106 -0.00044 0.00142
Cl7 -0.00103 0.00016 -0.00146
Cl8 -0.00091 0.00007 0.00049
Cl9 0.00010 -0.00104 -0.00074
Cl10 0.00029 -0.00056 0.00011
Cl11 -0.00050 0.00041 -0.00103
Cl12 -0.00056 -0.00020 0.00111
Cl13 -0.00016 0.00074 -0.00090
Cl14 0.00136 -0.00009 -0.00018
Cl15 0.00016 -0.00110 -0.00043
Cl16 0.00014 -0.00030 -0.00033
Cl17 -0.00303 0.00053 -0.00051
Cl18 -0.00234 -0.00012 -0.00151
Cl19 0.00254 0.00045 -0.00029
Cl20 -0.00051 0.00041 -0.00152
Cl21 -0.00617 0.00074 0.00185
Cl22 -0.00326 -0.00014 -0.00025
Cl23 -0.00502 0.00028 -0.00212
Cl24 -0.00207 -0.00001 -0.00017
Cl25 0.00155 0.00012 0.00022
Cl26 -0.00003 0.00039 -0.00021
Cl27 -0.00072 0.00038 -0.00008
Cl28 0.00209 0.00054 0.00003
Cl29 -0.00031 -0.00068 0.00086
Cl30 0.00045 -0.00065 0.00053
Cl31 0.00126 0.00065 0.00095
Cl32 0.00045 -0.00128 -0.00022
K1 0.00016 -0.00008 -0.00148
K2 -0.00076 0.00019 -0.00067
Cu1 -0.00204 -0.00056 -0.00179
Cu2 0.00055 0.00023 -0.00029
Cu3 -0.00104 0.00061 -0.00153
Cu4 0.00153 -0.00019 0.00049
Ag1 0.00084 0.00124 -0.00004
Ag2 0.00089 0.00051 -0.00036

Li2 moved by 0.00391 0.01448 0.00000; energy -90911.256080
Li1 0.00296 -0.00021 -0.00143
Li2 -0.00567 -0.02054 0.00043
Li3 0.00013 -0.00065 0.00061
Li4 0.00328 -0.00020 -0.00186
Li5 -0.00020 0.00069 0.00037
Li6 -0.00192 0.00131 -0.00359
Li7 0.00178 0.00670 0.00085
Li8 -0.00013 0.00038 -0.00073
Li9 -0.00006 0.00058 0.00103
Li10 -0.00294 0.00146 0.00189
Li11 0.00258 0.00023 0.00269
Li12 -0.00195 0.00089 -0.00183
Li13 0.00007 -0.00088 0.00101
Li14 0.00239 -0.00018 0.00420
Li15 0.00014 0.00023 0.00037
Li16 -0.00013 -0.00067 0.00156
Li17 -0.00021 0.00065 0.00085
Li18 -0.00019 0.00007 0.00105
Li19 -0.00317 0.00166 0.00289
Na1 -0.00014 0.00021 -0.00058
Na2 0.00044 -0.00100 -0.00081
Na3 0.00007 -0.00026 -0.00077
Na4 0.00008 0.00053 -0.00120
Na5 0.00006 0.00007 -0.00023
Cl1 0.00042 -0.00057 0.00049
Cl2 -0.00078 -0.00014 0.00198
Cl3 0.00019 -0.00058 -0.00043
Cl4 -0.00050 -0.00154 -0.00011
Cl5 0.00009 -0.00014 -0.00055
Cl6 -0.00083 -0.00059 0.00110
Cl7 -0.00008 0.00005 -0.00285
Cl8 0.00034 -0.00014 -0.00071
Cl9 -0.00037 -0.00006 -0.00052
Cl10 0.00033 -0.00035 0.00018
Cl11 -0.00084 -0.00189 -0.00093
Cl12 -0.00096 -0.00013 0.00181
Cl13 -0.00054 -0.00146 -0.00096
Cl14 0.00005 -0.00004 -0.00002
Cl15 0.00067 -0.00040 -0.00051
Cl16 -0.00009 -0.00052 -0.00033
Cl17 0.00044 0.00165 -0.00052
Cl18 0.00064 0.00296 -0.00147
Cl19 -0.00068 0.00014 -0.00086
Cl20 0.00000 0.00001 0.00010
Cl21 0.00052 0.00309 -0.00044
Cl22 0.00070 0.00287 -0.00030
Cl23 0.00083 0.00355 0.00016
Cl24 0.00020 0.00274 -0.00132
Cl25 -0.00005 0.00003 0.00045
Cl26 -0.00037 -0.00180 -0.00031
Cl27 -0.00011 0.00005 0.00178
Cl28 -0.00117 0.00050 -0.00069
Cl29 -0.00023 -0.00042 0.00091
Cl30 -0.00011 0.00014 0.00079
Cl31 0.00106 0.00060 0.00098
Cl32 0.00115 -0.00057 -0.00011
K1 0.00091 -0.00023 -0.00064
K2 -0.00071 0.00011 -0.00077
Cu1 -0.00182 -0.00054 -0.00204
Cu2 0.00076 0.00024 -0.00056
Cu3 0.00050 0.00071 0.00005
Cu4 0.00138 -0.00008 0.00043
Ag1 0.00092 0.00146 0.00056
Ag2 0.00082 0.00020 -0.00058

Li2 moved by -0.00391 -0.01448 0.00000; energy -90911.256084
Li1 -0.00350 0.00018 0.00292
Li2 0.00536 0.02033 0.00025
Li3 0.00012 0.00101 0.00084
Li4 -0.00308 0.00056 0.00221
Li5 -0.00008 -0.00051 -0.00001
Li6 0.00184 -0.00127 0.00280
Li7 -0.00176 -0.00665 0.00066
Li8 0.00021 0.00030 -0.00021
Li9 0.00004 -0.00075 0.00062
Li10 0.00275 -0.00138 -0.00212
Li11 -0.00194 -0.00018 -0.00374
Li12 0.00157 -0.00103 0.00401
Li13 0.00004 0.00066 0.00138
Li14 -0.00159 -0.00011 -0.00158
Li15 0.00035 0.00007 0.00093
Li16 0.00030 0.00101 0.00158
Li17 -0.00050 -0.00057 0.00091
Li18 -0.00071 -0.00001 0.00070
Li19 0.00243 -0.00120 -0.00132
Na1 -0.00029 0.00016 -0.00104
Na2 0.00077 0.00047 -0.00083
Na3 0.00049 -0.00041 0.00004
Na4 -0.00022 -0.00058 -0.00116
Na5 -0.00029 0.00016 0.00007
Cl1 0.00049 -0.00054 0.00046
Cl2 -0.00069 -0.00013 0.00221
Cl3 0.00007 -0.00097 -0.00047
Cl4 0.00043 0.00209 -0.00007
Cl5 0.00015 -0.00021 -0.00035
Cl6 -0.00074 -0.00049 0.00113
Cl7 -0.00036 0.00015 -0.00020
Cl8 -0.00010 0.00010 0.00169
Cl9 -0.00046 0.00009 -0.00038
Cl10 0.00030 -0.00024 -0.00007
Cl11 0.00000 0.00179 -0.00101
Cl12 -0.00092 -0.00036 0.00179
Cl13 0.00034 0.00207 -0.00101
Cl14 -0.00002 -0.00029 -0.00013
Cl15 -0.00112 0.00051 -0.00093
Cl16 0.00003 -0.00009 -0.00042
Cl17 -0.00077 -0.00224 -0.00066
Cl18 -0.00069 -0.00330 -0.00126
Cl19 0.00127 -0.00051 -0.00056
Cl20 0.00034 0.00004 -0.00208
Cl21 -0.00060 -0.00313 -0.00047
Cl22 -0.00070 -0.00230 -0.00034
Cl23 -0.00114 -0.00369 0.00016
Cl24 -0.00123 -0.00246 -0.00130
Cl25 -0.00006 -0.00053 0.00032
Cl26 0.00037 0.00184 -0.00032
Cl27 0.00017 0.00017 -0.00083
Cl28 0.00086 -0.00034 -0.00020
Cl29 -0.00032 -0.00027 0.00070
Cl30 -0.00020 0.00043 0.00084
Cl31 0.00120 0.00081 0.00090
Cl32 -0.00091 0.00041 -0.00070
K1 0.00086 -0.00029 -0.00064
K2 -0.00044 0.00006 -0.00102
Cu1 -0.00204 -0.00048 -0.00174
Cu2 0.00080 0.00013 -0.00063
Cu3 0.00058 0.00030 0.00039
Cu4 0.00138 -0.00021 0.00049
Ag1 0.00045 0.00167 -0.00040
Ag2 0.00112 0.00015 -0.00079

Li2 moved by 0.00290 0.00503 0.01383; energy -90911.256068
Li1 0.00022 -0.00164 -0.00108
Li2 -0.00379 -0.00720 -0.02177
Li3 0.00165 -0.00063 -0.00278
Li4 0.00062 -0.00139 -0.00150
Li5 -0.00009 0.00044 -0.00029
Li6 -0.00127 -0.00269 -0.00176
Li7 0.00070 0.00248 0.00066
Li8 0.00015 -0.00001 -0.00051
Li9 0.00000 0.00021 0.00045
Li10 -0.00111 0.00216 -0.00006
Li11 0.00231 0.00325 0.00061
Li12 -0.00115 -0.00238 -0.00029
Li13 0.00133 -0.00090 -0.00196
Li14 0.00209 0.00221 0.00223
Li15 0.00030 -0.00010 0.00046
Li16 -0.00144 0.00034 0.00478
Li17 -0.00031 0.00024 0.00093
Li18 -0.00118 0.00072 0.00170
Li19 -0.00143 0.00235 0.00081
Na1 -0.00064 0.00062 -0.00002
Na2 -0.00083 -0.00019 0.00229
Na3 0.00013 -0.00065 0.00046
Na4 0.00000 0.00013 -0.00078
Na5 -0.00002 -0.00009 0.00071
Cl1 0.00053 -0.00074 -0.00124
Cl2 -0.00096 -0.00071 0.00123
Cl3 0.00031 -0.00097 -0.00130
Cl4 -0.00009 -0.00045 0.00032
Cl5 -0.00013 -0.00094 -0.00099
Cl6 -0.00062 -0.00070 -0.00004
Cl7 -0.00014 -0.00107 -0.00272
Cl8 0.00034 -0.00128 -0.00083
Cl9 -0.00030 -0.00060 -0.00042
Cl10 0.00033 0.00018 -0.00045
Cl11 -0.00047 -0.00080 -0.00049
Cl12 -0.00075 -0.00019 0.00099
Cl13 -0.00028 -0.00029 -0.00047
Cl14 -0.00110 0.00049 -0.00022
Cl15 -0.00019 0.00024 0.00046
Cl16 0.00001 -0.00028 -0.00098
Cl17 0.00034 0.00041 0.00255
Cl18 0.00064 0.00085 0.00170
Cl19 -0.00004 -0.00036 0.00068
Cl20 0.00060 0.00102 -0.00123
Cl21 -0.00089 0.00126 0.00354
Cl22 0.00059 0.00119 0.00279
Cl23 0.00230 0.00072 0.00598
Cl24 -0.00129 0.00122 -0.00028
Cl25 -0.00068 0.00057 0.00050
Cl26 -0.00027 -0.00057 0.00019
Cl27 0.00063 0.00112 0.00007
Cl28 -0.00042 -0.00013 0.00068
Cl29 -0.00027 0.00011 0.00021
Cl30 0.00003 -0.00017 0.00073
Cl31 0.00106 0.00085 0.00032
Cl32 0.00019 0.00031 0.00083
K1 0.00162 -0.00047 0.00119
K2 -0.00064 0.00026 0.00000
Cu1 -0.00194 -0.00060 -0.00127
Cu2 0.00070 0.00026 -0.00061
Cu3 0.00265 0.00049 0.00324
Cu4 0.00098 0.00010 0.00070
Ag1 0.00070 0.00195 0.00133
Ag2 0.00071 0.00046 0.00006

Li2 moved by -0.00290 -0.00503 -0.01383; energy -90911.256058
Li1 -0.00071 0.00159 0.00254
Li2 0.00373 0.00697 0.02276
Li3 -0.00142 0.00100 0.00424
Li4 -0.00047 0.00176 0.00188
Li5 -0.00020 -0.00025 0.00065
Li6 0.00122 0.00273 0.00102
Li7 -0.00067 -0.00243 0.00085
Li8 -0.00006 0.00069 -0.00042
Li9 -0.00001 -0.00038 0.00120
Li10 0.00088 -0.00209 -0.00014
Li11 -0.00167 -0.00325 -0.00162
Li12 0.00075 0.00222 0.00242
Li13 -0.00120 0.00066 0.00434
Li14 -0.00129 -0.00246 0.00036
Li15 0.00020 0.00040 0.00083
Li16 0.00159 0.00000 -0.00158
Li17 -0.00039 -0.00016 0.00082
Li18 0.00028 -0.00065 0.00006
Li19 0.00072 -0.00188 0.00072
Na1 0.00021 -0.00025 -0.00161
Na2 0.00207 -0.00035 -0.00398
Na3 0.00044 -0.00002 -0.00119
Na4 -0.00014 -0.00018 -0.00157
Na5 -0.00021 0.00032 -0.00086
Cl1 0.00038 -0.00037 0.00218
Cl2 -0.00051 0.00044 0.00296
Cl3 -0.00005 -0.00058 0.00040
Cl4 0.00002 0.00100 -0.00052
Cl5 0.00037 0.00058 0.00008
Cl6 -0.00094 -0.00038 0.00227
Cl7 -0.00029 0.00126 -0.00033
Cl8 -0.00009 0.00127 0.00179
Cl9 -0.00054 0.00062 -0.00048
Cl10 0.00031 -0.00076 0.00057
Cl11 -0.00036 0.00070 -0.00143
Cl12 -0.00113 -0.00030 0.00261
Cl13 0.00006 0.00091 -0.00148
Cl14 0.00112 -0.00081 0.00007
Cl15 -0.00025 -0.00012 -0.00188
Cl16 -0.00008 -0.00033 0.00024
Cl17 -0.00050 -0.00030 -0.00376
Cl18 -0.00080 -0.00115 -0.00434
Cl19 0.00063 0.00001 -0.00210
Cl20 -0.00026 -0.00096 -0.00073
Cl21 0.00096 -0.00134 -0.00454
Cl22 -0.00079 -0.00134 -0.00344
Cl23 -0.00307 -0.00073 -0.00632
Cl24 0.00048 -0.00101 -0.00197
Cl25 0.00058 -0.00107 0.00026
Cl26 0.00028 0.00060 -0.00084
Cl27 -0.00058 -0.00091 0.00087
Cl28 0.00012 0.00028 -0.00156
Cl29 -0.00028 -0.00081 0.00140
Cl30 -0.00033 0.00073 0.00090
Cl31 0.00120 0.00057 0.00155
Cl32 0.00003 -0.00048 -0.00165
K1 0.00014 -0.00004 -0.00249
K2 -0.00051 -0.00009 -0.00179
Cu1 -0.00192 -0.00041 -0.00250
Cu2 0.00086 0.00010 -0.00056
Cu3 -0.00155 0.00052 -0.00276
Cu4 0.00178 -0.00039 0.00021
Ag1 0.00066 0.00118 -0.00117
Ag2 0.00122 -0.00010 -0.00142

Li3 moved by 0.01500 0.00000 0.00000; energy -90911.256051
Li1 -0.00157 -0.00175 0.00036
Li2 0.00393 -0.00116 0.00160
Li3 -0.02535 0.00280 -0.00893
Li4 0.00372 -0.00074 0.00113
Li5 -0.00153 -0.00238 0.00016
Li6 0.00175 0.00250 -0.00107
Li7 0.00036 -0.00011 0.00078
Li8 -0.00151 -0.00172 -0.00079
Li9 0.00065 0.00161 0.00094
Li10 0.00022 -0.00014 -0.00003
Li11 -0.00092 -0.00248 -0.00034
Li12 0.00013 -0.00028 0.00125
Li13 0.00188 0.00259 0.00036
Li14 0.00310 -0.00080 0.00014
Li15 0.00023 0.00033 0.00070
Li16 0.00155 -0.00006 0.00301
Li17 -0.00030 -0.00001 0.00073
Li18 -0.00345 0.00064 -0.00040
Li19 0.00056 0.00233 0.00208
Na1 0.00050 0.00225 0.00054
Na2 0.00257 -0.00056 -0.00179
Na3 0.00052 -0.00031 -0.00042
Na4 0.00023 -0.00028 -0.00110
Na5 -0.00056 0.00000 0.00000
Cl1 0.00023 -0.00052 0.00053
Cl2 -0.00030 -0.00010 0.00209
Cl3 0.00055 -0.00102 -0.00127
Cl4 -0.00001 -0.00012 -0.00022
Cl5 -0.00001 0.00003 0.00073
Cl6 -0.00097 -0.00045 0.00165
Cl7 -0.00075 -0.00025 -0.00184
Cl8 -0.00048 0.00096 0.00081
Cl9 0.00054 -0.00012 -0.00050
Cl10 0.00019 -0.00033 0.00002
Cl11 -0.00093 0.00076 -0.00068
Cl12 -0.00123 -0.00066 0.00133
Cl13 -0.00002 -0.00016 -0.00092
Cl14 0.00039 -0.00056 0.00037
Cl15 -0.00018 -0.00030 -0.00082
Cl16 0.00021 -0.00038 -0.00038
Cl17 -0.00050 0.00124 -0.00081
Cl18 0.00359 -0.00025 0.00023
Cl19 0.00323 -0.00111 -0.00067
Cl20 -0.00007 0.00067 -0.00135
Cl21 -0.00214 -0.00056 -0.00090
Cl22 -0.00235 -0.00063 -0.00080
Cl23 0.00346 -0.00026 -0.00025
Cl24 -0.00189 -0.00020 -0.00116
Cl25 0.00866 -0.00170 0.00774
Cl26 -0.00041 0.00130 -0.00043
Cl27 -0.00132 -0.00034 0.00068
Cl28 0.00047 0.00060 0.00034
Cl29 -0.00010 -0.00054 0.00105
Cl30 0.00003 -0.00018 0.00095
Cl31 0.00105 0.00138 0.00029
Cl32 0.00312 -0.00079 -0.00030
K1 -0.00104 0.00019 -0.00118
K2 -0.00062 0.00007 -0.00103
Cu1 -0.00177 -0.00047 -0.00156
Cu2 0.00075 0.00026 -0.00047
Cu3 0.00080 0.00069 0.00014
Cu4 0.00153 -0.00037 0.00023
Ag1 0.00080 0.00143 -0.00002
Ag2 0.00076 0.00051 -0.00051

Li3 moved by -0.01500 0.00000 0.00000; energy -90911.256048
Li1 0.00106 0.00170 0.00110
Li2 -0.00417 0.00102 -0.00082
Li3 0.02557 -0.00248 0.01072
Li4 -0.00357 0.00113 -0.00078
Li5 0.00126 0.00258 0.00019
Li6 -0.00180 -0.00244 0.00031
Li7 -0.00035 0.00016 0.00073
Li8 0.00161 0.00239 -0.00013
Li9 -0.00066 -0.00177 0.00071
Li10 -0.00045 0.00021 -0.00018
Li11 0.00157 0.00250 -0.00067
Li12 -0.00052 0.00013 0.00090
Li13 -0.00176 -0.00285 0.00204
Li14 -0.00234 0.00052 0.00246
Li15 0.00027 -0.00003 0.00059
Li16 -0.00138 0.00040 0.00014
Li17 -0.00041 0.00009 0.00102
Li18 0.00256 -0.00057 0.00216
Li19 -0.00127 -0.00186 -0.00053
Na1 -0.00091 -0.00189 -0.00218
Na2 -0.00134 0.00003 0.00013
Na3 0.00004 -0.00036 -0.00031
Na4 -0.00038 0.00023 -0.00126
Na5 0.00033 0.00023 -0.00015
Cl1 0.00068 -0.00059 0.00041
Cl2 -0.00116 -0.00017 0.00210
Cl3 -0.00029 -0.00054 0.00036
Cl4 -0.00006 0.00067 0.00002
Cl5 0.00026 -0.00039 -0.00164
Cl6 -0.00060 -0.00063 0.00058
Cl7 0.00031 0.00045 -0.00120
Cl8 0.00072 -0.00098 0.00015
Cl9 -0.00139 0.00013 -0.00040
Cl10 0.00044 -0.00025 0.00009
Cl11 0.00010 -0.00086 -0.00125
Cl12 -0.00065 0.00017 0.00227
Cl13 -0.00019 0.00077 -0.00104
Cl14 -0.00036 0.00025 -0.00053
Cl15 -0.00027 0.00042 -0.00061
Cl16 -0.00028 -0.00023 -0.00036
Cl17 0.00036 -0.00108 -0.00039
Cl18 -0.00355 -0.00012 -0.00273
Cl19 -0.00266 0.00076 -0.00075
Cl20 0.00041 -0.00061 -0.00061
Cl21 0.00214 0.00050 -0.00006
Cl22 0.00213 0.00039 0.00015
Cl23 -0.00340 0.00002 0.00022
Cl24 0.00088 0.00048 -0.00144
Cl25 -0.00903 0.00131 -0.00743
Cl26 0.00041 -0.00127 -0.00021
Cl27 0.00137 0.00055 0.00027
Cl28 -0.00108 -0.00037 -0.00104
Cl29 -0.00045 -0.00016 0.00056
Cl30 -0.00035 0.00075 0.00068
Cl31 0.00121 0.00003 0.00159
Cl32 -0.00288 0.00064 -0.00052
K1 0.00279 -0.00070 -0.00010
K2 -0.00053 0.00010 -0.00075
Cu1 -0.00209 -0.00054 -0.00221
Cu2 0.00081 0.00011 -0.00070
Cu3 0.00030 0.00032 0.00032
Cu4 0.00122 0.00009 0.00069
Ag1 0.00056 0.00170 0.00018
Ag2 0.00118 -0.00016 -0.00086

Li3 moved by 0.00391 0.01448 0.00000; energy -90911.256117
Li1 -0.00224 0.00097 -0.00212
Li2 -0.00021 -0.00088 0.00027
Li3 -0.00400 -0.01626 0.00075
Li4 0.00008 -0.00041 0.00011
Li5 -0.00278 0.00157 0.00215
Li6 0.00290 -0.00046 -0.00220
Li7 -0.00005 0.00065 0.00099
Li8 -0.00218 0.00124 -0.00328
Li9 0.00169 0.00659 0.00120
Li10 -0.00022 0.00062 0.00017
Li11 -0.00216 0.00125 0.00139
Li12 -0.00029 -0.00002 0.00078
Li13 0.00314 -0.00047 -0.00068
Li14 0.00057 -0.00007 0.00152
Li15 0.00039 0.00076 0.00055
Li16 0.00012 0.00034 0.00144
Li17 -0.00039 0.00004 0.00081
Li18 -0.00064 -0.00080 0.00094
Li19 0.00185 0.00036 0.00388
Na1 0.00179 0.00040 0.00203
Na2 0.00064 -0.00024 -0.00063
Na3 0.00037 -0.00036 -0.00048
Na4 -0.00013 0.00004 -0.00137
Na5 -0.00028 0.00016 -0.00034
Cl1 0.00044 -0.00060 0.00049
Cl2 -0.00062 -0.00041 0.00133
Cl3 0.00011 -0.00066 -0.00040
Cl4 -0.00052 -0.00160 -0.00010
Cl5 0.00021 0.00002 -0.00043
Cl6 -0.00077 -0.00046 0.00112
Cl7 -0.00022 0.00023 -0.00159
Cl8 0.00016 -0.00008 0.00043
Cl9 -0.00031 -0.00016 -0.00182
Cl10 0.00032 -0.00047 0.00006
Cl11 -0.00040 -0.00014 -0.00100
Cl12 -0.00089 -0.00010 0.00180
Cl13 -0.00041 -0.00161 -0.00085
Cl14 -0.00030 -0.00006 0.00069
Cl15 -0.00067 -0.00154 -0.00064
Cl16 -0.00012 -0.00045 -0.00036
Cl17 0.00085 -0.00039 -0.00045
Cl18 0.00060 0.00267 -0.00158
Cl19 0.00045 -0.00043 -0.00060
Cl20 0.00019 0.00008 -0.00084
Cl21 -0.00077 0.00036 -0.00073
Cl22 -0.00111 0.00027 -0.00056
Cl23 0.00066 0.00326 0.00004
Cl24 -0.00047 0.00035 -0.00127
Cl25 0.00046 0.00329 -0.00010
Cl26 0.00086 -0.00040 -0.00016
Cl27 0.00008 0.00032 0.00053
Cl28 0.00055 0.00314 -0.00056
Cl29 -0.00045 -0.00050 0.00145
Cl30 -0.00042 -0.00150 0.00099
Cl31 0.00119 0.00081 0.00097
Cl32 0.00038 0.00054 -0.00017
K1 0.00080 -0.00083 -0.00068
K2 -0.00062 0.00009 -0.00095
Cu1 -0.00193 -0.00051 -0.00192
Cu2 0.00094 0.00060 -0.00069
Cu3 0.00078 0.00034 0.00020
Cu4 0.00127 -0.00013 0.00054
Ag1 0.00055 0.00154 0.00024
Ag2 0.00119 0.00008 -0.00032

Li3 moved by -0.00391 -0.01448 0.00000; energy -90911.256110
Li1 0.00177 -0.00102 0.00362
Li2 -0.00009 0.00076 0.00050
Li3 0.00417 0.01663 0.00066
Li4 0.00011 0.00078 0.00026
Li5 0.00245 -0.00139 -0.00177
Li6 -0.00293 0.00047 0.00143
Li7 0.00008 -0.00061 0.00052
Li8 0.00223 -0.00057 0.00231
Li9 -0.00170 -0.00675 0.00045
Li10 -0.00002 -0.00055 -0.00039
Li11 0.00286 -0.00121 -0.00243
Li12 -0.00011 -0.00013 0.00137
Li13 -0.00305 0.00026 0.00310
Li14 0.00022 -0.00022 0.00106
Li15 0.00010 -0.00046 0.00075
Li16 0.00005 0.00000 0.00170
Li17 -0.00032 0.00004 0.00095
Li18 -0.00026 0.00087 0.00079
Li19 -0.00254 0.00009 -0.00230
Na1 -0.00223 -0.00002 -0.00369
Na2 0.00058 -0.00029 -0.00103
Na3 0.00020 -0.00031 -0.00025
Na4 -0.00001 -0.00008 -0.00099
Na5 0.00006 0.00007 0.00019
Cl1 0.00047 -0.00051 0.00046
Cl2 -0.00085 0.00014 0.00286
Cl3 0.00015 -0.00089 -0.00049
Cl4 0.00044 0.00215 -0.00009
Cl5 0.00004 -0.00038 -0.00047
Cl6 -0.00079 -0.00062 0.00111
Cl7 -0.00022 -0.00003 -0.00145
Cl8 0.00009 0.00005 0.00053
Cl9 -0.00052 0.00018 0.00090
Cl10 0.00032 -0.00011 0.00005
Cl11 -0.00044 0.00005 -0.00093
Cl12 -0.00099 -0.00040 0.00179
Cl13 0.00019 0.00224 -0.00113
Cl14 0.00033 -0.00027 -0.00085
Cl15 0.00025 0.00166 -0.00080
Cl16 0.00005 -0.00017 -0.00040
Cl17 -0.00101 0.00053 -0.00075
Cl18 -0.00073 -0.00299 -0.00119
Cl19 -0.00002 -0.00054 -0.00081
Cl20 0.00015 -0.00003 -0.00113
Cl21 0.00078 -0.00044 -0.00023
Cl22 0.00088 -0.00049 -0.00009
Cl23 -0.00105 -0.00337 0.00024
Cl24 -0.00054 -0.00009 -0.00132
Cl25 -0.00047 -0.00384 0.00100
Cl26 -0.00085 0.00044 -0.00048
Cl27 -0.00002 -0.00010 0.00041
Cl28 -0.00082 -0.00300 -0.00035
Cl29 -0.00010 -0.00019 0.00016
Cl30 0.00012 0.00206 0.00065
Cl31 0.00107 0.00061 0.00090
Cl32 0.00003 -0.00008 -0.00067
K1 0.00096 0.00032 -0.00059
K2 -0.00054 0.00008 -0.00085
Cu1 -0.00193 -0.00050 -0.00185
Cu2 0.00062 -0.00023 -0.00050
Cu3 0.00032 0.00067 0.00026
Cu4 0.00148 -0.00015 0.00038
Ag1 0.00082 0.00159 -0.00008
Ag2 0.00074 0.00028 -0.00104

Li3 moved by 0.00290 0.00503 0.01383; energy -90911.256011
Li1 -0.00137 -0.00271 -0.00071
Li2 0.00137 -0.00087 -0.00313
Li3 -0.01287 -0.00281 -0.03019
Li4 0.00206 -0.00060 -0.00298
Li5 -0.00117 0.00223 0.00000
Li6 0.00031 -0.00157 -0.00184
Li7 0.00009 0.00033 0.00034
Li8 -0.00119 -0.00259 -0.00147
Li9 0.00059 0.00212 0.00086
Li10 -0.00008 0.00033 -0.00045
Li11 -0.00053 0.00214 -0.00039
Li12 0.00000 -0.00041 0.00082
Li13 0.00050 -0.00163 -0.00051
Li14 -0.00042 0.00042 0.00213
Li15 0.00035 0.00051 0.00070
Li16 0.00157 -0.00003 0.00415
Li17 -0.00052 0.00006 0.00109
Li18 -0.00207 0.00043 0.00437
Li19 0.00168 0.00312 0.00169
Na1 0.00173 0.00294 0.00071
Na2 0.00009 0.00013 0.00010
Na3 0.00038 -0.00047 0.00038
Na4 0.00011 -0.00035 -0.00110
Na5 -0.00036 -0.00018 0.00076
Cl1 0.00037 -0.00047 -0.00008
Cl2 -0.00068 -0.00093 0.00114
Cl3 0.00033 -0.00095 -0.00194
Cl4 -0.00027 -0.00032 0.00034
Cl5 0.00032 -0.00036 -0.00117
Cl6 -0.00063 -0.00072 0.00024
Cl7 -0.00072 -0.00056 -0.00241
Cl8 0.00030 -0.00054 0.00024
Cl9 -0.00039 -0.00144 -0.00161
Cl10 0.00032 -0.00031 -0.00051
Cl11 -0.00035 -0.00050 -0.00100
Cl12 -0.00113 -0.00075 0.00071
Cl13 -0.00005 -0.00046 -0.00048
Cl14 0.00032 0.00051 -0.00045
Cl15 -0.00044 -0.00048 -0.00016
Cl16 -0.00003 -0.00041 -0.00117
Cl17 -0.00010 0.00036 0.00063
Cl18 0.00204 0.00058 0.00397
Cl19 0.00069 -0.00050 0.00265
Cl20 0.00000 0.00100 -0.00174
Cl21 -0.00030 -0.00035 0.00076
Cl22 -0.00042 -0.00030 0.00094
Cl23 0.00055 0.00103 0.00353
Cl24 -0.00119 0.00078 -0.00149
Cl25 0.00698 -0.00059 0.01244
Cl26 -0.00012 0.00057 0.00089
Cl27 -0.00025 0.00072 0.00014
Cl28 0.00144 0.00078 0.00204
Cl29 -0.00013 0.00019 0.00049
Cl30 -0.00012 -0.00037 0.00120
Cl31 0.00107 0.00154 -0.00019
Cl32 0.00069 0.00015 0.00291
K1 0.00009 -0.00020 0.00259
K2 -0.00066 0.00007 -0.00030
Cu1 -0.00184 -0.00045 -0.00092
Cu2 0.00087 0.00032 -0.00086
Cu3 0.00056 0.00042 0.00082
Cu4 0.00111 0.00013 0.00103
Ag1 0.00057 0.00166 0.00098
Ag2 0.00094 0.00060 0.00052

Li3 moved by -0.00290 -0.00503 -0.01383; energy -90911.255988
Li1 0.00086 0.00264 0.00216
Li2 -0.00165 0.00074 0.00389
Li3 0.01334 0.00306 0.03189
Li4 -0.00190 0.00098 0.00336
Li5 0.00088 -0.00204 0.00035
Li6 -0.00038 0.00161 0.00110
Li7 -0.00007 -0.00028 0.00118
Li8 0.00128 0.00328 0.00055
Li9 -0.00060 -0.00229 0.00079
Li10 -0.00015 -0.00026 0.00024
Li11 0.00120 -0.00211 -0.00062
Li12 -0.00039 0.00026 0.00133
Li13 -0.00036 0.00140 0.00290
Li14 0.00121 -0.00070 0.00046
Li15 0.00015 -0.00021 0.00059
Li16 -0.00139 0.00037 -0.00098
Li17 -0.00019 0.00002 0.00066
Li18 0.00114 -0.00036 -0.00257
Li19 -0.00236 -0.00263 -0.00014
Na1 -0.00218 -0.00260 -0.00235
Na2 0.00112 -0.00067 -0.00176
Na3 0.00019 -0.00020 -0.00110
Na4 -0.00025 0.00030 -0.00125
Na5 0.00013 0.00041 -0.00092
Cl1 0.00054 -0.00064 0.00103
Cl2 -0.00079 0.00068 0.00305
Cl3 -0.00007 -0.00060 0.00103
Cl4 0.00020 0.00087 -0.00054
Cl5 -0.00007 0.00000 0.00027
Cl6 -0.00094 -0.00036 0.00199
Cl7 0.00028 0.00076 -0.00063
Cl8 -0.00005 0.00050 0.00072
Cl9 -0.00045 0.00145 0.00070
Cl10 0.00032 -0.00027 0.00063
Cl11 -0.00049 0.00040 -0.00092
Cl12 -0.00075 0.00026 0.00289
Cl13 -0.00016 0.00108 -0.00147
Cl14 -0.00029 -0.00083 0.00030
Cl15 0.00000 0.00059 -0.00127
Cl16 -0.00004 -0.00020 0.00043
Cl17 -0.00005 -0.00021 -0.00182
Cl18 -0.00177 -0.00103 -0.00617
Cl19 -0.00012 0.00012 -0.00410
Cl20 0.00034 -0.00094 -0.00023
Cl21 0.00029 0.00028 -0.00172
Cl22 0.00020 0.00006 -0.00158
Cl23 -0.00082 -0.00118 -0.00335
Cl24 0.00017 -0.00051 -0.00110
Cl25 -0.00769 0.00032 -0.01240
Cl26 0.00013 -0.00055 -0.00154
Cl27 0.00032 -0.00051 0.00081
Cl28 -0.00180 -0.00061 -0.00288
Cl29 -0.00041 -0.00089 0.00111
Cl30 -0.00019 0.00093 0.00043
Cl31 0.00120 -0.00013 0.00207
Cl32 -0.00045 -0.00028 -0.00372
K1 0.00169 -0.00031 -0.00391
K2 -0.00050 0.00010 -0.00149
Cu1 -0.00202 -0.00056 -0.00285
Cu2 0.00069 0.00005 -0.00032
Cu3 0.00054 0.00059 -0.00035
Cu4 0.00164 -0.00041 -0.00011
Ag1 0.00079 0.00147 -0.00082
Ag2 0.00100 -0.00024 -0.00189

Li4 moved by 0.01500 0.00000 0.00000; energy -90911.256005
Li1 -0.00002 -0.00021 0.00096
Li2 0.00170 0.00271 -0.00042
Li3 0.00377 -0.00082 0.00248
Li4 -0.03163 0.00311 0.00970
Li5 0.00068 0.00191 0.00145
Li6 0.00418 -0.00117 0.00083
Li7 -0.00154 -0.00246 0.00083
Li8 0.00204 0.00377 -0.00142
Li9 0.00033 -0.00021 0.00085
Li10 0.00058 0.00178 -0.00013
Li11 0.00058 -0.00016 -0.00058
Li12 -0.00020 0.00007 0.00114
Li13 -0.00131 -0.00155 0.00091
Li14 -0.00250 0.00044 0.00000
Li15 0.00034 0.00014 0.00055
Li16 0.00032 0.00035 0.00148
Li17 -0.00040 -0.00019 0.00072
Li18 0.00077 -0.00014 0.00212
Li19 0.00237 -0.00038 -0.00037
Na1 -0.00136 -0.00235 -0.00111
Na2 0.00118 0.00155 0.00042
Na3 0.00077 -0.00049 0.00085
Na4 -0.00139 -0.00120 -0.00134
Na5 0.00015 0.00013 -0.00011
Cl1 0.00066 -0.00030 0.00032
Cl2 -0.00100 0.00038 0.00230
Cl3 -0.00010 -0.00079 -0.00046
Cl4 -0.00048 0.00144 -0.00034
Cl5 0.00051 -0.00032 -0.00118
Cl6 -0.00106 -0.00082 0.00088
Cl7 -0.00037 0.00012 -0.00023
Cl8 0.00018 -0.00046 0.00058
Cl9 -0.00099 -0.00034 -0.00079
Cl10 0.00054 -0.00033 -0.00006
Cl11 0.00041 0.00001 -0.00096
Cl12 -0.00013 -0.00020 0.00208
Cl13 -0.00061 0.00120 -0.00072
Cl14 0.00001 0.00030 -0.00039
Cl15 -0.00016 -0.00040 -0.00069
Cl16 -0.00010 -0.00019 -0.00014
Cl17 0.00001 -0.00035 -0.00073
Cl18 -0.00138 -0.00051 -0.00124
Cl19 -0.00012 0.00104 -0.00103
Cl20 0.00010 0.00003 -0.00101
Cl21 0.00306 -0.00053 -0.00051
Cl22 0.00337 -0.00029 -0.00119
Cl23 -0.00256 -0.00062 -0.00028
Cl24 0.00007 -0.00026 -0.00079
Cl25 0.01325 -0.00307 -0.00645
Cl26 0.00280 -0.00083 -0.00052
Cl27 0.00259 0.00045 -0.00089
Cl28 0.00116 0.00054 -0.00235
Cl29 -0.00119 -0.00036 0.00077
Cl30 -0.00029 -0.00012 0.00080
Cl31 0.00169 0.00028 0.00181
Cl32 -0.00232 -0.00064 -0.00112
K1 0.00222 -0.00053 -0.00189
K2 -0.00060 0.00017 -0.00085
Cu1 -0.00281 -0.00043 -0.00181
Cu2 0.00104 -0.00004 -0.00033
Cu3 0.00015 0.00042 0.00019
Cu4 0.00121 0.00006 0.00050
Ag1 0.00063 0.00160 -0.00026
Ag2 0.00121 0.00007 -0.00076

Li4 moved by -0.01500 0.00000 0.00000; energy -90911.256005
Li1 -0.00048 0.00016 0.00050
Li2 -0.00198 -0.00287 0.00120
Li3 -0.00353 0.00117 -0.00101
Li4 0.03119 -0.00261 -0.00891
Li5 -0.00099 -0.00172 -0.00109
Li6 -0.00428 0.00123 -0.00160
Li7 0.00158 0.00251 0.00068
Li8 -0.00195 -0.00306 0.00048
Li9 -0.00034 0.00005 0.00080
Li10 -0.00081 -0.00170 -0.00009
Li11 0.00008 0.00019 -0.00043
Li12 -0.00019 -0.00022 0.00101
Li13 0.00143 0.00132 0.00148
Li14 0.00329 -0.00072 0.00258
Li15 0.00016 0.00016 0.00074
Li16 -0.00014 -0.00001 0.00168
Li17 -0.00030 0.00027 0.00103
Li18 -0.00168 0.00021 -0.00037
Li19 -0.00308 0.00084 0.00192
Na1 0.00092 0.00271 -0.00052
Na2 0.00005 -0.00210 -0.00209
Na3 -0.00020 -0.00018 -0.00157
Na4 0.00125 0.00115 -0.00100
Na5 -0.00037 0.00010 -0.00004
Cl1 0.00025 -0.00081 0.00062
Cl2 -0.00047 -0.00064 0.00189
Cl3 0.00037 -0.00076 -0.00044
Cl4 0.00040 -0.00090 0.00014
Cl5 -0.00026 -0.00004 0.00027
Cl6 -0.00050 -0.00026 0.00135
Cl7 -0.00006 0.00008 -0.00281
Cl8 0.00006 0.00043 0.00038
Cl9 0.00015 0.00036 -0.00011
Cl10 0.00010 -0.00025 0.00018
Cl11 -0.00125 -0.00011 -0.00096
Cl12 -0.00174 -0.00028 0.00152
Cl13 0.00040 -0.00058 -0.00124
Cl14 0.00002 -0.00062 0.00023
Cl15 -0.00027 0.00052 -0.00073
Cl16 0.00003 -0.00043 -0.00060
Cl17 -0.00016 0.00050 -0.00047
Cl18 0.00129 0.00019 -0.00147
Cl19 0.00070 -0.00138 -0.00039
Cl20 0.00024 0.00002 -0.00096
Cl21 -0.00307 0.00047 -0.00044
Cl22 -0.00405 0.00019 0.00088
Cl23 0.00221 0.00051 0.00053
Cl24 -0.00108 0.00054 -0.00180
Cl25 -0.01230 0.00229 0.00660
Cl26 -0.00277 0.00086 -0.00012
Cl27 -0.00264 -0.00021 0.00169
Cl28 -0.00138 -0.00040 0.00153
Cl29 0.00064 -0.00033 0.00084
Cl30 -0.00001 0.00068 0.00083
Cl31 0.00057 0.00113 0.00007
Cl32 0.00254 0.00046 0.00030
K1 -0.00045 0.00002 0.00059
K2 -0.00055 0.00000 -0.00093
Cu1 -0.00105 -0.00058 -0.00197
Cu2 0.00051 0.00041 -0.00084
Cu3 0.00095 0.00059 0.00028
Cu4 0.00154 -0.00034 0.00041
Ag1 0.00073 0.00153 0.00042
Ag2 0.00073 0.00028 -0.00061

Li4 moved by 0.00391 0.01448 0.00000; energy -90911.256103
Li1 -0.00036 0.00002 0.00051
Li2 0.00306 -0.00044 -0.00163
Li3 0.00015 -0.00042 0.00066
Li4 -0.00532 -0.01782 0.00009
Li5 0.00198 -0.00004 0.00321
Li6 -0.00010 -0.00085 -0.00049
Li7 -0.00278 0.00142 0.00278
Li8 0.00350 -0.00016 -0.00249
Li9 -0.00005 0.00047 0.00105
Li10 0.00160 0.00683 -0.00006
Li11 0.00036 0.00064 -0.00035
Li12 -0.00005 0.00056 0.00103
Li13 -0.00181 0.00089 -0.00182
Li14 0.00021 -0.00095 0.00132
Li15 0.00023 0.00015 0.00063
Li16 0.00032 0.00009 0.00141
Li17 -0.00060 0.00009 0.00102
Li18 -0.00044 0.00013 0.00078
Li19 -0.00021 0.00031 0.00098
Na1 -0.00278 0.00161 0.00096
Na2 0.00240 -0.00007 0.00199
Na3 0.00032 -0.00024 -0.00041
Na4 -0.00142 0.00111 -0.00385
Na5 -0.00002 0.00013 -0.00024
Cl1 0.00049 -0.00057 0.00069
Cl2 -0.00075 -0.00037 0.00215
Cl3 0.00012 -0.00084 -0.00041
Cl4 0.00082 -0.00019 0.00013
Cl5 0.00010 -0.00002 -0.00044
Cl6 -0.00077 -0.00045 0.00101
Cl7 -0.00018 0.00026 -0.00151
Cl8 -0.00037 -0.00177 0.00041
Cl9 -0.00042 0.00014 -0.00055
Cl10 0.00024 -0.00032 -0.00001
Cl11 -0.00020 -0.00020 -0.00213
Cl12 -0.00057 -0.00009 0.00104
Cl13 -0.00006 0.00022 -0.00100
Cl14 0.00009 -0.00013 0.00001
Cl15 -0.00065 -0.00177 -0.00072
Cl16 -0.00001 -0.00018 -0.00038
Cl17 -0.00050 -0.00173 -0.00053
Cl18 -0.00004 0.00005 -0.00130
Cl19 0.00111 -0.00058 -0.00060
Cl20 0.00013 -0.00016 -0.00094
Cl21 0.00035 0.00032 -0.00007
Cl22 0.00060 0.00286 -0.00034
Cl23 -0.00116 0.00027 -0.00011
Cl24 -0.00067 0.00014 -0.00016
Cl25 0.00099 0.00287 0.00014
Cl26 -0.00009 0.00109 -0.00048
Cl27 0.00097 0.00358 0.00041
Cl28 0.00064 0.00295 -0.00042
Cl29 -0.00034 -0.00031 0.00087
Cl30 -0.00069 -0.00136 0.00094
Cl31 0.00090 0.00100 0.00170
Cl32 -0.00075 0.00035 -0.00046
K1 0.00093 -0.00035 -0.00050
K2 -0.00054 0.00044 -0.00093
Cu1 -0.00203 -0.00092 -0.00189
Cu2 0.00070 0.00028 -0.00093
Cu3 0.00031 0.00051 -0.00011
Cu4 0.00160 -0.00024 0.00082
Ag1 0.00068 0.00153 0.00008
Ag2 0.00082 0.00021 -0.00052

Li4 moved by -0.00391 -0.01448 0.00000; energy -90911.256096
Li1 -0.00015 -0.00008 0.00097
Li2 -0.00338 0.00034 0.00242
Li3 0.00005 0.00080 0.00078
Li4 0.00552 0.01823 0.00021
Li5 -0.00225 0.00021 -0.00281
Li6 0.00007 0.00088 -0.00026
Li7 0.00276 -0.00138 -0.00124
Li8 -0.00338 0.00082 0.00153
Li9 0.00005 -0.00064 0.00060
Li10 -0.00183 -0.00676 -0.00016
Li11 0.00030 -0.00060 -0.00067
Li12 -0.00034 -0.00070 0.00113
Li13 0.00196 -0.00112 0.00425
Li14 0.00057 0.00067 0.00125
Li15 0.00027 0.00014 0.00066
Li16 -0.00015 0.00025 0.00174
Li17 -0.00011 -0.00002 0.00074
Li18 -0.00047 -0.00006 0.00096
Li19 -0.00048 0.00015 0.00055
Na1 0.00240 -0.00124 -0.00261
Na2 -0.00119 -0.00045 -0.00368
Na3 0.00025 -0.00044 -0.00031
Na4 0.00125 -0.00116 0.00146
Na5 -0.00020 0.00010 0.00009
Cl1 0.00041 -0.00054 0.00026
Cl2 -0.00071 0.00009 0.00204
Cl3 0.00014 -0.00071 -0.00049
Cl4 -0.00088 0.00075 -0.00033
Cl5 0.00015 -0.00033 -0.00046
Cl6 -0.00079 -0.00063 0.00122
Cl7 -0.00025 -0.00007 -0.00152
Cl8 0.00062 0.00173 0.00057
Cl9 -0.00042 -0.00011 -0.00035
Cl10 0.00040 -0.00026 0.00013
Cl11 -0.00063 0.00010 0.00019
Cl12 -0.00131 -0.00041 0.00257
Cl13 -0.00016 0.00040 -0.00095
Cl14 -0.00006 -0.00020 -0.00017
Cl15 0.00020 0.00189 -0.00073
Cl16 -0.00006 -0.00043 -0.00037
Cl17 0.00037 0.00188 -0.00068
Cl18 -0.00005 -0.00038 -0.00140
Cl19 -0.00054 0.00022 -0.00083
Cl20 0.00021 0.00022 -0.00103
Cl21 -0.00054 -0.00108 -0.00087
Cl22 -0.00076 -0.00311 -0.00035
Cl23 0.00082 -0.00041 0.00037
Cl24 -0.00034 0.00012 -0.00244
Cl25 -0.00124 -0.00334 0.00071
Cl26 0.00029 -0.00040 -0.00014
Cl27 -0.00088 -0.00337 0.00056
Cl28 -0.00094 -0.00280 -0.00048
Cl29 -0.00022 -0.00038 0.00073
Cl30 0.00037 0.00193 0.00070
Cl31 0.00136 0.00042 0.00019
Cl32 0.00096 -0.00050 -0.00036
K1 0.00083 -0.00016 -0.00078
K2 -0.00061 -0.00027 -0.00087
Cu1 -0.00184 -0.00009 -0.00188
Cu2 0.00086 0.00009 -0.00026
Cu3 0.00078 0.00050 0.00058
Cu4 0.00116 -0.00005 0.00010
Ag1 0.00068 0.00160 0.00007
Ag2 0.00111 0.00014 -0.00086

Li4 moved by 0.00290 0.00503 0.01383; energy -90911.256114
Li1 -0.00016 -0.00029 0.00058
Li2 0.00032 -0.00162 -0.00130
Li3 0.00139 -0.00044 -0.00237
Li4 0.00362 -0.00819 -0.01632
Li5 0.00176 0.00261 0.00127
Li6 0.00158 -0.00088 -0.00382
Li7 -0.00107 0.00218 0.00091
Li8 0.00056 -0.00126 -0.00218
Li9 0.00003 0.00018 0.00047
Li10 0.00059 0.00257 -0.00015
Li11 0.00039 0.00037 -0.00083
Li12 -0.00009 0.00009 0.00120
Li13 -0.00099 -0.00255 -0.00005
Li14 -0.00111 0.00004 0.00470
Li15 0.00012 0.00022 0.00103
Li16 0.00007 0.00006 0.00221
Li17 -0.00064 0.00022 0.00157
Li18 0.00095 -0.00012 0.00331
Li19 -0.00120 0.00075 0.00165
Na1 -0.00138 0.00214 -0.00068
Na2 0.00244 0.00250 0.00070
Na3 0.00085 -0.00057 0.00178
Na4 -0.00091 -0.00243 -0.00186
Na5 -0.00011 -0.00001 0.00069
Cl1 0.00054 0.00004 -0.00027
Cl2 -0.00066 -0.00045 0.00208
Cl3 0.00009 -0.00074 -0.00107
Cl4 0.00010 0.00047 0.00104
Cl5 0.00031 -0.00032 -0.00182
Cl6 -0.00102 -0.00125 0.00007
Cl7 -0.00009 0.00004 -0.00253
Cl8 0.00008 -0.00072 0.00084
Cl9 -0.00099 -0.00072 -0.00134
Cl10 0.00029 -0.00036 -0.00086
Cl11 -0.00037 -0.00108 -0.00218
Cl12 -0.00038 -0.00105 0.00059
Cl13 0.00006 -0.00018 -0.00108
Cl14 -0.00002 0.00062 -0.00087
Cl15 -0.00028 -0.00064 -0.00040
Cl16 0.00014 -0.00040 -0.00111
Cl17 -0.00027 -0.00056 -0.00015
Cl18 -0.00053 0.00048 -0.00145
Cl19 0.00027 0.00002 0.00030
Cl20 0.00020 0.00006 -0.00154
Cl21 0.00036 -0.00010 0.00283
Cl22 -0.00044 0.00113 0.00332
Cl23 -0.00046 -0.00037 0.00131
Cl24 -0.00021 0.00097 -0.00163
Cl25 -0.00334 0.00188 0.00485
Cl26 0.00021 0.00040 0.00272
Cl27 0.00004 0.00161 0.00189
Cl28 -0.00212 0.00189 -0.00079
Cl29 -0.00112 0.00040 0.00054
Cl30 -0.00059 -0.00022 0.00136
Cl31 0.00161 0.00139 0.00051
Cl32 0.00016 -0.00004 0.00088
K1 0.00066 0.00011 0.00007
K2 -0.00049 0.00011 -0.00053
Cu1 -0.00274 -0.00038 -0.00029
Cu2 0.00083 -0.00010 -0.00105
Cu3 0.00036 0.00028 0.00089
Cu4 0.00143 0.00020 0.00148
Ag1 0.00074 0.00160 0.00063
Ag2 0.00067 0.00044 0.00029

Li4 moved by -0.00290 -0.00503 -0.01383; energy -90911.256106
Li1 -0.00034 0.00023 0.00088
Li2 -0.00059 0.00150 0.00205
Li3 -0.00116 0.00080 0.00380
Li4 -0.00329 0.00846 0.01675
Li5 -0.00203 -0.00239 -0.00091
Li6 -0.00163 0.00091 0.00309
Li7 0.00109 -0.00213 0.00059
Li8 -0.00049 0.00192 0.00126
Li9 -0.00004 -0.00034 0.00118
Li10 -0.00081 -0.00249 -0.00006
Li11 0.00028 -0.00034 -0.00018
Li12 -0.00031 -0.00023 0.00095
Li13 0.00111 0.00230 0.00244
Li14 0.00186 -0.00032 -0.00208
Li15 0.00038 0.00008 0.00026
Li16 0.00011 0.00028 0.00095
Li17 -0.00007 -0.00014 0.00019
Li18 -0.00185 0.00019 -0.00154
Li19 0.00050 -0.00028 -0.00012
Na1 0.00097 -0.00178 -0.00094
Na2 -0.00124 -0.00307 -0.00237
Na3 -0.00028 -0.00010 -0.00251
Na4 0.00077 0.00239 -0.00048
Na5 -0.00011 0.00024 -0.00085
Cl1 0.00036 -0.00115 0.00122
Cl2 -0.00080 0.00018 0.00211
Cl3 0.00017 -0.00081 0.00016
Cl4 -0.00018 0.00008 -0.00125
Cl5 -0.00007 -0.00004 0.00091
Cl6 -0.00054 0.00018 0.00216
Cl7 -0.00035 0.00016 -0.00050
Cl8 0.00017 0.00070 0.00012
Cl9 0.00015 0.00073 0.00044
Cl10 0.00035 -0.00023 0.00098
Cl11 -0.00046 0.00097 0.00026
Cl12 -0.00151 0.00056 0.00301
Cl13 -0.00028 0.00080 -0.00088
Cl14 0.00005 -0.00093 0.00071
Cl15 -0.00015 0.00076 -0.00102
Cl16 -0.00021 -0.00021 0.00036
Cl17 0.00012 0.00071 -0.00104
Cl18 0.00044 -0.00080 -0.00126
Cl19 0.00031 -0.00036 -0.00172
Cl20 0.00014 0.00000 -0.00043
Cl21 -0.00038 -0.00001 -0.00379
Cl22 0.00010 -0.00134 -0.00390
Cl23 0.00011 0.00025 -0.00107
Cl24 -0.00079 -0.00070 -0.00096
Cl25 0.00330 -0.00238 -0.00405
Cl26 -0.00018 -0.00028 -0.00335
Cl27 -0.00024 -0.00133 -0.00134
Cl28 0.00196 -0.00176 0.00013
Cl29 0.00058 -0.00110 0.00107
Cl30 0.00029 0.00078 0.00026
Cl31 0.00065 0.00002 0.00137
Cl32 0.00007 -0.00013 -0.00169
K1 0.00110 -0.00062 -0.00136
K2 -0.00067 0.00006 -0.00125
Cu1 -0.00112 -0.00063 -0.00349
Cu2 0.00073 0.00047 -0.00012
Cu3 0.00073 0.00073 -0.00042
Cu4 0.00133 -0.00048 -0.00056
Ag1 0.00062 0.00153 -0.00047
Ag2 0.00128 -0.00009 -0.00166

Li5 moved by 0.01500 0.00000 0.00000; energy -90911.256081
Li1 0.00010 -0.00020 0.00075
Li2 0.00020 -0.00022 0.00043
Li3 -0.00130 -0.00215 0.00076
Li4 0.00092 0.00215 0.00135
Li5 -0.02115 0.00086 -0.00845
Li6 0.00262 -0.00055 -0.00138
Li7 0.00363 -0.00095 0.00188
Li8 -0.00331 0.00098 -0.00163
Li9 0.00179 0.00261 -0.00003
Li10 -0.00144 -0.00155 -0.00038
Li11 0.00065 -0.00019 -0.00033
Li12 -0.00163 -0.00233 0.00115
Li13 0.00076 0.00155 0.00124
Li14 0.00225 0.00240 0.00024
Li15 0.00099 0.00228 0.00193
Li16 0.00044 -0.00008 0.00171
Li17 0.00227 -0.00039 -0.00027
Li18 -0.00210 -0.00169 0.00065
Li19 0.00331 -0.00075 0.00181
Na1 -0.00021 0.00033 -0.00076
Na2 0.00060 -0.00031 -0.00100
Na3 0.00037 -0.00051 -0.00053
Na4 0.00079 -0.00019 -0.00013
Na5 -0.00017 0.00007 -0.00018
Cl1 0.00033 -0.00056 0.00048
Cl2 -0.00088 -0.00011 0.00207
Cl3 0.00000 0.00018 -0.00076
Cl4 -0.00138 -0.00015 0.00000
Cl5 0.00092 -0.00061 0.00012
Cl6 -0.00104 -0.00056 0.00176
Cl7 -0.00163 -0.00033 -0.00128
Cl8 -0.00005 0.00060 0.00016
Cl9 0.00536 -0.00073 0.00352
Cl10 0.00122 -0.00046 0.00014
Cl11 0.00107 0.00026 0.00064
Cl12 -0.00061 -0.00037 0.00161
Cl13 -0.00228 -0.00017 -0.00145
Cl14 0.00014 -0.00064 -0.00003
Cl15 0.00265 -0.00072 -0.00078
Cl16 -0.00065 -0.00101 -0.00076
Cl17 -0.00047 0.00117 -0.00079
Cl18 -0.00036 0.00098 -0.00152
Cl19 0.00035 -0.00059 -0.00083
Cl20 -0.00039 0.00106 -0.00059
Cl21 0.00006 -0.00045 -0.00045
Cl22 -0.00231 -0.00056 -0.00076
Cl23 -0.00063 0.00094 0.00040
Cl24 -0.00046 -0.00023 -0.00141
Cl25 0.00114 -0.00029 0.00027
Cl26 0.00411 -0.00026 0.00108
Cl27 -0.00049 -0.00019 0.00021
Cl28 0.00291 -0.00045 -0.00039
Cl29 -0.00045 -0.00034 0.00137
Cl30 0.00057 -0.00010 0.00134
Cl31 0.00147 0.00054 0.00056
Cl32 -0.00034 0.00070 0.00150
K1 0.00091 -0.00039 -0.00082
K2 -0.00097 0.00005 -0.00085
Cu1 -0.00206 -0.00028 -0.00187
Cu2 0.00090 0.00031 -0.00060
Cu3 0.00056 0.00071 0.00026
Cu4 -0.00064 0.00034 -0.00167
Ag1 0.00103 0.00167 0.00002
Ag2 0.00203 -0.00012 0.00129

Li5 moved by -0.01500 0.00000 0.00000; energy -90911.256085
Li1 -0.00061 0.00015 0.00072
Li2 -0.00048 0.00009 0.00034
Li3 0.00150 0.00251 0.00070
Li4 -0.00075 -0.00178 -0.00098
Li5 0.02087 -0.00069 0.00856
Li6 -0.00267 0.00059 0.00063
Li7 -0.00364 0.00101 -0.00039
Li8 0.00338 -0.00030 0.00070
Li9 -0.00179 -0.00274 0.00167
Li10 0.00122 0.00162 0.00017
Li11 0.00001 0.00022 -0.00068
Li12 0.00125 0.00219 0.00099
Li13 -0.00064 -0.00178 0.00116
Li14 -0.00148 -0.00271 0.00236
Li15 -0.00051 -0.00197 -0.00064
Li16 -0.00026 0.00042 0.00145
Li17 -0.00299 0.00047 0.00202
Li18 0.00118 0.00176 0.00110
Li19 -0.00398 0.00120 -0.00024
Na1 -0.00021 0.00005 -0.00087
Na2 0.00063 -0.00022 -0.00066
Na3 0.00020 -0.00016 -0.00021
Na4 -0.00094 0.00015 -0.00222
Na5 -0.00005 0.00017 0.00003
Cl1 0.00058 -0.00055 0.00046
Cl2 -0.00058 -0.00015 0.00212
Cl3 0.00026 -0.00173 -0.00014
Cl4 0.00130 0.00070 -0.00020
Cl5 -0.00068 0.00026 -0.00102
Cl6 -0.00052 -0.00052 0.00047
Cl7 0.00120 0.00053 -0.00176
Cl8 0.00030 -0.00062 0.00081
Cl9 -0.00598 0.00067 -0.00405
Cl10 -0.00059 -0.00013 -0.00003
Cl11 -0.00225 -0.00026 -0.00236
Cl12 -0.00127 -0.00012 0.00199
Cl13 0.00206 0.00078 -0.00051
Cl14 -0.00011 0.00032 -0.00012
Cl15 -0.00308 0.00084 -0.00065
Cl16 0.00059 0.00040 0.00001
Cl17 0.00031 -0.00103 -0.00040
Cl18 0.00027 -0.00130 -0.00119
Cl19 0.00024 0.00024 -0.00060
Cl20 0.00074 -0.00101 -0.00138
Cl21 -0.00008 0.00039 -0.00052
Cl22 0.00209 0.00033 0.00011
Cl23 0.00028 -0.00106 -0.00015
Cl24 -0.00056 0.00050 -0.00118
Cl25 -0.00124 -0.00021 0.00049
Cl26 -0.00423 0.00034 -0.00193
Cl27 0.00055 0.00040 0.00073
Cl28 -0.00321 0.00059 -0.00050
Cl29 -0.00010 -0.00036 0.00024
Cl30 -0.00087 0.00066 0.00029
Cl31 0.00080 0.00087 0.00132
Cl32 0.00081 -0.00092 -0.00245
K1 0.00085 -0.00013 -0.00047
K2 -0.00019 0.00012 -0.00094
Cu1 -0.00180 -0.00074 -0.00191
Cu2 0.00065 0.00006 -0.00058
Cu3 0.00054 0.00030 0.00020
Cu4 0.00341 -0.00063 0.00259
Ag1 0.00033 0.00146 0.00014
Ag2 -0.00009 0.00048 -0.00266

Li5 moved by 0.00391 0.01448 0.00000; energy -90911.256108
Li1 -0.00032 0.00060 0.00093
Li2 -0.00019 0.00054 0.00056
Li3 -0.00263 0.00170 0.00269
Li4 0.00204 0.00011 0.00295
Li5 -0.00486 -0.01699 0.00024
Li6 0.00014 0.00002 -0.00013
Li7 -0.00001 -0.00073 0.00058
Li8 -0.00020 -0.00074 -0.00036
Li9 0.00312 -0.00026 -0.00116
Li10 -0.00186 0.00106 -0.00294
Li11 0.00023 0.00009 -0.00076
Li12 -0.00299 0.00131 0.00303
Li13 0.00183 0.00662 0.00127
Li14 0.00367 -0.00051 -0.00083
Li15 0.00241 -0.00010 0.00377
Li16 -0.00004 0.00020 0.00133
Li17 -0.00027 0.00010 0.00119
Li18 -0.00246 0.00087 -0.00221
Li19 -0.00033 -0.00050 0.00062
Na1 -0.00005 0.00084 -0.00082
Na2 0.00060 -0.00025 -0.00082
Na3 0.00020 -0.00029 -0.00027
Na4 -0.00004 0.00004 -0.00124
Na5 -0.00015 0.00014 -0.00009
Cl1 0.00039 -0.00070 0.00052
Cl2 -0.00083 -0.00027 0.00218
Cl3 0.00018 -0.00065 -0.00036
Cl4 0.00000 0.00050 -0.00006
Cl5 -0.00003 -0.00001 0.00068
Cl6 -0.00076 -0.00038 0.00110
Cl7 -0.00023 0.00035 -0.00147
Cl8 0.00016 0.00002 0.00058
Cl9 0.00030 0.00290 -0.00045
Cl10 0.00038 -0.00022 -0.00084
Cl11 0.00014 0.00258 -0.00101
Cl12 -0.00100 -0.00021 0.00166
Cl13 -0.00100 0.00066 -0.00120
Cl14 -0.00036 -0.00180 -0.00012
Cl15 0.00007 0.00061 -0.00090
Cl16 0.00000 -0.00012 -0.00045
Cl17 0.00081 -0.00040 -0.00040
Cl18 0.00090 -0.00062 -0.00114
Cl19 -0.00013 -0.00193 -0.00066
Cl20 0.00019 -0.00007 -0.00103
Cl21 -0.00042 -0.00185 -0.00047
Cl22 -0.00107 0.00027 -0.00058
Cl23 -0.00011 -0.00015 0.00008
Cl24 -0.00084 -0.00161 -0.00128
Cl25 0.00030 -0.00034 -0.00092
Cl26 0.00076 0.00310 -0.00039
Cl27 0.00004 0.00023 0.00036
Cl28 0.00014 0.00095 -0.00015
Cl29 -0.00030 -0.00017 0.00087
Cl30 -0.00044 0.00040 0.00190
Cl31 0.00110 0.00083 0.00085
Cl32 0.00066 0.00283 -0.00040
K1 0.00075 -0.00023 -0.00045
K2 -0.00071 0.00016 -0.00119
Cu1 -0.00173 -0.00058 -0.00157
Cu2 0.00111 0.00011 -0.00078
Cu3 0.00065 0.00098 0.00017
Cu4 0.00130 -0.00075 0.00054
Ag1 0.00081 0.00155 -0.00005
Ag2 0.00098 0.00015 -0.00070

Li5 moved by -0.00391 -0.01448 0.00000; energy -90911.256106
Li1 -0.00018 -0.00066 0.00054
Li2 -0.00009 -0.00066 0.00021
Li3 0.00289 -0.00134 -0.00126
Li4 -0.00190 0.00029 -0.00260
Li5 0.00461 0.01727 0.00010
Li6 -0.00021 0.00002 -0.00062
Li7 0.00005 0.00077 0.00093
Li8 0.00028 0.00142 -0.00055
Li9 -0.00309 0.00008 0.00278
Li10 0.00160 -0.00100 0.00270
Li11 0.00044 -0.00006 -0.00026
Li12 0.00255 -0.00146 -0.00086
Li13 -0.00171 -0.00686 0.00113
Li14 -0.00293 0.00025 0.00345
Li15 -0.00189 0.00038 -0.00244
Li16 0.00021 0.00014 0.00184
Li17 -0.00043 -0.00002 0.00055
Li18 0.00158 -0.00079 0.00401
Li19 -0.00039 0.00097 0.00092
Na1 -0.00037 -0.00047 -0.00082
Na2 0.00063 -0.00029 -0.00085
Na3 0.00037 -0.00039 -0.00046
Na4 -0.00010 -0.00008 -0.00110
Na5 -0.00008 0.00009 -0.00006
Cl1 0.00052 -0.00041 0.00042
Cl2 -0.00064 0.00000 0.00201
Cl3 0.00008 -0.00091 -0.00054
Cl4 -0.00008 0.00006 -0.00014
Cl5 0.00028 -0.00037 -0.00160
Cl6 -0.00081 -0.00070 0.00114
Cl7 -0.00020 -0.00017 -0.00157
Cl8 0.00009 -0.00005 0.00038
Cl9 -0.00122 -0.00286 -0.00055
Cl10 0.00026 -0.00036 0.00095
Cl11 -0.00094 -0.00269 -0.00093
Cl12 -0.00088 -0.00027 0.00194
Cl13 0.00077 -0.00003 -0.00077
Cl14 0.00039 0.00148 -0.00006
Cl15 -0.00034 0.00013 -0.00051
Cl16 -0.00006 -0.00048 -0.00030
Cl17 -0.00095 0.00055 -0.00080
Cl18 -0.00100 0.00029 -0.00157
Cl19 0.00070 0.00158 -0.00075
Cl20 0.00015 0.00013 -0.00094
Cl21 0.00042 0.00178 -0.00048
Cl22 0.00086 -0.00052 -0.00006
Cl23 -0.00025 0.00002 0.00017
Cl24 -0.00016 0.00188 -0.00132
Cl25 -0.00041 -0.00018 0.00170
Cl26 -0.00071 -0.00308 -0.00019
Cl27 0.00002 -0.00002 0.00058
Cl28 -0.00064 -0.00153 -0.00072
Cl29 -0.00024 -0.00052 0.00074
Cl30 0.00013 0.00018 -0.00025
Cl31 0.00117 0.00058 0.00103
Cl32 -0.00044 -0.00299 -0.00041
K1 0.00102 -0.00028 -0.00084
K2 -0.00044 0.00001 -0.00059
Cu1 -0.00213 -0.00043 -0.00221
Cu2 0.00045 0.00026 -0.00040
Cu3 0.00044 0.00003 0.00030
Cu4 0.00145 0.00048 0.00035
Ag1 0.00055 0.00158 0.00020
Ag2 0.00095 0.00021 -0.00069

Li5 moved by 0.00290 0.00503 0.01383; energy -90911.256044
Li1 -0.00020 0.00033 0.00024
Li2 -0.00010 0.00031 -0.00009
Li3 -0.00100 0.00234 0.00057
Li4 0.00201 0.00291 0.00119
Li5 -0.01187 -0.00358 -0.02482
Li6 -0.00086 0.00049 0.00052
Li7 0.00175 -0.00089 -0.00248
Li8 -0.00167 0.00055 0.00362
Li9 0.00042 -0.00157 -0.00100
Li10 -0.00114 -0.00260 -0.00137
Li11 0.00051 -0.00023 -0.00066
Li12 -0.00124 0.00181 0.00108
Li13 0.00076 0.00238 0.00105
Li14 0.00087 -0.00151 -0.00053
Li15 0.00209 0.00278 0.00189
Li16 0.00022 -0.00009 0.00128
Li17 -0.00101 0.00042 0.00160
Li18 -0.00158 -0.00258 -0.00031
Li19 0.00117 -0.00056 -0.00255
Na1 -0.00012 0.00044 -0.00057
Na2 0.00048 -0.00023 -0.00029
Na3 0.00009 -0.00009 0.00046
Na4 0.00079 -0.00025 0.00097
Na5 -0.00024 0.00015 0.00046
Cl1 0.00055 -0.00047 -0.00010
Cl2 -0.00067 0.00007 0.00132
Cl3 0.00005 0.00039 -0.00110
Cl4 -0.00060 0.00104 -0.00034
Cl5 0.00063 0.00090 -0.00057
Cl6 -0.00063 -0.00050 0.00030
Cl7 -0.00072 0.00076 -0.00158
Cl8 -0.00004 0.00093 -0.00043
Cl9 0.00515 -0.00014 0.00753
Cl10 0.00032 -0.00109 -0.00116
Cl11 -0.00005 0.00086 0.00109
Cl12 -0.00087 -0.00028 0.00072
Cl13 -0.00041 0.00005 0.00022
Cl14 -0.00008 -0.00073 0.00033
Cl15 0.00023 0.00005 0.00238
Cl16 -0.00053 -0.00117 -0.00122
Cl17 -0.00008 0.00036 0.00061
Cl18 0.00002 0.00013 -0.00021
Cl19 0.00006 -0.00081 -0.00011
Cl20 0.00026 -0.00045 -0.00100
Cl21 -0.00005 -0.00080 -0.00002
Cl22 -0.00048 -0.00039 0.00088
Cl23 -0.00002 -0.00064 0.00005
Cl24 -0.00068 -0.00044 -0.00082
Cl25 0.00021 -0.00180 -0.00071
Cl26 0.00181 0.00086 0.00450
Cl27 -0.00040 -0.00051 -0.00057
Cl28 0.00040 0.00048 0.00263
Cl29 -0.00024 -0.00038 -0.00002
Cl30 0.00051 0.00126 0.00042
Cl31 0.00118 0.00041 -0.00038
Cl32 0.00266 0.00035 0.00138
K1 0.00076 0.00002 0.00036
K2 -0.00072 -0.00027 0.00012
Cu1 -0.00174 -0.00019 -0.00074
Cu2 0.00066 0.00005 0.00013
Cu3 0.00041 0.00035 0.00021
Cu4 0.00046 -0.00014 0.00272
Ag1 0.00061 0.00136 0.00090
Ag2 0.00194 -0.00021 0.00205

Li5 moved by -0.00290 -0.00503 -0.01383; energy -90911.256039
Li1 -0.00031 -0.00038 0.00123
Li2 -0.00018 -0.00044 0.00086
Li3 0.00123 -0.00198 0.00090
Li4 -0.00187 -0.00255 -0.00081
Li5 0.01142 0.00378 0.02512
Li6 0.00080 -0.00045 -0.00127
Li7 -0.00173 0.00094 0.00401
Li8 0.00178 0.00014 -0.00460
Li9 -0.00044 0.00140 0.00265
Li10 0.00091 0.00268 0.00117
Li11 0.00015 0.00027 -0.00035
Li12 0.00084 -0.00196 0.00106
Li13 -0.00064 -0.00261 0.00135
Li14 -0.00008 0.00124 0.00311
Li15 -0.00156 -0.00246 -0.00059
Li16 -0.00005 0.00042 0.00187
Li17 0.00032 -0.00034 0.00015
Li18 0.00066 0.00264 0.00206
Li19 -0.00188 0.00102 0.00408
Na1 -0.00030 -0.00007 -0.00105
Na2 0.00074 -0.00030 -0.00137
Na3 0.00047 -0.00058 -0.00119
Na4 -0.00093 0.00021 -0.00333
Na5 0.00001 0.00008 -0.00062
Cl1 0.00036 -0.00064 0.00105
Cl2 -0.00080 -0.00034 0.00287
Cl3 0.00021 -0.00194 0.00020
Cl4 0.00054 -0.00049 0.00014
Cl5 -0.00038 -0.00126 -0.00033
Cl6 -0.00093 -0.00058 0.00193
Cl7 0.00028 -0.00056 -0.00146
Cl8 0.00029 -0.00096 0.00140
Cl9 -0.00546 -0.00001 -0.00782
Cl10 0.00032 0.00051 0.00128
Cl11 -0.00086 -0.00094 -0.00297
Cl12 -0.00101 -0.00020 0.00288
Cl13 0.00019 0.00056 -0.00217
Cl14 0.00010 0.00041 -0.00049
Cl15 -0.00065 0.00013 -0.00380
Cl16 0.00046 0.00056 0.00047
Cl17 -0.00007 -0.00022 -0.00181
Cl18 -0.00011 -0.00045 -0.00250
Cl19 0.00053 0.00046 -0.00132
Cl20 0.00008 0.00051 -0.00096
Cl21 0.00004 0.00073 -0.00095
Cl22 0.00025 0.00016 -0.00153
Cl23 -0.00034 0.00051 0.00020
Cl24 -0.00034 0.00072 -0.00177
Cl25 -0.00031 0.00131 0.00148
Cl26 -0.00216 -0.00071 -0.00566
Cl27 0.00046 0.00072 0.00151
Cl28 -0.00072 -0.00038 -0.00352
Cl29 -0.00031 -0.00032 0.00162
Cl30 -0.00082 -0.00070 0.00121
Cl31 0.00108 0.00100 0.00226
Cl32 -0.00239 -0.00053 -0.00225
K1 0.00100 -0.00053 -0.00165
K2 -0.00043 0.00044 -0.00191
Cu1 -0.00212 -0.00083 -0.00303
Cu2 0.00090 0.00032 -0.00130
Cu3 0.00068 0.00065 0.00025
Cu4 0.00228 -0.00014 -0.00181
Ag1 0.00075 0.00177 -0.00074
Ag2 0.00000 0.00056 -0.00342

Li6 moved by 0.01500 0.00000 0.00000; energy -90911.256038
Li1 -0.00021 0.00013 0.00071
Li2 -0.00175 -0.00158 -0.00008
Li3 0.00188 0.00271 -0.00019
Li4 0.00433 -0.00105 0.00150
Li5 0.00250 -0.00044 -0.00108
Li6 -0.02702 0.00243 0.00562
Li7 0.00071 0.00208 0.00183
Li8 0.00362 -0.00051 0.00110
Li9 -0.00136 -0.00267 0.00079
Li10 0.00017 -0.00010 -0.00010
Li11 0.00092 0.00173 -0.00054
Li12 -0.00017 -0.00008 0.00086
Li13 0.00035 -0.00032 0.00131
Li14 0.00166 -0.00040 0.00253
Li15 0.00024 -0.00012 0.00032
Li16 -0.00036 0.00003 0.00153
Li17 -0.00048 0.00032 0.00083
Li18 -0.00016 0.00023 0.00073
Li19 -0.00338 0.00087 -0.00085
Na1 0.00017 0.00004 -0.00072
Na2 -0.00054 -0.00248 -0.00087
Na3 -0.00124 0.00024 -0.00168
Na4 0.00139 0.00239 -0.00211
Na5 0.00051 0.00018 0.00042
Cl1 0.00056 -0.00087 0.00070
Cl2 -0.00067 -0.00052 0.00220
Cl3 0.00013 -0.00046 -0.00054
Cl4 0.00284 -0.00024 0.00009
Cl5 -0.00012 -0.00021 -0.00042
Cl6 -0.00029 -0.00036 0.00126
Cl7 0.00021 0.00005 -0.00232
Cl8 0.00027 -0.00047 0.00025
Cl9 -0.00056 0.00007 0.00103
Cl10 0.00017 -0.00018 0.00049
Cl11 -0.00082 -0.00043 -0.00120
Cl12 -0.00167 0.00062 0.00216
Cl13 0.00074 0.00028 -0.00084
Cl14 -0.00013 -0.00014 0.00002
Cl15 -0.00078 0.00090 -0.00033
Cl16 -0.00025 -0.00038 -0.00034
Cl17 0.00007 -0.00037 -0.00047
Cl18 0.00054 -0.00056 -0.00075
Cl19 0.00028 -0.00059 -0.00075
Cl20 0.00040 -0.00010 -0.00111
Cl21 -0.00033 0.00111 -0.00070
Cl22 0.00395 -0.00054 0.00122
Cl23 0.00264 -0.00116 0.00026
Cl24 -0.00061 0.00069 -0.00156
Cl25 -0.00221 -0.00085 0.00003
Cl26 -0.00217 -0.00043 -0.00077
Cl27 0.00902 -0.00156 -0.00320
Cl28 -0.00145 -0.00019 -0.00025
Cl29 0.00084 0.00065 -0.00207
Cl30 -0.00050 0.00130 0.00049
Cl31 -0.00014 0.00027 0.00095
Cl32 0.00387 -0.00027 -0.00087
K1 0.00175 0.00094 0.00102
K2 -0.00031 -0.00008 -0.00077
Cu1 -0.00063 -0.00074 -0.00300
Cu2 -0.00017 -0.00067 -0.00159
Cu3 0.00074 0.00052 0.00023
Cu4 0.00151 -0.00026 0.00036
Ag1 0.00058 0.00157 0.00035
Ag2 0.00091 0.00005 -0.00109

Li6 moved by -0.01500 0.00000 0.00000; energy -90911.256040
Li1 -0.00029 -0.00018 0.00076
Li2 0.00146 0.00146 0.00084
Li3 -0.00167 -0.00237 0.00165
Li4 -0.00413 0.00141 -0.00111
Li5 -0.00279 0.00062 0.00144
Li6 0.02678 -0.00227 -0.00637
Li7 -0.00070 -0.00203 -0.00031
Li8 -0.00358 0.00120 -0.00204
Li9 0.00136 0.00251 0.00085
Li10 -0.00040 0.00018 -0.00011
Li11 -0.00026 -0.00170 -0.00047
Li12 -0.00023 -0.00007 0.00129
Li13 -0.00023 0.00009 0.00109
Li14 -0.00088 0.00013 0.00005
Li15 0.00026 0.00042 0.00098
Li16 0.00053 0.00031 0.00163
Li17 -0.00023 -0.00024 0.00092
Li18 -0.00075 -0.00016 0.00103
Li19 0.00269 -0.00041 0.00239
Na1 -0.00058 0.00032 -0.00091
Na2 0.00175 0.00195 -0.00078
Na3 0.00181 -0.00091 0.00095
Na4 -0.00154 -0.00241 -0.00026
Na5 -0.00073 0.00005 -0.00057
Cl1 0.00035 -0.00024 0.00025
Cl2 -0.00080 0.00025 0.00198
Cl3 0.00013 -0.00108 -0.00036
Cl4 -0.00291 0.00077 -0.00030
Cl5 0.00036 -0.00015 -0.00048
Cl6 -0.00128 -0.00072 0.00097
Cl7 -0.00064 0.00014 -0.00072
Cl8 -0.00002 0.00044 0.00071
Cl9 -0.00028 -0.00005 -0.00195
Cl10 0.00047 -0.00040 -0.00037
Cl11 -0.00002 0.00033 -0.00073
Cl12 -0.00021 -0.00111 0.00145
Cl13 -0.00096 0.00033 -0.00112
Cl14 0.00016 -0.00018 -0.00018
Cl15 0.00034 -0.00078 -0.00111
Cl16 0.00019 -0.00023 -0.00041
Cl17 -0.00021 0.00052 -0.00072
Cl18 -0.00063 0.00024 -0.00196
Cl19 0.00029 0.00025 -0.00067
Cl20 -0.00006 0.00016 -0.00086
Cl21 0.00033 -0.00117 -0.00026
Cl22 -0.00405 0.00027 -0.00167
Cl23 -0.00301 0.00101 -0.00001
Cl24 -0.00040 -0.00042 -0.00104
Cl25 0.00211 0.00036 0.00074
Cl26 0.00218 0.00046 0.00012
Cl27 -0.00835 0.00159 0.00364
Cl28 0.00116 0.00034 -0.00064
Cl29 -0.00142 -0.00135 0.00368
Cl30 0.00018 -0.00074 0.00115
Cl31 0.00240 0.00114 0.00094
Cl32 -0.00415 0.00025 0.00039
K1 0.00002 -0.00147 -0.00232
K2 -0.00085 0.00025 -0.00102
Cu1 -0.00323 -0.00027 -0.00078
Cu2 0.00174 0.00103 0.00042
Cu3 0.00036 0.00049 0.00023
Cu4 0.00125 -0.00003 0.00055
Ag1 0.00078 0.00156 -0.00019
Ag2 0.00103 0.00031 -0.00028

Li6 moved by 0.00391 0.01448 0.00000; energy -90911.256109
Li1 -0.00011 0.00063 0.00067
Li2 -0.00206 0.00124 -0.00285
Li3 0.00294 -0.00026 -0.00126
Li4 0.00001 -0.00068 0.00003
Li5 0.00000 0.00010 0.00040
Li6 -0.00475 -0.01697 -0.00136
Li7 0.00209 -0.00003 0.00375
Li8 0.00007 -0.00060 -0.00047
Li9 -0.00253 0.00094 0.00269
Li10 -0.00024 0.00072 0.00011
Li11 0.00198 0.00663 -0.00055
Li12 -0.00020 -0.00008 0.00105
Li13 -0.00008 -0.00003 0.00090
Li14 0.00040 0.00000 0.00113
Li15 0.00002 0.00017 0.00078
Li16 -0.00008 0.00023 0.00120
Li17 -0.00013 -0.00007 0.00116
Li18 -0.00027 -0.00006 0.00062
Li19 -0.00050 -0.00062 0.00066
Na1 -0.00021 0.00096 -0.00053
Na2 -0.00167 0.00106 0.00114
Na3 0.00046 -0.00073 -0.00044
Na4 0.00230 -0.00015 -0.00295
Na5 -0.00030 0.00011 -0.00037
Cl1 0.00029 -0.00056 0.00074
Cl2 -0.00094 -0.00176 0.00269
Cl3 0.00013 -0.00081 -0.00009
Cl4 0.00172 0.00308 0.00083
Cl5 0.00014 -0.00028 -0.00040
Cl6 -0.00071 -0.00068 0.00052
Cl7 -0.00024 0.00017 -0.00139
Cl8 -0.00011 -0.00178 0.00044
Cl9 -0.00037 0.00015 -0.00040
Cl10 0.00037 -0.00023 0.00005
Cl11 -0.00041 0.00010 -0.00102
Cl12 -0.00089 -0.00030 0.00173
Cl13 0.00006 0.00017 -0.00197
Cl14 0.00004 -0.00026 -0.00002
Cl15 -0.00018 -0.00005 -0.00076
Cl16 -0.00005 -0.00025 -0.00066
Cl17 -0.00050 -0.00166 -0.00058
Cl18 -0.00028 -0.00025 -0.00019
Cl19 -0.00009 -0.00202 -0.00069
Cl20 0.00011 -0.00006 -0.00085
Cl21 0.00088 -0.00063 -0.00026
Cl22 0.00067 0.00294 -0.00032
Cl23 -0.00064 -0.00162 0.00062
Cl24 -0.00043 0.00016 -0.00112
Cl25 -0.00108 0.00025 0.00044
Cl26 -0.00080 0.00043 -0.00053
Cl27 0.00091 0.00369 0.00035
Cl28 -0.00014 0.00026 -0.00033
Cl29 0.00057 0.00195 0.00140
Cl30 0.00080 -0.00006 0.00073
Cl31 0.00141 0.00101 0.00089
Cl32 0.00077 0.00293 -0.00041
K1 0.00243 -0.00014 0.00188
K2 -0.00079 0.00022 -0.00110
Cu1 -0.00200 -0.00055 -0.00185
Cu2 -0.00144 0.00141 -0.00363
Cu3 0.00055 0.00052 0.00008
Cu4 0.00124 -0.00011 0.00059
Ag1 0.00094 0.00182 -0.00009
Ag2 0.00089 0.00026 -0.00081

Li6 moved by -0.00391 -0.01448 0.00000; energy -90911.256110
Li1 -0.00040 -0.00069 0.00081
Li2 0.00181 -0.00137 0.00366
Li3 -0.00275 0.00064 0.00274
Li4 0.00013 0.00107 0.00034
Li5 -0.00028 0.00008 -0.00005
Li6 0.00473 0.01676 0.00062
Li7 -0.00205 0.00006 -0.00220
Li8 0.00003 0.00128 -0.00045
Li9 0.00249 -0.00112 -0.00102
Li10 0.00002 -0.00065 -0.00032
Li11 -0.00132 -0.00661 -0.00046
Li12 -0.00019 -0.00007 0.00110
Li13 0.00019 -0.00020 0.00150
Li14 0.00036 -0.00027 0.00144
Li15 0.00047 0.00013 0.00051
Li16 0.00026 0.00011 0.00196
Li17 -0.00057 0.00015 0.00060
Li18 -0.00064 0.00013 0.00114
Li19 -0.00020 0.00108 0.00086
Na1 -0.00022 -0.00058 -0.00110
Na2 0.00292 -0.00160 -0.00282
Na3 0.00011 0.00006 -0.00028
Na4 -0.00242 0.00009 0.00058
Na5 0.00008 0.00012 0.00022
Cl1 0.00062 -0.00055 0.00020
Cl2 -0.00052 0.00149 0.00152
Cl3 0.00013 -0.00073 -0.00081
Cl4 -0.00159 -0.00175 -0.00099
Cl5 0.00011 -0.00008 -0.00050
Cl6 -0.00086 -0.00041 0.00172
Cl7 -0.00020 0.00002 -0.00164
Cl8 0.00035 0.00176 0.00054
Cl9 -0.00046 -0.00013 -0.00049
Cl10 0.00026 -0.00035 0.00006
Cl11 -0.00043 -0.00019 -0.00091
Cl12 -0.00099 -0.00019 0.00187
Cl13 -0.00028 0.00045 0.00000
Cl14 -0.00001 -0.00006 -0.00014
Cl15 -0.00026 0.00018 -0.00067
Cl16 -0.00002 -0.00037 -0.00008
Cl17 0.00034 0.00181 -0.00063
Cl18 0.00020 -0.00009 -0.00253
Cl19 0.00068 0.00167 -0.00074
Cl20 0.00023 0.00012 -0.00113
Cl21 -0.00090 0.00055 -0.00070
Cl22 -0.00093 -0.00316 -0.00039
Cl23 0.00011 0.00093 -0.00037
Cl24 -0.00058 0.00011 -0.00147
Cl25 0.00099 -0.00077 0.00032
Cl26 0.00080 -0.00039 -0.00012
Cl27 -0.00095 -0.00345 0.00066
Cl28 -0.00015 -0.00012 -0.00056
Cl29 -0.00112 -0.00263 0.00019
Cl30 -0.00110 0.00064 0.00090
Cl31 0.00085 0.00041 0.00099
Cl32 -0.00049 -0.00311 -0.00045
K1 -0.00068 -0.00036 -0.00319
K2 -0.00036 -0.00005 -0.00070
Cu1 -0.00187 -0.00046 -0.00192
Cu2 0.00298 -0.00105 0.00243
Cu3 0.00054 0.00049 0.00038
Cu4 0.00151 -0.00017 0.00033
Ag1 0.00043 0.00131 0.00024
Ag2 0.00105 0.00010 -0.00056

Li6 moved by 0.00290 0.00503 0.01383; energy -90911.256078
Li1 -0.00009 0.00017 0.00082
Li2 -0.00136 -0.00272 -0.00104
Li3 0.00065 -0.00127 -0.00084
Li4 0.00162 -0.00065 -0.00328
Li5 -0.00075 0.00053 0.00104
Li6 0.00084 -0.00794 -0.02045
Li7 0.00188 0.00294 0.00184
Li8 0.00059 -0.00018 -0.00292
Li9 -0.00094 0.00179 0.00088
Li10 -0.00007 0.00037 -0.00048
Li11 0.00096 0.00260 -0.00068
Li12 -0.00034 -0.00004 0.00140
Li13 0.00017 -0.00040 0.00105
Li14 0.00178 -0.00042 0.00390
Li15 -0.00002 0.00031 0.00135
Li16 -0.00014 -0.00011 0.00233
Li17 -0.00025 0.00031 0.00187
Li18 -0.00039 -0.00008 0.00161
Li19 -0.00214 0.00039 0.00418
Na1 -0.00012 0.00044 -0.00120
Na2 -0.00042 0.00203 -0.00038
Na3 -0.00056 -0.00015 0.00185
Na4 -0.00024 -0.00158 -0.00231
Na5 0.00061 0.00013 0.00151
Cl1 0.00066 -0.00003 -0.00021
Cl2 -0.00072 -0.00085 0.00276
Cl3 0.00017 -0.00012 -0.00124
Cl4 0.00091 0.00076 0.00316
Cl5 0.00011 -0.00015 -0.00105
Cl6 -0.00080 -0.00142 0.00001
Cl7 -0.00007 0.00011 -0.00328
Cl8 -0.00004 -0.00067 0.00089
Cl9 -0.00029 -0.00005 -0.00138
Cl10 0.00033 -0.00042 -0.00066
Cl11 -0.00098 -0.00071 -0.00197
Cl12 -0.00067 -0.00071 0.00149
Cl13 0.00003 -0.00082 -0.00198
Cl14 -0.00006 -0.00010 -0.00056
Cl15 -0.00008 -0.00035 -0.00081
Cl16 -0.00012 -0.00070 -0.00125
Cl17 -0.00010 -0.00063 -0.00024
Cl18 0.00038 0.00072 -0.00159
Cl19 0.00004 -0.00080 -0.00023
Cl20 0.00020 -0.00004 -0.00198
Cl21 0.00006 0.00029 0.00061
Cl22 0.00214 0.00033 0.00556
Cl23 0.00001 -0.00085 0.00372
Cl24 -0.00071 0.00099 -0.00216
Cl25 -0.00020 0.00007 0.00152
Cl26 -0.00029 -0.00025 0.00079
Cl27 -0.00300 0.00238 0.00643
Cl28 -0.00087 0.00068 -0.00064
Cl29 -0.00169 0.00265 -0.00215
Cl30 -0.00041 0.00032 0.00206
Cl31 0.00093 0.00100 0.00076
Cl32 0.00025 0.00099 0.00304
K1 0.00281 0.00157 0.00085
K2 -0.00035 -0.00021 -0.00080
Cu1 -0.00245 -0.00018 -0.00092
Cu2 -0.00006 -0.00156 -0.00335
Cu3 0.00064 0.00044 0.00087
Cu4 0.00128 0.00001 0.00131
Ag1 0.00095 0.00161 0.00064
Ag2 0.00080 0.00020 -0.00006

Li6 moved by -0.00290 -0.00503 -0.01383; energy -90911.256091
Li1 -0.00041 -0.00023 0.00064
Li2 0.00107 0.00259 0.00180
Li3 -0.00042 0.00164 0.00228
Li4 -0.00145 0.00103 0.00364
Li5 0.00047 -0.00034 -0.00068
Li6 -0.00140 0.00814 0.01922
Li7 -0.00184 -0.00286 -0.00033
Li8 -0.00051 0.00086 0.00200
Li9 0.00093 -0.00196 0.00076
Li10 -0.00016 -0.00029 0.00026
Li11 -0.00030 -0.00257 -0.00033
Li12 -0.00006 -0.00011 0.00075
Li13 -0.00005 0.00017 0.00134
Li14 -0.00100 0.00014 -0.00131
Li15 0.00051 -0.00001 -0.00006
Li16 0.00032 0.00045 0.00083
Li17 -0.00045 -0.00023 -0.00012
Li18 -0.00052 0.00016 0.00015
Li19 0.00141 0.00007 -0.00260
Na1 -0.00030 -0.00007 -0.00043
Na2 0.00166 -0.00258 -0.00128
Na3 0.00115 -0.00053 -0.00259
Na4 0.00009 0.00152 -0.00003
Na5 -0.00084 0.00010 -0.00167
Cl1 0.00024 -0.00107 0.00115
Cl2 -0.00075 0.00057 0.00142
Cl3 0.00009 -0.00143 0.00034
Cl4 -0.00097 -0.00013 -0.00336
Cl5 0.00014 -0.00021 0.00015
Cl6 -0.00077 0.00035 0.00223
Cl7 -0.00037 0.00008 0.00024
Cl8 0.00029 0.00064 0.00007
Cl9 -0.00054 0.00007 0.00049
Cl10 0.00031 -0.00017 0.00077
Cl11 0.00014 0.00061 0.00004
Cl12 -0.00121 0.00021 0.00210
Cl13 -0.00024 0.00143 0.00003
Cl14 0.00009 -0.00022 0.00040
Cl15 -0.00036 0.00047 -0.00061
Cl16 0.00005 0.00008 0.00050
Cl17 -0.00005 0.00078 -0.00095
Cl18 -0.00046 -0.00105 -0.00111
Cl19 0.00054 0.00046 -0.00119
Cl20 0.00014 0.00009 0.00001
Cl21 -0.00007 -0.00036 -0.00156
Cl22 -0.00199 -0.00068 -0.00563
Cl23 -0.00038 0.00066 -0.00349
Cl24 -0.00031 -0.00072 -0.00044
Cl25 0.00010 -0.00058 -0.00075
Cl26 0.00029 0.00028 -0.00143
Cl27 0.00327 -0.00221 -0.00561
Cl28 0.00057 -0.00053 -0.00025
Cl29 0.00114 -0.00338 0.00372
Cl30 0.00010 0.00025 -0.00043
Cl31 0.00134 0.00041 0.00111
Cl32 -0.00010 -0.00114 -0.00380
K1 -0.00107 -0.00211 -0.00215
K2 -0.00080 0.00039 -0.00099
Cu1 -0.00142 -0.00083 -0.00285
Cu2 0.00163 0.00194 0.00221
Cu3 0.00046 0.00056 -0.00041
Cu4 0.00148 -0.00029 -0.00040
Ag1 0.00041 0.00151 -0.00048
Ag2 0.00114 0.00016 -0.00130

Li7 moved by 0.01500 0.00000 0.00000; energy -90911.256058
Li1 -0.00195 -0.00256 0.00087
Li2 0.00053 0.00159 0.00038
Li3 0.00047 0.00002 0.00080
Li4 -0.00149 -0.00226 0.00023
Li5 0.00350 -0.00093 0.00168
Li6 0.00068 0.00197 0.00078
Li7 -0.02431 0.00152 -0.00451
Li8 0.00295 -0.00036 -0.00172
Li9 0.00371 -0.00104 0.00208
Li10 0.00169 0.00285 -0.00103
Li11 -0.00116 -0.00139 -0.00085
Li12 0.00057 0.00178 0.00220
Li13 0.00037 -0.00027 0.00114
Li14 -0.00091 -0.00156 0.00106
Li15 0.00294 -0.00025 -0.00053
Li16 0.00007 0.00032 0.00163
Li17 -0.00333 0.00068 -0.00061
Li18 -0.00009 -0.00003 0.00102
Li19 0.00144 0.00289 -0.00013
Na1 0.00007 -0.00010 -0.00073
Na2 0.00065 -0.00013 -0.00074
Na3 0.00006 -0.00009 -0.00020
Na4 -0.00219 0.00039 -0.00227
Na5 0.00002 -0.00006 -0.00017
Cl1 0.00075 -0.00061 0.00035
Cl2 -0.00083 0.00076 0.00138
Cl3 0.00000 -0.00077 -0.00053
Cl4 0.00369 -0.00024 0.00265
Cl5 -0.00010 0.00076 -0.00088
Cl6 -0.00042 -0.00050 0.00063
Cl7 0.00045 -0.00022 -0.00096
Cl8 0.00076 -0.00044 0.00103
Cl9 -0.00173 -0.00047 -0.00029
Cl10 -0.00032 -0.00062 -0.00040
Cl11 0.00388 -0.00058 0.00117
Cl12 -0.00120 -0.00018 0.00184
Cl13 0.00212 0.00072 -0.00085
Cl14 -0.00059 0.00049 0.00021
Cl15 -0.00240 -0.00042 -0.00119
Cl16 -0.00036 -0.00034 0.00088
Cl17 0.00285 -0.00031 -0.00071
Cl18 0.00005 -0.00056 -0.00145
Cl19 -0.00008 0.00108 -0.00096
Cl20 0.00111 -0.00010 -0.00102
Cl21 0.00005 -0.00050 -0.00059
Cl22 0.00287 -0.00045 -0.00044
Cl23 -0.00013 -0.00052 0.00018
Cl24 -0.00049 -0.00029 -0.00132
Cl25 -0.00077 0.00090 0.00064
Cl26 0.00346 -0.00030 -0.00122
Cl27 0.00088 -0.00004 0.00038
Cl28 -0.00047 0.00121 -0.00068
Cl29 -0.00080 -0.00092 0.00021
Cl30 -0.00183 -0.00010 0.00113
Cl31 0.00084 0.00096 0.00168
Cl32 -0.00211 -0.00058 -0.00085
K1 0.00096 -0.00030 -0.00082
K2 -0.00030 0.00009 -0.00096
Cu1 -0.00174 -0.00072 -0.00190
Cu2 0.00282 -0.00033 0.00108
Cu3 0.00065 0.00028 0.00025
Cu4 0.00276 -0.00062 0.00264
Ag1 0.00017 0.00148 0.00009
Ag2 0.00129 0.00029 -0.00077

Li7 moved by -0.01500 0.00000 0.00000; energy -90911.256058
Li1 0.00147 0.00251 0.00059
Li2 -0.00081 -0.00172 0.00038
Li3 -0.00024 0.00034 0.00066
Li4 0.00163 0.00263 0.00015
Li5 -0.00377 0.00110 -0.00130
Li6 -0.00073 -0.00194 -0.00154
Li7 0.02428 -0.00148 0.00609
Li8 -0.00286 0.00104 0.00079
Li9 -0.00375 0.00088 -0.00045
Li10 -0.00192 -0.00274 0.00081
Li11 0.00183 0.00142 -0.00016
Li12 -0.00097 -0.00192 -0.00004
Li13 -0.00025 0.00005 0.00125
Li14 0.00168 0.00129 0.00152
Li15 -0.00245 0.00054 0.00183
Li16 0.00010 0.00001 0.00152
Li17 0.00264 -0.00061 0.00236
Li18 -0.00082 0.00010 0.00073
Li19 -0.00215 -0.00246 0.00168
Na1 -0.00049 0.00047 -0.00090
Na2 0.00057 -0.00041 -0.00092
Na3 0.00051 -0.00058 -0.00054
Na4 0.00204 -0.00044 -0.00009
Na5 -0.00025 0.00029 0.00002
Cl1 0.00016 -0.00050 0.00060
Cl2 -0.00064 -0.00102 0.00281
Cl3 0.00027 -0.00078 -0.00037
Cl4 -0.00390 0.00085 -0.00311
Cl5 0.00035 -0.00112 -0.00002
Cl6 -0.00115 -0.00058 0.00160
Cl7 -0.00089 0.00043 -0.00208
Cl8 -0.00051 0.00040 -0.00007
Cl9 0.00089 0.00049 -0.00062
Cl10 0.00097 0.00004 0.00052
Cl11 -0.00460 0.00045 -0.00286
Cl12 -0.00068 -0.00031 0.00176
Cl13 -0.00272 0.00001 -0.00085
Cl14 0.00062 -0.00081 -0.00037
Cl15 0.00196 0.00053 -0.00025
Cl16 0.00030 -0.00027 -0.00164
Cl17 -0.00299 0.00046 -0.00049
Cl18 -0.00014 0.00023 -0.00125
Cl19 0.00066 -0.00143 -0.00046
Cl20 -0.00077 0.00015 -0.00095
Cl21 -0.00005 0.00043 -0.00037
Cl22 -0.00310 0.00022 -0.00021
Cl23 -0.00023 0.00039 0.00006
Cl24 -0.00052 0.00055 -0.00127
Cl25 0.00067 -0.00140 0.00013
Cl26 -0.00297 0.00020 0.00027
Cl27 -0.00081 0.00025 0.00056
Cl28 0.00018 -0.00105 -0.00021
Cl29 0.00025 0.00021 0.00139
Cl30 0.00151 0.00067 0.00050
Cl31 0.00142 0.00045 0.00021
Cl32 0.00234 0.00042 0.00004
K1 0.00080 -0.00021 -0.00047
K2 -0.00086 0.00008 -0.00083
Cu1 -0.00213 -0.00029 -0.00188
Cu2 -0.00125 0.00069 -0.00224
Cu3 0.00044 0.00073 0.00022
Cu4 0.00000 0.00034 -0.00174
Ag1 0.00119 0.00165 0.00007
Ag2 0.00065 0.00006 -0.00060

Li7 moved by 0.00391 0.01448 0.00000; energy -90911.256100
Li1 -0.00316 0.00157 0.00289
Li2 0.00160 0.00662 0.00035
Li3 0.00007 0.00081 0.00085
Li4 -0.00271 0.00160 0.00220
Li5 -0.00015 -0.00066 -0.00001
Li6 0.00213 -0.00005 0.00274
Li7 -0.00486 -0.01807 0.00068
Li8 0.00028 0.00042 -0.00024
Li9 -0.00002 -0.00088 0.00060
Li10 0.00302 -0.00024 -0.00216
Li11 -0.00147 0.00112 -0.00357
Li12 0.00187 -0.00012 0.00407
Li13 0.00000 0.00052 0.00137
Li14 -0.00139 0.00086 -0.00166
Li15 0.00031 0.00021 0.00099
Li16 0.00023 0.00081 0.00157
Li17 -0.00054 -0.00082 0.00090
Li18 -0.00061 0.00007 0.00065
Li19 0.00278 -0.00005 -0.00130
Na1 -0.00028 0.00026 -0.00103
Na2 0.00073 0.00029 -0.00084
Na3 0.00051 -0.00042 0.00003
Na4 -0.00024 -0.00071 -0.00118
Na5 -0.00030 0.00016 0.00006
Cl1 0.00048 -0.00058 0.00048
Cl2 -0.00066 0.00011 0.00209
Cl3 0.00006 -0.00100 -0.00044
Cl4 0.00052 0.00259 -0.00014
Cl5 0.00015 0.00007 -0.00043
Cl6 -0.00074 -0.00050 0.00111
Cl7 -0.00038 0.00005 -0.00020
Cl8 -0.00013 -0.00005 0.00167
Cl9 -0.00040 0.00032 -0.00039
Cl10 0.00041 -0.00011 0.00002
Cl11 0.00024 0.00236 -0.00088
Cl12 -0.00092 -0.00036 0.00177
Cl13 0.00065 0.00342 -0.00093
Cl14 0.00000 -0.00025 -0.00012
Cl15 -0.00113 0.00042 -0.00093
Cl16 0.00003 -0.00011 -0.00045
Cl17 0.00051 0.00176 -0.00059
Cl18 -0.00030 -0.00199 -0.00133
Cl19 0.00123 -0.00061 -0.00056
Cl20 0.00031 -0.00006 -0.00208
Cl21 -0.00042 -0.00203 -0.00041
Cl22 0.00023 0.00137 -0.00044
Cl23 -0.00067 -0.00198 0.00015
Cl24 -0.00101 -0.00154 -0.00137
Cl25 -0.00004 -0.00031 0.00032
Cl26 0.00061 0.00281 -0.00033
Cl27 0.00013 0.00004 -0.00080
Cl28 0.00082 -0.00042 -0.00019
Cl29 -0.00023 -0.00008 0.00083
Cl30 -0.00010 0.00056 0.00082
Cl31 0.00121 0.00081 0.00092
Cl32 -0.00092 0.00033 -0.00069
K1 0.00087 -0.00025 -0.00063
K2 -0.00045 0.00006 -0.00102
Cu1 -0.00205 -0.00048 -0.00176
Cu2 0.00077 0.00022 -0.00069
Cu3 0.00055 0.00049 0.00028
Cu4 0.00143 -0.00017 0.00056
Ag1 0.00044 0.00166 -0.00040
Ag2 0.00112 0.00014 -0.00078

Li7 moved by -0.00391 -0.01448 0.00000; energy -90911.256099
Li1 0.00262 -0.00162 -0.00140
Li2 -0.00188 -0.00675 0.00042
Li3 0.00015 -0.00044 0.00060
Li4 0.00291 -0.00122 -0.00186
Li5 -0.00016 0.00086 0.00037
Li6 -0.00221 0.00010 -0.00353
Li7 0.00491 0.01820 0.00082
Li8 -0.00021 0.00027 -0.00069
Li9 0.00003 0.00071 0.00105
Li10 -0.00322 0.00029 0.00192
Li11 0.00211 -0.00109 0.00252
Li12 -0.00224 -0.00005 -0.00189
Li13 0.00013 -0.00076 0.00104
Li14 0.00219 -0.00114 0.00429
Li15 0.00020 0.00009 0.00030
Li16 -0.00006 -0.00047 0.00159
Li17 -0.00016 0.00089 0.00083
Li18 -0.00031 0.00000 0.00111
Li19 -0.00352 0.00053 0.00287
Na1 -0.00013 0.00011 -0.00060
Na2 0.00050 -0.00082 -0.00083
Na3 0.00006 -0.00025 -0.00076
Na4 0.00009 0.00066 -0.00116
Na5 0.00007 0.00007 -0.00021
Cl1 0.00042 -0.00053 0.00046
Cl2 -0.00080 -0.00036 0.00209
Cl3 0.00021 -0.00055 -0.00047
Cl4 -0.00055 -0.00205 0.00003
Cl5 0.00010 -0.00044 -0.00048
Cl6 -0.00083 -0.00058 0.00113
Cl7 -0.00006 0.00013 -0.00285
Cl8 0.00037 0.00003 -0.00069
Cl9 -0.00043 -0.00031 -0.00051
Cl10 0.00023 -0.00047 0.00010
Cl11 -0.00113 -0.00244 -0.00112
Cl12 -0.00096 -0.00012 0.00183
Cl13 -0.00083 -0.00281 -0.00105
Cl14 0.00002 -0.00006 -0.00004
Cl15 0.00067 -0.00029 -0.00050
Cl16 -0.00010 -0.00050 -0.00029
Cl17 -0.00047 -0.00091 -0.00061
Cl18 0.00023 0.00166 -0.00139
Cl19 -0.00064 0.00027 -0.00086
Cl20 0.00003 0.00012 0.00009
Cl21 0.00040 0.00197 -0.00054
Cl22 -0.00065 -0.00236 -0.00021
Cl23 0.00033 0.00186 0.00012
Cl24 -0.00002 0.00182 -0.00124
Cl25 -0.00006 -0.00021 0.00045
Cl26 -0.00065 -0.00277 -0.00028
Cl27 -0.00008 0.00016 0.00176
Cl28 -0.00112 0.00056 -0.00070
Cl29 -0.00032 -0.00063 0.00077
Cl30 -0.00021 0.00002 0.00081
Cl31 0.00106 0.00060 0.00096
Cl32 0.00116 -0.00051 -0.00012
K1 0.00089 -0.00026 -0.00067
K2 -0.00070 0.00011 -0.00077
Cu1 -0.00181 -0.00054 -0.00203
Cu2 0.00081 0.00014 -0.00046
Cu3 0.00055 0.00052 0.00019
Cu4 0.00131 -0.00011 0.00033
Ag1 0.00093 0.00147 0.00055
Ag2 0.00082 0.00022 -0.00059

Li7 moved by 0.00290 0.00503 0.01383; energy -90911.256034
Li1 -0.00131 0.00229 0.00074
Li2 0.00055 0.00251 0.00024
Li3 0.00016 0.00060 0.00027
Li4 -0.00098 0.00232 0.00035
Li5 0.00127 -0.00072 -0.00304
Li6 0.00177 0.00275 0.00077
Li7 -0.00906 -0.00487 -0.02698
Li8 -0.00061 0.00098 0.00054
Li9 0.00133 -0.00093 -0.00251
Li10 0.00042 -0.00154 -0.00184
Li11 -0.00075 -0.00243 -0.00181
Li12 0.00164 0.00258 0.00203
Li13 0.00011 0.00024 0.00077
Li14 -0.00058 -0.00256 -0.00003
Li15 -0.00055 0.00046 0.00153
Li16 0.00008 0.00044 0.00156
Li17 -0.00206 0.00004 0.00429
Li18 -0.00026 -0.00026 0.00063
Li19 0.00011 -0.00125 -0.00102
Na1 -0.00005 -0.00017 -0.00093
Na2 0.00066 -0.00008 -0.00048
Na3 0.00022 -0.00003 0.00088
Na4 -0.00125 0.00004 0.00163
Na5 -0.00020 0.00029 0.00083
Cl1 0.00066 -0.00052 -0.00031
Cl2 -0.00070 0.00124 0.00057
Cl3 0.00015 -0.00079 -0.00103
Cl4 0.00250 0.00047 0.00598
Cl5 -0.00009 0.00126 -0.00130
Cl6 -0.00054 -0.00041 -0.00016
Cl7 0.00032 0.00111 -0.00181
Cl8 0.00054 0.00092 0.00013
Cl9 -0.00067 0.00073 -0.00040
Cl10 -0.00048 -0.00093 -0.00119
Cl11 0.00273 0.00016 0.00500
Cl12 -0.00099 -0.00015 0.00110
Cl13 0.00075 0.00126 0.00199
Cl14 0.00006 -0.00041 -0.00011
Cl15 -0.00051 -0.00012 0.00053
Cl16 0.00020 -0.00026 -0.00128
Cl17 0.00038 0.00051 0.00250
Cl18 -0.00019 -0.00084 -0.00085
Cl19 0.00034 -0.00001 0.00059
Cl20 0.00032 -0.00117 -0.00212
Cl21 -0.00024 -0.00073 0.00004
Cl22 0.00035 0.00039 0.00269
Cl23 -0.00025 -0.00085 0.00052
Cl24 -0.00060 -0.00056 -0.00092
Cl25 0.00013 -0.00089 0.00029
Cl26 0.00012 0.00104 0.00290
Cl27 0.00019 -0.00105 -0.00085
Cl28 -0.00008 0.00030 0.00062
Cl29 -0.00084 -0.00116 -0.00054
Cl30 -0.00077 0.00095 0.00074
Cl31 0.00109 0.00043 0.00012
Cl32 -0.00031 -0.00036 0.00078
K1 0.00087 -0.00014 -0.00013
K2 -0.00040 -0.00017 0.00002
Cu1 -0.00191 -0.00036 -0.00085
Cu2 0.00289 -0.00043 0.00258
Cu3 0.00030 0.00028 0.00043
Cu4 0.00282 -0.00071 0.00404
Ag1 0.00022 0.00129 0.00111
Ag2 0.00101 -0.00006 0.00014

Li7 moved by -0.00290 -0.00503 -0.01383; energy -90911.256013
Li1 0.00080 -0.00234 0.00071
Li2 -0.00083 -0.00264 0.00053
Li3 0.00006 -0.00024 0.00118
Li4 0.00115 -0.00195 0.00003
Li5 -0.00156 0.00091 0.00339
Li6 -0.00185 -0.00275 -0.00153
Li7 0.00911 0.00488 0.02844
Li8 0.00068 -0.00030 -0.00147
Li9 -0.00134 0.00076 0.00417
Li10 -0.00066 0.00160 0.00164
Li11 0.00142 0.00247 0.00081
Li12 -0.00202 -0.00270 0.00012
Li13 0.00002 -0.00047 0.00162
Li14 0.00135 0.00227 0.00261
Li15 0.00106 -0.00016 -0.00024
Li16 0.00010 -0.00010 0.00159
Li17 0.00132 0.00004 -0.00250
Li18 -0.00065 0.00033 0.00112
Li19 -0.00081 0.00171 0.00256
Na1 -0.00037 0.00054 -0.00070
Na2 0.00056 -0.00046 -0.00118
Na3 0.00035 -0.00064 -0.00161
Na4 0.00113 -0.00008 -0.00401
Na5 -0.00003 -0.00006 -0.00098
Cl1 0.00025 -0.00059 0.00126
Cl2 -0.00076 -0.00150 0.00361
Cl3 0.00011 -0.00076 0.00013
Cl4 -0.00301 0.00024 -0.00678
Cl5 0.00034 -0.00162 0.00039
Cl6 -0.00103 -0.00067 0.00239
Cl7 -0.00075 -0.00091 -0.00123
Cl8 -0.00030 -0.00095 0.00083
Cl9 -0.00017 -0.00072 -0.00050
Cl10 0.00112 0.00035 0.00131
Cl11 -0.00315 -0.00038 -0.00631
Cl12 -0.00089 -0.00034 0.00250
Cl13 -0.00104 -0.00062 -0.00389
Cl14 -0.00003 0.00009 -0.00005
Cl15 0.00007 0.00023 -0.00196
Cl16 -0.00027 -0.00035 0.00054
Cl17 -0.00052 -0.00031 -0.00369
Cl18 0.00010 0.00052 -0.00186
Cl19 0.00024 -0.00035 -0.00202
Cl20 0.00002 0.00121 0.00015
Cl21 0.00023 0.00066 -0.00100
Cl22 -0.00059 -0.00068 -0.00335
Cl23 -0.00010 0.00072 -0.00028
Cl24 -0.00041 0.00083 -0.00167
Cl25 -0.00023 0.00038 0.00048
Cl26 -0.00004 -0.00102 -0.00359
Cl27 -0.00014 0.00128 0.00179
Cl28 -0.00021 -0.00015 -0.00151
Cl29 0.00030 0.00045 0.00215
Cl30 0.00047 -0.00038 0.00089
Cl31 0.00117 0.00098 0.00176
Cl32 0.00054 0.00020 -0.00160
K1 0.00090 -0.00037 -0.00116
K2 -0.00075 0.00034 -0.00181
Cu1 -0.00195 -0.00065 -0.00293
Cu2 -0.00133 0.00080 -0.00375
Cu3 0.00080 0.00073 0.00003
Cu4 -0.00007 0.00043 -0.00313
Ag1 0.00114 0.00184 -0.00095
Ag2 0.00093 0.00042 -0.00151

Li8 moved by 0.01500 0.00000 0.00000; energy -90911.256066
Li1 -0.00014 -0.00007 0.00057
Li2 0.00014 -0.00031 0.00053
Li3 -0.00146 -0.00168 0.00038
Li4 0.00208 0.00320 -0.00076
Li5 -0.00349 0.00074 -0.00123
Li6 0.00359 -0.00094 -0.00017
Li7 0.00291 -0.00051 -0.00036
Li8 -0.02321 0.00018 -0.00073
Li9 0.00088 0.00214 0.00193
Li10 -0.00173 -0.00247 0.00018
Li11 0.00075 -0.00011 -0.00034
Li12 -0.00023 -0.00035 0.00091
Li13 0.00010 0.00005 0.00129
Li14 0.00063 0.00006 0.00116
Li15 0.00010 0.00048 0.00086
Li16 0.00036 0.00017 0.00159
Li17 -0.00008 -0.00010 0.00087
Li18 -0.00091 -0.00014 0.00080
Li19 0.00114 -0.00016 0.00257
Na1 0.00017 0.00148 -0.00073
Na2 0.00085 -0.00026 -0.00092
Na3 0.00152 -0.00084 -0.00079
Na4 0.00374 -0.00130 0.00069
Na5 -0.00158 0.00005 -0.00052
Cl1 -0.00018 -0.00046 0.00051
Cl2 -0.00088 -0.00034 0.00208
Cl3 0.00034 -0.00094 -0.00023
Cl4 -0.00203 -0.00004 -0.00063
Cl5 0.00020 -0.00017 -0.00034
Cl6 -0.00106 -0.00031 0.00131
Cl7 -0.00045 0.00005 -0.00154
Cl8 -0.00015 0.00101 0.00015
Cl9 0.00003 -0.00013 -0.00150
Cl10 0.00014 -0.00047 -0.00019
Cl11 -0.00071 0.00002 0.00025
Cl12 -0.00093 -0.00074 0.00168
Cl13 -0.00070 -0.00015 -0.00144
Cl14 0.00024 -0.00020 -0.00030
Cl15 0.00077 0.00001 -0.00080
Cl16 0.00041 -0.00064 -0.00064
Cl17 -0.00068 0.00103 -0.00026
Cl18 -0.00019 0.00050 -0.00169
Cl19 0.00034 -0.00069 -0.00071
Cl20 -0.00001 0.00021 -0.00060
Cl21 0.00009 -0.00041 -0.00060
Cl22 -0.00177 -0.00039 -0.00015
Cl23 -0.00047 0.00101 0.00015
Cl24 -0.00061 0.00016 -0.00129
Cl25 0.00398 0.00246 -0.00013
Cl26 0.00804 -0.00171 -0.00331
Cl27 -0.00176 -0.00025 -0.00004
Cl28 0.00046 -0.00036 0.00006
Cl29 -0.00271 -0.00051 0.00415
Cl30 0.00258 0.00151 0.00089
Cl31 0.00364 0.00007 -0.00013
Cl32 0.00480 -0.00045 0.00145
K1 0.00004 -0.00196 -0.00149
K2 -0.00143 -0.00043 -0.00098
Cu1 -0.00133 0.00059 -0.00121
Cu2 0.00204 0.00156 -0.00026
Cu3 0.00065 0.00042 0.00033
Cu4 0.00126 -0.00002 0.00020
Ag1 0.00096 0.00149 -0.00001
Ag2 0.00094 0.00042 -0.00050

Li8 moved by -0.01500 0.00000 0.00000; energy -90911.256062
Li1 -0.00037 0.00002 0.00089
Li2 -0.00042 0.00019 0.00024
Li3 0.00166 0.00205 0.00106
Li4 -0.00192 -0.00286 0.00115
Li5 0.00321 -0.00056 0.00158
Li6 -0.00361 0.00097 -0.00055
Li7 -0.00289 0.00055 0.00187
Li8 0.02379 0.00026 -0.00102
Li9 -0.00089 -0.00229 -0.00028
Li10 0.00151 0.00255 -0.00040
Li11 -0.00009 0.00015 -0.00067
Li12 -0.00016 0.00020 0.00124
Li13 0.00002 -0.00028 0.00111
Li14 0.00015 -0.00034 0.00143
Li15 0.00040 -0.00018 0.00044
Li16 -0.00018 0.00017 0.00156
Li17 -0.00063 0.00018 0.00088
Li18 0.00000 0.00021 0.00096
Li19 -0.00184 0.00063 -0.00104
Na1 -0.00059 -0.00111 -0.00089
Na2 0.00038 -0.00027 -0.00075
Na3 -0.00093 0.00017 0.00005
Na4 -0.00392 0.00128 -0.00307
Na5 0.00135 0.00018 0.00037
Cl1 0.00108 -0.00065 0.00044
Cl2 -0.00058 0.00008 0.00210
Cl3 -0.00008 -0.00061 -0.00067
Cl4 0.00195 0.00059 0.00043
Cl5 0.00005 -0.00018 -0.00057
Cl6 -0.00051 -0.00076 0.00093
Cl7 0.00002 0.00015 -0.00149
Cl8 0.00039 -0.00104 0.00082
Cl9 -0.00087 0.00014 0.00059
Cl10 0.00049 -0.00012 0.00030
Cl11 -0.00012 -0.00012 -0.00219
Cl12 -0.00095 0.00025 0.00191
Cl13 0.00049 0.00077 -0.00052
Cl14 -0.00022 -0.00012 0.00014
Cl15 -0.00122 0.00010 -0.00064
Cl16 -0.00048 0.00002 -0.00010
Cl17 0.00053 -0.00088 -0.00094
Cl18 0.00011 -0.00082 -0.00102
Cl19 0.00025 0.00034 -0.00071
Cl20 0.00035 -0.00015 -0.00137
Cl21 -0.00011 0.00035 -0.00036
Cl22 0.00155 0.00016 -0.00050
Cl23 0.00012 -0.00112 0.00009
Cl24 -0.00040 0.00011 -0.00130
Cl25 -0.00405 -0.00293 0.00090
Cl26 -0.00870 0.00198 0.00317
Cl27 0.00181 0.00047 0.00098
Cl28 -0.00076 0.00052 -0.00095
Cl29 0.00216 -0.00020 -0.00250
Cl30 -0.00290 -0.00091 0.00075
Cl31 -0.00142 0.00133 0.00195
Cl32 -0.00432 0.00023 -0.00193
K1 0.00170 0.00144 0.00020
K2 0.00028 0.00059 -0.00080
Cu1 -0.00252 -0.00159 -0.00256
Cu2 -0.00050 -0.00117 -0.00090
Cu3 0.00045 0.00059 0.00013
Cu4 0.00150 -0.00026 0.00072
Ag1 0.00040 0.00164 0.00017
Ag2 0.00100 -0.00007 -0.00087

Li8 moved by 0.00391 0.01448 0.00000; energy -90911.256001
Li1 -0.00034 0.00004 0.00071
Li2 -0.00024 -0.00004 0.00006
Li3 -0.00227 0.00114 -0.00252
Li4 0.00388 -0.00039 -0.00190
Li5 -0.00040 -0.00099 0.00034
Li6 0.00007 -0.00095 -0.00043
Li7 0.00010 0.00014 0.00118
Li8 -0.00610 -0.03169 -0.00025
Li9 0.00202 -0.00006 0.00366
Li10 -0.00267 0.00159 0.00180
Li11 0.00027 0.00082 -0.00013
Li12 -0.00041 0.00000 0.00125
Li13 0.00028 0.00065 0.00107
Li14 0.00074 -0.00029 0.00107
Li15 0.00044 0.00010 0.00100
Li16 0.00015 0.00015 0.00143
Li17 -0.00041 0.00004 0.00096
Li18 -0.00076 0.00005 0.00046
Li19 -0.00026 0.00032 0.00086
Na1 0.00101 0.00519 -0.00044
Na2 0.00068 0.00039 -0.00065
Na3 0.00065 -0.00053 -0.00036
Na4 -0.00007 -0.00112 -0.00152
Na5 -0.00059 -0.00012 -0.00017
Cl1 0.00016 -0.00034 0.00062
Cl2 -0.00153 -0.00141 0.00263
Cl3 0.00009 -0.00084 -0.00010
Cl4 -0.00088 0.00057 -0.00056
Cl5 0.00015 -0.00023 -0.00006
Cl6 -0.00075 -0.00075 0.00100
Cl7 -0.00025 0.00007 -0.00144
Cl8 0.00099 -0.00066 0.00056
Cl9 -0.00035 0.00013 -0.00050
Cl10 0.00037 -0.00024 -0.00001
Cl11 -0.00042 0.00008 -0.00107
Cl12 -0.00136 -0.00151 0.00137
Cl13 -0.00010 0.00034 -0.00111
Cl14 0.00005 -0.00031 -0.00015
Cl15 -0.00003 -0.00019 -0.00180
Cl16 -0.00004 -0.00035 -0.00065
Cl17 -0.00007 -0.00009 -0.00065
Cl18 0.00008 -0.00010 -0.00118
Cl19 -0.00003 -0.00207 -0.00068
Cl20 0.00017 0.00006 -0.00090
Cl21 -0.00056 -0.00192 -0.00042
Cl22 -0.00018 0.00027 -0.00030
Cl23 0.00085 -0.00059 0.00037
Cl24 -0.00058 -0.00003 -0.00123
Cl25 0.00341 0.01285 0.00011
Cl26 0.00020 0.00326 -0.00010
Cl27 -0.00089 0.00054 0.00012
Cl28 -0.00047 0.00018 0.00092
Cl29 -0.00041 0.00167 0.00134
Cl30 0.00008 0.00601 0.00094
Cl31 0.00186 0.00408 0.00049
Cl32 0.00108 0.00293 -0.00012
K1 -0.00121 0.00150 0.00216
K2 -0.00138 0.00077 -0.00323
Cu1 -0.00181 -0.00041 -0.00118
Cu2 0.00419 -0.00021 -0.00240
Cu3 0.00063 0.00049 0.00021
Cu4 0.00141 -0.00013 0.00056
Ag1 0.00089 0.00164 -0.00031
Ag2 0.00082 0.00050 -0.00069

Li8 moved by -0.00391 -0.01448 0.00000; energy -90911.255987
Li1 -0.00016 -0.00010 0.00077
Li2 -0.00004 -0.00009 0.00071
Li3 0.00251 -0.00077 0.00400
Li4 -0.00375 0.00079 0.00230
Li5 0.00011 0.00117 -0.00001
Li6 -0.00015 0.00099 -0.00031
Li7 -0.00006 -0.00010 0.00033
Li8 0.00623 0.03309 -0.00067
Li9 -0.00202 -0.00012 -0.00198
Li10 0.00241 -0.00152 -0.00199
Li11 0.00040 -0.00079 -0.00088
Li12 0.00001 -0.00015 0.00090
Li13 -0.00016 -0.00088 0.00134
Li14 0.00004 0.00001 0.00152
Li15 0.00006 0.00020 0.00030
Li16 0.00002 0.00018 0.00173
Li17 -0.00030 0.00004 0.00079
Li18 -0.00015 0.00002 0.00130
Li19 -0.00046 0.00014 0.00067
Na1 -0.00143 -0.00482 -0.00119
Na2 0.00054 -0.00092 -0.00102
Na3 -0.00008 -0.00014 -0.00037
Na4 -0.00006 0.00107 -0.00083
Na5 0.00036 0.00035 0.00002
Cl1 0.00075 -0.00076 0.00033
Cl2 0.00006 0.00114 0.00156
Cl3 0.00017 -0.00071 -0.00080
Cl4 0.00080 -0.00001 0.00036
Cl5 0.00009 -0.00013 -0.00084
Cl6 -0.00082 -0.00033 0.00124
Cl7 -0.00019 0.00012 -0.00159
Cl8 -0.00074 0.00063 0.00041
Cl9 -0.00049 -0.00012 -0.00040
Cl10 0.00026 -0.00034 0.00012
Cl11 -0.00042 -0.00018 -0.00085
Cl12 -0.00051 0.00102 0.00224
Cl13 -0.00012 0.00028 -0.00085
Cl14 -0.00002 -0.00002 -0.00001
Cl15 -0.00040 0.00032 0.00035
Cl16 -0.00002 -0.00027 -0.00009
Cl17 -0.00008 0.00025 -0.00055
Cl18 -0.00017 -0.00023 -0.00152
Cl19 0.00060 0.00172 -0.00076
Cl20 0.00016 0.00000 -0.00107
Cl21 0.00056 0.00185 -0.00054
Cl22 -0.00003 -0.00051 -0.00035
Cl23 -0.00122 0.00046 -0.00013
Cl24 -0.00043 0.00030 -0.00136
Cl25 -0.00390 -0.01491 0.00078
Cl26 -0.00010 -0.00327 -0.00060
Cl27 0.00096 -0.00033 0.00083
Cl28 0.00017 -0.00004 -0.00183
Cl29 -0.00012 -0.00236 0.00025
Cl30 -0.00013 -0.00453 0.00067
Cl31 0.00042 -0.00269 0.00143
Cl32 -0.00092 -0.00309 -0.00077
K1 0.00299 -0.00202 -0.00347
K2 0.00022 -0.00060 0.00142
Cu1 -0.00204 -0.00059 -0.00260
Cu2 -0.00261 0.00056 0.00121
Cu3 0.00047 0.00052 0.00026
Cu4 0.00134 -0.00015 0.00035
Ag1 0.00048 0.00149 0.00046
Ag2 0.00112 -0.00014 -0.00069

Li8 moved by 0.00290 0.00503 0.01383; energy -90911.256067
Li1 -0.00041 0.00003 0.00113
Li2 0.00004 -0.00038 0.00030
Li3 -0.00119 -0.00227 -0.00046
Li4 0.00075 -0.00139 -0.00157
Li5 -0.00166 0.00017 0.00431
Li6 0.00183 -0.00082 -0.00300
Li7 -0.00081 0.00054 0.00184
Li8 -0.00439 -0.01070 -0.02002
Li9 0.00160 0.00261 0.00167
Li10 -0.00083 0.00212 -0.00010
Li11 0.00027 0.00036 -0.00084
Li12 -0.00037 0.00009 0.00194
Li13 0.00016 0.00010 0.00140
Li14 0.00041 -0.00029 0.00206
Li15 0.00032 0.00047 0.00188
Li16 0.00023 0.00007 0.00226
Li17 -0.00057 0.00014 0.00167
Li18 -0.00064 -0.00028 0.00161
Li19 0.00085 -0.00009 0.00345
Na1 0.00019 0.00182 -0.00099
Na2 0.00086 0.00010 -0.00125
Na3 0.00038 -0.00005 0.00009
Na4 0.00180 -0.00134 -0.00336
Na5 -0.00143 -0.00004 0.00185
Cl1 -0.00028 0.00021 0.00005
Cl2 -0.00111 -0.00072 0.00283
Cl3 0.00037 -0.00027 -0.00098
Cl4 -0.00010 -0.00023 0.00111
Cl5 0.00016 0.00012 -0.00091
Cl6 -0.00080 -0.00093 0.00094
Cl7 -0.00026 0.00016 -0.00231
Cl8 0.00015 -0.00010 0.00148
Cl9 -0.00034 -0.00002 -0.00222
Cl10 -0.00027 -0.00086 -0.00131
Cl11 -0.00046 -0.00015 -0.00209
Cl12 -0.00119 -0.00096 0.00177
Cl13 -0.00055 -0.00034 -0.00196
Cl14 0.00013 -0.00016 -0.00116
Cl15 -0.00010 -0.00107 -0.00189
Cl16 0.00039 -0.00123 -0.00157
Cl17 0.00007 -0.00043 -0.00083
Cl18 -0.00012 0.00063 -0.00212
Cl19 0.00032 -0.00088 -0.00044
Cl20 0.00016 -0.00001 -0.00174
Cl21 -0.00027 -0.00061 -0.00009
Cl22 -0.00084 0.00063 -0.00059
Cl23 -0.00007 0.00043 0.00110
Cl24 -0.00063 0.00017 -0.00196
Cl25 0.00118 0.00466 0.00288
Cl26 -0.00252 0.00202 0.00471
Cl27 -0.00062 0.00005 0.00194
Cl28 0.00015 0.00106 -0.00060
Cl29 0.00219 0.00076 0.00086
Cl30 0.00020 0.00193 0.00377
Cl31 0.00158 0.00019 0.00245
Cl32 0.00255 0.00068 0.00466
K1 -0.00084 0.00264 0.00015
K2 -0.00087 -0.00174 -0.00110
Cu1 -0.00055 0.00221 -0.00029
Cu2 0.00157 -0.00078 -0.00252
Cu3 0.00073 0.00025 0.00105
Cu4 0.00156 0.00001 0.00111
Ag1 0.00091 0.00131 0.00006
Ag2 0.00100 0.00044 -0.00013

Li8 moved by -0.00290 -0.00503 -0.01383; energy -90911.256076
Li1 -0.00009 -0.00009 0.00033
Li2 -0.00032 0.00025 0.00046
Li3 0.00140 0.00263 0.00189
Li4 -0.00056 0.00177 0.00193
Li5 0.00135 0.00002 -0.00391
Li6 -0.00189 0.00085 0.00224
Li7 0.00085 -0.00049 -0.00033
Li8 0.00447 0.01145 0.01904
Li9 -0.00159 -0.00276 -0.00003
Li10 0.00059 -0.00204 -0.00012
Li11 0.00039 -0.00032 -0.00017
Li12 -0.00003 -0.00024 0.00020
Li13 -0.00004 -0.00033 0.00099
Li14 0.00037 0.00002 0.00053
Li15 0.00018 -0.00017 -0.00059
Li16 -0.00005 0.00027 0.00089
Li17 -0.00014 -0.00006 0.00008
Li18 -0.00027 0.00035 0.00015
Li19 -0.00155 0.00056 -0.00191
Na1 -0.00061 -0.00144 -0.00063
Na2 0.00036 -0.00064 -0.00041
Na3 0.00018 -0.00062 -0.00083
Na4 -0.00194 0.00131 0.00102
Na5 0.00121 0.00027 -0.00201
Cl1 0.00120 -0.00133 0.00090
Cl2 -0.00035 0.00045 0.00135
Cl3 -0.00011 -0.00128 0.00007
Cl4 0.00002 0.00077 -0.00130
Cl5 0.00008 -0.00048 0.00001
Cl6 -0.00077 -0.00015 0.00129
Cl7 -0.00018 0.00004 -0.00073
Cl8 0.00010 0.00007 -0.00052
Cl9 -0.00050 0.00004 0.00132
Cl10 0.00091 0.00028 0.00143
Cl11 -0.00037 0.00005 0.00017
Cl12 -0.00069 0.00048 0.00182
Cl13 0.00033 0.00096 0.00000
Cl14 -0.00010 -0.00016 0.00100
Cl15 -0.00034 0.00118 0.00046
Cl16 -0.00047 0.00062 0.00082
Cl17 -0.00022 0.00059 -0.00037
Cl18 0.00003 -0.00096 -0.00058
Cl19 0.00027 0.00053 -0.00097
Cl20 0.00017 0.00006 -0.00023
Cl21 0.00025 0.00054 -0.00086
Cl22 0.00061 -0.00086 -0.00006
Cl23 -0.00028 -0.00055 -0.00085
Cl24 -0.00038 0.00010 -0.00063
Cl25 -0.00127 -0.00519 -0.00207
Cl26 0.00237 -0.00195 -0.00527
Cl27 0.00069 0.00017 -0.00101
Cl28 -0.00044 -0.00091 -0.00028
Cl29 -0.00275 -0.00147 0.00073
Cl30 -0.00049 -0.00132 -0.00215
Cl31 0.00045 0.00120 -0.00111
Cl32 -0.00194 -0.00094 -0.00500
K1 0.00262 -0.00318 -0.00144
K2 -0.00028 0.00192 -0.00068
Cu1 -0.00332 -0.00325 -0.00351
Cu2 -0.00003 0.00115 0.00136
Cu3 0.00036 0.00076 -0.00059
Cu4 0.00119 -0.00029 -0.00020
Ag1 0.00045 0.00182 0.00009
Ag2 0.00093 -0.00009 -0.00124

Li9 moved by 0.01500 0.00000 0.00000; energy -90911.256084
Li1 0.00082 0.00198 0.00173
Li2 0.00018 -0.00020 0.00037
Li3 0.00076 0.00177 0.00066
Li4 0.00042 0.00005 0.00021
Li5 0.00164 0.00281 -0.00072
Li6 -0.00140 -0.00222 -0.00029
Li7 0.00375 -0.00101 0.00180
Li8 0.00093 0.00219 0.00040
Li9 -0.02089 -0.00065 -0.00122
Li10 0.00334 -0.00090 0.00114
Li11 0.00199 0.00237 -0.00131
Li12 0.00258 -0.00063 -0.00008
Li13 -0.00142 -0.00254 0.00133
Li14 0.00064 -0.00032 0.00145
Li15 -0.00275 0.00077 -0.00082
Li16 0.00022 0.00014 0.00147
Li17 0.00101 -0.00039 0.00229
Li18 -0.00048 0.00018 0.00092
Li19 -0.00172 -0.00131 0.00051
Na1 -0.00144 -0.00099 -0.00087
Na2 0.00082 -0.00047 -0.00069
Na3 0.00045 -0.00044 -0.00053
Na4 0.00162 -0.00033 -0.00210
Na5 -0.00032 0.00036 0.00001
Cl1 0.00027 -0.00047 0.00072
Cl2 -0.00007 -0.00055 0.00270
Cl3 0.00038 -0.00086 -0.00044
Cl4 0.00389 -0.00004 0.00030
Cl5 -0.00003 -0.00013 -0.00052
Cl6 -0.00098 -0.00054 0.00118
Cl7 -0.00038 0.00069 -0.00186
Cl8 -0.00118 -0.00033 0.00069
Cl9 0.00035 -0.00047 0.00024
Cl10 0.00018 -0.00037 0.00086
Cl11 -0.00185 -0.00035 -0.00081
Cl12 -0.00078 -0.00003 0.00166
Cl13 0.00348 -0.00006 0.00092
Cl14 0.00078 -0.00004 0.00008
Cl15 0.00138 0.00051 -0.00002
Cl16 0.00050 -0.00029 -0.00125
Cl17 -0.00220 -0.00035 -0.00101
Cl18 -0.00007 -0.00063 -0.00135
Cl19 0.00340 0.00004 -0.00080
Cl20 -0.00044 -0.00034 -0.00130
Cl21 -0.00041 0.00111 -0.00071
Cl22 -0.00043 0.00099 -0.00048
Cl23 -0.00017 -0.00058 0.00000
Cl24 -0.00101 0.00104 -0.00089
Cl25 -0.00003 -0.00080 0.00048
Cl26 -0.00207 -0.00050 -0.00073
Cl27 -0.00043 0.00099 0.00084
Cl28 -0.00006 -0.00031 -0.00054
Cl29 0.00061 -0.00039 0.00095
Cl30 0.00340 -0.00005 0.00040
Cl31 0.00096 0.00030 0.00067
Cl32 0.00335 0.00019 -0.00043
K1 0.00081 -0.00014 -0.00054
K2 -0.00026 -0.00007 -0.00017
Cu1 -0.00208 -0.00041 -0.00198
Cu2 -0.00311 0.00100 -0.00208
Cu3 0.00046 0.00041 -0.00005
Cu4 0.00162 -0.00003 0.00035
Ag1 0.00089 0.00156 0.00005
Ag2 0.00058 0.00010 -0.00080

Li9 moved by -0.01500 0.00000 0.00000; energy -90911.256084
Li1 -0.00133 -0.00203 -0.00026
Li2 -0.00047 0.00008 0.00040
Li3 -0.00054 -0.00140 0.00079
Li4 -0.00025 0.00033 0.00016
Li5 -0.00194 -0.00266 0.00109
Li6 0.00132 0.00224 -0.00045
Li7 -0.00370 0.00105 -0.00027
Li8 -0.00084 -0.00152 -0.00134
Li9 0.02082 0.00049 0.00284
Li10 -0.00359 0.00099 -0.00137
Li11 -0.00132 -0.00231 0.00029
Li12 -0.00298 0.00048 0.00223
Li13 0.00156 0.00232 0.00106
Li14 0.00014 0.00004 0.00113
Li15 0.00326 -0.00048 0.00211
Li16 -0.00004 0.00020 0.00168
Li17 -0.00172 0.00047 -0.00054
Li18 -0.00043 -0.00010 0.00083
Li19 0.00100 0.00178 0.00102
Na1 0.00103 0.00136 -0.00075
Na2 0.00040 -0.00006 -0.00097
Na3 0.00012 -0.00023 -0.00020
Na4 -0.00176 0.00028 -0.00026
Na5 0.00009 -0.00012 -0.00016
Cl1 0.00064 -0.00063 0.00022
Cl2 -0.00140 0.00028 0.00149
Cl3 -0.00012 -0.00069 -0.00047
Cl4 -0.00354 0.00048 -0.00077
Cl5 0.00028 -0.00023 -0.00038
Cl6 -0.00059 -0.00054 0.00106
Cl7 -0.00006 -0.00049 -0.00118
Cl8 0.00143 0.00030 0.00028
Cl9 -0.00119 0.00049 -0.00114
Cl10 0.00045 -0.00021 -0.00075
Cl11 0.00102 0.00025 -0.00112
Cl12 -0.00110 -0.00045 0.00194
Cl13 -0.00355 0.00064 -0.00265
Cl14 -0.00076 -0.00029 -0.00024
Cl15 -0.00220 -0.00029 -0.00117
Cl16 -0.00057 -0.00032 0.00050
Cl17 0.00205 0.00049 -0.00020
Cl18 -0.00001 0.00030 -0.00135
Cl19 -0.00281 -0.00038 -0.00062
Cl20 0.00078 0.00039 -0.00067
Cl21 0.00040 -0.00118 -0.00024
Cl22 0.00021 -0.00122 -0.00017
Cl23 -0.00017 0.00045 0.00025
Cl24 0.00000 -0.00078 -0.00170
Cl25 -0.00008 0.00029 0.00028
Cl26 0.00208 0.00054 0.00009
Cl27 0.00048 -0.00077 0.00010
Cl28 -0.00025 0.00046 -0.00035
Cl29 -0.00115 -0.00030 0.00066
Cl30 -0.00383 0.00064 0.00106
Cl31 0.00130 0.00111 0.00121
Cl32 -0.00312 -0.00034 -0.00038
K1 0.00096 -0.00037 -0.00074
K2 -0.00089 0.00024 -0.00162
Cu1 -0.00177 -0.00060 -0.00179
Cu2 0.00465 -0.00063 0.00091
Cu3 0.00063 0.00060 0.00052
Cu4 0.00113 -0.00025 0.00056
Ag1 0.00048 0.00157 0.00011
Ag2 0.00136 0.00025 -0.00057

Li9 moved by 0.00391 0.01448 0.00000; energy -90911.256063
Li1 0.00209 -0.00020 0.00374
Li2 -0.00017 0.00059 0.00046
Li3 0.00191 0.00683 0.00041
Li4 0.00004 0.00074 0.00028
Li5 0.00289 -0.00005 -0.00182
Li6 -0.00287 0.00114 0.00150
Li7 0.00004 -0.00079 0.00053
Li8 0.00240 0.00029 0.00230
Li9 -0.00598 -0.02277 0.00092
Li10 -0.00006 -0.00072 -0.00041
Li11 0.00314 -0.00034 -0.00247
Li12 -0.00008 0.00000 0.00137
Li13 -0.00278 0.00130 0.00310
Li14 0.00024 -0.00008 0.00107
Li15 0.00006 -0.00072 0.00064
Li16 0.00007 0.00017 0.00168
Li17 -0.00026 0.00018 0.00097
Li18 -0.00031 0.00066 0.00092
Li19 -0.00223 0.00151 -0.00240
Na1 -0.00174 0.00145 -0.00368
Na2 0.00054 -0.00022 -0.00101
Na3 0.00019 -0.00031 -0.00025
Na4 0.00004 -0.00003 -0.00100
Na5 0.00006 0.00008 0.00020
Cl1 0.00046 -0.00051 0.00046
Cl2 -0.00086 0.00007 0.00287
Cl3 0.00015 -0.00091 -0.00047
Cl4 0.00059 0.00319 -0.00005
Cl5 0.00002 -0.00041 -0.00045
Cl6 -0.00079 -0.00062 0.00111
Cl7 -0.00017 0.00015 -0.00144
Cl8 0.00008 0.00018 0.00054
Cl9 -0.00060 -0.00008 0.00096
Cl10 0.00032 -0.00012 0.00004
Cl11 -0.00039 0.00019 -0.00093
Cl12 -0.00094 -0.00029 0.00188
Cl13 0.00065 0.00329 -0.00084
Cl14 0.00034 -0.00033 -0.00088
Cl15 0.00044 0.00311 -0.00071
Cl16 0.00004 -0.00020 -0.00041
Cl17 -0.00107 0.00046 -0.00075
Cl18 -0.00071 -0.00203 -0.00152
Cl19 0.00104 0.00357 -0.00094
Cl20 0.00020 0.00014 -0.00113
Cl21 0.00083 -0.00055 -0.00024
Cl22 0.00090 -0.00060 -0.00008
Cl23 -0.00059 -0.00218 0.00022
Cl24 -0.00048 0.00007 -0.00132
Cl25 -0.00088 -0.00248 0.00024
Cl26 -0.00095 0.00039 -0.00046
Cl27 0.00006 0.00007 0.00041
Cl28 -0.00032 -0.00161 -0.00043
Cl29 -0.00009 -0.00024 0.00014
Cl30 0.00087 0.00337 0.00107
Cl31 0.00108 0.00073 0.00079
Cl32 0.00119 0.00373 -0.00043
K1 0.00095 0.00016 -0.00057
K2 -0.00053 0.00011 -0.00083
Cu1 -0.00193 -0.00049 -0.00185
Cu2 0.00048 -0.00038 -0.00049
Cu3 0.00030 0.00067 0.00026
Cu4 0.00148 -0.00016 0.00038
Ag1 0.00083 0.00159 -0.00010
Ag2 0.00074 0.00026 -0.00107

Li9 moved by -0.00391 -0.01448 0.00000; energy -90911.256065
Li1 -0.00257 0.00013 -0.00224
Li2 -0.00010 -0.00073 0.00031
Li3 -0.00169 -0.00646 0.00104
Li4 0.00012 -0.00036 0.00009
Li5 -0.00321 0.00025 0.00221
Li6 0.00284 -0.00110 -0.00227
Li7 -0.00004 0.00084 0.00098
Li8 -0.00234 0.00041 -0.00327
Li9 0.00598 0.02269 0.00077
Li10 -0.00015 0.00079 0.00020
Li11 -0.00245 0.00036 0.00144
Li12 -0.00030 -0.00015 0.00077
Li13 0.00287 -0.00154 -0.00068
Li14 0.00053 -0.00019 0.00153
Li15 0.00044 0.00102 0.00063
Li16 0.00011 0.00017 0.00148
Li17 -0.00046 -0.00010 0.00077
Li18 -0.00060 -0.00059 0.00085
Li19 0.00154 -0.00105 0.00398
Na1 0.00130 -0.00107 0.00202
Na2 0.00068 -0.00032 -0.00066
Na3 0.00038 -0.00036 -0.00048
Na4 -0.00019 -0.00001 -0.00135
Na5 -0.00029 0.00016 -0.00035
Cl1 0.00045 -0.00060 0.00048
Cl2 -0.00060 -0.00032 0.00132
Cl3 0.00012 -0.00064 -0.00044
Cl4 -0.00072 -0.00262 -0.00012
Cl5 0.00023 0.00005 -0.00045
Cl6 -0.00078 -0.00046 0.00113
Cl7 -0.00027 0.00005 -0.00160
Cl8 0.00016 -0.00020 0.00043
Cl9 -0.00024 0.00008 -0.00188
Cl10 0.00032 -0.00046 0.00008
Cl11 -0.00044 -0.00029 -0.00100
Cl12 -0.00094 -0.00020 0.00172
Cl13 -0.00091 -0.00266 -0.00119
Cl14 -0.00031 0.00001 0.00072
Cl15 -0.00085 -0.00300 -0.00075
Cl16 -0.00011 -0.00042 -0.00033
Cl17 0.00090 -0.00030 -0.00046
Cl18 0.00061 0.00171 -0.00120
Cl19 -0.00022 -0.00307 -0.00047
Cl20 0.00014 -0.00008 -0.00084
Cl21 -0.00083 0.00049 -0.00072
Cl22 -0.00114 0.00036 -0.00057
Cl23 0.00023 0.00206 0.00004
Cl24 -0.00053 0.00021 -0.00128
Cl25 0.00079 0.00197 0.00054
Cl26 0.00097 -0.00037 -0.00018
Cl27 0.00000 0.00014 0.00054
Cl28 0.00004 0.00175 -0.00047
Cl29 -0.00045 -0.00047 0.00147
Cl30 -0.00114 -0.00281 0.00061
Cl31 0.00118 0.00068 0.00109
Cl32 -0.00118 -0.00481 -0.00042
K1 0.00081 -0.00067 -0.00073
K2 -0.00062 0.00006 -0.00095
Cu1 -0.00193 -0.00053 -0.00193
Cu2 0.00107 0.00075 -0.00065
Cu3 0.00079 0.00034 0.00021
Cu4 0.00127 -0.00012 0.00054
Ag1 0.00053 0.00154 0.00025
Ag2 0.00120 0.00010 -0.00029

Li9 moved by 0.00290 0.00503 0.01383; energy -90911.256072
Li1 0.00177 0.00278 0.00163
Li2 -0.00011 0.00035 -0.00004
Li3 0.00091 0.00298 0.00050
Li4 0.00013 0.00058 -0.00021
Li5 0.00032 -0.00135 -0.00167
Li6 -0.00119 0.00196 -0.00029
Li7 0.00157 -0.00089 -0.00261
Li8 0.00196 0.00292 0.00035
Li9 -0.00614 -0.00741 -0.02122
Li10 0.00131 -0.00088 -0.00322
Li11 0.00078 -0.00144 -0.00222
Li12 -0.00099 0.00041 0.00199
Li13 -0.00097 0.00195 0.00128
Li14 0.00048 -0.00038 0.00109
Li15 -0.00148 0.00005 0.00428
Li16 -0.00011 0.00029 0.00188
Li17 0.00105 -0.00049 0.00360
Li18 -0.00038 0.00005 0.00100
Li19 -0.00137 -0.00236 -0.00074
Na1 -0.00095 -0.00205 -0.00178
Na2 0.00067 -0.00052 -0.00082
Na3 0.00003 -0.00012 0.00049
Na4 -0.00051 0.00038 -0.00041
Na5 0.00007 0.00043 0.00110
Cl1 0.00056 -0.00061 -0.00018
Cl2 -0.00014 0.00072 0.00130
Cl3 0.00020 -0.00077 -0.00128
Cl4 -0.00020 0.00147 0.00290
Cl5 0.00009 -0.00013 -0.00102
Cl6 -0.00069 -0.00042 0.00045
Cl7 -0.00032 0.00099 -0.00241
Cl8 -0.00038 0.00066 0.00040
Cl9 0.00008 0.00122 -0.00061
Cl10 0.00033 -0.00030 -0.00088
Cl11 -0.00117 0.00068 -0.00119
Cl12 -0.00084 0.00032 0.00110
Cl13 0.00178 0.00093 0.00437
Cl14 0.00032 -0.00103 -0.00106
Cl15 0.00096 0.00085 0.00195
Cl16 0.00033 -0.00019 -0.00203
Cl17 -0.00041 -0.00011 0.00069
Cl18 -0.00013 -0.00096 -0.00102
Cl19 0.00090 0.00109 0.00253
Cl20 -0.00036 -0.00067 -0.00199
Cl21 0.00006 0.00008 0.00065
Cl22 0.00004 0.00004 0.00080
Cl23 -0.00042 -0.00085 0.00061
Cl24 -0.00038 -0.00037 -0.00142
Cl25 -0.00024 -0.00125 0.00068
Cl26 -0.00046 -0.00016 0.00098
Cl27 0.00026 -0.00044 0.00037
Cl28 -0.00027 -0.00053 0.00001
Cl29 -0.00002 -0.00129 -0.00040
Cl30 0.00143 0.00091 0.00344
Cl31 0.00075 -0.00001 0.00008
Cl32 0.00096 0.00157 0.00282
K1 0.00097 -0.00006 -0.00031
K2 -0.00004 -0.00022 0.00088
Cu1 -0.00191 -0.00037 -0.00104
Cu2 -0.00120 0.00034 0.00263
Cu3 0.00018 0.00069 0.00069
Cu4 0.00130 -0.00024 0.00113
Ag1 0.00044 0.00143 0.00113
Ag2 0.00082 -0.00022 0.00028

Li9 moved by -0.00290 -0.00503 -0.01383; energy -90911.256050
Li1 -0.00225 -0.00281 -0.00016
Li2 -0.00017 -0.00047 0.00081
Li3 -0.00069 -0.00262 0.00095
Li4 0.00004 -0.00020 0.00059
Li5 -0.00060 0.00154 0.00202
Li6 0.00113 -0.00192 -0.00046
Li7 -0.00155 0.00094 0.00411
Li8 -0.00190 -0.00226 -0.00128
Li9 0.00604 0.00731 0.02275
Li10 -0.00155 0.00096 0.00302
Li11 -0.00013 0.00147 0.00122
Li12 0.00061 -0.00056 0.00015
Li13 0.00109 -0.00219 0.00111
Li14 0.00030 0.00011 0.00149
Li15 0.00195 0.00024 -0.00295
Li16 0.00029 0.00005 0.00127
Li17 -0.00176 0.00057 -0.00184
Li18 -0.00052 0.00002 0.00075
Li19 0.00066 0.00282 0.00226
Na1 0.00054 0.00242 0.00016
Na2 0.00055 -0.00001 -0.00084
Na3 0.00054 -0.00055 -0.00122
Na4 0.00036 -0.00042 -0.00194
Na5 -0.00030 -0.00020 -0.00126
Cl1 0.00035 -0.00050 0.00113
Cl2 -0.00134 -0.00099 0.00288
Cl3 0.00006 -0.00079 0.00038
Cl4 0.00020 -0.00094 -0.00316
Cl5 0.00016 -0.00023 0.00011
Cl6 -0.00088 -0.00066 0.00179
Cl7 -0.00012 -0.00079 -0.00063
Cl8 0.00063 -0.00069 0.00057
Cl9 -0.00091 -0.00120 -0.00029
Cl10 0.00031 -0.00028 0.00100
Cl11 0.00032 -0.00078 -0.00074
Cl12 -0.00104 -0.00081 0.00250
Cl13 -0.00161 -0.00041 -0.00579
Cl14 -0.00028 0.00070 0.00090
Cl15 -0.00147 -0.00071 -0.00332
Cl16 -0.00040 -0.00042 0.00128
Cl17 0.00026 0.00025 -0.00189
Cl18 0.00005 0.00063 -0.00168
Cl19 -0.00029 -0.00136 -0.00394
Cl20 0.00070 0.00072 0.00002
Cl21 -0.00007 -0.00015 -0.00161
Cl22 -0.00026 -0.00027 -0.00144
Cl23 0.00007 0.00073 -0.00037
Cl24 -0.00063 0.00064 -0.00117
Cl25 0.00014 0.00074 0.00008
Cl26 0.00047 0.00020 -0.00163
Cl27 -0.00020 0.00065 0.00057
Cl28 -0.00003 0.00068 -0.00090
Cl29 -0.00053 0.00059 0.00201
Cl30 -0.00204 -0.00028 -0.00224
Cl31 0.00151 0.00143 0.00180
Cl32 -0.00076 -0.00184 -0.00363
K1 0.00079 -0.00046 -0.00098
K2 -0.00112 0.00039 -0.00267
Cu1 -0.00195 -0.00064 -0.00274
Cu2 0.00279 0.00002 -0.00383
Cu3 0.00091 0.00032 -0.00023
Cu4 0.00145 -0.00004 -0.00022
Ag1 0.00093 0.00170 -0.00097
Ag2 0.00112 0.00058 -0.00165

Li10 moved by 0.01500 0.00000 0.00000; energy -90911.256064
Li1 0.00254 -0.00057 -0.00049
Li2 -0.00169 -0.00258 0.00055
Li3 0.00044 -0.00001 0.00077
Li4 0.00078 0.00178 0.00022
Li5 -0.00148 -0.00134 -0.00014
Li6 0.00026 -0.00019 -0.00031
Li7 0.00181 0.00275 -0.00003
Li8 -0.00159 -0.00186 -0.00010
Li9 0.00347 -0.00098 0.00198
Li10 -0.02336 0.00018 0.00270
Li11 0.00443 -0.00101 0.00096
Li12 -0.00325 0.00055 -0.00037
Li13 0.00090 0.00180 0.00234
Li14 0.00041 0.00002 0.00135
Li15 0.00152 -0.00025 0.00195
Li16 0.00004 -0.00008 0.00137
Li17 -0.00009 0.00022 0.00078
Li18 -0.00037 -0.00005 0.00074
Li19 -0.00009 0.00003 0.00097
Na1 0.00161 0.00249 -0.00182
Na2 -0.00052 -0.00148 -0.00105
Na3 0.00030 -0.00038 -0.00064
Na4 0.00059 0.00164 -0.00004
Na5 0.00002 0.00001 -0.00038
Cl1 0.00032 -0.00097 0.00020
Cl2 -0.00233 -0.00066 0.00258
Cl3 0.00001 -0.00071 -0.00021
Cl4 -0.00226 -0.00026 -0.00087
Cl5 0.00037 -0.00035 -0.00046
Cl6 -0.00079 -0.00008 0.00084
Cl7 -0.00032 0.00010 -0.00145
Cl8 0.00370 0.00008 0.00030
Cl9 -0.00061 0.00068 -0.00082
Cl10 0.00067 -0.00028 -0.00038
Cl11 0.00017 -0.00051 -0.00035
Cl12 -0.00081 -0.00043 0.00208
Cl13 -0.00152 -0.00007 -0.00085
Cl14 -0.00027 -0.00057 -0.00041
Cl15 0.00188 0.00025 -0.00187
Cl16 -0.00028 -0.00031 -0.00034
Cl17 0.00433 -0.00046 -0.00193
Cl18 -0.00062 0.00082 -0.00104
Cl19 -0.00193 -0.00060 -0.00114
Cl20 0.00001 0.00007 0.00017
Cl21 0.00319 -0.00015 -0.00063
Cl22 -0.00004 -0.00055 -0.00049
Cl23 -0.00049 0.00122 -0.00009
Cl24 0.00041 0.00015 -0.00131
Cl25 0.00005 -0.00074 0.00021
Cl26 0.00307 -0.00012 -0.00035
Cl27 0.00005 -0.00020 0.00046
Cl28 -0.00013 -0.00035 -0.00044
Cl29 -0.00095 0.00084 0.00153
Cl30 0.00172 0.00043 0.00076
Cl31 0.00159 0.00084 0.00102
Cl32 -0.00032 0.00106 -0.00074
K1 0.00111 -0.00048 -0.00055
K2 -0.00207 0.00049 -0.00165
Cu1 -0.00189 -0.00052 -0.00190
Cu2 0.00445 -0.00046 -0.00180
Cu3 0.00034 0.00069 0.00029
Cu4 0.00098 -0.00020 0.00037
Ag1 0.00143 0.00146 0.00066
Ag2 0.00113 0.00015 -0.00073

Li10 moved by -0.01500 0.00000 0.00000; energy -90911.256067
Li1 -0.00304 0.00052 0.00196
Li2 0.00143 0.00246 0.00022
Li3 -0.00023 0.00038 0.00068
Li4 -0.00061 -0.00140 0.00015
Li5 0.00118 0.00153 0.00049
Li6 -0.00031 0.00022 -0.00044
Li7 -0.00179 -0.00273 0.00155
Li8 0.00165 0.00253 -0.00083
Li9 -0.00346 0.00080 -0.00032
Li10 0.02328 -0.00017 -0.00298
Li11 -0.00381 0.00106 -0.00200
Li12 0.00286 -0.00070 0.00252
Li13 -0.00079 -0.00202 0.00006
Li14 0.00037 -0.00030 0.00124
Li15 -0.00103 0.00055 -0.00067
Li16 0.00013 0.00042 0.00179
Li17 -0.00062 -0.00014 0.00097
Li18 -0.00054 0.00012 0.00102
Li19 -0.00061 0.00043 0.00058
Na1 -0.00202 -0.00209 0.00017
Na2 0.00175 0.00094 -0.00061
Na3 0.00027 -0.00030 -0.00009
Na4 -0.00073 -0.00169 -0.00232
Na5 -0.00025 0.00022 0.00023
Cl1 0.00059 -0.00014 0.00075
Cl2 0.00085 0.00039 0.00161
Cl3 0.00026 -0.00085 -0.00069
Cl4 0.00219 0.00082 0.00067
Cl5 -0.00012 0.00000 -0.00044
Cl6 -0.00077 -0.00100 0.00139
Cl7 -0.00012 0.00009 -0.00158
Cl8 -0.00357 -0.00007 0.00049
Cl9 -0.00022 -0.00066 -0.00008
Cl10 -0.00003 -0.00031 0.00049
Cl11 -0.00101 0.00042 -0.00157
Cl12 -0.00107 -0.00006 0.00152
Cl13 0.00131 0.00069 -0.00111
Cl14 0.00030 0.00025 0.00025
Cl15 -0.00223 -0.00015 0.00056
Cl16 0.00021 -0.00030 -0.00041
Cl17 -0.00497 0.00075 0.00109
Cl18 0.00054 -0.00115 -0.00167
Cl19 0.00251 0.00025 -0.00029
Cl20 0.00033 -0.00002 -0.00214
Cl21 -0.00319 0.00009 -0.00033
Cl22 -0.00019 0.00032 -0.00015
Cl23 0.00014 -0.00135 0.00034
Cl24 -0.00142 0.00012 -0.00128
Cl25 -0.00014 0.00023 0.00056
Cl26 -0.00306 0.00016 -0.00030
Cl27 0.00001 0.00042 0.00048
Cl28 -0.00016 0.00050 -0.00045
Cl29 0.00040 -0.00153 0.00008
Cl30 -0.00163 0.00001 0.00061
Cl31 0.00067 0.00058 0.00086
Cl32 0.00055 -0.00121 -0.00008
K1 0.00065 -0.00004 -0.00074
K2 0.00091 -0.00032 -0.00014
Cu1 -0.00197 -0.00049 -0.00188
Cu2 -0.00289 0.00083 0.00063
Cu3 0.00075 0.00031 0.00017
Cu4 0.00177 -0.00009 0.00055
Ag1 -0.00006 0.00167 -0.00050
Ag2 0.00081 0.00020 -0.00064

Li10 moved by 0.00391 0.01448 0.00000; energy -90911.256074
Li1 -0.00009 0.00007 0.00098
Li2 -0.00314 0.00139 0.00244
Li3 0.00004 0.00076 0.00085
Li4 0.00194 0.00694 0.00019
Li5 -0.00201 0.00116 -0.00286
Li6 -0.00010 0.00069 -0.00025
Li7 0.00316 -0.00025 -0.00128
Li8 -0.00279 0.00198 0.00150
Li9 -0.00002 -0.00082 0.00053
Li10 -0.00605 -0.02137 -0.00019
Li11 0.00024 -0.00087 -0.00067
Li12 -0.00041 -0.00094 0.00111
Li13 0.00227 -0.00015 0.00434
Li14 0.00054 0.00049 0.00130
Li15 0.00032 0.00025 0.00068
Li16 -0.00017 0.00024 0.00175
Li17 -0.00010 -0.00003 0.00073
Li18 -0.00047 0.00006 0.00094
Li19 -0.00048 0.00029 0.00055
Na1 0.00275 0.00010 -0.00271
Na2 -0.00072 0.00066 -0.00347
Na3 0.00025 -0.00035 -0.00033
Na4 0.00156 0.00008 0.00148
Na5 -0.00018 0.00011 0.00008
Cl1 0.00045 -0.00048 0.00028
Cl2 -0.00052 0.00026 0.00195
Cl3 0.00015 -0.00072 -0.00050
Cl4 -0.00088 0.00063 -0.00032
Cl5 0.00013 -0.00036 -0.00043
Cl6 -0.00076 -0.00051 0.00124
Cl7 -0.00026 -0.00010 -0.00153
Cl8 0.00110 0.00365 0.00045
Cl9 -0.00037 0.00007 -0.00035
Cl10 0.00040 -0.00026 0.00013
Cl11 -0.00067 0.00001 0.00023
Cl12 -0.00128 -0.00046 0.00252
Cl13 -0.00009 0.00056 -0.00096
Cl14 -0.00002 -0.00006 -0.00016
Cl15 0.00048 0.00299 -0.00077
Cl16 -0.00006 -0.00041 -0.00037
Cl17 0.00052 0.00282 -0.00064
Cl18 -0.00001 -0.00022 -0.00141
Cl19 -0.00060 0.00019 -0.00088
Cl20 0.00021 0.00021 -0.00103
Cl21 0.00115 0.00311 -0.00075
Cl22 -0.00046 -0.00207 -0.00035
Cl23 0.00076 -0.00052 0.00037
Cl24 -0.00036 0.00005 -0.00247
Cl25 -0.00036 -0.00251 0.00034
Cl26 0.00104 0.00256 -0.00016
Cl27 -0.00038 -0.00143 0.00050
Cl28 -0.00065 -0.00172 -0.00050
Cl29 -0.00026 -0.00033 0.00076
Cl30 0.00025 0.00306 0.00099
Cl31 0.00128 0.00036 0.00021
Cl32 0.00101 -0.00058 -0.00031
K1 0.00083 -0.00014 -0.00080
K2 -0.00062 -0.00037 -0.00086
Cu1 -0.00183 -0.00015 -0.00191
Cu2 0.00065 0.00019 -0.00013
Cu3 0.00080 0.00050 0.00058
Cu4 0.00114 -0.00006 0.00008
Ag1 0.00067 0.00162 0.00008
Ag2 0.00109 0.00014 -0.00083

Li10 moved by -0.00391 -0.01448 0.00000; energy -90911.256074
Li1 -0.00040 -0.00013 0.00048
Li2 0.00282 -0.00152 -0.00165
Li3 0.00019 -0.00040 0.00061
Li4 -0.00178 -0.00656 0.00018
Li5 0.00174 -0.00097 0.00325
Li6 0.00003 -0.00065 -0.00050
Li7 -0.00317 0.00031 0.00282
Li8 0.00291 -0.00130 -0.00246
Li9 0.00000 0.00066 0.00111
Li10 0.00576 0.02146 -0.00006
Li11 0.00044 0.00090 -0.00034
Li12 0.00002 0.00079 0.00102
Li13 -0.00213 -0.00010 -0.00191
Li14 0.00024 -0.00077 0.00130
Li15 0.00017 0.00005 0.00060
Li16 0.00034 0.00009 0.00141
Li17 -0.00061 0.00011 0.00102
Li18 -0.00043 0.00001 0.00083
Li19 -0.00022 0.00017 0.00100
Na1 -0.00314 0.00026 0.00106
Na2 0.00193 -0.00120 0.00178
Na3 0.00031 -0.00032 -0.00041
Na4 -0.00172 -0.00011 -0.00387
Na5 -0.00004 0.00013 -0.00024
Cl1 0.00046 -0.00063 0.00066
Cl2 -0.00095 -0.00052 0.00223
Cl3 0.00012 -0.00083 -0.00041
Cl4 0.00082 -0.00009 0.00013
Cl5 0.00012 0.00000 -0.00047
Cl6 -0.00080 -0.00057 0.00099
Cl7 -0.00018 0.00030 -0.00151
Cl8 -0.00082 -0.00368 0.00056
Cl9 -0.00047 -0.00006 -0.00055
Cl10 0.00024 -0.00033 0.00000
Cl11 -0.00017 -0.00012 -0.00217
Cl12 -0.00060 -0.00002 0.00109
Cl13 -0.00012 0.00005 -0.00100
Cl14 0.00005 -0.00026 0.00000
Cl15 -0.00094 -0.00287 -0.00069
Cl16 -0.00001 -0.00020 -0.00038
Cl17 -0.00061 -0.00268 -0.00061
Cl18 -0.00007 -0.00011 -0.00130
Cl19 0.00117 -0.00053 -0.00055
Cl20 0.00013 -0.00015 -0.00093
Cl21 -0.00094 -0.00234 -0.00020
Cl22 0.00025 0.00183 -0.00031
Cl23 -0.00111 0.00041 -0.00012
Cl24 -0.00065 0.00023 -0.00013
Cl25 0.00025 0.00200 0.00044
Cl26 -0.00124 -0.00335 -0.00047
Cl27 0.00045 0.00164 0.00045
Cl28 0.00035 0.00188 -0.00041
Cl29 -0.00028 -0.00038 0.00084
Cl30 -0.00059 -0.00247 0.00068
Cl31 0.00098 0.00105 0.00168
Cl32 -0.00079 0.00040 -0.00051
K1 0.00094 -0.00038 -0.00049
K2 -0.00054 0.00055 -0.00091
Cu1 -0.00203 -0.00087 -0.00188
Cu2 0.00089 0.00019 -0.00104
Cu3 0.00030 0.00050 -0.00011
Cu4 0.00161 -0.00022 0.00084
Ag1 0.00070 0.00150 0.00009
Ag2 0.00085 0.00021 -0.00054

Li10 moved by 0.00290 0.00503 0.01383; energy -90911.256082
Li1 -0.00107 0.00048 0.00180
Li2 -0.00123 0.00207 0.00043
Li3 0.00018 0.00061 0.00032
Li4 0.00078 0.00275 0.00013
Li5 -0.00119 -0.00231 -0.00118
Li6 -0.00002 0.00043 -0.00077
Li7 0.00046 -0.00151 -0.00098
Li8 -0.00085 0.00242 -0.00041
Li9 0.00151 -0.00104 -0.00231
Li10 -0.00186 -0.00817 -0.01948
Li11 0.00210 -0.00095 -0.00400
Li12 -0.00185 0.00002 0.00462
Li13 0.00188 0.00263 0.00234
Li14 0.00045 0.00007 0.00142
Li15 0.00161 -0.00039 0.00332
Li16 -0.00017 0.00044 0.00231
Li17 -0.00036 -0.00016 0.00165
Li18 -0.00059 0.00005 0.00125
Li19 -0.00020 -0.00002 0.00056
Na1 0.00005 -0.00109 -0.00231
Na2 -0.00026 -0.00258 -0.00160
Na3 0.00017 -0.00026 0.00013
Na4 0.00153 0.00259 0.00022
Na5 -0.00014 0.00021 0.00070
Cl1 0.00036 -0.00121 -0.00067
Cl2 -0.00122 0.00039 0.00165
Cl3 0.00023 -0.00085 -0.00120
Cl4 -0.00014 0.00011 0.00124
Cl5 0.00019 -0.00023 -0.00124
Cl6 -0.00060 0.00028 0.00018
Cl7 -0.00020 0.00010 -0.00214
Cl8 0.00104 0.00139 0.00394
Cl9 -0.00061 0.00105 -0.00125
Cl10 0.00040 -0.00022 -0.00129
Cl11 -0.00008 0.00091 -0.00135
Cl12 -0.00074 0.00044 0.00137
Cl13 -0.00062 0.00103 -0.00111
Cl14 -0.00039 -0.00079 -0.00100
Cl15 -0.00100 0.00155 0.00018
Cl16 -0.00005 -0.00021 -0.00108
Cl17 -0.00091 0.00134 0.00323
Cl18 0.00013 -0.00070 -0.00149
Cl19 -0.00005 -0.00040 0.00042
Cl20 0.00032 0.00000 -0.00190
Cl21 0.00077 0.00106 0.00269
Cl22 -0.00027 -0.00083 0.00008
Cl23 -0.00013 0.00019 0.00137
Cl24 -0.00048 -0.00096 -0.00258
Cl25 -0.00033 -0.00109 0.00078
Cl26 0.00073 0.00091 0.00293
Cl27 0.00004 -0.00058 0.00088
Cl28 -0.00021 -0.00070 -0.00016
Cl29 -0.00004 -0.00087 0.00042
Cl30 0.00058 0.00111 0.00340
Cl31 0.00112 -0.00016 0.00010
Cl32 0.00018 -0.00006 0.00070
K1 0.00104 -0.00045 -0.00067
K2 -0.00160 0.00018 0.00173
Cu1 -0.00160 -0.00045 -0.00118
Cu2 -0.00069 0.00071 0.00040
Cu3 0.00056 0.00070 0.00122
Cu4 0.00108 -0.00032 0.00123
Ag1 0.00119 0.00139 0.00190
Ag2 0.00109 0.00000 0.00014

Li10 moved by -0.00290 -0.00503 -0.01383; energy -90911.256084
Li1 0.00058 -0.00053 -0.00033
Li2 0.00095 -0.00220 0.00032
Li3 0.00004 -0.00024 0.00113
Li4 -0.00061 -0.00237 0.00025
Li5 0.00089 0.00249 0.00153
Li6 -0.00004 -0.00039 0.00002
Li7 -0.00042 0.00156 0.00248
Li8 0.00093 -0.00174 -0.00051
Li9 -0.00152 0.00087 0.00394
Li10 0.00180 0.00817 0.01941
Li11 -0.00143 0.00099 0.00300
Li12 0.00143 -0.00017 -0.00244
Li13 -0.00174 -0.00283 0.00006
Li14 0.00033 -0.00035 0.00116
Li15 -0.00111 0.00069 -0.00201
Li16 0.00034 -0.00010 0.00085
Li17 -0.00035 0.00024 0.00010
Li18 -0.00032 0.00002 0.00051
Li19 -0.00050 0.00048 0.00098
Na1 -0.00048 0.00146 0.00069
Na2 0.00148 0.00206 -0.00005
Na3 0.00040 -0.00041 -0.00086
Na4 -0.00170 -0.00267 -0.00259
Na5 -0.00008 0.00002 -0.00085
Cl1 0.00055 0.00010 0.00162
Cl2 -0.00024 -0.00066 0.00253
Cl3 0.00003 -0.00070 0.00030
Cl4 0.00007 0.00044 -0.00144
Cl5 0.00005 -0.00013 0.00034
Cl6 -0.00097 -0.00137 0.00206
Cl7 -0.00024 0.00010 -0.00090
Cl8 -0.00111 -0.00133 -0.00348
Cl9 -0.00023 -0.00103 0.00034
Cl10 0.00024 -0.00036 0.00140
Cl11 -0.00075 -0.00100 -0.00057
Cl12 -0.00114 -0.00093 0.00223
Cl13 0.00040 -0.00041 -0.00085
Cl14 0.00042 0.00047 0.00084
Cl15 0.00076 -0.00148 -0.00129
Cl16 -0.00002 -0.00040 0.00033
Cl17 0.00065 -0.00116 -0.00436
Cl18 -0.00022 0.00038 -0.00122
Cl19 0.00063 0.00004 -0.00184
Cl20 0.00003 0.00006 -0.00006
Cl21 -0.00076 -0.00104 -0.00364
Cl22 0.00004 0.00059 -0.00073
Cl23 -0.00022 -0.00032 -0.00113
Cl24 -0.00053 0.00122 -0.00001
Cl25 0.00024 0.00058 -0.00001
Cl26 -0.00074 -0.00093 -0.00357
Cl27 0.00002 0.00079 0.00006
Cl28 -0.00008 0.00085 -0.00073
Cl29 -0.00050 0.00016 0.00118
Cl30 -0.00081 -0.00056 -0.00182
Cl31 0.00114 0.00158 0.00178
Cl32 0.00005 -0.00011 -0.00151
K1 0.00072 -0.00006 -0.00062
K2 0.00046 -0.00001 -0.00354
Cu1 -0.00226 -0.00057 -0.00260
Cu2 0.00223 -0.00034 -0.00157
Cu3 0.00054 0.00031 -0.00076
Cu4 0.00167 0.00004 -0.00032
Ag1 0.00017 0.00174 -0.00175
Ag2 0.00085 0.00036 -0.00150

Li11 moved by 0.01500 0.00000 0.00000; energy -90911.256083
Li1 -0.00347 0.00061 -0.00051
Li2 0.00054 0.00210 0.00161
Li3 -0.00112 -0.00208 0.00087
Li4 0.00033 0.00016 0.00021
Li5 0.00017 -0.00010 0.00038
Li6 0.00056 0.00157 -0.00038
Li7 -0.00149 -0.00142 0.00041
Li8 0.00046 0.00016 -0.00055
Li9 0.00165 0.00235 0.00008
Li10 0.00403 -0.00119 0.00140
Li11 -0.02143 0.00036 0.00093
Li12 0.00111 -0.00039 0.00241
Li13 0.00273 -0.00076 0.00028
Li14 0.00042 -0.00018 0.00116
Li15 0.00048 0.00027 0.00052
Li16 -0.00014 0.00048 0.00165
Li17 -0.00079 -0.00008 0.00075
Li18 -0.00041 -0.00016 0.00076
Li19 -0.00033 0.00038 0.00082
Na1 0.00346 -0.00084 0.00045
Na2 0.00207 0.00228 -0.00184
Na3 0.00020 -0.00025 -0.00020
Na4 -0.00130 -0.00224 -0.00138
Na5 -0.00014 0.00018 -0.00008
Cl1 0.00091 -0.00040 0.00072
Cl2 0.00100 -0.00059 -0.00066
Cl3 -0.00024 -0.00111 -0.00073
Cl4 0.00254 0.00114 -0.00046
Cl5 0.00001 -0.00003 -0.00017
Cl6 -0.00043 -0.00080 0.00154
Cl7 0.00002 0.00005 -0.00174
Cl8 0.00682 -0.00099 -0.00199
Cl9 -0.00053 0.00003 -0.00045
Cl10 0.00016 -0.00028 0.00005
Cl11 -0.00052 0.00056 -0.00133
Cl12 -0.00183 -0.00030 0.00199
Cl13 0.00060 -0.00014 -0.00040
Cl14 -0.00038 -0.00003 0.00064
Cl15 -0.00164 -0.00025 -0.00058
Cl16 -0.00003 -0.00009 -0.00034
Cl17 0.00353 -0.00013 0.00026
Cl18 0.00093 -0.00018 -0.00135
Cl19 -0.00007 0.00057 0.00193
Cl20 0.00057 -0.00008 -0.00170
Cl21 -0.00201 -0.00064 -0.00105
Cl22 0.00003 -0.00060 -0.00026
Cl23 0.00288 -0.00046 0.00005
Cl24 -0.00101 -0.00024 -0.00164
Cl25 -0.00035 0.00077 0.00022
Cl26 -0.00040 0.00118 -0.00058
Cl27 0.00017 -0.00036 0.00034
Cl28 -0.00069 0.00091 -0.00021
Cl29 -0.00041 -0.00071 0.00077
Cl30 -0.00214 0.00006 0.00056
Cl31 0.00086 0.00117 0.00110
Cl32 0.00010 -0.00055 -0.00051
K1 0.00028 -0.00110 -0.00044
K2 0.00091 -0.00020 -0.00182
Cu1 -0.00193 -0.00059 -0.00193
Cu2 0.00211 0.00146 -0.00041
Cu3 0.00092 0.00030 0.00030
Cu4 0.00159 -0.00017 0.00048
Ag1 -0.00136 0.00172 0.00011
Ag2 0.00142 -0.00009 0.00002

Li11 moved by -0.01500 0.00000 0.00000; energy -90911.256075
Li1 0.00299 -0.00066 0.00198
Li2 -0.00083 -0.00222 -0.00084
Li3 0.00136 0.00246 0.00058
Li4 -0.00017 0.00023 0.00016
Li5 -0.00046 0.00029 -0.00002
Li6 -0.00062 -0.00153 -0.00037
Li7 0.00150 0.00147 0.00109
Li8 -0.00037 0.00052 -0.00038
Li9 -0.00166 -0.00255 0.00157
Li10 -0.00422 0.00124 -0.00159
Li11 0.02172 -0.00014 -0.00174
Li12 -0.00151 0.00024 -0.00027
Li13 -0.00262 0.00053 0.00212
Li14 0.00035 -0.00009 0.00142
Li15 0.00002 0.00003 0.00077
Li16 0.00031 -0.00014 0.00150
Li17 0.00008 0.00016 0.00100
Li18 -0.00050 0.00023 0.00100
Li19 -0.00038 0.00008 0.00072
Na1 -0.00393 0.00122 -0.00210
Na2 -0.00084 -0.00279 0.00017
Na3 0.00036 -0.00043 -0.00053
Na4 0.00114 0.00219 -0.00097
Na5 -0.00008 0.00005 -0.00007
Cl1 -0.00001 -0.00070 0.00023
Cl2 -0.00255 0.00032 0.00478
Cl3 0.00050 -0.00044 -0.00018
Cl4 -0.00262 -0.00061 0.00026
Cl5 0.00024 -0.00033 -0.00073
Cl6 -0.00113 -0.00028 0.00069
Cl7 -0.00046 0.00014 -0.00130
Cl8 -0.00600 0.00081 0.00253
Cl9 -0.00031 -0.00002 -0.00045
Cl10 0.00048 -0.00030 0.00007
Cl11 -0.00032 -0.00066 -0.00059
Cl12 -0.00006 -0.00019 0.00161
Cl13 -0.00081 0.00076 -0.00156
Cl14 0.00040 -0.00030 -0.00080
Cl15 0.00121 0.00037 -0.00085
Cl16 -0.00004 -0.00053 -0.00041
Cl17 -0.00356 0.00025 -0.00127
Cl18 -0.00102 -0.00015 -0.00135
Cl19 0.00039 -0.00086 -0.00321
Cl20 -0.00023 0.00013 -0.00027
Cl21 0.00200 0.00056 0.00009
Cl22 -0.00025 0.00037 -0.00038
Cl23 -0.00323 0.00032 0.00020
Cl24 0.00001 0.00052 -0.00095
Cl25 0.00024 -0.00129 0.00055
Cl26 0.00041 -0.00115 -0.00006
Cl27 -0.00010 0.00057 0.00060
Cl28 0.00040 -0.00076 -0.00068
Cl29 -0.00014 0.00001 0.00084
Cl30 0.00183 0.00052 0.00108
Cl31 0.00141 0.00024 0.00078
Cl32 0.00012 0.00038 -0.00030
K1 0.00149 0.00058 -0.00084
K2 -0.00205 0.00037 0.00003
Cu1 -0.00193 -0.00042 -0.00185
Cu2 -0.00054 -0.00109 -0.00076
Cu3 0.00017 0.00071 0.00016
Cu4 0.00117 -0.00011 0.00043
Ag1 0.00272 0.00141 0.00004
Ag2 0.00052 0.00045 -0.00139

Li11 moved by 0.00391 0.01448 0.00000; energy -90911.256076
Li1 -0.00049 -0.00091 0.00081
Li2 0.00229 0.00009 0.00380
Li3 -0.00264 0.00147 0.00282
Li4 -0.00001 0.00085 0.00036
Li5 -0.00026 0.00017 -0.00003
Li6 0.00178 0.00660 -0.00026
Li7 -0.00172 0.00112 -0.00213
Li8 0.00002 0.00113 -0.00041
Li9 0.00267 -0.00039 -0.00101
Li10 -0.00005 -0.00089 -0.00030
Li11 -0.00499 -0.02153 -0.00006
Li12 -0.00013 0.00006 0.00112
Li13 0.00025 -0.00011 0.00150
Li14 0.00035 -0.00013 0.00139
Li15 0.00048 0.00011 0.00051
Li16 0.00028 0.00013 0.00197
Li17 -0.00059 0.00011 0.00059
Li18 -0.00066 0.00013 0.00115
Li19 -0.00021 0.00087 0.00083
Na1 -0.00032 -0.00084 -0.00117
Na2 0.00330 -0.00036 -0.00284
Na3 0.00021 -0.00004 -0.00033
Na4 -0.00214 0.00125 0.00058
Na5 -0.00002 0.00015 0.00008
Cl1 0.00064 -0.00058 0.00021
Cl2 0.00002 0.00256 0.00178
Cl3 0.00011 -0.00084 -0.00082
Cl4 -0.00026 0.00358 -0.00119
Cl5 0.00011 -0.00008 -0.00050
Cl6 -0.00085 -0.00039 0.00173
Cl7 -0.00021 0.00000 -0.00166
Cl8 0.00080 0.00352 0.00053
Cl9 -0.00048 -0.00016 -0.00051
Cl10 0.00026 -0.00034 0.00006
Cl11 -0.00037 0.00005 -0.00092
Cl12 -0.00113 -0.00003 0.00192
Cl13 -0.00029 0.00040 0.00000
Cl14 -0.00001 -0.00007 -0.00014
Cl15 -0.00023 0.00030 -0.00068
Cl16 0.00002 -0.00027 -0.00008
Cl17 0.00052 0.00292 -0.00077
Cl18 0.00018 -0.00021 -0.00259
Cl19 0.00102 0.00276 -0.00076
Cl20 0.00022 0.00011 -0.00108
Cl21 -0.00099 0.00041 -0.00070
Cl22 -0.00062 -0.00197 -0.00042
Cl23 0.00047 0.00315 -0.00022
Cl24 -0.00054 0.00026 -0.00147
Cl25 0.00098 -0.00093 0.00036
Cl26 0.00079 -0.00048 -0.00014
Cl27 -0.00047 -0.00176 0.00062
Cl28 -0.00010 -0.00002 -0.00057
Cl29 -0.00084 -0.00163 0.00023
Cl30 -0.00113 0.00054 0.00084
Cl31 0.00105 0.00050 0.00096
Cl32 -0.00032 -0.00220 -0.00042
K1 -0.00037 0.00058 -0.00309
K2 -0.00035 0.00003 -0.00072
Cu1 -0.00189 -0.00050 -0.00192
Cu2 0.00336 0.00006 0.00251
Cu3 0.00054 0.00049 0.00038
Cu4 0.00152 -0.00018 0.00033
Ag1 0.00026 0.00128 0.00035
Ag2 0.00113 0.00007 -0.00040

Li11 moved by -0.00391 -0.01448 0.00000; energy -90911.256073
Li1 -0.00001 0.00085 0.00064
Li2 -0.00255 -0.00023 -0.00300
Li3 0.00282 -0.00110 -0.00135
Li4 0.00019 -0.00047 0.00002
Li5 -0.00003 0.00001 0.00040
Li6 -0.00184 -0.00656 -0.00049
Li7 0.00177 -0.00107 0.00367
Li8 0.00005 -0.00045 -0.00052
Li9 -0.00271 0.00025 0.00268
Li10 -0.00020 0.00098 0.00009
Li11 0.00578 0.02147 -0.00095
Li12 -0.00028 -0.00020 0.00101
Li13 -0.00011 -0.00013 0.00089
Li14 0.00043 -0.00015 0.00120
Li15 0.00002 0.00019 0.00078
Li16 -0.00010 0.00020 0.00119
Li17 -0.00012 -0.00003 0.00116
Li18 -0.00025 -0.00006 0.00061
Li19 -0.00050 -0.00040 0.00072
Na1 -0.00009 0.00120 -0.00045
Na2 -0.00205 -0.00019 0.00116
Na3 0.00036 -0.00063 -0.00042
Na4 0.00202 -0.00129 -0.00296
Na5 -0.00021 0.00008 -0.00024
Cl1 0.00027 -0.00053 0.00073
Cl2 -0.00149 -0.00283 0.00240
Cl3 0.00016 -0.00072 -0.00008
Cl4 -0.00005 -0.00384 0.00104
Cl5 0.00014 -0.00028 -0.00040
Cl6 -0.00072 -0.00068 0.00051
Cl7 -0.00023 0.00020 -0.00138
Cl8 -0.00064 -0.00353 0.00049
Cl9 -0.00036 0.00018 -0.00040
Cl10 0.00038 -0.00024 0.00006
Cl11 -0.00047 -0.00015 -0.00101
Cl12 -0.00075 -0.00045 0.00168
Cl13 0.00008 0.00021 -0.00196
Cl14 0.00003 -0.00025 -0.00002
Cl15 -0.00021 -0.00019 -0.00075
Cl16 -0.00009 -0.00035 -0.00066
Cl17 -0.00071 -0.00276 -0.00049
Cl18 -0.00026 -0.00011 -0.00013
Cl19 -0.00043 -0.00311 -0.00068
Cl20 0.00012 -0.00005 -0.00088
Cl21 0.00097 -0.00047 -0.00026
Cl22 0.00039 0.00173 -0.00024
Cl23 -0.00063 -0.00241 0.00047
Cl24 -0.00047 0.00001 -0.00113
Cl25 -0.00107 0.00043 0.00040
Cl26 -0.00079 0.00051 -0.00051
Cl27 0.00052 0.00198 0.00033
Cl28 -0.00020 0.00018 -0.00033
Cl29 0.00030 0.00093 0.00139
Cl30 0.00083 0.00001 0.00079
Cl31 0.00122 0.00091 0.00092
Cl32 0.00055 0.00203 -0.00040
K1 0.00212 -0.00109 0.00178
K2 -0.00081 0.00014 -0.00106
Cu1 -0.00197 -0.00052 -0.00186
Cu2 -0.00182 0.00033 -0.00372
Cu3 0.00056 0.00052 0.00008
Cu4 0.00124 -0.00010 0.00059
Ag1 0.00110 0.00184 -0.00018
Ag2 0.00081 0.00028 -0.00096

Li11 moved by 0.00290 0.00503 0.01383; energy -90911.256090
Li1 -0.00196 0.00009 0.00437
Li2 0.00190 0.00301 0.00157
Li3 -0.00081 0.00218 0.00090
Li4 0.00000 0.00059 -0.00012
Li5 0.00001 -0.00018 0.00004
Li6 0.00063 0.00243 -0.00049
Li7 -0.00107 -0.00258 -0.00051
Li8 0.00023 0.00091 -0.00094
Li9 0.00037 -0.00161 -0.00086
Li10 0.00170 -0.00094 -0.00363
Li11 -0.00270 -0.00726 -0.01820
Li12 0.00125 -0.00046 0.00385
Li13 -0.00077 0.00043 0.00215
Li14 0.00020 -0.00007 0.00173
Li15 0.00023 -0.00001 0.00148
Li16 0.00014 0.00061 0.00274
Li17 -0.00054 -0.00034 0.00173
Li18 -0.00065 0.00025 0.00177
Li19 -0.00023 0.00042 0.00095
Na1 0.00084 -0.00083 -0.00319
Na2 0.00074 -0.00171 -0.00208
Na3 0.00030 -0.00024 0.00001
Na4 -0.00104 0.00219 -0.00087
Na5 -0.00014 0.00026 0.00051
Cl1 0.00076 -0.00128 -0.00050
Cl2 -0.00167 0.00003 0.00058
Cl3 -0.00011 -0.00150 -0.00171
Cl4 0.00043 0.00190 0.00239
Cl5 0.00016 -0.00016 -0.00118
Cl6 -0.00036 0.00028 0.00051
Cl7 -0.00016 0.00011 -0.00264
Cl8 -0.00178 0.00187 0.00508
Cl9 -0.00043 0.00007 -0.00109
Cl10 0.00023 -0.00021 -0.00063
Cl11 -0.00060 0.00099 -0.00197
Cl12 -0.00148 0.00057 0.00166
Cl13 0.00036 0.00137 -0.00130
Cl14 0.00004 -0.00025 -0.00088
Cl15 -0.00080 0.00079 -0.00094
Cl16 0.00008 0.00019 -0.00101
Cl17 0.00169 0.00088 0.00414
Cl18 0.00014 -0.00139 -0.00256
Cl19 0.00246 0.00045 0.00102
Cl20 0.00035 0.00001 -0.00258
Cl21 -0.00042 -0.00022 0.00070
Cl22 -0.00015 -0.00088 -0.00006
Cl23 0.00044 0.00093 0.00349
Cl24 -0.00117 -0.00056 -0.00242
Cl25 0.00013 -0.00054 0.00115
Cl26 -0.00005 0.00022 0.00080
Cl27 -0.00022 -0.00057 0.00104
Cl28 0.00002 -0.00045 -0.00064
Cl29 -0.00042 -0.00096 0.00097
Cl30 -0.00062 0.00020 0.00220
Cl31 0.00109 0.00035 0.00086
Cl32 -0.00012 -0.00085 0.00003
K1 0.00068 -0.00184 -0.00122
K2 -0.00067 0.00035 -0.00007
Cu1 -0.00178 -0.00074 -0.00155
Cu2 0.00264 0.00228 -0.00093
Cu3 0.00051 0.00055 0.00110
Cu4 0.00135 -0.00025 0.00126
Ag1 -0.00071 0.00144 0.00291
Ag2 0.00157 -0.00029 0.00109

Li11 moved by -0.00290 -0.00503 -0.01383; energy -90911.256104
Li1 0.00144 -0.00014 -0.00287
Li2 -0.00215 -0.00310 -0.00080
Li3 0.00103 -0.00181 0.00055
Li4 0.00016 -0.00020 0.00049
Li5 -0.00030 0.00037 0.00032
Li6 -0.00069 -0.00239 -0.00026
Li7 0.00108 0.00261 0.00200
Li8 -0.00015 -0.00023 0.00001
Li9 -0.00036 0.00145 0.00249
Li10 -0.00193 0.00101 0.00340
Li11 0.00302 0.00740 0.01685
Li12 -0.00165 0.00031 -0.00169
Li13 0.00091 -0.00066 0.00024
Li14 0.00058 -0.00020 0.00086
Li15 0.00026 0.00031 -0.00019
Li16 0.00003 -0.00027 0.00042
Li17 -0.00017 0.00042 0.00002
Li18 -0.00026 -0.00018 -0.00002
Li19 -0.00048 0.00004 0.00058
Na1 -0.00125 0.00121 0.00157
Na2 0.00047 0.00117 0.00043
Na3 0.00027 -0.00043 -0.00074
Na4 0.00090 -0.00224 -0.00148
Na5 -0.00009 -0.00003 -0.00066
Cl1 0.00015 0.00017 0.00144
Cl2 0.00006 -0.00030 0.00336
Cl3 0.00038 -0.00004 0.00081
Cl4 -0.00052 -0.00140 -0.00258
Cl5 0.00009 -0.00020 0.00027
Cl6 -0.00121 -0.00136 0.00172
Cl7 -0.00027 0.00009 -0.00040
Cl8 0.00218 -0.00193 -0.00418
Cl9 -0.00040 -0.00005 0.00019
Cl10 0.00041 -0.00037 0.00075
Cl11 -0.00023 -0.00108 0.00005
Cl12 -0.00039 -0.00106 0.00194
Cl13 -0.00057 -0.00075 -0.00066
Cl14 -0.00002 -0.00007 0.00073
Cl15 0.00035 -0.00067 -0.00049
Cl16 -0.00015 -0.00081 0.00027
Cl17 -0.00149 -0.00083 -0.00479
Cl18 -0.00022 0.00105 -0.00014
Cl19 -0.00193 -0.00078 -0.00237
Cl20 -0.00001 0.00004 0.00061
Cl21 0.00041 0.00014 -0.00166
Cl22 -0.00007 0.00064 -0.00058
Cl23 -0.00077 -0.00098 -0.00324
Cl24 0.00016 0.00083 -0.00017
Cl25 -0.00023 0.00003 -0.00039
Cl26 0.00006 -0.00018 -0.00144
Cl27 0.00028 0.00078 -0.00010
Cl28 -0.00032 0.00061 -0.00024
Cl29 -0.00013 0.00026 0.00063
Cl30 0.00031 0.00037 -0.00058
Cl31 0.00118 0.00106 0.00101
Cl32 0.00034 0.00069 -0.00084
K1 0.00109 0.00134 -0.00006
K2 -0.00048 -0.00018 -0.00171
Cu1 -0.00208 -0.00027 -0.00222
Cu2 -0.00108 -0.00193 -0.00022
Cu3 0.00058 0.00046 -0.00063
Cu4 0.00140 -0.00003 -0.00034
Ag1 0.00209 0.00169 -0.00277
Ag2 0.00037 0.00065 -0.00246

Li12 moved by 0.01500 0.00000 0.00000; energy -90911.256068
Li1 0.00388 -0.00113 0.00227
Li2 -0.00144 -0.00154 0.00017
Li3 0.00043 0.00000 0.00093
Li4 0.00008 0.00034 0.00025
Li5 -0.00159 -0.00239 0.00026
Li6 0.00000 0.00000 -0.00053
Li7 0.00078 0.00194 0.00188
Li8 0.00001 0.00014 -0.00057
Li9 0.00278 -0.00072 -0.00040
Li10 -0.00318 0.00064 -0.00146
Li11 0.00165 -0.00026 0.00089
Li12 -0.02281 -0.00028 0.00500
Li13 0.00172 0.00272 0.00030
Li14 0.00096 0.00145 0.00121
Li15 0.00374 -0.00106 0.00228
Li16 -0.00128 -0.00242 0.00182
Li17 0.00143 0.00273 0.00022
Li18 -0.00006 -0.00008 0.00087
Li19 -0.00005 0.00008 0.00080
Na1 0.00003 0.00031 -0.00091
Na2 0.00023 -0.00038 -0.00085
Na3 -0.00158 0.00015 -0.00158
Na4 -0.00020 0.00021 -0.00104
Na5 0.00192 -0.00028 -0.00102
Cl1 0.00099 -0.00067 0.00028
Cl2 -0.00092 -0.00014 0.00212
Cl3 -0.00042 0.00037 -0.00018
Cl4 -0.00056 -0.00008 -0.00040
Cl5 0.00033 -0.00091 -0.00028
Cl6 -0.00019 -0.00092 0.00129
Cl7 -0.00012 -0.00042 -0.00162
Cl8 0.00053 -0.00011 -0.00028
Cl9 -0.00094 0.00117 -0.00091
Cl10 0.00110 0.00018 -0.00230
Cl11 0.00246 0.00006 -0.00085
Cl12 -0.00125 0.00055 0.00143
Cl13 -0.00240 -0.00023 -0.00152
Cl14 -0.00151 -0.00071 -0.00057
Cl15 0.00399 -0.00020 -0.00175
Cl16 -0.00140 -0.00084 -0.00013
Cl17 0.00336 -0.00019 0.00008
Cl18 -0.00043 0.00107 -0.00165
Cl19 -0.00129 -0.00054 -0.00052
Cl20 0.00424 -0.00038 -0.00198
Cl21 0.00074 -0.00048 0.00004
Cl22 -0.00007 -0.00052 -0.00035
Cl23 -0.00033 0.00057 -0.00023
Cl24 0.00233 0.00064 -0.00176
Cl25 -0.00015 -0.00024 0.00036
Cl26 0.00097 0.00000 -0.00032
Cl27 0.00031 0.00003 0.00035
Cl28 -0.00009 -0.00039 -0.00053
Cl29 -0.00047 -0.00016 0.00153
Cl30 -0.00049 0.00047 0.00193
Cl31 0.00082 0.00063 0.00069
Cl32 -0.00046 0.00075 -0.00009
K1 0.00118 -0.00020 -0.00076
K2 -0.00057 0.00011 -0.00098
Cu1 -0.00074 -0.00080 -0.00051
Cu2 0.00119 -0.00002 -0.00073
Cu3 0.00108 0.00157 0.00115
Cu4 -0.00031 -0.00077 -0.00037
Ag1 0.00071 0.00173 0.00014
Ag2 0.00131 -0.00015 -0.00063

Li12 moved by -0.01500 0.00000 0.00000; energy -90911.256074
Li1 -0.00442 0.00110 -0.00083
Li2 0.00117 0.00141 0.00061
Li3 -0.00022 0.00036 0.00052
Li4 0.00009 0.00004 0.00012
Li5 0.00129 0.00257 0.00010
Li6 -0.00006 0.00003 -0.00022
Li7 -0.00075 -0.00190 -0.00037
Li8 0.00007 0.00054 -0.00037
Li9 -0.00278 0.00055 0.00204
Li10 0.00293 -0.00057 0.00125
Li11 -0.00098 0.00029 -0.00190
Li12 0.02245 0.00013 -0.00268
Li13 -0.00159 -0.00292 0.00209
Li14 -0.00018 -0.00173 0.00137
Li15 -0.00321 0.00134 -0.00098
Li16 0.00147 0.00276 0.00133
Li17 -0.00214 -0.00268 0.00154
Li18 -0.00085 0.00015 0.00088
Li19 -0.00065 0.00038 0.00075
Na1 -0.00045 0.00006 -0.00072
Na2 0.00100 -0.00015 -0.00082
Na3 0.00216 -0.00082 0.00085
Na4 0.00006 -0.00026 -0.00131
Na5 -0.00216 0.00052 0.00087
Cl1 -0.00009 -0.00044 0.00068
Cl2 -0.00054 -0.00013 0.00207
Cl3 0.00068 -0.00193 -0.00073
Cl4 0.00048 0.00063 0.00020
Cl5 -0.00008 0.00055 -0.00062
Cl6 -0.00137 -0.00016 0.00094
Cl7 -0.00033 0.00062 -0.00141
Cl8 -0.00029 0.00008 0.00125
Cl9 0.00010 -0.00114 0.00000
Cl10 -0.00042 -0.00077 0.00245
Cl11 -0.00329 -0.00016 -0.00107
Cl12 -0.00063 -0.00104 0.00217
Cl13 0.00219 0.00085 -0.00043
Cl14 0.00154 0.00038 0.00040
Cl15 -0.00392 0.00018 -0.00002
Cl16 0.00133 0.00023 -0.00062
Cl17 -0.00363 0.00038 -0.00147
Cl18 0.00034 -0.00141 -0.00106
Cl19 0.00186 0.00019 -0.00090
Cl20 -0.00435 0.00056 0.00035
Cl21 -0.00075 0.00040 -0.00100
Cl22 -0.00016 0.00029 -0.00031
Cl23 -0.00003 -0.00070 0.00047
Cl24 -0.00334 -0.00037 -0.00083
Cl25 0.00005 -0.00027 0.00041
Cl26 -0.00095 0.00004 -0.00032
Cl27 -0.00025 0.00019 0.00059
Cl28 -0.00020 0.00054 -0.00037
Cl29 -0.00008 -0.00054 0.00008
Cl30 0.00018 0.00010 -0.00029
Cl31 0.00144 0.00078 0.00119
Cl32 0.00068 -0.00091 -0.00072
K1 0.00058 -0.00032 -0.00053
K2 -0.00058 0.00007 -0.00081
Cu1 -0.00312 -0.00021 -0.00328
Cu2 0.00037 0.00039 -0.00045
Cu3 0.00000 -0.00055 -0.00069
Cu4 0.00305 0.00049 0.00127
Ag1 0.00065 0.00140 0.00001
Ag2 0.00063 0.00051 -0.00074

Li12 moved by 0.00391 0.01448 0.00000; energy -90911.256065
Li1 -0.00028 -0.00094 0.00057
Li2 -0.00174 0.00085 -0.00231
Li3 0.00000 0.00024 0.00043
Li4 0.00022 0.00082 0.00012
Li5 -0.00269 0.00142 0.00191
Li6 -0.00003 0.00002 -0.00038
Li7 0.00199 0.00001 0.00361
Li8 -0.00023 0.00044 -0.00032
Li9 0.00017 -0.00003 0.00105
Li10 -0.00031 -0.00083 -0.00010
Li11 0.00038 0.00016 -0.00055
Li12 -0.00628 -0.02241 0.00097
Li13 0.00298 -0.00035 -0.00070
Li14 0.00198 0.00610 0.00126
Li15 0.00005 -0.00062 0.00066
Li16 -0.00270 0.00159 0.00345
Li17 0.00255 -0.00019 -0.00097
Li18 -0.00054 0.00073 0.00109
Li19 -0.00039 0.00083 0.00090
Na1 -0.00004 0.00016 -0.00102
Na2 0.00046 -0.00019 -0.00125
Na3 0.00027 -0.00105 -0.00035
Na4 0.00012 -0.00015 -0.00075
Na5 0.00008 0.00005 0.00021
Cl1 0.00035 -0.00080 -0.00066
Cl2 -0.00070 -0.00022 0.00209
Cl3 0.00017 -0.00095 -0.00057
Cl4 -0.00003 0.00041 -0.00016
Cl5 -0.00002 -0.00232 -0.00015
Cl6 -0.00093 -0.00074 0.00175
Cl7 -0.00064 -0.00204 -0.00151
Cl8 0.00012 0.00001 0.00047
Cl9 0.00019 -0.00046 -0.00036
Cl10 0.00107 0.00126 0.00064
Cl11 0.00130 0.00420 0.00035
Cl12 -0.00084 -0.00038 0.00207
Cl13 -0.00109 0.00071 -0.00119
Cl14 -0.00109 0.00017 -0.00039
Cl15 0.00038 0.00312 -0.00066
Cl16 0.00014 -0.00008 -0.00037
Cl17 0.00060 0.00275 -0.00058
Cl18 0.00087 -0.00062 -0.00111
Cl19 0.00032 0.00010 -0.00065
Cl20 0.00100 0.00319 -0.00107
Cl21 -0.00021 -0.00002 0.00064
Cl22 -0.00055 -0.00178 -0.00034
Cl23 -0.00013 0.00000 0.00025
Cl24 -0.00010 0.00458 -0.00230
Cl25 -0.00008 -0.00042 0.00046
Cl26 0.00025 -0.00009 -0.00136
Cl27 -0.00001 0.00008 0.00055
Cl28 -0.00057 -0.00173 -0.00034
Cl29 -0.00024 -0.00026 0.00078
Cl30 -0.00011 0.00042 0.00083
Cl31 0.00121 0.00095 0.00087
Cl32 0.00014 -0.00015 -0.00043
K1 0.00093 -0.00028 -0.00076
K2 -0.00049 0.00030 -0.00083
Cu1 -0.00232 -0.00047 -0.00259
Cu2 0.00077 0.00018 -0.00055
Cu3 0.00303 0.00102 0.00334
Cu4 -0.00026 0.00113 -0.00297
Ag1 0.00076 0.00225 0.00011
Ag2 0.00078 0.00036 -0.00082

Li12 moved by -0.00391 -0.01448 0.00000; energy -90911.256069
Li1 -0.00020 0.00088 0.00090
Li2 0.00144 -0.00098 0.00305
Li3 0.00023 0.00012 0.00102
Li4 -0.00005 -0.00044 0.00024
Li5 0.00243 -0.00123 -0.00157
Li6 -0.00003 0.00002 -0.00037
Li7 -0.00199 0.00005 -0.00213
Li8 0.00032 0.00025 -0.00061
Li9 -0.00020 -0.00014 0.00061
Li10 0.00008 0.00091 -0.00009
Li11 0.00030 -0.00013 -0.00045
Li12 0.00591 0.02230 0.00116
Li13 -0.00283 0.00010 0.00307
Li14 -0.00121 -0.00638 0.00133
Li15 0.00043 0.00093 0.00063
Li16 0.00284 -0.00126 -0.00027
Li17 -0.00328 0.00029 0.00275
Li18 -0.00036 -0.00066 0.00067
Li19 -0.00032 -0.00036 0.00064
Na1 -0.00038 0.00021 -0.00061
Na2 0.00076 -0.00035 -0.00041
Na3 0.00030 0.00038 -0.00039
Na4 -0.00027 0.00010 -0.00161
Na5 -0.00030 0.00017 -0.00036
Cl1 0.00056 -0.00030 0.00159
Cl2 -0.00077 -0.00005 0.00210
Cl3 0.00010 -0.00059 -0.00034
Cl4 -0.00005 0.00013 -0.00004
Cl5 0.00026 0.00197 -0.00077
Cl6 -0.00063 -0.00034 0.00048
Cl7 0.00021 0.00224 -0.00153
Cl8 0.00012 -0.00004 0.00048
Cl9 -0.00103 0.00047 -0.00054
Cl10 -0.00043 -0.00184 -0.00051
Cl11 -0.00241 -0.00521 -0.00231
Cl12 -0.00104 -0.00012 0.00154
Cl13 0.00088 -0.00010 -0.00076
Cl14 0.00110 -0.00048 0.00023
Cl15 -0.00088 -0.00298 -0.00073
Cl16 -0.00021 -0.00054 -0.00038
Cl17 -0.00072 -0.00261 -0.00057
Cl18 -0.00094 0.00030 -0.00160
Cl19 0.00026 -0.00044 -0.00078
Cl20 -0.00060 -0.00315 -0.00094
Cl21 0.00021 -0.00003 -0.00159
Cl22 0.00034 0.00155 -0.00030
Cl23 -0.00022 -0.00011 -0.00001
Cl24 -0.00070 -0.00343 -0.00030
Cl25 -0.00003 -0.00009 0.00031
Cl26 -0.00025 0.00012 0.00073
Cl27 0.00007 0.00013 0.00040
Cl28 0.00026 0.00188 -0.00054
Cl29 -0.00031 -0.00044 0.00083
Cl30 -0.00020 0.00015 0.00079
Cl31 0.00106 0.00047 0.00101
Cl32 0.00008 -0.00002 -0.00038
K1 0.00083 -0.00023 -0.00053
K2 -0.00066 -0.00012 -0.00095
Cu1 -0.00155 -0.00054 -0.00120
Cu2 0.00078 0.00019 -0.00062
Cu3 -0.00192 -0.00002 -0.00285
Cu4 0.00303 -0.00140 0.00391
Ag1 0.00060 0.00089 0.00006
Ag2 0.00116 -0.00001 -0.00055

Li12 moved by 0.00290 0.00503 0.01383; energy -90911.256114
Li1 0.00147 -0.00095 -0.00278
Li2 -0.00112 -0.00260 -0.00087
Li3 0.00027 -0.00014 0.00048
Li4 0.00019 0.00036 0.00031
Li5 -0.00111 0.00214 0.00012
Li6 -0.00022 0.00005 -0.00003
Li7 0.00180 0.00277 0.00168
Li8 -0.00021 0.00056 0.00040
Li9 -0.00072 0.00045 0.00171
Li10 -0.00182 0.00020 0.00340
Li11 0.00171 -0.00024 0.00223
Li12 -0.00091 -0.00894 -0.01579
Li13 0.00055 -0.00167 -0.00049
Li14 0.00098 0.00229 0.00100
Li15 0.00117 -0.00032 -0.00219
Li16 -0.00096 0.00233 0.00147
Li17 0.00006 -0.00146 -0.00086
Li18 -0.00031 0.00037 0.00038
Li19 -0.00033 0.00057 0.00033
Na1 -0.00019 0.00003 0.00003
Na2 0.00035 -0.00054 0.00005
Na3 -0.00043 -0.00030 0.00224
Na4 -0.00004 0.00028 -0.00005
Na5 -0.00063 0.00045 0.00080
Cl1 0.00034 -0.00156 -0.00040
Cl2 -0.00072 0.00000 0.00128
Cl3 0.00027 -0.00145 -0.00057
Cl4 -0.00074 -0.00037 -0.00107
Cl5 0.00024 -0.00137 0.00012
Cl6 -0.00021 0.00017 0.00060
Cl7 -0.00047 -0.00068 -0.00088
Cl8 0.00030 -0.00002 -0.00121
Cl9 -0.00044 -0.00013 0.00080
Cl10 -0.00097 0.00123 -0.00152
Cl11 0.00029 0.00114 0.00236
Cl12 -0.00104 0.00086 0.00059
Cl13 -0.00033 0.00010 0.00025
Cl14 -0.00033 -0.00017 0.00078
Cl15 -0.00003 0.00110 0.00255
Cl16 -0.00026 0.00043 -0.00027
Cl17 0.00118 0.00084 0.00357
Cl18 0.00004 0.00009 -0.00013
Cl19 -0.00029 0.00050 -0.00079
Cl20 -0.00045 0.00148 0.00330
Cl21 0.00050 0.00100 -0.00074
Cl22 -0.00017 -0.00078 0.00007
Cl23 -0.00032 0.00095 -0.00067
Cl24 -0.00009 0.00182 0.00116
Cl25 -0.00002 -0.00027 -0.00012
Cl26 0.00023 -0.00116 -0.00136
Cl27 0.00015 0.00007 -0.00051
Cl28 -0.00037 -0.00054 0.00010
Cl29 -0.00028 -0.00062 -0.00005
Cl30 0.00012 0.00015 -0.00005
Cl31 0.00085 0.00047 -0.00006
Cl32 0.00023 -0.00050 -0.00044
K1 0.00104 -0.00038 0.00011
K2 -0.00058 0.00013 -0.00029
Cu1 -0.00079 -0.00076 0.00063
Cu2 0.00080 0.00027 0.00015
Cu3 0.00183 0.00194 0.00104
Cu4 -0.00048 -0.00138 -0.00138
Ag1 0.00038 0.00183 0.00036
Ag2 0.00108 -0.00008 -0.00086

Li12 moved by -0.00290 -0.00503 -0.01383; energy -90911.256084
Li1 -0.00197 0.00090 0.00427
Li2 0.00085 0.00248 0.00165
Li3 -0.00005 0.00050 0.00098
Li4 -0.00002 0.00002 0.00007
Li5 0.00082 -0.00195 0.00025
Li6 0.00017 -0.00001 -0.00071
Li7 -0.00180 -0.00275 -0.00017
Li8 0.00030 0.00012 -0.00133
Li9 0.00070 -0.00061 -0.00006
Li10 0.00161 -0.00012 -0.00365
Li11 -0.00105 0.00028 -0.00325
Li12 0.00088 0.00869 0.01836
Li13 -0.00044 0.00143 0.00290
Li14 -0.00020 -0.00257 0.00159
Li15 -0.00067 0.00062 0.00346
Li16 0.00113 -0.00199 0.00167
Li17 -0.00076 0.00154 0.00260
Li18 -0.00059 -0.00030 0.00138
Li19 -0.00037 -0.00011 0.00121
Na1 -0.00023 0.00034 -0.00166
Na2 0.00088 0.00000 -0.00171
Na3 0.00099 -0.00037 -0.00295
Na4 -0.00011 -0.00032 -0.00230
Na5 0.00041 -0.00021 -0.00095
Cl1 0.00057 0.00045 0.00134
Cl2 -0.00075 -0.00026 0.00291
Cl3 -0.00001 -0.00010 -0.00033
Cl4 0.00067 0.00093 0.00087
Cl5 0.00001 0.00101 -0.00102
Cl6 -0.00135 -0.00124 0.00164
Cl7 0.00002 0.00088 -0.00215
Cl8 -0.00006 -0.00001 0.00218
Cl9 -0.00039 0.00015 -0.00170
Cl10 0.00166 -0.00183 0.00175
Cl11 -0.00114 -0.00132 -0.00428
Cl12 -0.00084 -0.00134 0.00301
Cl13 0.00012 0.00052 -0.00221
Cl14 0.00035 -0.00016 -0.00094
Cl15 -0.00033 -0.00100 -0.00403
Cl16 0.00019 -0.00105 -0.00047
Cl17 -0.00166 -0.00058 -0.00529
Cl18 -0.00013 -0.00042 -0.00258
Cl19 0.00088 -0.00084 -0.00063
Cl20 0.00065 -0.00139 -0.00518
Cl21 -0.00051 -0.00106 -0.00022
Cl22 -0.00006 0.00054 -0.00073
Cl23 -0.00003 -0.00108 0.00092
Cl24 -0.00090 -0.00146 -0.00377
Cl25 -0.00008 -0.00023 0.00088
Cl26 -0.00022 0.00120 0.00072
Cl27 -0.00009 0.00014 0.00145
Cl28 0.00008 0.00069 -0.00100
Cl29 -0.00026 -0.00008 0.00167
Cl30 -0.00043 0.00042 0.00168
Cl31 0.00141 0.00095 0.00194
Cl32 -0.00001 0.00033 -0.00038
K1 0.00073 -0.00014 -0.00140
K2 -0.00057 0.00004 -0.00149
Cu1 -0.00307 -0.00025 -0.00441
Cu2 0.00075 0.00010 -0.00133
Cu3 -0.00074 -0.00092 -0.00058
Cu4 0.00322 0.00110 0.00228
Ag1 0.00098 0.00130 -0.00021
Ag2 0.00086 0.00043 -0.00051

Li13 moved by 0.01500 0.00000 0.00000; energy -90911.256092
Li1 0.00313 -0.00094 0.00236
Li2 0.00343 -0.00100 0.00134
Li3 0.00193 0.00291 -0.00018
Li4 -0.00128 -0.00139 -0.00009
Li5 0.00055 0.00174 0.00020
Li6 0.00026 -0.00020 -0.00024
Li7 0.00032 -0.00013 0.00080
Li8 0.00008 0.00055 -0.00044
Li9 -0.00150 -0.00262 0.00094
Li10 0.00074 0.00208 0.00093
Li11 0.00301 -0.00052 -0.00178
Li12 0.00146 0.00247 0.00034
Li13 -0.01981 -0.00077 0.00084
Li14 -0.00113 -0.00229 0.00141
Li15 -0.00083 -0.00087 0.00029
Li16 0.00263 -0.00051 0.00063
Li17 -0.00011 -0.00008 0.00111
Li18 0.00033 0.00154 0.00200
Li19 -0.00004 0.00011 0.00080
Na1 -0.00271 0.00063 -0.00221
Na2 0.00145 -0.00051 0.00025
Na3 0.00042 -0.00023 -0.00046
Na4 -0.00004 0.00000 -0.00140
Na5 0.00060 -0.00006 0.00048
Cl1 0.00060 -0.00050 0.00157
Cl2 -0.00093 0.00002 0.00290
Cl3 -0.00031 -0.00105 -0.00056
Cl4 -0.00053 0.00125 0.00028
Cl5 0.00060 -0.00037 -0.00065
Cl6 -0.00085 -0.00056 0.00109
Cl7 -0.00070 0.00110 -0.00116
Cl8 -0.00045 -0.00040 0.00021
Cl9 -0.00038 -0.00052 -0.00038
Cl10 0.00061 -0.00035 0.00032
Cl11 -0.00035 -0.00049 -0.00107
Cl12 -0.00054 -0.00025 0.00145
Cl13 -0.00048 0.00143 -0.00139
Cl14 0.00281 -0.00041 -0.00123
Cl15 0.00281 -0.00019 -0.00080
Cl16 -0.00010 0.00015 -0.00060
Cl17 -0.00230 -0.00032 -0.00105
Cl18 -0.00221 -0.00064 -0.00197
Cl19 0.00260 0.00007 -0.00034
Cl20 -0.00099 -0.00048 -0.00080
Cl21 0.00390 -0.00027 0.00083
Cl22 -0.00045 0.00098 -0.00045
Cl23 -0.00163 -0.00053 0.00035
Cl24 0.00189 0.00023 0.00002
Cl25 0.00058 -0.00076 0.00094
Cl26 0.00006 -0.00046 -0.00028
Cl27 -0.00015 0.00064 0.00018
Cl28 0.00315 0.00028 -0.00052
Cl29 -0.00035 -0.00033 0.00084
Cl30 0.00065 0.00020 0.00082
Cl31 0.00133 0.00064 0.00083
Cl32 0.00015 -0.00040 -0.00050
K1 0.00100 -0.00018 -0.00086
K2 -0.00076 0.00030 -0.00069
Cu1 -0.00214 -0.00058 -0.00190
Cu2 0.00057 0.00007 -0.00073
Cu3 -0.00284 0.00126 -0.00212
Cu4 0.00141 -0.00004 0.00051
Ag1 0.00089 0.00136 -0.00024
Ag2 0.00091 0.00021 -0.00073

Li13 moved by -0.01500 0.00000 0.00000; energy -90911.256090
Li1 -0.00360 0.00087 -0.00088
Li2 -0.00373 0.00089 -0.00059
Li3 -0.00171 -0.00252 0.00163
Li4 0.00146 0.00177 0.00047
Li5 -0.00084 -0.00155 0.00016
Li6 -0.00032 0.00024 -0.00051
Li7 -0.00030 0.00017 0.00072
Li8 0.00000 0.00013 -0.00049
Li9 0.00147 0.00244 0.00071
Li10 -0.00096 -0.00202 -0.00115
Li11 -0.00234 0.00055 0.00076
Li12 -0.00186 -0.00265 0.00182
Li13 0.01995 0.00053 0.00172
Li14 0.00192 0.00203 0.00117
Li15 0.00131 0.00118 0.00099
Li16 -0.00247 0.00084 0.00254
Li17 -0.00060 0.00015 0.00065
Li18 -0.00125 -0.00145 -0.00024
Li19 -0.00067 0.00035 0.00074
Na1 0.00228 -0.00026 0.00059
Na2 -0.00023 -0.00002 -0.00191
Na3 0.00016 -0.00045 -0.00026
Na4 -0.00010 -0.00005 -0.00095
Na5 -0.00083 0.00030 -0.00063
Cl1 0.00031 -0.00061 -0.00063
Cl2 -0.00054 -0.00028 0.00129
Cl3 0.00058 -0.00049 -0.00034
Cl4 0.00045 -0.00069 -0.00048
Cl5 -0.00036 0.00001 -0.00025
Cl6 -0.00071 -0.00052 0.00114
Cl7 0.00026 -0.00091 -0.00188
Cl8 0.00070 0.00037 0.00076
Cl9 -0.00045 0.00053 -0.00051
Cl10 0.00002 -0.00023 -0.00020
Cl11 -0.00049 0.00039 -0.00085
Cl12 -0.00134 -0.00023 0.00215
Cl13 0.00027 -0.00080 -0.00058
Cl14 -0.00273 0.00007 0.00116
Cl15 -0.00326 0.00031 -0.00063
Cl16 0.00004 -0.00077 -0.00015
Cl17 0.00215 0.00048 -0.00015
Cl18 0.00212 0.00030 -0.00074
Cl19 -0.00158 -0.00054 -0.00134
Cl20 0.00134 0.00054 -0.00118
Cl21 -0.00406 0.00024 -0.00202
Cl22 0.00022 -0.00121 -0.00019
Cl23 0.00127 0.00040 -0.00010
Cl24 -0.00328 0.00013 -0.00238
Cl25 -0.00068 0.00025 -0.00018
Cl26 -0.00006 0.00049 -0.00037
Cl27 0.00020 -0.00043 0.00077
Cl28 -0.00344 -0.00012 -0.00037
Cl29 -0.00019 -0.00037 0.00076
Cl30 -0.00095 0.00037 0.00081
Cl31 0.00093 0.00077 0.00105
Cl32 0.00009 0.00023 -0.00032
K1 0.00076 -0.00033 -0.00043
K2 -0.00039 -0.00013 -0.00110
Cu1 -0.00172 -0.00043 -0.00188
Cu2 0.00099 0.00030 -0.00045
Cu3 0.00394 -0.00026 0.00258
Cu4 0.00135 -0.00024 0.00040
Ag1 0.00047 0.00177 0.00040
Ag2 0.00103 0.00014 -0.00064

Li13 moved by 0.00391 0.01448 0.00000; energy -90911.256073
Li1 -0.00027 -0.00079 0.00049
Li2 -0.00009 -0.00084 0.00020
Li3 0.00322 -0.00019 -0.00127
Li4 -0.00167 0.00115 -0.00265
Li5 0.00164 0.00683 0.00017
Li6 -0.00015 0.00010 -0.00065
Li7 -0.00007 0.00067 0.00092
Li8 0.00021 0.00112 -0.00053
Li9 -0.00272 0.00131 0.00276
Li10 0.00194 0.00005 0.00281
Li11 0.00040 0.00006 -0.00020
Li12 0.00294 -0.00036 -0.00095
Li13 -0.00578 -0.02148 0.00080
Li14 -0.00256 0.00136 0.00345
Li15 -0.00144 0.00139 -0.00232
Li16 0.00031 0.00023 0.00182
Li17 -0.00049 0.00011 0.00060
Li18 0.00167 0.00018 0.00390
Li19 -0.00040 0.00085 0.00094
Na1 -0.00043 -0.00075 -0.00077
Na2 0.00067 -0.00021 -0.00080
Na3 0.00036 -0.00037 -0.00045
Na4 -0.00010 0.00001 -0.00114
Na5 -0.00008 0.00016 -0.00009
Cl1 0.00049 -0.00043 0.00047
Cl2 -0.00065 -0.00002 0.00200
Cl3 0.00014 -0.00068 -0.00058
Cl4 -0.00002 0.00018 -0.00013
Cl5 0.00028 -0.00033 -0.00162
Cl6 -0.00080 -0.00069 0.00112
Cl7 -0.00017 0.00006 -0.00158
Cl8 0.00014 0.00011 0.00039
Cl9 -0.00100 -0.00216 -0.00049
Cl10 0.00023 -0.00039 0.00095
Cl11 -0.00078 -0.00175 -0.00089
Cl12 -0.00088 -0.00028 0.00190
Cl13 0.00083 -0.00020 -0.00081
Cl14 0.00054 0.00243 -0.00008
Cl15 0.00034 0.00190 -0.00067
Cl16 0.00000 -0.00032 -0.00024
Cl17 -0.00098 0.00044 -0.00080
Cl18 -0.00109 0.00026 -0.00151
Cl19 0.00101 0.00296 -0.00069
Cl20 0.00021 0.00028 -0.00094
Cl21 0.00079 0.00326 -0.00043
Cl22 0.00085 -0.00057 -0.00006
Cl23 -0.00020 0.00023 0.00015
Cl24 0.00012 0.00280 -0.00132
Cl25 -0.00047 -0.00037 0.00172
Cl26 -0.00048 -0.00179 -0.00037
Cl27 0.00008 0.00016 0.00059
Cl28 0.00114 0.00434 -0.00047
Cl29 -0.00025 -0.00053 0.00075
Cl30 0.00009 0.00000 -0.00028
Cl31 0.00115 0.00056 0.00106
Cl32 -0.00012 -0.00162 -0.00040
K1 0.00101 -0.00030 -0.00083
K2 -0.00046 0.00000 -0.00062
Cu1 -0.00210 -0.00045 -0.00219
Cu2 0.00046 0.00026 -0.00040
Cu3 0.00042 -0.00012 0.00031
Cu4 0.00146 0.00037 0.00042
Ag1 0.00056 0.00157 0.00020
Ag2 0.00099 0.00024 -0.00065

Li13 moved by -0.00391 -0.01448 0.00000; energy -90911.256077
Li1 -0.00025 0.00074 0.00098
Li2 -0.00017 0.00071 0.00057
Li3 -0.00297 0.00054 0.00270
Li4 0.00181 -0.00078 0.00299
Li5 -0.00193 -0.00664 0.00019
Li6 0.00009 -0.00006 -0.00010
Li7 0.00008 -0.00062 0.00059
Li8 -0.00013 -0.00044 -0.00041
Li9 0.00275 -0.00148 -0.00113
Li10 -0.00219 0.00004 -0.00305
Li11 0.00025 -0.00002 -0.00081
Li12 -0.00337 0.00023 0.00312
Li13 0.00584 0.02112 0.00151
Li14 0.00330 -0.00164 -0.00084
Li15 0.00196 -0.00109 0.00365
Li16 -0.00012 0.00010 0.00134
Li17 -0.00022 -0.00003 0.00116
Li18 -0.00256 -0.00012 -0.00211
Li19 -0.00030 -0.00039 0.00060
Na1 0.00001 0.00112 -0.00084
Na2 0.00056 -0.00033 -0.00085
Na3 0.00021 -0.00030 -0.00028
Na4 -0.00005 -0.00006 -0.00122
Na5 -0.00015 0.00007 -0.00007
Cl1 0.00041 -0.00068 0.00048
Cl2 -0.00082 -0.00025 0.00218
Cl3 0.00013 -0.00086 -0.00032
Cl4 -0.00006 0.00036 -0.00006
Cl5 -0.00003 -0.00002 0.00071
Cl6 -0.00077 -0.00039 0.00112
Cl7 -0.00027 0.00014 -0.00146
Cl8 0.00010 -0.00015 0.00058
Cl9 0.00015 0.00218 -0.00043
Cl10 0.00041 -0.00020 -0.00084
Cl11 -0.00005 0.00165 -0.00105
Cl12 -0.00100 -0.00021 0.00169
Cl13 -0.00106 0.00081 -0.00115
Cl14 -0.00054 -0.00274 -0.00012
Cl15 -0.00098 -0.00255 -0.00075
Cl16 -0.00007 -0.00030 -0.00050
Cl17 0.00084 -0.00030 -0.00039
Cl18 0.00099 -0.00057 -0.00120
Cl19 -0.00046 -0.00329 -0.00071
Cl20 0.00013 -0.00023 -0.00103
Cl21 -0.00076 -0.00334 -0.00047
Cl22 -0.00106 0.00035 -0.00059
Cl23 -0.00016 -0.00035 0.00010
Cl24 -0.00109 -0.00254 -0.00130
Cl25 0.00036 -0.00013 -0.00093
Cl26 0.00049 0.00182 -0.00026
Cl27 -0.00002 0.00006 0.00036
Cl28 -0.00119 -0.00329 -0.00040
Cl29 -0.00030 -0.00017 0.00086
Cl30 -0.00041 0.00056 0.00192
Cl31 0.00111 0.00085 0.00082
Cl32 0.00034 0.00146 -0.00040
K1 0.00075 -0.00022 -0.00046
K2 -0.00070 0.00017 -0.00117
Cu1 -0.00176 -0.00057 -0.00159
Cu2 0.00111 0.00011 -0.00078
Cu3 0.00067 0.00111 0.00013
Cu4 0.00129 -0.00065 0.00051
Ag1 0.00080 0.00156 -0.00004
Ag2 0.00096 0.00011 -0.00072

Li13 moved by 0.00290 0.00503 0.01383; energy -90911.256096
Li1 0.00055 -0.00071 -0.00204
Li2 0.00165 -0.00099 -0.00281
Li3 0.00059 -0.00127 -0.00101
Li4 -0.00092 -0.00246 -0.00098
Li5 0.00058 0.00266 0.00000
Li6 0.00006 -0.00029 -0.00051
Li7 -0.00003 0.00040 0.00034
Li8 0.00019 0.00048 -0.00024
Li9 -0.00098 0.00191 0.00093
Li10 0.00173 0.00294 0.00095
Li11 -0.00022 0.00050 0.00042
Li12 0.00025 -0.00149 -0.00066
Li13 -0.00431 -0.00784 -0.01826
Li14 -0.00078 0.00187 0.00130
Li15 -0.00062 -0.00192 -0.00087
Li16 -0.00077 0.00063 0.00216
Li17 -0.00033 -0.00010 0.00057
Li18 0.00140 0.00242 0.00167
Li19 -0.00027 0.00057 0.00026
Na1 -0.00186 0.00031 0.00288
Na2 0.00144 -0.00054 0.00141
Na3 0.00020 -0.00055 0.00035
Na4 -0.00019 0.00005 -0.00058
Na5 0.00105 -0.00025 0.00171
Cl1 0.00058 -0.00082 -0.00005
Cl2 -0.00053 -0.00022 0.00114
Cl3 -0.00041 -0.00159 -0.00109
Cl4 0.00002 -0.00017 -0.00027
Cl5 0.00018 -0.00165 -0.00115
Cl6 -0.00055 -0.00061 0.00037
Cl7 -0.00008 -0.00045 -0.00144
Cl8 -0.00045 -0.00074 -0.00061
Cl9 -0.00058 -0.00089 0.00014
Cl10 0.00065 0.00045 -0.00009
Cl11 -0.00049 -0.00076 -0.00025
Cl12 -0.00060 -0.00009 0.00059
Cl13 0.00002 0.00024 0.00012
Cl14 0.00088 0.00047 0.00099
Cl15 0.00029 0.00061 0.00250
Cl16 -0.00003 0.00061 -0.00095
Cl17 -0.00035 -0.00023 0.00063
Cl18 -0.00024 -0.00015 -0.00013
Cl19 0.00154 0.00068 0.00224
Cl20 0.00007 0.00065 -0.00093
Cl21 0.00131 0.00103 0.00408
Cl22 -0.00003 0.00026 0.00084
Cl23 -0.00079 0.00061 -0.00006
Cl24 -0.00044 0.00115 0.00123
Cl25 0.00044 0.00090 0.00036
Cl26 -0.00007 -0.00070 0.00009
Cl27 -0.00004 0.00093 -0.00044
Cl28 0.00067 0.00157 0.00250
Cl29 -0.00031 -0.00047 0.00016
Cl30 0.00016 -0.00090 -0.00028
Cl31 0.00113 0.00081 -0.00013
Cl32 -0.00004 -0.00056 0.00014
K1 0.00091 -0.00037 0.00016
K2 -0.00044 0.00046 0.00045
Cu1 -0.00209 -0.00073 -0.00121
Cu2 0.00043 0.00037 -0.00003
Cu3 -0.00118 0.00147 0.00244
Cu4 0.00101 0.00027 0.00037
Ag1 0.00038 0.00187 0.00084
Ag2 0.00070 0.00035 -0.00022

Li13 moved by -0.00290 -0.00503 -0.01383; energy -90911.256063
Li1 -0.00106 0.00066 0.00350
Li2 -0.00193 0.00086 0.00360
Li3 -0.00039 0.00162 0.00247
Li4 0.00110 0.00285 0.00136
Li5 -0.00087 -0.00247 0.00036
Li6 -0.00012 0.00033 -0.00024
Li7 0.00006 -0.00036 0.00117
Li8 -0.00010 0.00020 -0.00068
Li9 0.00098 -0.00208 0.00073
Li10 -0.00198 -0.00289 -0.00117
Li11 0.00087 -0.00046 -0.00142
Li12 -0.00063 0.00135 0.00280
Li13 0.00461 0.00752 0.02085
Li14 0.00156 -0.00215 0.00128
Li15 0.00111 0.00221 0.00215
Li16 0.00096 -0.00029 0.00099
Li17 -0.00038 0.00017 0.00118
Li18 -0.00229 -0.00232 0.00009
Li19 -0.00044 -0.00010 0.00128
Na1 0.00147 0.00007 -0.00455
Na2 -0.00022 0.00001 -0.00307
Na3 0.00037 -0.00012 -0.00108
Na4 0.00004 -0.00010 -0.00177
Na5 -0.00127 0.00048 -0.00185
Cl1 0.00033 -0.00029 0.00101
Cl2 -0.00094 -0.00005 0.00305
Cl3 0.00067 0.00004 0.00018
Cl4 -0.00009 0.00072 0.00006
Cl5 0.00007 0.00128 0.00025
Cl6 -0.00101 -0.00047 0.00187
Cl7 -0.00036 0.00065 -0.00160
Cl8 0.00070 0.00071 0.00157
Cl9 -0.00025 0.00091 -0.00103
Cl10 -0.00001 -0.00103 0.00021
Cl11 -0.00035 0.00067 -0.00167
Cl12 -0.00128 -0.00040 0.00302
Cl13 -0.00023 0.00038 -0.00207
Cl14 -0.00067 -0.00084 -0.00077
Cl15 -0.00075 -0.00055 -0.00393
Cl16 -0.00004 -0.00122 0.00020
Cl17 0.00020 0.00038 -0.00183
Cl18 0.00015 -0.00018 -0.00258
Cl19 -0.00089 -0.00105 -0.00372
Cl20 0.00027 -0.00059 -0.00104
Cl21 -0.00168 -0.00100 -0.00556
Cl22 -0.00019 -0.00049 -0.00149
Cl23 0.00044 -0.00073 0.00030
Cl24 -0.00064 -0.00086 -0.00377
Cl25 -0.00054 -0.00141 0.00040
Cl26 0.00008 0.00073 -0.00074
Cl27 0.00010 -0.00072 0.00139
Cl28 -0.00094 -0.00133 -0.00339
Cl29 -0.00023 -0.00023 0.00145
Cl30 -0.00047 0.00148 0.00191
Cl31 0.00114 0.00060 0.00201
Cl32 0.00027 0.00040 -0.00096
K1 0.00086 -0.00015 -0.00145
K2 -0.00071 -0.00028 -0.00224
Cu1 -0.00177 -0.00028 -0.00257
Cu2 0.00113 0.00000 -0.00114
Cu3 0.00225 -0.00046 -0.00197
Cu4 0.00174 -0.00055 0.00054
Ag1 0.00098 0.00126 -0.00069
Ag2 0.00124 0.00001 -0.00115

Li14 moved by 0.01500 0.00000 0.00000; energy -90911.256028
Li1 -0.00001 -0.00018 0.00083
Li2 0.00063 0.00178 0.00138
Li3 0.00283 -0.00037 -0.00053
Li4 -0.00281 0.00079 -0.00103
Li5 0.00172 0.00303 -0.00076
Li6 0.00124 -0.00030 0.00099
Li7 -0.00128 -0.00148 0.00053
Li8 0.00028 0.00064 -0.00061
Li9 0.00025 -0.00030 0.00095
Li10 -0.00010 0.00019 -0.00010
Li11 0.00037 -0.00004 -0.00070
Li12 0.00037 0.00142 0.00105
Li13 -0.00147 -0.00275 0.00121
Li14 -0.02875 0.00344 0.00678
Li15 0.00066 0.00003 0.00066
Li16 0.00180 0.00258 0.00099
Li17 -0.00162 -0.00232 0.00091
Li18 0.00325 -0.00086 0.00244
Li19 0.00310 -0.00067 0.00176
Na1 -0.00022 -0.00012 -0.00107
Na2 0.00049 -0.00003 -0.00072
Na3 0.00024 -0.00023 -0.00022
Na4 -0.00037 -0.00011 -0.00124
Na5 0.00013 -0.00003 0.00002
Cl1 0.00121 -0.00076 0.00075
Cl2 -0.00091 -0.00006 0.00260
Cl3 -0.00138 -0.00151 -0.00031
Cl4 -0.00020 0.00085 -0.00037
Cl5 0.00382 -0.00054 0.00128
Cl6 0.00031 -0.00040 0.00095
Cl7 0.00758 -0.00136 -0.00338
Cl8 0.00037 -0.00007 0.00045
Cl9 -0.00254 -0.00049 -0.00114
Cl10 0.00041 -0.00037 -0.00004
Cl11 0.00217 0.00005 -0.00142
Cl12 -0.00116 -0.00037 0.00170
Cl13 -0.00043 0.00133 -0.00115
Cl14 -0.00008 0.00090 -0.00039
Cl15 -0.00009 -0.00031 -0.00082
Cl16 -0.00053 0.00096 -0.00013
Cl17 -0.00005 -0.00032 -0.00057
Cl18 -0.00216 -0.00054 -0.00179
Cl19 -0.00031 0.00078 -0.00038
Cl20 0.00025 -0.00045 -0.00111
Cl21 0.00092 -0.00008 -0.00044
Cl22 0.00222 -0.00007 -0.00068
Cl23 -0.00072 -0.00045 -0.00013
Cl24 0.00211 -0.00076 -0.00109
Cl25 -0.00038 -0.00027 0.00175
Cl26 0.00061 -0.00043 0.00023
Cl27 0.00036 0.00005 -0.00028
Cl28 0.00646 -0.00110 -0.00390
Cl29 -0.00038 -0.00037 0.00082
Cl30 -0.00036 0.00030 0.00082
Cl31 0.00116 0.00078 0.00106
Cl32 -0.00121 -0.00033 -0.00027
K1 0.00107 -0.00043 -0.00095
K2 -0.00019 -0.00017 -0.00026
Cu1 -0.00181 -0.00053 -0.00189
Cu2 0.00098 0.00019 -0.00061
Cu3 -0.00099 -0.00106 -0.00023
Cu4 0.00122 0.00167 0.00152
Ag1 -0.00115 0.00191 -0.00219
Ag2 0.00307 -0.00027 -0.00152

Li14 moved by -0.01500 0.00000 0.00000; energy -90911.256016
Li1 -0.00048 0.00012 0.00064
Li2 -0.00091 -0.00192 -0.00062
Li3 -0.00261 0.00073 0.00198
Li4 0.00297 -0.00041 0.00140
Li5 -0.00201 -0.00281 0.00111
Li6 -0.00130 0.00034 -0.00173
Li7 0.00131 0.00152 0.00099
Li8 -0.00020 0.00004 -0.00033
Li9 -0.00026 0.00014 0.00070
Li10 -0.00014 -0.00011 -0.00011
Li11 0.00030 0.00007 -0.00031
Li12 -0.00077 -0.00158 0.00110
Li13 0.00158 0.00250 0.00120
Li14 0.02960 -0.00369 -0.00432
Li15 -0.00017 0.00027 0.00063
Li16 -0.00163 -0.00227 0.00218
Li17 0.00093 0.00241 0.00083
Li18 -0.00413 0.00092 -0.00066
Li19 -0.00383 0.00115 -0.00024
Na1 -0.00021 0.00049 -0.00056
Na2 0.00073 -0.00050 -0.00094
Na3 0.00033 -0.00044 -0.00052
Na4 0.00023 0.00006 -0.00111
Na5 -0.00035 0.00026 -0.00017
Cl1 -0.00031 -0.00034 0.00019
Cl2 -0.00055 -0.00021 0.00159
Cl3 0.00165 -0.00004 -0.00060
Cl4 0.00013 -0.00029 0.00017
Cl5 -0.00344 0.00016 -0.00197
Cl6 -0.00188 -0.00069 0.00129
Cl7 -0.00869 0.00174 0.00081
Cl8 -0.00013 0.00004 0.00051
Cl9 0.00170 0.00049 0.00023
Cl10 0.00023 -0.00021 0.00016
Cl11 -0.00301 -0.00016 -0.00050
Cl12 -0.00072 -0.00012 0.00190
Cl13 0.00021 -0.00072 -0.00080
Cl14 0.00011 -0.00122 0.00023
Cl15 -0.00034 0.00043 -0.00061
Cl16 0.00047 -0.00158 -0.00061
Cl17 -0.00011 0.00047 -0.00063
Cl18 0.00208 0.00022 -0.00092
Cl19 0.00090 -0.00113 -0.00105
Cl20 0.00008 0.00050 -0.00086
Cl21 -0.00092 0.00002 -0.00053
Cl22 -0.00256 -0.00014 -0.00011
Cl23 0.00036 0.00032 0.00038
Cl24 -0.00313 0.00102 -0.00150
Cl25 0.00028 -0.00024 -0.00097
Cl26 -0.00060 0.00046 -0.00087
Cl27 -0.00030 0.00017 0.00122
Cl28 -0.00615 0.00105 0.00258
Cl29 -0.00016 -0.00033 0.00079
Cl30 0.00005 0.00026 0.00081
Cl31 0.00110 0.00063 0.00082
Cl32 0.00144 0.00016 -0.00054
K1 0.00070 -0.00008 -0.00034
K2 -0.00096 0.00034 -0.00153
Cu1 -0.00206 -0.00048 -0.00189
Cu2 0.00057 0.00018 -0.00056
Cu3 0.00207 0.00208 0.00068
Cu4 0.00152 -0.00195 -0.00062
Ag1 0.00253 0.00121 0.00236
Ag2 -0.00113 0.00062 0.00015

Li14 moved by 0.00391 0.01448 0.00000; energy -90911.256114
Li1 -0.00032 0.00062 0.00088
Li2 0.00163 -0.00004 0.00291
Li3 0.00017 0.00029 0.00103
Li4 -0.00011 -0.00062 0.00030
Li5 0.00282 -0.00020 -0.00165
Li6 0.00005 0.00014 -0.00032
Li7 -0.00171 0.00100 -0.00206
Li8 0.00030 0.00021 -0.00063
Li9 -0.00011 -0.00004 0.00059
Li10 0.00004 0.00067 -0.00013
Li11 0.00030 0.00003 -0.00049
Li12 0.00148 0.00614 0.00118
Li13 -0.00240 0.00126 0.00298
Li14 -0.00377 -0.01643 0.00118
Li15 0.00030 0.00072 0.00075
Li16 0.00294 -0.00021 -0.00014
Li17 -0.00305 0.00118 0.00271
Li18 -0.00031 -0.00080 0.00050
Li19 -0.00030 -0.00047 0.00064
Na1 -0.00038 0.00023 -0.00064
Na2 0.00078 -0.00032 -0.00043
Na3 0.00036 0.00019 -0.00035
Na4 -0.00025 0.00005 -0.00159
Na5 -0.00031 0.00020 -0.00031
Cl1 0.00061 -0.00029 0.00140
Cl2 -0.00076 -0.00006 0.00210
Cl3 0.00009 -0.00043 -0.00038
Cl4 0.00002 0.00036 -0.00003
Cl5 0.00092 0.00242 -0.00006
Cl6 -0.00065 -0.00039 0.00050
Cl7 0.00067 0.00280 -0.00167
Cl8 0.00012 -0.00007 0.00048
Cl9 -0.00105 0.00037 -0.00055
Cl10 -0.00040 -0.00128 -0.00050
Cl11 -0.00032 0.00233 -0.00257
Cl12 -0.00102 -0.00022 0.00160
Cl13 0.00081 -0.00013 -0.00080
Cl14 0.00095 -0.00044 0.00024
Cl15 -0.00057 -0.00162 -0.00071
Cl16 -0.00007 -0.00034 -0.00038
Cl17 -0.00045 -0.00159 -0.00056
Cl18 -0.00087 0.00013 -0.00153
Cl19 0.00033 -0.00030 -0.00077
Cl20 -0.00025 -0.00193 -0.00097
Cl21 0.00015 -0.00022 -0.00152
Cl22 0.00062 0.00260 -0.00028
Cl23 -0.00018 0.00003 0.00000
Cl24 -0.00016 -0.00053 -0.00028
Cl25 -0.00002 -0.00014 0.00029
Cl26 -0.00027 0.00004 0.00072
Cl27 0.00005 0.00011 0.00042
Cl28 0.00032 0.00327 -0.00029
Cl29 -0.00030 -0.00042 0.00082
Cl30 -0.00022 0.00015 0.00080
Cl31 0.00115 0.00059 0.00112
Cl32 0.00010 0.00013 -0.00039
K1 0.00080 -0.00022 -0.00054
K2 -0.00063 -0.00011 -0.00087
Cu1 -0.00180 -0.00045 -0.00165
Cu2 0.00079 0.00019 -0.00063
Cu3 -0.00173 0.00115 -0.00302
Cu4 0.00343 -0.00020 0.00410
Ag1 0.00051 0.00087 0.00003
Ag2 0.00118 0.00007 -0.00055

Li14 moved by -0.00391 -0.01448 0.00000; energy -90911.256116
Li1 -0.00019 -0.00067 0.00059
Li2 -0.00193 -0.00007 -0.00217
Li3 0.00003 0.00008 0.00043
Li4 0.00027 0.00100 0.00010
Li5 -0.00308 0.00037 0.00199
Li6 -0.00010 -0.00011 -0.00041
Li7 0.00171 -0.00096 0.00354
Li8 -0.00021 0.00046 -0.00030
Li9 0.00011 -0.00013 0.00104
Li10 -0.00027 -0.00059 -0.00009
Li11 0.00036 0.00001 -0.00053
Li12 -0.00188 -0.00629 0.00097
Li13 0.00256 -0.00149 -0.00061
Li14 0.00455 0.01599 0.00143
Li15 0.00020 -0.00043 0.00055
Li16 -0.00279 0.00057 0.00332
Li17 0.00231 -0.00110 -0.00093
Li18 -0.00062 0.00088 0.00125
Li19 -0.00039 0.00092 0.00091
Na1 -0.00004 0.00014 -0.00099
Na2 0.00044 -0.00021 -0.00123
Na3 0.00021 -0.00086 -0.00038
Na4 0.00011 -0.00009 -0.00076
Na5 0.00009 0.00003 0.00016
Cl1 0.00030 -0.00083 -0.00047
Cl2 -0.00070 -0.00021 0.00209
Cl3 0.00018 -0.00113 -0.00053
Cl4 -0.00009 0.00020 -0.00017
Cl5 -0.00070 -0.00279 -0.00088
Cl6 -0.00091 -0.00067 0.00173
Cl7 -0.00101 -0.00263 -0.00142
Cl8 0.00012 0.00004 0.00049
Cl9 0.00020 -0.00034 -0.00035
Cl10 0.00103 0.00070 0.00061
Cl11 -0.00036 -0.00172 0.00062
Cl12 -0.00086 -0.00027 0.00200
Cl13 -0.00101 0.00075 -0.00116
Cl14 -0.00093 0.00012 -0.00040
Cl15 0.00012 0.00174 -0.00071
Cl16 0.00000 -0.00027 -0.00037
Cl17 0.00031 0.00174 -0.00063
Cl18 0.00080 -0.00047 -0.00117
Cl19 0.00026 -0.00006 -0.00066
Cl20 0.00060 0.00199 -0.00101
Cl21 -0.00016 0.00014 0.00057
Cl22 -0.00082 -0.00283 -0.00034
Cl23 -0.00018 -0.00016 0.00025
Cl24 -0.00102 0.00026 -0.00232
Cl25 -0.00008 -0.00037 0.00047
Cl26 0.00028 0.00000 -0.00135
Cl27 0.00001 0.00010 0.00052
Cl28 -0.00069 -0.00310 -0.00054
Cl29 -0.00025 -0.00028 0.00078
Cl30 -0.00009 0.00042 0.00083
Cl31 0.00111 0.00083 0.00075
Cl32 0.00012 -0.00029 -0.00043
K1 0.00096 -0.00029 -0.00075
K2 -0.00053 0.00028 -0.00093
Cu1 -0.00206 -0.00056 -0.00213
Cu2 0.00077 0.00018 -0.00055
Cu3 0.00285 -0.00014 0.00352
Cu4 -0.00066 -0.00010 -0.00316
Ag1 0.00085 0.00227 0.00011
Ag2 0.00077 0.00028 -0.00082

Li14 moved by 0.00290 0.00503 0.01383; energy -90911.256092
Li1 -0.00025 0.00036 0.00027
Li2 0.00156 0.00261 0.00118
Li3 -0.00066 0.00067 0.00158
Li4 -0.00146 0.00032 0.00359
Li5 0.00009 -0.00149 -0.00151
Li6 0.00127 -0.00043 0.00230
Li7 -0.00093 -0.00257 -0.00049
Li8 0.00003 0.00015 0.00032
Li9 0.00013 -0.00035 0.00062
Li10 -0.00001 0.00025 0.00001
Li11 0.00020 0.00014 -0.00011
Li12 0.00037 0.00222 0.00083
Li13 -0.00084 0.00211 0.00108
Li14 0.00099 -0.00690 -0.02057
Li15 0.00039 0.00038 0.00010
Li16 0.00050 -0.00119 -0.00008
Li17 -0.00142 0.00193 0.00079
Li18 0.00075 -0.00093 -0.00242
Li19 0.00124 -0.00060 -0.00240
Na1 -0.00043 0.00042 -0.00003
Na2 0.00071 0.00003 0.00041
Na3 0.00021 -0.00011 0.00008
Na4 -0.00020 -0.00032 -0.00034
Na5 -0.00004 -0.00007 -0.00001
Cl1 0.00093 0.00046 0.00028
Cl2 -0.00063 0.00001 0.00125
Cl3 -0.00019 -0.00002 -0.00045
Cl4 -0.00032 0.00126 -0.00096
Cl5 0.00298 0.00042 0.00502
Cl6 -0.00042 -0.00143 -0.00002
Cl7 -0.00240 0.00173 0.00246
Cl8 0.00013 -0.00003 -0.00051
Cl9 -0.00060 0.00006 0.00109
Cl10 0.00036 -0.00045 0.00018
Cl11 -0.00004 0.00114 0.00140
Cl12 -0.00114 -0.00058 0.00103
Cl13 -0.00001 0.00051 0.00010
Cl14 0.00013 0.00010 0.00110
Cl15 -0.00037 -0.00055 -0.00015
Cl16 0.00009 -0.00088 -0.00042
Cl17 -0.00010 -0.00064 -0.00017
Cl18 -0.00017 -0.00043 -0.00016
Cl19 0.00046 -0.00071 -0.00077
Cl20 -0.00008 -0.00067 -0.00043
Cl21 0.00012 -0.00131 -0.00149
Cl22 -0.00047 0.00111 0.00151
Cl23 -0.00070 -0.00081 -0.00076
Cl24 -0.00006 -0.00032 0.00192
Cl25 0.00018 -0.00035 -0.00052
Cl26 0.00045 0.00101 -0.00056
Cl27 0.00016 0.00009 -0.00129
Cl28 -0.00142 0.00170 0.00391
Cl29 -0.00035 -0.00035 0.00020
Cl30 -0.00008 0.00036 0.00017
Cl31 0.00114 0.00087 0.00041
Cl32 -0.00061 0.00060 -0.00052
K1 0.00079 -0.00003 0.00022
K2 -0.00018 -0.00042 0.00063
Cu1 -0.00200 -0.00030 -0.00142
Cu2 0.00088 0.00003 0.00003
Cu3 -0.00077 -0.00210 -0.00125
Cu4 0.00197 0.00244 0.00143
Ag1 -0.00035 0.00130 0.00234
Ag2 0.00051 0.00052 -0.00005

Li14 moved by -0.00290 -0.00503 -0.01383; energy -90911.256056
Li1 -0.00025 -0.00041 0.00120
Li2 -0.00186 -0.00276 -0.00042
Li3 0.00087 -0.00030 -0.00012
Li4 0.00165 0.00006 -0.00325
Li5 -0.00039 0.00167 0.00188
Li6 -0.00133 0.00047 -0.00306
Li7 0.00096 0.00263 0.00202
Li8 0.00006 0.00053 -0.00125
Li9 -0.00014 0.00018 0.00102
Li10 -0.00022 -0.00018 -0.00022
Li11 0.00046 -0.00010 -0.00091
Li12 -0.00077 -0.00237 0.00131
Li13 0.00097 -0.00234 0.00132
Li14 -0.00035 0.00662 0.02306
Li15 0.00011 -0.00009 0.00119
Li16 -0.00031 0.00153 0.00323
Li17 0.00071 -0.00185 0.00095
Li18 -0.00166 0.00100 0.00416
Li19 -0.00194 0.00107 0.00396
Na1 0.00001 -0.00005 -0.00160
Na2 0.00051 -0.00057 -0.00207
Na3 0.00036 -0.00056 -0.00082
Na4 0.00005 0.00028 -0.00201
Na5 -0.00018 0.00030 -0.00015
Cl1 -0.00001 -0.00156 0.00067
Cl2 -0.00084 -0.00028 0.00294
Cl3 0.00045 -0.00153 -0.00045
Cl4 0.00025 -0.00071 0.00076
Cl5 -0.00233 -0.00083 -0.00539
Cl6 -0.00114 0.00035 0.00225
Cl7 0.00185 -0.00152 -0.00546
Cl8 0.00011 0.00000 0.00147
Cl9 -0.00024 -0.00005 -0.00199
Cl10 0.00028 -0.00013 -0.00006
Cl11 -0.00078 -0.00119 -0.00332
Cl12 -0.00074 0.00009 0.00257
Cl13 -0.00020 0.00010 -0.00206
Cl14 -0.00011 -0.00042 -0.00125
Cl15 -0.00007 0.00067 -0.00129
Cl16 -0.00016 0.00027 -0.00032
Cl17 -0.00005 0.00079 -0.00104
Cl18 0.00009 0.00011 -0.00255
Cl19 0.00012 0.00036 -0.00065
Cl20 0.00041 0.00072 -0.00153
Cl21 -0.00014 0.00126 0.00053
Cl22 -0.00001 -0.00129 -0.00255
Cl23 0.00035 0.00069 0.00101
Cl24 -0.00096 0.00054 -0.00452
Cl25 -0.00028 -0.00016 0.00128
Cl26 -0.00045 -0.00098 -0.00008
Cl27 -0.00010 0.00012 0.00223
Cl28 0.00125 -0.00158 -0.00485
Cl29 -0.00019 -0.00035 0.00141
Cl30 -0.00023 0.00021 0.00146
Cl31 0.00112 0.00054 0.00147
Cl32 0.00084 -0.00077 -0.00029
K1 0.00097 -0.00048 -0.00151
K2 -0.00096 0.00059 -0.00242
Cu1 -0.00185 -0.00072 -0.00236
Cu2 0.00068 0.00034 -0.00121
Cu3 0.00185 0.00311 0.00170
Cu4 0.00079 -0.00271 -0.00052
Ag1 0.00169 0.00183 -0.00218
Ag2 0.00145 -0.00017 -0.00132

Li15 moved by 0.01500 0.00000 0.00000; energy -90911.256080
Li1 0.00128 0.00262 0.00001
Li2 0.00008 -0.00023 0.00045
Li3 0.00009 0.00034 0.00079
Li4 0.00018 0.00015 0.00004
Li5 0.00061 0.00211 0.00127
Li6 -0.00004 -0.00022 -0.00057
Li7 0.00271 -0.00065 -0.00044
Li8 -0.00011 0.00058 -0.00044
Li9 -0.00302 0.00053 -0.00063
Li10 0.00116 -0.00023 0.00120
Li11 0.00056 0.00020 -0.00064
Li12 0.00326 -0.00120 0.00175
Li13 -0.00101 -0.00159 0.00102
Li14 0.00081 -0.00020 0.00138
Li15 -0.02166 0.00034 -0.00386
Li16 0.00026 0.00010 0.00150
Li17 0.00343 -0.00104 0.00213
Li18 -0.00006 0.00095 0.00080
Li19 -0.00171 -0.00227 0.00072
Na1 -0.00056 0.00011 -0.00085
Na2 0.00076 -0.00023 -0.00090
Na3 0.00170 -0.00093 -0.00104
Na4 0.00012 -0.00014 -0.00132
Na5 0.00029 0.00169 0.00089
Cl1 0.00017 0.00009 0.00079
Cl2 -0.00074 -0.00005 0.00204
Cl3 0.00028 -0.00130 -0.00038
Cl4 -0.00015 0.00033 0.00103
Cl5 -0.00006 -0.00056 -0.00058
Cl6 -0.00227 -0.00088 0.00149
Cl7 -0.00074 0.00121 -0.00177
Cl8 -0.00008 -0.00002 0.00053
Cl9 0.00242 0.00168 0.00029
Cl10 0.00366 -0.00093 0.00018
Cl11 -0.00255 -0.00030 -0.00153
Cl12 0.00005 -0.00086 0.00194
Cl13 0.00176 0.00081 -0.00085
Cl14 0.00285 -0.00092 -0.00034
Cl15 0.00334 -0.00031 0.00028
Cl16 0.00530 0.00008 0.00203
Cl17 -0.00148 -0.00026 -0.00036
Cl18 0.00010 -0.00063 -0.00146
Cl19 0.00102 -0.00070 -0.00019
Cl20 -0.00167 -0.00045 -0.00144
Cl21 -0.00023 0.00062 -0.00079
Cl22 -0.00061 0.00069 0.00002
Cl23 -0.00033 -0.00005 0.00008
Cl24 -0.00070 0.00090 -0.00104
Cl25 0.00021 -0.00034 0.00038
Cl26 -0.00051 -0.00033 -0.00064
Cl27 -0.00015 0.00022 0.00085
Cl28 -0.00012 -0.00020 -0.00043
Cl29 -0.00034 -0.00052 0.00067
Cl30 0.00033 0.00012 0.00013
Cl31 0.00175 0.00041 0.00085
Cl32 0.00097 -0.00006 -0.00036
K1 0.00103 -0.00032 0.00011
K2 -0.00068 0.00020 -0.00084
Cu1 -0.00465 0.00013 -0.00348
Cu2 0.00032 0.00030 -0.00065
Cu3 -0.00041 -0.00031 0.00021
Cu4 0.00339 0.00157 0.00027
Ag1 0.00111 0.00140 0.00032
Ag2 -0.00073 -0.00124 -0.00063

Li15 moved by -0.01500 0.00000 0.00000; energy -90911.256073
Li1 -0.00177 -0.00265 0.00145
Li2 -0.00036 0.00010 0.00032
Li3 0.00013 0.00003 0.00067
Li4 -0.00001 0.00023 0.00034
Li5 -0.00089 -0.00194 -0.00091
Li6 -0.00002 0.00025 -0.00018
Li7 -0.00268 0.00070 0.00195
Li8 0.00019 0.00010 -0.00049
Li9 0.00299 -0.00069 0.00227
Li10 -0.00139 0.00031 -0.00141
Li11 0.00010 -0.00016 -0.00038
Li12 -0.00369 0.00107 0.00038
Li13 0.00114 0.00135 0.00139
Li14 -0.00003 -0.00008 0.00120
Li15 0.02207 -0.00006 0.00505
Li16 -0.00009 0.00024 0.00166
Li17 -0.00411 0.00110 -0.00035
Li18 -0.00085 -0.00088 0.00096
Li19 0.00098 0.00272 0.00083
Na1 0.00014 0.00026 -0.00079
Na2 0.00046 -0.00031 -0.00076
Na3 -0.00113 0.00027 0.00031
Na4 -0.00026 0.00010 -0.00104
Na5 -0.00052 -0.00145 -0.00104
Cl1 0.00073 -0.00120 0.00015
Cl2 -0.00072 -0.00022 0.00215
Cl3 -0.00001 -0.00026 -0.00052
Cl4 0.00008 0.00022 -0.00122
Cl5 0.00030 0.00020 -0.00032
Cl6 0.00070 -0.00020 0.00075
Cl7 0.00031 -0.00100 -0.00128
Cl8 0.00033 -0.00001 0.00044
Cl9 -0.00323 -0.00163 -0.00119
Cl10 -0.00339 0.00041 0.00021
Cl11 0.00171 0.00021 -0.00039
Cl12 -0.00194 0.00038 0.00165
Cl13 -0.00159 -0.00026 -0.00135
Cl14 -0.00281 0.00060 0.00018
Cl15 -0.00391 0.00048 -0.00191
Cl16 -0.00519 -0.00075 -0.00250
Cl17 0.00132 0.00041 -0.00083
Cl18 -0.00018 0.00029 -0.00125
Cl19 -0.00044 0.00034 -0.00123
Cl20 0.00201 0.00050 -0.00054
Cl21 0.00022 -0.00068 -0.00017
Cl22 0.00038 -0.00092 -0.00067
Cl23 -0.00003 -0.00007 0.00017
Cl24 -0.00031 -0.00063 -0.00155
Cl25 -0.00032 -0.00017 0.00039
Cl26 0.00051 0.00037 -0.00001
Cl27 0.00021 -0.00001 0.00009
Cl28 -0.00018 0.00035 -0.00046
Cl29 -0.00021 -0.00018 0.00094
Cl30 -0.00064 0.00045 0.00150
Cl31 0.00051 0.00100 0.00103
Cl32 -0.00074 -0.00010 -0.00046
K1 0.00074 -0.00020 -0.00140
K2 -0.00047 -0.00003 -0.00095
Cu1 0.00081 -0.00115 -0.00029
Cu2 0.00124 0.00007 -0.00053
Cu3 0.00152 0.00131 0.00025
Cu4 -0.00064 -0.00186 0.00065
Ag1 0.00025 0.00173 -0.00017
Ag2 0.00266 0.00161 -0.00076

Li15 moved by 0.00391 0.01448 0.00000; energy -90911.256088
Li1 0.00188 0.00012 -0.00052
Li2 -0.00040 0.00006 0.00014
Li3 0.00028 0.00079 0.00087
Li4 0.00009 0.00019 0.00022
Li5 0.00209 -0.00016 0.00305
Li6 -0.00029 0.00005 -0.00024
Li7 0.00032 0.00001 0.00079
Li8 0.00032 0.00027 -0.00014
Li9 -0.00018 -0.00096 0.00061
Li10 -0.00017 0.00017 -0.00032
Li11 0.00051 -0.00001 -0.00070
Li12 -0.00044 -0.00084 0.00117
Li13 -0.00122 0.00101 -0.00137
Li14 0.00038 0.00045 0.00137
Li15 -0.00516 -0.01970 0.00047
Li16 -0.00029 0.00072 0.00166
Li17 -0.00025 -0.00059 0.00098
Li18 0.00162 0.00571 0.00025
Li19 -0.00325 0.00120 0.00265
Na1 -0.00034 0.00026 -0.00111
Na2 0.00067 -0.00024 -0.00095
Na3 0.00046 -0.00057 -0.00037
Na4 -0.00011 -0.00004 -0.00104
Na5 0.00157 0.00013 0.00203
Cl1 0.00054 -0.00079 0.00064
Cl2 -0.00068 -0.00021 0.00226
Cl3 -0.00038 -0.00272 -0.00034
Cl4 0.00002 0.00041 0.00001
Cl5 -0.00059 -0.00267 -0.00031
Cl6 -0.00053 -0.00055 0.00099
Cl7 0.00051 -0.00026 -0.00126
Cl8 0.00012 -0.00008 0.00050
Cl9 0.00158 0.00828 0.00151
Cl10 0.00082 0.00178 0.00036
Cl11 -0.00096 0.00019 -0.00095
Cl12 -0.00101 -0.00023 0.00211
Cl13 0.00040 0.00327 -0.00089
Cl14 0.00109 -0.00195 -0.00085
Cl15 0.00032 0.00303 -0.00097
Cl16 0.00088 0.00255 -0.00033
Cl17 0.00003 0.00018 -0.00056
Cl18 0.00002 -0.00182 -0.00147
Cl19 -0.00001 -0.00028 0.00016
Cl20 -0.00045 0.00029 -0.00122
Cl21 0.00000 -0.00003 -0.00034
Cl22 -0.00002 -0.00013 -0.00033
Cl23 -0.00019 -0.00026 0.00014
Cl24 0.00066 -0.00036 -0.00070
Cl25 -0.00012 -0.00034 0.00036
Cl26 0.00001 0.00022 -0.00037
Cl27 0.00005 0.00019 0.00051
Cl28 -0.00088 -0.00172 -0.00046
Cl29 -0.00027 -0.00030 0.00071
Cl30 -0.00020 0.00040 0.00089
Cl31 0.00119 0.00090 0.00051
Cl32 0.00035 -0.00005 -0.00152
K1 0.00087 -0.00030 -0.00073
K2 -0.00037 0.00055 -0.00072
Cu1 -0.00224 -0.00084 -0.00219
Cu2 0.00078 0.00019 -0.00064
Cu3 -0.00209 0.00223 0.00093
Cu4 0.00283 -0.00003 -0.00072
Ag1 0.00050 0.00185 -0.00016
Ag2 -0.00062 0.00139 -0.00403

Li15 moved by -0.00391 -0.01448 0.00000; energy -90911.256078
Li1 -0.00236 -0.00019 0.00197
Li2 0.00012 -0.00019 0.00062
Li3 -0.00006 -0.00042 0.00057
Li4 0.00007 0.00019 0.00015
Li5 -0.00240 0.00036 -0.00272
Li6 0.00024 -0.00001 -0.00051
Li7 -0.00032 0.00004 0.00073
Li8 -0.00024 0.00041 -0.00079
Li9 0.00017 0.00079 0.00106
Li10 -0.00005 -0.00010 0.00012
Li11 0.00016 0.00004 -0.00031
Li12 0.00007 0.00068 0.00098
Li13 0.00132 -0.00125 0.00374
Li14 0.00039 -0.00072 0.00122
Li15 0.00584 0.02081 0.00093
Li16 0.00047 -0.00038 0.00150
Li17 -0.00048 0.00068 0.00077
Li18 -0.00252 -0.00563 0.00150
Li19 0.00258 -0.00073 -0.00113
Na1 -0.00008 0.00011 -0.00052
Na2 0.00056 -0.00029 -0.00071
Na3 0.00012 -0.00010 -0.00036
Na4 -0.00003 -0.00001 -0.00131
Na5 -0.00178 0.00009 -0.00215
Cl1 0.00037 -0.00031 0.00031
Cl2 -0.00079 -0.00006 0.00192
Cl3 0.00064 0.00117 -0.00057
Cl4 -0.00009 0.00014 -0.00022
Cl5 0.00085 0.00230 -0.00060
Cl6 -0.00103 -0.00053 0.00124
Cl7 -0.00095 0.00045 -0.00178
Cl8 0.00013 0.00005 0.00046
Cl9 -0.00269 -0.00948 -0.00254
Cl10 -0.00015 -0.00237 -0.00026
Cl11 0.00013 -0.00030 -0.00097
Cl12 -0.00087 -0.00027 0.00149
Cl13 -0.00064 -0.00266 -0.00105
Cl14 -0.00097 0.00204 0.00071
Cl15 -0.00073 -0.00293 -0.00041
Cl16 -0.00100 -0.00316 -0.00048
Cl17 -0.00018 -0.00003 -0.00064
Cl18 -0.00012 0.00150 -0.00123
Cl19 0.00059 -0.00006 -0.00158
Cl20 0.00078 -0.00022 -0.00075
Cl21 -0.00001 -0.00003 -0.00062
Cl22 -0.00020 -0.00011 -0.00031
Cl23 -0.00016 0.00013 0.00011
Cl24 -0.00166 0.00063 -0.00188
Cl25 0.00002 -0.00017 0.00041
Cl26 0.00000 -0.00019 -0.00027
Cl27 0.00001 0.00003 0.00044
Cl28 0.00060 0.00186 -0.00042
Cl29 -0.00027 -0.00040 0.00090
Cl30 -0.00011 0.00017 0.00073
Cl31 0.00108 0.00052 0.00137
Cl32 -0.00013 -0.00012 0.00071
K1 0.00089 -0.00021 -0.00057
K2 -0.00078 -0.00037 -0.00106
Cu1 -0.00162 -0.00018 -0.00161
Cu2 0.00078 0.00018 -0.00053
Cu3 0.00315 -0.00121 -0.00046
Cu4 -0.00009 -0.00024 0.00164
Ag1 0.00086 0.00128 0.00032
Ag2 0.00257 -0.00102 0.00269

Li15 moved by 0.00290 0.00503 0.01383; energy -90911.256060
Li1 -0.00010 -0.00131 -0.00072
Li2 -0.00005 -0.00035 0.00020
Li3 0.00022 0.00030 0.00087
Li4 0.00001 0.00019 0.00058
Li5 0.00188 0.00284 0.00132
Li6 -0.00043 0.00022 0.00035
Li7 -0.00069 0.00057 0.00153
Li8 0.00032 0.00062 0.00074
Li9 -0.00171 0.00005 0.00434
Li10 0.00120 -0.00023 0.00247
Li11 0.00030 -0.00007 0.00030
Li12 0.00157 -0.00084 -0.00181
Li13 -0.00081 -0.00263 -0.00014
Li14 0.00044 0.00015 0.00075
Li15 -0.00804 -0.00590 -0.02301
Li16 0.00005 0.00039 0.00109
Li17 0.00099 -0.00050 -0.00234
Li18 0.00058 0.00265 0.00032
Li19 -0.00163 0.00217 0.00088
Na1 -0.00029 -0.00012 0.00017
Na2 0.00050 -0.00041 0.00003
Na3 -0.00020 0.00015 0.00026
Na4 -0.00025 0.00020 -0.00040
Na5 0.00143 0.00218 0.00107
Cl1 0.00061 -0.00110 0.00050
Cl2 -0.00065 0.00030 0.00126
Cl3 0.00000 -0.00181 -0.00009
Cl4 -0.00004 0.00024 -0.00107
Cl5 -0.00026 -0.00121 0.00010
Cl6 -0.00081 0.00015 0.00057
Cl7 -0.00029 0.00033 -0.00011
Cl8 0.00005 0.00008 -0.00031
Cl9 0.00087 0.00296 0.00331
Cl10 -0.00033 0.00086 0.00288
Cl11 -0.00041 -0.00044 0.00071
Cl12 -0.00034 0.00036 0.00080
Cl13 0.00113 0.00099 0.00176
Cl14 0.00056 -0.00122 0.00235
Cl15 0.00104 0.00071 0.00358
Cl16 0.00470 0.00096 0.00572
Cl17 -0.00060 0.00068 -0.00079
Cl18 0.00000 -0.00074 -0.00091
Cl19 0.00080 0.00075 -0.00115
Cl20 -0.00010 -0.00021 0.00028
Cl21 -0.00019 0.00097 -0.00132
Cl22 0.00007 -0.00051 -0.00037
Cl23 -0.00019 -0.00001 -0.00054
Cl24 -0.00025 0.00061 -0.00002
Cl25 -0.00006 -0.00033 -0.00040
Cl26 -0.00051 -0.00066 -0.00120
Cl27 0.00020 0.00001 -0.00050
Cl28 -0.00032 -0.00066 -0.00006
Cl29 -0.00045 -0.00090 0.00002
Cl30 0.00015 0.00016 -0.00069
Cl31 0.00126 -0.00007 -0.00025
Cl32 0.00029 -0.00110 -0.00149
K1 0.00123 -0.00038 0.00102
K2 -0.00053 0.00014 -0.00050
Cu1 -0.00312 -0.00017 0.00076
Cu2 0.00056 0.00026 0.00018
Cu3 -0.00052 0.00181 -0.00001
Cu4 0.00106 -0.00114 -0.00117
Ag1 0.00050 0.00131 0.00008
Ag2 -0.00042 -0.00230 -0.00179

Li15 moved by -0.00290 -0.00503 -0.01383; energy -90911.256040
Li1 -0.00041 0.00124 0.00219
Li2 -0.00023 0.00022 0.00057
Li3 0.00000 0.00006 0.00058
Li4 0.00016 0.00019 -0.00021
Li5 -0.00220 -0.00268 -0.00097
Li6 0.00037 -0.00018 -0.00110
Li7 0.00070 -0.00052 -0.00001
Li8 -0.00023 0.00006 -0.00167
Li9 0.00173 -0.00021 -0.00273
Li10 -0.00143 0.00030 -0.00268
Li11 0.00036 0.00010 -0.00132
Li12 -0.00197 0.00070 0.00398
Li13 0.00094 0.00241 0.00255
Li14 0.00034 -0.00043 0.00184
Li15 0.00849 0.00631 0.02424
Li16 0.00012 -0.00006 0.00207
Li17 -0.00171 0.00058 0.00408
Li18 -0.00149 -0.00257 0.00143
Li19 0.00093 -0.00171 0.00067
Na1 -0.00013 0.00049 -0.00180
Na2 0.00072 -0.00013 -0.00169
Na3 0.00077 -0.00082 -0.00100
Na4 0.00010 -0.00024 -0.00195
Na5 -0.00164 -0.00193 -0.00121
Cl1 0.00030 -0.00001 0.00044
Cl2 -0.00082 -0.00056 0.00293
Cl3 0.00027 0.00026 -0.00081
Cl4 -0.00004 0.00032 0.00087
Cl5 0.00050 0.00086 -0.00101
Cl6 -0.00076 -0.00123 0.00167
Cl7 -0.00015 -0.00013 -0.00293
Cl8 0.00020 -0.00011 0.00128
Cl9 -0.00174 -0.00310 -0.00419
Cl10 0.00088 -0.00144 -0.00269
Cl11 -0.00042 0.00035 -0.00264
Cl12 -0.00153 -0.00085 0.00280
Cl13 -0.00129 -0.00039 -0.00376
Cl14 -0.00052 0.00095 -0.00249
Cl15 -0.00180 -0.00047 -0.00549
Cl16 -0.00435 -0.00169 -0.00596
Cl17 0.00046 -0.00052 -0.00041
Cl18 -0.00008 0.00041 -0.00180
Cl19 -0.00023 -0.00110 -0.00027
Cl20 0.00044 0.00026 -0.00225
Cl21 0.00018 -0.00104 0.00036
Cl22 -0.00029 0.00027 -0.00029
Cl23 -0.00016 -0.00011 0.00079
Cl24 -0.00076 -0.00035 -0.00257
Cl25 -0.00005 -0.00018 0.00117
Cl26 0.00052 0.00069 0.00056
Cl27 -0.00014 0.00020 0.00144
Cl28 0.00003 0.00081 -0.00084
Cl29 -0.00009 0.00020 0.00159
Cl30 -0.00046 0.00041 0.00232
Cl31 0.00100 0.00148 0.00213
Cl32 -0.00006 0.00094 0.00068
K1 0.00054 -0.00014 -0.00231
K2 -0.00062 0.00003 -0.00129
Cu1 -0.00076 -0.00084 -0.00453
Cu2 0.00100 0.00011 -0.00135
Cu3 0.00162 -0.00080 0.00048
Cu4 0.00170 0.00086 0.00208
Ag1 0.00086 0.00181 0.00008
Ag2 0.00235 0.00265 0.00041

Li16 moved by 0.01500 0.00000 0.00000; energy -90911.256037
Li1 0.00052 0.00228 0.00187
Li2 -0.00311 0.00052 -0.00084
Li3 0.00157 -0.00018 0.00216
Li4 0.00031 0.00037 0.00005
Li5 0.00021 -0.00013 0.00033
Li6 -0.00047 -0.00004 -0.00051
Li7 0.00000 0.00018 0.00069
Li8 0.00031 0.00034 -0.00037
Li9 0.00013 -0.00014 0.00060
Li10 -0.00016 -0.00022 -0.00028
Li11 0.00011 0.00027 -0.00049
Li12 -0.00158 -0.00258 0.00114
Li13 0.00261 -0.00058 -0.00010
Li14 0.00211 0.00238 0.00046
Li15 0.00043 -0.00029 0.00073
Li16 -0.02720 0.00239 0.00771
Li17 0.00021 0.00163 0.00096
Li18 0.00344 -0.00103 0.00186
Li19 -0.00187 -0.00137 0.00047
Na1 0.00003 0.00008 -0.00098
Na2 0.00053 -0.00021 -0.00091
Na3 -0.00071 -0.00115 -0.00034
Na4 0.00008 -0.00017 -0.00022
Na5 0.00145 0.00216 -0.00088
Cl1 -0.00070 -0.00046 -0.00234
Cl2 -0.00001 -0.00008 0.00223
Cl3 0.00756 -0.00072 -0.00482
Cl4 0.00022 0.00020 0.00000
Cl5 -0.00139 -0.00081 -0.00073
Cl6 -0.00072 -0.00100 0.00098
Cl7 0.00267 0.00023 -0.00197
Cl8 -0.00004 -0.00021 0.00024
Cl9 -0.00095 0.00127 -0.00085
Cl10 0.00027 0.00034 -0.00007
Cl11 -0.00035 -0.00049 -0.00099
Cl12 -0.00152 0.00038 0.00226
Cl13 -0.00002 -0.00010 -0.00085
Cl14 -0.00211 -0.00039 -0.00034
Cl15 -0.00079 0.00111 -0.00034
Cl16 -0.00002 -0.00084 -0.00050
Cl17 0.00089 -0.00004 -0.00055
Cl18 0.00482 -0.00054 0.00178
Cl19 -0.00036 -0.00064 -0.00097
Cl20 0.00309 -0.00071 -0.00105
Cl21 -0.00018 0.00001 0.00065
Cl22 0.00055 -0.00047 0.00021
Cl23 0.00027 -0.00017 -0.00068
Cl24 0.00534 -0.00105 -0.00516
Cl25 -0.00031 -0.00020 0.00037
Cl26 -0.00008 0.00004 -0.00029
Cl27 0.00013 0.00030 0.00039
Cl28 -0.00169 -0.00034 -0.00022
Cl29 -0.00001 -0.00073 0.00122
Cl30 -0.00032 0.00038 0.00101
Cl31 0.00043 0.00078 0.00077
Cl32 -0.00001 0.00050 -0.00071
K1 0.00085 -0.00021 -0.00055
K2 0.00098 0.00012 -0.00147
Cu1 -0.00177 -0.00080 -0.00165
Cu2 0.00056 0.00020 -0.00099
Cu3 0.00382 0.00010 0.00167
Cu4 0.00135 -0.00004 0.00036
Ag1 0.00040 0.00323 0.00170
Ag2 0.00020 -0.00267 -0.00089

Li16 moved by -0.01500 0.00000 0.00000; energy -90911.256034
Li1 -0.00101 -0.00234 -0.00041
Li2 0.00282 -0.00064 0.00161
Li3 -0.00135 0.00054 -0.00070
Li4 -0.00015 0.00001 0.00032
Li5 -0.00050 0.00032 0.00002
Li6 0.00041 0.00008 -0.00024
Li7 0.00002 -0.00013 0.00082
Li8 -0.00023 0.00034 -0.00056
Li9 -0.00013 -0.00003 0.00104
Li10 -0.00007 0.00029 0.00007
Li11 0.00056 -0.00024 -0.00052
Li12 0.00117 0.00242 0.00101
Li13 -0.00249 0.00035 0.00250
Li14 -0.00133 -0.00263 0.00212
Li15 0.00007 0.00059 0.00056
Li16 0.02752 -0.00216 -0.00433
Li17 -0.00092 -0.00154 0.00079
Li18 -0.00437 0.00112 -0.00011
Li19 0.00118 0.00182 0.00108
Na1 -0.00045 0.00029 -0.00065
Na2 0.00069 -0.00033 -0.00075
Na3 0.00126 0.00048 -0.00040
Na4 -0.00023 0.00012 -0.00213
Na5 -0.00167 -0.00195 0.00074
Cl1 0.00163 -0.00064 0.00327
Cl2 -0.00146 -0.00019 0.00195
Cl3 -0.00787 -0.00065 0.00440
Cl4 -0.00029 0.00035 -0.00020
Cl5 0.00164 0.00044 -0.00017
Cl6 -0.00084 -0.00008 0.00126
Cl7 -0.00311 0.00000 -0.00106
Cl8 0.00028 0.00018 0.00072
Cl9 0.00011 -0.00125 -0.00005
Cl10 0.00037 -0.00092 0.00019
Cl11 -0.00047 0.00039 -0.00094
Cl12 -0.00036 -0.00087 0.00134
Cl13 -0.00020 0.00071 -0.00111
Cl14 0.00215 0.00007 0.00018
Cl15 0.00035 -0.00099 -0.00109
Cl16 -0.00005 0.00022 -0.00025
Cl17 -0.00103 0.00020 -0.00065
Cl18 -0.00507 0.00026 -0.00477
Cl19 0.00094 0.00029 -0.00046
Cl20 -0.00276 0.00077 -0.00093
Cl21 0.00017 -0.00008 -0.00160
Cl22 -0.00077 0.00023 -0.00086
Cl23 -0.00062 0.00004 0.00093
Cl24 -0.00575 0.00113 0.00213
Cl25 0.00021 -0.00031 0.00040
Cl26 0.00009 -0.00001 -0.00035
Cl27 -0.00007 -0.00008 0.00055
Cl28 0.00139 0.00049 -0.00066
Cl29 -0.00054 0.00003 0.00039
Cl30 0.00001 0.00019 0.00062
Cl31 0.00183 0.00064 0.00111
Cl32 0.00023 -0.00066 -0.00010
K1 0.00091 -0.00031 -0.00074
K2 -0.00213 0.00006 -0.00031
Cu1 -0.00209 -0.00022 -0.00212
Cu2 0.00100 0.00017 -0.00019
Cu3 -0.00271 0.00090 -0.00120
Cu4 0.00140 -0.00024 0.00056
Ag1 0.00096 -0.00009 -0.00156
Ag2 0.00175 0.00302 -0.00049

Li16 moved by 0.00391 0.01448 0.00000; energy -90911.256105
Li1 0.00203 0.00027 0.00402
Li2 -0.00039 -0.00089 0.00050
Li3 0.00027 0.00032 0.00086
Li4 0.00032 0.00011 0.00004
Li5 -0.00029 0.00013 -0.00003
Li6 -0.00028 0.00010 -0.00071
Li7 0.00016 0.00066 0.00077
Li8 0.00011 0.00032 -0.00054
Li9 0.00000 -0.00009 0.00089
Li10 -0.00037 0.00011 0.00013
Li11 0.00058 -0.00003 -0.00006
Li12 -0.00304 0.00137 0.00310
Li13 0.00007 0.00000 0.00140
Li14 0.00319 -0.00052 -0.00047
Li15 0.00023 0.00061 0.00071
Li16 -0.00494 -0.01768 0.00090
Li17 0.00133 0.00646 0.00108
Li18 -0.00049 -0.00066 0.00060
Li19 -0.00210 0.00134 -0.00203
Na1 -0.00030 0.00023 -0.00068
Na2 0.00064 -0.00025 -0.00071
Na3 -0.00111 0.00056 -0.00275
Na4 -0.00005 -0.00005 -0.00112
Na5 0.00237 -0.00012 -0.00186
Cl1 0.00098 0.00149 0.00051
Cl2 -0.00056 -0.00010 0.00161
Cl3 0.00081 0.00257 -0.00034
Cl4 -0.00006 0.00022 -0.00016
Cl5 -0.00059 0.00019 -0.00053
Cl6 -0.00137 -0.00222 0.00109
Cl7 0.00115 0.00325 -0.00300
Cl8 0.00009 0.00002 0.00017
Cl9 0.00029 -0.00034 -0.00025
Cl10 0.00098 -0.00074 0.00033
Cl11 -0.00078 -0.00195 -0.00101
Cl12 -0.00104 -0.00034 0.00198
Cl13 -0.00061 -0.00138 -0.00113
Cl14 -0.00058 0.00010 0.00006
Cl15 -0.00015 -0.00002 -0.00072
Cl16 -0.00058 -0.00248 -0.00030
Cl17 0.00014 -0.00010 -0.00177
Cl18 0.00069 0.00279 -0.00140
Cl19 0.00027 -0.00005 -0.00082
Cl20 0.00027 0.00040 -0.00127
Cl21 0.00004 0.00010 -0.00057
Cl22 -0.00030 -0.00009 0.00065
Cl23 -0.00014 0.00001 0.00001
Cl24 0.00015 0.00278 -0.00129
Cl25 -0.00007 -0.00029 0.00037
Cl26 -0.00002 -0.00013 -0.00034
Cl27 0.00006 0.00006 0.00065
Cl28 -0.00016 0.00034 -0.00041
Cl29 -0.00042 -0.00021 0.00153
Cl30 -0.00014 0.00037 0.00076
Cl31 0.00105 0.00072 0.00099
Cl32 0.00016 0.00002 -0.00033
K1 0.00093 0.00015 -0.00058
K2 -0.00054 -0.00003 -0.00075
Cu1 -0.00204 -0.00037 -0.00213
Cu2 0.00071 -0.00010 -0.00057
Cu3 0.00060 -0.00011 0.00001
Cu4 0.00150 0.00036 0.00042
Ag1 0.00236 0.00161 0.00363
Ag2 -0.00101 0.00118 0.00085

Li16 moved by -0.00391 -0.01448 0.00000; energy -90911.256099
Li1 -0.00256 -0.00031 -0.00259
Li2 0.00011 0.00077 0.00029
Li3 -0.00004 0.00005 0.00061
Li4 -0.00015 0.00027 0.00033
Li5 0.00000 0.00005 0.00039
Li6 0.00022 -0.00006 -0.00004
Li7 -0.00014 -0.00061 0.00073
Li8 -0.00003 0.00036 -0.00039
Li9 -0.00001 -0.00008 0.00075
Li10 0.00014 -0.00004 -0.00035
Li11 0.00009 0.00007 -0.00095
Li12 0.00268 -0.00152 -0.00098
Li13 0.00004 -0.00023 0.00101
Li14 -0.00239 0.00022 0.00304
Li15 0.00026 -0.00030 0.00058
Li16 0.00495 0.01795 0.00216
Li17 -0.00204 -0.00638 0.00067
Li18 -0.00039 0.00072 0.00116
Li19 0.00137 -0.00088 0.00354
Na1 -0.00012 0.00014 -0.00094
Na2 0.00058 -0.00028 -0.00094
Na3 0.00169 -0.00123 0.00204
Na4 -0.00010 0.00001 -0.00124
Na5 -0.00262 0.00036 0.00173
Cl1 -0.00007 -0.00260 0.00045
Cl2 -0.00091 -0.00017 0.00258
Cl3 -0.00045 -0.00414 -0.00064
Cl4 -0.00002 0.00033 -0.00004
Cl5 0.00082 -0.00054 -0.00037
Cl6 -0.00020 0.00114 0.00114
Cl7 -0.00133 -0.00225 -0.00006
Cl8 0.00016 -0.00005 0.00079
Cl9 -0.00112 0.00037 -0.00065
Cl10 -0.00035 0.00016 -0.00022
Cl11 -0.00006 0.00186 -0.00091
Cl12 -0.00084 -0.00015 0.00162
Cl13 0.00041 0.00199 -0.00082
Cl14 0.00062 -0.00043 -0.00022
Cl15 -0.00029 0.00013 -0.00071
Cl16 0.00052 0.00186 -0.00046
Cl17 -0.00029 0.00024 0.00058
Cl18 -0.00073 -0.00312 -0.00123
Cl19 0.00031 -0.00031 -0.00061
Cl20 -0.00009 -0.00105 -0.00066
Cl21 -0.00005 -0.00016 -0.00040
Cl22 0.00008 -0.00014 -0.00129
Cl23 -0.00021 -0.00014 0.00023
Cl24 -0.00123 -0.00248 -0.00124
Cl25 -0.00003 -0.00022 0.00040
Cl26 0.00003 0.00016 -0.00030
Cl27 -0.00001 0.00015 0.00029
Cl28 -0.00014 -0.00018 -0.00049
Cl29 -0.00013 -0.00050 0.00007
Cl30 -0.00017 0.00019 0.00087
Cl31 0.00122 0.00069 0.00089
Cl32 0.00007 -0.00018 -0.00048
K1 0.00083 -0.00066 -0.00070
K2 -0.00061 0.00019 -0.00104
Cu1 -0.00182 -0.00064 -0.00164
Cu2 0.00084 0.00047 -0.00061
Cu3 0.00047 0.00111 0.00044
Cu4 0.00126 -0.00065 0.00049
Ag1 -0.00099 0.00150 -0.00345
Ag2 0.00293 -0.00084 -0.00221

Li16 moved by 0.00290 0.00503 0.01383; energy -90911.256093
Li1 0.00162 0.00324 0.00174
Li2 -0.00197 0.00009 0.00362
Li3 0.00164 -0.00029 0.00338
Li4 0.00009 0.00005 0.00082
Li5 -0.00004 -0.00019 -0.00010
Li6 -0.00021 -0.00031 0.00039
Li7 0.00011 0.00024 0.00074
Li8 0.00011 0.00019 0.00025
Li9 -0.00009 0.00003 0.00111
Li10 -0.00040 0.00025 0.00065
Li11 0.00046 0.00038 0.00067
Li12 -0.00110 0.00189 0.00102
Li13 -0.00056 0.00034 0.00174
Li14 0.00098 -0.00152 -0.00039
Li15 0.00019 0.00036 0.00017
Li16 0.00142 -0.00799 -0.02026
Li17 0.00026 0.00226 0.00083
Li18 0.00094 -0.00089 -0.00261
Li19 -0.00143 -0.00240 -0.00055
Na1 -0.00031 0.00037 0.00000
Na2 0.00047 -0.00015 -0.00020
Na3 -0.00019 -0.00181 -0.00070
Na4 0.00007 -0.00023 0.00019
Na5 -0.00009 -0.00122 -0.00100
Cl1 -0.00259 0.00031 -0.00111
Cl2 -0.00056 -0.00047 0.00097
Cl3 -0.00337 0.00068 0.00534
Cl4 -0.00018 0.00031 -0.00087
Cl5 0.00004 -0.00038 0.00046
Cl6 -0.00091 -0.00124 0.00123
Cl7 0.00072 0.00143 0.00099
Cl8 0.00005 -0.00035 -0.00064
Cl9 -0.00030 0.00043 0.00100
Cl10 0.00049 -0.00023 0.00072
Cl11 -0.00064 -0.00070 -0.00032
Cl12 -0.00071 -0.00066 0.00148
Cl13 -0.00013 -0.00043 -0.00053
Cl14 0.00038 -0.00029 0.00123
Cl15 -0.00003 -0.00044 -0.00072
Cl16 -0.00023 -0.00101 -0.00004
Cl17 0.00021 -0.00113 -0.00163
Cl18 0.00340 0.00041 0.00588
Cl19 -0.00033 -0.00102 -0.00163
Cl20 0.00060 0.00013 0.00235
Cl21 0.00015 -0.00014 -0.00123
Cl22 0.00038 0.00083 -0.00045
Cl23 0.00000 -0.00010 -0.00141
Cl24 -0.00088 0.00139 0.00264
Cl25 -0.00018 -0.00014 -0.00028
Cl26 0.00005 0.00006 -0.00076
Cl27 0.00009 0.00041 -0.00027
Cl28 -0.00080 0.00081 -0.00041
Cl29 -0.00016 0.00014 0.00023
Cl30 -0.00004 0.00028 0.00008
Cl31 0.00083 0.00117 0.00061
Cl32 -0.00003 0.00083 -0.00108
K1 0.00096 -0.00008 -0.00012
K2 -0.00076 0.00030 -0.00012
Cu1 -0.00204 -0.00051 -0.00213
Cu2 0.00072 0.00005 0.00019
Cu3 0.00066 0.00015 -0.00282
Cu4 0.00140 0.00016 0.00008
Ag1 0.00178 0.00390 0.00202
Ag2 0.00002 0.00248 -0.00041

Li16 moved by -0.00290 -0.00503 -0.01383; energy -90911.256044
Li1 -0.00214 -0.00333 -0.00027
Li2 0.00172 -0.00022 -0.00289
Li3 -0.00142 0.00065 -0.00193
Li4 0.00007 0.00033 -0.00045
Li5 -0.00025 0.00038 0.00046
Li6 0.00015 0.00035 -0.00114
Li7 -0.00009 -0.00019 0.00078
Li8 -0.00002 0.00049 -0.00119
Li9 0.00008 -0.00020 0.00054
Li10 0.00018 -0.00018 -0.00086
Li11 0.00020 -0.00035 -0.00168
Li12 0.00071 -0.00204 0.00114
Li13 0.00067 -0.00057 0.00067
Li14 -0.00022 0.00124 0.00299
Li15 0.00031 -0.00006 0.00112
Li16 -0.00062 0.00809 0.02408
Li17 -0.00097 -0.00218 0.00092
Li18 -0.00185 0.00096 0.00438
Li19 0.00074 0.00287 0.00211
Na1 -0.00011 0.00000 -0.00163
Na2 0.00076 -0.00038 -0.00146
Na3 0.00076 0.00113 -0.00004
Na4 -0.00021 0.00018 -0.00253
Na5 -0.00012 0.00145 0.00084
Cl1 0.00348 -0.00140 0.00207
Cl2 -0.00091 0.00020 0.00321
Cl3 0.00340 -0.00218 -0.00615
Cl4 0.00011 0.00025 0.00067
Cl5 0.00021 0.00001 -0.00136
Cl6 -0.00065 0.00016 0.00101
Cl7 -0.00113 -0.00114 -0.00404
Cl8 0.00019 0.00032 0.00160
Cl9 -0.00054 -0.00042 -0.00191
Cl10 0.00015 -0.00035 -0.00060
Cl11 -0.00019 0.00060 -0.00161
Cl12 -0.00117 0.00018 0.00212
Cl13 -0.00009 0.00105 -0.00143
Cl14 -0.00036 -0.00003 -0.00139
Cl15 -0.00040 0.00056 -0.00071
Cl16 0.00015 0.00040 -0.00070
Cl17 -0.00036 0.00129 0.00044
Cl18 -0.00397 -0.00060 -0.00927
Cl19 0.00092 0.00067 0.00021
Cl20 -0.00028 -0.00011 -0.00434
Cl21 -0.00016 0.00008 0.00026
Cl22 -0.00061 -0.00106 -0.00020
Cl23 -0.00036 -0.00002 0.00166
Cl24 -0.00003 -0.00114 -0.00528
Cl25 0.00008 -0.00037 0.00104
Cl26 -0.00004 -0.00003 0.00012
Cl27 -0.00004 -0.00019 0.00121
Cl28 0.00052 -0.00066 -0.00049
Cl29 -0.00038 -0.00084 0.00138
Cl30 -0.00026 0.00029 0.00155
Cl31 0.00142 0.00025 0.00127
Cl32 0.00026 -0.00100 0.00027
K1 0.00080 -0.00043 -0.00117
K2 -0.00038 -0.00012 -0.00167
Cu1 -0.00182 -0.00051 -0.00166
Cu2 0.00083 0.00031 -0.00136
Cu3 0.00043 0.00086 0.00326
Cu4 0.00136 -0.00044 0.00084
Ag1 -0.00040 -0.00073 -0.00185
Ag2 0.00192 -0.00213 -0.00096

Li17 moved by 0.01500 0.00000 0.00000; energy -90911.256034
Li1 -0.00180 -0.00158 0.00031
Li2 -0.00010 0.00008 0.00037
Li3 0.00017 0.00013 0.00055
Li4 0.00003 -0.00005 -0.00003
Li5 0.00248 -0.00053 -0.00087
Li6 -0.00016 0.00028 -0.00033
Li7 -0.00298 0.00063 -0.00067
Li8 0.00031 0.00021 -0.00071
Li9 0.00136 -0.00035 0.00216
Li10 0.00015 0.00023 -0.00024
Li11 -0.00010 -0.00011 -0.00057
Li12 0.00159 0.00248 0.00022
Li13 0.00030 -0.00033 0.00125
Li14 -0.00089 -0.00257 0.00129
Li15 0.00400 -0.00074 0.00164
Li16 0.00066 0.00176 0.00155
Li17 -0.02719 0.00249 0.00714
Li18 0.00002 0.00002 0.00087
Li19 0.00038 0.00232 0.00189
Na1 -0.00010 0.00020 -0.00089
Na2 0.00122 -0.00031 -0.00016
Na3 0.00089 0.00069 0.00073
Na4 -0.00014 -0.00008 -0.00132
Na5 -0.00118 -0.00170 -0.00015
Cl1 0.00059 -0.00079 0.00029
Cl2 -0.00040 -0.00021 0.00219
Cl3 0.00017 -0.00120 -0.00062
Cl4 0.00036 0.00018 -0.00079
Cl5 -0.00025 0.00100 -0.00070
Cl6 0.00000 0.00059 -0.00149
Cl7 0.00236 0.00017 -0.00110
Cl8 0.00011 0.00020 0.00033
Cl9 -0.00245 -0.00055 -0.00099
Cl10 -0.00169 -0.00053 -0.00073
Cl11 0.00478 -0.00061 -0.00383
Cl12 -0.00229 -0.00055 0.00232
Cl13 0.00398 -0.00024 0.00137
Cl14 -0.00060 0.00086 -0.00013
Cl15 -0.00167 -0.00025 -0.00053
Cl16 0.00674 -0.00270 -0.00355
Cl17 0.00059 -0.00034 -0.00002
Cl18 0.00006 -0.00058 -0.00122
Cl19 0.00013 0.00056 -0.00107
Cl20 0.00304 -0.00056 -0.00087
Cl21 -0.00011 -0.00004 -0.00040
Cl22 0.00075 -0.00015 -0.00026
Cl23 0.00008 -0.00017 0.00009
Cl24 -0.00056 -0.00034 -0.00141
Cl25 -0.00024 -0.00016 0.00059
Cl26 -0.00027 0.00010 0.00088
Cl27 -0.00018 -0.00005 0.00042
Cl28 -0.00070 0.00093 -0.00014
Cl29 0.00001 -0.00039 0.00068
Cl30 -0.00035 0.00029 0.00082
Cl31 0.00068 0.00162 0.00163
Cl32 -0.00033 -0.00044 -0.00072
K1 -0.00020 -0.00001 -0.00173
K2 -0.00021 -0.00015 -0.00069
Cu1 0.00041 -0.00111 -0.00276
Cu2 0.00092 0.00018 -0.00052
Cu3 0.00074 0.00008 0.00022
Cu4 0.00487 -0.00111 0.00244
Ag1 -0.00074 0.00067 -0.00041
Ag2 0.00295 0.00263 -0.00164

Li17 moved by -0.01500 0.00000 0.00000; energy -90911.256044
Li1 0.00130 0.00151 0.00117
Li2 -0.00018 -0.00021 0.00040
Li3 0.00006 0.00024 0.00090
Li4 0.00013 0.00043 0.00040
Li5 -0.00277 0.00072 0.00122
Li6 0.00010 -0.00024 -0.00042
Li7 0.00299 -0.00058 0.00219
Li8 -0.00023 0.00047 -0.00022
Li9 -0.00137 0.00018 -0.00051
Li10 -0.00038 -0.00016 0.00002
Li11 0.00077 0.00014 -0.00045
Li12 -0.00198 -0.00260 0.00192
Li13 -0.00018 0.00009 0.00115
Li14 0.00165 0.00229 0.00130
Li15 -0.00353 0.00106 -0.00036
Li16 -0.00048 -0.00142 0.00161
Li17 0.02664 -0.00255 -0.00526
Li18 -0.00092 0.00005 0.00089
Li19 -0.00107 -0.00186 -0.00035
Na1 -0.00032 0.00017 -0.00074
Na2 0.00000 -0.00023 -0.00151
Na3 -0.00033 -0.00135 -0.00146
Na4 -0.00001 0.00004 -0.00104
Na5 0.00097 0.00194 -0.00001
Cl1 0.00032 -0.00033 0.00065
Cl2 -0.00107 -0.00006 0.00199
Cl3 0.00009 -0.00035 -0.00028
Cl4 -0.00043 0.00037 0.00059
Cl5 0.00050 -0.00136 -0.00020
Cl6 -0.00152 -0.00167 0.00373
Cl7 -0.00280 0.00003 -0.00193
Cl8 0.00014 -0.00023 0.00063
Cl9 0.00162 0.00057 0.00010
Cl10 0.00232 -0.00006 0.00084
Cl11 -0.00508 0.00037 0.00151
Cl12 0.00041 0.00006 0.00128
Cl13 -0.00432 0.00091 -0.00356
Cl14 0.00062 -0.00119 -0.00003
Cl15 0.00123 0.00037 -0.00090
Cl16 -0.00746 0.00228 0.00329
Cl17 -0.00074 0.00049 -0.00118
Cl18 -0.00016 0.00026 -0.00149
Cl19 0.00045 -0.00090 -0.00036
Cl20 -0.00268 0.00064 -0.00110
Cl21 0.00010 -0.00003 -0.00056
Cl22 -0.00096 -0.00009 -0.00039
Cl23 -0.00044 0.00005 0.00015
Cl24 -0.00044 0.00061 -0.00119
Cl25 0.00014 -0.00035 0.00017
Cl26 0.00028 -0.00007 -0.00152
Cl27 0.00024 0.00026 0.00052
Cl28 0.00040 -0.00077 -0.00074
Cl29 -0.00055 -0.00031 0.00093
Cl30 0.00004 0.00028 0.00081
Cl31 0.00158 -0.00021 0.00025
Cl32 0.00056 0.00028 -0.00010
K1 0.00197 -0.00050 0.00044
K2 -0.00094 0.00031 -0.00110
Cu1 -0.00426 0.00010 -0.00101
Cu2 0.00064 0.00019 -0.00065
Cu3 0.00035 0.00092 0.00024
Cu4 -0.00208 0.00082 -0.00150
Ag1 0.00210 0.00246 0.00055
Ag2 -0.00101 -0.00229 0.00027

Li17 moved by 0.00391 0.01448 0.00000; energy -90911.256104
Li1 -0.00203 0.00129 -0.00244
Li2 0.00001 0.00055 0.00034
Li3 0.00007 0.00019 0.00070
Li4 -0.00015 0.00024 0.00032
Li5 0.00011 0.00011 0.00033
Li6 0.00021 -0.00010 -0.00007
Li7 -0.00015 -0.00084 0.00064
Li8 -0.00002 0.00035 -0.00041
Li9 -0.00006 0.00010 0.00062
Li10 0.00013 -0.00003 -0.00034
Li11 0.00010 0.00008 -0.00094
Li12 0.00290 -0.00037 -0.00094
Li13 0.00002 -0.00007 0.00105
Li14 -0.00221 0.00099 0.00310
Li15 0.00021 -0.00045 0.00069
Li16 0.00177 0.00659 0.00139
Li17 -0.00497 -0.01744 0.00088
Li18 -0.00050 0.00052 0.00107
Li19 0.00165 0.00020 0.00354
Na1 -0.00013 0.00016 -0.00094
Na2 0.00057 -0.00021 -0.00097
Na3 0.00185 -0.00046 0.00202
Na4 -0.00008 0.00001 -0.00124
Na5 -0.00237 0.00127 0.00169
Cl1 0.00024 -0.00197 0.00048
Cl2 -0.00086 -0.00019 0.00257
Cl3 -0.00035 -0.00303 -0.00050
Cl4 -0.00004 0.00032 0.00001
Cl5 0.00081 -0.00056 -0.00039
Cl6 -0.00003 0.00193 0.00113
Cl7 0.00017 0.00300 0.00028
Cl8 0.00015 -0.00003 0.00077
Cl9 -0.00114 0.00035 -0.00067
Cl10 -0.00037 0.00008 -0.00025
Cl11 0.00020 0.00266 -0.00101
Cl12 -0.00077 -0.00006 0.00158
Cl13 0.00064 0.00324 -0.00097
Cl14 0.00063 -0.00050 -0.00021
Cl15 -0.00021 0.00023 -0.00070
Cl16 0.00093 0.00272 -0.00057
Cl17 -0.00033 0.00004 0.00054
Cl18 -0.00041 -0.00185 -0.00125
Cl19 0.00036 -0.00011 -0.00062
Cl20 0.00028 0.00044 -0.00054
Cl21 -0.00005 -0.00020 -0.00042
Cl22 0.00006 -0.00018 -0.00127
Cl23 -0.00021 -0.00017 0.00020
Cl24 -0.00097 -0.00180 -0.00120
Cl25 -0.00003 -0.00021 0.00040
Cl26 0.00002 0.00015 -0.00025
Cl27 0.00002 0.00020 0.00033
Cl28 -0.00012 0.00003 -0.00050
Cl29 -0.00018 -0.00053 0.00012
Cl30 -0.00016 0.00020 0.00087
Cl31 0.00118 0.00082 0.00097
Cl32 0.00014 0.00007 -0.00046
K1 0.00082 -0.00072 -0.00072
K2 -0.00061 0.00023 -0.00104
Cu1 -0.00175 -0.00067 -0.00167
Cu2 0.00083 0.00045 -0.00062
Cu3 0.00045 0.00100 0.00038
Cu4 0.00117 -0.00081 0.00061
Ag1 -0.00056 0.00270 -0.00333
Ag2 0.00310 0.00005 -0.00216

Li17 moved by -0.00391 -0.01448 0.00000; energy -90911.256105
Li1 0.00150 -0.00135 0.00386
Li2 -0.00029 -0.00067 0.00042
Li3 0.00015 0.00018 0.00074
Li4 0.00032 0.00014 0.00005
Li5 -0.00042 0.00009 0.00004
Li6 -0.00027 0.00013 -0.00068
Li7 0.00016 0.00089 0.00090
Li8 0.00010 0.00033 -0.00052
Li9 0.00006 -0.00027 0.00104
Li10 -0.00036 0.00010 0.00013
Li11 0.00056 -0.00005 -0.00008
Li12 -0.00326 0.00020 0.00306
Li13 0.00011 -0.00017 0.00134
Li14 0.00302 -0.00126 -0.00053
Li15 0.00031 0.00074 0.00061
Li16 -0.00159 -0.00625 0.00177
Li17 0.00419 0.01772 0.00081
Li18 -0.00042 -0.00044 0.00069
Li19 -0.00238 0.00028 -0.00203
Na1 -0.00029 0.00021 -0.00069
Na2 0.00065 -0.00032 -0.00070
Na3 -0.00126 -0.00022 -0.00272
Na4 -0.00006 -0.00006 -0.00111
Na5 0.00211 -0.00104 -0.00182
Cl1 0.00066 0.00087 0.00046
Cl2 -0.00060 -0.00008 0.00161
Cl3 0.00062 0.00147 -0.00041
Cl4 -0.00004 0.00023 -0.00022
Cl5 -0.00057 0.00019 -0.00052
Cl6 -0.00153 -0.00302 0.00111
Cl7 -0.00080 -0.00365 -0.00335
Cl8 0.00009 0.00000 0.00019
Cl9 0.00031 -0.00034 -0.00023
Cl10 0.00100 -0.00065 0.00036
Cl11 -0.00110 -0.00274 -0.00086
Cl12 -0.00111 -0.00043 0.00203
Cl13 -0.00081 -0.00264 -0.00093
Cl14 -0.00060 0.00019 0.00005
Cl15 -0.00024 -0.00011 -0.00073
Cl16 -0.00091 -0.00335 -0.00023
Cl17 0.00018 0.00012 -0.00173
Cl18 0.00033 0.00152 -0.00144
Cl19 0.00022 -0.00023 -0.00081
Cl20 0.00024 0.00025 -0.00140
Cl21 0.00003 0.00013 -0.00054
Cl22 -0.00029 -0.00006 0.00063
Cl23 -0.00014 0.00004 0.00005
Cl24 -0.00006 0.00207 -0.00138
Cl25 -0.00007 -0.00030 0.00037
Cl26 -0.00001 -0.00011 -0.00039
Cl27 0.00004 0.00002 0.00061
Cl28 -0.00018 0.00011 -0.00039
Cl29 -0.00036 -0.00017 0.00148
Cl30 -0.00015 0.00037 0.00076
Cl31 0.00108 0.00060 0.00091
Cl32 0.00009 -0.00024 -0.00036
K1 0.00094 0.00021 -0.00058
K2 -0.00054 -0.00005 -0.00074
Cu1 -0.00209 -0.00035 -0.00212
Cu2 0.00073 -0.00008 -0.00055
Cu3 0.00065 0.00001 0.00009
Cu4 0.00156 0.00054 0.00029
Ag1 0.00194 0.00044 0.00352
Ag2 -0.00118 0.00033 0.00080

Li17 moved by 0.00290 0.00503 0.01383; energy -90911.256103
Li1 -0.00156 -0.00267 -0.00068
Li2 -0.00003 0.00012 0.00043
Li3 -0.00003 0.00015 0.00096
Li4 -0.00015 0.00035 0.00087
Li5 -0.00085 0.00062 0.00086
Li6 0.00000 0.00028 0.00063
Li7 -0.00170 0.00019 0.00409
Li8 0.00004 0.00041 0.00029
Li9 0.00142 -0.00030 0.00342
Li10 -0.00009 -0.00008 0.00064
Li11 0.00009 -0.00021 0.00030
Li12 0.00044 -0.00153 -0.00072
Li13 0.00028 -0.00045 0.00093
Li14 -0.00061 0.00173 0.00122
Li15 0.00176 -0.00036 -0.00261
Li16 0.00081 0.00274 0.00139
Li17 0.00121 -0.00741 -0.01824
Li18 -0.00039 0.00033 0.00043
Li19 0.00154 0.00305 0.00172
Na1 -0.00012 0.00007 -0.00010
Na2 0.00117 -0.00039 0.00086
Na3 0.00175 0.00139 0.00088
Na4 -0.00020 0.00005 -0.00068
Na5 -0.00117 0.00199 0.00041
Cl1 0.00050 -0.00119 0.00068
Cl2 -0.00042 0.00036 0.00142
Cl3 -0.00014 -0.00171 -0.00016
Cl4 -0.00007 0.00029 -0.00173
Cl5 0.00010 -0.00014 0.00070
Cl6 -0.00295 0.00242 -0.00156
Cl7 0.00019 0.00072 0.00222
Cl8 0.00011 0.00048 -0.00040
Cl9 -0.00084 -0.00038 0.00094
Cl10 0.00033 -0.00027 0.00119
Cl11 -0.00055 0.00097 0.00280
Cl12 -0.00092 0.00000 0.00126
Cl13 0.00231 0.00061 0.00497
Cl14 -0.00002 -0.00010 0.00078
Cl15 -0.00081 0.00068 -0.00077
Cl16 -0.00234 0.00223 0.00419
Cl17 0.00041 0.00094 -0.00084
Cl18 -0.00003 -0.00080 -0.00088
Cl19 0.00016 0.00092 -0.00158
Cl20 0.00057 0.00002 0.00255
Cl21 -0.00001 -0.00001 -0.00097
Cl22 0.00005 -0.00120 -0.00126
Cl23 -0.00014 -0.00009 -0.00076
Cl24 -0.00077 -0.00051 -0.00075
Cl25 0.00000 -0.00034 -0.00029
Cl26 0.00015 -0.00004 -0.00109
Cl27 -0.00013 -0.00030 -0.00057
Cl28 0.00001 -0.00036 -0.00041
Cl29 -0.00032 -0.00115 -0.00017
Cl30 -0.00009 0.00029 0.00010
Cl31 0.00130 0.00032 0.00050
Cl32 -0.00039 -0.00070 -0.00119
K1 -0.00003 -0.00019 0.00146
K2 -0.00043 -0.00018 -0.00084
Cu1 -0.00276 -0.00012 -0.00117
Cu2 0.00091 0.00025 0.00020
Cu3 0.00062 0.00064 -0.00006
Cu4 0.00280 -0.00076 -0.00301
Ag1 -0.00089 -0.00053 -0.00112
Ag2 0.00091 -0.00115 -0.00171

Li17 moved by -0.00290 -0.00503 -0.01383; energy -90911.256078
Li1 0.00107 0.00262 0.00216
Li2 -0.00025 -0.00025 0.00034
Li3 0.00025 0.00022 0.00050
Li4 0.00032 0.00002 -0.00050
Li5 0.00054 -0.00043 -0.00049
Li6 -0.00006 -0.00025 -0.00139
Li7 0.00175 -0.00014 -0.00261
Li8 0.00004 0.00027 -0.00123
Li9 -0.00143 0.00013 -0.00178
Li10 -0.00014 0.00015 -0.00085
Li11 0.00057 0.00025 -0.00132
Li12 -0.00085 0.00137 0.00287
Li13 -0.00016 0.00022 0.00147
Li14 0.00139 -0.00201 0.00138
Li15 -0.00126 0.00066 0.00391
Li16 -0.00063 -0.00240 0.00177
Li17 -0.00149 0.00728 0.02050
Li18 -0.00052 -0.00026 0.00133
Li19 -0.00226 -0.00261 -0.00018
Na1 -0.00030 0.00030 -0.00153
Na2 0.00006 -0.00015 -0.00251
Na3 -0.00115 -0.00203 -0.00160
Na4 0.00006 -0.00010 -0.00168
Na5 0.00094 -0.00175 -0.00057
Cl1 0.00041 0.00008 0.00027
Cl2 -0.00104 -0.00063 0.00277
Cl3 0.00040 0.00016 -0.00074
Cl4 -0.00001 0.00026 0.00153
Cl5 0.00015 -0.00021 -0.00159
Cl6 0.00140 -0.00347 0.00385
Cl7 -0.00065 -0.00061 -0.00526
Cl8 0.00013 -0.00051 0.00136
Cl9 0.00001 0.00040 -0.00184
Cl10 0.00030 -0.00032 -0.00107
Cl11 -0.00019 -0.00108 -0.00477
Cl12 -0.00097 -0.00049 0.00234
Cl13 -0.00292 0.00015 -0.00751
Cl14 0.00005 -0.00022 -0.00094
Cl15 0.00037 -0.00056 -0.00066
Cl16 0.00212 -0.00282 -0.00489
Cl17 -0.00056 -0.00079 -0.00036
Cl18 -0.00006 0.00048 -0.00184
Cl19 0.00042 -0.00127 0.00016
Cl20 -0.00020 0.00013 -0.00450
Cl21 0.00000 -0.00006 0.00001
Cl22 -0.00028 0.00097 0.00061
Cl23 -0.00021 -0.00003 0.00101
Cl24 -0.00024 0.00078 -0.00185
Cl25 -0.00010 -0.00017 0.00105
Cl26 -0.00014 0.00008 0.00044
Cl27 0.00019 0.00051 0.00151
Cl28 -0.00030 0.00051 -0.00048
Cl29 -0.00023 0.00044 0.00178
Cl30 -0.00022 0.00028 0.00153
Cl31 0.00096 0.00110 0.00139
Cl32 0.00062 0.00053 0.00038
K1 0.00177 -0.00032 -0.00274
K2 -0.00072 0.00034 -0.00095
Cu1 -0.00108 -0.00090 -0.00262
Cu2 0.00065 0.00012 -0.00138
Cu3 0.00047 0.00037 0.00052
Cu4 -0.00004 0.00047 0.00389
Ag1 0.00224 0.00365 0.00126
Ag2 0.00104 0.00151 0.00033

Li18 moved by 0.01500 0.00000 0.00000; energy -90911.256060
Li1 -0.00132 -0.00237 0.00069
Li2 0.00246 -0.00049 -0.00079
Li3 -0.00290 0.00080 -0.00061
Li4 0.00131 -0.00013 0.00157
Li5 -0.00178 -0.00156 -0.00009
Li6 0.00027 0.00013 -0.00041
Li7 0.00037 -0.00023 0.00099
Li8 -0.00041 0.00015 -0.00050
Li9 -0.00003 0.00007 0.00085
Li10 -0.00003 0.00000 -0.00025
Li11 0.00038 -0.00020 -0.00065
Li12 0.00020 -0.00028 0.00122
Li13 0.00086 0.00186 0.00232
Li14 0.00407 -0.00097 0.00212
Li15 0.00064 0.00219 0.00095
Li16 0.00401 -0.00094 0.00268
Li17 0.00011 -0.00013 0.00091
Li18 -0.02365 0.00010 0.00109
Li19 0.00155 0.00273 -0.00023
Na1 -0.00037 0.00048 -0.00067
Na2 0.00072 -0.00038 -0.00109
Na3 0.00068 -0.00055 -0.00032
Na4 0.00007 -0.00001 -0.00132
Na5 -0.00135 -0.00101 -0.00022
Cl1 -0.00045 -0.00113 0.00071
Cl2 -0.00111 -0.00037 0.00174
Cl3 0.00350 -0.00170 -0.00030
Cl4 -0.00018 0.00031 -0.00014
Cl5 0.00560 -0.00118 -0.00276
Cl6 -0.00169 0.00042 0.00187
Cl7 -0.00232 -0.00040 -0.00205
Cl8 -0.00002 0.00005 0.00079
Cl9 0.00270 0.00174 -0.00079
Cl10 0.00025 -0.00092 -0.00012
Cl11 -0.00104 0.00104 -0.00149
Cl12 -0.00029 -0.00051 0.00161
Cl13 -0.00016 0.00007 -0.00105
Cl14 0.00174 -0.00168 -0.00001
Cl15 -0.00012 -0.00057 -0.00072
Cl16 0.00004 -0.00081 -0.00039
Cl17 -0.00070 0.00105 -0.00027
Cl18 0.00189 -0.00016 -0.00120
Cl19 0.00129 -0.00019 -0.00066
Cl20 -0.00037 0.00122 -0.00123
Cl21 -0.00055 -0.00045 -0.00081
Cl22 -0.00153 -0.00039 -0.00021
Cl23 -0.00037 -0.00002 0.00125
Cl24 -0.00251 -0.00013 -0.00172
Cl25 0.00055 -0.00034 -0.00051
Cl26 -0.00010 0.00061 -0.00067
Cl27 -0.00019 0.00010 0.00052
Cl28 0.00347 0.00009 0.00115
Cl29 -0.00037 0.00015 0.00051
Cl30 0.00011 0.00020 0.00083
Cl31 0.00136 0.00070 0.00104
Cl32 0.00064 -0.00045 0.00014
K1 0.00085 -0.00022 -0.00069
K2 -0.00211 0.00049 -0.00177
Cu1 -0.00205 -0.00037 -0.00199
Cu2 0.00086 0.00015 -0.00023
Cu3 0.00235 0.00267 -0.00003
Cu4 0.00134 -0.00242 0.00067
Ag1 0.00239 0.00150 -0.00030
Ag2 0.00147 0.00260 0.00103

Li18 moved by -0.01500 0.00000 0.00000; energy -90911.256072
Li1 0.00081 0.00231 0.00078
Li2 -0.00274 0.00037 0.00156
Li3 0.00311 -0.00043 0.00206
Li4 -0.00114 0.00050 -0.00119
Li5 0.00150 0.00174 0.00045
Li6 -0.00033 -0.00009 -0.00034
Li7 -0.00035 0.00028 0.00053
Li8 0.00049 0.00053 -0.00043
Li9 0.00002 -0.00024 0.00080
Li10 -0.00020 0.00008 0.00004
Li11 0.00029 0.00024 -0.00037
Li12 -0.00059 0.00013 0.00093
Li13 -0.00073 -0.00209 0.00008
Li14 -0.00332 0.00070 0.00045
Li15 -0.00015 -0.00189 0.00034
Li16 -0.00380 0.00127 0.00049
Li17 -0.00083 0.00021 0.00084
Li18 0.02297 -0.00010 0.00060
Li19 -0.00225 -0.00224 0.00176
Na1 -0.00005 -0.00011 -0.00096
Na2 0.00050 -0.00016 -0.00057
Na3 -0.00011 -0.00012 -0.00041
Na4 -0.00022 -0.00003 -0.00104
Na5 0.00112 0.00125 0.00007
Cl1 0.00136 0.00003 0.00024
Cl2 -0.00036 0.00010 0.00244
Cl3 -0.00308 0.00011 -0.00043
Cl4 0.00010 0.00024 -0.00006
Cl5 -0.00586 0.00102 0.00221
Cl6 0.00012 -0.00150 0.00036
Cl7 0.00188 0.00059 -0.00100
Cl8 0.00027 -0.00008 0.00017
Cl9 -0.00356 -0.00169 -0.00011
Cl10 0.00038 0.00034 0.00024
Cl11 0.00020 -0.00115 -0.00043
Cl12 -0.00160 0.00002 0.00199
Cl13 -0.00004 0.00055 -0.00092
Cl14 -0.00174 0.00133 -0.00014
Cl15 -0.00032 0.00069 -0.00071
Cl16 -0.00010 0.00019 -0.00035
Cl17 0.00054 -0.00089 -0.00093
Cl18 -0.00165 -0.00027 -0.00173
Cl19 -0.00070 -0.00015 -0.00076
Cl20 0.00072 -0.00116 -0.00075
Cl21 0.00054 0.00038 -0.00015
Cl22 0.00130 0.00016 -0.00044
Cl23 0.00001 -0.00010 -0.00099
Cl24 0.00150 0.00041 -0.00087
Cl25 -0.00065 -0.00017 0.00128
Cl26 0.00011 -0.00058 0.00003
Cl27 0.00024 0.00011 0.00042
Cl28 -0.00392 0.00009 -0.00228
Cl29 -0.00017 -0.00085 0.00110
Cl30 -0.00042 0.00037 0.00080
Cl31 0.00090 0.00071 0.00084
Cl32 -0.00041 0.00028 -0.00096
K1 0.00092 -0.00030 -0.00060
K2 0.00097 -0.00032 -0.00002
Cu1 -0.00181 -0.00064 -0.00179
Cu2 0.00070 0.00021 -0.00094
Cu3 -0.00125 -0.00169 0.00049
Cu4 0.00142 0.00214 0.00024
Ag1 -0.00103 0.00163 0.00046
Ag2 0.00046 -0.00224 -0.00240

Li18 moved by 0.00391 0.01448 0.00000; energy -90911.256076
Li1 -0.00190 0.00136 0.00199
Li2 -0.00021 0.00007 0.00086
Li3 -0.00009 -0.00065 0.00104
Li4 0.00024 0.00025 0.00038
Li5 -0.00225 0.00094 -0.00275
Li6 0.00024 -0.00010 -0.00050
Li7 0.00004 0.00001 0.00050
Li8 -0.00025 0.00035 -0.00079
Li9 0.00013 0.00055 0.00060
Li10 -0.00018 0.00007 -0.00013
Li11 0.00016 0.00011 -0.00034
Li12 -0.00021 0.00060 0.00122
Li13 0.00170 0.00017 0.00374
Li14 0.00050 -0.00097 0.00090
Li15 0.00123 0.00611 0.00130
Li16 0.00005 -0.00052 0.00126
Li17 -0.00025 0.00048 0.00102
Li18 -0.00659 -0.02107 0.00129
Li19 0.00268 -0.00052 -0.00120
Na1 -0.00008 0.00015 -0.00053
Na2 0.00054 -0.00026 -0.00069
Na3 0.00025 -0.00012 -0.00047
Na4 -0.00002 -0.00003 -0.00133
Na5 -0.00143 0.00111 -0.00209
Cl1 0.00050 -0.00005 0.00028
Cl2 -0.00075 -0.00002 0.00201
Cl3 0.00100 0.00287 -0.00057
Cl4 -0.00011 0.00014 -0.00006
Cl5 0.00099 0.00277 -0.00053
Cl6 -0.00110 -0.00056 0.00124
Cl7 -0.00083 0.00061 -0.00174
Cl8 0.00013 0.00004 0.00046
Cl9 0.00274 0.00974 -0.00248
Cl10 0.00012 -0.00205 -0.00023
Cl11 -0.00001 -0.00024 -0.00104
Cl12 -0.00083 -0.00031 0.00147
Cl13 -0.00080 -0.00115 -0.00078
Cl14 -0.00195 -0.00212 0.00061
Cl15 -0.00040 -0.00181 -0.00067
Cl16 -0.00058 -0.00214 -0.00056
Cl17 -0.00009 -0.00012 -0.00063
Cl18 0.00066 0.00273 -0.00146
Cl19 0.00047 -0.00052 -0.00155
Cl20 0.00063 -0.00049 -0.00080
Cl21 0.00002 -0.00001 -0.00062
Cl22 -0.00020 0.00026 -0.00032
Cl23 -0.00015 0.00009 -0.00005
Cl24 -0.00148 0.00048 -0.00181
Cl25 0.00005 -0.00019 0.00029
Cl26 0.00009 0.00015 -0.00025
Cl27 0.00001 0.00005 0.00046
Cl28 0.00085 0.00319 -0.00010
Cl29 -0.00027 -0.00034 0.00090
Cl30 -0.00014 0.00017 0.00085
Cl31 0.00110 0.00050 0.00138
Cl32 -0.00010 0.00006 0.00073
K1 0.00091 -0.00016 -0.00048
K2 -0.00069 -0.00059 -0.00117
Cu1 -0.00188 -0.00017 -0.00178
Cu2 0.00077 0.00018 -0.00061
Cu3 0.00328 -0.00084 -0.00059
Cu4 0.00011 0.00048 0.00170
Ag1 0.00072 0.00126 0.00041
Ag2 0.00289 0.00008 0.00283

Li18 moved by -0.00391 -0.01448 0.00000; energy -90911.256083
Li1 0.00143 -0.00141 -0.00054
Li2 -0.00009 -0.00019 -0.00009
Li3 0.00031 0.00102 0.00044
Li4 -0.00006 0.00013 0.00001
Li5 0.00194 -0.00076 0.00308
Li6 -0.00029 0.00013 -0.00025
Li7 -0.00002 0.00004 0.00101
Li8 0.00033 0.00033 -0.00014
Li9 -0.00013 -0.00072 0.00104
Li10 -0.00006 0.00000 -0.00009
Li11 0.00051 -0.00007 -0.00068
Li12 -0.00019 -0.00075 0.00092
Li13 -0.00160 -0.00039 -0.00138
Li14 0.00030 0.00069 0.00168
Li15 -0.00074 -0.00582 -0.00001
Li16 0.00010 0.00087 0.00189
Li17 -0.00046 -0.00041 0.00073
Li18 0.00538 0.02027 0.00055
Li19 -0.00336 0.00096 0.00272
Na1 -0.00034 0.00023 -0.00110
Na2 0.00068 -0.00027 -0.00097
Na3 0.00031 -0.00055 -0.00025
Na4 -0.00012 -0.00001 -0.00102
Na5 0.00123 -0.00088 0.00196
Cl1 0.00041 -0.00107 0.00067
Cl2 -0.00071 -0.00025 0.00218
Cl3 -0.00076 -0.00441 -0.00037
Cl4 0.00003 0.00041 -0.00013
Cl5 -0.00069 -0.00316 -0.00041
Cl6 -0.00047 -0.00051 0.00099
Cl7 0.00038 -0.00040 -0.00131
Cl8 0.00012 -0.00006 0.00051
Cl9 -0.00320 -0.00851 0.00145
Cl10 0.00052 0.00147 0.00034
Cl11 -0.00082 0.00015 -0.00089
Cl12 -0.00105 -0.00017 0.00212
Cl13 0.00058 0.00177 -0.00117
Cl14 0.00187 0.00146 -0.00075
Cl15 -0.00004 0.00193 -0.00075
Cl16 0.00050 0.00153 -0.00019
Cl17 -0.00006 0.00027 -0.00057
Cl18 -0.00077 -0.00304 -0.00123
Cl19 0.00011 0.00016 0.00014
Cl20 -0.00030 0.00054 -0.00117
Cl21 -0.00003 -0.00006 -0.00034
Cl22 -0.00003 -0.00048 -0.00033
Cl23 -0.00020 -0.00021 0.00029
Cl24 0.00049 -0.00022 -0.00077
Cl25 -0.00014 -0.00032 0.00047
Cl26 -0.00008 -0.00011 -0.00040
Cl27 0.00005 0.00017 0.00048
Cl28 -0.00111 -0.00304 -0.00073
Cl29 -0.00027 -0.00036 0.00071
Cl30 -0.00017 0.00040 0.00079
Cl31 0.00116 0.00091 0.00049
Cl32 0.00033 -0.00022 -0.00154
K1 0.00085 -0.00035 -0.00080
K2 -0.00046 0.00076 -0.00063
Cu1 -0.00198 -0.00084 -0.00199
Cu2 0.00078 0.00019 -0.00057
Cu3 -0.00221 0.00188 0.00107
Cu4 0.00263 -0.00077 -0.00077
Ag1 0.00065 0.00187 -0.00026
Ag2 -0.00094 0.00026 -0.00417

Li18 moved by 0.00290 0.00503 0.01383; energy -90911.256076
Li1 -0.00087 0.00201 0.00047
Li2 -0.00099 0.00039 0.00131
Li3 -0.00144 0.00035 0.00425
Li4 0.00141 -0.00022 0.00272
Li5 -0.00124 -0.00269 -0.00093
Li6 -0.00005 -0.00022 0.00042
Li7 0.00019 -0.00026 0.00051
Li8 -0.00018 -0.00006 0.00030
Li9 0.00008 0.00017 0.00086
Li10 -0.00026 0.00013 0.00024
Li11 0.00016 0.00031 0.00035
Li12 -0.00016 0.00034 0.00057
Li13 0.00174 0.00276 0.00183
Li14 0.00223 -0.00126 -0.00207
Li15 0.00055 0.00185 0.00057
Li16 0.00139 -0.00070 -0.00192
Li17 -0.00028 0.00036 0.00042
Li18 -0.00462 -0.00683 -0.02103
Li19 -0.00009 -0.00139 -0.00083
Na1 -0.00018 0.00056 0.00029
Na2 0.00049 -0.00015 0.00000
Na3 0.00041 -0.00046 -0.00027
Na4 0.00000 -0.00016 -0.00058
Na5 -0.00092 -0.00171 -0.00050
Cl1 0.00037 0.00012 0.00031
Cl2 -0.00104 -0.00039 0.00100
Cl3 0.00044 -0.00070 0.00305
Cl4 -0.00017 0.00036 -0.00074
Cl5 -0.00080 0.00144 0.00370
Cl6 -0.00066 -0.00104 0.00076
Cl7 -0.00050 0.00005 -0.00002
Cl8 0.00018 -0.00007 -0.00038
Cl9 0.00122 0.00330 0.00181
Cl10 0.00029 -0.00076 0.00038
Cl11 -0.00043 0.00018 0.00040
Cl12 -0.00063 -0.00096 0.00091
Cl13 -0.00032 -0.00022 -0.00043
Cl14 -0.00029 -0.00063 0.00288
Cl15 -0.00018 -0.00069 -0.00026
Cl16 0.00001 -0.00086 -0.00010
Cl17 0.00011 -0.00055 -0.00069
Cl18 0.00121 0.00065 0.00141
Cl19 0.00048 -0.00145 -0.00174
Cl20 0.00008 0.00019 0.00020
Cl21 -0.00052 -0.00078 -0.00134
Cl22 -0.00076 0.00065 -0.00043
Cl23 -0.00003 -0.00016 -0.00082
Cl24 -0.00070 -0.00020 -0.00011
Cl25 0.00027 -0.00024 -0.00125
Cl26 -0.00010 0.00093 -0.00099
Cl27 -0.00006 0.00016 -0.00032
Cl28 0.00119 0.00131 0.00452
Cl29 -0.00035 0.00022 -0.00001
Cl30 -0.00004 0.00029 0.00002
Cl31 0.00132 0.00102 0.00058
Cl32 0.00047 0.00086 -0.00061
K1 0.00086 -0.00008 0.00012
K2 -0.00169 -0.00019 0.00185
Cu1 -0.00201 -0.00020 -0.00187
Cu2 0.00088 0.00007 0.00028
Cu3 0.00088 -0.00113 -0.00090
Cu4 0.00068 0.00131 0.00029
Ag1 0.00053 0.00166 0.00059
Ag2 0.00239 0.00340 0.00099

Li18 moved by -0.00290 -0.00503 -0.01383; energy -90911.256053
Li1 0.00037 -0.00207 0.00101
Li2 0.00070 -0.00052 -0.00054
Li3 0.00168 0.00002 -0.00284
Li4 -0.00124 0.00060 -0.00235
Li5 0.00096 0.00289 0.00131
Li6 -0.00001 0.00026 -0.00117
Li7 -0.00017 0.00031 0.00100
Li8 0.00026 0.00074 -0.00124
Li9 -0.00009 -0.00034 0.00079
Li10 0.00003 -0.00006 -0.00045
Li11 0.00050 -0.00028 -0.00136
Li12 -0.00023 -0.00049 0.00158
Li13 -0.00163 -0.00302 0.00056
Li14 -0.00146 0.00098 0.00467
Li15 -0.00006 -0.00156 0.00072
Li16 -0.00122 0.00103 0.00507
Li17 -0.00043 -0.00028 0.00133
Li18 0.00388 0.00690 0.02301
Li19 -0.00063 0.00185 0.00239
Na1 -0.00024 -0.00019 -0.00193
Na2 0.00073 -0.00038 -0.00167
Na3 0.00016 -0.00021 -0.00046
Na4 -0.00015 0.00011 -0.00178
Na5 0.00069 0.00194 0.00033
Cl1 0.00053 -0.00123 0.00064
Cl2 -0.00043 0.00012 0.00319
Cl3 0.00008 -0.00094 -0.00359
Cl4 0.00009 0.00019 0.00054
Cl5 0.00092 -0.00176 -0.00454
Cl6 -0.00091 -0.00003 0.00148
Cl7 0.00006 0.00014 -0.00302
Cl8 0.00007 0.00004 0.00135
Cl9 -0.00205 -0.00326 -0.00274
Cl10 0.00035 0.00018 -0.00026
Cl11 -0.00041 -0.00028 -0.00233
Cl12 -0.00125 0.00046 0.00269
Cl13 0.00012 0.00084 -0.00154
Cl14 0.00030 0.00029 -0.00305
Cl15 -0.00027 0.00081 -0.00118
Cl16 -0.00007 0.00025 -0.00064
Cl17 -0.00025 0.00070 -0.00051
Cl18 -0.00122 -0.00100 -0.00419
Cl19 0.00010 0.00111 0.00032
Cl20 0.00026 -0.00013 -0.00216
Cl21 0.00051 0.00071 0.00038
Cl22 0.00055 -0.00088 -0.00022
Cl23 -0.00033 0.00003 0.00107
Cl24 -0.00031 0.00047 -0.00249
Cl25 -0.00037 -0.00027 0.00202
Cl26 0.00010 -0.00091 0.00035
Cl27 0.00012 0.00005 0.00126
Cl28 -0.00188 -0.00108 -0.00595
Cl29 -0.00020 -0.00092 0.00162
Cl30 -0.00027 0.00027 0.00161
Cl31 0.00095 0.00039 0.00130
Cl32 -0.00025 -0.00103 -0.00021
K1 0.00091 -0.00043 -0.00141
K2 0.00053 0.00035 -0.00361
Cu1 -0.00185 -0.00081 -0.00191
Cu2 0.00068 0.00030 -0.00146
Cu3 0.00023 0.00214 0.00136
Cu4 0.00208 -0.00160 0.00062
Ag1 0.00084 0.00147 -0.00044
Ag2 -0.00044 -0.00302 -0.00235

Li19 moved by 0.01500 0.00000 0.00000; energy -90911.256013
Li1 0.00044 0.00162 0.00074
Li2 -0.00163 -0.00257 0.00044
Li3 0.00103 0.00220 0.00198
Li4 0.00281 -0.00040 -0.00109
Li5 0.00349 -0.00085 0.00141
Li6 -0.00307 0.00069 -0.00190
Li7 0.00181 0.00282 -0.00014
Li8 0.00154 0.00004 0.00063
Li9 -0.00136 -0.00167 0.00059
Li10 0.00014 -0.00017 0.00007
Li11 0.00036 0.00016 -0.00043
Li12 0.00010 -0.00019 0.00107
Li13 0.00038 -0.00026 0.00127
Li14 0.00387 -0.00103 0.00263
Li15 -0.00109 -0.00250 0.00051
Li16 -0.00144 -0.00121 0.00122
Li17 0.00036 0.00194 0.00210
Li18 0.00144 0.00264 -0.00017
Li19 -0.02998 0.00407 0.00517
Na1 -0.00016 0.00020 -0.00091
Na2 0.00064 -0.00046 -0.00097
Na3 0.00024 -0.00033 -0.00059
Na4 0.00011 0.00010 -0.00123
Na5 -0.00006 0.00023 -0.00004
Cl1 0.00011 0.00011 0.00030
Cl2 -0.00047 -0.00023 0.00191
Cl3 0.00085 -0.00118 0.00007
Cl4 0.00069 -0.00011 0.00046
Cl5 -0.00140 -0.00081 -0.00017
Cl6 -0.00129 -0.00117 0.00087
Cl7 0.00333 0.00001 -0.00159
Cl8 0.00003 0.00000 0.00045
Cl9 0.01031 -0.00212 -0.00466
Cl10 -0.00017 0.00068 0.00062
Cl11 -0.00224 -0.00061 -0.00145
Cl12 -0.00116 -0.00015 0.00216
Cl13 0.00268 -0.00049 -0.00110
Cl14 0.00000 -0.00037 -0.00012
Cl15 -0.00064 0.00125 -0.00097
Cl16 0.00091 -0.00025 -0.00034
Cl17 0.00002 -0.00033 -0.00074
Cl18 0.00263 -0.00130 -0.00130
Cl19 0.00034 -0.00068 -0.00065
Cl20 0.00026 -0.00041 -0.00097
Cl21 -0.00057 0.00099 -0.00020
Cl22 0.00357 -0.00040 -0.00126
Cl23 0.00072 -0.00014 0.00009
Cl24 -0.00084 0.00119 -0.00152
Cl25 -0.00077 -0.00072 0.00014
Cl26 -0.00138 -0.00034 -0.00017
Cl27 -0.00008 0.00012 0.00166
Cl28 -0.00242 -0.00041 -0.00090
Cl29 0.00004 -0.00036 0.00048
Cl30 -0.00027 0.00096 0.00040
Cl31 0.00095 0.00072 0.00089
Cl32 0.00301 -0.00013 -0.00029
K1 0.00069 0.00000 -0.00045
K2 -0.00034 0.00013 -0.00099
Cu1 -0.00192 -0.00060 -0.00215
Cu2 0.00039 0.00011 -0.00065
Cu3 0.00093 0.00050 0.00033
Cu4 0.00306 -0.00041 -0.00017
Ag1 0.00163 0.00127 0.00218
Ag2 -0.00113 0.00064 -0.00254

Li19 moved by -0.01500 0.00000 0.00000; energy -90911.256021
Li1 -0.00095 -0.00167 0.00073
Li2 0.00134 0.00243 0.00033
Li3 -0.00080 -0.00185 -0.00054
Li4 -0.00264 0.00078 0.00146
Li5 -0.00380 0.00105 -0.00106
Li6 0.00300 -0.00065 0.00115
Li7 -0.00178 -0.00274 0.00164
Li8 -0.00145 0.00064 -0.00156
Li9 0.00136 0.00150 0.00107
Li10 -0.00037 0.00024 -0.00029
Li11 0.00031 -0.00013 -0.00058
Li12 -0.00050 0.00005 0.00107
Li13 -0.00025 0.00002 0.00113
Li14 -0.00306 0.00075 -0.00002
Li15 0.00160 0.00281 0.00078
Li16 0.00161 0.00155 0.00193
Li17 -0.00108 -0.00185 -0.00034
Li18 -0.00235 -0.00259 0.00194
Li19 0.02964 -0.00373 -0.00397
Na1 -0.00025 0.00017 -0.00072
Na2 0.00058 -0.00008 -0.00069
Na3 0.00033 -0.00034 -0.00014
Na4 -0.00026 -0.00014 -0.00112
Na5 -0.00016 0.00000 -0.00012
Cl1 0.00080 -0.00122 0.00065
Cl2 -0.00100 -0.00003 0.00228
Cl3 -0.00059 -0.00036 -0.00097
Cl4 -0.00076 0.00065 -0.00066
Cl5 0.00165 0.00044 -0.00073
Cl6 -0.00028 0.00010 0.00137
Cl7 -0.00365 0.00015 -0.00125
Cl8 0.00022 -0.00003 0.00051
Cl9 -0.01197 0.00239 0.00433
Cl10 0.00081 -0.00126 -0.00050
Cl11 0.00140 0.00050 -0.00048
Cl12 -0.00072 -0.00034 0.00144
Cl13 -0.00288 0.00111 -0.00085
Cl14 0.00002 0.00005 -0.00004
Cl15 0.00019 -0.00114 -0.00046
Cl16 -0.00099 -0.00037 -0.00040
Cl17 -0.00016 0.00048 -0.00046
Cl18 -0.00273 0.00098 -0.00140
Cl19 0.00023 0.00033 -0.00078
Cl20 0.00009 0.00046 -0.00100
Cl21 0.00056 -0.00105 -0.00076
Cl22 -0.00335 0.00004 0.00030
Cl23 -0.00107 0.00002 0.00015
Cl24 -0.00017 -0.00092 -0.00108
Cl25 0.00066 0.00021 0.00063
Cl26 0.00139 0.00038 -0.00047
Cl27 0.00014 0.00010 -0.00071
Cl28 0.00212 0.00056 0.00001
Cl29 -0.00059 -0.00034 0.00113
Cl30 -0.00004 -0.00038 0.00123
Cl31 0.00132 0.00069 0.00099
Cl32 -0.00288 -0.00001 -0.00067
K1 0.00107 -0.00051 -0.00084
K2 -0.00081 0.00004 -0.00080
Cu1 -0.00194 -0.00041 -0.00163
Cu2 0.00117 0.00026 -0.00052
Cu3 0.00017 0.00051 0.00014
Cu4 -0.00030 0.00013 0.00108
Ag1 -0.00026 0.00185 -0.00202
Ag2 0.00308 -0.00029 0.00117

Li19 moved by 0.00391 0.01448 0.00000; energy -90911.256128
Li1 0.00150 0.00666 0.00072
Li2 -0.00282 0.00134 0.00234
Li3 0.00236 0.00031 0.00377
Li4 0.00020 0.00028 0.00043
Li5 -0.00012 -0.00064 0.00005
Li6 -0.00020 -0.00082 -0.00035
Li7 0.00308 -0.00025 -0.00122
Li8 0.00006 0.00045 -0.00050
Li9 -0.00187 0.00118 -0.00227
Li10 -0.00024 0.00009 -0.00033
Li11 0.00048 0.00065 -0.00054
Li12 -0.00026 0.00052 0.00123
Li13 0.00003 0.00050 0.00136
Li14 0.00040 -0.00083 0.00111
Li15 -0.00253 0.00107 0.00257
Li16 -0.00183 0.00134 -0.00148
Li17 0.00186 -0.00006 0.00397
Li18 0.00242 -0.00066 -0.00108
Li19 -0.00439 -0.01454 0.00077
Na1 -0.00021 0.00022 -0.00079
Na2 0.00041 -0.00023 -0.00068
Na3 0.00027 -0.00032 -0.00035
Na4 0.00008 -0.00006 -0.00131
Na5 0.00000 0.00065 -0.00011
Cl1 0.00045 -0.00045 0.00056
Cl2 -0.00071 -0.00026 0.00221
Cl3 -0.00008 -0.00058 0.00068
Cl4 -0.00015 0.00025 0.00105
Cl5 0.00017 0.00011 -0.00046
Cl6 -0.00074 -0.00038 0.00105
Cl7 0.00046 0.00287 -0.00157
Cl8 0.00009 -0.00018 0.00051
Cl9 0.00031 0.00316 -0.00050
Cl10 0.00029 -0.00028 0.00002
Cl11 -0.00141 0.00033 -0.00124
Cl12 -0.00088 -0.00013 0.00173
Cl13 -0.00010 0.00017 -0.00126
Cl14 -0.00007 -0.00119 -0.00006
Cl15 0.00070 -0.00037 -0.00059
Cl16 0.00026 -0.00018 -0.00156
Cl17 -0.00039 -0.00164 -0.00056
Cl18 -0.00027 -0.00145 -0.00098
Cl19 -0.00022 -0.00220 -0.00068
Cl20 -0.00030 -0.00171 -0.00101
Cl21 0.00005 -0.00011 -0.00052
Cl22 0.00053 0.00282 -0.00029
Cl23 -0.00002 -0.00020 -0.00102
Cl24 0.00042 -0.00030 -0.00098
Cl25 0.00000 -0.00005 0.00029
Cl26 0.00004 0.00026 -0.00029
Cl27 0.00008 0.00026 0.00041
Cl28 -0.00110 0.00047 -0.00055
Cl29 -0.00022 -0.00032 0.00091
Cl30 -0.00011 0.00040 0.00084
Cl31 0.00115 0.00058 0.00088
Cl32 0.00084 0.00275 -0.00035
K1 0.00102 -0.00033 -0.00035
K2 -0.00048 0.00006 -0.00102
Cu1 -0.00211 -0.00047 -0.00171
Cu2 0.00052 0.00027 -0.00093
Cu3 0.00032 0.00046 -0.00006
Cu4 0.00149 -0.00026 0.00076
Ag1 0.00069 0.00158 0.00004
Ag2 0.00081 -0.00064 -0.00072

Li19 moved by -0.00391 -0.01448 0.00000; energy -90911.256124
Li1 -0.00200 -0.00672 0.00074
Li2 0.00257 -0.00147 -0.00159
Li3 -0.00216 0.00008 -0.00236
Li4 -0.00004 0.00011 -0.00005
Li5 -0.00015 0.00082 0.00031
Li6 0.00014 0.00086 -0.00038
Li7 -0.00302 0.00028 0.00271
Li8 0.00004 0.00023 -0.00042
Li9 0.00183 -0.00135 0.00387
Li10 0.00002 -0.00002 0.00011
Li11 0.00019 -0.00062 -0.00049
Li12 -0.00013 -0.00068 0.00092
Li13 0.00009 -0.00073 0.00104
Li14 0.00036 0.00056 0.00147
Li15 0.00299 -0.00077 -0.00126
Li16 0.00204 -0.00099 0.00468
Li17 -0.00255 0.00012 -0.00218
Li18 -0.00336 0.00076 0.00286
Li19 0.00363 0.01498 0.00079
Na1 -0.00021 0.00016 -0.00085
Na2 0.00081 -0.00031 -0.00099
Na3 0.00030 -0.00035 -0.00037
Na4 -0.00022 0.00001 -0.00104
Na5 -0.00022 -0.00041 -0.00004
Cl1 0.00046 -0.00067 0.00038
Cl2 -0.00075 -0.00001 0.00198
Cl3 0.00035 -0.00099 -0.00160
Cl4 0.00008 0.00031 -0.00123
Cl5 0.00008 -0.00048 -0.00044
Cl6 -0.00082 -0.00070 0.00118
Cl7 -0.00094 -0.00267 -0.00151
Cl8 0.00015 0.00015 0.00046
Cl9 -0.00103 -0.00318 -0.00047
Cl10 0.00034 -0.00029 0.00010
Cl11 0.00056 -0.00042 -0.00069
Cl12 -0.00100 -0.00036 0.00187
Cl13 0.00004 0.00103 -0.00068
Cl14 0.00011 0.00087 -0.00011
Cl15 -0.00113 0.00050 -0.00084
Cl16 -0.00033 -0.00042 0.00080
Cl17 0.00023 0.00179 -0.00063
Cl18 0.00004 0.00058 -0.00172
Cl19 0.00081 0.00185 -0.00073
Cl20 0.00063 0.00177 -0.00098
Cl21 -0.00006 0.00004 -0.00044
Cl22 -0.00079 -0.00304 -0.00032
Cl23 -0.00033 0.00006 0.00128
Cl24 -0.00144 0.00057 -0.00161
Cl25 -0.00010 -0.00047 0.00048
Cl26 -0.00004 -0.00022 -0.00035
Cl27 -0.00003 -0.00004 0.00052
Cl28 0.00082 -0.00034 -0.00034
Cl29 -0.00033 -0.00038 0.00069
Cl30 -0.00020 0.00017 0.00079
Cl31 0.00111 0.00083 0.00100
Cl32 -0.00059 -0.00292 -0.00042
K1 0.00074 -0.00019 -0.00094
K2 -0.00068 0.00011 -0.00076
Cu1 -0.00175 -0.00055 -0.00207
Cu2 0.00104 0.00009 -0.00025
Cu3 0.00077 0.00055 0.00053
Cu4 0.00128 -0.00003 0.00015
Ag1 0.00066 0.00155 0.00010
Ag2 0.00113 0.00099 -0.00067

Li19 moved by 0.00290 0.00503 0.01383; energy -90911.256077
Li1 0.00045 0.00252 0.00056
Li2 -0.00118 0.00216 0.00039
Li3 0.00218 0.00304 0.00163
Li4 -0.00066 0.00065 0.00107
Li5 0.00118 -0.00066 -0.00310
Li6 -0.00188 0.00010 0.00305
Li7 0.00041 -0.00155 -0.00099
Li8 0.00186 -0.00001 0.00209
Li9 -0.00102 -0.00278 -0.00063
Li10 0.00005 -0.00022 -0.00031
Li11 0.00043 0.00029 -0.00035
Li12 -0.00017 0.00024 0.00064
Li13 0.00011 0.00024 0.00069
Li14 0.00168 -0.00085 -0.00188
Li15 -0.00090 0.00202 0.00075
Li16 -0.00102 -0.00216 0.00014
Li17 0.00153 0.00260 0.00194
Li18 -0.00016 -0.00156 -0.00075
Li19 -0.00058 -0.00563 -0.02225
Na1 -0.00033 0.00028 -0.00036
Na2 0.00040 -0.00008 0.00006
Na3 0.00011 -0.00020 0.00017
Na4 -0.00012 -0.00018 -0.00038
Na5 -0.00002 0.00029 0.00028
Cl1 0.00022 0.00045 -0.00008
Cl2 -0.00059 0.00003 0.00095
Cl3 0.00067 0.00035 -0.00055
Cl4 0.00033 0.00137 -0.00047
Cl5 -0.00030 0.00048 -0.00048
Cl6 -0.00135 -0.00136 0.00022
Cl7 0.00203 0.00080 0.00115
Cl8 0.00011 0.00000 -0.00021
Cl9 -0.00417 0.00221 0.00504
Cl10 0.00043 -0.00068 -0.00015
Cl11 -0.00086 -0.00018 0.00017
Cl12 -0.00077 -0.00033 0.00104
Cl13 0.00022 0.00014 0.00189
Cl14 -0.00004 -0.00050 0.00041
Cl15 -0.00015 0.00016 0.00047
Cl16 0.00019 -0.00143 -0.00138
Cl17 -0.00024 -0.00054 -0.00005
Cl18 0.00021 -0.00075 0.00184
Cl19 0.00024 -0.00101 -0.00020
Cl20 0.00008 -0.00067 -0.00057
Cl21 0.00015 -0.00063 -0.00050
Cl22 0.00030 0.00096 0.00269
Cl23 -0.00008 -0.00141 -0.00100
Cl24 -0.00042 0.00039 -0.00013
Cl25 -0.00081 -0.00117 -0.00041
Cl26 -0.00048 0.00073 -0.00034
Cl27 0.00025 0.00003 -0.00065
Cl28 -0.00029 0.00001 0.00083
Cl29 -0.00017 -0.00031 -0.00034
Cl30 -0.00019 0.00140 -0.00012
Cl31 0.00105 0.00058 0.00017
Cl32 0.00047 0.00107 0.00276
K1 0.00096 0.00016 0.00070
K2 -0.00054 -0.00014 -0.00008
Cu1 -0.00219 -0.00023 -0.00120
Cu2 0.00058 -0.00010 0.00014
Cu3 0.00051 0.00015 -0.00008
Cu4 0.00100 0.00016 0.00080
Ag1 0.00158 0.00113 0.00323
Ag2 -0.00028 0.00017 0.00204

Li19 moved by -0.00290 -0.00503 -0.01383; energy -90911.256055
Li1 -0.00095 -0.00258 0.00091
Li2 0.00091 -0.00230 0.00039
Li3 -0.00198 -0.00270 -0.00018
Li4 0.00081 -0.00027 -0.00069
Li5 -0.00147 0.00084 0.00348
Li6 0.00185 -0.00006 -0.00383
Li7 -0.00040 0.00159 0.00251
Li8 -0.00178 0.00069 -0.00303
Li9 0.00102 0.00262 0.00229
Li10 -0.00028 0.00030 0.00010
Li11 0.00023 -0.00026 -0.00066
Li12 -0.00023 -0.00039 0.00151
Li13 0.00002 -0.00047 0.00171
Li14 -0.00090 0.00057 0.00445
Li15 0.00139 -0.00172 0.00053
Li16 0.00119 0.00249 0.00301
Li17 -0.00221 -0.00249 -0.00018
Li18 -0.00073 0.00164 0.00250
Li19 -0.00008 0.00609 0.02389
Na1 -0.00009 0.00009 -0.00126
Na2 0.00082 -0.00045 -0.00172
Na3 0.00046 -0.00047 -0.00090
Na4 -0.00003 0.00014 -0.00198
Na5 -0.00021 -0.00006 -0.00043
Cl1 0.00068 -0.00156 0.00103
Cl2 -0.00088 -0.00029 0.00324
Cl3 -0.00040 -0.00190 -0.00035
Cl4 -0.00041 -0.00082 0.00027
Cl5 0.00054 -0.00084 -0.00042
Cl6 -0.00022 0.00029 0.00201
Cl7 -0.00215 -0.00070 -0.00377
Cl8 0.00013 -0.00002 0.00118
Cl9 0.00319 -0.00217 -0.00592
Cl10 0.00021 0.00010 0.00027
Cl11 0.00002 0.00008 -0.00209
Cl12 -0.00111 -0.00016 0.00256
Cl13 -0.00042 0.00054 -0.00383
Cl14 0.00007 0.00018 -0.00056
Cl15 -0.00030 -0.00004 -0.00191
Cl16 -0.00026 0.00081 0.00063
Cl17 0.00010 0.00069 -0.00116
Cl18 -0.00031 0.00037 -0.00456
Cl19 0.00034 0.00066 -0.00123
Cl20 0.00027 0.00073 -0.00140
Cl21 -0.00016 0.00056 -0.00047
Cl22 -0.00044 -0.00121 -0.00339
Cl23 -0.00028 0.00130 0.00125
Cl24 -0.00059 -0.00011 -0.00246
Cl25 0.00071 0.00066 0.00118
Cl26 0.00050 -0.00070 -0.00030
Cl27 -0.00019 0.00019 0.00158
Cl28 -0.00001 0.00014 -0.00173
Cl29 -0.00037 -0.00039 0.00195
Cl30 -0.00012 -0.00083 0.00176
Cl31 0.00121 0.00083 0.00171
Cl32 -0.00054 -0.00114 -0.00406
K1 0.00080 -0.00067 -0.00199
K2 -0.00062 0.00031 -0.00171
Cu1 -0.00167 -0.00078 -0.00258
Cu2 0.00098 0.00047 -0.00132
Cu3 0.00059 0.00085 0.00054
Cu4 0.00176 -0.00044 0.00011
Ag1 -0.00021 0.00200 -0.00307
Ag2 0.00220 0.00018 -0.00339

Na1 moved by 0.01500 0.00000 0.00000; energy -90911.255930
Li1 0.00077 -0.00027 0.00159
Li2 0.00204 -0.00058 -0.00034
Li3 0.00081 0.00208 0.00202
Li4 -0.00105 -0.00218 0.00002
Li5 -0.00015 0.00026 0.00021
Li6 0.00034 -0.00007 -0.00032
Li7 0.00030 -0.00013 0.00093
Li8 0.00042 0.00150 -0.00053
Li9 -0.00124 -0.00133 0.00072
Li10 0.00170 0.00258 -0.00112
Li11 0.00405 -0.00111 0.00027
Li12 0.00004 0.00004 0.00101
Li13 -0.00243 0.00033 -0.00025
Li14 0.00038 -0.00031 0.00112
Li15 -0.00010 0.00011 0.00065
Li16 0.00033 0.00001 0.00148
Li17 -0.00025 0.00009 0.00093
Li18 -0.00061 0.00022 0.00088
Li19 -0.00031 0.00022 0.00064
Na1 -0.04118 -0.00027 -0.00095
Na2 0.00458 -0.00160 0.00077
Na3 0.00056 -0.00048 -0.00029
Na4 0.00029 -0.00011 -0.00117
Na5 -0.00023 0.00011 -0.00008
Cl1 0.00007 -0.00009 0.00079
Cl2 0.00690 -0.00295 -0.00209
Cl3 0.00056 -0.00079 -0.00031
Cl4 -0.00041 0.00113 -0.00042
Cl5 -0.00003 -0.00026 -0.00057
Cl6 -0.00148 -0.00082 0.00123
Cl7 -0.00034 0.00012 -0.00116
Cl8 -0.00194 -0.00059 0.00008
Cl9 -0.00027 -0.00010 -0.00049
Cl10 0.00006 -0.00003 -0.00038
Cl11 -0.00054 -0.00008 -0.00094
Cl12 0.00347 -0.00128 0.00602
Cl13 -0.00025 0.00080 -0.00130
Cl14 0.00039 -0.00023 -0.00037
Cl15 0.00035 -0.00033 -0.00024
Cl16 0.00051 -0.00027 -0.00043
Cl17 -0.00125 -0.00017 -0.00044
Cl18 -0.00048 -0.00044 -0.00161
Cl19 0.00647 -0.00166 0.00663
Cl20 0.00000 0.00006 -0.00097
Cl21 0.01226 -0.00278 -0.00770
Cl22 -0.00062 0.00062 -0.00006
Cl23 -0.00224 -0.00063 -0.00031
Cl24 -0.00064 0.00022 -0.00035
Cl25 0.00234 0.00390 0.00064
Cl26 0.00002 -0.00042 -0.00037
Cl27 -0.00045 0.00098 0.00029
Cl28 0.00063 0.00009 -0.00045
Cl29 -0.00010 -0.00060 0.00048
Cl30 0.00294 0.00381 0.00042
Cl31 0.00120 0.00049 0.00093
Cl32 0.00025 -0.00050 -0.00033
K1 0.00259 0.00236 -0.00299
K2 -0.00019 0.00145 0.00084
Cu1 -0.00203 -0.00152 -0.00131
Cu2 -0.00085 -0.00139 0.00059
Cu3 0.00034 0.00059 -0.00009
Cu4 0.00165 -0.00010 0.00058
Ag1 0.00226 0.00157 -0.00124
Ag2 -0.00025 0.00076 -0.00075

Na1 moved by -0.01500 0.00000 0.00000; energy -90911.255935
Li1 -0.00128 0.00022 -0.00012
Li2 -0.00231 0.00045 0.00112
Li3 -0.00060 -0.00170 -0.00055
Li4 0.00123 0.00257 0.00036
Li5 -0.00015 -0.00007 0.00015
Li6 -0.00040 0.00012 -0.00043
Li7 -0.00027 0.00018 0.00059
Li8 -0.00034 -0.00082 -0.00040
Li9 0.00122 0.00117 0.00091
Li10 -0.00194 -0.00253 0.00093
Li11 -0.00334 0.00112 -0.00126
Li12 -0.00043 -0.00019 0.00114
Li13 0.00256 -0.00056 0.00264
Li14 0.00040 0.00004 0.00147
Li15 0.00060 0.00019 0.00064
Li16 -0.00016 0.00032 0.00168
Li17 -0.00046 -0.00001 0.00082
Li18 -0.00029 -0.00015 0.00088
Li19 -0.00040 0.00025 0.00090
Na1 0.04099 0.00070 -0.00109
Na2 -0.00342 0.00109 -0.00246
Na3 0.00001 -0.00019 -0.00045
Na4 -0.00043 0.00006 -0.00118
Na5 0.00000 0.00012 -0.00007
Cl1 0.00084 -0.00102 0.00016
Cl2 -0.00795 0.00245 0.00590
Cl3 -0.00030 -0.00076 -0.00059
Cl4 0.00034 -0.00058 0.00022
Cl5 0.00027 -0.00010 -0.00033
Cl6 -0.00009 -0.00026 0.00101
Cl7 -0.00010 0.00007 -0.00188
Cl8 0.00220 0.00058 0.00089
Cl9 -0.00056 0.00012 -0.00041
Cl10 0.00057 -0.00055 0.00049
Cl11 -0.00030 -0.00002 -0.00098
Cl12 -0.00534 0.00084 -0.00254
Cl13 0.00004 -0.00019 -0.00066
Cl14 -0.00036 -0.00010 0.00021
Cl15 -0.00080 0.00045 -0.00119
Cl16 -0.00057 -0.00035 -0.00031
Cl17 0.00110 0.00032 -0.00077
Cl18 0.00040 0.00011 -0.00109
Cl19 -0.00578 0.00125 -0.00774
Cl20 0.00034 0.00000 -0.00100
Cl21 -0.01301 0.00295 0.00735
Cl22 0.00040 -0.00086 -0.00059
Cl23 0.00187 0.00049 0.00055
Cl24 -0.00037 0.00005 -0.00224
Cl25 -0.00250 -0.00443 0.00013
Cl26 -0.00002 0.00046 -0.00027
Cl27 0.00051 -0.00077 0.00066
Cl28 -0.00093 0.00006 -0.00044
Cl29 -0.00045 -0.00010 0.00113
Cl30 -0.00321 -0.00327 0.00121
Cl31 0.00106 0.00093 0.00094
Cl32 -0.00002 0.00033 -0.00048
K1 -0.00082 -0.00284 0.00167
K2 -0.00095 -0.00128 -0.00264
Cu1 -0.00183 0.00050 -0.00246
Cu2 0.00239 0.00175 -0.00176
Cu3 0.00076 0.00041 0.00055
Cu4 0.00111 -0.00019 0.00034
Ag1 -0.00090 0.00156 0.00139
Ag2 0.00219 -0.00040 -0.00061

Na1 moved by 0.00391 0.01448 0.00000; energy -90911.255875
Li1 -0.00022 0.00003 0.00068
Li2 0.00007 -0.00008 0.00069
Li3 0.00230 0.00035 0.00368
Li4 -0.00267 0.00166 0.00196
Li5 -0.00001 0.00075 0.00020
Li6 -0.00007 0.00080 -0.00036
Li7 -0.00019 0.00014 0.00043
Li8 0.00139 0.00531 -0.00073
Li9 -0.00145 0.00116 -0.00186
Li10 0.00256 0.00003 -0.00192
Li11 0.00029 -0.00103 -0.00090
Li12 -0.00002 -0.00011 0.00089
Li13 -0.00016 -0.00105 0.00123
Li14 0.00009 -0.00006 0.00151
Li15 0.00009 0.00024 0.00030
Li16 0.00005 0.00020 0.00174
Li17 -0.00031 0.00002 0.00078
Li18 -0.00021 -0.00003 0.00125
Li19 -0.00033 0.00025 0.00083
Na1 -0.01141 -0.04754 -0.00113
Na2 0.00038 -0.00134 -0.00088
Na3 0.00004 -0.00012 -0.00043
Na4 -0.00024 0.00071 -0.00107
Na5 0.00009 0.00037 0.00003
Cl1 0.00061 -0.00077 0.00030
Cl2 -0.00168 0.00233 0.00271
Cl3 0.00018 -0.00066 -0.00080
Cl4 0.00070 -0.00016 0.00032
Cl5 0.00013 0.00000 -0.00078
Cl6 -0.00069 -0.00019 0.00124
Cl7 -0.00019 0.00016 -0.00165
Cl8 -0.00075 0.00027 0.00051
Cl9 -0.00047 -0.00011 -0.00042
Cl10 0.00026 -0.00040 0.00014
Cl11 -0.00041 -0.00018 -0.00093
Cl12 -0.00166 0.00228 -0.00049
Cl13 -0.00009 0.00036 -0.00084
Cl14 -0.00001 -0.00006 -0.00006
Cl15 -0.00044 0.00004 0.00023
Cl16 -0.00008 -0.00036 -0.00005
Cl17 -0.00003 0.00032 -0.00052
Cl18 -0.00008 -0.00001 -0.00153
Cl19 0.00045 0.00154 -0.00106
Cl20 0.00016 -0.00003 -0.00102
Cl21 0.00046 0.00170 -0.00061
Cl22 -0.00004 -0.00027 -0.00039
Cl23 -0.00126 0.00026 -0.00017
Cl24 -0.00047 0.00027 -0.00136
Cl25 0.00497 0.02062 0.00278
Cl26 -0.00024 -0.00173 -0.00025
Cl27 0.00073 -0.00047 0.00075
Cl28 0.00010 0.00001 -0.00155
Cl29 -0.00009 -0.00162 0.00044
Cl30 0.00499 0.01453 0.00002
Cl31 0.00087 -0.00071 0.00122
Cl32 -0.00043 -0.00187 -0.00039
K1 0.00411 0.00087 -0.00366
K2 0.00079 0.00056 0.00179
Cu1 -0.00193 -0.00023 -0.00243
Cu2 -0.00200 0.00159 0.00111
Cu3 0.00049 0.00049 0.00031
Cu4 0.00130 -0.00017 0.00027
Ag1 0.00026 0.00145 0.00071
Ag2 0.00140 -0.00030 -0.00082

Na1 moved by -0.00391 -0.01448 0.00000; energy -90911.255873
Li1 -0.00029 -0.00008 0.00078
Li2 -0.00034 -0.00005 0.00008
Li3 -0.00206 0.00002 -0.00220
Li4 0.00281 -0.00128 -0.00157
Li5 -0.00028 -0.00056 0.00016
Li6 0.00001 -0.00076 -0.00039
Li7 0.00021 -0.00009 0.00108
Li8 -0.00131 -0.00463 -0.00020
Li9 0.00146 -0.00133 0.00353
Li10 -0.00281 0.00005 0.00173
Li11 0.00035 0.00106 -0.00012
Li12 -0.00038 -0.00004 0.00126
Li13 0.00028 0.00082 0.00115
Li14 0.00068 -0.00022 0.00108
Li15 0.00041 0.00006 0.00099
Li16 0.00012 0.00014 0.00142
Li17 -0.00039 0.00005 0.00097
Li18 -0.00070 0.00010 0.00051
Li19 -0.00038 0.00021 0.00072
Na1 0.01094 0.04762 -0.00068
Na2 0.00086 0.00080 -0.00078
Na3 0.00053 -0.00055 -0.00031
Na4 0.00009 -0.00075 -0.00129
Na5 -0.00032 -0.00013 -0.00018
Cl1 0.00030 -0.00035 0.00065
Cl2 0.00017 -0.00257 0.00150
Cl3 0.00008 -0.00089 -0.00010
Cl4 -0.00078 0.00071 -0.00052
Cl5 0.00011 -0.00036 -0.00012
Cl6 -0.00088 -0.00089 0.00100
Cl7 -0.00025 0.00004 -0.00139
Cl8 0.00101 -0.00031 0.00046
Cl9 -0.00037 0.00012 -0.00048
Cl10 0.00038 -0.00018 -0.00002
Cl11 -0.00042 0.00009 -0.00100
Cl12 -0.00020 -0.00280 0.00413
Cl13 -0.00012 0.00025 -0.00112
Cl14 0.00003 -0.00026 -0.00009
Cl15 0.00000 0.00007 -0.00167
Cl16 0.00001 -0.00025 -0.00069
Cl17 -0.00011 -0.00017 -0.00068
Cl18 -0.00001 -0.00032 -0.00118
Cl19 0.00007 -0.00186 -0.00046
Cl20 0.00018 0.00009 -0.00095
Cl21 -0.00036 -0.00179 -0.00042
Cl22 -0.00018 0.00004 -0.00026
Cl23 0.00089 -0.00037 0.00041
Cl24 -0.00054 0.00000 -0.00123
Cl25 -0.00469 -0.01947 -0.00179
Cl26 0.00024 0.00176 -0.00040
Cl27 -0.00067 0.00069 0.00019
Cl28 -0.00039 0.00015 0.00065
Cl29 -0.00046 0.00092 0.00117
Cl30 -0.00570 -0.01530 0.00167
Cl31 0.00139 0.00212 0.00066
Cl32 0.00065 0.00171 -0.00043
K1 -0.00231 -0.00138 0.00233
K2 -0.00196 -0.00039 -0.00360
Cu1 -0.00193 -0.00079 -0.00135
Cu2 0.00360 -0.00124 -0.00231
Cu3 0.00060 0.00052 0.00015
Cu4 0.00146 -0.00011 0.00065
Ag1 0.00109 0.00168 -0.00055
Ag2 0.00054 0.00066 -0.00053

Na1 moved by 0.00290 0.00503 0.01383; energy -90911.255885
Li1 0.00094 -0.00034 0.00280
Li2 -0.00067 0.00032 0.00122
Li3 0.00221 0.00284 0.00228
Li4 -0.00126 0.00224 0.00032
Li5 -0.00005 0.00033 0.00042
Li6 0.00009 0.00053 -0.00086
Li7 0.00005 -0.00018 0.00061
Li8 0.00062 0.00253 -0.00089
Li9 -0.00069 -0.00249 -0.00010
Li10 0.00009 -0.00125 -0.00159
Li11 0.00188 -0.00112 -0.00296
Li12 -0.00020 -0.00024 0.00193
Li13 -0.00158 -0.00001 0.00493
Li14 0.00005 0.00010 0.00210
Li15 0.00013 -0.00010 0.00162
Li16 -0.00005 0.00033 0.00241
Li17 -0.00040 -0.00006 0.00162
Li18 -0.00026 0.00027 0.00200
Li19 -0.00043 0.00029 0.00122
Na1 -0.00837 -0.01671 -0.04291
Na2 0.00228 -0.00113 -0.00267
Na3 0.00043 -0.00050 -0.00035
Na4 -0.00013 0.00033 -0.00159
Na5 -0.00005 0.00016 0.00026
Cl1 0.00060 -0.00084 0.00014
Cl2 -0.00494 0.00236 0.00623
Cl3 0.00024 -0.00145 -0.00139
Cl4 0.00019 0.00051 0.00126
Cl5 -0.00005 -0.00049 -0.00133
Cl6 -0.00089 -0.00024 0.00090
Cl7 -0.00014 0.00004 -0.00236
Cl8 -0.00020 0.00006 0.00167
Cl9 -0.00056 -0.00003 -0.00141
Cl10 -0.00003 0.00030 -0.00130
Cl11 -0.00046 -0.00003 -0.00163
Cl12 0.00482 -0.00213 0.01232
Cl13 -0.00032 0.00119 -0.00180
Cl14 0.00016 -0.00017 -0.00118
Cl15 0.00025 0.00095 -0.00126
Cl16 0.00054 0.00028 -0.00117
Cl17 -0.00049 0.00069 -0.00080
Cl18 -0.00058 -0.00073 -0.00233
Cl19 0.00781 -0.00183 0.01241
Cl20 0.00014 0.00011 -0.00167
Cl21 -0.00583 0.00209 0.00526
Cl22 0.00005 -0.00063 -0.00051
Cl23 -0.00081 -0.00043 0.00102
Cl24 -0.00042 0.00008 -0.00217
Cl25 0.00213 0.00905 0.00264
Cl26 -0.00006 -0.00070 0.00001
Cl27 -0.00003 0.00006 0.00169
Cl28 0.00003 -0.00101 -0.00160
Cl29 -0.00023 -0.00073 0.00112
Cl30 0.00177 0.00557 0.00238
Cl31 0.00107 0.00034 0.00136
Cl32 -0.00004 -0.00089 -0.00024
K1 0.00012 -0.00147 -0.00213
K2 0.00139 0.00231 0.00118
Cu1 -0.00196 -0.00261 -0.00098
Cu2 0.00002 0.00170 -0.00118
Cu3 0.00044 0.00059 0.00076
Cu4 0.00167 -0.00008 0.00136
Ag1 -0.00007 0.00165 0.00119
Ag2 0.00005 0.00044 0.00170

Na1 moved by -0.00290 -0.00503 -0.01383; energy -90911.255908
Li1 -0.00144 0.00029 -0.00133
Li2 0.00040 -0.00045 -0.00045
Li3 -0.00196 -0.00244 -0.00081
Li4 0.00142 -0.00185 0.00005
Li5 -0.00024 -0.00014 -0.00007
Li6 -0.00014 -0.00049 0.00010
Li7 -0.00003 0.00023 0.00090
Li8 -0.00054 -0.00184 -0.00004
Li9 0.00068 0.00232 0.00174
Li10 -0.00031 0.00133 0.00137
Li11 -0.00121 0.00116 0.00193
Li12 -0.00020 0.00010 0.00022
Li13 0.00167 -0.00022 -0.00249
Li14 0.00073 -0.00038 0.00049
Li15 0.00037 0.00040 -0.00033
Li16 0.00023 0.00001 0.00075
Li17 -0.00031 0.00014 0.00013
Li18 -0.00065 -0.00020 -0.00025
Li19 -0.00027 0.00017 0.00031
Na1 0.00770 0.01684 0.04115
Na2 -0.00105 0.00060 0.00102
Na3 0.00014 -0.00017 -0.00038
Na4 -0.00002 -0.00037 -0.00076
Na5 -0.00018 0.00007 -0.00041
Cl1 0.00030 -0.00027 0.00080
Cl2 0.00367 -0.00270 -0.00213
Cl3 0.00002 -0.00010 0.00049
Cl4 -0.00026 0.00005 -0.00146
Cl5 0.00030 0.00012 0.00042
Cl6 -0.00067 -0.00084 0.00134
Cl7 -0.00030 0.00016 -0.00068
Cl8 0.00045 -0.00009 -0.00071
Cl9 -0.00028 0.00004 0.00050
Cl10 0.00066 -0.00088 0.00141
Cl11 -0.00038 -0.00007 -0.00029
Cl12 -0.00702 0.00195 -0.00939
Cl13 0.00011 -0.00057 -0.00015
Cl14 -0.00013 -0.00015 0.00102
Cl15 -0.00068 -0.00083 -0.00017
Cl16 -0.00061 -0.00089 0.00042
Cl17 0.00034 -0.00054 -0.00039
Cl18 0.00049 0.00041 -0.00038
Cl19 -0.00669 0.00126 -0.01303
Cl20 0.00019 -0.00005 -0.00030
Cl21 0.00563 -0.00213 -0.00616
Cl22 -0.00027 0.00040 -0.00013
Cl23 0.00045 0.00030 -0.00077
Cl24 -0.00059 0.00019 -0.00042
Cl25 -0.00218 -0.00928 -0.00192
Cl26 0.00006 0.00073 -0.00065
Cl27 0.00009 0.00015 -0.00076
Cl28 -0.00032 0.00115 0.00071
Cl29 -0.00031 0.00003 0.00048
Cl30 -0.00209 -0.00508 -0.00070
Cl31 0.00119 0.00107 0.00051
Cl32 0.00027 0.00072 -0.00057
K1 0.00163 0.00095 0.00086
K2 -0.00258 -0.00218 -0.00300
Cu1 -0.00190 0.00161 -0.00280
Cu2 0.00154 -0.00133 0.00001
Cu3 0.00065 0.00041 -0.00029
Cu4 0.00108 -0.00020 -0.00044
Ag1 0.00142 0.00148 -0.00102
Ag2 0.00189 -0.00008 -0.00308

Na2 moved by 0.01500 0.00000 0.00000; energy -90911.256026
Li1 -0.00006 0.00014 0.00060
Li2 -0.00249 0.00040 -0.00087
Li3 0.00207 -0.00032 -0.00006
Li4 0.00064 0.00190 0.00145
Li5 -0.00016 0.00008 0.00005
Li6 -0.00117 -0.00205 -0.00051
Li7 0.00005 0.00013 0.00076
Li8 0.00028 0.00035 -0.00025
Li9 0.00020 -0.00021 0.00089
Li10 -0.00126 -0.00103 -0.00043
Li11 0.00179 0.00238 -0.00153
Li12 -0.00058 -0.00013 0.00089
Li13 0.00090 -0.00029 0.00198
Li14 0.00027 0.00007 0.00136
Li15 0.00040 0.00017 0.00049
Li16 0.00001 0.00022 0.00142
Li17 0.00026 -0.00017 0.00143
Li18 -0.00034 -0.00006 0.00076
Li19 -0.00032 0.00001 0.00061
Na1 0.00382 -0.00116 0.00065
Na2 -0.02928 -0.01025 0.00058
Na3 -0.00069 -0.00101 -0.00034
Na4 0.00012 0.00091 -0.00107
Na5 0.00020 0.00006 -0.00004
Cl1 0.00052 -0.00092 0.00032
Cl2 -0.00208 -0.00040 0.00181
Cl3 -0.00016 -0.00019 -0.00012
Cl4 -0.00005 -0.00003 -0.00014
Cl5 0.00065 -0.00049 -0.00053
Cl6 0.00245 -0.00123 0.00322
Cl7 -0.00048 0.00001 -0.00175
Cl8 0.00310 0.00742 -0.00063
Cl9 -0.00042 0.00011 -0.00010
Cl10 0.00107 -0.00048 0.00077
Cl11 -0.00020 -0.00007 -0.00114
Cl12 0.00561 -0.00142 -0.00043
Cl13 -0.00022 0.00032 -0.00088
Cl14 -0.00008 -0.00022 -0.00002
Cl15 -0.00032 0.00042 -0.00083
Cl16 -0.00122 -0.00073 -0.00001
Cl17 0.00043 -0.00024 -0.00011
Cl18 -0.00022 -0.00013 -0.00048
Cl19 -0.00070 -0.00042 -0.00053
Cl20 0.00013 0.00022 -0.00104
Cl21 0.00330 -0.00041 0.00165
Cl22 0.00059 -0.00012 -0.00031
Cl23 0.00621 -0.00113 -0.00298
Cl24 -0.00023 0.00005 -0.00177
Cl25 -0.00180 -0.00062 0.00004
Cl26 0.00013 -0.00034 -0.00030
Cl27 0.00178 0.00741 0.00117
Cl28 -0.00045 -0.00014 -0.00066
Cl29 -0.00029 0.00035 0.00081
Cl30 -0.00055 0.00110 0.00076
Cl31 0.00108 0.00033 0.00098
Cl32 -0.00038 0.00060 -0.00019
K1 0.00523 -0.00132 0.00074
K2 -0.00112 -0.00182 -0.00157
Cu1 -0.00161 0.00143 -0.00341
Cu2 0.00106 0.00015 -0.00094
Cu3 0.00055 0.00061 0.00036
Cu4 -0.00021 0.00002 0.00086
Ag1 0.00155 0.00272 0.00093
Ag2 0.00268 -0.00058 -0.00234

Na2 moved by -0.01500 0.00000 0.00000; energy -90911.256008
Li1 -0.00044 -0.00020 0.00087
Li2 0.00222 -0.00053 0.00163
Li3 -0.00185 0.00068 0.00152
Li4 -0.00049 -0.00151 -0.00107
Li5 -0.00013 0.00011 0.00031
Li6 0.00113 0.00209 -0.00024
Li7 -0.00003 -0.00008 0.00075
Li8 -0.00020 0.00034 -0.00068
Li9 -0.00021 0.00005 0.00076
Li10 0.00102 0.00111 0.00021
Li11 -0.00112 -0.00237 0.00053
Li12 0.00019 -0.00002 0.00126
Li13 -0.00078 0.00006 0.00041
Li14 0.00051 -0.00034 0.00123
Li15 0.00010 0.00013 0.00080
Li16 0.00017 0.00012 0.00174
Li17 -0.00097 0.00024 0.00033
Li18 -0.00057 0.00013 0.00100
Li19 -0.00039 0.00045 0.00093
Na1 -0.00418 0.00150 -0.00225
Na2 0.03041 0.00975 -0.00228
Na3 0.00127 0.00033 -0.00038
Na4 -0.00027 -0.00095 -0.00128
Na5 -0.00043 0.00018 -0.00011
Cl1 0.00039 -0.00019 0.00063
Cl2 0.00061 0.00014 0.00238
Cl3 0.00043 -0.00136 -0.00078
Cl4 -0.00004 0.00059 -0.00006
Cl5 -0.00040 0.00013 -0.00037
Cl6 -0.00406 0.00017 -0.00114
Cl7 0.00004 0.00019 -0.00129
Cl8 -0.00277 -0.00745 0.00161
Cl9 -0.00041 -0.00009 -0.00080
Cl10 -0.00043 -0.00011 -0.00064
Cl11 -0.00064 -0.00003 -0.00079
Cl12 -0.00693 0.00088 0.00366
Cl13 0.00000 0.00030 -0.00108
Cl14 0.00010 -0.00010 -0.00014
Cl15 -0.00012 -0.00030 -0.00060
Cl16 0.00115 0.00012 -0.00073
Cl17 -0.00058 0.00039 -0.00109
Cl18 0.00014 -0.00019 -0.00223
Cl19 0.00128 0.00007 -0.00090
Cl20 0.00021 -0.00017 -0.00093
Cl21 -0.00325 0.00032 -0.00246
Cl22 -0.00082 -0.00012 -0.00033
Cl23 -0.00700 0.00112 0.00361
Cl24 -0.00079 0.00022 -0.00083
Cl25 0.00169 0.00011 0.00072
Cl26 -0.00012 0.00037 -0.00034
Cl27 -0.00183 -0.00729 -0.00024
Cl28 0.00015 0.00029 -0.00024
Cl29 -0.00026 -0.00106 0.00080
Cl30 0.00024 -0.00052 0.00086
Cl31 0.00118 0.00107 0.00090
Cl32 0.00061 -0.00077 -0.00063
K1 -0.00351 0.00083 -0.00205
K2 -0.00005 0.00199 -0.00022
Cu1 -0.00225 -0.00243 -0.00038
Cu2 0.00050 0.00021 -0.00023
Cu3 0.00055 0.00039 0.00011
Cu4 0.00296 -0.00030 0.00006
Ag1 -0.00018 0.00041 -0.00078
Ag2 -0.00073 0.00093 0.00097

Na2 moved by 0.00391 0.01448 0.00000; energy -90911.255676
Li1 -0.00002 -0.00008 0.00056
Li2 -0.00028 -0.00080 0.00035
Li3 0.00034 0.00016 0.00096
Li4 0.00200 0.00035 0.00317
Li5 -0.00019 0.00012 0.00018
Li6 -0.00248 0.00139 0.00177
Li7 0.00016 0.00057 0.00074
Li8 0.00011 0.00099 -0.00026
Li9 -0.00015 -0.00001 0.00058
Li10 -0.00158 0.00100 -0.00281
Li11 0.00314 -0.00010 -0.00251
Li12 -0.00041 0.00002 0.00073
Li13 0.00004 -0.00004 0.00111
Li14 0.00058 -0.00020 0.00162
Li15 0.00032 0.00017 0.00045
Li16 0.00012 0.00018 0.00164
Li17 -0.00023 0.00005 0.00088
Li18 -0.00053 0.00004 0.00098
Li19 -0.00053 0.00027 0.00093
Na1 -0.00048 -0.00088 -0.00081
Na2 -0.01678 -0.07336 -0.00061
Na3 -0.00058 0.00104 -0.00314
Na4 0.00100 0.00390 -0.00112
Na5 -0.00011 0.00026 -0.00035
Cl1 0.00025 -0.00166 0.00031
Cl2 -0.00167 -0.00002 0.00179
Cl3 0.00026 -0.00074 -0.00054
Cl4 -0.00032 -0.00119 -0.00009
Cl5 0.00013 -0.00014 -0.00087
Cl6 -0.00007 0.00172 0.00129
Cl7 -0.00018 0.00021 -0.00163
Cl8 0.00736 0.02683 -0.00230
Cl9 -0.00038 0.00008 -0.00039
Cl10 0.00029 -0.00025 0.00047
Cl11 -0.00041 -0.00012 -0.00095
Cl12 0.00044 0.00173 0.00117
Cl13 -0.00016 0.00018 -0.00093
Cl14 0.00001 -0.00024 -0.00003
Cl15 -0.00017 0.00006 -0.00055
Cl16 -0.00026 -0.00025 -0.00021
Cl17 -0.00027 0.00009 0.00039
Cl18 -0.00004 -0.00003 -0.00136
Cl19 0.00029 0.00001 -0.00068
Cl20 0.00015 0.00003 -0.00077
Cl21 0.00043 0.00222 -0.00057
Cl22 0.00006 -0.00018 -0.00135
Cl23 0.00048 0.00233 -0.00003
Cl24 -0.00049 0.00021 -0.00130
Cl25 -0.00085 -0.00012 0.00010
Cl26 -0.00032 -0.00137 -0.00029
Cl27 0.00727 0.03462 0.00374
Cl28 -0.00012 0.00017 -0.00059
Cl29 0.00053 -0.00120 0.00100
Cl30 0.00078 -0.00039 0.00104
Cl31 0.00060 -0.00024 0.00104
Cl32 0.00016 -0.00023 -0.00045
K1 0.00089 -0.00119 -0.00072
K2 -0.00282 0.00221 0.00129
Cu1 -0.00048 -0.00066 -0.00313
Cu2 0.00061 0.00083 -0.00031
Cu3 0.00051 0.00065 0.00028
Cu4 0.00118 -0.00041 0.00041
Ag1 0.00146 0.00155 0.00170
Ag2 0.00144 -0.00017 -0.00097

Na2 moved by -0.00391 -0.01448 0.00000; energy -90911.255681
Li1 -0.00048 0.00002 0.00091
Li2 0.00000 0.00068 0.00041
Li3 -0.00011 0.00021 0.00049
Li4 -0.00182 0.00003 -0.00277
Li5 -0.00010 0.00006 0.00018
Li6 0.00240 -0.00135 -0.00250
Li7 -0.00013 -0.00052 0.00078
Li8 -0.00003 -0.00032 -0.00067
Li9 0.00014 -0.00016 0.00107
Li10 0.00135 -0.00093 0.00262
Li11 -0.00250 0.00014 0.00152
Li12 0.00001 -0.00017 0.00142
Li13 0.00008 -0.00019 0.00128
Li14 0.00019 -0.00008 0.00097
Li15 0.00017 0.00013 0.00085
Li16 0.00005 0.00015 0.00151
Li17 -0.00047 0.00003 0.00088
Li18 -0.00038 0.00003 0.00078
Li19 -0.00018 0.00020 0.00061
Na1 0.00004 0.00126 -0.00083
Na2 0.01808 0.07250 -0.00155
Na3 0.00114 -0.00170 0.00238
Na4 -0.00115 -0.00395 -0.00122
Na5 -0.00011 -0.00003 0.00019
Cl1 0.00066 0.00056 0.00064
Cl2 0.00021 -0.00025 0.00240
Cl3 0.00000 -0.00081 -0.00036
Cl4 0.00024 0.00175 -0.00011
Cl5 0.00011 -0.00022 -0.00003
Cl6 -0.00146 -0.00281 0.00100
Cl7 -0.00025 -0.00002 -0.00140
Cl8 -0.00770 -0.02892 0.00354
Cl9 -0.00045 -0.00007 -0.00051
Cl10 0.00035 -0.00032 -0.00035
Cl11 -0.00042 0.00002 -0.00098
Cl12 -0.00235 -0.00223 0.00244
Cl13 -0.00006 0.00043 -0.00103
Cl14 0.00001 -0.00008 -0.00013
Cl15 -0.00027 0.00006 -0.00088
Cl16 0.00019 -0.00036 -0.00054
Cl17 0.00013 0.00006 -0.00160
Cl18 -0.00004 -0.00030 -0.00135
Cl19 0.00030 -0.00036 -0.00075
Cl20 0.00019 0.00002 -0.00120
Cl21 -0.00047 -0.00228 -0.00045
Cl22 -0.00029 -0.00005 0.00070
Cl23 -0.00077 -0.00247 0.00023
Cl24 -0.00052 0.00006 -0.00129
Cl25 0.00074 -0.00038 0.00067
Cl26 0.00033 0.00141 -0.00035
Cl27 -0.00672 -0.03203 -0.00255
Cl28 -0.00017 -0.00002 -0.00030
Cl29 -0.00106 0.00050 0.00062
Cl30 -0.00109 0.00096 0.00059
Cl31 0.00166 0.00166 0.00085
Cl32 0.00006 0.00007 -0.00036
K1 0.00089 0.00067 -0.00057
K2 0.00169 -0.00206 -0.00310
Cu1 -0.00337 -0.00037 -0.00065
Cu2 0.00095 -0.00046 -0.00086
Cu3 0.00058 0.00035 0.00019
Cu4 0.00157 0.00013 0.00051
Ag1 -0.00010 0.00159 -0.00156
Ag2 0.00049 0.00053 -0.00039

Na2 moved by 0.00290 0.00503 0.01383; energy -90911.255979
Li1 -0.00024 -0.00017 0.00152
Li2 -0.00152 0.00002 0.00351
Li3 -0.00049 0.00055 0.00168
Li4 0.00198 0.00283 0.00178
Li5 -0.00032 0.00016 0.00072
Li6 -0.00104 0.00219 0.00012
Li7 0.00015 0.00020 0.00109
Li8 0.00001 0.00076 -0.00085
Li9 0.00010 -0.00027 0.00080
Li10 -0.00095 -0.00219 -0.00093
Li11 0.00054 -0.00144 -0.00177
Li12 -0.00033 -0.00044 0.00196
Li13 0.00114 -0.00035 0.00338
Li14 0.00055 0.00021 0.00251
Li15 0.00023 0.00006 0.00147
Li16 0.00001 0.00031 0.00218
Li17 0.00037 -0.00027 0.00259
Li18 -0.00070 0.00023 0.00171
Li19 -0.00054 0.00041 0.00166
Na1 0.00159 -0.00077 -0.00267
Na2 -0.00716 -0.02668 -0.02584
Na3 -0.00011 -0.00229 -0.00112
Na4 0.00039 0.00142 -0.00148
Na5 -0.00005 -0.00007 -0.00019
Cl1 0.00029 -0.00105 0.00058
Cl2 -0.00119 -0.00042 0.00311
Cl3 0.00025 -0.00104 -0.00074
Cl4 0.00000 -0.00029 0.00030
Cl5 0.00039 -0.00112 -0.00158
Cl6 0.00280 -0.00146 0.00734
Cl7 -0.00062 -0.00029 -0.00275
Cl8 0.00215 0.00789 0.00094
Cl9 -0.00035 -0.00006 -0.00123
Cl10 0.00081 0.00027 -0.00056
Cl11 -0.00046 -0.00002 -0.00220
Cl12 -0.00294 0.00093 0.00415
Cl13 -0.00016 0.00039 -0.00161
Cl14 0.00005 -0.00019 -0.00069
Cl15 -0.00032 0.00082 -0.00158
Cl16 -0.00044 0.00005 -0.00075
Cl17 0.00030 0.00092 -0.00104
Cl18 0.00005 -0.00023 -0.00227
Cl19 -0.00002 0.00037 -0.00104
Cl20 0.00012 0.00061 -0.00173
Cl21 0.00298 0.00014 0.00556
Cl22 0.00001 -0.00119 -0.00158
Cl23 -0.00290 0.00156 0.00425
Cl24 -0.00046 0.00009 -0.00268
Cl25 -0.00061 -0.00069 0.00108
Cl26 -0.00007 -0.00056 -0.00028
Cl27 0.00330 0.01503 0.00294
Cl28 -0.00054 -0.00049 -0.00141
Cl29 0.00002 -0.00025 0.00162
Cl30 -0.00029 0.00061 0.00167
Cl31 0.00084 0.00048 0.00143
Cl32 0.00029 -0.00059 -0.00073
K1 0.00202 -0.00113 -0.00254
K2 -0.00209 0.00268 -0.00053
Cu1 -0.00157 -0.00153 -0.00235
Cu2 0.00089 0.00044 -0.00107
Cu3 0.00075 0.00077 0.00073
Cu4 -0.00009 0.00011 0.00274
Ag1 0.00236 0.00363 0.00080
Ag2 0.00085 0.00044 -0.00008

Na2 moved by -0.00290 -0.00503 -0.01383; energy -90911.256002
Li1 -0.00026 0.00011 -0.00005
Li2 0.00122 -0.00016 -0.00271
Li3 0.00072 -0.00019 -0.00023
Li4 -0.00178 -0.00242 -0.00139
Li5 0.00003 0.00003 -0.00036
Li6 0.00097 -0.00214 -0.00087
Li7 -0.00012 -0.00015 0.00042
Li8 0.00007 -0.00008 -0.00009
Li9 -0.00011 0.00010 0.00085
Li10 0.00071 0.00226 0.00071
Li11 0.00014 0.00148 0.00075
Li12 -0.00007 0.00029 0.00019
Li13 -0.00101 0.00012 -0.00097
Li14 0.00023 -0.00049 0.00008
Li15 0.00027 0.00024 -0.00017
Li16 0.00016 0.00003 0.00097
Li17 -0.00108 0.00035 -0.00084
Li18 -0.00020 -0.00016 0.00005
Li19 -0.00017 0.00006 -0.00012
Na1 -0.00202 0.00114 0.00102
Na2 0.00845 0.02577 0.02417
Na3 0.00069 0.00162 0.00040
Na4 -0.00054 -0.00146 -0.00087
Na5 -0.00018 0.00030 0.00004
Cl1 0.00062 -0.00006 0.00036
Cl2 -0.00028 0.00016 0.00107
Cl3 0.00001 -0.00051 -0.00017
Cl4 -0.00008 0.00084 -0.00049
Cl5 -0.00015 0.00076 0.00068
Cl6 -0.00471 0.00049 -0.00572
Cl7 0.00018 0.00049 -0.00028
Cl8 -0.00189 -0.00790 0.00011
Cl9 -0.00049 0.00007 0.00033
Cl10 -0.00018 -0.00085 0.00068
Cl11 -0.00037 -0.00008 0.00027
Cl12 0.00112 -0.00141 -0.00057
Cl13 -0.00005 0.00023 -0.00035
Cl14 -0.00003 -0.00013 0.00053
Cl15 -0.00012 -0.00070 0.00015
Cl16 0.00038 -0.00066 0.00000
Cl17 -0.00044 -0.00077 -0.00016
Cl18 -0.00013 -0.00010 -0.00044
Cl19 0.00059 -0.00071 -0.00038
Cl20 0.00022 -0.00056 -0.00024
Cl21 -0.00269 -0.00031 -0.00599
Cl22 -0.00023 0.00095 0.00093
Cl23 0.00239 -0.00165 -0.00391
Cl24 -0.00055 0.00018 0.00009
Cl25 0.00050 0.00018 -0.00031
Cl26 0.00008 0.00059 -0.00036
Cl27 -0.00319 -0.01449 -0.00211
Cl28 0.00024 0.00063 0.00052
Cl29 -0.00057 -0.00045 -0.00002
Cl30 -0.00001 -0.00004 -0.00003
Cl31 0.00142 0.00093 0.00045
Cl32 -0.00007 0.00043 -0.00008
K1 -0.00025 0.00062 0.00126
K2 0.00095 -0.00253 -0.00125
Cu1 -0.00229 0.00051 -0.00141
Cu2 0.00067 -0.00007 -0.00010
Cu3 0.00035 0.00023 -0.00026
Cu4 0.00285 -0.00039 -0.00184
Ag1 -0.00101 -0.00051 -0.00065
Ag2 0.00108 -0.00008 -0.00128

Na3 moved by 0.01500 0.00000 0.00000; energy -90911.255982
Li1 0.00060 -0.00021 0.00165
Li2 -0.00049 -0.00019 0.00033
Li3 0.00035 0.00021 0.00077
Li4 0.00056 0.00010 0.00073
Li5 -0.00006 -0.00002 -0.00001
Li6 -0.00155 0.00061 -0.00121
Li7 -0.00022 0.00031 0.00063
Li8 0.00127 0.00039 -0.00064
Li9 0.00016 -0.00023 0.00056
Li10 -0.00010 0.00000 -0.00022
Li11 0.00025 -0.00004 -0.00046
Li12 -0.00207 0.00042 0.00052
Li13 0.00019 -0.00008 0.00106
Li14 0.00034 -0.00005 0.00119
Li15 0.00166 -0.00006 -0.00010
Li16 -0.00089 -0.00102 0.00170
Li17 0.00026 0.00148 0.00179
Li18 -0.00006 -0.00010 0.00098
Li19 -0.00040 0.00023 0.00059
Na1 0.00007 -0.00014 -0.00060
Na2 -0.00037 -0.00089 -0.00084
Na3 -0.03473 -0.00390 0.00751
Na4 0.00022 0.00163 0.00080
Na5 0.00425 -0.00088 0.00096
Cl1 0.00457 0.00583 -0.00027
Cl2 -0.00065 -0.00012 0.00201
Cl3 -0.00029 0.00040 -0.00072
Cl4 0.00073 0.00026 0.00053
Cl5 0.00013 -0.00091 -0.00051
Cl6 0.00159 0.00234 0.00069
Cl7 0.00000 -0.00020 -0.00143
Cl8 0.00020 -0.00029 0.00023
Cl9 -0.00096 0.00056 -0.00018
Cl10 0.00848 -0.00371 -0.00580
Cl11 0.00035 -0.00033 -0.00066
Cl12 -0.00149 0.00078 0.00162
Cl13 -0.00045 0.00002 -0.00108
Cl14 -0.00069 -0.00032 0.00016
Cl15 -0.00035 0.00009 -0.00007
Cl16 -0.00205 -0.00074 -0.00031
Cl17 0.00025 0.00004 -0.00104
Cl18 -0.00013 0.00027 -0.00160
Cl19 0.00011 -0.00008 -0.00066
Cl20 0.00329 -0.00035 0.00053
Cl21 -0.00002 0.00024 -0.00061
Cl22 0.00014 -0.00022 -0.00060
Cl23 0.00014 -0.00016 0.00036
Cl24 0.00011 0.00020 -0.00090
Cl25 -0.00061 -0.00026 0.00032
Cl26 -0.00014 -0.00018 -0.00048
Cl27 0.00246 -0.00002 0.00166
Cl28 -0.00025 0.00007 -0.00038
Cl29 0.00934 -0.00294 -0.00436
Cl30 -0.00108 0.00093 0.00142
Cl31 -0.00075 0.00014 0.00045
Cl32 -0.00008 -0.00011 0.00011
K1 0.00320 0.00132 -0.00159
K2 0.00000 -0.00001 -0.00075
Cu1 0.00245 -0.00180 -0.00126
Cu2 0.00053 -0.00160 -0.00194
Cu3 0.00120 0.00140 -0.00071
Cu4 -0.00059 -0.00116 0.00061
Ag1 0.00059 0.00336 0.00039
Ag2 0.00146 -0.00034 -0.00088

Na3 moved by -0.01500 0.00000 0.00000; energy -90911.255973
Li1 -0.00109 0.00015 -0.00018
Li2 0.00021 0.00006 0.00043
Li3 -0.00013 0.00016 0.00068
Li4 -0.00041 0.00028 -0.00036
Li5 -0.00024 0.00021 0.00036
Li6 0.00150 -0.00058 0.00045
Li7 0.00024 -0.00027 0.00088
Li8 -0.00118 0.00029 -0.00029
Li9 -0.00017 0.00006 0.00108
Li10 -0.00013 0.00007 0.00001
Li11 0.00041 0.00007 -0.00056
Li12 0.00167 -0.00056 0.00163
Li13 -0.00007 -0.00016 0.00133
Li14 0.00044 -0.00023 0.00140
Li15 -0.00117 0.00036 0.00139
Li16 0.00108 0.00135 0.00146
Li17 -0.00096 -0.00141 -0.00004
Li18 -0.00085 0.00017 0.00078
Li19 -0.00030 0.00023 0.00095
Na1 -0.00049 0.00051 -0.00103
Na2 0.00159 0.00037 -0.00083
Na3 0.03543 0.00303 -0.00822
Na4 -0.00038 -0.00166 -0.00314
Na5 -0.00454 0.00114 -0.00114
Cl1 -0.00365 -0.00673 0.00119
Cl2 -0.00082 -0.00015 0.00217
Cl3 0.00055 -0.00195 -0.00018
Cl4 -0.00081 0.00029 -0.00074
Cl5 0.00012 0.00055 -0.00040
Cl6 -0.00313 -0.00346 0.00154
Cl7 -0.00045 0.00040 -0.00161
Cl8 0.00005 0.00026 0.00074
Cl9 0.00012 -0.00054 -0.00072
Cl10 -0.00744 0.00289 0.00551
Cl11 -0.00118 0.00023 -0.00126
Cl12 -0.00039 -0.00126 0.00197
Cl13 0.00023 0.00059 -0.00087
Cl14 0.00072 0.00000 -0.00032
Cl15 -0.00009 0.00003 -0.00136
Cl16 0.00198 0.00014 -0.00042
Cl17 -0.00039 0.00011 -0.00016
Cl18 0.00005 -0.00059 -0.00111
Cl19 0.00047 -0.00027 -0.00077
Cl20 -0.00303 0.00042 -0.00265
Cl21 0.00001 -0.00030 -0.00035
Cl22 -0.00036 -0.00001 -0.00005
Cl23 -0.00050 0.00004 -0.00011
Cl24 -0.00112 0.00007 -0.00170
Cl25 0.00051 -0.00025 0.00044
Cl26 0.00015 0.00022 -0.00017
Cl27 -0.00239 0.00022 -0.00065
Cl28 -0.00004 0.00008 -0.00051
Cl29 -0.01041 0.00249 0.00644
Cl30 0.00077 -0.00036 0.00021
Cl31 0.00300 0.00126 0.00142
Cl32 0.00031 -0.00005 -0.00093
K1 -0.00145 -0.00186 0.00032
K2 -0.00116 0.00019 -0.00103
Cu1 -0.00620 0.00074 -0.00251
Cu2 0.00103 0.00198 0.00078
Cu3 -0.00011 -0.00039 0.00118
Cu4 0.00333 0.00088 0.00031
Ag1 0.00078 -0.00022 -0.00023
Ag2 0.00048 0.00069 -0.00049

Na3 moved by 0.00391 0.01448 0.00000; energy -90911.255927
Li1 -0.00016 0.00001 0.00067
Li2 -0.00037 0.00002 0.00003
Li3 0.00020 0.00016 0.00061
Li4 0.00005 0.00031 0.00006
Li5 -0.00029 0.00016 0.00038
Li6 0.00013 -0.00037 -0.00032
Li7 0.00019 -0.00005 0.00105
Li8 -0.00012 0.00029 -0.00009
Li9 -0.00007 -0.00007 0.00098
Li10 -0.00015 0.00002 -0.00004
Li11 0.00040 0.00027 -0.00051
Li12 -0.00022 -0.00079 0.00118
Li13 0.00020 -0.00017 0.00094
Li14 0.00048 0.00038 0.00130
Li15 0.00003 0.00002 0.00111
Li16 -0.00096 0.00096 -0.00017
Li17 0.00078 0.00003 0.00283
Li18 -0.00056 0.00027 0.00072
Li19 -0.00036 0.00025 0.00086
Na1 -0.00028 0.00036 -0.00099
Na2 -0.00028 0.00111 -0.00329
Na3 -0.01236 -0.03968 -0.00114
Na4 0.00157 0.00077 0.00196
Na5 -0.00015 -0.00086 -0.00026
Cl1 0.00792 0.01486 -0.00051
Cl2 -0.00088 -0.00102 0.00223
Cl3 0.00065 -0.00139 -0.00028
Cl4 0.00000 0.00026 -0.00030
Cl5 -0.00002 -0.00219 -0.00063
Cl6 0.00324 0.01093 0.00043
Cl7 -0.00049 -0.00094 -0.00170
Cl8 0.00001 -0.00091 0.00043
Cl9 -0.00038 -0.00019 -0.00053
Cl10 -0.00060 0.00125 0.00115
Cl11 -0.00036 -0.00012 -0.00152
Cl12 -0.00030 -0.00066 0.00195
Cl13 -0.00009 0.00044 -0.00111
Cl14 0.00016 -0.00007 0.00008
Cl15 -0.00017 0.00022 -0.00086
Cl16 -0.00071 -0.00015 -0.00066
Cl17 -0.00005 0.00015 -0.00059
Cl18 -0.00002 -0.00019 -0.00124
Cl19 0.00026 -0.00023 -0.00067
Cl20 0.00074 0.00203 -0.00092
Cl21 -0.00001 -0.00005 -0.00028
Cl22 -0.00014 -0.00020 -0.00029
Cl23 -0.00026 -0.00011 0.00065
Cl24 -0.00031 0.00010 -0.00021
Cl25 -0.00011 -0.00006 0.00049
Cl26 0.00008 0.00010 -0.00048
Cl27 0.00049 0.00234 0.00024
Cl28 -0.00019 -0.00009 -0.00042
Cl29 -0.00107 0.00183 0.00172
Cl30 -0.00018 0.00021 0.00079
Cl31 0.00066 0.00118 0.00079
Cl32 0.00014 0.00000 -0.00055
K1 0.00294 -0.00023 -0.00198
K2 -0.00028 0.00089 -0.00074
Cu1 -0.00236 -0.00116 -0.00239
Cu2 0.00050 0.00043 -0.00044
Cu3 0.00181 0.00081 -0.00199
Cu4 -0.00079 0.00122 0.00275
Ag1 0.00157 0.00652 0.00031
Ag2 0.00089 0.00079 -0.00056

Na3 moved by -0.00391 -0.01448 0.00000; energy -90911.255935
Li1 -0.00034 -0.00006 0.00080
Li2 0.00009 -0.00014 0.00074
Li3 0.00002 0.00021 0.00085
Li4 0.00011 0.00007 0.00031
Li5 0.00000 0.00003 -0.00003
Li6 -0.00018 0.00041 -0.00044
Li7 -0.00017 0.00010 0.00046
Li8 0.00021 0.00039 -0.00085
Li9 0.00006 -0.00010 0.00066
Li10 -0.00008 0.00005 -0.00017
Li11 0.00027 -0.00024 -0.00050
Li12 -0.00018 0.00064 0.00098
Li13 -0.00008 -0.00006 0.00145
Li14 0.00030 -0.00066 0.00129
Li15 0.00046 0.00028 0.00018
Li16 0.00112 -0.00063 0.00331
Li17 -0.00150 0.00005 -0.00110
Li18 -0.00035 -0.00020 0.00104
Li19 -0.00034 0.00021 0.00068
Na1 -0.00014 0.00002 -0.00064
Na2 0.00152 -0.00165 0.00166
Na3 0.01262 0.03901 0.00058
Na4 -0.00170 -0.00081 -0.00428
Na5 -0.00005 0.00108 0.00011
Cl1 -0.00638 -0.01475 0.00129
Cl2 -0.00059 0.00075 0.00196
Cl3 -0.00038 -0.00016 -0.00063
Cl4 -0.00007 0.00029 0.00010
Cl5 0.00027 0.00183 -0.00027
Cl6 -0.00518 -0.01321 0.00178
Cl7 0.00005 0.00114 -0.00133
Cl8 0.00023 0.00088 0.00053
Cl9 -0.00046 0.00020 -0.00037
Cl10 0.00119 -0.00180 -0.00099
Cl11 -0.00048 0.00001 -0.00040
Cl12 -0.00159 0.00017 0.00165
Cl13 -0.00012 0.00018 -0.00084
Cl14 -0.00013 -0.00025 -0.00023
Cl15 -0.00027 -0.00011 -0.00057
Cl16 0.00065 -0.00047 -0.00008
Cl17 -0.00009 0.00000 -0.00061
Cl18 -0.00007 -0.00014 -0.00147
Cl19 0.00033 -0.00012 -0.00075
Cl20 -0.00038 -0.00198 -0.00101
Cl21 0.00000 -0.00002 -0.00068
Cl22 -0.00008 -0.00003 -0.00036
Cl23 -0.00010 -0.00002 -0.00040
Cl24 -0.00070 0.00017 -0.00238
Cl25 0.00001 -0.00046 0.00028
Cl26 -0.00007 -0.00007 -0.00016
Cl27 -0.00044 -0.00212 0.00067
Cl28 -0.00011 0.00024 -0.00047
Cl29 0.00058 -0.00257 -0.00015
Cl30 -0.00013 0.00036 0.00084
Cl31 0.00160 0.00024 0.00109
Cl32 0.00009 -0.00016 -0.00026
K1 -0.00120 -0.00027 0.00070
K2 -0.00087 -0.00073 -0.00105
Cu1 -0.00153 0.00016 -0.00139
Cu2 0.00105 -0.00007 -0.00074
Cu3 -0.00070 0.00020 0.00243
Cu4 0.00358 -0.00151 -0.00186
Ag1 -0.00020 -0.00339 -0.00015
Ag2 0.00105 -0.00043 -0.00081

Na3 moved by 0.00290 0.00503 0.01383; energy -90911.256012
Li1 0.00079 -0.00030 0.00284
Li2 -0.00032 -0.00041 0.00123
Li3 0.00012 0.00008 0.00147
Li4 0.00124 -0.00013 0.00224
Li5 -0.00033 0.00023 0.00104
Li6 -0.00135 0.00020 0.00195
Li7 0.00021 0.00036 0.00193
Li8 -0.00028 0.00043 0.00015
Li9 -0.00016 0.00006 0.00168
Li10 -0.00038 0.00013 0.00041
Li11 0.00050 0.00010 -0.00016
Li12 -0.00151 0.00005 0.00375
Li13 0.00003 -0.00019 0.00185
Li14 0.00055 0.00003 0.00172
Li15 -0.00030 0.00025 0.00144
Li16 -0.00034 -0.00197 0.00149
Li17 0.00111 0.00216 0.00195
Li18 -0.00041 -0.00001 0.00097
Li19 -0.00057 0.00030 0.00134
Na1 -0.00013 0.00013 -0.00083
Na2 0.00021 -0.00250 -0.00150
Na3 -0.00035 -0.01707 -0.02634
Na4 0.00249 0.00319 0.00089
Na5 0.00150 -0.00075 -0.00223
Cl1 0.00247 0.00378 0.00161
Cl2 -0.00096 -0.00059 0.00257
Cl3 -0.00005 -0.00030 0.00037
Cl4 0.00006 -0.00056 -0.00106
Cl5 -0.00003 -0.00072 -0.00035
Cl6 0.00090 0.00441 0.00269
Cl7 -0.00026 -0.00025 -0.00152
Cl8 0.00013 -0.00041 0.00070
Cl9 -0.00023 -0.00036 -0.00088
Cl10 -0.00408 0.00220 0.00544
Cl11 -0.00031 -0.00089 -0.00201
Cl12 -0.00115 -0.00012 0.00298
Cl13 -0.00055 -0.00023 -0.00194
Cl14 -0.00009 0.00013 -0.00010
Cl15 -0.00008 0.00005 -0.00158
Cl16 -0.00073 -0.00077 0.00036
Cl17 0.00001 0.00007 -0.00191
Cl18 -0.00018 0.00055 -0.00219
Cl19 0.00025 -0.00016 -0.00134
Cl20 0.00262 0.00015 0.00381
Cl21 -0.00009 0.00062 -0.00125
Cl22 -0.00002 -0.00017 -0.00171
Cl23 0.00030 0.00068 -0.00051
Cl24 0.00016 0.00081 -0.00153
Cl25 -0.00044 0.00006 0.00013
Cl26 -0.00031 -0.00045 -0.00128
Cl27 0.00145 0.00064 0.00449
Cl28 -0.00019 0.00008 -0.00104
Cl29 -0.00597 0.00228 0.00626
Cl30 0.00020 -0.00014 0.00036
Cl31 0.00086 0.00069 0.00179
Cl32 0.00024 -0.00013 -0.00127
K1 0.00080 -0.00113 -0.00178
K2 -0.00068 0.00061 -0.00150
Cu1 -0.00118 -0.00120 -0.00491
Cu2 0.00066 0.00138 0.00001
Cu3 0.00070 -0.00004 -0.00085
Cu4 0.00107 0.00143 0.00111
Ag1 0.00134 0.00321 -0.00020
Ag2 0.00105 0.00041 -0.00125

Na3 moved by -0.00290 -0.00503 -0.01383; energy -90911.256023
Li1 -0.00129 0.00024 -0.00138
Li2 0.00004 0.00029 -0.00046
Li3 0.00010 0.00028 -0.00002
Li4 -0.00107 0.00051 -0.00186
Li5 0.00004 -0.00004 -0.00068
Li6 0.00128 -0.00016 -0.00269
Li7 -0.00019 -0.00031 -0.00042
Li8 0.00037 0.00025 -0.00109
Li9 0.00015 -0.00023 -0.00004
Li10 0.00015 -0.00006 -0.00063
Li11 0.00017 -0.00007 -0.00086
Li12 0.00113 -0.00020 -0.00163
Li13 0.00009 -0.00004 0.00054
Li14 0.00022 -0.00031 0.00087
Li15 0.00079 0.00005 -0.00014
Li16 0.00052 0.00232 0.00168
Li17 -0.00184 -0.00211 -0.00021
Li18 -0.00050 0.00008 0.00079
Li19 -0.00014 0.00016 0.00020
Na1 -0.00029 0.00024 -0.00080
Na2 0.00101 0.00195 -0.00017
Na3 0.00103 0.01649 0.02565
Na4 -0.00259 -0.00319 -0.00321
Na5 -0.00172 0.00099 0.00209
Cl1 -0.00156 -0.00488 -0.00071
Cl2 -0.00051 0.00032 0.00162
Cl3 0.00031 -0.00125 -0.00128
Cl4 -0.00013 0.00111 0.00086
Cl5 0.00028 0.00036 -0.00056
Cl6 -0.00249 -0.00561 -0.00041
Cl7 -0.00018 0.00045 -0.00153
Cl8 0.00011 0.00038 0.00027
Cl9 -0.00060 0.00037 -0.00003
Cl10 0.00494 -0.00286 -0.00544
Cl11 -0.00053 0.00080 0.00009
Cl12 -0.00073 -0.00037 0.00062
Cl13 0.00034 0.00085 -0.00002
Cl14 0.00012 -0.00045 -0.00006
Cl15 -0.00036 0.00007 0.00015
Cl16 0.00067 0.00016 -0.00111
Cl17 -0.00016 0.00008 0.00072
Cl18 0.00009 -0.00088 -0.00052
Cl19 0.00034 -0.00019 -0.00008
Cl20 -0.00258 -0.00001 -0.00628
Cl21 0.00008 -0.00068 0.00029
Cl22 -0.00020 -0.00007 0.00106
Cl23 -0.00065 -0.00080 0.00076
Cl24 -0.00118 -0.00054 -0.00107
Cl25 0.00034 -0.00056 0.00064
Cl26 0.00032 0.00048 0.00063
Cl27 -0.00120 -0.00051 -0.00307
Cl28 -0.00011 0.00007 0.00015
Cl29 0.00520 -0.00291 -0.00455
Cl30 -0.00051 0.00071 0.00128
Cl31 0.00140 0.00072 0.00009
Cl32 -0.00002 -0.00004 0.00045
K1 0.00098 0.00063 0.00048
K2 -0.00047 -0.00044 -0.00029
Cu1 -0.00270 0.00019 0.00112
Cu2 0.00090 -0.00101 -0.00119
Cu3 0.00039 0.00105 0.00132
Cu4 0.00169 -0.00173 -0.00019
Ag1 0.00003 -0.00008 0.00035
Ag2 0.00089 -0.00005 -0.00012

Na4 moved by 0.01500 0.00000 0.00000; energy -90911.256044
Li1 -0.00031 -0.00018 0.00060
Li2 -0.00011 0.00008 0.00040
Li3 0.00041 0.00004 0.00091
Li4 -0.00124 -0.00084 -0.00008
Li5 0.00072 -0.00011 0.00100
Li6 0.00144 0.00205 -0.00159
Li7 -0.00210 0.00042 -0.00024
Li8 0.00389 -0.00071 0.00115
Li9 0.00169 -0.00043 0.00012
Li10 0.00054 0.00156 0.00096
Li11 -0.00088 -0.00180 -0.00064
Li12 -0.00033 0.00016 0.00106
Li13 0.00009 -0.00015 0.00108
Li14 0.00009 -0.00025 0.00126
Li15 0.00044 0.00006 0.00045
Li16 0.00025 0.00015 0.00171
Li17 -0.00042 0.00005 0.00074
Li18 -0.00031 0.00005 0.00093
Li19 -0.00017 0.00033 0.00065
Na1 0.00015 -0.00008 -0.00085
Na2 0.00081 0.00080 -0.00075
Na3 0.00060 0.00127 0.00173
Na4 -0.02627 -0.01564 0.00057
Na5 0.00118 0.00018 -0.00057
Cl1 0.00272 -0.00055 0.00205
Cl2 -0.00093 0.00097 0.00161
Cl3 -0.00034 -0.00083 -0.00049
Cl4 0.00467 -0.00053 -0.00393
Cl5 0.00044 0.00003 -0.00037
Cl6 -0.00071 -0.00077 0.00095
Cl7 -0.00029 0.00024 -0.00160
Cl8 0.00245 0.00641 0.00093
Cl9 -0.00055 0.00006 -0.00042
Cl10 0.00072 -0.00024 0.00034
Cl11 -0.00008 -0.00009 -0.00140
Cl12 -0.00080 -0.00025 0.00180
Cl13 -0.00024 0.00038 -0.00017
Cl14 -0.00018 -0.00010 0.00023
Cl15 -0.00055 -0.00018 -0.00085
Cl16 -0.00057 0.00029 0.00019
Cl17 0.00057 0.00002 -0.00062
Cl18 -0.00011 -0.00016 -0.00132
Cl19 -0.00012 0.00046 -0.00042
Cl20 0.00012 -0.00006 -0.00112
Cl21 0.00009 -0.00037 -0.00046
Cl22 0.00035 -0.00039 0.00016
Cl23 -0.00023 -0.00046 0.00010
Cl24 -0.00048 0.00008 -0.00162
Cl25 -0.00035 0.00073 0.00001
Cl26 0.00312 -0.00038 0.00189
Cl27 0.00368 0.01001 -0.00044
Cl28 -0.00020 0.00044 -0.00068
Cl29 -0.00237 -0.00127 0.00015
Cl30 -0.00240 -0.00009 0.00070
Cl31 0.00719 -0.00049 -0.00079
Cl32 -0.00097 -0.00033 -0.00024
K1 0.00162 -0.00067 -0.00057
K2 0.00180 0.00246 -0.00285
Cu1 -0.00329 -0.00219 -0.00269
Cu2 0.00353 -0.00052 0.00028
Cu3 -0.00002 0.00061 0.00053
Cu4 0.00132 -0.00022 0.00059
Ag1 0.00025 0.00097 0.00042
Ag2 0.00117 -0.00010 -0.00054

Na4 moved by -0.01500 0.00000 0.00000; energy -90911.256047
Li1 -0.00019 0.00012 0.00087
Li2 -0.00017 -0.00021 0.00037
Li3 -0.00019 0.00032 0.00054
Li4 0.00140 0.00122 0.00045
Li5 -0.00101 0.00030 -0.00065
Li6 -0.00149 -0.00204 0.00086
Li7 0.00213 -0.00038 0.00175
Li8 -0.00377 0.00136 -0.00205
Li9 -0.00170 0.00026 0.00153
Li10 -0.00078 -0.00148 -0.00117
Li11 0.00156 0.00184 -0.00037
Li12 -0.00007 -0.00031 0.00109
Li13 0.00003 -0.00008 0.00132
Li14 0.00069 -0.00003 0.00133
Li15 0.00006 0.00024 0.00084
Li16 -0.00007 0.00019 0.00145
Li17 -0.00029 0.00003 0.00101
Li18 -0.00060 0.00002 0.00083
Li19 -0.00054 0.00013 0.00090
Na1 -0.00057 0.00046 -0.00078
Na2 0.00041 -0.00133 -0.00090
Na3 -0.00001 -0.00195 -0.00248
Na4 0.02593 0.01583 -0.00316
Na5 -0.00141 0.00005 0.00041
Cl1 -0.00179 -0.00055 -0.00111
Cl2 -0.00054 -0.00125 0.00259
Cl3 0.00060 -0.00072 -0.00041
Cl4 -0.00509 0.00118 0.00407
Cl5 -0.00018 -0.00038 -0.00053
Cl6 -0.00086 -0.00031 0.00128
Cl7 -0.00015 -0.00004 -0.00144
Cl8 -0.00229 -0.00647 0.00003
Cl9 -0.00029 -0.00004 -0.00048
Cl10 -0.00008 -0.00034 -0.00022
Cl11 -0.00075 -0.00001 -0.00052
Cl12 -0.00107 -0.00024 0.00180
Cl13 0.00002 0.00023 -0.00179
Cl14 0.00021 -0.00022 -0.00039
Cl15 0.00012 0.00030 -0.00058
Cl16 0.00050 -0.00090 -0.00093
Cl17 -0.00072 0.00013 -0.00057
Cl18 0.00002 -0.00017 -0.00139
Cl19 0.00070 -0.00081 -0.00101
Cl20 0.00021 0.00012 -0.00085
Cl21 -0.00010 0.00030 -0.00049
Cl22 -0.00057 0.00016 -0.00081
Cl23 -0.00014 0.00034 0.00015
Cl24 -0.00053 0.00019 -0.00098
Cl25 0.00025 -0.00123 0.00075
Cl26 -0.00304 0.00039 -0.00238
Cl27 -0.00352 -0.00987 0.00140
Cl28 -0.00009 -0.00029 -0.00021
Cl29 0.00184 0.00059 0.00147
Cl30 0.00209 0.00065 0.00092
Cl31 -0.00449 0.00170 0.00241
Cl32 0.00119 0.00017 -0.00058
K1 0.00015 0.00015 -0.00072
K2 -0.00294 -0.00225 0.00103
Cu1 -0.00058 0.00117 -0.00109
Cu2 -0.00201 0.00091 -0.00146
Cu3 0.00110 0.00040 -0.00006
Cu4 0.00144 -0.00007 0.00033
Ag1 0.00113 0.00215 -0.00027
Ag2 0.00077 0.00046 -0.00084

Na4 moved by 0.00391 0.01448 0.00000; energy -90911.255673
Li1 -0.00047 0.00002 0.00091
Li2 -0.00005 0.00051 0.00034
Li3 -0.00006 0.00027 0.00044
Li4 -0.00139 0.00136 -0.00268
Li5 -0.00009 0.00015 0.00015
Li6 0.00266 -0.00019 -0.00253
Li7 -0.00014 -0.00067 0.00076
Li8 -0.00022 -0.00069 -0.00090
Li9 0.00015 -0.00010 0.00109
Li10 0.00167 0.00009 0.00272
Li11 -0.00214 0.00140 0.00156
Li12 0.00000 -0.00020 0.00140
Li13 0.00009 -0.00010 0.00123
Li14 0.00023 -0.00008 0.00096
Li15 0.00018 0.00014 0.00084
Li16 -0.00001 0.00017 0.00142
Li17 -0.00043 0.00009 0.00091
Li18 -0.00041 0.00002 0.00075
Li19 -0.00019 0.00019 0.00057
Na1 -0.00019 0.00087 -0.00071
Na2 0.00156 0.00369 -0.00083
Na3 0.00195 0.00044 0.00304
Na4 -0.02194 -0.07240 -0.00185
Na5 -0.00022 -0.00003 0.00044
Cl1 0.00074 0.00139 -0.00007
Cl2 0.00015 -0.00048 0.00233
Cl3 0.00004 -0.00060 -0.00032
Cl4 0.00039 0.00228 -0.00013
Cl5 0.00013 -0.00022 -0.00008
Cl6 -0.00116 -0.00188 0.00108
Cl7 -0.00023 0.00003 -0.00133
Cl8 0.00778 0.02960 0.00387
Cl9 -0.00044 -0.00007 -0.00045
Cl10 0.00034 -0.00031 -0.00038
Cl11 -0.00043 0.00000 -0.00098
Cl12 -0.00075 -0.00153 0.00168
Cl13 -0.00006 0.00041 -0.00103
Cl14 0.00001 -0.00009 -0.00015
Cl15 -0.00023 0.00017 -0.00086
Cl16 0.00015 -0.00053 -0.00056
Cl17 0.00012 0.00001 -0.00159
Cl18 -0.00004 -0.00030 -0.00130
Cl19 0.00033 -0.00029 -0.00076
Cl20 0.00023 0.00012 -0.00123
Cl21 -0.00040 -0.00148 -0.00058
Cl22 -0.00031 -0.00011 0.00072
Cl23 -0.00045 -0.00178 0.00017
Cl24 -0.00052 0.00002 -0.00116
Cl25 0.00064 -0.00065 0.00068
Cl26 0.00049 0.00212 -0.00037
Cl27 0.01050 0.03073 -0.00230
Cl28 -0.00013 0.00009 -0.00028
Cl29 -0.00118 0.00025 0.00066
Cl30 -0.00121 0.00075 0.00057
Cl31 0.00072 0.00310 0.00145
Cl32 0.00011 0.00020 -0.00032
K1 0.00081 0.00049 -0.00055
K2 0.00254 0.00069 -0.00321
Cu1 -0.00321 0.00035 -0.00051
Cu2 0.00090 -0.00070 -0.00090
Cu3 0.00071 0.00045 0.00009
Cu4 0.00149 0.00010 0.00048
Ag1 0.00015 0.00227 -0.00164
Ag2 0.00075 0.00047 -0.00076

Na4 moved by -0.00391 -0.01448 0.00000; energy -90911.255673
Li1 -0.00003 -0.00007 0.00056
Li2 -0.00022 -0.00064 0.00043
Li3 0.00028 0.00009 0.00101
Li4 0.00156 -0.00099 0.00308
Li5 -0.00021 0.00004 0.00020
Li6 -0.00274 0.00023 0.00179
Li7 0.00016 0.00071 0.00074
Li8 0.00029 0.00137 -0.00003
Li9 -0.00015 -0.00007 0.00055
Li10 -0.00189 -0.00002 -0.00291
Li11 0.00278 -0.00135 -0.00256
Li12 -0.00039 0.00005 0.00074
Li13 0.00003 -0.00014 0.00117
Li14 0.00055 -0.00020 0.00163
Li15 0.00032 0.00016 0.00045
Li16 0.00019 0.00016 0.00174
Li17 -0.00028 -0.00001 0.00084
Li18 -0.00050 0.00005 0.00101
Li19 -0.00052 0.00027 0.00097
Na1 -0.00023 -0.00050 -0.00092
Na2 -0.00034 -0.00423 -0.00083
Na3 -0.00139 -0.00112 -0.00380
Na4 0.02207 0.07250 -0.00099
Na5 -0.00001 0.00026 -0.00059
Cl1 0.00018 -0.00251 0.00107
Cl2 -0.00161 0.00022 0.00185
Cl3 0.00022 -0.00095 -0.00058
Cl4 -0.00041 -0.00174 -0.00012
Cl5 0.00012 -0.00014 -0.00082
Cl6 -0.00041 0.00080 0.00115
Cl7 -0.00021 0.00017 -0.00170
Cl8 -0.00702 -0.02751 -0.00263
Cl9 -0.00040 0.00008 -0.00045
Cl10 0.00030 -0.00027 0.00050
Cl11 -0.00040 -0.00010 -0.00094
Cl12 -0.00113 0.00105 0.00192
Cl13 -0.00015 0.00020 -0.00093
Cl14 0.00001 -0.00023 -0.00001
Cl15 -0.00021 -0.00005 -0.00057
Cl16 -0.00022 -0.00008 -0.00019
Cl17 -0.00026 0.00015 0.00038
Cl18 -0.00005 -0.00002 -0.00141
Cl19 0.00026 -0.00005 -0.00066
Cl20 0.00011 -0.00007 -0.00074
Cl21 0.00040 0.00142 -0.00038
Cl22 0.00008 -0.00012 -0.00138
Cl23 0.00010 0.00166 0.00008
Cl24 -0.00049 0.00025 -0.00144
Cl25 -0.00075 0.00014 0.00008
Cl26 -0.00051 -0.00208 -0.00033
Cl27 -0.01123 -0.03278 0.00349
Cl28 -0.00016 0.00006 -0.00061
Cl29 0.00065 -0.00095 0.00095
Cl30 0.00089 -0.00018 0.00105
Cl31 0.00152 -0.00168 0.00044
Cl32 0.00012 -0.00037 -0.00050
K1 0.00095 -0.00100 -0.00074
K2 -0.00366 -0.00052 0.00140
Cu1 -0.00063 -0.00135 -0.00328
Cu2 0.00067 0.00106 -0.00027
Cu3 0.00038 0.00056 0.00038
Cu4 0.00126 -0.00038 0.00043
Ag1 0.00121 0.00086 0.00178
Ag2 0.00119 -0.00011 -0.00061

Na4 moved by 0.00290 0.00503 0.01383; energy -90911.255967
Li1 -0.00052 0.00016 0.00154
Li2 0.00002 0.00010 0.00076
Li3 0.00016 0.00000 0.00077
Li4 -0.00073 -0.00201 -0.00059
Li5 0.00093 -0.00024 0.00233
Li6 0.00021 -0.00130 -0.00169
Li7 -0.00127 0.00009 0.00361
Li8 0.00208 -0.00092 -0.00272
Li9 -0.00062 0.00027 0.00164
Li10 0.00163 0.00250 0.00134
Li11 -0.00084 0.00206 -0.00010
Li12 -0.00002 0.00028 0.00215
Li13 -0.00013 -0.00002 0.00180
Li14 0.00024 -0.00051 0.00216
Li15 0.00012 0.00030 0.00144
Li16 0.00095 -0.00002 0.00278
Li17 -0.00051 0.00003 0.00141
Li18 -0.00055 -0.00008 0.00151
Li19 -0.00033 0.00011 0.00154
Na1 -0.00016 0.00050 -0.00124
Na2 0.00106 0.00124 -0.00116
Na3 0.00269 0.00256 0.00179
Na4 -0.00875 -0.02780 -0.02643
Na5 -0.00048 0.00015 0.00041
Cl1 0.00283 0.00015 0.00696
Cl2 -0.00077 -0.00028 0.00337
Cl3 -0.00006 -0.00048 -0.00055
Cl4 -0.00192 0.00155 0.00399
Cl5 0.00059 0.00074 -0.00096
Cl6 -0.00101 -0.00101 0.00142
Cl7 -0.00044 0.00065 -0.00248
Cl8 0.00345 0.01342 0.00310
Cl9 -0.00041 0.00006 -0.00120
Cl10 0.00024 -0.00096 -0.00067
Cl11 -0.00042 -0.00001 -0.00251
Cl12 -0.00102 -0.00073 0.00212
Cl13 0.00000 0.00026 -0.00187
Cl14 0.00007 -0.00016 -0.00083
Cl15 -0.00061 -0.00050 -0.00167
Cl16 0.00018 -0.00062 -0.00076
Cl17 0.00004 -0.00086 -0.00177
Cl18 -0.00009 -0.00016 -0.00191
Cl19 0.00046 -0.00062 -0.00102
Cl20 -0.00013 -0.00033 -0.00181
Cl21 -0.00011 -0.00062 -0.00052
Cl22 0.00026 0.00070 -0.00073
Cl23 -0.00027 -0.00068 0.00037
Cl24 -0.00082 0.00008 -0.00293
Cl25 -0.00021 0.00025 0.00125
Cl26 0.00289 0.00005 0.00579
Cl27 0.00342 0.00956 0.00077
Cl28 -0.00023 0.00079 -0.00120
Cl29 -0.00066 -0.00013 0.00177
Cl30 -0.00097 0.00008 0.00164
Cl31 -0.00087 0.00227 0.00360
Cl32 -0.00018 0.00049 -0.00064
K1 0.00070 0.00021 -0.00116
K2 -0.00108 -0.00094 -0.00227
Cu1 -0.00228 0.00066 -0.00113
Cu2 0.00051 -0.00007 -0.00260
Cu3 -0.00038 0.00040 0.00233
Cu4 0.00183 -0.00023 0.00096
Ag1 0.00115 -0.00056 -0.00061
Ag2 0.00104 0.00018 -0.00065

Na4 moved by -0.00290 -0.00503 -0.01383; energy -90911.256001
Li1 0.00002 -0.00022 -0.00007
Li2 -0.00030 -0.00022 0.00001
Li3 0.00006 0.00036 0.00068
Li4 0.00089 0.00238 0.00095
Li5 -0.00122 0.00043 -0.00196
Li6 -0.00026 0.00134 0.00093
Li7 0.00128 -0.00004 -0.00207
Li8 -0.00200 0.00160 0.00177
Li9 0.00062 -0.00044 0.00000
Li10 -0.00184 -0.00239 -0.00155
Li11 0.00150 -0.00201 -0.00092
Li12 -0.00038 -0.00043 0.00000
Li13 0.00025 -0.00021 0.00059
Li14 0.00054 0.00023 0.00043
Li15 0.00038 0.00000 -0.00015
Li16 -0.00078 0.00035 0.00038
Li17 -0.00020 0.00005 0.00034
Li18 -0.00035 0.00015 0.00025
Li19 -0.00038 0.00035 0.00000
Na1 -0.00026 -0.00013 -0.00040
Na2 0.00016 -0.00177 -0.00050
Na3 -0.00216 -0.00328 -0.00256
Na4 0.00850 0.02742 0.02409
Na5 0.00025 0.00008 -0.00056
Cl1 -0.00208 -0.00115 -0.00665
Cl2 -0.00070 0.00002 0.00081
Cl3 0.00033 -0.00107 -0.00035
Cl4 0.00169 -0.00096 -0.00409
Cl5 -0.00035 -0.00110 0.00005
Cl6 -0.00056 -0.00007 0.00080
Cl7 0.00001 -0.00045 -0.00055
Cl8 -0.00314 -0.01312 -0.00222
Cl9 -0.00042 -0.00004 0.00030
Cl10 0.00040 0.00038 0.00078
Cl11 -0.00042 -0.00009 0.00058
Cl12 -0.00086 0.00024 0.00147
Cl13 -0.00021 0.00036 -0.00009
Cl14 -0.00004 -0.00016 0.00067
Cl15 0.00017 0.00062 0.00024
Cl16 -0.00025 0.00001 0.00001
Cl17 -0.00019 0.00100 0.00057
Cl18 0.00001 -0.00017 -0.00079
Cl19 0.00012 0.00027 -0.00040
Cl20 0.00047 0.00039 -0.00016
Cl21 0.00010 0.00055 -0.00043
Cl22 -0.00048 -0.00093 0.00008
Cl23 -0.00009 0.00056 -0.00012
Cl24 -0.00019 0.00019 0.00033
Cl25 0.00011 -0.00075 -0.00048
Cl26 -0.00257 -0.00012 -0.00591
Cl27 -0.00335 -0.00936 0.00028
Cl28 -0.00007 -0.00064 0.00031
Cl29 0.00012 -0.00057 -0.00017
Cl30 0.00065 0.00049 0.00000
Cl31 0.00321 -0.00089 -0.00175
Cl32 0.00040 -0.00065 -0.00018
K1 0.00106 -0.00072 -0.00013
K2 -0.00008 0.00110 0.00050
Cu1 -0.00158 -0.00167 -0.00265
Cu2 0.00106 0.00044 0.00143
Cu3 0.00148 0.00061 -0.00188
Cu4 0.00093 -0.00005 -0.00004
Ag1 0.00021 0.00370 0.00077
Ag2 0.00090 0.00017 -0.00072

Na5 moved by 0.01500 0.00000 0.00000; energy -90911.256002
Li1 -0.00212 0.00032 -0.00057
Li2 0.00015 0.00004 0.00039
Li3 -0.00033 0.00013 0.00057
Li4 0.00034 0.00021 0.00012
Li5 -0.00021 0.00007 0.00007
Li6 0.00059 -0.00035 0.00042
Li7 0.00015 -0.00021 0.00072
Li8 -0.00142 0.00024 -0.00155
Li9 -0.00021 0.00015 0.00098
Li10 0.00002 -0.00007 -0.00013
Li11 0.00030 0.00013 -0.00057
Li12 0.00184 -0.00043 0.00021
Li13 0.00078 -0.00027 0.00236
Li14 0.00063 -0.00041 0.00142
Li15 0.00066 0.00177 0.00163
Li16 0.00165 0.00235 0.00047
Li17 -0.00143 -0.00199 0.00070
Li18 -0.00168 -0.00101 0.00065
Li19 -0.00030 0.00033 0.00083
Na1 -0.00033 0.00043 -0.00081
Na2 0.00093 -0.00036 -0.00079
Na3 0.00471 -0.00158 0.00092
Na4 0.00122 -0.00048 -0.00168
Na5 -0.03176 -0.00567 0.00025
Cl1 -0.00105 -0.00055 0.00041
Cl2 -0.00076 -0.00038 0.00194
Cl3 0.00312 0.00518 -0.00164
Cl4 -0.00047 0.00011 -0.00064
Cl5 -0.00001 0.00066 -0.00041
Cl6 -0.00125 0.00047 0.00116
Cl7 -0.00028 -0.00015 -0.00158
Cl8 -0.00019 0.00025 0.00072
Cl9 -0.00018 -0.00038 -0.00033
Cl10 -0.00091 -0.00063 -0.00039
Cl11 -0.00099 0.00071 -0.00087
Cl12 -0.00089 -0.00064 0.00157
Cl13 0.00061 0.00039 -0.00100
Cl14 0.00543 -0.00134 0.00577
Cl15 -0.00057 -0.00028 -0.00108
Cl16 0.00181 0.00426 0.00042
Cl17 -0.00034 0.00009 0.00016
Cl18 0.00034 -0.00057 -0.00084
Cl19 0.00067 -0.00034 -0.00108
Cl20 0.00793 -0.00167 -0.00510
Cl21 -0.00017 -0.00009 -0.00050
Cl22 -0.00027 -0.00004 -0.00033
Cl23 -0.00018 0.00008 0.00008
Cl24 -0.00195 -0.00013 -0.00148
Cl25 0.00026 -0.00067 0.00081
Cl26 -0.00019 0.00020 0.00014
Cl27 -0.00107 0.00015 0.00067
Cl28 -0.00021 0.00057 -0.00067
Cl29 0.00400 -0.00102 0.00421
Cl30 0.00068 0.00008 0.00065
Cl31 0.00709 0.00076 -0.00373
Cl32 0.00042 -0.00009 -0.00067
K1 -0.00060 -0.00076 -0.00045
K2 -0.00089 -0.00246 -0.00187
Cu1 -0.00032 0.00114 -0.00163
Cu2 0.00076 0.00138 0.00046
Cu3 0.00237 -0.00037 0.00055
Cu4 0.00196 -0.00030 0.00054
Ag1 0.00084 0.00135 -0.00006
Ag2 0.00129 0.00167 -0.00052

Na5 moved by -0.01500 0.00000 0.00000; energy -90911.256006
Li1 0.00162 -0.00038 0.00204
Li2 -0.00043 -0.00016 0.00038
Li3 0.00055 0.00024 0.00088
Li4 -0.00017 0.00017 0.00025
Li5 -0.00008 0.00011 0.00029
Li6 -0.00065 0.00039 -0.00117
Li7 -0.00013 0.00025 0.00079
Li8 0.00151 0.00044 0.00062
Li9 0.00020 -0.00032 0.00067
Li10 -0.00025 0.00015 -0.00008
Li11 0.00036 -0.00009 -0.00045
Li12 -0.00224 0.00028 0.00194
Li13 -0.00065 0.00004 0.00004
Li14 0.00015 0.00013 0.00117
Li15 -0.00015 -0.00148 -0.00034
Li16 -0.00147 -0.00198 0.00267
Li17 0.00071 0.00207 0.00106
Li18 0.00078 0.00108 0.00112
Li19 -0.00041 0.00013 0.00072
Na1 -0.00009 -0.00006 -0.00082
Na2 0.00030 -0.00018 -0.00087
Na3 -0.00408 0.00089 -0.00163
Na4 -0.00137 0.00043 -0.00067
Na5 0.03139 0.00592 -0.00025
Cl1 0.00196 -0.00057 0.00053
Cl2 -0.00070 0.00011 0.00225
Cl3 -0.00290 -0.00667 0.00073
Cl4 0.00040 0.00045 0.00044
Cl5 0.00026 -0.00102 -0.00050
Cl6 -0.00031 -0.00154 0.00107
Cl7 -0.00015 0.00034 -0.00147
Cl8 0.00043 -0.00028 0.00024
Cl9 -0.00067 0.00040 -0.00058
Cl10 0.00155 0.00005 0.00051
Cl11 0.00016 -0.00081 -0.00105
Cl12 -0.00100 0.00016 0.00204
Cl13 -0.00082 0.00023 -0.00096
Cl14 -0.00559 0.00110 -0.00627
Cl15 0.00013 0.00039 -0.00035
Cl16 -0.00183 -0.00485 -0.00116
Cl17 0.00019 0.00006 -0.00136
Cl18 -0.00043 0.00024 -0.00187
Cl19 -0.00009 -0.00001 -0.00034
Cl20 -0.00710 0.00158 0.00271
Cl21 0.00017 0.00002 -0.00046
Cl22 0.00005 -0.00019 -0.00032
Cl23 -0.00017 -0.00021 0.00017
Cl24 0.00093 0.00041 -0.00111
Cl25 -0.00036 0.00016 -0.00005
Cl26 0.00020 -0.00017 -0.00079
Cl27 0.00113 0.00007 0.00027
Cl28 -0.00009 -0.00042 -0.00022
Cl29 -0.00445 0.00031 -0.00238
Cl30 -0.00099 0.00049 0.00099
Cl31 -0.00516 0.00064 0.00600
Cl32 -0.00020 -0.00007 -0.00015
K1 0.00236 0.00026 -0.00086
K2 -0.00024 0.00263 0.00009
Cu1 -0.00355 -0.00217 -0.00214
Cu2 0.00080 -0.00101 -0.00163
Cu3 -0.00129 0.00138 -0.00010
Cu4 0.00080 0.00002 0.00038
Ag1 0.00052 0.00179 0.00021
Ag2 0.00065 -0.00132 -0.00085

Na5 moved by 0.00391 0.01448 0.00000; energy -90911.255832
Li1 -0.00040 -0.00074 0.00072
Li2 0.00006 -0.00011 0.00018
Li3 -0.00012 0.00024 0.00037
Li4 0.00017 0.00020 0.00003
Li5 -0.00021 0.00012 0.00019
Li6 0.00019 -0.00009 -0.00016
Li7 -0.00012 0.00006 0.00093
Li8 -0.00041 0.00010 -0.00082
Li9 0.00017 -0.00013 0.00118
Li10 -0.00018 0.00003 0.00000
Li11 0.00038 0.00007 -0.00039
Li12 -0.00006 -0.00012 0.00126
Li13 0.00007 -0.00007 0.00113
Li14 0.00031 -0.00009 0.00112
Li15 0.00186 0.00019 0.00287
Li16 0.00249 -0.00005 -0.00025
Li17 -0.00238 0.00113 0.00256
Li18 -0.00187 0.00106 -0.00134
Li19 -0.00023 0.00076 0.00076
Na1 -0.00025 0.00050 -0.00086
Na2 0.00064 -0.00013 -0.00105
Na3 0.00045 -0.00136 -0.00049
Na4 0.00033 -0.00031 -0.00123
Na5 -0.01400 -0.05280 0.00119
Cl1 -0.00006 -0.00030 0.00036
Cl2 -0.00112 -0.00087 0.00187
Cl3 0.00689 0.01996 -0.00329
Cl4 -0.00008 0.00034 -0.00025
Cl5 0.00084 -0.00065 -0.00021
Cl6 -0.00013 -0.00128 0.00124
Cl7 -0.00054 -0.00126 -0.00147
Cl8 0.00025 -0.00007 0.00033
Cl9 -0.00070 -0.00129 -0.00046
Cl10 -0.00033 -0.00012 -0.00023
Cl11 -0.00041 -0.00013 -0.00099
Cl12 -0.00134 -0.00123 0.00205
Cl13 0.00007 0.00021 -0.00193
Cl14 0.00033 0.00112 0.00000
Cl15 -0.00022 0.00016 -0.00084
Cl16 0.00352 0.01815 0.00302
Cl17 -0.00008 0.00020 -0.00062
Cl18 -0.00024 -0.00018 -0.00036
Cl19 0.00033 -0.00010 -0.00072
Cl20 0.00052 0.00194 -0.00099
Cl21 -0.00003 -0.00010 -0.00041
Cl22 -0.00017 -0.00023 -0.00028
Cl23 -0.00011 -0.00009 0.00045
Cl24 -0.00052 0.00025 -0.00123
Cl25 -0.00017 -0.00029 0.00074
Cl26 0.00000 0.00011 -0.00018
Cl27 -0.00031 0.00022 0.00067
Cl28 -0.00008 0.00007 -0.00030
Cl29 0.00071 0.00165 0.00158
Cl30 -0.00009 0.00035 0.00053
Cl31 0.00292 0.00274 -0.00010
Cl32 0.00016 -0.00013 -0.00048
K1 0.00015 0.00191 -0.00389
K2 -0.00319 0.00264 0.00154
Cu1 0.00012 -0.00035 -0.00328
Cu2 0.00115 0.00015 -0.00002
Cu3 0.00053 0.00019 0.00015
Cu4 0.00130 0.00033 0.00073
Ag1 0.00102 0.00217 0.00008
Ag2 0.00219 0.00533 -0.00072

Na5 moved by -0.00391 -0.01448 0.00000; energy -90911.255830
Li1 -0.00010 0.00068 0.00076
Li2 -0.00034 -0.00001 0.00059
Li3 0.00033 0.00012 0.00108
Li4 0.00000 0.00018 0.00034
Li5 -0.00008 0.00006 0.00017
Li6 -0.00025 0.00013 -0.00060
Li7 0.00014 -0.00001 0.00058
Li8 0.00049 0.00058 -0.00012
Li9 -0.00018 -0.00004 0.00047
Li10 -0.00005 0.00005 -0.00021
Li11 0.00028 -0.00003 -0.00062
Li12 -0.00035 -0.00003 0.00089
Li13 0.00005 -0.00017 0.00128
Li14 0.00046 -0.00019 0.00147
Li15 -0.00138 0.00011 -0.00160
Li16 -0.00229 0.00038 0.00339
Li17 0.00169 -0.00106 -0.00082
Li18 0.00095 -0.00098 0.00308
Li19 -0.00048 -0.00029 0.00078
Na1 -0.00017 -0.00013 -0.00077
Na2 0.00059 -0.00040 -0.00061
Na3 0.00010 0.00070 -0.00025
Na4 -0.00047 0.00026 -0.00113
Na5 0.01365 0.05298 -0.00089
Cl1 0.00097 -0.00081 0.00058
Cl2 -0.00035 0.00060 0.00231
Cl3 -0.00609 -0.01987 0.00214
Cl4 0.00000 0.00022 0.00005
Cl5 -0.00059 0.00029 -0.00069
Cl6 -0.00144 0.00020 0.00100
Cl7 0.00011 0.00146 -0.00157
Cl8 -0.00001 0.00004 0.00063
Cl9 -0.00014 0.00131 -0.00045
Cl10 0.00097 -0.00047 0.00035
Cl11 -0.00043 0.00003 -0.00093
Cl12 -0.00054 0.00074 0.00155
Cl13 -0.00029 0.00041 -0.00002
Cl14 -0.00025 -0.00146 -0.00008
Cl15 -0.00022 -0.00005 -0.00059
Cl16 -0.00396 -0.02034 -0.00404
Cl17 -0.00007 -0.00005 -0.00058
Cl18 0.00016 -0.00015 -0.00234
Cl19 0.00025 -0.00025 -0.00070
Cl20 -0.00024 -0.00187 -0.00093
Cl21 0.00002 0.00004 -0.00055
Cl22 -0.00005 0.00000 -0.00037
Cl23 -0.00024 -0.00004 -0.00021
Cl24 -0.00049 0.00002 -0.00137
Cl25 0.00007 -0.00023 0.00003
Cl26 0.00001 -0.00008 -0.00046
Cl27 0.00037 -0.00001 0.00027
Cl28 -0.00021 0.00008 -0.00059
Cl29 -0.00129 -0.00235 -0.00001
Cl30 -0.00022 0.00022 0.00110
Cl31 -0.00064 -0.00133 0.00196
Cl32 0.00007 -0.00004 -0.00033
K1 0.00162 -0.00244 0.00264
K2 0.00201 -0.00245 -0.00330
Cu1 -0.00400 -0.00066 -0.00048
Cu2 0.00040 0.00020 -0.00115
Cu3 0.00057 0.00081 0.00031
Cu4 0.00146 -0.00061 0.00018
Ag1 0.00034 0.00096 0.00007
Ag2 -0.00025 -0.00498 -0.00065

Na5 moved by 0.00290 0.00503 0.01383; energy -90911.255962
Li1 -0.00106 -0.00003 0.00346
Li2 -0.00011 -0.00020 0.00115
Li3 0.00006 -0.00007 0.00151
Li4 0.00010 0.00004 0.00096
Li5 -0.00027 0.00012 0.00073
Li6 0.00057 -0.00047 0.00143
Li7 -0.00011 0.00017 0.00168
Li8 -0.00068 0.00026 0.00131
Li9 0.00011 0.00017 0.00204
Li10 -0.00041 0.00025 0.00068
Li11 0.00035 0.00020 0.00006
Li12 -0.00081 0.00038 0.00192
Li13 0.00065 -0.00027 0.00302
Li14 0.00047 -0.00040 0.00139
Li15 0.00173 0.00208 0.00184
Li16 0.00033 -0.00119 0.00062
Li17 -0.00123 0.00190 0.00134
Li18 -0.00120 -0.00161 0.00040
Li19 -0.00027 0.00038 0.00114
Na1 -0.00024 0.00042 -0.00053
Na2 0.00069 -0.00049 -0.00093
Na3 0.00176 -0.00126 -0.00249
Na4 -0.00025 0.00044 -0.00089
Na5 -0.00787 -0.01775 -0.03210
Cl1 0.00034 -0.00061 0.00131
Cl2 -0.00088 -0.00056 0.00233
Cl3 0.00166 0.00477 -0.00024
Cl4 -0.00066 -0.00015 -0.00153
Cl5 0.00023 0.00052 0.00020
Cl6 -0.00086 -0.00042 0.00210
Cl7 -0.00020 -0.00037 -0.00132
Cl8 0.00031 -0.00030 0.00028
Cl9 -0.00051 -0.00045 -0.00056
Cl10 0.00014 -0.00057 0.00098
Cl11 -0.00024 -0.00043 -0.00128
Cl12 -0.00130 -0.00042 0.00266
Cl13 -0.00005 -0.00056 -0.00218
Cl14 0.00547 -0.00102 0.00940
Cl15 -0.00052 -0.00042 -0.00165
Cl16 0.00176 0.00920 0.00277
Cl17 -0.00002 -0.00006 -0.00150
Cl18 0.00016 0.00058 -0.00179
Cl19 0.00036 -0.00024 -0.00182
Cl20 -0.00302 0.00155 0.00343
Cl21 0.00000 0.00000 -0.00109
Cl22 -0.00015 -0.00001 -0.00098
Cl23 -0.00019 0.00036 -0.00051
Cl24 -0.00111 0.00068 -0.00194
Cl25 0.00014 0.00026 -0.00031
Cl26 0.00010 -0.00004 -0.00113
Cl27 -0.00048 0.00073 -0.00006
Cl28 -0.00020 0.00072 -0.00120
Cl29 0.00480 -0.00085 0.00881
Cl30 0.00027 -0.00050 -0.00032
Cl31 -0.00184 0.00182 0.00604
Cl32 0.00015 -0.00003 -0.00154
K1 0.00060 -0.00282 -0.00086
K2 -0.00259 0.00328 -0.00083
Cu1 -0.00171 -0.00192 -0.00406
Cu2 0.00117 0.00207 0.00098
Cu3 0.00230 -0.00055 -0.00079
Cu4 0.00160 -0.00009 0.00020
Ag1 0.00092 0.00179 -0.00055
Ag2 0.00176 0.00200 -0.00115

Na5 moved by -0.00290 -0.00503 -0.01383; energy -90911.255963
Li1 0.00058 -0.00002 -0.00202
Li2 -0.00017 0.00007 -0.00038
Li3 0.00016 0.00044 -0.00006
Li4 0.00006 0.00033 -0.00059
Li5 -0.00002 0.00007 -0.00036
Li6 -0.00063 0.00050 -0.00218
Li7 0.00014 -0.00012 -0.00017
Li8 0.00075 0.00041 -0.00224
Li9 -0.00012 -0.00034 -0.00039
Li10 0.00017 -0.00018 -0.00089
Li11 0.00032 -0.00016 -0.00107
Li12 0.00041 -0.00053 0.00023
Li13 -0.00053 0.00003 -0.00062
Li14 0.00030 0.00012 0.00120
Li15 -0.00125 -0.00180 -0.00055
Li16 -0.00016 0.00153 0.00255
Li17 0.00053 -0.00183 0.00042
Li18 0.00030 0.00169 0.00137
Li19 -0.00044 0.00008 0.00040
Na1 -0.00018 -0.00005 -0.00110
Na2 0.00054 -0.00004 -0.00073
Na3 -0.00119 0.00058 0.00175
Na4 0.00011 -0.00049 -0.00147
Na5 0.00777 0.01827 0.03188
Cl1 0.00057 -0.00050 -0.00036
Cl2 -0.00058 0.00029 0.00186
Cl3 -0.00141 -0.00634 -0.00072
Cl4 0.00058 0.00071 0.00133
Cl5 0.00001 -0.00088 -0.00111
Cl6 -0.00070 -0.00066 0.00013
Cl7 -0.00022 0.00057 -0.00173
Cl8 -0.00007 0.00027 0.00068
Cl9 -0.00033 0.00047 -0.00035
Cl10 0.00050 -0.00001 -0.00086
Cl11 -0.00060 0.00033 -0.00065
Cl12 -0.00059 -0.00007 0.00094
Cl13 -0.00017 0.00119 0.00022
Cl14 -0.00590 0.00086 -0.01012
Cl15 0.00008 0.00054 0.00022
Cl16 -0.00190 -0.01014 -0.00347
Cl17 -0.00013 0.00021 0.00030
Cl18 -0.00025 -0.00091 -0.00092
Cl19 0.00022 -0.00011 0.00040
Cl20 0.00352 -0.00153 -0.00548
Cl21 -0.00001 -0.00006 0.00013
Cl22 -0.00008 -0.00022 0.00033
Cl23 -0.00016 -0.00048 0.00076
Cl24 0.00011 -0.00041 -0.00066
Cl25 -0.00023 -0.00077 0.00108
Cl26 -0.00009 0.00008 0.00049
Cl27 0.00053 -0.00052 0.00100
Cl28 -0.00010 -0.00057 0.00031
Cl29 -0.00491 0.00010 -0.00656
Cl30 -0.00058 0.00106 0.00194
Cl31 0.00394 -0.00042 -0.00404
Cl32 0.00007 -0.00013 0.00072
K1 0.00115 0.00230 -0.00045
K2 0.00142 -0.00309 -0.00097
Cu1 -0.00214 0.00091 0.00028
Cu2 0.00040 -0.00169 -0.00214
Cu3 -0.00122 0.00156 0.00126
Cu4 0.00116 -0.00020 0.00072
Ag1 0.00044 0.00134 0.00071
Ag2 0.00018 -0.00165 -0.00023

Cl1 moved by 0.01500 0.00000 0.00000; energy -90911.255861
Li1 -0.00068 0.00012 0.00036
Li2 0.00008 -0.00016 0.00045
Li3 -0.00011 0.00023 0.00066
Li4 0.00029 0.00018 0.00025
Li5 -0.00027 0.00006 0.00032
Li6 0.00007 -0.00018 -0.00010
Li7 0.00030 -0.00002 0.00094
Li8 -0.00059 0.00020 -0.00109
Li9 -0.00019 -0.00003 0.00095
Li10 -0.00025 0.00006 -0.00019
Li11 0.00079 0.00008 -0.00030
Li12 0.00034 -0.00033 0.00093
Li13 0.00021 -0.00012 0.00130
Li14 0.00115 -0.00017 0.00166
Li15 -0.00003 0.00031 0.00082
Li16 -0.00109 0.00103 -0.00177
Li17 -0.00022 -0.00022 0.00099
Li18 -0.00135 0.00033 0.00088
Li19 -0.00070 0.00032 0.00056
Na1 -0.00059 0.00045 -0.00067
Na2 0.00067 -0.00050 -0.00094
Na3 0.00439 0.00586 -0.00131
Na4 0.00217 -0.00034 0.00113
Na5 -0.00161 -0.00001 0.00017
Cl1 -0.05131 0.00392 0.03646
Cl2 0.00117 -0.00158 -0.00019
Cl3 0.00248 -0.00154 -0.00014
Cl4 -0.00024 0.00030 -0.00044
Cl5 0.00416 0.00824 -0.00360
Cl6 -0.00090 0.00106 0.00148
Cl7 0.00016 -0.00165 0.00077
Cl8 -0.00019 0.00086 0.00176
Cl9 0.00042 -0.00009 -0.00071
Cl10 -0.00043 -0.00224 -0.00015
Cl11 -0.00112 0.00040 -0.00155
Cl12 -0.00057 -0.00042 0.00193
Cl13 0.00013 0.00030 -0.00088
Cl14 0.00130 -0.00047 -0.00378
Cl15 -0.00020 0.00005 -0.00087
Cl16 0.00041 -0.00048 -0.00060
Cl17 -0.00028 0.00009 -0.00043
Cl18 0.00020 -0.00025 -0.00104
Cl19 0.00045 -0.00030 -0.00100
Cl20 0.00161 0.00185 0.00088
Cl21 0.00002 -0.00001 -0.00052
Cl22 -0.00028 -0.00002 -0.00027
Cl23 -0.00027 0.00001 0.00011
Cl24 -0.00209 0.00030 -0.00370
Cl25 0.00008 -0.00059 0.00062
Cl26 -0.00006 0.00005 -0.00021
Cl27 -0.00047 0.00041 0.00031
Cl28 -0.00011 0.00002 -0.00071
Cl29 0.00169 0.00073 -0.00026
Cl30 0.00037 0.00030 0.00076
Cl31 0.00664 -0.00291 0.00442
Cl32 0.00029 -0.00005 -0.00053
K1 0.00056 0.00000 -0.00072
K2 -0.00274 -0.00095 -0.00168
Cu1 -0.00169 -0.00002 -0.00180
Cu2 0.00067 0.00017 -0.00024
Cu3 0.03395 -0.00774 -0.02861
Cu4 0.00227 -0.00101 0.00035
Ag1 0.00064 -0.00471 -0.00047
Ag2 0.00048 0.00084 -0.00076

Cl1 moved by -0.01500 0.00000 0.00000; energy -90911.255855
Li1 0.00018 -0.00018 0.00111
Li2 -0.00037 0.00003 0.00031
Li3 0.00033 0.00014 0.00079
Li4 -0.00012 0.00020 0.00013
Li5 -0.00002 0.00013 0.00004
Li6 -0.00014 0.00022 -0.00066
Li7 -0.00028 0.00007 0.00057
Li8 0.00068 0.00048 0.00015
Li9 0.00018 -0.00014 0.00069
Li10 0.00002 0.00001 -0.00003
Li11 -0.00013 -0.00005 -0.00072
Li12 -0.00074 0.00017 0.00122
Li13 -0.00008 -0.00012 0.00109
Li14 -0.00037 -0.00009 0.00093
Li15 0.00053 -0.00001 0.00047
Li16 0.00124 -0.00069 0.00496
Li17 -0.00049 0.00030 0.00076
Li18 0.00045 -0.00025 0.00088
Li19 -0.00001 0.00015 0.00098
Na1 0.00017 -0.00008 -0.00096
Na2 0.00055 -0.00004 -0.00072
Na3 -0.00383 -0.00672 0.00061
Na4 -0.00235 0.00030 -0.00349
Na5 0.00140 0.00025 -0.00031
Cl1 0.05072 -0.00432 -0.03337
Cl2 -0.00265 0.00134 0.00439
Cl3 -0.00227 0.00001 -0.00078
Cl4 0.00017 0.00025 0.00024
Cl5 -0.00388 -0.00849 0.00263
Cl6 -0.00066 -0.00214 0.00075
Cl7 -0.00058 0.00184 -0.00380
Cl8 0.00042 -0.00089 -0.00080
Cl9 -0.00126 0.00011 -0.00019
Cl10 0.00106 0.00168 0.00026
Cl11 0.00028 -0.00050 -0.00038
Cl12 -0.00131 -0.00006 0.00167
Cl13 -0.00034 0.00031 -0.00108
Cl14 -0.00118 0.00010 0.00353
Cl15 -0.00025 0.00007 -0.00056
Cl16 -0.00048 -0.00013 -0.00015
Cl17 0.00014 0.00006 -0.00077
Cl18 -0.00028 -0.00007 -0.00167
Cl19 0.00013 -0.00005 -0.00042
Cl20 -0.00129 -0.00182 -0.00289
Cl21 -0.00004 -0.00006 -0.00043
Cl22 0.00006 -0.00022 -0.00038
Cl23 -0.00008 -0.00014 0.00015
Cl24 0.00113 -0.00003 0.00118
Cl25 -0.00019 0.00008 0.00015
Cl26 0.00006 -0.00001 -0.00043
Cl27 0.00053 -0.00019 0.00063
Cl28 -0.00019 0.00013 -0.00018
Cl29 -0.00227 -0.00146 0.00189
Cl30 -0.00069 0.00027 0.00087
Cl31 -0.00426 0.00423 -0.00246
Cl32 -0.00007 -0.00011 -0.00028
K1 0.00120 -0.00050 -0.00057
K2 0.00159 0.00112 -0.00011
Cu1 -0.00216 -0.00100 -0.00197
Cu2 0.00089 0.00020 -0.00094
Cu3 -0.03161 0.00842 0.02693
Cu4 0.00048 0.00072 0.00056
Ag1 0.00081 0.00770 0.00060
Ag2 0.00146 -0.00049 -0.00061

Cl1 moved by 0.00391 0.01448 0.00000; energy -90911.255733
Li1 -0.00043 0.00003 -0.00002
Li2 -0.00024 -0.00006 0.00023
Li3 0.00009 0.00014 0.00081
Li4 0.00038 0.00011 0.00080
Li5 -0.00018 -0.00006 0.00036
Li6 -0.00031 0.00005 0.00028
Li7 0.00003 0.00000 0.00086
Li8 -0.00003 0.00049 0.00009
Li9 0.00002 -0.00004 0.00078
Li10 -0.00056 0.00023 -0.00080
Li11 0.00060 -0.00003 -0.00121
Li12 -0.00017 -0.00036 0.00009
Li13 0.00015 -0.00001 0.00090
Li14 0.00039 0.00018 0.00237
Li15 0.00080 -0.00022 0.00014
Li16 -0.00014 0.00241 0.00084
Li17 -0.00054 -0.00138 0.00078
Li18 -0.00125 0.00077 0.00146
Li19 0.00020 0.00019 0.00166
Na1 0.00014 -0.00007 -0.00105
Na2 0.00028 -0.00134 -0.00093
Na3 0.00711 0.01389 -0.00205
Na4 0.00051 0.00184 -0.00063
Na5 -0.00049 0.00033 -0.00017
Cl1 -0.00817 -0.06766 0.00583
Cl2 -0.00428 0.00182 0.00538
Cl3 0.00036 -0.00171 -0.00048
Cl4 -0.00006 -0.00016 -0.00013
Cl5 0.00754 0.00591 -0.00565
Cl6 -0.00180 0.00052 0.00132
Cl7 -0.00310 0.00340 -0.00734
Cl8 0.00164 0.00074 0.00452
Cl9 -0.00030 0.00068 -0.00058
Cl10 -0.00084 0.00467 0.00177
Cl11 -0.00032 0.00072 -0.00110
Cl12 -0.00103 0.00046 0.00166
Cl13 -0.00004 0.00091 -0.00096
Cl14 -0.00129 -0.00155 0.00045
Cl15 -0.00025 0.00016 -0.00045
Cl16 -0.00025 0.00049 -0.00028
Cl17 -0.00017 0.00011 -0.00009
Cl18 -0.00009 -0.00057 -0.00130
Cl19 0.00025 -0.00016 -0.00046
Cl20 0.00211 0.00136 0.00115
Cl21 0.00010 0.00031 -0.00035
Cl22 0.00002 -0.00024 -0.00092
Cl23 -0.00008 0.00039 0.00015
Cl24 -0.00078 -0.00140 -0.00075
Cl25 -0.00014 0.00002 0.00019
Cl26 -0.00002 -0.00023 -0.00045
Cl27 -0.00003 0.00152 -0.00154
Cl28 -0.00011 -0.00012 -0.00088
Cl29 0.00089 -0.00020 -0.00018
Cl30 -0.00003 -0.00010 0.00088
Cl31 -0.00059 0.00046 0.00014
Cl32 0.00011 -0.00008 -0.00061
K1 0.00093 -0.00110 -0.00060
K2 -0.00217 0.00051 -0.00145
Cu1 -0.00137 -0.00086 -0.00160
Cu2 0.00089 0.00100 -0.00055
Cu3 0.00515 0.00360 -0.00329
Cu4 0.00088 -0.00219 0.00032
Ag1 -0.00144 0.03175 0.00345
Ag2 0.00157 -0.00024 -0.00080

Cl1 moved by -0.00391 -0.01448 0.00000; energy -90911.255749
Li1 -0.00007 -0.00009 0.00149
Li2 -0.00004 -0.00006 0.00054
Li3 0.00013 0.00022 0.00065
Li4 -0.00022 0.00027 -0.00043
Li5 -0.00011 0.00025 0.00000
Li6 0.00025 -0.00001 -0.00103
Li7 -0.00001 0.00005 0.00066
Li8 0.00012 0.00019 -0.00102
Li9 -0.00003 -0.00013 0.00087
Li10 0.00032 -0.00016 0.00059
Li11 0.00007 0.00006 0.00020
Li12 -0.00023 0.00021 0.00206
Li13 -0.00002 -0.00023 0.00149
Li14 0.00040 -0.00045 0.00021
Li15 -0.00031 0.00051 0.00116
Li16 0.00030 -0.00208 0.00230
Li17 -0.00017 0.00147 0.00097
Li18 0.00034 -0.00070 0.00030
Li19 -0.00090 0.00027 -0.00012
Na1 -0.00056 0.00045 -0.00058
Na2 0.00095 0.00081 -0.00073
Na3 -0.00716 -0.01574 0.00148
Na4 -0.00067 -0.00188 -0.00178
Na5 0.00027 -0.00010 0.00001
Cl1 0.01043 0.06546 -0.00532
Cl2 0.00279 -0.00205 -0.00118
Cl3 -0.00009 0.00016 -0.00042
Cl4 -0.00002 0.00072 -0.00007
Cl5 -0.00713 -0.00620 0.00462
Cl6 0.00020 -0.00160 0.00091
Cl7 0.00261 -0.00316 0.00421
Cl8 -0.00138 -0.00076 -0.00351
Cl9 -0.00053 -0.00066 -0.00033
Cl10 0.00151 -0.00537 -0.00172
Cl11 -0.00051 -0.00082 -0.00083
Cl12 -0.00085 -0.00095 0.00194
Cl13 -0.00018 -0.00030 -0.00100
Cl14 0.00134 0.00120 -0.00060
Cl15 -0.00019 -0.00004 -0.00098
Cl16 0.00018 -0.00111 -0.00046
Cl17 0.00002 0.00004 -0.00111
Cl18 0.00001 0.00024 -0.00140
Cl19 0.00034 -0.00019 -0.00097
Cl20 -0.00180 -0.00132 -0.00315
Cl21 -0.00011 -0.00037 -0.00060
Cl22 -0.00024 0.00000 0.00027
Cl23 -0.00027 -0.00051 0.00010
Cl24 -0.00022 0.00167 -0.00175
Cl25 0.00004 -0.00052 0.00057
Cl26 0.00003 0.00026 -0.00019
Cl27 0.00009 -0.00132 0.00251
Cl28 -0.00018 0.00027 -0.00001
Cl29 -0.00145 -0.00050 0.00180
Cl30 -0.00027 0.00067 0.00075
Cl31 0.00284 0.00098 0.00172
Cl32 0.00012 -0.00008 -0.00021
K1 0.00083 0.00059 -0.00069
K2 0.00102 -0.00033 -0.00033
Cu1 -0.00250 -0.00016 -0.00218
Cu2 0.00066 -0.00063 -0.00062
Cu3 -0.00440 -0.00252 0.00399
Cu4 0.00188 0.00190 0.00059
Ag1 0.00236 -0.02646 -0.00308
Ag2 0.00036 0.00060 -0.00058

Cl1 moved by 0.00290 0.00503 0.01383; energy -90911.255825
Li1 -0.00065 -0.00004 0.00004
Li2 -0.00105 0.00018 -0.00128
Li3 0.00013 0.00017 0.00018
Li4 0.00007 0.00040 -0.00040
Li5 -0.00016 0.00008 -0.00034
Li6 0.00010 0.00021 -0.00092
Li7 -0.00007 0.00005 0.00003
Li8 -0.00002 0.00051 -0.00081
Li9 0.00022 -0.00013 0.00014
Li10 -0.00054 0.00000 -0.00141
Li11 0.00070 -0.00030 -0.00164
Li12 -0.00032 -0.00122 0.00026
Li13 0.00111 -0.00036 0.00046
Li14 0.00072 0.00079 0.00115
Li15 0.00070 0.00011 0.00042
Li16 -0.00270 0.00175 -0.00034
Li17 -0.00057 -0.00042 0.00107
Li18 -0.00060 0.00007 0.00096
Li19 -0.00036 0.00036 0.00048
Na1 0.00016 -0.00013 -0.00118
Na2 0.00036 -0.00079 -0.00070
Na3 0.00251 0.00477 0.00050
Na4 0.00189 -0.00041 0.00641
Na5 -0.00045 0.00009 0.00080
Cl1 0.02332 -0.02650 -0.05562
Cl2 -0.00365 0.00166 0.00426
Cl3 0.00086 -0.00125 -0.00109
Cl4 -0.00027 0.00014 0.00076
Cl5 -0.00020 -0.00363 -0.00188
Cl6 -0.00093 -0.00031 0.00016
Cl7 -0.00014 -0.00092 -0.00183
Cl8 0.00205 0.00255 0.00490
Cl9 -0.00075 0.00018 -0.00018
Cl10 -0.00008 0.00417 0.00022
Cl11 -0.00028 0.00009 -0.00044
Cl12 -0.00105 0.00009 0.00114
Cl13 0.00010 0.00039 -0.00052
Cl14 0.00047 -0.00161 0.00016
Cl15 -0.00044 0.00041 -0.00010
Cl16 0.00006 -0.00018 -0.00087
Cl17 0.00017 0.00048 0.00058
Cl18 0.00041 -0.00038 -0.00090
Cl19 0.00021 -0.00004 -0.00010
Cl20 0.00249 0.00196 0.00044
Cl21 0.00000 0.00025 0.00093
Cl22 -0.00001 -0.00060 0.00035
Cl23 -0.00023 0.00019 0.00070
Cl24 0.00210 -0.00058 0.01369
Cl25 -0.00011 -0.00031 0.00064
Cl26 0.00013 -0.00020 0.00044
Cl27 -0.00001 -0.00110 0.00109
Cl28 -0.00042 -0.00016 -0.00009
Cl29 -0.00067 -0.00094 0.00051
Cl30 -0.00017 0.00024 0.00121
Cl31 0.00385 -0.00139 0.00057
Cl32 0.00008 -0.00019 0.00009
K1 0.00086 -0.00040 -0.00039
K2 -0.00205 -0.00030 0.00015
Cu1 -0.00151 -0.00026 -0.00067
Cu2 0.00098 0.00047 -0.00055
Cu3 -0.02796 0.01008 0.02696
Cu4 0.00037 -0.00035 0.00075
Ag1 0.00003 0.01236 0.00057
Ag2 0.00117 0.00015 0.00005

Cl1 moved by -0.00290 -0.00503 -0.01383; energy -90911.255812
Li1 0.00016 -0.00002 0.00143
Li2 0.00077 -0.00031 0.00205
Li3 0.00009 0.00019 0.00127
Li4 0.00009 -0.00002 0.00077
Li5 -0.00013 0.00011 0.00069
Li6 -0.00015 -0.00017 0.00017
Li7 0.00009 0.00000 0.00147
Li8 0.00010 0.00018 -0.00012
Li9 -0.00022 -0.00003 0.00150
Li10 0.00030 0.00008 0.00119
Li11 -0.00003 0.00033 0.00062
Li12 -0.00008 0.00108 0.00189
Li13 -0.00100 0.00012 0.00193
Li14 0.00005 -0.00107 0.00142
Li15 -0.00021 0.00018 0.00087
Li16 0.00287 -0.00143 0.00348
Li17 -0.00014 0.00051 0.00068
Li18 -0.00030 0.00000 0.00079
Li19 -0.00035 0.00011 0.00105
Na1 -0.00058 0.00050 -0.00045
Na2 0.00086 0.00024 -0.00096
Na3 -0.00194 -0.00544 -0.00116
Na4 -0.00189 0.00024 -0.00815
Na5 0.00023 0.00014 -0.00094
Cl1 -0.02413 0.02553 0.05743
Cl2 0.00214 -0.00189 -0.00005
Cl3 -0.00060 -0.00030 0.00018
Cl4 0.00019 0.00041 -0.00095
Cl5 0.00041 0.00321 0.00099
Cl6 -0.00062 -0.00076 0.00206
Cl7 -0.00028 0.00112 -0.00117
Cl8 -0.00176 -0.00251 -0.00383
Cl9 -0.00009 -0.00016 -0.00072
Cl10 0.00073 -0.00480 -0.00011
Cl11 -0.00055 -0.00019 -0.00147
Cl12 -0.00083 -0.00058 0.00245
Cl13 -0.00031 0.00023 -0.00144
Cl14 -0.00040 0.00129 -0.00031
Cl15 0.00001 -0.00030 -0.00133
Cl16 -0.00013 -0.00043 0.00012
Cl17 -0.00032 -0.00033 -0.00177
Cl18 -0.00051 0.00006 -0.00181
Cl19 0.00037 -0.00031 -0.00132
Cl20 -0.00221 -0.00195 -0.00244
Cl21 -0.00001 -0.00031 -0.00189
Cl22 -0.00021 0.00037 -0.00099
Cl23 -0.00013 -0.00031 -0.00045
Cl24 -0.00312 0.00087 -0.01660
Cl25 0.00001 -0.00019 0.00012
Cl26 -0.00012 0.00023 -0.00108
Cl27 0.00007 0.00131 -0.00016
Cl28 0.00013 0.00030 -0.00079
Cl29 0.00012 0.00024 0.00108
Cl30 -0.00014 0.00033 0.00042
Cl31 -0.00158 0.00278 0.00128
Cl32 0.00015 0.00002 -0.00090
K1 0.00090 -0.00012 -0.00090
K2 0.00089 0.00047 -0.00191
Cu1 -0.00235 -0.00076 -0.00310
Cu2 0.00059 -0.00010 -0.00062
Cu3 0.03067 -0.00918 -0.02770
Cu4 0.00238 0.00008 0.00017
Ag1 0.00126 -0.00907 -0.00056
Ag2 0.00077 0.00021 -0.00141

Cl2 moved by 0.01500 0.00000 0.00000; energy -90911.255853
Li1 0.00005 -0.00013 0.00087
Li2 -0.00035 -0.00005 0.00018
Li3 0.00054 0.00019 0.00070
Li4 -0.00018 0.00024 0.00030
Li5 -0.00030 0.00004 0.00030
Li6 0.00003 -0.00022 -0.00029
Li7 -0.00008 0.00012 0.00078
Li8 -0.00011 -0.00044 -0.00056
Li9 0.00066 -0.00040 0.00145
Li10 -0.00170 0.00069 -0.00055
Li11 0.00215 0.00032 -0.00188
Li12 -0.00039 0.00001 0.00110
Li13 -0.00013 0.00003 0.00141
Li14 0.00021 -0.00012 0.00143
Li15 0.00024 0.00021 0.00072
Li16 0.00081 0.00015 0.00162
Li17 -0.00002 -0.00018 0.00123
Li18 -0.00083 0.00012 0.00060
Li19 -0.00009 0.00018 0.00088
Na1 0.00701 -0.00266 -0.00577
Na2 -0.00073 -0.00089 -0.00082
Na3 0.00037 -0.00051 -0.00056
Na4 -0.00026 0.00094 -0.00153
Na5 -0.00014 -0.00027 -0.00009
Cl1 0.00237 -0.00476 -0.00157
Cl2 -0.05101 -0.01592 0.02642
Cl3 0.00098 0.00135 0.00231
Cl4 -0.00107 -0.00091 0.00110
Cl5 0.00038 -0.00014 -0.00046
Cl6 0.00266 0.00385 -0.00046
Cl7 -0.00005 0.00005 -0.00202
Cl8 0.00909 -0.00175 0.00395
Cl9 -0.00029 -0.00007 -0.00038
Cl10 0.00091 -0.00056 0.00028
Cl11 -0.00031 -0.00003 -0.00117
Cl12 0.00480 -0.00416 0.00313
Cl13 -0.00030 0.00041 -0.00100
Cl14 0.00027 -0.00009 -0.00018
Cl15 -0.00005 -0.00002 -0.00116
Cl16 -0.00058 -0.00089 -0.00003
Cl17 0.00000 0.00001 -0.00016
Cl18 -0.00030 -0.00016 -0.00112
Cl19 -0.00026 -0.00028 -0.00178
Cl20 -0.00012 0.00026 -0.00107
Cl21 0.00070 -0.00012 -0.00063
Cl22 0.00003 -0.00005 -0.00037
Cl23 0.00036 0.00139 0.00134
Cl24 -0.00049 0.00010 -0.00161
Cl25 -0.00022 -0.00090 0.00017
Cl26 0.00071 0.00004 -0.00048
Cl27 0.00039 -0.00004 0.00043
Cl28 -0.00001 0.00005 -0.00058
Cl29 -0.00102 0.00058 -0.00028
Cl30 0.00911 0.00343 -0.00552
Cl31 0.00147 0.00066 0.00124
Cl32 -0.00027 0.00026 -0.00057
K1 0.00190 0.00171 -0.00116
K2 -0.00269 -0.00023 -0.00125
Cu1 -0.00197 0.00032 -0.00254
Cu2 0.00668 0.01714 -0.00070
Cu3 0.00019 0.00021 0.00078
Cu4 0.00075 -0.00009 0.00076
Ag1 0.00950 0.00207 -0.01340
Ag2 0.00098 -0.00009 -0.00173

Cl2 moved by -0.01500 0.00000 0.00000; energy -90911.255877
Li1 -0.00055 0.00008 0.00060
Li2 0.00008 -0.00008 0.00059
Li3 -0.00032 0.00018 0.00075
Li4 0.00035 0.00014 0.00007
Li5 0.00000 0.00015 0.00005
Li6 -0.00009 0.00025 -0.00046
Li7 0.00011 -0.00007 0.00074
Li8 0.00019 0.00113 -0.00037
Li9 -0.00068 0.00023 0.00019
Li10 0.00148 -0.00061 0.00032
Li11 -0.00140 -0.00029 0.00097
Li12 -0.00001 -0.00016 0.00105
Li13 0.00025 -0.00026 0.00099
Li14 0.00057 -0.00016 0.00115
Li15 0.00026 0.00009 0.00058
Li16 -0.00064 0.00018 0.00154
Li17 -0.00069 0.00027 0.00053
Li18 -0.00008 -0.00005 0.00116
Li19 -0.00062 0.00028 0.00065
Na1 -0.00784 0.00327 0.00453
Na2 0.00196 0.00035 -0.00084
Na3 0.00021 -0.00017 -0.00017
Na4 0.00013 -0.00098 -0.00083
Na5 -0.00008 0.00050 -0.00006
Cl1 -0.00145 0.00359 0.00248
Cl2 0.04917 0.01578 -0.02199
Cl3 -0.00072 -0.00293 -0.00324
Cl4 0.00095 0.00150 -0.00137
Cl5 -0.00015 -0.00022 -0.00044
Cl6 -0.00419 -0.00486 0.00267
Cl7 -0.00037 0.00014 -0.00100
Cl8 -0.00859 0.00168 -0.00288
Cl9 -0.00055 0.00008 -0.00052
Cl10 -0.00028 -0.00002 -0.00017
Cl11 -0.00053 -0.00007 -0.00076
Cl12 -0.00681 0.00379 0.00043
Cl13 0.00008 0.00020 -0.00096
Cl14 -0.00024 -0.00023 0.00002
Cl15 -0.00039 0.00014 -0.00027
Cl16 0.00051 0.00027 -0.00072
Cl17 -0.00016 0.00014 -0.00103
Cl18 0.00021 -0.00017 -0.00159
Cl19 0.00085 -0.00007 0.00034
Cl20 0.00046 -0.00021 -0.00090
Cl21 -0.00071 0.00006 -0.00032
Cl22 -0.00025 -0.00017 -0.00028
Cl23 -0.00072 -0.00150 -0.00108
Cl24 -0.00053 0.00017 -0.00098
Cl25 0.00012 0.00039 0.00060
Cl26 -0.00071 -0.00002 -0.00016
Cl27 -0.00034 0.00027 0.00052
Cl28 -0.00028 0.00010 -0.00031
Cl29 0.00050 -0.00130 0.00187
Cl30 -0.00953 -0.00294 0.00725
Cl31 0.00079 0.00075 0.00064
Cl32 0.00050 -0.00042 -0.00024
K1 -0.00016 -0.00226 -0.00013
K2 0.00155 0.00041 -0.00052
Cu1 -0.00190 -0.00134 -0.00123
Cu2 -0.00496 -0.01708 -0.00034
Cu3 0.00090 0.00079 -0.00032
Cu4 0.00201 -0.00019 0.00016
Ag1 -0.00767 0.00104 0.01270
Ag2 0.00097 0.00045 0.00034

Cl2 moved by 0.00391 0.01448 0.00000; energy -90911.255546
Li1 -0.00029 0.00009 0.00072
Li2 -0.00052 0.00003 -0.00023
Li3 0.00026 -0.00010 -0.00003
Li4 0.00051 -0.00016 -0.00008
Li5 -0.00017 -0.00007 0.00048
Li6 -0.00038 -0.00159 -0.00046
Li7 0.00085 0.00005 0.00202
Li8 -0.00021 -0.00110 -0.00061
Li9 -0.00023 0.00014 0.00187
Li10 -0.00105 0.00074 0.00025
Li11 0.00036 0.00293 -0.00164
Li12 -0.00025 -0.00014 0.00125
Li13 0.00016 0.00000 0.00111
Li14 0.00041 -0.00008 0.00145
Li15 0.00033 0.00006 0.00114
Li16 0.00033 0.00019 0.00122
Li17 -0.00034 -0.00005 0.00152
Li18 -0.00078 0.00023 0.00053
Li19 -0.00038 0.00012 0.00103
Na1 -0.00086 0.00255 -0.00013
Na2 0.00000 -0.00024 -0.00115
Na3 0.00032 -0.00128 -0.00057
Na4 0.00096 -0.00041 -0.00142
Na5 -0.00036 -0.00066 -0.00023
Cl1 -0.00046 0.00068 0.00126
Cl2 -0.02821 -0.08724 0.02376
Cl3 0.00130 -0.00065 0.00241
Cl4 -0.00504 0.00761 -0.01195
Cl5 0.00023 -0.00064 -0.00050
Cl6 0.00148 0.00201 -0.00004
Cl7 -0.00016 -0.00027 -0.00190
Cl8 0.00142 -0.00161 0.00117
Cl9 -0.00041 -0.00008 -0.00068
Cl10 0.00052 0.00009 -0.00021
Cl11 -0.00044 -0.00002 -0.00131
Cl12 -0.00320 -0.00012 0.00149
Cl13 0.00003 0.00018 -0.00170
Cl14 0.00014 -0.00004 -0.00008
Cl15 -0.00018 -0.00005 -0.00122
Cl16 -0.00012 0.00051 -0.00121
Cl17 -0.00010 -0.00034 -0.00057
Cl18 -0.00012 -0.00015 -0.00097
Cl19 0.00001 -0.00089 -0.00013
Cl20 0.00018 0.00035 -0.00108
Cl21 0.00008 -0.00037 -0.00034
Cl22 -0.00004 0.00072 -0.00058
Cl23 0.00152 0.00178 0.00223
Cl24 -0.00047 0.00009 -0.00119
Cl25 -0.00072 0.00093 0.00117
Cl26 0.00013 0.00066 -0.00053
Cl27 -0.00007 0.00084 0.00069
Cl28 -0.00020 0.00013 -0.00033
Cl29 0.00199 0.00551 -0.00134
Cl30 0.00926 0.00299 -0.00561
Cl31 0.00121 0.00128 0.00107
Cl32 0.00028 0.00066 -0.00056
K1 0.00313 0.01396 -0.00158
K2 -0.00174 0.00056 -0.00141
Cu1 -0.00178 -0.00097 -0.00193
Cu2 0.01653 0.04950 -0.00195
Cu3 0.00069 0.00059 -0.00007
Cu4 0.00093 -0.00004 0.00108
Ag1 0.00312 -0.00038 -0.00293
Ag2 0.00061 0.00095 -0.00045

Cl2 moved by -0.00391 -0.01448 0.00000; energy -90911.255532
Li1 -0.00021 -0.00015 0.00075
Li2 0.00023 -0.00015 0.00100
Li3 -0.00003 0.00046 0.00148
Li4 -0.00034 0.00054 0.00046
Li5 -0.00013 0.00025 -0.00011
Li6 0.00033 0.00159 -0.00028
Li7 -0.00082 0.00000 -0.00049
Li8 0.00028 0.00175 -0.00032
Li9 0.00022 -0.00031 -0.00020
Li10 0.00080 -0.00066 -0.00045
Li11 0.00031 -0.00286 0.00062
Li12 -0.00015 -0.00001 0.00090
Li13 -0.00003 -0.00023 0.00129
Li14 0.00037 -0.00020 0.00114
Li15 0.00017 0.00023 0.00016
Li16 -0.00015 0.00016 0.00194
Li17 -0.00037 0.00013 0.00024
Li18 -0.00013 -0.00016 0.00124
Li19 -0.00033 0.00034 0.00052
Na1 0.00048 -0.00220 -0.00155
Na2 0.00121 -0.00029 -0.00052
Na3 0.00025 0.00059 -0.00017
Na4 -0.00109 0.00037 -0.00094
Na5 0.00013 0.00088 0.00007
Cl1 0.00136 -0.00178 -0.00031
Cl2 0.02853 0.09129 -0.02104
Cl3 -0.00106 -0.00092 -0.00334
Cl4 0.00503 -0.00715 0.01192
Cl5 0.00002 0.00027 -0.00040
Cl6 -0.00301 -0.00306 0.00225
Cl7 -0.00028 0.00046 -0.00116
Cl8 -0.00120 0.00157 -0.00020
Cl9 -0.00043 0.00009 -0.00023
Cl10 0.00012 -0.00067 0.00032
Cl11 -0.00039 -0.00008 -0.00062
Cl12 0.00131 -0.00038 0.00212
Cl13 -0.00025 0.00044 -0.00027
Cl14 -0.00011 -0.00028 -0.00008
Cl15 -0.00026 0.00017 -0.00022
Cl16 0.00005 -0.00111 0.00045
Cl17 -0.00006 0.00048 -0.00064
Cl18 0.00003 -0.00018 -0.00174
Cl19 0.00057 0.00052 -0.00131
Cl20 0.00016 -0.00030 -0.00089
Cl21 -0.00009 0.00030 -0.00062
Cl22 -0.00018 -0.00094 -0.00008
Cl23 -0.00184 -0.00187 -0.00193
Cl24 -0.00054 0.00018 -0.00141
Cl25 0.00061 -0.00143 -0.00039
Cl26 -0.00013 -0.00062 -0.00012
Cl27 0.00012 -0.00062 0.00026
Cl28 -0.00009 0.00001 -0.00057
Cl29 -0.00258 -0.00639 0.00295
Cl30 -0.00968 -0.00245 0.00733
Cl31 0.00106 0.00014 0.00081
Cl32 -0.00005 -0.00082 -0.00026
K1 -0.00123 -0.01351 0.00019
K2 0.00058 -0.00038 -0.00039
Cu1 -0.00207 -0.00005 -0.00186
Cu2 -0.01673 -0.05405 0.00199
Cu3 0.00040 0.00042 0.00054
Cu4 0.00181 -0.00024 -0.00015
Ag1 -0.00188 0.00344 0.00320
Ag2 0.00136 -0.00062 -0.00088

Cl2 moved by 0.00290 0.00503 0.01383; energy -90911.256026
Li1 -0.00071 0.00001 -0.00060
Li2 -0.00046 -0.00009 -0.00066
Li3 0.00020 -0.00065 -0.00022
Li4 0.00039 0.00008 0.00005
Li5 -0.00019 0.00012 -0.00051
Li6 -0.00005 -0.00003 0.00006
Li7 -0.00037 0.00022 -0.00025
Li8 -0.00007 0.00027 0.00003
Li9 0.00054 0.00055 0.00013
Li10 -0.00016 0.00010 -0.00047
Li11 -0.00191 0.00144 -0.00193
Li12 -0.00021 -0.00010 0.00032
Li13 0.00082 -0.00035 0.00018
Li14 0.00084 -0.00024 0.00046
Li15 0.00023 0.00030 -0.00007
Li16 0.00037 -0.00032 0.00049
Li17 -0.00022 0.00041 0.00028
Li18 -0.00092 0.00011 -0.00030
Li19 -0.00051 0.00034 -0.00030
Na1 -0.00346 0.00232 0.00333
Na2 0.00000 -0.00054 0.00022
Na3 0.00023 -0.00053 -0.00002
Na4 -0.00019 0.00029 -0.00005
Na5 -0.00034 -0.00036 0.00019
Cl1 -0.00176 0.00312 0.00179
Cl2 0.00632 -0.01750 -0.02786
Cl3 0.00310 0.00340 0.00370
Cl4 0.00201 -0.00489 0.00390
Cl5 0.00029 -0.00035 -0.00030
Cl6 -0.00229 -0.00211 0.00114
Cl7 -0.00090 -0.00014 0.00172
Cl8 0.00331 -0.00082 -0.00077
Cl9 -0.00025 -0.00017 0.00047
Cl10 0.00024 -0.00020 0.00026
Cl11 -0.00046 -0.00022 -0.00026
Cl12 0.00117 -0.00161 -0.00005
Cl13 -0.00007 -0.00008 -0.00002
Cl14 0.00016 -0.00001 0.00085
Cl15 -0.00039 -0.00014 -0.00006
Cl16 -0.00024 -0.00198 0.00009
Cl17 0.00045 -0.00006 0.00038
Cl18 0.00011 0.00014 -0.00012
Cl19 -0.00080 0.00016 0.00395
Cl20 0.00006 0.00028 -0.00034
Cl21 -0.00018 0.00012 -0.00024
Cl22 0.00008 -0.00022 0.00069
Cl23 0.00182 0.00255 0.00167
Cl24 -0.00048 0.00029 -0.00047
Cl25 -0.00057 0.00101 0.00045
Cl26 0.00003 -0.00005 -0.00008
Cl27 0.00022 0.00003 -0.00039
Cl28 -0.00024 0.00033 0.00025
Cl29 0.00064 0.00415 -0.00019
Cl30 -0.00179 -0.00046 0.00034
Cl31 0.00108 0.00075 0.00027
Cl32 -0.00007 -0.00003 0.00012
K1 0.00112 0.00323 0.00059
K2 -0.00131 0.00000 0.00022
Cu1 -0.00200 -0.00022 -0.00154
Cu2 0.00334 0.00755 -0.00074
Cu3 0.00073 0.00071 -0.00042
Cu4 0.00127 -0.00003 0.00020
Ag1 -0.00862 0.00052 0.01083
Ag2 0.00103 -0.00041 -0.00042

Cl2 moved by -0.00290 -0.00503 -0.01383; energy -90911.255974
Li1 0.00021 -0.00007 0.00206
Li2 0.00017 -0.00003 0.00143
Li3 0.00002 0.00100 0.00167
Li4 -0.00022 0.00030 0.00033
Li5 -0.00010 0.00007 0.00087
Li6 -0.00001 0.00006 -0.00081
Li7 0.00039 -0.00017 0.00177
Li8 0.00015 0.00040 -0.00096
Li9 -0.00055 -0.00071 0.00152
Li10 -0.00008 -0.00002 0.00026
Li11 0.00272 -0.00140 0.00115
Li12 -0.00019 -0.00005 0.00182
Li13 -0.00069 0.00012 0.00221
Li14 -0.00007 -0.00004 0.00212
Li15 0.00027 0.00000 0.00136
Li16 -0.00020 0.00066 0.00267
Li17 -0.00049 -0.00034 0.00146
Li18 0.00002 -0.00005 0.00206
Li19 -0.00020 0.00012 0.00184
Na1 0.00284 -0.00187 -0.00487
Na2 0.00122 0.00001 -0.00187
Na3 0.00034 -0.00014 -0.00072
Na4 0.00005 -0.00034 -0.00230
Na5 0.00011 0.00060 -0.00035
Cl1 0.00270 -0.00428 -0.00085
Cl2 -0.00834 0.01696 0.03220
Cl3 -0.00293 -0.00507 -0.00474
Cl4 -0.00212 0.00541 -0.00416
Cl5 -0.00005 0.00000 -0.00060
Cl6 0.00072 0.00099 0.00110
Cl7 0.00047 0.00035 -0.00480
Cl8 -0.00306 0.00078 0.00171
Cl9 -0.00059 0.00019 -0.00136
Cl10 0.00039 -0.00039 -0.00014
Cl11 -0.00037 0.00012 -0.00167
Cl12 -0.00304 0.00111 0.00368
Cl13 -0.00014 0.00069 -0.00194
Cl14 -0.00014 -0.00031 -0.00101
Cl15 -0.00005 0.00025 -0.00137
Cl16 0.00017 0.00137 -0.00084
Cl17 -0.00059 0.00020 -0.00158
Cl18 -0.00020 -0.00047 -0.00259
Cl19 0.00135 -0.00051 -0.00527
Cl20 0.00028 -0.00023 -0.00163
Cl21 0.00017 -0.00019 -0.00073
Cl22 -0.00030 -0.00001 -0.00134
Cl23 -0.00213 -0.00262 -0.00139
Cl24 -0.00053 -0.00002 -0.00212
Cl25 0.00047 -0.00150 0.00032
Cl26 -0.00002 0.00009 -0.00057
Cl27 -0.00016 0.00018 0.00133
Cl28 -0.00006 -0.00018 -0.00114
Cl29 -0.00119 -0.00488 0.00177
Cl30 0.00155 0.00104 0.00123
Cl31 0.00119 0.00067 0.00161
Cl32 0.00030 -0.00013 -0.00094
K1 0.00064 -0.00373 -0.00191
K2 0.00015 0.00017 -0.00202
Cu1 -0.00186 -0.00079 -0.00224
Cu2 -0.00168 -0.00695 -0.00025
Cu3 0.00037 0.00029 0.00089
Cu4 0.00149 -0.00025 0.00071
Ag1 0.01056 0.00268 -0.01101
Ag2 0.00085 0.00084 -0.00105

Cl3 moved by 0.01500 0.00000 0.00000; energy -90911.255949
Li1 0.00040 -0.00002 0.00083
Li2 -0.00033 0.00005 0.00058
Li3 0.00053 0.00005 0.00090
Li4 -0.00015 0.00024 0.00018
Li5 -0.00028 0.00018 0.00008
Li6 -0.00003 0.00002 -0.00033
Li7 -0.00012 -0.00002 0.00082
Li8 0.00025 0.00024 -0.00021
Li9 0.00025 -0.00014 0.00087
Li10 -0.00024 0.00009 0.00000
Li11 -0.00003 0.00009 -0.00072
Li12 -0.00075 0.00011 0.00128
Li13 -0.00038 0.00001 0.00067
Li14 -0.00113 0.00022 0.00114
Li15 0.00040 -0.00042 0.00067
Li16 0.00808 -0.00135 -0.00346
Li17 -0.00031 -0.00048 0.00076
Li18 0.00276 0.00009 0.00026
Li19 0.00037 -0.00018 0.00135
Na1 0.00022 0.00012 -0.00076
Na2 0.00032 -0.00006 -0.00072
Na3 -0.00013 0.00031 -0.00071
Na4 -0.00054 0.00001 -0.00130
Na5 0.00293 0.00599 -0.00119
Cl1 0.00286 -0.00097 0.00093
Cl2 0.00011 0.00087 0.00484
Cl3 -0.03897 -0.00926 0.01402
Cl4 0.00002 0.00021 -0.00002
Cl5 0.00564 -0.00216 0.00075
Cl6 -0.00022 -0.00064 0.00105
Cl7 0.00607 0.00426 -0.00542
Cl8 0.00111 -0.00022 -0.00007
Cl9 -0.00119 -0.00099 0.00034
Cl10 0.00073 -0.00024 0.00011
Cl11 0.00039 -0.00022 -0.00092
Cl12 -0.00081 -0.00091 0.00105
Cl13 -0.00054 0.00057 -0.00112
Cl14 0.00299 0.00324 0.00284
Cl15 0.00007 0.00016 -0.00048
Cl16 -0.00079 0.00034 -0.00022
Cl17 0.00005 -0.00001 -0.00082
Cl18 -0.00129 -0.00024 -0.00341
Cl19 -0.00001 -0.00018 -0.00050
Cl20 0.00030 -0.00336 -0.00235
Cl21 0.00012 -0.00010 -0.00059
Cl22 0.00006 -0.00014 -0.00074
Cl23 -0.00008 -0.00006 0.00002
Cl24 0.00072 -0.00023 -0.00160
Cl25 -0.00022 -0.00014 0.00031
Cl26 0.00014 0.00001 -0.00042
Cl27 0.00027 0.00003 0.00035
Cl28 0.00011 -0.00006 0.00012
Cl29 -0.00081 -0.00113 0.00142
Cl30 -0.00064 0.00036 0.00047
Cl31 0.00175 0.00139 0.00057
Cl32 -0.00010 0.00005 -0.00038
K1 0.00111 -0.00057 -0.00065
K2 0.00937 -0.00184 -0.00808
Cu1 -0.00206 -0.00055 -0.00219
Cu2 0.00111 0.00039 -0.00085
Cu3 -0.00089 0.00010 0.00059
Cu4 0.00091 0.00060 0.00035
Ag1 -0.00045 0.00108 -0.00054
Ag2 0.00095 0.00542 0.00028

Cl3 moved by -0.01500 0.00000 0.00000; energy -90911.255945
Li1 -0.00091 -0.00004 0.00063
Li2 0.00005 -0.00018 0.00019
Li3 -0.00031 0.00032 0.00055
Li4 0.00032 0.00014 0.00020
Li5 -0.00002 0.00001 0.00027
Li6 -0.00002 0.00002 -0.00042
Li7 0.00015 0.00007 0.00069
Li8 -0.00017 0.00044 -0.00072
Li9 -0.00026 -0.00003 0.00078
Li10 0.00001 -0.00001 -0.00022
Li11 0.00070 -0.00006 -0.00029
Li12 0.00035 -0.00026 0.00087
Li13 0.00050 -0.00024 0.00174
Li14 0.00190 -0.00050 0.00146
Li15 0.00010 0.00072 0.00062
Li16 -0.00735 0.00151 0.00609
Li17 -0.00039 0.00055 0.00099
Li18 -0.00382 0.00004 0.00127
Li19 -0.00106 0.00065 0.00019
Na1 -0.00064 0.00025 -0.00087
Na2 0.00090 -0.00048 -0.00095
Na3 0.00070 -0.00098 -0.00002
Na4 0.00040 -0.00005 -0.00106
Na5 -0.00309 -0.00582 0.00104
Cl1 -0.00190 -0.00016 0.00003
Cl2 -0.00159 -0.00112 -0.00063
Cl3 0.03935 0.00791 -0.01455
Cl4 -0.00010 0.00034 -0.00018
Cl5 -0.00552 0.00186 -0.00168
Cl6 -0.00135 -0.00043 0.00119
Cl7 -0.00643 -0.00395 0.00230
Cl8 -0.00087 0.00020 0.00104
Cl9 0.00038 0.00097 -0.00119
Cl10 -0.00009 -0.00035 0.00001
Cl11 -0.00122 0.00013 -0.00101
Cl12 -0.00104 0.00040 0.00252
Cl13 0.00032 0.00005 -0.00084
Cl14 -0.00300 -0.00361 -0.00305
Cl15 -0.00051 -0.00005 -0.00096
Cl16 0.00073 -0.00092 -0.00054
Cl17 -0.00020 0.00016 -0.00037
Cl18 0.00117 -0.00008 0.00076
Cl19 0.00059 -0.00017 -0.00093
Cl20 0.00002 0.00341 0.00038
Cl21 -0.00013 0.00003 -0.00037
Cl22 -0.00029 -0.00009 0.00009
Cl23 -0.00027 -0.00007 0.00024
Cl24 -0.00173 0.00050 -0.00100
Cl25 0.00012 -0.00037 0.00045
Cl26 -0.00013 0.00002 -0.00022
Cl27 -0.00021 0.00018 0.00059
Cl28 -0.00040 0.00021 -0.00102
Cl29 0.00025 0.00044 0.00018
Cl30 0.00034 0.00021 0.00116
Cl31 0.00051 0.00002 0.00131
Cl32 0.00032 -0.00022 -0.00043
K1 0.00065 0.00006 -0.00064
K2 -0.01100 0.00213 0.00677
Cu1 -0.00180 -0.00046 -0.00159
Cu2 0.00044 -0.00002 -0.00032
Cu3 0.00198 0.00092 -0.00012
Cu4 0.00184 -0.00089 0.00057
Ag1 0.00183 0.00204 0.00069
Ag2 0.00088 -0.00528 -0.00168

Cl3 moved by 0.00391 0.01448 0.00000; energy -90911.255543
Li1 -0.00034 -0.00030 -0.00068
Li2 0.00003 0.00010 0.00013
Li3 -0.00002 0.00033 0.00057
Li4 0.00001 0.00014 0.00024
Li5 0.00074 0.00000 0.00123
Li6 0.00027 -0.00010 0.00030
Li7 -0.00002 -0.00021 0.00084
Li8 -0.00006 0.00030 0.00016
Li9 -0.00002 -0.00021 0.00090
Li10 -0.00008 0.00009 -0.00019
Li11 -0.00009 0.00006 -0.00127
Li12 0.00077 -0.00050 0.00036
Li13 -0.00032 0.00007 0.00021
Li14 -0.00072 0.00050 0.00200
Li15 -0.00022 -0.00180 0.00032
Li16 0.00204 0.00317 0.00064
Li17 -0.00074 -0.00223 0.00072
Li18 -0.00048 0.00391 -0.00035
Li19 -0.00056 0.00044 0.00207
Na1 -0.00011 0.00029 -0.00155
Na2 0.00110 -0.00033 -0.00115
Na3 0.00131 -0.00109 0.00014
Na4 -0.00025 0.00017 -0.00096
Na5 0.00613 0.01923 -0.00229
Cl1 0.00032 -0.00139 0.00051
Cl2 0.00157 -0.00030 0.00700
Cl3 -0.01836 -0.09094 -0.00129
Cl4 -0.00012 0.00001 -0.00009
Cl5 0.00011 -0.00141 -0.00043
Cl6 -0.00060 0.00021 0.00100
Cl7 0.00858 0.00206 -0.00713
Cl8 0.00046 -0.00025 0.00054
Cl9 -0.00419 0.00488 -0.00883
Cl10 0.00022 0.00055 -0.00016
Cl11 -0.00036 0.00094 -0.00086
Cl12 -0.00429 0.00363 0.00563
Cl13 0.00017 0.00121 -0.00086
Cl14 0.00461 0.00276 0.00349
Cl15 -0.00011 0.00099 -0.00069
Cl16 -0.00110 -0.00178 0.00037
Cl17 -0.00015 0.00015 -0.00016
Cl18 -0.00055 -0.00179 -0.00036
Cl19 0.00023 -0.00013 -0.00020
Cl20 -0.00321 0.00634 0.00237
Cl21 -0.00006 -0.00009 -0.00022
Cl22 -0.00010 -0.00024 -0.00082
Cl23 -0.00014 0.00013 0.00026
Cl24 -0.00033 -0.00059 -0.00096
Cl25 0.00006 0.00008 0.00040
Cl26 0.00000 0.00007 -0.00048
Cl27 -0.00032 0.00060 0.00039
Cl28 -0.00021 -0.00052 -0.00040
Cl29 -0.00123 0.00167 -0.00233
Cl30 -0.00024 -0.00007 0.00067
Cl31 0.00213 0.00140 0.00007
Cl32 0.00030 -0.00017 -0.00111
K1 0.00058 -0.00139 -0.00058
K2 -0.00015 0.00139 -0.00093
Cu1 -0.00236 -0.00159 -0.00152
Cu2 0.00116 0.00119 -0.00047
Cu3 -0.00034 0.00115 0.00037
Cu4 0.00162 -0.00034 0.00035
Ag1 -0.00014 0.00206 -0.00051
Ag2 0.00815 0.04751 0.00558

Cl3 moved by -0.00391 -0.01448 0.00000; energy -90911.255574
Li1 -0.00016 0.00024 0.00215
Li2 -0.00030 -0.00023 0.00063
Li3 0.00023 0.00004 0.00088
Li4 0.00016 0.00024 0.00013
Li5 -0.00103 0.00019 -0.00086
Li6 -0.00033 0.00014 -0.00105
Li7 0.00004 0.00026 0.00067
Li8 0.00015 0.00038 -0.00110
Li9 0.00001 0.00005 0.00074
Li10 -0.00015 -0.00001 -0.00003
Li11 0.00075 -0.00003 0.00025
Li12 -0.00117 0.00035 0.00179
Li13 0.00045 -0.00031 0.00219
Li14 0.00149 -0.00077 0.00059
Li15 0.00071 0.00211 0.00096
Li16 -0.00191 -0.00282 0.00256
Li17 0.00005 0.00231 0.00102
Li18 -0.00044 -0.00385 0.00211
Li19 -0.00014 0.00003 -0.00053
Na1 -0.00030 0.00008 -0.00008
Na2 0.00012 -0.00020 -0.00051
Na3 -0.00074 0.00042 -0.00088
Na4 0.00010 -0.00022 -0.00139
Na5 -0.00689 -0.02059 0.00240
Cl1 0.00058 0.00028 0.00043
Cl2 -0.00301 0.00003 -0.00273
Cl3 0.01861 0.08754 -0.00018
Cl4 0.00004 0.00054 -0.00010
Cl5 0.00016 0.00104 -0.00047
Cl6 -0.00097 -0.00129 0.00123
Cl7 -0.00885 -0.00184 0.00398
Cl8 -0.00021 0.00022 0.00043
Cl9 0.00328 -0.00479 0.00778
Cl10 0.00042 -0.00113 0.00028
Cl11 -0.00048 -0.00104 -0.00107
Cl12 0.00236 -0.00405 -0.00197
Cl13 -0.00039 -0.00060 -0.00110
Cl14 -0.00467 -0.00313 -0.00371
Cl15 -0.00033 -0.00087 -0.00075
Cl16 0.00099 0.00109 -0.00109
Cl17 0.00000 0.00000 -0.00104
Cl18 0.00045 0.00147 -0.00228
Cl19 0.00036 -0.00021 -0.00122
Cl20 0.00363 -0.00640 -0.00441
Cl21 0.00005 0.00002 -0.00074
Cl22 -0.00012 0.00001 0.00017
Cl23 -0.00021 -0.00025 -0.00001
Cl24 -0.00069 0.00087 -0.00163
Cl25 -0.00016 -0.00059 0.00037
Cl26 0.00000 -0.00004 -0.00017
Cl27 0.00038 -0.00039 0.00055
Cl28 -0.00008 0.00067 -0.00049
Cl29 0.00070 -0.00239 0.00399
Cl30 -0.00007 0.00064 0.00096
Cl31 0.00012 0.00000 0.00182
Cl32 -0.00007 0.00000 0.00029
K1 0.00119 0.00088 -0.00070
K2 -0.00092 -0.00123 -0.00091
Cu1 -0.00151 0.00058 -0.00225
Cu2 0.00040 -0.00082 -0.00071
Cu3 0.00144 -0.00015 0.00010
Cu4 0.00113 0.00006 0.00056
Ag1 0.00152 0.00107 0.00066
Ag2 -0.00576 -0.04358 -0.00650

Cl3 moved by 0.00290 0.00503 0.01383; energy -90911.255911
Li1 -0.00039 -0.00126 -0.00030
Li2 0.00097 -0.00027 -0.00066
Li3 -0.00063 0.00046 -0.00073
Li4 0.00003 0.00021 -0.00042
Li5 -0.00014 0.00023 -0.00012
Li6 -0.00001 0.00034 -0.00104
Li7 -0.00009 -0.00003 0.00021
Li8 0.00023 0.00059 -0.00089
Li9 0.00003 -0.00015 0.00002
Li10 0.00011 -0.00005 -0.00088
Li11 -0.00011 -0.00024 -0.00190
Li12 0.00034 -0.00038 0.00074
Li13 -0.00022 -0.00013 0.00022
Li14 -0.00001 0.00015 0.00148
Li15 0.00017 -0.00049 0.00085
Li16 -0.00256 0.00233 0.00687
Li17 -0.00064 -0.00080 0.00114
Li18 -0.00021 0.00134 0.00356
Li19 0.00013 0.00122 0.00073
Na1 0.00000 -0.00016 -0.00190
Na2 0.00105 -0.00043 -0.00122
Na3 0.00035 -0.00030 0.00057
Na4 -0.00022 0.00019 -0.00125
Na5 0.00137 0.00534 0.00033
Cl1 0.00094 -0.00099 -0.00013
Cl2 0.00276 0.00202 0.00706
Cl3 0.00293 -0.03696 -0.03405
Cl4 0.00023 0.00004 0.00079
Cl5 0.00153 -0.00118 -0.00123
Cl6 -0.00058 -0.00028 0.00045
Cl7 0.00095 -0.00085 -0.00398
Cl8 -0.00003 0.00007 0.00114
Cl9 -0.00084 -0.00162 -0.00146
Cl10 0.00029 0.00007 -0.00072
Cl11 -0.00050 0.00027 -0.00086
Cl12 -0.00364 0.00282 0.00414
Cl13 -0.00012 0.00065 -0.00064
Cl14 0.00435 0.00337 0.00216
Cl15 -0.00003 0.00033 -0.00010
Cl16 -0.00068 -0.00151 -0.00094
Cl17 -0.00022 0.00053 0.00017
Cl18 -0.00239 0.00005 0.00920
Cl19 0.00046 0.00027 0.00039
Cl20 -0.00203 0.00469 0.00000
Cl21 -0.00007 0.00009 0.00020
Cl22 -0.00031 -0.00047 -0.00001
Cl23 -0.00020 0.00011 0.00142
Cl24 -0.00088 0.00001 -0.00115
Cl25 0.00000 -0.00012 0.00095
Cl26 -0.00003 -0.00010 0.00017
Cl27 0.00001 0.00018 0.00082
Cl28 0.00044 -0.00032 0.00027
Cl29 0.00002 -0.00314 0.00160
Cl30 -0.00039 0.00013 0.00164
Cl31 0.00104 0.00044 0.00048
Cl32 0.00016 -0.00051 0.00025
K1 0.00072 -0.00068 -0.00058
K2 -0.00721 0.00191 0.00482
Cu1 -0.00201 -0.00104 -0.00097
Cu2 0.00052 0.00086 -0.00101
Cu3 -0.00025 0.00079 0.00103
Cu4 0.00125 0.00001 0.00098
Ag1 -0.00018 0.00153 0.00123
Ag2 0.00447 0.02085 0.00102

Cl3 moved by -0.00290 -0.00503 -0.01383; energy -90911.255928
Li1 -0.00011 0.00121 0.00176
Li2 -0.00126 0.00014 0.00143
Li3 0.00086 -0.00010 0.00218
Li4 0.00014 0.00016 0.00080
Li5 -0.00016 -0.00005 0.00047
Li6 -0.00005 -0.00031 0.00030
Li7 0.00011 0.00008 0.00129
Li8 -0.00014 0.00009 -0.00004
Li9 -0.00004 -0.00001 0.00162
Li10 -0.00034 0.00012 0.00067
Li11 0.00077 0.00028 0.00088
Li12 -0.00073 0.00023 0.00140
Li13 0.00035 -0.00010 0.00218
Li14 0.00080 -0.00043 0.00110
Li15 0.00033 0.00080 0.00044
Li16 0.00298 -0.00203 -0.00382
Li17 -0.00006 0.00089 0.00061
Li18 -0.00099 -0.00114 -0.00218
Li19 -0.00083 -0.00076 0.00080
Na1 -0.00042 0.00053 0.00027
Na2 0.00017 -0.00010 -0.00044
Na3 0.00022 -0.00037 -0.00130
Na4 0.00007 -0.00023 -0.00110
Na5 -0.00158 -0.00510 -0.00042
Cl1 -0.00004 -0.00012 0.00107
Cl2 -0.00412 -0.00219 -0.00274
Cl3 -0.00254 0.03487 0.03383
Cl4 -0.00031 0.00051 -0.00099
Cl5 -0.00126 0.00081 0.00033
Cl6 -0.00099 -0.00080 0.00177
Cl7 -0.00142 0.00102 0.00096
Cl8 0.00028 -0.00010 -0.00018
Cl9 0.00002 0.00163 0.00059
Cl10 0.00034 -0.00066 0.00084
Cl11 -0.00034 -0.00038 -0.00107
Cl12 0.00173 -0.00328 -0.00052
Cl13 -0.00009 -0.00003 -0.00131
Cl14 -0.00442 -0.00377 -0.00236
Cl15 -0.00041 -0.00021 -0.00133
Cl16 0.00061 0.00089 0.00018
Cl17 0.00008 -0.00038 -0.00136
Cl18 0.00237 -0.00038 -0.01220
Cl19 0.00012 -0.00062 -0.00181
Cl20 0.00241 -0.00469 -0.00196
Cl21 0.00007 -0.00015 -0.00116
Cl22 0.00009 0.00024 -0.00064
Cl23 -0.00015 -0.00023 -0.00118
Cl24 -0.00013 0.00027 -0.00144
Cl25 -0.00010 -0.00038 -0.00019
Cl26 0.00004 0.00013 -0.00081
Cl27 0.00005 0.00003 0.00012
Cl28 -0.00074 0.00047 -0.00116
Cl29 -0.00056 0.00239 0.00000
Cl30 0.00008 0.00043 -0.00001
Cl31 0.00122 0.00098 0.00139
Cl32 0.00006 0.00035 -0.00106
K1 0.00104 0.00016 -0.00070
K2 0.00584 -0.00172 -0.00652
Cu1 -0.00185 0.00002 -0.00280
Cu2 0.00103 -0.00047 -0.00016
Cu3 0.00135 0.00021 -0.00057
Cu4 0.00151 -0.00029 -0.00006
Ag1 0.00154 0.00160 -0.00105
Ag2 -0.00248 -0.01996 -0.00261

Cl4 moved by 0.01500 0.00000 0.00000; energy -90911.255847
Li1 0.00072 -0.00020 0.00047
Li2 -0.00005 -0.00057 0.00049
Li3 0.00013 -0.00032 0.00065
Li4 -0.00035 0.00119 0.00007
Li5 -0.00148 0.00049 -0.00031
Li6 0.00285 0.00095 -0.00030
Li7 0.00387 -0.00047 0.00326
Li8 -0.00195 0.00001 0.00002
Li9 0.00350 -0.00035 0.00010
Li10 -0.00234 -0.00025 0.00034
Li11 0.00291 -0.00077 -0.00024
Li12 -0.00072 0.00008 0.00036
Li13 -0.00043 0.00004 0.00131
Li14 0.00023 -0.00004 0.00099
Li15 0.00013 0.00024 0.00064
Li16 0.00035 0.00008 0.00140
Li17 0.00004 -0.00007 0.00080
Li18 -0.00060 0.00000 0.00078
Li19 0.00036 -0.00008 0.00113
Na1 -0.00059 0.00105 -0.00081
Na2 0.00061 -0.00056 -0.00068
Na3 0.00106 -0.00051 -0.00036
Na4 0.00498 -0.00098 -0.00400
Na5 -0.00055 0.00019 -0.00069
Cl1 0.00024 -0.00052 0.00025
Cl2 -0.00173 -0.00509 0.00635
Cl3 0.00019 -0.00087 -0.00013
Cl4 -0.05239 0.00292 -0.01258
Cl5 0.00026 -0.00023 -0.00037
Cl6 -0.00116 -0.00043 0.00106
Cl7 -0.00044 0.00017 -0.00118
Cl8 0.00490 0.00371 -0.00243
Cl9 -0.00027 -0.00003 -0.00064
Cl10 0.00044 -0.00031 0.00012
Cl11 -0.00019 -0.00019 -0.00011
Cl12 -0.00043 -0.00048 0.00164
Cl13 -0.00129 0.00027 -0.00288
Cl14 0.00018 -0.00022 -0.00008
Cl15 0.00077 -0.00008 -0.00099
Cl16 0.00013 -0.00032 -0.00030
Cl17 0.00269 0.00402 0.00326
Cl18 -0.00053 0.00015 -0.00135
Cl19 0.00054 -0.00323 -0.00219
Cl20 -0.00012 0.00006 -0.00043
Cl21 0.00064 -0.00022 -0.00050
Cl22 -0.00078 -0.00211 0.00094
Cl23 -0.00072 0.00067 0.00005
Cl24 -0.00019 0.00025 -0.00092
Cl25 0.00062 -0.00050 0.00035
Cl26 0.00793 -0.00211 0.00111
Cl27 0.00015 -0.00305 -0.00124
Cl28 0.00044 -0.00018 -0.00047
Cl29 0.00259 0.00484 0.00726
Cl30 0.00904 -0.00182 0.00157
Cl31 0.00185 0.00064 0.00073
Cl32 0.00610 0.00470 -0.00355
K1 0.00082 -0.00055 -0.00052
K2 -0.00147 0.00036 -0.00108
Cu1 -0.00219 -0.00043 -0.00174
Cu2 0.00696 -0.00107 0.00625
Cu3 0.00036 0.00056 0.00013
Cu4 0.00122 -0.00009 0.00020
Ag1 0.00141 0.00136 -0.00006
Ag2 0.00078 0.00033 -0.00092

Cl4 moved by -0.01500 0.00000 0.00000; energy -90911.255847
Li1 -0.00121 0.00015 0.00100
Li2 -0.00023 0.00044 0.00028
Li3 0.00009 0.00069 0.00080
Li4 0.00053 -0.00080 0.00031
Li5 0.00119 -0.00031 0.00065
Li6 -0.00290 -0.00094 -0.00044
Li7 -0.00372 0.00047 -0.00147
Li8 0.00202 0.00068 -0.00093
Li9 -0.00393 0.00030 0.00186
Li10 0.00211 0.00031 -0.00056
Li11 -0.00225 0.00084 -0.00077
Li12 0.00032 -0.00023 0.00178
Li13 0.00055 -0.00027 0.00109
Li14 0.00056 -0.00024 0.00160
Li15 0.00036 0.00006 0.00065
Li16 -0.00017 0.00026 0.00175
Li17 -0.00074 0.00014 0.00095
Li18 -0.00031 0.00007 0.00098
Li19 -0.00108 0.00054 0.00040
Na1 0.00016 -0.00068 -0.00082
Na2 0.00062 0.00002 -0.00098
Na3 -0.00048 -0.00017 -0.00037
Na4 -0.00478 0.00083 0.00131
Na5 0.00032 0.00004 0.00053
Cl1 0.00066 -0.00059 0.00069
Cl2 0.00029 0.00479 -0.00214
Cl3 0.00007 -0.00068 -0.00076
Cl4 0.05261 -0.00246 0.01285
Cl5 -0.00001 -0.00013 -0.00053
Cl6 -0.00041 -0.00065 0.00118
Cl7 0.00001 0.00003 -0.00186
Cl8 -0.00459 -0.00365 0.00333
Cl9 -0.00057 0.00005 -0.00025
Cl10 0.00019 -0.00027 0.00000
Cl11 -0.00065 0.00009 -0.00181
Cl12 -0.00144 -0.00001 0.00196
Cl13 0.00110 0.00034 0.00086
Cl14 -0.00015 -0.00010 -0.00007
Cl15 -0.00121 0.00020 -0.00043
Cl16 -0.00019 -0.00030 -0.00045
Cl17 -0.00281 -0.00380 -0.00440
Cl18 0.00045 -0.00047 -0.00136
Cl19 0.00006 0.00289 0.00077
Cl20 0.00045 -0.00001 -0.00154
Cl21 -0.00065 0.00016 -0.00046
Cl22 0.00054 0.00190 -0.00161
Cl23 0.00037 -0.00079 0.00020
Cl24 -0.00082 0.00003 -0.00167
Cl25 -0.00072 -0.00002 0.00041
Cl26 -0.00771 0.00207 -0.00170
Cl27 -0.00011 0.00327 0.00219
Cl28 -0.00074 0.00032 -0.00042
Cl29 -0.00314 -0.00558 -0.00572
Cl30 -0.00959 0.00245 0.00003
Cl31 0.00041 0.00077 0.00115
Cl32 -0.00599 -0.00499 0.00281
K1 0.00095 0.00004 -0.00077
K2 0.00031 -0.00019 -0.00070
Cu1 -0.00167 -0.00058 -0.00204
Cu2 -0.00572 0.00159 -0.00812
Cu3 0.00073 0.00045 0.00033
Cu4 0.00153 -0.00019 0.00071
Ag1 -0.00004 0.00177 0.00021
Ag2 0.00115 0.00003 -0.00045

Cl4 moved by 0.00391 0.01448 0.00000; energy -90911.255924
Li1 -0.00008 -0.00013 -0.00049
Li2 -0.00057 -0.00189 0.00036
Li3 -0.00026 -0.00172 0.00080
Li4 0.00110 -0.00033 0.00040
Li5 -0.00090 0.00053 0.00082
Li6 0.00014 0.00241 -0.00073
Li7 0.00046 0.00237 0.00068
Li8 -0.00078 0.00062 -0.00094
Li9 0.00071 0.00281 0.00082
Li10 -0.00122 0.00047 -0.00023
Li11 0.00198 0.00370 -0.00017
Li12 -0.00067 0.00020 0.00019
Li13 0.00087 -0.00042 0.00069
Li14 0.00090 -0.00018 0.00216
Li15 0.00027 0.00029 0.00055
Li16 0.00008 0.00011 0.00159
Li17 -0.00034 0.00008 0.00087
Li18 -0.00046 -0.00012 0.00098
Li19 -0.00053 0.00021 0.00207
Na1 0.00052 -0.00025 -0.00050
Na2 0.00031 -0.00173 -0.00082
Na3 0.00047 -0.00039 -0.00123
Na4 0.00036 0.00198 -0.00118
Na5 -0.00039 0.00024 -0.00069
Cl1 0.00042 -0.00099 0.00044
Cl2 -0.00218 0.00628 -0.00479
Cl3 0.00008 -0.00105 -0.00051
Cl4 -0.01116 -0.04104 0.00094
Cl5 0.00014 -0.00013 -0.00057
Cl6 -0.00060 0.00007 0.00112
Cl7 -0.00016 0.00011 -0.00206
Cl8 0.00478 0.00249 -0.00218
Cl9 -0.00040 -0.00005 -0.00092
Cl10 0.00031 -0.00031 0.00017
Cl11 -0.00048 -0.00044 -0.00100
Cl12 -0.00129 0.00042 0.00187
Cl13 -0.00042 -0.00100 -0.00097
Cl14 -0.00006 -0.00013 0.00016
Cl15 -0.00007 -0.00046 -0.00066
Cl16 -0.00002 -0.00007 -0.00033
Cl17 0.00420 0.00346 0.00408
Cl18 0.00014 0.00065 -0.00138
Cl19 -0.00317 0.00515 0.00261
Cl20 0.00008 0.00001 -0.00048
Cl21 -0.00003 0.00084 -0.00052
Cl22 -0.00190 0.00506 -0.00468
Cl23 0.00038 0.00228 0.00010
Cl24 -0.00033 0.00081 -0.00126
Cl25 0.00000 0.00050 0.00043
Cl26 0.00001 -0.00103 -0.00030
Cl27 -0.00262 0.00514 0.00357
Cl28 -0.00028 0.00082 -0.00057
Cl29 0.00256 0.00308 0.00600
Cl30 0.00009 -0.00081 0.00087
Cl31 0.00121 0.00046 0.00103
Cl32 0.00692 0.00355 -0.00380
K1 0.00067 -0.00124 -0.00068
K2 -0.00092 0.00036 -0.00060
Cu1 -0.00159 -0.00076 -0.00224
Cu2 0.00029 -0.00270 -0.00055
Cu3 0.00058 0.00050 0.00022
Cu4 0.00133 -0.00019 0.00050
Ag1 0.00025 0.00152 0.00107
Ag2 0.00125 0.00000 -0.00011

Cl4 moved by -0.00391 -0.01448 0.00000; energy -90911.255916
Li1 -0.00042 0.00008 0.00196
Li2 0.00029 0.00176 0.00041
Li3 0.00048 0.00209 0.00065
Li4 -0.00093 0.00070 -0.00003
Li5 0.00062 -0.00035 -0.00046
Li6 -0.00039 -0.00317 -0.00006
Li7 -0.00047 -0.00231 0.00078
Li8 0.00086 0.00005 0.00000
Li9 -0.00072 -0.00298 0.00082
Li10 0.00098 -0.00038 0.00002
Li11 -0.00106 -0.00284 -0.00088
Li12 0.00028 -0.00034 0.00195
Li13 -0.00075 0.00019 0.00171
Li14 -0.00012 -0.00010 0.00043
Li15 0.00022 0.00001 0.00075
Li16 0.00009 0.00023 0.00156
Li17 -0.00037 0.00000 0.00089
Li18 -0.00045 0.00019 0.00077
Li19 -0.00018 0.00024 -0.00053
Na1 -0.00094 0.00062 -0.00112
Na2 0.00091 0.00120 -0.00084
Na3 0.00010 -0.00028 0.00050
Na4 -0.00054 -0.00201 -0.00115
Na5 0.00017 -0.00001 0.00054
Cl1 0.00048 -0.00012 0.00051
Cl2 0.00067 -0.00653 0.00889
Cl3 0.00018 -0.00050 -0.00039
Cl4 0.01098 0.04156 -0.00118
Cl5 0.00011 -0.00023 -0.00033
Cl6 -0.00097 -0.00115 0.00111
Cl7 -0.00028 0.00009 -0.00098
Cl8 -0.00446 -0.00249 0.00310
Cl9 -0.00043 0.00006 0.00002
Cl10 0.00033 -0.00028 -0.00005
Cl11 -0.00036 0.00034 -0.00093
Cl12 -0.00059 -0.00091 0.00173
Cl13 0.00022 0.00161 -0.00104
Cl14 0.00008 -0.00019 -0.00032
Cl15 -0.00037 0.00058 -0.00077
Cl16 -0.00005 -0.00055 -0.00042
Cl17 -0.00428 -0.00327 -0.00520
Cl18 -0.00022 -0.00098 -0.00133
Cl19 0.00368 -0.00541 -0.00397
Cl20 0.00026 0.00005 -0.00149
Cl21 0.00002 -0.00091 -0.00043
Cl22 0.00171 -0.00537 0.00411
Cl23 -0.00073 -0.00240 0.00015
Cl24 -0.00068 -0.00054 -0.00133
Cl25 -0.00010 -0.00100 0.00034
Cl26 -0.00003 0.00108 -0.00035
Cl27 0.00273 -0.00500 -0.00269
Cl28 -0.00002 -0.00067 -0.00032
Cl29 -0.00312 -0.00377 -0.00444
Cl30 -0.00036 0.00137 0.00077
Cl31 0.00105 0.00096 0.00085
Cl32 -0.00684 -0.00377 0.00306
K1 0.00109 0.00073 -0.00061
K2 -0.00023 -0.00019 -0.00119
Cu1 -0.00228 -0.00025 -0.00154
Cu2 0.00139 0.00306 -0.00049
Cu3 0.00051 0.00051 0.00024
Cu4 0.00143 -0.00009 0.00042
Ag1 0.00111 0.00161 -0.00091
Ag2 0.00069 0.00035 -0.00126

Cl4 moved by 0.00290 0.00503 0.01383; energy -90911.255790
Li1 -0.00018 -0.00123 -0.00053
Li2 -0.00021 -0.00080 0.00081
Li3 -0.00013 -0.00051 0.00120
Li4 0.00017 0.00039 0.00134
Li5 -0.00046 0.00030 0.00009
Li6 0.00053 0.00184 0.00246
Li7 0.00344 -0.00010 0.00739
Li8 -0.00094 0.00009 0.00084
Li9 0.00106 0.00080 0.00373
Li10 -0.00144 0.00014 0.00140
Li11 0.00080 0.00013 0.00255
Li12 -0.00070 0.00005 -0.00023
Li13 0.00064 -0.00034 0.00084
Li14 0.00030 -0.00001 0.00071
Li15 0.00129 0.00004 -0.00051
Li16 0.00021 0.00006 0.00081
Li17 -0.00095 0.00033 -0.00074
Li18 -0.00050 0.00002 0.00025
Li19 0.00018 0.00115 0.00044
Na1 -0.00029 0.00061 0.00054
Na2 0.00047 -0.00078 -0.00042
Na3 0.00101 -0.00072 -0.00163
Na4 -0.00301 0.00155 0.00295
Na5 -0.00075 0.00016 -0.00167
Cl1 0.00011 -0.00065 0.00133
Cl2 -0.00020 -0.01007 0.00820
Cl3 0.00020 -0.00090 0.00044
Cl4 -0.02073 -0.00970 -0.05723
Cl5 0.00010 -0.00029 0.00011
Cl6 -0.00106 -0.00035 0.00177
Cl7 -0.00025 -0.00023 -0.00041
Cl8 -0.00003 -0.00055 -0.00068
Cl9 -0.00062 -0.00033 0.00013
Cl10 0.00036 -0.00021 0.00077
Cl11 0.00027 -0.00042 0.00023
Cl12 -0.00078 -0.00029 0.00203
Cl13 -0.00260 0.00065 0.00935
Cl14 -0.00007 0.00005 0.00063
Cl15 -0.00042 0.00001 -0.00067
Cl16 -0.00011 -0.00035 0.00118
Cl17 0.00510 0.00528 0.00368
Cl18 -0.00013 0.00025 -0.00090
Cl19 -0.00236 0.00467 0.00059
Cl20 0.00025 0.00032 0.00043
Cl21 0.00016 0.00011 -0.00136
Cl22 0.00017 -0.00313 0.00023
Cl23 -0.00006 0.00081 -0.00097
Cl24 -0.00008 0.00038 -0.00041
Cl25 0.00003 -0.00018 -0.00045
Cl26 0.00255 -0.00090 -0.00132
Cl27 -0.00211 0.00455 0.00145
Cl28 -0.00016 0.00029 -0.00032
Cl29 0.00647 0.00896 0.01092
Cl30 0.00396 -0.00095 -0.00031
Cl31 0.00154 0.00077 0.00104
Cl32 0.00003 -0.00067 -0.00192
K1 0.00059 -0.00071 -0.00034
K2 -0.00108 0.00034 -0.00134
Cu1 -0.00179 -0.00063 -0.00252
Cu2 0.00808 -0.00165 0.00781
Cu3 0.00064 0.00051 -0.00048
Cu4 0.00135 -0.00012 -0.00040
Ag1 0.00137 0.00166 -0.00108
Ag2 0.00078 0.00052 -0.00179

Cl4 moved by -0.00290 -0.00503 -0.01383; energy -90911.255788
Li1 -0.00031 0.00116 0.00200
Li2 -0.00007 0.00065 -0.00004
Li3 0.00035 0.00087 0.00025
Li4 -0.00001 -0.00002 -0.00097
Li5 0.00016 -0.00011 0.00028
Li6 -0.00060 -0.00192 -0.00318
Li7 -0.00298 -0.00002 -0.00529
Li8 0.00102 0.00058 -0.00178
Li9 -0.00118 -0.00094 -0.00202
Li10 0.00120 -0.00006 -0.00160
Li11 -0.00011 -0.00002 -0.00357
Li12 0.00029 -0.00020 0.00237
Li13 -0.00052 0.00010 0.00156
Li14 0.00048 -0.00026 0.00188
Li15 -0.00078 0.00026 0.00180
Li16 -0.00003 0.00028 0.00235
Li17 0.00023 -0.00024 0.00248
Li18 -0.00041 0.00005 0.00150
Li19 -0.00088 -0.00068 0.00112
Na1 -0.00013 -0.00022 -0.00217
Na2 0.00075 0.00026 -0.00124
Na3 -0.00045 0.00005 0.00090
Na4 0.00304 -0.00163 -0.00540
Na5 0.00053 0.00007 0.00152
Cl1 0.00080 -0.00046 -0.00039
Cl2 -0.00128 0.00991 -0.00403
Cl3 0.00007 -0.00065 -0.00134
Cl4 0.02121 0.01005 0.05739
Cl5 0.00015 -0.00007 -0.00101
Cl6 -0.00050 -0.00073 0.00047
Cl7 -0.00019 0.00042 -0.00262
Cl8 0.00025 0.00050 0.00166
Cl9 -0.00022 0.00034 -0.00103
Cl10 0.00028 -0.00037 -0.00065
Cl11 -0.00110 0.00032 -0.00215
Cl12 -0.00110 -0.00021 0.00158
Cl13 0.00231 -0.00003 -0.01103
Cl14 0.00009 -0.00037 -0.00079
Cl15 -0.00001 0.00011 -0.00077
Cl16 0.00003 -0.00027 -0.00192
Cl17 -0.00511 -0.00499 -0.00477
Cl18 0.00004 -0.00057 -0.00181
Cl19 0.00290 -0.00495 -0.00201
Cl20 0.00009 -0.00026 -0.00240
Cl21 -0.00017 -0.00018 0.00040
Cl22 -0.00040 0.00291 -0.00091
Cl23 -0.00030 -0.00094 0.00122
Cl24 -0.00093 -0.00011 -0.00218
Cl25 -0.00013 -0.00033 0.00122
Cl26 -0.00256 0.00094 0.00066
Cl27 0.00221 -0.00442 -0.00052
Cl28 -0.00013 -0.00013 -0.00057
Cl29 -0.00720 -0.00989 -0.00955
Cl30 -0.00427 0.00152 0.00195
Cl31 0.00072 0.00065 0.00084
Cl32 0.00023 0.00054 0.00108
K1 0.00118 0.00021 -0.00095
K2 -0.00008 -0.00017 -0.00046
Cu1 -0.00207 -0.00039 -0.00126
Cu2 -0.00743 0.00240 -0.01000
Cu3 0.00045 0.00050 0.00094
Cu4 0.00140 -0.00016 0.00131
Ag1 0.00000 0.00147 0.00123
Ag2 0.00116 -0.00016 0.00041

Cl5 moved by 0.01500 0.00000 0.00000; energy -90911.255958
Li1 -0.00046 0.00013 0.00078
Li2 -0.00046 -0.00001 0.00016
Li3 -0.00002 0.00031 0.00092
Li4 0.00046 0.00006 0.00036
Li5 0.00066 -0.00028 0.00069
Li6 -0.00027 0.00010 -0.00037
Li7 -0.00021 0.00011 0.00053
Li8 0.00012 0.00035 -0.00044
Li9 -0.00016 -0.00015 0.00085
Li10 0.00013 -0.00002 -0.00006
Li11 0.00021 0.00004 -0.00045
Li12 0.00001 -0.00027 0.00122
Li13 0.00054 -0.00009 0.00115
Li14 0.00395 -0.00027 0.00333
Li15 0.00007 -0.00056 0.00052
Li16 -0.00143 -0.00014 0.00192
Li17 -0.00074 0.00085 0.00063
Li18 0.00553 -0.00074 -0.00121
Li19 -0.00188 0.00069 0.00047
Na1 -0.00036 0.00024 -0.00099
Na2 0.00113 -0.00040 -0.00060
Na3 0.00030 -0.00048 -0.00048
Na4 0.00024 -0.00010 -0.00070
Na5 -0.00025 0.00089 -0.00021
Cl1 0.00446 0.00589 -0.00304
Cl2 -0.00046 -0.00009 0.00221
Cl3 0.00577 -0.00233 0.00046
Cl4 0.00010 0.00026 -0.00015
Cl5 -0.03780 0.00170 -0.00465
Cl6 0.00039 -0.00600 -0.00222
Cl7 0.00757 -0.00151 0.00102
Cl8 -0.00043 0.00011 0.00010
Cl9 0.00641 0.00386 -0.00473
Cl10 -0.00035 0.00197 0.00019
Cl11 -0.00052 -0.00268 0.00185
Cl12 -0.00058 0.00042 0.00276
Cl13 0.00055 0.00034 -0.00103
Cl14 -0.00059 -0.00155 -0.00056
Cl15 -0.00061 0.00036 -0.00085
Cl16 0.00049 -0.00055 -0.00025
Cl17 0.00013 0.00001 -0.00043
Cl18 0.00087 -0.00041 -0.00176
Cl19 0.00039 -0.00024 -0.00080
Cl20 0.00057 -0.00031 -0.00097
Cl21 -0.00024 -0.00003 -0.00037
Cl22 0.00007 -0.00015 0.00015
Cl23 -0.00004 -0.00011 -0.00005
Cl24 0.00079 0.00196 0.00037
Cl25 0.00006 -0.00023 0.00029
Cl26 -0.00022 0.00013 -0.00026
Cl27 -0.00020 0.00022 0.00031
Cl28 -0.00154 -0.00014 -0.00267
Cl29 0.00002 -0.00064 0.00073
Cl30 0.00013 0.00022 0.00114
Cl31 0.00085 0.00055 0.00093
Cl32 0.00029 -0.00013 -0.00080
K1 0.00037 -0.00011 -0.00046
K2 0.00336 -0.00249 0.00719
Cu1 -0.00189 -0.00087 -0.00183
Cu2 0.00053 0.00020 -0.00055
Cu3 0.00061 0.00044 0.00105
Cu4 0.00299 0.00071 0.00120
Ag1 0.00132 0.00145 -0.00041
Ag2 -0.00069 -0.00046 -0.00111

Cl5 moved by -0.01500 0.00000 0.00000; energy -90911.255956
Li1 -0.00004 -0.00019 0.00069
Li2 0.00018 -0.00012 0.00061
Li3 0.00025 0.00006 0.00053
Li4 -0.00030 0.00032 0.00001
Li5 -0.00094 0.00047 -0.00033
Li6 0.00021 -0.00006 -0.00038
Li7 0.00023 -0.00006 0.00097
Li8 -0.00003 0.00033 -0.00049
Li9 0.00015 -0.00002 0.00080
Li10 -0.00036 0.00010 -0.00015
Li11 0.00045 0.00000 -0.00057
Li12 -0.00040 0.00013 0.00093
Li13 -0.00042 -0.00015 0.00125
Li14 -0.00332 0.00001 -0.00101
Li15 0.00043 0.00084 0.00077
Li16 0.00160 0.00049 0.00124
Li17 0.00002 -0.00078 0.00112
Li18 -0.00594 0.00061 0.00257
Li19 0.00117 -0.00023 0.00109
Na1 -0.00006 0.00013 -0.00064
Na2 0.00009 -0.00014 -0.00106
Na3 0.00028 -0.00018 -0.00025
Na4 -0.00038 0.00006 -0.00165
Na5 0.00003 -0.00066 0.00006
Cl1 -0.00359 -0.00714 0.00404
Cl2 -0.00099 -0.00017 0.00197
Cl3 -0.00538 0.00072 -0.00133
Cl4 -0.00017 0.00029 -0.00005
Cl5 0.03785 -0.00153 0.00422
Cl6 -0.00186 0.00499 0.00444
Cl7 -0.00826 0.00177 -0.00415
Cl8 0.00068 -0.00014 0.00087
Cl9 -0.00714 -0.00373 0.00373
Cl10 0.00102 -0.00253 -0.00007
Cl11 -0.00026 0.00254 -0.00372
Cl12 -0.00131 -0.00090 0.00084
Cl13 -0.00075 0.00028 -0.00094
Cl14 0.00060 0.00125 0.00041
Cl15 0.00016 -0.00024 -0.00058
Cl16 -0.00056 -0.00006 -0.00049
Cl17 -0.00028 0.00014 -0.00077
Cl18 -0.00096 0.00008 -0.00096
Cl19 0.00019 -0.00011 -0.00062
Cl20 -0.00023 0.00035 -0.00100
Cl21 0.00023 -0.00003 -0.00059
Cl22 -0.00029 -0.00008 -0.00080
Cl23 -0.00031 -0.00002 0.00030
Cl24 -0.00181 -0.00172 -0.00299
Cl25 -0.00016 -0.00028 0.00049
Cl26 0.00023 -0.00009 -0.00038
Cl27 0.00026 -0.00001 0.00063
Cl28 0.00122 0.00030 0.00185
Cl29 -0.00057 -0.00006 0.00088
Cl30 -0.00044 0.00035 0.00049
Cl31 0.00141 0.00086 0.00095
Cl32 -0.00007 -0.00004 -0.00002
K1 0.00140 -0.00041 -0.00084
K2 -0.00454 0.00261 -0.00882
Cu1 -0.00197 -0.00014 -0.00195
Cu2 0.00103 0.00017 -0.00062
Cu3 0.00051 0.00058 -0.00059
Cu4 -0.00038 -0.00132 -0.00031
Ag1 -0.00007 0.00169 0.00064
Ag2 0.00264 0.00080 -0.00027

Cl5 moved by 0.00391 0.01448 0.00000; energy -90911.255621
Li1 0.00069 -0.00044 0.00004
Li2 -0.00059 0.00009 -0.00044
Li3 0.00028 0.00036 0.00050
Li4 0.00005 0.00035 0.00004
Li5 -0.00035 0.00029 0.00142
Li6 -0.00012 -0.00005 -0.00030
Li7 0.00086 0.00006 0.00201
Li8 0.00007 0.00029 -0.00013
Li9 0.00000 -0.00034 0.00095
Li10 -0.00022 -0.00012 -0.00006
Li11 0.00045 0.00008 -0.00053
Li12 -0.00085 -0.00207 0.00071
Li13 0.00000 -0.00021 -0.00026
Li14 0.00100 0.00251 0.00162
Li15 -0.00016 -0.00241 0.00047
Li16 -0.00091 0.00061 0.00140
Li17 0.00068 -0.00042 0.00085
Li18 -0.00004 0.00312 0.00112
Li19 -0.00135 0.00081 0.00134
Na1 -0.00033 0.00040 -0.00124
Na2 0.00045 -0.00018 -0.00173
Na3 -0.00042 -0.00218 -0.00015
Na4 0.00020 -0.00013 -0.00010
Na5 0.00066 -0.00037 0.00070
Cl1 0.00944 0.00494 -0.00703
Cl2 -0.00063 -0.00059 0.00210
Cl3 -0.00036 -0.00187 -0.00060
Cl4 -0.00005 0.00033 -0.00024
Cl5 -0.00814 -0.08404 0.00329
Cl6 -0.00917 0.00599 0.00860
Cl7 0.00032 -0.00128 -0.00122
Cl8 0.00007 -0.00043 0.00037
Cl9 0.00780 0.00168 -0.00547
Cl10 -0.00185 0.00117 -0.00053
Cl11 -0.00632 0.00842 -0.01223
Cl12 0.00059 0.00024 0.00376
Cl13 -0.00043 0.00133 -0.00095
Cl14 -0.00609 0.00983 0.00481
Cl15 0.00011 0.00104 -0.00058
Cl16 -0.00023 0.00059 -0.00066
Cl17 0.00003 0.00102 -0.00072
Cl18 0.00000 -0.00076 -0.00116
Cl19 0.00015 -0.00010 -0.00027
Cl20 0.00015 0.00096 -0.00094
Cl21 -0.00002 -0.00004 -0.00004
Cl22 -0.00011 -0.00059 -0.00030
Cl23 -0.00019 -0.00012 0.00039
Cl24 0.00242 0.00227 0.00164
Cl25 -0.00011 -0.00012 0.00068
Cl26 0.00016 -0.00006 -0.00082
Cl27 0.00011 0.00059 0.00040
Cl28 -0.00074 -0.00155 0.00103
Cl29 -0.00007 0.00018 0.00068
Cl30 -0.00020 0.00033 0.00070
Cl31 0.00090 0.00101 0.00046
Cl32 0.00015 -0.00013 -0.00088
K1 0.00118 -0.00045 -0.00097
K2 -0.00232 0.00128 -0.00438
Cu1 -0.00197 -0.00147 -0.00167
Cu2 0.00075 0.00021 -0.00057
Cu3 -0.00036 -0.00339 0.00121
Cu4 0.01373 0.04894 0.00520
Ag1 0.00131 0.00384 -0.00011
Ag2 -0.00006 0.00074 -0.00120

Cl5 moved by -0.00391 -0.01448 0.00000; energy -90911.255647
Li1 -0.00120 0.00038 0.00144
Li2 0.00032 -0.00022 0.00121
Li3 -0.00005 0.00000 0.00095
Li4 0.00012 0.00003 0.00033
Li5 0.00006 -0.00010 -0.00107
Li6 0.00006 0.00009 -0.00045
Li7 -0.00084 -0.00001 -0.00050
Li8 0.00002 0.00039 -0.00080
Li9 -0.00001 0.00018 0.00069
Li10 -0.00001 0.00019 -0.00015
Li11 0.00022 -0.00005 -0.00049
Li12 0.00045 0.00194 0.00142
Li13 0.00012 -0.00002 0.00267
Li14 -0.00021 -0.00280 0.00100
Li15 0.00067 0.00272 0.00081
Li16 0.00109 -0.00028 0.00176
Li17 -0.00141 0.00051 0.00089
Li18 -0.00090 -0.00303 0.00066
Li19 0.00065 -0.00034 0.00020
Na1 -0.00009 -0.00003 -0.00039
Na2 0.00077 -0.00035 0.00008
Na3 0.00099 0.00154 -0.00057
Na4 -0.00035 0.00010 -0.00226
Na5 -0.00089 0.00060 -0.00086
Cl1 -0.00880 -0.00620 0.00819
Cl2 -0.00084 0.00032 0.00208
Cl3 0.00061 0.00033 -0.00031
Cl4 -0.00002 0.00022 0.00004
Cl5 0.00844 0.07919 -0.00429
Cl6 0.00749 -0.00697 -0.00627
Cl7 -0.00073 0.00148 -0.00181
Cl8 0.00018 0.00041 0.00060
Cl9 -0.00853 -0.00164 0.00449
Cl10 0.00249 -0.00162 0.00064
Cl11 0.00538 -0.00839 0.01010
Cl12 -0.00246 -0.00071 -0.00014
Cl13 0.00022 -0.00073 -0.00101
Cl14 0.00629 -0.01043 -0.00512
Cl15 -0.00056 -0.00093 -0.00085
Cl16 0.00015 -0.00121 -0.00009
Cl17 -0.00018 -0.00087 -0.00048
Cl18 -0.00009 0.00044 -0.00155
Cl19 0.00044 -0.00025 -0.00116
Cl20 0.00020 -0.00091 -0.00102
Cl21 0.00002 -0.00003 -0.00092
Cl22 -0.00010 0.00036 -0.00035
Cl23 -0.00016 -0.00001 -0.00014
Cl24 -0.00352 -0.00207 -0.00432
Cl25 0.00000 -0.00039 0.00009
Cl26 -0.00015 0.00009 0.00018
Cl27 -0.00005 -0.00038 0.00054
Cl28 0.00043 0.00172 -0.00186
Cl29 -0.00048 -0.00088 0.00093
Cl30 -0.00011 0.00024 0.00093
Cl31 0.00136 0.00040 0.00141
Cl32 0.00007 -0.00004 0.00006
K1 0.00058 -0.00006 -0.00032
K2 0.00113 -0.00105 0.00251
Cu1 -0.00188 0.00045 -0.00209
Cu2 0.00081 0.00016 -0.00061
Cu3 0.00132 0.00401 -0.00077
Cu4 -0.01062 -0.04435 -0.00399
Ag1 0.00009 -0.00073 0.00026
Ag2 0.00200 -0.00039 -0.00017

Cl5 moved by 0.00290 0.00503 0.01383; energy -90911.255824
Li1 0.00017 -0.00022 0.00058
Li2 -0.00047 -0.00006 -0.00041
Li3 0.00124 -0.00002 -0.00018
Li4 -0.00055 0.00042 -0.00114
Li5 0.00039 0.00106 0.00008
Li6 -0.00005 0.00004 -0.00097
Li7 -0.00012 0.00017 0.00036
Li8 0.00016 0.00067 -0.00095
Li9 -0.00008 -0.00016 0.00031
Li10 -0.00014 0.00000 -0.00089
Li11 0.00062 -0.00008 -0.00124
Li12 -0.00025 -0.00053 0.00141
Li13 -0.00010 -0.00120 0.00040
Li14 0.00227 0.00079 0.00625
Li15 -0.00003 -0.00063 0.00109
Li16 -0.00067 0.00028 0.00252
Li17 -0.00027 0.00009 0.00199
Li18 -0.00192 0.00157 0.00512
Li19 -0.00060 0.00040 0.00088
Na1 -0.00038 -0.00002 -0.00173
Na2 0.00054 -0.00064 -0.00210
Na3 -0.00001 -0.00116 -0.00013
Na4 0.00013 0.00027 -0.00140
Na5 0.00018 0.00024 0.00075
Cl1 0.00118 -0.00207 -0.00188
Cl2 -0.00067 -0.00033 0.00228
Cl3 0.00165 -0.00159 -0.00133
Cl4 0.00004 0.00016 0.00044
Cl5 -0.01079 -0.02362 -0.04886
Cl6 -0.00699 0.00687 0.00570
Cl7 0.00190 -0.00069 -0.00289
Cl8 -0.00023 -0.00019 0.00179
Cl9 -0.00045 -0.00103 -0.00202
Cl10 -0.00039 0.00086 -0.00169
Cl11 0.00016 -0.00310 -0.00037
Cl12 0.00064 0.00092 0.00325
Cl13 -0.00016 0.00051 -0.00095
Cl14 -0.00295 0.00538 0.00125
Cl15 -0.00026 0.00037 -0.00043
Cl16 -0.00019 -0.00003 -0.00110
Cl17 0.00011 0.00021 0.00000
Cl18 -0.00038 -0.00018 -0.00138
Cl19 0.00009 0.00024 -0.00009
Cl20 0.00023 0.00024 -0.00174
Cl21 0.00022 0.00034 0.00042
Cl22 0.00047 -0.00038 0.00035
Cl23 -0.00025 0.00006 0.00079
Cl24 0.00205 0.00262 0.00044
Cl25 -0.00030 -0.00013 0.00185
Cl26 0.00002 -0.00040 0.00029
Cl27 0.00012 0.00033 0.00110
Cl28 -0.00272 0.00133 0.01131
Cl29 -0.00023 -0.00013 0.00101
Cl30 0.00016 0.00012 0.00197
Cl31 0.00095 0.00024 0.00074
Cl32 -0.00004 -0.00035 -0.00010
K1 0.00120 -0.00048 -0.00118
K2 0.00792 -0.00521 0.01621
Cu1 -0.00190 -0.00120 -0.00136
Cu2 0.00062 0.00029 -0.00087
Cu3 0.00071 -0.00138 0.00157
Cu4 0.00673 0.01747 0.00339
Ag1 0.00142 0.00253 0.00127
Ag2 0.00020 0.00012 0.00021

Cl5 moved by -0.00290 -0.00503 -0.01383; energy -90911.255836
Li1 -0.00067 0.00017 0.00089
Li2 0.00019 -0.00006 0.00118
Li3 -0.00103 0.00039 0.00164
Li4 0.00073 -0.00004 0.00152
Li5 -0.00068 -0.00089 0.00026
Li6 0.00000 -0.00001 0.00022
Li7 0.00013 -0.00013 0.00114
Li8 -0.00008 0.00001 0.00002
Li9 0.00007 0.00000 0.00133
Li10 -0.00009 0.00008 0.00067
Li11 0.00004 0.00011 0.00023
Li12 -0.00015 0.00040 0.00073
Li13 0.00022 0.00098 0.00199
Li14 -0.00190 -0.00100 -0.00420
Li15 0.00053 0.00095 0.00020
Li16 0.00085 0.00005 0.00063
Li17 -0.00045 0.00000 -0.00024
Li18 0.00118 -0.00155 -0.00344
Li19 -0.00010 0.00006 0.00065
Na1 -0.00004 0.00039 0.00010
Na2 0.00069 0.00010 0.00044
Na3 0.00058 0.00048 -0.00060
Na4 -0.00027 -0.00031 -0.00096
Na5 -0.00041 -0.00002 -0.00090
Cl1 -0.00024 0.00097 0.00280
Cl2 -0.00079 0.00006 0.00191
Cl3 -0.00141 0.00005 0.00041
Cl4 -0.00012 0.00039 -0.00064
Cl5 0.01092 0.02319 0.04828
Cl6 0.00535 -0.00784 -0.00344
Cl7 -0.00232 0.00089 -0.00013
Cl8 0.00047 0.00016 -0.00081
Cl9 -0.00045 0.00102 0.00117
Cl10 0.00105 -0.00141 0.00179
Cl11 -0.00096 0.00299 -0.00147
Cl12 -0.00249 -0.00138 0.00036
Cl13 -0.00006 0.00010 -0.00101
Cl14 0.00302 -0.00577 -0.00142
Cl15 -0.00018 -0.00026 -0.00100
Cl16 0.00012 -0.00059 0.00035
Cl17 -0.00026 -0.00007 -0.00120
Cl18 0.00029 -0.00014 -0.00132
Cl19 0.00049 -0.00060 -0.00133
Cl20 0.00011 -0.00019 -0.00023
Cl21 -0.00023 -0.00041 -0.00138
Cl22 -0.00070 0.00016 -0.00100
Cl23 -0.00010 -0.00018 -0.00055
Cl24 -0.00312 -0.00241 -0.00308
Cl25 0.00020 -0.00038 -0.00109
Cl26 -0.00002 0.00043 -0.00093
Cl27 -0.00006 -0.00011 -0.00016
Cl28 0.00251 -0.00121 -0.01257
Cl29 -0.00031 -0.00057 0.00059
Cl30 -0.00046 0.00045 -0.00033
Cl31 0.00131 0.00117 0.00113
Cl32 0.00026 0.00019 -0.00071
K1 0.00056 -0.00003 -0.00011
K2 -0.00867 0.00501 -0.01722
Cu1 -0.00196 0.00018 -0.00241
Cu2 0.00094 0.00008 -0.00030
Cu3 0.00035 0.00237 -0.00108
Cu4 -0.00404 -0.01730 -0.00271
Ag1 -0.00005 0.00060 -0.00111
Ag2 0.00174 0.00024 -0.00157

Cl6 moved by 0.01500 0.00000 0.00000; energy -90911.255866
Li1 -0.00038 0.00003 0.00082
Li2 0.00013 -0.00018 0.00055
Li3 -0.00007 0.00024 0.00091
Li4 -0.00019 0.00027 -0.00005
Li5 -0.00040 0.00019 0.00036
Li6 0.00047 -0.00004 -0.00047
Li7 0.00038 -0.00003 0.00096
Li8 -0.00023 0.00045 -0.00046
Li9 -0.00020 -0.00004 0.00095
Li10 -0.00012 0.00006 0.00009
Li11 0.00068 -0.00014 -0.00006
Li12 0.00039 -0.00038 0.00168
Li13 -0.00001 -0.00012 0.00146
Li14 0.00148 -0.00031 0.00152
Li15 -0.00123 0.00081 0.00070
Li16 0.00015 -0.00045 0.00165
Li17 0.00039 0.00061 -0.00186
Li18 -0.00136 -0.00005 0.00124
Li19 -0.00086 0.00041 0.00020
Na1 -0.00091 0.00047 -0.00090
Na2 0.00389 -0.00044 0.00269
Na3 0.00264 0.00340 -0.00037
Na4 0.00000 -0.00043 -0.00129
Na5 -0.00059 0.00092 -0.00036
Cl1 0.00033 -0.00155 0.00069
Cl2 0.00267 0.00125 -0.00074
Cl3 0.00070 -0.00074 -0.00037
Cl4 -0.00041 0.00056 -0.00043
Cl5 0.00124 -0.00916 -0.00415
Cl6 -0.04921 -0.01182 0.01493
Cl7 0.00215 0.00204 0.00373
Cl8 -0.00068 -0.00031 0.00043
Cl9 0.00027 -0.00012 -0.00036
Cl10 0.01036 0.00792 -0.00453
Cl11 -0.00065 -0.00018 -0.00215
Cl12 0.00345 -0.00088 0.00265
Cl13 -0.00001 0.00009 -0.00070
Cl14 0.00108 -0.00072 -0.00061
Cl15 -0.00008 -0.00002 -0.00116
Cl16 0.00626 -0.00203 0.00151
Cl17 -0.00026 0.00016 -0.00071
Cl18 0.00024 0.00003 -0.00129
Cl19 0.00046 -0.00021 -0.00100
Cl20 -0.00042 -0.00069 -0.00050
Cl21 0.00002 -0.00011 -0.00037
Cl22 -0.00044 -0.00009 0.00007
Cl23 -0.00063 -0.00010 -0.00040
Cl24 -0.00101 0.00040 -0.00150
Cl25 0.00085 -0.00047 -0.00022
Cl26 0.00014 0.00008 -0.00043
Cl27 0.00054 0.00133 0.00228
Cl28 -0.00001 0.00010 -0.00087
Cl29 -0.00053 -0.00119 0.00045
Cl30 0.00051 0.00026 0.00048
Cl31 0.00164 0.00062 0.00110
Cl32 0.00023 -0.00013 -0.00051
K1 0.01112 -0.00298 -0.00684
K2 -0.00110 0.00081 -0.00138
Cu1 -0.00356 -0.00079 -0.00233
Cu2 0.00057 0.00000 0.00001
Cu3 0.00077 0.00086 0.00031
Cu4 0.00532 -0.00072 -0.00431
Ag1 0.00445 0.01322 -0.00043
Ag2 -0.00044 -0.00001 -0.00028

Cl6 moved by -0.01500 0.00000 0.00000; energy -90911.255889
Li1 -0.00013 -0.00009 0.00064
Li2 -0.00041 0.00006 0.00022
Li3 0.00029 0.00013 0.00053
Li4 0.00036 0.00010 0.00042
Li5 0.00011 0.00000 -0.00001
Li6 -0.00052 0.00007 -0.00028
Li7 -0.00036 0.00008 0.00054
Li8 0.00032 0.00023 -0.00047
Li9 0.00019 -0.00013 0.00069
Li10 -0.00010 0.00002 -0.00030
Li11 -0.00002 0.00018 -0.00096
Li12 -0.00078 0.00024 0.00046
Li13 0.00013 -0.00012 0.00093
Li14 -0.00071 0.00002 0.00107
Li15 0.00173 -0.00051 0.00061
Li16 0.00002 0.00080 0.00151
Li17 -0.00113 -0.00053 0.00359
Li18 0.00045 0.00011 0.00052
Li19 0.00016 0.00006 0.00134
Na1 0.00049 -0.00010 -0.00074
Na2 -0.00262 -0.00012 -0.00420
Na3 -0.00209 -0.00403 -0.00036
Na4 -0.00015 0.00038 -0.00107
Na5 0.00035 -0.00069 0.00021
Cl1 0.00057 0.00046 0.00025
Cl2 -0.00418 -0.00155 0.00498
Cl3 -0.00043 -0.00082 -0.00054
Cl4 0.00034 -0.00001 0.00023
Cl5 -0.00102 0.00870 0.00320
Cl6 0.04759 0.01097 -0.01237
Cl7 -0.00259 -0.00186 -0.00682
Cl8 0.00092 0.00029 0.00053
Cl9 -0.00113 0.00014 -0.00054
Cl10 -0.00957 -0.00833 0.00454
Cl11 -0.00018 0.00007 0.00024
Cl12 -0.00522 0.00037 0.00099
Cl13 -0.00020 0.00052 -0.00127
Cl14 -0.00105 0.00041 0.00044
Cl15 -0.00036 0.00013 -0.00027
Cl16 -0.00649 0.00147 -0.00232
Cl17 0.00012 -0.00001 -0.00048
Cl18 -0.00032 -0.00036 -0.00142
Cl19 0.00012 -0.00014 -0.00042
Cl20 0.00077 0.00072 -0.00145
Cl21 -0.00003 0.00004 -0.00059
Cl22 0.00022 -0.00015 -0.00072
Cl23 0.00028 -0.00002 0.00064
Cl24 -0.00001 -0.00013 -0.00110
Cl25 -0.00096 -0.00003 0.00101
Cl26 -0.00013 -0.00004 -0.00021
Cl27 -0.00049 -0.00110 -0.00132
Cl28 -0.00029 0.00005 -0.00002
Cl29 -0.00001 0.00049 0.00116
Cl30 -0.00082 0.00031 0.00116
Cl31 0.00062 0.00080 0.00079
Cl32 0.00000 -0.00004 -0.00030
K1 -0.00990 0.00265 0.00598
K2 -0.00005 -0.00064 -0.00040
Cu1 -0.00030 -0.00023 -0.00146
Cu2 0.00099 0.00038 -0.00119
Cu3 0.00033 0.00015 0.00015
Cu4 -0.00200 0.00026 0.00451
Ag1 -0.00307 -0.01046 0.00058
Ag2 0.00238 0.00037 -0.00108

Cl6 moved by 0.00391 0.01448 0.00000; energy -90911.255765
Li1 0.00018 -0.00015 0.00152
Li2 -0.00017 -0.00012 0.00029
Li3 0.00015 0.00025 0.00055
Li4 -0.00026 0.00037 -0.00063
Li5 -0.00023 0.00028 0.00021
Li6 0.00028 -0.00018 -0.00130
Li7 0.00014 0.00004 0.00093
Li8 0.00019 0.00010 -0.00082
Li9 -0.00006 -0.00015 0.00101
Li10 0.00033 -0.00005 0.00075
Li11 0.00018 0.00019 0.00044
Li12 -0.00042 -0.00025 0.00209
Li13 0.00002 -0.00026 0.00125
Li14 0.00081 -0.00008 0.00035
Li15 -0.00047 0.00040 0.00142
Li16 -0.00034 -0.00155 0.00152
Li17 0.00093 0.00238 0.00222
Li18 0.00024 -0.00026 0.00035
Li19 -0.00110 0.00060 -0.00023
Na1 -0.00067 0.00068 -0.00062
Na2 0.00077 0.00214 -0.00173
Na3 0.00388 0.01254 0.00020
Na4 -0.00028 -0.00141 -0.00118
Na5 0.00074 -0.00067 0.00014
Cl1 0.00195 -0.00016 0.00021
Cl2 0.00432 0.00161 -0.00163
Cl3 0.00018 0.00002 -0.00042
Cl4 -0.00003 0.00093 -0.00022
Cl5 -0.00484 0.00540 0.00448
Cl6 -0.02405 -0.05821 -0.00084
Cl7 0.00421 0.00148 0.00652
Cl8 -0.00126 0.00172 -0.00323
Cl9 -0.00017 -0.00060 -0.00048
Cl10 0.00711 0.00396 -0.00299
Cl11 -0.00059 -0.00080 -0.00157
Cl12 -0.00029 -0.00134 0.00215
Cl13 -0.00020 -0.00009 -0.00114
Cl14 0.00009 0.00054 -0.00016
Cl15 -0.00015 0.00009 -0.00109
Cl16 -0.00056 -0.00158 -0.00060
Cl17 0.00001 0.00008 -0.00122
Cl18 0.00013 0.00044 -0.00128
Cl19 0.00032 -0.00020 -0.00095
Cl20 -0.00065 0.00285 -0.00401
Cl21 -0.00007 -0.00034 -0.00046
Cl22 -0.00034 -0.00012 0.00050
Cl23 -0.00034 -0.00067 0.00032
Cl24 -0.00039 0.00079 -0.00128
Cl25 0.00004 -0.00041 0.00063
Cl26 0.00011 0.00045 -0.00038
Cl27 0.00168 0.00155 0.00346
Cl28 -0.00019 0.00007 -0.00002
Cl29 -0.00107 0.00208 0.00218
Cl30 0.00000 0.00083 0.00061
Cl31 0.00120 0.00114 0.00110
Cl32 0.00013 -0.00005 -0.00023
K1 0.00139 0.00082 -0.00104
K2 0.00038 -0.00056 -0.00072
Cu1 -0.00281 -0.00032 -0.00255
Cu2 0.00046 -0.00097 -0.00063
Cu3 0.00033 -0.00073 0.00026
Cu4 -0.00003 -0.00188 0.00076
Ag1 0.00899 0.02636 -0.00213
Ag2 0.00015 0.00096 -0.00061

Cl6 moved by -0.00391 -0.01448 0.00000; energy -90911.255781
Li1 -0.00068 0.00010 -0.00004
Li2 -0.00011 -0.00001 0.00048
Li3 0.00007 0.00011 0.00090
Li4 0.00042 0.00001 0.00100
Li5 -0.00006 -0.00010 0.00015
Li6 -0.00033 0.00022 0.00055
Li7 -0.00013 0.00001 0.00058
Li8 -0.00010 0.00058 -0.00011
Li9 0.00005 -0.00001 0.00063
Li10 -0.00056 0.00012 -0.00096
Li11 0.00049 -0.00016 -0.00146
Li12 0.00002 0.00011 0.00007
Li13 0.00010 0.00003 0.00114
Li14 -0.00004 -0.00020 0.00223
Li15 0.00096 -0.00010 -0.00013
Li16 0.00051 0.00189 0.00163
Li17 -0.00164 -0.00229 -0.00049
Li18 -0.00115 0.00034 0.00140
Li19 0.00039 -0.00014 0.00177
Na1 0.00025 -0.00031 -0.00101
Na2 0.00043 -0.00266 0.00002
Na3 -0.00294 -0.01203 -0.00091
Na4 0.00013 0.00136 -0.00117
Na5 -0.00096 0.00090 -0.00029
Cl1 -0.00108 -0.00093 0.00074
Cl2 -0.00587 -0.00192 0.00588
Cl3 0.00009 -0.00156 -0.00048
Cl4 -0.00005 -0.00038 0.00002
Cl5 0.00519 -0.00577 -0.00547
Cl6 0.02317 0.05819 0.00326
Cl7 -0.00473 -0.00130 -0.00971
Cl8 0.00153 -0.00177 0.00425
Cl9 -0.00067 0.00061 -0.00042
Cl10 -0.00640 -0.00454 0.00305
Cl11 -0.00025 0.00070 -0.00033
Cl12 -0.00161 0.00085 0.00145
Cl13 -0.00001 0.00071 -0.00081
Cl14 -0.00007 -0.00086 0.00000
Cl15 -0.00029 0.00003 -0.00034
Cl16 0.00052 0.00095 -0.00014
Cl17 -0.00016 0.00007 0.00002
Cl18 -0.00022 -0.00077 -0.00143
Cl19 0.00026 -0.00015 -0.00048
Cl20 0.00097 -0.00275 0.00199
Cl21 0.00006 0.00027 -0.00050
Cl22 0.00011 -0.00011 -0.00115
Cl23 -0.00002 0.00054 -0.00008
Cl24 -0.00061 -0.00051 -0.00131
Cl25 -0.00014 -0.00010 0.00013
Cl26 -0.00010 -0.00042 -0.00026
Cl27 -0.00160 -0.00133 -0.00248
Cl28 -0.00011 0.00008 -0.00087
Cl29 0.00051 -0.00274 -0.00055
Cl30 -0.00031 -0.00026 0.00103
Cl31 0.00106 0.00027 0.00078
Cl32 0.00009 -0.00012 -0.00058
K1 0.00045 -0.00135 -0.00029
K2 -0.00153 0.00073 -0.00106
Cu1 -0.00105 -0.00069 -0.00122
Cu2 0.00109 0.00134 -0.00054
Cu3 0.00076 0.00173 0.00019
Cu4 0.00273 0.00157 0.00022
Ag1 -0.00865 -0.02546 0.00228
Ag2 0.00179 -0.00060 -0.00076

Cl6 moved by 0.00290 0.00503 0.01383; energy -90911.255956
Li1 -0.00019 0.00006 0.00023
Li2 -0.00040 -0.00003 -0.00075
Li3 0.00060 0.00008 -0.00025
Li4 -0.00028 0.00022 -0.00111
Li5 0.00039 -0.00001 -0.00067
Li6 0.00026 -0.00067 -0.00163
Li7 -0.00035 0.00014 -0.00038
Li8 0.00024 0.00010 -0.00074
Li9 0.00001 -0.00013 0.00023
Li10 -0.00022 0.00020 -0.00074
Li11 0.00071 0.00054 -0.00099
Li12 -0.00005 0.00039 0.00072
Li13 0.00001 -0.00016 0.00049
Li14 0.00049 -0.00067 0.00008
Li15 0.00019 0.00009 0.00037
Li16 -0.00018 -0.00048 0.00170
Li17 -0.00225 0.00156 -0.00141
Li18 0.00039 -0.00015 0.00025
Li19 -0.00089 0.00038 -0.00048
Na1 -0.00034 0.00047 -0.00103
Na2 0.00318 0.00009 0.00577
Na3 0.00133 0.00383 0.00163
Na4 -0.00029 -0.00054 -0.00085
Na5 0.00018 0.00003 0.00091
Cl1 0.00131 -0.00043 -0.00065
Cl2 -0.00004 -0.00008 0.00106
Cl3 0.00014 -0.00059 -0.00105
Cl4 -0.00013 0.00055 0.00048
Cl5 -0.00453 0.00871 0.00322
Cl6 -0.00164 -0.02706 -0.03175
Cl7 0.00395 0.00272 0.00462
Cl8 0.00003 -0.00178 0.00088
Cl9 -0.00050 -0.00011 -0.00016
Cl10 -0.00256 -0.00254 -0.00014
Cl11 -0.00118 -0.00036 0.00406
Cl12 0.00118 -0.00058 0.00088
Cl13 0.00017 0.00004 -0.00028
Cl14 -0.00042 0.00036 0.00031
Cl15 -0.00031 -0.00007 -0.00017
Cl16 0.00258 -0.00131 -0.00093
Cl17 -0.00001 -0.00025 0.00018
Cl18 0.00014 0.00007 -0.00047
Cl19 0.00016 -0.00032 -0.00014
Cl20 0.00020 -0.00135 -0.00085
Cl21 0.00027 -0.00026 0.00037
Cl22 -0.00005 0.00014 0.00104
Cl23 -0.00083 -0.00018 0.00254
Cl24 -0.00052 0.00046 -0.00084
Cl25 -0.00038 -0.00008 0.00109
Cl26 0.00011 0.00018 0.00074
Cl27 0.00244 0.00276 0.00341
Cl28 -0.00026 0.00025 0.00046
Cl29 -0.00083 0.00168 0.00120
Cl30 -0.00025 0.00043 0.00108
Cl31 0.00110 0.00078 0.00032
Cl32 0.00003 0.00014 0.00030
K1 -0.00354 0.00147 0.00325
K2 -0.00052 0.00032 0.00028
Cu1 -0.00241 -0.00063 -0.00054
Cu2 0.00073 -0.00026 -0.00096
Cu3 0.00021 -0.00046 0.00047
Cu4 -0.00162 -0.00118 0.00580
Ag1 0.00504 0.01314 -0.00102
Ag2 0.00021 0.00030 0.00052

Cl6 moved by -0.00290 -0.00503 -0.01383; energy -90911.255936
Li1 -0.00031 -0.00011 0.00123
Li2 0.00012 -0.00009 0.00151
Li3 -0.00037 0.00028 0.00169
Li4 0.00044 0.00016 0.00147
Li5 -0.00069 0.00020 0.00102
Li6 -0.00032 0.00070 0.00087
Li7 0.00038 -0.00009 0.00190
Li8 -0.00016 0.00057 -0.00019
Li9 -0.00002 -0.00004 0.00142
Li10 -0.00001 -0.00012 0.00053
Li11 -0.00004 -0.00050 -0.00002
Li12 -0.00035 -0.00055 0.00142
Li13 0.00011 -0.00007 0.00190
Li14 0.00028 0.00040 0.00250
Li15 0.00031 0.00021 0.00091
Li16 0.00036 0.00082 0.00145
Li17 0.00151 -0.00149 0.00309
Li18 -0.00130 0.00021 0.00150
Li19 0.00019 0.00008 0.00202
Na1 -0.00009 -0.00010 -0.00060
Na2 -0.00163 -0.00073 -0.00684
Na3 -0.00073 -0.00439 -0.00241
Na4 0.00014 0.00049 -0.00150
Na5 -0.00041 0.00021 -0.00105
Cl1 -0.00040 -0.00069 0.00160
Cl2 -0.00139 -0.00019 0.00310
Cl3 0.00012 -0.00096 0.00014
Cl4 0.00005 0.00000 -0.00068
Cl5 0.00485 -0.00919 -0.00415
Cl6 -0.00048 0.02636 0.03379
Cl7 -0.00448 -0.00261 -0.00777
Cl8 0.00021 0.00174 0.00007
Cl9 -0.00035 0.00013 -0.00073
Cl10 0.00316 0.00192 0.00028
Cl11 0.00036 0.00027 -0.00611
Cl12 -0.00305 0.00009 0.00271
Cl13 -0.00039 0.00058 -0.00168
Cl14 0.00044 -0.00069 -0.00047
Cl15 -0.00013 0.00019 -0.00126
Cl16 -0.00266 0.00070 0.00019
Cl17 -0.00014 0.00040 -0.00137
Cl18 -0.00023 -0.00040 -0.00223
Cl19 0.00042 -0.00003 -0.00129
Cl20 0.00014 0.00140 -0.00111
Cl21 -0.00028 0.00019 -0.00133
Cl22 -0.00017 -0.00038 -0.00169
Cl23 0.00046 0.00005 -0.00226
Cl24 -0.00049 -0.00019 -0.00175
Cl25 0.00028 -0.00043 -0.00033
Cl26 -0.00010 -0.00014 -0.00138
Cl27 -0.00233 -0.00249 -0.00241
Cl28 -0.00004 -0.00010 -0.00135
Cl29 0.00028 -0.00236 0.00041
Cl30 -0.00006 0.00014 0.00054
Cl31 0.00116 0.00063 0.00155
Cl32 0.00019 -0.00031 -0.00112
K1 0.00517 -0.00197 -0.00450
K2 -0.00063 -0.00016 -0.00206
Cu1 -0.00145 -0.00038 -0.00322
Cu2 0.00083 0.00062 -0.00022
Cu3 0.00089 0.00147 -0.00001
Cu4 0.00485 0.00088 -0.00517
Ag1 -0.00379 -0.01022 0.00133
Ag2 0.00174 0.00005 -0.00189

Cl7 moved by 0.01500 0.00000 0.00000; energy -90911.255886
Li1 -0.00012 -0.00055 0.00075
Li2 0.00067 -0.00014 0.00032
Li3 -0.00042 0.00033 0.00025
Li4 -0.00007 0.00027 0.00033
Li5 -0.00156 0.00046 -0.00019
Li6 0.00039 -0.00012 -0.00025
Li7 0.00068 -0.00032 0.00132
Li8 -0.00019 0.00037 -0.00047
Li9 -0.00016 0.00001 0.00071
Li10 -0.00022 0.00002 -0.00006
Li11 0.00057 -0.00003 -0.00048
Li12 -0.00010 -0.00055 0.00096
Li13 -0.00042 0.00007 0.00138
Li14 0.00887 -0.00157 -0.00249
Li15 -0.00028 0.00105 0.00035
Li16 0.00298 0.00064 0.00180
Li17 0.00222 -0.00014 0.00086
Li18 -0.00256 -0.00002 0.00104
Li19 0.00308 0.00004 0.00226
Na1 -0.00033 0.00025 -0.00073
Na2 0.00035 -0.00016 -0.00125
Na3 0.00051 -0.00068 -0.00033
Na4 -0.00014 -0.00001 -0.00141
Na5 -0.00017 -0.00020 0.00006
Cl1 0.00082 -0.00361 0.00158
Cl2 -0.00056 -0.00011 0.00130
Cl3 0.00632 0.00647 -0.00310
Cl4 -0.00026 0.00040 -0.00013
Cl5 0.00815 -0.00180 0.00078
Cl6 0.00159 0.00346 0.00375
Cl7 -0.04711 0.00176 -0.00245
Cl8 0.00012 -0.00004 0.00059
Cl9 0.00663 -0.00203 0.00216
Cl10 0.00093 -0.00056 0.00007
Cl11 0.00495 0.00474 -0.00390
Cl12 -0.00061 -0.00028 0.00188
Cl13 -0.00067 -0.00112 -0.00006
Cl14 0.00081 -0.00049 0.00008
Cl15 0.00048 -0.00021 -0.00083
Cl16 -0.00027 -0.00696 -0.00160
Cl17 -0.00054 0.00041 -0.00074
Cl18 0.00223 0.00301 0.00159
Cl19 0.00060 -0.00007 -0.00046
Cl20 -0.00057 0.00082 -0.00085
Cl21 0.00009 -0.00011 -0.00064
Cl22 -0.00135 -0.00012 -0.00231
Cl23 -0.00044 -0.00006 0.00039
Cl24 -0.00023 -0.00361 -0.00264
Cl25 0.00010 -0.00029 0.00031
Cl26 0.00019 0.00000 -0.00063
Cl27 0.00016 0.00015 0.00055
Cl28 0.00109 -0.00013 -0.00092
Cl29 -0.00053 -0.00010 0.00063
Cl30 -0.00001 0.00025 0.00079
Cl31 0.00155 0.00052 0.00075
Cl32 0.00026 -0.00019 0.00014
K1 0.00144 -0.00037 -0.00046
K2 -0.00150 0.00033 -0.00097
Cu1 -0.00251 -0.00027 -0.00179
Cu2 0.00085 0.00015 -0.00040
Cu3 0.00010 0.00151 0.00013
Cu4 -0.00002 -0.00063 0.00030
Ag1 -0.00019 0.00085 0.00591
Ag2 0.00434 -0.00069 -0.00354

Cl7 moved by -0.01500 0.00000 0.00000; energy -90911.255894
Li1 -0.00038 0.00050 0.00072
Li2 -0.00095 0.00001 0.00045
Li3 0.00064 0.00004 0.00121
Li4 0.00024 0.00011 0.00004
Li5 0.00127 -0.00028 0.00056
Li6 -0.00046 0.00016 -0.00050
Li7 -0.00065 0.00037 0.00019
Li8 0.00028 0.00031 -0.00046
Li9 0.00015 -0.00018 0.00094
Li10 -0.00001 0.00005 -0.00015
Li11 0.00010 0.00007 -0.00053
Li12 -0.00030 0.00039 0.00119
Li13 0.00054 -0.00030 0.00102
Li14 -0.00740 0.00109 0.00457
Li15 0.00077 -0.00075 0.00094
Li16 -0.00281 -0.00036 0.00136
Li17 -0.00294 0.00024 0.00089
Li18 0.00164 0.00010 0.00073
Li19 -0.00390 0.00047 -0.00096
Na1 -0.00009 0.00012 -0.00090
Na2 0.00087 -0.00037 -0.00041
Na3 0.00006 0.00000 -0.00040
Na4 0.00000 -0.00003 -0.00094
Na5 -0.00005 0.00044 -0.00022
Cl1 0.00007 0.00251 -0.00064
Cl2 -0.00088 -0.00016 0.00286
Cl3 -0.00618 -0.00821 0.00227
Cl4 0.00019 0.00015 -0.00007
Cl5 -0.00769 0.00139 -0.00163
Cl6 -0.00316 -0.00452 -0.00149
Cl7 0.04639 -0.00142 -0.00014
Cl8 0.00012 0.00002 0.00037
Cl9 -0.00767 0.00212 -0.00314
Cl10 -0.00030 -0.00002 0.00005
Cl11 -0.00570 -0.00473 0.00190
Cl12 -0.00125 -0.00022 0.00171
Cl13 0.00046 0.00172 -0.00189
Cl14 -0.00079 0.00016 -0.00025
Cl15 -0.00092 0.00034 -0.00061
Cl16 0.00024 0.00642 0.00086
Cl17 0.00039 -0.00025 -0.00046
Cl18 -0.00234 -0.00339 -0.00435
Cl19 -0.00002 -0.00028 -0.00097
Cl20 0.00091 -0.00077 -0.00113
Cl21 -0.00010 0.00004 -0.00032
Cl22 0.00111 -0.00011 0.00172
Cl23 0.00009 -0.00006 -0.00014
Cl24 -0.00081 0.00389 0.00005
Cl25 -0.00020 -0.00022 0.00046
Cl26 -0.00018 0.00003 -0.00002
Cl27 -0.00010 0.00007 0.00039
Cl28 -0.00138 0.00027 0.00002
Cl29 -0.00002 -0.00060 0.00098
Cl30 -0.00029 0.00032 0.00084
Cl31 0.00071 0.00089 0.00113
Cl32 -0.00003 0.00003 -0.00096
K1 0.00032 -0.00014 -0.00083
K2 0.00035 -0.00016 -0.00083
Cu1 -0.00135 -0.00075 -0.00199
Cu2 0.00070 0.00022 -0.00077
Cu3 0.00101 -0.00050 0.00033
Cu4 0.00279 0.00034 0.00060
Ag1 0.00149 0.00226 -0.00566
Ag2 -0.00263 0.00113 0.00242

Cl7 moved by 0.00391 0.01448 0.00000; energy -90911.255941
Li1 -0.00065 -0.00187 0.00068
Li2 0.00001 -0.00012 -0.00083
Li3 -0.00037 0.00044 -0.00010
Li4 0.00006 0.00037 0.00010
Li5 -0.00094 0.00056 0.00073
Li6 0.00004 0.00007 -0.00035
Li7 -0.00013 -0.00002 0.00201
Li8 -0.00007 0.00034 -0.00040
Li9 0.00052 -0.00016 0.00165
Li10 -0.00014 -0.00017 -0.00002
Li11 0.00035 -0.00008 -0.00045
Li12 -0.00067 -0.00220 0.00106
Li13 0.00090 -0.00037 0.00058
Li14 0.00099 0.00264 0.00127
Li15 0.00118 -0.00026 0.00082
Li16 0.00082 0.00262 0.00198
Li17 0.00048 0.00372 0.00037
Li18 -0.00148 0.00065 0.00074
Li19 0.00050 0.00297 0.00099
Na1 -0.00022 0.00026 -0.00088
Na2 0.00046 -0.00010 -0.00138
Na3 0.00005 -0.00139 -0.00032
Na4 0.00004 -0.00013 -0.00065
Na5 -0.00037 -0.00126 -0.00001
Cl1 -0.00113 0.00238 -0.00129
Cl2 -0.00074 -0.00048 0.00177
Cl3 0.00567 0.00201 -0.00325
Cl4 -0.00003 0.00030 -0.00046
Cl5 0.00058 -0.00154 -0.00029
Cl6 0.00173 0.00137 0.00390
Cl7 -0.01079 -0.03845 -0.00085
Cl8 0.00012 -0.00013 0.00040
Cl9 -0.00053 -0.00108 -0.00037
Cl10 0.00042 0.00024 0.00012
Cl11 0.00621 0.00383 -0.00414
Cl12 -0.00089 -0.00055 0.00196
Cl13 -0.00180 0.00494 -0.00462
Cl14 -0.00015 0.00045 -0.00013
Cl15 -0.00027 0.00098 -0.00076
Cl16 -0.00323 0.00459 0.00239
Cl17 0.00009 0.00090 -0.00062
Cl18 0.00369 0.00281 0.00244
Cl19 0.00046 0.00064 -0.00071
Cl20 0.00072 0.00235 -0.00101
Cl21 -0.00006 -0.00004 -0.00009
Cl22 -0.00041 -0.00149 -0.00045
Cl23 -0.00025 -0.00011 0.00056
Cl24 -0.00449 0.00723 0.00212
Cl25 -0.00007 -0.00029 0.00049
Cl26 0.00008 -0.00003 -0.00068
Cl27 0.00007 0.00030 0.00057
Cl28 0.00000 -0.00053 -0.00038
Cl29 -0.00025 0.00005 0.00070
Cl30 -0.00014 0.00035 0.00073
Cl31 0.00094 0.00131 0.00105
Cl32 0.00004 -0.00043 -0.00047
K1 0.00102 -0.00024 -0.00133
K2 -0.00079 0.00039 -0.00055
Cu1 -0.00146 -0.00075 -0.00246
Cu2 0.00085 0.00011 -0.00037
Cu3 0.00167 0.00042 0.00074
Cu4 0.00019 0.00035 -0.00008
Ag1 0.00033 0.00057 -0.00127
Ag2 0.00123 0.00078 -0.00089

Cl7 moved by -0.00391 -0.01448 0.00000; energy -90911.255941
Li1 0.00015 0.00181 0.00079
Li2 -0.00029 -0.00002 0.00160
Li3 0.00059 -0.00008 0.00155
Li4 0.00011 0.00001 0.00027
Li5 0.00064 -0.00037 -0.00037
Li6 -0.00010 -0.00003 -0.00041
Li7 0.00015 0.00007 -0.00050
Li8 0.00015 0.00034 -0.00054
Li9 -0.00053 0.00000 0.00000
Li10 -0.00009 0.00024 -0.00019
Li11 0.00032 0.00012 -0.00056
Li12 0.00028 0.00205 0.00109
Li13 -0.00078 0.00014 0.00182
Li14 -0.00025 -0.00291 0.00134
Li15 -0.00068 0.00056 0.00047
Li16 -0.00091 -0.00308 0.00119
Li17 -0.00101 -0.00279 0.00141
Li18 0.00057 -0.00058 0.00102
Li19 -0.00119 -0.00250 0.00058
Na1 -0.00020 0.00011 -0.00075
Na2 0.00077 -0.00044 -0.00028
Na3 0.00052 0.00072 -0.00042
Na4 -0.00019 0.00008 -0.00170
Na5 0.00014 0.00149 -0.00014
Cl1 0.00205 -0.00349 0.00226
Cl2 -0.00073 0.00021 0.00241
Cl3 -0.00551 -0.00358 0.00241
Cl4 -0.00005 0.00025 0.00026
Cl5 -0.00037 0.00119 -0.00062
Cl6 -0.00327 -0.00247 -0.00162
Cl7 0.01049 0.03855 -0.00201
Cl8 0.00012 0.00010 0.00056
Cl9 -0.00028 0.00108 -0.00052
Cl10 0.00022 -0.00082 0.00000
Cl11 -0.00691 -0.00388 0.00214
Cl12 -0.00099 0.00006 0.00164
Cl13 0.00156 -0.00426 0.00259
Cl14 0.00018 -0.00077 -0.00002
Cl15 -0.00017 -0.00086 -0.00067
Cl16 0.00309 -0.00515 -0.00309
Cl17 -0.00024 -0.00075 -0.00059
Cl18 -0.00384 -0.00317 -0.00522
Cl19 0.00012 -0.00098 -0.00072
Cl20 -0.00038 -0.00229 -0.00096
Cl21 0.00005 -0.00002 -0.00087
Cl22 0.00018 0.00126 -0.00014
Cl23 -0.00010 -0.00001 -0.00031
Cl24 0.00357 -0.00708 -0.00479
Cl25 -0.00003 -0.00022 0.00028
Cl26 -0.00007 0.00006 0.00004
Cl27 -0.00001 -0.00009 0.00038
Cl28 -0.00030 0.00069 -0.00051
Cl29 -0.00029 -0.00075 0.00091
Cl30 -0.00017 0.00022 0.00090
Cl31 0.00132 0.00010 0.00083
Cl32 0.00019 0.00026 -0.00034
K1 0.00074 -0.00027 0.00004
K2 -0.00036 -0.00022 -0.00124
Cu1 -0.00240 -0.00026 -0.00132
Cu2 0.00071 0.00026 -0.00080
Cu3 -0.00058 0.00057 -0.00028
Cu4 0.00256 -0.00062 0.00099
Ag1 0.00100 0.00260 0.00126
Ag2 0.00077 -0.00044 -0.00051

Cl7 moved by 0.00290 0.00503 0.01383; energy -90911.255786
Li1 -0.00027 -0.00076 0.00119
Li2 -0.00006 -0.00133 -0.00077
Li3 -0.00041 0.00030 -0.00044
Li4 0.00124 -0.00006 -0.00097
Li5 -0.00034 0.00028 0.00023
Li6 -0.00069 0.00034 -0.00207
Li7 0.00055 0.00109 0.00043
Li8 -0.00004 0.00042 -0.00126
Li9 -0.00015 0.00006 0.00021
Li10 -0.00007 -0.00006 -0.00070
Li11 0.00016 -0.00010 -0.00153
Li12 -0.00045 -0.00082 0.00170
Li13 0.00064 -0.00034 0.00106
Li14 -0.00041 0.00107 0.00511
Li15 0.00029 0.00041 0.00202
Li16 0.00025 -0.00013 0.00482
Li17 0.00056 0.00284 0.00375
Li18 -0.00151 0.00016 0.00247
Li19 -0.00002 0.00123 0.00328
Na1 0.00011 0.00001 -0.00166
Na2 0.00032 -0.00025 -0.00224
Na3 0.00031 -0.00094 -0.00028
Na4 -0.00012 0.00014 -0.00204
Na5 -0.00026 -0.00034 0.00016
Cl1 0.00206 -0.00597 0.00141
Cl2 -0.00120 -0.00049 0.00537
Cl3 -0.00083 -0.00339 -0.00187
Cl4 0.00026 -0.00030 0.00103
Cl5 0.00349 -0.00118 -0.00203
Cl6 0.00527 0.00707 0.00523
Cl7 -0.00994 -0.01210 -0.05792
Cl8 0.00019 -0.00009 0.00124
Cl9 0.00173 -0.00093 -0.00185
Cl10 0.00045 -0.00028 -0.00085
Cl11 -0.00089 -0.00082 -0.00253
Cl12 -0.00080 -0.00025 0.00195
Cl13 0.00028 -0.00252 -0.00062
Cl14 -0.00016 0.00005 -0.00108
Cl15 -0.00032 0.00033 -0.00069
Cl16 -0.00194 0.00600 0.00017
Cl17 -0.00017 0.00044 -0.00022
Cl18 0.00451 0.00442 0.00178
Cl19 0.00063 0.00012 0.00016
Cl20 0.00039 0.00090 -0.00218
Cl21 -0.00020 0.00042 0.00026
Cl22 -0.00259 -0.00002 0.01096
Cl23 0.00003 0.00032 0.00135
Cl24 -0.00361 0.00624 -0.00048
Cl25 -0.00012 -0.00014 0.00108
Cl26 -0.00027 -0.00030 0.00016
Cl27 0.00007 0.00023 0.00226
Cl28 -0.00055 0.00007 -0.00053
Cl29 -0.00029 -0.00008 0.00140
Cl30 -0.00047 0.00020 0.00157
Cl31 0.00114 0.00085 0.00139
Cl32 0.00078 -0.00047 0.00050
K1 0.00125 -0.00082 -0.00195
K2 -0.00070 0.00029 -0.00122
Cu1 -0.00150 -0.00076 -0.00217
Cu2 0.00089 0.00038 -0.00147
Cu3 0.00100 0.00063 0.00197
Cu4 0.00034 -0.00012 0.00210
Ag1 0.00463 -0.00242 0.02124
Ag2 -0.00247 0.00127 0.00260

Cl7 moved by -0.00290 -0.00503 -0.01383; energy -90911.255831
Li1 -0.00023 0.00071 0.00028
Li2 -0.00022 0.00122 0.00154
Li3 0.00063 0.00006 0.00189
Li4 -0.00109 0.00044 0.00135
Li5 0.00006 -0.00010 0.00012
Li6 0.00064 -0.00031 0.00133
Li7 -0.00053 -0.00105 0.00107
Li8 0.00013 0.00026 0.00033
Li9 0.00014 -0.00023 0.00143
Li10 -0.00015 0.00013 0.00048
Li11 0.00050 0.00014 0.00052
Li12 0.00006 0.00068 0.00045
Li13 -0.00052 0.00010 0.00133
Li14 0.00135 -0.00138 -0.00258
Li15 0.00021 -0.00011 -0.00073
Li16 -0.00011 0.00037 -0.00165
Li17 -0.00125 -0.00264 -0.00201
Li18 0.00061 -0.00010 -0.00072
Li19 -0.00102 -0.00065 -0.00217
Na1 -0.00052 0.00036 0.00003
Na2 0.00090 -0.00028 0.00057
Na3 0.00026 0.00026 -0.00044
Na4 -0.00003 -0.00019 -0.00031
Na5 0.00003 0.00056 -0.00031
Cl1 -0.00113 0.00480 -0.00046
Cl2 -0.00028 0.00021 -0.00112
Cl3 0.00112 0.00185 0.00094
Cl4 -0.00033 0.00085 -0.00123
Cl5 -0.00324 0.00082 0.00110
Cl6 -0.00668 -0.00796 -0.00290
Cl7 0.00919 0.01260 0.05408
Cl8 0.00005 0.00006 -0.00029
Cl9 -0.00255 0.00094 0.00096
Cl10 0.00019 -0.00030 0.00096
Cl11 0.00001 0.00068 0.00063
Cl12 -0.00108 -0.00024 0.00165
Cl13 -0.00049 0.00312 -0.00131
Cl14 0.00019 -0.00037 0.00092
Cl15 -0.00012 -0.00021 -0.00074
Cl16 0.00184 -0.00653 -0.00091
Cl17 0.00002 -0.00030 -0.00097
Cl18 -0.00471 -0.00486 -0.00457
Cl19 -0.00005 -0.00047 -0.00159
Cl20 -0.00005 -0.00085 0.00020
Cl21 0.00019 -0.00049 -0.00122
Cl22 0.00245 -0.00020 -0.01192
Cl23 -0.00039 -0.00045 -0.00110
Cl24 0.00264 -0.00604 -0.00212
Cl25 0.00002 -0.00036 -0.00032
Cl26 0.00028 0.00034 -0.00080
Cl27 -0.00001 -0.00001 -0.00133
Cl28 0.00025 0.00008 -0.00035
Cl29 -0.00026 -0.00061 0.00020
Cl30 0.00016 0.00037 0.00006
Cl31 0.00112 0.00057 0.00049
Cl32 -0.00056 0.00031 -0.00131
K1 0.00051 0.00030 0.00065
K2 -0.00045 -0.00012 -0.00056
Cu1 -0.00236 -0.00025 -0.00161
Cu2 0.00067 -0.00001 0.00030
Cu3 0.00009 0.00037 -0.00150
Cu4 0.00241 -0.00015 -0.00116
Ag1 -0.00281 0.00514 -0.01957
Ag2 0.00432 -0.00090 -0.00395

Cl8 moved by 0.01500 0.00000 0.00000; energy -90911.255910
Li1 -0.00043 0.00004 0.00092
Li2 0.00089 -0.00011 0.00042
Li3 -0.00049 0.00038 0.00097
Li4 0.00014 -0.00034 0.00032
Li5 -0.00032 0.00018 0.00001
Li6 0.00011 -0.00025 -0.00048
Li7 0.00064 -0.00040 0.00123
Li8 -0.00022 0.00131 -0.00074
Li9 -0.00131 0.00022 0.00043
Li10 0.00358 0.00004 0.00040
Li11 0.00646 -0.00088 -0.00340
Li12 0.00021 -0.00019 0.00123
Li13 -0.00051 0.00006 0.00063
Li14 0.00064 -0.00021 0.00128
Li15 0.00005 0.00020 0.00059
Li16 -0.00007 0.00018 0.00154
Li17 -0.00037 0.00007 0.00085
Li18 -0.00060 0.00008 0.00095
Li19 -0.00045 0.00023 0.00078
Na1 -0.00228 -0.00018 -0.00061
Na2 0.00350 0.00675 -0.00180
Na3 0.00036 -0.00047 -0.00032
Na4 0.00234 0.00701 -0.00065
Na5 -0.00042 0.00034 0.00012
Cl1 0.00016 0.00109 0.00200
Cl2 0.00798 -0.00114 0.00403
Cl3 0.00113 -0.00070 -0.00086
Cl4 0.00468 0.00374 -0.00249
Cl5 -0.00044 -0.00009 -0.00074
Cl6 -0.00157 -0.00178 0.00164
Cl7 -0.00022 0.00010 -0.00144
Cl8 -0.04421 -0.01017 0.01050
Cl9 -0.00031 -0.00001 -0.00047
Cl10 0.00004 -0.00019 -0.00009
Cl11 -0.00062 0.00008 -0.00092
Cl12 0.00060 0.00077 0.00079
Cl13 0.00004 0.00030 -0.00126
Cl14 0.00013 -0.00024 -0.00012
Cl15 -0.00004 -0.00007 -0.00017
Cl16 0.00031 -0.00045 -0.00053
Cl17 -0.00098 0.00006 -0.00268
Cl18 0.00005 -0.00024 -0.00158
Cl19 0.00132 -0.00033 -0.00113
Cl20 0.00023 0.00000 -0.00107
Cl21 0.00205 0.00348 0.00337
Cl22 -0.00060 0.00020 -0.00040
Cl23 0.00028 -0.00365 -0.00159
Cl24 -0.00071 0.00011 -0.00088
Cl25 0.00049 -0.00040 0.00039
Cl26 -0.00060 -0.00132 0.00078
Cl27 -0.00041 0.00065 0.00053
Cl28 0.00015 0.00016 -0.00023
Cl29 0.00020 -0.00057 0.00072
Cl30 0.00749 -0.00221 0.00193
Cl31 0.00098 -0.00014 0.00051
Cl32 0.00085 -0.00043 -0.00045
K1 0.00029 0.00058 -0.00098
K2 0.00914 -0.00269 -0.00872
Cu1 -0.00164 -0.00072 -0.00145
Cu2 -0.00164 -0.00036 -0.00005
Cu3 0.00079 0.00068 -0.00005
Cu4 0.00164 -0.00024 0.00045
Ag1 0.00127 0.00172 -0.00112
Ag2 0.00027 0.00035 -0.00086

Cl8 moved by -0.01500 0.00000 0.00000; energy -90911.255905
Li1 -0.00008 -0.00010 0.00054
Li2 -0.00117 -0.00001 0.00035
Li3 0.00071 -0.00001 0.00048
Li4 0.00003 0.00072 0.00006
Li5 0.00003 0.00001 0.00036
Li6 -0.00017 0.00030 -0.00027
Li7 -0.00063 0.00045 0.00028
Li8 0.00032 -0.00063 -0.00020
Li9 0.00130 -0.00039 0.00120
Li10 -0.00369 0.00000 -0.00039
Li11 -0.00636 0.00109 0.00287
Li12 -0.00061 0.00004 0.00093
Li13 0.00064 -0.00030 0.00177
Li14 0.00014 -0.00007 0.00131
Li15 0.00045 0.00010 0.00070
Li16 0.00024 0.00016 0.00162
Li17 -0.00034 0.00000 0.00090
Li18 -0.00031 -0.00001 0.00081
Li19 -0.00026 0.00024 0.00076
Na1 0.00186 0.00053 -0.00103
Na2 -0.00237 -0.00725 0.00014
Na3 0.00021 -0.00020 -0.00041
Na4 -0.00240 -0.00704 -0.00170
Na5 0.00020 -0.00010 -0.00027
Cl1 0.00077 -0.00220 -0.00106
Cl2 -0.00971 0.00092 0.00008
Cl3 -0.00086 -0.00086 -0.00005
Cl4 -0.00482 -0.00327 0.00235
Cl5 0.00068 -0.00027 -0.00016
Cl6 0.00002 0.00069 0.00060
Cl7 -0.00021 0.00010 -0.00160
Cl8 0.04465 0.01013 -0.00978
Cl9 -0.00053 0.00002 -0.00043
Cl10 0.00059 -0.00040 0.00020
Cl11 -0.00022 -0.00018 -0.00100
Cl12 -0.00248 -0.00123 0.00280
Cl13 -0.00025 0.00032 -0.00070
Cl14 -0.00011 -0.00008 -0.00004
Cl15 -0.00040 0.00018 -0.00126
Cl16 -0.00038 -0.00016 -0.00022
Cl17 0.00085 0.00009 0.00144
Cl18 -0.00014 -0.00009 -0.00113
Cl19 -0.00074 -0.00002 -0.00029
Cl20 0.00011 0.00006 -0.00090
Cl21 -0.00205 -0.00350 -0.00429
Cl22 0.00038 -0.00044 -0.00024
Cl23 -0.00062 0.00353 0.00184
Cl24 -0.00030 0.00016 -0.00171
Cl25 -0.00060 -0.00011 0.00038
Cl26 0.00060 0.00138 -0.00145
Cl27 0.00047 -0.00043 0.00041
Cl28 -0.00045 0.00000 -0.00066
Cl29 -0.00074 -0.00014 0.00088
Cl30 -0.00762 0.00271 -0.00026
Cl31 0.00127 0.00156 0.00138
Cl32 -0.00063 0.00025 -0.00036
K1 0.00147 -0.00110 -0.00031
K2 -0.00989 0.00271 0.00647
Cu1 -0.00222 -0.00030 -0.00233
Cu2 0.00319 0.00074 -0.00112
Cu3 0.00031 0.00033 0.00051
Cu4 0.00112 -0.00004 0.00046
Ag1 0.00007 0.00141 0.00125
Ag2 0.00167 0.00000 -0.00050

Cl8 moved by 0.00391 0.01448 0.00000; energy -90911.255616
Li1 -0.00025 0.00013 0.00068
Li2 0.00005 -0.00017 -0.00089
Li3 0.00089 -0.00008 0.00016
Li4 -0.00033 -0.00158 0.00016
Li5 0.00040 -0.00001 0.00104
Li6 -0.00043 -0.00171 -0.00040
Li7 -0.00023 -0.00002 0.00192
Li8 0.00096 -0.00032 -0.00050
Li9 -0.00065 0.00027 0.00139
Li10 0.00090 0.00369 0.00007
Li11 0.00115 0.00352 -0.00053
Li12 -0.00018 -0.00005 0.00111
Li13 -0.00046 0.00016 0.00029
Li14 0.00040 -0.00020 0.00130
Li15 0.00019 0.00010 0.00075
Li16 -0.00014 0.00026 0.00122
Li17 -0.00015 -0.00003 0.00137
Li18 -0.00043 0.00008 0.00081
Li19 -0.00037 0.00006 0.00084
Na1 -0.00131 0.00054 -0.00073
Na2 0.00885 0.02851 -0.00387
Na3 0.00004 -0.00120 -0.00041
Na4 0.00651 0.02764 0.00166
Na5 0.00006 0.00005 -0.00033
Cl1 0.00121 0.00039 0.00314
Cl2 -0.00007 -0.00155 0.00254
Cl3 0.00019 -0.00093 -0.00036
Cl4 0.00471 0.00271 -0.00256
Cl5 0.00010 -0.00061 -0.00057
Cl6 -0.00128 0.00097 -0.00121
Cl7 -0.00025 -0.00001 -0.00153
Cl8 -0.02125 -0.08051 -0.00105
Cl9 -0.00042 0.00006 -0.00054
Cl10 0.00044 0.00009 -0.00008
Cl11 -0.00033 -0.00008 -0.00144
Cl12 0.00061 0.00053 0.00077
Cl13 -0.00008 0.00025 -0.00131
Cl14 0.00005 -0.00021 0.00002
Cl15 -0.00030 -0.00034 -0.00077
Cl16 -0.00012 0.00000 -0.00050
Cl17 -0.00030 -0.00115 -0.00075
Cl18 -0.00009 -0.00019 -0.00101
Cl19 0.00041 -0.00070 -0.00069
Cl20 0.00022 0.00022 -0.00100
Cl21 0.00371 0.00308 0.00431
Cl22 0.00007 0.00069 -0.00031
Cl23 -0.00328 0.00507 0.00327
Cl24 -0.00050 0.00008 -0.00060
Cl25 -0.00022 0.00053 0.00039
Cl26 -0.00149 0.00411 -0.00426
Cl27 0.00053 0.00203 0.00042
Cl28 0.00002 0.00072 -0.00040
Cl29 -0.00021 0.00012 0.00096
Cl30 -0.00055 -0.00072 0.00079
Cl31 0.00045 0.00199 0.00171
Cl32 0.00007 0.00076 -0.00045
K1 0.00160 -0.00076 -0.00026
K2 -0.00059 0.00113 -0.00088
Cu1 -0.00211 -0.00136 -0.00189
Cu2 0.00009 0.00025 -0.00145
Cu3 0.00075 0.00064 -0.00035
Cu4 0.00098 -0.00009 0.00111
Ag1 0.00108 0.00280 0.00010
Ag2 0.00067 0.00037 -0.00044

Cl8 moved by -0.00391 -0.01448 0.00000; energy -90911.255616
Li1 -0.00026 -0.00018 0.00079
Li2 -0.00032 0.00005 0.00166
Li3 -0.00067 0.00045 0.00129
Li4 0.00049 0.00196 0.00021
Li5 -0.00069 0.00019 -0.00069
Li6 0.00037 0.00174 -0.00036
Li7 0.00025 0.00006 -0.00041
Li8 -0.00088 0.00100 -0.00043
Li9 0.00064 -0.00044 0.00026
Li10 -0.00114 -0.00361 -0.00030
Li11 -0.00046 -0.00349 -0.00051
Li12 -0.00021 -0.00010 0.00105
Li13 0.00059 -0.00039 0.00211
Li14 0.00038 -0.00008 0.00128
Li15 0.00031 0.00020 0.00054
Li16 0.00032 0.00008 0.00193
Li17 -0.00056 0.00010 0.00038
Li18 -0.00048 -0.00001 0.00094
Li19 -0.00034 0.00040 0.00070
Na1 0.00089 -0.00016 -0.00090
Na2 -0.00705 -0.02701 0.00194
Na3 0.00053 0.00053 -0.00031
Na4 -0.00716 -0.02977 -0.00429
Na5 -0.00029 0.00018 0.00018
Cl1 -0.00031 -0.00150 -0.00222
Cl2 -0.00136 0.00128 0.00166
Cl3 0.00007 -0.00062 -0.00054
Cl4 -0.00487 -0.00219 0.00241
Cl5 0.00015 0.00025 -0.00033
Cl6 -0.00029 -0.00204 0.00341
Cl7 -0.00019 0.00021 -0.00151
Cl8 0.02151 0.08049 0.00237
Cl9 -0.00041 -0.00004 -0.00036
Cl10 0.00019 -0.00068 0.00019
Cl11 -0.00051 -0.00001 -0.00049
Cl12 -0.00247 -0.00101 0.00282
Cl13 -0.00014 0.00037 -0.00065
Cl14 -0.00002 -0.00011 -0.00018
Cl15 -0.00015 0.00046 -0.00066
Cl16 0.00005 -0.00061 -0.00025
Cl17 0.00016 0.00130 -0.00050
Cl18 0.00000 -0.00014 -0.00170
Cl19 0.00017 0.00035 -0.00074
Cl20 0.00011 -0.00016 -0.00097
Cl21 -0.00365 -0.00310 -0.00518
Cl22 -0.00029 -0.00092 -0.00034
Cl23 0.00286 -0.00511 -0.00297
Cl24 -0.00052 0.00019 -0.00199
Cl25 0.00012 -0.00104 0.00038
Cl26 0.00153 -0.00414 0.00369
Cl27 -0.00047 -0.00182 0.00053
Cl28 -0.00031 -0.00057 -0.00049
Cl29 -0.00033 -0.00081 0.00065
Cl30 0.00021 0.00130 0.00084
Cl31 0.00182 -0.00059 0.00017
Cl32 0.00016 -0.00093 -0.00037
K1 0.00016 0.00025 -0.00103
K2 -0.00064 -0.00093 -0.00085
Cu1 -0.00175 0.00035 -0.00188
Cu2 0.00147 0.00011 0.00028
Cu3 0.00034 0.00036 0.00082
Cu4 0.00177 -0.00020 -0.00019
Ag1 0.00029 0.00033 0.00006
Ag2 0.00127 -0.00001 -0.00093

Cl8 moved by 0.00290 0.00503 0.01383; energy -90911.255930
Li1 0.00085 -0.00029 -0.00040
Li2 0.00002 -0.00125 -0.00094
Li3 0.00062 -0.00002 0.00030
Li4 0.00004 -0.00059 0.00057
Li5 -0.00027 0.00024 -0.00045
Li6 -0.00036 -0.00060 0.00006
Li7 0.00050 0.00096 0.00040
Li8 0.00003 0.00036 0.00050
Li9 -0.00017 0.00007 0.00086
Li10 0.00070 0.00122 0.00400
Li11 -0.00092 0.00173 0.00407
Li12 -0.00086 0.00011 -0.00052
Li13 -0.00044 -0.00002 -0.00021
Li14 0.00039 -0.00017 0.00031
Li15 0.00025 0.00015 -0.00013
Li16 -0.00023 -0.00004 0.00047
Li17 -0.00042 0.00033 0.00008
Li18 -0.00018 -0.00005 -0.00002
Li19 -0.00040 0.00020 0.00010
Na1 -0.00118 0.00040 0.00046
Na2 0.00263 0.00758 -0.00045
Na3 -0.00003 -0.00063 -0.00012
Na4 0.00292 0.01346 0.00145
Na5 0.00014 -0.00009 -0.00032
Cl1 0.00184 0.00340 0.00435
Cl2 0.00353 -0.00092 0.00065
Cl3 -0.00026 -0.00063 0.00024
Cl4 -0.00053 -0.00031 -0.00118
Cl5 -0.00030 -0.00033 0.00085
Cl6 -0.00108 -0.00369 0.00208
Cl7 -0.00013 -0.00004 -0.00073
Cl8 -0.00265 -0.03295 -0.03296
Cl9 -0.00047 -0.00010 0.00027
Cl10 0.00023 -0.00005 0.00059
Cl11 -0.00029 -0.00051 0.00009
Cl12 -0.00087 -0.00064 0.00135
Cl13 -0.00032 -0.00001 -0.00044
Cl14 -0.00001 -0.00006 0.00061
Cl15 0.00034 -0.00029 0.00025
Cl16 -0.00004 -0.00036 -0.00007
Cl17 -0.00222 0.00013 0.00832
Cl18 -0.00018 0.00021 -0.00052
Cl19 0.00000 -0.00024 -0.00058
Cl20 0.00025 0.00009 0.00031
Cl21 0.00457 0.00481 0.00386
Cl22 -0.00022 0.00026 0.00016
Cl23 -0.00249 0.00443 0.00111
Cl24 -0.00017 0.00043 0.00030
Cl25 0.00008 -0.00006 -0.00028
Cl26 0.00037 -0.00246 0.00022
Cl27 0.00022 0.00082 -0.00060
Cl28 0.00014 0.00032 0.00042
Cl29 -0.00024 -0.00043 0.00013
Cl30 0.00208 -0.00070 -0.00041
Cl31 0.00065 0.00181 0.00088
Cl32 0.00004 0.00019 -0.00020
K1 0.00096 0.00000 0.00038
K2 -0.00724 0.00232 0.00561
Cu1 -0.00213 -0.00067 -0.00195
Cu2 0.00023 -0.00009 0.00040
Cu3 0.00080 0.00040 -0.00109
Cu4 0.00152 0.00014 -0.00039
Ag1 -0.00041 0.00228 -0.00106
Ag2 0.00073 0.00044 -0.00103

Cl8 moved by -0.00290 -0.00503 -0.01383; energy -90911.255919
Li1 -0.00134 0.00023 0.00187
Li2 -0.00030 0.00112 0.00172
Li3 -0.00041 0.00038 0.00115
Li4 0.00013 0.00095 -0.00019
Li5 -0.00002 -0.00006 0.00082
Li6 0.00031 0.00064 -0.00081
Li7 -0.00048 -0.00090 0.00113
Li8 0.00006 0.00031 -0.00144
Li9 0.00016 -0.00024 0.00080
Li10 -0.00058 -0.00127 -0.00368
Li11 0.00138 -0.00166 -0.00499
Li12 0.00046 -0.00025 0.00266
Li13 0.00055 -0.00021 0.00261
Li14 0.00039 -0.00011 0.00228
Li15 0.00025 0.00015 0.00142
Li16 0.00041 0.00037 0.00270
Li17 -0.00029 -0.00025 0.00167
Li18 -0.00074 0.00012 0.00178
Li19 -0.00031 0.00026 0.00145
Na1 0.00076 -0.00002 -0.00209
Na2 -0.00142 -0.00810 -0.00132
Na3 0.00060 -0.00004 -0.00062
Na4 -0.00314 -0.01387 -0.00370
Na5 -0.00037 0.00032 0.00017
Cl1 -0.00098 -0.00463 -0.00351
Cl2 -0.00503 0.00066 0.00359
Cl3 0.00052 -0.00092 -0.00114
Cl4 0.00048 0.00088 0.00096
Cl5 0.00055 -0.00003 -0.00177
Cl6 -0.00048 0.00265 0.00016
Cl7 -0.00031 0.00024 -0.00230
Cl8 0.00261 0.03329 0.03331
Cl9 -0.00036 0.00011 -0.00118
Cl10 0.00041 -0.00054 -0.00047
Cl11 -0.00054 0.00041 -0.00202
Cl12 -0.00102 0.00015 0.00227
Cl13 0.00010 0.00062 -0.00153
Cl14 0.00003 -0.00026 -0.00077
Cl15 -0.00078 0.00041 -0.00168
Cl16 -0.00003 -0.00025 -0.00067
Cl17 0.00201 0.00002 -0.00931
Cl18 0.00009 -0.00054 -0.00220
Cl19 0.00058 -0.00011 -0.00085
Cl20 0.00008 -0.00004 -0.00228
Cl21 -0.00447 -0.00476 -0.00473
Cl22 -0.00001 -0.00049 -0.00082
Cl23 0.00211 -0.00451 -0.00087
Cl24 -0.00084 -0.00015 -0.00291
Cl25 -0.00018 -0.00044 0.00105
Cl26 -0.00036 0.00251 -0.00088
Cl27 -0.00017 -0.00060 0.00155
Cl28 -0.00043 -0.00017 -0.00131
Cl29 -0.00031 -0.00027 0.00149
Cl30 -0.00242 0.00127 0.00203
Cl31 0.00162 -0.00040 0.00101
Cl32 0.00019 -0.00035 -0.00062
K1 0.00080 -0.00051 -0.00168
K2 0.00637 -0.00219 -0.00755
Cu1 -0.00173 -0.00034 -0.00184
Cu2 0.00133 0.00045 -0.00158
Cu3 0.00029 0.00060 0.00157
Cu4 0.00124 -0.00043 0.00130
Ag1 0.00175 0.00086 0.00115
Ag2 0.00121 -0.00008 -0.00034

Cl9 moved by 0.01500 0.00000 0.00000; energy -90911.255857
Li1 -0.00025 -0.00059 0.00069
Li2 -0.00065 0.00012 0.00056
Li3 0.00107 0.00003 0.00061
Li4 -0.00049 0.00034 -0.00036
Li5 0.00542 -0.00061 0.00481
Li6 -0.00016 0.00010 -0.00024
Li7 -0.00130 0.00039 0.00063
Li8 0.00049 0.00029 -0.00046
Li9 0.00077 -0.00047 0.00134
Li10 -0.00031 0.00014 -0.00031
Li11 0.00022 -0.00001 -0.00049
Li12 -0.00072 0.00069 0.00088
Li13 0.00010 -0.00072 0.00123
Li14 -0.00173 -0.00021 0.00157
Li15 0.00306 0.00160 0.00095
Li16 -0.00043 0.00104 0.00151
Li17 -0.00238 -0.00016 0.00091
Li18 0.00268 0.00223 0.00119
Li19 0.01120 -0.00221 -0.00502
Na1 -0.00006 0.00009 -0.00096
Na2 0.00061 -0.00023 -0.00077
Na3 -0.00026 -0.00015 -0.00012
Na4 -0.00021 0.00000 -0.00115
Na5 0.00013 -0.00024 -0.00010
Cl1 0.00129 -0.00067 -0.00001
Cl2 -0.00061 -0.00016 0.00226
Cl3 -0.00066 -0.00442 0.00057
Cl4 0.00011 0.00025 -0.00034
Cl5 0.00682 0.00636 -0.00422
Cl6 -0.00008 -0.00047 0.00087
Cl7 0.00702 -0.00199 0.00007
Cl8 0.00024 -0.00005 0.00041
Cl9 -0.05078 -0.00315 -0.00393
Cl10 0.00061 -0.00587 -0.00290
Cl11 0.00435 -0.00138 -0.00033
Cl12 -0.00139 -0.00012 0.00195
Cl13 0.00581 0.00545 -0.00390
Cl14 -0.00077 0.00067 -0.00005
Cl15 -0.00082 -0.00228 0.00066
Cl16 0.00301 0.00516 0.00301
Cl17 0.00064 -0.00008 -0.00077
Cl18 0.00010 -0.00351 -0.00264
Cl19 -0.00027 0.00020 -0.00084
Cl20 0.00098 -0.00020 -0.00099
Cl21 0.00034 0.00004 -0.00013
Cl22 0.00104 -0.00039 -0.00080
Cl23 -0.00009 -0.00013 -0.00001
Cl24 0.00020 -0.00007 -0.00134
Cl25 -0.00038 -0.00026 0.00072
Cl26 0.00030 -0.00016 0.00035
Cl27 0.00015 0.00010 0.00038
Cl28 0.00337 0.00477 0.00320
Cl29 -0.00016 -0.00037 0.00094
Cl30 -0.00040 0.00040 0.00091
Cl31 0.00077 0.00083 0.00100
Cl32 -0.00118 -0.00009 -0.00261
K1 0.00076 -0.00023 -0.00110
K2 0.00002 -0.00006 -0.00057
Cu1 -0.00102 -0.00080 -0.00157
Cu2 0.00088 0.00016 -0.00069
Cu3 0.00024 -0.00034 0.00026
Cu4 0.00112 -0.00004 0.00163
Ag1 -0.00045 0.00178 -0.00062
Ag2 0.00209 -0.00037 0.00430

Cl9 moved by -0.01500 0.00000 0.00000; energy -90911.255873
Li1 -0.00025 0.00053 0.00078
Li2 0.00038 -0.00025 0.00021
Li3 -0.00086 0.00033 0.00084
Li4 0.00065 0.00004 0.00074
Li5 -0.00592 0.00088 -0.00486
Li6 0.00012 -0.00007 -0.00051
Li7 0.00132 -0.00035 0.00090
Li8 -0.00041 0.00039 -0.00048
Li9 -0.00077 0.00031 0.00031
Li10 0.00008 -0.00007 0.00009
Li11 0.00045 0.00005 -0.00052
Li12 0.00032 -0.00085 0.00127
Li13 0.00002 0.00049 0.00117
Li14 0.00251 -0.00006 0.00102
Li15 -0.00259 -0.00129 0.00034
Li16 0.00062 -0.00070 0.00165
Li17 0.00169 0.00023 0.00083
Li18 -0.00358 -0.00222 0.00057
Li19 -0.01107 0.00241 0.00595
Na1 -0.00035 0.00028 -0.00066
Na2 0.00061 -0.00031 -0.00089
Na3 0.00083 -0.00052 -0.00061
Na4 0.00006 -0.00004 -0.00120
Na5 -0.00036 0.00047 -0.00006
Cl1 -0.00039 -0.00045 0.00097
Cl2 -0.00087 -0.00011 0.00192
Cl3 0.00091 0.00289 -0.00148
Cl4 -0.00019 0.00030 0.00014
Cl5 -0.00672 -0.00691 0.00344
Cl6 -0.00148 -0.00061 0.00137
Cl7 -0.00728 0.00213 -0.00307
Cl8 0.00001 0.00002 0.00055
Cl9 0.04936 0.00344 0.00379
Cl10 0.00006 0.00538 0.00304
Cl11 -0.00533 0.00133 -0.00163
Cl12 -0.00048 -0.00037 0.00164
Cl13 -0.00592 -0.00471 0.00187
Cl14 0.00080 -0.00100 -0.00011
Cl15 0.00040 0.00237 -0.00208
Cl16 -0.00306 -0.00571 -0.00371
Cl17 -0.00079 0.00023 -0.00044
Cl18 -0.00021 0.00319 -0.00007
Cl19 0.00085 -0.00055 -0.00059
Cl20 -0.00064 0.00026 -0.00098
Cl21 -0.00035 -0.00011 -0.00084
Cl22 -0.00127 0.00015 0.00014
Cl23 -0.00027 0.00001 0.00026
Cl24 -0.00122 0.00034 -0.00126
Cl25 0.00028 -0.00025 0.00005
Cl26 -0.00029 0.00019 -0.00100
Cl27 -0.00009 0.00012 0.00056
Cl28 -0.00370 -0.00471 -0.00415
Cl29 -0.00039 -0.00033 0.00067
Cl30 0.00009 0.00017 0.00072
Cl31 0.00149 0.00058 0.00089
Cl32 0.00138 -0.00007 0.00186
K1 0.00101 -0.00028 -0.00019
K2 -0.00118 0.00023 -0.00122
Cu1 -0.00284 -0.00021 -0.00221
Cu2 0.00068 0.00021 -0.00049
Cu3 0.00086 0.00136 0.00021
Cu4 0.00162 -0.00024 -0.00071
Ag1 0.00182 0.00135 0.00075
Ag2 -0.00016 0.00069 -0.00551

Cl9 moved by 0.00391 0.01448 0.00000; energy -90911.255811
Li1 -0.00077 -0.00239 0.00071
Li2 0.00073 -0.00037 -0.00030
Li3 0.00024 0.00000 -0.00074
Li4 -0.00040 0.00044 -0.00072
Li5 0.00067 0.00296 0.00043
Li6 0.00000 0.00017 -0.00046
Li7 -0.00079 0.00056 0.00142
Li8 0.00002 0.00049 -0.00053
Li9 -0.00027 -0.00014 0.00230
Li10 0.00048 -0.00004 0.00084
Li11 0.00033 -0.00017 -0.00038
Li12 0.00078 -0.00063 0.00092
Li13 -0.00043 -0.00230 0.00111
Li14 -0.00063 0.00032 0.00134
Li15 0.00272 0.00958 0.00057
Li16 0.00117 -0.00029 0.00199
Li17 -0.00143 0.00048 0.00041
Li18 0.00183 0.00869 0.00096
Li19 0.00034 0.00340 0.00075
Na1 -0.00028 0.00007 -0.00084
Na2 0.00071 -0.00021 -0.00092
Na3 0.00068 -0.00063 -0.00067
Na4 -0.00006 -0.00011 -0.00110
Na5 -0.00043 -0.00117 -0.00005
Cl1 0.00058 0.00011 0.00029
Cl2 -0.00077 -0.00020 0.00198
Cl3 -0.00101 0.00335 -0.00351
Cl4 -0.00004 0.00023 -0.00049
Cl5 0.00551 0.00221 -0.00350
Cl6 -0.00072 -0.00109 0.00116
Cl7 -0.00038 -0.00097 -0.00148
Cl8 0.00014 0.00003 0.00034
Cl9 -0.01654 -0.05475 -0.00084
Cl10 -0.00268 0.00364 0.00368
Cl11 -0.00037 -0.00088 -0.00085
Cl12 -0.00102 -0.00071 0.00198
Cl13 0.00684 0.00442 -0.00415
Cl14 0.00045 0.00182 -0.00004
Cl15 -0.00265 0.00655 -0.00551
Cl16 0.00354 0.00279 0.00366
Cl17 -0.00019 0.00102 -0.00068
Cl18 -0.00360 0.00660 0.00169
Cl19 0.00055 0.00080 -0.00073
Cl20 0.00021 0.00098 -0.00102
Cl21 0.00014 0.00082 -0.00044
Cl22 0.00007 -0.00070 -0.00020
Cl23 -0.00023 -0.00006 0.00054
Cl24 -0.00066 0.00087 -0.00134
Cl25 -0.00019 -0.00031 0.00086
Cl26 -0.00010 -0.00044 -0.00035
Cl27 -0.00004 0.00009 0.00066
Cl28 0.00532 0.00439 0.00411
Cl29 -0.00025 -0.00007 0.00068
Cl30 -0.00007 0.00023 0.00043
Cl31 0.00119 0.00106 0.00117
Cl32 -0.00018 -0.00165 -0.00051
K1 0.00077 -0.00011 -0.00113
K2 -0.00072 0.00003 -0.00014
Cu1 -0.00195 -0.00053 -0.00298
Cu2 0.00080 0.00013 -0.00035
Cu3 0.00035 -0.00053 0.00030
Cu4 0.00158 0.00047 0.00035
Ag1 0.00049 0.00175 0.00036
Ag2 0.00067 -0.00009 -0.00106

Cl9 moved by -0.00391 -0.01448 0.00000; energy -90911.255814
Li1 0.00027 0.00234 0.00076
Li2 -0.00102 0.00023 0.00107
Li3 -0.00002 0.00035 0.00219
Li4 0.00057 -0.00007 0.00110
Li5 -0.00093 -0.00278 -0.00001
Li6 -0.00004 -0.00013 -0.00029
Li7 0.00081 -0.00051 0.00010
Li8 0.00005 0.00019 -0.00041
Li9 0.00026 -0.00002 -0.00066
Li10 -0.00071 0.00012 -0.00104
Li11 0.00034 0.00020 -0.00063
Li12 -0.00118 0.00049 0.00123
Li13 0.00056 0.00207 0.00129
Li14 0.00142 -0.00060 0.00124
Li15 -0.00196 -0.00807 0.00085
Li16 -0.00099 0.00062 0.00116
Li17 0.00072 -0.00040 0.00134
Li18 -0.00312 -0.00982 0.00093
Li19 -0.00110 -0.00292 0.00084
Na1 -0.00014 0.00030 -0.00079
Na2 0.00051 -0.00032 -0.00074
Na3 -0.00010 -0.00005 -0.00006
Na4 -0.00009 0.00006 -0.00126
Na5 0.00020 0.00140 -0.00010
Cl1 0.00033 -0.00122 0.00066
Cl2 -0.00070 -0.00006 0.00220
Cl3 0.00130 -0.00493 0.00266
Cl4 -0.00004 0.00032 0.00029
Cl5 -0.00535 -0.00258 0.00265
Cl6 -0.00084 0.00001 0.00108
Cl7 -0.00009 0.00118 -0.00157
Cl8 0.00011 -0.00006 0.00062
Cl9 0.01590 0.05472 -0.00028
Cl10 0.00326 -0.00418 -0.00351
Cl11 -0.00045 0.00077 -0.00107
Cl12 -0.00086 0.00023 0.00161
Cl13 -0.00692 -0.00375 0.00212
Cl14 -0.00043 -0.00214 -0.00012
Cl15 0.00216 -0.00633 0.00398
Cl16 -0.00355 -0.00338 -0.00434
Cl17 0.00004 -0.00087 -0.00052
Cl18 0.00360 -0.00705 -0.00447
Cl19 0.00004 -0.00115 -0.00070
Cl20 0.00013 -0.00093 -0.00095
Cl21 -0.00015 -0.00089 -0.00053
Cl22 -0.00030 0.00047 -0.00045
Cl23 -0.00013 -0.00006 -0.00030
Cl24 -0.00035 -0.00060 -0.00125
Cl25 0.00009 -0.00019 -0.00010
Cl26 0.00012 0.00047 -0.00029
Cl27 0.00010 0.00013 0.00029
Cl28 -0.00572 -0.00430 -0.00509
Cl29 -0.00030 -0.00063 0.00093
Cl30 -0.00024 0.00034 0.00120
Cl31 0.00107 0.00035 0.00071
Cl32 0.00040 0.00149 -0.00024
K1 0.00100 -0.00040 -0.00016
K2 -0.00043 0.00014 -0.00165
Cu1 -0.00191 -0.00048 -0.00080
Cu2 0.00075 0.00024 -0.00082
Cu3 0.00075 0.00153 0.00016
Cu4 0.00119 -0.00076 0.00057
Ag1 0.00088 0.00138 -0.00020
Ag2 0.00123 0.00046 -0.00042

Cl9 moved by 0.00290 0.00503 0.01383; energy -90911.255805
Li1 -0.00048 -0.00086 0.00142
Li2 0.00037 -0.00029 0.00019
Li3 0.00021 -0.00118 -0.00047
Li4 -0.00045 0.00028 -0.00101
Li5 0.00393 0.00021 0.00771
Li6 0.00133 -0.00025 -0.00149
Li7 -0.00025 0.00026 0.00098
Li8 -0.00087 0.00060 -0.00213
Li9 0.00062 0.00104 0.00066
Li10 -0.00027 0.00021 -0.00059
Li11 0.00032 -0.00010 -0.00108
Li12 -0.00033 0.00001 0.00227
Li13 -0.00004 -0.00097 0.00175
Li14 -0.00081 0.00009 0.00298
Li15 0.00205 0.00521 0.00359
Li16 0.00004 0.00039 0.00314
Li17 -0.00144 0.00010 0.00225
Li18 0.00040 0.00165 0.00393
Li19 -0.00300 0.00218 0.00612
Na1 -0.00026 0.00018 -0.00180
Na2 0.00097 -0.00027 -0.00169
Na3 0.00062 -0.00056 -0.00087
Na4 -0.00005 -0.00006 -0.00190
Na5 -0.00008 -0.00041 -0.00018
Cl1 0.00034 -0.00039 0.00070
Cl2 -0.00067 -0.00039 0.00305
Cl3 0.00036 -0.00788 0.00035
Cl4 -0.00020 -0.00014 0.00051
Cl5 -0.00118 -0.00237 -0.00136
Cl6 -0.00061 -0.00078 0.00139
Cl7 0.00291 -0.00108 -0.00306
Cl8 0.00012 -0.00009 0.00118
Cl9 -0.01482 -0.01867 -0.05251
Cl10 -0.00233 0.00540 0.00244
Cl11 0.00078 -0.00061 -0.00237
Cl12 -0.00175 -0.00005 0.00408
Cl13 -0.00007 -0.00008 -0.00272
Cl14 0.00003 0.00054 -0.00122
Cl15 0.00018 -0.00313 -0.00057
Cl16 0.00655 0.00841 0.00383
Cl17 -0.00011 0.00037 -0.00064
Cl18 -0.00258 0.00514 -0.00084
Cl19 0.00016 0.00024 -0.00042
Cl20 0.00052 0.00022 -0.00214
Cl21 0.00034 0.00023 0.00025
Cl22 -0.00044 -0.00018 -0.00040
Cl23 -0.00034 0.00043 0.00090
Cl24 -0.00043 0.00022 -0.00233
Cl25 0.00020 0.00021 0.00154
Cl26 0.00069 -0.00040 0.00059
Cl27 -0.00013 0.00025 0.00140
Cl28 0.00589 0.00602 0.00309
Cl29 -0.00021 -0.00030 0.00200
Cl30 -0.00023 -0.00017 0.00170
Cl31 0.00104 0.00107 0.00176
Cl32 -0.00292 0.00003 0.01146
K1 0.00056 -0.00042 -0.00218
K2 -0.00014 0.00038 -0.00159
Cu1 -0.00154 -0.00119 -0.00305
Cu2 0.00090 0.00035 -0.00133
Cu3 0.00066 0.00045 0.00070
Cu4 0.00105 0.00022 0.00114
Ag1 0.00040 0.00178 -0.00032
Ag2 0.00451 -0.00109 0.01127

Cl9 moved by -0.00290 -0.00503 -0.01383; energy -90911.255820
Li1 -0.00002 0.00081 0.00005
Li2 -0.00065 0.00016 0.00058
Li3 0.00001 0.00155 0.00192
Li4 0.00062 0.00009 0.00138
Li5 -0.00477 0.00016 -0.00797
Li6 -0.00140 0.00029 0.00074
Li7 0.00028 -0.00022 0.00052
Li8 0.00097 0.00008 0.00120
Li9 -0.00063 -0.00121 0.00097
Li10 0.00003 -0.00013 0.00037
Li11 0.00035 0.00014 0.00007
Li12 -0.00007 -0.00015 -0.00011
Li13 0.00017 0.00076 0.00064
Li14 0.00159 -0.00037 -0.00040
Li15 -0.00151 -0.00470 -0.00232
Li16 0.00014 -0.00006 0.00002
Li17 0.00073 -0.00001 -0.00048
Li18 -0.00133 -0.00164 -0.00213
Li19 0.00250 -0.00174 -0.00462
Na1 -0.00017 0.00020 0.00017
Na2 0.00026 -0.00026 0.00003
Na3 -0.00005 -0.00011 0.00014
Na4 -0.00009 0.00001 -0.00046
Na5 -0.00014 0.00063 0.00003
Cl1 0.00056 -0.00072 0.00025
Cl2 -0.00080 0.00013 0.00112
Cl3 -0.00010 0.00624 -0.00127
Cl4 0.00013 0.00070 -0.00070
Cl5 0.00146 0.00202 0.00043
Cl6 -0.00095 -0.00030 0.00083
Cl7 -0.00334 0.00127 -0.00001
Cl8 0.00012 0.00006 -0.00022
Cl9 0.01385 0.01859 0.05166
Cl10 0.00290 -0.00587 -0.00228
Cl11 -0.00159 0.00050 0.00045
Cl12 -0.00015 -0.00043 -0.00043
Cl13 -0.00020 0.00066 0.00078
Cl14 0.00000 -0.00086 0.00106
Cl15 -0.00060 0.00322 -0.00082
Cl16 -0.00644 -0.00880 -0.00447
Cl17 -0.00004 -0.00022 -0.00056
Cl18 0.00253 -0.00551 -0.00186
Cl19 0.00042 -0.00059 -0.00100
Cl20 -0.00018 -0.00016 0.00016
Cl21 -0.00035 -0.00030 -0.00120
Cl22 0.00021 -0.00005 -0.00024
Cl23 -0.00001 -0.00056 -0.00064
Cl24 -0.00059 0.00005 -0.00026
Cl25 -0.00031 -0.00072 -0.00077
Cl26 -0.00068 0.00043 -0.00123
Cl27 0.00019 -0.00003 -0.00045
Cl28 -0.00633 -0.00601 -0.00406
Cl29 -0.00033 -0.00040 -0.00039
Cl30 -0.00008 0.00075 -0.00007
Cl31 0.00121 0.00035 0.00012
Cl32 0.00325 -0.00019 -0.01259
K1 0.00120 -0.00008 0.00089
K2 -0.00100 -0.00021 -0.00020
Cu1 -0.00232 0.00017 -0.00073
Cu2 0.00066 0.00002 0.00015
Cu3 0.00044 0.00055 -0.00024
Cu4 0.00171 -0.00051 -0.00023
Ag1 0.00096 0.00135 0.00048
Ag2 -0.00221 0.00123 -0.01179

Cl10 moved by 0.01500 0.00000 0.00000; energy -90911.255782
Li1 -0.00106 0.00017 0.00027
Li2 -0.00012 -0.00006 0.00039
Li3 -0.00001 0.00022 0.00074
Li4 0.00030 0.00005 0.00016
Li5 0.00076 -0.00009 0.00005
Li6 -0.00018 0.00012 -0.00037
Li7 -0.00063 0.00029 -0.00007
Li8 -0.00013 0.00045 -0.00111
Li9 -0.00014 -0.00005 0.00085
Li10 0.00023 0.00003 -0.00009
Li11 0.00017 0.00000 -0.00057
Li12 0.00055 0.00050 -0.00074
Li13 0.00036 -0.00029 0.00156
Li14 0.00048 -0.00090 0.00159
Li15 0.00395 -0.00033 -0.00073
Li16 0.00003 0.00087 0.00152
Li17 -0.00236 -0.00012 0.00138
Li18 -0.00051 -0.00016 0.00093
Li19 -0.00084 0.00034 0.00096
Na1 -0.00046 0.00019 -0.00114
Na2 0.00136 -0.00050 -0.00036
Na3 0.00805 -0.00330 -0.00561
Na4 0.00032 -0.00011 -0.00131
Na5 -0.00134 -0.00023 0.00010
Cl1 -0.00029 -0.00158 0.00056
Cl2 -0.00014 -0.00009 0.00187
Cl3 0.00054 -0.00099 -0.00048
Cl4 0.00009 0.00023 -0.00007
Cl5 -0.00055 -0.00225 -0.00034
Cl6 0.00912 0.00372 -0.00558
Cl7 0.00040 0.00003 -0.00148
Cl8 -0.00015 0.00019 0.00036
Cl9 -0.00016 -0.00316 -0.00221
Cl10 -0.06145 -0.01683 -0.01092
Cl11 0.00502 0.00309 0.00730
Cl12 -0.00135 -0.00541 0.00635
Cl13 0.00087 0.00020 -0.00131
Cl14 0.00301 0.00239 -0.00180
Cl15 -0.00109 0.00009 -0.00171
Cl16 0.00968 -0.00280 0.00001
Cl17 -0.00001 -0.00013 -0.00019
Cl18 0.00034 -0.00050 -0.00140
Cl19 0.00046 -0.00019 -0.00082
Cl20 0.00563 -0.00195 0.00049
Cl21 -0.00020 0.00007 -0.00036
Cl22 0.00017 0.00016 -0.00010
Cl23 -0.00005 -0.00009 0.00000
Cl24 -0.00098 -0.00036 -0.00119
Cl25 0.00000 -0.00031 0.00048
Cl26 -0.00035 0.00005 0.00020
Cl27 -0.00022 0.00003 0.00014
Cl28 -0.00049 0.00039 -0.00057
Cl29 0.00024 -0.00061 0.00052
Cl30 0.00009 0.00028 0.00093
Cl31 0.00354 0.00332 0.00584
Cl32 0.00024 -0.00014 -0.00050
K1 0.00016 -0.00002 -0.00085
K2 -0.00037 -0.00012 -0.00086
Cu1 0.00665 0.00192 0.00913
Cu2 0.00062 0.00024 -0.00051
Cu3 0.00090 0.00047 0.00010
Cu4 0.01037 0.02166 0.00145
Ag1 0.00004 0.00064 -0.00014
Ag2 0.00088 0.00125 -0.00076

Cl10 moved by -0.01500 0.00000 0.00000; energy -90911.255773
Li1 0.00056 -0.00022 0.00122
Li2 -0.00017 -0.00007 0.00039
Li3 0.00023 0.00015 0.00071
Li4 -0.00013 0.00033 0.00022
Li5 -0.00105 0.00027 0.00031
Li6 0.00012 -0.00008 -0.00038
Li7 0.00065 -0.00024 0.00159
Li8 0.00022 0.00024 0.00018
Li9 0.00013 -0.00012 0.00080
Li10 -0.00047 0.00005 -0.00012
Li11 0.00049 0.00004 -0.00045
Li12 -0.00098 -0.00064 0.00285
Li13 -0.00023 0.00005 0.00085
Li14 0.00029 0.00063 0.00099
Li15 -0.00310 0.00057 0.00173
Li16 0.00014 -0.00054 0.00163
Li17 0.00164 0.00021 0.00038
Li18 -0.00039 0.00022 0.00083
Li19 0.00014 0.00012 0.00059
Na1 0.00005 0.00018 -0.00049
Na2 -0.00015 -0.00004 -0.00130
Na3 -0.00787 0.00286 0.00527
Na4 -0.00047 0.00007 -0.00104
Na5 0.00112 0.00045 -0.00027
Cl1 0.00121 0.00045 0.00038
Cl2 -0.00133 -0.00018 0.00232
Cl3 -0.00028 -0.00055 -0.00042
Cl4 -0.00016 0.00032 -0.00013
Cl5 0.00082 0.00189 -0.00056
Cl6 -0.01081 -0.00490 0.00793
Cl7 -0.00083 0.00016 -0.00156
Cl8 0.00040 -0.00022 0.00060
Cl9 -0.00071 0.00315 0.00129
Cl10 0.06203 0.01702 0.01026
Cl11 -0.00590 -0.00325 -0.00934
Cl12 -0.00058 0.00494 -0.00275
Cl13 -0.00108 0.00041 -0.00066
Cl14 -0.00293 -0.00264 0.00160
Cl15 0.00063 0.00003 0.00031
Cl16 -0.00946 0.00211 -0.00073
Cl17 -0.00014 0.00028 -0.00101
Cl18 -0.00043 0.00018 -0.00131
Cl19 0.00012 -0.00016 -0.00061
Cl20 -0.00544 0.00207 -0.00251
Cl21 0.00019 -0.00013 -0.00061
Cl22 -0.00040 -0.00040 -0.00056
Cl23 -0.00031 -0.00004 0.00025
Cl24 -0.00003 0.00063 -0.00140
Cl25 -0.00010 -0.00020 0.00028
Cl26 0.00036 -0.00002 -0.00085
Cl27 0.00029 0.00019 0.00079
Cl28 0.00020 -0.00023 -0.00032
Cl29 -0.00079 -0.00009 0.00110
Cl30 -0.00040 0.00029 0.00070
Cl31 -0.00127 -0.00186 -0.00391
Cl32 -0.00002 -0.00002 -0.00031
K1 0.00162 -0.00050 -0.00045
K2 -0.00078 0.00028 -0.00093
Cu1 -0.01026 -0.00297 -0.01212
Cu2 0.00094 0.00012 -0.00067
Cu3 0.00019 0.00051 0.00037
Cu4 -0.00776 -0.02278 -0.00061
Ag1 0.00133 0.00250 0.00029
Ag2 0.00108 -0.00089 -0.00062

Cl10 moved by 0.00391 0.01448 0.00000; energy -90911.255698
Li1 -0.00073 0.00024 0.00125
Li2 0.00013 -0.00019 0.00087
Li3 0.00004 0.00002 0.00078
Li4 0.00010 0.00014 0.00012
Li5 -0.00007 0.00016 -0.00070
Li6 0.00004 0.00008 -0.00054
Li7 -0.00048 0.00036 -0.00016
Li8 -0.00017 0.00046 -0.00123
Li9 -0.00011 0.00012 0.00077
Li10 -0.00001 0.00006 -0.00004
Li11 0.00030 -0.00004 -0.00042
Li12 0.00047 0.00150 0.00160
Li13 0.00009 -0.00024 0.00211
Li14 0.00033 -0.00131 0.00157
Li15 0.00050 0.00228 0.00086
Li16 0.00069 -0.00027 0.00172
Li17 -0.00112 0.00043 0.00092
Li18 -0.00107 -0.00162 0.00110
Li19 0.00046 0.00001 0.00030
Na1 -0.00002 0.00001 -0.00027
Na2 0.00063 -0.00024 -0.00011
Na3 -0.00080 0.00123 0.00065
Na4 0.00008 -0.00008 -0.00191
Na5 -0.00077 0.00029 -0.00035
Cl1 -0.00168 0.00481 0.00364
Cl2 -0.00084 0.00033 0.00202
Cl3 0.00029 0.00000 -0.00039
Cl4 -0.00003 0.00026 0.00000
Cl5 0.00209 0.00004 0.00001
Cl6 0.00958 0.00270 -0.00535
Cl7 -0.00032 0.00069 -0.00166
Cl8 0.00015 0.00040 0.00056
Cl9 -0.00575 0.00454 0.00414
Cl10 -0.03091 -0.06554 -0.00891
Cl11 0.00648 0.00225 0.00786
Cl12 -0.00308 0.00421 -0.00350
Cl13 0.00017 -0.00028 -0.00103
Cl14 0.00539 0.00254 -0.00295
Cl15 -0.00031 -0.00075 -0.00154
Cl16 0.00092 -0.00175 -0.00019
Cl17 -0.00018 -0.00020 -0.00068
Cl18 -0.00005 0.00053 -0.00148
Cl19 0.00039 -0.00020 -0.00099
Cl20 -0.00059 -0.00054 -0.00119
Cl21 0.00003 0.00001 -0.00081
Cl22 0.00004 0.00040 -0.00015
Cl23 -0.00016 -0.00002 -0.00005
Cl24 -0.00122 0.00150 -0.00271
Cl25 -0.00003 -0.00052 0.00033
Cl26 -0.00018 -0.00001 0.00017
Cl27 -0.00009 -0.00026 0.00064
Cl28 -0.00004 0.00077 -0.00057
Cl29 -0.00015 -0.00058 0.00090
Cl30 0.00000 0.00051 0.00086
Cl31 0.00404 0.00404 0.00446
Cl32 0.00010 -0.00014 0.00004
K1 0.00057 0.00017 -0.00046
K2 -0.00092 -0.00092 -0.00106
Cu1 -0.00091 -0.00327 0.00137
Cu2 0.00073 0.00006 -0.00059
Cu3 0.00000 -0.00087 -0.00022
Cu4 0.01540 0.04220 0.00119
Ag1 0.00069 -0.00037 -0.00009
Ag2 0.00187 -0.00012 -0.00047

Cl10 moved by -0.00391 -0.01448 0.00000; energy -90911.255681
Li1 0.00022 -0.00029 0.00023
Li2 -0.00041 0.00006 -0.00009
Li3 0.00018 0.00034 0.00067
Li4 0.00007 0.00024 0.00025
Li5 -0.00022 0.00002 0.00105
Li6 -0.00009 -0.00004 -0.00021
Li7 0.00049 -0.00031 0.00166
Li8 0.00026 0.00022 0.00030
Li9 0.00010 -0.00028 0.00088
Li10 -0.00022 0.00001 -0.00017
Li11 0.00036 0.00007 -0.00059
Li12 -0.00085 -0.00165 0.00057
Li13 0.00004 0.00001 0.00030
Li14 0.00043 0.00101 0.00101
Li15 -0.00004 -0.00198 0.00046
Li16 -0.00051 0.00060 0.00144
Li17 0.00038 -0.00034 0.00082
Li18 0.00017 0.00167 0.00065
Li19 -0.00117 0.00045 0.00124
Na1 -0.00040 0.00036 -0.00136
Na2 0.00059 -0.00029 -0.00154
Na3 0.00142 -0.00193 -0.00141
Na4 -0.00023 0.00003 -0.00045
Na5 0.00053 -0.00005 0.00020
Cl1 0.00250 -0.00572 -0.00258
Cl2 -0.00063 -0.00060 0.00217
Cl3 -0.00003 -0.00154 -0.00051
Cl4 -0.00005 0.00030 -0.00019
Cl5 -0.00189 -0.00050 -0.00093
Cl6 -0.01130 -0.00381 0.00767
Cl7 -0.00011 -0.00048 -0.00138
Cl8 0.00009 -0.00042 0.00041
Cl9 0.00497 -0.00458 -0.00511
Cl10 0.03397 0.06923 0.00945
Cl11 -0.00740 -0.00238 -0.00989
Cl12 0.00123 -0.00470 0.00716
Cl13 -0.00038 0.00089 -0.00093
Cl14 -0.00517 -0.00277 0.00268
Cl15 -0.00013 0.00086 0.00012
Cl16 -0.00101 0.00113 -0.00056
Cl17 0.00003 0.00034 -0.00052
Cl18 -0.00003 -0.00085 -0.00123
Cl19 0.00019 -0.00015 -0.00044
Cl20 0.00094 0.00058 -0.00077
Cl21 -0.00004 -0.00008 -0.00016
Cl22 -0.00026 -0.00063 -0.00050
Cl23 -0.00020 -0.00010 0.00030
Cl24 0.00019 -0.00120 0.00008
Cl25 -0.00007 0.00001 0.00044
Cl26 0.00019 0.00004 -0.00081
Cl27 0.00015 0.00047 0.00031
Cl28 -0.00026 -0.00061 -0.00031
Cl29 -0.00040 -0.00012 0.00071
Cl30 -0.00031 0.00006 0.00077
Cl31 -0.00176 -0.00259 -0.00256
Cl32 0.00012 -0.00002 -0.00085
K1 0.00119 -0.00068 -0.00082
K2 -0.00023 0.00108 -0.00072
Cu1 -0.00307 0.00208 -0.00528
Cu2 0.00084 0.00031 -0.00059
Cu3 0.00107 0.00179 0.00068
Cu4 -0.01482 -0.04654 -0.00052
Ag1 0.00066 0.00347 0.00025
Ag2 0.00008 0.00047 -0.00090

Cl10 moved by 0.00290 0.00503 0.01383; energy -90911.255697
Li1 -0.00052 0.00020 0.00069
Li2 -0.00009 0.00002 0.00000
Li3 0.00004 0.00014 0.00018
Li4 0.00000 0.00012 -0.00072
Li5 0.00005 -0.00077 -0.00106
Li6 0.00038 -0.00006 -0.00119
Li7 -0.00064 0.00024 -0.00083
Li8 -0.00028 0.00040 -0.00212
Li9 0.00068 -0.00023 -0.00021
Li10 -0.00044 0.00021 -0.00140
Li11 0.00030 0.00000 -0.00117
Li12 -0.00211 0.00168 -0.00057
Li13 0.00034 0.00061 0.00107
Li14 0.00028 -0.00112 0.00174
Li15 0.00074 0.00113 0.00323
Li16 0.00017 0.00039 0.00219
Li17 -0.00154 0.00006 0.00225
Li18 -0.00084 -0.00078 0.00139
Li19 0.00040 -0.00001 0.00037
Na1 -0.00057 0.00030 -0.00199
Na2 0.00134 -0.00007 -0.00136
Na3 -0.00461 0.00237 0.00513
Na4 0.00028 -0.00054 -0.00204
Na5 -0.00087 -0.00002 0.00091
Cl1 -0.00055 0.00292 0.00116
Cl2 -0.00050 -0.00027 0.00232
Cl3 0.00027 -0.00075 -0.00114
Cl4 0.00004 0.00035 0.00060
Cl5 0.00086 -0.00091 -0.00182
Cl6 -0.00028 -0.00072 -0.00056
Cl7 -0.00018 0.00035 -0.00248
Cl8 -0.00003 0.00006 0.00108
Cl9 -0.00496 0.00539 0.00238
Cl10 -0.02760 -0.03109 -0.06195
Cl11 0.00819 0.00413 0.00885
Cl12 0.00169 -0.01132 0.00932
Cl13 -0.00014 0.00014 -0.00091
Cl14 0.00068 -0.00053 -0.00131
Cl15 -0.00179 -0.00049 0.00568
Cl16 0.00339 -0.00150 -0.00214
Cl17 0.00025 -0.00032 0.00017
Cl18 -0.00012 0.00016 -0.00125
Cl19 0.00015 -0.00040 -0.00021
Cl20 0.00220 -0.00095 -0.00179
Cl21 -0.00005 -0.00034 0.00038
Cl22 0.00018 0.00032 0.00050
Cl23 -0.00023 -0.00015 0.00065
Cl24 -0.00063 -0.00085 -0.00150
Cl25 0.00008 -0.00030 0.00108
Cl26 -0.00007 0.00031 0.00099
Cl27 -0.00049 0.00014 0.00243
Cl28 -0.00016 0.00052 -0.00015
Cl29 -0.00002 -0.00022 0.00095
Cl30 -0.00008 0.00037 0.00205
Cl31 0.00713 0.00486 0.00818
Cl32 0.00007 0.00011 0.00045
K1 0.00048 -0.00005 -0.00083
K2 -0.00053 -0.00004 -0.00047
Cu1 0.00910 0.00518 0.02084
Cu2 0.00072 0.00014 -0.00093
Cu3 0.00044 0.00063 0.00077
Cu4 0.00830 0.01918 0.00236
Ag1 0.00089 0.00104 0.00049
Ag2 0.00082 0.00061 0.00126

Cl10 moved by -0.00290 -0.00503 -0.01383; energy -90911.255707
Li1 0.00002 -0.00026 0.00077
Li2 -0.00019 -0.00015 0.00077
Li3 0.00018 0.00022 0.00128
Li4 0.00016 0.00026 0.00110
Li5 -0.00035 0.00097 0.00142
Li6 -0.00043 0.00010 0.00044
Li7 0.00067 -0.00020 0.00235
Li8 0.00036 0.00029 0.00119
Li9 -0.00070 0.00007 0.00186
Li10 0.00022 -0.00014 0.00120
Li11 0.00037 0.00004 0.00016
Li12 0.00166 -0.00181 0.00262
Li13 -0.00022 -0.00085 0.00133
Li14 0.00049 0.00085 0.00084
Li15 -0.00015 -0.00085 -0.00201
Li16 0.00001 -0.00005 0.00096
Li17 0.00084 0.00002 -0.00052
Li18 -0.00006 0.00085 0.00036
Li19 -0.00110 0.00047 0.00117
Na1 0.00015 0.00006 0.00037
Na2 -0.00013 -0.00047 -0.00029
Na3 0.00496 -0.00296 -0.00577
Na4 -0.00043 0.00050 -0.00031
Na5 0.00066 0.00026 -0.00107
Cl1 0.00144 -0.00396 -0.00019
Cl2 -0.00097 0.00001 0.00187
Cl3 -0.00001 -0.00080 0.00024
Cl4 -0.00011 0.00020 -0.00080
Cl5 -0.00061 0.00051 0.00093
Cl6 -0.00122 -0.00035 0.00275
Cl7 -0.00026 -0.00015 -0.00055
Cl8 0.00027 -0.00008 -0.00012
Cl9 0.00419 -0.00547 -0.00331
Cl10 0.02714 0.03139 0.05967
Cl11 -0.00924 -0.00437 -0.01097
Cl12 -0.00353 0.01068 -0.00565
Cl13 -0.00007 0.00048 -0.00105
Cl14 -0.00066 0.00019 0.00116
Cl15 0.00140 0.00063 -0.00729
Cl16 -0.00347 0.00088 0.00139
Cl17 -0.00040 0.00047 -0.00137
Cl18 0.00003 -0.00049 -0.00146
Cl19 0.00043 0.00006 -0.00122
Cl20 -0.00186 0.00100 -0.00016
Cl21 0.00004 0.00028 -0.00135
Cl22 -0.00041 -0.00056 -0.00115
Cl23 -0.00013 0.00003 -0.00041
Cl24 -0.00038 0.00113 -0.00109
Cl25 -0.00018 -0.00021 -0.00033
Cl26 0.00008 -0.00028 -0.00164
Cl27 0.00055 0.00007 -0.00146
Cl28 -0.00014 -0.00038 -0.00074
Cl29 -0.00053 -0.00049 0.00066
Cl30 -0.00022 0.00020 -0.00043
Cl31 -0.00472 -0.00332 -0.00617
Cl32 0.00016 -0.00028 -0.00127
K1 0.00130 -0.00047 -0.00045
K2 -0.00062 0.00020 -0.00132
Cu1 -0.01147 -0.00630 -0.02223
Cu2 0.00083 0.00023 -0.00024
Cu3 0.00064 0.00035 -0.00031
Cu4 -0.00589 -0.02005 -0.00121
Ag1 0.00047 0.00207 -0.00034
Ag2 0.00113 -0.00027 -0.00264

Cl11 moved by 0.01500 0.00000 0.00000; energy -90911.255890
Li1 -0.00055 0.00115 0.00043
Li2 -0.00005 -0.00052 0.00047
Li3 -0.00041 0.00034 0.00086
Li4 0.00091 0.00019 0.00006
Li5 0.00169 0.00015 0.00011
Li6 -0.00043 0.00013 -0.00094
Li7 0.00419 -0.00039 0.00308
Li8 -0.00025 0.00042 -0.00048
Li9 -0.00144 0.00033 0.00018
Li10 0.00048 -0.00038 0.00029
Li11 0.00023 0.00010 -0.00072
Li12 0.00268 0.00109 0.00083
Li13 0.00013 -0.00052 0.00125
Li14 0.00298 -0.00083 0.00140
Li15 -0.00188 0.00015 0.00109
Li16 0.00015 -0.00022 0.00147
Li17 0.00431 -0.00055 0.00008
Li18 -0.00107 0.00063 0.00078
Li19 -0.00218 -0.00029 0.00087
Na1 -0.00033 0.00022 -0.00085
Na2 0.00083 -0.00032 -0.00091
Na3 0.00106 -0.00048 -0.00035
Na4 0.00026 -0.00013 -0.00121
Na5 -0.00069 0.00028 0.00018
Cl1 -0.00025 -0.00027 0.00066
Cl2 -0.00063 -0.00019 0.00204
Cl3 0.00094 -0.00093 -0.00065
Cl4 0.00020 0.00015 0.00064
Cl5 -0.00003 -0.00619 0.00236
Cl6 -0.00100 -0.00065 0.00035
Cl7 0.00506 0.00540 -0.00504
Cl8 -0.00008 0.00013 0.00061
Cl9 0.00448 -0.00128 0.00029
Cl10 0.00580 0.00547 0.00634
Cl11 -0.04622 0.00091 -0.00906
Cl12 -0.00073 -0.00037 0.00197
Cl13 0.00923 -0.00245 0.00090
Cl14 0.00080 -0.00053 -0.00031
Cl15 0.00546 0.00404 -0.00349
Cl16 0.00124 -0.00055 -0.00109
Cl17 -0.00086 -0.00165 0.00062
Cl18 0.00054 -0.00033 -0.00126
Cl19 0.00100 -0.00050 -0.00071
Cl20 0.00034 -0.00384 -0.00271
Cl21 -0.00045 0.00027 -0.00054
Cl22 0.00189 0.00314 0.00272
Cl23 0.00007 0.00002 0.00040
Cl24 -0.00113 0.00074 -0.00130
Cl25 0.00010 -0.00036 0.00033
Cl26 -0.00085 -0.00003 -0.00289
Cl27 -0.00026 0.00008 0.00085
Cl28 0.00021 -0.00273 -0.00147
Cl29 -0.00015 -0.00037 0.00074
Cl30 0.00011 0.00026 0.00064
Cl31 0.00148 0.00087 0.00121
Cl32 0.00107 -0.00016 -0.00056
K1 0.00067 -0.00017 -0.00055
K2 -0.00076 0.00015 -0.00116
Cu1 -0.00262 -0.00016 -0.00284
Cu2 0.00049 0.00025 -0.00069
Cu3 0.00087 0.00076 0.00037
Cu4 0.00211 -0.00112 0.00418
Ag1 0.00124 0.00119 0.00088
Ag2 -0.00003 0.00044 -0.00074

Cl11 moved by -0.01500 0.00000 0.00000; energy -90911.255901
Li1 0.00003 -0.00122 0.00103
Li2 -0.00022 0.00040 0.00030
Li3 0.00063 0.00002 0.00060
Li4 -0.00075 0.00019 0.00031
Li5 -0.00163 -0.00008 0.00002
Li6 0.00037 -0.00010 0.00019
Li7 -0.00428 0.00048 -0.00183
Li8 0.00034 0.00026 -0.00045
Li9 0.00143 -0.00049 0.00149
Li10 -0.00070 0.00046 -0.00050
Li11 0.00043 -0.00006 -0.00030
Li12 -0.00307 -0.00119 0.00131
Li13 -0.00001 0.00028 0.00114
Li14 -0.00220 0.00053 0.00119
Li15 0.00239 0.00014 0.00018
Li16 0.00003 0.00057 0.00169
Li17 -0.00555 0.00077 0.00207
Li18 0.00017 -0.00055 0.00097
Li19 0.00146 0.00077 0.00068
Na1 -0.00009 0.00015 -0.00078
Na2 0.00039 -0.00021 -0.00075
Na3 -0.00048 -0.00018 -0.00038
Na4 -0.00041 0.00009 -0.00115
Na5 0.00046 -0.00005 -0.00033
Cl1 0.00115 -0.00084 0.00028
Cl2 -0.00084 -0.00008 0.00215
Cl3 -0.00068 -0.00062 -0.00025
Cl4 -0.00027 0.00040 -0.00085
Cl5 0.00024 0.00585 -0.00328
Cl6 -0.00054 -0.00043 0.00184
Cl7 -0.00559 -0.00532 0.00207
Cl8 0.00032 -0.00016 0.00036
Cl9 -0.00519 0.00125 -0.00117
Cl10 -0.00512 -0.00597 -0.00613
Cl11 0.04575 -0.00109 0.00696
Cl12 -0.00115 -0.00012 0.00163
Cl13 -0.00969 0.00315 -0.00292
Cl14 -0.00078 0.00021 0.00015
Cl15 -0.00579 -0.00381 0.00199
Cl16 -0.00131 -0.00006 0.00035
Cl17 0.00073 0.00178 -0.00179
Cl18 -0.00063 0.00000 -0.00144
Cl19 -0.00041 0.00016 -0.00072
Cl20 0.00002 0.00388 0.00074
Cl21 0.00044 -0.00034 -0.00042
Cl22 -0.00213 -0.00342 -0.00341
Cl23 -0.00043 -0.00015 -0.00015
Cl24 0.00012 -0.00047 -0.00129
Cl25 -0.00020 -0.00015 0.00044
Cl26 0.00083 0.00006 0.00230
Cl27 0.00032 0.00014 0.00009
Cl28 -0.00052 0.00287 0.00058
Cl29 -0.00039 -0.00033 0.00087
Cl30 -0.00043 0.00030 0.00099
Cl31 0.00078 0.00055 0.00068
Cl32 -0.00085 -0.00001 -0.00026
K1 0.00109 -0.00034 -0.00074
K2 -0.00038 0.00002 -0.00063
Cu1 -0.00124 -0.00085 -0.00094
Cu2 0.00107 0.00012 -0.00048
Cu3 0.00022 0.00024 0.00010
Cu4 0.00066 0.00077 -0.00301
Ag1 0.00011 0.00193 -0.00073
Ag2 0.00198 -0.00008 -0.00064

Cl11 moved by 0.00391 0.01448 0.00000; energy -90911.255897
Li1 0.00090 -0.00055 0.00093
Li2 -0.00056 -0.00190 0.00034
Li3 0.00076 -0.00008 0.00024
Li4 0.00036 0.00002 -0.00087
Li5 0.00053 0.00269 0.00016
Li6 -0.00050 0.00029 -0.00122
Li7 0.00064 0.00244 0.00088
Li8 0.00003 0.00047 -0.00063
Li9 -0.00067 0.00034 0.00136
Li10 -0.00041 0.00012 0.00102
Li11 0.00089 -0.00002 0.00042
Li12 0.00079 0.00537 0.00059
Li13 -0.00035 -0.00181 0.00113
Li14 0.00108 0.00132 0.00181
Li15 -0.00055 0.00046 0.00029
Li16 -0.00032 -0.00172 0.00161
Li17 0.00047 0.00269 0.00076
Li18 0.00044 -0.00029 0.00105
Li19 -0.00136 0.00061 0.00058
Na1 -0.00027 0.00007 -0.00075
Na2 0.00065 -0.00035 -0.00079
Na3 0.00022 -0.00036 -0.00120
Na4 -0.00002 0.00001 -0.00116
Na5 0.00047 -0.00012 -0.00046
Cl1 0.00071 0.00017 0.00034
Cl2 -0.00068 -0.00013 0.00189
Cl3 0.00017 0.00022 -0.00051
Cl4 -0.00011 -0.00011 -0.00013
Cl5 -0.00241 0.00732 -0.00563
Cl6 -0.00096 -0.00129 0.00087
Cl7 0.00568 0.00409 -0.00510
Cl8 0.00019 -0.00005 0.00003
Cl9 -0.00047 -0.00079 -0.00040
Cl10 0.00482 0.00268 0.00498
Cl11 -0.01147 -0.04424 0.00168
Cl12 -0.00094 -0.00056 0.00199
Cl13 -0.00020 -0.00094 -0.00100
Cl14 -0.00010 0.00066 0.00007
Cl15 0.00518 0.00265 -0.00340
Cl16 0.00007 -0.00101 -0.00036
Cl17 -0.00194 0.00550 -0.00555
Cl18 -0.00015 0.00071 -0.00139
Cl19 0.00022 0.00049 -0.00077
Cl20 -0.00316 0.00613 0.00255
Cl21 0.00016 0.00076 -0.00050
Cl22 0.00363 0.00308 0.00381
Cl23 -0.00002 0.00069 0.00010
Cl24 0.00005 0.00214 -0.00125
Cl25 -0.00012 -0.00026 0.00074
Cl26 -0.00032 -0.00118 -0.00018
Cl27 -0.00005 0.00009 0.00091
Cl28 -0.00281 0.00460 0.00156
Cl29 -0.00026 -0.00034 0.00100
Cl30 -0.00012 0.00021 0.00051
Cl31 0.00129 0.00091 0.00124
Cl32 0.00031 -0.00051 -0.00031
K1 0.00085 -0.00013 -0.00069
K2 -0.00044 -0.00001 -0.00040
Cu1 -0.00249 -0.00025 -0.00302
Cu2 0.00069 0.00013 -0.00053
Cu3 0.00021 -0.00069 0.00010
Cu4 0.00051 -0.00238 -0.00027
Ag1 0.00078 0.00143 0.00118
Ag2 0.00046 0.00050 -0.00026

Cl11 moved by -0.00391 -0.01448 0.00000; energy -90911.255903
Li1 -0.00140 0.00051 0.00053
Li2 0.00028 0.00178 0.00043
Li3 -0.00054 0.00045 0.00122
Li4 -0.00019 0.00035 0.00125
Li5 -0.00084 -0.00250 0.00022
Li6 0.00044 -0.00025 0.00048
Li7 -0.00058 -0.00240 0.00068
Li8 0.00005 0.00021 -0.00031
Li9 0.00066 -0.00051 0.00028
Li10 0.00018 -0.00004 -0.00123
Li11 -0.00023 0.00006 -0.00143
Li12 -0.00092 -0.00459 0.00157
Li13 0.00047 0.00158 0.00127
Li14 -0.00046 -0.00233 0.00080
Li15 0.00104 -0.00016 0.00100
Li16 0.00050 0.00206 0.00155
Li17 -0.00115 -0.00262 0.00098
Li18 -0.00135 0.00036 0.00071
Li19 0.00066 -0.00016 0.00096
Na1 -0.00015 0.00030 -0.00087
Na2 0.00057 -0.00019 -0.00087
Na3 0.00035 -0.00030 0.00046
Na4 -0.00012 -0.00005 -0.00120
Na5 -0.00070 0.00036 0.00031
Cl1 0.00020 -0.00128 0.00061
Cl2 -0.00078 -0.00014 0.00230
Cl3 0.00008 -0.00177 -0.00040
Cl4 0.00004 0.00066 -0.00006
Cl5 0.00271 -0.00773 0.00482
Cl6 -0.00060 0.00021 0.00134
Cl7 -0.00624 -0.00395 0.00213
Cl8 0.00005 0.00002 0.00093
Cl9 -0.00038 0.00082 -0.00051
Cl10 -0.00415 -0.00327 -0.00480
Cl11 0.01055 0.04392 -0.00363
Cl12 -0.00094 0.00007 0.00161
Cl13 0.00003 0.00154 -0.00095
Cl14 0.00012 -0.00098 -0.00023
Cl15 -0.00553 -0.00250 0.00192
Cl16 -0.00013 0.00039 -0.00039
Cl17 0.00175 -0.00527 0.00426
Cl18 0.00007 -0.00104 -0.00132
Cl19 0.00036 -0.00084 -0.00066
Cl20 0.00343 -0.00598 -0.00445
Cl21 -0.00017 -0.00083 -0.00046
Cl22 -0.00392 -0.00336 -0.00453
Cl23 -0.00033 -0.00081 0.00014
Cl24 -0.00106 -0.00187 -0.00134
Cl25 0.00002 -0.00025 0.00002
Cl26 0.00031 0.00121 -0.00042
Cl27 0.00011 0.00013 0.00003
Cl28 0.00257 -0.00452 -0.00249
Cl29 -0.00029 -0.00036 0.00061
Cl30 -0.00019 0.00036 0.00113
Cl31 0.00097 0.00051 0.00064
Cl32 -0.00008 0.00034 -0.00050
K1 0.00091 -0.00038 -0.00060
K2 -0.00072 0.00018 -0.00139
Cu1 -0.00137 -0.00076 -0.00076
Cu2 0.00086 0.00024 -0.00065
Cu3 0.00088 0.00170 0.00036
Cu4 0.00222 0.00213 0.00106
Ag1 0.00058 0.00169 -0.00103
Ag2 0.00149 -0.00015 -0.00111

Cl11 moved by 0.00290 0.00503 0.01383; energy -90911.255803
Li1 -0.00025 0.00029 0.00210
Li2 -0.00021 -0.00072 0.00082
Li3 0.00055 0.00000 0.00051
Li4 0.00026 -0.00097 -0.00101
Li5 0.00169 0.00058 0.00203
Li6 -0.00044 0.00013 -0.00169
Li7 0.00230 0.00050 0.00614
Li8 0.00113 -0.00001 -0.00174
Li9 -0.00024 0.00010 0.00068
Li10 0.00041 0.00101 -0.00055
Li11 0.00017 0.00015 -0.00120
Li12 0.00050 0.00307 0.00371
Li13 -0.00017 -0.00064 0.00187
Li14 0.00049 -0.00102 0.00444
Li15 -0.00077 0.00041 0.00230
Li16 -0.00007 -0.00057 0.00224
Li17 -0.00210 0.00149 0.00484
Li18 -0.00069 0.00004 0.00237
Li19 -0.00133 0.00016 0.00199
Na1 -0.00022 0.00018 -0.00148
Na2 0.00048 -0.00024 -0.00205
Na3 0.00062 -0.00098 -0.00153
Na4 -0.00042 0.00007 -0.00266
Na5 0.00011 0.00000 -0.00050
Cl1 -0.00007 -0.00025 0.00107
Cl2 -0.00090 -0.00041 0.00286
Cl3 0.00027 -0.00036 -0.00043
Cl4 0.00074 -0.00012 0.00108
Cl5 0.00179 -0.00957 0.00216
Cl6 -0.00199 -0.00111 0.00646
Cl7 -0.00026 -0.00021 -0.00334
Cl8 0.00016 -0.00047 0.00155
Cl9 0.00065 -0.00045 -0.00187
Cl10 0.01023 0.00784 0.00847
Cl11 -0.01650 -0.01066 -0.05503
Cl12 -0.00065 -0.00035 0.00263
Cl13 0.00277 -0.00102 -0.00211
Cl14 0.00057 -0.00038 -0.00128
Cl15 -0.00053 -0.00078 -0.00195
Cl16 -0.00003 -0.00064 -0.00050
Cl17 0.00034 -0.00345 0.00026
Cl18 0.00002 0.00011 -0.00227
Cl19 0.00028 -0.00008 -0.00066
Cl20 -0.00237 0.00543 0.00026
Cl21 -0.00015 0.00028 -0.00012
Cl22 0.00440 0.00470 0.00341
Cl23 0.00013 0.00015 0.00097
Cl24 -0.00048 0.00085 -0.00241
Cl25 -0.00028 0.00021 0.00119
Cl26 -0.00292 0.00033 0.00972
Cl27 0.00013 0.00044 0.00192
Cl28 -0.00220 0.00422 -0.00008
Cl29 -0.00023 -0.00008 0.00157
Cl30 -0.00054 0.00002 0.00146
Cl31 0.00145 0.00126 0.00237
Cl32 0.00000 -0.00007 -0.00034
K1 0.00112 -0.00036 -0.00153
K2 -0.00082 0.00042 -0.00190
Cu1 -0.00264 -0.00030 -0.00381
Cu2 0.00068 0.00022 -0.00138
Cu3 0.00086 0.00090 0.00078
Cu4 0.00290 -0.00176 0.00993
Ag1 0.00158 0.00207 -0.00019
Ag2 0.00071 0.00040 -0.00055

Cl11 moved by -0.00290 -0.00503 -0.01383; energy -90911.255834
Li1 -0.00025 -0.00034 -0.00063
Li2 -0.00007 0.00061 -0.00006
Li3 -0.00033 0.00037 0.00094
Li4 -0.00010 0.00136 0.00139
Li5 -0.00191 -0.00042 -0.00173
Li6 0.00039 -0.00010 0.00095
Li7 -0.00271 -0.00032 -0.00525
Li8 -0.00106 0.00070 0.00081
Li9 0.00023 -0.00027 0.00095
Li10 -0.00064 -0.00094 0.00033
Li11 0.00049 -0.00012 0.00018
Li12 -0.00088 -0.00310 -0.00159
Li13 0.00030 0.00041 0.00053
Li14 0.00027 0.00068 -0.00186
Li15 0.00127 -0.00011 -0.00100
Li16 0.00025 0.00090 0.00091
Li17 0.00125 -0.00140 -0.00305
Li18 -0.00021 0.00002 -0.00062
Li19 0.00064 0.00029 -0.00046
Na1 -0.00019 0.00019 -0.00015
Na2 0.00073 -0.00029 0.00039
Na3 -0.00005 0.00031 0.00081
Na4 0.00029 -0.00012 0.00032
Na5 -0.00034 0.00024 0.00035
Cl1 0.00098 -0.00085 -0.00013
Cl2 -0.00057 0.00015 0.00132
Cl3 -0.00001 -0.00119 -0.00048
Cl4 -0.00082 0.00067 -0.00128
Cl5 -0.00154 0.00916 -0.00307
Cl6 0.00039 0.00002 -0.00407
Cl7 -0.00014 0.00044 0.00028
Cl8 0.00008 0.00045 -0.00059
Cl9 -0.00151 0.00047 0.00097
Cl10 -0.00935 -0.00821 -0.00816
Cl11 0.01538 0.01066 0.05263
Cl12 -0.00123 -0.00014 0.00096
Cl13 -0.00295 0.00163 0.00017
Cl14 -0.00054 0.00006 0.00112
Cl15 0.00006 0.00087 0.00054
Cl16 -0.00003 0.00001 -0.00025
Cl17 -0.00048 0.00359 -0.00143
Cl18 -0.00011 -0.00043 -0.00043
Cl19 0.00030 -0.00027 -0.00076
Cl20 0.00266 -0.00529 -0.00221
Cl21 0.00014 -0.00035 -0.00084
Cl22 -0.00475 -0.00506 -0.00416
Cl23 -0.00048 -0.00028 -0.00072
Cl24 -0.00053 -0.00058 -0.00018
Cl25 0.00018 -0.00072 -0.00042
Cl26 0.00302 -0.00030 -0.01065
Cl27 -0.00007 -0.00023 -0.00098
Cl28 0.00193 -0.00412 -0.00081
Cl29 -0.00031 -0.00062 0.00004
Cl30 0.00023 0.00056 0.00017
Cl31 0.00082 0.00015 -0.00049
Cl32 0.00022 -0.00009 -0.00047
K1 0.00064 -0.00015 0.00024
K2 -0.00033 -0.00026 0.00012
Cu1 -0.00123 -0.00070 0.00002
Cu2 0.00088 0.00014 0.00021
Cu3 0.00024 0.00010 -0.00032
Cu4 0.00044 0.00112 -0.00787
Ag1 -0.00022 0.00106 0.00036
Ag2 0.00124 -0.00005 -0.00082

Cl12 moved by 0.01500 0.00000 0.00000; energy -90911.255954
Li1 -0.00038 -0.00006 0.00091
Li2 -0.00052 0.00002 0.00064
Li3 -0.00018 0.00031 0.00054
Li4 0.00089 0.00036 0.00057
Li5 0.00018 -0.00006 0.00024
Li6 -0.00076 0.00027 -0.00002
Li7 -0.00025 0.00011 0.00072
Li8 0.00005 -0.00010 -0.00057
Li9 0.00015 -0.00012 0.00091
Li10 0.00001 -0.00035 0.00022
Li11 -0.00055 0.00006 -0.00093
Li12 -0.00051 0.00011 0.00096
Li13 0.00046 -0.00016 0.00150
Li14 0.00017 -0.00017 0.00113
Li15 0.00125 -0.00019 0.00121
Li16 -0.00050 0.00022 0.00193
Li17 -0.00171 0.00058 0.00100
Li18 0.00020 -0.00003 0.00110
Li19 -0.00057 0.00036 0.00096
Na1 0.00419 -0.00178 0.00545
Na2 0.00661 -0.00049 -0.00407
Na3 -0.00027 0.00048 -0.00078
Na4 0.00006 0.00014 -0.00134
Na5 -0.00006 -0.00032 -0.00032
Cl1 0.00082 -0.00075 0.00034
Cl2 0.00513 -0.00409 0.00461
Cl3 0.00024 -0.00426 -0.00213
Cl4 0.00047 -0.00022 0.00015
Cl5 0.00049 0.00129 0.00062
Cl6 0.00349 -0.00101 0.00266
Cl7 0.00010 0.00006 -0.00142
Cl8 0.00166 0.00116 -0.00019
Cl9 -0.00087 0.00004 -0.00123
Cl10 -0.00004 -0.00242 0.00377
Cl11 -0.00021 -0.00011 -0.00067
Cl12 -0.03718 0.00007 0.00944
Cl13 0.00006 0.00025 -0.00146
Cl14 -0.00060 0.00018 -0.00021
Cl15 -0.00046 0.00022 -0.00070
Cl16 0.00534 0.00557 -0.00491
Cl17 0.00016 0.00009 -0.00080
Cl18 0.00008 -0.00019 -0.00163
Cl19 0.00023 -0.00020 -0.00053
Cl20 0.00094 -0.00012 -0.00125
Cl21 -0.00018 0.00004 -0.00202
Cl22 0.00007 -0.00025 -0.00061
Cl23 0.00056 -0.00008 -0.00002
Cl24 -0.00035 0.00012 -0.00147
Cl25 0.00060 0.00170 0.00337
Cl26 -0.00028 0.00019 -0.00035
Cl27 0.00178 -0.00325 -0.00177
Cl28 -0.00048 0.00004 -0.00024
Cl29 0.00005 -0.00045 0.00110
Cl30 -0.00071 0.00051 0.00085
Cl31 0.00056 0.00393 0.00173
Cl32 0.00029 0.00002 -0.00045
K1 -0.00160 -0.00113 -0.00119
K2 0.00134 0.00260 -0.00113
Cu1 0.00145 0.00500 -0.00524
Cu2 0.00111 0.00085 -0.00126
Cu3 0.00065 0.00020 0.00027
Cu4 0.00168 -0.00004 -0.00069
Ag1 -0.00094 0.00108 0.00052
Ag2 0.00660 -0.00585 -0.00777

Cl12 moved by -0.01500 0.00000 0.00000; energy -90911.255981
Li1 -0.00012 0.00001 0.00056
Li2 0.00024 -0.00015 0.00013
Li3 0.00040 0.00005 0.00092
Li4 -0.00072 0.00002 -0.00019
Li5 -0.00047 0.00025 0.00011
Li6 0.00070 -0.00023 -0.00073
Li7 0.00027 -0.00007 0.00079
Li8 0.00003 0.00079 -0.00036
Li9 -0.00016 -0.00005 0.00074
Li10 -0.00025 0.00043 -0.00044
Li11 0.00122 -0.00003 -0.00009
Li12 0.00011 -0.00026 0.00118
Li13 -0.00034 -0.00007 0.00090
Li14 0.00061 -0.00011 0.00146
Li15 -0.00074 0.00049 0.00009
Li16 0.00067 0.00011 0.00123
Li17 0.00100 -0.00050 0.00076
Li18 -0.00111 0.00009 0.00066
Li19 -0.00013 0.00011 0.00058
Na1 -0.00463 0.00211 -0.00695
Na2 -0.00594 0.00000 0.00278
Na3 0.00083 -0.00116 0.00005
Na4 -0.00021 -0.00018 -0.00101
Na5 -0.00017 0.00054 0.00016
Cl1 0.00008 -0.00036 0.00060
Cl2 -0.00648 0.00371 -0.00036
Cl3 0.00002 0.00270 0.00121
Cl4 -0.00054 0.00077 -0.00034
Cl5 -0.00024 -0.00167 -0.00154
Cl6 -0.00518 -0.00005 -0.00047
Cl7 -0.00055 0.00014 -0.00161
Cl8 -0.00142 -0.00120 0.00116
Cl9 0.00004 -0.00003 0.00034
Cl10 0.00073 0.00183 -0.00360
Cl11 -0.00063 0.00001 -0.00126
Cl12 0.03562 -0.00007 -0.00591
Cl13 -0.00027 0.00037 -0.00050
Cl14 0.00063 -0.00050 0.00005
Cl15 0.00002 -0.00011 -0.00073
Cl16 -0.00535 -0.00607 0.00408
Cl17 -0.00031 0.00006 -0.00039
Cl18 -0.00017 -0.00014 -0.00108
Cl19 0.00035 -0.00014 -0.00089
Cl20 -0.00059 0.00017 -0.00072
Cl21 0.00018 -0.00010 0.00106
Cl22 -0.00029 0.00002 -0.00003
Cl23 -0.00092 -0.00005 0.00027
Cl24 -0.00066 0.00015 -0.00112
Cl25 -0.00071 -0.00219 -0.00258
Cl26 0.00029 -0.00016 -0.00029
Cl27 -0.00171 0.00351 0.00273
Cl28 0.00019 0.00011 -0.00065
Cl29 -0.00060 -0.00025 0.00051
Cl30 0.00040 0.00006 0.00078
Cl31 0.00171 -0.00253 0.00018
Cl32 -0.00007 -0.00019 -0.00036
K1 0.00340 0.00061 -0.00010
K2 -0.00248 -0.00246 -0.00066
Cu1 -0.00548 -0.00625 0.00144
Cu2 0.00046 -0.00048 0.00008
Cu3 0.00045 0.00081 0.00020
Cu4 0.00107 -0.00024 0.00163
Ag1 0.00231 0.00205 -0.00035
Ag2 -0.00438 0.00594 0.00591

Cl12 moved by 0.00391 0.01448 0.00000; energy -90911.255633
Li1 -0.00028 -0.00016 0.00092
Li2 -0.00028 0.00009 0.00047
Li3 -0.00037 0.00048 0.00014
Li4 0.00033 0.00039 -0.00062
Li5 -0.00018 0.00012 0.00016
Li6 0.00062 -0.00020 -0.00084
Li7 0.00000 -0.00009 0.00088
Li8 -0.00043 -0.00091 -0.00073
Li9 0.00024 -0.00019 0.00143
Li10 -0.00026 -0.00024 0.00079
Li11 0.00005 0.00026 0.00016
Li12 0.00048 -0.00036 0.00215
Li13 0.00016 -0.00016 0.00145
Li14 0.00021 -0.00009 0.00091
Li15 -0.00009 0.00024 0.00148
Li16 0.00054 -0.00007 0.00120
Li17 -0.00100 0.00044 0.00113
Li18 -0.00054 0.00002 0.00025
Li19 -0.00032 0.00035 0.00068
Na1 -0.00010 0.00251 -0.00217
Na2 0.00115 0.00195 -0.00111
Na3 0.00112 -0.00080 -0.00030
Na4 -0.00004 -0.00126 -0.00125
Na5 -0.00048 -0.00087 0.00008
Cl1 0.00037 0.00014 0.00056
Cl2 -0.00306 0.00002 0.00169
Cl3 -0.00046 0.00232 0.00097
Cl4 -0.00013 0.00087 -0.00029
Cl5 0.00084 0.00050 0.00078
Cl6 -0.00025 -0.00159 0.00163
Cl7 -0.00016 -0.00021 -0.00139
Cl8 0.00148 0.00080 -0.00048
Cl9 -0.00042 -0.00048 -0.00030
Cl10 -0.00481 0.00498 -0.01163
Cl11 -0.00048 -0.00035 -0.00086
Cl12 -0.01048 -0.08123 0.01702
Cl13 -0.00005 0.00029 -0.00139
Cl14 0.00017 0.00032 -0.00011
Cl15 -0.00007 0.00010 -0.00146
Cl16 0.00408 0.00031 -0.00393
Cl17 -0.00005 0.00013 -0.00093
Cl18 -0.00006 -0.00018 -0.00115
Cl19 0.00020 -0.00036 -0.00094
Cl20 -0.00005 0.00059 -0.00104
Cl21 0.00009 -0.00070 -0.00143
Cl22 -0.00015 -0.00019 -0.00007
Cl23 0.00000 -0.00059 0.00018
Cl24 -0.00048 0.00042 -0.00143
Cl25 0.00205 0.00123 0.00451
Cl26 0.00007 0.00057 -0.00030
Cl27 -0.00369 0.00283 0.00398
Cl28 -0.00028 0.00002 -0.00002
Cl29 -0.00034 0.00028 0.00080
Cl30 -0.00057 0.00194 -0.00033
Cl31 0.00214 0.00872 -0.00104
Cl32 0.00027 0.00038 -0.00039
K1 -0.00109 0.00037 -0.00094
K2 0.00272 0.01024 -0.00037
Cu1 0.00839 0.04487 -0.00668
Cu2 0.00133 -0.00054 -0.00065
Cu3 0.00043 -0.00020 0.00017
Cu4 0.00187 0.00054 -0.00006
Ag1 0.00073 0.00157 -0.00047
Ag2 -0.00065 -0.00015 0.00056

Cl12 moved by -0.00391 -0.01448 0.00000; energy -90911.255666
Li1 -0.00022 0.00011 0.00055
Li2 0.00000 -0.00021 0.00030
Li3 0.00059 -0.00011 0.00131
Li4 -0.00016 -0.00001 0.00100
Li5 -0.00011 0.00007 0.00020
Li6 -0.00068 0.00023 0.00009
Li7 0.00002 0.00014 0.00063
Li8 0.00052 0.00160 -0.00019
Li9 -0.00025 0.00003 0.00021
Li10 0.00003 0.00031 -0.00101
Li11 0.00062 -0.00022 -0.00118
Li12 -0.00088 0.00021 -0.00001
Li13 -0.00003 -0.00007 0.00095
Li14 0.00057 -0.00019 0.00168
Li15 0.00059 0.00006 -0.00020
Li16 -0.00037 0.00041 0.00196
Li17 0.00029 -0.00036 0.00062
Li18 -0.00037 0.00005 0.00151
Li19 -0.00039 0.00011 0.00086
Na1 -0.00034 -0.00211 0.00049
Na2 0.00011 -0.00249 -0.00058
Na3 -0.00056 0.00013 -0.00042
Na4 -0.00010 0.00123 -0.00109
Na5 0.00026 0.00112 -0.00023
Cl1 0.00054 -0.00126 0.00039
Cl2 0.00159 -0.00027 0.00249
Cl3 0.00074 -0.00389 -0.00190
Cl4 0.00006 -0.00032 0.00009
Cl5 -0.00061 -0.00087 -0.00171
Cl6 -0.00130 0.00052 0.00060
Cl7 -0.00027 0.00041 -0.00165
Cl8 -0.00126 -0.00084 0.00147
Cl9 -0.00042 0.00051 -0.00061
Cl10 0.00539 -0.00551 0.01161
Cl11 -0.00035 0.00025 -0.00106
Cl12 0.00835 0.07691 -0.01187
Cl13 -0.00017 0.00033 -0.00056
Cl14 -0.00014 -0.00065 -0.00004
Cl15 -0.00038 0.00001 0.00004
Cl16 -0.00411 -0.00093 0.00313
Cl17 -0.00010 0.00002 -0.00027
Cl18 -0.00002 -0.00015 -0.00156
Cl19 0.00038 0.00002 -0.00048
Cl20 0.00039 -0.00054 -0.00093
Cl21 -0.00010 0.00064 0.00046
Cl22 -0.00008 -0.00004 -0.00058
Cl23 -0.00035 0.00047 0.00007
Cl24 -0.00054 -0.00015 -0.00116
Cl25 -0.00213 -0.00172 -0.00370
Cl26 -0.00007 -0.00054 -0.00034
Cl27 0.00371 -0.00258 -0.00300
Cl28 -0.00001 0.00013 -0.00088
Cl29 -0.00020 -0.00099 0.00080
Cl30 0.00027 -0.00140 0.00199
Cl31 0.00018 -0.00711 0.00293
Cl32 -0.00004 -0.00055 -0.00042
K1 0.00286 -0.00088 -0.00034
K2 -0.00414 -0.01089 -0.00150
Cu1 -0.01174 -0.04163 0.00152
Cu2 0.00022 0.00091 -0.00052
Cu3 0.00067 0.00122 0.00029
Cu4 0.00089 -0.00084 0.00099
Ag1 0.00063 0.00156 0.00063
Ag2 0.00254 0.00060 -0.00185

Cl12 moved by 0.00290 0.00503 0.01383; energy -90911.255944
Li1 -0.00031 0.00001 0.00003
Li2 0.00041 -0.00017 -0.00044
Li3 -0.00052 0.00042 -0.00054
Li4 0.00051 -0.00053 -0.00103
Li5 -0.00030 0.00000 -0.00083
Li6 0.00045 -0.00019 -0.00082
Li7 0.00002 -0.00004 0.00010
Li8 -0.00023 -0.00053 -0.00043
Li9 -0.00004 -0.00001 0.00032
Li10 0.00011 0.00052 -0.00046
Li11 0.00032 0.00017 -0.00052
Li12 -0.00034 0.00019 0.00018
Li13 -0.00019 0.00006 0.00010
Li14 0.00021 -0.00029 0.00045
Li15 0.00037 0.00040 -0.00013
Li16 0.00061 0.00015 0.00105
Li17 -0.00024 -0.00011 0.00046
Li18 -0.00059 -0.00024 -0.00008
Li19 -0.00003 0.00013 -0.00002
Na1 0.00439 -0.00264 0.01090
Na2 -0.00048 0.00038 0.00152
Na3 0.00035 -0.00022 0.00076
Na4 -0.00005 -0.00055 -0.00086
Na5 -0.00045 0.00003 0.00075
Cl1 0.00058 -0.00050 -0.00013
Cl2 0.00029 -0.00111 0.00031
Cl3 -0.00074 0.00373 0.00096
Cl4 -0.00017 0.00054 0.00007
Cl5 0.00128 0.00180 0.00075
Cl6 0.00061 -0.00082 0.00034
Cl7 -0.00009 0.00012 -0.00137
Cl8 -0.00017 -0.00034 0.00007
Cl9 -0.00032 -0.00002 0.00168
Cl10 0.00272 -0.00486 0.00528
Cl11 -0.00026 -0.00001 -0.00015
Cl12 -0.00122 -0.01542 -0.03860
Cl13 -0.00012 0.00025 -0.00032
Cl14 -0.00002 -0.00011 0.00043
Cl15 -0.00021 -0.00022 0.00013
Cl16 -0.00301 -0.00422 0.00086
Cl17 -0.00020 -0.00011 -0.00003
Cl18 -0.00007 -0.00010 -0.00060
Cl19 0.00059 -0.00049 0.00003
Cl20 -0.00005 0.00004 -0.00061
Cl21 -0.00092 -0.00035 0.00241
Cl22 -0.00021 0.00012 0.00040
Cl23 -0.00023 -0.00021 0.00034
Cl24 -0.00049 0.00009 -0.00051
Cl25 0.00364 0.00387 0.00578
Cl26 -0.00015 0.00044 0.00027
Cl27 -0.00263 0.00329 0.00191
Cl28 -0.00011 0.00028 0.00070
Cl29 -0.00031 -0.00021 0.00016
Cl30 -0.00002 -0.00037 0.00083
Cl31 0.00279 0.00455 0.00031
Cl32 0.00049 0.00031 0.00053
K1 -0.00051 -0.00029 0.00093
K2 0.00092 0.00563 0.00098
Cu1 -0.00362 0.00073 -0.00261
Cu2 0.00071 0.00029 -0.00028
Cu3 0.00034 0.00021 0.00025
Cu4 0.00167 -0.00003 0.00028
Ag1 0.00042 0.00136 0.00078
Ag2 -0.00520 0.00521 0.00697

Cl12 moved by -0.00290 -0.00503 -0.01383; energy -90911.255903
Li1 -0.00019 -0.00007 0.00144
Li2 -0.00069 0.00004 0.00121
Li3 0.00073 -0.00005 0.00199
Li4 -0.00034 0.00090 0.00140
Li5 0.00001 0.00018 0.00119
Li6 -0.00051 0.00022 0.00007
Li7 0.00000 0.00009 0.00141
Li8 0.00031 0.00120 -0.00049
Li9 0.00003 -0.00016 0.00132
Li10 -0.00034 -0.00044 0.00026
Li11 0.00035 -0.00014 -0.00049
Li12 -0.00006 -0.00034 0.00197
Li13 0.00031 -0.00029 0.00230
Li14 0.00057 0.00001 0.00214
Li15 0.00013 -0.00010 0.00141
Li16 -0.00044 0.00019 0.00210
Li17 -0.00047 0.00019 0.00129
Li18 -0.00032 0.00031 0.00184
Li19 -0.00068 0.00033 0.00155
Na1 -0.00449 0.00270 -0.01189
Na2 0.00164 -0.00092 -0.00317
Na3 0.00021 -0.00044 -0.00150
Na4 -0.00010 0.00051 -0.00150
Na5 0.00023 0.00021 -0.00090
Cl1 0.00032 -0.00061 0.00108
Cl2 -0.00178 0.00085 0.00387
Cl3 0.00102 -0.00534 -0.00187
Cl4 0.00009 0.00001 -0.00028
Cl5 -0.00107 -0.00222 -0.00168
Cl6 -0.00218 -0.00025 0.00190
Cl7 -0.00036 0.00008 -0.00165
Cl8 0.00042 0.00031 0.00089
Cl9 -0.00052 0.00004 -0.00262
Cl10 -0.00206 0.00438 -0.00515
Cl11 -0.00057 -0.00008 -0.00177
Cl12 -0.00136 0.01568 0.04176
Cl13 -0.00009 0.00036 -0.00164
Cl14 0.00005 -0.00022 -0.00059
Cl15 -0.00023 0.00034 -0.00156
Cl16 0.00295 0.00363 -0.00158
Cl17 0.00005 0.00026 -0.00117
Cl18 -0.00002 -0.00023 -0.00210
Cl19 -0.00001 0.00014 -0.00145
Cl20 0.00039 0.00002 -0.00136
Cl21 0.00089 0.00028 -0.00334
Cl22 -0.00002 -0.00035 -0.00105
Cl23 -0.00012 0.00008 -0.00009
Cl24 -0.00053 0.00018 -0.00209
Cl25 -0.00362 -0.00426 -0.00486
Cl26 0.00016 -0.00040 -0.00091
Cl27 0.00265 -0.00304 -0.00097
Cl28 -0.00019 -0.00013 -0.00159
Cl29 -0.00023 -0.00049 0.00144
Cl30 -0.00029 0.00095 0.00079
Cl31 -0.00051 -0.00315 0.00160
Cl32 -0.00026 -0.00047 -0.00134
K1 0.00229 -0.00021 -0.00221
K2 -0.00210 -0.00559 -0.00273
Cu1 -0.00033 -0.00206 -0.00126
Cu2 0.00085 0.00008 -0.00090
Cu3 0.00076 0.00081 0.00021
Cu4 0.00108 -0.00026 0.00065
Ag1 0.00095 0.00176 -0.00062
Ag2 0.00763 -0.00503 -0.00868

Cl13 moved by 0.01500 0.00000 0.00000; energy -90911.255898
Li1 0.00328 0.00091 0.00089
Li2 -0.00009 -0.00054 0.00036
Li3 0.00019 -0.00015 0.00089
Li4 -0.00042 0.00038 0.00041
Li5 -0.00232 -0.00023 0.00044
Li6 0.00082 -0.00004 -0.00039
Li7 0.00263 0.00007 0.00103
Li8 -0.00056 0.00051 -0.00088
Li9 0.00344 -0.00020 0.00185
Li10 -0.00153 0.00043 -0.00050
Li11 0.00104 -0.00036 -0.00001
Li12 -0.00249 -0.00048 0.00145
Li13 -0.00032 0.00096 0.00102
Li14 0.00007 0.00089 0.00109
Li15 0.00172 0.00027 0.00171
Li16 0.00017 -0.00038 0.00174
Li17 0.00386 -0.00036 0.00312
Li18 -0.00052 -0.00066 0.00091
Li19 0.00242 -0.00062 0.00083
Na1 -0.00036 0.00024 -0.00104
Na2 0.00050 -0.00029 -0.00086
Na3 -0.00005 -0.00023 -0.00082
Na4 -0.00020 0.00006 -0.00106
Na5 0.00060 0.00012 -0.00016
Cl1 0.00069 -0.00054 0.00064
Cl2 -0.00092 0.00006 0.00210
Cl3 -0.00030 -0.00037 -0.00052
Cl4 -0.00125 0.00027 -0.00247
Cl5 0.00077 -0.00070 -0.00045
Cl6 -0.00069 -0.00067 0.00144
Cl7 -0.00079 -0.00147 -0.00042
Cl8 0.00027 -0.00002 0.00023
Cl9 0.00540 0.00549 -0.00359
Cl10 0.00129 -0.00027 -0.00018
Cl11 0.00917 -0.00277 0.00116
Cl12 -0.00077 -0.00023 0.00175
Cl13 -0.04555 -0.00197 -0.00420
Cl14 0.00074 -0.00203 -0.00118
Cl15 0.00768 -0.00201 0.00065
Cl16 -0.00114 -0.00025 -0.00335
Cl17 0.00524 0.00412 -0.00361
Cl18 -0.00058 0.00063 -0.00145
Cl19 -0.00057 -0.00263 0.00094
Cl20 0.00255 0.00330 0.00237
Cl21 0.00071 -0.00024 -0.00056
Cl22 0.00005 -0.00271 -0.00149
Cl23 -0.00065 0.00027 0.00001
Cl24 0.00023 -0.00006 -0.00127
Cl25 0.00035 -0.00017 0.00060
Cl26 0.00108 -0.00013 -0.00074
Cl27 0.00011 0.00005 0.00033
Cl28 0.00053 -0.00017 -0.00040
Cl29 -0.00054 -0.00043 0.00098
Cl30 -0.00001 0.00021 0.00149
Cl31 0.00124 0.00064 0.00090
Cl32 0.00189 0.00283 0.00250
K1 0.00108 -0.00031 -0.00071
K2 -0.00070 0.00014 -0.00088
Cu1 -0.00207 -0.00045 -0.00179
Cu2 0.00128 0.00006 -0.00042
Cu3 -0.00007 0.00071 0.00027
Cu4 0.00028 0.00013 -0.00055
Ag1 0.00070 0.00165 -0.00016
Ag2 0.00136 -0.00026 0.00002

Cl13 moved by -0.01500 0.00000 0.00000; energy -90911.255902
Li1 -0.00378 -0.00088 0.00058
Li2 -0.00019 0.00040 0.00041
Li3 0.00003 0.00052 0.00057
Li4 0.00059 0.00000 -0.00004
Li5 0.00202 0.00043 -0.00007
Li6 -0.00088 0.00007 -0.00036
Li7 -0.00221 -0.00015 0.00019
Li8 0.00064 0.00017 -0.00005
Li9 -0.00359 0.00008 -0.00046
Li10 0.00130 -0.00036 0.00030
Li11 -0.00037 0.00040 -0.00100
Li12 0.00210 0.00032 0.00069
Li13 0.00043 -0.00120 0.00138
Li14 0.00072 -0.00117 0.00150
Li15 -0.00163 0.00010 -0.00015
Li16 0.00000 0.00072 0.00142
Li17 -0.00443 0.00038 -0.00108
Li18 -0.00039 0.00074 0.00085
Li19 -0.00314 0.00104 0.00071
Na1 -0.00007 0.00013 -0.00059
Na2 0.00072 -0.00025 -0.00080
Na3 0.00062 -0.00044 0.00008
Na4 0.00006 -0.00010 -0.00129
Na5 -0.00083 0.00012 0.00001
Cl1 0.00022 -0.00056 0.00031
Cl2 -0.00054 -0.00033 0.00209
Cl3 0.00057 -0.00118 -0.00038
Cl4 0.00115 0.00029 0.00234
Cl5 -0.00053 0.00033 -0.00045
Cl6 -0.00088 -0.00041 0.00079
Cl7 0.00034 0.00170 -0.00264
Cl8 -0.00003 -0.00001 0.00074
Cl9 -0.00634 -0.00560 0.00276
Cl10 -0.00065 -0.00031 0.00031
Cl11 -0.00975 0.00258 -0.00302
Cl12 -0.00110 -0.00026 0.00185
Cl13 0.04530 0.00266 0.00221
Cl14 -0.00070 0.00172 0.00102
Cl15 -0.00832 0.00219 -0.00213
Cl16 0.00110 -0.00037 0.00252
Cl17 -0.00530 -0.00387 0.00234
Cl18 0.00049 -0.00096 -0.00126
Cl19 0.00118 0.00225 -0.00234
Cl20 -0.00220 -0.00320 -0.00429
Cl21 -0.00071 0.00019 -0.00041
Cl22 -0.00029 0.00248 0.00084
Cl23 0.00030 -0.00039 0.00024
Cl24 -0.00124 0.00033 -0.00132
Cl25 -0.00045 -0.00034 0.00017
Cl26 -0.00107 0.00016 0.00009
Cl27 -0.00006 0.00017 0.00061
Cl28 -0.00083 0.00031 -0.00049
Cl29 -0.00001 -0.00027 0.00063
Cl30 -0.00029 0.00036 0.00013
Cl31 0.00103 0.00077 0.00098
Cl32 -0.00167 -0.00304 -0.00336
K1 0.00068 -0.00020 -0.00057
K2 -0.00045 0.00003 -0.00090
Cu1 -0.00180 -0.00056 -0.00199
Cu2 0.00027 0.00032 -0.00076
Cu3 0.00116 0.00030 0.00019
Cu4 0.00248 -0.00041 0.00144
Ag1 0.00066 0.00148 0.00031
Ag2 0.00057 0.00061 -0.00139

Cl13 moved by 0.00391 0.01448 0.00000; energy -90911.255920
Li1 0.00178 0.00569 0.00048
Li2 -0.00055 -0.00184 0.00044
Li3 -0.00031 -0.00171 0.00072
Li4 0.00081 -0.00009 -0.00033
Li5 -0.00117 0.00047 -0.00010
Li6 0.00017 -0.00013 -0.00150
Li7 0.00098 0.00308 0.00068
Li8 -0.00055 0.00053 -0.00122
Li9 0.00058 0.00294 0.00079
Li10 -0.00086 0.00050 0.00049
Li11 0.00008 0.00013 0.00075
Li12 -0.00132 0.00037 0.00086
Li13 0.00104 -0.00062 0.00114
Li14 0.00129 -0.00058 0.00150
Li15 0.00120 0.00300 0.00047
Li16 -0.00028 -0.00155 0.00150
Li17 0.00016 0.00304 0.00064
Li18 -0.00070 -0.00154 0.00089
Li19 -0.00048 -0.00051 0.00082
Na1 0.00023 0.00013 -0.00002
Na2 0.00059 -0.00040 -0.00071
Na3 -0.00007 -0.00010 -0.00107
Na4 -0.00003 0.00008 -0.00125
Na5 0.00016 0.00000 -0.00099
Cl1 0.00051 0.00005 0.00038
Cl2 -0.00068 -0.00024 0.00173
Cl3 0.00027 0.00017 -0.00047
Cl4 -0.00038 -0.00102 0.00014
Cl5 0.00032 0.00071 -0.00061
Cl6 -0.00096 -0.00091 0.00109
Cl7 -0.00172 0.00462 -0.00567
Cl8 0.00015 -0.00007 0.00011
Cl9 0.00595 0.00418 -0.00366
Cl10 0.00047 -0.00085 0.00004
Cl11 -0.00068 -0.00125 -0.00106
Cl12 -0.00095 -0.00025 0.00174
Cl13 -0.01423 -0.04074 0.00362
Cl14 -0.00219 0.00207 0.00169
Cl15 -0.00019 -0.00108 -0.00067
Cl16 -0.00043 -0.00205 -0.00079
Cl17 0.00508 0.00261 -0.00351
Cl18 0.00041 0.00215 -0.00135
Cl19 -0.00203 0.00634 -0.00670
Cl20 0.00418 0.00281 0.00340
Cl21 -0.00005 0.00079 -0.00059
Cl22 -0.00270 0.00425 0.00205
Cl23 0.00007 0.00083 0.00002
Cl24 -0.00056 0.00098 -0.00144
Cl25 0.00020 0.00067 0.00041
Cl26 0.00011 -0.00047 -0.00026
Cl27 0.00001 0.00011 0.00079
Cl28 -0.00020 0.00094 -0.00038
Cl29 -0.00035 -0.00038 0.00116
Cl30 -0.00020 -0.00016 0.00080
Cl31 0.00112 0.00062 0.00106
Cl32 0.00346 0.00260 0.00351
K1 0.00088 -0.00027 -0.00059
K2 -0.00064 -0.00004 -0.00085
Cu1 -0.00193 -0.00042 -0.00193
Cu2 0.00076 0.00026 -0.00062
Cu3 0.00128 0.00005 0.00009
Cu4 0.00111 0.00005 0.00076
Ag1 0.00108 0.00137 0.00108
Ag2 0.00091 0.00005 0.00049

Cl13 moved by -0.00391 -0.01448 0.00000; energy -90911.255914
Li1 -0.00194 -0.00475 0.00096
Li2 0.00027 0.00171 0.00033
Li3 0.00054 0.00207 0.00074
Li4 -0.00064 0.00046 0.00071
Li5 0.00088 -0.00030 0.00046
Li6 -0.00023 0.00016 0.00075
Li7 -0.00096 -0.00303 0.00084
Li8 0.00064 0.00014 0.00029
Li9 -0.00057 -0.00311 0.00088
Li10 0.00062 -0.00042 -0.00070
Li11 0.00058 -0.00009 -0.00176
Li12 0.00092 -0.00051 0.00129
Li13 -0.00092 0.00040 0.00125
Li14 -0.00051 0.00030 0.00108
Li15 -0.00070 -0.00270 0.00082
Li16 0.00046 0.00189 0.00165
Li17 -0.00089 -0.00294 0.00108
Li18 -0.00020 0.00161 0.00087
Li19 -0.00039 0.00036 0.00071
Na1 -0.00065 0.00024 -0.00161
Na2 0.00063 -0.00013 -0.00095
Na3 0.00065 -0.00057 0.00033
Na4 -0.00011 -0.00013 -0.00111
Na5 -0.00038 0.00024 0.00084
Cl1 0.00040 -0.00116 0.00057
Cl2 -0.00079 -0.00003 0.00246
Cl3 -0.00001 -0.00172 -0.00043
Cl4 0.00030 0.00158 -0.00028
Cl5 -0.00007 -0.00107 -0.00029
Cl6 -0.00060 -0.00016 0.00114
Cl7 0.00132 -0.00449 0.00270
Cl8 0.00009 0.00004 0.00086
Cl9 -0.00692 -0.00423 0.00282
Cl10 0.00017 0.00026 0.00007
Cl11 -0.00020 0.00116 -0.00088
Cl12 -0.00092 -0.00024 0.00186
Cl13 0.01389 0.04097 -0.00547
Cl14 0.00218 -0.00236 -0.00183
Cl15 -0.00021 0.00118 -0.00076
Cl16 0.00037 0.00144 -0.00002
Cl17 -0.00514 -0.00243 0.00226
Cl18 -0.00050 -0.00248 -0.00136
Cl19 0.00256 -0.00658 0.00516
Cl20 -0.00378 -0.00272 -0.00530
Cl21 0.00004 -0.00086 -0.00037
Cl22 0.00253 -0.00455 -0.00274
Cl23 -0.00042 -0.00096 0.00022
Cl24 -0.00045 -0.00071 -0.00115
Cl25 -0.00030 -0.00118 0.00035
Cl26 -0.00010 0.00050 -0.00038
Cl27 0.00005 0.00011 0.00015
Cl28 -0.00010 -0.00079 -0.00051
Cl29 -0.00020 -0.00031 0.00045
Cl30 -0.00011 0.00073 0.00083
Cl31 0.00114 0.00079 0.00082
Cl32 -0.00330 -0.00280 -0.00440
K1 0.00088 -0.00024 -0.00070
K2 -0.00052 0.00021 -0.00094
Cu1 -0.00193 -0.00059 -0.00184
Cu2 0.00080 0.00011 -0.00056
Cu3 -0.00018 0.00096 0.00037
Cu4 0.00165 -0.00034 0.00016
Ag1 0.00028 0.00175 -0.00094
Ag2 0.00103 0.00030 -0.00187

Cl13 moved by 0.00290 0.00503 0.01383; energy -90911.255845
Li1 0.00076 0.00154 0.00383
Li2 -0.00035 -0.00068 0.00090
Li3 0.00003 -0.00038 0.00118
Li4 0.00052 0.00003 -0.00009
Li5 -0.00115 0.00010 0.00142
Li6 0.00026 -0.00101 -0.00145
Li7 0.00066 0.00113 0.00365
Li8 -0.00064 0.00041 -0.00166
Li9 0.00201 0.00074 0.00548
Li10 -0.00039 0.00022 -0.00010
Li11 0.00085 0.00081 -0.00075
Li12 -0.00133 -0.00003 0.00241
Li13 -0.00001 0.00008 0.00224
Li14 0.00051 0.00003 0.00238
Li15 0.00094 0.00117 0.00342
Li16 0.00009 -0.00067 0.00206
Li17 0.00274 0.00032 0.00730
Li18 -0.00061 -0.00038 0.00138
Li19 -0.00021 -0.00030 0.00377
Na1 -0.00037 0.00038 -0.00141
Na2 0.00069 -0.00030 -0.00145
Na3 0.00003 -0.00035 -0.00156
Na4 0.00067 -0.00022 -0.00214
Na5 0.00003 -0.00083 -0.00127
Cl1 0.00059 -0.00034 0.00090
Cl2 -0.00075 -0.00083 0.00318
Cl3 0.00001 -0.00025 -0.00016
Cl4 -0.00197 0.00032 0.00996
Cl5 0.00022 0.00012 -0.00049
Cl6 -0.00057 -0.00091 0.00187
Cl7 0.00004 -0.00214 -0.00137
Cl8 -0.00011 -0.00028 0.00101
Cl9 -0.00023 -0.00022 -0.00228
Cl10 0.00017 -0.00045 0.00014
Cl11 0.00221 -0.00124 -0.00212
Cl12 -0.00137 -0.00052 0.00263
Cl13 -0.01264 -0.00892 -0.05044
Cl14 -0.00176 0.00198 0.00061
Cl15 0.00201 -0.00088 -0.00185
Cl16 -0.00324 -0.00131 0.01150
Cl17 -0.00036 -0.00057 -0.00178
Cl18 -0.00004 0.00072 -0.00233
Cl19 0.00065 -0.00392 -0.00004
Cl20 0.00501 0.00448 0.00295
Cl21 -0.00001 0.00017 -0.00044
Cl22 -0.00212 0.00364 0.00049
Cl23 -0.00025 0.00029 0.00049
Cl24 -0.00043 0.00034 -0.00225
Cl25 0.00037 0.00006 0.00105
Cl26 -0.00017 -0.00002 -0.00035
Cl27 -0.00021 0.00049 0.00134
Cl28 -0.00008 0.00017 -0.00120
Cl29 0.00002 0.00024 0.00206
Cl30 0.00028 0.00002 0.00168
Cl31 0.00105 0.00118 0.00182
Cl32 0.00408 0.00398 0.00309
K1 0.00072 -0.00026 -0.00184
K2 -0.00064 0.00013 -0.00153
Cu1 -0.00111 -0.00078 -0.00291
Cu2 -0.00001 0.00042 -0.00204
Cu3 0.00113 0.00030 0.00025
Cu4 0.00131 0.00000 0.00048
Ag1 0.00088 0.00176 -0.00059
Ag2 0.00165 0.00119 -0.00104

Cl13 moved by -0.00290 -0.00503 -0.01383; energy -90911.255870
Li1 -0.00123 -0.00149 -0.00238
Li2 0.00007 0.00056 -0.00013
Li3 0.00020 0.00076 0.00027
Li4 -0.00036 0.00035 0.00046
Li5 0.00087 0.00008 -0.00107
Li6 -0.00032 0.00105 0.00069
Li7 -0.00052 -0.00112 -0.00221
Li8 0.00073 0.00027 0.00073
Li9 -0.00242 -0.00079 -0.00439
Li10 0.00017 -0.00015 -0.00013
Li11 -0.00019 -0.00078 -0.00028
Li12 0.00093 -0.00011 -0.00024
Li13 0.00013 -0.00031 0.00016
Li14 0.00027 -0.00031 0.00021
Li15 -0.00054 -0.00085 -0.00207
Li16 0.00009 0.00100 0.00110
Li17 -0.00303 -0.00041 -0.00496
Li18 -0.00030 0.00044 0.00038
Li19 -0.00052 0.00067 -0.00223
Na1 -0.00005 -0.00001 -0.00023
Na2 0.00053 -0.00024 -0.00021
Na3 0.00054 -0.00032 0.00083
Na4 -0.00082 0.00018 -0.00021
Na5 -0.00025 0.00106 0.00112
Cl1 0.00032 -0.00076 0.00004
Cl2 -0.00072 0.00057 0.00100
Cl3 0.00026 -0.00129 -0.00075
Cl4 0.00197 0.00023 -0.01043
Cl5 0.00003 -0.00047 -0.00042
Cl6 -0.00099 -0.00017 0.00037
Cl7 -0.00048 0.00236 -0.00170
Cl8 0.00036 0.00025 -0.00005
Cl9 -0.00057 0.00028 0.00136
Cl10 0.00047 -0.00014 -0.00004
Cl11 -0.00309 0.00114 0.00017
Cl12 -0.00051 0.00003 0.00097
Cl13 0.01237 0.00962 0.04843
Cl14 0.00176 -0.00228 -0.00076
Cl15 -0.00241 0.00099 0.00044
Cl16 0.00308 0.00066 -0.01194
Cl17 0.00017 0.00070 0.00060
Cl18 -0.00005 -0.00105 -0.00037
Cl19 -0.00006 0.00355 -0.00134
Cl20 -0.00455 -0.00432 -0.00483
Cl21 0.00000 -0.00024 -0.00051
Cl22 0.00192 -0.00392 -0.00114
Cl23 -0.00010 -0.00042 -0.00024
Cl24 -0.00058 -0.00007 -0.00035
Cl25 -0.00047 -0.00058 -0.00028
Cl26 0.00017 0.00005 -0.00028
Cl27 0.00027 -0.00028 -0.00040
Cl28 -0.00021 -0.00002 0.00031
Cl29 -0.00056 -0.00095 -0.00046
Cl30 -0.00060 0.00056 -0.00005
Cl31 0.00121 0.00023 0.00006
Cl32 -0.00395 -0.00425 -0.00399
K1 0.00104 -0.00025 0.00055
K2 -0.00051 0.00004 -0.00025
Cu1 -0.00274 -0.00024 -0.00087
Cu2 0.00158 -0.00006 0.00087
Cu3 -0.00004 0.00070 0.00022
Cu4 0.00145 -0.00028 0.00045
Ag1 0.00049 0.00137 0.00075
Ag2 0.00029 -0.00082 -0.00032

Cl14 moved by 0.01500 0.00000 0.00000; energy -90911.255657
Li1 -0.00376 0.00116 0.00398
Li2 -0.00148 0.00034 -0.00068
Li3 0.00049 -0.00025 0.00114
Li4 0.00008 0.00027 0.00012
Li5 -0.00002 -0.00033 0.00021
Li6 -0.00017 0.00008 -0.00044
Li7 -0.00060 0.00018 0.00088
Li8 0.00027 0.00031 -0.00038
Li9 0.00077 0.00004 0.00094
Li10 -0.00040 0.00008 -0.00050
Li11 -0.00006 0.00010 -0.00042
Li12 -0.00173 -0.00080 0.00129
Li13 0.00282 -0.00029 0.00147
Li14 0.00028 0.00086 0.00107
Li15 0.00309 0.00045 0.00053
Li16 -0.00205 0.00012 0.00244
Li17 -0.00096 0.00084 0.00067
Li18 0.00130 -0.00241 0.00108
Li19 -0.00036 0.00014 0.00074
Na1 0.00017 0.00006 -0.00069
Na2 0.00052 -0.00024 -0.00077
Na3 -0.00043 0.00000 -0.00046
Na4 -0.00027 0.00003 -0.00109
Na5 0.00548 -0.00110 0.00551
Cl1 0.00167 -0.00224 0.00134
Cl2 -0.00048 -0.00008 0.00218
Cl3 0.00315 0.00326 0.00225
Cl4 0.00012 0.00016 -0.00018
Cl5 -0.00047 -0.00644 -0.00129
Cl6 0.00029 -0.00075 0.00050
Cl7 0.00058 -0.00029 -0.00173
Cl8 0.00024 -0.00001 0.00043
Cl9 -0.00121 0.00068 -0.00051
Cl10 0.00327 0.00434 -0.00152
Cl11 0.00038 -0.00038 -0.00041
Cl12 -0.00156 0.00008 0.00177
Cl13 0.00061 -0.00216 -0.00215
Cl14 -0.07728 0.01954 0.01226
Cl15 0.00109 0.00295 0.00218
Cl16 -0.00049 -0.00272 0.00095
Cl17 0.00084 0.00017 -0.00065
Cl18 0.00380 0.00187 -0.00321
Cl19 0.00000 -0.00024 -0.00295
Cl20 0.00431 -0.00094 -0.00063
Cl21 -0.00002 -0.00009 0.00006
Cl22 0.00037 -0.00055 -0.00026
Cl23 0.00006 -0.00004 -0.00006
Cl24 0.01505 -0.00406 0.00682
Cl25 -0.00024 -0.00008 0.00033
Cl26 0.00017 0.00012 -0.00012
Cl27 0.00017 0.00003 0.00043
Cl28 -0.00115 -0.00073 0.00009
Cl29 -0.00025 -0.00047 0.00117
Cl30 -0.00044 0.00029 0.00097
Cl31 0.00051 0.00100 0.00025
Cl32 -0.00019 0.00008 -0.00048
K1 0.00087 -0.00024 -0.00080
K2 0.00016 0.00008 -0.00077
Cu1 -0.00128 -0.00076 -0.00139
Cu2 0.00089 0.00015 -0.00078
Cu3 0.04139 -0.01220 -0.03035
Cu4 0.00052 0.00001 0.00013
Ag1 0.00019 0.00152 0.00018
Ag2 0.00142 -0.00051 -0.00071

Cl14 moved by -0.01500 0.00000 0.00000; energy -90911.255641
Li1 0.00324 -0.00120 -0.00247
Li2 0.00119 -0.00046 0.00146
Li3 -0.00026 0.00061 0.00032
Li4 0.00008 0.00011 0.00026
Li5 -0.00027 0.00052 0.00015
Li6 0.00011 -0.00005 -0.00030
Li7 0.00062 -0.00013 0.00064
Li8 -0.00019 0.00037 -0.00055
Li9 -0.00077 -0.00021 0.00071
Li10 0.00017 0.00000 0.00029
Li11 0.00072 -0.00007 -0.00059
Li12 0.00132 0.00066 0.00086
Li13 -0.00272 0.00008 0.00081
Li14 0.00048 -0.00114 0.00150
Li15 -0.00258 -0.00016 0.00076
Li16 0.00221 0.00021 0.00070
Li17 0.00025 -0.00075 0.00107
Li18 -0.00218 0.00249 0.00067
Li19 -0.00034 0.00032 0.00080
Na1 -0.00058 0.00031 -0.00094
Na2 0.00070 -0.00029 -0.00088
Na3 0.00099 -0.00068 -0.00028
Na4 0.00012 -0.00007 -0.00125
Na5 -0.00554 0.00127 -0.00536
Cl1 -0.00081 0.00116 -0.00032
Cl2 -0.00099 -0.00019 0.00201
Cl3 -0.00284 -0.00474 -0.00309
Cl4 -0.00020 0.00039 -0.00003
Cl5 0.00072 0.00606 0.00039
Cl6 -0.00185 -0.00034 0.00173
Cl7 -0.00101 0.00048 -0.00130
Cl8 0.00000 -0.00002 0.00053
Cl9 0.00036 -0.00066 -0.00039
Cl10 -0.00267 -0.00499 0.00167
Cl11 -0.00120 0.00027 -0.00151
Cl12 -0.00033 -0.00057 0.00183
Cl13 -0.00082 0.00274 0.00018
Cl14 0.08054 -0.02145 -0.01477
Cl15 -0.00153 -0.00287 -0.00365
Cl16 0.00040 0.00211 -0.00170
Cl17 -0.00098 -0.00003 -0.00056
Cl18 -0.00382 -0.00214 0.00045
Cl19 0.00057 -0.00010 0.00152
Cl20 -0.00385 0.00096 -0.00131
Cl21 0.00001 0.00002 -0.00102
Cl22 -0.00058 0.00032 -0.00040
Cl23 -0.00041 -0.00009 0.00030
Cl24 -0.01639 0.00444 -0.00958
Cl25 0.00014 -0.00043 0.00043
Cl26 -0.00016 -0.00009 -0.00053
Cl27 -0.00010 0.00019 0.00051
Cl28 0.00086 0.00086 -0.00096
Cl29 -0.00030 -0.00023 0.00044
Cl30 0.00013 0.00028 0.00066
Cl31 0.00175 0.00042 0.00161
Cl32 0.00041 -0.00024 -0.00034
K1 0.00089 -0.00027 -0.00049
K2 -0.00130 0.00010 -0.00100
Cu1 -0.00258 -0.00026 -0.00239
Cu2 0.00067 0.00022 -0.00040
Cu3 -0.04342 0.01474 0.03302
Cu4 0.00223 -0.00027 0.00079
Ag1 0.00117 0.00162 -0.00003
Ag2 0.00052 0.00085 -0.00066

Cl14 moved by 0.00391 0.01448 0.00000; energy -90911.256013
Li1 0.00048 0.00134 0.00048
Li2 -0.00056 0.00018 0.00075
Li3 -0.00019 0.00028 0.00154
Li4 0.00053 0.00012 0.00092
Li5 -0.00058 -0.00153 0.00024
Li6 -0.00005 -0.00007 -0.00030
Li7 0.00048 -0.00020 0.00050
Li8 0.00006 0.00020 -0.00039
Li9 0.00032 -0.00026 -0.00001
Li10 -0.00058 0.00025 -0.00086
Li11 0.00036 0.00009 -0.00062
Li12 -0.00112 0.00020 0.00106
Li13 0.00055 0.00248 0.00105
Li14 0.00139 -0.00043 0.00150
Li15 0.00021 -0.00179 0.00028
Li16 -0.00069 0.00048 0.00160
Li17 0.00048 -0.00037 0.00090
Li18 -0.00139 -0.00182 0.00125
Li19 -0.00056 -0.00076 0.00081
Na1 -0.00018 0.00027 -0.00083
Na2 0.00053 -0.00032 -0.00082
Na3 -0.00005 -0.00012 -0.00010
Na4 -0.00007 0.00004 -0.00118
Na5 0.00012 0.00142 -0.00002
Cl1 0.00050 -0.00231 -0.00029
Cl2 -0.00060 -0.00002 0.00222
Cl3 0.00426 0.00234 0.00257
Cl4 -0.00005 0.00029 0.00010
Cl5 -0.00142 0.00873 0.00167
Cl6 -0.00105 0.00025 0.00131
Cl7 -0.00033 0.00069 -0.00155
Cl8 0.00008 -0.00005 0.00060
Cl9 0.00018 0.00195 -0.00054
Cl10 0.00348 0.00290 -0.00194
Cl11 -0.00057 0.00078 -0.00131
Cl12 -0.00077 0.00024 0.00164
Cl13 -0.00172 0.00236 0.00034
Cl14 -0.00087 -0.03104 -0.00333
Cl15 0.00333 0.00321 0.00377
Cl16 -0.00167 0.00466 -0.00364
Cl17 0.00005 -0.00025 -0.00058
Cl18 0.00232 0.00056 -0.00278
Cl19 0.00008 -0.00087 -0.00049
Cl20 0.00001 -0.00055 -0.00099
Cl21 -0.00005 -0.00042 -0.00050
Cl22 -0.00027 0.00027 -0.00042
Cl23 -0.00017 -0.00010 -0.00010
Cl24 -0.00121 -0.00134 -0.00153
Cl25 0.00007 -0.00028 -0.00002
Cl26 0.00019 0.00063 -0.00033
Cl27 0.00009 0.00013 0.00033
Cl28 -0.00159 0.00452 -0.00460
Cl29 -0.00031 -0.00051 0.00087
Cl30 -0.00023 0.00030 0.00118
Cl31 0.00109 0.00032 0.00078
Cl32 0.00020 0.00043 -0.00042
K1 0.00101 -0.00032 -0.00022
K2 -0.00051 -0.00005 -0.00204
Cu1 -0.00200 -0.00053 -0.00088
Cu2 0.00078 0.00023 -0.00077
Cu3 -0.00437 0.00528 0.00466
Cu4 0.00113 -0.00209 0.00040
Ag1 0.00088 0.00152 -0.00019
Ag2 0.00055 -0.00156 -0.00073

Cl14 moved by -0.00391 -0.01448 0.00000; energy -90911.256016
Li1 -0.00099 -0.00140 0.00099
Li2 0.00027 -0.00031 0.00001
Li3 0.00040 0.00009 -0.00008
Li4 -0.00036 0.00026 -0.00054
Li5 0.00029 0.00172 0.00012
Li6 -0.00001 0.00011 -0.00045
Li7 -0.00046 0.00025 0.00102
Li8 0.00002 0.00048 -0.00054
Li9 -0.00033 0.00009 0.00165
Li10 0.00036 -0.00018 0.00065
Li11 0.00030 -0.00006 -0.00039
Li12 0.00072 -0.00036 0.00108
Li13 -0.00043 -0.00272 0.00134
Li14 -0.00061 0.00016 0.00109
Li15 0.00020 0.00165 0.00099
Li16 0.00086 -0.00014 0.00157
Li17 -0.00119 0.00044 0.00085
Li18 0.00060 0.00225 0.00049
Li19 -0.00015 0.00123 0.00074
Na1 -0.00024 0.00010 -0.00081
Na2 0.00069 -0.00021 -0.00085
Na3 0.00063 -0.00056 -0.00063
Na4 -0.00008 -0.00009 -0.00117
Na5 -0.00039 -0.00118 -0.00020
Cl1 0.00041 0.00118 0.00126
Cl2 -0.00087 -0.00025 0.00197
Cl3 -0.00391 -0.00385 -0.00342
Cl4 -0.00002 0.00026 -0.00030
Cl5 0.00161 -0.00899 -0.00252
Cl6 -0.00052 -0.00133 0.00092
Cl7 -0.00011 -0.00050 -0.00150
Cl8 0.00017 0.00002 0.00037
Cl9 -0.00102 -0.00193 -0.00036
Cl10 -0.00293 -0.00353 0.00211
Cl11 -0.00027 -0.00088 -0.00061
Cl12 -0.00111 -0.00073 0.00196
Cl13 0.00153 -0.00177 -0.00231
Cl14 0.00068 0.03099 0.00341
Cl15 -0.00383 -0.00314 -0.00529
Cl16 0.00165 -0.00536 0.00295
Cl17 -0.00020 0.00041 -0.00062
Cl18 -0.00238 -0.00089 0.00006
Cl19 0.00050 0.00053 -0.00092
Cl20 0.00033 0.00061 -0.00098
Cl21 0.00004 0.00035 -0.00046
Cl22 0.00004 -0.00051 -0.00023
Cl23 -0.00018 -0.00002 0.00035
Cl24 0.00029 0.00159 -0.00101
Cl25 -0.00017 -0.00023 0.00079
Cl26 -0.00019 -0.00060 -0.00031
Cl27 -0.00003 0.00008 0.00062
Cl28 0.00127 -0.00430 0.00363
Cl29 -0.00024 -0.00019 0.00074
Cl30 -0.00008 0.00027 0.00045
Cl31 0.00117 0.00110 0.00109
Cl32 0.00003 -0.00059 -0.00040
K1 0.00075 -0.00020 -0.00107
K2 -0.00063 0.00023 0.00026
Cu1 -0.00186 -0.00049 -0.00290
Cu2 0.00078 0.00015 -0.00041
Cu3 0.00570 -0.00445 -0.00443
Cu4 0.00162 0.00181 0.00052
Ag1 0.00048 0.00162 0.00035
Ag2 0.00140 0.00192 -0.00064

Cl14 moved by 0.00290 0.00503 0.01383; energy -90911.255905
Li1 0.00226 -0.00019 0.00075
Li2 -0.00033 0.00009 0.00022
Li3 0.00046 0.00080 0.00036
Li4 -0.00005 0.00034 -0.00036
Li5 -0.00024 -0.00055 0.00062
Li6 0.00004 0.00003 -0.00087
Li7 0.00038 -0.00015 0.00063
Li8 -0.00013 0.00027 -0.00147
Li9 0.00033 -0.00093 -0.00017
Li10 -0.00061 0.00012 -0.00126
Li11 0.00096 -0.00018 -0.00140
Li12 -0.00112 -0.00024 0.00210
Li13 -0.00068 0.00111 0.00199
Li14 0.00044 0.00025 0.00244
Li15 0.00030 -0.00114 0.00322
Li16 -0.00064 0.00047 0.00296
Li17 -0.00018 -0.00014 0.00178
Li18 -0.00056 -0.00027 0.00376
Li19 -0.00047 -0.00008 0.00126
Na1 -0.00042 0.00029 -0.00187
Na2 0.00063 -0.00025 -0.00145
Na3 0.00031 -0.00013 -0.00038
Na4 0.00019 -0.00014 -0.00192
Na5 0.00633 -0.00110 0.00992
Cl1 -0.00280 0.00007 0.00074
Cl2 -0.00076 -0.00006 0.00308
Cl3 0.00463 0.00346 0.00159
Cl4 -0.00003 0.00050 0.00059
Cl5 -0.00092 0.00714 -0.00015
Cl6 -0.00125 -0.00023 0.00159
Cl7 -0.00002 0.00017 -0.00255
Cl8 0.00008 0.00008 0.00118
Cl9 -0.00027 0.00078 -0.00165
Cl10 0.00018 -0.00095 -0.00090
Cl11 -0.00060 0.00041 -0.00225
Cl12 -0.00107 -0.00004 0.00227
Cl13 -0.00160 0.00271 -0.00046
Cl14 0.00425 -0.01536 -0.04368
Cl15 0.00418 0.00508 0.00363
Cl16 0.00010 -0.00220 -0.00060
Cl17 -0.00011 0.00013 -0.00053
Cl18 -0.00056 -0.00092 -0.00184
Cl19 -0.00142 0.00010 0.00404
Cl20 0.00052 -0.00021 -0.00207
Cl21 0.00046 -0.00034 0.00037
Cl22 -0.00012 -0.00013 -0.00030
Cl23 -0.00034 -0.00027 0.00059
Cl24 0.00260 -0.00121 -0.00165
Cl25 -0.00003 -0.00063 0.00111
Cl26 0.00031 0.00024 0.00039
Cl27 -0.00007 0.00001 0.00109
Cl28 0.00010 -0.00313 0.00041
Cl29 -0.00005 -0.00036 0.00146
Cl30 -0.00019 0.00054 0.00178
Cl31 0.00083 0.00013 0.00327
Cl32 0.00001 0.00014 -0.00010
K1 0.00077 -0.00008 -0.00120
K2 -0.00056 -0.00083 -0.00253
Cu1 -0.00158 -0.00023 -0.00170
Cu2 0.00078 0.00010 -0.00121
Cu3 -0.01645 0.00750 0.01498
Cu4 0.00168 -0.00108 0.00097
Ag1 0.00094 0.00133 -0.00013
Ag2 0.00112 -0.00064 -0.00048

Cl14 moved by -0.00290 -0.00503 -0.01383; energy -90911.255908
Li1 -0.00278 0.00013 0.00071
Li2 0.00004 -0.00022 0.00053
Li3 -0.00024 -0.00044 0.00109
Li4 0.00022 0.00004 0.00073
Li5 -0.00005 0.00075 -0.00026
Li6 -0.00010 0.00001 0.00012
Li7 -0.00036 0.00020 0.00088
Li8 0.00021 0.00041 0.00053
Li9 -0.00034 0.00077 0.00181
Li10 0.00038 -0.00005 0.00106
Li11 -0.00031 0.00022 0.00038
Li12 0.00073 0.00008 0.00003
Li13 0.00061 -0.00128 0.00003
Li14 0.00034 -0.00051 0.00015
Li15 0.00019 0.00136 -0.00194
Li16 0.00081 -0.00013 0.00020
Li17 -0.00053 0.00021 -0.00003
Li18 -0.00034 0.00039 -0.00200
Li19 -0.00024 0.00055 0.00028
Na1 0.00001 0.00008 0.00025
Na2 0.00059 -0.00028 -0.00021
Na3 0.00025 -0.00053 -0.00034
Na4 -0.00034 0.00010 -0.00043
Na5 -0.00608 0.00116 -0.00951
Cl1 0.00365 -0.00118 0.00025
Cl2 -0.00071 -0.00020 0.00110
Cl3 -0.00426 -0.00492 -0.00245
Cl4 -0.00004 0.00005 -0.00079
Cl5 0.00115 -0.00746 -0.00076
Cl6 -0.00031 -0.00085 0.00064
Cl7 -0.00041 0.00002 -0.00049
Cl8 0.00016 -0.00011 -0.00022
Cl9 -0.00057 -0.00077 0.00075
Cl10 0.00048 0.00040 0.00100
Cl11 -0.00024 -0.00051 0.00034
Cl12 -0.00081 -0.00044 0.00132
Cl13 0.00141 -0.00213 -0.00151
Cl14 -0.00390 0.01510 0.04352
Cl15 -0.00475 -0.00510 -0.00518
Cl16 -0.00018 0.00162 -0.00017
Cl17 -0.00004 0.00002 -0.00066
Cl18 0.00047 0.00058 -0.00086
Cl19 0.00205 -0.00045 -0.00558
Cl20 -0.00020 0.00027 0.00010
Cl21 -0.00047 0.00028 -0.00134
Cl22 -0.00011 -0.00011 -0.00035
Cl23 -0.00001 0.00015 -0.00034
Cl24 -0.00356 0.00147 -0.00086
Cl25 -0.00007 0.00013 -0.00034
Cl26 -0.00031 -0.00021 -0.00104
Cl27 0.00012 0.00020 -0.00015
Cl28 -0.00039 0.00327 -0.00127
Cl29 -0.00049 -0.00034 0.00015
Cl30 -0.00012 0.00002 -0.00015
Cl31 0.00142 0.00127 -0.00136
Cl32 0.00022 -0.00031 -0.00071
K1 0.00099 -0.00043 -0.00008
K2 -0.00059 0.00098 0.00074
Cu1 -0.00227 -0.00078 -0.00207
Cu2 0.00077 0.00027 0.00004
Cu3 0.01696 -0.00638 -0.01465
Cu4 0.00106 0.00079 -0.00006
Ag1 0.00041 0.00180 0.00029
Ag2 0.00082 0.00098 -0.00088

Cl15 moved by 0.01500 0.00000 0.00000; energy -90911.255910
Li1 -0.00246 -0.00047 0.00092
Li2 -0.00052 0.00096 0.00012
Li3 0.00016 -0.00031 0.00065
Li4 0.00014 -0.00026 0.00027
Li5 0.00271 -0.00049 0.00026
Li6 -0.00059 0.00021 -0.00018
Li7 -0.00217 -0.00031 0.00103
Li8 0.00104 0.00026 -0.00052
Li9 0.00198 0.00004 0.00156
Li10 0.00189 0.00023 -0.00164
Li11 -0.00109 0.00039 -0.00096
Li12 0.00350 -0.00041 0.00073
Li13 0.00310 -0.00023 0.00118
Li14 0.00051 -0.00052 0.00125
Li15 0.00394 -0.00032 0.00171
Li16 -0.00048 0.00040 0.00182
Li17 -0.00180 0.00045 0.00038
Li18 -0.00036 -0.00018 0.00098
Li19 -0.00076 0.00130 0.00055
Na1 0.00037 -0.00019 -0.00029
Na2 0.00051 -0.00019 -0.00095
Na3 0.00016 -0.00025 -0.00022
Na4 -0.00041 0.00006 -0.00155
Na5 -0.00046 0.00021 -0.00036
Cl1 0.00048 -0.00059 0.00024
Cl2 -0.00056 -0.00014 0.00187
Cl3 0.00042 -0.00074 -0.00032
Cl4 0.00095 0.00016 -0.00049
Cl5 -0.00026 0.00027 -0.00058
Cl6 -0.00064 -0.00050 0.00098
Cl7 0.00048 -0.00015 -0.00169
Cl8 0.00030 -0.00014 0.00109
Cl9 -0.00104 -0.00230 0.00093
Cl10 -0.00053 -0.00015 -0.00156
Cl11 0.00516 0.00393 -0.00389
Cl12 -0.00118 -0.00002 0.00178
Cl13 0.00799 -0.00187 0.00055
Cl14 0.00132 0.00321 0.00329
Cl15 -0.04383 0.00067 -0.00107
Cl16 0.00013 -0.00048 0.00032
Cl17 0.00789 -0.00211 0.00114
Cl18 0.00065 -0.00043 -0.00125
Cl19 0.00616 0.00393 -0.00375
Cl20 0.00125 -0.00010 -0.00146
Cl21 -0.00068 -0.00179 0.00065
Cl22 0.00057 -0.00037 -0.00029
Cl23 0.00049 -0.00030 0.00004
Cl24 -0.00011 -0.00344 -0.00298
Cl25 -0.00061 0.00010 0.00028
Cl26 0.00212 0.00345 0.00292
Cl27 0.00031 0.00014 0.00067
Cl28 -0.00072 0.00078 -0.00049
Cl29 -0.00018 -0.00044 0.00068
Cl30 -0.00108 0.00017 -0.00118
Cl31 0.00089 0.00072 0.00108
Cl32 0.00047 -0.00259 -0.00164
K1 0.00082 -0.00026 -0.00060
K2 -0.00035 -0.00003 -0.00095
Cu1 -0.00153 -0.00063 -0.00167
Cu2 0.00069 0.00023 -0.00047
Cu3 0.00166 0.00022 0.00062
Cu4 0.00183 -0.00058 0.00130
Ag1 0.00048 0.00156 0.00014
Ag2 0.00093 0.00026 -0.00097

Cl15 moved by -0.01500 0.00000 0.00000; energy -90911.255916
Li1 0.00197 0.00040 0.00054
Li2 0.00023 -0.00109 0.00065
Li3 0.00006 0.00067 0.00080
Li4 0.00003 0.00065 0.00010
Li5 -0.00302 0.00063 0.00010
Li6 0.00054 -0.00017 -0.00057
Li7 0.00219 0.00037 0.00050
Li8 -0.00096 0.00041 -0.00041
Li9 -0.00160 -0.00032 -0.00018
Li10 -0.00222 -0.00013 0.00127
Li11 0.00176 -0.00036 -0.00004
Li12 -0.00442 0.00041 0.00177
Li13 -0.00297 0.00005 0.00122
Li14 0.00026 0.00026 0.00134
Li15 -0.00332 0.00055 -0.00017
Li16 0.00065 -0.00006 0.00134
Li17 0.00109 -0.00037 0.00135
Li18 -0.00055 0.00025 0.00077
Li19 0.00007 -0.00083 0.00099
Na1 -0.00078 0.00057 -0.00134
Na2 0.00071 -0.00034 -0.00071
Na3 0.00041 -0.00042 -0.00051
Na4 0.00026 -0.00010 -0.00080
Na5 0.00024 0.00002 0.00021
Cl1 0.00043 -0.00052 0.00071
Cl2 -0.00091 -0.00013 0.00231
Cl3 -0.00016 -0.00081 -0.00058
Cl4 -0.00103 0.00038 0.00028
Cl5 0.00051 -0.00063 -0.00033
Cl6 -0.00092 -0.00058 0.00126
Cl7 -0.00092 0.00033 -0.00135
Cl8 -0.00005 0.00011 -0.00013
Cl9 0.00018 0.00235 -0.00186
Cl10 0.00119 -0.00043 0.00163
Cl11 -0.00609 -0.00413 0.00204
Cl12 -0.00070 -0.00047 0.00182
Cl13 -0.00800 0.00242 -0.00246
Cl14 -0.00130 -0.00350 -0.00341
Cl15 0.04353 -0.00056 -0.00052
Cl16 -0.00020 -0.00014 -0.00106
Cl17 -0.00824 0.00233 -0.00240
Cl18 -0.00073 0.00011 -0.00145
Cl19 -0.00548 -0.00418 0.00225
Cl20 -0.00092 0.00016 -0.00050
Cl21 0.00069 0.00169 -0.00159
Cl22 -0.00079 0.00012 -0.00036
Cl23 -0.00084 0.00019 0.00021
Cl24 -0.00088 0.00372 0.00039
Cl25 0.00051 -0.00061 0.00049
Cl26 -0.00212 -0.00347 -0.00361
Cl27 -0.00025 0.00007 0.00027
Cl28 0.00043 -0.00064 -0.00041
Cl29 -0.00037 -0.00026 0.00093
Cl30 0.00075 0.00041 0.00287
Cl31 0.00138 0.00070 0.00080
Cl32 -0.00026 0.00243 0.00082
K1 0.00094 -0.00026 -0.00069
K2 -0.00081 0.00020 -0.00084
Cu1 -0.00233 -0.00038 -0.00210
Cu2 0.00088 0.00014 -0.00071
Cu3 -0.00056 0.00079 -0.00015
Cu4 0.00092 0.00030 -0.00039
Ag1 0.00089 0.00157 0.00001
Ag2 0.00101 0.00009 -0.00039

Cl15 moved by 0.00391 0.01448 0.00000; energy -90911.255925
Li1 -0.00115 0.00035 0.00031
Li2 0.00089 -0.00055 0.00054
Li3 -0.00022 -0.00145 0.00077
Li4 -0.00035 -0.00164 0.00019
Li5 -0.00024 0.00006 0.00015
Li6 0.00063 -0.00026 -0.00080
Li7 -0.00101 0.00041 0.00056
Li8 0.00025 0.00007 -0.00156
Li9 0.00084 0.00291 0.00072
Li10 0.00061 0.00297 0.00001
Li11 -0.00034 0.00044 0.00008
Li12 0.00065 0.00292 0.00095
Li13 0.00072 0.00254 0.00101
Li14 0.00007 -0.00183 0.00130
Li15 0.00081 0.00312 0.00046
Li16 0.00095 -0.00012 0.00103
Li17 -0.00103 0.00039 0.00137
Li18 -0.00104 -0.00172 0.00086
Li19 0.00069 -0.00024 0.00085
Na1 -0.00043 0.00018 0.00030
Na2 0.00093 -0.00034 -0.00010
Na3 0.00028 -0.00016 -0.00040
Na4 -0.00039 0.00017 -0.00188
Na5 -0.00053 0.00033 -0.00066
Cl1 0.00045 -0.00046 0.00075
Cl2 -0.00076 -0.00023 0.00188
Cl3 0.00031 0.00013 -0.00048
Cl4 0.00009 -0.00024 -0.00005
Cl5 0.00031 0.00084 -0.00054
Cl6 -0.00082 -0.00048 0.00094
Cl7 -0.00030 0.00103 -0.00159
Cl8 0.00005 -0.00041 0.00044
Cl9 -0.00280 0.00640 -0.00546
Cl10 0.00013 -0.00107 -0.00067
Cl11 0.00479 0.00254 -0.00393
Cl12 -0.00084 -0.00018 0.00147
Cl13 -0.00007 -0.00083 -0.00093
Cl14 0.00319 0.00315 0.00470
Cl15 -0.01101 -0.04068 0.00101
Cl16 -0.00021 -0.00079 -0.00045
Cl17 -0.00009 -0.00103 -0.00054
Cl18 -0.00015 0.00069 -0.00128
Cl19 0.00591 0.00228 -0.00364
Cl20 0.00017 -0.00052 -0.00088
Cl21 -0.00182 0.00469 -0.00467
Cl22 -0.00018 0.00075 -0.00036
Cl23 -0.00022 0.00072 -0.00003
Cl24 -0.00375 0.00522 0.00163
Cl25 0.00014 0.00066 0.00036
Cl26 0.00379 0.00315 0.00392
Cl27 0.00018 0.00066 0.00047
Cl28 0.00043 0.00243 -0.00045
Cl29 -0.00032 -0.00039 0.00097
Cl30 -0.00048 -0.00083 0.00106
Cl31 0.00106 0.00067 0.00127
Cl32 -0.00226 0.00332 0.00176
K1 0.00088 -0.00035 -0.00054
K2 -0.00065 -0.00001 -0.00097
Cu1 -0.00184 -0.00052 -0.00173
Cu2 0.00083 0.00029 -0.00068
Cu3 0.00069 -0.00007 -0.00097
Cu4 0.00146 -0.00041 0.00169
Ag1 0.00068 0.00133 0.00018
Ag2 0.00142 -0.00003 0.00027

Cl15 moved by -0.00391 -0.01448 0.00000; energy -90911.255926
Li1 0.00065 -0.00040 0.00116
Li2 -0.00116 0.00043 0.00023
Li3 0.00044 0.00182 0.00069
Li4 0.00051 0.00202 0.00019
Li5 -0.00022 -0.00053 0.00020
Li6 -0.00069 0.00030 0.00005
Li7 0.00104 -0.00037 0.00094
Li8 -0.00017 0.00060 0.00063
Li9 -0.00086 -0.00308 0.00093
Li10 -0.00084 -0.00289 -0.00023
Li11 0.00100 -0.00040 -0.00110
Li12 -0.00104 -0.00307 0.00119
Li13 -0.00039 -0.00197 0.00136
Li14 0.00071 0.00155 0.00129
Li15 -0.00032 -0.00281 0.00081
Li16 -0.00078 0.00046 0.00212
Li17 0.00032 -0.00032 0.00038
Li18 0.00013 0.00180 0.00089
Li19 -0.00140 0.00070 0.00070
Na1 0.00002 0.00020 -0.00193
Na2 0.00029 -0.00020 -0.00156
Na3 0.00029 -0.00051 -0.00032
Na4 0.00025 -0.00022 -0.00048
Na5 0.00030 -0.00010 0.00050
Cl1 0.00046 -0.00065 0.00020
Cl2 -0.00071 -0.00004 0.00231
Cl3 -0.00004 -0.00169 -0.00042
Cl4 -0.00016 0.00079 -0.00015
Cl5 -0.00007 -0.00120 -0.00036
Cl6 -0.00075 -0.00060 0.00129
Cl7 -0.00013 -0.00083 -0.00145
Cl8 0.00020 0.00039 0.00053
Cl9 0.00201 -0.00649 0.00465
Cl10 0.00052 0.00049 0.00075
Cl11 -0.00572 -0.00267 0.00206
Cl12 -0.00104 -0.00030 0.00213
Cl13 -0.00018 0.00146 -0.00104
Cl14 -0.00311 -0.00343 -0.00477
Cl15 0.01055 0.04064 -0.00243
Cl16 0.00014 0.00017 -0.00030
Cl17 -0.00002 0.00117 -0.00065
Cl18 0.00006 -0.00102 -0.00143
Cl19 -0.00523 -0.00260 0.00216
Cl20 0.00017 0.00057 -0.00109
Cl21 0.00177 -0.00469 0.00364
Cl22 -0.00004 -0.00098 -0.00029
Cl23 -0.00014 -0.00085 0.00027
Cl24 0.00267 -0.00488 -0.00417
Cl25 -0.00024 -0.00117 0.00040
Cl26 -0.00385 -0.00316 -0.00465
Cl27 -0.00012 -0.00045 0.00047
Cl28 -0.00073 -0.00228 -0.00044
Cl29 -0.00023 -0.00031 0.00064
Cl30 0.00016 0.00140 0.00061
Cl31 0.00120 0.00074 0.00061
Cl32 0.00253 -0.00352 -0.00261
K1 0.00088 -0.00016 -0.00075
K2 -0.00050 0.00018 -0.00082
Cu1 -0.00202 -0.00050 -0.00204
Cu2 0.00074 0.00008 -0.00050
Cu3 0.00040 0.00108 0.00142
Cu4 0.00130 0.00013 -0.00077
Ag1 0.00068 0.00180 -0.00003
Ag2 0.00052 0.00038 -0.00165

Cl15 moved by 0.00290 0.00503 0.01383; energy -90911.255918
Li1 -0.00107 -0.00005 0.00195
Li2 -0.00009 0.00015 0.00154
Li3 -0.00010 -0.00033 0.00127
Li4 -0.00004 -0.00048 0.00050
Li5 0.00007 -0.00008 0.00335
Li6 0.00050 -0.00020 -0.00063
Li7 -0.00100 0.00003 0.00208
Li8 0.00014 -0.00076 -0.00165
Li9 0.00106 0.00083 0.00342
Li10 -0.00089 0.00137 0.00049
Li11 0.00008 0.00020 -0.00060
Li12 -0.00035 0.00118 0.00437
Li13 0.00050 0.00076 0.00434
Li14 0.00019 -0.00074 0.00187
Li15 0.00200 0.00051 0.00545
Li16 0.00067 -0.00001 0.00137
Li17 -0.00057 0.00017 0.00092
Li18 -0.00066 -0.00057 0.00133
Li19 -0.00027 0.00036 0.00195
Na1 0.00021 0.00093 -0.00131
Na2 0.00061 -0.00010 -0.00150
Na3 0.00087 -0.00056 -0.00124
Na4 -0.00034 -0.00005 -0.00235
Na5 -0.00063 0.00018 -0.00116
Cl1 0.00031 -0.00023 0.00108
Cl2 -0.00113 -0.00053 0.00287
Cl3 0.00045 -0.00048 0.00013
Cl4 -0.00015 0.00021 -0.00006
Cl5 0.00002 0.00039 -0.00025
Cl6 -0.00119 -0.00076 0.00176
Cl7 -0.00028 0.00038 -0.00151
Cl8 0.00062 -0.00035 0.00146
Cl9 -0.00006 -0.00285 -0.00045
Cl10 -0.00078 -0.00110 0.00660
Cl11 -0.00052 -0.00058 -0.00236
Cl12 -0.00092 -0.00092 0.00279
Cl13 0.00200 -0.00061 -0.00212
Cl14 0.00398 0.00499 0.00450
Cl15 -0.00876 -0.01223 -0.03957
Cl16 0.00039 -0.00071 0.00042
Cl17 0.00248 -0.00097 -0.00158
Cl18 -0.00004 -0.00009 -0.00219
Cl19 0.00001 -0.00094 -0.00194
Cl20 -0.00010 -0.00001 -0.00098
Cl21 0.00041 -0.00318 0.00015
Cl22 -0.00003 0.00009 -0.00119
Cl23 -0.00018 0.00012 0.00021
Cl24 -0.00295 0.00456 -0.00031
Cl25 -0.00015 0.00018 0.00069
Cl26 0.00455 0.00481 0.00343
Cl27 0.00018 0.00032 0.00135
Cl28 -0.00005 0.00096 -0.00142
Cl29 -0.00046 0.00022 0.00164
Cl30 -0.00260 0.00095 0.00913
Cl31 0.00136 0.00108 0.00209
Cl32 -0.00183 0.00321 0.00032
K1 0.00080 -0.00032 -0.00129
K2 -0.00079 0.00017 -0.00216
Cu1 -0.00263 -0.00038 -0.00338
Cu2 0.00205 -0.00006 -0.00146
Cu3 0.00103 -0.00038 -0.00077
Cu4 0.00223 0.00042 0.00043
Ag1 0.00091 0.00151 -0.00059
Ag2 0.00095 0.00040 -0.00122

Cl15 moved by -0.00290 -0.00503 -0.01383; energy -90911.255939
Li1 0.00057 0.00000 -0.00047
Li2 -0.00019 -0.00027 -0.00077
Li3 0.00032 0.00070 0.00018
Li4 0.00021 0.00088 -0.00013
Li5 -0.00039 0.00017 -0.00299
Li6 -0.00056 0.00024 -0.00012
Li7 0.00103 0.00001 -0.00059
Li8 -0.00006 0.00145 0.00072
Li9 -0.00096 -0.00103 -0.00184
Li10 0.00043 -0.00123 -0.00104
Li11 0.00059 -0.00016 -0.00042
Li12 -0.00017 -0.00130 -0.00217
Li13 -0.00035 -0.00089 -0.00195
Li14 0.00058 0.00046 0.00072
Li15 -0.00115 -0.00038 -0.00366
Li16 -0.00050 0.00035 0.00179
Li17 -0.00014 -0.00009 0.00084
Li18 -0.00026 0.00062 0.00043
Li19 -0.00043 0.00010 -0.00041
Na1 -0.00063 -0.00057 -0.00034
Na2 0.00062 -0.00043 -0.00016
Na3 -0.00029 -0.00011 0.00051
Na4 0.00020 0.00001 -0.00001
Na5 0.00040 0.00006 0.00101
Cl1 0.00060 -0.00087 -0.00014
Cl2 -0.00033 0.00027 0.00132
Cl3 -0.00018 -0.00106 -0.00104
Cl4 0.00008 0.00035 -0.00013
Cl5 0.00022 -0.00074 -0.00066
Cl6 -0.00037 -0.00032 0.00047
Cl7 -0.00016 -0.00018 -0.00154
Cl8 -0.00037 0.00033 -0.00049
Cl9 -0.00079 0.00290 -0.00049
Cl10 0.00139 0.00049 -0.00633
Cl11 -0.00028 0.00051 0.00041
Cl12 -0.00096 0.00043 0.00082
Cl13 -0.00225 0.00123 0.00014
Cl14 -0.00385 -0.00518 -0.00455
Cl15 0.00821 0.01244 0.03807
Cl16 -0.00045 0.00009 -0.00117
Cl17 -0.00260 0.00112 0.00040
Cl18 -0.00005 -0.00024 -0.00052
Cl19 0.00053 0.00056 0.00054
Cl20 0.00044 0.00006 -0.00100
Cl21 -0.00041 0.00310 -0.00108
Cl22 -0.00020 -0.00032 0.00054
Cl23 -0.00018 -0.00025 0.00004
Cl24 0.00191 -0.00423 -0.00229
Cl25 0.00005 -0.00070 0.00008
Cl26 -0.00466 -0.00490 -0.00416
Cl27 -0.00012 -0.00011 -0.00040
Cl28 -0.00024 -0.00081 0.00053
Cl29 -0.00008 -0.00092 -0.00004
Cl30 0.00236 -0.00039 -0.00772
Cl31 0.00090 0.00033 -0.00021
Cl32 0.00208 -0.00341 -0.00114
K1 0.00096 -0.00019 0.00000
K2 -0.00036 0.00000 0.00037
Cu1 -0.00124 -0.00064 -0.00040
Cu2 -0.00051 0.00044 0.00029
Cu3 0.00007 0.00138 0.00123
Cu4 0.00053 -0.00069 0.00050
Ag1 0.00045 0.00162 0.00074
Ag2 0.00099 -0.00005 -0.00014

Cl16 moved by 0.01500 0.00000 0.00000; energy -90911.255919
Li1 0.00022 -0.00048 0.00148
Li2 -0.00032 -0.00008 0.00048
Li3 0.00035 0.00003 0.00074
Li4 0.00001 0.00024 0.00037
Li5 -0.00077 0.00029 -0.00030
Li6 -0.00025 0.00006 -0.00044
Li7 -0.00032 0.00018 0.00102
Li8 0.00048 0.00021 -0.00005
Li9 0.00053 -0.00015 0.00112
Li10 -0.00036 0.00008 -0.00009
Li11 0.00034 0.00007 -0.00040
Li12 -0.00156 0.00048 0.00092
Li13 -0.00001 -0.00006 0.00120
Li14 -0.00011 -0.00004 0.00150
Li15 0.00541 -0.00027 0.00444
Li16 0.00010 -0.00041 0.00158
Li17 0.00707 -0.00102 -0.00295
Li18 -0.00039 -0.00054 0.00112
Li19 0.00060 0.00028 0.00079
Na1 0.00033 -0.00001 -0.00023
Na2 -0.00057 -0.00018 -0.00106
Na3 -0.00173 -0.00050 -0.00065
Na4 -0.00060 0.00031 -0.00095
Na5 0.00168 0.00349 0.00030
Cl1 0.00090 -0.00090 0.00061
Cl2 -0.00128 -0.00007 0.00196
Cl3 -0.00062 -0.00166 -0.00067
Cl4 0.00012 0.00025 -0.00020
Cl5 0.00065 -0.00052 -0.00060
Cl6 0.00567 -0.00286 0.00349
Cl7 -0.00049 -0.00311 -0.00235
Cl8 0.00047 -0.00019 0.00047
Cl9 0.00261 0.00284 0.00490
Cl10 0.00973 -0.00184 0.00231
Cl11 0.00086 -0.00029 -0.00115
Cl12 0.00438 0.00252 -0.00353
Cl13 -0.00124 0.00019 -0.00410
Cl14 -0.00043 -0.00177 0.00075
Cl15 -0.00006 -0.00017 -0.00021
Cl16 -0.04283 -0.01287 -0.00346
Cl17 0.00014 0.00006 -0.00097
Cl18 -0.00044 0.00026 -0.00157
Cl19 0.00005 -0.00002 -0.00082
Cl20 0.00543 0.00428 -0.00386
Cl21 0.00019 -0.00005 -0.00080
Cl22 0.00003 -0.00019 -0.00060
Cl23 0.00005 -0.00008 0.00045
Cl24 0.00021 0.00008 -0.00156
Cl25 -0.00059 -0.00014 0.00033
Cl26 0.00018 -0.00006 -0.00056
Cl27 0.00083 -0.00003 -0.00008
Cl28 0.00019 0.00027 -0.00031
Cl29 -0.00013 0.00050 0.00176
Cl30 -0.00056 0.00039 0.00077
Cl31 0.00115 -0.00367 -0.00218
Cl32 -0.00024 -0.00009 -0.00015
K1 0.00355 -0.00083 0.00572
K2 -0.00060 -0.00003 -0.00118
Cu1 -0.00384 -0.00031 -0.00020
Cu2 0.00097 -0.00011 -0.00089
Cu3 0.00029 0.00098 0.00007
Cu4 -0.00048 -0.00053 0.00098
Ag1 0.00095 0.00269 -0.00039
Ag2 0.00410 0.01505 -0.00212

Cl16 moved by -0.01500 0.00000 0.00000; energy -90911.255922
Li1 -0.00071 0.00043 -0.00001
Li2 0.00004 -0.00005 0.00029
Li3 -0.00013 0.00034 0.00071
Li4 0.00015 0.00014 0.00000
Li5 0.00048 -0.00011 0.00066
Li6 0.00019 -0.00002 -0.00031
Li7 0.00035 -0.00014 0.00049
Li8 -0.00040 0.00047 -0.00088
Li9 -0.00054 -0.00002 0.00052
Li10 0.00013 -0.00001 -0.00013
Li11 0.00033 -0.00003 -0.00061
Li12 0.00117 -0.00063 0.00124
Li13 0.00013 -0.00017 0.00120
Li14 0.00089 -0.00024 0.00109
Li15 -0.00508 0.00062 -0.00349
Li16 0.00007 0.00074 0.00158
Li17 -0.00713 0.00091 0.00417
Li18 -0.00052 0.00062 0.00064
Li19 -0.00130 0.00018 0.00074
Na1 -0.00075 0.00038 -0.00140
Na2 0.00180 -0.00035 -0.00061
Na3 0.00230 -0.00018 -0.00010
Na4 0.00046 -0.00035 -0.00140
Na5 -0.00196 -0.00327 -0.00046
Cl1 0.00001 -0.00021 0.00034
Cl2 -0.00019 -0.00019 0.00222
Cl3 0.00089 0.00010 -0.00023
Cl4 -0.00020 0.00030 0.00000
Cl5 -0.00040 0.00016 -0.00030
Cl6 -0.00708 0.00171 -0.00118
Cl7 0.00002 0.00330 -0.00068
Cl8 -0.00022 0.00016 0.00050
Cl9 -0.00346 -0.00287 -0.00585
Cl10 -0.00941 0.00132 -0.00227
Cl11 -0.00169 0.00019 -0.00079
Cl12 -0.00631 -0.00307 0.00721
Cl13 0.00100 0.00042 0.00220
Cl14 0.00047 0.00143 -0.00090
Cl15 -0.00038 0.00028 -0.00122
Cl16 0.04251 0.01260 0.00343
Cl17 -0.00029 0.00009 -0.00023
Cl18 0.00035 -0.00058 -0.00114
Cl19 0.00053 -0.00033 -0.00060
Cl20 -0.00501 -0.00413 0.00183
Cl21 -0.00020 -0.00002 -0.00016
Cl22 -0.00025 -0.00004 -0.00005
Cl23 -0.00040 -0.00004 -0.00021
Cl24 -0.00122 0.00019 -0.00103
Cl25 0.00049 -0.00037 0.00043
Cl26 -0.00017 0.00009 -0.00008
Cl27 -0.00077 0.00024 0.00102
Cl28 -0.00048 -0.00012 -0.00059
Cl29 -0.00042 -0.00120 -0.00015
Cl30 0.00025 0.00017 0.00086
Cl31 0.00113 0.00512 0.00409
Cl32 0.00047 -0.00008 -0.00066
K1 -0.00184 0.00031 -0.00696
K2 -0.00055 0.00021 -0.00060
Cu1 -0.00006 -0.00068 -0.00353
Cu2 0.00059 0.00048 -0.00028
Cu3 0.00079 0.00002 0.00040
Cu4 0.00323 0.00026 -0.00006
Ag1 0.00042 0.00045 0.00055
Ag2 -0.00207 -0.01490 0.00076

Cl16 moved by 0.00391 0.01448 0.00000; energy -90911.255654
Li1 -0.00028 -0.00030 0.00207
Li2 -0.00020 -0.00028 0.00052
Li3 0.00010 0.00002 0.00068
Li4 0.00018 0.00030 0.00008
Li5 -0.00099 0.00051 -0.00084
Li6 -0.00016 0.00011 -0.00082
Li7 -0.00010 0.00027 0.00080
Li8 -0.00016 0.00035 -0.00128
Li9 0.00015 0.00000 0.00098
Li10 -0.00018 -0.00006 0.00003
Li11 0.00055 0.00001 0.00001
Li12 -0.00107 0.00044 0.00178
Li13 0.00049 -0.00023 0.00212
Li14 0.00148 -0.00048 0.00062
Li15 0.00202 0.00278 0.00200
Li16 -0.00041 -0.00201 0.00168
Li17 -0.00093 0.00348 0.00178
Li18 -0.00092 -0.00183 0.00108
Li19 -0.00005 0.00035 -0.00045
Na1 -0.00003 0.00007 -0.00004
Na2 -0.00010 -0.00008 -0.00049
Na3 -0.00067 -0.00010 -0.00094
Na4 0.00037 -0.00032 -0.00143
Na5 0.00494 0.01983 0.00282
Cl1 0.00040 0.00020 0.00036
Cl2 -0.00143 0.00083 0.00009
Cl3 0.00053 -0.00256 -0.00130
Cl4 0.00000 0.00051 -0.00025
Cl5 0.00003 0.00070 -0.00049
Cl6 -0.00082 -0.00194 0.00131
Cl7 -0.00668 0.00582 0.00372
Cl8 0.00008 0.00028 0.00033
Cl9 0.00556 0.00240 0.00816
Cl10 0.00046 -0.00151 0.00020
Cl11 -0.00032 -0.00075 -0.00107
Cl12 0.00601 -0.00040 -0.00451
Cl13 -0.00035 -0.00148 -0.00217
Cl14 -0.00246 0.00511 -0.00346
Cl15 -0.00034 -0.00044 -0.00081
Cl16 -0.02308 -0.07424 -0.00052
Cl17 0.00001 0.00007 -0.00103
Cl18 0.00006 0.00074 -0.00147
Cl19 0.00033 -0.00015 -0.00112
Cl20 0.00600 0.00336 -0.00418
Cl21 0.00006 0.00002 -0.00082
Cl22 -0.00015 -0.00017 0.00015
Cl23 -0.00014 -0.00012 0.00014
Cl24 -0.00067 0.00122 -0.00164
Cl25 -0.00019 -0.00062 0.00048
Cl26 0.00000 -0.00001 -0.00007
Cl27 0.00010 -0.00034 0.00067
Cl28 0.00012 0.00094 -0.00041
Cl29 0.00045 0.00045 0.00218
Cl30 -0.00006 0.00069 0.00086
Cl31 -0.00081 0.00356 0.00433
Cl32 -0.00008 -0.00014 0.00018
K1 0.00074 0.00050 -0.00186
K2 -0.00068 -0.00112 -0.00101
Cu1 -0.00078 -0.00054 -0.00312
Cu2 0.00066 -0.00052 -0.00063
Cu3 0.00140 -0.00022 0.00009
Cu4 0.00104 0.00018 0.00059
Ag1 0.00136 0.00135 0.00083
Ag2 0.00965 0.03544 -0.00546

Cl16 moved by -0.00391 -0.01448 0.00000; energy -90911.255657
Li1 -0.00022 0.00025 -0.00059
Li2 -0.00008 0.00015 0.00026
Li3 0.00012 0.00034 0.00078
Li4 -0.00001 0.00008 0.00030
Li5 0.00070 -0.00032 0.00120
Li6 0.00010 -0.00007 0.00006
Li7 0.00013 -0.00022 0.00071
Li8 0.00024 0.00033 0.00035
Li9 -0.00016 -0.00017 0.00066
Li10 -0.00005 0.00013 -0.00025
Li11 0.00012 0.00002 -0.00102
Li12 0.00067 -0.00058 0.00037
Li13 -0.00037 0.00000 0.00029
Li14 -0.00071 0.00020 0.00197
Li15 -0.00151 -0.00248 -0.00067
Li16 0.00060 0.00235 0.00147
Li17 0.00017 -0.00338 0.00002
Li18 0.00001 0.00189 0.00067
Li19 -0.00066 0.00011 0.00199
Na1 -0.00039 0.00030 -0.00160
Na2 0.00133 -0.00046 -0.00117
Na3 0.00124 -0.00057 0.00020
Na4 -0.00051 0.00027 -0.00092
Na5 -0.00480 -0.01805 -0.00269
Cl1 0.00051 -0.00131 0.00058
Cl2 -0.00003 -0.00112 0.00413
Cl3 -0.00028 0.00110 0.00042
Cl4 -0.00007 0.00004 0.00006
Cl5 0.00023 -0.00106 -0.00041
Cl6 -0.00077 0.00087 0.00091
Cl7 0.00637 -0.00572 -0.00687
Cl8 0.00017 -0.00031 0.00064
Cl9 -0.00651 -0.00242 -0.00925
Cl10 0.00022 0.00092 -0.00008
Cl11 -0.00052 0.00065 -0.00085
Cl12 -0.00801 -0.00006 0.00821
Cl13 0.00012 0.00209 0.00028
Cl14 0.00243 -0.00533 0.00323
Cl15 -0.00010 0.00055 -0.00062
Cl16 0.02374 0.07467 -0.00072
Cl17 -0.00016 0.00008 -0.00017
Cl18 -0.00014 -0.00107 -0.00123
Cl19 0.00026 -0.00021 -0.00030
Cl20 -0.00554 -0.00325 0.00216
Cl21 -0.00007 -0.00009 -0.00014
Cl22 -0.00007 -0.00006 -0.00081
Cl23 -0.00022 -0.00001 0.00010
Cl24 -0.00034 -0.00095 -0.00096
Cl25 0.00009 0.00011 0.00029
Cl26 0.00001 0.00004 -0.00057
Cl27 -0.00003 0.00055 0.00027
Cl28 -0.00042 -0.00079 -0.00048
Cl29 -0.00098 -0.00114 -0.00056
Cl30 -0.00025 -0.00012 0.00078
Cl31 0.00304 -0.00213 -0.00241
Cl32 0.00031 -0.00002 -0.00100
K1 0.00097 -0.00099 0.00044
K2 -0.00048 0.00128 -0.00077
Cu1 -0.00305 -0.00048 -0.00066
Cu2 0.00090 0.00088 -0.00055
Cu3 -0.00030 0.00123 0.00037
Cu4 0.00172 -0.00046 0.00032
Ag1 0.00000 0.00177 -0.00067
Ag2 -0.00868 -0.03784 0.00452

Cl16 moved by 0.00290 0.00503 0.01383; energy -90911.255776
Li1 0.00024 0.00095 0.00072
Li2 -0.00022 -0.00009 -0.00018
Li3 0.00012 0.00013 -0.00010
Li4 0.00032 0.00017 -0.00059
Li5 -0.00085 0.00028 -0.00100
Li6 -0.00007 -0.00023 -0.00131
Li7 0.00109 -0.00027 -0.00021
Li8 -0.00023 0.00013 -0.00178
Li9 -0.00070 0.00011 -0.00064
Li10 -0.00013 0.00001 -0.00077
Li11 0.00044 0.00029 -0.00106
Li12 -0.00041 0.00010 0.00137
Li13 -0.00001 0.00003 0.00091
Li14 0.00094 -0.00031 0.00101
Li15 0.00327 0.00059 0.00684
Li16 -0.00020 -0.00054 0.00193
Li17 -0.00288 0.00181 0.00574
Li18 -0.00063 -0.00084 0.00130
Li19 -0.00012 -0.00086 -0.00025
Na1 -0.00014 0.00045 -0.00138
Na2 0.00057 -0.00012 -0.00120
Na3 -0.00021 -0.00056 0.00024
Na4 0.00054 -0.00040 -0.00162
Na5 0.00252 0.01037 0.00270
Cl1 0.00027 -0.00018 -0.00006
Cl2 -0.00072 -0.00067 0.00209
Cl3 0.00034 -0.00086 -0.00160
Cl4 0.00006 0.00038 0.00136
Cl5 0.00025 -0.00021 -0.00112
Cl6 0.00163 -0.00196 0.00074
Cl7 -0.00363 0.00467 -0.00005
Cl8 0.00000 -0.00001 0.00079
Cl9 0.00503 0.00407 0.00549
Cl10 0.00170 -0.00079 -0.00152
Cl11 -0.00092 -0.00012 -0.00107
Cl12 -0.00209 -0.00228 0.00193
Cl13 -0.00297 0.00005 0.01027
Cl14 0.00035 -0.00200 -0.00035
Cl15 0.00039 -0.00037 0.00005
Cl16 -0.01580 -0.02655 -0.05385
Cl17 -0.00033 -0.00021 -0.00017
Cl18 -0.00013 0.00023 -0.00109
Cl19 0.00034 -0.00064 -0.00001
Cl20 0.00039 -0.00015 -0.00250
Cl21 0.00001 -0.00014 0.00007
Cl22 -0.00025 0.00023 0.00040
Cl23 0.00031 -0.00028 0.00143
Cl24 -0.00057 0.00050 -0.00130
Cl25 -0.00051 -0.00025 0.00147
Cl26 -0.00008 0.00016 0.00049
Cl27 -0.00018 0.00012 0.00120
Cl28 0.00022 0.00045 0.00020
Cl29 0.00057 0.00099 0.00182
Cl30 -0.00016 0.00050 0.00152
Cl31 -0.00102 0.00635 0.00491
Cl32 0.00025 0.00023 0.00074
K1 0.00824 -0.00227 0.02003
K2 -0.00060 -0.00036 -0.00042
Cu1 -0.00001 -0.00094 -0.00277
Cu2 0.00068 -0.00015 -0.00131
Cu3 0.00037 0.00044 0.00073
Cu4 0.00071 0.00004 0.00162
Ag1 0.00109 0.00182 0.00131
Ag2 0.00352 0.00897 -0.00214

Cl16 moved by -0.00290 -0.00503 -0.01383; energy -90911.255791
Li1 -0.00074 -0.00101 0.00074
Li2 -0.00006 -0.00004 0.00095
Li3 0.00010 0.00023 0.00155
Li4 -0.00015 0.00021 0.00097
Li5 0.00057 -0.00010 0.00136
Li6 0.00001 0.00027 0.00056
Li7 -0.00108 0.00032 0.00172
Li8 0.00032 0.00055 0.00084
Li9 0.00070 -0.00028 0.00228
Li10 -0.00010 0.00007 0.00056
Li11 0.00022 -0.00025 0.00005
Li12 0.00002 -0.00025 0.00077
Li13 0.00013 -0.00026 0.00148
Li14 -0.00016 0.00003 0.00158
Li15 -0.00322 -0.00015 -0.00606
Li16 0.00038 0.00088 0.00123
Li17 0.00235 -0.00175 -0.00405
Li18 -0.00028 0.00092 0.00045
Li19 -0.00059 0.00133 0.00178
Na1 -0.00027 -0.00007 -0.00024
Na2 0.00065 -0.00041 -0.00045
Na3 0.00077 -0.00011 -0.00096
Na4 -0.00068 0.00036 -0.00073
Na5 -0.00269 -0.00981 -0.00291
Cl1 0.00063 -0.00093 0.00100
Cl2 -0.00075 0.00040 0.00208
Cl3 -0.00008 -0.00072 0.00070
Cl4 -0.00013 0.00018 -0.00157
Cl5 0.00000 -0.00015 0.00022
Cl6 -0.00320 0.00088 0.00147
Cl7 0.00322 -0.00452 -0.00298
Cl8 0.00025 -0.00002 0.00017
Cl9 -0.00598 -0.00417 -0.00649
Cl10 -0.00103 0.00020 0.00166
Cl11 0.00008 0.00003 -0.00085
Cl12 0.00023 0.00177 0.00163
Cl13 0.00284 0.00059 -0.01254
Cl14 -0.00031 0.00166 0.00021
Cl15 -0.00083 0.00049 -0.00149
Cl16 0.01557 0.02580 0.05283
Cl17 0.00018 0.00036 -0.00102
Cl18 0.00005 -0.00056 -0.00162
Cl19 0.00024 0.00029 -0.00142
Cl20 -0.00008 0.00018 0.00054
Cl21 -0.00002 0.00008 -0.00103
Cl22 0.00003 -0.00046 -0.00104
Cl23 -0.00065 0.00015 -0.00117
Cl24 -0.00044 -0.00023 -0.00129
Cl25 0.00040 -0.00026 -0.00070
Cl26 0.00008 -0.00013 -0.00113
Cl27 0.00025 0.00009 -0.00026
Cl28 -0.00052 -0.00031 -0.00108
Cl29 -0.00110 -0.00167 -0.00020
Cl30 -0.00015 0.00007 0.00011
Cl31 0.00322 -0.00483 -0.00297
Cl32 -0.00002 -0.00040 -0.00155
K1 -0.00607 0.00154 -0.02019
K2 -0.00056 0.00053 -0.00136
Cu1 -0.00384 -0.00009 -0.00102
Cu2 0.00088 0.00051 0.00014
Cu3 0.00072 0.00056 -0.00027
Cu4 0.00204 -0.00032 -0.00071
Ag1 0.00028 0.00131 -0.00115
Ag2 -0.00159 -0.00857 0.00090

Cl17 moved by 0.01500 0.00000 0.00000; energy -90911.255840
Li1 0.00756 -0.00146 -0.00262
Li2 0.00281 -0.00022 0.00028
Li3 -0.00032 0.00126 0.00040
Li4 0.00017 -0.00029 0.00013
Li5 -0.00053 0.00112 -0.00012
Li6 0.00011 -0.00045 -0.00026
Li7 0.00293 -0.00028 0.00074
Li8 -0.00056 0.00051 -0.00024
Li9 -0.00213 -0.00053 0.00107
Li10 0.00479 -0.00071 -0.00188
Li11 0.00382 -0.00029 0.00048
Li12 0.00336 -0.00036 0.00209
Li13 -0.00216 -0.00046 0.00149
Li14 0.00042 -0.00055 0.00140
Li15 -0.00115 0.00064 0.00018
Li16 0.00105 0.00014 0.00171
Li17 0.00031 -0.00041 0.00142
Li18 -0.00108 0.00018 0.00115
Li19 -0.00026 -0.00011 0.00070
Na1 -0.00138 0.00054 -0.00114
Na2 0.00112 -0.00061 -0.00041
Na3 0.00061 -0.00040 -0.00031
Na4 0.00057 0.00000 -0.00120
Na5 -0.00038 0.00019 0.00001
Cl1 0.00024 -0.00060 0.00080
Cl2 -0.00065 -0.00017 0.00265
Cl3 0.00026 -0.00089 -0.00060
Cl4 0.00271 0.00390 0.00351
Cl5 0.00033 -0.00012 -0.00031
Cl6 -0.00097 -0.00040 0.00117
Cl7 -0.00068 0.00040 -0.00163
Cl8 -0.00080 0.00000 -0.00159
Cl9 0.00029 -0.00031 -0.00052
Cl10 0.00039 -0.00042 0.00044
Cl11 -0.00122 -0.00173 0.00025
Cl12 -0.00070 -0.00028 0.00162
Cl13 0.00512 0.00414 -0.00375
Cl14 0.00092 -0.00027 -0.00027
Cl15 0.00795 -0.00219 0.00118
Cl16 0.00018 -0.00027 -0.00070
Cl17 -0.05326 0.00198 0.00303
Cl18 0.00051 -0.00366 -0.00287
Cl19 0.00895 -0.00240 0.00044
Cl20 -0.00082 0.00006 -0.00277
Cl21 0.00585 0.00479 -0.00361
Cl22 -0.00071 0.00056 -0.00031
Cl23 -0.00082 -0.00183 0.00132
Cl24 0.00200 0.00365 0.00241
Cl25 0.00074 -0.00058 0.00031
Cl26 0.00052 -0.00339 -0.00174
Cl27 -0.00044 0.00040 0.00038
Cl28 0.00056 -0.00017 -0.00039
Cl29 -0.00002 -0.00018 0.00106
Cl30 0.00100 0.00007 0.00038
Cl31 0.00127 0.00061 0.00084
Cl32 0.00081 -0.00029 -0.00039
K1 0.00073 -0.00021 -0.00078
K2 -0.00082 0.00015 -0.00075
Cu1 -0.00207 -0.00046 -0.00194
Cu2 -0.00005 0.00035 -0.00108
Cu3 -0.00012 0.00074 -0.00053
Cu4 0.00134 -0.00008 0.00025
Ag1 0.00099 0.00146 0.00006
Ag2 0.00083 0.00023 -0.00063

Cl17 moved by -0.01500 0.00000 0.00000; energy -90911.255842
Li1 -0.00872 0.00161 0.00462
Li2 -0.00309 0.00013 0.00049
Li3 0.00053 -0.00090 0.00105
Li4 0.00000 0.00066 0.00024
Li5 0.00025 -0.00092 0.00048
Li6 -0.00017 0.00050 -0.00049
Li7 -0.00291 0.00028 0.00078
Li8 0.00065 0.00017 -0.00069
Li9 0.00211 0.00037 0.00059
Li10 -0.00452 0.00063 0.00127
Li11 -0.00327 0.00036 -0.00172
Li12 -0.00364 0.00016 0.00029
Li13 0.00229 0.00022 0.00090
Li14 0.00036 0.00026 0.00118
Li15 0.00165 -0.00034 0.00109
Li16 -0.00087 0.00021 0.00146
Li17 -0.00103 0.00048 0.00033
Li18 0.00016 -0.00011 0.00061
Li19 -0.00044 0.00058 0.00085
Na1 0.00096 -0.00017 -0.00048
Na2 0.00011 0.00008 -0.00125
Na3 -0.00003 -0.00027 -0.00042
Na4 -0.00072 -0.00005 -0.00116
Na5 0.00015 0.00005 -0.00016
Cl1 0.00066 -0.00051 0.00015
Cl2 -0.00081 -0.00009 0.00153
Cl3 0.00001 -0.00067 -0.00030
Cl4 -0.00280 -0.00340 -0.00376
Cl5 -0.00008 -0.00023 -0.00059
Cl6 -0.00059 -0.00068 0.00106
Cl7 0.00025 -0.00020 -0.00140
Cl8 0.00103 -0.00002 0.00261
Cl9 -0.00113 0.00031 -0.00038
Cl10 0.00025 -0.00017 -0.00032
Cl11 0.00037 0.00166 -0.00220
Cl12 -0.00118 -0.00021 0.00197
Cl13 -0.00542 -0.00361 0.00186
Cl14 -0.00090 -0.00004 0.00011
Cl15 -0.00818 0.00223 -0.00256
Cl16 -0.00025 -0.00034 -0.00004
Cl17 0.05328 -0.00188 -0.00436
Cl18 -0.00058 0.00333 0.00017
Cl19 -0.00859 0.00212 -0.00190
Cl20 0.00117 0.00000 0.00075
Cl21 -0.00576 -0.00474 0.00258
Cl22 0.00049 -0.00079 -0.00034
Cl23 0.00048 0.00168 -0.00105
Cl24 -0.00299 -0.00333 -0.00496
Cl25 -0.00083 0.00008 0.00046
Cl26 -0.00053 0.00342 0.00109
Cl27 0.00050 -0.00019 0.00056
Cl28 -0.00086 0.00033 -0.00049
Cl29 -0.00053 -0.00052 0.00055
Cl30 -0.00131 0.00049 0.00124
Cl31 0.00100 0.00081 0.00104
Cl32 -0.00058 0.00012 -0.00043
K1 0.00102 -0.00031 -0.00052
K2 -0.00033 0.00002 -0.00104
Cu1 -0.00179 -0.00055 -0.00184
Cu2 0.00160 0.00002 -0.00009
Cu3 0.00121 0.00027 0.00099
Cu4 0.00142 -0.00020 0.00067
Ag1 0.00037 0.00167 0.00009
Ag2 0.00111 0.00013 -0.00075

Cl17 moved by 0.00391 0.01448 0.00000; energy -90911.255912
Li1 0.00050 0.00279 0.00061
Li2 0.00029 0.00234 0.00005
Li3 0.00112 -0.00029 0.00098
Li4 -0.00030 -0.00163 0.00021
Li5 0.00081 -0.00041 0.00046
Li6 -0.00042 -0.00172 -0.00040
Li7 0.00030 0.00103 0.00074
Li8 0.00081 -0.00004 -0.00098
Li9 -0.00096 0.00028 0.00060
Li10 0.00050 0.00277 -0.00013
Li11 0.00108 0.00282 -0.00032
Li12 0.00043 0.00262 0.00110
Li13 -0.00091 0.00028 0.00087
Li14 0.00002 -0.00181 0.00122
Li15 -0.00044 0.00047 0.00116
Li16 0.00022 0.00003 0.00042
Li17 -0.00058 -0.00001 0.00198
Li18 0.00032 -0.00037 0.00026
Li19 -0.00072 -0.00147 0.00077
Na1 -0.00076 0.00059 -0.00033
Na2 0.00044 -0.00026 0.00019
Na3 0.00034 -0.00027 -0.00038
Na4 0.00004 -0.00008 -0.00213
Na5 -0.00017 0.00025 -0.00024
Cl1 0.00041 -0.00053 0.00097
Cl2 -0.00078 -0.00054 0.00226
Cl3 0.00008 -0.00071 -0.00004
Cl4 0.00441 0.00355 0.00454
Cl5 0.00012 0.00080 -0.00060
Cl6 -0.00075 -0.00052 0.00078
Cl7 -0.00002 0.00091 -0.00150
Cl8 -0.00013 -0.00123 0.00046
Cl9 -0.00038 0.00091 -0.00049
Cl10 0.00013 -0.00054 -0.00013
Cl11 -0.00226 0.00530 -0.00606
Cl12 -0.00086 -0.00020 0.00153
Cl13 0.00508 0.00278 -0.00370
Cl14 0.00035 -0.00055 0.00004
Cl15 -0.00028 -0.00103 -0.00069
Cl16 0.00001 -0.00030 -0.00075
Cl17 -0.01210 -0.04217 -0.00014
Cl18 -0.00345 0.00500 0.00161
Cl19 0.00025 -0.00137 -0.00068
Cl20 -0.00009 -0.00111 -0.00096
Cl21 0.00599 0.00320 -0.00360
Cl22 0.00043 0.00207 -0.00029
Cl23 -0.00183 0.00454 -0.00393
Cl24 0.00382 0.00340 0.00363
Cl25 -0.00014 0.00070 0.00036
Cl26 -0.00315 0.00506 0.00237
Cl27 0.00021 0.00084 0.00041
Cl28 -0.00023 0.00094 -0.00045
Cl29 -0.00003 0.00019 0.00119
Cl30 0.00001 -0.00018 0.00084
Cl31 0.00113 0.00075 0.00113
Cl32 0.00007 0.00080 -0.00043
K1 0.00112 -0.00034 -0.00009
K2 -0.00061 0.00013 -0.00098
Cu1 -0.00196 -0.00057 -0.00177
Cu2 0.00010 0.00044 -0.00163
Cu3 -0.00024 0.00064 -0.00088
Cu4 0.00197 -0.00041 0.00160
Ag1 0.00071 0.00143 0.00003
Ag2 0.00093 0.00001 -0.00065

Cl17 moved by -0.00391 -0.01448 0.00000; energy -90911.255911
Li1 -0.00095 -0.00286 0.00083
Li2 -0.00039 -0.00170 0.00068
Li3 -0.00090 0.00067 0.00047
Li4 0.00047 0.00201 0.00017
Li5 -0.00111 0.00059 -0.00010
Li6 0.00037 0.00176 -0.00034
Li7 -0.00048 -0.00170 0.00077
Li8 -0.00073 0.00071 0.00005
Li9 0.00095 -0.00046 0.00104
Li10 -0.00076 -0.00269 -0.00006
Li11 -0.00040 -0.00279 -0.00067
Li12 -0.00084 -0.00276 0.00103
Li13 0.00103 -0.00050 0.00153
Li14 0.00076 0.00153 0.00137
Li15 0.00094 -0.00017 0.00014
Li16 -0.00005 0.00032 0.00274
Li17 -0.00013 0.00008 -0.00023
Li18 -0.00123 0.00044 0.00150
Li19 0.00001 0.00193 0.00077
Na1 0.00034 -0.00022 -0.00131
Na2 0.00078 -0.00027 -0.00185
Na3 0.00024 -0.00040 -0.00035
Na4 -0.00019 0.00003 -0.00023
Na5 -0.00007 -0.00002 0.00009
Cl1 0.00050 -0.00058 -0.00002
Cl2 -0.00069 0.00027 0.00193
Cl3 0.00018 -0.00085 -0.00087
Cl4 -0.00457 -0.00304 -0.00483
Cl5 0.00013 -0.00116 -0.00029
Cl6 -0.00082 -0.00056 0.00145
Cl7 -0.00042 -0.00072 -0.00154
Cl8 0.00037 0.00120 0.00055
Cl9 -0.00046 -0.00089 -0.00041
Cl10 0.00050 -0.00004 0.00025
Cl11 0.00147 -0.00548 0.00423
Cl12 -0.00102 -0.00029 0.00206
Cl13 -0.00539 -0.00220 0.00179
Cl14 -0.00032 0.00022 -0.00020
Cl15 -0.00019 0.00116 -0.00075
Cl16 -0.00008 -0.00031 0.00001
Cl17 0.01192 0.04230 -0.00104
Cl18 0.00329 -0.00525 -0.00426
Cl19 0.00037 0.00101 -0.00074
Cl20 0.00043 0.00116 -0.00105
Cl21 -0.00589 -0.00322 0.00258
Cl22 -0.00065 -0.00231 -0.00036
Cl23 0.00144 -0.00460 0.00411
Cl24 -0.00475 -0.00309 -0.00613
Cl25 0.00004 -0.00121 0.00041
Cl26 0.00322 -0.00510 -0.00307
Cl27 -0.00015 -0.00063 0.00053
Cl28 -0.00007 -0.00079 -0.00044
Cl29 -0.00052 -0.00089 0.00042
Cl30 -0.00032 0.00076 0.00079
Cl31 0.00113 0.00066 0.00074
Cl32 0.00016 -0.00096 -0.00038
K1 0.00065 -0.00017 -0.00120
K2 -0.00054 0.00004 -0.00081
Cu1 -0.00190 -0.00044 -0.00200
Cu2 0.00147 -0.00007 0.00046
Cu3 0.00133 0.00038 0.00133
Cu4 0.00078 0.00012 -0.00069
Ag1 0.00065 0.00170 0.00012
Ag2 0.00101 0.00035 -0.00072

Cl17 moved by 0.00290 0.00503 0.01383; energy -90911.255856
Li1 -0.00269 0.00166 0.00577
Li2 0.00020 0.00075 0.00340
Li3 0.00022 0.00033 0.00198
Li4 -0.00016 -0.00038 0.00062
Li5 -0.00003 0.00026 0.00141
Li6 -0.00004 -0.00063 -0.00004
Li7 0.00033 0.00045 0.00386
Li8 0.00056 0.00009 -0.00087
Li9 -0.00093 -0.00004 0.00215
Li10 -0.00073 0.00126 0.00364
Li11 0.00148 0.00069 0.00382
Li12 0.00128 0.00057 0.00580
Li13 -0.00092 -0.00010 0.00247
Li14 0.00029 -0.00074 0.00170
Li15 0.00008 0.00029 0.00055
Li16 0.00028 -0.00102 0.00056
Li17 0.00017 0.00092 0.00063
Li18 0.00005 -0.00020 0.00058
Li19 -0.00060 -0.00033 0.00132
Na1 -0.00036 0.00040 -0.00094
Na2 0.00105 0.00053 -0.00127
Na3 -0.00008 -0.00020 -0.00164
Na4 0.00001 -0.00097 -0.00233
Na5 0.00054 -0.00004 -0.00109
Cl1 0.00057 -0.00010 0.00166
Cl2 -0.00034 -0.00035 0.00313
Cl3 -0.00008 -0.00029 0.00031
Cl4 0.00527 0.00521 0.00407
Cl5 0.00030 0.00002 0.00013
Cl6 -0.00090 -0.00108 0.00201
Cl7 -0.00033 0.00044 -0.00113
Cl8 -0.00193 -0.00004 0.00921
Cl9 -0.00048 0.00026 -0.00047
Cl10 0.00064 -0.00057 0.00079
Cl11 -0.00004 -0.00333 -0.00022
Cl12 -0.00108 -0.00050 0.00240
Cl13 -0.00048 -0.00043 -0.00211
Cl14 0.00018 -0.00028 0.00000
Cl15 0.00221 -0.00094 -0.00172
Cl16 -0.00034 -0.00062 0.00007
Cl17 -0.00629 -0.01486 -0.04835
Cl18 -0.00266 0.00449 -0.00042
Cl19 0.00281 -0.00117 -0.00202
Cl20 -0.00158 -0.00004 0.00714
Cl21 -0.00037 -0.00080 -0.00172
Cl22 -0.00001 0.00066 -0.00129
Cl23 0.00020 -0.00306 0.00069
Cl24 0.00477 0.00522 0.00327
Cl25 -0.00012 0.00003 0.00044
Cl26 -0.00237 0.00445 0.00053
Cl27 -0.00012 0.00040 0.00091
Cl28 -0.00008 0.00029 -0.00125
Cl29 -0.00004 0.00012 0.00198
Cl30 -0.00038 0.00032 0.00083
Cl31 0.00112 0.00093 0.00161
Cl32 0.00026 0.00014 -0.00132
K1 0.00075 -0.00011 -0.00128
K2 -0.00018 -0.00002 -0.00194
Cu1 -0.00201 -0.00051 -0.00259
Cu2 0.00011 0.00021 -0.00177
Cu3 -0.00013 0.00068 -0.00112
Cu4 0.00147 -0.00004 -0.00008
Ag1 0.00068 0.00156 -0.00114
Ag2 0.00100 0.00014 -0.00131

Cl17 moved by -0.00290 -0.00503 -0.01383; energy -90911.255872
Li1 0.00199 -0.00169 -0.00423
Li2 -0.00047 -0.00079 -0.00264
Li3 0.00000 0.00005 -0.00052
Li4 0.00033 0.00077 -0.00025
Li5 -0.00026 -0.00008 -0.00105
Li6 -0.00002 0.00068 -0.00071
Li7 -0.00033 -0.00050 -0.00234
Li8 -0.00048 0.00059 -0.00006
Li9 0.00092 -0.00014 -0.00052
Li10 0.00066 -0.00122 -0.00393
Li11 -0.00118 -0.00054 -0.00540
Li12 -0.00132 -0.00084 -0.00312
Li13 0.00104 -0.00013 -0.00006
Li14 0.00048 0.00045 0.00089
Li15 0.00041 0.00001 0.00075
Li16 -0.00010 0.00135 0.00260
Li17 -0.00088 -0.00084 0.00113
Li18 -0.00096 0.00027 0.00118
Li19 -0.00011 0.00079 0.00022
Na1 -0.00005 -0.00003 -0.00071
Na2 0.00017 -0.00107 -0.00040
Na3 0.00064 -0.00047 0.00090
Na4 -0.00016 0.00093 -0.00002
Na5 -0.00076 0.00027 0.00094
Cl1 0.00034 -0.00101 -0.00071
Cl2 -0.00113 0.00009 0.00106
Cl3 0.00034 -0.00126 -0.00122
Cl4 -0.00548 -0.00478 -0.00437
Cl5 -0.00005 -0.00037 -0.00104
Cl6 -0.00067 0.00001 0.00023
Cl7 -0.00011 -0.00023 -0.00191
Cl8 0.00223 0.00002 -0.00847
Cl9 -0.00035 -0.00023 -0.00044
Cl10 0.00000 -0.00002 -0.00067
Cl11 -0.00080 0.00325 -0.00174
Cl12 -0.00080 0.00001 0.00120
Cl13 0.00030 0.00108 0.00013
Cl14 -0.00015 -0.00005 -0.00016
Cl15 -0.00268 0.00106 0.00026
Cl16 0.00027 0.00001 -0.00082
Cl17 0.00619 0.01503 0.04719
Cl18 0.00254 -0.00476 -0.00228
Cl19 -0.00219 0.00082 0.00061
Cl20 0.00187 0.00009 -0.00891
Cl21 0.00032 0.00070 0.00078
Cl22 -0.00022 -0.00090 0.00065
Cl23 -0.00055 0.00292 -0.00041
Cl24 -0.00565 -0.00483 -0.00575
Cl25 0.00002 -0.00054 0.00033
Cl26 0.00241 -0.00448 -0.00118
Cl27 0.00018 -0.00020 0.00004
Cl28 -0.00021 -0.00014 0.00036
Cl29 -0.00051 -0.00083 -0.00038
Cl30 0.00007 0.00025 0.00081
Cl31 0.00114 0.00048 0.00027
Cl32 -0.00004 -0.00030 0.00050
K1 0.00101 -0.00041 -0.00001
K2 -0.00097 0.00019 0.00015
Cu1 -0.00185 -0.00051 -0.00119
Cu2 0.00145 0.00016 0.00060
Cu3 0.00122 0.00034 0.00158
Cu4 0.00129 -0.00024 0.00100
Ag1 0.00069 0.00157 0.00130
Ag2 0.00094 0.00021 -0.00005

Cl18 moved by 0.01500 0.00000 0.00000; energy -90911.255920
Li1 0.00284 0.00014 0.00099
Li2 0.00216 0.00001 0.00053
Li3 0.00362 -0.00006 0.00201
Li4 -0.00125 0.00056 -0.00018
Li5 -0.00047 0.00116 -0.00007
Li6 0.00056 -0.00038 0.00011
Li7 0.00011 -0.00028 0.00069
Li8 -0.00011 0.00051 -0.00058
Li9 -0.00004 -0.00076 0.00098
Li10 -0.00069 0.00022 0.00014
Li11 0.00130 -0.00002 -0.00051
Li12 -0.00058 0.00097 0.00087
Li13 -0.00211 -0.00060 0.00163
Li14 -0.00173 -0.00044 0.00170
Li15 0.00038 0.00019 0.00065
Li16 0.00512 -0.00046 0.00492
Li17 -0.00024 -0.00038 0.00102
Li18 0.00114 0.00037 0.00186
Li19 0.00233 -0.00063 0.00082
Na1 -0.00065 0.00027 -0.00133
Na2 0.00043 -0.00022 -0.00071
Na3 0.00019 -0.00028 -0.00051
Na4 -0.00014 0.00000 -0.00122
Na5 0.00027 -0.00020 0.00018
Cl1 0.00069 -0.00067 0.00097
Cl2 -0.00099 -0.00014 0.00232
Cl3 -0.00109 -0.00096 -0.00274
Cl4 -0.00053 0.00060 -0.00020
Cl5 0.00104 -0.00038 -0.00093
Cl6 -0.00050 -0.00043 0.00122
Cl7 0.00207 0.00341 0.00184
Cl8 0.00022 -0.00008 0.00034
Cl9 -0.00025 -0.00376 -0.00188
Cl10 0.00070 -0.00040 -0.00006
Cl11 0.00017 -0.00032 -0.00091
Cl12 -0.00081 -0.00030 0.00177
Cl13 -0.00064 0.00092 -0.00109
Cl14 0.00381 0.00123 -0.00193
Cl15 0.00047 -0.00024 -0.00075
Cl16 -0.00043 -0.00010 -0.00046
Cl17 0.00046 -0.00356 -0.00221
Cl18 -0.04278 0.00248 -0.00813
Cl19 0.00332 0.00457 0.00359
Cl20 -0.00045 -0.00151 0.00006
Cl21 0.00113 -0.00018 -0.00087
Cl22 0.00443 0.00338 -0.00268
Cl23 -0.00125 -0.00010 -0.00193
Cl24 0.00830 -0.00212 0.00116
Cl25 0.00021 -0.00050 0.00110
Cl26 0.00064 -0.00030 -0.00041
Cl27 0.00016 0.00012 0.00022
Cl28 0.00789 -0.00229 0.00074
Cl29 -0.00040 -0.00022 0.00087
Cl30 0.00009 0.00039 0.00108
Cl31 0.00125 0.00066 0.00096
Cl32 -0.00058 -0.00126 0.00034
K1 0.00114 -0.00032 -0.00074
K2 -0.00078 0.00013 -0.00075
Cu1 -0.00198 -0.00049 -0.00188
Cu2 0.00093 0.00011 -0.00062
Cu3 -0.00118 0.00104 -0.00077
Cu4 0.00099 0.00004 0.00058
Ag1 0.00051 0.00163 -0.00062
Ag2 0.00157 0.00026 -0.00053

Cl18 moved by -0.01500 0.00000 0.00000; energy -90911.255922
Li1 -0.00335 -0.00022 0.00048
Li2 -0.00205 -0.00023 -0.00006
Li3 -0.00353 0.00049 -0.00081
Li4 0.00142 -0.00018 0.00057
Li5 0.00016 -0.00098 0.00043
Li6 -0.00061 0.00043 -0.00085
Li7 -0.00009 0.00032 0.00082
Li8 0.00019 0.00017 -0.00035
Li9 0.00003 0.00059 0.00067
Li10 0.00047 -0.00015 -0.00035
Li11 -0.00064 0.00005 -0.00051
Li12 0.00019 -0.00111 0.00128
Li13 0.00223 0.00038 0.00078
Li14 0.00251 0.00015 0.00088
Li15 0.00011 0.00012 0.00065
Li16 -0.00478 0.00074 -0.00143
Li17 -0.00047 0.00045 0.00073
Li18 -0.00240 -0.00016 0.00016
Li19 -0.00302 0.00114 0.00072
Na1 0.00023 0.00010 -0.00030
Na2 0.00079 -0.00032 -0.00095
Na3 0.00038 -0.00039 -0.00022
Na4 0.00000 -0.00004 -0.00113
Na5 -0.00050 0.00043 -0.00033
Cl1 0.00021 -0.00044 -0.00002
Cl2 -0.00048 -0.00013 0.00187
Cl3 0.00138 -0.00060 0.00177
Cl4 0.00045 -0.00004 0.00000
Cl5 -0.00079 0.00003 0.00003
Cl6 -0.00106 -0.00064 0.00101
Cl7 -0.00249 -0.00317 -0.00483
Cl8 0.00003 0.00006 0.00063
Cl9 -0.00056 0.00377 0.00098
Cl10 -0.00007 -0.00018 0.00018
Cl11 -0.00101 0.00023 -0.00101
Cl12 -0.00107 -0.00019 0.00183
Cl13 0.00043 -0.00030 -0.00087
Cl14 -0.00382 -0.00159 0.00181
Cl15 -0.00091 0.00035 -0.00068
Cl16 0.00037 -0.00052 -0.00028
Cl17 -0.00063 0.00371 0.00101
Cl18 0.04256 -0.00287 0.00542
Cl19 -0.00276 -0.00499 -0.00508
Cl20 0.00077 0.00159 -0.00205
Cl21 -0.00113 0.00011 -0.00009
Cl22 -0.00459 -0.00353 0.00197
Cl23 0.00087 -0.00002 0.00224
Cl24 -0.00909 0.00232 -0.00368
Cl25 -0.00031 -0.00001 -0.00034
Cl26 -0.00063 0.00034 -0.00024
Cl27 -0.00011 0.00009 0.00072
Cl28 -0.00839 0.00251 -0.00167
Cl29 -0.00015 -0.00048 0.00074
Cl30 -0.00040 0.00017 0.00055
Cl31 0.00102 0.00075 0.00092
Cl32 0.00082 0.00107 -0.00114
K1 0.00062 -0.00019 -0.00055
K2 -0.00037 0.00004 -0.00103
Cu1 -0.00189 -0.00052 -0.00189
Cu2 0.00063 0.00026 -0.00056
Cu3 0.00227 -0.00004 0.00121
Cu4 0.00177 -0.00032 0.00034
Ag1 0.00085 0.00150 0.00077
Ag2 0.00037 0.00010 -0.00084

Cl18 moved by 0.00391 0.01448 0.00000; energy -90911.255929
Li1 0.00043 0.00410 0.00088
Li2 0.00041 0.00309 0.00037
Li3 0.00098 0.00295 0.00093
Li4 -0.00060 0.00059 0.00072
Li5 0.00087 -0.00038 0.00046
Li6 -0.00026 -0.00006 0.00075
Li7 -0.00035 -0.00178 0.00073
Li8 0.00064 0.00028 0.00024
Li9 -0.00046 -0.00201 0.00076
Li10 0.00069 -0.00023 -0.00070
Li11 0.00057 -0.00004 -0.00177
Li12 0.00090 -0.00059 0.00132
Li13 -0.00096 0.00029 0.00122
Li14 -0.00053 0.00019 0.00105
Li15 -0.00016 -0.00138 0.00070
Li16 0.00098 0.00307 0.00188
Li17 -0.00073 -0.00164 0.00090
Li18 0.00006 0.00297 0.00091
Li19 -0.00068 -0.00044 0.00069
Na1 -0.00059 0.00043 -0.00157
Na2 0.00059 -0.00013 -0.00092
Na3 0.00068 -0.00046 0.00031
Na4 -0.00009 -0.00016 -0.00113
Na5 -0.00040 0.00012 0.00082
Cl1 0.00043 -0.00097 0.00053
Cl2 -0.00080 -0.00012 0.00246
Cl3 -0.00026 -0.00244 -0.00024
Cl4 0.00013 0.00110 -0.00003
Cl5 0.00013 -0.00077 -0.00035
Cl6 -0.00052 0.00004 0.00116
Cl7 0.00350 0.00313 0.00281
Cl8 0.00007 -0.00004 0.00085
Cl9 -0.00365 0.00678 0.00266
Cl10 0.00009 0.00046 0.00016
Cl11 -0.00043 0.00080 -0.00097
Cl12 -0.00093 -0.00027 0.00187
Cl13 0.00052 0.00257 -0.00101
Cl14 0.00292 0.00041 -0.00182
Cl15 -0.00030 0.00090 -0.00093
Cl16 0.00027 0.00054 -0.00036
Cl17 -0.00328 0.00513 0.00232
Cl18 -0.00854 -0.04047 -0.00578
Cl19 0.00531 0.00422 0.00483
Cl20 -0.00168 0.00427 -0.00507
Cl21 0.00015 -0.00060 -0.00039
Cl22 0.00461 0.00235 -0.00279
Cl23 -0.00048 -0.00145 -0.00002
Cl24 -0.00055 -0.00106 -0.00109
Cl25 -0.00020 -0.00074 0.00033
Cl26 -0.00007 0.00078 -0.00036
Cl27 0.00005 0.00010 0.00014
Cl28 -0.00029 -0.00105 -0.00036
Cl29 -0.00021 -0.00033 0.00047
Cl30 -0.00002 0.00102 0.00084
Cl31 0.00115 0.00078 0.00080
Cl32 -0.00121 0.00389 -0.00390
K1 0.00089 -0.00027 -0.00066
K2 -0.00052 0.00020 -0.00094
Cu1 -0.00196 -0.00059 -0.00185
Cu2 0.00076 0.00012 -0.00062
Cu3 -0.00003 0.00120 0.00036
Cu4 0.00165 -0.00036 0.00019
Ag1 0.00033 0.00182 -0.00090
Ag2 0.00098 0.00011 -0.00188

Cl18 moved by -0.00391 -0.01448 0.00000; energy -90911.255932
Li1 -0.00112 -0.00513 0.00057
Li2 -0.00069 -0.00322 0.00040
Li3 -0.00075 -0.00259 0.00055
Li4 0.00077 -0.00021 -0.00034
Li5 -0.00116 0.00057 -0.00010
Li6 0.00020 0.00011 -0.00150
Li7 0.00037 0.00182 0.00078
Li8 -0.00055 0.00040 -0.00117
Li9 0.00045 0.00184 0.00089
Li10 -0.00092 0.00030 0.00049
Li11 0.00009 0.00007 0.00075
Li12 -0.00130 0.00043 0.00083
Li13 0.00108 -0.00053 0.00117
Li14 0.00131 -0.00046 0.00154
Li15 0.00066 0.00168 0.00059
Li16 -0.00083 -0.00273 0.00123
Li17 0.00002 0.00172 0.00085
Li18 -0.00097 -0.00291 0.00085
Li19 0.00012 0.00146 0.00085
Na1 0.00017 -0.00007 -0.00005
Na2 0.00063 -0.00041 -0.00075
Na3 -0.00011 -0.00021 -0.00105
Na4 -0.00006 0.00011 -0.00122
Na5 0.00018 0.00011 -0.00097
Cl1 0.00048 -0.00014 0.00042
Cl2 -0.00067 -0.00014 0.00172
Cl3 0.00053 0.00088 -0.00072
Cl4 -0.00021 -0.00054 -0.00017
Cl5 0.00013 0.00041 -0.00055
Cl6 -0.00104 -0.00112 0.00108
Cl7 -0.00387 -0.00290 -0.00577
Cl8 0.00017 0.00001 0.00011
Cl9 0.00274 -0.00665 -0.00351
Cl10 0.00055 -0.00104 -0.00004
Cl11 -0.00041 -0.00090 -0.00096
Cl12 -0.00095 -0.00022 0.00173
Cl13 -0.00074 -0.00196 -0.00095
Cl14 -0.00294 -0.00073 0.00168
Cl15 -0.00014 -0.00078 -0.00050
Cl16 -0.00034 -0.00116 -0.00039
Cl17 0.00319 -0.00505 -0.00356
Cl18 0.00852 0.04054 0.00317
Cl19 -0.00482 -0.00463 -0.00637
Cl20 0.00205 -0.00427 0.00317
Cl21 -0.00016 0.00054 -0.00056
Cl22 -0.00474 -0.00256 0.00210
Cl23 0.00011 0.00133 0.00032
Cl24 -0.00050 0.00135 -0.00151
Cl25 0.00010 0.00023 0.00044
Cl26 0.00008 -0.00075 -0.00028
Cl27 0.00001 0.00011 0.00080
Cl28 0.00003 0.00119 -0.00052
Cl29 -0.00034 -0.00036 0.00113
Cl30 -0.00029 -0.00045 0.00079
Cl31 0.00111 0.00064 0.00108
Cl32 0.00141 -0.00400 0.00302
K1 0.00087 -0.00024 -0.00064
K2 -0.00063 -0.00003 -0.00084
Cu1 -0.00190 -0.00043 -0.00193
Cu2 0.00080 0.00025 -0.00055
Cu3 0.00114 -0.00020 0.00011
Cu4 0.00111 0.00008 0.00072
Ag1 0.00103 0.00131 0.00105
Ag2 0.00096 0.00025 0.00051

Cl18 moved by 0.00290 0.00503 0.01383; energy -90911.255801
Li1 0.00050 0.00184 0.00411
Li2 0.00060 0.00086 0.00340
Li3 0.00196 0.00064 0.00566
Li4 -0.00018 0.00039 0.00020
Li5 0.00002 0.00029 0.00134
Li6 0.00051 0.00092 -0.00065
Li7 -0.00020 -0.00058 0.00125
Li8 -0.00007 0.00058 -0.00103
Li9 -0.00016 -0.00097 0.00120
Li10 0.00040 -0.00017 -0.00043
Li11 0.00051 -0.00117 -0.00173
Li12 -0.00013 0.00016 0.00231
Li13 -0.00108 -0.00003 0.00259
Li14 -0.00055 -0.00012 0.00256
Li15 0.00002 -0.00047 0.00116
Li16 0.00419 0.00014 0.00962
Li17 -0.00035 -0.00053 0.00133
Li18 0.00008 0.00093 0.00382
Li19 -0.00016 0.00018 0.00381
Na1 -0.00062 0.00018 -0.00202
Na2 0.00139 -0.00044 -0.00185
Na3 0.00019 -0.00020 -0.00100
Na4 -0.00005 -0.00003 -0.00175
Na5 0.00030 0.00091 -0.00056
Cl1 0.00076 -0.00074 0.00095
Cl2 -0.00056 0.00018 0.00332
Cl3 -0.00209 0.00007 0.01013
Cl4 -0.00002 0.00057 0.00038
Cl5 -0.00015 -0.00013 -0.00052
Cl6 -0.00060 -0.00027 0.00199
Cl7 0.00408 0.00445 0.00189
Cl8 -0.00009 0.00035 0.00134
Cl9 -0.00271 0.00524 0.00004
Cl10 0.00024 -0.00015 0.00024
Cl11 -0.00028 0.00016 -0.00188
Cl12 -0.00118 0.00001 0.00253
Cl13 -0.00003 0.00119 -0.00197
Cl14 -0.00026 -0.00072 -0.00069
Cl15 -0.00008 0.00037 -0.00166
Cl16 -0.00017 -0.00005 -0.00005
Cl17 -0.00253 0.00462 0.00033
Cl18 -0.01367 -0.01648 -0.05333
Cl19 0.00604 0.00608 0.00392
Cl20 0.00058 -0.00271 -0.00043
Cl21 -0.00023 -0.00003 -0.00050
Cl22 -0.00039 -0.00073 -0.00132
Cl23 -0.00233 -0.00001 0.00908
Cl24 0.00198 -0.00083 -0.00220
Cl25 0.00064 -0.00072 0.00121
Cl26 -0.00004 0.00016 -0.00030
Cl27 -0.00026 -0.00015 0.00107
Cl28 0.00204 -0.00089 -0.00161
Cl29 -0.00021 -0.00072 0.00160
Cl30 0.00002 0.00048 0.00158
Cl31 0.00108 0.00057 0.00150
Cl32 0.00032 -0.00243 -0.00002
K1 0.00057 -0.00022 -0.00193
K2 -0.00007 0.00005 -0.00186
Cu1 -0.00184 -0.00062 -0.00229
Cu2 0.00074 0.00018 -0.00125
Cu3 0.00037 0.00064 0.00017
Cu4 0.00170 -0.00036 0.00040
Ag1 0.00037 0.00155 -0.00126
Ag2 0.00117 -0.00129 -0.00191

Cl18 moved by -0.00290 -0.00503 -0.01383; energy -90911.255841
Li1 -0.00103 -0.00201 -0.00262
Li2 -0.00076 -0.00101 -0.00270
Li3 -0.00212 -0.00012 -0.00473
Li4 0.00035 -0.00001 0.00016
Li5 -0.00032 -0.00009 -0.00098
Li6 -0.00056 -0.00088 -0.00011
Li7 0.00022 0.00063 0.00027
Li8 0.00016 0.00010 0.00009
Li9 0.00016 0.00081 0.00044
Li10 -0.00063 0.00024 0.00022
Li11 0.00015 0.00121 0.00071
Li12 -0.00027 -0.00032 -0.00016
Li13 0.00120 -0.00021 -0.00021
Li14 0.00133 -0.00015 0.00004
Li15 0.00047 0.00076 0.00013
Li16 -0.00351 0.00004 -0.00579
Li17 -0.00036 0.00060 0.00042
Li18 -0.00112 -0.00082 -0.00199
Li19 -0.00052 0.00035 -0.00227
Na1 0.00021 0.00019 0.00039
Na2 -0.00017 -0.00010 0.00019
Na3 0.00039 -0.00047 0.00027
Na4 -0.00010 -0.00002 -0.00061
Na5 -0.00053 -0.00067 0.00042
Cl1 0.00015 -0.00037 -0.00001
Cl2 -0.00090 -0.00045 0.00086
Cl3 0.00229 -0.00161 -0.01074
Cl4 -0.00005 -0.00002 -0.00057
Cl5 0.00040 -0.00024 -0.00039
Cl6 -0.00096 -0.00081 0.00024
Cl7 -0.00441 -0.00416 -0.00486
Cl8 0.00034 -0.00039 -0.00038
Cl9 0.00184 -0.00517 -0.00095
Cl10 0.00040 -0.00043 -0.00012
Cl11 -0.00056 -0.00026 -0.00005
Cl12 -0.00070 -0.00049 0.00107
Cl13 -0.00018 -0.00057 0.00001
Cl14 0.00030 0.00040 0.00052
Cl15 -0.00036 -0.00025 0.00024
Cl16 0.00010 -0.00056 -0.00070
Cl17 0.00241 -0.00452 -0.00153
Cl18 0.01352 0.01625 0.05045
Cl19 -0.00561 -0.00659 -0.00545
Cl20 -0.00025 0.00278 -0.00157
Cl21 0.00022 -0.00004 -0.00045
Cl22 0.00014 0.00047 0.00069
Cl23 0.00204 -0.00011 -0.00906
Cl24 -0.00303 0.00111 -0.00041
Cl25 -0.00075 0.00022 -0.00044
Cl26 0.00005 -0.00014 -0.00034
Cl27 0.00032 0.00037 -0.00013
Cl28 -0.00230 0.00103 0.00073
Cl29 -0.00033 0.00002 0.00001
Cl30 -0.00034 0.00008 0.00005
Cl31 0.00118 0.00084 0.00038
Cl32 -0.00009 0.00225 -0.00077
K1 0.00120 -0.00030 0.00064
K2 -0.00108 0.00012 0.00007
Cu1 -0.00202 -0.00039 -0.00149
Cu2 0.00082 0.00019 0.00006
Cu3 0.00073 0.00037 0.00030
Cu4 0.00106 0.00008 0.00052
Ag1 0.00099 0.00158 0.00142
Ag2 0.00077 0.00163 0.00054

Cl19 moved by 0.01500 0.00000 0.00000; energy -90911.255906
Li1 0.00499 -0.00062 0.00337
Li2 -0.00238 -0.00047 0.00064
Li3 0.00306 -0.00035 0.00076
Li4 -0.00033 0.00115 -0.00010
Li5 -0.00009 -0.00035 0.00007
Li6 -0.00003 -0.00038 -0.00050
Li7 -0.00035 0.00109 0.00050
Li8 0.00009 0.00000 -0.00033
Li9 0.00310 -0.00030 0.00089
Li10 -0.00234 -0.00028 0.00011
Li11 0.00023 0.00080 0.00154
Li12 -0.00177 0.00038 0.00059
Li13 0.00193 0.00015 0.00214
Li14 -0.00022 0.00006 0.00153
Li15 0.00097 -0.00036 0.00123
Li16 -0.00056 0.00032 0.00098
Li17 -0.00051 0.00016 0.00073
Li18 0.00054 -0.00005 0.00090
Li19 -0.00030 -0.00032 0.00090
Na1 0.00586 -0.00124 0.00612
Na2 -0.00038 -0.00001 -0.00104
Na3 0.00011 -0.00032 -0.00038
Na4 -0.00048 0.00013 -0.00096
Na5 0.00027 0.00006 -0.00006
Cl1 0.00062 -0.00065 0.00039
Cl2 -0.00129 -0.00027 0.00111
Cl3 -0.00017 -0.00076 -0.00021
Cl4 0.00019 -0.00333 -0.00169
Cl5 0.00022 -0.00036 -0.00063
Cl6 -0.00062 -0.00055 0.00095
Cl7 0.00009 0.00019 -0.00125
Cl8 0.00115 -0.00017 0.00000
Cl9 -0.00098 0.00042 -0.00062
Cl10 0.00049 -0.00024 -0.00015
Cl11 0.00028 -0.00031 -0.00102
Cl12 -0.00100 -0.00032 0.00217
Cl13 -0.00100 -0.00181 0.00035
Cl14 -0.00026 -0.00030 -0.00186
Cl15 0.00555 0.00421 -0.00371
Cl16 -0.00027 -0.00021 -0.00030
Cl17 0.00881 -0.00239 0.00119
Cl18 0.00301 0.00430 0.00274
Cl19 -0.04486 0.00093 -0.01370
Cl20 0.00045 -0.00014 -0.00032
Cl21 0.00627 -0.00181 0.00072
Cl22 0.00058 -0.00034 -0.00026
Cl23 0.00462 0.00422 -0.00265
Cl24 0.00060 0.00000 -0.00166
Cl25 -0.00081 -0.00188 0.00126
Cl26 0.00069 -0.00025 -0.00029
Cl27 0.00068 -0.00006 0.00031
Cl28 0.00024 -0.00303 -0.00167
Cl29 -0.00057 -0.00017 0.00077
Cl30 0.00124 0.00300 0.00339
Cl31 0.00125 0.00078 0.00111
Cl32 -0.00053 0.00067 -0.00043
K1 0.00140 -0.00050 -0.00030
K2 -0.00071 0.00016 -0.00116
Cu1 -0.00194 -0.00052 -0.00192
Cu2 0.00195 0.00006 -0.00062
Cu3 0.00028 0.00063 0.00034
Cu4 0.00120 -0.00012 0.00052
Ag1 0.00052 0.00164 0.00017
Ag2 0.00120 0.00003 -0.00070

Cl19 moved by -0.01500 0.00000 0.00000; energy -90911.255898
Li1 -0.00530 0.00050 -0.00156
Li2 0.00211 0.00033 0.00012
Li3 -0.00283 0.00076 0.00070
Li4 0.00049 -0.00078 0.00047
Li5 -0.00020 0.00055 0.00029
Li6 -0.00002 0.00041 -0.00025
Li7 0.00038 -0.00104 0.00101
Li8 0.00000 0.00068 -0.00061
Li9 -0.00311 0.00008 0.00076
Li10 0.00210 0.00036 -0.00031
Li11 0.00070 -0.00083 -0.00272
Li12 0.00138 -0.00053 0.00154
Li13 -0.00224 -0.00025 0.00053
Li14 0.00099 -0.00034 0.00106
Li15 -0.00049 0.00066 0.00006
Li16 0.00073 0.00001 0.00218
Li17 -0.00019 -0.00008 0.00103
Li18 -0.00145 0.00012 0.00086
Li19 -0.00041 0.00077 0.00064
Na1 -0.00639 0.00167 -0.00809
Na2 0.00160 -0.00053 -0.00061
Na3 0.00046 -0.00035 -0.00035
Na4 0.00034 -0.00017 -0.00139
Na5 -0.00049 0.00018 -0.00009
Cl1 0.00029 -0.00046 0.00056
Cl2 -0.00018 0.00001 0.00311
Cl3 0.00043 -0.00079 -0.00069
Cl4 -0.00028 0.00388 0.00149
Cl5 0.00003 0.00000 -0.00028
Cl6 -0.00095 -0.00053 0.00129
Cl7 -0.00053 0.00001 -0.00179
Cl8 -0.00090 0.00013 0.00095
Cl9 0.00014 -0.00041 -0.00028
Cl10 0.00015 -0.00035 0.00026
Cl11 -0.00112 0.00021 -0.00090
Cl12 -0.00088 -0.00016 0.00143
Cl13 0.00076 0.00247 -0.00234
Cl14 0.00031 -0.00002 0.00168
Cl15 -0.00608 -0.00419 0.00235
Cl16 0.00020 -0.00041 -0.00044
Cl17 -0.00873 0.00246 -0.00233
Cl18 -0.00307 -0.00456 -0.00539
Cl19 0.04545 -0.00134 0.01212
Cl20 -0.00011 0.00020 -0.00165
Cl21 -0.00642 0.00180 -0.00172
Cl22 -0.00081 0.00011 -0.00038
Cl23 -0.00491 -0.00426 0.00284
Cl24 -0.00162 0.00028 -0.00092
Cl25 0.00072 0.00134 -0.00047
Cl26 -0.00068 0.00028 -0.00036
Cl27 -0.00061 0.00028 0.00063
Cl28 -0.00051 0.00318 0.00078
Cl29 0.00002 -0.00053 0.00084
Cl30 -0.00156 -0.00247 -0.00179
Cl31 0.00101 0.00063 0.00077
Cl32 0.00075 -0.00084 -0.00039
K1 0.00037 -0.00001 -0.00099
K2 -0.00045 0.00001 -0.00062
Cu1 -0.00192 -0.00050 -0.00186
Cu2 -0.00039 0.00030 -0.00056
Cu3 0.00081 0.00038 0.00011
Cu4 0.00155 -0.00016 0.00039
Ag1 0.00085 0.00149 -0.00002
Ag2 0.00074 0.00033 -0.00067

Cl19 moved by 0.00391 0.01448 0.00000; energy -90911.255909
Li1 0.00042 0.00303 0.00067
Li2 -0.00133 0.00032 0.00021
Li3 0.00006 0.00066 0.00048
Li4 0.00114 -0.00027 0.00032
Li5 -0.00053 -0.00167 0.00017
Li6 -0.00044 -0.00182 -0.00035
Li7 0.00113 -0.00047 0.00089
Li8 -0.00044 -0.00151 -0.00043
Li9 0.00088 0.00270 0.00088
Li10 -0.00110 0.00042 -0.00037
Li11 0.00097 0.00298 -0.00045
Li12 -0.00096 0.00041 0.00160
Li13 0.00091 0.00298 0.00114
Li14 0.00115 -0.00045 0.00074
Li15 -0.00006 0.00004 0.00186
Li16 -0.00053 0.00046 0.00054
Li17 0.00030 -0.00006 0.00188
Li18 -0.00021 -0.00032 -0.00034
Li19 -0.00082 -0.00180 0.00072
Na1 0.00000 0.00188 -0.00101
Na2 0.00011 0.00005 -0.00037
Na3 0.00033 -0.00041 -0.00034
Na4 0.00044 -0.00027 -0.00161
Na5 -0.00017 0.00022 -0.00015
Cl1 0.00038 -0.00053 0.00060
Cl2 -0.00098 -0.00084 0.00246
Cl3 0.00005 -0.00073 0.00006
Cl4 -0.00290 0.00538 0.00291
Cl5 0.00009 -0.00013 -0.00008
Cl6 -0.00077 -0.00056 0.00093
Cl7 -0.00004 0.00091 -0.00144
Cl8 0.00024 -0.00054 0.00050
Cl9 -0.00020 0.00099 -0.00046
Cl10 0.00035 -0.00029 -0.00022
Cl11 -0.00055 0.00064 -0.00108
Cl12 -0.00099 -0.00045 0.00164
Cl13 -0.00266 0.00679 -0.00657
Cl14 -0.00012 -0.00088 0.00000
Cl15 0.00517 0.00252 -0.00359
Cl16 0.00005 -0.00029 -0.00087
Cl17 0.00001 -0.00115 -0.00051
Cl18 0.00542 0.00420 0.00427
Cl19 -0.01039 -0.04285 0.00072
Cl20 0.00008 -0.00046 -0.00097
Cl21 -0.00001 -0.00110 -0.00044
Cl22 -0.00015 0.00080 -0.00037
Cl23 0.00480 0.00280 -0.00275
Cl24 -0.00028 -0.00037 -0.00116
Cl25 -0.00156 0.00484 -0.00280
Cl26 -0.00006 0.00093 -0.00032
Cl27 0.00003 0.00090 0.00034
Cl28 -0.00298 0.00451 0.00189
Cl29 -0.00019 0.00023 0.00105
Cl30 0.00241 0.00273 0.00396
Cl31 0.00122 0.00124 0.00069
Cl32 0.00067 0.00226 -0.00037
K1 0.00078 -0.00030 0.00043
K2 -0.00074 0.00020 -0.00139
Cu1 -0.00194 -0.00053 -0.00164
Cu2 0.00095 0.00011 -0.00200
Cu3 0.00052 0.00057 0.00010
Cu4 0.00137 -0.00029 0.00061
Ag1 0.00082 0.00161 -0.00008
Ag2 0.00087 0.00004 -0.00072

Cl19 moved by -0.00391 -0.01448 0.00000; energy -90911.255911
Li1 -0.00094 -0.00308 0.00077
Li2 0.00104 -0.00044 0.00057
Li3 0.00032 0.00036 0.00095
Li4 -0.00097 0.00065 0.00005
Li5 0.00024 0.00186 0.00019
Li6 0.00038 0.00186 -0.00040
Li7 -0.00111 0.00051 0.00062
Li8 0.00053 0.00219 -0.00051
Li9 -0.00114 -0.00373 0.00074
Li10 0.00088 -0.00036 0.00015
Li11 -0.00030 -0.00295 -0.00057
Li12 0.00057 -0.00056 0.00056
Li13 -0.00078 -0.00321 0.00125
Li14 -0.00037 0.00018 0.00185
Li15 0.00056 0.00025 -0.00057
Li16 0.00070 -0.00012 0.00261
Li17 -0.00102 0.00014 -0.00013
Li18 -0.00069 0.00039 0.00209
Li19 0.00012 0.00227 0.00082
Na1 -0.00037 -0.00153 -0.00055
Na2 0.00111 -0.00059 -0.00130
Na3 0.00024 -0.00026 -0.00039
Na4 -0.00058 0.00022 -0.00074
Na5 -0.00005 0.00001 0.00000
Cl1 0.00053 -0.00058 0.00034
Cl2 -0.00049 0.00058 0.00175
Cl3 0.00021 -0.00082 -0.00096
Cl4 0.00289 -0.00490 -0.00316
Cl5 0.00016 -0.00023 -0.00082
Cl6 -0.00079 -0.00052 0.00130
Cl7 -0.00040 -0.00071 -0.00159
Cl8 0.00000 0.00051 0.00046
Cl9 -0.00064 -0.00098 -0.00044
Cl10 0.00029 -0.00029 0.00034
Cl11 -0.00028 -0.00073 -0.00084
Cl12 -0.00089 -0.00004 0.00196
Cl13 0.00250 -0.00628 0.00472
Cl14 0.00016 0.00056 -0.00018
Cl15 -0.00570 -0.00243 0.00221
Cl16 -0.00012 -0.00032 0.00013
Cl17 -0.00020 0.00131 -0.00069
Cl18 -0.00540 -0.00447 -0.00686
Cl19 0.01094 0.04275 -0.00223
Cl20 0.00026 0.00051 -0.00101
Cl21 0.00003 0.00102 -0.00051
Cl22 -0.00008 -0.00104 -0.00028
Cl23 -0.00507 -0.00290 0.00294
Cl24 -0.00073 0.00063 -0.00143
Cl25 0.00143 -0.00528 0.00351
Cl26 0.00007 -0.00090 -0.00032
Cl27 0.00003 -0.00069 0.00060
Cl28 0.00263 -0.00430 -0.00274
Cl29 -0.00035 -0.00093 0.00055
Cl30 -0.00277 -0.00219 -0.00238
Cl31 0.00104 0.00018 0.00118
Cl32 -0.00045 -0.00242 -0.00044
K1 0.00098 -0.00020 -0.00172
K2 -0.00041 -0.00003 -0.00039
Cu1 -0.00192 -0.00049 -0.00213
Cu2 0.00060 0.00025 0.00083
Cu3 0.00057 0.00044 0.00037
Cu4 0.00139 0.00001 0.00031
Ag1 0.00055 0.00152 0.00023
Ag2 0.00106 0.00032 -0.00065

Cl19 moved by 0.00290 0.00503 0.01383; energy -90911.255865
Li1 0.00314 0.00026 0.00706
Li2 -0.00117 -0.00001 0.00184
Li3 0.00042 0.00031 0.00398
Li4 0.00011 0.00032 0.00121
Li5 -0.00038 -0.00050 0.00077
Li6 -0.00021 -0.00062 0.00009
Li7 0.00013 0.00017 0.00206
Li8 -0.00012 -0.00029 -0.00019
Li9 0.00057 0.00075 0.00419
Li10 -0.00108 0.00009 0.00105
Li11 0.00294 0.00044 0.00115
Li12 -0.00045 0.00016 0.00109
Li13 0.00098 0.00088 0.00422
Li14 0.00090 -0.00036 0.00105
Li15 0.00070 0.00077 0.00034
Li16 -0.00043 0.00025 0.00030
Li17 -0.00047 0.00019 0.00035
Li18 -0.00022 -0.00092 -0.00028
Li19 -0.00045 -0.00053 0.00127
Na1 0.00683 -0.00133 0.01152
Na2 0.00051 -0.00014 -0.00106
Na3 0.00033 -0.00034 -0.00101
Na4 0.00034 -0.00021 -0.00163
Na5 -0.00043 0.00023 -0.00117
Cl1 0.00018 -0.00024 0.00106
Cl2 -0.00184 0.00043 0.00659
Cl3 0.00027 -0.00032 0.00065
Cl4 -0.00236 0.00517 0.00109
Cl5 0.00004 0.00027 0.00014
Cl6 -0.00103 -0.00070 0.00172
Cl7 0.00011 0.00033 -0.00062
Cl8 -0.00012 -0.00008 0.00062
Cl9 -0.00051 0.00041 -0.00017
Cl10 0.00025 -0.00053 0.00055
Cl11 -0.00039 0.00011 -0.00095
Cl12 -0.00080 -0.00058 0.00258
Cl13 0.00041 -0.00371 -0.00028
Cl14 -0.00215 0.00034 0.00480
Cl15 -0.00048 -0.00066 -0.00198
Cl16 -0.00013 -0.00066 0.00032
Cl17 0.00192 -0.00086 -0.00184
Cl18 0.00623 0.00615 0.00334
Cl19 -0.01992 -0.01034 -0.04562
Cl20 0.00063 -0.00032 -0.00007
Cl21 0.00184 -0.00089 -0.00148
Cl22 -0.00003 0.00014 -0.00125
Cl23 -0.00094 -0.00116 -0.00090
Cl24 -0.00060 0.00008 -0.00132
Cl25 0.00026 -0.00279 0.00038
Cl26 0.00014 0.00017 -0.00120
Cl27 -0.00012 0.00037 0.00066
Cl28 -0.00231 0.00404 0.00024
Cl29 -0.00028 0.00001 0.00134
Cl30 0.00298 0.00391 0.00353
Cl31 0.00130 0.00086 0.00172
Cl32 0.00019 0.00080 -0.00148
K1 0.00110 0.00024 -0.00131
K2 -0.00087 0.00005 -0.00200
Cu1 -0.00194 -0.00042 -0.00249
Cu2 0.00094 -0.00061 -0.00154
Cu3 0.00157 0.00001 -0.00011
Cu4 0.00155 -0.00027 0.00007
Ag1 0.00150 0.00152 -0.00125
Ag2 0.00093 0.00018 -0.00174

Cl19 moved by -0.00290 -0.00503 -0.01383; energy -90911.255884
Li1 -0.00318 -0.00047 -0.00505
Li2 0.00088 -0.00011 -0.00106
Li3 -0.00017 0.00014 -0.00253
Li4 0.00005 0.00006 -0.00084
Li5 0.00009 0.00068 -0.00041
Li6 0.00015 0.00067 -0.00084
Li7 -0.00011 -0.00013 -0.00055
Li8 0.00021 0.00098 -0.00075
Li9 -0.00060 -0.00103 -0.00253
Li10 0.00085 -0.00002 -0.00127
Li11 -0.00220 -0.00043 -0.00222
Li12 0.00005 -0.00030 0.00107
Li13 -0.00096 -0.00108 -0.00176
Li14 -0.00012 0.00008 0.00154
Li15 -0.00020 -0.00046 0.00096
Li16 0.00060 0.00009 0.00286
Li17 -0.00024 -0.00012 0.00141
Li18 -0.00069 0.00099 0.00204
Li19 -0.00026 0.00098 0.00028
Na1 -0.00781 0.00194 -0.01396
Na2 0.00071 -0.00039 -0.00061
Na3 0.00024 -0.00033 0.00028
Na4 -0.00048 0.00017 -0.00073
Na5 0.00021 0.00001 0.00102
Cl1 0.00073 -0.00087 -0.00012
Cl2 0.00040 -0.00071 -0.00249
Cl3 -0.00001 -0.00123 -0.00155
Cl4 0.00233 -0.00468 -0.00130
Cl5 0.00021 -0.00062 -0.00104
Cl6 -0.00053 -0.00038 0.00051
Cl7 -0.00054 -0.00013 -0.00242
Cl8 0.00036 0.00006 0.00036
Cl9 -0.00032 -0.00039 -0.00074
Cl10 0.00038 -0.00006 -0.00044
Cl11 -0.00045 -0.00020 -0.00099
Cl12 -0.00108 0.00010 0.00102
Cl13 -0.00064 0.00434 -0.00172
Cl14 0.00213 -0.00066 -0.00484
Cl15 0.00008 0.00081 0.00052
Cl16 0.00006 0.00004 -0.00107
Cl17 -0.00211 0.00102 0.00063
Cl18 -0.00615 -0.00632 -0.00594
Cl19 0.02057 0.00989 0.04438
Cl20 -0.00029 0.00037 -0.00190
Cl21 -0.00183 0.00082 0.00053
Cl22 -0.00019 -0.00038 0.00060
Cl23 0.00055 0.00101 0.00117
Cl24 -0.00041 0.00018 -0.00128
Cl25 -0.00036 0.00225 0.00041
Cl26 -0.00013 -0.00014 0.00056
Cl27 0.00018 -0.00017 0.00029
Cl28 0.00198 -0.00385 -0.00113
Cl29 -0.00026 -0.00071 0.00027
Cl30 -0.00337 -0.00342 -0.00196
Cl31 0.00096 0.00054 0.00017
Cl32 0.00003 -0.00096 0.00066
K1 0.00067 -0.00076 0.00002
K2 -0.00028 0.00012 0.00021
Cu1 -0.00192 -0.00060 -0.00129
Cu2 0.00062 0.00098 0.00035
Cu3 -0.00047 0.00099 0.00058
Cu4 0.00121 -0.00002 0.00085
Ag1 -0.00015 0.00161 0.00141
Ag2 0.00101 0.00017 0.00038

Cl20 moved by 0.01500 0.00000 0.00000; energy -90911.255923
Li1 0.00214 0.00025 -0.00037
Li2 0.00055 -0.00042 0.00084
Li3 -0.00013 0.00027 0.00056
Li4 0.00001 0.00016 0.00024
Li5 -0.00071 0.00026 0.00033
Li6 0.00020 -0.00011 -0.00034
Li7 0.00095 -0.00009 0.00076
Li8 -0.00014 0.00039 -0.00045
Li9 -0.00061 0.00012 0.00030
Li10 -0.00027 0.00012 0.00005
Li11 0.00073 -0.00004 -0.00038
Li12 0.00433 -0.00047 -0.00050
Li13 -0.00110 0.00024 0.00121
Li14 0.00047 -0.00061 0.00118
Li15 -0.00159 0.00001 0.00079
Li16 0.00302 -0.00042 0.00166
Li17 0.00250 -0.00074 0.00097
Li18 -0.00100 0.00067 0.00067
Li19 -0.00027 -0.00027 0.00083
Na1 -0.00038 0.00022 -0.00082
Na2 0.00057 -0.00028 -0.00087
Na3 0.00348 -0.00062 0.00198
Na4 -0.00012 0.00005 -0.00152
Na5 0.00716 -0.00144 -0.00439
Cl1 0.00191 0.00109 0.00213
Cl2 -0.00102 -0.00005 0.00200
Cl3 0.00028 -0.00436 -0.00159
Cl4 -0.00032 0.00026 0.00005
Cl5 0.00052 -0.00031 -0.00042
Cl6 -0.00138 -0.00121 0.00152
Cl7 -0.00096 0.00087 -0.00140
Cl8 0.00018 0.00003 0.00055
Cl9 0.00039 -0.00017 -0.00018
Cl10 0.00592 -0.00261 0.00195
Cl11 -0.00027 -0.00350 -0.00247
Cl12 -0.00018 -0.00068 0.00156
Cl13 0.00226 0.00377 0.00241
Cl14 0.00405 -0.00141 -0.00008
Cl15 0.00087 -0.00024 -0.00114
Cl16 0.00514 0.00422 -0.00284
Cl17 -0.00108 0.00008 -0.00224
Cl18 -0.00064 -0.00194 -0.00013
Cl19 0.00057 -0.00034 -0.00021
Cl20 -0.04250 0.00183 0.00614
Cl21 0.00013 -0.00004 -0.00082
Cl22 -0.00061 0.00020 -0.00044
Cl23 -0.00038 0.00006 0.00018
Cl24 0.00556 0.00500 -0.00440
Cl25 0.00011 -0.00028 0.00034
Cl26 0.00009 -0.00005 -0.00051
Cl27 0.00002 0.00008 0.00068
Cl28 0.00058 -0.00001 -0.00060
Cl29 -0.00070 -0.00043 0.00018
Cl30 0.00002 0.00022 0.00076
Cl31 0.00169 0.00054 0.00078
Cl32 0.00040 0.00000 -0.00014
K1 0.00106 -0.00044 -0.00016
K2 -0.00109 0.00019 -0.00075
Cu1 -0.00299 -0.00021 -0.00264
Cu2 0.00078 0.00026 -0.00049
Cu3 -0.00141 0.00062 -0.00007
Cu4 0.00146 0.00063 0.00017
Ag1 0.00120 0.00110 0.00011
Ag2 0.00058 -0.00002 -0.00053

Cl20 moved by -0.01500 0.00000 0.00000; energy -90911.255918
Li1 -0.00273 -0.00028 0.00168
Li2 -0.00082 0.00030 -0.00007
Li3 0.00035 0.00010 0.00089
Li4 0.00016 0.00021 0.00013
Li5 0.00042 -0.00008 0.00003
Li6 -0.00026 0.00015 -0.00041
Li7 -0.00093 0.00013 0.00075
Li8 0.00022 0.00029 -0.00048
Li9 0.00060 -0.00028 0.00135
Li10 0.00004 -0.00005 -0.00026
Li11 -0.00007 0.00007 -0.00064
Li12 -0.00426 0.00019 0.00225
Li13 0.00122 -0.00047 0.00120
Li14 0.00030 0.00032 0.00141
Li15 0.00209 0.00029 0.00051
Li16 -0.00283 0.00079 0.00149
Li17 -0.00322 0.00076 0.00078
Li18 0.00009 -0.00060 0.00109
Li19 -0.00044 0.00074 0.00071
Na1 -0.00004 0.00015 -0.00081
Na2 0.00066 -0.00026 -0.00079
Na3 -0.00284 -0.00008 -0.00253
Na4 -0.00003 -0.00009 -0.00083
Na5 -0.00788 0.00183 0.00467
Cl1 -0.00099 -0.00218 -0.00117
Cl2 -0.00044 -0.00022 0.00219
Cl3 0.00001 0.00280 0.00068
Cl4 0.00025 0.00029 -0.00025
Cl5 -0.00028 -0.00004 -0.00048
Cl6 -0.00020 0.00015 0.00071
Cl7 0.00052 -0.00067 -0.00164
Cl8 0.00006 -0.00005 0.00042
Cl9 -0.00123 0.00018 -0.00073
Cl10 -0.00515 0.00196 -0.00179
Cl11 -0.00059 0.00341 0.00054
Cl12 -0.00171 0.00018 0.00204
Cl13 -0.00249 -0.00320 -0.00442
Cl14 -0.00411 0.00112 -0.00008
Cl15 -0.00130 0.00035 -0.00030
Cl16 -0.00529 -0.00493 0.00215
Cl17 0.00091 0.00008 0.00108
Cl18 0.00057 0.00159 -0.00256
Cl19 0.00001 0.00000 -0.00121
Cl20 0.04283 -0.00170 -0.00817
Cl21 -0.00014 -0.00003 -0.00014
Cl22 0.00038 -0.00043 -0.00021
Cl23 0.00002 -0.00018 0.00007
Cl24 -0.00648 -0.00462 0.00172
Cl25 -0.00021 -0.00023 0.00043
Cl26 -0.00009 0.00008 -0.00013
Cl27 0.00004 0.00013 0.00026
Cl28 -0.00087 0.00017 -0.00030
Cl29 0.00017 -0.00027 0.00141
Cl30 -0.00032 0.00035 0.00087
Cl31 0.00057 0.00087 0.00110
Cl32 -0.00017 -0.00017 -0.00067
K1 0.00070 -0.00008 -0.00113
K2 -0.00007 -0.00002 -0.00104
Cu1 -0.00087 -0.00081 -0.00116
Cu2 0.00078 0.00011 -0.00069
Cu3 0.00251 0.00038 0.00053
Cu4 0.00131 -0.00090 0.00074
Ag1 0.00016 0.00202 0.00005
Ag2 0.00136 0.00039 -0.00084

Cl20 moved by 0.00391 0.01448 0.00000; energy -90911.255957
Li1 0.00065 0.00343 0.00085
Li2 -0.00033 -0.00007 0.00158
Li3 0.00067 0.00010 0.00162
Li4 0.00007 -0.00001 0.00030
Li5 0.00071 -0.00023 -0.00036
Li6 -0.00010 -0.00007 -0.00039
Li7 0.00014 -0.00007 -0.00044
Li8 0.00017 0.00034 -0.00053
Li9 -0.00052 0.00018 -0.00004
Li10 -0.00011 0.00023 -0.00017
Li11 0.00033 0.00011 -0.00051
Li12 0.00047 0.00313 0.00112
Li13 -0.00074 0.00037 0.00181
Li14 -0.00005 -0.00210 0.00130
Li15 -0.00069 0.00049 0.00039
Li16 0.00021 0.00130 0.00151
Li17 -0.00030 -0.00023 0.00085
Li18 0.00056 -0.00063 0.00105
Li19 -0.00075 -0.00153 0.00073
Na1 -0.00023 0.00013 -0.00071
Na2 0.00079 -0.00032 -0.00026
Na3 0.00073 0.00170 -0.00039
Na4 -0.00017 0.00012 -0.00167
Na5 0.00030 0.00201 -0.00017
Cl1 0.00262 0.00074 0.00228
Cl2 -0.00058 0.00015 0.00219
Cl3 -0.00313 0.00559 0.00224
Cl4 -0.00008 0.00024 0.00025
Cl5 -0.00009 0.00080 -0.00052
Cl6 -0.00161 0.00225 -0.00114
Cl7 0.00036 0.00241 -0.00150
Cl8 0.00011 0.00020 0.00051
Cl9 -0.00043 0.00098 -0.00050
Cl10 -0.00019 -0.00091 -0.00006
Cl11 -0.00407 0.00606 0.00244
Cl12 -0.00088 0.00025 0.00156
Cl13 0.00362 0.00312 0.00313
Cl14 0.00017 -0.00083 -0.00002
Cl15 -0.00006 -0.00052 -0.00065
Cl16 0.00534 0.00307 -0.00283
Cl17 -0.00031 -0.00107 -0.00066
Cl18 -0.00171 0.00407 -0.00532
Cl19 0.00020 -0.00066 -0.00075
Cl20 -0.00919 -0.03672 -0.00103
Cl21 0.00005 -0.00010 -0.00090
Cl22 0.00008 0.00069 -0.00035
Cl23 -0.00013 -0.00007 -0.00036
Cl24 0.00607 0.00367 -0.00486
Cl25 -0.00002 -0.00022 0.00025
Cl26 -0.00008 0.00003 0.00004
Cl27 0.00004 -0.00002 0.00038
Cl28 -0.00019 0.00097 -0.00055
Cl29 -0.00042 -0.00091 0.00104
Cl30 -0.00015 0.00024 0.00089
Cl31 0.00125 0.00021 0.00087
Cl32 0.00025 0.00054 -0.00034
K1 0.00070 -0.00029 0.00018
K2 -0.00032 -0.00018 -0.00129
Cu1 -0.00238 -0.00030 -0.00124
Cu2 0.00070 0.00021 -0.00082
Cu3 -0.00066 0.00044 -0.00026
Cu4 0.00251 -0.00071 0.00092
Ag1 0.00031 0.00014 -0.00004
Ag2 0.00050 -0.00197 -0.00063

Cl20 moved by -0.00391 -0.01448 0.00000; energy -90911.255955
Li1 -0.00117 -0.00348 0.00060
Li2 0.00005 -0.00005 -0.00081
Li3 -0.00044 0.00027 -0.00016
Li4 0.00010 0.00039 0.00007
Li5 -0.00100 0.00041 0.00072
Li6 0.00004 0.00011 -0.00036
Li7 -0.00012 0.00010 0.00196
Li8 -0.00008 0.00034 -0.00040
Li9 0.00051 -0.00035 0.00169
Li10 -0.00011 -0.00015 -0.00005
Li11 0.00033 -0.00007 -0.00051
Li12 -0.00087 -0.00328 0.00104
Li13 0.00086 -0.00060 0.00059
Li14 0.00083 0.00182 0.00129
Li15 0.00119 -0.00020 0.00090
Li16 0.00011 -0.00023 0.00159
Li17 -0.00062 -0.00035 0.00086
Li18 -0.00146 0.00070 0.00071
Li19 0.00005 0.00199 0.00081
Na1 -0.00019 0.00024 -0.00092
Na2 0.00043 -0.00022 -0.00141
Na3 -0.00017 -0.00237 -0.00036
Na4 0.00003 -0.00016 -0.00068
Na5 -0.00049 -0.00179 -0.00001
Cl1 -0.00168 -0.00184 -0.00131
Cl2 -0.00088 -0.00042 0.00200
Cl3 0.00333 -0.00705 -0.00309
Cl4 0.00000 0.00031 -0.00045
Cl5 0.00034 -0.00117 -0.00038
Cl6 0.00006 -0.00336 0.00341
Cl7 -0.00080 -0.00221 -0.00154
Cl8 0.00014 -0.00023 0.00046
Cl9 -0.00041 -0.00096 -0.00040
Cl10 0.00080 0.00034 0.00017
Cl11 0.00331 -0.00625 -0.00444
Cl12 -0.00100 -0.00073 0.00204
Cl13 -0.00389 -0.00253 -0.00516
Cl14 -0.00012 0.00050 -0.00014
Cl15 -0.00038 0.00064 -0.00078
Cl16 -0.00550 -0.00373 0.00213
Cl17 0.00015 0.00122 -0.00049
Cl18 0.00159 -0.00435 0.00256
Cl19 0.00038 0.00031 -0.00067
Cl20 0.00962 0.03670 -0.00071
Cl21 -0.00006 0.00003 -0.00006
Cl22 -0.00031 -0.00092 -0.00030
Cl23 -0.00023 -0.00006 0.00061
Cl24 -0.00697 -0.00336 0.00220
Cl25 -0.00008 -0.00029 0.00052
Cl26 0.00009 0.00001 -0.00069
Cl27 0.00002 0.00023 0.00057
Cl28 -0.00011 -0.00083 -0.00034
Cl29 -0.00012 0.00020 0.00056
Cl30 -0.00016 0.00033 0.00075
Cl31 0.00101 0.00120 0.00101
Cl32 -0.00002 -0.00070 -0.00048
K1 0.00106 -0.00023 -0.00147
K2 -0.00083 0.00035 -0.00050
Cu1 -0.00148 -0.00072 -0.00254
Cu2 0.00086 0.00016 -0.00036
Cu3 0.00174 0.00058 0.00072
Cu4 0.00024 0.00043 -0.00001
Ag1 0.00106 0.00299 0.00019
Ag2 0.00144 0.00232 -0.00074

Cl20 moved by 0.00290 0.00503 0.01383; energy -90911.255923
Li1 -0.00093 0.00149 0.00236
Li2 0.00036 0.00080 0.00016
Li3 -0.00006 0.00039 0.00024
Li4 0.00005 0.00017 -0.00034
Li5 0.00046 -0.00014 -0.00004
Li6 -0.00015 0.00014 -0.00141
Li7 0.00012 -0.00104 -0.00041
Li8 0.00042 0.00033 -0.00132
Li9 -0.00053 -0.00004 -0.00045
Li10 0.00093 -0.00022 -0.00113
Li11 -0.00028 0.00012 -0.00198
Li12 -0.00051 0.00121 0.00528
Li13 -0.00016 0.00009 0.00143
Li14 0.00013 -0.00081 0.00184
Li15 -0.00068 0.00014 0.00196
Li16 0.00036 0.00013 0.00503
Li17 0.00008 0.00030 0.00425
Li18 -0.00038 0.00011 0.00206
Li19 -0.00047 -0.00044 0.00118
Na1 -0.00022 0.00013 -0.00145
Na2 0.00062 -0.00007 -0.00144
Na3 0.00239 -0.00006 0.00498
Na4 -0.00024 -0.00017 -0.00211
Na5 -0.00289 0.00157 0.00434
Cl1 0.00311 0.00166 0.00178
Cl2 -0.00079 -0.00009 0.00280
Cl3 -0.00225 0.00466 0.00030
Cl4 0.00043 0.00061 0.00122
Cl5 0.00010 0.00018 -0.00125
Cl6 -0.00070 -0.00261 0.00149
Cl7 0.00004 0.00092 -0.00270
Cl8 0.00005 0.00007 0.00180
Cl9 -0.00035 0.00030 -0.00158
Cl10 0.00209 -0.00132 -0.00070
Cl11 -0.00325 0.00547 0.00027
Cl12 -0.00108 -0.00010 0.00211
Cl13 0.00445 0.00492 0.00281
Cl14 0.00080 -0.00061 -0.00117
Cl15 -0.00050 0.00005 -0.00071
Cl16 -0.00022 -0.00096 -0.00163
Cl17 -0.00186 0.00016 0.00729
Cl18 0.00030 -0.00309 -0.00069
Cl19 0.00090 -0.00050 0.00016
Cl20 -0.00088 -0.01437 -0.03955
Cl21 -0.00024 -0.00030 -0.00008
Cl22 -0.00019 0.00018 0.00000
Cl23 -0.00015 -0.00049 0.00089
Cl24 -0.00092 -0.00068 -0.00267
Cl25 -0.00008 -0.00035 0.00090
Cl26 -0.00019 0.00034 0.00036
Cl27 0.00027 -0.00007 0.00137
Cl28 -0.00020 0.00031 -0.00047
Cl29 -0.00091 0.00022 0.00441
Cl30 -0.00049 0.00055 0.00160
Cl31 0.00095 0.00054 0.00122
Cl32 0.00039 0.00008 0.00037
K1 0.00123 0.00024 -0.00127
K2 -0.00035 -0.00012 -0.00127
Cu1 -0.00205 -0.00040 -0.00191
Cu2 0.00067 -0.00035 -0.00165
Cu3 -0.00012 0.00048 0.00127
Cu4 0.00171 -0.00006 0.00194
Ag1 0.00102 0.00110 0.00027
Ag2 0.00086 -0.00068 -0.00037

Cl20 moved by -0.00290 -0.00503 -0.01383; energy -90911.255948
Li1 0.00017 -0.00147 -0.00132
Li2 -0.00064 -0.00093 0.00060
Li3 0.00028 -0.00003 0.00120
Li4 0.00012 0.00021 0.00071
Li5 -0.00075 0.00032 0.00040
Li6 0.00009 -0.00010 0.00065
Li7 -0.00010 0.00110 0.00192
Li8 -0.00034 0.00035 0.00038
Li9 0.00053 -0.00013 0.00210
Li10 -0.00117 0.00030 0.00092
Li11 0.00095 -0.00009 0.00097
Li12 0.00029 -0.00140 -0.00323
Li13 0.00028 -0.00032 0.00096
Li14 0.00065 0.00054 0.00075
Li15 0.00118 0.00015 -0.00068
Li16 -0.00017 0.00028 -0.00187
Li17 -0.00083 -0.00034 -0.00250
Li18 -0.00053 -0.00004 -0.00030
Li19 -0.00024 0.00092 0.00036
Na1 -0.00020 0.00024 -0.00018
Na2 0.00060 -0.00047 -0.00021
Na3 -0.00151 -0.00071 -0.00520
Na4 0.00009 0.00012 -0.00024
Na5 0.00249 -0.00131 -0.00440
Cl1 -0.00215 -0.00273 -0.00081
Cl2 -0.00068 -0.00017 0.00138
Cl3 0.00248 -0.00615 -0.00121
Cl4 -0.00051 -0.00005 -0.00142
Cl5 0.00014 -0.00054 0.00034
Cl6 -0.00087 0.00154 0.00073
Cl7 -0.00047 -0.00073 -0.00034
Cl8 0.00020 -0.00010 -0.00085
Cl9 -0.00049 -0.00028 0.00068
Cl10 -0.00147 0.00074 0.00079
Cl11 0.00246 -0.00564 -0.00221
Cl12 -0.00080 -0.00038 0.00148
Cl13 -0.00478 -0.00441 -0.00485
Cl14 -0.00076 0.00028 0.00102
Cl15 0.00006 0.00007 -0.00072
Cl16 0.00019 0.00038 0.00086
Cl17 0.00176 0.00000 -0.00869
Cl18 -0.00038 0.00275 -0.00199
Cl19 -0.00032 0.00016 -0.00159
Cl20 0.00123 0.01460 0.03773
Cl21 0.00024 0.00023 -0.00087
Cl22 -0.00003 -0.00041 -0.00065
Cl23 -0.00020 0.00037 -0.00064
Cl24 -0.00014 0.00092 0.00010
Cl25 -0.00002 -0.00016 -0.00014
Cl26 0.00020 -0.00031 -0.00100
Cl27 -0.00021 0.00028 -0.00042
Cl28 -0.00009 -0.00016 -0.00042
Cl29 0.00035 -0.00091 -0.00274
Cl30 0.00018 0.00002 0.00003
Cl31 0.00131 0.00086 0.00066
Cl32 -0.00016 -0.00025 -0.00118
K1 0.00053 -0.00075 -0.00001
K2 -0.00080 0.00029 -0.00051
Cu1 -0.00181 -0.00061 -0.00186
Cu2 0.00089 0.00071 0.00048
Cu3 0.00122 0.00053 -0.00079
Cu4 0.00104 -0.00023 -0.00102
Ag1 0.00034 0.00202 -0.00011
Ag2 0.00108 0.00102 -0.00099

Cl21 moved by 0.01500 0.00000 0.00000; energy -90911.255816
Li1 -0.00173 0.00038 0.00040
Li2 0.00603 -0.00113 -0.00134
Li3 -0.00203 -0.00005 0.00093
Li4 0.00315 -0.00016 0.00008
Li5 -0.00008 -0.00036 0.00028
Li6 -0.00036 0.00103 -0.00060
Li7 0.00006 -0.00041 0.00065
Li8 0.00014 -0.00027 -0.00055
Li9 -0.00041 0.00089 0.00062
Li10 0.00307 0.00024 -0.00002
Li11 -0.00168 -0.00045 -0.00035
Li12 0.00054 -0.00049 0.00162
Li13 0.00411 -0.00041 0.00221
Li14 0.00131 -0.00022 0.00128
Li15 0.00003 0.00022 0.00047
Li16 -0.00009 0.00026 0.00175
Li17 -0.00046 0.00003 0.00089
Li18 -0.00100 0.00021 0.00037
Li19 -0.00092 0.00044 0.00098
Na1 0.01279 -0.00291 -0.00890
Na2 0.00385 -0.00067 0.00163
Na3 0.00027 -0.00034 -0.00046
Na4 0.00002 -0.00046 -0.00116
Na5 -0.00028 0.00014 -0.00004
Cl1 0.00048 -0.00046 0.00043
Cl2 -0.00003 -0.00024 0.00179
Cl3 0.00026 -0.00086 -0.00052
Cl4 0.00061 0.00007 0.00002
Cl5 -0.00011 -0.00014 -0.00017
Cl6 -0.00076 -0.00061 0.00144
Cl7 -0.00012 0.00002 -0.00172
Cl8 0.00217 0.00322 0.00375
Cl9 -0.00007 0.00007 -0.00017
Cl10 0.00012 -0.00021 0.00002
Cl11 -0.00087 0.00024 -0.00113
Cl12 -0.00113 -0.00010 0.00081
Cl13 0.00060 0.00007 -0.00105
Cl14 0.00000 -0.00020 0.00044
Cl15 -0.00091 -0.00160 0.00047
Cl16 0.00016 -0.00029 -0.00040
Cl17 0.00567 0.00460 -0.00382
Cl18 0.00108 -0.00031 -0.00177
Cl19 0.00671 -0.00193 0.00060
Cl20 0.00030 0.00005 -0.00128
Cl21 -0.05669 0.00169 0.00620
Cl22 0.00024 -0.00354 -0.00175
Cl23 0.00702 -0.00201 0.00153
Cl24 -0.00157 0.00012 -0.00365
Cl25 0.00537 0.00425 -0.00185
Cl26 -0.00060 0.00077 -0.00029
Cl27 -0.00048 -0.00103 0.00135
Cl28 0.00195 0.00328 0.00263
Cl29 0.00003 -0.00059 0.00070
Cl30 0.00021 -0.00227 -0.00026
Cl31 0.00086 0.00092 0.00066
Cl32 0.00089 -0.00030 -0.00024
K1 0.00005 -0.00005 -0.00068
K2 -0.00005 0.00006 -0.00090
Cu1 -0.00179 -0.00066 -0.00173
Cu2 0.00025 0.00036 -0.00044
Cu3 0.00105 0.00043 0.00048
Cu4 0.00160 -0.00020 0.00044
Ag1 0.00041 0.00161 -0.00008
Ag2 0.00073 0.00028 -0.00058

Cl21 moved by -0.01500 0.00000 0.00000; energy -90911.255817
Li1 0.00123 -0.00043 0.00106
Li2 -0.00693 0.00121 0.00254
Li3 0.00225 0.00040 0.00051
Li4 -0.00298 0.00057 0.00030
Li5 -0.00022 0.00054 0.00008
Li6 0.00030 -0.00100 -0.00015
Li7 -0.00004 0.00047 0.00086
Li8 -0.00006 0.00094 -0.00038
Li9 0.00041 -0.00105 0.00102
Li10 -0.00331 -0.00020 -0.00018
Li11 0.00234 0.00050 -0.00065
Li12 -0.00095 0.00034 0.00053
Li13 -0.00385 0.00013 0.00044
Li14 -0.00053 -0.00005 0.00131
Li15 0.00047 0.00008 0.00083
Li16 0.00026 0.00008 0.00141
Li17 -0.00025 0.00005 0.00086
Li18 0.00009 -0.00014 0.00138
Li19 0.00021 0.00002 0.00056
Na1 -0.01247 0.00305 0.00665
Na2 -0.00269 0.00016 -0.00345
Na3 0.00030 -0.00033 -0.00028
Na4 -0.00017 0.00042 -0.00120
Na5 0.00006 0.00009 -0.00011
Cl1 0.00042 -0.00065 0.00051
Cl2 -0.00144 -0.00003 0.00240
Cl3 0.00001 -0.00069 -0.00038
Cl4 -0.00068 0.00048 -0.00022
Cl5 0.00036 -0.00022 -0.00073
Cl6 -0.00081 -0.00047 0.00080
Cl7 -0.00031 0.00018 -0.00132
Cl8 -0.00193 -0.00329 -0.00283
Cl9 -0.00077 -0.00005 -0.00073
Cl10 0.00052 -0.00038 0.00010
Cl11 0.00003 -0.00035 -0.00079
Cl12 -0.00077 -0.00039 0.00281
Cl13 -0.00082 0.00054 -0.00091
Cl14 0.00002 -0.00012 -0.00060
Cl15 0.00045 0.00174 -0.00192
Cl16 -0.00023 -0.00032 -0.00034
Cl17 -0.00593 -0.00457 0.00270
Cl18 -0.00117 -0.00002 -0.00092
Cl19 -0.00598 0.00153 -0.00199
Cl20 0.00004 0.00001 -0.00069
Cl21 0.05652 -0.00172 -0.00706
Cl22 -0.00044 0.00331 0.00110
Cl23 -0.00756 0.00195 -0.00133
Cl24 0.00059 0.00015 0.00102
Cl25 -0.00539 -0.00466 0.00257
Cl26 0.00061 -0.00074 -0.00036
Cl27 0.00055 0.00123 -0.00039
Cl28 -0.00223 -0.00309 -0.00349
Cl29 -0.00057 -0.00011 0.00091
Cl30 -0.00054 0.00284 0.00189
Cl31 0.00140 0.00049 0.00122
Cl32 -0.00066 0.00014 -0.00058
K1 0.00172 -0.00046 -0.00060
K2 -0.00110 0.00011 -0.00090
Cu1 -0.00207 -0.00035 -0.00205
Cu2 0.00131 0.00001 -0.00074
Cu3 0.00004 0.00058 -0.00001
Cu4 0.00116 -0.00008 0.00047
Ag1 0.00096 0.00151 0.00023
Ag2 0.00121 0.00007 -0.00080

Cl21 moved by 0.00391 0.01448 0.00000; energy -90911.255930
Li1 -0.00105 0.00048 0.00138
Li2 0.00072 0.00296 0.00019
Li3 -0.00096 0.00067 0.00036
Li4 0.00050 0.00128 -0.00011
Li5 -0.00053 -0.00173 0.00011
Li6 0.00099 -0.00060 0.00000
Li7 -0.00043 -0.00197 0.00078
Li8 -0.00030 -0.00160 -0.00037
Li9 0.00099 -0.00065 0.00096
Li10 0.00049 0.00242 0.00003
Li11 -0.00077 0.00049 -0.00075
Li12 -0.00043 -0.00007 0.00234
Li13 0.00084 0.00318 0.00131
Li14 0.00058 -0.00032 0.00001
Li15 0.00082 -0.00001 0.00158
Li16 0.00008 0.00031 0.00146
Li17 -0.00038 -0.00013 0.00097
Li18 -0.00100 0.00022 0.00000
Li19 0.00049 -0.00005 0.00012
Na1 0.00028 0.00191 -0.00093
Na2 0.00112 0.00197 -0.00070
Na3 0.00054 -0.00042 0.00027
Na4 -0.00037 -0.00150 -0.00121
Na5 -0.00021 0.00007 0.00000
Cl1 0.00049 -0.00020 0.00062
Cl2 -0.00064 -0.00047 0.00231
Cl3 0.00010 -0.00083 -0.00032
Cl4 -0.00006 0.00115 -0.00021
Cl5 0.00006 -0.00017 0.00001
Cl6 -0.00085 -0.00085 0.00108
Cl7 -0.00027 0.00009 -0.00108
Cl8 0.00400 0.00299 0.00481
Cl9 -0.00025 0.00085 -0.00042
Cl10 0.00036 -0.00025 -0.00030
Cl11 -0.00024 0.00075 -0.00100
Cl12 -0.00092 -0.00089 0.00145
Cl13 -0.00013 0.00113 -0.00106
Cl14 -0.00005 -0.00054 -0.00013
Cl15 -0.00206 0.00473 -0.00517
Cl16 0.00000 -0.00025 -0.00051
Cl17 0.00598 0.00322 -0.00389
Cl18 0.00011 -0.00074 -0.00124
Cl19 0.00019 -0.00121 -0.00070
Cl20 0.00020 -0.00003 -0.00131
Cl21 -0.01305 -0.03938 -0.00020
Cl22 -0.00360 0.00584 0.00280
Cl23 -0.00031 -0.00134 0.00015
Cl24 -0.00078 -0.00114 -0.00122
Cl25 0.00572 0.00320 -0.00193
Cl26 0.00053 0.00240 -0.00032
Cl27 -0.00130 0.00350 -0.00290
Cl28 0.00367 0.00294 0.00370
Cl29 -0.00062 0.00042 0.00094
Cl30 -0.00270 0.00434 0.00294
Cl31 0.00127 0.00131 0.00077
Cl32 0.00003 0.00088 -0.00040
K1 0.00054 0.00001 -0.00012
K2 -0.00037 0.00000 -0.00181
Cu1 -0.00214 -0.00047 -0.00142
Cu2 0.00168 -0.00018 -0.00117
Cu3 0.00058 0.00058 0.00018
Cu4 0.00138 -0.00024 0.00050
Ag1 0.00055 0.00170 -0.00053
Ag2 0.00088 0.00027 -0.00070

Cl21 moved by -0.00391 -0.01448 0.00000; energy -90911.255930
Li1 0.00056 -0.00054 0.00009
Li2 -0.00098 -0.00310 0.00056
Li3 0.00117 -0.00030 0.00109
Li4 -0.00014 -0.00019 0.00044
Li5 0.00024 0.00192 0.00025
Li6 -0.00104 0.00065 -0.00075
Li7 0.00045 0.00201 0.00073
Li8 0.00038 0.00228 -0.00056
Li9 -0.00101 0.00048 0.00069
Li10 -0.00095 -0.00320 -0.00027
Li11 0.00144 -0.00046 -0.00026
Li12 0.00003 -0.00009 -0.00019
Li13 -0.00073 -0.00341 0.00107
Li14 0.00020 0.00005 0.00257
Li15 -0.00032 0.00030 -0.00029
Li16 0.00009 0.00003 0.00171
Li17 -0.00032 0.00021 0.00078
Li18 0.00009 -0.00014 0.00176
Li19 -0.00119 0.00052 0.00142
Na1 -0.00077 -0.00152 -0.00065
Na2 0.00011 -0.00251 -0.00093
Na3 0.00003 -0.00025 -0.00100
Na4 0.00023 0.00145 -0.00114
Na5 -0.00001 0.00017 -0.00015
Cl1 0.00042 -0.00091 0.00031
Cl2 -0.00083 0.00021 0.00188
Cl3 0.00016 -0.00072 -0.00059
Cl4 -0.00002 -0.00059 0.00002
Cl5 0.00019 -0.00019 -0.00092
Cl6 -0.00072 -0.00023 0.00115
Cl7 -0.00017 0.00011 -0.00196
Cl8 -0.00381 -0.00306 -0.00392
Cl9 -0.00058 -0.00084 -0.00048
Cl10 0.00027 -0.00033 0.00042
Cl11 -0.00060 -0.00084 -0.00093
Cl12 -0.00096 0.00040 0.00216
Cl13 -0.00009 -0.00051 -0.00090
Cl14 0.00007 0.00022 -0.00004
Cl15 0.00166 -0.00468 0.00382
Cl16 -0.00007 -0.00037 -0.00023
Cl17 -0.00624 -0.00311 0.00275
Cl18 -0.00019 0.00041 -0.00147
Cl19 0.00036 0.00087 -0.00073
Cl20 0.00014 0.00009 -0.00066
Cl21 0.01315 0.03944 -0.00079
Cl22 0.00330 -0.00598 -0.00339
Cl23 -0.00001 0.00121 0.00011
Cl24 -0.00022 0.00140 -0.00143
Cl25 -0.00572 -0.00367 0.00265
Cl26 -0.00052 -0.00237 -0.00032
Cl27 0.00133 -0.00325 0.00379
Cl28 -0.00390 -0.00276 -0.00452
Cl29 0.00008 -0.00112 0.00067
Cl30 0.00243 -0.00382 -0.00134
Cl31 0.00099 0.00010 0.00111
Cl32 0.00019 -0.00105 -0.00041
K1 0.00122 -0.00052 -0.00117
K2 -0.00079 0.00017 0.00003
Cu1 -0.00172 -0.00054 -0.00236
Cu2 -0.00013 0.00054 0.00000
Cu3 0.00052 0.00043 0.00029
Cu4 0.00137 -0.00005 0.00041
Ag1 0.00081 0.00143 0.00069
Ag2 0.00106 0.00008 -0.00067

Cl21 moved by 0.00290 0.00503 0.01383; energy -90911.255877
Li1 -0.00050 0.00018 0.00077
Li2 -0.00159 0.00153 0.00445
Li3 -0.00087 0.00020 0.00199
Li4 0.00049 0.00083 0.00325
Li5 -0.00024 -0.00060 0.00063
Li6 0.00009 0.00017 0.00076
Li7 -0.00024 -0.00063 0.00126
Li8 -0.00018 -0.00030 -0.00007
Li9 0.00009 0.00011 0.00191
Li10 0.00031 0.00075 0.00323
Li11 -0.00078 0.00006 0.00073
Li12 0.00028 0.00083 0.00087
Li13 0.00226 0.00060 0.00626
Li14 0.00059 -0.00122 0.00020
Li15 0.00014 0.00031 0.00010
Li16 0.00111 -0.00014 0.00072
Li17 -0.00030 0.00001 0.00040
Li18 -0.00100 0.00007 -0.00025
Li19 0.00014 0.00004 0.00054
Na1 -0.00556 0.00224 0.00482
Na2 0.00287 -0.00004 0.00478
Na3 0.00025 -0.00015 -0.00098
Na4 -0.00015 -0.00067 -0.00120
Na5 -0.00018 0.00017 -0.00068
Cl1 0.00043 -0.00029 0.00190
Cl2 -0.00077 -0.00009 0.00235
Cl3 0.00003 -0.00053 0.00019
Cl4 0.00000 0.00052 -0.00099
Cl5 0.00017 0.00022 0.00048
Cl6 -0.00070 -0.00066 0.00197
Cl7 -0.00038 0.00050 -0.00077
Cl8 0.00516 0.00489 0.00455
Cl9 0.00000 0.00027 0.00026
Cl10 0.00043 -0.00061 0.00089
Cl11 -0.00046 0.00025 -0.00062
Cl12 -0.00236 -0.00096 0.00491
Cl13 -0.00011 0.00048 -0.00093
Cl14 0.00049 -0.00045 0.00077
Cl15 0.00010 -0.00272 -0.00023
Cl16 -0.00029 -0.00053 0.00027
Cl17 -0.00019 -0.00052 -0.00196
Cl18 -0.00023 -0.00020 -0.00137
Cl19 0.00203 -0.00098 -0.00172
Cl20 -0.00012 -0.00031 -0.00056
Cl21 -0.00429 -0.01489 -0.04583
Cl22 -0.00257 0.00461 0.00061
Cl23 0.00225 -0.00108 -0.00081
Cl24 -0.00267 0.00026 0.00852
Cl25 0.00008 -0.00063 -0.00084
Cl26 0.00016 0.00089 -0.00128
Cl27 0.00035 -0.00206 0.00090
Cl28 0.00433 0.00453 0.00314
Cl29 -0.00033 -0.00012 0.00111
Cl30 -0.00208 0.00391 0.00144
Cl31 0.00115 0.00087 0.00134
Cl32 0.00006 0.00015 -0.00127
K1 0.00086 -0.00009 -0.00082
K2 -0.00040 -0.00055 -0.00235
Cu1 -0.00196 0.00004 -0.00267
Cu2 0.00142 -0.00006 -0.00080
Cu3 -0.00010 0.00054 -0.00128
Cu4 0.00152 -0.00031 -0.00019
Ag1 0.00056 0.00142 -0.00102
Ag2 0.00145 -0.00003 -0.00179

Cl21 moved by -0.00290 -0.00503 -0.01383; energy -90911.255891
Li1 -0.00001 -0.00023 0.00071
Li2 0.00116 -0.00163 -0.00363
Li3 0.00109 0.00018 -0.00053
Li4 -0.00030 -0.00038 -0.00289
Li5 -0.00005 0.00077 -0.00026
Li6 -0.00015 -0.00013 -0.00151
Li7 0.00026 0.00067 0.00025
Li8 0.00026 0.00099 -0.00087
Li9 -0.00009 -0.00028 -0.00027
Li10 -0.00056 -0.00079 -0.00344
Li11 0.00145 -0.00004 -0.00176
Li12 -0.00068 -0.00097 0.00129
Li13 -0.00174 -0.00095 -0.00334
Li14 0.00019 0.00094 0.00239
Li15 0.00036 -0.00001 0.00120
Li16 -0.00093 0.00047 0.00244
Li17 -0.00041 0.00006 0.00136
Li18 0.00009 0.00001 0.00201
Li19 -0.00085 0.00042 0.00101
Na1 0.00535 -0.00189 -0.00651
Na2 -0.00195 -0.00037 -0.00698
Na3 0.00032 -0.00053 0.00025
Na4 0.00001 0.00064 -0.00116
Na5 -0.00004 0.00006 0.00053
Cl1 0.00048 -0.00082 -0.00094
Cl2 -0.00070 -0.00017 0.00184
Cl3 0.00023 -0.00102 -0.00109
Cl4 -0.00008 0.00003 0.00079
Cl5 0.00007 -0.00058 -0.00138
Cl6 -0.00086 -0.00042 0.00026
Cl7 -0.00006 -0.00030 -0.00227
Cl8 -0.00504 -0.00504 -0.00368
Cl9 -0.00084 -0.00024 -0.00116
Cl10 0.00021 0.00003 -0.00078
Cl11 -0.00038 -0.00035 -0.00131
Cl12 0.00051 0.00049 -0.00136
Cl13 -0.00010 0.00014 -0.00103
Cl14 -0.00046 0.00013 -0.00092
Cl15 -0.00055 0.00285 -0.00123
Cl16 0.00023 -0.00008 -0.00102
Cl17 0.00008 0.00071 0.00073
Cl18 0.00015 -0.00013 -0.00134
Cl19 -0.00147 0.00064 0.00029
Cl20 0.00046 0.00036 -0.00142
Cl21 0.00421 0.01484 0.04468
Cl22 0.00231 -0.00479 -0.00126
Cl23 -0.00258 0.00096 0.00107
Cl24 0.00159 0.00001 -0.01085
Cl25 -0.00022 0.00009 0.00162
Cl26 -0.00015 -0.00085 0.00063
Cl27 -0.00029 0.00226 0.00007
Cl28 -0.00451 -0.00428 -0.00395
Cl29 -0.00021 -0.00058 0.00050
Cl30 0.00180 -0.00338 0.00019
Cl31 0.00111 0.00053 0.00055
Cl32 0.00017 -0.00031 0.00045
K1 0.00091 -0.00043 -0.00048
K2 -0.00076 0.00073 0.00057
Cu1 -0.00190 -0.00106 -0.00111
Cu2 0.00014 0.00043 -0.00038
Cu3 0.00118 0.00047 0.00173
Cu4 0.00124 0.00002 0.00111
Ag1 0.00081 0.00170 0.00118
Ag2 0.00048 0.00039 0.00042

Cl22 moved by 0.01500 0.00000 0.00000; energy -90911.255902
Li1 -0.00010 -0.00046 0.00063
Li2 0.00301 -0.00022 0.00052
Li3 -0.00214 -0.00024 0.00102
Li4 0.00403 -0.00018 -0.00096
Li5 -0.00234 -0.00032 0.00038
Li6 0.00391 -0.00020 0.00099
Li7 0.00300 -0.00031 0.00077
Li8 -0.00162 0.00071 -0.00103
Li9 -0.00033 0.00106 0.00064
Li10 -0.00004 -0.00036 -0.00015
Li11 0.00047 -0.00054 -0.00038
Li12 -0.00015 -0.00055 0.00118
Li13 -0.00027 0.00096 0.00096
Li14 0.00284 -0.00005 0.00060
Li15 -0.00025 0.00038 0.00086
Li16 0.00074 -0.00021 0.00211
Li17 0.00050 -0.00001 0.00090
Li18 -0.00187 0.00032 0.00035
Li19 0.00288 0.00005 0.00070
Na1 -0.00072 0.00040 -0.00061
Na2 0.00132 -0.00028 -0.00085
Na3 0.00053 -0.00043 -0.00029
Na4 0.00039 -0.00035 -0.00075
Na5 -0.00027 0.00010 -0.00007
Cl1 0.00028 -0.00037 0.00055
Cl2 -0.00059 -0.00010 0.00226
Cl3 0.00031 -0.00081 -0.00068
Cl4 -0.00069 -0.00143 0.00097
Cl5 0.00030 -0.00023 0.00017
Cl6 -0.00111 -0.00068 0.00130
Cl7 -0.00144 0.00013 -0.00404
Cl8 -0.00037 0.00030 0.00035
Cl9 0.00074 -0.00011 -0.00099
Cl10 0.00060 -0.00021 0.00029
Cl11 0.00160 0.00334 0.00237
Cl12 -0.00076 -0.00033 0.00169
Cl13 0.00007 -0.00244 -0.00221
Cl14 0.00049 -0.00045 -0.00008
Cl15 0.00046 -0.00019 -0.00067
Cl16 0.00011 -0.00039 -0.00053
Cl17 -0.00068 0.00080 -0.00062
Cl18 0.00443 0.00342 -0.00388
Cl19 0.00099 -0.00040 -0.00069
Cl20 -0.00032 0.00036 -0.00109
Cl21 0.00032 -0.00369 -0.00187
Cl22 -0.04498 0.00078 0.00017
Cl23 0.00209 0.00344 0.00321
Cl24 -0.00115 -0.00125 -0.00034
Cl25 0.00142 -0.00033 -0.00006
Cl26 0.00544 0.00418 -0.00302
Cl27 -0.00111 0.00011 -0.00146
Cl28 0.00779 -0.00225 0.00164
Cl29 -0.00028 -0.00043 0.00116
Cl30 0.00062 -0.00005 0.00075
Cl31 0.00129 0.00068 0.00078
Cl32 0.00900 -0.00276 0.00180
K1 0.00056 -0.00017 -0.00101
K2 -0.00072 0.00012 -0.00089
Cu1 -0.00208 -0.00043 -0.00185
Cu2 0.00051 0.00030 -0.00064
Cu3 0.00043 0.00065 0.00001
Cu4 0.00103 -0.00010 -0.00024
Ag1 0.00110 0.00147 0.00032
Ag2 0.00080 0.00029 -0.00049

Cl22 moved by -0.01500 0.00000 0.00000; energy -90911.255906
Li1 -0.00040 0.00042 0.00084
Li2 -0.00330 0.00004 0.00025
Li3 0.00235 0.00061 0.00044
Li4 -0.00340 0.00042 0.00097
Li5 0.00205 0.00049 -0.00004
Li6 -0.00409 0.00029 -0.00199
Li7 -0.00297 0.00040 0.00074
Li8 0.00171 -0.00003 0.00011
Li9 0.00031 -0.00123 0.00101
Li10 -0.00019 0.00042 -0.00007
Li11 0.00019 0.00058 -0.00063
Li12 -0.00024 0.00039 0.00097
Li13 0.00040 -0.00119 0.00143
Li14 -0.00195 -0.00026 0.00217
Li15 0.00074 -0.00008 0.00043
Li16 -0.00058 0.00054 0.00104
Li17 -0.00121 0.00009 0.00086
Li18 0.00096 -0.00025 0.00139
Li19 -0.00405 0.00055 0.00118
Na1 0.00030 -0.00002 -0.00102
Na2 -0.00010 -0.00026 -0.00082
Na3 0.00003 -0.00024 -0.00045
Na4 -0.00053 0.00031 -0.00160
Na5 0.00005 0.00013 -0.00008
Cl1 0.00062 -0.00074 0.00040
Cl2 -0.00087 -0.00017 0.00193
Cl3 -0.00004 -0.00074 -0.00021
Cl4 0.00063 0.00195 -0.00115
Cl5 -0.00005 -0.00013 -0.00106
Cl6 -0.00045 -0.00040 0.00093
Cl7 0.00103 0.00007 0.00093
Cl8 0.00061 -0.00033 0.00061
Cl9 -0.00157 0.00014 0.00010
Cl10 0.00003 -0.00037 -0.00017
Cl11 -0.00242 -0.00339 -0.00425
Cl12 -0.00112 -0.00016 0.00191
Cl13 -0.00027 0.00306 0.00025
Cl14 -0.00047 0.00012 -0.00007
Cl15 -0.00090 0.00032 -0.00076
Cl16 -0.00018 -0.00023 -0.00022
Cl17 0.00053 -0.00065 -0.00058
Cl18 -0.00459 -0.00383 0.00122
Cl19 -0.00041 0.00005 -0.00074
Cl20 0.00066 -0.00031 -0.00088
Cl21 -0.00036 0.00363 0.00091
Cl22 0.04478 -0.00104 -0.00071
Cl23 -0.00246 -0.00360 -0.00300
Cl24 0.00012 0.00155 -0.00228
Cl25 -0.00152 -0.00019 0.00081
Cl26 -0.00534 -0.00405 0.00231
Cl27 0.00115 0.00011 0.00247
Cl28 -0.00789 0.00233 -0.00246
Cl29 -0.00026 -0.00026 0.00045
Cl30 -0.00092 0.00063 0.00087
Cl31 0.00096 0.00073 0.00109
Cl32 -0.00900 0.00268 -0.00268
K1 0.00120 -0.00034 -0.00028
K2 -0.00043 0.00005 -0.00090
Cu1 -0.00177 -0.00058 -0.00192
Cu2 0.00104 0.00007 -0.00054
Cu3 0.00067 0.00036 0.00046
Cu4 0.00173 -0.00018 0.00115
Ag1 0.00027 0.00166 -0.00016
Ag2 0.00113 0.00007 -0.00089

Cl22 moved by 0.00391 0.01448 0.00000; energy -90911.255916
Li1 -0.00062 -0.00179 0.00078
Li2 0.00059 0.00207 0.00079
Li3 -0.00097 0.00058 0.00052
Li4 0.00081 0.00316 0.00018
Li5 -0.00115 0.00050 -0.00015
Li6 0.00063 0.00310 -0.00051
Li7 0.00057 0.00227 0.00069
Li8 -0.00066 0.00090 0.00005
Li9 0.00098 -0.00055 0.00099
Li10 -0.00051 -0.00190 -0.00010
Li11 -0.00010 -0.00185 -0.00054
Li12 -0.00058 -0.00176 0.00106
Li13 0.00103 -0.00059 0.00158
Li14 0.00104 0.00259 0.00136
Li15 0.00090 0.00000 0.00021
Li16 -0.00008 0.00019 0.00274
Li17 -0.00016 -0.00002 -0.00023
Li18 -0.00109 0.00055 0.00144
Li19 0.00034 0.00315 0.00080
Na1 0.00038 -0.00011 -0.00132
Na2 0.00079 -0.00034 -0.00193
Na3 0.00025 -0.00042 -0.00036
Na4 -0.00022 -0.00003 -0.00018
Na5 -0.00008 -0.00002 0.00007
Cl1 0.00050 -0.00065 0.00002
Cl2 -0.00064 0.00069 0.00172
Cl3 0.00015 -0.00090 -0.00084
Cl4 -0.00217 0.00561 -0.00471
Cl5 0.00014 -0.00066 -0.00040
Cl6 -0.00084 -0.00059 0.00144
Cl7 -0.00054 -0.00127 -0.00160
Cl8 0.00030 0.00079 0.00051
Cl9 -0.00037 -0.00054 -0.00042
Cl10 0.00066 0.00017 0.00037
Cl11 0.00330 0.00322 0.00352
Cl12 -0.00103 -0.00030 0.00206
Cl13 -0.00259 0.00470 0.00136
Cl14 -0.00029 0.00027 -0.00018
Cl15 -0.00028 0.00092 -0.00078
Cl16 -0.00007 -0.00036 -0.00002
Cl17 0.00042 0.00228 -0.00066
Cl18 0.00443 0.00232 -0.00389
Cl19 0.00025 0.00075 -0.00074
Cl20 0.00035 0.00084 -0.00103
Cl21 -0.00319 0.00577 0.00227
Cl22 -0.01093 -0.04178 -0.00029
Cl23 0.00363 0.00319 0.00412
Cl24 -0.00213 0.00434 -0.00537
Cl25 0.00009 -0.00091 0.00042
Cl26 0.00532 0.00277 -0.00298
Cl27 -0.00030 -0.00118 0.00053
Cl28 -0.00024 -0.00106 -0.00045
Cl29 -0.00040 -0.00063 0.00062
Cl30 -0.00020 0.00100 0.00077
Cl31 0.00113 0.00065 0.00077
Cl32 0.00003 -0.00132 -0.00040
K1 0.00064 -0.00011 -0.00122
K2 -0.00054 0.00003 -0.00081
Cu1 -0.00191 -0.00043 -0.00203
Cu2 0.00148 -0.00004 0.00045
Cu3 0.00127 0.00066 0.00116
Cu4 0.00084 0.00009 -0.00060
Ag1 0.00062 0.00166 0.00012
Ag2 0.00101 0.00033 -0.00070

Cl22 moved by -0.00391 -0.01448 0.00000; energy -90911.255920
Li1 0.00012 0.00174 0.00069
Li2 -0.00111 -0.00302 -0.00005
Li3 0.00119 -0.00023 0.00093
Li4 -0.00066 -0.00278 0.00021
Li5 0.00085 -0.00031 0.00051
Li6 -0.00067 -0.00307 -0.00021
Li7 -0.00034 -0.00145 0.00083
Li8 0.00074 -0.00021 -0.00099
Li9 -0.00099 0.00039 0.00066
Li10 0.00028 0.00198 -0.00011
Li11 0.00077 0.00189 -0.00047
Li12 0.00018 0.00161 0.00109
Li13 -0.00091 0.00034 0.00082
Li14 -0.00027 -0.00287 0.00123
Li15 -0.00040 0.00031 0.00108
Li16 0.00026 0.00014 0.00042
Li17 -0.00055 0.00011 0.00198
Li18 0.00018 -0.00048 0.00032
Li19 -0.00103 -0.00269 0.00073
Na1 -0.00080 0.00047 -0.00030
Na2 0.00043 -0.00021 0.00027
Na3 0.00032 -0.00025 -0.00038
Na4 0.00007 -0.00001 -0.00217
Na5 -0.00015 0.00025 -0.00022
Cl1 0.00041 -0.00045 0.00093
Cl2 -0.00083 -0.00095 0.00246
Cl3 0.00011 -0.00065 -0.00006
Cl4 0.00205 -0.00498 0.00443
Cl5 0.00011 0.00030 -0.00051
Cl6 -0.00073 -0.00049 0.00080
Cl7 0.00011 0.00146 -0.00149
Cl8 -0.00006 -0.00082 0.00045
Cl9 -0.00046 0.00055 -0.00049
Cl10 -0.00002 -0.00075 -0.00025
Cl11 -0.00407 -0.00327 -0.00537
Cl12 -0.00086 -0.00018 0.00154
Cl13 0.00233 -0.00402 -0.00328
Cl14 0.00031 -0.00059 0.00003
Cl15 -0.00016 -0.00081 -0.00065
Cl16 0.00000 -0.00025 -0.00072
Cl17 -0.00057 -0.00213 -0.00054
Cl18 -0.00459 -0.00267 0.00122
Cl19 0.00033 -0.00110 -0.00068
Cl20 -0.00001 -0.00078 -0.00094
Cl21 0.00325 -0.00592 -0.00329
Cl22 0.01069 0.04161 -0.00032
Cl23 -0.00404 -0.00335 -0.00394
Cl24 0.00115 -0.00414 0.00286
Cl25 -0.00020 0.00040 0.00035
Cl26 -0.00521 -0.00270 0.00229
Cl27 0.00036 0.00139 0.00046
Cl28 -0.00009 0.00123 -0.00046
Cl29 -0.00014 -0.00007 0.00099
Cl30 -0.00011 -0.00044 0.00086
Cl31 0.00113 0.00076 0.00111
Cl32 0.00024 0.00114 -0.00040
K1 0.00112 -0.00041 -0.00007
K2 -0.00062 0.00014 -0.00098
Cu1 -0.00195 -0.00058 -0.00175
Cu2 0.00008 0.00041 -0.00162
Cu3 -0.00018 0.00034 -0.00070
Cu4 0.00191 -0.00036 0.00150
Ag1 0.00075 0.00147 0.00004
Ag2 0.00092 0.00002 -0.00066

Cl22 moved by 0.00290 0.00503 0.01383; energy -90911.255869
Li1 -0.00050 -0.00063 0.00130
Li2 0.00039 0.00078 0.00367
Li3 -0.00094 0.00017 0.00207
Li4 -0.00016 0.00144 0.00376
Li5 -0.00112 0.00006 0.00143
Li6 0.00175 0.00081 0.00486
Li7 0.00038 0.00060 0.00380
Li8 -0.00021 0.00055 -0.00064
Li9 0.00016 0.00015 0.00192
Li10 -0.00040 -0.00065 0.00032
Li11 0.00025 -0.00079 -0.00023
Li12 -0.00035 -0.00073 0.00149
Li13 0.00025 0.00011 0.00239
Li14 0.00074 0.00088 0.00349
Li15 0.00074 0.00002 0.00045
Li16 0.00059 0.00093 0.00152
Li17 -0.00014 -0.00092 -0.00012
Li18 -0.00071 0.00022 0.00090
Li19 -0.00054 0.00144 0.00390
Na1 0.00019 -0.00002 -0.00117
Na2 0.00075 -0.00127 -0.00212
Na3 0.00004 -0.00027 -0.00172
Na4 0.00037 0.00082 -0.00161
Na5 -0.00012 0.00011 -0.00070
Cl1 0.00051 -0.00115 0.00119
Cl2 -0.00073 -0.00008 0.00309
Cl3 -0.00023 -0.00120 -0.00008
Cl4 0.00035 -0.00259 0.00041
Cl5 0.00059 -0.00045 0.00024
Cl6 -0.00047 0.00012 0.00229
Cl7 -0.00235 -0.00002 0.01006
Cl8 0.00006 0.00033 0.00097
Cl9 -0.00072 0.00004 -0.00058
Cl10 0.00068 -0.00002 0.00093
Cl11 0.00395 0.00470 0.00299
Cl12 -0.00122 0.00004 0.00255
Cl13 -0.00203 0.00414 -0.00019
Cl14 0.00002 -0.00015 -0.00007
Cl15 -0.00014 0.00029 -0.00159
Cl16 -0.00029 0.00019 0.00031
Cl17 0.00005 0.00094 -0.00161
Cl18 -0.00014 -0.00067 -0.00243
Cl19 0.00041 0.00006 -0.00164
Cl20 0.00008 0.00035 -0.00067
Cl21 -0.00238 0.00490 0.00034
Cl22 -0.00802 -0.01460 -0.04627
Cl23 0.00429 0.00470 0.00347
Cl24 -0.00024 -0.00239 -0.00073
Cl25 -0.00027 -0.00031 0.00034
Cl26 -0.00006 -0.00059 -0.00150
Cl27 -0.00153 -0.00016 0.00948
Cl28 0.00234 -0.00101 -0.00128
Cl29 0.00006 -0.00066 0.00153
Cl30 -0.00020 0.00041 0.00094
Cl31 0.00091 0.00054 0.00146
Cl32 0.00282 -0.00131 -0.00140
K1 0.00057 -0.00038 -0.00175
K2 -0.00062 0.00017 -0.00157
Cu1 -0.00143 -0.00069 -0.00296
Cu2 0.00068 0.00039 -0.00088
Cu3 0.00047 0.00071 -0.00012
Cu4 0.00096 -0.00024 -0.00079
Ag1 0.00010 0.00181 -0.00185
Ag2 0.00175 -0.00003 -0.00162

Cl22 moved by -0.00290 -0.00503 -0.01383; energy -90911.255880
Li1 0.00000 0.00056 0.00017
Li2 -0.00070 -0.00103 -0.00289
Li3 0.00116 0.00019 -0.00063
Li4 0.00048 -0.00109 -0.00346
Li5 0.00083 0.00014 -0.00106
Li6 -0.00220 -0.00062 -0.00621
Li7 -0.00033 -0.00045 -0.00229
Li8 0.00030 0.00013 -0.00031
Li9 -0.00017 -0.00030 -0.00027
Li10 0.00017 0.00073 -0.00053
Li11 0.00042 0.00083 -0.00079
Li12 -0.00005 0.00056 0.00066
Li13 -0.00012 -0.00035 0.00001
Li14 0.00032 -0.00123 -0.00050
Li15 -0.00024 0.00027 0.00085
Li16 -0.00042 -0.00059 0.00165
Li17 -0.00057 0.00099 0.00187
Li18 -0.00020 -0.00015 0.00087
Li19 -0.00029 -0.00095 -0.00230
Na1 -0.00061 0.00039 -0.00046
Na2 0.00047 0.00074 0.00045
Na3 0.00053 -0.00040 0.00100
Na4 -0.00052 -0.00087 -0.00075
Na5 -0.00010 0.00012 0.00055
Cl1 0.00040 0.00004 -0.00025
Cl2 -0.00074 -0.00020 0.00111
Cl3 0.00049 -0.00036 -0.00082
Cl4 -0.00041 0.00312 -0.00057
Cl5 -0.00033 0.00008 -0.00115
Cl6 -0.00109 -0.00120 -0.00005
Cl7 0.00184 0.00021 -0.01279
Cl8 0.00019 -0.00036 -0.00001
Cl9 -0.00012 -0.00003 -0.00033
Cl10 -0.00004 -0.00056 -0.00081
Cl11 -0.00467 -0.00469 -0.00483
Cl12 -0.00066 -0.00053 0.00105
Cl13 0.00179 -0.00348 -0.00176
Cl14 0.00000 -0.00017 -0.00010
Cl15 -0.00030 -0.00018 0.00016
Cl16 0.00022 -0.00080 -0.00106
Cl17 -0.00020 -0.00079 0.00041
Cl18 0.00009 0.00037 -0.00030
Cl19 0.00018 -0.00041 0.00022
Cl20 0.00026 -0.00029 -0.00130
Cl21 0.00241 -0.00503 -0.00130
Cl22 0.00790 0.01433 0.04571
Cl23 -0.00476 -0.00493 -0.00330
Cl24 -0.00078 0.00268 -0.00189
Cl25 0.00017 -0.00019 0.00043
Cl26 0.00004 0.00059 0.00088
Cl27 0.00163 0.00039 -0.00876
Cl28 -0.00266 0.00116 0.00037
Cl29 -0.00060 -0.00004 0.00008
Cl30 -0.00012 0.00016 0.00070
Cl31 0.00135 0.00087 0.00042
Cl32 -0.00256 0.00114 0.00061
K1 0.00120 -0.00013 0.00046
K2 -0.00054 0.00000 -0.00022
Cu1 -0.00244 -0.00033 -0.00082
Cu2 0.00088 -0.00002 -0.00031
Cu3 0.00063 0.00030 0.00059
Cu4 0.00179 -0.00004 0.00170
Ag1 0.00125 0.00133 0.00199
Ag2 0.00020 0.00038 0.00025

Cl23 moved by 0.01500 0.00000 0.00000; energy -90911.255873
Li1 0.00050 -0.00044 0.00123
Li2 0.00470 -0.00035 0.00254
Li3 0.00333 0.00021 0.00092
Li4 -0.00230 -0.00019 0.00051
Li5 -0.00061 0.00029 0.00038
Li6 0.00280 -0.00111 -0.00034
Li7 0.00006 -0.00051 0.00086
Li8 -0.00026 0.00149 -0.00071
Li9 0.00000 -0.00050 0.00071
Li10 -0.00042 0.00109 -0.00037
Li11 0.00338 -0.00025 -0.00040
Li12 -0.00034 0.00001 0.00092
Li13 -0.00138 0.00025 0.00070
Li14 -0.00015 0.00001 0.00078
Li15 0.00010 0.00018 0.00065
Li16 0.00054 0.00008 0.00171
Li17 -0.00009 -0.00007 0.00090
Li18 -0.00065 0.00011 0.00105
Li19 0.00055 0.00015 0.00072
Na1 -0.00226 -0.00037 -0.00086
Na2 0.00744 -0.00146 -0.00488
Na3 0.00061 -0.00050 0.00014
Na4 -0.00012 -0.00030 -0.00117
Na5 -0.00012 0.00018 -0.00012
Cl1 0.00036 -0.00043 0.00039
Cl2 -0.00019 0.00146 0.00354
Cl3 0.00023 -0.00077 -0.00050
Cl4 -0.00058 0.00100 -0.00012
Cl5 0.00026 -0.00023 -0.00054
Cl6 -0.00124 -0.00058 0.00053
Cl7 -0.00048 0.00009 -0.00123
Cl8 0.00057 -0.00331 -0.00091
Cl9 -0.00033 -0.00007 -0.00062
Cl10 0.00045 -0.00031 -0.00002
Cl11 -0.00017 0.00005 -0.00072
Cl12 -0.00020 -0.00026 0.00159
Cl13 -0.00058 0.00069 -0.00110
Cl14 0.00025 -0.00022 -0.00028
Cl15 0.00044 -0.00017 -0.00077
Cl16 0.00019 -0.00033 0.00010
Cl17 -0.00073 -0.00143 0.00048
Cl18 -0.00110 -0.00018 -0.00351
Cl19 0.00502 0.00361 -0.00388
Cl20 -0.00003 0.00013 -0.00095
Cl21 0.00738 -0.00219 0.00141
Cl22 0.00217 0.00327 0.00291
Cl23 -0.04887 0.00423 -0.00168
Cl24 -0.00031 0.00001 -0.00069
Cl25 0.00763 -0.00289 0.00081
Cl26 0.00066 -0.00035 -0.00034
Cl27 0.00456 0.00411 -0.00231
Cl28 0.00091 -0.00007 -0.00085
Cl29 -0.00065 -0.00053 0.00085
Cl30 0.00038 0.00004 0.00088
Cl31 0.00163 0.00049 0.00102
Cl32 0.00017 -0.00322 -0.00170
K1 0.00600 -0.00150 0.00517
K2 -0.00097 0.00022 -0.00066
Cu1 -0.00239 -0.00045 -0.00167
Cu2 0.00069 -0.00016 -0.00015
Cu3 0.00028 0.00057 0.00010
Cu4 0.00122 -0.00009 0.00047
Ag1 0.00123 0.00155 -0.00014
Ag2 0.00083 0.00021 -0.00078

Cl23 moved by -0.01500 0.00000 0.00000; energy -90911.255879
Li1 -0.00101 0.00039 0.00024
Li2 -0.00483 0.00017 -0.00147
Li3 -0.00353 0.00029 0.00085
Li4 0.00247 0.00056 -0.00014
Li5 0.00031 -0.00010 -0.00002
Li6 -0.00285 0.00120 -0.00041
Li7 -0.00004 0.00055 0.00066
Li8 0.00033 -0.00081 -0.00023
Li9 0.00000 0.00035 0.00094
Li10 0.00021 -0.00101 0.00016
Li11 -0.00272 0.00026 -0.00061
Li12 -0.00005 -0.00016 0.00123
Li13 0.00151 -0.00049 0.00169
Li14 0.00093 -0.00029 0.00181
Li15 0.00040 0.00012 0.00064
Li16 -0.00036 0.00026 0.00145
Li17 -0.00062 0.00014 0.00085
Li18 -0.00027 -0.00004 0.00070
Li19 -0.00125 0.00031 0.00083
Na1 0.00184 0.00075 -0.00076
Na2 -0.00577 0.00081 0.00281
Na3 -0.00003 -0.00017 -0.00088
Na4 -0.00003 0.00025 -0.00119
Na5 -0.00011 0.00005 -0.00003
Cl1 0.00055 -0.00068 0.00056
Cl2 -0.00128 -0.00174 0.00064
Cl3 0.00004 -0.00078 -0.00040
Cl4 0.00051 -0.00044 -0.00008
Cl5 -0.00001 -0.00012 -0.00036
Cl6 -0.00033 -0.00050 0.00171
Cl7 0.00005 0.00010 -0.00180
Cl8 -0.00034 0.00328 0.00187
Cl9 -0.00051 0.00008 -0.00028
Cl10 0.00019 -0.00028 0.00013
Cl11 -0.00067 -0.00014 -0.00121
Cl12 -0.00168 -0.00023 0.00200
Cl13 0.00037 -0.00007 -0.00086
Cl14 -0.00022 -0.00010 0.00012
Cl15 -0.00089 0.00028 -0.00066
Cl16 -0.00026 -0.00029 -0.00085
Cl17 0.00057 0.00161 -0.00170
Cl18 0.00103 -0.00014 0.00076
Cl19 -0.00451 -0.00404 0.00252
Cl20 0.00037 -0.00008 -0.00102
Cl21 -0.00720 0.00206 -0.00232
Cl22 -0.00238 -0.00346 -0.00351
Cl23 0.04842 -0.00445 0.00193
Cl24 -0.00070 0.00026 -0.00190
Cl25 -0.00794 0.00246 -0.00006
Cl26 -0.00066 0.00039 -0.00030
Cl27 -0.00444 -0.00382 0.00319
Cl28 -0.00121 0.00022 -0.00003
Cl29 0.00011 -0.00018 0.00076
Cl30 -0.00069 0.00053 0.00075
Cl31 0.00063 0.00093 0.00085
Cl32 0.00007 0.00305 0.00087
K1 -0.00433 0.00104 -0.00669
K2 -0.00018 -0.00005 -0.00112
Cu1 -0.00147 -0.00057 -0.00210
Cu2 0.00086 0.00053 -0.00102
Cu3 0.00081 0.00043 0.00036
Cu4 0.00154 -0.00020 0.00044
Ag1 0.00013 0.00157 0.00029
Ag2 0.00111 0.00015 -0.00058

Cl23 moved by 0.00391 0.01448 0.00000; energy -90911.255968
Li1 -0.00045 -0.00004 0.00206
Li2 0.00079 0.00357 0.00038
Li3 0.00086 0.00352 0.00071
Li4 -0.00109 0.00058 -0.00011
Li5 0.00070 -0.00020 -0.00045
Li6 -0.00024 -0.00098 -0.00057
Li7 -0.00042 -0.00192 0.00071
Li8 0.00100 -0.00016 0.00006
Li9 -0.00050 -0.00218 0.00079
Li10 0.00104 -0.00049 0.00012
Li11 0.00066 0.00238 -0.00044
Li12 0.00038 -0.00016 0.00200
Li13 -0.00076 0.00039 0.00172
Li14 -0.00012 0.00009 0.00038
Li15 0.00022 -0.00004 0.00077
Li16 0.00010 0.00025 0.00156
Li17 -0.00039 -0.00006 0.00090
Li18 -0.00047 0.00020 0.00077
Li19 -0.00019 0.00011 -0.00061
Na1 -0.00128 0.00050 -0.00126
Na2 0.00123 0.00213 -0.00089
Na3 0.00027 -0.00039 0.00057
Na4 -0.00047 -0.00171 -0.00115
Na5 0.00003 0.00007 0.00035
Cl1 0.00050 -0.00009 0.00054
Cl2 0.00079 0.00172 0.00434
Cl3 0.00016 -0.00059 -0.00036
Cl4 0.00053 0.00261 -0.00012
Cl5 0.00011 -0.00024 -0.00033
Cl6 -0.00094 -0.00115 0.00107
Cl7 -0.00029 0.00004 -0.00102
Cl8 -0.00320 0.00512 0.00331
Cl9 -0.00046 0.00001 0.00003
Cl10 0.00033 -0.00025 -0.00007
Cl11 -0.00027 0.00071 -0.00096
Cl12 -0.00076 -0.00077 0.00179
Cl13 0.00009 0.00122 -0.00100
Cl14 0.00010 -0.00022 -0.00034
Cl15 -0.00029 0.00085 -0.00079
Cl16 0.00001 -0.00036 -0.00045
Cl17 -0.00192 0.00468 -0.00488
Cl18 -0.00035 -0.00155 -0.00138
Cl19 0.00558 0.00255 -0.00414
Cl20 0.00023 0.00002 -0.00144
Cl21 -0.00004 -0.00134 -0.00039
Cl22 0.00391 0.00313 0.00402
Cl23 -0.00869 -0.03518 -0.00010
Cl24 -0.00060 -0.00028 -0.00130
Cl25 -0.00033 -0.00153 0.00044
Cl26 -0.00009 0.00092 -0.00038
Cl27 0.00533 0.00322 -0.00259
Cl28 0.00004 -0.00047 -0.00032
Cl29 -0.00054 0.00120 -0.00058
Cl30 -0.00029 0.00110 0.00066
Cl31 0.00131 0.00110 0.00080
Cl32 -0.00352 0.00637 0.00309
K1 0.00099 0.00097 -0.00082
K2 -0.00019 -0.00011 -0.00129
Cu1 -0.00233 -0.00029 -0.00150
Cu2 0.00056 -0.00093 -0.00055
Cu3 0.00050 0.00052 0.00023
Cu4 0.00143 -0.00010 0.00044
Ag1 0.00092 0.00160 -0.00093
Ag2 0.00078 0.00035 -0.00108

Cl23 moved by -0.00391 -0.01448 0.00000; energy -90911.255970
Li1 -0.00005 -0.00003 -0.00059
Li2 -0.00107 -0.00369 0.00038
Li3 -0.00065 -0.00316 0.00075
Li4 0.00125 -0.00019 0.00049
Li5 -0.00099 0.00039 0.00081
Li6 0.00038 0.00161 -0.00018
Li7 0.00043 0.00196 0.00080
Li8 -0.00091 0.00084 -0.00099
Li9 0.00049 0.00201 0.00086
Li10 -0.00127 0.00056 -0.00034
Li11 -0.00018 -0.00324 -0.00058
Li12 -0.00077 0.00001 0.00014
Li13 0.00089 -0.00063 0.00068
Li14 0.00090 -0.00037 0.00221
Li15 0.00028 0.00034 0.00052
Li16 0.00008 0.00009 0.00161
Li17 -0.00032 0.00014 0.00085
Li18 -0.00045 -0.00012 0.00099
Li19 -0.00051 0.00037 0.00215
Na1 0.00087 -0.00013 -0.00037
Na2 -0.00004 -0.00266 -0.00075
Na3 0.00030 -0.00027 -0.00130
Na4 0.00032 0.00167 -0.00120
Na5 -0.00025 0.00016 -0.00050
Cl1 0.00040 -0.00102 0.00041
Cl2 -0.00228 -0.00201 -0.00019
Cl3 0.00010 -0.00097 -0.00056
Cl4 -0.00060 -0.00206 -0.00008
Cl5 0.00013 -0.00012 -0.00058
Cl6 -0.00063 0.00007 0.00117
Cl7 -0.00015 0.00015 -0.00202
Cl8 0.00350 -0.00521 -0.00239
Cl9 -0.00037 0.00001 -0.00093
Cl10 0.00031 -0.00033 0.00019
Cl11 -0.00056 -0.00081 -0.00097
Cl12 -0.00112 0.00029 0.00182
Cl13 -0.00030 -0.00060 -0.00096
Cl14 -0.00007 -0.00010 0.00018
Cl15 -0.00016 -0.00073 -0.00064
Cl16 -0.00008 -0.00025 -0.00029
Cl17 0.00181 -0.00459 0.00375
Cl18 0.00028 0.00122 -0.00138
Cl19 -0.00509 -0.00293 0.00278
Cl20 0.00011 0.00004 -0.00053
Cl21 -0.00001 0.00128 -0.00058
Cl22 -0.00407 -0.00332 -0.00459
Cl23 0.00826 0.03537 0.00020
Cl24 -0.00042 0.00055 -0.00130
Cl25 0.00027 0.00101 0.00033
Cl26 0.00010 -0.00090 -0.00026
Cl27 -0.00519 -0.00297 0.00348
Cl28 -0.00033 0.00062 -0.00058
Cl29 -0.00001 -0.00188 0.00216
Cl30 -0.00002 -0.00052 0.00097
Cl31 0.00096 0.00030 0.00108
Cl32 0.00367 -0.00643 -0.00383
K1 0.00081 -0.00149 -0.00041
K2 -0.00096 0.00028 -0.00050
Cu1 -0.00154 -0.00072 -0.00228
Cu2 0.00100 0.00130 -0.00063
Cu3 0.00059 0.00048 0.00024
Cu4 0.00133 -0.00019 0.00047
Ag1 0.00044 0.00153 0.00109
Ag2 0.00116 0.00001 -0.00029

Cl23 moved by 0.00290 0.00503 0.01383; energy -90911.255882
Li1 0.00021 0.00099 0.00052
Li2 0.00285 0.00057 0.00682
Li3 0.00043 0.00132 0.00427
Li4 -0.00094 0.00016 0.00144
Li5 0.00035 -0.00010 -0.00010
Li6 0.00029 -0.00006 0.00298
Li7 -0.00008 -0.00071 0.00114
Li8 0.00037 0.00052 0.00058
Li9 -0.00029 -0.00074 0.00127
Li10 0.00006 0.00025 0.00113
Li11 0.00071 0.00060 0.00303
Li12 -0.00034 0.00012 0.00058
Li13 -0.00017 0.00007 0.00112
Li14 -0.00008 -0.00010 0.00011
Li15 0.00019 0.00011 0.00003
Li16 -0.00061 0.00028 0.00017
Li17 -0.00037 0.00007 -0.00002
Li18 0.00056 -0.00035 -0.00014
Li19 -0.00023 -0.00092 -0.00043
Na1 -0.00119 0.00007 0.00006
Na2 -0.00144 0.00113 0.00317
Na3 0.00053 0.00007 -0.00083
Na4 -0.00024 -0.00058 -0.00094
Na5 -0.00010 0.00043 -0.00068
Cl1 0.00044 -0.00036 0.00106
Cl2 0.00095 0.00234 0.00370
Cl3 0.00005 -0.00055 0.00085
Cl4 0.00004 0.00116 -0.00119
Cl5 -0.00003 0.00009 0.00018
Cl6 -0.00136 -0.00043 0.00341
Cl7 -0.00002 0.00043 -0.00027
Cl8 -0.00256 0.00482 0.00142
Cl9 -0.00055 0.00044 0.00033
Cl10 0.00022 -0.00041 0.00060
Cl11 -0.00009 0.00014 -0.00011
Cl12 -0.00094 -0.00034 0.00199
Cl13 -0.00019 0.00060 -0.00059
Cl14 -0.00010 -0.00036 0.00037
Cl15 -0.00025 0.00019 -0.00060
Cl16 0.00030 -0.00039 0.00090
Cl17 0.00030 -0.00260 -0.00017
Cl18 -0.00222 -0.00030 0.00789
Cl19 0.00012 -0.00085 -0.00202
Cl20 0.00022 -0.00044 -0.00021
Cl21 0.00205 -0.00104 -0.00136
Cl22 0.00442 0.00448 0.00320
Cl23 -0.00984 -0.01159 -0.04564
Cl24 0.00013 -0.00017 -0.00035
Cl25 0.00167 -0.00124 -0.00088
Cl26 0.00008 0.00025 -0.00116
Cl27 -0.00059 -0.00067 -0.00078
Cl28 -0.00035 0.00009 -0.00039
Cl29 -0.00035 -0.00119 0.00065
Cl30 -0.00004 0.00052 -0.00009
Cl31 0.00123 0.00066 0.00103
Cl32 -0.00234 0.00496 0.00055
K1 0.00712 -0.00173 0.00940
K2 -0.00028 -0.00007 -0.00138
Cu1 -0.00209 -0.00040 -0.00209
Cu2 0.00056 -0.00031 0.00047
Cu3 0.00044 0.00046 -0.00042
Cu4 0.00191 -0.00029 -0.00053
Ag1 0.00067 0.00098 -0.00137
Ag2 0.00080 -0.00007 -0.00162

Cl23 moved by -0.00290 -0.00503 -0.01383; energy -90911.255882
Li1 -0.00071 -0.00104 0.00096
Li2 -0.00268 -0.00084 -0.00546
Li3 -0.00037 -0.00092 -0.00273
Li4 0.00111 0.00023 -0.00105
Li5 -0.00065 0.00028 0.00047
Li6 -0.00032 0.00020 -0.00373
Li7 0.00010 0.00075 0.00038
Li8 -0.00029 0.00017 -0.00151
Li9 0.00028 0.00056 0.00037
Li10 -0.00029 -0.00018 -0.00134
Li11 -0.00006 -0.00067 -0.00403
Li12 -0.00006 -0.00027 0.00157
Li13 0.00029 -0.00030 0.00129
Li14 0.00085 -0.00018 0.00248
Li15 0.00031 0.00019 0.00127
Li16 0.00077 0.00006 0.00299
Li17 -0.00034 0.00001 0.00178
Li18 -0.00146 0.00041 0.00190
Li19 -0.00047 0.00138 0.00198
Na1 0.00077 0.00030 -0.00170
Na2 0.00284 -0.00169 -0.00492
Na3 0.00004 -0.00074 0.00010
Na4 0.00009 0.00054 -0.00142
Na5 -0.00012 -0.00020 0.00052
Cl1 0.00047 -0.00076 -0.00011
Cl2 -0.00245 -0.00266 0.00046
Cl3 0.00021 -0.00100 -0.00174
Cl4 -0.00011 -0.00060 0.00099
Cl5 0.00028 -0.00045 -0.00108
Cl6 -0.00020 -0.00065 -0.00120
Cl7 -0.00041 -0.00023 -0.00277
Cl8 0.00284 -0.00490 -0.00045
Cl9 -0.00029 -0.00042 -0.00124
Cl10 0.00042 -0.00017 -0.00049
Cl11 -0.00075 -0.00023 -0.00182
Cl12 -0.00094 -0.00014 0.00162
Cl13 -0.00002 0.00002 -0.00137
Cl14 0.00013 0.00004 -0.00053
Cl15 -0.00019 -0.00007 -0.00083
Cl16 -0.00038 -0.00022 -0.00166
Cl17 -0.00046 0.00277 -0.00105
Cl18 0.00207 -0.00004 -0.01036
Cl19 0.00050 0.00053 0.00057
Cl20 0.00012 0.00050 -0.00177
Cl21 -0.00208 0.00098 0.00038
Cl22 -0.00454 -0.00461 -0.00378
Cl23 0.00938 0.01138 0.04562
Cl24 -0.00114 0.00043 -0.00225
Cl25 -0.00173 0.00072 0.00167
Cl26 -0.00007 -0.00021 0.00052
Cl27 0.00062 0.00086 0.00175
Cl28 0.00006 0.00005 -0.00050
Cl29 -0.00020 0.00048 0.00097
Cl30 -0.00028 0.00005 0.00173
Cl31 0.00103 0.00075 0.00085
Cl32 0.00254 -0.00507 -0.00137
K1 -0.00577 0.00139 -0.01128
K2 -0.00087 0.00025 -0.00041
Cu1 -0.00176 -0.00062 -0.00169
Cu2 0.00100 0.00068 -0.00166
Cu3 0.00066 0.00055 0.00088
Cu4 0.00084 0.00001 0.00145
Ag1 0.00069 0.00216 0.00154
Ag2 0.00115 0.00043 0.00025

Cl24 moved by 0.01500 0.00000 0.00000; energy -90911.255842
Li1 -0.00255 -0.00052 0.00097
Li2 0.00142 0.00026 -0.00109
Li3 -0.00127 0.00059 0.00014
Li4 0.00066 -0.00014 0.00050
Li5 -0.00009 -0.00028 0.00012
Li6 -0.00014 0.00013 -0.00061
Li7 0.00003 -0.00049 0.00083
Li8 -0.00006 0.00029 -0.00056
Li9 -0.00051 0.00008 0.00100
Li10 0.00080 -0.00006 -0.00024
Li11 -0.00018 0.00012 -0.00116
Li12 0.00264 -0.00054 0.00108
Li13 0.00284 -0.00023 0.00064
Li14 0.00301 -0.00038 0.00133
Li15 0.00006 0.00140 0.00051
Li16 0.00534 -0.00052 0.00044
Li17 -0.00041 -0.00041 0.00076
Li18 -0.00245 -0.00045 0.00125
Li19 -0.00070 0.00128 0.00055
Na1 -0.00034 0.00026 -0.00072
Na2 0.00089 -0.00033 -0.00082
Na3 0.00089 -0.00030 0.00022
Na4 -0.00004 -0.00005 -0.00151
Na5 -0.00155 0.00049 -0.00058
Cl1 -0.00115 -0.00042 0.00356
Cl2 -0.00071 -0.00010 0.00211
Cl3 0.00135 -0.00091 -0.00106
Cl4 0.00028 0.00038 0.00026
Cl5 0.00143 0.00257 0.00110
Cl6 -0.00128 -0.00029 0.00111
Cl7 0.00008 -0.00416 -0.00342
Cl8 -0.00008 0.00005 0.00087
Cl9 0.00029 -0.00034 -0.00038
Cl10 -0.00016 -0.00089 0.00023
Cl11 -0.00104 0.00069 -0.00107
Cl12 -0.00079 -0.00025 0.00180
Cl13 0.00063 0.00006 -0.00096
Cl14 0.01591 -0.00524 0.00183
Cl15 0.00015 -0.00337 -0.00219
Cl16 0.00068 -0.00067 -0.00046
Cl17 0.00241 0.00381 0.00313
Cl18 0.00854 -0.00250 0.00038
Cl19 0.00140 -0.00025 -0.00103
Cl20 0.00615 0.00510 -0.00449
Cl21 -0.00110 -0.00003 -0.00253
Cl22 -0.00074 -0.00166 0.00066
Cl23 0.00002 -0.00021 0.00082
Cl24 -0.05260 0.00217 -0.00782
Cl25 0.00014 -0.00030 0.00017
Cl26 -0.00044 0.00031 -0.00036
Cl27 -0.00015 0.00009 0.00066
Cl28 0.00506 0.00404 -0.00298
Cl29 -0.00021 -0.00042 0.00068
Cl30 -0.00003 0.00021 0.00073
Cl31 0.00120 0.00058 0.00126
Cl32 0.00067 -0.00038 -0.00043
K1 0.00070 -0.00022 -0.00063
K2 -0.00085 -0.00001 -0.00128
Cu1 -0.00198 -0.00039 -0.00190
Cu2 0.00066 0.00024 -0.00063
Cu3 0.00360 0.00152 0.00839
Cu4 0.00193 -0.00068 0.00068
Ag1 0.00121 0.00121 0.00057
Ag2 0.00056 0.00043 -0.00044

Cl24 moved by -0.01500 0.00000 0.00000; energy -90911.255858
Li1 0.00204 0.00047 0.00051
Li2 -0.00178 -0.00036 0.00174
Li3 0.00149 -0.00023 0.00133
Li4 -0.00049 0.00052 -0.00012
Li5 -0.00020 0.00046 0.00024
Li6 0.00007 -0.00009 -0.00014
Li7 0.00000 0.00054 0.00068
Li8 0.00015 0.00039 -0.00037
Li9 0.00051 -0.00025 0.00064
Li10 -0.00103 0.00013 0.00002
Li11 0.00084 -0.00009 0.00015
Li12 -0.00304 0.00036 0.00107
Li13 -0.00233 -0.00010 0.00147
Li14 -0.00223 0.00015 0.00126
Li15 0.00045 -0.00110 0.00079
Li16 -0.00575 0.00105 0.00313
Li17 -0.00029 0.00050 0.00099
Li18 0.00156 0.00051 0.00049
Li19 -0.00002 -0.00083 0.00099
Na1 -0.00007 0.00011 -0.00091
Na2 0.00033 -0.00021 -0.00084
Na3 -0.00033 -0.00037 -0.00095
Na4 -0.00010 0.00001 -0.00084
Na5 0.00133 -0.00026 0.00041
Cl1 0.00207 -0.00070 -0.00268
Cl2 -0.00075 -0.00016 0.00208
Cl3 -0.00109 -0.00063 0.00017
Cl4 -0.00035 0.00017 -0.00046
Cl5 -0.00117 -0.00289 -0.00198
Cl6 -0.00028 -0.00079 0.00112
Cl7 -0.00049 0.00434 0.00038
Cl8 0.00033 -0.00008 0.00010
Cl9 -0.00113 0.00036 -0.00051
Cl10 0.00079 0.00032 -0.00012
Cl11 0.00021 -0.00079 -0.00085
Cl12 -0.00109 -0.00023 0.00181
Cl13 -0.00084 0.00056 -0.00100
Cl14 -0.01553 0.00479 -0.00191
Cl15 -0.00061 0.00348 0.00075
Cl16 -0.00075 0.00005 -0.00028
Cl17 -0.00258 -0.00372 -0.00439
Cl18 -0.00886 0.00225 -0.00314
Cl19 -0.00082 -0.00011 -0.00041
Cl20 -0.00590 -0.00516 0.00260
Cl21 0.00106 -0.00003 0.00163
Cl22 0.00053 0.00140 -0.00130
Cl23 -0.00037 0.00008 -0.00058
Cl24 0.05152 -0.00189 0.00452
Cl25 -0.00024 -0.00021 0.00059
Cl26 0.00045 -0.00027 -0.00029
Cl27 0.00021 0.00012 0.00028
Cl28 -0.00526 -0.00380 0.00203
Cl29 -0.00033 -0.00028 0.00093
Cl30 -0.00028 0.00036 0.00090
Cl31 0.00106 0.00084 0.00062
Cl32 -0.00044 0.00022 -0.00039
K1 0.00107 -0.00029 -0.00066
K2 -0.00030 0.00018 -0.00051
Cu1 -0.00187 -0.00063 -0.00188
Cu2 0.00090 0.00012 -0.00055
Cu3 -0.00230 -0.00054 -0.00724
Cu4 0.00083 0.00039 0.00023
Ag1 0.00015 0.00193 -0.00041
Ag2 0.00138 -0.00008 -0.00094

Cl24 moved by 0.00391 0.01448 0.00000; energy -90911.255953
Li1 -0.00143 0.00035 0.00049
Li2 0.00041 0.00258 0.00023
Li3 -0.00058 0.00060 0.00120
Li4 -0.00015 0.00022 0.00119
Li5 -0.00049 -0.00165 0.00023
Li6 0.00048 -0.00007 0.00039
Li7 -0.00039 -0.00168 0.00071
Li8 0.00003 0.00016 -0.00040
Li9 0.00074 -0.00035 0.00027
Li10 0.00014 -0.00009 -0.00125
Li11 -0.00017 0.00027 -0.00141
Li12 0.00092 0.00324 0.00128
Li13 0.00077 0.00252 0.00118
Li14 0.00030 -0.00009 0.00110
Li15 0.00094 -0.00022 0.00121
Li16 0.00050 0.00287 0.00171
Li17 -0.00083 -0.00189 0.00093
Li18 -0.00124 0.00033 0.00053
Li19 0.00058 -0.00020 0.00102
Na1 -0.00016 0.00032 -0.00090
Na2 0.00060 -0.00018 -0.00090
Na3 0.00050 -0.00038 0.00050
Na4 -0.00012 -0.00013 -0.00127
Na5 -0.00074 0.00040 0.00035
Cl1 0.00020 -0.00210 0.00102
Cl2 -0.00076 -0.00016 0.00228
Cl3 0.00010 -0.00145 -0.00045
Cl4 0.00015 0.00095 0.00000
Cl5 0.00225 0.00224 0.00162
Cl6 -0.00066 0.00011 0.00119
Cl7 -0.00381 0.00718 0.00226
Cl8 0.00004 -0.00004 0.00091
Cl9 -0.00043 0.00071 -0.00059
Cl10 -0.00028 0.00102 -0.00136
Cl11 0.00001 0.00199 -0.00103
Cl12 -0.00091 0.00004 0.00165
Cl13 -0.00010 0.00114 -0.00105
Cl14 -0.00004 -0.00181 -0.00001
Cl15 -0.00355 0.00511 0.00203
Cl16 0.00010 0.00070 -0.00040
Cl17 0.00391 0.00337 0.00404
Cl18 0.00010 -0.00141 -0.00123
Cl19 0.00044 -0.00066 -0.00065
Cl20 0.00632 0.00361 -0.00451
Cl21 -0.00030 -0.00130 -0.00041
Cl22 -0.00165 0.00412 -0.00415
Cl23 -0.00024 -0.00048 0.00016
Cl24 -0.01198 -0.03646 -0.00452
Cl25 0.00001 -0.00031 0.00004
Cl26 0.00016 0.00077 -0.00028
Cl27 0.00007 0.00009 0.00014
Cl28 0.00517 0.00271 -0.00297
Cl29 -0.00027 -0.00034 0.00063
Cl30 -0.00022 0.00033 0.00115
Cl31 0.00115 0.00072 0.00093
Cl32 -0.00004 0.00053 -0.00048
K1 0.00086 -0.00036 -0.00062
K2 -0.00066 0.00023 -0.00125
Cu1 -0.00169 -0.00063 -0.00139
Cu2 0.00086 0.00023 -0.00068
Cu3 0.00174 0.00236 0.00125
Cu4 0.00133 -0.00115 0.00058
Ag1 0.00050 0.00156 -0.00113
Ag2 0.00148 -0.00006 -0.00109

Cl24 moved by -0.00391 -0.01448 0.00000; energy -90911.255951
Li1 0.00093 -0.00041 0.00097
Li2 -0.00069 -0.00271 0.00055
Li3 0.00079 -0.00023 0.00025
Li4 0.00032 0.00017 -0.00081
Li5 0.00019 0.00184 0.00013
Li6 -0.00053 0.00011 -0.00114
Li7 0.00041 0.00173 0.00081
Li8 0.00005 0.00053 -0.00053
Li9 -0.00076 0.00018 0.00138
Li10 -0.00037 0.00015 0.00104
Li11 0.00083 -0.00024 0.00040
Li12 -0.00154 -0.00427 0.00086
Li13 -0.00067 -0.00275 0.00123
Li14 0.00065 0.00037 0.00149
Li15 -0.00044 0.00051 0.00008
Li16 -0.00029 -0.00255 0.00144
Li17 0.00012 0.00196 0.00082
Li18 0.00033 -0.00025 0.00123
Li19 -0.00128 0.00067 0.00052
Na1 -0.00025 0.00005 -0.00073
Na2 0.00062 -0.00035 -0.00077
Na3 0.00006 -0.00030 -0.00123
Na4 -0.00002 0.00008 -0.00107
Na5 0.00052 -0.00017 -0.00050
Cl1 0.00072 0.00098 -0.00016
Cl2 -0.00071 -0.00011 0.00191
Cl3 0.00017 -0.00011 -0.00046
Cl4 -0.00023 -0.00039 -0.00020
Cl5 -0.00197 -0.00257 -0.00248
Cl6 -0.00091 -0.00119 0.00105
Cl7 0.00328 -0.00686 -0.00522
Cl8 0.00020 0.00001 0.00006
Cl9 -0.00041 -0.00069 -0.00031
Cl10 0.00092 -0.00162 0.00150
Cl11 -0.00084 -0.00209 -0.00089
Cl12 -0.00097 -0.00053 0.00195
Cl13 -0.00011 -0.00052 -0.00091
Cl14 -0.00002 0.00151 -0.00016
Cl15 0.00317 -0.00507 -0.00351
Cl16 -0.00017 -0.00131 -0.00035
Cl17 -0.00413 -0.00326 -0.00533
Cl18 -0.00014 0.00107 -0.00147
Cl19 0.00014 0.00031 -0.00078
Cl20 -0.00611 -0.00360 0.00261
Cl21 0.00028 0.00124 -0.00050
Cl22 0.00139 -0.00429 0.00343
Cl23 -0.00011 0.00036 0.00009
Cl24 0.01121 0.03705 0.00210
Cl25 -0.00012 -0.00020 0.00072
Cl26 -0.00015 -0.00073 -0.00036
Cl27 -0.00001 0.00013 0.00080
Cl28 -0.00537 -0.00253 0.00202
Cl29 -0.00027 -0.00036 0.00098
Cl30 -0.00009 0.00024 0.00048
Cl31 0.00111 0.00070 0.00095
Cl32 0.00026 -0.00070 -0.00033
K1 0.00091 -0.00015 -0.00067
K2 -0.00049 -0.00006 -0.00054
Cu1 -0.00217 -0.00038 -0.00239
Cu2 0.00070 0.00014 -0.00050
Cu3 -0.00072 -0.00139 -0.00087
Cu4 0.00143 0.00087 0.00034
Ag1 0.00086 0.00158 0.00128
Ag2 0.00046 0.00042 -0.00028

Cl24 moved by 0.00290 0.00503 0.01383; energy -90911.255810
Li1 -0.00171 -0.00005 0.00236
Li2 -0.00087 0.00118 0.00097
Li3 -0.00014 0.00035 0.00061
Li4 0.00052 0.00112 -0.00022
Li5 -0.00036 -0.00050 0.00067
Li6 -0.00010 0.00023 -0.00103
Li7 -0.00015 -0.00067 0.00114
Li8 0.00004 0.00033 -0.00115
Li9 0.00058 -0.00028 0.00049
Li10 0.00005 -0.00112 -0.00139
Li11 -0.00021 0.00004 -0.00191
Li12 0.00008 0.00030 0.00401
Li13 0.00172 0.00048 0.00350
Li14 0.00079 0.00071 0.00406
Li15 0.00071 0.00064 0.00187
Li16 -0.00263 0.00192 0.00585
Li17 -0.00063 -0.00057 0.00141
Li18 -0.00132 -0.00030 0.00221
Li19 -0.00027 0.00055 0.00191
Na1 0.00066 -0.00005 -0.00178
Na2 0.00021 -0.00013 -0.00218
Na3 0.00079 0.00059 -0.00065
Na4 -0.00039 0.00016 -0.00289
Na5 -0.00065 0.00036 -0.00062
Cl1 -0.00209 0.00001 0.01641
Cl2 -0.00103 0.00004 0.00298
Cl3 -0.00004 -0.00063 -0.00045
Cl4 0.00040 0.00045 0.00080
Cl5 0.00257 0.00340 0.00099
Cl6 -0.00097 -0.00023 0.00161
Cl7 -0.00268 0.00578 -0.00065
Cl8 0.00046 0.00054 0.00199
Cl9 -0.00039 0.00019 -0.00151
Cl10 0.00016 -0.00125 -0.00015
Cl11 -0.00034 0.00078 -0.00212
Cl12 -0.00108 -0.00023 0.00260
Cl13 0.00000 0.00042 -0.00190
Cl14 0.00921 -0.00355 -0.00102
Cl15 -0.00288 0.00464 0.00025
Cl16 -0.00016 -0.00025 -0.00025
Cl17 0.00490 0.00529 0.00379
Cl18 0.00313 -0.00124 -0.00234
Cl19 0.00012 -0.00013 -0.00075
Cl20 0.00015 -0.00079 -0.00244
Cl21 -0.00233 0.00021 0.00907
Cl22 0.00020 -0.00299 0.00038
Cl23 0.00038 -0.00037 0.00109
Cl24 -0.01594 -0.01393 -0.05261
Cl25 -0.00031 -0.00056 0.00084
Cl26 -0.00009 0.00032 0.00009
Cl27 0.00003 -0.00047 0.00154
Cl28 -0.00054 -0.00064 -0.00145
Cl29 -0.00039 -0.00041 0.00138
Cl30 -0.00045 0.00065 0.00160
Cl31 0.00140 0.00041 0.00170
Cl32 0.00009 -0.00001 -0.00033
K1 0.00085 -0.00028 -0.00131
K2 -0.00104 -0.00015 -0.00193
Cu1 -0.00184 -0.00032 -0.00215
Cu2 0.00093 0.00018 -0.00124
Cu3 0.00852 0.00080 0.00912
Cu4 0.00188 -0.00085 0.00104
Ag1 0.00110 -0.00003 -0.00103
Ag2 0.00143 -0.00006 -0.00089

Cl24 moved by -0.00290 -0.00503 -0.01383; energy -90911.255852
Li1 0.00122 -0.00001 -0.00091
Li2 0.00039 -0.00124 -0.00054
Li3 0.00036 0.00001 0.00083
Li4 -0.00036 -0.00075 0.00059
Li5 0.00007 0.00069 -0.00031
Li6 0.00005 -0.00019 0.00028
Li7 0.00017 0.00073 0.00036
Li8 0.00005 0.00035 0.00022
Li9 -0.00058 0.00011 0.00115
Li10 -0.00028 0.00121 0.00118
Li11 0.00088 -0.00001 0.00091
Li12 -0.00050 -0.00054 -0.00186
Li13 -0.00152 -0.00073 -0.00116
Li14 0.00000 -0.00092 -0.00149
Li15 -0.00021 -0.00035 -0.00058
Li16 0.00267 -0.00156 -0.00266
Li17 -0.00008 0.00064 0.00034
Li18 0.00042 0.00038 -0.00045
Li19 -0.00044 -0.00008 -0.00037
Na1 -0.00109 0.00043 0.00016
Na2 0.00102 -0.00041 0.00053
Na3 -0.00022 -0.00126 -0.00007
Na4 0.00023 -0.00020 0.00054
Na5 0.00043 -0.00013 0.00048
Cl1 0.00293 -0.00112 -0.01508
Cl2 -0.00044 -0.00031 0.00121
Cl3 0.00030 -0.00093 -0.00045
Cl4 -0.00048 0.00009 -0.00100
Cl5 -0.00226 -0.00368 -0.00185
Cl6 -0.00059 -0.00085 0.00062
Cl7 0.00220 -0.00550 -0.00238
Cl8 -0.00021 -0.00057 -0.00103
Cl9 -0.00045 -0.00017 0.00061
Cl10 0.00048 0.00068 0.00026
Cl11 -0.00049 -0.00088 0.00020
Cl12 -0.00080 -0.00026 0.00099
Cl13 -0.00021 0.00019 -0.00005
Cl14 -0.00914 0.00321 0.00085
Cl15 0.00248 -0.00457 -0.00168
Cl16 0.00009 -0.00036 -0.00050
Cl17 -0.00519 -0.00528 -0.00511
Cl18 -0.00320 0.00091 -0.00035
Cl19 0.00046 -0.00022 -0.00067
Cl20 0.00023 0.00087 0.00045
Cl21 0.00240 -0.00027 -0.01031
Cl22 -0.00041 0.00275 -0.00101
Cl23 -0.00074 0.00025 -0.00085
Cl24 0.01421 0.01441 0.04924
Cl25 0.00021 0.00006 -0.00008
Cl26 0.00010 -0.00029 -0.00073
Cl27 0.00003 0.00068 -0.00060
Cl28 0.00022 0.00076 0.00058
Cl29 -0.00016 -0.00029 0.00023
Cl30 0.00014 -0.00008 0.00002
Cl31 0.00086 0.00101 0.00017
Cl32 0.00014 -0.00016 -0.00048
K1 0.00092 -0.00024 0.00003
K2 -0.00011 0.00033 0.00015
Cu1 -0.00202 -0.00070 -0.00162
Cu2 0.00064 0.00019 0.00006
Cu3 -0.00642 0.00001 -0.00759
Cu4 0.00087 0.00056 -0.00012
Ag1 0.00026 0.00315 0.00118
Ag2 0.00051 0.00042 -0.00047

Cl25 moved by 0.01500 0.00000 0.00000; energy -90911.255792
Li1 -0.00044 0.00009 0.00062
Li2 -0.00175 0.00038 -0.00013
Li3 0.00909 -0.00179 0.00778
Li4 0.01234 -0.00196 -0.00494
Li5 0.00104 0.00014 0.00020
Li6 -0.00218 -0.00047 0.00009
Li7 -0.00071 0.00023 0.00103
Li8 0.00403 0.00306 -0.00096
Li9 0.00002 -0.00096 0.00093
Li10 -0.00002 -0.00030 -0.00031
Li11 0.00004 0.00116 -0.00067
Li12 -0.00029 -0.00007 0.00113
Li13 0.00069 -0.00072 0.00182
Li14 0.00006 -0.00002 0.00157
Li15 0.00051 0.00001 0.00064
Li16 -0.00017 0.00022 0.00147
Li17 -0.00054 0.00011 0.00095
Li18 0.00015 -0.00003 0.00112
Li19 -0.00106 0.00048 0.00001
Na1 0.00223 0.00454 -0.00056
Na2 -0.00113 -0.00062 -0.00093
Na3 -0.00028 -0.00025 -0.00070
Na4 -0.00038 0.00078 -0.00158
Na5 0.00020 -0.00009 0.00013
Cl1 0.00059 -0.00069 0.00042
Cl2 -0.00090 -0.00077 0.00180
Cl3 -0.00004 -0.00061 -0.00042
Cl4 0.00063 0.00015 -0.00011
Cl5 0.00023 -0.00027 -0.00071
Cl6 0.00012 -0.00069 0.00062
Cl7 -0.00007 0.00004 -0.00160
Cl8 0.00067 -0.00034 0.00063
Cl9 -0.00075 -0.00005 -0.00008
Cl10 0.00037 -0.00028 0.00019
Cl11 -0.00026 -0.00016 -0.00121
Cl12 -0.00028 0.00173 0.00486
Cl13 0.00030 0.00046 -0.00066
Cl14 -0.00018 0.00001 -0.00008
Cl15 -0.00078 0.00041 -0.00084
Cl16 -0.00058 -0.00031 -0.00075
Cl17 0.00071 -0.00023 -0.00072
Cl18 0.00022 -0.00039 -0.00057
Cl19 -0.00048 -0.00150 0.00026
Cl20 0.00033 0.00001 -0.00104
Cl21 0.00533 0.00439 -0.00304
Cl22 0.00136 -0.00036 -0.00077
Cl23 0.00771 -0.00251 0.00123
Cl24 -0.00031 0.00015 -0.00162
Cl25 -0.05966 -0.00069 0.01008
Cl26 0.00065 -0.00496 -0.00222
Cl27 0.00467 -0.00105 0.00211
Cl28 -0.00152 0.00004 -0.00458
Cl29 0.00064 0.00030 0.00034
Cl30 -0.00070 0.00093 0.00085
Cl31 -0.00030 -0.00052 0.00215
Cl32 0.00473 0.00603 0.00508
K1 0.01341 -0.00398 -0.01435
K2 -0.00051 -0.00012 -0.00089
Cu1 -0.00137 -0.00035 -0.00225
Cu2 0.00092 0.00006 -0.00100
Cu3 0.00059 0.00046 0.00033
Cu4 0.00114 -0.00011 0.00056
Ag1 0.00046 0.00177 0.00030
Ag2 0.00146 0.00009 -0.00096

Cl25 moved by -0.01500 0.00000 0.00000; energy -90911.255792
Li1 -0.00005 -0.00014 0.00085
Li2 0.00147 -0.00050 0.00088
Li3 -0.00860 0.00202 -0.00580
Li4 -0.01321 0.00263 0.00595
Li5 -0.00133 0.00005 0.00017
Li6 0.00213 0.00050 -0.00085
Li7 0.00073 -0.00019 0.00049
Li8 -0.00400 -0.00235 0.00002
Li9 -0.00003 0.00078 0.00072
Li10 -0.00021 0.00038 0.00010
Li11 0.00063 -0.00112 -0.00035
Li12 -0.00010 -0.00007 0.00102
Li13 -0.00058 0.00048 0.00058
Li14 0.00071 -0.00025 0.00102
Li15 -0.00002 0.00029 0.00065
Li16 0.00035 0.00012 0.00169
Li17 -0.00016 -0.00003 0.00081
Li18 -0.00105 0.00010 0.00064
Li19 0.00036 -0.00001 0.00153
Na1 -0.00261 -0.00416 -0.00106
Na2 0.00235 0.00009 -0.00072
Na3 0.00085 -0.00043 -0.00002
Na4 0.00022 -0.00083 -0.00078
Na5 -0.00042 0.00032 -0.00029
Cl1 0.00032 -0.00042 0.00052
Cl2 -0.00057 0.00051 0.00239
Cl3 0.00030 -0.00094 -0.00048
Cl4 -0.00071 0.00041 -0.00009
Cl5 0.00002 -0.00009 -0.00019
Cl6 -0.00169 -0.00039 0.00161
Cl7 -0.00037 0.00016 -0.00144
Cl8 -0.00042 0.00031 0.00033
Cl9 -0.00009 0.00006 -0.00082
Cl10 0.00027 -0.00030 -0.00007
Cl11 -0.00057 0.00006 -0.00072
Cl12 -0.00159 -0.00224 -0.00130
Cl13 -0.00051 0.00016 -0.00130
Cl14 0.00020 -0.00033 -0.00008
Cl15 0.00034 -0.00029 -0.00059
Cl16 0.00050 -0.00030 0.00000
Cl17 -0.00086 0.00038 -0.00047
Cl18 -0.00031 0.00006 -0.00214
Cl19 0.00105 0.00118 -0.00171
Cl20 0.00001 0.00004 -0.00092
Cl21 -0.00543 -0.00456 0.00215
Cl22 -0.00159 0.00013 0.00014
Cl23 -0.00786 0.00231 -0.00095
Cl24 -0.00070 0.00012 -0.00097
Cl25 0.05991 0.00019 -0.00997
Cl26 -0.00062 0.00501 0.00158
Cl27 -0.00473 0.00131 -0.00122
Cl28 0.00127 0.00011 0.00364
Cl29 -0.00119 -0.00099 0.00126
Cl30 0.00039 -0.00036 0.00078
Cl31 0.00259 0.00190 -0.00023
Cl32 -0.00446 -0.00610 -0.00581
K1 -0.01131 0.00332 0.01246
K2 -0.00065 0.00030 -0.00089
Cu1 -0.00250 -0.00067 -0.00152
Cu2 0.00064 0.00031 -0.00017
Cu3 0.00050 0.00054 0.00014
Cu4 0.00161 -0.00017 0.00036
Ag1 0.00090 0.00136 -0.00015
Ag2 0.00048 0.00027 -0.00041

Cl25 moved by 0.00391 0.01448 0.00000; energy -90911.255730
Li1 0.00041 -0.00015 0.00164
Li2 -0.00091 0.00042 0.00105
Li3 0.00094 0.00366 0.00085
Li4 0.00086 0.00339 0.00014
Li5 0.00013 0.00004 -0.00141
Li6 -0.00118 0.00057 -0.00003
Li7 0.00093 -0.00027 0.00005
Li8 0.00388 0.01499 -0.00082
Li9 -0.00052 -0.00239 0.00067
Li10 -0.00056 -0.00218 -0.00017
Li11 0.00125 -0.00064 -0.00071
Li12 -0.00021 -0.00025 0.00113
Li13 -0.00026 -0.00027 0.00267
Li14 0.00028 0.00001 0.00123
Li15 0.00024 0.00005 0.00060
Li16 0.00007 0.00013 0.00168
Li17 -0.00031 0.00008 0.00077
Li18 -0.00037 0.00010 0.00095
Li19 -0.00099 0.00063 -0.00042
Na1 0.00425 0.01945 0.00101
Na2 -0.00019 -0.00014 -0.00133
Na3 0.00013 -0.00011 -0.00020
Na4 0.00080 -0.00046 -0.00072
Na5 -0.00043 0.00014 0.00057
Cl1 0.00017 -0.00023 0.00034
Cl2 -0.00139 0.00104 0.00297
Cl3 0.00020 -0.00043 -0.00045
Cl4 -0.00009 0.00105 -0.00027
Cl5 0.00018 -0.00007 -0.00045
Cl6 -0.00076 -0.00068 0.00126
Cl7 -0.00021 0.00005 -0.00141
Cl8 0.00013 0.00072 0.00045
Cl9 -0.00051 -0.00007 0.00016
Cl10 0.00027 -0.00054 0.00015
Cl11 -0.00048 -0.00006 -0.00053
Cl12 0.00110 0.00123 0.00608
Cl13 0.00008 0.00125 -0.00090
Cl14 0.00013 -0.00019 -0.00049
Cl15 -0.00003 0.00097 -0.00066
Cl16 -0.00006 -0.00070 -0.00035
Cl17 -0.00019 0.00103 -0.00064
Cl18 -0.00021 -0.00064 -0.00144
Cl19 -0.00145 0.00492 -0.00472
Cl20 0.00019 0.00007 -0.00111
Cl21 0.00564 0.00338 -0.00323
Cl22 0.00021 -0.00082 -0.00027
Cl23 -0.00075 -0.00126 0.00013
Cl24 -0.00049 0.00010 -0.00168
Cl25 -0.01596 -0.06601 -0.00123
Cl26 -0.00430 0.00779 0.00337
Cl27 -0.00002 -0.00087 0.00059
Cl28 -0.00048 -0.00201 -0.00115
Cl29 0.00054 -0.00004 0.00008
Cl30 0.00046 0.00243 0.00074
Cl31 -0.00058 0.00485 -0.00607
Cl32 0.00738 0.00547 0.00617
K1 0.00066 0.00013 -0.00057
K2 -0.00076 -0.00089 -0.00080
Cu1 -0.00152 0.00089 -0.00179
Cu2 0.00050 -0.00055 -0.00036
Cu3 0.00060 0.00047 0.00046
Cu4 0.00130 -0.00009 0.00010
Ag1 0.00099 0.00143 -0.00024
Ag2 0.00131 0.00005 -0.00145

Cl25 moved by -0.00391 -0.01448 0.00000; energy -90911.255738
Li1 -0.00092 0.00009 -0.00018
Li2 0.00064 -0.00056 -0.00028
Li3 -0.00077 -0.00327 0.00053
Li4 -0.00062 -0.00302 0.00019
Li5 -0.00042 0.00016 0.00176
Li6 0.00112 -0.00052 -0.00072
Li7 -0.00091 0.00032 0.00145
Li8 -0.00343 -0.01277 -0.00023
Li9 0.00051 0.00222 0.00097
Li10 0.00033 0.00226 -0.00005
Li11 -0.00059 0.00067 -0.00030
Li12 -0.00019 0.00010 0.00102
Li13 0.00039 0.00002 -0.00027
Li14 0.00049 -0.00029 0.00137
Li15 0.00026 0.00025 0.00069
Li16 0.00010 0.00020 0.00148
Li17 -0.00040 0.00000 0.00098
Li18 -0.00053 -0.00003 0.00082
Li19 0.00028 -0.00016 0.00195
Na1 -0.00505 -0.02074 -0.00287
Na2 0.00142 -0.00040 -0.00034
Na3 0.00043 -0.00056 -0.00053
Na4 -0.00094 0.00042 -0.00164
Na5 0.00021 0.00009 -0.00072
Cl1 0.00074 -0.00088 0.00061
Cl2 -0.00007 -0.00132 0.00121
Cl3 0.00006 -0.00113 -0.00046
Cl4 0.00002 -0.00050 0.00007
Cl5 0.00007 -0.00029 -0.00046
Cl6 -0.00081 -0.00040 0.00098
Cl7 -0.00023 0.00014 -0.00163
Cl8 0.00012 -0.00075 0.00051
Cl9 -0.00033 0.00008 -0.00106
Cl10 0.00036 -0.00004 -0.00003
Cl11 -0.00036 -0.00005 -0.00140
Cl12 -0.00300 -0.00173 -0.00254
Cl13 -0.00030 -0.00063 -0.00105
Cl14 -0.00011 -0.00013 0.00033
Cl15 -0.00042 -0.00085 -0.00077
Cl16 -0.00001 0.00008 -0.00040
Cl17 0.00004 -0.00088 -0.00055
Cl18 0.00012 0.00032 -0.00127
Cl19 0.00207 -0.00535 0.00337
Cl20 0.00015 -0.00001 -0.00086
Cl21 -0.00576 -0.00350 0.00233
Cl22 -0.00042 0.00058 -0.00039
Cl23 0.00036 0.00115 0.00011
Cl24 -0.00052 0.00017 -0.00091
Cl25 0.01603 0.06542 0.00228
Cl26 0.00421 -0.00762 -0.00394
Cl27 0.00009 0.00107 0.00036
Cl28 0.00021 0.00216 0.00016
Cl29 -0.00108 -0.00066 0.00152
Cl30 -0.00076 -0.00185 0.00089
Cl31 0.00281 -0.00339 0.00784
Cl32 -0.00700 -0.00555 -0.00685
K1 0.00100 -0.00061 -0.00061
K2 -0.00039 0.00106 -0.00098
Cu1 -0.00234 -0.00190 -0.00198
Cu2 0.00106 0.00092 -0.00082
Cu3 0.00050 0.00054 0.00000
Cu4 0.00145 -0.00019 0.00081
Ag1 0.00037 0.00170 0.00040
Ag2 0.00062 0.00030 0.00009

Cl25 moved by 0.00290 0.00503 0.01383; energy -90911.255754
Li1 -0.00028 0.00013 0.00044
Li2 -0.00042 0.00018 0.00065
Li3 0.00865 -0.00137 0.01367
Li4 -0.00441 0.00241 0.00482
Li5 -0.00003 -0.00115 -0.00099
Li6 -0.00098 0.00031 0.00094
Li7 0.00049 -0.00018 0.00044
Li8 0.00125 0.00528 0.00199
Li9 -0.00009 -0.00115 0.00112
Li10 -0.00042 -0.00078 0.00028
Li11 0.00047 -0.00007 0.00020
Li12 -0.00024 -0.00006 0.00058
Li13 0.00053 0.00090 0.00124
Li14 0.00158 -0.00050 0.00029
Li15 0.00027 0.00008 -0.00015
Li16 0.00004 0.00015 0.00095
Li17 -0.00017 0.00002 0.00015
Li18 -0.00119 0.00018 -0.00058
Li19 -0.00088 0.00036 -0.00045
Na1 0.00186 0.00957 0.00137
Na2 -0.00016 -0.00045 -0.00019
Na3 0.00012 -0.00013 -0.00063
Na4 -0.00014 0.00029 -0.00026
Na5 0.00020 0.00034 -0.00070
Cl1 0.00059 -0.00070 0.00072
Cl2 -0.00118 0.00101 0.00218
Cl3 0.00008 -0.00061 0.00013
Cl4 -0.00001 0.00058 -0.00101
Cl5 0.00006 0.00016 0.00090
Cl6 -0.00125 -0.00021 0.00180
Cl7 -0.00027 0.00020 -0.00082
Cl8 0.00018 0.00021 -0.00018
Cl9 -0.00017 0.00035 0.00075
Cl10 0.00040 -0.00045 0.00082
Cl11 -0.00047 0.00030 -0.00016
Cl12 0.00251 0.00358 0.00712
Cl13 0.00020 0.00063 -0.00029
Cl14 -0.00001 -0.00053 0.00065
Cl15 -0.00030 0.00042 -0.00039
Cl16 -0.00015 -0.00034 0.00066
Cl17 -0.00010 0.00037 -0.00056
Cl18 0.00059 -0.00059 -0.00053
Cl19 0.00040 -0.00175 -0.00103
Cl20 0.00015 -0.00008 -0.00046
Cl21 0.00050 0.00000 -0.00193
Cl22 -0.00025 -0.00025 -0.00036
Cl23 0.00082 -0.00078 -0.00110
Cl24 -0.00067 -0.00015 -0.00087
Cl25 -0.00295 -0.02706 -0.06028
Cl26 -0.00283 0.00573 0.00065
Cl27 0.00175 -0.00065 -0.00004
Cl28 -0.00381 -0.00018 0.01339
Cl29 -0.00039 -0.00085 0.00035
Cl30 0.00009 0.00103 -0.00006
Cl31 0.00167 -0.00466 0.00458
Cl32 0.00736 0.00668 0.00422
K1 -0.01084 0.00320 0.01179
K2 -0.00074 -0.00014 -0.00094
Cu1 -0.00180 -0.00016 -0.00196
Cu2 0.00063 -0.00003 0.00022
Cu3 0.00058 0.00068 -0.00027
Cu4 0.00133 -0.00043 -0.00049
Ag1 0.00087 0.00139 -0.00037
Ag2 0.00141 -0.00030 -0.00200

Cl25 moved by -0.00290 -0.00503 -0.01383; energy -90911.255749
Li1 -0.00022 -0.00019 0.00104
Li2 0.00014 -0.00030 0.00013
Li3 -0.00776 0.00144 -0.01149
Li4 0.00446 -0.00204 -0.00448
Li5 -0.00026 0.00133 0.00136
Li6 0.00092 -0.00026 -0.00169
Li7 -0.00047 0.00023 0.00107
Li8 -0.00115 -0.00452 -0.00299
Li9 0.00008 0.00097 0.00052
Li10 0.00019 0.00085 -0.00050
Li11 0.00020 0.00010 -0.00122
Li12 -0.00016 -0.00009 0.00158
Li13 -0.00041 -0.00113 0.00117
Li14 -0.00079 0.00022 0.00230
Li15 0.00023 0.00022 0.00144
Li16 0.00013 0.00018 0.00221
Li17 -0.00054 0.00006 0.00160
Li18 0.00028 -0.00011 0.00234
Li19 0.00017 0.00010 0.00200
Na1 -0.00233 -0.00949 -0.00294
Na2 0.00138 -0.00009 -0.00148
Na3 0.00045 -0.00054 -0.00011
Na4 -0.00001 -0.00033 -0.00210
Na5 -0.00043 -0.00011 0.00054
Cl1 0.00032 -0.00041 0.00022
Cl2 -0.00029 -0.00128 0.00201
Cl3 0.00019 -0.00095 -0.00103
Cl4 -0.00006 -0.00003 0.00081
Cl5 0.00018 -0.00052 -0.00180
Cl6 -0.00031 -0.00087 0.00043
Cl7 -0.00017 0.00000 -0.00222
Cl8 0.00006 -0.00024 0.00115
Cl9 -0.00066 -0.00033 -0.00166
Cl10 0.00023 -0.00013 -0.00070
Cl11 -0.00036 -0.00039 -0.00178
Cl12 -0.00453 -0.00422 -0.00369
Cl13 -0.00041 0.00000 -0.00167
Cl14 0.00004 0.00021 -0.00081
Cl15 -0.00014 -0.00030 -0.00105
Cl16 0.00008 -0.00027 -0.00140
Cl17 -0.00005 -0.00022 -0.00064
Cl18 -0.00067 0.00026 -0.00218
Cl19 0.00018 0.00143 -0.00041
Cl20 0.00019 0.00014 -0.00151
Cl21 -0.00049 -0.00003 0.00096
Cl22 0.00003 0.00001 -0.00029
Cl23 -0.00120 0.00067 0.00135
Cl24 -0.00034 0.00042 -0.00173
Cl25 0.00195 0.02696 0.06046
Cl26 0.00280 -0.00564 -0.00130
Cl27 -0.00169 0.00087 0.00100
Cl28 0.00340 0.00031 -0.01391
Cl29 -0.00015 0.00015 0.00127
Cl30 -0.00041 -0.00047 0.00169
Cl31 0.00060 0.00617 -0.00271
Cl32 -0.00696 -0.00669 -0.00495
K1 0.01310 -0.00379 -0.01342
K2 -0.00041 0.00032 -0.00085
Cu1 -0.00207 -0.00086 -0.00184
Cu2 0.00093 0.00040 -0.00140
Cu3 0.00052 0.00033 0.00074
Cu4 0.00143 0.00015 0.00141
Ag1 0.00049 0.00174 0.00052
Ag2 0.00052 0.00066 0.00064

Cl26 moved by 0.01500 0.00000 0.00000; energy -90911.255859
Li1 -0.00083 0.00014 0.00094
Li2 -0.00010 -0.00045 0.00022
Li3 -0.00029 0.00118 0.00032
Li4 0.00286 -0.00078 0.00016
Li5 0.00409 -0.00029 0.00172
Li6 -0.00221 -0.00022 -0.00013
Li7 0.00299 -0.00012 0.00041
Li8 0.00874 -0.00189 -0.00437
Li9 -0.00207 -0.00053 0.00091
Li10 0.00295 0.00041 -0.00008
Li11 -0.00007 0.00094 -0.00082
Li12 0.00076 -0.00007 0.00112
Li13 0.00012 -0.00064 0.00129
Li14 0.00099 -0.00058 0.00181
Li15 -0.00026 0.00029 0.00014
Li16 0.00001 0.00017 0.00165
Li17 -0.00063 0.00012 0.00106
Li18 -0.00056 0.00015 0.00075
Li19 -0.00174 0.00065 0.00037
Na1 -0.00019 -0.00008 -0.00079
Na2 0.00074 -0.00063 -0.00080
Na3 0.00014 -0.00021 -0.00072
Na4 0.00298 -0.00032 0.00117
Na5 -0.00031 0.00016 0.00005
Cl1 0.00039 -0.00057 0.00063
Cl2 -0.00002 -0.00018 0.00199
Cl3 0.00027 -0.00081 -0.00050
Cl4 0.00769 -0.00178 0.00177
Cl5 -0.00010 0.00004 -0.00046
Cl6 -0.00065 -0.00047 0.00117
Cl7 -0.00003 0.00013 -0.00187
Cl8 -0.00047 -0.00143 0.00152
Cl9 -0.00012 -0.00018 0.00030
Cl10 -0.00003 -0.00039 0.00008
Cl11 -0.00124 -0.00015 -0.00399
Cl12 -0.00123 -0.00009 0.00164
Cl13 0.00097 0.00013 -0.00132
Cl14 0.00017 0.00000 0.00017
Cl15 0.00191 0.00347 0.00263
Cl16 0.00014 -0.00036 -0.00048
Cl17 0.00046 -0.00336 -0.00205
Cl18 0.00059 -0.00042 -0.00144
Cl19 0.00098 -0.00042 -0.00061
Cl20 0.00026 -0.00008 -0.00118
Cl21 -0.00061 0.00067 -0.00044
Cl22 0.00523 0.00383 -0.00293
Cl23 0.00048 -0.00034 0.00017
Cl24 -0.00095 0.00042 -0.00141
Cl25 0.00057 -0.00482 -0.00114
Cl26 -0.05093 0.00361 0.00326
Cl27 0.00189 0.00254 0.00321
Cl28 -0.00092 -0.00110 0.00033
Cl29 0.00047 -0.00042 0.00070
Cl30 0.00712 0.00495 -0.00315
Cl31 0.00071 0.00038 -0.00015
Cl32 0.00749 -0.00212 0.00053
K1 0.00044 -0.00005 -0.00028
K2 -0.00019 -0.00016 -0.00045
Cu1 -0.00157 -0.00040 -0.00190
Cu2 -0.00123 0.00065 -0.00113
Cu3 0.00073 0.00041 0.00021
Cu4 0.00188 -0.00027 0.00084
Ag1 0.00054 0.00154 0.00014
Ag2 0.00080 0.00022 -0.00077

Cl26 moved by -0.01500 0.00000 0.00000; energy -90911.255860
Li1 0.00033 -0.00020 0.00053
Li2 -0.00018 0.00034 0.00055
Li3 0.00052 -0.00081 0.00114
Li4 -0.00271 0.00112 0.00022
Li5 -0.00425 0.00042 -0.00109
Li6 0.00214 0.00027 -0.00060
Li7 -0.00344 0.00030 0.00144
Li8 -0.00799 0.00231 0.00292
Li9 0.00207 0.00035 0.00073
Li10 -0.00318 -0.00029 -0.00013
Li11 0.00073 -0.00091 -0.00019
Li12 -0.00116 -0.00007 0.00103
Li13 0.00000 0.00040 0.00110
Li14 -0.00022 0.00030 0.00077
Li15 0.00076 0.00000 0.00115
Li16 0.00017 0.00017 0.00151
Li17 -0.00008 -0.00005 0.00069
Li18 -0.00035 -0.00008 0.00101
Li19 0.00103 -0.00019 0.00116
Na1 -0.00023 0.00044 -0.00084
Na2 0.00049 0.00010 -0.00086
Na3 0.00043 -0.00045 -0.00001
Na4 -0.00319 0.00030 -0.00369
Na5 0.00009 0.00007 -0.00021
Cl1 0.00052 -0.00054 0.00032
Cl2 -0.00144 -0.00007 0.00219
Cl3 -0.00001 -0.00074 -0.00040
Cl4 -0.00796 0.00240 -0.00202
Cl5 0.00035 -0.00040 -0.00044
Cl6 -0.00092 -0.00062 0.00106
Cl7 -0.00040 0.00007 -0.00117
Cl8 0.00073 0.00137 -0.00054
Cl9 -0.00072 0.00020 -0.00120
Cl10 0.00067 -0.00020 0.00003
Cl11 0.00043 0.00005 0.00202
Cl12 -0.00065 -0.00039 0.00196
Cl13 -0.00119 0.00049 -0.00063
Cl14 -0.00015 -0.00031 -0.00033
Cl15 -0.00233 -0.00331 -0.00402
Cl16 -0.00021 -0.00025 -0.00027
Cl17 -0.00059 0.00352 0.00085
Cl18 -0.00068 0.00008 -0.00126
Cl19 -0.00040 0.00008 -0.00081
Cl20 0.00008 0.00014 -0.00079
Cl21 0.00060 -0.00074 -0.00052
Cl22 -0.00554 -0.00416 0.00234
Cl23 -0.00084 0.00021 0.00008
Cl24 -0.00006 -0.00015 -0.00118
Cl25 -0.00070 0.00433 0.00191
Cl26 0.05069 -0.00347 -0.00377
Cl27 -0.00184 -0.00236 -0.00231
Cl28 0.00061 0.00128 -0.00124
Cl29 -0.00102 -0.00029 0.00090
Cl30 -0.00732 -0.00428 0.00469
Cl31 0.00154 0.00104 0.00206
Cl32 -0.00709 0.00190 -0.00132
K1 0.00133 -0.00046 -0.00101
K2 -0.00095 0.00034 -0.00134
Cu1 -0.00229 -0.00061 -0.00188
Cu2 0.00279 -0.00028 -0.00003
Cu3 0.00037 0.00060 0.00025
Cu4 0.00087 -0.00002 0.00008
Ag1 0.00082 0.00159 0.00001
Ag2 0.00114 0.00013 -0.00060

Cl26 moved by 0.00391 0.01448 0.00000; energy -90911.255914
Li1 0.00056 -0.00029 0.00018
Li2 -0.00049 -0.00189 0.00044
Li3 0.00124 -0.00032 0.00122
Li4 -0.00010 0.00057 0.00034
Li5 0.00064 0.00317 0.00027
Li6 -0.00102 0.00048 -0.00070
Li7 0.00062 0.00282 0.00071
Li8 0.00042 0.00355 -0.00031
Li9 -0.00105 0.00032 0.00058
Li10 0.00065 0.00355 -0.00020
Li11 0.00135 -0.00054 -0.00033
Li12 0.00003 -0.00017 -0.00011
Li13 -0.00038 -0.00193 0.00118
Li14 0.00011 -0.00012 0.00252
Li15 -0.00022 0.00049 -0.00023
Li16 0.00009 0.00002 0.00169
Li17 -0.00034 0.00017 0.00081
Li18 0.00009 0.00004 0.00170
Li19 -0.00106 0.00067 0.00137
Na1 -0.00063 -0.00151 -0.00087
Na2 0.00030 -0.00166 -0.00088
Na3 0.00006 -0.00017 -0.00095
Na4 0.00037 0.00210 -0.00116
Na5 0.00002 0.00018 -0.00016
Cl1 0.00047 -0.00081 0.00038
Cl2 -0.00052 0.00049 0.00176
Cl3 0.00016 -0.00073 -0.00060
Cl4 0.00000 -0.00079 0.00004
Cl5 0.00017 -0.00022 -0.00087
Cl6 -0.00069 -0.00010 0.00113
Cl7 -0.00018 0.00007 -0.00193
Cl8 -0.00135 0.00413 -0.00324
Cl9 -0.00051 -0.00044 -0.00051
Cl10 0.00026 -0.00035 0.00038
Cl11 -0.00067 -0.00126 -0.00100
Cl12 -0.00084 0.00031 0.00198
Cl13 0.00003 -0.00019 -0.00091
Cl14 0.00016 0.00047 -0.00001
Cl15 0.00371 0.00321 0.00375
Cl16 -0.00006 -0.00033 -0.00023
Cl17 -0.00326 0.00519 0.00224
Cl18 -0.00019 0.00062 -0.00146
Cl19 0.00021 0.00074 -0.00083
Cl20 0.00013 0.00002 -0.00069
Cl21 0.00057 0.00234 -0.00051
Cl22 0.00522 0.00257 -0.00304
Cl23 -0.00037 0.00088 0.00009
Cl24 -0.00034 0.00088 -0.00131
Cl25 -0.00465 0.00750 0.00364
Cl26 -0.00985 -0.04252 -0.00126
Cl27 0.00297 0.00213 0.00388
Cl28 -0.00161 0.00425 -0.00408
Cl29 -0.00002 -0.00100 0.00073
Cl30 0.00686 0.00309 -0.00290
Cl31 0.00083 0.00004 0.00136
Cl32 0.00006 -0.00121 -0.00035
K1 0.00130 -0.00050 -0.00123
K2 -0.00074 0.00009 0.00001
Cu1 -0.00174 -0.00060 -0.00236
Cu2 -0.00044 0.00064 0.00015
Cu3 0.00050 0.00042 0.00026
Cu4 0.00137 -0.00007 0.00044
Ag1 0.00078 0.00147 0.00068
Ag2 0.00103 0.00007 -0.00062

Cl26 moved by -0.00391 -0.01448 0.00000; energy -90911.255914
Li1 -0.00106 0.00024 0.00129
Li2 0.00022 0.00176 0.00033
Li3 -0.00103 0.00067 0.00023
Li4 0.00007 -0.00087 -0.00001
Li5 -0.00095 -0.00298 0.00008
Li6 0.00097 -0.00045 -0.00006
Li7 -0.00057 -0.00278 0.00079
Li8 -0.00038 -0.00284 -0.00060
Li9 0.00104 -0.00048 0.00107
Li10 -0.00068 -0.00262 -0.00003
Li11 -0.00069 0.00058 -0.00069
Li12 -0.00043 0.00003 0.00226
Li13 0.00050 0.00170 0.00121
Li14 0.00066 -0.00016 0.00007
Li15 0.00072 -0.00018 0.00152
Li16 0.00009 0.00032 0.00146
Li17 -0.00037 -0.00009 0.00095
Li18 -0.00100 0.00003 0.00006
Li19 0.00036 -0.00021 0.00018
Na1 0.00021 0.00189 -0.00075
Na2 0.00092 0.00113 -0.00078
Na3 0.00051 -0.00051 0.00023
Na4 -0.00050 -0.00215 -0.00116
Na5 -0.00024 0.00006 0.00001
Cl1 0.00044 -0.00030 0.00057
Cl2 -0.00095 -0.00075 0.00243
Cl3 0.00010 -0.00082 -0.00030
Cl4 -0.00004 0.00133 -0.00023
Cl5 0.00008 -0.00014 -0.00003
Cl6 -0.00087 -0.00098 0.00110
Cl7 -0.00025 0.00013 -0.00111
Cl8 0.00157 -0.00410 0.00414
Cl9 -0.00033 0.00046 -0.00040
Cl10 0.00037 -0.00023 -0.00026
Cl11 -0.00015 0.00116 -0.00098
Cl12 -0.00104 -0.00079 0.00162
Cl13 -0.00025 0.00080 -0.00105
Cl14 -0.00013 -0.00079 -0.00014
Cl15 -0.00408 -0.00306 -0.00510
Cl16 -0.00001 -0.00028 -0.00051
Cl17 0.00305 -0.00496 -0.00339
Cl18 0.00010 -0.00095 -0.00124
Cl19 0.00037 -0.00109 -0.00060
Cl20 0.00021 0.00003 -0.00128
Cl21 -0.00058 -0.00240 -0.00045
Cl22 -0.00554 -0.00284 0.00244
Cl23 0.00001 -0.00100 0.00016
Cl24 -0.00067 -0.00061 -0.00128
Cl25 0.00464 -0.00813 -0.00294
Cl26 0.00977 0.04239 0.00067
Cl27 -0.00295 -0.00194 -0.00299
Cl28 0.00135 -0.00416 0.00326
Cl29 -0.00053 0.00030 0.00088
Cl30 -0.00705 -0.00249 0.00446
Cl31 0.00143 0.00138 0.00054
Cl32 0.00013 0.00106 -0.00047
K1 0.00047 -0.00002 -0.00006
K2 -0.00041 0.00009 -0.00180
Cu1 -0.00212 -0.00042 -0.00142
Cu2 0.00199 -0.00026 -0.00133
Cu3 0.00059 0.00059 0.00020
Cu4 0.00139 -0.00021 0.00049
Ag1 0.00059 0.00166 -0.00052
Ag2 0.00091 0.00028 -0.00074

Cl26 moved by 0.00290 0.00503 0.01383; energy -90911.255877
Li1 0.00030 -0.00022 0.00049
Li2 -0.00037 -0.00071 0.00091
Li3 0.00036 0.00029 0.00203
Li4 0.00014 0.00017 0.00336
Li5 0.00214 0.00058 0.00559
Li6 -0.00101 0.00007 0.00075
Li7 -0.00020 0.00115 0.00405
Li8 -0.00185 0.00226 0.00440
Li9 -0.00096 -0.00002 0.00215
Li10 0.00042 0.00134 0.00305
Li11 0.00040 0.00016 0.00060
Li12 -0.00002 -0.00111 -0.00001
Li13 -0.00004 -0.00087 0.00164
Li14 0.00086 0.00067 0.00112
Li15 -0.00026 0.00031 -0.00054
Li16 0.00011 0.00009 0.00119
Li17 0.00073 -0.00014 -0.00004
Li18 -0.00060 0.00021 0.00050
Li19 -0.00060 0.00042 0.00090
Na1 -0.00040 -0.00034 -0.00052
Na2 0.00054 -0.00076 -0.00082
Na3 0.00005 -0.00038 -0.00149
Na4 0.00221 0.00019 0.00444
Na5 0.00034 0.00016 -0.00099
Cl1 0.00055 -0.00079 0.00125
Cl2 -0.00074 -0.00008 0.00230
Cl3 0.00007 -0.00089 0.00004
Cl4 0.00208 -0.00063 -0.00099
Cl5 0.00018 -0.00067 0.00018
Cl6 -0.00084 -0.00041 0.00222
Cl7 -0.00047 -0.00018 -0.00106
Cl8 0.00058 -0.00280 0.00113
Cl9 0.00021 -0.00037 0.00046
Cl10 0.00074 0.00002 0.00127
Cl11 -0.00303 0.00028 0.00927
Cl12 -0.00096 -0.00001 0.00243
Cl13 -0.00033 0.00028 -0.00101
Cl14 0.00027 0.00002 0.00066
Cl15 0.00441 0.00484 0.00318
Cl16 -0.00025 -0.00002 0.00041
Cl17 -0.00244 0.00446 0.00029
Cl18 -0.00010 0.00007 -0.00136
Cl19 0.00037 0.00011 -0.00163
Cl20 -0.00001 0.00041 -0.00033
Cl21 0.00016 0.00085 -0.00144
Cl22 -0.00013 -0.00060 -0.00156
Cl23 -0.00019 0.00018 -0.00070
Cl24 -0.00053 0.00047 -0.00092
Cl25 -0.00333 0.00592 0.00127
Cl26 -0.00544 -0.01612 -0.04528
Cl27 0.00372 0.00349 0.00345
Cl28 0.00009 -0.00241 -0.00008
Cl29 -0.00031 -0.00060 0.00098
Cl30 -0.00094 -0.00081 -0.00031
Cl31 -0.00004 0.00170 0.00488
Cl32 0.00192 -0.00093 -0.00164
K1 0.00128 -0.00061 -0.00115
K2 -0.00032 0.00064 -0.00168
Cu1 -0.00219 -0.00117 -0.00313
Cu2 0.00067 0.00033 -0.00063
Cu3 0.00064 0.00060 -0.00035
Cu4 0.00069 0.00007 -0.00124
Ag1 0.00068 0.00175 -0.00053
Ag2 0.00096 0.00012 -0.00142

Cl26 moved by -0.00290 -0.00503 -0.01383; energy -90911.255887
Li1 -0.00080 0.00017 0.00098
Li2 0.00008 0.00057 -0.00015
Li3 -0.00014 0.00007 -0.00058
Li4 0.00000 0.00010 -0.00299
Li5 -0.00205 -0.00054 -0.00469
Li6 0.00095 -0.00004 -0.00152
Li7 0.00010 -0.00108 -0.00248
Li8 0.00212 -0.00162 -0.00542
Li9 0.00095 -0.00014 -0.00049
Li10 -0.00062 -0.00118 -0.00328
Li11 0.00026 -0.00012 -0.00162
Li12 -0.00037 0.00095 0.00216
Li13 0.00017 0.00062 0.00077
Li14 -0.00009 -0.00095 0.00148
Li15 0.00075 -0.00001 0.00183
Li16 0.00007 0.00025 0.00197
Li17 -0.00143 0.00022 0.00180
Li18 -0.00031 -0.00014 0.00127
Li19 -0.00011 0.00005 0.00066
Na1 -0.00002 0.00072 -0.00111
Na2 0.00069 0.00024 -0.00084
Na3 0.00053 -0.00029 0.00076
Na4 -0.00267 -0.00012 -0.00733
Na5 -0.00057 0.00007 0.00084
Cl1 0.00035 -0.00031 -0.00030
Cl2 -0.00073 -0.00019 0.00189
Cl3 0.00020 -0.00066 -0.00095
Cl4 -0.00213 0.00118 0.00082
Cl5 0.00007 0.00031 -0.00108
Cl6 -0.00073 -0.00067 0.00002
Cl7 0.00003 0.00038 -0.00198
Cl8 -0.00033 0.00277 -0.00014
Cl9 -0.00104 0.00038 -0.00136
Cl10 -0.00011 -0.00060 -0.00115
Cl11 0.00212 -0.00038 -0.01093
Cl12 -0.00092 -0.00048 0.00117
Cl13 0.00011 0.00034 -0.00096
Cl14 -0.00024 -0.00033 -0.00082
Cl15 -0.00474 -0.00460 -0.00452
Cl16 0.00018 -0.00060 -0.00116
Cl17 0.00225 -0.00426 -0.00148
Cl18 0.00002 -0.00039 -0.00135
Cl19 0.00021 -0.00046 0.00020
Cl20 0.00035 -0.00035 -0.00164
Cl21 -0.00017 -0.00092 0.00048
Cl22 -0.00005 0.00040 0.00089
Cl23 -0.00016 -0.00030 0.00095
Cl24 -0.00049 -0.00020 -0.00168
Cl25 0.00327 -0.00649 -0.00050
Cl26 0.00534 0.01620 0.04443
Cl27 -0.00375 -0.00336 -0.00258
Cl28 -0.00039 0.00258 -0.00084
Cl29 -0.00023 -0.00010 0.00063
Cl30 0.00058 0.00135 0.00198
Cl31 0.00234 -0.00031 -0.00309
Cl32 -0.00173 0.00077 0.00081
K1 0.00048 0.00010 -0.00015
K2 -0.00083 -0.00047 -0.00012
Cu1 -0.00167 0.00017 -0.00064
Cu2 0.00089 0.00004 -0.00056
Cu3 0.00046 0.00040 0.00082
Cu4 0.00205 -0.00035 0.00215
Ag1 0.00068 0.00138 0.00068
Ag2 0.00097 0.00024 0.00005

Cl27 moved by 0.01500 0.00000 0.00000; energy -90911.255944
Li1 -0.00034 -0.00007 0.00082
Li2 0.00061 -0.00041 0.00101
Li3 -0.00124 0.00060 0.00054
Li4 0.00275 0.00042 -0.00021
Li5 -0.00067 0.00024 -0.00023
Li6 0.00836 -0.00126 -0.00481
Li7 0.00086 -0.00010 0.00080
Li8 -0.00174 -0.00014 -0.00063
Li9 -0.00046 0.00007 0.00111
Li10 -0.00010 -0.00040 0.00006
Li11 0.00047 -0.00053 -0.00060
Li12 0.00008 -0.00019 0.00118
Li13 -0.00011 -0.00002 0.00113
Li14 0.00072 -0.00021 0.00140
Li15 0.00006 0.00022 0.00085
Li16 0.00019 0.00018 0.00162
Li17 -0.00057 0.00009 0.00073
Li18 -0.00067 0.00007 0.00082
Li19 -0.00047 0.00032 0.00100
Na1 -0.00069 0.00104 -0.00109
Na2 0.00247 0.00652 -0.00014
Na3 0.00270 -0.00050 0.00058
Na4 0.00348 0.01031 -0.00200
Na5 -0.00121 0.00006 -0.00037
Cl1 -0.00005 -0.00049 0.00052
Cl2 -0.00037 -0.00033 0.00229
Cl3 0.00038 -0.00120 -0.00037
Cl4 0.00010 -0.00253 -0.00145
Cl5 -0.00010 -0.00004 -0.00036
Cl6 -0.00027 0.00101 0.00302
Cl7 -0.00009 0.00010 -0.00150
Cl8 -0.00031 0.00062 0.00055
Cl9 -0.00030 -0.00010 -0.00061
Cl10 0.00006 -0.00034 -0.00043
Cl11 -0.00070 -0.00006 -0.00079
Cl12 0.00081 -0.00458 0.00013
Cl13 -0.00002 0.00026 -0.00124
Cl14 0.00015 -0.00013 -0.00022
Cl15 0.00006 0.00014 -0.00064
Cl16 0.00076 -0.00046 -0.00072
Cl17 -0.00055 0.00039 -0.00078
Cl18 0.00009 -0.00018 -0.00169
Cl19 0.00093 -0.00035 -0.00095
Cl20 0.00016 0.00004 -0.00073
Cl21 -0.00052 -0.00125 0.00041
Cl22 -0.00123 -0.00016 -0.00181
Cl23 0.00429 0.00413 -0.00298
Cl24 -0.00069 0.00022 -0.00129
Cl25 0.00471 -0.00160 0.00177
Cl26 0.00188 0.00260 0.00243
Cl27 -0.03953 -0.01397 0.00303
Cl28 0.00001 -0.00005 0.00000
Cl29 0.00847 -0.00489 0.00458
Cl30 0.00067 0.00005 0.00056
Cl31 0.00732 0.00420 -0.00118
Cl32 0.00129 -0.00027 -0.00090
K1 -0.00122 -0.00060 -0.00099
K2 -0.00067 -0.00001 -0.00084
Cu1 -0.00400 0.00006 -0.00041
Cu2 0.00040 0.00144 -0.00022
Cu3 0.00064 0.00036 0.00028
Cu4 0.00195 -0.00012 0.00022
Ag1 0.00057 0.00115 -0.00004
Ag2 0.00042 0.00062 -0.00020

Cl27 moved by -0.01500 0.00000 0.00000; energy -90911.255940
Li1 -0.00016 0.00001 0.00065
Li2 -0.00090 0.00028 -0.00024
Li3 0.00146 -0.00023 0.00090
Li4 -0.00248 -0.00008 0.00077
Li5 0.00038 -0.00005 0.00059
Li6 -0.00902 0.00150 0.00463
Li7 -0.00083 0.00015 0.00071
Li8 0.00183 0.00081 -0.00031
Li9 0.00045 -0.00024 0.00053
Li10 -0.00013 0.00047 -0.00027
Li11 0.00020 0.00058 -0.00041
Li12 -0.00048 0.00005 0.00096
Li13 0.00024 -0.00021 0.00127
Li14 0.00006 -0.00007 0.00119
Li15 0.00043 0.00008 0.00044
Li16 -0.00002 0.00016 0.00153
Li17 -0.00014 -0.00001 0.00102
Li18 -0.00024 0.00000 0.00094
Li19 -0.00025 0.00014 0.00054
Na1 0.00028 -0.00067 -0.00054
Na2 -0.00114 -0.00699 -0.00151
Na3 -0.00215 -0.00015 -0.00140
Na4 -0.00372 -0.01024 -0.00036
Na5 0.00098 0.00018 0.00023
Cl1 0.00095 -0.00063 0.00044
Cl2 -0.00110 0.00006 0.00190
Cl3 -0.00011 -0.00034 -0.00054
Cl4 -0.00016 0.00308 0.00125
Cl5 0.00035 -0.00032 -0.00054
Cl6 -0.00129 -0.00210 -0.00080
Cl7 -0.00034 0.00009 -0.00154
Cl8 0.00056 -0.00065 0.00041
Cl9 -0.00054 0.00012 -0.00029
Cl10 0.00058 -0.00024 0.00055
Cl11 -0.00013 -0.00004 -0.00113
Cl12 -0.00268 0.00403 0.00345
Cl13 -0.00019 0.00035 -0.00072
Cl14 -0.00012 -0.00019 0.00006
Cl15 -0.00050 -0.00002 -0.00079
Cl16 -0.00083 -0.00016 -0.00003
Cl17 0.00040 -0.00024 -0.00042
Cl18 -0.00018 -0.00015 -0.00101
Cl19 -0.00036 0.00000 -0.00048
Cl20 0.00018 0.00001 -0.00124
Cl21 0.00051 0.00120 -0.00138
Cl22 0.00102 -0.00008 0.00111
Cl23 -0.00471 -0.00434 0.00330
Cl24 -0.00032 0.00005 -0.00130
Cl25 -0.00470 0.00105 -0.00095
Cl26 -0.00185 -0.00253 -0.00303
Cl27 0.04008 0.01378 -0.00266
Cl28 -0.00031 0.00020 -0.00088
Cl29 -0.00924 0.00433 -0.00308
Cl30 -0.00098 0.00052 0.00107
Cl31 -0.00493 -0.00270 0.00300
Cl32 -0.00107 0.00011 0.00009
K1 0.00299 0.00009 -0.00029
K2 -0.00047 0.00017 -0.00094
Cu1 0.00013 -0.00107 -0.00337
Cu2 0.00115 -0.00108 -0.00096
Cu3 0.00045 0.00064 0.00018
Cu4 0.00081 -0.00016 0.00069
Ag1 0.00079 0.00198 0.00019
Ag2 0.00152 -0.00027 -0.00117

Cl27 moved by 0.00391 0.01448 0.00000; energy -90911.255542
Li1 -0.00029 -0.00021 0.00082
Li2 -0.00021 -0.00014 0.00166
Li3 -0.00067 0.00061 0.00129
Li4 0.00108 0.00364 0.00030
Li5 -0.00057 0.00033 -0.00058
Li6 0.00074 0.00363 -0.00035
Li7 0.00009 -0.00003 -0.00041
Li8 -0.00077 0.00075 -0.00069
Li9 0.00073 -0.00031 0.00024
Li10 -0.00041 -0.00153 -0.00019
Li11 -0.00008 -0.00187 -0.00051
Li12 -0.00020 -0.00011 0.00108
Li13 0.00053 -0.00019 0.00197
Li14 0.00042 -0.00014 0.00131
Li15 0.00031 0.00022 0.00056
Li16 0.00030 0.00008 0.00190
Li17 -0.00056 0.00018 0.00040
Li18 -0.00052 -0.00001 0.00094
Li19 -0.00038 0.00040 0.00069
Na1 0.00051 -0.00040 -0.00082
Na2 0.00793 0.03172 0.00179
Na3 0.00081 0.00188 -0.00029
Na4 0.01086 0.03294 -0.00421
Na5 -0.00036 0.00020 0.00046
Cl1 0.00062 0.00081 -0.00134
Cl2 -0.00079 0.00059 0.00182
Cl3 0.00012 -0.00037 -0.00052
Cl4 -0.00308 0.00548 0.00278
Cl5 0.00017 0.00032 -0.00039
Cl6 0.00051 0.00098 0.00369
Cl7 -0.00015 0.00029 -0.00147
Cl8 0.00053 0.00194 0.00049
Cl9 -0.00040 -0.00004 -0.00034
Cl10 0.00017 -0.00065 0.00011
Cl11 -0.00052 -0.00007 -0.00056
Cl12 -0.00373 0.00221 0.00405
Cl13 -0.00014 0.00031 -0.00064
Cl14 -0.00003 -0.00011 -0.00021
Cl15 -0.00012 0.00063 -0.00067
Cl16 0.00004 -0.00075 -0.00027
Cl17 0.00009 0.00082 -0.00063
Cl18 0.00001 -0.00017 -0.00172
Cl19 0.00030 0.00062 -0.00076
Cl20 0.00014 -0.00008 -0.00105
Cl21 -0.00122 0.00329 -0.00359
Cl22 -0.00040 -0.00141 -0.00055
Cl23 0.00477 0.00308 -0.00301
Cl24 -0.00057 0.00014 -0.00189
Cl25 0.00002 -0.00126 0.00042
Cl26 0.00288 0.00210 0.00300
Cl27 -0.02392 -0.09010 0.00037
Cl28 -0.00022 -0.00024 -0.00048
Cl29 -0.00179 -0.00136 0.00029
Cl30 -0.00024 0.00085 0.00083
Cl31 0.00446 0.00145 -0.00082
Cl32 0.00022 -0.00068 -0.00032
K1 -0.00009 0.00017 -0.00111
K2 -0.00074 -0.00083 -0.00079
Cu1 -0.00182 0.00026 -0.00179
Cu2 0.00147 -0.00040 0.00028
Cu3 0.00042 0.00043 0.00077
Cu4 0.00178 -0.00027 -0.00020
Ag1 0.00048 0.00046 0.00009
Ag2 0.00146 -0.00006 -0.00123

Cl27 moved by -0.00391 -0.01448 0.00000; energy -90911.255539
Li1 -0.00021 0.00016 0.00065
Li2 -0.00007 0.00001 -0.00089
Li3 0.00089 -0.00025 0.00016
Li4 -0.00091 -0.00327 0.00007
Li5 0.00027 -0.00014 0.00094
Li6 -0.00074 -0.00361 -0.00045
Li7 -0.00007 0.00008 0.00192
Li8 0.00085 -0.00006 -0.00024
Li9 -0.00073 0.00014 0.00140
Li10 0.00018 0.00161 -0.00002
Li11 0.00075 0.00191 -0.00051
Li12 -0.00019 -0.00004 0.00106
Li13 -0.00041 -0.00005 0.00042
Li14 0.00036 -0.00014 0.00128
Li15 0.00019 0.00008 0.00073
Li16 -0.00012 0.00026 0.00126
Li17 -0.00015 -0.00011 0.00136
Li18 -0.00039 0.00008 0.00082
Li19 -0.00034 0.00006 0.00085
Na1 -0.00093 0.00077 -0.00081
Na2 -0.00720 -0.03462 -0.00370
Na3 -0.00022 -0.00256 -0.00041
Na4 -0.01022 -0.03074 0.00160
Na5 0.00013 0.00003 -0.00061
Cl1 0.00029 -0.00190 0.00226
Cl2 -0.00068 -0.00085 0.00237
Cl3 0.00014 -0.00118 -0.00038
Cl4 0.00295 -0.00484 -0.00291
Cl5 0.00007 -0.00067 -0.00052
Cl6 -0.00210 -0.00208 -0.00149
Cl7 -0.00029 -0.00009 -0.00158
Cl8 -0.00029 -0.00197 0.00048
Cl9 -0.00044 0.00005 -0.00057
Cl10 0.00046 0.00007 0.00000
Cl11 -0.00032 -0.00003 -0.00137
Cl12 0.00189 -0.00272 -0.00048
Cl13 -0.00007 0.00030 -0.00132
Cl14 0.00006 -0.00021 0.00006
Cl15 -0.00032 -0.00051 -0.00076
Cl16 -0.00011 0.00014 -0.00048
Cl17 -0.00024 -0.00067 -0.00057
Cl18 -0.00009 -0.00015 -0.00099
Cl19 0.00028 -0.00096 -0.00066
Cl20 0.00020 0.00014 -0.00092
Cl21 0.00123 -0.00340 0.00268
Cl22 0.00019 0.00118 -0.00015
Cl23 -0.00522 -0.00325 0.00332
Cl24 -0.00045 0.00013 -0.00071
Cl25 -0.00015 0.00076 0.00034
Cl26 -0.00282 -0.00204 -0.00358
Cl27 0.02361 0.09047 0.00100
Cl28 -0.00008 0.00039 -0.00041
Cl29 0.00128 0.00063 0.00134
Cl30 -0.00007 -0.00028 0.00080
Cl31 -0.00215 -0.00004 0.00268
Cl32 0.00001 0.00051 -0.00050
K1 0.00186 -0.00069 -0.00018
K2 -0.00041 0.00100 -0.00100
Cu1 -0.00203 -0.00127 -0.00198
Cu2 0.00009 0.00078 -0.00145
Cu3 0.00068 0.00058 -0.00030
Cu4 0.00098 -0.00001 0.00112
Ag1 0.00089 0.00267 0.00007
Ag2 0.00048 0.00041 -0.00014

Cl27 moved by 0.00290 0.00503 0.01383; energy -90911.255940
Li1 -0.00028 -0.00005 0.00009
Li2 0.00043 0.00099 -0.00001
Li3 -0.00011 0.00039 0.00053
Li4 -0.00035 0.00162 0.00216
Li5 -0.00059 0.00015 -0.00110
Li6 -0.00216 0.00186 0.00565
Li7 0.00005 -0.00121 -0.00051
Li8 -0.00090 0.00023 0.00109
Li9 0.00054 -0.00030 0.00054
Li10 -0.00022 -0.00053 0.00029
Li11 0.00008 -0.00053 0.00002
Li12 -0.00028 0.00000 0.00010
Li13 -0.00006 0.00005 0.00054
Li14 -0.00026 0.00000 -0.00036
Li15 0.00060 0.00012 -0.00038
Li16 0.00010 0.00033 0.00090
Li17 -0.00049 -0.00003 -0.00029
Li18 -0.00045 0.00000 0.00011
Li19 0.00073 -0.00005 -0.00045
Na1 -0.00018 0.00038 0.00030
Na2 0.00405 0.01458 0.00162
Na3 0.00168 -0.00003 0.00325
Na4 0.00311 0.00956 -0.00099
Na5 -0.00013 0.00028 -0.00054
Cl1 0.00031 -0.00197 0.00120
Cl2 -0.00075 0.00031 0.00109
Cl3 0.00004 -0.00073 -0.00007
Cl4 -0.00267 0.00522 0.00083
Cl5 -0.00003 -0.00002 0.00025
Cl6 0.00136 0.00251 0.00388
Cl7 -0.00011 0.00023 0.00026
Cl8 0.00028 0.00066 -0.00057
Cl9 -0.00048 0.00018 0.00044
Cl10 -0.00005 -0.00019 0.00193
Cl11 -0.00013 0.00027 0.00045
Cl12 -0.00379 0.00403 0.00287
Cl13 -0.00024 0.00065 -0.00012
Cl14 -0.00002 -0.00027 0.00053
Cl15 0.00003 0.00021 0.00016
Cl16 -0.00043 -0.00015 0.00035
Cl17 -0.00015 0.00033 -0.00016
Cl18 -0.00025 -0.00043 -0.00077
Cl19 0.00021 0.00000 -0.00051
Cl20 0.00035 -0.00015 -0.00007
Cl21 0.00032 -0.00240 0.00000
Cl22 -0.00217 -0.00006 0.00887
Cl23 -0.00050 -0.00073 -0.00124
Cl24 -0.00037 -0.00022 -0.00034
Cl25 0.00199 -0.00105 -0.00020
Cl26 0.00377 0.00363 0.00267
Cl27 -0.00957 -0.03355 -0.02974
Cl28 0.00040 -0.00022 0.00046
Cl29 0.00346 -0.00298 0.00027
Cl30 0.00016 0.00028 -0.00015
Cl31 -0.00046 -0.00095 0.00007
Cl32 -0.00034 0.00002 -0.00025
K1 0.00022 -0.00051 0.00035
K2 -0.00066 -0.00014 -0.00059
Cu1 0.00054 -0.00087 -0.00289
Cu2 0.00136 0.00039 0.00100
Cu3 0.00056 0.00060 -0.00045
Cu4 0.00149 -0.00058 -0.00089
Ag1 -0.00003 0.00108 0.00004
Ag2 0.00145 -0.00025 -0.00146

Cl27 moved by -0.00290 -0.00503 -0.01383; energy -90911.255927
Li1 -0.00022 -0.00001 0.00138
Li2 -0.00070 -0.00111 0.00079
Li3 0.00033 -0.00002 0.00093
Li4 0.00080 -0.00133 -0.00138
Li5 0.00029 0.00004 0.00146
Li6 0.00184 -0.00177 -0.00626
Li7 -0.00002 0.00125 0.00203
Li8 0.00098 0.00046 -0.00202
Li9 -0.00055 0.00013 0.00111
Li10 -0.00001 0.00059 -0.00049
Li11 0.00058 0.00056 -0.00103
Li12 -0.00011 -0.00015 0.00206
Li13 0.00019 -0.00029 0.00187
Li14 0.00103 -0.00027 0.00294
Li15 -0.00010 0.00018 0.00168
Li16 0.00008 0.00001 0.00226
Li17 -0.00021 0.00010 0.00204
Li18 -0.00046 0.00007 0.00165
Li19 -0.00143 0.00051 0.00200
Na1 -0.00024 -0.00001 -0.00194
Na2 -0.00287 -0.01546 -0.00316
Na3 -0.00131 -0.00055 -0.00447
Na4 -0.00325 -0.00957 -0.00149
Na5 -0.00010 -0.00005 0.00038
Cl1 0.00059 0.00087 -0.00025
Cl2 -0.00071 -0.00058 0.00310
Cl3 0.00022 -0.00083 -0.00083
Cl4 0.00256 -0.00462 -0.00102
Cl5 0.00028 -0.00034 -0.00115
Cl6 -0.00298 -0.00365 -0.00170
Cl7 -0.00033 -0.00004 -0.00329
Cl8 -0.00003 -0.00069 0.00154
Cl9 -0.00036 -0.00016 -0.00134
Cl10 0.00070 -0.00040 -0.00185
Cl11 -0.00071 -0.00037 -0.00238
Cl12 0.00196 -0.00458 0.00072
Cl13 0.00002 -0.00003 -0.00184
Cl14 0.00005 -0.00005 -0.00069
Cl15 -0.00047 -0.00009 -0.00160
Cl16 0.00037 -0.00046 -0.00109
Cl17 0.00000 -0.00017 -0.00104
Cl18 0.00016 0.00010 -0.00194
Cl19 0.00037 -0.00034 -0.00092
Cl20 -0.00001 0.00021 -0.00190
Cl21 -0.00033 0.00234 -0.00098
Cl22 0.00189 -0.00019 -0.00931
Cl23 0.00018 0.00064 0.00147
Cl24 -0.00064 0.00049 -0.00226
Cl25 -0.00210 0.00054 0.00096
Cl26 -0.00368 -0.00352 -0.00325
Cl27 0.00986 0.03396 0.03042
Cl28 -0.00069 0.00036 -0.00135
Cl29 -0.00399 0.00229 0.00138
Cl30 -0.00047 0.00029 0.00178
Cl31 0.00271 0.00236 0.00183
Cl32 0.00057 -0.00019 -0.00057
K1 0.00154 0.00000 -0.00165
K2 -0.00050 0.00031 -0.00120
Cu1 -0.00443 -0.00014 -0.00088
Cu2 0.00020 -0.00002 -0.00217
Cu3 0.00054 0.00041 0.00091
Cu4 0.00126 0.00031 0.00182
Ag1 0.00140 0.00206 0.00011
Ag2 0.00049 0.00061 0.00010

Cl28 moved by 0.01500 0.00000 0.00000; energy -90911.255920
Li1 -0.00062 0.00111 0.00047
Li2 -0.00238 -0.00050 0.00073
Li3 0.00106 0.00064 0.00202
Li4 0.00131 0.00067 -0.00252
Li5 0.00292 -0.00031 0.00030
Li6 -0.00134 0.00037 -0.00100
Li7 -0.00032 0.00111 0.00050
Li8 0.00065 -0.00015 -0.00009
Li9 0.00009 -0.00030 0.00075
Li10 -0.00010 -0.00048 0.00001
Li11 -0.00021 0.00022 -0.00028
Li12 -0.00015 -0.00051 0.00098
Li13 0.00336 0.00017 0.00127
Li14 0.00638 -0.00121 -0.00082
Li15 0.00028 -0.00063 0.00073
Li16 -0.00145 0.00057 0.00103
Li17 -0.00091 0.00022 0.00110
Li18 0.00332 0.00004 0.00190
Li19 -0.00262 -0.00016 0.00123
Na1 0.00057 0.00023 -0.00081
Na2 0.00031 -0.00016 -0.00123
Na3 0.00018 -0.00035 -0.00038
Na4 -0.00013 0.00001 -0.00126
Na5 -0.00017 0.00020 -0.00015
Cl1 0.00050 -0.00053 0.00016
Cl2 -0.00060 -0.00022 0.00200
Cl3 0.00038 -0.00091 0.00019
Cl4 0.00055 -0.00001 -0.00013
Cl5 -0.00124 -0.00042 -0.00296
Cl6 -0.00064 -0.00062 0.00100
Cl7 0.00102 -0.00008 -0.00214
Cl8 0.00042 0.00007 0.00070
Cl9 0.00314 0.00481 0.00374
Cl10 -0.00003 -0.00008 0.00004
Cl11 -0.00005 -0.00293 -0.00223
Cl12 -0.00127 -0.00030 0.00193
Cl13 0.00057 0.00007 -0.00096
Cl14 -0.00100 -0.00135 0.00083
Cl15 -0.00080 0.00082 -0.00077
Cl16 0.00030 -0.00012 -0.00011
Cl17 0.00064 -0.00020 -0.00058
Cl18 0.00820 -0.00256 0.00017
Cl19 0.00066 -0.00318 -0.00202
Cl20 0.00089 -0.00021 -0.00110
Cl21 0.00207 0.00330 0.00263
Cl22 0.00763 -0.00227 0.00151
Cl23 0.00088 -0.00015 -0.00029
Cl24 0.00461 0.00415 -0.00423
Cl25 -0.00147 -0.00023 -0.00319
Cl26 -0.00075 -0.00132 0.00059
Cl27 0.00019 -0.00001 0.00107
Cl28 -0.04250 -0.00103 0.00307
Cl29 -0.00013 -0.00035 0.00071
Cl30 -0.00057 0.00057 0.00070
Cl31 0.00097 0.00089 0.00089
Cl32 0.00364 0.00233 -0.00241
K1 0.00070 -0.00019 -0.00043
K2 -0.00032 0.00000 -0.00095
Cu1 -0.00178 -0.00056 -0.00192
Cu2 0.00076 0.00018 -0.00062
Cu3 0.00142 0.00002 0.00105
Cu4 0.00191 -0.00001 0.00073
Ag1 0.00048 0.00163 0.00028
Ag2 0.00055 0.00021 -0.00141

Cl28 moved by -0.01500 0.00000 0.00000; energy -90911.255924
Li1 0.00013 -0.00116 0.00100
Li2 0.00210 0.00038 0.00005
Li3 -0.00050 -0.00036 -0.00080
Li4 -0.00122 -0.00027 0.00278
Li5 -0.00320 0.00055 0.00006
Li6 0.00128 -0.00034 0.00027
Li7 0.00033 -0.00107 0.00101
Li8 -0.00056 0.00084 -0.00084
Li9 -0.00010 0.00012 0.00090
Li10 -0.00013 0.00056 -0.00022
Li11 0.00088 -0.00018 -0.00073
Li12 -0.00025 0.00038 0.00117
Li13 -0.00324 -0.00046 0.00113
Li14 -0.00623 0.00115 0.00387
Li15 0.00021 0.00092 0.00056
Li16 0.00162 -0.00024 0.00211
Li17 0.00019 -0.00014 0.00066
Li18 -0.00407 0.00000 0.00013
Li19 0.00192 0.00061 0.00030
Na1 -0.00099 0.00014 -0.00083
Na2 0.00091 -0.00037 -0.00043
Na3 0.00039 -0.00032 -0.00035
Na4 -0.00002 -0.00005 -0.00109
Na5 -0.00005 0.00003 0.00000
Cl1 0.00041 -0.00058 0.00079
Cl2 -0.00087 -0.00004 0.00218
Cl3 -0.00012 -0.00064 -0.00109
Cl4 -0.00062 0.00057 -0.00007
Cl5 0.00151 0.00005 0.00196
Cl6 -0.00092 -0.00046 0.00123
Cl7 -0.00145 0.00028 -0.00088
Cl8 -0.00018 -0.00011 0.00026
Cl9 -0.00394 -0.00472 -0.00458
Cl10 0.00066 -0.00050 0.00007
Cl11 -0.00077 0.00283 0.00030
Cl12 -0.00061 -0.00019 0.00167
Cl13 -0.00079 0.00055 -0.00099
Cl14 0.00102 0.00106 -0.00101
Cl15 0.00036 -0.00070 -0.00066
Cl16 -0.00037 -0.00049 -0.00063
Cl17 -0.00078 0.00035 -0.00062
Cl18 -0.00809 0.00216 -0.00283
Cl19 -0.00009 0.00283 0.00060
Cl20 -0.00055 0.00026 -0.00086
Cl21 -0.00210 -0.00341 -0.00364
Cl22 -0.00805 0.00210 -0.00221
Cl23 -0.00123 0.00003 0.00053
Cl24 -0.00571 -0.00398 0.00171
Cl25 0.00132 -0.00027 0.00405
Cl26 0.00077 0.00133 -0.00122
Cl27 -0.00013 0.00022 -0.00013
Cl28 0.04243 0.00109 -0.00438
Cl29 -0.00041 -0.00035 0.00090
Cl30 0.00026 0.00000 0.00093
Cl31 0.00129 0.00052 0.00099
Cl32 -0.00337 -0.00244 0.00155
K1 0.00107 -0.00032 -0.00086
K2 -0.00083 0.00017 -0.00084
Cu1 -0.00208 -0.00046 -0.00186
Cu2 0.00079 0.00019 -0.00055
Cu3 -0.00034 0.00098 -0.00059
Cu4 0.00084 -0.00027 0.00018
Ag1 0.00087 0.00150 -0.00012
Ag2 0.00139 0.00015 0.00003

Cl28 moved by 0.00391 0.01448 0.00000; energy -90911.255927
Li1 0.00064 -0.00054 0.00110
Li2 -0.00117 0.00036 0.00015
Li3 0.00078 0.00325 0.00066
Li4 0.00087 0.00306 0.00031
Li5 0.00026 0.00173 0.00026
Li6 -0.00063 0.00037 0.00005
Li7 0.00102 -0.00047 0.00098
Li8 -0.00022 0.00044 0.00068
Li9 -0.00035 -0.00172 0.00083
Li10 -0.00052 -0.00179 -0.00019
Li11 0.00100 -0.00025 -0.00106
Li12 -0.00063 -0.00188 0.00111
Li13 0.00099 0.00327 0.00131
Li14 0.00101 0.00301 0.00135
Li15 -0.00001 -0.00177 0.00058
Li16 -0.00071 0.00064 0.00216
Li17 0.00033 -0.00017 0.00040
Li18 0.00050 0.00315 0.00122
Li19 -0.00142 0.00067 0.00073
Na1 0.00001 0.00012 -0.00192
Na2 0.00032 -0.00009 -0.00153
Na3 0.00026 -0.00051 -0.00031
Na4 0.00027 -0.00010 -0.00050
Na5 0.00035 0.00001 0.00052
Cl1 0.00041 -0.00073 0.00023
Cl2 -0.00073 -0.00009 0.00231
Cl3 0.00006 -0.00137 -0.00047
Cl4 -0.00013 0.00101 -0.00013
Cl5 -0.00044 -0.00182 0.00082
Cl6 -0.00072 -0.00057 0.00127
Cl7 -0.00009 -0.00051 -0.00144
Cl8 0.00028 0.00063 0.00055
Cl9 0.00513 0.00439 0.00489
Cl10 0.00053 0.00037 0.00024
Cl11 -0.00305 0.00453 0.00174
Cl12 -0.00106 -0.00031 0.00208
Cl13 -0.00016 0.00118 -0.00116
Cl14 -0.00100 0.00411 -0.00467
Cl15 0.00031 0.00243 -0.00073
Cl16 0.00024 0.00055 -0.00024
Cl17 -0.00013 0.00093 -0.00066
Cl18 -0.00026 -0.00127 -0.00131
Cl19 -0.00259 0.00422 0.00179
Cl20 0.00027 0.00089 -0.00109
Cl21 0.00358 0.00284 0.00353
Cl22 -0.00026 -0.00124 -0.00031
Cl23 -0.00004 -0.00059 0.00025
Cl24 0.00457 0.00278 -0.00416
Cl25 -0.00045 -0.00233 -0.00002
Cl26 -0.00136 0.00422 -0.00413
Cl27 -0.00005 -0.00021 0.00045
Cl28 -0.01220 -0.04004 -0.00295
Cl29 -0.00024 -0.00031 0.00063
Cl30 0.00003 0.00100 0.00081
Cl31 0.00117 0.00070 0.00062
Cl32 0.00344 0.00136 -0.00242
K1 0.00088 -0.00019 -0.00074
K2 -0.00053 0.00019 -0.00087
Cu1 -0.00194 -0.00054 -0.00196
Cu2 0.00077 0.00008 -0.00052
Cu3 0.00040 0.00096 0.00142
Cu4 0.00121 -0.00024 -0.00085
Ag1 0.00072 0.00179 -0.00005
Ag2 0.00051 0.00040 -0.00167

Cl28 moved by -0.00391 -0.01448 0.00000; energy -90911.255925
Li1 -0.00114 0.00048 0.00037
Li2 0.00090 -0.00049 0.00061
Li3 -0.00056 -0.00289 0.00079
Li4 -0.00070 -0.00268 0.00006
Li5 -0.00034 -0.00080 0.00008
Li6 0.00057 -0.00033 -0.00081
Li7 -0.00099 0.00053 0.00053
Li8 0.00031 0.00025 -0.00161
Li9 0.00034 0.00155 0.00082
Li10 0.00029 0.00186 -0.00002
Li11 -0.00033 0.00028 0.00004
Li12 0.00024 0.00173 0.00103
Li13 -0.00112 -0.00442 0.00105
Li14 -0.00020 -0.00330 0.00121
Li15 0.00050 0.00207 0.00071
Li16 0.00089 -0.00030 0.00100
Li17 -0.00103 0.00025 0.00135
Li18 -0.00142 -0.00309 0.00052
Li19 0.00071 -0.00020 0.00082
Na1 -0.00043 0.00024 0.00029
Na2 0.00090 -0.00045 -0.00013
Na3 0.00032 -0.00016 -0.00043
Na4 -0.00041 0.00005 -0.00185
Na5 -0.00058 0.00022 -0.00068
Cl1 0.00050 -0.00038 0.00072
Cl2 -0.00074 -0.00018 0.00187
Cl3 0.00020 -0.00018 -0.00044
Cl4 0.00005 -0.00046 -0.00007
Cl5 0.00070 0.00145 -0.00179
Cl6 -0.00084 -0.00051 0.00097
Cl7 -0.00034 0.00070 -0.00160
Cl8 -0.00003 -0.00066 0.00041
Cl9 -0.00586 -0.00431 -0.00569
Cl10 0.00011 -0.00095 -0.00012
Cl11 0.00216 -0.00456 -0.00362
Cl12 -0.00082 -0.00018 0.00152
Cl13 -0.00005 -0.00056 -0.00080
Cl14 0.00105 -0.00450 0.00459
Cl15 -0.00076 -0.00231 -0.00070
Cl16 -0.00031 -0.00117 -0.00050
Cl17 -0.00002 -0.00078 -0.00054
Cl18 0.00013 0.00095 -0.00141
Cl19 0.00322 -0.00464 -0.00326
Cl20 0.00007 -0.00083 -0.00088
Cl21 -0.00365 -0.00294 -0.00457
Cl22 0.00007 0.00100 -0.00033
Cl23 -0.00031 0.00047 0.00000
Cl24 -0.00568 -0.00254 0.00161
Cl25 0.00033 0.00182 0.00086
Cl26 0.00134 -0.00413 0.00342
Cl27 0.00011 0.00042 0.00049
Cl28 0.01196 0.04039 0.00208
Cl29 -0.00031 -0.00039 0.00098
Cl30 -0.00034 -0.00043 0.00082
Cl31 0.00109 0.00071 0.00126
Cl32 -0.00316 -0.00151 0.00158
K1 0.00089 -0.00033 -0.00055
K2 -0.00062 -0.00002 -0.00091
Cu1 -0.00192 -0.00047 -0.00182
Cu2 0.00079 0.00029 -0.00066
Cu3 0.00069 0.00003 -0.00096
Cu4 0.00154 -0.00003 0.00176
Ag1 0.00064 0.00133 0.00021
Ag2 0.00142 -0.00004 0.00029

Cl28 moved by 0.00290 0.00503 0.01383; energy -90911.255836
Li1 -0.00002 0.00008 0.00181
Li2 -0.00117 -0.00008 0.00159
Li3 0.00111 0.00101 0.00325
Li4 -0.00138 0.00177 -0.00044
Li5 0.00033 0.00078 0.00319
Li6 -0.00019 0.00024 -0.00055
Li7 0.00011 0.00027 0.00181
Li8 0.00048 0.00150 -0.00073
Li9 -0.00020 -0.00063 0.00127
Li10 -0.00025 -0.00069 0.00017
Li11 0.00072 -0.00023 -0.00086
Li12 -0.00042 -0.00063 0.00160
Li13 0.00068 0.00117 0.00422
Li14 -0.00182 0.00178 0.00578
Li15 0.00018 -0.00063 0.00103
Li16 -0.00015 0.00036 0.00173
Li17 0.00010 -0.00015 0.00076
Li18 0.00205 0.00095 0.00632
Li19 -0.00138 0.00036 0.00217
Na1 -0.00006 -0.00088 -0.00197
Na2 0.00029 -0.00028 -0.00201
Na3 0.00032 -0.00039 -0.00096
Na4 -0.00017 0.00017 -0.00174
Na5 -0.00017 0.00028 -0.00066
Cl1 0.00020 -0.00096 0.00088
Cl2 -0.00084 0.00002 0.00283
Cl3 0.00066 -0.00110 0.00025
Cl4 -0.00003 0.00039 0.00006
Cl5 -0.00235 0.00119 0.01159
Cl6 -0.00114 -0.00004 0.00196
Cl7 -0.00048 0.00004 -0.00162
Cl8 0.00041 0.00020 0.00136
Cl9 0.00531 0.00555 0.00345
Cl10 0.00024 -0.00013 0.00047
Cl11 -0.00224 0.00344 -0.00040
Cl12 -0.00082 0.00009 0.00288
Cl13 -0.00001 0.00064 -0.00183
Cl14 0.00003 -0.00285 0.00061
Cl15 -0.00013 0.00096 -0.00170
Cl16 0.00023 0.00001 0.00031
Cl17 0.00002 0.00032 -0.00142
Cl18 0.00182 -0.00101 -0.00251
Cl19 -0.00180 0.00355 0.00004
Cl20 0.00014 0.00025 -0.00101
Cl21 0.00423 0.00442 0.00301
Cl22 0.00254 -0.00124 -0.00115
Cl23 -0.00040 -0.00003 0.00018
Cl24 -0.00049 -0.00027 -0.00250
Cl25 -0.00407 -0.00056 0.01396
Cl26 0.00019 -0.00238 0.00005
Cl27 0.00042 -0.00015 0.00140
Cl28 -0.00539 -0.01731 -0.05072
Cl29 -0.00033 -0.00047 0.00129
Cl30 -0.00032 0.00052 0.00121
Cl31 0.00122 0.00027 0.00182
Cl32 -0.00011 -0.00065 -0.00123
K1 0.00134 -0.00047 -0.00176
K2 -0.00077 0.00033 -0.00209
Cu1 -0.00196 -0.00062 -0.00269
Cu2 0.00084 0.00019 -0.00091
Cu3 0.00122 0.00149 0.00027
Cu4 0.00168 -0.00142 -0.00042
Ag1 0.00130 0.00158 -0.00075
Ag2 0.00068 0.00008 -0.00197

Cl28 moved by -0.00290 -0.00503 -0.01383; energy -90911.255850
Li1 -0.00048 -0.00014 -0.00034
Li2 0.00090 -0.00005 -0.00083
Li3 -0.00079 -0.00067 -0.00186
Li4 0.00139 -0.00135 0.00056
Li5 -0.00060 -0.00051 -0.00284
Li6 0.00014 -0.00020 -0.00021
Li7 -0.00009 -0.00021 -0.00030
Li8 -0.00039 -0.00083 -0.00022
Li9 0.00020 0.00047 0.00037
Li10 0.00002 0.00077 -0.00039
Li11 -0.00006 0.00026 -0.00016
Li12 0.00002 0.00048 0.00055
Li13 -0.00059 -0.00153 -0.00181
Li14 0.00243 -0.00202 -0.00313
Li15 0.00032 0.00092 0.00026
Li16 0.00032 -0.00002 0.00144
Li17 -0.00081 0.00022 0.00100
Li18 -0.00254 -0.00097 -0.00401
Li19 0.00067 0.00011 -0.00062
Na1 -0.00036 0.00126 0.00034
Na2 0.00094 -0.00026 0.00035
Na3 0.00025 -0.00028 0.00023
Na4 0.00003 -0.00021 -0.00062
Na5 -0.00006 -0.00005 0.00051
Cl1 0.00071 -0.00015 0.00006
Cl2 -0.00063 -0.00029 0.00136
Cl3 -0.00039 -0.00046 -0.00116
Cl4 -0.00005 0.00016 -0.00025
Cl5 0.00251 -0.00151 -0.01215
Cl6 -0.00042 -0.00103 0.00028
Cl7 0.00004 0.00015 -0.00142
Cl8 -0.00017 -0.00024 -0.00039
Cl9 -0.00601 -0.00541 -0.00427
Cl10 0.00039 -0.00045 -0.00035
Cl11 0.00138 -0.00350 -0.00153
Cl12 -0.00106 -0.00058 0.00072
Cl13 -0.00020 -0.00002 -0.00014
Cl14 -0.00001 0.00253 -0.00080
Cl15 -0.00031 -0.00085 0.00027
Cl16 -0.00029 -0.00062 -0.00106
Cl17 -0.00017 -0.00017 0.00023
Cl18 -0.00194 0.00069 -0.00021
Cl19 0.00241 -0.00394 -0.00147
Cl20 0.00020 -0.00019 -0.00096
Cl21 -0.00435 -0.00460 -0.00406
Cl22 -0.00274 0.00100 0.00053
Cl23 0.00005 -0.00009 0.00007
Cl24 -0.00049 0.00056 -0.00011
Cl25 0.00409 0.00007 -0.01359
Cl26 -0.00017 0.00240 -0.00067
Cl27 -0.00037 0.00037 -0.00046
Cl28 0.00485 0.01747 0.04958
Cl29 -0.00021 -0.00023 0.00032
Cl30 0.00001 0.00004 0.00042
Cl31 0.00104 0.00115 0.00006
Cl32 0.00031 0.00047 0.00044
K1 0.00042 -0.00005 0.00047
K2 -0.00038 -0.00016 0.00030
Cu1 -0.00190 -0.00040 -0.00109
Cu2 0.00072 0.00019 -0.00027
Cu3 -0.00012 -0.00048 0.00020
Cu4 0.00108 0.00113 0.00134
Ag1 0.00007 0.00155 0.00091
Ag2 0.00125 0.00027 0.00060

Cl29 moved by 0.01500 0.00000 0.00000; energy -90911.255924
Li1 -0.00007 -0.00015 0.00074
Li2 -0.00010 -0.00003 0.00037
Li3 0.00028 -0.00005 0.00092
Li4 -0.00083 0.00037 -0.00061
Li5 -0.00032 0.00011 0.00025
Li6 0.00112 0.00058 -0.00234
Li7 -0.00051 0.00021 0.00018
Li8 -0.00240 0.00085 0.00253
Li9 0.00088 -0.00014 0.00093
Li10 -0.00079 0.00023 0.00022
Li11 0.00020 -0.00054 -0.00044
Li12 -0.00039 0.00002 0.00107
Li13 -0.00002 -0.00007 0.00115
Li14 0.00028 -0.00014 0.00123
Li15 0.00018 0.00017 0.00046
Li16 0.00035 -0.00005 0.00172
Li17 -0.00008 0.00006 0.00076
Li18 -0.00056 0.00006 0.00081
Li19 -0.00004 0.00020 0.00083
Na1 -0.00004 0.00033 -0.00086
Na2 0.00061 0.00056 -0.00081
Na3 0.01041 -0.00398 -0.00745
Na4 -0.00218 -0.00040 -0.00103
Na5 0.00406 0.00002 0.00422
Cl1 0.00244 0.00014 -0.00063
Cl2 -0.00149 0.00244 0.00230
Cl3 -0.00039 -0.00164 0.00029
Cl4 0.00282 0.00245 0.00593
Cl5 0.00042 -0.00005 -0.00052
Cl6 -0.00105 -0.00129 0.00084
Cl7 -0.00048 0.00019 -0.00151
Cl8 0.00059 -0.00008 0.00045
Cl9 -0.00030 0.00000 -0.00041
Cl10 0.00083 -0.00031 0.00023
Cl11 -0.00030 -0.00007 -0.00094
Cl12 -0.00062 -0.00041 0.00174
Cl13 -0.00037 0.00030 -0.00061
Cl14 0.00004 -0.00020 0.00017
Cl15 -0.00013 -0.00001 -0.00091
Cl16 0.00011 0.00039 0.00024
Cl17 0.00018 0.00026 -0.00047
Cl18 -0.00017 -0.00006 -0.00130
Cl19 0.00000 -0.00001 -0.00072
Cl20 -0.00027 -0.00001 -0.00156
Cl21 0.00029 -0.00048 -0.00045
Cl22 -0.00012 -0.00025 0.00008
Cl23 -0.00056 -0.00023 0.00018
Cl24 -0.00045 0.00012 -0.00143
Cl25 0.00087 0.00033 -0.00015
Cl26 0.00075 0.00008 -0.00054
Cl27 0.00899 -0.00394 0.00416
Cl28 -0.00001 0.00007 -0.00054
Cl29 -0.04201 -0.00939 -0.00511
Cl30 0.00279 -0.00324 -0.00281
Cl31 0.01252 0.00107 0.00250
Cl32 -0.00042 -0.00005 -0.00146
K1 0.00359 0.00498 -0.00061
K2 -0.00122 0.00115 -0.00129
Cu1 -0.00281 -0.00151 -0.00227
Cu2 0.00261 0.00915 0.00158
Cu3 0.00024 0.00066 0.00058
Cu4 0.00122 -0.00013 0.00055
Ag1 0.00082 0.00126 0.00017
Ag2 0.00097 0.00006 -0.00058

Cl29 moved by -0.01500 0.00000 0.00000; energy -90911.255932
Li1 -0.00043 0.00010 0.00073
Li2 -0.00017 -0.00010 0.00040
Li3 -0.00007 0.00041 0.00053
Li4 0.00100 0.00000 0.00097
Li5 0.00003 0.00008 0.00011
Li6 -0.00114 -0.00055 0.00162
Li7 0.00053 -0.00017 0.00134
Li8 0.00247 -0.00017 -0.00348
Li9 -0.00089 -0.00003 0.00072
Li10 0.00056 -0.00015 -0.00043
Li11 0.00046 0.00057 -0.00058
Li12 0.00000 -0.00017 0.00108
Li13 0.00014 -0.00017 0.00124
Li14 0.00050 -0.00014 0.00136
Li15 0.00031 0.00013 0.00083
Li16 -0.00017 0.00039 0.00144
Li17 -0.00063 0.00002 0.00099
Li18 -0.00036 0.00001 0.00095
Li19 -0.00067 0.00026 0.00072
Na1 -0.00038 0.00004 -0.00077
Na2 0.00063 -0.00109 -0.00085
Na3 -0.00934 0.00305 0.00624
Na4 0.00203 0.00035 -0.00134
Na5 -0.00438 0.00022 -0.00461
Cl1 -0.00151 -0.00122 0.00155
Cl2 0.00003 -0.00270 0.00186
Cl3 0.00067 0.00008 -0.00118
Cl4 -0.00291 -0.00188 -0.00611
Cl5 -0.00017 -0.00031 -0.00039
Cl6 -0.00052 0.00022 0.00140
Cl7 0.00004 0.00001 -0.00152
Cl8 -0.00035 0.00005 0.00052
Cl9 -0.00054 0.00001 -0.00049
Cl10 -0.00020 -0.00028 -0.00012
Cl11 -0.00054 -0.00003 -0.00099
Cl12 -0.00126 -0.00009 0.00185
Cl13 0.00016 0.00032 -0.00135
Cl14 -0.00001 -0.00012 -0.00033
Cl15 -0.00031 0.00013 -0.00052
Cl16 -0.00018 -0.00101 -0.00099
Cl17 -0.00033 -0.00011 -0.00073
Cl18 0.00008 -0.00027 -0.00141
Cl19 0.00059 -0.00034 -0.00071
Cl20 0.00060 0.00007 -0.00040
Cl21 -0.00030 0.00041 -0.00051
Cl22 -0.00011 0.00002 -0.00073
Cl23 0.00020 0.00011 0.00006
Cl24 -0.00057 0.00015 -0.00116
Cl25 -0.00097 -0.00085 0.00092
Cl26 -0.00074 -0.00004 -0.00010
Cl27 -0.00871 0.00402 -0.00310
Cl28 -0.00029 0.00007 -0.00035
Cl29 0.04134 0.00944 0.00742
Cl30 -0.00304 0.00383 0.00443
Cl31 -0.01063 0.00033 -0.00068
Cl32 0.00066 -0.00011 0.00064
K1 -0.00182 -0.00561 -0.00068
K2 0.00006 -0.00098 -0.00050
Cu1 -0.00106 0.00051 -0.00149
Cu2 -0.00130 -0.00905 -0.00277
Cu3 0.00086 0.00035 -0.00010
Cu4 0.00154 -0.00015 0.00037
Ag1 0.00054 0.00186 -0.00002
Ag2 0.00097 0.00030 -0.00078

Cl29 moved by 0.00391 0.01448 0.00000; energy -90911.255487
Li1 -0.00032 -0.00008 0.00045
Li2 0.00019 -0.00021 0.00085
Li3 -0.00002 0.00002 0.00141
Li4 -0.00017 0.00028 0.00075
Li5 -0.00019 0.00027 0.00010
Li6 0.00123 0.00218 0.00132
Li7 -0.00067 0.00049 -0.00027
Li8 -0.00075 0.00252 0.00077
Li9 0.00018 0.00003 -0.00016
Li10 0.00085 -0.00020 -0.00070
Li11 -0.00005 -0.00130 -0.00063
Li12 -0.00007 -0.00001 0.00074
Li13 0.00006 -0.00029 0.00112
Li14 0.00035 -0.00020 0.00130
Li15 0.00007 0.00025 0.00003
Li16 -0.00021 0.00036 0.00211
Li17 -0.00032 -0.00013 0.00009
Li18 0.00001 -0.00008 0.00140
Li19 -0.00028 0.00026 0.00081
Na1 -0.00041 -0.00097 -0.00074
Na2 0.00128 -0.00108 -0.00049
Na3 0.00020 0.00167 0.00009
Na4 -0.00151 0.00072 -0.00103
Na5 0.00036 0.00225 -0.00005
Cl1 0.00203 -0.00051 -0.00060
Cl2 0.00000 0.00634 0.00463
Cl3 -0.00077 0.00125 -0.00382
Cl4 0.00577 0.00292 0.00959
Cl5 -0.00008 0.00046 -0.00040
Cl6 -0.00165 0.00187 0.00236
Cl7 -0.00004 0.00045 -0.00141
Cl8 0.00004 0.00048 0.00024
Cl9 -0.00041 0.00029 -0.00049
Cl10 0.00020 -0.00045 0.00035
Cl11 -0.00040 -0.00004 -0.00068
Cl12 -0.00095 0.00037 0.00172
Cl13 -0.00025 0.00029 -0.00024
Cl14 -0.00010 -0.00030 0.00005
Cl15 -0.00028 0.00002 -0.00015
Cl16 0.00082 0.00045 0.00079
Cl17 0.00015 0.00062 -0.00028
Cl18 0.00005 -0.00016 -0.00175
Cl19 0.00039 0.00040 -0.00057
Cl20 -0.00002 -0.00051 -0.00033
Cl21 -0.00016 0.00068 -0.00049
Cl22 -0.00020 -0.00041 -0.00044
Cl23 -0.00044 0.00147 -0.00126
Cl24 -0.00055 0.00016 -0.00139
Cl25 0.00080 0.00004 -0.00045
Cl26 0.00014 -0.00060 -0.00040
Cl27 -0.00213 -0.00071 -0.00049
Cl28 -0.00011 0.00011 -0.00061
Cl29 -0.02036 -0.09888 -0.03052
Cl30 -0.00721 0.00600 0.00768
Cl31 0.00443 -0.00108 0.00122
Cl32 0.00009 -0.00089 -0.00114
K1 0.00631 0.01294 -0.00025
K2 0.00062 -0.00039 -0.00042
Cu1 -0.00226 -0.00078 -0.00196
Cu2 0.01368 0.06193 0.01243
Cu3 0.00040 0.00056 0.00059
Cu4 0.00189 -0.00042 -0.00015
Ag1 -0.00003 0.00033 0.00042
Ag2 0.00082 -0.00104 -0.00065

Cl29 moved by -0.00391 -0.01448 0.00000; energy -90911.255521
Li1 -0.00018 0.00003 0.00102
Li2 -0.00047 0.00009 -0.00008
Li3 0.00025 0.00035 0.00003
Li4 0.00034 0.00010 -0.00038
Li5 -0.00011 -0.00008 0.00026
Li6 -0.00129 -0.00218 -0.00207
Li7 0.00069 -0.00045 0.00179
Li8 0.00083 -0.00187 -0.00170
Li9 -0.00019 -0.00020 0.00183
Li10 -0.00109 0.00028 0.00049
Li11 0.00072 0.00136 -0.00039
Li12 -0.00033 -0.00014 0.00141
Li13 0.00007 0.00006 0.00128
Li14 0.00043 -0.00008 0.00129
Li15 0.00043 0.00005 0.00127
Li16 0.00039 -0.00002 0.00104
Li17 -0.00039 0.00021 0.00167
Li18 -0.00092 0.00015 0.00036
Li19 -0.00043 0.00021 0.00073
Na1 -0.00001 0.00137 -0.00089
Na2 -0.00007 0.00055 -0.00118
Na3 0.00030 -0.00231 -0.00077
Na4 0.00138 -0.00077 -0.00133
Na5 -0.00055 -0.00203 -0.00005
Cl1 -0.00112 -0.00059 0.00154
Cl2 -0.00142 -0.00641 -0.00041
Cl3 0.00102 -0.00278 0.00289
Cl4 -0.00578 -0.00235 -0.00967
Cl5 0.00033 -0.00082 -0.00050
Cl6 0.00011 -0.00300 -0.00015
Cl7 -0.00040 -0.00026 -0.00163
Cl8 0.00021 -0.00052 0.00072
Cl9 -0.00043 -0.00028 -0.00042
Cl10 0.00044 -0.00013 -0.00024
Cl11 -0.00043 -0.00006 -0.00126
Cl12 -0.00093 -0.00086 0.00188
Cl13 0.00004 0.00032 -0.00172
Cl14 0.00012 -0.00002 -0.00021
Cl15 -0.00016 0.00010 -0.00129
Cl16 -0.00090 -0.00107 -0.00155
Cl17 -0.00030 -0.00047 -0.00092
Cl18 -0.00014 -0.00017 -0.00096
Cl19 0.00019 -0.00075 -0.00086
Cl20 0.00036 0.00057 -0.00163
Cl21 0.00015 -0.00075 -0.00047
Cl22 -0.00003 0.00018 -0.00022
Cl23 0.00009 -0.00161 0.00154
Cl24 -0.00046 0.00011 -0.00120
Cl25 -0.00092 -0.00055 0.00123
Cl26 -0.00013 0.00064 -0.00025
Cl27 0.00216 0.00095 0.00143
Cl28 -0.00018 0.00004 -0.00028
Cl29 0.01952 0.09378 0.02977
Cl30 0.00682 -0.00537 -0.00596
Cl31 -0.00216 0.00252 0.00066
Cl32 0.00014 0.00073 0.00032
K1 -0.00498 -0.01442 -0.00105
K2 -0.00177 0.00057 -0.00137
Cu1 -0.00159 -0.00024 -0.00182
Cu2 -0.01137 -0.05651 -0.01154
Cu3 0.00070 0.00045 -0.00013
Cu4 0.00085 0.00014 0.00107
Ag1 0.00141 0.00280 -0.00027
Ag2 0.00112 0.00140 -0.00072

Cl29 moved by 0.00290 0.00503 0.01383; energy -90911.255760
Li1 -0.00063 -0.00007 -0.00054
Li2 -0.00007 0.00000 -0.00008
Li3 0.00031 0.00066 0.00043
Li4 -0.00013 0.00032 0.00002
Li5 0.00035 0.00007 -0.00074
Li6 -0.00212 0.00212 -0.00280
Li7 -0.00082 0.00039 -0.00096
Li8 0.00258 0.00085 -0.00018
Li9 0.00029 -0.00072 -0.00050
Li10 0.00081 -0.00024 -0.00072
Li11 0.00016 -0.00105 -0.00016
Li12 0.00049 -0.00025 0.00003
Li13 0.00009 -0.00024 0.00054
Li14 0.00037 -0.00014 0.00067
Li15 0.00006 0.00013 -0.00032
Li16 0.00039 0.00080 0.00091
Li17 -0.00043 -0.00063 -0.00013
Li18 -0.00057 0.00016 0.00023
Li19 -0.00059 0.00042 -0.00036
Na1 -0.00056 -0.00047 -0.00031
Na2 0.00085 -0.00029 0.00004
Na3 -0.00358 0.00220 0.00466
Na4 -0.00140 0.00022 -0.00002
Na5 0.00331 0.00081 0.00714
Cl1 0.00021 -0.00115 0.00017
Cl2 -0.00157 0.00056 0.00286
Cl3 0.00033 -0.00332 0.00030
Cl4 0.00833 0.00485 0.01173
Cl5 0.00002 -0.00005 -0.00018
Cl6 -0.00144 0.00160 0.00148
Cl7 -0.00035 0.00018 -0.00083
Cl8 0.00007 0.00032 -0.00033
Cl9 -0.00028 -0.00005 0.00076
Cl10 0.00006 -0.00018 0.00032
Cl11 -0.00046 0.00015 -0.00016
Cl12 -0.00064 -0.00012 0.00110
Cl13 -0.00003 0.00060 0.00043
Cl14 0.00031 -0.00024 0.00058
Cl15 -0.00035 0.00023 0.00025
Cl16 0.00115 0.00109 0.00053
Cl17 0.00027 0.00059 0.00054
Cl18 0.00003 -0.00048 -0.00058
Cl19 0.00026 0.00029 -0.00021
Cl20 -0.00050 0.00022 0.00270
Cl21 -0.00013 0.00033 -0.00021
Cl22 0.00019 -0.00050 0.00044
Cl23 -0.00027 -0.00086 -0.00005
Cl24 -0.00063 0.00001 -0.00069
Cl25 -0.00008 -0.00066 -0.00013
Cl26 0.00003 -0.00024 -0.00016
Cl27 0.00373 -0.00205 -0.00027
Cl28 -0.00021 -0.00005 0.00004
Cl29 -0.01733 -0.06323 -0.04372
Cl30 -0.00738 0.00686 0.00629
Cl31 0.00494 0.00004 -0.00062
Cl32 -0.00083 -0.00041 0.00296
K1 0.00290 0.00498 0.00096
K2 -0.00039 0.00031 0.00027
Cu1 -0.00247 -0.00076 -0.00147
Cu2 0.01027 0.04472 0.00817
Cu3 0.00044 0.00054 0.00003
Cu4 0.00167 -0.00032 -0.00011
Ag1 0.00029 0.00105 0.00043
Ag2 0.00068 0.00009 -0.00049

Cl29 moved by -0.00290 -0.00503 -0.01383; energy -90911.255747
Li1 0.00013 0.00001 0.00202
Li2 -0.00021 -0.00013 0.00085
Li3 -0.00009 -0.00029 0.00103
Li4 0.00030 0.00006 0.00036
Li5 -0.00064 0.00011 0.00110
Li6 0.00208 -0.00209 0.00213
Li7 0.00084 -0.00033 0.00247
Li8 -0.00251 -0.00017 -0.00073
Li9 -0.00029 0.00055 0.00215
Li10 -0.00105 0.00032 0.00051
Li11 0.00051 0.00108 -0.00084
Li12 -0.00090 0.00010 0.00212
Li13 0.00003 0.00000 0.00186
Li14 0.00040 -0.00013 0.00191
Li15 0.00044 0.00017 0.00162
Li16 -0.00021 -0.00048 0.00225
Li17 -0.00028 0.00072 0.00189
Li18 -0.00033 -0.00009 0.00152
Li19 -0.00012 0.00004 0.00190
Na1 0.00014 0.00085 -0.00131
Na2 0.00038 -0.00025 -0.00171
Na3 0.00437 -0.00294 -0.00549
Na4 0.00126 -0.00027 -0.00233
Na5 -0.00396 -0.00053 -0.00791
Cl1 0.00069 0.00004 0.00079
Cl2 0.00009 -0.00083 0.00132
Cl3 -0.00007 0.00180 -0.00120
Cl4 -0.00823 -0.00417 -0.01171
Cl5 0.00023 -0.00031 -0.00072
Cl6 -0.00012 -0.00272 0.00075
Cl7 -0.00009 0.00002 -0.00221
Cl8 0.00018 -0.00035 0.00129
Cl9 -0.00056 0.00006 -0.00166
Cl10 0.00058 -0.00040 -0.00020
Cl11 -0.00037 -0.00026 -0.00177
Cl12 -0.00124 -0.00037 0.00251
Cl13 -0.00019 0.00002 -0.00239
Cl14 -0.00029 -0.00008 -0.00074
Cl15 -0.00009 -0.00011 -0.00169
Cl16 -0.00124 -0.00173 -0.00129
Cl17 -0.00041 -0.00043 -0.00175
Cl18 -0.00012 0.00015 -0.00213
Cl19 0.00032 -0.00064 -0.00122
Cl20 0.00086 -0.00016 -0.00474
Cl21 0.00012 -0.00039 -0.00076
Cl22 -0.00041 0.00026 -0.00109
Cl23 -0.00009 0.00074 0.00028
Cl24 -0.00037 0.00026 -0.00190
Cl25 -0.00002 0.00015 0.00089
Cl26 -0.00002 0.00027 -0.00048
Cl27 -0.00367 0.00225 0.00118
Cl28 -0.00009 0.00020 -0.00094
Cl29 0.01662 0.05997 0.04535
Cl30 0.00698 -0.00621 -0.00462
Cl31 -0.00267 0.00138 0.00253
Cl32 0.00104 0.00024 -0.00371
K1 -0.00117 -0.00558 -0.00222
K2 -0.00077 -0.00014 -0.00207
Cu1 -0.00139 -0.00026 -0.00231
Cu2 -0.00839 -0.04186 -0.00902
Cu3 0.00065 0.00046 0.00043
Cu4 0.00108 0.00004 0.00102
Ag1 0.00109 0.00208 -0.00029
Ag2 0.00125 0.00027 -0.00089

Cl30 moved by 0.01500 0.00000 0.00000; energy -90911.255811
Li1 -0.00071 0.00007 0.00049
Li2 -0.00074 0.00015 0.00063
Li3 0.00030 -0.00015 0.00085
Li4 -0.00005 -0.00032 -0.00008
Li5 0.00057 -0.00040 0.00092
Li6 -0.00036 0.00109 -0.00096
Li7 -0.00166 0.00053 0.00024
Li8 0.00278 -0.00031 -0.00043
Li9 0.00366 -0.00003 0.00203
Li10 0.00138 0.00008 0.00043
Li11 -0.00164 -0.00047 -0.00042
Li12 -0.00053 0.00007 0.00139
Li13 0.00086 -0.00007 0.00136
Li14 0.00018 -0.00015 0.00142
Li15 0.00074 -0.00003 0.00094
Li16 -0.00008 0.00023 0.00171
Li17 -0.00055 0.00009 0.00097
Li18 -0.00019 -0.00002 0.00097
Li19 -0.00046 0.00031 0.00073
Na1 0.00284 0.00491 -0.00107
Na2 0.00021 0.00080 -0.00129
Na3 -0.00064 -0.00011 0.00012
Na4 -0.00231 -0.00050 -0.00140
Na5 0.00072 -0.00004 0.00027
Cl1 0.00098 -0.00057 0.00035
Cl2 0.00866 0.00723 -0.00439
Cl3 -0.00036 -0.00073 -0.00062
Cl4 0.00940 -0.00204 0.00328
Cl5 0.00041 -0.00031 -0.00013
Cl6 -0.00011 -0.00055 0.00088
Cl7 -0.00008 0.00007 -0.00188
Cl8 0.00758 -0.00241 0.00219
Cl9 -0.00066 0.00016 -0.00054
Cl10 0.00057 -0.00020 0.00005
Cl11 -0.00015 -0.00008 -0.00142
Cl12 -0.00149 -0.00053 0.00217
Cl13 0.00003 0.00023 -0.00050
Cl14 -0.00027 -0.00016 -0.00005
Cl15 -0.00113 -0.00003 -0.00320
Cl16 -0.00044 -0.00010 -0.00036
Cl17 0.00108 -0.00006 -0.00103
Cl18 0.00020 -0.00009 -0.00123
Cl19 0.00170 0.00215 0.00162
Cl20 0.00034 -0.00001 -0.00137
Cl21 0.00037 -0.00278 -0.00166
Cl22 0.00066 -0.00037 -0.00044
Cl23 0.00036 -0.00035 0.00025
Cl24 -0.00038 0.00003 -0.00160
Cl25 -0.00059 0.00052 0.00049
Cl26 0.00715 0.00520 -0.00452
Cl27 0.00085 -0.00021 0.00075
Cl28 -0.00056 0.00038 -0.00065
Cl29 0.00265 -0.00844 -0.00470
Cl30 -0.05737 0.00045 0.00894
Cl31 0.00167 0.00278 0.00263
Cl32 -0.00069 -0.00228 0.00111
K1 0.00139 -0.00043 -0.00077
K2 0.00248 -0.00065 0.00328
Cu1 -0.00221 -0.00093 -0.00219
Cu2 0.01115 -0.00274 -0.00611
Cu3 0.00053 0.00046 0.00037
Cu4 0.00123 -0.00012 0.00070
Ag1 -0.00068 0.00186 0.00078
Ag2 0.00144 -0.00009 -0.00028

Cl30 moved by -0.01500 0.00000 0.00000; energy -90911.255821
Li1 0.00021 -0.00013 0.00097
Li2 0.00046 -0.00028 0.00014
Li3 -0.00008 0.00051 0.00061
Li4 0.00022 0.00071 0.00045
Li5 -0.00087 0.00058 -0.00057
Li6 0.00032 -0.00106 0.00022
Li7 0.00169 -0.00048 0.00126
Li8 -0.00270 0.00095 -0.00049
Li9 -0.00357 -0.00016 -0.00016
Li10 -0.00198 0.00012 -0.00039
Li11 0.00232 0.00050 -0.00059
Li12 0.00013 -0.00022 0.00076
Li13 -0.00074 -0.00016 0.00104
Li14 0.00060 -0.00013 0.00117
Li15 -0.00024 0.00032 0.00036
Li16 0.00025 0.00011 0.00144
Li17 -0.00016 -0.00001 0.00078
Li18 -0.00072 0.00010 0.00079
Li19 -0.00024 0.00016 0.00082
Na1 -0.00331 -0.00450 -0.00055
Na2 0.00100 -0.00135 -0.00037
Na3 0.00121 -0.00056 -0.00086
Na4 0.00218 0.00046 -0.00093
Na5 -0.00095 0.00027 -0.00043
Cl1 -0.00008 -0.00054 0.00060
Cl2 -0.00998 -0.00736 0.00844
Cl3 0.00062 -0.00083 -0.00028
Cl4 -0.00923 0.00252 -0.00339
Cl5 -0.00016 -0.00006 -0.00077
Cl6 -0.00145 -0.00052 0.00135
Cl7 -0.00036 0.00012 -0.00116
Cl8 -0.00753 0.00246 -0.00129
Cl9 -0.00017 -0.00015 -0.00036
Cl10 0.00007 -0.00038 0.00007
Cl11 -0.00069 -0.00001 -0.00050
Cl12 -0.00039 0.00004 0.00143
Cl13 -0.00025 0.00039 -0.00146
Cl14 0.00030 -0.00016 -0.00010
Cl15 0.00071 0.00014 0.00174
Cl16 0.00037 -0.00051 -0.00038
Cl17 -0.00123 0.00022 -0.00016
Cl18 -0.00029 -0.00023 -0.00147
Cl19 -0.00110 -0.00246 -0.00301
Cl20 0.00000 0.00007 -0.00060
Cl21 -0.00037 0.00272 0.00070
Cl22 -0.00089 0.00013 -0.00021
Cl23 -0.00072 0.00023 0.00000
Cl24 -0.00063 0.00024 -0.00099
Cl25 0.00050 -0.00103 0.00028
Cl26 -0.00728 -0.00531 0.00398
Cl27 -0.00080 0.00042 0.00018
Cl28 0.00027 -0.00023 -0.00024
Cl29 -0.00318 0.00767 0.00625
Cl30 0.05592 0.00040 -0.00670
Cl31 0.00059 -0.00139 -0.00076
Cl32 0.00089 0.00214 -0.00195
K1 0.00037 -0.00009 -0.00052
K2 -0.00364 0.00085 -0.00518
Cu1 -0.00165 -0.00008 -0.00159
Cu2 -0.00827 0.00272 0.00402
Cu3 0.00056 0.00055 0.00009
Cu4 0.00152 -0.00016 0.00021
Ag1 0.00205 0.00128 -0.00062
Ag2 0.00050 0.00044 -0.00109

Cl30 moved by 0.00391 0.01448 0.00000; energy -90911.255866
Li1 -0.00075 0.00018 -0.00002
Li2 0.00061 -0.00040 -0.00007
Li3 -0.00029 -0.00156 0.00077
Li4 -0.00034 -0.00149 0.00024
Li5 -0.00032 0.00017 0.00140
Li6 0.00087 -0.00032 -0.00047
Li7 -0.00080 0.00053 0.00126
Li8 0.00178 0.00468 -0.00078
Li9 0.00060 0.00311 0.00064
Li10 0.00054 0.00273 -0.00016
Li11 -0.00041 0.00022 -0.00064
Li12 -0.00011 0.00005 0.00095
Li13 0.00019 -0.00036 0.00010
Li14 0.00035 -0.00028 0.00146
Li15 0.00021 0.00026 0.00057
Li16 0.00014 0.00025 0.00157
Li17 -0.00040 -0.00003 0.00093
Li18 -0.00047 -0.00007 0.00096
Li19 0.00026 0.00019 0.00181
Na1 0.00421 0.01608 -0.00113
Na2 0.00129 -0.00087 -0.00045
Na3 0.00067 -0.00052 -0.00072
Na4 -0.00101 0.00041 -0.00158
Na5 -0.00009 0.00019 -0.00080
Cl1 0.00061 -0.00095 0.00053
Cl2 0.00479 0.00365 -0.00171
Cl3 0.00007 -0.00113 -0.00053
Cl4 0.00030 -0.00085 0.00010
Cl5 0.00013 -0.00015 -0.00055
Cl6 -0.00064 0.00001 0.00101
Cl7 -0.00021 0.00016 -0.00172
Cl8 -0.00027 -0.00102 0.00054
Cl9 -0.00037 -0.00003 -0.00095
Cl10 0.00038 -0.00005 0.00006
Cl11 -0.00037 -0.00013 -0.00134
Cl12 -0.00087 0.00130 0.00056
Cl13 -0.00014 -0.00014 -0.00097
Cl14 -0.00006 -0.00015 0.00019
Cl15 -0.00057 -0.00105 -0.00026
Cl16 -0.00003 0.00012 -0.00031
Cl17 0.00003 -0.00038 -0.00049
Cl18 0.00013 0.00056 -0.00139
Cl19 0.00332 0.00219 0.00257
Cl20 0.00015 -0.00001 -0.00078
Cl21 -0.00240 0.00402 0.00184
Cl22 -0.00024 0.00063 -0.00045
Cl23 -0.00027 0.00074 0.00013
Cl24 -0.00054 0.00017 -0.00100
Cl25 0.00043 0.00191 0.00035
Cl26 0.00629 0.00296 -0.00403
Cl27 0.00002 0.00065 0.00036
Cl28 0.00002 0.00080 -0.00053
Cl29 -0.00291 0.00416 0.00452
Cl30 -0.01491 -0.04805 0.00488
Cl31 0.00271 0.00312 0.00331
Cl32 -0.00280 0.00639 -0.00620
K1 0.00075 -0.00140 -0.00067
K2 -0.00066 0.00106 -0.00133
Cu1 -0.00227 -0.00180 -0.00197
Cu2 0.00087 -0.00253 -0.00133
Cu3 0.00050 0.00052 0.00010
Cu4 0.00141 -0.00020 0.00069
Ag1 -0.00002 0.00168 0.00087
Ag2 0.00090 0.00008 0.00006

Cl30 moved by -0.00391 -0.01448 0.00000; energy -90911.255860
Li1 0.00025 -0.00023 0.00148
Li2 -0.00089 0.00027 0.00084
Li3 0.00050 0.00193 0.00068
Li4 0.00051 0.00187 0.00014
Li5 0.00003 0.00001 -0.00104
Li6 -0.00093 0.00035 -0.00027
Li7 0.00082 -0.00048 0.00026
Li8 -0.00198 -0.00490 -0.00012
Li9 -0.00061 -0.00329 0.00100
Li10 -0.00075 -0.00268 -0.00007
Li11 0.00107 -0.00018 -0.00037
Li12 -0.00029 -0.00020 0.00120
Li13 -0.00006 0.00013 0.00229
Li14 0.00042 0.00001 0.00113
Li15 0.00029 0.00004 0.00073
Li16 0.00004 0.00009 0.00159
Li17 -0.00031 0.00011 0.00082
Li18 -0.00044 0.00014 0.00079
Li19 -0.00097 0.00027 -0.00027
Na1 -0.00423 -0.01436 -0.00056
Na2 -0.00007 0.00034 -0.00121
Na3 -0.00010 -0.00015 -0.00001
Na4 0.00087 -0.00046 -0.00077
Na5 -0.00014 0.00004 0.00065
Cl1 0.00030 -0.00016 0.00041
Cl2 -0.00621 -0.00393 0.00586
Cl3 0.00019 -0.00042 -0.00037
Cl4 -0.00042 0.00141 -0.00031
Cl5 0.00012 -0.00021 -0.00035
Cl6 -0.00093 -0.00109 0.00123
Cl7 -0.00022 0.00004 -0.00132
Cl8 0.00054 0.00098 0.00043
Cl9 -0.00046 0.00005 0.00005
Cl10 0.00026 -0.00054 0.00004
Cl11 -0.00047 0.00003 -0.00059
Cl12 -0.00101 -0.00177 0.00302
Cl13 -0.00008 0.00075 -0.00099
Cl14 0.00008 -0.00018 -0.00035
Cl15 0.00014 0.00116 -0.00122
Cl16 -0.00003 -0.00074 -0.00044
Cl17 -0.00017 0.00053 -0.00071
Cl18 -0.00021 -0.00089 -0.00131
Cl19 -0.00269 -0.00251 -0.00394
Cl20 0.00019 0.00006 -0.00119
Cl21 0.00235 -0.00404 -0.00276
Cl22 0.00001 -0.00086 -0.00020
Cl23 -0.00008 -0.00086 0.00012
Cl24 -0.00047 0.00010 -0.00159
Cl25 -0.00053 -0.00243 0.00042
Cl26 -0.00639 -0.00296 0.00346
Cl27 0.00004 -0.00043 0.00058
Cl28 -0.00031 -0.00065 -0.00035
Cl29 0.00241 -0.00486 -0.00294
Cl30 0.01455 0.04833 -0.00346
Cl31 -0.00048 -0.00175 -0.00147
Cl32 0.00310 -0.00666 0.00552
K1 0.00101 0.00089 -0.00062
K2 -0.00047 -0.00090 -0.00040
Cu1 -0.00158 0.00080 -0.00181
Cu2 0.00055 0.00290 0.00021
Cu3 0.00059 0.00049 0.00037
Cu4 0.00135 -0.00008 0.00022
Ag1 0.00138 0.00145 -0.00071
Ag2 0.00104 0.00027 -0.00143

Cl30 moved by 0.00290 0.00503 0.01383; energy -90911.255928
Li1 -0.00078 0.00008 -0.00035
Li2 0.00032 -0.00025 0.00015
Li3 0.00011 -0.00033 0.00107
Li4 -0.00009 -0.00033 0.00069
Li5 0.00035 0.00097 -0.00013
Li6 -0.00006 0.00001 0.00084
Li7 -0.00015 0.00018 0.00078
Li8 0.00103 0.00200 0.00234
Li9 0.00043 0.00130 0.00388
Li10 0.00030 0.00112 0.00249
Li11 -0.00037 0.00013 0.00087
Li12 0.00083 -0.00028 0.00008
Li13 0.00019 -0.00125 0.00012
Li14 0.00036 -0.00021 0.00072
Li15 -0.00035 0.00042 -0.00082
Li16 0.00027 0.00010 0.00085
Li17 -0.00039 0.00008 0.00017
Li18 -0.00041 0.00001 0.00011
Li19 -0.00053 0.00036 0.00022
Na1 0.00122 0.00530 0.00090
Na2 0.00076 -0.00014 0.00003
Na3 0.00088 -0.00055 -0.00096
Na4 -0.00073 -0.00012 -0.00043
Na5 -0.00018 -0.00010 -0.00131
Cl1 0.00051 -0.00062 0.00086
Cl2 -0.00377 -0.00267 0.00260
Cl3 -0.00025 -0.00094 0.00041
Cl4 0.00174 -0.00049 -0.00093
Cl5 0.00045 -0.00037 0.00070
Cl6 -0.00098 -0.00047 0.00143
Cl7 -0.00022 0.00004 -0.00084
Cl8 0.00178 -0.00091 -0.00063
Cl9 -0.00034 -0.00038 0.00037
Cl10 0.00047 -0.00019 0.00128
Cl11 -0.00054 -0.00033 -0.00037
Cl12 -0.00094 -0.00086 0.00183
Cl13 0.00053 -0.00004 -0.00012
Cl14 0.00010 0.00016 0.00084
Cl15 -0.00234 0.00039 0.00786
Cl16 -0.00011 -0.00009 0.00035
Cl17 -0.00032 0.00003 -0.00056
Cl18 0.00029 0.00005 -0.00062
Cl19 0.00391 0.00330 0.00206
Cl20 0.00013 0.00009 -0.00019
Cl21 -0.00179 0.00341 0.00019
Cl22 -0.00013 0.00009 -0.00024
Cl23 -0.00009 0.00002 -0.00072
Cl24 -0.00058 0.00048 -0.00055
Cl25 0.00010 0.00050 -0.00047
Cl26 -0.00065 -0.00094 -0.00154
Cl27 -0.00012 0.00034 -0.00047
Cl28 -0.00024 0.00039 -0.00009
Cl29 -0.00420 0.00775 0.00498
Cl30 -0.00392 -0.01445 -0.04005
Cl31 0.00297 0.00366 0.00294
Cl32 0.00079 -0.00399 0.00038
K1 0.00074 -0.00077 -0.00022
K2 0.00487 -0.00141 0.01027
Cu1 -0.00248 -0.00114 -0.00260
Cu2 -0.00207 -0.00045 0.00176
Cu3 0.00054 0.00031 -0.00039
Cu4 0.00145 0.00000 -0.00008
Ag1 0.00075 0.00159 -0.00040
Ag2 0.00096 0.00043 -0.00132

Cl30 moved by -0.00290 -0.00503 -0.01383; energy -90911.255903
Li1 0.00028 -0.00013 0.00182
Li2 -0.00060 0.00012 0.00063
Li3 0.00010 0.00069 0.00039
Li4 0.00026 0.00070 -0.00032
Li5 -0.00064 -0.00078 0.00050
Li6 0.00000 0.00002 -0.00159
Li7 0.00017 -0.00013 0.00075
Li8 -0.00097 -0.00141 -0.00325
Li9 -0.00012 -0.00154 -0.00181
Li10 -0.00063 -0.00102 -0.00266
Li11 0.00103 -0.00009 -0.00187
Li12 -0.00122 0.00013 0.00207
Li13 -0.00007 0.00101 0.00228
Li14 0.00042 -0.00007 0.00187
Li15 0.00084 -0.00011 0.00210
Li16 -0.00009 0.00024 0.00231
Li17 -0.00032 0.00000 0.00158
Li18 -0.00050 0.00006 0.00165
Li19 -0.00018 0.00011 0.00133
Na1 -0.00162 -0.00484 -0.00259
Na2 0.00046 -0.00039 -0.00169
Na3 -0.00031 -0.00012 0.00022
Na4 0.00059 0.00007 -0.00193
Na5 -0.00005 0.00034 0.00116
Cl1 0.00039 -0.00049 0.00009
Cl2 0.00227 0.00238 0.00163
Cl3 0.00052 -0.00060 -0.00132
Cl4 -0.00185 0.00105 0.00069
Cl5 -0.00021 0.00001 -0.00161
Cl6 -0.00059 -0.00062 0.00081
Cl7 -0.00021 0.00016 -0.00220
Cl8 -0.00151 0.00087 0.00161
Cl9 -0.00050 0.00040 -0.00128
Cl10 0.00017 -0.00040 -0.00116
Cl11 -0.00030 0.00023 -0.00156
Cl12 -0.00094 0.00036 0.00177
Cl13 -0.00073 0.00065 -0.00183
Cl14 -0.00007 -0.00048 -0.00100
Cl15 0.00184 -0.00027 -0.00907
Cl16 0.00005 -0.00053 -0.00109
Cl17 0.00017 0.00012 -0.00064
Cl18 -0.00037 -0.00037 -0.00208
Cl19 -0.00324 -0.00357 -0.00342
Cl20 0.00021 -0.00004 -0.00178
Cl21 0.00176 -0.00344 -0.00115
Cl22 -0.00009 -0.00032 -0.00041
Cl23 -0.00026 -0.00015 0.00097
Cl24 -0.00043 -0.00021 -0.00205
Cl25 -0.00020 -0.00101 0.00124
Cl26 0.00070 0.00100 0.00087
Cl27 0.00018 -0.00013 0.00142
Cl28 -0.00006 -0.00023 -0.00080
Cl29 0.00372 -0.00855 -0.00340
Cl30 0.00354 0.01490 0.04174
Cl31 -0.00076 -0.00232 -0.00110
Cl32 -0.00058 0.00383 -0.00123
K1 0.00102 0.00026 -0.00107
K2 -0.00636 0.00176 -0.01274
Cu1 -0.00137 0.00014 -0.00118
Cu2 0.00379 0.00085 -0.00293
Cu3 0.00056 0.00070 0.00086
Cu4 0.00131 -0.00028 0.00100
Ag1 0.00062 0.00154 0.00054
Ag2 0.00097 -0.00007 -0.00005

Cl31 moved by 0.01500 0.00000 0.00000; energy -90911.255869
Li1 -0.00030 -0.00003 0.00077
Li2 -0.00027 -0.00010 0.00035
Li3 0.00003 0.00026 0.00065
Li4 0.00064 -0.00020 0.00073
Li5 0.00019 -0.00003 0.00021
Li6 -0.00130 0.00065 -0.00057
Li7 -0.00028 0.00018 0.00071
Li8 0.00258 0.00041 -0.00037
Li9 -0.00017 -0.00009 0.00045
Li10 0.00035 0.00007 -0.00022
Li11 0.00006 0.00000 -0.00049
Li12 -0.00051 0.00009 0.00077
Li13 0.00026 -0.00015 0.00116
Li14 0.00042 -0.00013 0.00129
Li15 0.00087 0.00004 0.00069
Li16 -0.00061 0.00027 0.00137
Li17 -0.00080 0.00021 0.00109
Li18 -0.00022 -0.00006 0.00107
Li19 -0.00054 0.00030 0.00069
Na1 -0.00014 -0.00010 -0.00079
Na2 0.00056 -0.00080 -0.00094
Na3 -0.00159 -0.00031 -0.00026
Na4 0.00558 -0.00191 -0.00376
Na5 0.00617 0.00031 -0.00476
Cl1 0.00584 -0.00375 0.00341
Cl2 -0.00039 -0.00015 0.00197
Cl3 0.00075 0.00010 -0.00100
Cl4 0.00068 0.00016 0.00024
Cl5 -0.00015 -0.00034 -0.00053
Cl6 -0.00027 -0.00061 0.00100
Cl7 0.00020 -0.00021 -0.00149
Cl8 -0.00002 -0.00068 0.00023
Cl9 -0.00078 0.00016 -0.00052
Cl10 0.00272 0.00206 0.00509
Cl11 -0.00007 0.00003 -0.00072
Cl12 -0.00150 0.00093 0.00329
Cl13 0.00000 0.00027 -0.00107
Cl14 -0.00061 -0.00003 -0.00031
Cl15 -0.00047 0.00005 -0.00041
Cl16 -0.00005 -0.00230 -0.00194
Cl17 0.00006 0.00004 -0.00062
Cl18 0.00007 -0.00017 -0.00143
Cl19 0.00041 -0.00011 -0.00057
Cl20 0.00073 0.00000 -0.00129
Cl21 -0.00027 0.00018 -0.00048
Cl22 0.00005 -0.00016 -0.00058
Cl23 0.00032 -0.00002 0.00011
Cl24 -0.00043 0.00014 -0.00102
Cl25 -0.00150 -0.00161 0.00174
Cl26 -0.00040 -0.00018 -0.00146
Cl27 0.00610 0.00185 -0.00313
Cl28 -0.00031 0.00016 -0.00035
Cl29 0.01149 -0.00005 0.00242
Cl30 0.00039 0.00180 0.00219
Cl31 -0.05063 -0.02531 -0.00390
Cl32 0.00023 -0.00020 0.00004
K1 0.00057 0.00154 -0.00090
K2 0.00044 0.00212 -0.00119
Cu1 0.01227 0.02361 0.00442
Cu2 0.00013 -0.00085 -0.00126
Cu3 0.00099 0.00039 0.00008
Cu4 0.00113 -0.00038 0.00057
Ag1 0.00028 0.00237 0.00020
Ag2 0.00117 0.00022 -0.00073

Cl31 moved by -0.01500 0.00000 0.00000; energy -90911.255835
Li1 -0.00020 -0.00003 0.00070
Li2 -0.00001 -0.00002 0.00042
Li3 0.00020 0.00010 0.00081
Li4 -0.00048 0.00058 -0.00036
Li5 -0.00048 0.00022 0.00015
Li6 0.00125 -0.00062 -0.00019
Li7 0.00030 -0.00013 0.00080
Li8 -0.00248 0.00028 -0.00048
Li9 0.00017 -0.00008 0.00119
Li10 -0.00058 0.00001 0.00001
Li11 0.00061 0.00003 -0.00052
Li12 0.00011 -0.00024 0.00137
Li13 -0.00014 -0.00008 0.00123
Li14 0.00036 -0.00015 0.00130
Li15 -0.00037 0.00026 0.00059
Li16 0.00079 0.00007 0.00179
Li17 0.00009 -0.00013 0.00066
Li18 -0.00069 0.00013 0.00069
Li19 -0.00017 0.00016 0.00085
Na1 -0.00027 0.00047 -0.00083
Na2 0.00066 0.00027 -0.00072
Na3 0.00216 -0.00035 -0.00045
Na4 -0.00615 0.00207 0.00168
Na5 -0.00608 -0.00007 0.00422
Cl1 -0.00507 0.00274 -0.00256
Cl2 -0.00108 -0.00012 0.00222
Cl3 -0.00049 -0.00164 0.00009
Cl4 -0.00075 0.00039 -0.00043
Cl5 0.00040 -0.00002 -0.00037
Cl6 -0.00129 -0.00047 0.00123
Cl7 -0.00064 0.00041 -0.00155
Cl8 0.00027 0.00065 0.00073
Cl9 -0.00006 -0.00015 -0.00038
Cl10 -0.00209 -0.00265 -0.00504
Cl11 -0.00076 -0.00013 -0.00120
Cl12 -0.00035 -0.00141 0.00031
Cl13 -0.00021 0.00035 -0.00089
Cl14 0.00063 -0.00029 0.00016
Cl15 0.00003 0.00006 -0.00102
Cl16 -0.00006 0.00168 0.00121
Cl17 -0.00021 0.00011 -0.00058
Cl18 -0.00016 -0.00015 -0.00128
Cl19 0.00017 -0.00023 -0.00085
Cl20 -0.00039 0.00005 -0.00068
Cl21 0.00027 -0.00025 -0.00048
Cl22 -0.00028 -0.00008 -0.00006
Cl23 -0.00068 -0.00011 0.00014
Cl24 -0.00057 0.00013 -0.00158
Cl25 0.00138 0.00113 -0.00101
Cl26 0.00042 0.00022 0.00080
Cl27 -0.00615 -0.00170 0.00416
Cl28 0.00001 -0.00001 -0.00054
Cl29 -0.01167 -0.00063 -0.00077
Cl30 -0.00069 -0.00121 -0.00054
Cl31 0.05289 0.02727 0.00616
Cl32 -0.00001 0.00004 -0.00086
K1 0.00122 -0.00206 -0.00038
K2 -0.00162 -0.00199 -0.00060
Cu1 -0.01615 -0.02544 -0.00852
Cu2 0.00144 0.00120 0.00008
Cu3 0.00010 0.00061 0.00039
Cu4 0.00162 0.00010 0.00034
Ag1 0.00108 0.00075 -0.00004
Ag2 0.00077 0.00013 -0.00064

Cl31 moved by 0.00391 0.01448 0.00000; energy -90911.255523
Li1 -0.00024 0.00010 0.00072
Li2 -0.00012 -0.00019 0.00055
Li3 0.00074 0.00013 0.00147
Li4 -0.00018 0.00049 0.00099
Li5 -0.00022 0.00023 -0.00015
Li6 -0.00078 0.00060 -0.00018
Li7 0.00018 0.00010 0.00039
Li8 0.00009 0.00392 -0.00214
Li9 -0.00044 0.00005 0.00000
Li10 0.00013 -0.00034 -0.00094
Li11 0.00071 -0.00031 -0.00085
Li12 -0.00036 0.00023 0.00066
Li13 0.00005 -0.00026 0.00136
Li14 0.00047 -0.00028 0.00150
Li15 0.00013 0.00039 -0.00020
Li16 -0.00003 0.00019 0.00200
Li17 0.00041 -0.00004 0.00038
Li18 -0.00040 -0.00020 0.00134
Li19 -0.00039 0.00012 0.00066
Na1 -0.00041 -0.00126 -0.00065
Na2 0.00024 -0.00127 -0.00071
Na3 -0.00075 0.00029 -0.00047
Na4 0.00040 0.00214 -0.00098
Na5 0.00152 0.00218 -0.00080
Cl1 -0.00158 -0.00074 -0.00045
Cl2 -0.00069 0.00045 0.00190
Cl3 0.00096 -0.00002 -0.00121
Cl4 0.00009 0.00001 0.00015
Cl5 -0.00010 0.00013 -0.00106
Cl6 -0.00073 -0.00009 0.00102
Cl7 -0.00029 0.00067 -0.00157
Cl8 -0.00075 0.00133 0.00120
Cl9 -0.00040 0.00038 -0.00023
Cl10 0.00343 0.00295 0.00414
Cl11 -0.00017 0.00013 -0.00041
Cl12 0.00200 0.00703 0.00300
Cl13 -0.00014 0.00023 -0.00047
Cl14 0.00013 -0.00059 -0.00063
Cl15 -0.00028 0.00002 -0.00022
Cl16 -0.00425 0.00315 0.00448
Cl17 -0.00014 0.00014 -0.00037
Cl18 -0.00005 -0.00009 -0.00154
Cl19 0.00040 0.00035 -0.00071
Cl20 0.00016 -0.00043 -0.00103
Cl21 0.00013 0.00057 -0.00054
Cl22 -0.00009 -0.00018 -0.00054
Cl23 -0.00026 0.00041 -0.00005
Cl24 -0.00061 0.00018 -0.00153
Cl25 -0.00158 0.00380 -0.00625
Cl26 -0.00042 -0.00062 0.00071
Cl27 0.00493 0.00041 -0.00284
Cl28 -0.00001 0.00004 -0.00090
Cl29 0.00309 -0.00219 0.00113
Cl30 0.00202 0.00260 0.00322
Cl31 -0.03656 -0.08955 -0.01729
Cl32 0.00013 -0.00057 -0.00015
K1 0.00271 -0.00093 -0.00028
K2 0.00178 0.01320 -0.00184
Cu1 0.02309 0.05087 0.01710
Cu2 -0.00030 -0.00002 -0.00042
Cu3 0.00061 0.00081 0.00052
Cu4 0.00121 -0.00060 0.00048
Ag1 0.00082 0.00098 0.00038
Ag2 0.00090 -0.00119 -0.00083

Cl31 moved by -0.00391 -0.01448 0.00000; energy -90911.255472
Li1 -0.00027 -0.00015 0.00075
Li2 -0.00016 0.00006 0.00021
Li3 -0.00052 0.00024 -0.00002
Li4 0.00035 -0.00011 -0.00061
Li5 -0.00007 -0.00005 0.00051
Li6 0.00072 -0.00056 -0.00057
Li7 -0.00016 -0.00005 0.00112
Li8 0.00000 -0.00321 0.00120
Li9 0.00043 -0.00021 0.00163
Li10 -0.00036 0.00041 0.00072
Li11 -0.00004 0.00035 -0.00017
Li12 -0.00005 -0.00037 0.00148
Li13 0.00007 0.00002 0.00104
Li14 0.00031 0.00000 0.00109
Li15 0.00037 -0.00009 0.00147
Li16 0.00020 0.00015 0.00117
Li17 -0.00112 0.00012 0.00137
Li18 -0.00051 0.00026 0.00043
Li19 -0.00032 0.00034 0.00088
Na1 -0.00002 0.00161 -0.00098
Na2 0.00098 0.00072 -0.00095
Na3 0.00130 -0.00095 -0.00026
Na4 -0.00051 -0.00218 -0.00139
Na5 -0.00178 -0.00195 0.00068
Cl1 0.00248 -0.00039 0.00140
Cl2 -0.00077 -0.00071 0.00229
Cl3 -0.00068 -0.00152 0.00029
Cl4 -0.00016 0.00054 -0.00035
Cl5 0.00034 -0.00048 0.00015
Cl6 -0.00083 -0.00098 0.00121
Cl7 -0.00015 -0.00047 -0.00147
Cl8 0.00098 -0.00134 -0.00022
Cl9 -0.00044 -0.00035 -0.00067
Cl10 -0.00282 -0.00356 -0.00408
Cl11 -0.00066 -0.00023 -0.00152
Cl12 -0.00393 -0.00773 0.00062
Cl13 -0.00008 0.00038 -0.00149
Cl14 -0.00011 0.00027 0.00047
Cl15 -0.00017 0.00010 -0.00120
Cl16 0.00423 -0.00379 -0.00528
Cl17 -0.00001 0.00001 -0.00082
Cl18 -0.00003 -0.00024 -0.00117
Cl19 0.00019 -0.00070 -0.00071
Cl20 0.00019 0.00048 -0.00093
Cl21 -0.00014 -0.00063 -0.00042
Cl22 -0.00013 -0.00005 -0.00011
Cl23 -0.00009 -0.00053 0.00030
Cl24 -0.00040 0.00009 -0.00107
Cl25 0.00150 -0.00436 0.00711
Cl26 0.00043 0.00065 -0.00136
Cl27 -0.00492 -0.00020 0.00381
Cl28 -0.00029 0.00011 0.00001
Cl29 -0.00365 0.00146 0.00047
Cl30 -0.00228 -0.00198 -0.00153
Cl31 0.04120 0.09486 0.02148
Cl32 0.00009 0.00040 -0.00066
K1 -0.00093 0.00040 -0.00101
K2 -0.00278 -0.01210 -0.00007
Cu1 -0.02943 -0.05636 -0.02316
Cu2 0.00184 0.00039 -0.00075
Cu3 0.00050 0.00020 -0.00004
Cu4 0.00153 0.00031 0.00043
Ag1 0.00055 0.00214 -0.00022
Ag2 0.00104 0.00153 -0.00053

Cl31 moved by 0.00290 0.00503 0.01383; energy -90911.255776
Li1 0.00002 0.00000 -0.00007
Li2 -0.00016 -0.00007 -0.00019
Li3 -0.00028 0.00037 -0.00010
Li4 0.00085 0.00076 -0.00026
Li5 -0.00049 0.00014 -0.00119
Li6 -0.00042 0.00024 -0.00048
Li7 0.00072 -0.00014 -0.00027
Li8 -0.00053 0.00140 0.00127
Li9 -0.00042 -0.00012 -0.00029
Li10 0.00010 -0.00082 -0.00100
Li11 0.00058 -0.00012 -0.00072
Li12 -0.00051 0.00004 -0.00005
Li13 -0.00002 -0.00003 0.00015
Li14 0.00053 -0.00004 0.00076
Li15 0.00019 -0.00017 -0.00067
Li16 -0.00018 0.00027 0.00137
Li17 0.00050 -0.00012 0.00020
Li18 -0.00032 0.00034 0.00053
Li19 -0.00044 0.00016 -0.00002
Na1 -0.00027 -0.00008 -0.00042
Na2 0.00050 -0.00059 -0.00034
Na3 -0.00071 -0.00014 0.00056
Na4 -0.00084 0.00142 0.00129
Na5 -0.00330 0.00109 0.00504
Cl1 0.00347 -0.00255 0.00004
Cl2 -0.00041 0.00012 0.00127
Cl3 0.00014 -0.00117 -0.00088
Cl4 -0.00011 0.00031 0.00011
Cl5 0.00001 -0.00054 -0.00070
Cl6 -0.00057 -0.00028 0.00039
Cl7 -0.00037 0.00042 -0.00110
Cl8 -0.00059 0.00123 0.00042
Cl9 -0.00040 0.00036 0.00036
Cl10 0.00609 0.00320 0.00739
Cl11 -0.00005 0.00024 0.00056
Cl12 0.00074 0.00036 0.00234
Cl13 -0.00014 0.00040 0.00003
Cl14 -0.00063 -0.00028 0.00212
Cl15 -0.00013 0.00033 0.00051
Cl16 -0.00436 0.00465 0.00422
Cl17 -0.00017 0.00031 0.00009
Cl18 -0.00001 -0.00028 -0.00082
Cl19 0.00050 -0.00026 0.00015
Cl20 0.00007 -0.00016 -0.00071
Cl21 -0.00024 0.00011 -0.00002
Cl22 -0.00023 -0.00027 0.00017
Cl23 -0.00008 -0.00004 0.00019
Cl24 -0.00024 0.00006 -0.00061
Cl25 0.00037 -0.00596 0.00415
Cl26 -0.00122 0.00044 0.00393
Cl27 0.00046 -0.00075 -0.00114
Cl28 -0.00016 -0.00022 0.00041
Cl29 0.00355 -0.00109 -0.00077
Cl30 0.00224 0.00314 0.00282
Cl31 -0.02185 -0.04986 -0.04562
Cl32 0.00076 -0.00030 0.00067
K1 0.00148 -0.00007 0.00119
K2 -0.00019 0.00285 0.00022
Cu1 0.01513 0.04096 0.01210
Cu2 -0.00029 -0.00011 -0.00007
Cu3 0.00045 0.00048 0.00059
Cu4 0.00081 -0.00056 0.00046
Ag1 0.00053 0.00174 0.00077
Ag2 0.00050 -0.00075 -0.00025

Cl31 moved by -0.00290 -0.00503 -0.01383; energy -90911.255731
Li1 -0.00052 -0.00005 0.00154
Li2 -0.00012 -0.00006 0.00096
Li3 0.00050 0.00000 0.00155
Li4 -0.00068 -0.00038 0.00064
Li5 0.00019 0.00005 0.00153
Li6 0.00035 -0.00020 -0.00026
Li7 -0.00069 0.00018 0.00178
Li8 0.00082 -0.00070 -0.00168
Li9 0.00041 -0.00005 0.00192
Li10 -0.00032 0.00088 0.00079
Li11 0.00008 0.00015 -0.00029
Li12 0.00012 -0.00019 0.00220
Li13 0.00014 -0.00021 0.00225
Li14 0.00025 -0.00024 0.00183
Li15 0.00031 0.00047 0.00196
Li16 0.00035 0.00006 0.00178
Li17 -0.00121 0.00019 0.00155
Li18 -0.00059 -0.00027 0.00122
Li19 -0.00027 0.00030 0.00155
Na1 -0.00014 0.00044 -0.00120
Na2 0.00071 0.00005 -0.00131
Na3 0.00127 -0.00053 -0.00130
Na4 0.00063 -0.00144 -0.00362
Na5 0.00327 -0.00084 -0.00531
Cl1 -0.00259 0.00146 0.00094
Cl2 -0.00106 -0.00038 0.00291
Cl3 0.00012 -0.00038 -0.00002
Cl4 0.00004 0.00024 -0.00031
Cl5 0.00024 0.00018 -0.00020
Cl6 -0.00099 -0.00080 0.00185
Cl7 -0.00006 -0.00022 -0.00193
Cl8 0.00084 -0.00125 0.00054
Cl9 -0.00044 -0.00034 -0.00125
Cl10 -0.00557 -0.00383 -0.00742
Cl11 -0.00078 -0.00034 -0.00248
Cl12 -0.00264 -0.00083 0.00128
Cl13 -0.00007 0.00022 -0.00199
Cl14 0.00067 -0.00005 -0.00233
Cl15 -0.00031 -0.00021 -0.00193
Cl16 0.00436 -0.00535 -0.00503
Cl17 0.00002 -0.00015 -0.00128
Cl18 -0.00007 -0.00005 -0.00188
Cl19 0.00009 -0.00009 -0.00157
Cl20 0.00027 0.00022 -0.00125
Cl21 0.00023 -0.00017 -0.00094
Cl22 0.00001 0.00003 -0.00082
Cl23 -0.00028 -0.00008 0.00006
Cl24 -0.00077 0.00021 -0.00198
Cl25 -0.00047 0.00537 -0.00337
Cl26 0.00120 -0.00040 -0.00448
Cl27 -0.00037 0.00097 0.00204
Cl28 -0.00013 0.00037 -0.00129
Cl29 -0.00410 0.00038 0.00235
Cl30 -0.00249 -0.00249 -0.00114
Cl31 0.02505 0.05402 0.04764
Cl32 -0.00053 0.00013 -0.00148
K1 0.00030 -0.00045 -0.00248
K2 -0.00097 -0.00271 -0.00202
Cu1 -0.02023 -0.04467 -0.01633
Cu2 0.00183 0.00048 -0.00109
Cu3 0.00065 0.00053 -0.00013
Cu4 0.00194 0.00029 0.00045
Ag1 0.00084 0.00139 -0.00061
Ag2 0.00145 0.00110 -0.00113

Cl32 moved by 0.01500 0.00000 0.00000; energy -90911.255905
Li1 -0.00028 -0.00049 0.00087
Li2 -0.00048 0.00110 0.00012
Li3 0.00311 -0.00047 0.00094
Li4 -0.00235 -0.00003 0.00083
Li5 -0.00084 0.00085 0.00285
Li6 0.00424 -0.00049 -0.00105
Li7 -0.00221 -0.00046 0.00092
Li8 0.00448 0.00018 0.00092
Li9 0.00323 0.00029 0.00095
Li10 -0.00056 0.00108 -0.00032
Li11 0.00032 -0.00044 -0.00059
Li12 -0.00077 0.00011 0.00126
Li13 0.00009 -0.00036 0.00111
Li14 -0.00094 0.00021 0.00065
Li15 0.00110 0.00017 0.00065
Li16 -0.00003 0.00025 0.00142
Li17 -0.00080 0.00019 0.00037
Li18 0.00007 -0.00033 0.00129
Li19 0.00265 0.00015 0.00083
Na1 -0.00007 -0.00041 -0.00079
Na2 0.00012 -0.00008 -0.00060
Na3 0.00009 -0.00026 -0.00021
Na4 -0.00115 0.00026 -0.00136
Na5 0.00020 0.00008 -0.00009
Cl1 0.00063 -0.00061 0.00042
Cl2 -0.00112 0.00014 0.00187
Cl3 -0.00008 -0.00053 -0.00044
Cl4 0.00606 0.00584 -0.00351
Cl5 0.00030 -0.00019 -0.00065
Cl6 -0.00067 -0.00055 0.00101
Cl7 -0.00007 -0.00002 -0.00078
Cl8 0.00086 -0.00026 0.00033
Cl9 -0.00168 0.00005 -0.00358
Cl10 0.00045 -0.00034 0.00000
Cl11 0.00054 -0.00010 -0.00126
Cl12 -0.00076 -0.00014 0.00213
Cl13 0.00168 0.00335 0.00192
Cl14 -0.00029 0.00001 -0.00019
Cl15 0.00015 -0.00252 -0.00198
Cl16 -0.00039 -0.00041 -0.00011
Cl17 0.00062 -0.00015 -0.00050
Cl18 -0.00075 -0.00131 -0.00057
Cl19 -0.00035 0.00058 -0.00076
Cl20 0.00045 0.00009 -0.00077
Cl21 0.00077 -0.00033 -0.00060
Cl22 0.00900 -0.00269 0.00166
Cl23 -0.00014 -0.00379 -0.00117
Cl24 0.00004 -0.00017 -0.00133
Cl25 0.00452 0.00590 0.00489
Cl26 0.00721 -0.00195 0.00083
Cl27 0.00121 -0.00011 -0.00020
Cl28 0.00334 0.00252 -0.00228
Cl29 -0.00082 -0.00024 -0.00013
Cl30 -0.00093 -0.00257 0.00277
Cl31 0.00125 0.00070 0.00162
Cl32 -0.04485 -0.00221 -0.00606
K1 0.00168 -0.00039 -0.00083
K2 -0.00064 0.00013 -0.00106
Cu1 -0.00206 -0.00054 -0.00202
Cu2 0.00200 -0.00026 0.00001
Cu3 0.00045 0.00047 0.00028
Cu4 0.00120 -0.00010 0.00057
Ag1 0.00054 0.00159 0.00000
Ag2 0.00142 0.00002 -0.00049

Cl32 moved by -0.01500 0.00000 0.00000; energy -90911.255903
Li1 -0.00023 0.00043 0.00060
Li2 0.00021 -0.00122 0.00065
Li3 -0.00290 0.00079 0.00051
Li4 0.00251 0.00043 -0.00045
Li5 0.00030 -0.00061 -0.00233
Li6 -0.00378 0.00037 -0.00005
Li7 0.00224 0.00049 0.00058
Li8 -0.00464 0.00056 -0.00218
Li9 -0.00324 -0.00042 0.00070
Li10 0.00032 -0.00102 0.00011
Li11 0.00034 0.00046 -0.00042
Li12 0.00037 -0.00026 0.00089
Li13 0.00003 0.00014 0.00128
Li14 0.00171 -0.00048 0.00192
Li15 -0.00060 0.00014 0.00064
Li16 0.00021 0.00009 0.00174
Li17 0.00009 -0.00011 0.00138
Li18 -0.00099 0.00040 0.00046
Li19 -0.00325 0.00027 0.00092
Na1 -0.00035 0.00078 -0.00084
Na2 0.00111 -0.00045 -0.00106
Na3 0.00048 -0.00042 -0.00052
Na4 0.00101 -0.00030 -0.00098
Na5 -0.00043 0.00015 -0.00007
Cl1 0.00027 -0.00050 0.00053
Cl2 -0.00035 -0.00040 0.00231
Cl3 0.00034 -0.00102 -0.00046
Cl4 -0.00602 -0.00516 0.00323
Cl5 -0.00005 -0.00017 -0.00025
Cl6 -0.00090 -0.00053 0.00122
Cl7 -0.00037 0.00022 -0.00225
Cl8 -0.00061 0.00024 0.00063
Cl9 0.00087 -0.00004 0.00260
Cl10 0.00019 -0.00025 0.00012
Cl11 -0.00138 0.00001 -0.00066
Cl12 -0.00112 -0.00035 0.00147
Cl13 -0.00188 -0.00269 -0.00385
Cl14 0.00032 -0.00033 0.00003
Cl15 -0.00058 0.00264 0.00055
Cl16 0.00032 -0.00020 -0.00063
Cl17 -0.00077 0.00031 -0.00070
Cl18 0.00065 0.00101 -0.00216
Cl19 0.00093 -0.00093 -0.00066
Cl20 -0.00012 -0.00004 -0.00120
Cl21 -0.00078 0.00025 -0.00037
Cl22 -0.00899 0.00238 -0.00225
Cl23 -0.00024 0.00368 0.00142
Cl24 -0.00106 0.00044 -0.00126
Cl25 -0.00467 -0.00652 -0.00421
Cl26 -0.00738 0.00205 -0.00152
Cl27 -0.00115 0.00031 0.00113
Cl28 -0.00368 -0.00243 0.00143
Cl29 0.00026 -0.00046 0.00175
Cl30 0.00065 0.00311 -0.00111
Cl31 0.00101 0.00072 0.00026
Cl32 0.04485 0.00215 0.00567
K1 0.00008 -0.00013 -0.00047
K2 -0.00052 0.00004 -0.00073
Cu1 -0.00180 -0.00047 -0.00175
Cu2 -0.00043 0.00063 -0.00118
Cu3 0.00064 0.00053 0.00019
Cu4 0.00155 -0.00018 0.00034
Ag1 0.00083 0.00153 0.00016
Ag2 0.00053 0.00034 -0.00087

Cl32 moved by 0.00391 0.01448 0.00000; energy -90911.255890
Li1 -0.00066 -0.00177 0.00070
Li2 0.00093 -0.00056 0.00078
Li3 0.00011 0.00019 0.00099
Li4 -0.00108 0.00070 0.00030
Li5 0.00048 0.00298 0.00017
Li6 0.00076 0.00300 -0.00045
Li7 -0.00105 0.00046 0.00041
Li8 0.00091 0.00339 -0.00026
Li9 0.00121 0.00467 0.00109
Li10 0.00087 -0.00047 -0.00008
Li11 -0.00012 -0.00209 -0.00051
Li12 0.00045 -0.00031 0.00062
Li13 -0.00023 -0.00164 0.00127
Li14 -0.00019 0.00022 0.00179
Li15 0.00049 0.00019 -0.00044
Li16 0.00062 0.00013 0.00240
Li17 -0.00082 0.00033 0.00008
Li18 -0.00067 0.00017 0.00196
Li19 0.00035 0.00307 0.00088
Na1 -0.00057 -0.00165 -0.00096
Na2 0.00114 -0.00055 -0.00132
Na3 0.00021 -0.00023 -0.00040
Na4 -0.00060 0.00040 -0.00070
Na5 -0.00004 0.00007 -0.00001
Cl1 0.00053 -0.00057 0.00034
Cl2 -0.00051 0.00059 0.00179
Cl3 0.00020 -0.00083 -0.00088
Cl4 0.00628 0.00413 -0.00350
Cl5 0.00012 -0.00021 -0.00077
Cl6 -0.00080 -0.00049 0.00132
Cl7 -0.00029 -0.00025 -0.00160
Cl8 -0.00001 0.00085 0.00045
Cl9 -0.00076 -0.00155 -0.00060
Cl10 0.00029 -0.00035 0.00027
Cl11 -0.00024 -0.00047 -0.00087
Cl12 -0.00079 0.00022 0.00211
Cl13 0.00322 0.00305 0.00282
Cl14 0.00009 0.00035 -0.00007
Cl15 -0.00257 0.00348 0.00146
Cl16 -0.00013 -0.00039 0.00005
Cl17 -0.00009 0.00095 -0.00064
Cl18 -0.00134 0.00376 -0.00488
Cl19 0.00085 0.00217 -0.00073
Cl20 0.00033 0.00064 -0.00099
Cl21 -0.00002 0.00091 -0.00060
Cl22 -0.00041 -0.00129 -0.00036
Cl23 -0.00316 0.00614 0.00301
Cl24 -0.00065 0.00075 -0.00142
Cl25 0.00693 0.00525 0.00585
Cl26 -0.00002 -0.00112 -0.00027
Cl27 0.00015 -0.00049 0.00065
Cl28 0.00305 0.00153 -0.00229
Cl29 -0.00039 -0.00114 0.00052
Cl30 -0.00252 0.00669 -0.00496
Cl31 0.00105 0.00025 0.00109
Cl32 -0.01367 -0.04466 -0.00151
K1 0.00102 -0.00040 -0.00191
K2 -0.00036 0.00000 -0.00029
Cu1 -0.00192 -0.00047 -0.00213
Cu2 0.00044 0.00022 0.00100
Cu3 0.00057 0.00042 0.00035
Cu4 0.00138 -0.00004 0.00032
Ag1 0.00056 0.00148 0.00024
Ag2 0.00108 0.00022 -0.00065

Cl32 moved by -0.00391 -0.01448 0.00000; energy -90911.255893
Li1 0.00015 0.00172 0.00076
Li2 -0.00121 0.00043 -0.00001
Li3 -0.00008 -0.00047 0.00049
Li4 0.00125 -0.00033 0.00007
Li5 -0.00078 -0.00280 0.00019
Li6 -0.00083 -0.00296 -0.00029
Li7 0.00107 -0.00040 0.00110
Li8 -0.00081 -0.00270 -0.00065
Li9 -0.00099 -0.00391 0.00061
Li10 -0.00110 0.00055 -0.00013
Li11 0.00078 0.00213 -0.00050
Li12 -0.00085 0.00016 0.00152
Li13 0.00036 0.00140 0.00113
Li14 0.00097 -0.00050 0.00080
Li15 0.00001 0.00012 0.00173
Li16 -0.00044 0.00020 0.00076
Li17 0.00011 -0.00025 0.00167
Li18 -0.00024 -0.00011 -0.00021
Li19 -0.00107 -0.00260 0.00064
Na1 0.00015 0.00202 -0.00067
Na2 0.00008 0.00001 -0.00034
Na3 0.00036 -0.00045 -0.00034
Na4 0.00045 -0.00044 -0.00165
Na5 -0.00018 0.00017 -0.00014
Cl1 0.00038 -0.00053 0.00060
Cl2 -0.00096 -0.00085 0.00240
Cl3 0.00006 -0.00072 -0.00002
Cl4 -0.00622 -0.00353 0.00323
Cl5 0.00012 -0.00014 -0.00014
Cl6 -0.00077 -0.00058 0.00092
Cl7 -0.00015 0.00045 -0.00144
Cl8 0.00026 -0.00089 0.00051
Cl9 -0.00007 0.00156 -0.00036
Cl10 0.00034 -0.00024 -0.00016
Cl11 -0.00059 0.00037 -0.00106
Cl12 -0.00109 -0.00071 0.00148
Cl13 -0.00338 -0.00240 -0.00471
Cl14 -0.00006 -0.00067 -0.00008
Cl15 0.00209 -0.00332 -0.00286
Cl16 0.00006 -0.00022 -0.00079
Cl17 -0.00006 -0.00080 -0.00056
Cl18 0.00128 -0.00414 0.00223
Cl19 -0.00027 -0.00251 -0.00069
Cl20 0.00001 -0.00059 -0.00098
Cl21 0.00001 -0.00098 -0.00036
Cl22 0.00015 0.00107 -0.00030
Cl23 0.00287 -0.00636 -0.00283
Cl24 -0.00036 -0.00047 -0.00118
Cl25 -0.00717 -0.00584 -0.00520
Cl26 0.00006 0.00114 -0.00037
Cl27 -0.00010 0.00071 0.00030
Cl28 -0.00339 -0.00139 0.00142
Cl29 -0.00016 0.00044 0.00111
Cl30 0.00216 -0.00603 0.00648
Cl31 0.00122 0.00117 0.00080
Cl32 0.01389 0.04421 0.00083
K1 0.00074 -0.00012 0.00062
K2 -0.00079 0.00017 -0.00150
Cu1 -0.00194 -0.00054 -0.00164
Cu2 0.00112 0.00016 -0.00217
Cu3 0.00053 0.00058 0.00012
Cu4 0.00137 -0.00024 0.00059
Ag1 0.00080 0.00164 -0.00008
Ag2 0.00086 0.00014 -0.00071

Cl32 moved by 0.00290 0.00503 0.01383; energy -90911.255884
Li1 -0.00044 -0.00074 0.00121
Li2 0.00003 0.00020 0.00165
Li3 0.00054 0.00040 0.00405
Li4 -0.00122 0.00047 0.00166
Li5 0.00179 0.00070 0.00209
Li6 0.00014 0.00117 0.00299
Li7 -0.00100 -0.00003 0.00199
Li8 0.00215 0.00132 0.00407
Li9 0.00070 0.00151 0.00414
Li10 -0.00013 0.00015 0.00099
Li11 0.00008 -0.00074 -0.00007
Li12 0.00026 -0.00024 0.00089
Li13 -0.00012 -0.00065 0.00177
Li14 0.00018 0.00001 0.00127
Li15 0.00047 -0.00092 -0.00043
Li16 -0.00002 0.00031 0.00118
Li17 -0.00085 0.00019 -0.00019
Li18 0.00003 0.00100 0.00066
Li19 0.00053 0.00114 0.00444
Na1 -0.00025 -0.00051 -0.00072
Na2 0.00095 -0.00044 -0.00131
Na3 0.00072 -0.00056 -0.00122
Na4 -0.00021 0.00019 -0.00132
Na5 -0.00029 0.00008 -0.00113
Cl1 0.00038 -0.00073 0.00100
Cl2 -0.00085 0.00004 0.00257
Cl3 0.00016 -0.00144 0.00029
Cl4 -0.00020 -0.00033 -0.00158
Cl5 -0.00022 -0.00055 -0.00008
Cl6 -0.00087 -0.00033 0.00184
Cl7 0.00028 -0.00023 -0.00060
Cl8 0.00011 0.00023 0.00069
Cl9 -0.00277 -0.00010 0.01165
Cl10 0.00023 0.00013 0.00085
Cl11 -0.00039 -0.00007 -0.00092
Cl12 -0.00092 -0.00005 0.00288
Cl13 0.00397 0.00467 0.00253
Cl14 -0.00006 0.00005 0.00022
Cl15 -0.00214 0.00339 0.00001
Cl16 0.00013 0.00016 0.00072
Cl17 0.00001 0.00033 -0.00151
Cl18 0.00011 -0.00239 -0.00102
Cl19 0.00040 0.00075 -0.00180
Cl20 0.00050 0.00025 -0.00024
Cl21 0.00023 0.00023 -0.00141
Cl22 0.00277 -0.00134 -0.00138
Cl23 -0.00238 0.00531 0.00090
Cl24 -0.00052 0.00025 -0.00124
Cl25 0.00779 0.00709 0.00449
Cl26 0.00161 -0.00076 -0.00152
Cl27 -0.00026 0.00009 0.00065
Cl28 -0.00049 -0.00057 -0.00122
Cl29 -0.00132 -0.00104 0.00427
Cl30 0.00037 -0.00379 0.00174
Cl31 0.00153 0.00068 0.00200
Cl32 -0.01458 -0.01536 -0.04251
K1 0.00093 -0.00122 -0.00242
K2 -0.00069 0.00034 -0.00167
Cu1 -0.00199 -0.00075 -0.00280
Cu2 0.00133 0.00077 -0.00039
Cu3 0.00066 0.00056 -0.00011
Cu4 0.00192 -0.00029 -0.00030
Ag1 0.00068 0.00163 -0.00073
Ag2 0.00051 0.00041 -0.00245

Cl32 moved by -0.00290 -0.00503 -0.01383; energy -90911.255897
Li1 -0.00006 0.00067 0.00026
Li2 -0.00030 -0.00034 -0.00088
Li3 -0.00034 -0.00012 -0.00260
Li4 0.00139 -0.00010 -0.00130
Li5 -0.00217 -0.00049 -0.00166
Li6 -0.00008 -0.00115 -0.00380
Li7 0.00102 0.00009 -0.00047
Li8 -0.00250 -0.00053 -0.00548
Li9 -0.00068 -0.00154 -0.00251
Li10 -0.00010 -0.00007 -0.00120
Li11 0.00059 0.00078 -0.00095
Li12 -0.00066 0.00009 0.00126
Li13 0.00024 0.00041 0.00063
Li14 0.00060 -0.00029 0.00133
Li15 0.00003 0.00121 0.00173
Li16 0.00020 0.00003 0.00198
Li17 0.00013 -0.00010 0.00194
Li18 -0.00094 -0.00092 0.00111
Li19 -0.00092 -0.00078 -0.00240
Na1 -0.00017 0.00089 -0.00092
Na2 0.00027 -0.00009 -0.00035
Na3 -0.00015 -0.00011 0.00049
Na4 0.00006 -0.00024 -0.00105
Na5 0.00007 0.00015 0.00098
Cl1 0.00053 -0.00038 -0.00005
Cl2 -0.00062 -0.00031 0.00162
Cl3 0.00010 -0.00011 -0.00120
Cl4 0.00009 0.00085 0.00140
Cl5 0.00047 0.00018 -0.00083
Cl6 -0.00069 -0.00075 0.00040
Cl7 -0.00071 0.00043 -0.00244
Cl8 0.00013 -0.00027 0.00028
Cl9 0.00186 0.00011 -0.01224
Cl10 0.00040 -0.00071 -0.00073
Cl11 -0.00044 -0.00003 -0.00102
Cl12 -0.00097 -0.00044 0.00072
Cl13 -0.00409 -0.00394 -0.00440
Cl14 0.00009 -0.00036 -0.00038
Cl15 0.00167 -0.00323 -0.00143
Cl16 -0.00020 -0.00077 -0.00146
Cl17 -0.00016 -0.00017 0.00031
Cl18 -0.00020 0.00208 -0.00171
Cl19 0.00018 -0.00110 0.00038
Cl20 -0.00016 -0.00019 -0.00173
Cl21 -0.00024 -0.00029 0.00046
Cl22 -0.00302 0.00111 0.00071
Cl23 0.00207 -0.00550 -0.00065
Cl24 -0.00049 0.00002 -0.00136
Cl25 -0.00809 -0.00777 -0.00380
Cl26 -0.00156 0.00078 0.00089
Cl27 0.00032 0.00013 0.00030
Cl28 0.00022 0.00074 0.00032
Cl29 0.00080 0.00036 -0.00273
Cl30 -0.00067 0.00434 -0.00006
Cl31 0.00073 0.00074 -0.00012
Cl32 0.01502 0.01523 0.04142
K1 0.00083 0.00071 0.00114
K2 -0.00046 -0.00017 -0.00012
Cu1 -0.00187 -0.00026 -0.00098
Cu2 0.00023 -0.00041 -0.00081
Cu3 0.00044 0.00045 0.00058
Cu4 0.00084 0.00001 0.00121
Ag1 0.00068 0.00150 0.00088
Ag2 0.00142 -0.00005 0.00107

K1 moved by 0.01500 0.00000 0.00000; energy -90911.255960
Li1 -0.00056 -0.00010 0.00068
Li2 0.00058 -0.00023 0.00110
Li3 -0.00180 0.00062 0.00010
Li4 0.00143 -0.00012 -0.00022
Li5 -0.00012 -0.00005 0.00010
Li6 0.00083 0.00141 0.00105
Li7 0.00009 -0.00001 0.00073
Li8 -0.00078 -0.00161 -0.00146
Li9 -0.00008 0.00001 0.00090
Li10 0.00012 -0.00008 0.00006
Li11 -0.00028 -0.00110 -0.00020
Li12 0.00010 -0.00010 0.00119
Li13 0.00018 -0.00001 0.00117
Li14 0.00057 -0.00027 0.00121
Li15 0.00040 0.00010 0.00101
Li16 0.00006 0.00023 0.00165
Li17 -0.00144 0.00027 0.00004
Li18 -0.00049 0.00007 0.00085
Li19 -0.00055 0.00043 0.00083
Na1 0.00150 0.00303 -0.00301
Na2 0.00501 -0.00146 -0.00007
Na3 0.00262 0.00119 -0.00151
Na4 0.00066 -0.00029 -0.00143
Na5 -0.00159 -0.00026 0.00007
Cl1 0.00013 -0.00042 0.00047
Cl2 0.00031 0.00187 0.00142
Cl3 0.00036 -0.00115 -0.00053
Cl4 -0.00010 0.00008 -0.00033
Cl5 -0.00039 0.00027 -0.00016
Cl6 0.01001 -0.00298 -0.00518
Cl7 0.00034 0.00009 -0.00123
Cl8 -0.00047 0.00089 0.00036
Cl9 -0.00055 -0.00008 -0.00074
Cl10 -0.00041 -0.00041 -0.00019
Cl11 -0.00062 -0.00002 -0.00067
Cl12 -0.00345 -0.00161 0.00131
Cl13 0.00009 0.00025 -0.00117
Cl14 0.00000 -0.00002 -0.00025
Cl15 -0.00028 0.00007 -0.00080
Cl16 0.00268 -0.00115 0.00710
Cl17 -0.00022 0.00036 -0.00081
Cl18 0.00022 -0.00022 -0.00173
Cl19 0.00081 -0.00042 -0.00050
Cl20 0.00035 -0.00021 -0.00055
Cl21 -0.00084 -0.00016 -0.00029
Cl22 -0.00043 -0.00028 -0.00054
Cl23 0.00503 -0.00139 0.00662
Cl24 -0.00069 0.00016 -0.00130
Cl25 0.01213 -0.00369 -0.01361
Cl26 -0.00044 0.00057 0.00001
Cl27 -0.00208 -0.00034 0.00035
Cl28 -0.00033 0.00012 0.00007
Cl29 0.00243 0.00482 0.00059
Cl30 0.00035 0.00002 0.00066
Cl31 0.00079 0.00268 0.00093
Cl32 0.00091 -0.00015 -0.00049
K1 -0.03836 0.00025 0.00698
K2 -0.00026 0.00007 -0.00084
Cu1 0.00134 -0.00159 -0.00047
Cu2 0.00092 0.00086 -0.00009
Cu3 0.00069 0.00027 0.00027
Cu4 0.00290 -0.00025 -0.00043
Ag1 -0.00026 -0.00045 -0.00041
Ag2 0.00094 0.00167 0.00136

K1 moved by -0.01500 0.00000 0.00000; energy -90911.255935
Li1 0.00006 0.00004 0.00078
Li2 -0.00087 0.00010 -0.00033
Li3 0.00203 -0.00025 0.00135
Li4 -0.00125 0.00049 0.00060
Li5 -0.00017 0.00024 0.00026
Li6 -0.00090 -0.00136 -0.00179
Li7 -0.00007 0.00006 0.00078
Li8 0.00088 0.00229 0.00052
Li9 0.00007 -0.00018 0.00074
Li10 -0.00035 0.00015 -0.00027
Li11 0.00093 0.00114 -0.00082
Li12 -0.00050 -0.00005 0.00096
Li13 -0.00005 -0.00022 0.00123
Li14 0.00020 0.00000 0.00138
Li15 0.00011 0.00020 0.00029
Li16 0.00012 0.00011 0.00150
Li17 0.00072 -0.00019 0.00171
Li18 -0.00042 0.00000 0.00091
Li19 -0.00016 0.00003 0.00071
Na1 -0.00192 -0.00269 0.00141
Na2 -0.00373 0.00090 -0.00156
Na3 -0.00203 -0.00184 0.00076
Na4 -0.00081 0.00025 -0.00093
Na5 0.00137 0.00047 -0.00021
Cl1 0.00078 -0.00069 0.00048
Cl2 -0.00175 -0.00209 0.00276
Cl3 -0.00010 -0.00039 -0.00037
Cl4 0.00003 0.00047 0.00014
Cl5 0.00064 -0.00063 -0.00075
Cl6 -0.01101 0.00172 0.00697
Cl7 -0.00078 0.00010 -0.00180
Cl8 0.00072 -0.00091 0.00060
Cl9 -0.00029 0.00009 -0.00016
Cl10 0.00105 -0.00017 0.00031
Cl11 -0.00021 -0.00008 -0.00126
Cl12 0.00155 0.00113 0.00230
Cl13 -0.00031 0.00036 -0.00079
Cl14 0.00003 -0.00030 0.00009
Cl15 -0.00016 0.00005 -0.00064
Cl16 -0.00271 0.00054 -0.00790
Cl17 0.00007 -0.00021 -0.00038
Cl18 -0.00030 -0.00011 -0.00098
Cl19 -0.00023 0.00007 -0.00093
Cl20 -0.00001 0.00026 -0.00141
Cl21 0.00083 0.00010 -0.00068
Cl22 0.00021 0.00005 -0.00011
Cl23 -0.00530 0.00122 -0.00613
Cl24 -0.00032 0.00011 -0.00129
Cl25 -0.01259 0.00334 0.01497
Cl26 0.00045 -0.00053 -0.00065
Cl27 0.00213 0.00054 0.00057
Cl28 0.00003 0.00003 -0.00096
Cl29 -0.00298 -0.00540 0.00102
Cl30 -0.00067 0.00056 0.00098
Cl31 0.00144 -0.00126 0.00095
Cl32 -0.00069 -0.00001 -0.00032
K1 0.03985 -0.00084 -0.00858
K2 -0.00089 0.00010 -0.00095
Cu1 -0.00528 0.00061 -0.00336
Cu2 0.00064 -0.00049 -0.00110
Cu3 0.00040 0.00074 0.00019
Cu4 -0.00016 -0.00003 0.00136
Ag1 0.00161 0.00357 0.00056
Ag2 0.00102 -0.00132 -0.00275

K1 moved by 0.00391 0.01448 0.00000; energy -90911.255958
Li1 -0.00044 0.00004 0.00046
Li2 -0.00012 -0.00003 0.00035
Li3 0.00004 -0.00040 0.00078
Li4 0.00017 0.00008 0.00052
Li5 -0.00026 0.00011 0.00045
Li6 0.00137 0.00017 0.00176
Li7 -0.00001 0.00004 0.00087
Li8 -0.00183 0.00204 0.00188
Li9 0.00009 0.00032 0.00089
Li10 -0.00027 0.00019 -0.00029
Li11 -0.00063 0.00078 -0.00230
Li12 -0.00006 -0.00012 0.00098
Li13 0.00016 -0.00015 0.00108
Li14 0.00027 -0.00009 0.00151
Li15 0.00023 0.00010 0.00064
Li16 0.00013 0.00058 0.00163
Li17 -0.00040 -0.00043 0.00088
Li18 -0.00043 0.00013 0.00102
Li19 -0.00016 0.00015 0.00122
Na1 0.00273 0.00138 -0.00333
Na2 0.00070 -0.00122 -0.00110
Na3 0.00244 -0.00034 -0.00177
Na4 -0.00028 0.00076 -0.00098
Na5 -0.00100 0.00234 -0.00348
Cl1 0.00061 -0.00143 0.00060
Cl2 0.00138 0.01308 0.00041
Cl3 -0.00011 -0.00192 -0.00046
Cl4 -0.00034 -0.00069 -0.00025
Cl5 0.00014 -0.00030 -0.00055
Cl6 -0.00081 0.00067 0.00127
Cl7 -0.00018 0.00014 -0.00202
Cl8 0.00078 -0.00051 0.00081
Cl9 -0.00043 0.00012 -0.00076
Cl10 0.00036 0.00004 0.00003
Cl11 -0.00039 0.00006 -0.00105
Cl12 -0.00243 0.00024 0.00150
Cl13 -0.00011 0.00029 -0.00102
Cl14 0.00002 -0.00019 0.00008
Cl15 -0.00024 -0.00003 -0.00077
Cl16 0.00013 0.00036 -0.00056
Cl17 -0.00007 0.00005 -0.00047
Cl18 -0.00004 -0.00017 -0.00140
Cl19 0.00019 -0.00023 -0.00009
Cl20 0.00004 -0.00001 -0.00032
Cl21 -0.00002 0.00014 -0.00037
Cl22 -0.00011 -0.00003 -0.00058
Cl23 -0.00008 0.00117 -0.00020
Cl24 -0.00052 0.00003 -0.00129
Cl25 -0.00030 0.00014 0.00052
Cl26 0.00008 -0.00013 -0.00054
Cl27 -0.00086 0.00051 0.00005
Cl28 -0.00013 0.00014 -0.00056
Cl29 0.00577 0.01381 0.00075
Cl30 -0.00019 -0.00089 0.00067
Cl31 0.00279 0.00010 0.00119
Cl32 0.00020 -0.00021 -0.00138
K1 -0.00893 -0.03661 0.00162
K2 -0.00053 0.00112 -0.00097
Cu1 -0.00230 -0.00208 -0.00211
Cu2 0.00145 0.00279 -0.00039
Cu3 0.00049 0.00058 0.00018
Cu4 0.00140 -0.00024 0.00065
Ag1 -0.00117 0.00294 0.00198
Ag2 0.00202 0.00072 0.00212

K1 moved by -0.00391 -0.01448 0.00000; energy -90911.255959
Li1 -0.00006 -0.00009 0.00101
Li2 -0.00016 -0.00010 0.00041
Li3 0.00018 0.00076 0.00066
Li4 0.00001 0.00029 -0.00015
Li5 -0.00003 0.00007 -0.00009
Li6 -0.00141 -0.00014 -0.00249
Li7 0.00003 0.00001 0.00064
Li8 0.00188 -0.00135 -0.00279
Li9 -0.00010 -0.00049 0.00076
Li10 0.00004 -0.00011 0.00008
Li11 0.00131 -0.00074 0.00130
Li12 -0.00033 -0.00003 0.00117
Li13 -0.00004 -0.00008 0.00132
Li14 0.00051 -0.00019 0.00108
Li15 0.00027 0.00019 0.00066
Li16 0.00005 -0.00024 0.00152
Li17 -0.00031 0.00051 0.00089
Li18 -0.00048 -0.00006 0.00074
Li19 -0.00055 0.00031 0.00032
Na1 -0.00318 -0.00100 0.00173
Na2 0.00050 0.00069 -0.00056
Na3 -0.00185 -0.00034 0.00102
Na4 0.00013 -0.00081 -0.00137
Na5 0.00075 -0.00209 0.00329
Cl1 0.00029 0.00032 0.00034
Cl2 -0.00299 -0.01438 0.00388
Cl3 0.00037 0.00038 -0.00044
Cl4 0.00027 0.00124 0.00006
Cl5 0.00011 -0.00006 -0.00035
Cl6 -0.00084 -0.00174 0.00101
Cl7 -0.00026 0.00006 -0.00102
Cl8 -0.00054 0.00048 0.00015
Cl9 -0.00041 -0.00011 -0.00014
Cl10 0.00027 -0.00062 0.00008
Cl11 -0.00044 -0.00016 -0.00087
Cl12 0.00055 -0.00075 0.00211
Cl13 -0.00011 0.00032 -0.00094
Cl14 0.00001 -0.00013 -0.00024
Cl15 -0.00020 0.00015 -0.00066
Cl16 -0.00017 -0.00100 -0.00006
Cl17 -0.00008 0.00010 -0.00073
Cl18 -0.00005 -0.00015 -0.00131
Cl19 0.00039 -0.00013 -0.00134
Cl20 0.00030 0.00007 -0.00164
Cl21 0.00002 -0.00021 -0.00059
Cl22 -0.00011 -0.00020 -0.00007
Cl23 -0.00032 -0.00128 0.00037
Cl24 -0.00049 0.00024 -0.00131
Cl25 0.00030 -0.00067 0.00012
Cl26 -0.00008 0.00017 -0.00010
Cl27 0.00091 -0.00029 0.00088
Cl28 -0.00017 0.00001 -0.00033
Cl29 -0.00587 -0.01346 0.00088
Cl30 -0.00012 0.00145 0.00096
Cl31 -0.00052 0.00134 0.00070
Cl32 0.00003 0.00005 0.00055
K1 0.01040 0.03610 -0.00295
K2 -0.00063 -0.00095 -0.00082
Cu1 -0.00154 0.00106 -0.00168
Cu2 0.00013 -0.00242 -0.00081
Cu3 0.00061 0.00043 0.00028
Cu4 0.00135 -0.00004 0.00027
Ag1 0.00257 0.00017 -0.00185
Ag2 -0.00011 -0.00036 -0.00353

K1 moved by 0.00290 0.00503 0.01383; energy -90911.255812
Li1 -0.00024 -0.00036 0.00168
Li2 0.00071 -0.00028 0.00220
Li3 -0.00061 0.00011 0.00402
Li4 -0.00089 0.00056 0.00106
Li5 -0.00035 0.00031 0.00122
Li6 0.00210 0.00223 0.00096
Li7 -0.00015 0.00009 0.00132
Li8 -0.00148 0.00364 0.00015
Li9 0.00012 0.00012 0.00115
Li10 -0.00006 -0.00010 -0.00013
Li11 0.00011 -0.00221 -0.00086
Li12 -0.00022 -0.00017 0.00186
Li13 -0.00009 -0.00024 0.00205
Li14 0.00009 0.00004 0.00222
Li15 0.00095 -0.00013 0.00230
Li16 0.00019 0.00035 0.00210
Li17 -0.00147 0.00011 0.00302
Li18 -0.00049 0.00023 0.00164
Li19 -0.00013 0.00046 0.00215
Na1 -0.00114 -0.00139 -0.00214
Na2 0.00237 -0.00114 -0.00288
Na3 0.00039 -0.00123 -0.00153
Na4 0.00000 0.00030 -0.00169
Na5 -0.00038 -0.00232 -0.00032
Cl1 0.00041 -0.00078 0.00076
Cl2 -0.00034 0.00411 0.00305
Cl3 0.00006 -0.00115 -0.00043
Cl4 -0.00004 -0.00014 0.00013
Cl5 0.00025 -0.00053 -0.00090
Cl6 -0.00555 0.00087 0.00518
Cl7 0.00002 -0.00059 -0.00274
Cl8 -0.00002 0.00036 0.00152
Cl9 -0.00085 -0.00031 -0.00191
Cl10 0.00008 0.00003 -0.00021
Cl11 -0.00034 -0.00008 -0.00184
Cl12 -0.00222 -0.00037 0.00337
Cl13 -0.00015 0.00037 -0.00222
Cl14 -0.00012 0.00029 -0.00074
Cl15 -0.00019 0.00012 -0.00143
Cl16 0.00594 -0.00273 0.01959
Cl17 -0.00021 0.00066 -0.00139
Cl18 -0.00010 -0.00016 -0.00268
Cl19 0.00063 0.00072 -0.00155
Cl20 0.00059 0.00066 -0.00168
Cl21 -0.00014 0.00053 -0.00077
Cl22 -0.00048 -0.00057 -0.00130
Cl23 0.00606 -0.00153 0.01079
Cl24 -0.00052 0.00012 -0.00197
Cl25 -0.01149 0.00292 0.01313
Cl26 0.00032 -0.00063 -0.00069
Cl27 -0.00082 -0.00016 0.00152
Cl28 0.00004 -0.00004 -0.00153
Cl29 0.00208 0.00532 0.00219
Cl30 -0.00023 -0.00014 0.00120
Cl31 0.00143 0.00111 0.00276
Cl32 0.00006 -0.00131 -0.00208
K1 0.00087 -0.01264 -0.05691
K2 -0.00052 0.00064 -0.00146
Cu1 0.00013 -0.00183 -0.00303
Cu2 0.00105 0.00097 -0.00065
Cu3 0.00067 0.00051 0.00040
Cu4 0.00111 0.00000 0.00135
Ag1 0.00020 0.00368 0.00030
Ag2 0.00302 0.00270 0.00137

K1 moved by -0.00290 -0.00503 -0.01383; energy -90911.255826
Li1 -0.00026 0.00030 -0.00021
Li2 -0.00099 0.00015 -0.00144
Li3 0.00082 0.00024 -0.00254
Li4 0.00106 -0.00019 -0.00068
Li5 0.00005 -0.00013 -0.00086
Li6 -0.00213 -0.00217 -0.00170
Li7 0.00017 -0.00004 0.00019
Li8 0.00154 -0.00293 -0.00108
Li9 -0.00012 -0.00028 0.00049
Li10 -0.00017 0.00017 -0.00008
Li11 0.00055 0.00224 -0.00016
Li12 -0.00017 0.00002 0.00029
Li13 0.00021 0.00001 0.00035
Li14 0.00069 -0.00031 0.00037
Li15 -0.00045 0.00043 -0.00100
Li16 -0.00001 -0.00001 0.00106
Li17 0.00078 -0.00002 -0.00128
Li18 -0.00042 -0.00017 0.00012
Li19 -0.00057 0.00000 -0.00061
Na1 0.00074 0.00177 0.00049
Na2 -0.00116 0.00060 0.00120
Na3 0.00017 0.00055 0.00081
Na4 -0.00014 -0.00034 -0.00067
Na5 0.00015 0.00255 0.00019
Cl1 0.00050 -0.00033 0.00018
Cl2 -0.00112 -0.00439 0.00117
Cl3 0.00020 -0.00039 -0.00048
Cl4 -0.00004 0.00069 -0.00032
Cl5 0.00000 0.00017 0.00000
Cl6 0.00410 -0.00196 -0.00299
Cl7 -0.00046 0.00079 -0.00029
Cl8 0.00026 -0.00038 -0.00055
Cl9 0.00002 0.00033 0.00101
Cl10 0.00056 -0.00061 0.00033
Cl11 -0.00050 -0.00002 -0.00009
Cl12 0.00034 -0.00013 0.00021
Cl13 -0.00006 0.00025 0.00026
Cl14 0.00015 -0.00061 0.00058
Cl15 -0.00025 -0.00001 0.00000
Cl16 -0.00641 0.00232 -0.02149
Cl17 0.00006 -0.00051 0.00019
Cl18 0.00001 -0.00017 -0.00002
Cl19 -0.00005 -0.00107 0.00012
Cl20 -0.00025 -0.00061 -0.00029
Cl21 0.00013 -0.00060 -0.00019
Cl22 0.00026 0.00033 0.00065
Cl23 -0.00602 0.00124 -0.00993
Cl24 -0.00049 0.00015 -0.00062
Cl25 0.01090 -0.00335 -0.01202
Cl26 -0.00031 0.00066 0.00005
Cl27 0.00087 0.00037 -0.00057
Cl28 -0.00033 0.00019 0.00065
Cl29 -0.00258 -0.00592 -0.00062
Cl30 -0.00008 0.00071 0.00044
Cl31 0.00083 0.00031 -0.00088
Cl32 0.00017 0.00113 0.00125
K1 0.00127 0.01197 0.05591
K2 -0.00063 -0.00047 -0.00032
Cu1 -0.00400 0.00083 -0.00073
Cu2 0.00051 -0.00059 -0.00054
Cu3 0.00043 0.00050 0.00007
Cu4 0.00164 -0.00028 -0.00042
Ag1 0.00118 -0.00058 -0.00014
Ag2 -0.00114 -0.00240 -0.00279

K2 moved by 0.01500 0.00000 0.00000; energy -90911.255987
Li1 -0.00016 -0.00016 0.00068
Li2 0.00004 -0.00025 0.00034
Li3 0.00006 0.00015 0.00066
Li4 0.00006 0.00024 0.00027
Li5 -0.00054 0.00006 0.00011
Li6 0.00024 -0.00028 -0.00008
Li7 0.00029 0.00008 0.00087
Li8 -0.00082 -0.00026 -0.00039
Li9 0.00030 -0.00012 0.00136
Li10 -0.00160 0.00040 -0.00105
Li11 0.00182 -0.00014 -0.00086
Li12 -0.00020 0.00001 0.00104
Li13 -0.00012 0.00006 0.00132
Li14 0.00078 -0.00029 0.00170
Li15 0.00014 0.00039 0.00063
Li16 0.00164 -0.00022 0.00119
Li17 0.00001 -0.00010 0.00101
Li18 -0.00200 0.00033 -0.00011
Li19 -0.00012 0.00027 0.00075
Na1 0.00016 0.00151 0.00078
Na2 0.00008 -0.00246 -0.00157
Na3 0.00087 -0.00019 -0.00066
Na4 0.00229 0.00253 -0.00314
Na5 -0.00046 -0.00249 -0.00124
Cl1 -0.00171 -0.00161 -0.00027
Cl2 -0.00286 -0.00077 0.00197
Cl3 0.01056 -0.00318 -0.00906
Cl4 -0.00093 0.00016 -0.00042
Cl5 0.00408 -0.00301 0.00867
Cl6 -0.00131 0.00058 0.00088
Cl7 -0.00115 0.00013 -0.00147
Cl8 0.00943 -0.00248 -0.00773
Cl9 0.00019 -0.00030 0.00000
Cl10 0.00052 -0.00071 0.00021
Cl11 -0.00061 0.00015 -0.00126
Cl12 0.00096 0.00281 0.00193
Cl13 -0.00023 0.00028 -0.00101
Cl14 0.00074 -0.00030 -0.00017
Cl15 0.00001 -0.00008 -0.00094
Cl16 -0.00006 -0.00040 -0.00036
Cl17 -0.00032 0.00010 -0.00013
Cl18 -0.00025 -0.00005 -0.00081
Cl19 0.00016 -0.00031 -0.00096
Cl20 -0.00034 0.00043 -0.00078
Cl21 0.00052 0.00004 -0.00042
Cl22 -0.00026 -0.00003 -0.00037
Cl23 -0.00057 0.00044 0.00035
Cl24 -0.00078 0.00012 -0.00173
Cl25 0.00002 -0.00047 0.00027
Cl26 0.00038 -0.00025 -0.00003
Cl27 -0.00007 -0.00003 0.00046
Cl28 0.00011 0.00005 -0.00071
Cl29 -0.00091 0.00107 0.00063
Cl30 0.00291 -0.00065 0.00666
Cl31 0.00217 0.00280 0.00039
Cl32 0.00005 0.00016 -0.00061
K1 0.00119 -0.00029 -0.00064
K2 -0.03326 0.00274 0.00471
Cu1 -0.00179 0.00023 -0.00224
Cu2 0.00279 -0.00033 0.00058
Cu3 0.00083 0.00153 0.00169
Cu4 0.00116 -0.00077 0.00080
Ag1 0.00334 0.00066 0.00048
Ag2 0.00250 0.00245 -0.00219

K2 moved by -0.01500 0.00000 0.00000; energy -90911.256005
Li1 -0.00034 0.00011 0.00079
Li2 -0.00032 0.00012 0.00043
Li3 0.00016 0.00021 0.00079
Li4 0.00011 0.00014 0.00010
Li5 0.00024 0.00012 0.00024
Li6 -0.00030 0.00031 -0.00067
Li7 -0.00027 -0.00003 0.00065
Li8 0.00089 0.00095 -0.00055
Li9 -0.00032 -0.00005 0.00029
Li10 0.00138 -0.00033 0.00083
Li11 -0.00114 0.00018 -0.00015
Li12 -0.00020 -0.00017 0.00111
Li13 0.00024 -0.00029 0.00108
Li14 0.00001 0.00002 0.00090
Li15 0.00035 -0.00009 0.00066
Li16 -0.00147 0.00056 0.00197
Li17 -0.00072 0.00018 0.00074
Li18 0.00108 -0.00026 0.00187
Li19 -0.00059 0.00019 0.00079
Na1 -0.00060 -0.00113 -0.00240
Na2 0.00116 0.00192 -0.00009
Na3 -0.00029 -0.00049 -0.00007
Na4 -0.00245 -0.00261 0.00081
Na5 0.00020 0.00272 0.00108
Cl1 0.00262 0.00052 0.00123
Cl2 0.00138 0.00048 0.00221
Cl3 -0.00981 0.00152 0.00766
Cl4 0.00085 0.00039 0.00021
Cl5 -0.00382 0.00269 -0.00973
Cl6 -0.00026 -0.00168 0.00136
Cl7 0.00071 0.00007 -0.00156
Cl8 -0.00960 0.00260 0.00917
Cl9 -0.00102 0.00032 -0.00090
Cl10 0.00011 0.00013 -0.00010
Cl11 -0.00023 -0.00024 -0.00067
Cl12 -0.00285 -0.00326 0.00166
Cl13 0.00002 0.00034 -0.00095
Cl14 -0.00071 -0.00003 0.00001
Cl15 -0.00045 0.00020 -0.00048
Cl16 -0.00001 -0.00021 -0.00039
Cl17 0.00017 0.00005 -0.00107
Cl18 0.00016 -0.00028 -0.00190
Cl19 0.00042 -0.00004 -0.00047
Cl20 0.00068 -0.00037 -0.00119
Cl21 -0.00053 -0.00011 -0.00054
Cl22 0.00003 -0.00020 -0.00028
Cl23 0.00021 -0.00056 -0.00010
Cl24 -0.00023 0.00015 -0.00085
Cl25 -0.00012 -0.00004 0.00050
Cl26 -0.00038 0.00029 -0.00062
Cl27 0.00013 0.00025 0.00048
Cl28 -0.00040 0.00010 -0.00019
Cl29 0.00037 -0.00175 0.00097
Cl30 -0.00321 0.00120 -0.00490
Cl31 0.00011 -0.00136 0.00148
Cl32 0.00018 -0.00033 -0.00021
K1 0.00056 -0.00022 -0.00065
K2 0.03202 -0.00270 -0.00644
Cu1 -0.00206 -0.00125 -0.00153
Cu2 -0.00120 0.00069 -0.00171
Cu3 0.00027 -0.00053 -0.00125
Cu4 0.00160 0.00049 0.00012
Ag1 -0.00200 0.00248 -0.00035
Ag2 -0.00054 -0.00206 0.00079

K2 moved by 0.00391 0.01448 0.00000; energy -90911.255986
Li1 -0.00041 0.00001 0.00086
Li2 -0.00019 -0.00006 0.00056
Li3 0.00008 0.00019 0.00069
Li4 0.00016 0.00053 0.00010
Li5 -0.00028 0.00017 -0.00023
Li6 -0.00012 0.00012 -0.00064
Li7 0.00009 0.00001 0.00052
Li8 -0.00067 0.00101 -0.00255
Li9 -0.00007 -0.00003 0.00065
Li10 -0.00011 -0.00043 -0.00014
Li11 0.00045 -0.00001 -0.00027
Li12 -0.00018 0.00015 0.00103
Li13 0.00022 -0.00021 0.00163
Li14 0.00024 -0.00031 0.00097
Li15 0.00033 0.00064 0.00051
Li16 0.00052 -0.00005 0.00174
Li17 -0.00048 0.00020 0.00061
Li18 -0.00047 -0.00066 0.00055
Li19 -0.00025 0.00020 0.00053
Na1 0.00121 0.00065 0.00164
Na2 -0.00138 0.00180 0.00114
Na3 0.00034 0.00054 -0.00018
Na4 0.00280 0.00064 -0.00322
Na5 -0.00264 0.00264 0.00230
Cl1 -0.00111 -0.00015 -0.00017
Cl2 -0.00160 0.00026 0.00184
Cl3 0.00083 0.00045 -0.00096
Cl4 0.00000 0.00045 -0.00004
Cl5 -0.00130 0.00088 -0.00351
Cl6 -0.00022 -0.00108 0.00147
Cl7 -0.00023 0.00035 -0.00143
Cl8 0.00003 0.00105 0.00053
Cl9 -0.00040 -0.00009 0.00002
Cl10 0.00018 -0.00135 0.00036
Cl11 -0.00040 -0.00011 -0.00065
Cl12 0.00214 0.01090 0.00363
Cl13 -0.00009 0.00016 -0.00090
Cl14 0.00019 -0.00033 -0.00099
Cl15 -0.00027 -0.00004 -0.00064
Cl16 -0.00016 -0.00150 -0.00039
Cl17 -0.00007 0.00011 -0.00060
Cl18 -0.00005 -0.00003 -0.00130
Cl19 0.00033 -0.00011 -0.00086
Cl20 0.00014 -0.00016 -0.00106
Cl21 0.00011 -0.00009 -0.00110
Cl22 -0.00012 -0.00016 -0.00023
Cl23 -0.00015 -0.00015 0.00007
Cl24 -0.00067 0.00030 -0.00171
Cl25 -0.00023 -0.00123 0.00049
Cl26 -0.00014 0.00001 0.00036
Cl27 -0.00008 -0.00082 0.00057
Cl28 -0.00016 0.00019 -0.00029
Cl29 0.00058 -0.00074 0.00105
Cl30 -0.00010 0.00122 0.00035
Cl31 0.00330 0.01287 -0.00105
Cl32 0.00014 -0.00012 -0.00016
K1 0.00095 0.00078 -0.00044
K2 -0.00652 -0.03331 0.00312
Cu1 -0.00116 0.00274 -0.00178
Cu2 0.00050 -0.00040 -0.00053
Cu3 0.00113 0.00040 0.00172
Cu4 0.00115 0.00011 -0.00062
Ag1 0.00083 0.00042 -0.00001
Ag2 0.00352 0.00060 -0.00296

K2 moved by -0.00391 -0.01448 0.00000; energy -90911.255987
Li1 -0.00009 -0.00007 0.00060
Li2 -0.00009 -0.00007 0.00021
Li3 0.00014 0.00018 0.00076
Li4 0.00001 -0.00015 0.00027
Li5 -0.00001 0.00001 0.00059
Li6 0.00006 -0.00008 -0.00010
Li7 -0.00007 0.00004 0.00099
Li8 0.00076 -0.00032 0.00164
Li9 0.00006 -0.00014 0.00099
Li10 -0.00012 0.00051 -0.00009
Li11 0.00022 0.00004 -0.00075
Li12 -0.00022 -0.00030 0.00112
Li13 -0.00010 -0.00002 0.00077
Li14 0.00054 0.00003 0.00162
Li15 0.00017 -0.00034 0.00077
Li16 -0.00035 0.00039 0.00143
Li17 -0.00023 -0.00013 0.00114
Li18 -0.00044 0.00074 0.00122
Li19 -0.00046 0.00026 0.00101
Na1 -0.00162 -0.00028 -0.00325
Na2 0.00258 -0.00233 -0.00278
Na3 0.00023 -0.00121 -0.00055
Na4 -0.00298 -0.00068 0.00089
Na5 0.00245 -0.00242 -0.00247
Cl1 0.00202 -0.00098 0.00111
Cl2 0.00012 -0.00052 0.00234
Cl3 -0.00064 -0.00198 0.00012
Cl4 -0.00007 0.00010 -0.00016
Cl5 0.00157 -0.00129 0.00269
Cl6 -0.00134 0.00000 0.00077
Cl7 -0.00021 -0.00015 -0.00161
Cl8 0.00028 -0.00110 0.00037
Cl9 -0.00044 0.00011 -0.00092
Cl10 0.00046 0.00077 -0.00024
Cl11 -0.00043 0.00002 -0.00127
Cl12 -0.00374 -0.01050 0.00004
Cl13 -0.00013 0.00045 -0.00106
Cl14 -0.00017 0.00001 0.00085
Cl15 -0.00017 0.00016 -0.00079
Cl16 0.00009 0.00088 -0.00036
Cl17 -0.00007 0.00005 -0.00059
Cl18 -0.00003 -0.00030 -0.00141
Cl19 0.00025 -0.00024 -0.00056
Cl20 0.00020 0.00021 -0.00091
Cl21 -0.00011 0.00003 0.00014
Cl22 -0.00010 -0.00008 -0.00042
Cl23 -0.00020 0.00004 0.00018
Cl24 -0.00034 -0.00003 -0.00089
Cl25 0.00013 0.00073 0.00027
Cl26 0.00015 0.00002 -0.00101
Cl27 0.00015 0.00103 0.00037
Cl28 -0.00014 -0.00004 -0.00061
Cl29 -0.00114 0.00004 0.00055
Cl30 -0.00024 -0.00065 0.00121
Cl31 -0.00121 -0.01244 0.00305
Cl32 0.00009 -0.00005 -0.00065
K1 0.00082 -0.00129 -0.00085
K2 0.00523 0.03365 -0.00514
Cu1 -0.00269 -0.00377 -0.00197
Cu2 0.00104 0.00078 -0.00064
Cu3 -0.00004 0.00061 -0.00128
Cu4 0.00160 -0.00040 0.00153
Ag1 0.00055 0.00270 0.00017
Ag2 -0.00154 -0.00025 0.00155

K2 moved by 0.00290 0.00503 0.01383; energy -90911.255873
Li1 -0.00053 0.00017 0.00160
Li2 -0.00035 0.00009 0.00131
Li3 -0.00003 0.00017 0.00133
Li4 0.00014 0.00028 0.00053
Li5 -0.00020 -0.00018 0.00114
Li6 0.00009 -0.00020 -0.00029
Li7 0.00000 -0.00007 0.00165
Li8 -0.00038 -0.00169 -0.00059
Li9 0.00067 -0.00020 0.00250
Li10 -0.00097 0.00012 0.00250
Li11 -0.00033 0.00038 0.00040
Li12 -0.00027 0.00009 0.00164
Li13 0.00029 0.00008 0.00259
Li14 0.00096 -0.00034 0.00267
Li15 0.00032 0.00049 0.00094
Li16 -0.00014 0.00034 0.00238
Li17 -0.00017 -0.00011 0.00088
Li18 -0.00142 -0.00021 0.00356
Li19 -0.00038 0.00013 0.00155
Na1 0.00194 0.00264 0.00119
Na2 -0.00076 0.00250 -0.00056
Na3 0.00049 0.00009 -0.00100
Na4 -0.00060 -0.00125 -0.00248
Na5 -0.00192 0.00327 -0.00003
Cl1 -0.00104 -0.00086 0.00147
Cl2 -0.00159 -0.00046 0.00333
Cl3 -0.00532 0.00123 0.00489
Cl4 -0.00029 0.00066 -0.00064
Cl5 0.00722 -0.00521 0.01612
Cl6 -0.00110 -0.00033 0.00237
Cl7 -0.00038 0.00053 -0.00193
Cl8 -0.00607 0.00199 0.00708
Cl9 -0.00005 0.00058 -0.00124
Cl10 0.00033 -0.00087 0.00065
Cl11 -0.00068 0.00049 -0.00204
Cl12 0.00007 0.00444 0.00410
Cl13 -0.00011 0.00030 -0.00161
Cl14 0.00025 -0.00135 -0.00164
Cl15 -0.00026 -0.00005 -0.00195
Cl16 -0.00034 -0.00077 0.00016
Cl17 0.00003 -0.00003 -0.00158
Cl18 0.00006 -0.00019 -0.00224
Cl19 0.00004 -0.00058 -0.00170
Cl20 0.00024 -0.00041 -0.00125
Cl21 0.00009 -0.00093 -0.00183
Cl22 -0.00013 -0.00004 -0.00100
Cl23 0.00000 -0.00048 -0.00024
Cl24 -0.00094 -0.00005 -0.00236
Cl25 -0.00011 -0.00053 0.00034
Cl26 0.00040 0.00075 -0.00119
Cl27 0.00002 -0.00014 0.00077
Cl28 -0.00018 0.00014 -0.00161
Cl29 -0.00040 0.00021 0.00192
Cl30 0.00425 -0.00107 0.01284
Cl31 0.00175 0.00454 0.00164
Cl32 -0.00004 0.00055 -0.00131
K1 0.00098 0.00002 -0.00112
K2 -0.00080 -0.00887 -0.04873
Cu1 -0.00197 0.00050 -0.00267
Cu2 0.00289 -0.00059 -0.00145
Cu3 0.00207 0.00230 0.00175
Cu4 0.00183 -0.00162 0.00031
Ag1 0.00171 0.00084 -0.00162
Ag2 0.00106 -0.00123 -0.00223

K2 moved by -0.00290 -0.00503 -0.01383; energy -90911.255901
Li1 0.00004 -0.00023 -0.00013
Li2 0.00006 -0.00022 -0.00055
Li3 0.00025 0.00020 0.00012
Li4 0.00002 0.00011 -0.00016
Li5 -0.00010 0.00037 -0.00078
Li6 -0.00014 0.00024 -0.00047
Li7 0.00002 0.00012 -0.00014
Li8 0.00046 0.00236 -0.00036
Li9 -0.00068 0.00003 -0.00086
Li10 0.00073 -0.00005 -0.00269
Li11 0.00100 -0.00035 -0.00142
Li12 -0.00013 -0.00024 0.00051
Li13 -0.00017 -0.00031 -0.00019
Li14 -0.00018 0.00007 -0.00008
Li15 0.00018 -0.00020 0.00036
Li16 0.00031 0.00001 0.00079
Li17 -0.00053 0.00019 0.00087
Li18 0.00052 0.00029 -0.00183
Li19 -0.00032 0.00034 -0.00001
Na1 -0.00232 -0.00224 -0.00279
Na2 0.00196 -0.00301 -0.00111
Na3 0.00008 -0.00077 0.00027
Na4 0.00048 0.00121 0.00011
Na5 0.00172 -0.00306 -0.00010
Cl1 0.00195 -0.00025 -0.00054
Cl2 0.00012 0.00019 0.00086
Cl3 0.00577 -0.00279 -0.00589
Cl4 0.00021 -0.00010 0.00044
Cl5 -0.00737 0.00519 -0.01780
Cl6 -0.00047 -0.00075 -0.00014
Cl7 -0.00006 -0.00034 -0.00111
Cl8 0.00607 -0.00198 -0.00597
Cl9 -0.00079 -0.00057 0.00033
Cl10 0.00031 0.00029 -0.00054
Cl11 -0.00016 -0.00058 0.00011
Cl12 -0.00192 -0.00479 -0.00054
Cl13 -0.00011 0.00032 -0.00035
Cl14 -0.00023 0.00105 0.00151
Cl15 -0.00018 0.00017 0.00052
Cl16 0.00028 0.00016 -0.00091
Cl17 -0.00018 0.00018 0.00038
Cl18 -0.00015 -0.00014 -0.00047
Cl19 0.00054 0.00023 0.00027
Cl20 0.00010 0.00047 -0.00072
Cl21 -0.00010 0.00085 0.00086
Cl22 -0.00010 -0.00019 0.00035
Cl23 -0.00036 0.00035 0.00049
Cl24 -0.00006 0.00032 -0.00023
Cl25 0.00001 0.00002 0.00043
Cl26 -0.00039 -0.00071 0.00055
Cl27 0.00003 0.00036 0.00018
Cl28 -0.00012 0.00000 0.00072
Cl29 -0.00014 -0.00091 -0.00031
Cl30 -0.00424 0.00147 -0.01052
Cl31 0.00052 -0.00312 0.00026
Cl32 0.00026 -0.00072 0.00050
K1 0.00078 -0.00053 -0.00017
K2 -0.00029 0.00868 0.04700
Cu1 -0.00189 -0.00152 -0.00109
Cu2 -0.00132 0.00095 0.00026
Cu3 -0.00102 -0.00133 -0.00132
Cu4 0.00092 0.00134 0.00061
Ag1 -0.00035 0.00229 0.00178
Ag2 0.00087 0.00157 0.00087

Cu1 moved by 0.01500 0.00000 0.00000; energy -90911.255984
Li1 -0.00012 0.00013 0.00062
Li2 -0.00003 0.00002 0.00032
Li3 0.00027 0.00014 0.00081
Li4 -0.00079 0.00033 -0.00055
Li5 -0.00028 0.00033 0.00032
Li6 0.00126 -0.00040 -0.00104
Li7 0.00021 -0.00016 0.00080
Li8 0.00063 0.00031 0.00091
Li9 -0.00016 -0.00004 0.00086
Li10 -0.00007 0.00012 0.00021
Li11 0.00033 0.00006 -0.00037
Li12 0.00100 -0.00080 0.00233
Li13 -0.00015 -0.00024 0.00111
Li14 0.00052 -0.00004 0.00115
Li15 -0.00250 0.00057 -0.00022
Li16 0.00025 0.00001 0.00149
Li17 0.00200 -0.00042 -0.00037
Li18 -0.00057 0.00012 0.00079
Li19 -0.00035 0.00004 0.00055
Na1 -0.00032 0.00021 -0.00085
Na2 0.00093 0.00113 -0.00102
Na3 0.00456 -0.00191 0.00012
Na4 -0.00142 -0.00098 -0.00092
Na5 0.00150 0.00183 -0.00080
Cl1 0.00068 -0.00003 0.00069
Cl2 -0.00077 0.00003 0.00196
Cl3 0.00001 -0.00119 -0.00037
Cl4 -0.00030 0.00070 -0.00005
Cl5 0.00016 -0.00023 -0.00040
Cl6 -0.00242 -0.00101 0.00111
Cl7 -0.00080 0.00075 -0.00116
Cl8 0.00041 -0.00028 0.00031
Cl9 0.00050 -0.00026 -0.00012
Cl10 0.00865 -0.00142 0.00951
Cl11 -0.00112 -0.00044 -0.00145
Cl12 0.00263 0.00930 -0.00414
Cl13 -0.00024 0.00034 -0.00007
Cl14 0.00067 -0.00041 0.00025
Cl15 0.00018 0.00005 -0.00155
Cl16 -0.00195 0.00139 0.00150
Cl17 -0.00022 0.00008 -0.00066
Cl18 -0.00009 -0.00018 -0.00124
Cl19 0.00029 -0.00018 -0.00072
Cl20 -0.00090 -0.00016 -0.00082
Cl21 0.00014 -0.00029 -0.00045
Cl22 -0.00027 -0.00006 0.00023
Cl23 -0.00064 -0.00034 0.00015
Cl24 -0.00056 0.00040 -0.00129
Cl25 0.00051 0.00001 0.00032
Cl26 0.00036 0.00011 -0.00072
Cl27 -0.00199 0.00076 0.00331
Cl28 0.00001 0.00002 -0.00049
Cl29 -0.00114 -0.00047 0.00044
Cl30 -0.00043 0.00001 0.00038
Cl31 0.01538 0.02451 0.00885
Cl32 -0.00001 -0.00004 -0.00047
K1 0.00424 -0.00156 0.00140
K2 -0.00044 0.00084 -0.00123
Cu1 -0.03223 -0.03223 -0.01935
Cu2 0.00092 0.00016 -0.00045
Cu3 0.00016 0.00004 0.00013
Cu4 0.00286 0.00163 0.00104
Ag1 0.00104 0.00152 0.00017
Ag2 0.00006 -0.00225 -0.00078

Cu1 moved by -0.01500 0.00000 0.00000; energy -90911.256042
Li1 -0.00038 -0.00018 0.00084
Li2 -0.00024 -0.00015 0.00045
Li3 -0.00005 0.00022 0.00065
Li4 0.00098 0.00005 0.00094
Li5 -0.00001 -0.00015 0.00003
Li6 -0.00134 0.00044 0.00031
Li7 -0.00018 0.00020 0.00071
Li8 -0.00056 0.00039 -0.00187
Li9 0.00015 -0.00012 0.00078
Li10 -0.00016 -0.00005 -0.00043
Li11 0.00033 -0.00003 -0.00065
Li12 -0.00139 0.00065 -0.00016
Li13 0.00027 0.00000 0.00129
Li14 0.00027 -0.00024 0.00144
Li15 0.00297 -0.00026 0.00150
Li16 -0.00008 0.00033 0.00167
Li17 -0.00267 0.00049 0.00210
Li18 -0.00034 -0.00005 0.00097
Li19 -0.00036 0.00042 0.00099
Na1 -0.00011 0.00015 -0.00080
Na2 0.00029 -0.00169 -0.00064
Na3 -0.00409 0.00128 -0.00088
Na4 0.00130 0.00095 -0.00144
Na5 -0.00173 -0.00157 0.00066
Cl1 0.00022 -0.00107 0.00026
Cl2 -0.00070 -0.00029 0.00222
Cl3 0.00026 -0.00037 -0.00054
Cl4 0.00022 -0.00016 -0.00015
Cl5 0.00009 -0.00012 -0.00050
Cl6 0.00084 -0.00007 0.00112
Cl7 0.00036 -0.00054 -0.00188
Cl8 -0.00017 0.00026 0.00066
Cl9 -0.00132 0.00028 -0.00078
Cl10 -0.00826 0.00090 -0.01006
Cl11 0.00027 0.00034 -0.00049
Cl12 -0.00430 -0.00968 0.00777
Cl13 0.00003 0.00027 -0.00187
Cl14 -0.00063 0.00008 -0.00041
Cl15 -0.00062 0.00007 0.00012
Cl16 0.00183 -0.00199 -0.00222
Cl17 0.00007 0.00007 -0.00054
Cl18 0.00000 -0.00015 -0.00147
Cl19 0.00030 -0.00017 -0.00070
Cl20 0.00122 0.00020 -0.00114
Cl21 -0.00015 0.00023 -0.00051
Cl22 0.00004 -0.00018 -0.00089
Cl23 0.00029 0.00023 0.00010
Cl24 -0.00045 -0.00013 -0.00131
Cl25 -0.00062 -0.00053 0.00046
Cl26 -0.00036 -0.00008 0.00008
Cl27 0.00213 -0.00057 -0.00246
Cl28 -0.00030 0.00013 -0.00040
Cl29 0.00061 -0.00024 0.00117
Cl30 0.00013 0.00057 0.00126
Cl31 -0.01304 -0.02219 -0.00657
Cl32 0.00024 -0.00013 -0.00035
K1 -0.00238 0.00101 -0.00263
K2 -0.00071 -0.00068 -0.00054
Cu1 0.02833 0.03015 0.01584
Cu2 0.00063 0.00021 -0.00073
Cu3 0.00094 0.00096 0.00034
Cu4 -0.00009 -0.00189 -0.00012
Ag1 0.00033 0.00160 -0.00002
Ag2 0.00185 0.00256 -0.00057

Cu1 moved by 0.00391 0.01448 0.00000; energy -90911.255451
Li1 -0.00018 -0.00004 0.00066
Li2 -0.00006 -0.00008 0.00027
Li3 0.00018 0.00016 0.00080
Li4 -0.00007 -0.00021 0.00026
Li5 0.00004 0.00002 0.00055
Li6 0.00008 -0.00007 -0.00017
Li7 -0.00015 0.00006 0.00093
Li8 0.00125 0.00014 0.00260
Li9 0.00005 -0.00008 0.00095
Li10 -0.00012 0.00042 -0.00010
Li11 0.00025 0.00006 -0.00072
Li12 -0.00018 -0.00014 0.00114
Li13 -0.00006 -0.00007 0.00093
Li14 0.00040 -0.00005 0.00146
Li15 0.00017 -0.00024 0.00082
Li16 -0.00015 0.00034 0.00154
Li17 -0.00034 -0.00008 0.00109
Li18 -0.00035 0.00036 0.00104
Li19 -0.00044 0.00025 0.00100
Na1 -0.00122 0.00074 -0.00303
Na2 0.00256 -0.00055 -0.00210
Na3 0.00017 -0.00107 -0.00057
Na4 -0.00204 0.00102 -0.00002
Na5 0.00191 0.00029 -0.00198
Cl1 0.00097 -0.00089 0.00086
Cl2 0.00006 -0.00077 0.00243
Cl3 0.00006 -0.00196 -0.00059
Cl4 -0.00003 0.00011 -0.00013
Cl5 -0.00022 -0.00106 -0.00077
Cl6 -0.00147 -0.00040 0.00094
Cl7 -0.00013 -0.00004 -0.00163
Cl8 0.00000 -0.00088 0.00059
Cl9 -0.00047 -0.00001 -0.00103
Cl10 0.00497 -0.00378 0.00942
Cl11 -0.00025 0.00002 -0.00099
Cl12 0.00517 0.04191 -0.01384
Cl13 -0.00009 0.00039 -0.00107
Cl14 -0.00006 -0.00018 0.00032
Cl15 -0.00024 0.00008 -0.00077
Cl16 -0.00032 0.00007 -0.00037
Cl17 -0.00007 0.00000 -0.00059
Cl18 -0.00004 -0.00025 -0.00142
Cl19 0.00028 -0.00019 -0.00061
Cl20 0.00019 0.00011 -0.00094
Cl21 -0.00012 -0.00003 0.00011
Cl22 -0.00008 -0.00004 -0.00040
Cl23 -0.00024 0.00006 0.00016
Cl24 -0.00040 0.00005 -0.00106
Cl25 0.00026 0.00117 0.00022
Cl26 0.00020 -0.00008 -0.00110
Cl27 0.00002 0.00090 0.00051
Cl28 -0.00016 0.00004 -0.00055
Cl29 -0.00147 -0.00039 0.00065
Cl30 -0.00063 -0.00098 0.00056
Cl31 0.02974 0.05623 0.02680
Cl32 0.00004 -0.00002 -0.00069
K1 0.00067 -0.00188 -0.00082
K2 0.00018 0.00335 -0.00118
Cu1 -0.04102 -0.09712 -0.02410
Cu2 0.00099 0.00072 -0.00063
Cu3 0.00057 0.00060 -0.00001
Cu4 0.00246 0.00019 0.00202
Ag1 0.00049 0.00212 0.00018
Ag2 -0.00149 0.00167 0.00218

Cu1 moved by -0.00391 -0.01448 0.00000; energy -90911.255487
Li1 -0.00032 -0.00001 0.00080
Li2 -0.00022 -0.00004 0.00049
Li3 0.00003 0.00021 0.00064
Li4 0.00024 0.00059 0.00010
Li5 -0.00033 0.00016 -0.00020
Li6 -0.00014 0.00011 -0.00058
Li7 0.00017 -0.00001 0.00057
Li8 -0.00117 0.00055 -0.00354
Li9 -0.00006 -0.00009 0.00068
Li10 -0.00011 -0.00035 -0.00013
Li11 0.00042 -0.00003 -0.00030
Li12 -0.00023 0.00001 0.00098
Li13 0.00019 -0.00016 0.00146
Li14 0.00038 -0.00023 0.00113
Li15 0.00035 0.00054 0.00045
Li16 0.00032 0.00000 0.00162
Li17 -0.00039 0.00016 0.00067
Li18 -0.00055 -0.00029 0.00072
Li19 -0.00026 0.00021 0.00054
Na1 0.00079 -0.00037 0.00139
Na2 -0.00133 0.00001 0.00044
Na3 0.00037 0.00042 -0.00014
Na4 0.00190 -0.00105 -0.00233
Na5 -0.00213 -0.00004 0.00183
Cl1 -0.00009 -0.00020 0.00008
Cl2 -0.00152 0.00050 0.00175
Cl3 0.00021 0.00041 -0.00033
Cl4 -0.00004 0.00044 -0.00007
Cl5 0.00047 0.00070 -0.00013
Cl6 -0.00008 -0.00068 0.00128
Cl7 -0.00030 0.00024 -0.00141
Cl8 0.00024 0.00086 0.00037
Cl9 -0.00038 0.00003 0.00013
Cl10 -0.00415 0.00345 -0.00912
Cl11 -0.00056 -0.00011 -0.00091
Cl12 -0.00750 -0.04660 0.01898
Cl13 -0.00013 0.00023 -0.00089
Cl14 0.00009 -0.00015 -0.00049
Cl15 -0.00020 0.00004 -0.00064
Cl16 0.00030 -0.00066 -0.00044
Cl17 -0.00008 0.00015 -0.00060
Cl18 -0.00004 -0.00007 -0.00129
Cl19 0.00030 -0.00016 -0.00081
Cl20 0.00017 -0.00006 -0.00103
Cl21 0.00011 -0.00004 -0.00106
Cl22 -0.00014 -0.00019 -0.00024
Cl23 -0.00012 -0.00019 0.00009
Cl24 -0.00061 0.00022 -0.00153
Cl25 -0.00035 -0.00168 0.00057
Cl26 -0.00019 0.00011 0.00047
Cl27 0.00000 -0.00068 0.00045
Cl28 -0.00014 0.00011 -0.00033
Cl29 0.00094 -0.00031 0.00095
Cl30 0.00033 0.00155 0.00108
Cl31 -0.02506 -0.05038 -0.02268
Cl32 0.00018 -0.00014 -0.00012
K1 0.00107 0.00137 -0.00046
K2 -0.00132 -0.00317 -0.00059
Cu1 0.03502 0.09553 0.01638
Cu2 0.00056 -0.00034 -0.00055
Cu3 0.00053 0.00040 0.00048
Cu4 0.00026 -0.00050 -0.00110
Ag1 0.00086 0.00101 -0.00001
Ag2 0.00341 -0.00131 -0.00353

Cu1 moved by 0.00290 0.00503 0.01383; energy -90911.255792
Li1 -0.00020 -0.00022 0.00138
Li2 -0.00019 -0.00018 0.00102
Li3 0.00046 0.00005 0.00172
Li4 0.00001 0.00004 0.00174
Li5 -0.00008 0.00040 0.00136
Li6 -0.00089 0.00026 0.00070
Li7 -0.00003 0.00015 0.00182
Li8 0.00114 0.00079 0.00203
Li9 -0.00009 -0.00001 0.00172
Li10 -0.00012 0.00017 0.00065
Li11 0.00026 0.00002 -0.00021
Li12 0.00122 -0.00119 0.00386
Li13 -0.00001 -0.00040 0.00188
Li14 0.00040 0.00013 0.00173
Li15 -0.00154 0.00018 0.00353
Li16 0.00024 -0.00008 0.00138
Li17 -0.00091 0.00038 0.00156
Li18 -0.00052 0.00028 0.00092
Li19 -0.00063 0.00046 0.00149
Na1 -0.00004 -0.00029 -0.00054
Na2 -0.00009 -0.00104 -0.00117
Na3 0.00128 -0.00139 -0.00331
Na4 -0.00163 0.00177 -0.00039
Na5 0.00098 -0.00106 -0.00252
Cl1 0.00074 -0.00036 0.00174
Cl2 -0.00107 -0.00021 0.00263
Cl3 -0.00019 -0.00080 0.00033
Cl4 0.00008 -0.00011 -0.00062
Cl5 0.00006 -0.00030 -0.00011
Cl6 -0.00160 -0.00107 0.00268
Cl7 -0.00016 -0.00045 -0.00162
Cl8 0.00052 -0.00046 0.00040
Cl9 -0.00004 -0.00115 -0.00143
Cl10 0.01182 -0.00104 0.02239
Cl11 -0.00132 -0.00092 -0.00247
Cl12 -0.00140 0.01319 -0.00330
Cl13 -0.00002 0.00027 -0.00193
Cl14 0.00053 0.00065 -0.00013
Cl15 0.00001 0.00016 -0.00240
Cl16 0.00123 -0.00161 -0.00079
Cl17 -0.00013 0.00017 -0.00134
Cl18 -0.00004 -0.00016 -0.00178
Cl19 0.00026 0.00006 -0.00136
Cl20 -0.00062 0.00085 -0.00113
Cl21 0.00012 0.00036 -0.00124
Cl22 -0.00008 -0.00023 -0.00132
Cl23 -0.00005 0.00027 -0.00022
Cl24 -0.00049 0.00062 -0.00165
Cl25 -0.00022 0.00044 0.00027
Cl26 0.00010 -0.00046 -0.00172
Cl27 0.00119 0.00016 -0.00042
Cl28 -0.00016 -0.00001 -0.00126
Cl29 -0.00114 -0.00034 0.00120
Cl30 -0.00063 -0.00018 0.00003
Cl31 0.01870 0.04048 0.01719
Cl32 -0.00005 -0.00026 -0.00133
K1 0.00251 -0.00152 -0.00173
K2 -0.00063 0.00146 -0.00182
Cu1 -0.03447 -0.05362 -0.03563
Cu2 0.00103 0.00045 -0.00062
Cu3 0.00029 -0.00033 -0.00044
Cu4 0.00402 0.00277 0.00084
Ag1 0.00091 0.00204 -0.00051
Ag2 0.00137 0.00194 -0.00172

Cu1 moved by -0.00290 -0.00503 -0.01383; energy -90911.255859
Li1 -0.00030 0.00016 0.00009
Li2 -0.00009 0.00005 -0.00024
Li3 -0.00023 0.00031 -0.00025
Li4 0.00016 0.00034 -0.00134
Li5 -0.00022 -0.00021 -0.00099
Li6 0.00082 -0.00022 -0.00144
Li7 0.00006 -0.00010 -0.00030
Li8 -0.00106 -0.00007 -0.00298
Li9 0.00008 -0.00015 -0.00007
Li10 -0.00011 -0.00010 -0.00086
Li11 0.00040 0.00001 -0.00080
Li12 -0.00160 0.00103 -0.00169
Li13 0.00014 0.00016 0.00052
Li14 0.00037 -0.00041 0.00087
Li15 0.00202 0.00013 -0.00224
Li16 -0.00006 0.00041 0.00178
Li17 0.00021 -0.00031 0.00019
Li18 -0.00039 -0.00021 0.00084
Li19 -0.00008 0.00001 0.00006
Na1 -0.00038 0.00064 -0.00108
Na2 0.00130 0.00049 -0.00049
Na3 -0.00069 0.00072 0.00256
Na4 0.00150 -0.00179 -0.00197
Na5 -0.00122 0.00128 0.00237
Cl1 0.00016 -0.00073 -0.00079
Cl2 -0.00041 -0.00006 0.00156
Cl3 0.00045 -0.00074 -0.00123
Cl4 -0.00015 0.00066 0.00042
Cl5 0.00019 -0.00005 -0.00079
Cl6 0.00003 -0.00002 -0.00043
Cl7 -0.00028 0.00065 -0.00142
Cl8 -0.00027 0.00043 0.00056
Cl9 -0.00079 0.00116 0.00053
Cl10 -0.01270 0.00065 -0.02463
Cl11 0.00047 0.00081 0.00052
Cl12 -0.00034 -0.01330 0.00713
Cl13 -0.00019 0.00034 -0.00003
Cl14 -0.00049 -0.00097 -0.00004
Cl15 -0.00045 -0.00004 0.00095
Cl16 -0.00124 0.00098 0.00005
Cl17 -0.00002 -0.00002 0.00014
Cl18 -0.00004 -0.00017 -0.00093
Cl19 0.00032 -0.00041 -0.00007
Cl20 0.00095 -0.00079 -0.00084
Cl21 -0.00013 -0.00041 0.00027
Cl22 -0.00014 0.00000 0.00067
Cl23 -0.00031 -0.00039 0.00047
Cl24 -0.00053 -0.00034 -0.00095
Cl25 0.00012 -0.00097 0.00052
Cl26 -0.00009 0.00048 0.00107
Cl27 -0.00112 0.00003 0.00136
Cl28 -0.00013 0.00016 0.00036
Cl29 0.00060 -0.00036 0.00041
Cl30 0.00033 0.00076 0.00160
Cl31 -0.01517 -0.03651 -0.01470
Cl32 0.00027 0.00009 0.00051
K1 -0.00070 0.00100 0.00043
K2 -0.00052 -0.00132 0.00004
Cu1 0.03061 0.04950 0.03335
Cu2 0.00052 -0.00009 -0.00055
Cu3 0.00080 0.00131 0.00091
Cu4 -0.00126 -0.00303 0.00008
Ag1 0.00046 0.00108 0.00066
Ag2 0.00057 -0.00157 0.00034

Cu2 moved by 0.01500 0.00000 0.00000; energy -90911.256047
Li1 -0.00032 0.00028 0.00084
Li2 0.00009 -0.00014 0.00028
Li3 0.00008 0.00036 0.00077
Li4 0.00035 0.00003 0.00024
Li5 -0.00002 0.00040 -0.00009
Li6 -0.00099 -0.00201 -0.00036
Li7 0.00205 -0.00055 0.00283
Li8 0.00132 0.00352 -0.00102
Li9 -0.00388 0.00066 -0.00080
Li10 0.00355 -0.00108 -0.00206
Li11 0.00165 0.00234 0.00038
Li12 0.00021 -0.00019 0.00106
Li13 -0.00015 -0.00040 0.00096
Li14 0.00059 -0.00018 0.00138
Li15 -0.00021 0.00027 0.00047
Li16 -0.00013 0.00016 0.00157
Li17 -0.00021 0.00006 0.00099
Li18 -0.00037 0.00001 0.00098
Li19 -0.00074 0.00007 0.00069
Na1 -0.00182 -0.00227 -0.00041
Na2 0.00089 -0.00052 -0.00068
Na3 0.00003 -0.00056 -0.00037
Na4 0.00273 -0.00066 -0.00182
Na5 -0.00013 0.00051 0.00020
Cl1 0.00034 -0.00041 0.00066
Cl2 0.00507 0.01570 -0.00221
Cl3 0.00047 -0.00048 -0.00089
Cl4 0.00646 -0.00209 0.00807
Cl5 -0.00012 -0.00015 -0.00058
Cl6 -0.00098 -0.00081 0.00120
Cl7 -0.00014 0.00015 -0.00143
Cl8 -0.00230 -0.00008 0.00042
Cl9 -0.00032 0.00000 -0.00034
Cl10 0.00015 -0.00030 0.00004
Cl11 -0.00071 -0.00006 -0.00101
Cl12 -0.00062 0.00024 0.00148
Cl13 0.00039 0.00015 -0.00190
Cl14 0.00013 -0.00019 -0.00009
Cl15 -0.00032 0.00013 0.00066
Cl16 0.00016 -0.00048 -0.00046
Cl17 -0.00090 -0.00041 -0.00097
Cl18 0.00010 -0.00023 -0.00140
Cl19 0.00146 -0.00031 -0.00073
Cl20 0.00017 -0.00005 -0.00108
Cl21 -0.00053 0.00104 -0.00006
Cl22 -0.00037 0.00068 -0.00067
Cl23 -0.00026 -0.00026 -0.00002
Cl24 -0.00063 0.00026 -0.00116
Cl25 0.00009 -0.00058 0.00031
Cl26 -0.00200 -0.00070 0.00024
Cl27 -0.00035 0.00093 0.00089
Cl28 -0.00016 0.00006 -0.00038
Cl29 0.00187 0.01219 0.00597
Cl30 0.00900 -0.00200 -0.00317
Cl31 0.00048 -0.00022 0.00027
Cl32 0.00132 -0.00076 0.00019
K1 0.00103 0.00039 -0.00062
K2 0.00139 -0.00072 0.00126
Cu1 -0.00179 -0.00032 -0.00171
Cu2 -0.02646 -0.02261 -0.00533
Cu3 0.00064 0.00050 0.00006
Cu4 0.00150 -0.00013 0.00043
Ag1 0.00156 0.00173 -0.00089
Ag2 0.00062 0.00009 -0.00105

Cu2 moved by -0.01500 0.00000 0.00000; energy -90911.256022
Li1 -0.00018 -0.00033 0.00063
Li2 -0.00037 0.00002 0.00048
Li3 0.00014 0.00001 0.00068
Li4 -0.00018 0.00035 0.00013
Li5 -0.00027 -0.00022 0.00045
Li6 0.00092 0.00205 -0.00040
Li7 -0.00202 0.00059 -0.00132
Li8 -0.00123 -0.00284 0.00009
Li9 0.00388 -0.00083 0.00244
Li10 -0.00379 0.00115 0.00184
Li11 -0.00100 -0.00230 -0.00141
Li12 -0.00061 0.00004 0.00109
Li13 0.00027 0.00016 0.00144
Li14 0.00018 -0.00009 0.00121
Li15 0.00071 0.00003 0.00083
Li16 0.00031 0.00018 0.00159
Li17 -0.00050 0.00002 0.00077
Li18 -0.00054 0.00006 0.00078
Li19 0.00004 0.00040 0.00085
Na1 0.00142 0.00265 -0.00123
Na2 0.00033 -0.00001 -0.00099
Na3 0.00053 -0.00013 -0.00037
Na4 -0.00281 0.00060 -0.00052
Na5 -0.00009 -0.00028 -0.00035
Cl1 0.00056 -0.00071 0.00030
Cl2 -0.00657 -0.01557 0.00615
Cl3 -0.00020 -0.00108 0.00002
Cl4 -0.00622 0.00247 -0.00774
Cl5 0.00037 -0.00022 -0.00032
Cl6 -0.00057 -0.00027 0.00103
Cl7 -0.00030 0.00005 -0.00161
Cl8 0.00254 0.00005 0.00055
Cl9 -0.00052 0.00001 -0.00056
Cl10 0.00048 -0.00028 0.00008
Cl11 -0.00013 -0.00004 -0.00092
Cl12 -0.00126 -0.00073 0.00212
Cl13 -0.00061 0.00046 -0.00007
Cl14 -0.00010 -0.00013 -0.00007
Cl15 -0.00012 -0.00002 -0.00211
Cl16 -0.00023 -0.00013 -0.00029
Cl17 0.00075 0.00056 -0.00022
Cl18 -0.00019 -0.00010 -0.00130
Cl19 -0.00088 -0.00004 -0.00069
Cl20 0.00017 0.00011 -0.00090
Cl21 0.00052 -0.00111 -0.00089
Cl22 0.00015 -0.00091 0.00002
Cl23 -0.00009 0.00014 0.00027
Cl24 -0.00038 0.00001 -0.00143
Cl25 -0.00019 0.00007 0.00046
Cl26 0.00201 0.00073 -0.00088
Cl27 0.00041 -0.00071 0.00006
Cl28 -0.00013 0.00008 -0.00051
Cl29 -0.00205 -0.01270 -0.00442
Cl30 -0.01041 0.00291 0.00549
Cl31 0.00179 0.00164 0.00161
Cl32 -0.00110 0.00060 -0.00100
K1 0.00074 -0.00091 -0.00067
K2 -0.00259 0.00091 -0.00307
Cu1 -0.00207 -0.00069 -0.00207
Cu2 0.02845 0.02224 0.00324
Cu3 0.00045 0.00050 0.00040
Cu4 0.00125 -0.00015 0.00049
Ag1 -0.00021 0.00142 0.00106
Ag2 0.00132 0.00027 -0.00030

Cu2 moved by 0.00391 0.01448 0.00000; energy -90911.255410
Li1 -0.00005 -0.00010 0.00104
Li2 -0.00012 -0.00002 0.00043
Li3 0.00018 0.00063 0.00072
Li4 -0.00006 0.00030 -0.00011
Li5 0.00001 0.00007 -0.00001
Li6 -0.00110 0.00092 -0.00256
Li7 0.00005 0.00005 0.00071
Li8 0.00169 0.00041 -0.00164
Li9 -0.00023 -0.00066 0.00071
Li10 0.00021 -0.00008 0.00001
Li11 0.00191 0.00017 0.00183
Li12 -0.00029 -0.00006 0.00119
Li13 -0.00011 -0.00008 0.00132
Li14 0.00044 -0.00015 0.00115
Li15 0.00024 0.00016 0.00066
Li16 0.00004 -0.00012 0.00155
Li17 -0.00032 0.00031 0.00089
Li18 -0.00046 0.00003 0.00079
Li19 -0.00052 0.00029 0.00043
Na1 -0.00215 0.00139 0.00053
Na2 0.00065 0.00032 -0.00076
Na3 -0.00151 0.00032 0.00099
Na4 -0.00004 -0.00088 -0.00122
Na5 0.00104 -0.00012 0.00185
Cl1 0.00042 0.00029 0.00052
Cl2 0.01819 0.05366 -0.01275
Cl3 0.00041 0.00026 -0.00027
Cl4 0.00026 -0.00285 0.00098
Cl5 0.00008 -0.00015 -0.00039
Cl6 -0.00101 -0.00172 0.00112
Cl7 -0.00023 0.00004 -0.00127
Cl8 -0.00103 0.00018 0.00022
Cl9 -0.00042 -0.00004 -0.00023
Cl10 0.00033 -0.00043 0.00004
Cl11 -0.00043 -0.00012 -0.00093
Cl12 -0.00022 -0.00101 0.00202
Cl13 -0.00010 0.00037 -0.00099
Cl14 0.00001 -0.00012 -0.00019
Cl15 -0.00020 0.00017 -0.00067
Cl16 -0.00027 -0.00097 -0.00046
Cl17 -0.00013 0.00016 -0.00079
Cl18 -0.00007 -0.00022 -0.00134
Cl19 0.00048 -0.00025 -0.00151
Cl20 0.00024 0.00002 -0.00159
Cl21 0.00003 -0.00016 -0.00052
Cl22 -0.00007 -0.00016 -0.00013
Cl23 -0.00053 -0.00114 0.00002
Cl24 -0.00048 0.00019 -0.00129
Cl25 -0.00014 -0.00104 0.00042
Cl26 -0.00007 0.00016 -0.00024
Cl27 0.00115 -0.00059 0.00088
Cl28 -0.00016 -0.00003 -0.00039
Cl29 0.00868 0.05730 0.02394
Cl30 -0.00017 -0.00237 0.00027
Cl31 -0.00003 0.00053 0.00065
Cl32 0.00000 -0.00011 0.00041
K1 0.00157 0.00234 -0.00085
K2 -0.00055 -0.00058 -0.00088
Cu1 -0.00191 0.00007 -0.00175
Cu2 -0.02860 -0.10747 -0.00868
Cu3 0.00058 0.00048 0.00021
Cu4 0.00138 -0.00004 0.00039
Ag1 0.00297 0.00168 -0.00247
Ag2 0.00053 0.00058 -0.00202

Cu2 moved by -0.00391 -0.01448 0.00000; energy -90911.255399
Li1 -0.00045 0.00005 0.00044
Li2 -0.00016 -0.00011 0.00034
Li3 0.00005 -0.00026 0.00073
Li4 0.00023 0.00008 0.00048
Li5 -0.00030 0.00011 0.00038
Li6 0.00104 -0.00092 0.00180
Li7 -0.00003 0.00000 0.00083
Li8 -0.00161 0.00024 0.00069
Li9 0.00022 0.00050 0.00098
Li10 -0.00046 0.00016 -0.00021
Li11 -0.00124 -0.00011 -0.00286
Li12 -0.00011 -0.00009 0.00097
Li13 0.00023 -0.00015 0.00108
Li14 0.00033 -0.00013 0.00144
Li15 0.00025 0.00014 0.00064
Li16 0.00013 0.00046 0.00162
Li17 -0.00039 -0.00023 0.00088
Li18 -0.00045 0.00004 0.00097
Li19 -0.00018 0.00017 0.00112
Na1 0.00173 -0.00097 -0.00217
Na2 0.00056 -0.00085 -0.00091
Na3 0.00207 -0.00100 -0.00172
Na4 -0.00010 0.00083 -0.00115
Na5 -0.00126 0.00035 -0.00200
Cl1 0.00050 -0.00142 0.00042
Cl2 -0.01791 -0.04912 0.01555
Cl3 -0.00016 -0.00181 -0.00065
Cl4 -0.00048 0.00341 -0.00128
Cl5 0.00017 -0.00021 -0.00052
Cl6 -0.00054 0.00064 0.00111
Cl7 -0.00020 0.00015 -0.00178
Cl8 0.00129 -0.00022 0.00076
Cl9 -0.00042 0.00006 -0.00068
Cl10 0.00030 -0.00015 0.00007
Cl11 -0.00041 0.00002 -0.00101
Cl12 -0.00167 0.00053 0.00159
Cl13 -0.00011 0.00024 -0.00099
Cl14 0.00001 -0.00020 0.00002
Cl15 -0.00024 -0.00006 -0.00078
Cl16 0.00020 0.00036 -0.00030
Cl17 -0.00002 -0.00001 -0.00042
Cl18 -0.00001 -0.00010 -0.00137
Cl19 0.00010 -0.00010 0.00009
Cl20 0.00010 0.00004 -0.00039
Cl21 -0.00004 0.00009 -0.00044
Cl22 -0.00015 -0.00006 -0.00053
Cl23 0.00018 0.00102 0.00025
Cl24 -0.00053 0.00008 -0.00131
Cl25 0.00003 0.00053 0.00035
Cl26 0.00008 -0.00012 -0.00041
Cl27 -0.00108 0.00081 0.00008
Cl28 -0.00014 0.00018 -0.00050
Cl29 -0.00990 -0.06290 -0.02448
Cl30 0.00004 0.00292 0.00133
Cl31 0.00229 0.00089 0.00124
Cl32 0.00023 -0.00005 -0.00122
K1 0.00020 -0.00286 -0.00045
K2 -0.00061 0.00076 -0.00093
Cu1 -0.00194 -0.00109 -0.00203
Cu2 0.02905 0.10795 0.01113
Cu3 0.00052 0.00052 0.00026
Cu4 0.00137 -0.00025 0.00053
Ag1 -0.00163 0.00146 0.00264
Ag2 0.00142 -0.00023 0.00067

Cu2 moved by 0.00290 0.00503 0.01383; energy -90911.255941
Li1 -0.00011 0.00030 0.00166
Li2 -0.00038 0.00005 0.00038
Li3 0.00023 0.00024 0.00048
Li4 0.00029 -0.00017 -0.00028
Li5 -0.00009 -0.00006 0.00086
Li6 -0.00143 -0.00251 -0.00276
Li7 0.00176 -0.00054 0.00398
Li8 0.00105 -0.00110 -0.00228
Li9 -0.00186 0.00024 0.00397
Li10 -0.00074 0.00062 0.00068
Li11 0.00118 0.00323 -0.00105
Li12 -0.00032 -0.00001 0.00185
Li13 -0.00015 0.00008 0.00172
Li14 0.00041 -0.00018 0.00189
Li15 0.00015 0.00012 0.00142
Li16 -0.00031 0.00018 0.00237
Li17 -0.00027 0.00009 0.00168
Li18 -0.00013 -0.00007 0.00169
Li19 -0.00051 -0.00007 0.00150
Na1 0.00003 0.00168 -0.00161
Na2 0.00033 0.00026 -0.00133
Na3 -0.00162 0.00035 0.00079
Na4 0.00102 -0.00091 -0.00325
Na5 0.00125 0.00034 0.00188
Cl1 0.00075 -0.00029 0.00049
Cl2 0.00587 0.01736 -0.00293
Cl3 0.00002 -0.00021 -0.00087
Cl4 0.00778 -0.00303 0.00972
Cl5 0.00012 -0.00016 -0.00074
Cl6 -0.00033 -0.00118 0.00071
Cl7 -0.00005 0.00024 -0.00240
Cl8 -0.00004 -0.00091 0.00162
Cl9 -0.00050 0.00024 -0.00117
Cl10 0.00038 -0.00036 -0.00031
Cl11 -0.00055 0.00001 -0.00176
Cl12 -0.00128 -0.00036 0.00224
Cl13 0.00011 0.00024 -0.00253
Cl14 -0.00015 -0.00027 -0.00066
Cl15 -0.00011 -0.00001 -0.00141
Cl16 -0.00038 -0.00052 -0.00109
Cl17 -0.00064 -0.00081 -0.00147
Cl18 -0.00007 -0.00022 -0.00199
Cl19 0.00045 -0.00155 -0.00144
Cl20 0.00029 -0.00023 -0.00220
Cl21 0.00009 -0.00056 -0.00048
Cl22 -0.00017 0.00095 -0.00093
Cl23 0.00009 -0.00053 0.00108
Cl24 -0.00055 0.00009 -0.00189
Cl25 -0.00045 -0.00024 0.00116
Cl26 -0.00074 0.00084 -0.00047
Cl27 0.00072 0.00068 0.00190
Cl28 -0.00019 0.00011 -0.00076
Cl29 0.00499 0.03151 0.01370
Cl30 -0.00393 -0.00035 0.00329
Cl31 0.00004 0.00088 0.00128
Cl32 0.00074 0.00120 -0.00046
K1 0.00160 0.00080 -0.00089
K2 0.00068 -0.00046 -0.00166
Cu1 -0.00178 -0.00036 -0.00185
Cu2 -0.01605 -0.04645 -0.02258
Cu3 0.00055 0.00051 0.00064
Cu4 0.00128 -0.00012 0.00097
Ag1 0.00030 0.00168 0.00024
Ag2 0.00129 -0.00032 -0.00034

Cu2 moved by -0.00290 -0.00503 -0.01383; energy -90911.255946
Li1 -0.00039 -0.00036 -0.00019
Li2 0.00010 -0.00018 0.00039
Li3 -0.00001 0.00013 0.00097
Li4 -0.00013 0.00055 0.00065
Li5 -0.00020 0.00025 -0.00051
Li6 0.00136 0.00256 0.00200
Li7 -0.00175 0.00060 -0.00247
Li8 -0.00095 0.00179 0.00134
Li9 0.00184 -0.00041 -0.00232
Li10 0.00052 -0.00055 -0.00090
Li11 -0.00051 -0.00321 0.00005
Li12 -0.00008 -0.00014 0.00030
Li13 0.00027 -0.00031 0.00068
Li14 0.00037 -0.00010 0.00070
Li15 0.00035 0.00017 -0.00013
Li16 0.00050 0.00015 0.00078
Li17 -0.00044 0.00000 0.00007
Li18 -0.00079 0.00015 0.00005
Li19 -0.00019 0.00053 0.00004
Na1 -0.00046 -0.00130 -0.00001
Na2 0.00089 -0.00079 -0.00033
Na3 0.00218 -0.00103 -0.00152
Na4 -0.00117 0.00085 0.00090
Na5 -0.00147 -0.00014 -0.00202
Cl1 0.00016 -0.00081 0.00045
Cl2 -0.00750 -0.01784 0.00682
Cl3 0.00024 -0.00134 -0.00002
Cl4 -0.00704 0.00324 -0.00904
Cl5 0.00013 -0.00021 -0.00017
Cl6 -0.00123 0.00008 0.00152
Cl7 -0.00039 -0.00005 -0.00063
Cl8 0.00027 0.00088 -0.00065
Cl9 -0.00034 -0.00023 0.00028
Cl10 0.00025 -0.00022 0.00042
Cl11 -0.00029 -0.00011 -0.00016
Cl12 -0.00061 -0.00014 0.00136
Cl13 -0.00032 0.00037 0.00058
Cl14 0.00018 -0.00004 0.00050
Cl15 -0.00033 0.00012 -0.00002
Cl16 0.00031 -0.00010 0.00034
Cl17 0.00049 0.00097 0.00028
Cl18 -0.00002 -0.00011 -0.00071
Cl19 0.00013 0.00121 0.00003
Cl20 0.00005 0.00029 0.00023
Cl21 -0.00010 0.00049 -0.00048
Cl22 -0.00006 -0.00119 0.00028
Cl23 -0.00045 0.00040 -0.00083
Cl24 -0.00046 0.00018 -0.00070
Cl25 0.00035 -0.00027 -0.00039
Cl26 0.00074 -0.00080 -0.00018
Cl27 -0.00066 -0.00047 -0.00096
Cl28 -0.00011 0.00004 -0.00013
Cl29 -0.00587 -0.03452 -0.01260
Cl30 0.00347 0.00094 -0.00173
Cl31 0.00221 0.00054 0.00059
Cl32 -0.00052 -0.00137 -0.00034
K1 0.00016 -0.00129 -0.00041
K2 -0.00187 0.00064 -0.00013
Cu1 -0.00208 -0.00065 -0.00192
Cu2 0.01751 0.04964 0.02139
Cu3 0.00054 0.00050 -0.00018
Cu4 0.00147 -0.00016 -0.00006
Ag1 0.00107 0.00145 -0.00009
Ag2 0.00065 0.00070 -0.00104

Cu3 moved by 0.01500 0.00000 0.00000; energy -90911.255641
Li1 0.00231 -0.00038 -0.00045
Li2 0.00144 -0.00053 0.00250
Li3 0.00036 0.00035 0.00062
Li4 -0.00032 0.00005 0.00012
Li5 -0.00014 0.00020 -0.00001
Li6 0.00016 -0.00002 -0.00030
Li7 0.00011 -0.00001 0.00047
Li8 0.00014 0.00040 -0.00030
Li9 -0.00009 -0.00031 0.00053
Li10 -0.00032 0.00035 -0.00017
Li11 0.00071 -0.00010 -0.00059
Li12 0.00034 0.00234 0.00147
Li13 -0.00332 0.00067 -0.00024
Li14 -0.00114 -0.00209 0.00090
Li15 -0.00071 -0.00230 0.00058
Li16 0.00335 -0.00065 0.00132
Li17 -0.00016 -0.00012 0.00097
Li18 0.00135 0.00238 -0.00001
Li19 0.00002 -0.00011 0.00077
Na1 -0.00042 0.00019 -0.00089
Na2 0.00061 -0.00030 -0.00060
Na3 0.00094 0.00079 -0.00074
Na4 -0.00064 0.00030 -0.00218
Na5 0.00172 -0.00040 0.00163
Cl1 0.03266 -0.00429 -0.03561
Cl2 -0.00109 0.00011 0.00227
Cl3 -0.00130 -0.00130 -0.00083
Cl4 -0.00022 0.00036 0.00001
Cl5 0.00017 -0.00105 0.00007
Cl6 -0.00056 -0.00082 0.00080
Cl7 -0.00068 0.00139 -0.00140
Cl8 0.00037 0.00014 0.00066
Cl9 -0.00073 -0.00012 -0.00022
Cl10 0.00067 -0.00094 0.00011
Cl11 -0.00009 -0.00049 -0.00053
Cl12 -0.00084 -0.00039 0.00160
Cl13 -0.00072 0.00122 -0.00055
Cl14 0.04400 -0.01762 -0.02209
Cl15 0.00088 -0.00009 -0.00038
Cl16 -0.00029 0.00064 -0.00085
Cl17 -0.00074 -0.00055 -0.00096
Cl18 -0.00176 -0.00030 -0.00114
Cl19 0.00003 -0.00013 0.00043
Cl20 -0.00178 -0.00069 -0.00104
Cl21 0.00050 -0.00014 -0.00124
Cl22 -0.00023 0.00066 -0.00066
Cl23 -0.00044 -0.00004 0.00005
Cl24 0.00239 0.00062 0.00573
Cl25 -0.00001 -0.00021 0.00039
Cl26 0.00018 -0.00008 -0.00023
Cl27 0.00013 -0.00005 0.00052
Cl28 0.00073 -0.00031 0.00023
Cl29 -0.00058 -0.00042 0.00078
Cl30 -0.00017 0.00024 0.00082
Cl31 0.00157 0.00065 0.00075
Cl32 0.00002 -0.00003 -0.00028
K1 0.00103 -0.00036 -0.00051
K2 -0.00029 0.00062 0.00055
Cu1 -0.00232 -0.00039 -0.00213
Cu2 0.00088 0.00019 -0.00060
Cu3 -0.08087 0.02209 0.05007
Cu4 0.00114 0.00144 0.00062
Ag1 0.00087 -0.00042 -0.00005
Ag2 0.00118 0.00015 -0.00058

Cu3 moved by -0.01500 0.00000 0.00000; energy -90911.255634
Li1 -0.00285 0.00033 0.00195
Li2 -0.00173 0.00041 -0.00174
Li3 -0.00014 0.00001 0.00083
Li4 0.00048 0.00033 0.00025
Li5 -0.00015 -0.00002 0.00037
Li6 -0.00022 0.00006 -0.00045
Li7 -0.00010 0.00005 0.00104
Li8 -0.00005 0.00029 -0.00063
Li9 0.00008 0.00015 0.00112
Li10 0.00009 -0.00028 -0.00004
Li11 -0.00005 0.00013 -0.00043
Li12 -0.00075 -0.00250 0.00067
Li13 0.00346 -0.00090 0.00264
Li14 0.00192 0.00183 0.00168
Li15 0.00122 0.00262 0.00071
Li16 -0.00319 0.00099 0.00184
Li17 -0.00055 0.00020 0.00078
Li18 -0.00225 -0.00233 0.00176
Li19 -0.00073 0.00057 0.00077
Na1 0.00000 0.00018 -0.00074
Na2 0.00061 -0.00023 -0.00106
Na3 -0.00037 -0.00145 0.00001
Na4 0.00048 -0.00034 -0.00018
Na5 -0.00193 0.00063 -0.00180
Cl1 -0.03290 0.00352 0.03886
Cl2 -0.00038 -0.00037 0.00192
Cl3 0.00157 -0.00024 -0.00007
Cl4 0.00015 0.00019 -0.00021
Cl5 0.00006 0.00072 -0.00095
Cl6 -0.00100 -0.00026 0.00143
Cl7 0.00024 -0.00119 -0.00165
Cl8 -0.00011 -0.00016 0.00031
Cl9 -0.00011 0.00013 -0.00068
Cl10 -0.00003 0.00036 0.00000
Cl11 -0.00074 0.00039 -0.00139
Cl12 -0.00104 -0.00009 0.00200
Cl13 0.00051 -0.00062 -0.00141
Cl14 -0.04081 0.01571 0.01984
Cl15 -0.00133 0.00021 -0.00106
Cl16 0.00022 -0.00126 0.00011
Cl17 0.00059 0.00071 -0.00023
Cl18 0.00169 -0.00002 -0.00158
Cl19 0.00056 -0.00022 -0.00186
Cl20 0.00214 0.00074 -0.00093
Cl21 -0.00051 0.00007 0.00028
Cl22 0.00001 -0.00090 0.00002
Cl23 0.00009 -0.00009 0.00020
Cl24 -0.00351 -0.00034 -0.00888
Cl25 -0.00010 -0.00029 0.00037
Cl26 -0.00018 0.00011 -0.00041
Cl27 -0.00006 0.00026 0.00042
Cl28 -0.00103 0.00047 -0.00113
Cl29 0.00003 -0.00028 0.00083
Cl30 -0.00014 0.00032 0.00081
Cl31 0.00068 0.00077 0.00111
Cl32 0.00021 -0.00013 -0.00053
K1 0.00074 -0.00015 -0.00078
K2 -0.00084 -0.00044 -0.00230
Cu1 -0.00154 -0.00064 -0.00165
Cu2 0.00068 0.00018 -0.00057
Cu3 0.08005 -0.01990 -0.04930
Cu4 0.00160 -0.00172 0.00030
Ag1 0.00049 0.00353 0.00021
Ag2 0.00077 0.00021 -0.00079

Cu3 moved by 0.00391 0.01448 0.00000; energy -90911.256187
Li1 -0.00076 0.00038 0.00131
Li2 0.00017 0.00004 0.00087
Li3 0.00035 0.00001 0.00065
Li4 -0.00011 0.00018 -0.00006
Li5 0.00006 0.00054 -0.00023
Li6 0.00003 0.00002 -0.00043
Li7 -0.00018 0.00006 0.00047
Li8 -0.00001 0.00036 -0.00068
Li9 -0.00012 0.00005 0.00089
Li10 0.00001 0.00007 0.00006
Li11 0.00023 0.00003 -0.00045
Li12 0.00095 0.00081 0.00236
Li13 -0.00009 -0.00072 0.00200
Li14 -0.00154 0.00039 -0.00162
Li15 -0.00076 0.00145 0.00144
Li16 0.00057 -0.00056 0.00140
Li17 -0.00071 0.00061 0.00090
Li18 0.00213 -0.00130 -0.00082
Li19 -0.00025 0.00009 0.00042
Na1 -0.00018 0.00015 -0.00074
Na2 0.00072 -0.00016 -0.00054
Na3 0.00131 0.00005 -0.00123
Na4 -0.00013 -0.00001 -0.00155
Na5 -0.00048 -0.00010 -0.00054
Cl1 0.00123 0.00353 0.00056
Cl2 -0.00110 0.00009 0.00236
Cl3 -0.00065 -0.00015 -0.00044
Cl4 -0.00004 0.00028 -0.00007
Cl5 0.00014 -0.00397 -0.00092
Cl6 -0.00036 -0.00194 0.00042
Cl7 0.00064 0.00011 -0.00143
Cl8 0.00036 0.00012 0.00035
Cl9 -0.00134 -0.00083 0.00003
Cl10 0.00041 -0.00174 0.00069
Cl11 -0.00007 -0.00143 -0.00001
Cl12 -0.00122 -0.00091 0.00171
Cl13 -0.00007 0.00003 -0.00093
Cl14 -0.00199 0.00387 0.00144
Cl15 -0.00021 -0.00049 -0.00131
Cl16 0.00036 -0.00091 -0.00035
Cl17 -0.00002 -0.00003 -0.00059
Cl18 0.00003 0.00036 -0.00147
Cl19 0.00034 -0.00013 -0.00098
Cl20 -0.00022 -0.00027 -0.00101
Cl21 0.00005 0.00004 -0.00067
Cl22 0.00000 0.00021 -0.00027
Cl23 -0.00018 -0.00005 0.00004
Cl24 0.00130 0.00186 0.00029
Cl25 -0.00008 -0.00027 0.00059
Cl26 -0.00004 -0.00007 -0.00015
Cl27 -0.00008 0.00002 0.00062
Cl28 -0.00038 0.00058 0.00065
Cl29 -0.00021 -0.00036 0.00080
Cl30 -0.00020 0.00030 0.00061
Cl31 0.00114 0.00102 0.00076
Cl32 0.00006 -0.00014 -0.00029
K1 0.00070 -0.00015 -0.00060
K2 0.00049 -0.00015 0.00132
Cu1 -0.00247 -0.00025 -0.00278
Cu2 0.00081 0.00017 -0.00058
Cu3 -0.00024 -0.00797 -0.00398
Cu4 0.00142 0.00555 0.00058
Ag1 -0.00070 0.00114 0.00144
Ag2 0.00118 0.00049 -0.00037

Cu3 moved by -0.00391 -0.01448 0.00000; energy -90911.256170
Li1 0.00022 -0.00043 0.00018
Li2 -0.00044 -0.00018 -0.00008
Li3 -0.00013 0.00035 0.00080
Li4 0.00027 0.00020 0.00043
Li5 -0.00035 -0.00035 0.00057
Li6 -0.00009 0.00002 -0.00032
Li7 0.00019 -0.00001 0.00103
Li8 0.00010 0.00032 -0.00025
Li9 0.00011 -0.00021 0.00075
Li10 -0.00025 0.00001 -0.00027
Li11 0.00043 0.00001 -0.00056
Li12 -0.00137 -0.00093 -0.00025
Li13 0.00021 0.00049 0.00045
Li14 0.00229 -0.00069 0.00416
Li15 0.00131 -0.00113 -0.00018
Li16 -0.00036 0.00088 0.00176
Li17 -0.00001 -0.00052 0.00084
Li18 -0.00302 0.00132 0.00255
Li19 -0.00044 0.00036 0.00112
Na1 -0.00024 0.00022 -0.00088
Na2 0.00050 -0.00038 -0.00110
Na3 -0.00076 -0.00067 0.00052
Na4 -0.00004 -0.00002 -0.00083
Na5 0.00025 0.00034 0.00036
Cl1 -0.00024 -0.00476 0.00028
Cl2 -0.00037 -0.00035 0.00183
Cl3 0.00089 -0.00138 -0.00046
Cl4 -0.00004 0.00027 -0.00013
Cl5 0.00024 0.00386 0.00003
Cl6 -0.00117 0.00085 0.00178
Cl7 -0.00106 0.00011 -0.00161
Cl8 -0.00010 -0.00015 0.00061
Cl9 0.00047 0.00085 -0.00091
Cl10 0.00026 0.00125 -0.00059
Cl11 -0.00074 0.00132 -0.00188
Cl12 -0.00067 0.00043 0.00186
Cl13 -0.00014 0.00057 -0.00103
Cl14 0.00191 -0.00419 -0.00154
Cl15 -0.00024 0.00059 -0.00012
Cl16 -0.00044 0.00029 -0.00039
Cl17 -0.00013 0.00017 -0.00061
Cl18 -0.00012 -0.00068 -0.00124
Cl19 0.00024 -0.00022 -0.00047
Cl20 0.00057 0.00030 -0.00095
Cl21 -0.00006 -0.00010 -0.00031
Cl22 -0.00022 -0.00043 -0.00038
Cl23 -0.00018 -0.00007 0.00020
Cl24 -0.00223 -0.00161 -0.00276
Cl25 -0.00003 -0.00024 0.00017
Cl26 0.00005 0.00010 -0.00049
Cl27 0.00014 0.00018 0.00032
Cl28 0.00009 -0.00040 -0.00153
Cl29 -0.00034 -0.00035 0.00081
Cl30 -0.00011 0.00027 0.00102
Cl31 0.00112 0.00039 0.00111
Cl32 0.00017 -0.00002 -0.00053
K1 0.00107 -0.00037 -0.00068
K2 -0.00164 0.00031 -0.00307
Cu1 -0.00137 -0.00076 -0.00096
Cu2 0.00076 0.00020 -0.00059
Cu3 0.00116 0.00874 0.00438
Cu4 0.00127 -0.00579 0.00032
Ag1 0.00204 0.00195 -0.00127
Ag2 0.00077 -0.00014 -0.00100

Cu3 moved by 0.00290 0.00503 0.01383; energy -90911.255881
Li1 0.00004 0.00035 0.00092
Li2 0.00175 -0.00067 0.00364
Li3 0.00014 0.00013 0.00130
Li4 -0.00006 -0.00014 0.00087
Li5 -0.00005 0.00019 0.00002
Li6 0.00001 -0.00013 0.00031
Li7 -0.00003 0.00007 0.00081
Li8 0.00013 0.00031 0.00030
Li9 -0.00031 0.00003 0.00130
Li10 -0.00004 0.00040 0.00081
Li11 0.00040 0.00013 0.00031
Li12 0.00110 0.00320 0.00121
Li13 -0.00250 0.00042 0.00374
Li14 -0.00086 -0.00316 -0.00004
Li15 -0.00022 0.00102 0.00044
Li16 0.00191 -0.00073 -0.00162
Li17 -0.00047 0.00036 0.00056
Li18 0.00039 -0.00091 -0.00061
Li19 -0.00019 -0.00015 0.00044
Na1 -0.00051 0.00033 -0.00027
Na2 0.00076 -0.00022 -0.00025
Na3 -0.00016 -0.00196 -0.00093
Na4 0.00012 -0.00020 0.00071
Na5 0.00026 -0.00018 -0.00110
Cl1 -0.02233 0.00396 0.02883
Cl2 -0.00040 -0.00046 0.00161
Cl3 0.00004 -0.00057 0.00023
Cl4 -0.00015 0.00030 -0.00077
Cl5 0.00091 -0.00088 0.00032
Cl6 -0.00054 -0.00104 0.00106
Cl7 -0.00006 0.00074 0.00009
Cl8 -0.00002 -0.00044 -0.00064
Cl9 -0.00075 -0.00023 0.00018
Cl10 0.00026 -0.00126 0.00100
Cl11 -0.00014 -0.00073 0.00000
Cl12 -0.00099 -0.00056 0.00179
Cl13 -0.00012 0.00017 -0.00086
Cl14 -0.02511 0.01170 0.01490
Cl15 0.00026 -0.00138 -0.00151
Cl16 -0.00008 -0.00051 0.00016
Cl17 -0.00082 -0.00089 -0.00152
Cl18 -0.00110 0.00037 -0.00138
Cl19 0.00039 -0.00031 -0.00100
Cl20 -0.00044 -0.00054 0.00023
Cl21 0.00029 -0.00013 -0.00213
Cl22 -0.00029 0.00102 -0.00100
Cl23 -0.00032 -0.00003 -0.00054
Cl24 0.00718 -0.00007 0.00673
Cl25 0.00003 -0.00005 -0.00014
Cl26 -0.00001 0.00001 -0.00084
Cl27 0.00005 0.00056 -0.00034
Cl28 0.00062 0.00114 -0.00046
Cl29 0.00003 -0.00010 0.00044
Cl30 -0.00004 0.00012 0.00015
Cl31 0.00104 0.00112 0.00113
Cl32 0.00013 0.00000 -0.00074
K1 0.00087 -0.00029 -0.00044
K2 0.00120 0.00116 0.00091
Cu1 -0.00226 -0.00062 -0.00281
Cu2 0.00065 0.00020 -0.00016
Cu3 0.03860 -0.01670 -0.05470
Cu4 0.00149 0.00196 0.00013
Ag1 -0.00065 0.00440 0.00025
Ag2 0.00102 0.00038 -0.00099

Cu3 moved by -0.00290 -0.00503 -0.01383; energy -90911.255868
Li1 -0.00055 -0.00040 0.00056
Li2 -0.00203 0.00054 -0.00288
Li3 0.00008 0.00023 0.00016
Li4 0.00023 0.00052 -0.00050
Li5 -0.00024 -0.00001 0.00034
Li6 -0.00007 0.00017 -0.00106
Li7 0.00005 -0.00002 0.00070
Li8 -0.00004 0.00037 -0.00122
Li9 0.00031 -0.00020 0.00035
Li10 -0.00020 -0.00032 -0.00102
Li11 0.00026 -0.00010 -0.00133
Li12 -0.00151 -0.00336 0.00094
Li13 0.00263 -0.00066 -0.00133
Li14 0.00163 0.00288 0.00263
Li15 0.00073 -0.00071 0.00085
Li16 -0.00173 0.00106 0.00479
Li17 -0.00025 -0.00028 0.00119
Li18 -0.00129 0.00097 0.00236
Li19 -0.00051 0.00062 0.00111
Na1 0.00010 0.00004 -0.00136
Na2 0.00046 -0.00031 -0.00142
Na3 0.00074 0.00131 0.00020
Na4 -0.00029 0.00016 -0.00308
Na5 -0.00046 0.00040 0.00093
Cl1 0.02164 -0.00497 -0.02651
Cl2 -0.00108 0.00020 0.00259
Cl3 0.00022 -0.00097 -0.00113
Cl4 0.00008 0.00025 0.00058
Cl5 -0.00058 0.00055 -0.00125
Cl6 -0.00101 -0.00004 0.00116
Cl7 -0.00037 -0.00054 -0.00314
Cl8 0.00028 0.00041 0.00161
Cl9 -0.00010 0.00025 -0.00108
Cl10 0.00039 0.00070 -0.00087
Cl11 -0.00069 0.00063 -0.00191
Cl12 -0.00089 0.00007 0.00181
Cl13 -0.00009 0.00044 -0.00110
Cl14 0.02594 -0.01212 -0.01481
Cl15 -0.00070 0.00150 0.00008
Cl16 0.00000 -0.00011 -0.00090
Cl17 0.00068 0.00104 0.00032
Cl18 0.00102 -0.00070 -0.00133
Cl19 0.00019 -0.00004 -0.00043
Cl20 0.00079 0.00059 -0.00220
Cl21 -0.00030 0.00007 0.00117
Cl22 0.00007 -0.00126 0.00035
Cl23 -0.00003 -0.00009 0.00079
Cl24 -0.00908 0.00050 -0.01019
Cl25 -0.00013 -0.00045 0.00090
Cl26 0.00002 0.00002 0.00020
Cl27 0.00002 -0.00035 0.00128
Cl28 -0.00092 -0.00099 -0.00043
Cl29 -0.00058 -0.00060 0.00117
Cl30 -0.00027 0.00045 0.00148
Cl31 0.00123 0.00030 0.00072
Cl32 0.00010 -0.00016 -0.00007
K1 0.00090 -0.00023 -0.00085
K2 -0.00231 -0.00093 -0.00263
Cu1 -0.00161 -0.00041 -0.00097
Cu2 0.00092 0.00017 -0.00102
Cu3 -0.03598 0.01747 0.05438
Cu4 0.00126 -0.00224 0.00079
Ag1 0.00200 -0.00130 -0.00009
Ag2 0.00092 -0.00003 -0.00038

Cu4 moved by 0.01500 0.00000 0.00000; energy -90911.256123
Li1 0.00017 -0.00027 0.00061
Li2 -0.00029 -0.00002 -0.00003
Li3 0.00026 0.00003 0.00046
Li4 -0.00008 0.00047 0.00017
Li5 -0.00218 0.00056 -0.00057
Li6 0.00011 -0.00016 -0.00045
Li7 0.00139 -0.00029 0.00216
Li8 -0.00008 0.00041 -0.00027
Li9 0.00024 -0.00004 0.00067
Li10 -0.00051 -0.00010 -0.00029
Li11 0.00054 0.00011 -0.00061
Li12 -0.00188 -0.00133 -0.00011
Li13 0.00009 -0.00004 0.00077
Li14 0.00024 0.00202 0.00119
Li15 0.00226 0.00114 -0.00047
Li16 0.00007 0.00029 0.00156
Li17 0.00312 -0.00109 0.00210
Li18 -0.00050 -0.00128 0.00060
Li19 0.00134 -0.00012 0.00012
Na1 0.00006 0.00003 -0.00050
Na2 -0.00098 -0.00004 -0.00218
Na3 -0.00167 -0.00208 0.00033
Na4 -0.00013 0.00011 -0.00073
Na5 0.00047 -0.00013 0.00012
Cl1 0.00135 -0.00131 -0.00052
Cl2 -0.00137 -0.00042 0.00221
Cl3 -0.00033 -0.00039 -0.00064
Cl4 -0.00019 0.00027 -0.00009
Cl5 0.00193 0.01205 0.00061
Cl6 0.00265 -0.00288 -0.00199
Cl7 -0.00164 -0.00075 -0.00204
Cl8 0.00038 -0.00049 0.00075
Cl9 -0.00069 0.00027 -0.00086
Cl10 0.00952 0.01334 0.00109
Cl11 0.00033 -0.00112 0.00053
Cl12 -0.00064 0.00016 0.00192
Cl13 -0.00121 0.00032 -0.00083
Cl14 -0.00083 -0.00019 0.00044
Cl15 0.00024 0.00002 0.00012
Cl16 -0.00189 -0.00017 -0.00076
Cl17 -0.00011 0.00071 -0.00072
Cl18 -0.00044 0.00023 -0.00106
Cl19 0.00012 -0.00014 -0.00050
Cl20 0.00023 0.00119 -0.00106
Cl21 0.00022 -0.00009 -0.00036
Cl22 -0.00046 -0.00057 -0.00054
Cl23 -0.00033 0.00003 0.00070
Cl24 0.00004 -0.00006 -0.00079
Cl25 -0.00029 -0.00027 0.00038
Cl26 0.00051 -0.00013 -0.00111
Cl27 0.00060 0.00037 0.00039
Cl28 0.00039 -0.00024 -0.00012
Cl29 -0.00044 0.00023 0.00095
Cl30 -0.00030 0.00035 0.00089
Cl31 0.00089 0.00061 0.00042
Cl32 -0.00006 -0.00003 0.00021
K1 0.00242 -0.00064 -0.00112
K2 -0.00080 -0.00009 -0.00029
Cu1 -0.00047 0.00025 0.00039
Cu2 0.00090 0.00015 -0.00070
Cu3 0.00032 0.00065 0.00035
Cu4 -0.01706 -0.02429 -0.00087
Ag1 0.00256 0.00512 -0.00003
Ag2 0.00187 -0.00024 -0.00002

Cu4 moved by -0.01500 0.00000 0.00000; energy -90911.256082
Li1 -0.00067 0.00022 0.00087
Li2 0.00002 -0.00011 0.00080
Li3 -0.00004 0.00033 0.00099
Li4 0.00025 -0.00009 0.00020
Li5 0.00187 -0.00037 0.00090
Li6 -0.00016 0.00019 -0.00030
Li7 -0.00137 0.00033 -0.00063
Li8 0.00016 0.00027 -0.00067
Li9 -0.00025 -0.00013 0.00097
Li10 0.00028 0.00017 0.00008
Li11 0.00012 -0.00007 -0.00040
Li12 0.00148 0.00117 0.00229
Li13 0.00003 -0.00020 0.00164
Li14 0.00054 -0.00229 0.00141
Li15 -0.00177 -0.00079 0.00177
Li16 0.00011 0.00004 0.00160
Li17 -0.00383 0.00118 -0.00035
Li18 -0.00043 0.00131 0.00116
Li19 -0.00201 0.00057 0.00140
Na1 -0.00048 0.00034 -0.00113
Na2 0.00220 -0.00049 0.00051
Na3 0.00225 0.00139 -0.00108
Na4 -0.00001 -0.00016 -0.00163
Na5 -0.00070 0.00036 -0.00028
Cl1 -0.00044 0.00021 0.00147
Cl2 -0.00010 0.00015 0.00198
Cl3 0.00060 -0.00115 -0.00027
Cl4 0.00012 0.00028 -0.00010
Cl5 -0.00143 -0.01227 -0.00154
Cl6 -0.00467 0.00195 0.00481
Cl7 0.00117 0.00094 -0.00100
Cl8 -0.00014 0.00047 0.00021
Cl9 -0.00019 -0.00027 -0.00006
Cl10 -0.00860 -0.01303 -0.00092
Cl11 -0.00112 0.00104 -0.00261
Cl12 -0.00125 -0.00068 0.00171
Cl13 0.00098 0.00029 -0.00113
Cl14 0.00088 -0.00013 -0.00061
Cl15 -0.00067 0.00009 -0.00156
Cl16 0.00182 -0.00046 0.00001
Cl17 -0.00004 -0.00055 -0.00048
Cl18 0.00035 -0.00055 -0.00164
Cl19 0.00047 -0.00021 -0.00092
Cl20 0.00009 -0.00112 -0.00092
Cl21 -0.00022 0.00002 -0.00060
Cl22 0.00023 0.00034 -0.00011
Cl23 -0.00002 -0.00015 -0.00046
Cl24 -0.00106 0.00034 -0.00180
Cl25 0.00019 -0.00024 0.00039
Cl26 -0.00050 0.00016 0.00047
Cl27 -0.00054 -0.00015 0.00056
Cl28 -0.00068 0.00040 -0.00078
Cl29 -0.00011 -0.00093 0.00066
Cl30 -0.00001 0.00022 0.00074
Cl31 0.00138 0.00081 0.00147
Cl32 0.00029 -0.00014 -0.00101
K1 -0.00064 0.00013 -0.00018
K2 -0.00036 0.00025 -0.00150
Cu1 -0.00341 -0.00123 -0.00419
Cu2 0.00065 0.00022 -0.00047
Cu3 0.00078 0.00036 0.00011
Cu4 0.01976 0.02282 0.00131
Ag1 -0.00120 -0.00199 0.00018
Ag2 0.00007 0.00059 -0.00133

Cu4 moved by 0.00391 0.01448 0.00000; energy -90911.255531
Li1 -0.00042 0.00012 0.00057
Li2 -0.00013 0.00000 0.00051
Li3 -0.00007 0.00021 0.00096
Li4 0.00023 0.00011 0.00056
Li5 -0.00020 -0.00053 0.00015
Li6 -0.00010 0.00003 -0.00023
Li7 -0.00009 0.00004 0.00058
Li8 0.00012 0.00034 -0.00028
Li9 0.00016 -0.00012 0.00068
Li10 -0.00027 0.00010 -0.00037
Li11 0.00036 0.00001 -0.00063
Li12 -0.00124 0.00103 -0.00092
Li13 0.00017 0.00039 0.00133
Li14 0.00209 -0.00011 0.00378
Li15 0.00242 0.00007 -0.00092
Li16 0.00018 0.00068 0.00169
Li17 -0.00040 -0.00068 0.00090
Li18 -0.00267 0.00091 0.00235
Li19 -0.00018 0.00010 0.00099
Na1 -0.00010 0.00011 -0.00067
Na2 0.00035 -0.00053 -0.00083
Na3 -0.00121 0.00086 0.00109
Na4 -0.00016 0.00027 -0.00123
Na5 -0.00012 0.00057 -0.00012
Cl1 -0.00015 -0.00257 0.00083
Cl2 -0.00085 -0.00011 0.00219
Cl3 0.00073 -0.00107 -0.00035
Cl4 -0.00003 0.00021 -0.00007
Cl5 0.00145 0.04700 0.00087
Cl6 -0.00028 -0.00274 -0.00021
Cl7 -0.00105 0.00049 -0.00176
Cl8 0.00009 -0.00006 0.00084
Cl9 -0.00038 0.00067 -0.00041
Cl10 0.02526 0.04368 0.00251
Cl11 -0.00114 -0.00236 -0.00108
Cl12 -0.00076 0.00051 0.00169
Cl13 -0.00012 0.00043 -0.00090
Cl14 -0.00007 -0.00216 -0.00023
Cl15 -0.00053 -0.00011 0.00023
Cl16 -0.00089 0.00015 -0.00036
Cl17 -0.00002 -0.00005 -0.00043
Cl18 0.00003 -0.00033 -0.00145
Cl19 0.00026 -0.00032 -0.00074
Cl20 0.00092 -0.00044 -0.00079
Cl21 -0.00001 -0.00013 -0.00058
Cl22 -0.00016 -0.00002 -0.00057
Cl23 -0.00016 -0.00001 0.00009
Cl24 -0.00088 -0.00079 -0.00149
Cl25 -0.00008 -0.00022 0.00006
Cl26 0.00001 0.00008 -0.00032
Cl27 0.00020 0.00004 0.00003
Cl28 0.00012 -0.00014 -0.00168
Cl29 -0.00030 -0.00049 0.00076
Cl30 -0.00017 0.00024 0.00101
Cl31 0.00084 0.00029 0.00056
Cl32 0.00010 0.00002 -0.00045
K1 0.00117 -0.00042 -0.00057
K2 -0.00124 0.00045 -0.00231
Cu1 0.00015 -0.00042 0.00142
Cu2 0.00082 0.00028 -0.00063
Cu3 0.00201 0.00581 0.00023
Cu4 -0.02722 -0.09090 -0.00392
Ag1 0.00228 0.00204 -0.00103
Ag2 0.00132 -0.00054 -0.00091

Cu4 moved by -0.00391 -0.01448 0.00000; energy -90911.255523
Li1 -0.00009 -0.00017 0.00090
Li2 -0.00015 -0.00013 0.00027
Li3 0.00029 0.00015 0.00050
Li4 -0.00006 0.00026 -0.00018
Li5 -0.00008 0.00071 0.00020
Li6 0.00005 0.00000 -0.00052
Li7 0.00011 0.00001 0.00093
Li8 -0.00004 0.00034 -0.00066
Li9 -0.00018 -0.00004 0.00097
Li10 0.00004 -0.00002 0.00016
Li11 0.00031 0.00002 -0.00038
Li12 0.00085 -0.00117 0.00308
Li13 -0.00004 -0.00062 0.00108
Li14 -0.00131 -0.00019 -0.00120
Li15 -0.00193 0.00024 0.00221
Li16 0.00000 -0.00034 0.00147
Li17 -0.00035 0.00076 0.00085
Li18 0.00176 -0.00085 -0.00059
Li19 -0.00053 0.00037 0.00055
Na1 -0.00032 0.00027 -0.00096
Na2 0.00088 -0.00001 -0.00082
Na3 0.00179 -0.00150 -0.00181
Na4 0.00002 -0.00032 -0.00113
Na5 -0.00011 -0.00033 -0.00003
Cl1 0.00105 0.00147 0.00013
Cl2 -0.00062 -0.00015 0.00199
Cl3 -0.00046 -0.00048 -0.00055
Cl4 -0.00004 0.00034 -0.00013
Cl5 -0.00137 -0.05209 -0.00202
Cl6 -0.00124 0.00171 0.00236
Cl7 0.00061 -0.00029 -0.00127
Cl8 0.00015 0.00003 0.00012
Cl9 -0.00044 -0.00066 -0.00050
Cl10 -0.02240 -0.04036 -0.00211
Cl11 0.00030 0.00223 -0.00074
Cl12 -0.00111 -0.00103 0.00192
Cl13 -0.00008 0.00018 -0.00106
Cl14 0.00011 0.00183 0.00007
Cl15 0.00008 0.00022 -0.00166
Cl16 0.00083 -0.00077 -0.00039
Cl17 -0.00013 0.00019 -0.00076
Cl18 -0.00011 0.00000 -0.00126
Cl19 0.00032 -0.00003 -0.00069
Cl20 -0.00059 0.00049 -0.00118
Cl21 0.00000 0.00006 -0.00038
Cl22 -0.00006 -0.00021 -0.00007
Cl23 -0.00019 -0.00012 0.00015
Cl24 -0.00014 0.00106 -0.00112
Cl25 -0.00002 -0.00029 0.00071
Cl26 -0.00001 -0.00004 -0.00032
Cl27 -0.00014 0.00017 0.00092
Cl28 -0.00041 0.00030 0.00078
Cl29 -0.00024 -0.00022 0.00085
Cl30 -0.00014 0.00033 0.00063
Cl31 0.00143 0.00113 0.00133
Cl32 0.00012 -0.00019 -0.00037
K1 0.00059 -0.00009 -0.00072
K2 0.00009 -0.00029 0.00052
Cu1 -0.00402 -0.00058 -0.00521
Cu2 0.00074 0.00009 -0.00054
Cu3 -0.00091 -0.00478 0.00024
Cu4 0.02789 0.09142 0.00476
Ag1 -0.00092 0.00107 0.00118
Ag2 0.00062 0.00089 -0.00046

Cu4 moved by 0.00290 0.00503 0.01383; energy -90911.256001
Li1 -0.00003 -0.00040 0.00046
Li2 -0.00019 -0.00006 0.00064
Li3 -0.00015 0.00031 0.00135
Li4 0.00016 0.00053 0.00121
Li5 -0.00234 0.00055 0.00254
Li6 -0.00013 0.00016 0.00048
Li7 0.00213 -0.00044 0.00416
Li8 -0.00019 0.00051 0.00027
Li9 -0.00002 -0.00014 0.00147
Li10 -0.00029 -0.00029 0.00070
Li11 0.00039 -0.00011 0.00028
Li12 -0.00148 -0.00290 -0.00028
Li13 0.00015 0.00001 0.00113
Li14 0.00195 0.00329 0.00177
Li15 0.00103 -0.00085 -0.00120
Li16 0.00003 0.00035 0.00126
Li17 0.00181 -0.00066 -0.00269
Li18 -0.00104 0.00133 0.00075
Li19 -0.00069 0.00060 0.00108
Na1 -0.00003 -0.00008 0.00023
Na2 0.00072 -0.00048 0.00130
Na3 -0.00029 0.00207 0.00003
Na4 0.00001 0.00009 -0.00068
Na5 0.00002 0.00049 -0.00044
Cl1 0.00024 -0.00143 0.00084
Cl2 -0.00056 0.00036 0.00164
Cl3 0.00019 -0.00091 0.00014
Cl4 -0.00028 0.00035 -0.00093
Cl5 0.00152 0.02211 0.00172
Cl6 -0.00447 -0.00024 0.00630
Cl7 -0.00079 -0.00033 0.00016
Cl8 0.00014 0.00055 -0.00043
Cl9 0.00064 -0.00012 0.00014
Cl10 0.01069 0.01654 0.00223
Cl11 0.00248 -0.00232 0.00740
Cl12 -0.00193 -0.00017 0.00188
Cl13 -0.00114 0.00089 -0.00093
Cl14 -0.00040 -0.00084 0.00048
Cl15 0.00050 0.00096 -0.00086
Cl16 -0.00004 -0.00014 0.00066
Cl17 -0.00025 0.00124 -0.00147
Cl18 0.00005 -0.00046 -0.00134
Cl19 0.00033 -0.00009 -0.00115
Cl20 0.00017 0.00050 0.00042
Cl21 0.00000 -0.00002 -0.00117
Cl22 -0.00081 -0.00096 -0.00124
Cl23 -0.00018 -0.00005 -0.00081
Cl24 -0.00037 -0.00015 -0.00080
Cl25 0.00000 -0.00061 -0.00057
Cl26 0.00041 -0.00010 -0.00213
Cl27 -0.00007 -0.00047 -0.00080
Cl28 0.00025 -0.00134 -0.00129
Cl29 -0.00022 -0.00094 0.00044
Cl30 0.00005 0.00044 0.00024
Cl31 0.00112 0.00055 0.00074
Cl32 0.00020 -0.00020 -0.00108
K1 0.00032 0.00005 0.00024
K2 -0.00052 -0.00093 -0.00114
Cu1 -0.00053 0.00096 -0.00074
Cu2 0.00078 0.00016 -0.00008
Cu3 0.00119 0.00246 -0.00015
Cu4 -0.01093 -0.03817 -0.01906
Ag1 -0.00051 -0.00055 -0.00087
Ag2 0.00120 -0.00042 -0.00247

Cu4 moved by -0.00290 -0.00503 -0.01383; energy -90911.255979
Li1 -0.00048 0.00034 0.00102
Li2 -0.00009 -0.00007 0.00013
Li3 0.00037 0.00006 0.00011
Li4 0.00001 -0.00015 -0.00083
Li5 0.00205 -0.00036 -0.00220
Li6 0.00007 -0.00012 -0.00123
Li7 -0.00211 0.00048 -0.00265
Li8 0.00027 0.00017 -0.00120
Li9 0.00001 -0.00002 0.00018
Li10 0.00006 0.00037 -0.00091
Li11 0.00028 0.00014 -0.00130
Li12 0.00109 0.00276 0.00245
Li13 -0.00003 -0.00024 0.00128
Li14 -0.00117 -0.00358 0.00084
Li15 -0.00055 0.00117 0.00251
Li16 0.00015 -0.00001 0.00190
Li17 -0.00252 0.00074 0.00445
Li18 0.00011 -0.00127 0.00102
Li19 -0.00001 -0.00014 0.00046
Na1 -0.00039 0.00044 -0.00184
Na2 0.00049 -0.00005 -0.00295
Na3 0.00087 -0.00272 -0.00078
Na4 -0.00015 -0.00013 -0.00168
Na5 -0.00025 -0.00026 0.00028
Cl1 0.00066 0.00033 0.00012
Cl2 -0.00091 -0.00062 0.00255
Cl3 0.00007 -0.00063 -0.00104
Cl4 0.00021 0.00020 0.00073
Cl5 -0.00121 -0.02314 -0.00226
Cl6 0.00257 -0.00090 -0.00380
Cl7 0.00035 0.00053 -0.00322
Cl8 0.00011 -0.00057 0.00140
Cl9 -0.00149 0.00015 -0.00101
Cl10 -0.00959 -0.01642 -0.00235
Cl11 -0.00381 0.00256 -0.01032
Cl12 0.00002 -0.00036 0.00171
Cl13 0.00093 -0.00028 -0.00103
Cl14 0.00044 0.00050 -0.00066
Cl15 -0.00094 -0.00085 -0.00058
Cl16 -0.00002 -0.00048 -0.00140
Cl17 0.00010 -0.00109 0.00027
Cl18 -0.00014 0.00014 -0.00137
Cl19 0.00026 -0.00025 -0.00028
Cl20 0.00016 -0.00045 -0.00239
Cl21 -0.00001 -0.00004 0.00020
Cl22 0.00058 0.00073 0.00059
Cl23 -0.00018 -0.00007 0.00106
Cl24 -0.00065 0.00042 -0.00181
Cl25 -0.00011 0.00010 0.00133
Cl26 -0.00040 0.00013 0.00149
Cl27 0.00013 0.00067 0.00173
Cl28 -0.00055 0.00150 0.00040
Cl29 -0.00033 0.00024 0.00117
Cl30 -0.00036 0.00013 0.00139
Cl31 0.00115 0.00087 0.00115
Cl32 0.00003 0.00003 0.00026
K1 0.00146 -0.00057 -0.00153
K2 -0.00064 0.00107 -0.00065
Cu1 -0.00334 -0.00193 -0.00307
Cu2 0.00078 0.00021 -0.00110
Cu3 -0.00008 -0.00142 0.00062
Cu4 0.01399 0.03759 0.02056
Ag1 0.00189 0.00367 0.00101
Ag2 0.00077 0.00076 0.00108

Ag1 moved by 0.01500 0.00000 0.00000; energy -90911.256140
Li1 -0.00048 0.00004 0.00035
Li2 -0.00030 0.00022 0.00034
Li3 0.00023 0.00001 0.00064
Li4 0.00003 0.00020 0.00025
Li5 0.00020 0.00013 0.00002
Li6 -0.00013 0.00031 -0.00017
Li7 -0.00050 -0.00010 0.00040
Li8 0.00032 0.00048 -0.00033
Li9 0.00020 0.00002 0.00048
Li10 0.00063 -0.00018 0.00037
Li11 -0.00171 0.00013 -0.00164
Li12 -0.00017 0.00000 0.00072
Li13 0.00027 -0.00030 0.00090
Li14 -0.00146 0.00018 0.00045
Li15 0.00068 -0.00015 0.00047
Li16 -0.00019 0.00198 0.00216
Li17 -0.00177 -0.00087 -0.00019
Li18 0.00127 -0.00040 0.00050
Li19 0.00059 -0.00001 0.00163
Na1 0.00137 -0.00067 -0.00164
Na2 0.00147 0.00031 0.00061
Na3 0.00019 0.00061 0.00002
Na4 -0.00051 -0.00045 -0.00042
Na5 0.00005 0.00042 0.00004
Cl1 0.00034 -0.00242 0.00053
Cl2 0.00763 0.00014 -0.00982
Cl3 -0.00103 -0.00135 -0.00095
Cl4 0.00069 -0.00037 0.00072
Cl5 0.00088 0.00025 0.00000
Cl6 0.00299 0.00775 0.00218
Cl7 -0.00100 -0.00003 0.00274
Cl8 0.00073 0.00023 -0.00089
Cl9 -0.00156 0.00011 -0.00055
Cl10 -0.00032 -0.00010 0.00035
Cl11 0.00015 -0.00010 -0.00008
Cl12 -0.00256 0.00024 0.00167
Cl13 -0.00009 0.00071 -0.00092
Cl14 -0.00048 0.00018 0.00019
Cl15 -0.00042 0.00012 -0.00045
Cl16 0.00023 0.00034 -0.00022
Cl17 0.00023 0.00002 -0.00065
Cl18 -0.00022 -0.00048 -0.00154
Cl19 0.00013 0.00001 0.00015
Cl20 0.00069 -0.00050 -0.00053
Cl21 -0.00028 -0.00010 -0.00054
Cl22 0.00030 -0.00029 -0.00097
Cl23 0.00037 0.00003 -0.00003
Cl24 0.00002 -0.00019 -0.00083
Cl25 -0.00027 0.00013 0.00049
Cl26 -0.00014 0.00015 -0.00034
Cl27 -0.00008 -0.00007 -0.00021
Cl28 -0.00034 0.00017 0.00023
Cl29 -0.00013 -0.00113 0.00062
Cl30 -0.00152 -0.00008 0.00131
Cl31 0.00073 0.00096 0.00077
Cl32 -0.00003 -0.00017 -0.00035
K1 -0.00005 -0.00194 -0.00037
K2 0.00210 -0.00049 -0.00012
Cu1 -0.00158 -0.00080 -0.00162
Cu2 0.00167 0.00233 -0.00197
Cu3 0.00073 -0.00098 -0.00071
Cu4 0.00326 0.00103 -0.00166
Ag1 -0.01411 -0.00435 0.00851
Ag2 0.00204 -0.00090 -0.00007

Ag1 moved by -0.01500 0.00000 0.00000; energy -90911.256118
Li1 -0.00002 -0.00009 0.00112
Li2 0.00002 -0.00035 0.00043
Li3 0.00000 0.00035 0.00081
Li4 0.00013 0.00018 0.00012
Li5 -0.00050 0.00006 0.00034
Li6 0.00007 -0.00027 -0.00058
Li7 0.00052 0.00014 0.00111
Li8 -0.00024 0.00020 -0.00060
Li9 -0.00021 -0.00019 0.00117
Li10 -0.00086 0.00025 -0.00058
Li11 0.00237 -0.00010 0.00063
Li12 -0.00023 -0.00015 0.00143
Li13 -0.00015 0.00006 0.00150
Li14 0.00222 -0.00046 0.00213
Li15 -0.00018 0.00045 0.00082
Li16 0.00037 -0.00164 0.00099
Li17 0.00106 0.00095 0.00195
Li18 -0.00216 0.00046 0.00124
Li19 -0.00129 0.00047 -0.00009
Na1 -0.00179 0.00104 0.00001
Na2 -0.00025 -0.00084 -0.00227
Na3 0.00038 -0.00128 -0.00075
Na4 0.00036 0.00041 -0.00194
Na5 -0.00028 -0.00020 -0.00019
Cl1 0.00051 0.00145 0.00041
Cl2 -0.00953 -0.00040 0.01477
Cl3 0.00125 -0.00024 0.00004
Cl4 -0.00077 0.00092 -0.00092
Cl5 -0.00051 -0.00063 -0.00098
Cl6 -0.00453 -0.00848 0.00007
Cl7 0.00068 0.00021 -0.00577
Cl8 -0.00047 -0.00026 0.00188
Cl9 0.00071 -0.00010 -0.00034
Cl10 0.00097 -0.00048 -0.00024
Cl11 -0.00098 0.00000 -0.00184
Cl12 0.00068 -0.00074 0.00192
Cl13 -0.00013 -0.00010 -0.00104
Cl14 0.00050 -0.00049 -0.00035
Cl15 -0.00002 0.00000 -0.00099
Cl16 -0.00030 -0.00093 -0.00053
Cl17 -0.00038 0.00013 -0.00055
Cl18 0.00013 0.00015 -0.00116
Cl19 0.00045 -0.00036 -0.00157
Cl20 -0.00035 0.00056 -0.00144
Cl21 0.00027 0.00003 -0.00042
Cl22 -0.00052 0.00006 0.00033
Cl23 -0.00073 -0.00016 0.00028
Cl24 -0.00103 0.00046 -0.00177
Cl25 0.00017 -0.00064 0.00028
Cl26 0.00015 -0.00012 -0.00030
Cl27 0.00014 0.00029 0.00116
Cl28 0.00005 -0.00002 -0.00112
Cl29 -0.00041 0.00043 0.00098
Cl30 0.00121 0.00065 0.00032
Cl31 0.00153 0.00046 0.00112
Cl32 0.00026 0.00000 -0.00047
K1 0.00182 0.00142 -0.00092
K2 -0.00323 0.00065 -0.00165
Cu1 -0.00228 -0.00022 -0.00216
Cu2 -0.00011 -0.00196 0.00080
Cu3 0.00035 0.00195 0.00118
Cu4 -0.00050 -0.00127 0.00256
Ag1 0.01570 0.00703 -0.00905
Ag2 -0.00013 0.00128 -0.00130

Ag1 moved by 0.00391 0.01448 0.00000; energy -90911.255830
Li1 -0.00039 0.00007 0.00070
Li2 0.00013 -0.00018 0.00078
Li3 0.00001 0.00015 0.00083
Li4 0.00010 0.00015 0.00025
Li5 0.00004 0.00006 -0.00009
Li6 -0.00005 0.00035 -0.00036
Li7 -0.00021 0.00011 0.00035
Li8 0.00004 0.00047 -0.00071
Li9 0.00004 -0.00003 0.00058
Li10 -0.00003 0.00007 -0.00019
Li11 -0.00005 -0.00027 -0.00085
Li12 -0.00003 0.00058 0.00099
Li13 -0.00008 -0.00011 0.00146
Li14 0.00025 -0.00084 0.00102
Li15 0.00020 0.00040 0.00025
Li16 0.00162 0.00026 0.00395
Li17 -0.00159 0.00116 -0.00192
Li18 -0.00007 -0.00036 0.00100
Li19 -0.00038 0.00026 0.00057
Na1 0.00021 -0.00015 -0.00090
Na2 0.00195 -0.00044 0.00160
Na3 0.00199 0.00440 -0.00054
Na4 -0.00075 0.00073 -0.00340
Na5 -0.00028 0.00086 -0.00001
Cl1 -0.00531 0.02862 0.00171
Cl2 0.00203 -0.00206 -0.00166
Cl3 -0.00063 -0.00031 -0.00075
Cl4 -0.00005 0.00011 0.00025
Cl5 0.00021 0.00224 -0.00015
Cl6 0.01218 0.02546 0.00298
Cl7 -0.00114 -0.00078 -0.00388
Cl8 0.00044 0.00124 0.00042
Cl9 -0.00051 0.00017 -0.00034
Cl10 -0.00075 -0.00192 0.00039
Cl11 -0.00063 -0.00009 -0.00011
Cl12 -0.00183 0.00002 0.00161
Cl13 -0.00002 0.00020 -0.00070
Cl14 -0.00016 -0.00011 -0.00023
Cl15 -0.00028 -0.00016 -0.00062
Cl16 0.00112 -0.00064 -0.00011
Cl17 -0.00010 -0.00004 -0.00055
Cl18 -0.00003 -0.00001 -0.00152
Cl19 0.00032 -0.00010 -0.00056
Cl20 -0.00014 -0.00142 -0.00078
Cl21 -0.00003 0.00007 -0.00069
Cl22 -0.00010 -0.00005 -0.00027
Cl23 -0.00004 0.00000 -0.00055
Cl24 -0.00072 0.00014 -0.00280
Cl25 0.00009 -0.00035 0.00026
Cl26 -0.00005 -0.00004 -0.00009
Cl27 -0.00040 -0.00094 0.00022
Cl28 -0.00013 0.00031 -0.00035
Cl29 -0.00052 -0.00171 0.00070
Cl30 -0.00023 0.00023 0.00090
Cl31 0.00181 -0.00002 0.00120
Cl32 0.00010 -0.00019 -0.00030
K1 -0.00132 0.00122 0.00139
K2 -0.00077 -0.00096 -0.00094
Cu1 -0.00188 -0.00002 -0.00151
Cu2 0.00116 0.00081 -0.00089
Cu3 -0.00131 0.00023 0.00331
Cu4 0.00532 -0.00028 -0.00288
Ag1 -0.00954 -0.05597 0.00279
Ag2 0.00115 -0.00059 -0.00029

Ag1 moved by -0.00391 -0.01448 0.00000; energy -90911.255782
Li1 -0.00011 -0.00012 0.00076
Li2 -0.00041 0.00005 -0.00001
Li3 0.00021 0.00022 0.00062
Li4 0.00006 0.00023 0.00013
Li5 -0.00034 0.00012 0.00044
Li6 0.00000 -0.00031 -0.00039
Li7 0.00023 -0.00006 0.00116
Li8 0.00004 0.00021 -0.00022
Li9 -0.00005 -0.00014 0.00106
Li10 -0.00021 0.00001 -0.00004
Li11 0.00072 0.00031 -0.00017
Li12 -0.00036 -0.00073 0.00115
Li13 0.00021 -0.00013 0.00093
Li14 0.00053 0.00057 0.00158
Li15 0.00030 -0.00010 0.00104
Li16 -0.00145 0.00009 -0.00081
Li17 0.00087 -0.00109 0.00365
Li18 -0.00084 0.00044 0.00075
Li19 -0.00031 0.00020 0.00099
Na1 -0.00063 0.00052 -0.00073
Na2 -0.00072 -0.00011 -0.00325
Na3 -0.00142 -0.00507 -0.00019
Na4 0.00061 -0.00076 0.00106
Na5 0.00006 -0.00063 -0.00014
Cl1 0.00675 -0.03181 -0.00096
Cl2 -0.00344 0.00189 0.00573
Cl3 0.00089 -0.00125 -0.00016
Cl4 -0.00003 0.00044 -0.00045
Cl5 0.00008 -0.00262 -0.00079
Cl6 -0.01266 -0.02442 -0.00067
Cl7 0.00067 0.00094 0.00092
Cl8 -0.00017 -0.00127 0.00059
Cl9 -0.00034 -0.00014 -0.00056
Cl10 0.00138 0.00134 -0.00027
Cl11 -0.00021 0.00000 -0.00180
Cl12 -0.00005 -0.00050 0.00199
Cl13 -0.00019 0.00042 -0.00126
Cl14 0.00019 -0.00022 0.00007
Cl15 -0.00017 0.00027 -0.00081
Cl16 -0.00118 0.00003 -0.00063
Cl17 -0.00005 0.00019 -0.00064
Cl18 -0.00006 -0.00032 -0.00119
Cl19 0.00026 -0.00025 -0.00086
Cl20 0.00048 0.00147 -0.00118
Cl21 0.00002 -0.00013 -0.00027
Cl22 -0.00013 -0.00019 -0.00039
Cl23 -0.00031 -0.00012 0.00079
Cl24 -0.00029 0.00013 0.00021
Cl25 -0.00019 -0.00016 0.00050
Cl26 0.00006 0.00007 -0.00055
Cl27 0.00046 0.00115 0.00071
Cl28 -0.00016 -0.00016 -0.00055
Cl29 -0.00002 0.00101 0.00091
Cl30 -0.00008 0.00034 0.00074
Cl31 0.00045 0.00143 0.00067
Cl32 0.00012 0.00003 -0.00051
K1 0.00305 -0.00171 -0.00265
K2 -0.00039 0.00114 -0.00084
Cu1 -0.00198 -0.00100 -0.00227
Cu2 0.00039 -0.00044 -0.00029
Cu3 0.00241 0.00078 -0.00287
Cu4 -0.00253 -0.00001 0.00376
Ag1 0.00920 0.05900 -0.00247
Ag2 0.00078 0.00094 -0.00108

Ag1 moved by 0.00290 0.00503 0.01383; energy -90911.255979
Li1 -0.00039 0.00005 0.00122
Li2 0.00005 0.00035 0.00159
Li3 0.00000 0.00033 0.00161
Li4 -0.00023 0.00027 0.00079
Li5 -0.00010 -0.00002 0.00094
Li6 0.00020 -0.00006 0.00024
Li7 -0.00011 -0.00042 0.00177
Li8 -0.00001 0.00005 -0.00041
Li9 0.00000 -0.00021 0.00182
Li10 0.00054 -0.00012 0.00169
Li11 0.00001 0.00017 0.00202
Li12 -0.00008 0.00017 0.00128
Li13 -0.00026 0.00007 0.00202
Li14 -0.00194 0.00017 0.00361
Li15 0.00050 -0.00008 0.00055
Li16 0.00209 0.00335 0.00300
Li17 -0.00137 -0.00281 -0.00015
Li18 -0.00050 0.00027 0.00133
Li19 0.00166 -0.00033 0.00372
Na1 -0.00111 0.00091 0.00009
Na2 0.00196 0.00109 0.00023
Na3 0.00116 0.00155 -0.00077
Na4 -0.00004 -0.00154 -0.00201
Na5 -0.00028 0.00045 -0.00066
Cl1 -0.00208 0.01284 0.00054
Cl2 -0.01119 -0.00052 0.01304
Cl3 -0.00082 -0.00108 0.00080
Cl4 -0.00009 0.00114 -0.00138
Cl5 -0.00024 0.00067 0.00101
Cl6 0.00352 0.00708 0.00144
Cl7 0.00448 -0.00267 0.01762
Cl8 -0.00078 0.00075 -0.00066
Cl9 -0.00119 0.00051 -0.00085
Cl10 -0.00031 -0.00095 0.00070
Cl11 0.00031 0.00078 -0.00132
Cl12 -0.00102 -0.00074 0.00257
Cl13 -0.00029 0.00133 -0.00187
Cl14 0.00000 -0.00039 -0.00024
Cl15 -0.00020 0.00007 -0.00136
Cl16 -0.00004 0.00048 0.00075
Cl17 -0.00006 -0.00001 -0.00180
Cl18 -0.00069 -0.00090 -0.00236
Cl19 0.00037 -0.00030 -0.00186
Cl20 0.00014 -0.00065 -0.00065
Cl21 -0.00019 -0.00055 -0.00143
Cl22 0.00015 -0.00013 -0.00233
Cl23 -0.00027 -0.00095 -0.00121
Cl24 -0.00008 -0.00116 -0.00251
Cl25 0.00018 -0.00061 0.00000
Cl26 0.00003 0.00057 -0.00107
Cl27 -0.00024 -0.00023 0.00029
Cl28 0.00002 -0.00001 -0.00115
Cl29 -0.00026 -0.00060 0.00098
Cl30 0.00032 0.00081 0.00008
Cl31 0.00144 0.00074 0.00159
Cl32 0.00002 0.00004 -0.00122
K1 -0.00043 0.00204 -0.00032
K2 0.00002 -0.00054 -0.00255
Cu1 -0.00179 -0.00030 -0.00236
Cu2 0.00011 -0.00158 0.00031
Cu3 -0.00020 0.00158 0.00093
Cu4 0.00283 -0.00110 -0.00145
Ag1 0.00433 -0.01874 -0.03254
Ag2 0.00245 -0.00038 -0.00366

Ag1 moved by -0.00290 -0.00503 -0.01383; energy -90911.255952
Li1 -0.00011 -0.00010 0.00026
Li2 -0.00033 -0.00048 -0.00082
Li3 0.00022 0.00004 -0.00016
Li4 0.00039 0.00011 -0.00042
Li5 -0.00019 0.00021 -0.00058
Li6 -0.00026 0.00010 -0.00099
Li7 0.00013 0.00046 -0.00026
Li8 0.00010 0.00062 -0.00052
Li9 -0.00001 0.00004 -0.00017
Li10 -0.00075 0.00019 -0.00188
Li11 0.00063 -0.00013 -0.00301
Li12 -0.00032 -0.00032 0.00087
Li13 0.00039 -0.00030 0.00038
Li14 0.00273 -0.00045 -0.00104
Li15 0.00000 0.00038 0.00075
Li16 -0.00193 -0.00304 0.00015
Li17 0.00066 0.00290 0.00191
Li18 -0.00042 -0.00019 0.00044
Li19 -0.00238 0.00080 -0.00219
Na1 0.00070 -0.00054 -0.00172
Na2 -0.00072 -0.00159 -0.00190
Na3 -0.00058 -0.00222 0.00004
Na4 -0.00011 0.00147 -0.00036
Na5 0.00006 -0.00022 0.00051
Cl1 0.00310 -0.01422 0.00063
Cl2 0.00922 0.00016 -0.00852
Cl3 0.00108 -0.00048 -0.00171
Cl4 0.00002 -0.00058 0.00118
Cl5 0.00054 -0.00102 -0.00193
Cl6 -0.00493 -0.00793 0.00067
Cl7 -0.00540 0.00326 -0.02208
Cl8 0.00106 -0.00079 0.00166
Cl9 0.00036 -0.00049 -0.00005
Cl10 0.00095 0.00036 -0.00059
Cl11 -0.00115 -0.00089 -0.00061
Cl12 -0.00086 0.00024 0.00103
Cl13 0.00008 -0.00072 -0.00009
Cl14 0.00003 0.00007 0.00007
Cl15 -0.00024 0.00005 -0.00007
Cl16 -0.00003 -0.00109 -0.00150
Cl17 -0.00008 0.00016 0.00059
Cl18 0.00061 0.00058 -0.00035
Cl19 0.00021 -0.00005 0.00044
Cl20 0.00020 0.00070 -0.00133
Cl21 0.00017 0.00048 0.00047
Cl22 -0.00038 -0.00010 0.00168
Cl23 -0.00008 0.00081 0.00145
Cl24 -0.00095 0.00145 -0.00008
Cl25 -0.00028 0.00010 0.00078
Cl26 -0.00002 -0.00053 0.00042
Cl27 0.00030 0.00045 0.00066
Cl28 -0.00032 0.00016 0.00025
Cl29 -0.00029 -0.00010 0.00063
Cl30 -0.00064 -0.00024 0.00155
Cl31 0.00083 0.00068 0.00029
Cl32 0.00021 -0.00021 0.00040
K1 0.00218 -0.00253 -0.00098
K2 -0.00116 0.00070 0.00075
Cu1 -0.00207 -0.00071 -0.00142
Cu2 0.00145 0.00194 -0.00150
Cu3 0.00129 -0.00058 -0.00045
Cu4 -0.00009 0.00082 0.00238
Ag1 -0.00228 0.02162 0.03366
Ag2 -0.00052 0.00074 0.00231

Ag2 moved by 0.01500 0.00000 0.00000; energy -90911.256148
Li1 -0.00018 0.00012 0.00059
Li2 -0.00006 -0.00024 0.00016
Li3 -0.00010 0.00047 0.00063
Li4 0.00032 -0.00002 -0.00012
Li5 0.00092 -0.00018 0.00111
Li6 -0.00009 -0.00005 -0.00052
Li7 0.00033 0.00009 0.00071
Li8 0.00002 0.00019 -0.00037
Li9 -0.00040 -0.00021 0.00079
Li10 0.00005 0.00012 -0.00004
Li11 0.00078 0.00007 0.00004
Li12 0.00014 -0.00036 0.00123
Li13 0.00000 -0.00009 0.00091
Li14 0.00250 -0.00049 0.00046
Li15 -0.00144 -0.00105 -0.00006
Li16 -0.00071 -0.00168 0.00139
Li17 0.00162 0.00174 -0.00022
Li18 0.00006 0.00188 0.00164
Li19 -0.00246 0.00063 -0.00028
Na1 -0.00143 0.00096 -0.00184
Na2 0.00232 -0.00023 -0.00133
Na3 0.00077 -0.00055 -0.00030
Na4 0.00013 -0.00031 -0.00104
Na5 0.00021 0.00130 0.00028
Cl1 -0.00004 0.00021 0.00051
Cl2 -0.00073 -0.00053 0.00234
Cl3 0.00023 0.00648 0.00069
Cl4 -0.00022 0.00062 -0.00039
Cl5 -0.00156 -0.00080 -0.00071
Cl6 -0.00219 -0.00101 0.00075
Cl7 0.00337 -0.00064 -0.00580
Cl8 -0.00058 -0.00013 0.00041
Cl9 0.00073 -0.00058 0.00313
Cl10 0.00021 0.00066 -0.00044
Cl11 -0.00142 -0.00032 -0.00094
Cl12 0.00444 -0.00328 -0.00497
Cl13 0.00029 0.00013 -0.00027
Cl14 0.00046 -0.00072 0.00018
Cl15 -0.00026 0.00054 -0.00091
Cl16 0.00304 0.00850 -0.00141
Cl17 -0.00022 0.00007 -0.00054
Cl18 0.00056 -0.00031 -0.00122
Cl19 0.00052 -0.00033 -0.00075
Cl20 -0.00022 -0.00036 -0.00089
Cl21 -0.00024 -0.00006 0.00011
Cl22 -0.00028 -0.00002 0.00053
Cl23 -0.00031 -0.00022 0.00002
Cl24 -0.00091 0.00078 -0.00094
Cl25 0.00044 -0.00003 0.00068
Cl26 -0.00017 0.00013 -0.00033
Cl27 -0.00052 0.00076 0.00087
Cl28 -0.00057 -0.00028 -0.00054
Cl29 -0.00027 -0.00051 0.00056
Cl30 0.00031 0.00009 0.00079
Cl31 0.00133 0.00058 0.00043
Cl32 0.00056 -0.00009 -0.00099
K1 0.00084 0.00087 0.00122
K2 0.00094 0.00227 -0.00190
Cu1 -0.00282 -0.00280 -0.00044
Cu2 0.00043 -0.00018 -0.00004
Cu3 0.00076 0.00065 0.00019
Cu4 0.00229 -0.00003 0.00046
Ag1 0.00180 0.00145 0.00152
Ag2 -0.01330 -0.01367 0.00521

Ag2 moved by -0.01500 0.00000 0.00000; energy -90911.256120
Li1 -0.00032 -0.00018 0.00089
Li2 -0.00022 0.00011 0.00061
Li3 0.00032 -0.00011 0.00082
Li4 -0.00015 0.00040 0.00049
Li5 -0.00120 0.00037 -0.00075
Li6 0.00003 0.00009 -0.00023
Li7 -0.00031 -0.00004 0.00080
Li8 0.00007 0.00049 -0.00057
Li9 0.00039 0.00005 0.00085
Li10 -0.00028 -0.00004 -0.00017
Li11 -0.00012 -0.00003 -0.00105
Li12 -0.00054 0.00022 0.00092
Li13 0.00012 -0.00015 0.00149
Li14 -0.00170 0.00021 0.00211
Li15 0.00195 0.00134 0.00137
Li16 0.00085 0.00199 0.00178
Li17 -0.00234 -0.00162 0.00198
Li18 -0.00095 -0.00182 0.00013
Li19 0.00174 -0.00017 0.00181
Na1 0.00101 -0.00059 0.00021
Na2 -0.00109 -0.00030 -0.00034
Na3 -0.00020 -0.00012 -0.00043
Na4 -0.00027 0.00026 -0.00131
Na5 -0.00043 -0.00106 -0.00044
Cl1 0.00095 -0.00131 0.00043
Cl2 -0.00075 0.00025 0.00186
Cl3 0.00016 -0.00791 -0.00160
Cl4 0.00015 -0.00007 0.00020
Cl5 0.00178 0.00044 -0.00020
Cl6 0.00063 -0.00007 0.00147
Cl7 -0.00361 0.00076 0.00252
Cl8 0.00082 0.00011 0.00055
Cl9 -0.00152 0.00061 -0.00411
Cl10 0.00041 -0.00124 0.00055
Cl11 0.00058 0.00021 -0.00098
Cl12 -0.00654 0.00299 0.00896
Cl13 -0.00050 0.00048 -0.00170
Cl14 -0.00044 0.00040 -0.00035
Cl15 -0.00018 -0.00042 -0.00053
Cl16 -0.00314 -0.00881 0.00063
Cl17 0.00007 0.00008 -0.00066
Cl18 -0.00064 -0.00001 -0.00150
Cl19 0.00006 -0.00002 -0.00068
Cl20 0.00057 0.00041 -0.00109
Cl21 0.00023 0.00000 -0.00107
Cl22 0.00005 -0.00021 -0.00116
Cl23 -0.00004 0.00009 0.00023
Cl24 -0.00010 -0.00050 -0.00165
Cl25 -0.00054 -0.00048 0.00008
Cl26 0.00018 -0.00010 -0.00031
Cl27 0.00058 -0.00055 0.00008
Cl28 0.00027 0.00043 -0.00035
Cl29 -0.00027 -0.00019 0.00106
Cl30 -0.00062 0.00048 0.00085
Cl31 0.00093 0.00084 0.00146
Cl32 -0.00033 -0.00008 0.00018
K1 0.00092 -0.00136 -0.00251
K2 -0.00210 -0.00214 0.00013
Cu1 -0.00102 0.00179 -0.00336
Cu2 0.00113 0.00055 -0.00115
Cu3 0.00034 0.00034 0.00028
Cu4 0.00049 -0.00026 0.00046
Ag1 -0.00037 0.00165 -0.00131
Ag2 0.01506 0.01353 -0.00670

Ag2 moved by 0.00391 0.01448 0.00000; energy -90911.255594
Li1 -0.00007 0.00073 0.00075
Li2 -0.00044 0.00000 0.00064
Li3 0.00038 0.00007 0.00114
Li4 0.00005 0.00020 0.00038
Li5 -0.00016 0.00007 0.00007
Li6 -0.00017 0.00012 -0.00041
Li7 0.00020 -0.00003 0.00049
Li8 0.00027 0.00056 -0.00031
Li9 -0.00018 -0.00002 0.00038
Li10 -0.00010 0.00003 -0.00026
Li11 0.00019 -0.00001 -0.00079
Li12 -0.00043 0.00012 0.00081
Li13 0.00008 -0.00005 0.00127
Li14 0.00050 -0.00022 0.00153
Li15 -0.00158 0.00141 -0.00243
Li16 -0.00285 0.00144 0.00387
Li17 0.00255 -0.00031 -0.00102
Li18 0.00200 -0.00020 0.00420
Li19 -0.00045 -0.00060 0.00075
Na1 0.00003 -0.00024 -0.00070
Na2 0.00033 -0.00041 -0.00049
Na3 -0.00008 0.00036 -0.00027
Na4 -0.00029 0.00027 -0.00121
Na5 0.00142 0.00519 -0.00011
Cl1 0.00097 -0.00096 0.00053
Cl2 -0.00098 0.00063 0.00126
Cl3 0.00511 0.04353 0.00389
Cl4 0.00006 0.00015 0.00023
Cl5 -0.00092 0.00038 -0.00072
Cl6 -0.00134 0.00017 0.00089
Cl7 -0.00017 0.00076 -0.00160
Cl8 0.00011 0.00010 0.00065
Cl9 -0.00064 -0.00028 -0.00056
Cl10 0.00133 -0.00061 0.00038
Cl11 -0.00043 0.00015 -0.00087
Cl12 -0.00522 0.00005 0.00611
Cl13 -0.00043 0.00026 0.00036
Cl14 -0.00053 -0.00187 -0.00015
Cl15 -0.00015 -0.00004 -0.00046
Cl16 0.01579 0.03600 -0.00660
Cl17 -0.00006 -0.00011 -0.00056
Cl18 0.00019 -0.00029 -0.00282
Cl19 0.00020 -0.00032 -0.00065
Cl20 -0.00013 -0.00217 -0.00105
Cl21 0.00003 0.00003 -0.00059
Cl22 -0.00005 0.00003 -0.00039
Cl23 -0.00019 0.00006 -0.00023
Cl24 -0.00037 -0.00001 -0.00140
Cl25 -0.00001 -0.00030 0.00002
Cl26 0.00001 -0.00007 -0.00035
Cl27 0.00032 -0.00007 0.00016
Cl28 -0.00023 0.00020 -0.00065
Cl29 -0.00039 -0.00158 0.00110
Cl30 -0.00029 0.00021 0.00113
Cl31 0.00123 -0.00071 0.00032
Cl32 0.00008 0.00000 -0.00032
K1 0.00232 0.00019 0.00217
K2 0.00198 0.00049 -0.00301
Cu1 -0.00450 0.00101 0.00006
Cu2 0.00060 0.00052 -0.00112
Cu3 0.00057 0.00087 0.00033
Cu4 0.00121 -0.00072 0.00014
Ag1 -0.00009 0.00105 0.00025
Ag2 -0.01621 -0.08521 -0.00417

Ag2 moved by -0.00391 -0.01448 0.00000; energy -90911.255578
Li1 -0.00043 -0.00078 0.00071
Li2 0.00016 -0.00013 0.00012
Li3 -0.00016 0.00030 0.00031
Li4 0.00012 0.00018 -0.00001
Li5 -0.00013 0.00011 0.00030
Li6 0.00011 -0.00008 -0.00034
Li7 -0.00018 0.00007 0.00102
Li8 -0.00019 0.00012 -0.00062
Li9 0.00017 -0.00015 0.00127
Li10 -0.00013 0.00005 0.00005
Li11 0.00048 0.00004 -0.00023
Li12 0.00003 -0.00027 0.00133
Li13 0.00004 -0.00018 0.00112
Li14 0.00027 -0.00005 0.00106
Li15 0.00206 -0.00111 0.00369
Li16 0.00305 -0.00111 -0.00073
Li17 -0.00324 0.00038 0.00276
Li18 -0.00293 0.00028 -0.00247
Li19 -0.00025 0.00106 0.00081
Na1 -0.00045 0.00061 -0.00094
Na2 0.00090 -0.00013 -0.00118
Na3 0.00066 -0.00103 -0.00045
Na4 0.00015 -0.00031 -0.00114
Na5 -0.00164 -0.00496 -0.00004
Cl1 -0.00006 -0.00016 0.00041
Cl2 -0.00046 -0.00088 0.00295
Cl3 -0.00524 -0.04853 -0.00521
Cl4 -0.00013 0.00040 -0.00042
Cl5 0.00117 -0.00075 -0.00018
Cl6 -0.00024 -0.00124 0.00134
Cl7 -0.00023 -0.00057 -0.00146
Cl8 0.00014 -0.00013 0.00032
Cl9 -0.00020 0.00030 -0.00033
Cl10 -0.00068 0.00004 -0.00026
Cl11 -0.00041 -0.00024 -0.00105
Cl12 0.00331 -0.00064 -0.00253
Cl13 0.00021 0.00036 -0.00230
Cl14 0.00056 0.00154 -0.00001
Cl15 -0.00029 0.00016 -0.00097
Cl16 -0.01476 -0.03398 0.00540
Cl17 -0.00009 0.00026 -0.00063
Cl18 -0.00028 -0.00004 0.00013
Cl19 0.00038 -0.00003 -0.00077
Cl20 0.00046 0.00222 -0.00092
Cl21 -0.00004 -0.00010 -0.00037
Cl22 -0.00017 -0.00027 -0.00027
Cl23 -0.00017 -0.00018 0.00048
Cl24 -0.00065 0.00027 -0.00120
Cl25 -0.00009 -0.00021 0.00075
Cl26 0.00000 0.00011 -0.00029
Cl27 -0.00026 0.00029 0.00078
Cl28 -0.00007 -0.00005 -0.00024
Cl29 -0.00016 0.00089 0.00050
Cl30 -0.00002 0.00036 0.00050
Cl31 0.00104 0.00211 0.00155
Cl32 0.00015 -0.00016 -0.00050
K1 -0.00054 -0.00069 -0.00342
K2 -0.00317 -0.00033 0.00125
Cu1 0.00061 -0.00202 -0.00381
Cu2 0.00096 -0.00015 -0.00006
Cu3 0.00052 0.00014 0.00014
Cu4 0.00154 0.00043 0.00077
Ag1 0.00146 0.00207 -0.00010
Ag2 0.01746 0.08647 0.00364

Ag2 moved by 0.00290 0.00503 0.01383; energy -90911.255962
Li1 -0.00015 0.00023 0.00098
Li2 -0.00053 0.00012 0.00119
Li3 0.00034 0.00047 0.00192
Li4 0.00002 0.00035 0.00115
Li5 0.00177 -0.00043 0.00276
Li6 -0.00046 0.00002 0.00030
Li7 0.00003 -0.00006 0.00152
Li8 0.00029 0.00035 0.00013
Li9 -0.00021 -0.00042 0.00178
Li10 -0.00013 -0.00009 0.00072
Li11 0.00099 0.00010 0.00107
Li12 -0.00020 -0.00018 0.00087
Li13 0.00002 -0.00005 0.00166
Li14 -0.00013 0.00013 0.00197
Li15 -0.00049 -0.00275 -0.00042
Li16 -0.00121 0.00193 0.00213
Li17 -0.00004 -0.00108 -0.00029
Li18 0.00203 0.00303 0.00240
Li19 -0.00231 0.00043 0.00355
Na1 -0.00032 0.00000 0.00158
Na2 -0.00084 -0.00017 0.00010
Na3 0.00002 0.00005 -0.00091
Na4 0.00001 -0.00006 -0.00113
Na5 0.00060 0.00193 -0.00052
Cl1 0.00051 -0.00070 0.00128
Cl2 -0.00177 0.00054 0.00219
Cl3 0.00281 0.02109 0.00098
Cl4 -0.00024 0.00088 -0.00129
Cl5 -0.00080 -0.00043 0.00054
Cl6 -0.00075 -0.00038 0.00214
Cl7 -0.00254 0.00082 0.00166
Cl8 -0.00012 0.00030 0.00012
Cl9 0.00395 -0.00156 0.01062
Cl10 0.00059 -0.00009 0.00200
Cl11 -0.00057 0.00041 -0.00094
Cl12 -0.00842 0.00248 0.01089
Cl13 0.00047 0.00122 -0.00129
Cl14 -0.00015 -0.00085 0.00013
Cl15 -0.00047 0.00106 -0.00150
Cl16 0.00427 0.00834 -0.00228
Cl17 -0.00003 0.00003 -0.00123
Cl18 0.00024 -0.00140 -0.00268
Cl19 0.00028 -0.00027 -0.00175
Cl20 0.00018 -0.00077 -0.00073
Cl21 0.00009 -0.00006 -0.00157
Cl22 0.00008 -0.00012 -0.00120
Cl23 -0.00029 -0.00039 -0.00080
Cl24 -0.00027 -0.00030 -0.00139
Cl25 -0.00023 -0.00092 -0.00073
Cl26 -0.00009 0.00007 -0.00108
Cl27 0.00052 -0.00053 -0.00023
Cl28 -0.00088 -0.00068 -0.00140
Cl29 -0.00022 -0.00079 0.00107
Cl30 0.00022 0.00085 -0.00001
Cl31 0.00114 0.00007 0.00117
Cl32 0.00032 -0.00007 -0.00222
K1 0.00329 0.00224 0.00143
K2 -0.00088 -0.00132 -0.00236
Cu1 -0.00300 0.00254 -0.00308
Cu2 0.00033 -0.00094 0.00014
Cu3 0.00067 0.00092 -0.00016
Cu4 0.00202 -0.00070 -0.00141
Ag1 0.00111 0.00160 -0.00291
Ag2 -0.00048 -0.03608 -0.02661

Ag2 moved by -0.00290 -0.00503 -0.01383; energy -90911.255971
Li1 -0.00035 -0.00029 0.00050
Li2 0.00025 -0.00025 -0.00042
Li3 -0.00012 -0.00011 -0.00047
Li4 0.00014 0.00003 -0.00078
Li5 -0.00208 0.00062 -0.00242
Li6 0.00040 0.00001 -0.00106
Li7 -0.00001 0.00010 -0.00001
Li8 -0.00021 0.00033 -0.00107
Li9 0.00020 0.00025 -0.00013
Li10 -0.00010 0.00016 -0.00093
Li11 -0.00031 -0.00007 -0.00206
Li12 -0.00020 0.00003 0.00128
Li13 0.00010 -0.00019 0.00074
Li14 0.00090 -0.00041 0.00062
Li15 0.00100 0.00307 0.00174
Li16 0.00137 -0.00160 0.00105
Li17 -0.00069 0.00117 0.00206
Li18 -0.00295 -0.00301 -0.00063
Li19 0.00162 0.00003 -0.00204
Na1 -0.00011 0.00038 -0.00320
Na2 0.00206 -0.00036 -0.00177
Na3 0.00055 -0.00072 0.00018
Na4 -0.00015 0.00001 -0.00123
Na5 -0.00082 -0.00169 0.00036
Cl1 0.00040 -0.00040 -0.00033
Cl2 0.00032 -0.00083 0.00204
Cl3 -0.00259 -0.02336 -0.00165
Cl4 0.00016 -0.00032 0.00109
Cl5 0.00105 0.00008 -0.00145
Cl6 -0.00082 -0.00071 0.00010
Cl7 0.00222 -0.00062 -0.00473
Cl8 0.00036 -0.00032 0.00085
Cl9 -0.00518 0.00182 -0.01233
Cl10 0.00005 -0.00050 -0.00189
Cl11 -0.00026 -0.00051 -0.00099
Cl12 0.00602 -0.00282 -0.00690
Cl13 -0.00069 -0.00061 -0.00068
Cl14 0.00017 0.00053 -0.00031
Cl15 0.00003 -0.00095 0.00006
Cl16 -0.00429 -0.00890 0.00137
Cl17 -0.00012 0.00012 0.00003
Cl18 -0.00033 0.00109 -0.00003
Cl19 0.00031 -0.00008 0.00031
Cl20 0.00018 0.00081 -0.00126
Cl21 -0.00009 -0.00001 0.00061
Cl22 -0.00030 -0.00011 0.00055
Cl23 -0.00007 0.00026 0.00105
Cl24 -0.00074 0.00057 -0.00121
Cl25 0.00014 0.00040 0.00150
Cl26 0.00010 -0.00004 0.00044
Cl27 -0.00047 0.00074 0.00118
Cl28 0.00059 0.00083 0.00051
Cl29 -0.00032 0.00008 0.00055
Cl30 -0.00053 -0.00027 0.00164
Cl31 0.00111 0.00134 0.00071
Cl32 -0.00009 -0.00009 0.00141
K1 -0.00148 -0.00268 -0.00268
K2 -0.00025 0.00150 0.00055
Cu1 -0.00085 -0.00355 -0.00071
Cu2 0.00122 0.00129 -0.00132
Cu3 0.00042 0.00009 0.00063
Cu4 0.00073 0.00043 0.00234
Ag1 0.00029 0.00153 0.00304
Ag2 0.00313 0.03668 0.02556
```

The force constants are Φ(iα, jβ) = −ΔF(jβ)/Δu(iα), with the forces at rest taken off. In the first cell the force on Li1 changes by -0.02366 eV/Å along its shift, so its spring that way is 0.02366/0.015 = 1.577 eV/Å² from this one sense. The two senses are averaged, and symmetry supplies the other atoms.

An exact Φ is symmetric, and each row sums to zero over the atoms, since moving the whole crystal costs nothing. The raw one is asymmetric by 0.00013 eV/Å² in root mean square and 0.0038 at most, and its sums miss zero by up to 0.011. Both faults were taken out. That repair, weighted by the masses and applied to a mode's eigenvector, measures the mode's noise, which is taken as no less than the root-mean-square asymmetry divided by the mode's mean mass, weighted by the squared displacements. For the lowest mode its size is 1.96e-05 eV/Å²/amu, which is worth 521.47 × √1.96e-05 = 2.3 cm⁻¹. A mode whose frequency is under its own noise can't be told from zero.

Each site's own block of Φ gives the springs that hold it when all other atoms stand still, and the frequencies at which it would rattle alone:

| Site | Atoms | Principal springs (eV/Å²) | Lone frequencies (cm⁻¹) |
| --- | --- | --- | --- |
| Li1 | 1 | 1.48 1.58 1.70 | 240 249 258 |
| Li2 | 1 | 1.41 1.59 1.71 | 235 249 259 |
| Li3 | 1 | 1.13 1.25 2.67 | 210 222 324 |
| Li4 | 1 | 0.92 1.25 2.48 | 190 222 312 |
| Li5 | 1 | 0.97 1.19 2.19 | 195 215 293 |
| Li6 | 1 | 1.11 1.23 2.12 | 208 220 288 |
| Li7 | 1 | 1.25 1.41 2.20 | 221 235 294 |
| Li8 | 1 | 1.42 1.57 2.24 | 236 248 296 |
| Li9 | 1 | 1.31 1.57 1.65 | 226 248 254 |
| Li10 | 1 | 1.28 1.48 1.70 | 224 241 258 |
| Li11 | 1 | 1.25 1.47 1.50 | 221 240 242 |
| Li12 | 1 | 1.09 1.54 1.68 | 207 246 256 |
| Li13 | 1 | 1.31 1.40 1.48 | 226 234 241 |
| Li14 | 1 | 1.12 1.38 2.25 | 209 233 297 |
| Li15 | 1 | 1.24 1.40 1.89 | 221 234 272 |
| Li16 | 1 | 1.22 1.32 2.19 | 218 228 293 |
| Li17 | 1 | 1.17 1.21 2.12 | 214 218 288 |
| Li18 | 1 | 1.43 1.55 1.61 | 236 246 251 |
| Li19 | 1 | 1.02 1.52 2.24 | 200 244 296 |
| Na1 | 1 | 2.74 3.03 3.28 | 180 189 197 |
| Na2 | 1 | 1.74 1.93 5.00 | 144 151 243 |
| Na3 | 1 | 1.49 2.63 2.79 | 133 176 182 |
| Na4 | 1 | 1.37 1.87 5.05 | 127 149 244 |
| Na5 | 1 | 2.01 2.34 3.65 | 154 166 208 |
| Cl1 | 1 | 1.55 4.60 6.41 | 109 188 222 |
| Cl2 | 1 | 1.49 3.69 6.95 | 107 168 231 |
| Cl3 | 1 | 1.54 3.52 6.11 | 109 164 216 |
| Cl4 | 1 | 2.82 2.90 4.75 | 147 149 191 |
| Cl5 | 1 | 2.44 3.59 5.73 | 137 166 210 |
| Cl6 | 1 | 1.57 3.52 4.36 | 110 164 183 |
| Cl7 | 1 | 2.66 3.13 4.06 | 143 155 177 |
| Cl8 | 1 | 1.85 3.36 5.56 | 119 160 206 |
| Cl9 | 1 | 3.13 3.77 3.89 | 155 170 173 |
| Cl10 | 1 | 3.03 3.76 5.76 | 152 170 210 |
| Cl11 | 1 | 2.77 3.01 4.25 | 146 152 181 |
| Cl12 | 1 | 2.15 3.29 5.77 | 128 159 210 |
| Cl13 | 1 | 2.54 3.10 3.83 | 140 154 171 |
| Cl14 | 1 | 1.94 2.83 6.17 | 122 147 218 |
| Cl15 | 1 | 2.71 2.89 2.98 | 144 149 151 |
| Cl16 | 1 | 2.50 3.88 5.22 | 138 172 200 |
| Cl17 | 1 | 2.92 3.28 3.79 | 150 159 170 |
| Cl18 | 1 | 2.47 2.99 3.81 | 138 152 171 |
| Cl19 | 1 | 2.20 2.93 4.05 | 130 150 176 |
| Cl20 | 1 | 2.37 2.53 3.36 | 135 139 161 |
| Cl21 | 1 | 2.73 3.06 4.06 | 145 153 177 |
| Cl22 | 1 | 2.87 3.02 3.33 | 148 152 160 |
| Cl23 | 1 | 2.41 3.19 3.44 | 136 156 162 |
| Cl24 | 1 | 2.52 3.15 3.93 | 139 156 174 |
| Cl25 | 1 | 3.45 4.46 5.00 | 163 185 196 |
| Cl26 | 1 | 2.88 3.08 3.67 | 149 154 168 |
| Cl27 | 1 | 2.07 2.53 6.22 | 126 139 219 |
| Cl28 | 1 | 2.60 2.87 3.71 | 141 148 169 |
| Cl29 | 1 | 1.60 2.68 7.40 | 111 143 238 |
| Cl30 | 1 | 2.80 3.35 4.07 | 147 160 177 |
| Cl31 | 1 | 2.24 2.78 7.18 | 131 146 235 |
| Cl32 | 1 | 2.55 3.04 3.39 | 140 153 161 |
| K1 | 1 | 2.43 2.54 4.35 | 130 133 174 |
| K2 | 1 | 1.96 2.47 3.71 | 117 131 161 |
| Cu1 | 1 | 0.64 1.97 7.35 | 52 92 177 |
| Cu2 | 1 | 1.18 1.49 7.50 | 71 80 179 |
| Cu3 | 1 | 0.52 1.42 8.59 | 47 78 192 |
| Cu4 | 1 | 0.75 1.30 6.37 | 56 75 165 |
| Ag1 | 1 | 0.76 2.71 3.92 | 44 83 99 |
| Ag2 | 1 | 0.60 1.98 5.87 | 39 71 122 |

#### The modes

Dividing Φ by the square roots of the two masses gives the dynamical matrix, whose eigenvalues are the squared frequencies. Three are the crystal's rigid translations, which leaves 189 optical modes. The matrix was first split by the point group's representations, so that each mode has a label however close two frequencies lie. By symmetry the optical modes are 189A, allowed in both Raman and infrared spectra.

For the highest mode the eigenvalue is 0.5348 eV/Å²/amu, and 521.47 × √0.5348 = 381.3 cm⁻¹. These are transverse frequencies, without the field of a long polar wave. The number of atoms that take part is the inverse of the sum of the squares of their shares of the kinetic energy.

| Mode | cm⁻¹ | THz | Symmetry | Allowed in | Atoms taking part | Kinetic energy and motion |
| --- | --- | --- | --- | --- | --- | --- |
| 1 | 21.9 | 0.66 | A | Raman and infrared | 2.0 | Ag 79% |
| 2 | 26.8 | 0.80 | A | Raman and infrared | 1.8 | Ag 76% |
| 3 | 30.6 | 0.92 | A | Raman and infrared | 2.1 | Cu 73% |
| 4 | 35.9 | 1.08 | A | Raman and infrared | 1.8 | Cu 81% |
| 5 | 41.5 | 1.24 | A | Raman and infrared | 14.3 | Cl 38%, Cu 33% |
| 6 | 43.1 | 1.29 | A | Raman and infrared | 3.4 | Cu 64%, Cl 15% |
| 7 | 47.8 | 1.43 | A | Raman and infrared | 9.2 | Ag 40%, Cl 27%, Cu 24% |
| 8 | 48.6 | 1.46 | A | Raman and infrared | 6.5 | Ag 52%, Cl 24%, Cu 16% |
| 9 | 51.2 | 1.54 | A | Raman and infrared | 15.7 | Cl 43%, Cu 25% |
| 10 | 53.3 | 1.60 | A | Raman and infrared | 9.9 | Cu 41%, Ag 30%, Cl 24% |
| 11 | 55.0 | 1.65 | A | Raman and infrared | 11.9 | Cu 39%, Cl 31% |
| 12 | 56.9 | 1.71 | A | Raman and infrared | 9.2 | Cu 46%, Cl 33% |
| 13 | 58.0 | 1.74 | A | Raman and infrared | 5.7 | Cu 56%, Cl 26% |
| 14 | 60.2 | 1.80 | A | Raman and infrared | 6.6 | Cu 47%, Cl 23%, Ag 22% |
| 15 | 60.9 | 1.82 | A | Raman and infrared | 11.9 | Cl 35%, Cu 30%, Ag 26% |
| 16 | 62.6 | 1.88 | A | Raman and infrared | 17.0 | Cl 45%, Cu 35% |
| 17 | 65.1 | 1.95 | A | Raman and infrared | 10.7 | Cu 45%, Cl 40% |
| 18 | 66.0 | 1.98 | A | Raman and infrared | 8.8 | Cu 53%, Cl 35% |
| 19 | 68.2 | 2.05 | A | Raman and infrared | 10.6 | Cl 54%, Cu 33% |
| 20 | 72.6 | 2.18 | A | Raman and infrared | 15.9 | Cl 53%, Cu 26% |
| 21 | 73.8 | 2.21 | A | Raman and infrared | 15.9 | Cl 66%, Cu 17% |
| 22 | 76.0 | 2.28 | A | Raman and infrared | 17.6 | Cl 72% |
| 23 | 80.9 | 2.43 | A | Raman and infrared | 21.9 | Cl 62% |
| 24 | 82.3 | 2.47 | A | Raman and infrared | 24.2 | Cl 70% |
| 25 | 83.8 | 2.51 | A | Raman and infrared | 28.0 | Cl 69% |
| 26 | 85.4 | 2.56 | A | Raman and infrared | 18.2 | Cl 58%, K 22% |
| 27 | 88.0 | 2.64 | A | Raman and infrared | 23.2 | Cl 69%, Na 15% |
| 28 | 90.5 | 2.71 | A | Raman and infrared | 21.9 | Cl 66% |
| 29 | 91.4 | 2.74 | A | Raman and infrared | 19.8 | Cl 76% |
| 30 | 92.2 | 2.76 | A | Raman and infrared | 20.5 | Cl 79% |
| 31 | 94.8 | 2.84 | A | Raman and infrared | 26.9 | Cl 74% |
| 32 | 95.5 | 2.86 | A | Raman and infrared | 29.0 | Cl 70% |
| 33 | 95.6 | 2.87 | A | Raman and infrared | 31.7 | Cl 75% |
| 34 | 100.4 | 3.01 | A | Raman and infrared | 23.3 | Cl 73% |
| 35 | 101.5 | 3.04 | A | Raman and infrared | 26.4 | Cl 81% |
| 36 | 101.8 | 3.05 | A | Raman and infrared | 24.5 | Cl 79% |
| 37 | 102.7 | 3.08 | A | Raman and infrared | 28.5 | Cl 81% |
| 38 | 103.8 | 3.11 | A | Raman and infrared | 21.8 | Cl 72% |
| 39 | 104.7 | 3.14 | A | Raman and infrared | 20.8 | Cl 85% |
| 40 | 107.2 | 3.21 | A | Raman and infrared | 23.7 | Cl 80% |
| 41 | 109.0 | 3.27 | A | Raman and infrared | 12.7 | Cl 87% |
| 42 | 109.7 | 3.29 | A | Raman and infrared | 19.4 | Cl 85% |
| 43 | 110.3 | 3.31 | A | Raman and infrared | 21.8 | Cl 75% |
| 44 | 111.6 | 3.35 | A | Raman and infrared | 23.3 | Cl 73% |
| 45 | 114.5 | 3.43 | A | Raman and infrared | 16.5 | Cl 80% |
| 46 | 114.7 | 3.44 | A | Raman and infrared | 27.7 | Cl 76% |
| 47 | 115.5 | 3.46 | A | Raman and infrared | 19.2 | Cl 87% |
| 48 | 117.0 | 3.51 | A | Raman and infrared | 24.9 | Cl 80% |
| 49 | 118.1 | 3.54 | A | Raman and infrared | 28.1 | Cl 78% |
| 50 | 118.3 | 3.55 | A | Raman and infrared | 25.4 | Cl 79% |
| 51 | 120.3 | 3.61 | A | Raman and infrared | 22.0 | Cl 72%, Na 17% |
| 52 | 120.8 | 3.62 | A | Raman and infrared | 28.4 | Cl 79% |
| 53 | 122.1 | 3.66 | A | Raman and infrared | 26.2 | Cl 80% |
| 54 | 123.7 | 3.71 | A | Raman and infrared | 18.2 | Cl 69%, Na 21% |
| 55 | 124.4 | 3.73 | A | Raman and infrared | 29.1 | Cl 81% |
| 56 | 124.9 | 3.74 | A | Raman and infrared | 24.9 | Cl 76% |
| 57 | 126.8 | 3.80 | A | Raman and infrared | 28.9 | Cl 79% |
| 58 | 127.3 | 3.82 | A | Raman and infrared | 30.4 | Cl 74% |
| 59 | 128.5 | 3.85 | A | Raman and infrared | 24.0 | Cl 83% |
| 60 | 129.4 | 3.88 | A | Raman and infrared | 26.1 | Cl 82% |
| 61 | 131.0 | 3.93 | A | Raman and infrared | 22.0 | Cl 80% |
| 62 | 131.8 | 3.95 | A | Raman and infrared | 25.5 | Cl 73% |
| 63 | 133.1 | 3.99 | A | Raman and infrared | 25.6 | Cl 65%, Na 16% |
| 64 | 135.2 | 4.05 | A | Raman and infrared | 23.7 | Cl 73% |
| 65 | 135.7 | 4.07 | A | Raman and infrared | 33.3 | Cl 75% |
| 66 | 137.0 | 4.11 | A | Raman and infrared | 31.8 | Cl 75% |
| 67 | 139.1 | 4.17 | A | Raman and infrared | 24.5 | Cl 73% |
| 68 | 139.9 | 4.19 | A | Raman and infrared | 32.0 | Cl 66%, Li 16% |
| 69 | 141.2 | 4.23 | A | Raman and infrared | 31.3 | Cl 67% |
| 70 | 142.2 | 4.26 | A | Raman and infrared | 25.0 | Cl 54%, Na 22% |
| 71 | 143.8 | 4.31 | A | Raman and infrared | 17.2 | Cl 57%, K 21% |
| 72 | 145.1 | 4.35 | A | Raman and infrared | 24.6 | Cl 73% |
| 73 | 145.8 | 4.37 | A | Raman and infrared | 30.3 | Cl 65%, Li 19% |
| 74 | 147.5 | 4.42 | A | Raman and infrared | 26.3 | Cl 83% |
| 75 | 148.3 | 4.45 | A | Raman and infrared | 23.6 | Cl 80% |
| 76 | 148.4 | 4.45 | A | Raman and infrared | 28.2 | Cl 70%, Li 15% |
| 77 | 149.0 | 4.47 | A | Raman and infrared | 26.8 | Cl 71% |
| 78 | 151.1 | 4.53 | A | Raman and infrared | 25.7 | Cl 77% |
| 79 | 151.5 | 4.54 | A | Raman and infrared | 20.1 | Cl 59%, Li 22% |
| 80 | 153.3 | 4.60 | A | Raman and infrared | 28.2 | Cl 71% |
| 81 | 153.8 | 4.61 | A | Raman and infrared | 30.8 | Cl 69%, Li 15% |
| 82 | 154.5 | 4.63 | A | Raman and infrared | 34.4 | Cl 63%, Li 16% |
| 83 | 155.9 | 4.67 | A | Raman and infrared | 32.1 | Cl 65%, Li 17% |
| 84 | 157.8 | 4.73 | A | Raman and infrared | 28.6 | Cl 71%, Li 17% |
| 85 | 159.0 | 4.77 | A | Raman and infrared | 24.9 | Cl 56%, Li 28% |
| 86 | 160.1 | 4.80 | A | Raman and infrared | 21.6 | Cl 51%, Li 27%, Na 17% |
| 87 | 160.9 | 4.82 | A | Raman and infrared | 28.7 | Cl 56%, Li 30% |
| 88 | 162.2 | 4.86 | A | Raman and infrared | 35.6 | Cl 63% |
| 89 | 163.4 | 4.90 | A | Raman and infrared | 28.0 | Cl 58%, Li 34% |
| 90 | 163.7 | 4.91 | A | Raman and infrared | 24.8 | Cl 50%, Na 23%, Li 19% |
| 91 | 164.6 | 4.94 | A | Raman and infrared | 31.9 | Cl 67%, Li 17% |
| 92 | 166.1 | 4.98 | A | Raman and infrared | 35.1 | Cl 57%, Li 23% |
| 93 | 167.4 | 5.02 | A | Raman and infrared | 30.2 | Cl 65%, Li 22% |
| 94 | 168.0 | 5.04 | A | Raman and infrared | 29.3 | Cl 63%, Li 28% |
| 95 | 169.7 | 5.09 | A | Raman and infrared | 18.8 | Li 48%, Cl 42% |
| 96 | 171.0 | 5.13 | A | Raman and infrared | 31.5 | Cl 55%, Li 33% |
| 97 | 171.8 | 5.15 | A | Raman and infrared | 25.7 | Cl 70%, Li 19% |
| 98 | 173.1 | 5.19 | A | Raman and infrared | 30.9 | Cl 52%, Li 33% |
| 99 | 173.5 | 5.20 | A | Raman and infrared | 33.0 | Cl 67%, Li 28% |
| 100 | 174.3 | 5.22 | A | Raman and infrared | 33.9 | Cl 68%, Li 24% |
| 101 | 175.1 | 5.25 | A | Raman and infrared | 27.2 | Cl 58%, Li 32% |
| 102 | 176.2 | 5.28 | A | Raman and infrared | 26.2 | Cl 65%, Li 32% |
| 103 | 177.1 | 5.31 | A | Raman and infrared | 29.2 | Cl 59%, Li 32% |
| 104 | 178.2 | 5.34 | A | Raman and infrared | 36.8 | Cl 62%, Li 26% |
| 105 | 178.2 | 5.34 | A | Raman and infrared | 23.9 | Li 47%, Cl 42% |
| 106 | 178.7 | 5.36 | A | Raman and infrared | 17.4 | Li 49%, Cl 47% |
| 107 | 179.2 | 5.37 | A | Raman and infrared | 28.2 | Cl 59%, Na 19%, Li 18% |
| 108 | 179.9 | 5.39 | A | Raman and infrared | 29.8 | Cl 53%, Li 33% |
| 109 | 182.1 | 5.46 | A | Raman and infrared | 21.6 | Li 48%, Cl 47% |
| 110 | 182.8 | 5.48 | A | Raman and infrared | 25.3 | Cl 67%, Na 16% |
| 111 | 184.6 | 5.54 | A | Raman and infrared | 25.6 | Cl 49%, Li 41% |
| 112 | 185.0 | 5.54 | A | Raman and infrared | 29.2 | Cl 57%, Li 32% |
| 113 | 186.1 | 5.58 | A | Raman and infrared | 18.6 | Li 53%, Cl 42% |
| 114 | 187.4 | 5.62 | A | Raman and infrared | 26.9 | Cl 64%, Li 30% |
| 115 | 187.9 | 5.63 | A | Raman and infrared | 32.3 | Cl 65%, Li 26% |
| 116 | 189.0 | 5.67 | A | Raman and infrared | 31.2 | Li 48%, Cl 44% |
| 117 | 189.7 | 5.69 | A | Raman and infrared | 30.1 | Li 55%, Cl 40% |
| 118 | 190.5 | 5.71 | A | Raman and infrared | 29.2 | Cl 45%, Li 43% |
| 119 | 190.8 | 5.72 | A | Raman and infrared | 32.7 | Cl 61%, Li 23% |
| 120 | 191.7 | 5.75 | A | Raman and infrared | 35.8 | Cl 54%, Li 33% |
| 121 | 193.4 | 5.80 | A | Raman and infrared | 22.8 | Li 44%, Cl 42% |
| 122 | 194.8 | 5.84 | A | Raman and infrared | 29.6 | Li 50%, Cl 37% |
| 123 | 195.4 | 5.86 | A | Raman and infrared | 31.9 | Li 46%, Cl 41% |
| 124 | 196.2 | 5.88 | A | Raman and infrared | 28.5 | Li 45%, Cl 41% |
| 125 | 198.0 | 5.94 | A | Raman and infrared | 31.6 | Li 48%, Cl 42% |
| 126 | 199.0 | 5.96 | A | Raman and infrared | 19.8 | Li 58%, Cl 31% |
| 127 | 200.9 | 6.02 | A | Raman and infrared | 24.4 | Li 51%, Cl 38% |
| 128 | 203.2 | 6.09 | A | Raman and infrared | 27.2 | Cl 46%, Li 44% |
| 129 | 204.2 | 6.12 | A | Raman and infrared | 22.0 | Li 50%, Cl 37% |
| 130 | 204.6 | 6.13 | A | Raman and infrared | 24.7 | Li 59%, Cl 34% |
| 131 | 206.9 | 6.20 | A | Raman and infrared | 20.0 | Li 66%, Cl 25% |
| 132 | 207.6 | 6.22 | A | Raman and infrared | 24.2 | Li 53%, Cl 36% |
| 133 | 207.7 | 6.23 | A | Raman and infrared | 27.6 | Li 55%, Cl 36% |
| 134 | 209.4 | 6.28 | A | Raman and infrared | 23.2 | Li 53%, Cl 37% |
| 135 | 211.6 | 6.34 | A | Raman and infrared | 26.2 | Li 45%, Cl 38% |
| 136 | 213.4 | 6.40 | A | Raman and infrared | 25.8 | Li 57%, Cl 30% |
| 137 | 214.0 | 6.42 | A | Raman and infrared | 31.1 | Li 45%, Cl 39% |
| 138 | 215.1 | 6.45 | A | Raman and infrared | 24.9 | Cl 48%, Li 38% |
| 139 | 216.4 | 6.49 | A | Raman and infrared | 24.5 | Li 55%, Cl 39% |
| 140 | 216.9 | 6.50 | A | Raman and infrared | 16.5 | Li 45%, Cl 38% |
| 141 | 218.6 | 6.55 | A | Raman and infrared | 26.7 | Cl 46%, Li 42% |
| 142 | 220.3 | 6.61 | A | Raman and infrared | 18.0 | Cl 66%, Li 23% |
| 143 | 220.7 | 6.62 | A | Raman and infrared | 23.4 | Li 60%, Cl 28% |
| 144 | 222.2 | 6.66 | A | Raman and infrared | 22.9 | Li 52%, Cl 35% |
| 145 | 222.8 | 6.68 | A | Raman and infrared | 29.0 | Cl 51%, Li 37% |
| 146 | 224.6 | 6.73 | A | Raman and infrared | 22.5 | Li 50%, Cl 41% |
| 147 | 226.0 | 6.78 | A | Raman and infrared | 17.0 | Li 60%, Cl 32% |
| 148 | 227.0 | 6.81 | A | Raman and infrared | 17.1 | Li 64%, Cl 25% |
| 149 | 228.5 | 6.85 | A | Raman and infrared | 17.1 | Li 61%, Cl 31% |
| 150 | 229.5 | 6.88 | A | Raman and infrared | 16.6 | Li 44%, Cl 38% |
| 151 | 232.5 | 6.97 | A | Raman and infrared | 24.3 | Li 45%, Cl 42% |
| 152 | 234.3 | 7.02 | A | Raman and infrared | 25.1 | Li 61%, Cl 30% |
| 153 | 235.9 | 7.07 | A | Raman and infrared | 8.7 | Cl 69%, Li 19% |
| 154 | 238.1 | 7.14 | A | Raman and infrared | 18.2 | Li 59%, Cl 32% |
| 155 | 240.1 | 7.20 | A | Raman and infrared | 18.6 | Li 63%, Na 19%, Cl 17% |
| 156 | 242.0 | 7.25 | A | Raman and infrared | 20.9 | Li 64%, Cl 29% |
| 157 | 243.7 | 7.31 | A | Raman and infrared | 23.7 | Li 53%, Cl 33% |
| 158 | 246.7 | 7.40 | A | Raman and infrared | 13.2 | Cl 63%, Li 30% |
| 159 | 247.4 | 7.42 | A | Raman and infrared | 14.8 | Li 65%, Cl 32% |
| 160 | 250.2 | 7.50 | A | Raman and infrared | 22.9 | Li 54%, Cl 39% |
| 161 | 251.5 | 7.54 | A | Raman and infrared | 14.1 | Li 66%, Cl 33% |
| 162 | 254.9 | 7.64 | A | Raman and infrared | 21.9 | Cl 45%, Li 40% |
| 163 | 256.8 | 7.70 | A | Raman and infrared | 7.6 | Cl 62%, Na 19% |
| 164 | 257.9 | 7.73 | A | Raman and infrared | 27.1 | Li 56%, Cl 30% |
| 165 | 262.9 | 7.88 | A | Raman and infrared | 18.9 | Li 55%, Cl 27% |
| 166 | 268.6 | 8.05 | A | Raman and infrared | 20.6 | Li 76%, Cl 17% |
| 167 | 270.9 | 8.12 | A | Raman and infrared | 15.3 | Li 58%, Na 29% |
| 168 | 274.8 | 8.24 | A | Raman and infrared | 5.1 | Cl 49%, Li 27%, Cu 22%; stretches Cu–Cl |
| 169 | 278.4 | 8.35 | A | Raman and infrared | 20.8 | Li 59%, Cl 26% |
| 170 | 280.0 | 8.39 | A | Raman and infrared | 16.6 | Li 66%, Cl 23% |
| 171 | 280.3 | 8.40 | A | Raman and infrared | 15.6 | Li 46%, Cl 34%, Cu 18%; stretches Cu–Cl |
| 172 | 281.9 | 8.45 | A | Raman and infrared | 4.8 | Cl 55%, Cu 25%, Li 18%; stretches Cu–Cl |
| 173 | 288.2 | 8.64 | A | Raman and infrared | 16.4 | Li 77% |
| 174 | 289.4 | 8.68 | A | Raman and infrared | 10.4 | Li 83% |
| 175 | 300.1 | 9.00 | A | Raman and infrared | 11.4 | Li 89% |
| 176 | 301.9 | 9.05 | A | Raman and infrared | 4.1 | Na 55%, Cl 42% |
| 177 | 303.0 | 9.08 | A | Raman and infrared | 13.8 | Li 85% |
| 178 | 314.4 | 9.42 | A | Raman and infrared | 17.3 | Li 86% |
| 179 | 322.9 | 9.68 | A | Raman and infrared | 14.7 | Li 85% |
| 180 | 328.6 | 9.85 | A | Raman and infrared | 11.0 | Li 89% |
| 181 | 330.9 | 9.92 | A | Raman and infrared | 14.2 | Li 89% |
| 182 | 335.3 | 10.05 | A | Raman and infrared | 14.4 | Li 89% |
| 183 | 342.5 | 10.27 | A | Raman and infrared | 12.7 | Li 93% |
| 184 | 345.8 | 10.37 | A | Raman and infrared | 14.6 | Li 93% |
| 185 | 350.8 | 10.52 | A | Raman and infrared | 16.4 | Li 90% |
| 186 | 354.4 | 10.62 | A | Raman and infrared | 10.8 | Li 94% |
| 187 | 362.7 | 10.87 | A | Raman and infrared | 9.9 | Li 94% |
| 188 | 366.6 | 10.99 | A | Raman and infrared | 14.6 | Li 97% |
| 189 | 381.3 | 11.43 | A | Raman and infrared | 8.5 | Li 95% |

The eigenvectors of the lowest and highest modes follow, weighted by mass and of unit length, with one partner of any degenerate set:

| Atom | 22 cm⁻¹ (A) | 27 cm⁻¹ (A) | 31 cm⁻¹ (A) | 367 cm⁻¹ (A) | 381 cm⁻¹ (A) |
| --- | --- | --- | --- | --- | --- |
| Li1 | 0.004 -0.002 -0.003 | -0.023 0.006 -0.001 | 0.000 -0.001 -0.012 | 0.061 -0.002 0.116 | -0.018 -0.228 -0.068 |
| Li2 | 0.012 -0.003 0.000 | -0.016 0.005 0.001 | -0.004 0.004 -0.013 | 0.061 -0.012 0.073 | 0.092 -0.206 -0.157 |
| Li3 | 0.009 -0.007 -0.004 | -0.020 0.003 0.000 | 0.001 0.003 -0.005 | -0.209 0.209 -0.061 | -0.259 0.021 -0.417 |
| Li4 | 0.011 -0.003 -0.002 | -0.023 0.012 -0.007 | 0.009 -0.005 0.013 | 0.227 -0.032 0.034 | 0.303 -0.162 -0.239 |
| Li5 | 0.019 -0.001 0.005 | 0.006 -0.004 0.016 | 0.004 0.007 0.005 | 0.015 -0.266 -0.126 | 0.054 0.039 0.117 |
| Li6 | 0.016 -0.009 -0.008 | -0.016 0.004 0.011 | -0.004 0.002 -0.022 | -0.146 0.128 0.081 | -0.041 -0.016 -0.159 |
| Li7 | 0.014 -0.003 0.001 | -0.018 0.002 -0.003 | -0.003 0.002 -0.006 | -0.076 0.017 -0.192 | -0.019 0.179 0.098 |
| Li8 | 0.000 -0.002 0.000 | -0.022 0.008 -0.001 | -0.005 0.000 0.000 | 0.041 -0.156 0.086 | -0.008 -0.234 -0.075 |
| Li9 | 0.008 -0.002 0.002 | -0.020 0.008 0.002 | -0.002 -0.003 -0.002 | 0.094 -0.200 -0.111 | 0.038 0.049 0.110 |
| Li10 | 0.000 -0.003 -0.002 | -0.018 0.002 0.000 | 0.001 0.000 -0.004 | -0.081 -0.007 -0.126 | -0.035 0.108 0.064 |
| Li11 | 0.017 -0.004 0.003 | -0.009 0.008 0.010 | -0.002 0.001 -0.011 | 0.044 -0.111 -0.060 | 0.011 0.028 0.039 |
| Li12 | 0.021 -0.002 0.004 | -0.012 -0.001 0.002 | -0.007 0.002 -0.012 | -0.132 0.173 0.121 | -0.004 -0.057 -0.053 |
| Li13 | 0.013 -0.007 0.006 | -0.014 0.002 -0.001 | -0.003 -0.002 -0.003 | -0.005 0.295 0.065 | -0.006 -0.064 -0.090 |
| Li14 | 0.028 -0.002 -0.023 | -0.010 0.000 -0.007 | 0.005 0.004 -0.004 | 0.274 -0.192 -0.174 | 0.055 0.035 0.161 |
| Li15 | 0.002 -0.002 0.016 | -0.025 -0.014 0.000 | 0.000 -0.006 0.034 | 0.109 -0.019 0.174 | 0.026 -0.056 -0.045 |
| Li16 | 0.009 -0.019 -0.014 | -0.012 -0.014 -0.003 | -0.013 0.010 -0.017 | 0.067 -0.155 -0.057 | 0.027 0.008 0.168 |
| Li17 | 0.012 0.010 -0.021 | -0.010 0.015 -0.006 | -0.002 -0.005 -0.009 | -0.093 0.154 0.109 | -0.033 0.007 -0.040 |
| Li18 | 0.014 0.006 0.000 | -0.015 0.015 0.012 | -0.004 0.012 0.005 | -0.128 -0.002 -0.148 | -0.089 0.108 0.137 |
| Li19 | -0.005 0.004 -0.022 | -0.028 0.003 0.015 | -0.003 0.008 -0.007 | -0.102 0.023 -0.154 | -0.138 0.215 0.166 |
| Na1 | -0.006 -0.003 0.016 | -0.041 0.025 -0.030 | 0.008 -0.021 -0.004 | -0.005 0.041 -0.023 | 0.007 0.060 0.013 |
| Na2 | 0.017 -0.024 -0.008 | 0.011 0.014 -0.020 | -0.021 -0.011 -0.014 | 0.008 -0.034 -0.009 | 0.012 0.003 0.008 |
| Na3 | 0.016 -0.002 -0.022 | -0.009 0.000 0.020 | -0.083 0.046 -0.062 | -0.019 0.011 -0.019 | 0.001 0.003 0.008 |
| Na4 | 0.002 0.003 -0.008 | -0.026 0.005 -0.011 | -0.020 0.013 0.001 | -0.001 0.035 0.014 | -0.002 -0.009 -0.026 |
| Na5 | 0.015 0.000 0.004 | -0.028 -0.002 0.000 | -0.038 -0.017 -0.022 | 0.008 -0.032 -0.008 | -0.001 -0.007 0.020 |
| Cl1 | -0.001 0.067 0.011 | -0.072 0.000 -0.024 | 0.002 0.015 -0.005 | -0.002 0.010 0.003 | 0.004 -0.004 -0.003 |
| Cl2 | 0.035 -0.004 0.141 | -0.050 0.009 -0.043 | 0.018 0.008 -0.066 | -0.001 0.008 -0.009 | -0.001 -0.018 0.004 |
| Cl3 | 0.062 0.011 0.034 | -0.049 -0.037 -0.033 | -0.029 0.010 -0.020 | 0.003 0.028 0.007 | 0.015 -0.018 -0.031 |
| Cl4 | 0.027 -0.035 0.017 | -0.046 0.027 -0.005 | -0.010 -0.008 -0.042 | 0.007 0.012 0.020 | 0.004 -0.023 0.001 |
| Cl5 | 0.021 -0.019 -0.044 | -0.072 0.000 0.008 | -0.014 0.043 -0.006 | -0.006 0.029 0.012 | -0.002 -0.020 -0.021 |
| Cl6 | -0.002 -0.078 0.009 | -0.031 0.033 -0.012 | 0.005 0.039 -0.008 | 0.006 -0.012 -0.008 | -0.001 0.002 -0.004 |
| Cl7 | 0.041 -0.003 -0.134 | -0.012 0.004 -0.001 | 0.008 -0.027 -0.050 | -0.026 0.018 0.005 | -0.001 -0.026 -0.042 |
| Cl8 | 0.039 -0.019 0.060 | -0.048 0.022 -0.041 | -0.005 -0.003 -0.008 | 0.002 0.016 0.006 | 0.002 -0.016 -0.003 |
| Cl9 | 0.037 -0.008 0.023 | -0.022 -0.007 0.105 | 0.001 0.007 0.012 | 0.018 0.028 0.025 | 0.021 -0.041 -0.043 |
| Cl10 | 0.021 -0.023 0.035 | -0.069 0.037 -0.066 | 0.043 0.025 0.137 | -0.006 -0.013 -0.025 | -0.005 0.012 -0.002 |
| Cl11 | 0.039 0.000 -0.001 | -0.041 0.000 -0.021 | 0.009 0.025 0.000 | 0.009 0.006 0.003 | -0.006 -0.017 -0.022 |
| Cl12 | 0.051 -0.049 -0.015 | 0.010 0.020 -0.092 | -0.037 -0.119 0.023 | -0.007 -0.007 -0.003 | -0.005 -0.012 -0.010 |
| Cl13 | 0.021 0.001 -0.009 | -0.049 0.010 0.010 | 0.009 -0.009 -0.044 | -0.004 0.000 0.006 | 0.011 -0.006 -0.013 |
| Cl14 | 0.011 0.007 0.031 | -0.043 -0.007 -0.004 | -0.017 0.012 -0.013 | 0.004 -0.022 -0.007 | 0.014 0.009 -0.014 |
| Cl15 | 0.031 -0.010 0.008 | -0.035 -0.007 -0.010 | -0.002 0.002 0.018 | -0.004 -0.002 -0.009 | -0.005 0.000 -0.005 |
| Cl16 | 0.066 -0.020 -0.009 | -0.063 0.012 0.031 | 0.076 -0.034 -0.060 | -0.005 -0.030 -0.031 | 0.005 0.007 0.002 |
| Cl17 | 0.021 -0.005 0.017 | -0.042 0.005 -0.006 | -0.005 0.007 -0.033 | 0.010 -0.004 0.004 | -0.005 0.016 0.009 |
| Cl18 | 0.015 -0.011 0.000 | -0.036 0.005 -0.004 | -0.010 0.010 -0.034 | 0.024 -0.007 0.015 | 0.020 0.024 0.009 |
| Cl19 | 0.019 -0.009 0.002 | -0.046 0.013 -0.020 | 0.003 -0.003 -0.019 | -0.001 -0.023 0.000 | 0.012 0.006 0.024 |
| Cl20 | 0.023 -0.002 -0.001 | -0.042 -0.013 -0.006 | -0.013 0.036 -0.043 | 0.010 -0.011 -0.016 | 0.000 0.027 -0.006 |
| Cl21 | 0.020 -0.002 0.011 | -0.037 0.005 -0.009 | -0.001 0.002 -0.018 | -0.015 -0.029 -0.002 | -0.029 0.016 0.032 |
| Cl22 | 0.032 -0.011 -0.031 | -0.044 0.013 0.010 | 0.004 0.003 -0.057 | -0.015 0.004 0.018 | -0.012 -0.009 0.020 |
| Cl23 | 0.030 0.005 0.003 | -0.030 0.003 0.004 | -0.004 0.019 -0.040 | 0.016 -0.015 -0.002 | 0.020 0.016 0.045 |
| Cl24 | 0.029 -0.011 -0.004 | -0.039 0.000 -0.017 | -0.009 -0.002 -0.026 | -0.015 -0.015 0.006 | -0.020 0.026 -0.015 |
| Cl25 | 0.019 -0.009 -0.005 | -0.042 0.021 -0.006 | -0.009 -0.015 -0.007 | 0.001 -0.010 0.018 | -0.002 0.048 0.123 |
| Cl26 | 0.020 -0.017 0.006 | -0.040 0.017 -0.005 | -0.006 -0.003 -0.009 | -0.013 0.039 0.021 | -0.024 -0.003 0.010 |
| Cl27 | 0.041 -0.023 -0.048 | -0.062 0.021 0.036 | 0.032 -0.013 -0.118 | 0.006 -0.021 -0.011 | -0.018 0.020 0.030 |
| Cl28 | 0.042 -0.010 -0.014 | -0.025 0.011 0.006 | -0.006 0.007 -0.009 | -0.026 -0.002 0.047 | 0.000 0.003 0.001 |
| Cl29 | 0.034 -0.008 -0.011 | -0.040 0.021 -0.008 | -0.036 0.019 -0.008 | 0.003 -0.002 -0.012 | 0.004 0.021 -0.001 |
| Cl30 | 0.007 -0.014 -0.007 | -0.044 0.018 -0.008 | -0.006 -0.003 -0.012 | -0.009 0.028 0.017 | -0.005 -0.006 0.003 |
| Cl31 | 0.014 -0.013 -0.006 | -0.052 0.016 -0.030 | -0.027 -0.024 0.025 | -0.007 0.015 -0.007 | 0.001 0.027 -0.004 |
| Cl32 | 0.017 -0.007 -0.004 | -0.048 0.015 0.022 | -0.009 0.000 -0.014 | 0.027 0.026 0.009 | 0.019 -0.015 0.020 |
| K1 | 0.024 0.010 0.011 | -0.004 0.031 0.031 | -0.033 0.021 -0.040 | -0.016 0.012 0.006 | -0.011 0.010 0.013 |
| K2 | -0.039 -0.005 -0.022 | -0.002 0.029 -0.020 | -0.043 -0.060 -0.027 | -0.009 0.003 0.007 | -0.004 0.004 -0.010 |
| Cu1 | -0.061 -0.028 0.120 | 0.156 -0.015 -0.257 | -0.500 -0.034 0.658 | 0.012 -0.004 0.000 | 0.001 -0.003 0.005 |
| Cu2 | -0.005 -0.037 0.087 | -0.064 0.019 0.028 | -0.020 0.046 -0.063 | 0.013 -0.008 0.012 | 0.006 -0.006 -0.016 |
| Cu3 | 0.048 0.242 0.001 | -0.062 -0.027 -0.003 | -0.070 -0.113 -0.034 | -0.008 0.003 -0.012 | -0.002 0.012 0.020 |
| Cu4 | -0.087 0.010 0.061 | -0.057 0.013 -0.065 | 0.146 0.032 -0.020 | 0.009 -0.009 0.021 | 0.004 -0.006 -0.002 |
| Ag1 | -0.788 0.098 -0.251 | 0.165 0.014 0.055 | 0.229 0.057 -0.076 | 0.007 -0.004 0.019 | 0.003 -0.002 0.002 |
| Ag2 | 0.300 -0.031 0.038 | 0.759 -0.243 0.314 | 0.264 -0.008 0.084 | -0.004 0.015 0.008 | -0.005 0.006 -0.002 |

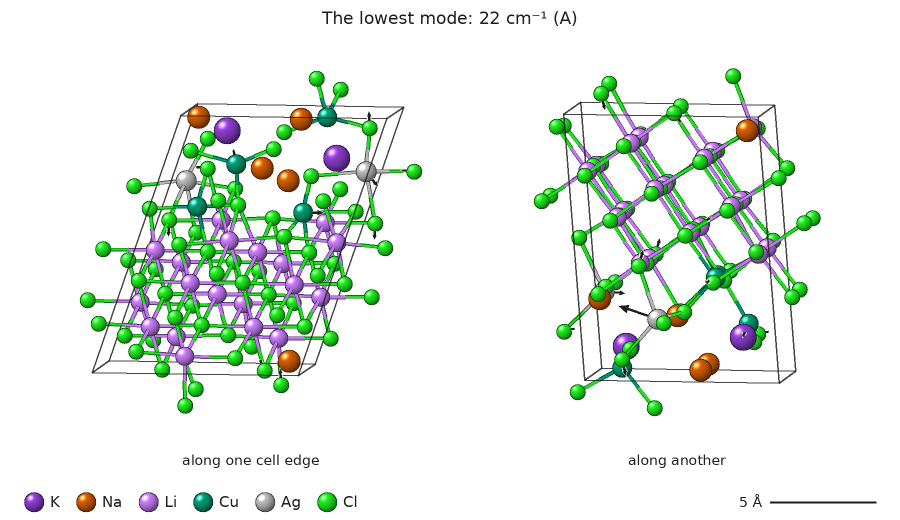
The lowest mode of ordering F2-1 (P1), at 22 cm⁻¹ (A). Its kinetic energy and motion: Ag 79%. The arrows give the atoms' displacements, much enlarged and seen along two edges of the cell. Those under 15% of the largest are left out.

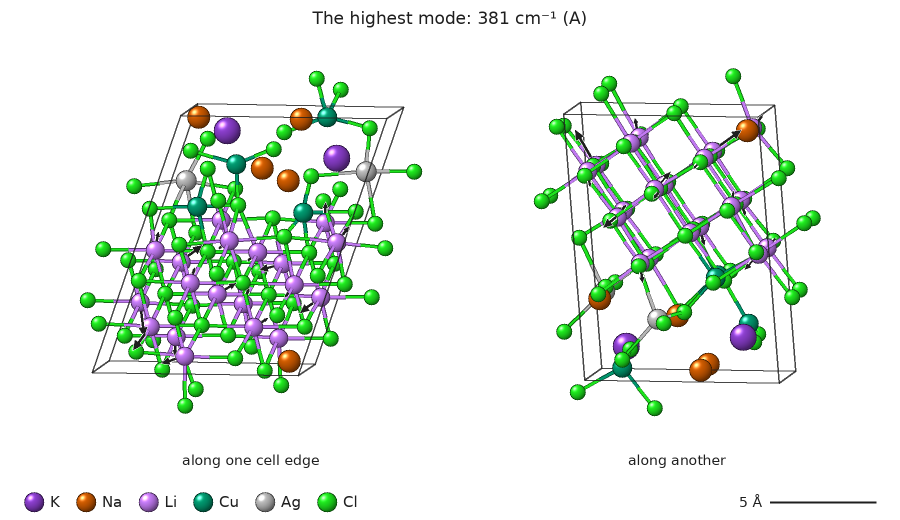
The highest mode of ordering F2-1 (P1), at 381 cm⁻¹ (A). Its kinetic energy and motion: Li 95%. The arrows give the atoms' displacements, much enlarged and seen along two edges of the cell. Those under 15% of the largest are left out.

#### Convergence and error bars

To test the settings, a mode was frozen in, by 0.03 Å for the atom that moves most, in both senses. The table has its normal coordinate Q in Å √amu, and the returned forces projected on it, in eV/(Å √amu). The frequency is 521.47 times the root of (F₋ − F₊)/2Q.

| Mode | k-mesh | Cutoff (eV) | Q | F₊ | F₋ | cm⁻¹ |
| --- | --- | --- | --- | --- | --- | --- |
| 27 cm⁻¹ (A) | 3×3×2 | 500 | 0.36369 | -0.000956 | 0.000970 | 26.83 |
| 27 cm⁻¹ (A) | 4×4×3 | 500 | 0.36369 | -0.000956 | 0.000970 | 26.83 |
| 27 cm⁻¹ (A) | 3×3×2 | 650 | 0.36369 | -0.000973 | 0.000955 | 26.85 |
| 381 cm⁻¹ (A) | 3×3×2 | 500 | 0.16068 | -0.085597 | 0.086401 | 381.50 |
| 381 cm⁻¹ (A) | 4×4×3 | 500 | 0.16068 | -0.085597 | 0.086401 | 381.50 |
| 381 cm⁻¹ (A) | 3×3×2 | 650 | 0.16068 | -0.085665 | 0.086251 | 381.41 |

So the mode at 27 cm⁻¹ (A) moves by 0.00 for the finer mesh, 0.01 for the higher cutoff, 0.01 for freezing the mode in place of single atoms and 0.13 for the noise in the force constants, which add in quadrature to ±0.2 cm⁻¹.

So the mode at 381 cm⁻¹ (A) moves by 0.00 for the finer mesh, 0.09 for the higher cutoff, 0.16 for freezing the mode in place of single atoms and 0.03 for the noise in the force constants, which add in quadrature to ±0.2 cm⁻¹.

The error bars are numerical, and rounded up. They leave out the functional's own error, which is usually the larger, and all effects of temperature.

#### Against the learned potential

The search kept no frequencies for this cell, so they can't be compared.

```
Our DFT code, r²SCAN+rVV10, a relaxation of the cell and the atoms: 64 atoms (P1 at rest), 3×3×2 k-points, 500 eV, 9 s on one NVIDIA H100 GPU
Our DFT code, r²SCAN+rVV10, the forces and stress at rest: 64 atoms (P1 at rest), 3×3×2 k-points, 500 eV, 5 s on one NVIDIA H100 GPU
Our DFT code, r²SCAN+rVV10, the forces of a displaced cell: 64 atoms (P1 at rest), 3×3×2 k-points, 500 eV, 5 s (median of 384 runs) on one NVIDIA H100 GPU
Our DFT code, r²SCAN+rVV10, the forces of a frozen mode: 64 atoms (P1 at rest), 3×3×2 k-points, 500 eV, 5 s (median of 4 runs) on one NVIDIA H100 GPU
Our DFT code, r²SCAN+rVV10, the forces of a frozen mode: 64 atoms (P1 at rest), 4×4×3 k-points, 500 eV, 7 s (median of 4 runs) on one NVIDIA H100 GPU
Our DFT code, r²SCAN+rVV10, the forces of a frozen mode: 64 atoms (P1 at rest), 3×3×2 k-points, 650 eV, 5 s (median of 4 runs) on one NVIDIA H100 GPU
Our DFT code, r²SCAN+rVV10, a relaxation of the cell and the atoms: 64 atoms (P1 at rest), 3×3×2 k-points, 500 eV, 9 s on one NVIDIA H100 GPU
Our DFT code, r²SCAN+rVV10, the forces and stress at rest: 64 atoms (P1 at rest), 3×3×2 k-points, 500 eV, 5 s on one NVIDIA H100 GPU
Our DFT code, r²SCAN+rVV10, the forces of a displaced cell: 64 atoms (P1 at rest), 3×3×2 k-points, 500 eV, 5 s (median of 384 runs) on one NVIDIA H100 GPU
Our DFT code, r²SCAN+rVV10, the forces of a frozen mode: 64 atoms (P1 at rest), 3×3×2 k-points, 500 eV, 5 s (median of 4 runs) on one NVIDIA H100 GPU
Our DFT code, r²SCAN+rVV10, the forces of a frozen mode: 64 atoms (P1 at rest), 4×4×3 k-points, 500 eV, 7 s (median of 4 runs) on one NVIDIA H100 GPU
Our DFT code, r²SCAN+rVV10, the forces of a frozen mode: 64 atoms (P1 at rest), 3×3×2 k-points, 650 eV, 5 s (median of 4 runs) on one NVIDIA H100 GPU
```

### Limits

Only Γ was calculated, so these modes say nothing of distortions that enlarge the cell. They are harmonic, at 0 K.
